# Simulated properties of In2Ni3Si3, polymorph S10 (part 2 of 2)

The nominal charges in In2Ni3Si3 are In +3, Ni +2 and Si -4. A structure search gave the polymorphs and their orderings their names. Our DFT code, like VASP, is a plane-wave DFT code. These logs supplement a report on the compound, whose other calculations supply the inputs that aren't derived here.

S10, an ordered state, as partly relaxed in r²SCAN+rVV10 with no U, in fractional coordinates:
P1; a 6.031, b 6.057, c 27.267, α 91.9, β 94.6, γ 103.0
In 0.261 0.986 0.486
In 0.250 0.518 0.516
In 0.240 0.516 0.008
In 0.153 0.971 0.981
In 0.222 0.795 0.873
In 0.788 0.685 0.086
In 0.273 0.744 0.124
In 0.711 0.799 0.903
In 0.761 0.486 0.486
In 0.751 0.019 0.516
In 0.661 0.976 0.008
In 0.725 0.456 0.981
In 0.716 0.267 0.872
In 0.267 0.199 0.088
In 0.793 0.205 0.122
In 0.227 0.325 0.903
Si 0.587 0.778 0.666
Si 0.921 0.730 0.335
Si 0.423 0.759 0.383
Si 0.087 0.746 0.619
Si 0.179 0.129 0.577
Si 0.332 0.377 0.425
Si 0.137 0.480 0.280
Si 0.364 0.035 0.720
Si 0.381 0.553 0.770
Si 0.130 0.953 0.231
Si 0.212 0.336 0.188
Si 0.289 0.170 0.810
Si 0.093 0.274 0.669
Si 0.420 0.229 0.335
Si 0.924 0.259 0.384
Si 0.588 0.247 0.619
Si 0.678 0.630 0.577
Si 0.831 0.876 0.425
Si 0.635 0.978 0.280
Si 0.879 0.521 0.721
Si 0.879 0.051 0.770
Si 0.633 0.453 0.235
Si 0.721 0.842 0.188
Si 0.777 0.678 0.810
Ni 0.336 0.491 0.611
Ni 0.172 0.015 0.391
Ni 0.237 0.654 0.695
Ni 0.976 0.894 0.693
Ni 0.090 0.618 0.422
Ni 0.422 0.888 0.580
Ni 0.379 0.701 0.224
Ni 0.134 0.809 0.776
Ni 0.278 0.855 0.308
Ni 0.528 0.606 0.307
Ni 0.546 0.485 0.154
Ni 0.961 0.594 0.196
Ni 0.840 0.995 0.611
Ni 0.671 0.514 0.391
Ni 0.729 0.146 0.695
Ni 0.488 0.405 0.693
Ni 0.590 0.117 0.422
Ni 0.919 0.390 0.580
Ni 0.882 0.198 0.225
Ni 0.627 0.299 0.775
Ni 0.779 0.354 0.309
Ni 0.029 0.105 0.308
Ni 0.042 0.413 0.806
Ni 0.467 0.099 0.195
In has 0 to 3 Si at 2.70–3.41 Å (uncounted ones from 3.38); Ni has 3 to 6 Si at 2.26–2.68 Å (uncounted ones from 2.74); Si–Si contacts of 2.48–2.58 Å; Ni–Ni contacts of 2.36 Å.
By those neighbours, the In polyhedra share corners and edges with one another and form isolated groups and chains; the Ni polyhedra share corners, edges and faces with one another and form sheets. All the bonds between cations and anions together form isolated groups and sheets.

A calculation below may use another cell or other axes, or relax the structure again.

## The vibrations under pressure: polymorph S10 of In2Ni3Si3

The modes are from r²SCAN+rVV10, in our DFT code. The log of the vibrations tells of the occupations.

Pressure shortens bonds and usually raises their frequencies, and a mode that falls instead may point to a coming distortion. The elastic constants and the atoms' shifts under strain, from strained cells, gave the cell and the atoms for a small pressure of each sign. Each of those cells then had its force constants calculated as the relaxed one had, by displacements of 0.015 Å in r²SCAN+rVV10, in our DFT code.

The relaxed cell was strained in each of the six ways, in both senses, with the atoms held at their fractional places. The stress in GPa, positive in tension, and the forces in eV/Å are from r²SCAN+rVV10 on a mesh of 7×7×2 k-points. Shears are engineering strains, and tensors are listed as xx, yy, zz, yz, xz and xy. Our DFT code returned:

```
strain xx +1%
stress 2.5521 0.9234 0.6175 0.0349 -0.0601 0.0297
Si1 -0.01400 0.00003 -0.00405
Si2 0.01977 0.00617 0.01514
Si3 -0.00190 -0.00668 0.02728
Si4 0.00363 0.00245 -0.02173
Si5 -0.02060 -0.03217 0.01104
Si6 0.00959 0.03398 -0.02356
Si7 -0.00297 -0.00053 0.00476
Si8 0.00067 0.00056 -0.01875
Si9 -0.01205 -0.01769 -0.01318
Si10 0.01143 0.00828 -0.00543
Si11 -0.00400 -0.00083 -0.00382
Si12 -0.00711 0.04051 -0.04371
Si13 -0.00981 0.00279 -0.00271
Si14 0.00887 0.00087 0.01330
Si15 0.00474 -0.01193 0.03215
Si16 0.00723 0.00639 -0.02123
Si17 -0.01392 -0.02852 0.00410
Si18 0.00829 0.03632 -0.02047
Si19 -0.01494 -0.00884 -0.00160
Si20 0.02086 0.00070 -0.01531
Si21 0.03742 0.00611 -0.01091
Si22 0.02724 0.01848 -0.01726
Si23 -0.01283 -0.02366 0.03182
Si24 0.03548 -0.00793 -0.03626
Ni1 0.00550 -0.02790 0.00397
Ni2 -0.00760 0.03181 0.00553
Ni3 0.00902 -0.00338 0.00368
Ni4 0.00068 0.00635 0.01123
Ni5 0.01001 -0.04034 -0.04798
Ni6 -0.00462 0.04000 0.06883
Ni7 -0.02746 -0.02268 -0.00954
Ni8 -0.00787 0.00336 -0.02313
Ni9 -0.00092 -0.00099 -0.00887
Ni10 0.00580 -0.01712 -0.01846
Ni11 -0.02222 0.00289 0.02215
Ni12 -0.01660 0.02288 0.02623
Ni13 0.00689 -0.02963 0.00321
Ni14 -0.00621 0.02623 -0.00183
Ni15 0.00641 -0.01051 0.01354
Ni16 -0.00422 0.00660 0.00821
Ni17 0.01016 -0.04332 -0.05211
Ni18 -0.01099 0.04637 0.05564
Ni19 0.00388 -0.03791 -0.01000
Ni20 -0.01534 0.03015 0.02138
Ni21 -0.01797 0.01167 -0.00774
Ni22 0.00068 0.00256 -0.01440
Ni23 0.02092 -0.03421 -0.03315
Ni24 -0.00908 0.01448 0.04516
In1 0.03948 0.00886 0.00161
In2 -0.04149 -0.00984 -0.00896
In3 -0.02151 0.00706 0.01288
In4 0.00863 -0.01562 0.03835
In5 -0.01293 -0.00642 -0.05350
In6 0.01078 -0.00946 0.08400
In7 -0.00005 -0.03991 0.04212
In8 -0.00260 -0.00761 -0.06785
In9 0.04237 0.00148 0.00732
In10 -0.03778 -0.00437 -0.01287
In11 -0.01098 -0.04074 0.00432
In12 0.01443 0.04237 0.03327
In13 0.00919 0.03360 -0.06941
In14 -0.00773 0.00689 0.08737
In15 0.00861 0.02429 0.04802
In16 -0.00837 0.00718 -0.08778

strain xx -1%
stress -2.6020 -0.9949 -0.9377 0.0247 0.0389 0.0645
Si1 -0.00023 0.00515 -0.03473
Si2 -0.01019 -0.00555 0.04069
Si3 -0.00253 0.01427 -0.02118
Si4 -0.00236 -0.01231 0.03026
Si5 0.00812 0.04762 -0.04133
Si6 -0.01204 -0.04045 0.03003
Si7 0.00540 0.00231 -0.01456
Si8 0.00900 0.00003 0.01910
Si9 0.00528 0.01825 -0.04274
Si10 -0.00749 -0.01026 0.05628
Si11 -0.02717 -0.00409 -0.02101
Si12 0.02113 -0.03880 0.02657
Si13 -0.00249 0.00551 -0.03530
Si14 -0.01055 -0.00817 0.04119
Si15 -0.00104 0.01304 -0.01592
Si16 0.00214 -0.00784 0.03109
Si17 0.00528 0.04283 -0.05008
Si18 -0.01235 -0.03906 0.03556
Si19 0.01089 0.00102 -0.01283
Si20 -0.01256 -0.01245 0.00872
Si21 -0.05164 0.00973 -0.02910
Si22 -0.02667 -0.01536 0.05080
Si23 0.01795 0.04066 -0.04499
Si24 -0.02160 -0.01407 0.03856
Ni1 0.00526 0.02141 0.02932
Ni2 0.00799 -0.02966 -0.02353
Ni3 0.00293 -0.01083 0.02259
Ni4 -0.01442 0.00303 0.00626
Ni5 -0.01587 0.05434 0.04153
Ni6 0.01203 -0.05042 -0.02713
Ni7 0.01187 0.01779 0.01452
Ni8 0.02366 -0.01170 0.04057
Ni9 0.00734 0.00239 -0.00890
Ni10 0.01172 -0.00585 -0.01063
Ni11 0.03417 0.01788 -0.04339
Ni12 0.02286 -0.03394 -0.02337
Ni13 -0.00213 0.02307 0.03022
Ni14 0.00955 -0.03239 -0.02798
Ni15 0.00863 -0.00182 0.01328
Ni16 0.00334 0.00716 0.00414
Ni17 -0.01315 0.04965 0.03902
Ni18 0.01301 -0.05748 -0.03643
Ni19 -0.00109 0.03443 0.00426
Ni20 0.01135 -0.03514 -0.00439
Ni21 -0.00766 0.01867 -0.00048
Ni22 -0.00389 0.00096 -0.01497
Ni23 -0.01467 0.04796 0.04444
Ni24 0.01717 -0.03295 -0.05435
In1 -0.03153 -0.01596 0.00786
In2 0.02854 0.01349 -0.01887
In3 -0.00186 -0.02363 0.02943
In4 0.01704 0.02335 0.02536
In5 -0.03888 0.00462 -0.04961
In6 -0.03033 0.01031 0.02034
In7 0.01117 0.01934 -0.00452
In8 0.03344 -0.01607 -0.05014
In9 -0.02851 -0.01958 0.01768
In10 0.03279 0.01694 -0.02194
In11 0.00816 -0.00638 0.01859
In12 -0.01039 0.01099 0.00905
In13 -0.00913 0.02077 -0.02436
In14 -0.00340 -0.00242 0.02453
In15 0.00660 -0.02933 -0.01237
In16 0.00202 0.00494 -0.03071

strain yy +1%
stress 1.0162 2.4203 0.6347 0.0553 0.0112 0.0100
Si1 -0.01138 0.01391 0.00465
Si2 0.00822 -0.01253 0.00693
Si3 0.00022 0.01051 0.03672
Si4 0.00088 -0.01265 -0.03317
Si5 0.00596 0.04325 0.02118
Si6 -0.01414 -0.03385 -0.03213
Si7 -0.00153 0.01637 0.00367
Si8 0.00791 0.00373 -0.01825
Si9 -0.00099 -0.04549 -0.00759
Si10 0.00260 -0.01701 -0.01640
Si11 0.00159 0.02711 0.02112
Si12 -0.01059 -0.00647 -0.05444
Si13 -0.00804 0.01110 -0.00439
Si14 0.00080 -0.02428 0.00660
Si15 0.00713 0.00472 0.04192
Si16 0.00397 -0.00869 -0.03139
Si17 0.00631 0.03543 0.00901
Si18 -0.01375 -0.03137 -0.02593
Si19 -0.00528 0.00386 0.00419
Si20 0.00205 -0.02543 -0.01375
Si21 0.01371 0.03369 0.00506
Si22 -0.00207 -0.03105 -0.03144
Si23 -0.00965 -0.00115 0.00445
Si24 0.02182 -0.04611 -0.03368
Ni1 0.02783 0.00511 -0.00149
Ni2 -0.02468 -0.00522 0.01107
Ni3 0.01014 -0.00323 0.00979
Ni4 -0.00917 0.00746 0.00897
Ni5 0.02480 0.02109 -0.04941
Ni6 -0.02245 -0.02230 0.06830
Ni7 0.00797 0.02221 -0.00772
Ni8 -0.03052 0.00553 0.01381
Ni9 0.00322 0.00511 -0.00658
Ni10 0.01153 -0.00802 -0.01501
Ni11 0.00531 0.03026 0.03799
Ni12 -0.01732 -0.00448 0.05784
Ni13 0.02135 0.00753 -0.00004
Ni14 -0.02287 -0.00817 0.00395
Ni15 0.00572 -0.01343 -0.00146
Ni16 -0.00100 0.00155 0.00650
Ni17 0.02778 0.01734 -0.05176
Ni18 -0.02993 -0.02199 0.05694
Ni19 0.03124 0.01339 -0.01060
Ni20 -0.01420 0.00019 -0.02301
Ni21 -0.01271 0.02172 -0.00530
Ni22 0.00005 -0.00280 -0.01065
Ni23 0.02682 0.01423 -0.04588
Ni24 -0.01883 -0.00264 0.02569
In1 0.00408 -0.04010 -0.01298
In2 -0.00768 0.03821 0.00629
In3 -0.00670 0.00587 0.03075
In4 0.02607 0.00147 0.02792
In5 -0.01813 -0.01391 -0.06095
In6 -0.02763 -0.00789 0.06072
In7 0.02110 0.00341 0.03837
In8 0.01350 0.00236 -0.05344
In9 0.00821 -0.04492 -0.00567
In10 -0.00306 0.04198 0.00285
In11 0.00305 0.00062 0.01154
In12 -0.00533 0.00393 0.01211
In13 0.00659 0.00810 -0.04316
In14 0.00148 -0.00049 0.06540
In15 -0.01485 -0.00067 0.04052
In16 -0.00654 0.01398 -0.05517

strain yy -1%
stress -0.8991 -2.6455 -0.9583 -0.0015 -0.0388 0.0886
Si1 -0.00288 -0.00910 -0.04319
Si2 0.00232 0.01348 0.04913
Si3 -0.00555 -0.00542 -0.03169
Si4 0.00109 0.00448 0.04317
Si5 -0.02094 -0.03536 -0.05200
Si6 0.01458 0.03434 0.03926
Si7 0.00370 -0.01511 -0.01295
Si8 0.00175 -0.00205 0.01777
Si9 -0.00498 0.05077 -0.04690
Si10 0.00252 0.01878 0.06878
Si11 -0.03270 -0.03435 -0.04806
Si12 0.02595 0.01631 0.03777
Si13 -0.00409 -0.00261 -0.03233
Si14 -0.00190 0.01776 0.04806
Si15 -0.00389 -0.00607 -0.02675
Si16 0.00562 0.00970 0.04268
Si17 -0.01754 -0.02822 -0.05536
Si18 0.01270 0.03578 0.04172
Si19 0.00032 -0.01170 -0.01847
Si20 0.00643 0.01374 0.00604
Si21 -0.02397 -0.01689 -0.04890
Si22 0.00614 0.03978 0.06596
Si23 0.01512 0.01722 -0.01177
Si24 -0.00531 0.02391 0.03579
Ni1 -0.01685 -0.01128 0.03505
Ni2 0.02488 0.00778 -0.02987
Ni3 0.00124 -0.01101 0.01611
Ni4 -0.00511 0.00143 0.00770
Ni5 -0.03078 -0.00995 0.04387
Ni6 0.02982 0.01467 -0.02770
Ni7 -0.02483 -0.02790 0.01299
Ni8 0.04173 -0.01568 0.00003
Ni9 0.00238 -0.00496 -0.01149
Ni10 0.00582 -0.01535 -0.01417
Ni11 0.00246 -0.01472 -0.06226
Ni12 0.02179 -0.00691 -0.05946
Ni13 -0.01596 -0.01361 0.03414
Ni14 0.02619 0.00244 -0.03437
Ni15 0.00901 0.00024 0.02938
Ni16 0.00038 0.01236 0.00696
Ni17 -0.03074 -0.01395 0.03931
Ni18 0.03203 0.01463 -0.03893
Ni19 -0.02858 -0.01822 0.00539
Ni20 0.01018 -0.01076 0.04466
Ni21 -0.01426 0.00664 -0.00318
Ni22 -0.00324 0.00724 -0.01877
Ni23 -0.01933 -0.00175 0.05918
Ni24 0.02591 -0.01723 -0.03454
In1 0.00749 0.03803 0.02340
In2 -0.00903 -0.03940 -0.03521
In3 -0.01681 -0.02334 0.01058
In4 -0.00180 0.00623 0.03687
In5 -0.03241 0.01335 -0.03948
In6 0.01165 0.00965 0.04482
In7 -0.01191 -0.02910 -0.00123
In8 0.01529 -0.02851 -0.06505
In9 0.00941 0.03158 0.03176
In10 -0.00543 -0.03424 -0.03890
In11 -0.00656 -0.05136 0.01059
In12 0.01054 0.05323 0.03096
In13 -0.00701 0.04886 -0.05322
In14 -0.01507 0.00662 0.04586
In15 0.03257 -0.00081 -0.00465
In16 0.00045 -0.00410 -0.06491

strain zz +1%
stress 0.8354 0.7687 1.9066 0.0443 -0.0339 0.0430
Si1 -0.00141 -0.00228 -0.03039
Si2 0.00321 0.00199 0.03925
Si3 -0.02257 0.01882 -0.06422
Si4 0.01377 -0.01532 0.07885
Si5 -0.01264 0.01058 -0.00111
Si6 0.00886 -0.00943 -0.00955
Si7 -0.00448 0.00302 -0.02091
Si8 -0.00378 0.00816 0.02204
Si9 -0.02736 -0.00722 -0.09775
Si10 0.02207 -0.01554 0.09196
Si11 -0.00367 0.01153 0.01186
Si12 0.00716 0.00192 -0.04113
Si13 0.00094 -0.00246 -0.01171
Si14 -0.00293 -0.00120 0.03992
Si15 -0.02346 0.02148 -0.06321
Si16 0.01824 -0.01129 0.08015
Si17 -0.01266 0.01239 -0.00839
Si18 0.00859 -0.00761 -0.00647
Si19 -0.00588 0.00052 -0.02206
Si20 0.00282 -0.00426 0.01428
Si21 -0.00198 0.03446 -0.09067
Si22 0.00404 -0.00061 0.01799
Si23 -0.01257 -0.00029 0.01773
Si24 0.02594 -0.02447 -0.01451
Ni1 0.01124 -0.00825 0.05708
Ni2 -0.00096 0.00222 -0.05499
Ni3 -0.00499 -0.00580 0.02038
Ni4 0.00247 0.00470 -0.00984
Ni5 -0.00755 0.00847 -0.00146
Ni6 0.00755 -0.00670 0.01462
Ni7 0.01082 -0.01827 0.07189
Ni8 0.00847 -0.00742 -0.04947
Ni9 0.01064 -0.00528 0.00330
Ni10 0.01156 -0.01189 -0.02580
Ni11 0.00747 0.01466 0.06487
Ni12 -0.00623 -0.01387 0.04422
Ni13 0.00767 -0.00725 0.05686
Ni14 0.00124 -0.00248 -0.05745
Ni15 0.00225 0.00531 0.02188
Ni16 0.00147 -0.00271 -0.01110
Ni17 -0.00543 0.00570 -0.00665
Ni18 0.00170 -0.00470 -0.00313
Ni19 0.00941 -0.00890 0.08026
Ni20 -0.00065 -0.00406 -0.05021
Ni21 -0.01425 0.01524 -0.00266
Ni22 -0.00517 0.00483 -0.01793
Ni23 -0.00515 0.01030 -0.03811
Ni24 0.01016 0.00081 0.03565
In1 -0.00752 0.00729 -0.01080
In2 0.00518 -0.00933 -0.00171
In3 -0.00382 -0.03821 0.00700
In4 0.00511 0.02069 0.01318
In5 -0.05706 0.00969 -0.11599
In6 -0.04015 -0.00765 0.07561
In7 0.02163 -0.02319 0.07419
In8 0.03823 -0.03631 -0.08925
In9 -0.00406 0.00192 -0.00040
In10 0.00910 -0.00519 -0.00401
In11 0.00803 -0.04187 0.01228
In12 -0.00267 0.04672 0.01169
In13 -0.00963 0.06123 -0.11156
In14 0.00248 0.03644 0.08228
In15 -0.00289 -0.00263 0.07025
In16 0.00404 -0.00715 -0.08695

strain zz -1%
stress -0.7143 -0.8207 -2.3612 0.0148 0.0129 0.0628
Si1 -0.01322 0.00766 0.00482
Si2 0.00689 -0.00181 0.00459
Si3 0.01982 -0.01413 0.08521
Si4 -0.01376 0.00794 -0.08626
Si5 -0.00083 0.00091 -0.02237
Si6 -0.01012 0.00638 0.00918
Si7 0.00711 -0.00177 0.02268
Si8 0.01612 -0.00903 -0.03004
Si9 0.02293 0.00633 0.05715
Si10 -0.01944 0.01687 -0.05628
Si11 -0.02545 -0.01703 -0.03658
Si12 0.00578 0.00544 0.01992
Si13 -0.01345 0.01102 -0.01501
Si14 0.00219 -0.00575 0.00225
Si15 0.02890 -0.02319 0.09487
Si16 -0.01047 0.01234 -0.08632
Si17 0.00367 -0.00195 -0.03072
Si18 -0.01169 0.00818 0.01432
Si19 0.00159 -0.00870 0.01859
Si20 0.00490 -0.00712 -0.03099
Si21 -0.00739 -0.01952 0.06353
Si22 -0.00064 0.00532 0.01091
Si23 0.01774 0.01417 -0.02688
Si24 -0.00911 0.00101 0.00991
Ni1 -0.00079 0.00135 -0.02898
Ni2 0.00066 0.00128 0.04195
Ni3 0.01775 -0.00832 0.00324
Ni4 -0.01757 0.00505 0.02691
Ni5 0.00222 0.00260 -0.01046
Ni6 -0.00108 -0.00107 0.03311
Ni7 -0.02955 0.01416 -0.07538
Ni8 0.00261 -0.00187 0.07048
Ni9 -0.00555 0.00714 -0.02158
Ni10 0.00565 -0.01175 -0.00212
Ni11 0.00058 0.00485 -0.09457
Ni12 0.01009 0.00334 -0.04191
Ni13 -0.00269 0.00098 -0.02841
Ni14 0.00128 -0.00237 0.03335
Ni15 0.01327 -0.01972 0.00300
Ni16 -0.00342 0.01777 0.02363
Ni17 0.00405 -0.00158 -0.01203
Ni18 -0.00056 -0.00337 0.02917
Ni19 -0.00723 0.00513 -0.09654
Ni20 -0.00376 -0.00015 0.07429
Ni21 -0.01255 0.01500 -0.00513
Ni22 0.00328 -0.00220 -0.00938
Ni23 0.01363 0.00136 0.04714
Ni24 -0.00365 -0.01787 -0.04373
In1 0.02094 -0.01456 0.02124
In2 -0.02360 0.01318 -0.02692
In3 -0.01999 0.02403 0.03656
In4 0.01986 -0.01421 0.05333
In5 0.00970 -0.01242 0.02235
In6 0.02749 0.00902 0.03050
In7 -0.01290 0.00053 -0.04247
In8 -0.01201 0.01550 -0.02895
In9 0.02316 -0.02045 0.02583
In10 -0.01940 0.01829 -0.03160
In11 -0.01239 -0.00468 0.01014
In12 0.00715 0.00700 0.03349
In13 0.01087 -0.00959 0.02348
In14 -0.01560 -0.03547 0.03027
In15 0.01921 0.00127 -0.03895
In16 -0.01122 0.01925 -0.03082

strain yz +2%
stress 0.0795 -0.0194 -0.1543 1.2779 0.0246 -0.0177
Si1 0.01381 0.08715 -0.03396
Si2 -0.00398 -0.07766 0.04615
Si3 0.04628 0.07083 0.02627
Si4 -0.04605 -0.07049 -0.01408
Si5 0.02936 0.09986 -0.01600
Si6 -0.03682 -0.09205 -0.00003
Si7 0.00382 0.06809 -0.01537
Si8 0.00213 -0.06309 0.01875
Si9 0.06046 0.02598 -0.02067
Si10 -0.05114 -0.07545 0.00717
Si11 -0.02094 0.08977 -0.02025
Si12 -0.04836 -0.11304 -0.01648
Si13 -0.00994 0.08209 -0.03793
Si14 -0.01208 -0.08127 0.03850
Si15 0.05212 0.07091 0.03886
Si16 -0.04337 -0.06941 -0.01492
Si17 0.02645 0.09086 -0.01827
Si18 -0.03739 -0.08999 0.00390
Si19 -0.00076 0.06524 -0.01836
Si20 -0.00324 -0.07520 0.00244
Si21 0.01586 0.06858 0.00978
Si22 -0.04863 -0.02695 0.02068
Si23 0.01364 0.03215 0.00969
Si24 -0.03534 -0.10601 0.01245
Ni1 -0.04179 -0.09419 -0.01027
Ni2 0.04711 0.08896 0.01444
Ni3 0.00009 -0.00223 0.02176
Ni4 -0.00275 0.00532 0.00503
Ni5 -0.02384 -0.07266 -0.00977
Ni6 0.02297 0.07000 0.02984
Ni7 -0.03066 -0.06004 -0.03487
Ni8 0.05845 0.07487 0.01228
Ni9 -0.00184 0.01075 -0.01763
Ni10 0.01005 -0.01721 -0.02460
Ni11 0.00379 0.02741 -0.01690
Ni12 0.03528 0.11462 0.01397
Ni13 -0.04695 -0.09210 -0.01829
Ni14 0.04929 0.09060 0.00863
Ni15 0.00411 -0.02230 0.02656
Ni16 0.00078 0.00623 0.00299
Ni17 -0.02238 -0.07327 -0.01327
Ni18 0.02496 0.07237 0.02607
Ni19 -0.03731 -0.06549 -0.04093
Ni20 0.03632 0.00448 0.01441
Ni21 -0.00261 0.01858 -0.00273
Ni22 -0.00374 0.00475 -0.01142
Ni23 -0.02909 -0.09682 -0.00372
Ni24 0.05232 0.05551 0.02134
In1 -0.03373 -0.01297 0.03578
In2 0.03069 0.01128 -0.04554
In3 -0.00448 -0.01818 -0.02090
In4 -0.00789 -0.00111 0.04363
In5 -0.04714 -0.01840 -0.03031
In6 0.02346 0.01665 0.03990
In7 0.00675 0.01104 0.00937
In8 0.04027 -0.03744 -0.08935
In9 -0.03106 -0.01901 0.04092
In10 0.03578 0.01799 -0.04712
In11 0.00619 -0.03891 -0.01908
In12 0.00216 0.03091 0.04082
In13 -0.02447 0.03357 -0.00544
In14 0.00989 0.02565 0.12403
In15 0.01089 0.03914 0.00456
In16 0.01420 0.00076 -0.08246

strain yz -2%
stress 0.0584 -0.1346 -0.2156 -1.2179 -0.0389 0.0899
Si1 -0.02621 -0.08351 0.00746
Si2 0.01254 0.07648 -0.00153
Si3 -0.05007 -0.06556 -0.01420
Si4 0.04759 0.06240 0.01673
Si5 -0.04288 -0.09202 -0.01122
Si6 0.03527 0.09246 0.00344
Si7 -0.00010 -0.06690 0.01882
Si8 0.00686 0.06126 -0.02957
Si9 -0.06301 -0.01882 -0.02757
Si10 0.05553 0.07573 0.03711
Si11 -0.01028 -0.09794 -0.00338
Si12 0.06352 0.12449 -0.00382
Si13 -0.00056 -0.07359 0.01027
Si14 0.00931 0.07421 0.00433
Si15 -0.04793 -0.07225 -0.01700
Si16 0.05236 0.07034 0.01772
Si17 -0.03584 -0.08406 -0.02538
Si18 0.03405 0.09562 0.00776
Si19 -0.00269 -0.07191 0.01542
Si20 0.00725 0.06567 -0.02121
Si21 -0.02611 -0.05155 -0.04671
Si22 0.05153 0.03472 0.00689
Si23 -0.00964 -0.01929 -0.01846
Si24 0.05273 0.08490 -0.01475
Ni1 0.05327 0.08981 0.03303
Ni2 -0.04691 -0.08782 -0.02185
Ni3 0.01039 -0.01161 0.00203
Ni4 -0.01109 0.00594 0.01381
Ni5 0.01850 0.08323 -0.00238
Ni6 -0.01731 -0.07693 0.01809
Ni7 0.01204 0.05511 0.02728
Ni8 -0.04781 -0.08667 0.01306
Ni9 0.00723 -0.01067 -0.00116
Ni10 0.00722 -0.00692 -0.00348
Ni11 0.00737 -0.01322 -0.00024
Ni12 -0.03166 -0.12825 -0.00996
Ni13 0.05150 0.08666 0.04236
Ni14 -0.04668 -0.09730 -0.02739
Ni15 0.01174 0.01048 0.00018
Ni16 -0.00302 0.00956 0.01193
Ni17 0.02120 0.07712 -0.00585
Ni18 -0.02344 -0.08035 -0.00028
Ni19 0.04151 0.06285 0.02243
Ni20 -0.03850 -0.01339 0.01548
Ni21 -0.02422 0.01182 -0.00502
Ni22 0.00042 -0.00181 -0.01854
Ni23 0.03684 0.10974 0.01221
Ni24 -0.04618 -0.07675 -0.02692
In1 0.04404 0.01061 -0.02266
In2 -0.04665 -0.01277 0.01357
In3 -0.02337 0.00927 0.05547
In4 0.03600 0.00096 0.02677
In5 -0.00209 0.01856 -0.06389
In6 -0.03415 -0.01560 0.06960
In7 0.00233 -0.03515 0.02293
In8 -0.01314 0.01828 -0.03445
In9 0.04755 0.00611 -0.01173
In10 -0.04312 -0.01069 0.00875
In11 -0.01425 -0.00577 0.03678
In12 0.00669 0.01817 0.00963
In13 0.02272 0.02055 -0.08857
In14 -0.02415 -0.02758 -0.00936
In15 0.00595 -0.04156 0.02790
In16 -0.02000 0.01508 -0.04070

strain xz +2%
stress -0.0781 0.0302 -0.2348 0.0671 1.2221 0.0616
Si1 0.06938 0.02356 0.00911
Si2 -0.07051 -0.00921 0.00085
Si3 0.04706 0.05218 -0.01512
Si4 -0.04984 -0.05254 0.01575
Si5 0.07593 0.04259 -0.00970
Si6 -0.08013 -0.03739 0.00369
Si7 0.07376 0.00050 0.01673
Si8 -0.05724 -0.00175 -0.02728
Si9 0.04564 0.03440 -0.04966
Si10 -0.05140 -0.05108 0.03766
Si11 0.01977 -0.00769 -0.01024
Si12 -0.09432 -0.05266 -0.00543
Si13 0.07485 0.00022 0.01181
Si14 -0.07461 -0.01201 -0.00349
Si15 0.05287 0.04970 -0.01914
Si16 -0.04164 -0.04902 0.01733
Si17 0.07235 0.03696 -0.02404
Si18 -0.08269 -0.03504 0.00815
Si19 0.06756 -0.00364 0.01715
Si20 -0.06298 -0.01177 -0.02756
Si21 -0.00798 0.05876 -0.02249
Si22 -0.00946 -0.04938 -0.00064
Si23 0.10298 0.02295 -0.00656
Si24 -0.08626 -0.05654 -0.02325
Ni1 -0.06560 -0.05162 0.04917
Ni2 0.07131 0.04968 -0.02621
Ni3 -0.00811 -0.01366 -0.00074
Ni4 -0.01268 0.00717 0.01263
Ni5 -0.06971 -0.01592 -0.00155
Ni6 0.07028 0.01563 0.01709
Ni7 -0.06618 -0.02490 0.03680
Ni8 -0.00397 0.02037 0.01623
Ni9 0.01550 -0.00575 -0.00051
Ni10 0.00270 -0.01003 0.00353
Ni11 0.01311 0.00774 0.01369
Ni12 0.05149 0.03882 -0.02457
Ni13 -0.07271 -0.05318 0.04088
Ni14 0.07746 0.04551 -0.03302
Ni15 0.01648 -0.00978 -0.00677
Ni16 -0.00164 0.00992 0.01702
Ni17 -0.07224 -0.02011 -0.00519
Ni18 0.06816 0.02049 -0.00314
Ni19 -0.05478 -0.04189 0.04728
Ni20 0.06963 0.06465 0.00213
Ni21 -0.01617 0.02459 -0.00535
Ni22 0.00202 0.00127 -0.01935
Ni23 -0.07560 -0.03035 0.02591
Ni24 0.10297 0.03204 -0.02129
In1 0.00968 -0.04237 -0.03056
In2 -0.00953 0.04166 0.02103
In3 -0.03660 0.00767 0.04111
In4 0.01904 -0.01474 0.04030
In5 -0.02065 -0.01658 -0.08865
In6 0.04022 0.04395 -0.02383
In7 0.03030 -0.01072 0.02599
In8 -0.02618 -0.00822 -0.02025
In9 0.01195 -0.04827 -0.02080
In10 -0.00744 0.04424 0.01827
In11 -0.02565 -0.03424 0.04067
In12 0.02422 0.03389 0.01948
In13 -0.02979 0.01492 -0.05525
In14 0.02706 0.01798 0.03668
In15 0.04678 -0.01255 0.02061
In16 -0.02822 0.03060 -0.05309

strain xz -2%
stress 0.1209 -0.0696 -0.1396 0.0028 -1.2348 -0.0012
Si1 -0.08229 -0.01965 -0.03816
Si2 0.07981 0.01119 0.04659
Si3 -0.05184 -0.04623 0.03132
Si4 0.05094 0.04294 -0.01824
Si5 -0.08493 -0.03045 -0.01717
Si6 0.07378 0.03342 -0.00080
Si7 -0.07085 -0.00140 -0.01625
Si8 0.07005 0.00320 0.01815
Si9 -0.05216 -0.03467 0.00437
Si10 0.05624 0.04988 0.00276
Si11 -0.04902 0.00330 -0.01232
Si12 0.10407 0.05743 -0.01546
Si13 -0.08688 0.00711 -0.04304
Si14 0.07373 0.00786 0.04909
Si15 -0.04826 -0.04983 0.04590
Si16 0.05112 0.04788 -0.01780
Si17 -0.07710 -0.02564 -0.01894
Si18 0.07593 0.03597 0.00306
Si19 -0.07136 -0.00640 -0.02205
Si20 0.06920 0.00457 0.00997
Si21 -0.00881 -0.04557 -0.00736
Si22 0.00984 0.05342 0.02256
Si23 -0.09503 -0.00642 -0.00254
Si24 0.10119 0.03381 0.01924
Ni1 0.07598 0.04394 -0.02897
Ni2 -0.06954 -0.04590 0.02058
Ni3 0.01902 -0.00086 0.02562
Ni4 -0.00425 0.00282 0.00806
Ni5 0.06475 0.02699 -0.01104
Ni6 -0.06385 -0.02380 0.03173
Ni7 0.04697 0.02038 -0.04422
Ni8 0.01890 -0.02932 0.01301
Ni9 -0.00930 0.00617 -0.01914
Ni10 0.01541 -0.01324 -0.03062
Ni11 -0.00074 0.00817 -0.03640
Ni12 -0.04371 -0.04784 0.02843
Ni13 0.07581 0.04537 -0.01961
Ni14 -0.07302 -0.04972 0.01646
Ni15 -0.00168 -0.00221 0.03144
Ni16 -0.00160 0.00478 -0.00114
Ni17 0.07046 0.02439 -0.01451
Ni18 -0.06732 -0.02914 0.02962
Ni19 0.05635 0.03597 -0.06698
Ni20 -0.07128 -0.06718 0.02786
Ni21 -0.01029 0.00514 -0.00281
Ni22 -0.00501 0.00248 -0.01097
Ni23 0.08478 0.04325 -0.01522
Ni24 -0.09482 -0.04960 0.01362
In1 -0.00194 0.03702 0.04095
In2 -0.00346 -0.03939 -0.04988
In3 0.01402 -0.02318 0.00089
In4 0.01059 0.02323 0.02718
In5 -0.02966 0.01723 -0.01372
In6 -0.05577 -0.04243 0.12636
In7 -0.02084 -0.01092 0.00976
In8 0.05382 -0.01388 -0.09793
In9 0.00217 0.03089 0.04722
In10 0.00288 -0.03224 -0.05437
In11 0.01884 -0.01008 -0.01708
In12 -0.02004 0.01667 0.02450
In13 0.02839 0.03808 -0.03591
In14 -0.03880 -0.01664 0.07360
In15 -0.03079 0.00825 0.01313
In16 0.02121 -0.01937 -0.06241

strain xy +2%
stress -0.0353 -0.1391 -0.1718 -0.0208 0.0233 1.6319
Si1 -0.03174 0.01703 0.01713
Si2 0.02682 -0.01109 -0.00345
Si3 -0.03294 0.02170 0.05450
Si4 0.02886 -0.01799 -0.05532
Si5 -0.10923 0.06332 0.02314
Si6 0.09507 -0.05568 -0.02782
Si7 -0.01826 0.00800 0.02772
Si8 0.02130 -0.01205 -0.02433
Si9 -0.04470 -0.01104 0.01592
Si10 0.04193 -0.02645 -0.02399
Si11 -0.03820 0.03760 -0.03459
Si12 0.11489 -0.07613 -0.05080
Si13 -0.01852 0.01230 -0.01798
Si14 0.02083 -0.01153 -0.00559
Si15 -0.03301 0.02345 0.06063
Si16 0.02918 -0.01854 -0.05505
Si17 -0.09810 0.06090 0.00668
Si18 0.09358 -0.05653 -0.02492
Si19 -0.02008 0.00791 0.02231
Si20 0.01598 -0.00554 -0.02310
Si21 0.00807 0.04591 0.01744
Si22 0.03184 -0.00362 -0.04342
Si23 -0.05199 0.01970 -0.02124
Si24 0.02595 -0.01191 -0.00323
Ni1 -0.02602 0.00885 -0.01710
Ni2 0.03665 -0.01667 0.02288
Ni3 0.01071 -0.00086 0.00722
Ni4 -0.01488 0.00435 0.01243
Ni5 -0.10209 0.06456 -0.01554
Ni6 0.10281 -0.06510 0.03046
Ni7 -0.02882 0.00069 -0.02819
Ni8 0.03645 0.01431 0.03869
Ni9 0.00310 -0.00103 -0.01566
Ni10 0.00046 -0.00939 -0.00583
Ni11 0.00219 -0.00171 0.02538
Ni12 0.04550 -0.03562 0.03266
Ni13 -0.02461 0.01035 -0.01766
Ni14 0.03646 -0.02052 0.02230
Ni15 0.00210 -0.01180 0.01149
Ni16 -0.00283 0.01552 0.01134
Ni17 -0.09804 0.06467 -0.01819
Ni18 0.10872 -0.06929 0.02572
Ni19 -0.04210 0.01988 -0.02974
Ni20 -0.02265 -0.02342 0.04914
Ni21 -0.01641 0.01346 -0.00166
Ni22 0.00487 -0.00157 -0.01014
Ni23 -0.10037 0.07212 -0.03241
Ni24 0.05359 -0.03308 0.03176
In1 0.02488 0.00205 -0.05164
In2 -0.02711 -0.00230 0.05118
In3 -0.01729 -0.02611 0.01043
In4 -0.00164 0.02423 0.01926
In5 -0.02874 0.00424 -0.06416
In6 0.00738 -0.02326 0.10765
In7 -0.05893 0.02222 0.00807
In8 0.01384 -0.00998 -0.04414
In9 0.02583 -0.00349 -0.04758
In10 -0.02425 0.00178 0.04714
In11 -0.01530 -0.00935 -0.00818
In12 0.01442 0.01117 0.02176
In13 0.00974 0.03942 -0.06724
In14 0.00703 0.00676 0.07671
In15 0.06207 -0.03211 0.01333
In16 -0.01426 -0.00367 -0.03258

strain xy -2%
stress 0.0397 0.0185 -0.1405 0.0877 -0.0407 -1.4914
Si1 0.01885 -0.01254 -0.04715
Si2 -0.01854 0.01272 0.05278
Si3 0.02945 -0.01661 -0.04685
Si4 -0.02982 0.01024 0.06134
Si5 0.09668 -0.05155 -0.05366
Si6 -0.09709 0.05188 0.03544
Si7 0.02169 -0.00677 -0.02967
Si8 -0.01132 0.01289 0.01717
Si9 0.04108 0.01228 -0.06798
Si10 -0.03662 0.02440 0.07566
Si11 0.00736 -0.04236 0.00631
Si12 -0.09431 0.07670 0.03401
Si13 0.00604 -0.00371 -0.01130
Si14 -0.02404 0.00569 0.05337
Si15 0.03706 -0.02259 -0.04281
Si16 -0.02157 0.02025 0.06197
Si17 0.08955 -0.05004 -0.05297
Si18 -0.09738 0.05559 0.04166
Si19 0.01573 -0.01703 -0.02888
Si20 -0.00845 -0.00515 0.01038
Si21 -0.02259 -0.03292 -0.05499
Si22 -0.03197 0.00998 0.07509
Si23 0.05545 -0.00434 0.00329
Si24 -0.02089 -0.00211 -0.00028
Ni1 0.03056 -0.01414 0.04137
Ni2 -0.03040 0.01686 -0.03424
Ni3 0.00258 -0.01004 0.01855
Ni4 -0.00030 0.00105 0.00586
Ni5 0.08898 -0.04845 0.00503
Ni6 -0.08752 0.05252 0.01426
Ni7 0.00798 -0.00497 0.03082
Ni8 -0.02015 -0.02644 -0.01532
Ni9 0.00337 0.00243 -0.00301
Ni10 0.01510 -0.01274 -0.02396
Ni11 0.01349 0.01898 -0.04007
Ni12 -0.03536 0.01996 -0.02506
Ni13 0.02357 -0.01406 0.04248
Ni14 -0.02735 0.01261 -0.04442
Ni15 0.01074 -0.00386 0.01554
Ni16 0.00403 0.00075 0.00281
Ni17 0.08786 -0.05541 0.00074
Ni18 -0.09806 0.05609 -0.00510
Ni19 0.03950 -0.02160 0.01830
Ni20 0.02135 0.01970 -0.02798
Ni21 -0.00775 0.01470 -0.00889
Ni22 -0.00721 0.00498 -0.01843
Ni23 0.10007 -0.05530 0.04018
Ni24 -0.03891 0.01527 -0.03385
In1 -0.01397 -0.00748 0.06397
In2 0.01126 0.00428 -0.07868
In3 -0.00732 0.00636 0.03001
In4 0.02895 -0.01541 0.04215
In5 -0.02014 -0.00559 -0.03315
In6 -0.02101 0.02513 -0.00440
In7 0.06423 -0.04093 0.02271
In8 0.01490 -0.01209 -0.07032
In9 -0.00873 -0.01308 0.07560
In10 0.01628 0.00948 -0.08188
In11 0.00996 -0.03437 0.02844
In12 -0.00769 0.04216 0.02103
In13 -0.00979 0.01495 -0.02245
In14 -0.02229 -0.00447 0.02978
In15 -0.04182 0.02521 0.01359
In16 0.00669 0.01208 -0.08394
```

### The squeezed cell

Its vectors, as rows in Å, are:

```
 6.0194  -0.0039   0.0255
-1.3588   5.8834  -0.0053
-2.0481  -1.4040  26.9990
```

It returned this stress in GPa, positive in tension:

```
-1.2945  -0.0172  -0.0052
-0.0172  -1.2712   0.0025
-0.0052   0.0025  -1.3067
```

So its pressure is +1.2913 GPa from the relaxed cell's -0.0005, at a volume -1.20% from it. The largest force left on an atom is 9.8 meV/Å. Its displaced cells returned these forces in eV/Å, with the shifts in Å:

```
at rest
Si1 -0.00032 0.00025 -0.00141
Si2 0.00161 -0.00087 0.00574
Si3 -0.00051 -0.00002 0.00349
Si4 0.00008 0.00023 -0.00179
Si5 -0.00173 0.00075 -0.00066
Si6 0.00137 -0.00045 -0.00121
Si7 -0.00084 0.00109 -0.00085
Si8 0.00029 0.00053 -0.00384
Si9 -0.00150 -0.00222 -0.00257
Si10 0.00124 -0.00049 0.00032
Si11 -0.00105 0.00075 0.00390
Si12 -0.00139 0.00113 -0.00273
Si13 0.00021 0.00014 -0.00173
Si14 0.00104 -0.00089 0.00505
Si15 -0.00071 0.00041 0.00407
Si16 0.00004 0.00015 -0.00169
Si17 -0.00164 0.00126 -0.00020
Si18 0.00162 -0.00133 -0.00146
Si19 -0.00134 0.00072 -0.00001
Si20 0.00036 -0.00091 -0.00268
Si21 0.00118 0.00178 -0.00246
Si22 0.00100 -0.00049 0.00022
Si23 -0.00074 -0.00020 0.00183
Si24 0.00228 -0.00168 -0.00149
Ni1 0.00062 -0.00071 -0.00020
Ni2 -0.00027 0.00013 0.00107
Ni3 -0.00006 -0.00056 -0.00062
Ni4 0.00049 0.00071 0.00181
Ni5 -0.00039 0.00024 -0.00260
Ni6 -0.00111 0.00067 0.00248
Ni7 -0.00102 0.00067 -0.00070
Ni8 0.00099 -0.00106 0.00196
Ni9 -0.00020 0.00020 -0.00107
Ni10 -0.00093 0.00002 -0.00193
Ni11 0.00035 -0.00061 -0.00082
Ni12 0.00040 0.00012 -0.00079
Ni13 0.00035 -0.00076 0.00059
Ni14 0.00051 -0.00011 -0.00023
Ni15 0.00052 0.00072 -0.00024
Ni16 -0.00027 0.00120 0.00128
Ni17 -0.00003 0.00068 -0.00258
Ni18 -0.00055 0.00021 0.00329
Ni19 -0.00062 0.00000 -0.00206
Ni20 -0.00074 -0.00092 0.00027
Ni21 -0.00007 0.00016 -0.00143
Ni22 0.00060 -0.00126 -0.00158
Ni23 -0.00086 0.00032 0.00012
Ni24 0.00025 -0.00035 -0.00315
In1 0.00016 -0.00038 -0.00256
In2 0.00062 -0.00008 -0.00074
In3 0.00425 -0.00407 -0.00635
In4 -0.00376 -0.00131 -0.00455
In5 -0.00212 0.00022 0.00365
In6 -0.00060 0.00051 0.00371
In7 0.00094 0.00077 0.00974
In8 0.00034 -0.00076 0.00089
In9 -0.00031 0.00023 -0.00312
In10 0.00073 -0.00071 -0.00031
In11 0.00377 -0.00115 -0.00551
In12 -0.00319 -0.00093 -0.00115
In13 -0.00109 0.00197 0.00245
In14 -0.00016 0.00295 0.00648
In15 0.00060 0.00172 0.00470
In16 0.00127 0.00168 0.00199

Si1 moved by 0.01500 -0.00001 0.00006
Si1 -0.15110 -0.07615 0.01991
Si2 0.00151 -0.00086 0.00583
Si3 -0.00045 -0.00006 0.00344
Si4 0.01114 -0.00111 -0.00207
Si5 0.00262 0.00294 0.00011
Si6 0.00135 -0.00026 -0.00074
Si7 -0.00073 0.00107 -0.00078
Si8 0.01222 -0.00180 -0.00666
Si9 -0.00192 -0.00112 -0.00642
Si10 0.00129 -0.00050 0.00034
Si11 -0.00110 0.00075 0.00399
Si12 -0.00140 0.00128 -0.00325
Si13 0.00475 0.01031 -0.00156
Si14 0.00099 -0.00089 0.00497
Si15 -0.00067 0.00045 0.00409
Si16 -0.00257 -0.00142 -0.00247
Si17 -0.00163 -0.00167 -0.00835
Si18 0.00158 -0.00117 -0.00127
Si19 -0.00137 0.00065 0.00003
Si20 0.00862 0.00172 -0.00367
Si21 0.00052 0.00234 0.00114
Si22 0.00091 -0.00048 0.00027
Si23 -0.00076 -0.00022 0.00187
Si24 0.00267 -0.00112 -0.00087
Ni1 0.00981 0.00930 0.01255
Ni2 -0.00033 0.00035 0.00120
Ni3 0.05389 0.01885 -0.02131
Ni4 0.04310 0.01376 0.01490
Ni5 -0.00025 0.00008 -0.00286
Ni6 -0.00071 0.00280 -0.00179
Ni7 -0.00103 0.00068 -0.00088
Ni8 0.00193 -0.00178 0.00147
Ni9 -0.00024 0.00024 -0.00102
Ni10 -0.00089 0.00002 -0.00200
Ni11 0.00037 -0.00065 -0.00080
Ni12 0.00043 0.00010 -0.00074
Ni13 0.00765 0.00889 -0.01106
Ni14 0.00051 -0.00019 -0.00020
Ni15 0.00003 0.00905 0.00458
Ni16 0.00065 0.00387 -0.00117
Ni17 -0.00009 0.00077 -0.00314
Ni18 -0.00131 -0.00009 0.00288
Ni19 -0.00066 0.00004 -0.00207
Ni20 -0.00100 0.00073 -0.00007
Ni21 -0.00011 0.00020 -0.00142
Ni22 0.00067 -0.00128 -0.00153
Ni23 -0.00094 0.00058 0.00062
Ni24 0.00026 -0.00034 -0.00321
In1 0.00013 -0.00054 -0.00194
In2 0.00071 0.00053 0.00059
In3 0.00427 -0.00393 -0.00620
In4 -0.00372 -0.00138 -0.00445
In5 -0.00198 0.00016 0.00364
In6 -0.00059 0.00051 0.00364
In7 0.00099 0.00078 0.00974
In8 0.00024 -0.00063 0.00066
In9 0.00024 0.00004 -0.00385
In10 0.00018 -0.00049 -0.00164
In11 0.00376 -0.00116 -0.00547
In12 -0.00326 -0.00089 -0.00112
In13 -0.00097 0.00203 0.00252
In14 -0.00015 0.00286 0.00654
In15 0.00063 0.00168 0.00477
In16 0.00130 0.00177 0.00174

Si1 moved by -0.01500 0.00001 -0.00006
Si1 0.15106 0.07686 -0.02476
Si2 0.00170 -0.00087 0.00565
Si3 -0.00056 0.00002 0.00354
Si4 -0.01099 0.00152 -0.00169
Si5 -0.00608 -0.00143 -0.00151
Si6 0.00140 -0.00064 -0.00167
Si7 -0.00095 0.00111 -0.00091
Si8 -0.01177 0.00335 -0.00061
Si9 -0.00101 -0.00335 0.00129
Si10 0.00120 -0.00049 0.00030
Si11 -0.00101 0.00076 0.00381
Si12 -0.00137 0.00098 -0.00221
Si13 -0.00432 -0.01004 -0.00190
Si14 0.00109 -0.00090 0.00512
Si15 -0.00076 0.00036 0.00405
Si16 0.00264 0.00174 -0.00089
Si17 -0.00171 0.00412 0.00787
Si18 0.00166 -0.00148 -0.00166
Si19 -0.00131 0.00080 -0.00006
Si20 -0.00797 -0.00381 -0.00152
Si21 0.00179 0.00121 -0.00607
Si22 0.00110 -0.00050 0.00016
Si23 -0.00072 -0.00018 0.00179
Si24 0.00189 -0.00224 -0.00211
Ni1 -0.00864 -0.01117 -0.01333
Ni2 -0.00020 -0.00009 0.00094
Ni3 -0.05760 -0.02152 0.02188
Ni4 -0.03898 -0.01126 -0.00993
Ni5 -0.00053 0.00040 -0.00235
Ni6 -0.00157 -0.00141 0.00671
Ni7 -0.00100 0.00065 -0.00052
Ni8 0.00007 -0.00033 0.00248
Ni9 -0.00015 0.00016 -0.00113
Ni10 -0.00097 0.00002 -0.00186
Ni11 0.00033 -0.00056 -0.00085
Ni12 0.00036 0.00014 -0.00084
Ni13 -0.00654 -0.00976 0.01161
Ni14 0.00051 -0.00004 -0.00026
Ni15 0.00079 -0.00811 -0.00527
Ni16 -0.00113 -0.00110 0.00361
Ni17 0.00004 0.00060 -0.00202
Ni18 0.00021 0.00052 0.00366
Ni19 -0.00057 -0.00004 -0.00206
Ni20 -0.00048 -0.00256 0.00060
Ni21 -0.00003 0.00012 -0.00144
Ni22 0.00052 -0.00123 -0.00163
Ni23 -0.00077 0.00009 -0.00041
Ni24 0.00024 -0.00036 -0.00310
In1 0.00019 -0.00023 -0.00318
In2 0.00052 -0.00071 -0.00209
In3 0.00422 -0.00421 -0.00649
In4 -0.00381 -0.00123 -0.00464
In5 -0.00227 0.00027 0.00367
In6 -0.00062 0.00052 0.00378
In7 0.00089 0.00076 0.00974
In8 0.00045 -0.00090 0.00112
In9 -0.00086 0.00043 -0.00237
In10 0.00128 -0.00092 0.00100
In11 0.00379 -0.00114 -0.00555
In12 -0.00312 -0.00097 -0.00117
In13 -0.00121 0.00191 0.00237
In14 -0.00016 0.00303 0.00642
In15 0.00057 0.00176 0.00462
In16 0.00125 0.00158 0.00224

Si1 moved by -0.00338 0.01462 -0.00001
Si1 -0.04091 -0.16275 -0.02653
Si2 0.00162 -0.00088 0.00580
Si3 -0.00059 0.00004 0.00351
Si4 -0.00070 -0.00263 -0.00096
Si5 -0.00048 0.00548 -0.00148
Si6 0.00150 -0.00049 -0.00142
Si7 -0.00088 0.00110 -0.00089
Si8 -0.00508 0.01154 -0.00064
Si9 -0.00082 -0.00276 -0.00621
Si10 0.00122 -0.00047 0.00031
Si11 -0.00101 0.00073 0.00388
Si12 -0.00115 0.00131 -0.00214
Si13 0.00913 0.00696 -0.00181
Si14 0.00105 -0.00097 0.00494
Si15 -0.00068 0.00040 0.00404
Si16 -0.00382 0.01068 -0.00162
Si17 -0.00468 0.00052 0.00790
Si18 0.00182 -0.00130 -0.00192
Si19 -0.00135 0.00075 -0.00007
Si20 0.00123 0.00755 -0.00147
Si21 0.00226 0.00149 0.00154
Si22 0.00104 -0.00053 0.00019
Si23 -0.00076 -0.00016 0.00179
Si24 0.00277 -0.00107 -0.00218
Ni1 0.00783 0.00856 0.01124
Ni2 -0.00004 0.00012 0.00095
Ni3 0.00874 0.00109 -0.00570
Ni4 0.00261 0.00210 0.00423
Ni5 -0.00028 0.00023 -0.00201
Ni6 0.00084 0.00154 0.00669
Ni7 -0.00097 0.00068 -0.00056
Ni8 0.00264 -0.00094 0.00235
Ni9 -0.00014 0.00016 -0.00110
Ni10 -0.00093 0.00002 -0.00185
Ni11 0.00031 -0.00065 -0.00081
Ni12 0.00036 0.00014 -0.00083
Ni13 0.00819 0.01043 -0.01211
Ni14 0.00043 -0.00014 -0.00023
Ni15 0.00784 0.06118 0.02209
Ni16 0.00278 0.04120 -0.00975
Ni17 -0.00020 0.00080 -0.00233
Ni18 -0.00064 -0.00067 0.00368
Ni19 -0.00056 -0.00003 -0.00209
Ni20 -0.00156 -0.00020 0.00077
Ni21 -0.00005 0.00016 -0.00146
Ni22 0.00057 -0.00118 -0.00160
Ni23 -0.00061 0.00030 -0.00039
Ni24 0.00026 -0.00031 -0.00309
In1 -0.00002 -0.00043 -0.00321
In2 0.00099 -0.00059 0.00061
In3 0.00424 -0.00415 -0.00646
In4 -0.00377 -0.00121 -0.00460
In5 -0.00215 0.00030 0.00359
In6 -0.00063 0.00049 0.00366
In7 0.00092 0.00075 0.00969
In8 0.00042 -0.00077 0.00112
In9 -0.00063 0.00070 -0.00242
In10 0.00134 -0.00044 -0.00165
In11 0.00377 -0.00121 -0.00557
In12 -0.00314 -0.00092 -0.00113
In13 -0.00115 0.00195 0.00239
In14 -0.00020 0.00302 0.00642
In15 0.00058 0.00172 0.00466
In16 0.00132 0.00166 0.00226

Si1 moved by 0.00338 -0.01462 0.00001
Si1 0.04022 0.16256 0.02177
Si2 0.00160 -0.00086 0.00568
Si3 -0.00042 -0.00008 0.00346
Si4 0.00084 0.00310 -0.00260
Si5 -0.00300 -0.00399 0.00008
Si6 0.00125 -0.00042 -0.00101
Si7 -0.00079 0.00109 -0.00081
Si8 0.00517 -0.01044 -0.00663
Si9 -0.00218 -0.00165 0.00106
Si10 0.00126 -0.00052 0.00033
Si11 -0.00109 0.00077 0.00391
Si12 -0.00162 0.00095 -0.00332
Si13 -0.00870 -0.00668 -0.00165
Si14 0.00103 -0.00081 0.00516
Si15 -0.00075 0.00041 0.00410
Si16 0.00394 -0.01036 -0.00193
Si17 0.00146 0.00208 -0.00838
Si18 0.00142 -0.00136 -0.00100
Si19 -0.00133 0.00070 0.00005
Si20 -0.00026 -0.00925 -0.00373
Si21 0.00012 0.00201 -0.00646
Si22 0.00096 -0.00046 0.00025
Si23 -0.00071 -0.00024 0.00187
Si24 0.00179 -0.00227 -0.00080
Ni1 -0.00716 -0.01053 -0.01229
Ni2 -0.00049 0.00013 0.00120
Ni3 -0.00841 -0.00189 0.00425
Ni4 -0.00198 -0.00080 -0.00074
Ni5 -0.00050 0.00025 -0.00319
Ni6 -0.00313 -0.00015 -0.00178
Ni7 -0.00106 0.00065 -0.00084
Ni8 -0.00066 -0.00117 0.00157
Ni9 -0.00025 0.00023 -0.00105
Ni10 -0.00094 0.00002 -0.00200
Ni11 0.00039 -0.00055 -0.00083
Ni12 0.00043 0.00011 -0.00075
Ni13 -0.00706 -0.01179 0.01291
Ni14 0.00060 -0.00008 -0.00023
Ni15 -0.00612 -0.05589 -0.02075
Ni16 -0.00364 -0.04206 0.01361
Ni17 0.00015 0.00057 -0.00284
Ni18 -0.00048 0.00108 0.00286
Ni19 -0.00068 0.00002 -0.00204
Ni20 0.00009 -0.00165 -0.00020
Ni21 -0.00008 0.00016 -0.00139
Ni22 0.00062 -0.00133 -0.00156
Ni23 -0.00112 0.00035 0.00060
Ni24 0.00024 -0.00039 -0.00322
In1 0.00035 -0.00033 -0.00191
In2 0.00025 0.00040 -0.00211
In3 0.00425 -0.00399 -0.00623
In4 -0.00375 -0.00141 -0.00450
In5 -0.00210 0.00013 0.00371
In6 -0.00058 0.00054 0.00376
In7 0.00096 0.00080 0.00980
In8 0.00028 -0.00076 0.00067
In9 0.00000 -0.00024 -0.00381
In10 0.00013 -0.00097 0.00102
In11 0.00379 -0.00109 -0.00545
In12 -0.00323 -0.00094 -0.00116
In13 -0.00103 0.00198 0.00251
In14 -0.00011 0.00287 0.00654
In15 0.00062 0.00172 0.00474
In16 0.00123 0.00170 0.00172

Si1 moved by -0.00113 -0.00078 0.01494
Si1 0.03774 -0.00377 -0.09228
Si2 0.00166 -0.00073 0.00627
Si3 -0.00066 0.00014 0.00393
Si4 -0.00183 0.00189 -0.00677
Si5 -0.00131 -0.00035 0.00315
Si6 0.00142 -0.00079 -0.00132
Si7 -0.00086 0.00111 -0.00096
Si8 -0.00394 0.00308 0.00020
Si9 -0.00234 -0.00380 0.00457
Si10 0.00130 -0.00057 0.00050
Si11 -0.00121 0.00074 0.00367
Si12 -0.00061 0.00041 -0.00226
Si13 -0.00063 -0.00111 -0.00657
Si14 0.00089 -0.00098 0.00560
Si15 -0.00064 0.00033 0.00435
Si16 -0.00112 0.00051 -0.00648
Si17 -0.00990 0.00800 0.02088
Si18 0.00188 -0.00133 -0.00156
Si19 -0.00135 0.00069 -0.00013
Si20 -0.00203 -0.00024 -0.00140
Si21 0.00238 0.00287 0.00362
Si22 0.00103 -0.00044 0.00022
Si23 -0.00080 -0.00023 0.00182
Si24 0.00090 -0.00067 -0.00101
Ni1 0.00573 0.01005 0.01079
Ni2 -0.00042 0.00023 0.00001
Ni3 -0.02292 -0.01059 0.00933
Ni4 0.00787 0.00412 0.00763
Ni5 -0.00048 0.00000 -0.00328
Ni6 -0.00143 0.00067 0.00316
Ni7 -0.00105 0.00066 -0.00064
Ni8 0.00145 -0.00100 0.00379
Ni9 -0.00015 0.00022 -0.00136
Ni10 -0.00084 -0.00008 -0.00187
Ni11 0.00038 -0.00053 -0.00071
Ni12 0.00041 0.00012 -0.00070
Ni13 -0.01051 -0.01048 0.01402
Ni14 0.00062 -0.00016 -0.00094
Ni15 0.00418 0.01557 0.00599
Ni16 -0.00269 -0.01254 0.00873
Ni17 0.00021 0.00079 -0.00321
Ni18 0.00022 -0.00021 0.00288
Ni19 -0.00063 0.00002 -0.00182
Ni20 -0.00054 -0.00170 0.00211
Ni21 -0.00009 0.00019 -0.00162
Ni22 0.00069 -0.00136 -0.00171
Ni23 -0.00033 -0.00017 -0.00025
Ni24 0.00022 -0.00037 -0.00318
In1 0.00037 -0.00049 -0.00167
In2 0.00124 0.00054 0.00099
In3 0.00434 -0.00396 -0.00640
In4 -0.00371 -0.00137 -0.00479
In5 -0.00202 0.00040 0.00391
In6 -0.00057 0.00054 0.00380
In7 0.00093 0.00071 0.00959
In8 0.00022 -0.00067 0.00041
In9 -0.00164 0.00129 -0.00156
In10 0.00023 -0.00155 0.00179
In11 0.00369 -0.00108 -0.00553
In12 -0.00324 -0.00094 -0.00138
In13 -0.00128 0.00189 0.00267
In14 -0.00011 0.00293 0.00649
In15 0.00062 0.00173 0.00472
In16 0.00108 0.00180 0.00176

Si1 moved by 0.00113 0.00078 -0.01494
Si1 -0.03825 0.00461 0.09251
Si2 0.00155 -0.00101 0.00520
Si3 -0.00035 -0.00018 0.00305
Si4 0.00206 -0.00147 0.00324
Si5 -0.00218 0.00190 -0.00453
Si6 0.00132 -0.00012 -0.00108
Si7 -0.00082 0.00108 -0.00073
Si8 0.00419 -0.00175 -0.00768
Si9 -0.00066 -0.00067 -0.00962
Si10 0.00119 -0.00042 0.00014
Si11 -0.00090 0.00076 0.00413
Si12 -0.00213 0.00182 -0.00324
Si13 0.00105 0.00139 0.00301
Si14 0.00120 -0.00080 0.00449
Si15 -0.00078 0.00048 0.00379
Si16 0.00124 -0.00024 0.00315
Si17 0.00713 -0.00591 -0.02231
Si18 0.00136 -0.00131 -0.00134
Si19 -0.00134 0.00076 0.00011
Si20 0.00285 -0.00167 -0.00385
Si21 -0.00002 0.00069 -0.00848
Si22 0.00097 -0.00055 0.00021
Si23 -0.00068 -0.00017 0.00185
Si24 0.00365 -0.00267 -0.00194
Ni1 -0.00488 -0.01212 -0.01157
Ni2 -0.00011 0.00002 0.00212
Ni3 0.02219 0.00920 -0.01064
Ni4 -0.00688 -0.00266 -0.00409
Ni5 -0.00030 0.00049 -0.00193
Ni6 -0.00114 0.00096 0.00096
Ni7 -0.00098 0.00068 -0.00077
Ni8 0.00053 -0.00111 0.00015
Ni9 -0.00024 0.00018 -0.00079
Ni10 -0.00103 0.00012 -0.00199
Ni11 0.00032 -0.00068 -0.00093
Ni12 0.00038 0.00013 -0.00088
Ni13 0.01210 0.00983 -0.01359
Ni14 0.00040 -0.00007 0.00049
Ni15 -0.00310 -0.01409 -0.00664
Ni16 0.00212 0.01457 -0.00618
Ni17 -0.00026 0.00058 -0.00196
Ni18 -0.00132 0.00063 0.00364
Ni19 -0.00061 -0.00002 -0.00231
Ni20 -0.00094 -0.00015 -0.00156
Ni21 -0.00004 0.00013 -0.00124
Ni22 0.00050 -0.00115 -0.00146
Ni23 -0.00140 0.00084 0.00045
Ni24 0.00028 -0.00033 -0.00313
In1 -0.00005 -0.00027 -0.00347
In2 -0.00003 -0.00075 -0.00253
In3 0.00415 -0.00419 -0.00629
In4 -0.00382 -0.00125 -0.00431
In5 -0.00223 0.00003 0.00340
In6 -0.00064 0.00049 0.00362
In7 0.00096 0.00083 0.00991
In8 0.00047 -0.00085 0.00138
In9 0.00104 -0.00084 -0.00467
In10 0.00125 0.00016 -0.00247
In11 0.00386 -0.00122 -0.00549
In12 -0.00314 -0.00093 -0.00091
In13 -0.00090 0.00205 0.00224
In14 -0.00020 0.00297 0.00647
In15 0.00058 0.00171 0.00468
In16 0.00146 0.00156 0.00221

Si2 moved by 0.01500 -0.00001 0.00006
Si1 -0.00041 0.00024 -0.00136
Si2 -0.14253 -0.06929 0.02966
Si3 0.01088 -0.00142 0.00340
Si4 0.00019 0.00015 -0.00178
Si5 -0.00175 0.00094 -0.00011
Si6 0.00565 0.00175 -0.00039
Si7 0.01236 -0.00300 -0.00641
Si8 0.00032 0.00049 -0.00381
Si9 -0.00149 -0.00225 -0.00251
Si10 0.00080 0.00031 -0.00275
Si11 -0.00088 0.00105 0.00311
Si12 -0.00135 0.00119 -0.00269
Si13 0.00019 0.00015 -0.00183
Si14 0.00562 0.00964 0.00483
Si15 -0.00322 -0.00125 0.00330
Si16 0.00005 0.00018 -0.00167
Si17 -0.00167 0.00137 0.00008
Si18 0.00135 -0.00391 -0.00797
Si19 0.00784 0.00257 -0.00081
Si20 0.00040 -0.00100 -0.00267
Si21 0.00114 0.00188 -0.00248
Si22 0.00058 0.00053 0.00432
Si23 -0.00080 0.00006 0.00227
Si24 0.00228 -0.00178 -0.00142
Ni1 0.00059 -0.00051 0.00002
Ni2 0.00881 0.00940 0.01307
Ni3 -0.00005 -0.00051 -0.00047
Ni4 0.00043 0.00078 0.00169
Ni5 -0.00007 0.00240 -0.00803
Ni6 -0.00099 0.00052 0.00205
Ni7 -0.00070 -0.00017 -0.00092
Ni8 0.00095 -0.00101 0.00196
Ni9 0.05400 0.01949 -0.01980
Ni10 0.03148 0.01036 0.00749
Ni11 0.00011 -0.00055 -0.00131
Ni12 0.00139 0.00008 -0.00079
Ni13 0.00033 -0.00091 0.00056
Ni14 0.00681 0.00764 -0.00978
Ni15 0.00048 0.00072 -0.00019
Ni16 -0.00020 0.00125 0.00131
Ni17 -0.00091 0.00045 -0.00308
Ni18 -0.00062 0.00035 0.00261
Ni19 -0.00048 0.00133 -0.00281
Ni20 -0.00076 -0.00092 0.00023
Ni21 0.00077 0.00827 0.00262
Ni22 0.00199 0.00150 -0.00368
Ni23 -0.00083 0.00031 0.00009
Ni24 0.00021 -0.00026 -0.00256
In1 0.00020 0.00020 -0.00113
In2 0.00058 -0.00030 -0.00003
In3 0.00429 -0.00411 -0.00636
In4 -0.00363 -0.00126 -0.00446
In5 -0.00209 0.00021 0.00369
In6 -0.00079 0.00056 0.00356
In7 0.00134 0.00074 0.00975
In8 0.00036 -0.00072 0.00087
In9 -0.00086 0.00053 -0.00443
In10 0.00131 -0.00085 -0.00103
In11 0.00364 -0.00115 -0.00544
In12 -0.00319 -0.00097 -0.00114
In13 -0.00108 0.00192 0.00250
In14 -0.00018 0.00301 0.00627
In15 0.00055 0.00188 0.00473
In16 0.00127 0.00168 0.00207

Si2 moved by -0.01500 0.00001 -0.00006
Si1 -0.00023 0.00026 -0.00146
Si2 0.14491 0.06735 -0.01625
Si3 -0.01188 0.00142 0.00375
Si4 -0.00002 0.00031 -0.00181
Si5 -0.00172 0.00055 -0.00122
Si6 -0.00291 -0.00267 -0.00197
Si7 -0.01382 0.00465 0.00417
Si8 0.00027 0.00058 -0.00387
Si9 -0.00151 -0.00220 -0.00263
Si10 0.00164 -0.00130 0.00339
Si11 -0.00122 0.00046 0.00469
Si12 -0.00142 0.00107 -0.00276
Si13 0.00023 0.00013 -0.00162
Si14 -0.00356 -0.01140 0.00530
Si15 0.00180 0.00203 0.00483
Si16 0.00004 0.00012 -0.00172
Si17 -0.00161 0.00116 -0.00047
Si18 0.00195 0.00132 0.00511
Si19 -0.01050 -0.00081 0.00054
Si20 0.00032 -0.00082 -0.00270
Si21 0.00122 0.00168 -0.00245
Si22 0.00146 -0.00152 -0.00390
Si23 -0.00066 -0.00047 0.00139
Si24 0.00228 -0.00157 -0.00156
Ni1 0.00064 -0.00091 -0.00042
Ni2 -0.00925 -0.00872 -0.01057
Ni3 -0.00006 -0.00062 -0.00078
Ni4 0.00055 0.00065 0.00194
Ni5 -0.00064 -0.00198 0.00286
Ni6 -0.00122 0.00081 0.00292
Ni7 -0.00133 0.00151 -0.00049
Ni8 0.00103 -0.00110 0.00197
Ni9 -0.05093 -0.01763 0.01604
Ni10 -0.03612 -0.01131 -0.01250
Ni11 0.00059 -0.00065 -0.00033
Ni12 -0.00061 0.00017 -0.00079
Ni13 0.00037 -0.00062 0.00062
Ni14 -0.00618 -0.00849 0.00993
Ni15 0.00056 0.00071 -0.00028
Ni16 -0.00033 0.00115 0.00125
Ni17 0.00085 0.00090 -0.00204
Ni18 -0.00049 0.00008 0.00397
Ni19 -0.00076 -0.00136 -0.00132
Ni20 -0.00072 -0.00092 0.00030
Ni21 -0.00069 -0.00746 -0.00531
Ni22 -0.00088 -0.00434 0.00062
Ni23 -0.00088 0.00034 0.00014
Ni24 0.00028 -0.00045 -0.00372
In1 0.00013 -0.00096 -0.00399
In2 0.00066 0.00013 -0.00146
In3 0.00420 -0.00404 -0.00634
In4 -0.00389 -0.00136 -0.00464
In5 -0.00215 0.00022 0.00361
In6 -0.00042 0.00047 0.00386
In7 0.00054 0.00080 0.00973
In8 0.00033 -0.00080 0.00092
In9 0.00023 -0.00007 -0.00178
In10 0.00014 -0.00057 0.00040
In11 0.00391 -0.00115 -0.00558
In12 -0.00319 -0.00090 -0.00115
In13 -0.00110 0.00202 0.00240
In14 -0.00013 0.00288 0.00670
In15 0.00064 0.00156 0.00466
In16 0.00128 0.00168 0.00190

Si2 moved by -0.00338 0.01462 -0.00001
Si1 -0.00030 0.00025 -0.00129
Si2 -0.03265 -0.15620 -0.01674
Si3 -0.00146 -0.00273 0.00418
Si4 0.00000 0.00033 -0.00180
Si5 -0.00159 0.00073 -0.00082
Si6 0.00263 0.00421 -0.00183
Si7 -0.00737 0.01286 0.00391
Si8 0.00029 0.00057 -0.00385
Si9 -0.00147 -0.00219 -0.00260
Si10 0.00175 -0.00050 -0.00332
Si11 -0.00084 0.00072 0.00501
Si12 -0.00136 0.00105 -0.00275
Si13 0.00025 0.00001 -0.00177
Si14 0.01037 0.00594 0.00487
Si15 -0.00486 0.01096 0.00421
Si16 0.00005 0.00014 -0.00175
Si17 -0.00147 0.00133 -0.00073
Si18 -0.00094 -0.00223 0.00522
Si19 -0.00157 0.00985 0.00065
Si20 0.00029 -0.00082 -0.00271
Si21 0.00117 0.00173 -0.00246
Si22 0.00212 -0.00076 0.00413
Si23 -0.00021 -0.00001 0.00155
Si24 0.00226 -0.00165 -0.00160
Ni1 0.00084 -0.00064 -0.00041
Ni2 0.00664 0.00922 0.01192
Ni3 -0.00004 -0.00057 -0.00074
Ni4 0.00056 0.00066 0.00193
Ni5 0.00159 0.00091 0.00261
Ni6 -0.00101 0.00061 0.00323
Ni7 0.00018 0.00101 -0.00001
Ni8 0.00100 -0.00110 0.00202
Ni9 0.00792 0.00148 -0.00533
Ni10 0.00135 0.00262 0.00053
Ni11 0.00046 -0.00053 -0.00075
Ni12 0.00040 0.00097 -0.00052
Ni13 0.00023 -0.00075 0.00057
Ni14 0.00706 0.01036 -0.01163
Ni15 0.00056 0.00074 -0.00028
Ni16 -0.00030 0.00122 0.00124
Ni17 -0.00006 -0.00016 -0.00205
Ni18 -0.00075 0.00026 0.00360
Ni19 -0.00166 0.00030 -0.00206
Ni20 -0.00073 -0.00093 0.00025
Ni21 0.00573 0.05231 0.01461
Ni22 0.00353 0.03759 -0.01236
Ni23 -0.00084 0.00036 0.00014
Ni24 0.00034 -0.00052 -0.00354
In1 0.00057 -0.00088 -0.00124
In2 0.00038 -0.00013 -0.00139
In3 0.00415 -0.00407 -0.00640
In4 -0.00380 -0.00138 -0.00464
In5 -0.00220 0.00026 0.00359
In6 -0.00055 0.00035 0.00381
In7 0.00104 0.00086 0.00969
In8 0.00034 -0.00077 0.00088
In9 0.00025 0.00046 -0.00436
In10 0.00041 -0.00025 0.00040
In11 0.00390 -0.00115 -0.00553
In12 -0.00315 -0.00093 -0.00117
In13 -0.00110 0.00199 0.00240
In14 -0.00010 0.00301 0.00661
In15 0.00056 0.00191 0.00463
In16 0.00122 0.00170 0.00201

Si2 moved by 0.00338 -0.01462 0.00001
Si1 -0.00035 0.00026 -0.00154
Si2 0.03585 0.15525 0.03005
Si3 0.00048 0.00268 0.00278
Si4 0.00017 0.00013 -0.00178
Si5 -0.00188 0.00076 -0.00051
Si6 0.00013 -0.00510 -0.00053
Si7 0.00626 -0.01078 -0.00614
Si8 0.00030 0.00049 -0.00384
Si9 -0.00154 -0.00226 -0.00255
Si10 0.00075 -0.00052 0.00395
Si11 -0.00128 0.00078 0.00279
Si12 -0.00141 0.00121 -0.00271
Si13 0.00018 0.00027 -0.00169
Si14 -0.00833 -0.00771 0.00525
Si15 0.00339 -0.01016 0.00411
Si16 0.00003 0.00016 -0.00164
Si17 -0.00181 0.00120 0.00033
Si18 0.00413 -0.00049 -0.00809
Si19 -0.00142 -0.00849 -0.00092
Si20 0.00043 -0.00099 -0.00266
Si21 0.00118 0.00183 -0.00247
Si22 -0.00014 -0.00017 -0.00371
Si23 -0.00125 -0.00040 0.00210
Si24 0.00231 -0.00170 -0.00138
Ni1 0.00040 -0.00077 0.00001
Ni2 -0.00664 -0.00842 -0.00913
Ni3 -0.00007 -0.00056 -0.00051
Ni4 0.00043 0.00077 0.00170
Ni5 -0.00230 -0.00048 -0.00778
Ni6 -0.00120 0.00071 0.00173
Ni7 -0.00220 0.00034 -0.00138
Ni8 0.00099 -0.00101 0.00190
Ni9 -0.00874 -0.00140 0.00335
Ni10 -0.00292 -0.00246 -0.00427
Ni11 0.00025 -0.00068 -0.00089
Ni12 0.00039 -0.00071 -0.00106
Ni13 0.00047 -0.00079 0.00061
Ni14 -0.00643 -0.01077 0.01153
Ni15 0.00048 0.00070 -0.00019
Ni16 -0.00023 0.00118 0.00133
Ni17 0.00001 0.00153 -0.00307
Ni18 -0.00036 0.00016 0.00299
Ni19 0.00042 -0.00030 -0.00209
Ni20 -0.00076 -0.00091 0.00028
Ni21 -0.00646 -0.05571 -0.01899
Ni22 -0.00198 -0.03706 0.00802
Ni23 -0.00087 0.00029 0.00009
Ni24 0.00017 -0.00017 -0.00274
In1 -0.00024 0.00012 -0.00387
In2 0.00085 -0.00005 -0.00010
In3 0.00434 -0.00408 -0.00630
In4 -0.00372 -0.00124 -0.00446
In5 -0.00205 0.00017 0.00371
In6 -0.00066 0.00068 0.00361
In7 0.00085 0.00068 0.00979
In8 0.00035 -0.00075 0.00091
In9 -0.00088 0.00000 -0.00186
In10 0.00105 -0.00117 -0.00103
In11 0.00365 -0.00115 -0.00549
In12 -0.00323 -0.00093 -0.00113
In13 -0.00108 0.00195 0.00249
In14 -0.00021 0.00289 0.00635
In15 0.00063 0.00152 0.00476
In16 0.00133 0.00166 0.00196

Si2 moved by -0.00113 -0.00078 0.01494
Si1 -0.00023 0.00033 -0.00087
Si2 0.03919 -0.00539 -0.08597
Si3 -0.00229 0.00153 -0.00140
Si4 -0.00007 0.00036 -0.00135
Si5 -0.00172 0.00041 -0.00094
Si6 0.00150 -0.00144 0.00243
Si7 -0.00682 0.00519 0.00455
Si8 0.00029 0.00051 -0.00396
Si9 -0.00142 -0.00221 -0.00235
Si10 0.00014 -0.00229 0.00658
Si11 -0.00034 0.00028 0.00483
Si12 -0.00144 0.00116 -0.00291
Si13 0.00013 0.00008 -0.00127
Si14 0.00042 -0.00181 0.00021
Si15 -0.00188 0.00073 -0.00030
Si16 0.00009 0.00009 -0.00138
Si17 -0.00133 0.00127 -0.00039
Si18 -0.00616 0.00509 0.01893
Si19 -0.00280 0.00006 0.00174
Si20 0.00032 -0.00086 -0.00279
Si21 0.00118 0.00168 -0.00233
Si22 0.00237 0.00184 0.00567
Si23 -0.00146 -0.00034 0.00242
Si24 0.00208 -0.00154 -0.00158
Ni1 0.00044 -0.00064 -0.00119
Ni2 0.00501 0.01144 0.01288
Ni3 0.00001 -0.00064 -0.00102
Ni4 0.00053 0.00072 0.00188
Ni5 -0.00082 0.00037 -0.00256
Ni6 -0.00121 0.00040 0.00189
Ni7 -0.00088 0.00112 0.00104
Ni8 0.00096 -0.00104 0.00198
Ni9 -0.01971 -0.00888 0.00744
Ni10 0.00348 0.00297 0.00440
Ni11 0.00051 -0.00086 -0.00113
Ni12 0.00051 0.00022 0.00017
Ni13 0.00042 -0.00077 0.00001
Ni14 -0.01061 -0.01002 0.01367
Ni15 0.00054 0.00074 -0.00044
Ni16 -0.00021 0.00111 0.00113
Ni17 0.00065 0.00024 -0.00307
Ni18 -0.00028 0.00032 0.00278
Ni19 -0.00068 -0.00090 0.00022
Ni20 -0.00072 -0.00093 0.00044
Ni21 0.00350 0.01180 0.00367
Ni22 -0.00136 -0.01254 0.00590
Ni23 -0.00080 0.00028 0.00021
Ni24 0.00071 -0.00071 -0.00369
In1 0.00067 0.00028 -0.00076
In2 0.00086 -0.00024 0.00017
In3 0.00431 -0.00397 -0.00645
In4 -0.00375 -0.00134 -0.00452
In5 -0.00213 0.00015 0.00355
In6 -0.00087 0.00043 0.00366
In7 0.00113 0.00071 0.01015
In8 0.00034 -0.00074 0.00109
In9 -0.00077 -0.00056 -0.00100
In10 -0.00052 0.00031 0.00110
In11 0.00378 -0.00122 -0.00581
In12 -0.00321 -0.00081 -0.00118
In13 -0.00106 0.00194 0.00235
In14 -0.00032 0.00303 0.00649
In15 0.00049 0.00178 0.00494
In16 0.00129 0.00170 0.00208

Si2 moved by 0.00113 0.00078 -0.01494
Si1 -0.00042 0.00017 -0.00195
Si2 -0.03607 0.00333 0.09464
Si3 0.00121 -0.00154 0.00830
Si4 0.00024 0.00010 -0.00223
Si5 -0.00174 0.00108 -0.00041
Si6 0.00126 0.00049 -0.00480
Si7 0.00561 -0.00336 -0.00653
Si8 0.00030 0.00055 -0.00373
Si9 -0.00158 -0.00224 -0.00279
Si10 0.00236 0.00135 -0.00603
Si11 -0.00179 0.00124 0.00299
Si12 -0.00133 0.00110 -0.00256
Si13 0.00029 0.00020 -0.00217
Si14 0.00164 0.00004 0.01000
Si15 0.00044 0.00012 0.00837
Si16 0.00000 0.00021 -0.00200
Si17 -0.00195 0.00124 -0.00002
Si18 0.00895 -0.00737 -0.02089
Si19 -0.00001 0.00151 -0.00194
Si20 0.00040 -0.00095 -0.00259
Si21 0.00118 0.00188 -0.00259
Si22 -0.00042 -0.00286 -0.00530
Si23 -0.00003 -0.00005 0.00119
Si24 0.00248 -0.00182 -0.00141
Ni1 0.00078 -0.00078 0.00080
Ni2 -0.00514 -0.01050 -0.01029
Ni3 -0.00012 -0.00049 -0.00023
Ni4 0.00045 0.00071 0.00175
Ni5 0.00034 -0.00014 -0.00191
Ni6 -0.00100 0.00092 0.00308
Ni7 -0.00115 0.00020 -0.00246
Ni8 0.00102 -0.00107 0.00195
Ni9 0.01987 0.00949 -0.00949
Ni10 -0.00537 -0.00296 -0.00819
Ni11 0.00021 -0.00034 -0.00050
Ni12 0.00027 0.00005 -0.00174
Ni13 0.00028 -0.00076 0.00115
Ni14 0.01076 0.00894 -0.01336
Ni15 0.00050 0.00070 -0.00003
Ni16 -0.00032 0.00129 0.00144
Ni17 -0.00071 0.00113 -0.00204
Ni18 -0.00082 0.00011 0.00381
Ni19 -0.00056 0.00090 -0.00437
Ni20 -0.00077 -0.00091 0.00011
Ni21 -0.00366 -0.01150 -0.00632
Ni22 0.00260 0.01038 -0.00907
Ni23 -0.00091 0.00037 0.00002
Ni24 -0.00021 -0.00001 -0.00258
In1 -0.00032 -0.00102 -0.00431
In2 0.00039 0.00007 -0.00164
In3 0.00418 -0.00417 -0.00625
In4 -0.00377 -0.00129 -0.00458
In5 -0.00211 0.00028 0.00375
In6 -0.00034 0.00059 0.00376
In7 0.00075 0.00083 0.00931
In8 0.00034 -0.00077 0.00070
In9 0.00013 0.00099 -0.00516
In10 0.00196 -0.00172 -0.00172
In11 0.00377 -0.00108 -0.00521
In12 -0.00317 -0.00105 -0.00112
In13 -0.00113 0.00199 0.00254
In14 0.00001 0.00286 0.00647
In15 0.00071 0.00165 0.00443
In16 0.00126 0.00165 0.00190

Si3 moved by 0.01500 -0.00001 0.00006
Si1 -0.00026 0.00018 -0.00157
Si2 0.01297 0.00079 0.00489
Si3 -0.16592 0.02764 -0.00292
Si4 -0.00012 0.00022 -0.00187
Si5 -0.00179 0.00046 -0.00220
Si6 -0.00329 -0.00071 -0.00260
Si7 -0.00126 0.00209 0.00051
Si8 0.00029 0.00053 -0.00393
Si9 -0.00150 -0.00222 -0.00263
Si10 0.00298 -0.00219 0.00342
Si11 -0.00094 0.00132 0.00373
Si12 -0.00140 0.00113 -0.00274
Si13 0.00015 0.00022 -0.00166
Si14 -0.00144 -0.00548 0.00363
Si15 0.01107 0.00379 0.00496
Si16 0.00013 0.00022 -0.00173
Si17 -0.00154 0.00126 0.00035
Si18 0.03771 0.00726 0.01679
Si19 -0.00178 0.00110 -0.00147
Si20 0.00038 -0.00087 -0.00270
Si21 0.00122 0.00178 -0.00245
Si22 0.00190 -0.00083 -0.00194
Si23 -0.00101 -0.00075 0.00164
Si24 0.00227 -0.00161 -0.00154
Ni1 0.00064 -0.00099 -0.00067
Ni2 0.01610 -0.01592 -0.00470
Ni3 -0.00014 -0.00057 -0.00066
Ni4 0.00064 0.00067 0.00198
Ni5 0.03136 0.01391 -0.01922
Ni6 -0.00070 0.00099 0.00254
Ni7 -0.00058 0.00113 -0.00100
Ni8 0.00096 -0.00106 0.00197
Ni9 0.00638 -0.00343 0.01794
Ni10 0.00780 -0.00112 -0.01102
Ni11 0.00075 -0.00095 -0.00088
Ni12 0.00020 0.00029 -0.00096
Ni13 0.00049 -0.00060 0.00077
Ni14 0.03349 -0.02882 0.00562
Ni15 0.00053 0.00064 -0.00027
Ni16 -0.00031 0.00118 0.00134
Ni17 0.00473 0.00531 -0.00257
Ni18 -0.00049 0.00003 0.00362
Ni19 0.00056 0.00004 -0.00164
Ni20 -0.00072 -0.00091 0.00020
Ni21 0.00226 -0.00157 -0.00190
Ni22 0.00147 -0.00226 -0.00144
Ni23 -0.00090 0.00034 0.00008
Ni24 0.00013 -0.00039 -0.00342
In1 0.00233 -0.00173 -0.00545
In2 0.00068 0.00063 -0.00243
In3 0.00426 -0.00404 -0.00638
In4 -0.00383 -0.00132 -0.00460
In5 -0.00215 0.00020 0.00374
In6 -0.00051 0.00055 0.00383
In7 0.00067 0.00080 0.00977
In8 0.00036 -0.00074 0.00090
In9 0.00234 -0.00053 -0.00101
In10 0.00095 -0.00103 0.00093
In11 0.00384 -0.00122 -0.00556
In12 -0.00314 -0.00088 -0.00111
In13 -0.00102 0.00197 0.00243
In14 -0.00017 0.00281 0.00660
In15 0.00069 0.00160 0.00473
In16 0.00121 0.00165 0.00194

Si3 moved by -0.01500 0.00001 -0.00006
Si1 -0.00038 0.00032 -0.00126
Si2 -0.00980 -0.00248 0.00654
Si3 0.16463 -0.02660 0.00754
Si4 0.00028 0.00025 -0.00171
Si5 -0.00168 0.00101 0.00088
Si6 0.00615 -0.00002 0.00009
Si7 -0.00038 0.00007 -0.00221
Si8 0.00029 0.00054 -0.00375
Si9 -0.00150 -0.00223 -0.00251
Si10 -0.00050 0.00121 -0.00277
Si11 -0.00117 0.00017 0.00406
Si12 -0.00137 0.00113 -0.00272
Si13 0.00028 0.00006 -0.00179
Si14 0.00351 0.00374 0.00650
Si15 -0.01248 -0.00299 0.00312
Si16 -0.00005 0.00008 -0.00166
Si17 -0.00172 0.00127 -0.00076
Si18 -0.03280 -0.00932 -0.01865
Si19 -0.00092 0.00037 0.00144
Si20 0.00034 -0.00095 -0.00267
Si21 0.00114 0.00178 -0.00247
Si22 0.00011 -0.00017 0.00236
Si23 -0.00047 0.00034 0.00202
Si24 0.00229 -0.00174 -0.00144
Ni1 0.00059 -0.00043 0.00027
Ni2 -0.01804 0.01762 0.00713
Ni3 0.00002 -0.00056 -0.00058
Ni4 0.00034 0.00076 0.00165
Ni5 -0.03429 -0.01456 0.01551
Ni6 -0.00152 0.00034 0.00241
Ni7 -0.00145 0.00021 -0.00033
Ni8 0.00103 -0.00105 0.00195
Ni9 -0.00667 0.00387 -0.02041
Ni10 -0.00959 0.00107 0.00681
Ni11 -0.00004 -0.00026 -0.00077
Ni12 0.00060 -0.00004 -0.00060
Ni13 0.00021 -0.00092 0.00041
Ni14 -0.03049 0.02654 -0.00577
Ni15 0.00052 0.00080 -0.00021
Ni16 -0.00022 0.00123 0.00122
Ni17 -0.00488 -0.00407 -0.00267
Ni18 -0.00062 0.00038 0.00298
Ni19 -0.00180 -0.00004 -0.00249
Ni20 -0.00077 -0.00093 0.00033
Ni21 -0.00240 0.00190 -0.00097
Ni22 -0.00027 -0.00023 -0.00172
Ni23 -0.00081 0.00031 0.00015
Ni24 0.00036 -0.00031 -0.00289
In1 -0.00199 0.00099 0.00035
In2 0.00058 -0.00079 0.00095
In3 0.00424 -0.00411 -0.00632
In4 -0.00370 -0.00130 -0.00449
In5 -0.00210 0.00023 0.00356
In6 -0.00069 0.00047 0.00359
In7 0.00121 0.00075 0.00971
In8 0.00033 -0.00078 0.00089
In9 -0.00299 0.00095 -0.00515
In10 0.00049 -0.00040 -0.00155
In11 0.00371 -0.00108 -0.00547
In12 -0.00324 -0.00098 -0.00119
In13 -0.00116 0.00197 0.00246
In14 -0.00014 0.00308 0.00637
In15 0.00051 0.00184 0.00467
In16 0.00134 0.00170 0.00203

Si3 moved by -0.00338 0.01462 -0.00001
Si1 -0.00037 0.00032 -0.00122
Si2 -0.00237 -0.00426 0.00717
Si3 0.06245 -0.15246 0.00708
Si4 0.00009 0.00032 -0.00176
Si5 -0.00199 0.00066 0.00088
Si6 0.00150 0.03341 -0.01765
Si7 -0.00029 0.00075 0.00051
Si8 0.00031 0.00056 -0.00374
Si9 -0.00148 -0.00218 -0.00257
Si10 -0.00070 0.00094 -0.00279
Si11 -0.00151 0.00022 0.00428
Si12 -0.00137 0.00109 -0.00267
Si13 0.00030 0.00009 -0.00174
Si14 -0.00008 0.01055 0.00594
Si15 -0.00006 0.01257 0.00314
Si16 0.00010 -0.00007 -0.00162
Si17 -0.00161 0.00137 -0.00078
Si18 0.00243 -0.00607 -0.00013
Si19 -0.00028 0.00060 -0.00139
Si20 0.00042 -0.00090 -0.00265
Si21 0.00115 0.00176 -0.00238
Si22 0.00043 0.00020 0.00244
Si23 -0.00033 0.00005 0.00190
Si24 0.00227 -0.00166 -0.00147
Ni1 0.00074 -0.00057 -0.00031
Ni2 -0.02129 0.01338 0.00722
Ni3 -0.00008 -0.00061 -0.00060
Ni4 0.00049 0.00066 0.00171
Ni5 0.00339 0.00610 -0.00283
Ni6 -0.00095 0.00114 0.00240
Ni7 -0.00068 0.00110 -0.00031
Ni8 0.00100 -0.00103 0.00200
Ni9 -0.00524 0.00584 -0.02042
Ni10 -0.00389 0.00812 0.00680
Ni11 0.00001 -0.00021 -0.00075
Ni12 0.00041 -0.00006 -0.00066
Ni13 0.00009 -0.00080 0.00100
Ni14 -0.03225 0.02427 -0.00574
Ni15 0.00051 0.00063 -0.00025
Ni16 -0.00038 0.00137 0.00110
Ni17 0.00640 0.03597 0.01523
Ni18 -0.00072 0.00022 0.00297
Ni19 -0.00091 0.00117 -0.00250
Ni20 -0.00078 -0.00091 0.00025
Ni21 -0.00229 0.00213 -0.00088
Ni22 -0.00063 -0.00075 -0.00173
Ni23 -0.00087 0.00036 0.00016
Ni24 0.00039 -0.00050 -0.00295
In1 -0.00166 0.00139 0.00032
In2 0.00026 0.00009 -0.00195
In3 0.00429 -0.00403 -0.00633
In4 -0.00372 -0.00132 -0.00457
In5 -0.00213 0.00021 0.00359
In6 -0.00074 0.00047 0.00359
In7 0.00109 0.00064 0.00972
In8 0.00035 -0.00076 0.00094
In9 -0.00161 0.00262 -0.00512
In10 0.00140 -0.00050 0.00135
In11 0.00371 -0.00113 -0.00543
In12 -0.00322 -0.00090 -0.00113
In13 -0.00110 0.00194 0.00242
In14 -0.00014 0.00296 0.00632
In15 0.00044 0.00177 0.00471
In16 0.00131 0.00168 0.00190

Si3 moved by 0.00338 -0.01462 0.00001
Si1 -0.00027 0.00018 -0.00160
Si2 0.00554 0.00253 0.00433
Si3 -0.06456 0.15243 -0.00236
Si4 0.00008 0.00014 -0.00183
Si5 -0.00147 0.00083 -0.00220
Si6 0.00105 -0.03600 0.01624
Si7 -0.00141 0.00145 -0.00220
Si8 0.00028 0.00051 -0.00395
Si9 -0.00152 -0.00227 -0.00257
Si10 0.00317 -0.00192 0.00344
Si11 -0.00060 0.00129 0.00351
Si12 -0.00140 0.00117 -0.00279
Si13 0.00013 0.00019 -0.00171
Si14 0.00212 -0.01230 0.00412
Si15 -0.00135 -0.01177 0.00494
Si16 -0.00003 0.00037 -0.00176
Si17 -0.00166 0.00115 0.00037
Si18 0.00066 0.00326 -0.00288
Si19 -0.00237 0.00083 0.00135
Si20 0.00029 -0.00091 -0.00272
Si21 0.00120 0.00180 -0.00254
Si22 0.00159 -0.00118 -0.00203
Si23 -0.00113 -0.00046 0.00175
Si24 0.00229 -0.00169 -0.00151
Ni1 0.00050 -0.00085 -0.00008
Ni2 0.01902 -0.01208 -0.00480
Ni3 -0.00003 -0.00052 -0.00065
Ni4 0.00049 0.00077 0.00192
Ni5 -0.00407 -0.00549 -0.00246
Ni6 -0.00126 0.00020 0.00255
Ni7 -0.00136 0.00023 -0.00102
Ni8 0.00099 -0.00108 0.00193
Ni9 0.00483 -0.00556 0.01794
Ni10 0.00213 -0.00814 -0.01102
Ni11 0.00070 -0.00101 -0.00090
Ni12 0.00038 0.00031 -0.00092
Ni13 0.00061 -0.00072 0.00016
Ni14 0.03571 -0.02597 0.00559
Ni15 0.00053 0.00081 -0.00023
Ni16 -0.00015 0.00103 0.00147
Ni17 -0.00586 -0.03230 -0.01890
Ni18 -0.00038 0.00020 0.00363
Ni19 -0.00033 -0.00117 -0.00163
Ni20 -0.00070 -0.00093 0.00028
Ni21 0.00215 -0.00180 -0.00200
Ni22 0.00181 -0.00178 -0.00144
Ni23 -0.00084 0.00029 0.00007
Ni24 0.00011 -0.00021 -0.00334
In1 0.00196 -0.00219 -0.00541
In2 0.00098 -0.00024 0.00046
In3 0.00420 -0.00412 -0.00637
In4 -0.00380 -0.00130 -0.00452
In5 -0.00212 0.00023 0.00371
In6 -0.00047 0.00056 0.00383
In7 0.00079 0.00090 0.00977
In8 0.00034 -0.00076 0.00085
In9 0.00102 -0.00212 -0.00104
In10 0.00005 -0.00093 -0.00197
In11 0.00384 -0.00117 -0.00559
In12 -0.00316 -0.00097 -0.00116
In13 -0.00108 0.00200 0.00248
In14 -0.00017 0.00294 0.00665
In15 0.00076 0.00167 0.00468
In16 0.00123 0.00167 0.00207

Si3 moved by -0.00113 -0.00078 0.01494
Si1 -0.00037 0.00027 -0.00098
Si2 0.00065 -0.00016 0.00097
Si3 0.00660 0.00942 -0.14399
Si4 0.00014 0.00030 -0.00166
Si5 -0.00211 0.00109 0.00135
Si6 -0.00030 -0.01696 0.00743
Si7 0.00285 0.00537 0.00524
Si8 0.00036 0.00043 -0.00385
Si9 -0.00150 -0.00218 -0.00260
Si10 0.00424 -0.00299 0.00727
Si11 -0.00119 0.00132 0.00451
Si12 -0.00142 0.00107 -0.00281
Si13 0.00031 0.00008 -0.00152
Si14 0.00065 -0.00100 0.00040
Si15 -0.00098 -0.00109 -0.00027
Si16 -0.00006 0.00014 -0.00162
Si17 -0.00150 0.00114 0.00086
Si18 0.01305 0.00358 0.00497
Si19 -0.00471 -0.00392 0.00638
Si20 0.00042 -0.00091 -0.00263
Si21 0.00122 0.00171 -0.00252
Si22 -0.00125 0.00132 0.00556
Si23 -0.00124 -0.00012 0.00247
Si24 0.00223 -0.00160 -0.00148
Ni1 0.00089 -0.00069 -0.00067
Ni2 -0.00300 0.00267 0.00281
Ni3 -0.00006 -0.00051 -0.00073
Ni4 0.00042 0.00075 0.00154
Ni5 -0.02004 -0.00568 0.01318
Ni6 -0.00105 0.00053 0.00077
Ni7 -0.00126 0.00075 0.00019
Ni8 0.00102 -0.00106 0.00199
Ni9 0.01447 -0.01199 0.04371
Ni10 -0.00806 0.00501 0.01860
Ni11 0.00064 -0.00097 -0.00080
Ni12 0.00004 0.00005 -0.00122
Ni13 0.00038 -0.00098 0.00010
Ni14 0.00154 -0.00071 0.00581
Ni15 0.00049 0.00070 -0.00035
Ni16 -0.00029 0.00122 0.00106
Ni17 -0.00044 0.01495 0.01045
Ni18 -0.00066 0.00030 0.00349
Ni19 -0.00068 -0.00003 -0.00141
Ni20 -0.00070 -0.00100 0.00031
Ni21 0.00090 -0.00072 -0.00094
Ni22 -0.00088 0.00000 -0.00081
Ni23 -0.00084 0.00029 0.00019
Ni24 0.00026 0.00002 -0.00363
In1 -0.00234 0.00153 0.00273
In2 0.00001 -0.00189 0.00263
In3 0.00427 -0.00398 -0.00636
In4 -0.00374 -0.00134 -0.00466
In5 -0.00225 0.00026 0.00372
In6 -0.00066 0.00056 0.00370
In7 0.00110 0.00060 0.00994
In8 0.00050 -0.00083 0.00091
In9 0.00066 -0.00077 0.00048
In10 0.00218 0.00031 0.00267
In11 0.00376 -0.00116 -0.00556
In12 -0.00319 -0.00088 -0.00122
In13 -0.00110 0.00202 0.00248
In14 -0.00023 0.00302 0.00642
In15 0.00064 0.00169 0.00484
In16 0.00126 0.00162 0.00212

Si3 moved by 0.00113 0.00078 -0.01494
Si1 -0.00027 0.00023 -0.00186
Si2 0.00253 -0.00158 0.01062
Si3 -0.00641 -0.00934 0.15600
Si4 0.00003 0.00017 -0.00192
Si5 -0.00135 0.00040 -0.00264
Si6 0.00303 0.01542 -0.00982
Si7 -0.00460 -0.00330 -0.00697
Si8 0.00022 0.00064 -0.00384
Si9 -0.00151 -0.00227 -0.00255
Si10 -0.00182 0.00207 -0.00679
Si11 -0.00091 0.00018 0.00328
Si12 -0.00136 0.00119 -0.00265
Si13 0.00012 0.00019 -0.00193
Si14 0.00141 -0.00073 0.00980
Si15 -0.00043 0.00187 0.00839
Si16 0.00014 0.00016 -0.00176
Si17 -0.00178 0.00139 -0.00127
Si18 -0.00951 -0.00612 -0.00797
Si19 0.00212 0.00548 -0.00647
Si20 0.00030 -0.00090 -0.00274
Si21 0.00114 0.00185 -0.00241
Si22 0.00331 -0.00236 -0.00526
Si23 -0.00023 -0.00029 0.00118
Si24 0.00234 -0.00176 -0.00149
Ni1 0.00035 -0.00073 0.00031
Ni2 0.00270 -0.00260 -0.00092
Ni3 -0.00005 -0.00061 -0.00051
Ni4 0.00056 0.00067 0.00208
Ni5 0.01835 0.00572 -0.01806
Ni6 -0.00117 0.00081 0.00414
Ni7 -0.00077 0.00058 -0.00157
Ni8 0.00096 -0.00105 0.00193
Ni9 -0.01644 0.01359 -0.04902
Ni10 0.00727 -0.00585 -0.02432
Ni11 0.00007 -0.00025 -0.00088
Ni12 0.00077 0.00020 -0.00034
Ni13 0.00032 -0.00055 0.00111
Ni14 -0.00087 0.00075 -0.00639
Ni15 0.00056 0.00074 -0.00013
Ni16 -0.00023 0.00119 0.00150
Ni17 0.00051 -0.01318 -0.01555
Ni18 -0.00044 0.00011 0.00310
Ni19 -0.00053 0.00001 -0.00272
Ni20 -0.00079 -0.00084 0.00023
Ni21 -0.00103 0.00105 -0.00198
Ni22 0.00208 -0.00251 -0.00243
Ni23 -0.00088 0.00036 0.00004
Ni24 0.00024 -0.00075 -0.00266
In1 0.00255 -0.00220 -0.00777
In2 0.00122 0.00166 -0.00402
In3 0.00422 -0.00417 -0.00634
In4 -0.00379 -0.00127 -0.00444
In5 -0.00199 0.00017 0.00358
In6 -0.00055 0.00046 0.00371
In7 0.00079 0.00095 0.00953
In8 0.00019 -0.00069 0.00088
In9 -0.00127 0.00121 -0.00666
In10 -0.00068 -0.00171 -0.00322
In11 0.00378 -0.00114 -0.00547
In12 -0.00319 -0.00099 -0.00108
In13 -0.00108 0.00191 0.00241
In14 -0.00008 0.00287 0.00654
In15 0.00056 0.00175 0.00456
In16 0.00129 0.00174 0.00185

Si4 moved by 0.01500 -0.00001 0.00006
Si1 0.01077 0.00201 -0.00243
Si2 0.00171 -0.00093 0.00559
Si3 -0.00070 -0.00007 0.00352
Si4 -0.16333 0.02677 -0.00195
Si5 -0.00649 0.00031 -0.00200
Si6 0.00128 -0.00065 -0.00270
Si7 -0.00088 0.00107 -0.00092
Si8 -0.00028 0.00124 -0.00274
Si9 0.00000 -0.00348 0.00045
Si10 0.00127 -0.00051 0.00030
Si11 -0.00099 0.00080 0.00390
Si12 -0.00115 0.00156 -0.00282
Si13 -0.00225 -0.00435 -0.00333
Si14 0.00102 -0.00086 0.00514
Si15 -0.00066 0.00045 0.00405
Si16 0.01187 0.00363 -0.00097
Si17 0.03306 0.00906 0.01751
Si18 0.00169 -0.00132 -0.00073
Si19 -0.00131 0.00080 -0.00006
Si20 0.00000 -0.00036 -0.00398
Si21 0.00201 0.00132 -0.00449
Si22 0.00098 -0.00050 0.00022
Si23 -0.00079 -0.00022 0.00185
Si24 0.00215 -0.00212 -0.00177
Ni1 0.02041 -0.01980 -0.00638
Ni2 -0.00024 -0.00016 0.00071
Ni3 0.00606 -0.00393 0.01678
Ni4 0.01058 -0.00139 -0.00902
Ni5 0.00002 0.00053 -0.00269
Ni6 0.03184 0.01501 -0.01552
Ni7 -0.00102 0.00065 -0.00058
Ni8 0.00105 -0.00041 0.00137
Ni9 -0.00025 0.00020 -0.00107
Ni10 -0.00082 -0.00001 -0.00180
Ni11 0.00036 -0.00056 -0.00085
Ni12 0.00036 0.00014 -0.00082
Ni13 0.02844 -0.02559 0.00612
Ni14 0.00059 0.00006 -0.00015
Ni15 0.00237 -0.00051 -0.00069
Ni16 0.00055 0.00025 0.00140
Ni17 0.00004 0.00053 -0.00231
Ni18 0.00447 0.00506 0.00337
Ni19 -0.00057 -0.00002 -0.00223
Ni20 0.00052 -0.00102 0.00062
Ni21 -0.00007 0.00008 -0.00148
Ni22 0.00053 -0.00124 -0.00155
Ni23 -0.00095 0.00008 0.00007
Ni24 0.00024 -0.00042 -0.00313
In1 0.00021 0.00020 -0.00418
In2 0.00275 -0.00141 -0.00363
In3 0.00425 -0.00418 -0.00637
In4 -0.00378 -0.00131 -0.00458
In5 -0.00227 0.00023 0.00367
In6 -0.00064 0.00053 0.00376
In7 0.00097 0.00077 0.00984
In8 0.00043 -0.00076 0.00094
In9 0.00000 -0.00009 -0.00187
In10 0.00337 -0.00129 0.00172
In11 0.00386 -0.00115 -0.00554
In12 -0.00321 -0.00094 -0.00117
In13 -0.00113 0.00186 0.00242
In14 -0.00016 0.00299 0.00648
In15 0.00058 0.00178 0.00465
In16 0.00125 0.00156 0.00202

Si4 moved by -0.01500 0.00001 -0.00006
Si1 -0.01137 -0.00153 -0.00034
Si2 0.00150 -0.00081 0.00589
Si3 -0.00030 0.00002 0.00345
Si4 0.16358 -0.02723 0.00059
Si5 0.00289 0.00101 0.00076
Si6 0.00147 -0.00024 0.00027
Si7 -0.00080 0.00112 -0.00078
Si8 0.00084 -0.00016 -0.00495
Si9 -0.00300 -0.00097 -0.00562
Si10 0.00122 -0.00048 0.00034
Si11 -0.00111 0.00070 0.00389
Si12 -0.00162 0.00071 -0.00263
Si13 0.00268 0.00459 -0.00016
Si14 0.00106 -0.00092 0.00496
Si15 -0.00077 0.00037 0.00408
Si16 -0.01180 -0.00332 -0.00236
Si17 -0.03799 -0.00711 -0.01897
Si18 0.00154 -0.00134 -0.00218
Si19 -0.00137 0.00064 0.00003
Si20 0.00074 -0.00147 -0.00140
Si21 0.00033 0.00225 -0.00043
Si22 0.00102 -0.00048 0.00021
Si23 -0.00068 -0.00019 0.00181
Si24 0.00242 -0.00123 -0.00122
Ni1 -0.01770 0.01685 0.00569
Ni2 -0.00029 0.00041 0.00144
Ni3 -0.00624 0.00276 -0.01768
Ni4 -0.00969 0.00293 0.01309
Ni5 -0.00079 -0.00004 -0.00250
Ni6 -0.03195 -0.01256 0.01901
Ni7 -0.00101 0.00069 -0.00082
Ni8 0.00093 -0.00170 0.00248
Ni9 -0.00014 0.00020 -0.00108
Ni10 -0.00104 0.00005 -0.00206
Ni11 0.00034 -0.00066 -0.00080
Ni12 0.00043 0.00010 -0.00076
Ni13 -0.02958 0.02599 -0.00524
Ni14 0.00044 -0.00029 -0.00031
Ni15 -0.00132 0.00196 0.00023
Ni16 -0.00111 0.00213 0.00116
Ni17 -0.00010 0.00084 -0.00286
Ni18 -0.00548 -0.00454 0.00329
Ni19 -0.00067 0.00001 -0.00190
Ni20 -0.00201 -0.00083 -0.00008
Ni21 -0.00006 0.00023 -0.00137
Ni22 0.00066 -0.00127 -0.00161
Ni23 -0.00076 0.00056 0.00016
Ni24 0.00025 -0.00028 -0.00317
In1 0.00011 -0.00098 -0.00095
In2 -0.00153 0.00120 0.00212
In3 0.00424 -0.00397 -0.00633
In4 -0.00375 -0.00131 -0.00451
In5 -0.00198 0.00020 0.00363
In6 -0.00057 0.00050 0.00366
In7 0.00091 0.00078 0.00965
In8 0.00025 -0.00075 0.00084
In9 -0.00060 0.00055 -0.00435
In10 -0.00189 -0.00009 -0.00240
In11 0.00369 -0.00116 -0.00548
In12 -0.00317 -0.00092 -0.00112
In13 -0.00105 0.00208 0.00247
In14 -0.00015 0.00291 0.00649
In15 0.00062 0.00166 0.00475
In16 0.00130 0.00179 0.00196

Si4 moved by -0.00338 0.01462 -0.00001
Si1 -0.00408 -0.00331 0.00019
Si2 0.00151 -0.00077 0.00590
Si3 -0.00048 0.00008 0.00355
Si4 0.06354 -0.15162 -0.00177
Si5 -0.00137 0.03616 -0.01784
Si6 0.00114 -0.00061 0.00027
Si7 -0.00078 0.00107 -0.00082
Si8 0.00098 0.00058 -0.00248
Si9 -0.00313 -0.00124 -0.00549
Si10 0.00123 -0.00044 0.00031
Si11 -0.00108 0.00066 0.00394
Si12 -0.00172 0.00083 -0.00250
Si13 -0.00088 0.01158 -0.00080
Si14 0.00106 -0.00088 0.00498
Si15 -0.00065 0.00017 0.00409
Si16 0.00040 0.01233 -0.00236
Si17 -0.00069 -0.00350 0.00123
Si18 0.00163 -0.00118 -0.00219
Si19 -0.00127 0.00072 -0.00002
Si20 0.00114 -0.00112 -0.00406
Si21 0.00061 0.00237 -0.00058
Si22 0.00099 -0.00050 0.00026
Si23 -0.00071 -0.00015 0.00185
Si24 0.00250 -0.00154 -0.00152
Ni1 -0.02009 0.01290 0.00561
Ni2 -0.00011 0.00023 0.00104
Ni3 -0.00447 0.00490 -0.01706
Ni4 -0.00447 0.01027 0.01362
Ni5 -0.00023 0.00077 -0.00254
Ni6 0.00250 0.00639 0.00245
Ni7 -0.00102 0.00070 -0.00066
Ni8 0.00129 -0.00071 0.00242
Ni9 -0.00021 0.00012 -0.00106
Ni10 -0.00091 0.00000 -0.00196
Ni11 0.00034 -0.00064 -0.00085
Ni12 0.00041 0.00008 -0.00085
Ni13 -0.03219 0.02354 -0.00514
Ni14 0.00022 -0.00017 0.00019
Ni15 -0.00123 0.00203 0.00063
Ni16 -0.00149 0.00173 0.00106
Ni17 -0.00018 0.00067 -0.00288
Ni18 0.00512 0.03286 0.01933
Ni19 -0.00068 -0.00001 -0.00203
Ni20 -0.00123 0.00030 0.00003
Ni21 -0.00008 0.00012 -0.00145
Ni22 0.00052 -0.00114 -0.00168
Ni23 -0.00046 0.00045 0.00007
Ni24 0.00022 -0.00026 -0.00316
In1 -0.00016 -0.00017 -0.00382
In2 -0.00123 0.00173 0.00217
In3 0.00421 -0.00405 -0.00635
In4 -0.00380 -0.00127 -0.00453
In5 -0.00196 0.00017 0.00375
In6 -0.00056 0.00051 0.00371
In7 0.00090 0.00073 0.00967
In8 0.00025 -0.00087 0.00087
In9 0.00033 0.00038 -0.00146
In10 -0.00053 0.00167 -0.00236
In11 0.00375 -0.00114 -0.00548
In12 -0.00317 -0.00096 -0.00110
In13 -0.00123 0.00202 0.00243
In14 -0.00016 0.00295 0.00647
In15 0.00064 0.00169 0.00474
In16 0.00130 0.00176 0.00199

Si4 moved by 0.00338 -0.01462 0.00001
Si1 0.00348 0.00381 -0.00305
Si2 0.00171 -0.00097 0.00558
Si3 -0.00054 -0.00012 0.00343
Si4 -0.06246 0.15214 0.00046
Si5 -0.00190 -0.03298 0.01551
Si6 0.00160 -0.00029 -0.00270
Si7 -0.00089 0.00112 -0.00088
Si8 -0.00036 0.00047 -0.00521
Si9 0.00014 -0.00320 0.00033
Si10 0.00126 -0.00055 0.00033
Si11 -0.00103 0.00084 0.00385
Si12 -0.00105 0.00143 -0.00296
Si13 0.00133 -0.01132 -0.00261
Si14 0.00102 -0.00090 0.00512
Si15 -0.00078 0.00065 0.00404
Si16 -0.00033 -0.01202 -0.00096
Si17 -0.00242 0.00619 -0.00152
Si18 0.00161 -0.00147 -0.00073
Si19 -0.00141 0.00073 -0.00001
Si20 -0.00045 -0.00068 -0.00130
Si21 0.00172 0.00119 -0.00434
Si22 0.00101 -0.00049 0.00017
Si23 -0.00077 -0.00026 0.00181
Si24 0.00206 -0.00181 -0.00146
Ni1 0.02316 -0.01543 -0.00629
Ni2 -0.00042 0.00002 0.00109
Ni3 0.00438 -0.00594 0.01609
Ni4 0.00534 -0.00880 -0.00960
Ni5 -0.00055 -0.00030 -0.00265
Ni6 -0.00481 -0.00519 0.00260
Ni7 -0.00101 0.00063 -0.00074
Ni8 0.00069 -0.00140 0.00143
Ni9 -0.00018 0.00028 -0.00109
Ni10 -0.00095 0.00004 -0.00190
Ni11 0.00036 -0.00057 -0.00080
Ni12 0.00038 0.00017 -0.00073
Ni13 0.03056 -0.02362 0.00602
Ni14 0.00081 -0.00006 -0.00063
Ni15 0.00228 -0.00060 -0.00109
Ni16 0.00096 0.00069 0.00150
Ni17 0.00012 0.00070 -0.00229
Ni18 -0.00683 -0.03470 -0.01422
Ni19 -0.00056 0.00000 -0.00210
Ni20 -0.00025 -0.00214 0.00051
Ni21 -0.00005 0.00020 -0.00140
Ni22 0.00068 -0.00137 -0.00148
Ni23 -0.00124 0.00021 0.00015
Ni24 0.00028 -0.00044 -0.00315
In1 0.00049 -0.00062 -0.00130
In2 0.00250 -0.00187 -0.00368
In3 0.00428 -0.00410 -0.00635
In4 -0.00372 -0.00135 -0.00456
In5 -0.00229 0.00026 0.00356
In6 -0.00065 0.00052 0.00371
In7 0.00098 0.00081 0.00982
In8 0.00044 -0.00065 0.00092
In9 -0.00095 0.00010 -0.00478
In10 0.00195 -0.00313 0.00167
In11 0.00380 -0.00116 -0.00555
In12 -0.00321 -0.00090 -0.00119
In13 -0.00095 0.00192 0.00246
In14 -0.00015 0.00294 0.00650
In15 0.00056 0.00175 0.00466
In16 0.00125 0.00160 0.00198

Si4 moved by -0.00113 -0.00078 0.01494
Si1 -0.00125 0.00108 -0.00644
Si2 0.00162 -0.00088 0.00619
Si3 -0.00057 -0.00001 0.00361
Si4 0.00996 0.00436 -0.15408
Si5 -0.00337 -0.01489 0.00775
Si6 0.00103 -0.00017 0.00086
Si7 -0.00080 0.00104 -0.00085
Si8 0.00420 0.00515 0.00274
Si9 0.00147 -0.00447 0.00458
Si10 0.00125 -0.00053 0.00032
Si11 -0.00105 0.00075 0.00380
Si12 -0.00148 0.00150 -0.00241
Si13 -0.00012 0.00045 -0.00597
Si14 0.00108 -0.00091 0.00536
Si15 -0.00076 0.00044 0.00414
Si16 -0.00024 -0.00124 -0.00616
Si17 0.00945 0.00589 0.00587
Si18 0.00180 -0.00145 -0.00034
Si19 -0.00130 0.00075 0.00008
Si20 -0.00307 -0.00569 0.00384
Si21 -0.00076 0.00324 0.00258
Si22 0.00106 -0.00052 0.00020
Si23 -0.00078 -0.00024 0.00183
Si24 0.00186 -0.00140 -0.00091
Ni1 -0.00253 0.00220 0.00179
Ni2 0.00002 0.00007 0.00045
Ni3 0.01413 -0.01203 0.04338
Ni4 -0.01105 0.00800 0.02805
Ni5 -0.00043 0.00020 -0.00425
Ni6 -0.01927 -0.00461 0.01754
Ni7 -0.00103 0.00071 -0.00052
Ni8 0.00098 -0.00114 0.00298
Ni9 -0.00020 0.00027 -0.00111
Ni10 -0.00093 0.00003 -0.00221
Ni11 0.00033 -0.00056 -0.00086
Ni12 0.00038 0.00009 -0.00082
Ni13 0.00128 -0.00117 0.00706
Ni14 0.00061 -0.00038 -0.00087
Ni15 0.00138 0.00008 0.00044
Ni16 -0.00158 0.00214 0.00182
Ni17 -0.00007 0.00073 -0.00249
Ni18 -0.00076 0.01426 0.01653
Ni19 -0.00062 -0.00002 -0.00194
Ni20 -0.00059 -0.00101 0.00081
Ni21 -0.00016 0.00016 -0.00153
Ni22 0.00053 -0.00119 -0.00187
Ni23 -0.00079 0.00043 -0.00015
Ni24 0.00029 -0.00038 -0.00310
In1 -0.00045 -0.00207 0.00069
In2 -0.00174 0.00175 0.00444
In3 0.00423 -0.00406 -0.00646
In4 -0.00371 -0.00131 -0.00459
In5 -0.00203 0.00018 0.00384
In6 -0.00052 0.00055 0.00375
In7 0.00093 0.00077 0.00974
In8 0.00031 -0.00078 0.00071
In9 0.00103 0.00127 -0.00006
In10 0.00171 -0.00162 0.00334
In11 0.00375 -0.00113 -0.00561
In12 -0.00322 -0.00092 -0.00126
In13 -0.00105 0.00191 0.00235
In14 -0.00017 0.00290 0.00652
In15 0.00056 0.00174 0.00480
In16 0.00121 0.00172 0.00210

Si4 moved by 0.00113 0.00078 -0.01494
Si1 0.00063 -0.00057 0.00351
Si2 0.00159 -0.00086 0.00530
Si3 -0.00044 -0.00004 0.00337
Si4 -0.01068 -0.00425 0.14547
Si5 -0.00008 0.01700 -0.00909
Si6 0.00170 -0.00073 -0.00333
Si7 -0.00087 0.00115 -0.00085
Si8 -0.00353 -0.00397 -0.01038
Si9 -0.00439 -0.00005 -0.00956
Si10 0.00123 -0.00045 0.00032
Si11 -0.00105 0.00076 0.00400
Si12 -0.00129 0.00076 -0.00305
Si13 0.00055 -0.00019 0.00241
Si14 0.00100 -0.00088 0.00474
Si15 -0.00066 0.00038 0.00400
Si16 0.00031 0.00157 0.00279
Si17 -0.01303 -0.00346 -0.00617
Si18 0.00144 -0.00120 -0.00257
Si19 -0.00139 0.00070 -0.00011
Si20 0.00369 0.00375 -0.00915
Si21 0.00304 0.00037 -0.00740
Si22 0.00094 -0.00046 0.00023
Si23 -0.00069 -0.00016 0.00183
Si24 0.00270 -0.00194 -0.00206
Ni1 0.00353 -0.00344 -0.00193
Ni2 -0.00056 0.00019 0.00166
Ni3 -0.01277 0.00986 -0.04169
Ni4 0.01080 -0.00564 -0.02230
Ni5 -0.00034 0.00028 -0.00090
Ni6 0.01796 0.00637 -0.01291
Ni7 -0.00101 0.00063 -0.00088
Ni8 0.00101 -0.00097 0.00093
Ni9 -0.00019 0.00013 -0.00104
Ni10 -0.00093 0.00001 -0.00164
Ni11 0.00037 -0.00064 -0.00079
Ni12 0.00041 0.00015 -0.00076
Ni13 -0.00026 -0.00060 -0.00580
Ni14 0.00042 0.00015 0.00038
Ni15 -0.00035 0.00137 -0.00086
Ni16 0.00103 0.00026 0.00081
Ni17 0.00002 0.00064 -0.00268
Ni18 -0.00047 -0.01427 -0.01002
Ni19 -0.00062 0.00002 -0.00218
Ni20 -0.00090 -0.00083 -0.00027
Ni21 0.00003 0.00016 -0.00133
Ni22 0.00066 -0.00132 -0.00129
Ni23 -0.00092 0.00024 0.00037
Ni24 0.00021 -0.00032 -0.00320
In1 0.00079 0.00136 -0.00591
In2 0.00309 -0.00202 -0.00601
In3 0.00426 -0.00408 -0.00623
In4 -0.00381 -0.00131 -0.00451
In5 -0.00222 0.00025 0.00347
In6 -0.00069 0.00048 0.00367
In7 0.00096 0.00077 0.00974
In8 0.00037 -0.00074 0.00108
In9 -0.00169 -0.00083 -0.00624
In10 -0.00027 0.00022 -0.00401
In11 0.00379 -0.00117 -0.00541
In12 -0.00316 -0.00094 -0.00104
In13 -0.00113 0.00203 0.00254
In14 -0.00014 0.00299 0.00645
In15 0.00064 0.00170 0.00460
In16 0.00134 0.00164 0.00187

Si5 moved by 0.01500 -0.00001 0.00006
Si1 0.00400 0.00247 -0.00046
Si2 0.00159 -0.00072 0.00576
Si3 -0.00057 -0.00029 0.00309
Si4 -0.00458 -0.00055 -0.00384
Si5 -0.18381 0.01243 0.01181
Si6 0.00243 0.00001 -0.00324
Si7 -0.00077 0.00103 -0.00083
Si8 0.00044 0.00099 -0.00420
Si9 -0.00147 -0.00233 -0.00261
Si10 0.00128 -0.00050 0.00029
Si11 -0.00098 0.00079 0.00386
Si12 -0.00130 0.00131 -0.00273
Si13 -0.00044 -0.00225 -0.00854
Si14 0.00100 -0.00067 0.00532
Si15 -0.00059 0.00042 0.00415
Si16 0.03614 0.00946 0.01313
Si17 0.01305 0.00414 0.00062
Si18 0.00288 -0.00088 0.00134
Si19 -0.00138 0.00079 0.00000
Si20 0.00047 -0.00058 -0.00208
Si21 0.00100 0.00172 -0.00271
Si22 0.00103 -0.00055 0.00022
Si23 -0.00074 -0.00024 0.00182
Si24 0.00228 -0.00175 -0.00146
Ni1 0.00321 0.00826 -0.00021
Ni2 -0.00018 -0.00029 0.00046
Ni3 0.00011 -0.00098 -0.00077
Ni4 0.00175 0.00061 0.00105
Ni5 0.00053 0.00086 -0.00302
Ni6 0.04372 -0.03532 0.00481
Ni7 -0.00100 0.00073 -0.00051
Ni8 0.00067 -0.00078 0.00157
Ni9 -0.00019 0.00017 -0.00089
Ni10 -0.00065 0.00018 -0.00198
Ni11 0.00030 -0.00055 -0.00089
Ni12 0.00035 0.00016 -0.00085
Ni13 0.05021 0.01605 -0.01936
Ni14 0.00133 0.00042 0.00056
Ni15 0.00079 -0.00081 -0.00160
Ni16 0.00019 0.00132 0.00209
Ni17 -0.00190 -0.00022 -0.00194
Ni18 0.01137 -0.01033 0.00540
Ni19 -0.00061 0.00002 -0.00185
Ni20 -0.00028 -0.00096 0.00122
Ni21 0.00004 0.00021 -0.00144
Ni22 0.00038 -0.00120 -0.00190
Ni23 -0.00080 0.00029 0.00038
Ni24 0.00026 -0.00040 -0.00328
In1 0.00156 -0.00335 -0.02128
In2 -0.00171 -0.00259 -0.00227
In3 0.00425 -0.00412 -0.00640
In4 -0.00379 -0.00126 -0.00455
In5 -0.00212 0.00025 0.00368
In6 -0.00059 0.00057 0.00372
In7 0.00088 0.00073 0.00982
In8 0.00030 -0.00084 0.00091
In9 0.00074 -0.00119 -0.00117
In10 0.01865 0.00387 0.01281
In11 0.00386 -0.00114 -0.00551
In12 -0.00320 -0.00094 -0.00120
In13 -0.00111 0.00200 0.00240
In14 -0.00018 0.00299 0.00650
In15 0.00062 0.00173 0.00468
In16 0.00128 0.00165 0.00209

Si5 moved by -0.01500 0.00001 -0.00006
Si1 -0.00470 -0.00211 -0.00226
Si2 0.00162 -0.00101 0.00572
Si3 -0.00044 0.00026 0.00388
Si4 0.00480 0.00127 0.00017
Si5 0.18129 -0.00829 -0.01527
Si6 0.00032 -0.00093 0.00083
Si7 -0.00091 0.00115 -0.00086
Si8 0.00013 0.00008 -0.00347
Si9 -0.00153 -0.00211 -0.00254
Si10 0.00121 -0.00048 0.00035
Si11 -0.00112 0.00071 0.00393
Si12 -0.00147 0.00095 -0.00272
Si13 0.00093 0.00253 0.00510
Si14 0.00109 -0.00112 0.00478
Si15 -0.00084 0.00039 0.00400
Si16 -0.03445 -0.00856 -0.01542
Si17 -0.01632 -0.00168 -0.00103
Si18 0.00034 -0.00177 -0.00430
Si19 -0.00130 0.00066 -0.00003
Si20 0.00025 -0.00124 -0.00330
Si21 0.00136 0.00183 -0.00222
Si22 0.00098 -0.00044 0.00022
Si23 -0.00073 -0.00016 0.00184
Si24 0.00229 -0.00161 -0.00152
Ni1 -0.00212 -0.00998 -0.00033
Ni2 -0.00034 0.00055 0.00166
Ni3 -0.00024 -0.00012 -0.00046
Ni4 -0.00077 0.00082 0.00254
Ni5 -0.00133 -0.00036 -0.00216
Ni6 -0.04357 0.03428 0.00025
Ni7 -0.00103 0.00061 -0.00089
Ni8 0.00131 -0.00133 0.00236
Ni9 -0.00021 0.00023 -0.00126
Ni10 -0.00121 -0.00014 -0.00188
Ni11 0.00040 -0.00065 -0.00076
Ni12 0.00044 0.00009 -0.00073
Ni13 -0.05250 -0.01901 0.02234
Ni14 -0.00029 -0.00063 -0.00103
Ni15 0.00023 0.00225 0.00117
Ni16 -0.00074 0.00104 0.00047
Ni17 0.00187 0.00158 -0.00323
Ni18 -0.01355 0.01189 0.00123
Ni19 -0.00063 -0.00003 -0.00228
Ni20 -0.00120 -0.00089 -0.00069
Ni21 -0.00017 0.00012 -0.00142
Ni22 0.00082 -0.00131 -0.00127
Ni23 -0.00091 0.00036 -0.00014
Ni24 0.00023 -0.00031 -0.00303
In1 -0.00136 0.00260 0.01606
In2 0.00292 0.00224 0.00086
In3 0.00424 -0.00403 -0.00630
In4 -0.00374 -0.00136 -0.00455
In5 -0.00212 0.00019 0.00361
In6 -0.00062 0.00045 0.00370
In7 0.00100 0.00082 0.00967
In8 0.00039 -0.00068 0.00087
In9 -0.00138 0.00164 -0.00509
In10 -0.01774 -0.00543 -0.01413
In11 0.00368 -0.00116 -0.00551
In12 -0.00318 -0.00092 -0.00109
In13 -0.00107 0.00194 0.00250
In14 -0.00013 0.00291 0.00647
In15 0.00057 0.00171 0.00472
In16 0.00127 0.00171 0.00189

Si5 moved by -0.00338 0.01462 -0.00001
Si1 0.00090 0.00500 -0.00222
Si2 0.00181 -0.00087 0.00543
Si3 -0.00077 -0.00011 0.00388
Si4 0.00077 0.03411 -0.01466
Si5 0.04820 -0.17226 -0.01607
Si6 0.00152 0.00082 -0.00407
Si7 -0.00080 0.00106 -0.00082
Si8 0.00076 0.00076 -0.00348
Si9 -0.00145 -0.00235 -0.00235
Si10 0.00123 -0.00047 0.00037
Si11 -0.00109 0.00080 0.00389
Si12 -0.00120 0.00122 -0.00276
Si13 -0.00195 -0.00110 0.00503
Si14 0.00117 -0.00087 0.00500
Si15 -0.00073 0.00053 0.00398
Si16 0.00017 -0.00476 0.00029
Si17 -0.00208 0.01621 -0.00096
Si18 0.00185 -0.00018 0.00059
Si19 -0.00139 0.00075 0.00002
Si20 0.00068 -0.00074 -0.00334
Si21 0.00097 0.00181 -0.00248
Si22 0.00098 -0.00043 0.00025
Si23 -0.00077 -0.00017 0.00188
Si24 0.00223 -0.00171 -0.00143
Ni1 0.00611 0.05359 0.02095
Ni2 -0.00066 0.00011 0.00163
Ni3 -0.00163 -0.00069 0.00078
Ni4 0.00052 0.00126 0.00101
Ni5 -0.00078 -0.00184 -0.00325
Ni6 -0.04339 0.03466 0.00029
Ni7 -0.00101 0.00071 -0.00085
Ni8 0.00081 -0.00066 0.00098
Ni9 -0.00024 0.00021 -0.00126
Ni10 -0.00085 0.00032 -0.00185
Ni11 0.00039 -0.00067 -0.00079
Ni12 0.00038 0.00016 -0.00068
Ni13 0.00924 0.00399 0.00031
Ni14 0.00084 0.00083 -0.00102
Ni15 0.00006 0.00074 -0.00009
Ni16 -0.00067 0.00245 0.00205
Ni17 0.00034 0.00175 -0.00208
Ni18 -0.01487 0.01020 0.00124
Ni19 -0.00055 0.00003 -0.00233
Ni20 -0.00038 -0.00115 0.00075
Ni21 -0.00005 0.00025 -0.00143
Ni22 0.00070 -0.00145 -0.00129
Ni23 -0.00094 0.00032 -0.00013
Ni24 0.00033 -0.00037 -0.00310
In1 -0.00321 0.00051 0.01613
In2 0.00111 0.01872 -0.01406
In3 0.00427 -0.00408 -0.00628
In4 -0.00377 -0.00132 -0.00455
In5 -0.00217 0.00026 0.00362
In6 -0.00061 0.00046 0.00366
In7 0.00098 0.00074 0.00974
In8 0.00034 -0.00080 0.00089
In9 -0.00195 0.00097 -0.00504
In10 -0.00093 -0.00357 0.00131
In11 0.00379 -0.00115 -0.00554
In12 -0.00323 -0.00090 -0.00116
In13 -0.00102 0.00201 0.00242
In14 -0.00015 0.00293 0.00649
In15 0.00059 0.00178 0.00471
In16 0.00127 0.00164 0.00185

Si5 moved by 0.00338 -0.01462 0.00001
Si1 -0.00142 -0.00442 -0.00049
Si2 0.00141 -0.00087 0.00606
Si3 -0.00026 0.00006 0.00309
Si4 -0.00082 -0.03528 0.01211
Si5 -0.05402 0.17223 0.01268
Si6 0.00122 -0.00170 0.00160
Si7 -0.00087 0.00113 -0.00087
Si8 -0.00017 0.00032 -0.00420
Si9 -0.00155 -0.00211 -0.00279
Si10 0.00125 -0.00052 0.00027
Si11 -0.00102 0.00070 0.00390
Si12 -0.00157 0.00104 -0.00270
Si13 0.00240 0.00132 -0.00847
Si14 0.00091 -0.00091 0.00511
Si15 -0.00070 0.00029 0.00416
Si16 -0.00034 0.00495 -0.00377
Si17 -0.00114 -0.01369 0.00055
Si18 0.00141 -0.00247 -0.00350
Si19 -0.00129 0.00070 -0.00005
Si20 0.00004 -0.00108 -0.00204
Si21 0.00138 0.00175 -0.00245
Si22 0.00103 -0.00056 0.00018
Si23 -0.00070 -0.00023 0.00178
Si24 0.00233 -0.00164 -0.00155
Ni1 -0.00418 -0.05183 -0.01956
Ni2 0.00013 0.00014 0.00049
Ni3 0.00150 -0.00042 -0.00198
Ni4 0.00050 0.00019 0.00261
Ni5 0.00001 0.00231 -0.00197
Ni6 0.04403 -0.03512 0.00478
Ni7 -0.00102 0.00063 -0.00055
Ni8 0.00118 -0.00145 0.00294
Ni9 -0.00015 0.00019 -0.00089
Ni10 -0.00101 -0.00027 -0.00200
Ni11 0.00031 -0.00054 -0.00086
Ni12 0.00041 0.00009 -0.00090
Ni13 -0.00829 -0.00530 0.00072
Ni14 0.00018 -0.00106 0.00054
Ni15 0.00096 0.00071 -0.00036
Ni16 0.00013 -0.00005 0.00049
Ni17 -0.00041 -0.00037 -0.00305
Ni18 0.01240 -0.00898 0.00538
Ni19 -0.00068 -0.00003 -0.00180
Ni20 -0.00110 -0.00069 -0.00021
Ni21 -0.00009 0.00007 -0.00143
Ni22 0.00049 -0.00106 -0.00188
Ni23 -0.00076 0.00033 0.00036
Ni24 0.00017 -0.00033 -0.00321
In1 0.00349 -0.00116 -0.02136
In2 0.00014 -0.01833 0.01190
In3 0.00422 -0.00407 -0.00641
In4 -0.00376 -0.00129 -0.00455
In5 -0.00208 0.00017 0.00367
In6 -0.00060 0.00057 0.00376
In7 0.00091 0.00081 0.00975
In8 0.00034 -0.00072 0.00090
In9 0.00133 -0.00050 -0.00122
In10 0.00257 0.00221 -0.00186
In11 0.00376 -0.00116 -0.00549
In12 -0.00315 -0.00096 -0.00114
In13 -0.00116 0.00192 0.00248
In14 -0.00016 0.00296 0.00648
In15 0.00061 0.00166 0.00469
In16 0.00128 0.00172 0.00213

Si5 moved by -0.00113 -0.00078 0.01494
Si1 0.00002 -0.00082 0.00242
Si2 0.00215 -0.00091 0.00553
Si3 -0.00203 0.00123 0.00545
Si4 -0.00093 -0.01923 0.00649
Si5 0.02568 -0.00228 -0.10947
Si6 -0.00077 -0.00379 0.00150
Si7 -0.00116 0.00103 -0.00119
Si8 0.00071 0.00015 -0.00258
Si9 -0.00207 -0.00196 -0.00209
Si10 0.00118 -0.00043 0.00037
Si11 -0.00115 0.00072 0.00393
Si12 -0.00156 0.00116 -0.00273
Si13 -0.00567 0.00494 0.01772
Si14 0.00118 -0.00142 0.00482
Si15 -0.00009 -0.00015 0.00518
Si16 0.01460 0.00507 0.00475
Si17 -0.00200 -0.00044 -0.00227
Si18 0.00423 0.00135 0.00063
Si19 -0.00134 0.00101 -0.00036
Si20 -0.00042 -0.00034 -0.00221
Si21 0.00085 0.00225 -0.00198
Si22 0.00115 -0.00060 0.00029
Si23 -0.00075 -0.00014 0.00184
Si24 0.00262 -0.00191 -0.00187
Ni1 0.00332 0.01630 0.00865
Ni2 0.00039 -0.00040 -0.00281
Ni3 -0.00105 -0.00126 -0.00181
Ni4 -0.00213 -0.00157 0.00529
Ni5 -0.00054 -0.00020 -0.00662
Ni6 -0.00588 0.00446 0.00127
Ni7 -0.00094 0.00057 -0.00037
Ni8 0.00195 -0.00137 0.00283
Ni9 -0.00015 0.00018 -0.00113
Ni10 -0.00086 -0.00008 -0.00167
Ni11 0.00040 -0.00059 -0.00071
Ni12 0.00040 0.00007 -0.00097
Ni13 -0.02459 -0.01060 0.01237
Ni14 0.00003 0.00009 0.00149
Ni15 0.00110 0.00204 -0.00117
Ni16 0.00121 0.00408 0.00459
Ni17 0.00058 0.00089 -0.00673
Ni18 -0.00404 0.00311 0.00204
Ni19 -0.00035 -0.00019 -0.00215
Ni20 -0.00040 -0.00169 0.00098
Ni21 -0.00034 0.00038 -0.00128
Ni22 0.00065 -0.00131 -0.00130
Ni23 -0.00041 0.00000 -0.00062
Ni24 0.00028 -0.00039 -0.00330
In1 -0.01491 0.01184 0.03446
In2 -0.00156 -0.01385 0.00586
In3 0.00424 -0.00397 -0.00614
In4 -0.00381 -0.00140 -0.00462
In5 -0.00205 0.00014 0.00375
In6 -0.00051 0.00048 0.00379
In7 0.00089 0.00077 0.00956
In8 0.00035 -0.00082 0.00095
In9 0.00104 -0.00080 -0.00237
In10 0.01184 0.00427 0.00455
In11 0.00373 -0.00112 -0.00530
In12 -0.00320 -0.00092 -0.00129
In13 -0.00102 0.00195 0.00261
In14 0.00001 0.00291 0.00651
In15 0.00057 0.00172 0.00461
In16 0.00128 0.00178 0.00199

Si5 moved by 0.00113 0.00078 -0.01494
Si1 -0.00068 0.00131 -0.00526
Si2 0.00106 -0.00083 0.00595
Si3 0.00101 -0.00127 0.00154
Si4 0.00117 0.01902 -0.01011
Si5 -0.02874 0.00437 0.11004
Si6 0.00355 0.00295 -0.00402
Si7 -0.00052 0.00116 -0.00050
Si8 -0.00009 0.00089 -0.00501
Si9 -0.00093 -0.00249 -0.00306
Si10 0.00130 -0.00056 0.00028
Si11 -0.00096 0.00079 0.00386
Si12 -0.00121 0.00109 -0.00272
Si13 0.00565 -0.00428 -0.02025
Si14 0.00090 -0.00036 0.00528
Si15 -0.00135 0.00097 0.00298
Si16 -0.01418 -0.00473 -0.00828
Si17 -0.00130 0.00295 0.00190
Si18 -0.00104 -0.00403 -0.00363
Si19 -0.00135 0.00044 0.00034
Si20 0.00115 -0.00149 -0.00316
Si21 0.00150 0.00131 -0.00295
Si22 0.00085 -0.00038 0.00015
Si23 -0.00073 -0.00026 0.00183
Si24 0.00194 -0.00144 -0.00109
Ni1 -0.00195 -0.01732 -0.00909
Ni2 -0.00091 0.00065 0.00494
Ni3 0.00093 0.00010 0.00062
Ni4 0.00309 0.00297 -0.00170
Ni5 -0.00023 0.00067 0.00139
Ni6 0.00314 -0.00272 0.00374
Ni7 -0.00110 0.00077 -0.00104
Ni8 0.00004 -0.00075 0.00108
Ni9 -0.00025 0.00023 -0.00102
Ni10 -0.00099 0.00011 -0.00219
Ni11 0.00030 -0.00062 -0.00095
Ni12 0.00040 0.00018 -0.00061
Ni13 0.02433 0.00860 -0.01107
Ni14 0.00100 -0.00032 -0.00198
Ni15 -0.00003 -0.00059 0.00075
Ni16 -0.00172 -0.00165 -0.00205
Ni17 -0.00063 0.00048 0.00154
Ni18 0.00314 -0.00285 0.00438
Ni19 -0.00089 0.00019 -0.00198
Ni20 -0.00108 -0.00015 -0.00046
Ni21 0.00020 -0.00006 -0.00159
Ni22 0.00056 -0.00121 -0.00184
Ni23 -0.00132 0.00066 0.00083
Ni24 0.00022 -0.00032 -0.00301
In1 0.01621 -0.01345 -0.04186
In2 0.00277 0.01407 -0.00751
In3 0.00425 -0.00417 -0.00655
In4 -0.00372 -0.00123 -0.00448
In5 -0.00220 0.00030 0.00355
In6 -0.00070 0.00055 0.00363
In7 0.00099 0.00077 0.00992
In8 0.00033 -0.00070 0.00082
In9 -0.00166 0.00126 -0.00388
In10 -0.01061 -0.00573 -0.00523
In11 0.00382 -0.00118 -0.00571
In12 -0.00318 -0.00094 -0.00100
In13 -0.00116 0.00199 0.00229
In14 -0.00032 0.00299 0.00645
In15 0.00062 0.00172 0.00479
In16 0.00127 0.00158 0.00198

Si6 moved by 0.01500 -0.00001 0.00006
Si1 -0.00034 0.00037 -0.00136
Si2 0.00591 0.00147 0.00627
Si3 -0.00524 -0.00112 0.00150
Si4 -0.00001 -0.00003 -0.00214
Si5 -0.00068 0.00114 -0.00272
Si6 -0.18360 0.01146 0.01378
Si7 -0.00072 0.00167 -0.00121
Si8 0.00029 0.00050 -0.00381
Si9 -0.00149 -0.00217 -0.00266
Si10 0.00155 -0.00082 0.00036
Si11 -0.00102 0.00106 0.00388
Si12 -0.00127 0.00113 -0.00277
Si13 0.00024 0.00031 -0.00142
Si14 0.00078 -0.00357 -0.00267
Si15 0.03483 0.00957 0.01850
Si16 0.00018 0.00021 -0.00155
Si17 -0.00025 0.00171 0.00256
Si18 0.01626 0.00186 -0.00054
Si19 -0.00127 0.00105 0.00056
Si20 0.00027 -0.00082 -0.00269
Si21 0.00124 0.00173 -0.00251
Si22 0.00072 -0.00031 -0.00034
Si23 -0.00092 -0.00049 0.00183
Si24 0.00226 -0.00161 -0.00153
Ni1 0.00072 -0.00113 -0.00097
Ni2 0.00265 0.00927 0.00111
Ni3 0.00003 -0.00056 -0.00050
Ni4 0.00072 0.00088 0.00179
Ni5 0.04288 -0.03414 0.00023
Ni6 -0.00014 0.00120 0.00193
Ni7 -0.00144 0.00081 -0.00100
Ni8 0.00088 -0.00107 0.00212
Ni9 -0.00021 -0.00020 -0.00123
Ni10 0.00023 -0.00009 -0.00282
Ni11 0.00038 -0.00072 -0.00095
Ni12 0.00040 0.00020 -0.00094
Ni13 0.00119 -0.00029 0.00156
Ni14 0.05108 0.01730 -0.02114
Ni15 0.00067 0.00079 -0.00018
Ni16 -0.00050 0.00125 0.00104
Ni17 0.01434 -0.01244 -0.00092
Ni18 -0.00238 -0.00060 0.00373
Ni19 -0.00022 -0.00019 -0.00103
Ni20 -0.00065 -0.00084 0.00056
Ni21 0.00075 -0.00144 -0.00262
Ni22 0.00087 -0.00108 -0.00081
Ni23 -0.00090 0.00030 -0.00001
Ni24 0.00028 -0.00036 -0.00301
In1 -0.00211 -0.00265 -0.00419
In2 0.00210 -0.00313 -0.01990
In3 0.00423 -0.00404 -0.00638
In4 -0.00378 -0.00130 -0.00463
In5 -0.00218 0.00024 0.00368
In6 -0.00068 0.00050 0.00369
In7 0.00104 0.00086 0.00982
In8 0.00039 -0.00077 0.00093
In9 0.01861 0.00498 0.01103
In10 0.00185 -0.00212 0.00166
In11 0.00379 -0.00113 -0.00550
In12 -0.00318 -0.00089 -0.00113
In13 -0.00109 0.00196 0.00238
In14 -0.00011 0.00296 0.00658
In15 0.00055 0.00173 0.00471
In16 0.00126 0.00166 0.00199

Si6 moved by -0.01500 0.00001 -0.00006
Si1 -0.00030 0.00013 -0.00147
Si2 -0.00265 -0.00307 0.00510
Si3 0.00419 0.00080 0.00556
Si4 0.00018 0.00047 -0.00145
Si5 -0.00279 0.00037 0.00138
Si6 0.18557 -0.01487 -0.01403
Si7 -0.00093 0.00051 -0.00050
Si8 0.00030 0.00057 -0.00387
Si9 -0.00151 -0.00228 -0.00249
Si10 0.00093 -0.00016 0.00027
Si11 -0.00109 0.00044 0.00391
Si12 -0.00150 0.00113 -0.00269
Si13 0.00017 -0.00003 -0.00204
Si14 0.00122 0.00180 0.01274
Si15 -0.03792 -0.00939 -0.01149
Si16 -0.00009 0.00009 -0.00185
Si17 -0.00300 0.00081 -0.00291
Si18 -0.01304 -0.00446 -0.00236
Si19 -0.00140 0.00040 -0.00058
Si20 0.00044 -0.00100 -0.00268
Si21 0.00112 0.00183 -0.00242
Si22 0.00127 -0.00067 0.00077
Si23 -0.00055 0.00008 0.00183
Si24 0.00231 -0.00175 -0.00145
Ni1 0.00051 -0.00029 0.00060
Ni2 -0.00305 -0.00876 0.00115
Ni3 -0.00014 -0.00055 -0.00074
Ni4 0.00027 0.00055 0.00184
Ni5 -0.04605 0.03703 -0.00555
Ni6 -0.00205 0.00012 0.00300
Ni7 -0.00059 0.00053 -0.00040
Ni8 0.00110 -0.00104 0.00181
Ni9 -0.00017 0.00058 -0.00094
Ni10 -0.00209 0.00013 -0.00100
Ni11 0.00032 -0.00049 -0.00070
Ni12 0.00039 0.00005 -0.00064
Ni13 -0.00049 -0.00125 -0.00036
Ni14 -0.04717 -0.01614 0.01895
Ni15 0.00037 0.00064 -0.00029
Ni16 -0.00003 0.00116 0.00153
Ni17 -0.01327 0.01261 -0.00431
Ni18 0.00125 0.00103 0.00287
Ni19 -0.00101 0.00019 -0.00309
Ni20 -0.00084 -0.00099 -0.00002
Ni21 -0.00086 0.00175 -0.00029
Ni22 0.00034 -0.00139 -0.00234
Ni23 -0.00081 0.00035 0.00025
Ni24 0.00022 -0.00035 -0.00330
In1 0.00246 0.00207 -0.00100
In2 -0.00074 0.00295 0.01852
In3 0.00427 -0.00411 -0.00632
In4 -0.00374 -0.00132 -0.00446
In5 -0.00207 0.00020 0.00362
In6 -0.00053 0.00053 0.00373
In7 0.00085 0.00068 0.00967
In8 0.00030 -0.00075 0.00085
In9 -0.01867 -0.00437 -0.01655
In10 -0.00039 0.00070 -0.00225
In11 0.00375 -0.00118 -0.00552
In12 -0.00320 -0.00097 -0.00116
In13 -0.00109 0.00198 0.00251
In14 -0.00020 0.00293 0.00639
In15 0.00065 0.00171 0.00468
In16 0.00129 0.00170 0.00198

Si6 moved by -0.00338 0.01462 -0.00001
Si1 -0.00014 0.00023 -0.00174
Si2 0.00274 0.00373 0.00504
Si3 0.00042 0.03564 -0.01065
Si4 -0.00009 0.00008 -0.00147
Si5 -0.00150 0.00201 -0.00337
Si6 0.05680 -0.17125 -0.01514
Si7 -0.00028 0.00131 -0.00048
Si8 0.00032 0.00052 -0.00390
Si9 -0.00150 -0.00222 -0.00250
Si10 0.00162 -0.00070 0.00085
Si11 -0.00088 0.00094 0.00375
Si12 -0.00139 0.00112 -0.00270
Si13 0.00035 0.00022 -0.00178
Si14 -0.00153 -0.00176 0.01270
Si15 -0.00021 -0.00447 0.00629
Si16 -0.00001 0.00023 -0.00187
Si17 -0.00157 0.00235 0.00185
Si18 0.00139 0.01363 -0.00219
Si19 -0.00108 0.00083 -0.00058
Si20 0.00027 -0.00089 -0.00267
Si21 0.00116 0.00182 -0.00244
Si22 0.00057 -0.00030 0.00023
Si23 -0.00108 -0.00037 0.00182
Si24 0.00226 -0.00165 -0.00150
Ni1 0.00021 -0.00077 0.00049
Ni2 0.00432 0.04864 0.01924
Ni3 -0.00014 -0.00050 -0.00076
Ni4 0.00058 0.00104 0.00186
Ni5 -0.04643 0.03656 -0.00547
Ni6 -0.00155 -0.00130 0.00191
Ni7 -0.00120 0.00093 -0.00152
Ni8 0.00100 -0.00106 0.00176
Ni9 -0.00200 0.00028 0.00021
Ni10 -0.00109 0.00050 -0.00283
Ni11 0.00049 -0.00060 -0.00075
Ni12 0.00049 0.00029 -0.00073
Ni13 0.00067 0.00007 -0.00028
Ni14 0.00907 0.00465 -0.00025
Ni15 0.00060 0.00088 -0.00021
Ni16 -0.00018 0.00095 0.00152
Ni17 -0.01464 0.01093 -0.00423
Ni18 -0.00016 0.00132 0.00377
Ni19 -0.00031 -0.00037 -0.00169
Ni20 -0.00073 -0.00090 0.00005
Ni21 -0.00036 -0.00018 -0.00132
Ni22 0.00019 0.00002 -0.00070
Ni23 -0.00074 0.00029 0.00013
Ni24 0.00017 -0.00021 -0.00343
In1 0.00063 0.01794 -0.01528
In2 -0.00278 0.00076 0.01855
In3 0.00425 -0.00408 -0.00628
In4 -0.00381 -0.00132 -0.00454
In5 -0.00210 0.00018 0.00369
In6 -0.00059 0.00049 0.00374
In7 0.00095 0.00078 0.00969
In8 0.00036 -0.00079 0.00084
In9 -0.00210 -0.00276 -0.00151
In10 -0.00099 0.00007 -0.00226
In11 0.00379 -0.00117 -0.00554
In12 -0.00318 -0.00093 -0.00112
In13 -0.00112 0.00201 0.00249
In14 -0.00017 0.00297 0.00651
In15 0.00069 0.00171 0.00468
In16 0.00129 0.00163 0.00198

Si6 moved by 0.00338 -0.01462 0.00001
Si1 -0.00052 0.00027 -0.00109
Si2 0.00035 -0.00555 0.00633
Si3 -0.00121 -0.03404 0.01657
Si4 0.00027 0.00038 -0.00212
Si5 -0.00196 -0.00054 0.00209
Si6 -0.05180 0.17172 0.01478
Si7 -0.00139 0.00086 -0.00122
Si8 0.00027 0.00055 -0.00378
Si9 -0.00149 -0.00222 -0.00264
Si10 0.00086 -0.00028 -0.00022
Si11 -0.00123 0.00056 0.00404
Si12 -0.00138 0.00114 -0.00276
Si13 0.00008 0.00006 -0.00167
Si14 0.00358 0.00005 -0.00264
Si15 -0.00093 0.00541 0.00194
Si16 0.00008 0.00006 -0.00152
Si17 -0.00173 0.00017 -0.00225
Si18 0.00179 -0.01628 -0.00071
Si19 -0.00160 0.00062 0.00056
Si20 0.00045 -0.00093 -0.00270
Si21 0.00119 0.00174 -0.00249
Si22 0.00143 -0.00069 0.00020
Si23 -0.00039 -0.00004 0.00184
Si24 0.00230 -0.00170 -0.00148
Ni1 0.00103 -0.00065 -0.00086
Ni2 -0.00553 -0.05144 -0.01880
Ni3 0.00002 -0.00063 -0.00048
Ni4 0.00041 0.00039 0.00177
Ni5 0.04276 -0.03426 0.00015
Ni6 -0.00067 0.00266 0.00307
Ni7 -0.00083 0.00040 0.00013
Ni8 0.00099 -0.00105 0.00216
Ni9 0.00162 0.00010 -0.00240
Ni10 -0.00081 -0.00049 -0.00101
Ni11 0.00021 -0.00060 -0.00090
Ni12 0.00030 -0.00004 -0.00085
Ni13 0.00005 -0.00159 0.00148
Ni14 -0.00827 -0.00507 -0.00007
Ni15 0.00044 0.00056 -0.00026
Ni16 -0.00035 0.00145 0.00105
Ni17 0.01602 -0.01041 -0.00100
Ni18 -0.00093 -0.00091 0.00278
Ni19 -0.00094 0.00036 -0.00244
Ni20 -0.00076 -0.00094 0.00049
Ni21 0.00025 0.00049 -0.00155
Ni22 0.00100 -0.00254 -0.00244
Ni23 -0.00097 0.00036 0.00010
Ni24 0.00033 -0.00049 -0.00288
In1 -0.00032 -0.01927 0.01084
In2 0.00406 -0.00105 -0.01992
In3 0.00425 -0.00407 -0.00641
In4 -0.00372 -0.00129 -0.00455
In5 -0.00215 0.00025 0.00361
In6 -0.00062 0.00054 0.00368
In7 0.00094 0.00076 0.00979
In8 0.00033 -0.00073 0.00095
In9 0.00129 0.00315 -0.00480
In10 0.00243 -0.00150 0.00166
In11 0.00376 -0.00113 -0.00549
In12 -0.00320 -0.00093 -0.00118
In13 -0.00106 0.00193 0.00240
In14 -0.00014 0.00293 0.00645
In15 0.00050 0.00173 0.00471
In16 0.00126 0.00172 0.00199

Si6 moved by -0.00113 -0.00078 0.01494
Si1 0.00013 0.00014 -0.00149
Si2 0.00194 -0.00179 0.00938
Si3 -0.00155 -0.01908 0.01201
Si4 -0.00138 0.00143 0.00025
Si5 -0.00389 -0.00275 0.00215
Si6 0.02875 -0.00486 -0.11240
Si7 -0.00057 0.00078 0.00009
Si8 0.00004 0.00035 -0.00422
Si9 -0.00160 -0.00205 -0.00245
Si10 0.00106 -0.00043 0.00106
Si11 -0.00107 0.00090 0.00362
Si12 -0.00134 0.00106 -0.00278
Si13 0.00033 -0.00034 -0.00179
Si14 -0.00549 0.00425 0.02438
Si15 0.01407 0.00553 0.01063
Si16 0.00068 -0.00044 -0.00060
Si17 0.00115 0.00393 0.00210
Si18 0.00118 -0.00311 -0.00371
Si19 -0.00215 0.00135 0.00084
Si20 0.00033 -0.00067 -0.00312
Si21 0.00124 0.00174 -0.00243
Si22 0.00100 -0.00053 0.00082
Si23 -0.00057 -0.00041 0.00144
Si24 0.00227 -0.00166 -0.00159
Ni1 0.00129 -0.00123 -0.00413
Ni2 0.00222 0.01533 0.00925
Ni3 0.00000 -0.00062 -0.00065
Ni4 0.00041 0.00074 0.00200
Ni5 -0.00453 0.00359 -0.00369
Ni6 -0.00115 0.00020 -0.00166
Ni7 -0.00019 0.00059 0.00034
Ni8 0.00106 -0.00117 0.00249
Ni9 -0.00138 -0.00015 -0.00212
Ni10 -0.00315 -0.00212 0.00169
Ni11 0.00020 -0.00074 -0.00078
Ni12 -0.00001 0.00039 -0.00123
Ni13 -0.00022 -0.00040 0.00244
Ni14 -0.02200 -0.00909 0.01108
Ni15 0.00034 0.00084 -0.00018
Ni16 -0.00020 0.00120 0.00147
Ni17 -0.00428 0.00425 -0.00388
Ni18 -0.00002 0.00041 -0.00095
Ni19 -0.00054 -0.00071 -0.00135
Ni20 -0.00050 -0.00109 0.00012
Ni21 0.00028 0.00155 -0.00225
Ni22 0.00217 0.00135 0.00165
Ni23 -0.00076 0.00030 0.00001
Ni24 0.00054 -0.00052 -0.00375
In1 -0.00206 -0.01455 0.00428
In2 -0.01594 0.01321 0.03926
In3 0.00414 -0.00408 -0.00633
In4 -0.00378 -0.00134 -0.00452
In5 -0.00219 0.00014 0.00358
In6 -0.00054 0.00048 0.00372
In7 0.00097 0.00069 0.00946
In8 0.00041 -0.00082 0.00097
In9 0.01128 0.00526 0.00184
In10 0.00216 -0.00166 0.00083
In11 0.00379 -0.00110 -0.00556
In12 -0.00310 -0.00098 -0.00117
In13 -0.00106 0.00201 0.00241
In14 -0.00018 0.00298 0.00653
In15 0.00072 0.00181 0.00454
In16 0.00125 0.00172 0.00205

Si6 moved by 0.00113 0.00078 -0.01494
Si1 -0.00078 0.00037 -0.00134
Si2 0.00128 0.00007 0.00211
Si3 0.00047 0.01972 -0.00501
Si4 0.00156 -0.00098 -0.00386
Si5 0.00039 0.00419 -0.00338
Si6 -0.02643 0.00338 0.10810
Si7 -0.00115 0.00145 -0.00186
Si8 0.00055 0.00071 -0.00346
Si9 -0.00140 -0.00240 -0.00270
Si10 0.00143 -0.00057 -0.00042
Si11 -0.00104 0.00061 0.00415
Si12 -0.00143 0.00119 -0.00269
Si13 0.00008 0.00062 -0.00167
Si14 0.00807 -0.00647 -0.01525
Si15 -0.01584 -0.00475 -0.00234
Si16 -0.00059 0.00073 -0.00281
Si17 -0.00439 -0.00139 -0.00242
Si18 0.00207 0.00047 0.00077
Si19 -0.00053 0.00010 -0.00087
Si20 0.00039 -0.00114 -0.00225
Si21 0.00111 0.00183 -0.00251
Si22 0.00102 -0.00046 -0.00039
Si23 -0.00090 0.00000 0.00221
Si24 0.00229 -0.00170 -0.00138
Ni1 -0.00006 -0.00019 0.00375
Ni2 -0.00290 -0.01549 -0.00709
Ni3 -0.00010 -0.00051 -0.00059
Ni4 0.00055 0.00069 0.00162
Ni5 0.00430 -0.00353 -0.00154
Ni6 -0.00107 0.00115 0.00666
Ni7 -0.00183 0.00075 -0.00175
Ni8 0.00093 -0.00094 0.00144
Ni9 0.00100 0.00059 -0.00008
Ni10 0.00131 0.00217 -0.00550
Ni11 0.00049 -0.00047 -0.00086
Ni12 0.00080 -0.00013 -0.00033
Ni13 0.00091 -0.00113 -0.00123
Ni14 0.02399 0.00934 -0.01167
Ni15 0.00071 0.00058 -0.00028
Ni16 -0.00034 0.00121 0.00108
Ni17 0.00402 -0.00271 -0.00110
Ni18 -0.00110 0.00001 0.00758
Ni19 -0.00070 0.00069 -0.00277
Ni20 -0.00099 -0.00075 0.00042
Ni21 -0.00045 -0.00125 -0.00066
Ni22 -0.00100 -0.00388 -0.00478
Ni23 -0.00096 0.00035 0.00023
Ni24 -0.00004 -0.00019 -0.00254
In1 0.00241 0.01340 -0.00925
In2 0.01618 -0.01253 -0.03845
In3 0.00436 -0.00407 -0.00636
In4 -0.00375 -0.00128 -0.00457
In5 -0.00206 0.00030 0.00371
In6 -0.00067 0.00054 0.00370
In7 0.00091 0.00084 0.01002
In8 0.00028 -0.00070 0.00082
In9 -0.01168 -0.00476 -0.00801
In10 -0.00072 0.00025 -0.00144
In11 0.00376 -0.00120 -0.00546
In12 -0.00328 -0.00088 -0.00113
In13 -0.00112 0.00193 0.00248
In14 -0.00014 0.00292 0.00643
In15 0.00047 0.00164 0.00485
In16 0.00130 0.00164 0.00192

Si7 moved by 0.01500 -0.00001 0.00006
Si1 -0.00021 0.00023 -0.00142
Si2 0.01459 -0.00457 0.00057
Si3 -0.00098 0.00046 0.00724
Si4 0.00004 0.00028 -0.00176
Si5 -0.00166 0.00080 -0.00098
Si6 0.00147 0.00015 -0.00087
Si7 -0.14152 -0.07039 0.01390
Si8 0.00032 0.00063 -0.00385
Si9 -0.00150 -0.00228 -0.00251
Si10 -0.00046 -0.00138 -0.00071
Si11 -0.00087 -0.00145 -0.00043
Si12 -0.00138 0.00105 -0.00277
Si13 0.00023 0.00006 -0.00177
Si14 0.00976 0.00081 0.00496
Si15 -0.00118 0.00120 0.00091
Si16 0.00002 0.00020 -0.00164
Si17 -0.00174 0.00120 -0.00034
Si18 0.00171 -0.00093 -0.00207
Si19 0.00278 0.01095 -0.00046
Si20 0.00027 -0.00084 -0.00273
Si21 0.00120 0.00176 -0.00248
Si22 0.01111 -0.00340 -0.00038
Si23 0.00245 0.00266 0.00210
Si24 0.00235 -0.00168 -0.00147
Ni1 0.00056 -0.00071 -0.00001
Ni2 -0.00028 0.00176 0.00028
Ni3 -0.00008 -0.00053 -0.00060
Ni4 0.00051 0.00064 0.00184
Ni5 0.00032 0.00004 -0.00254
Ni6 -0.00115 0.00063 0.00266
Ni7 0.00611 0.01144 -0.01218
Ni8 0.00102 -0.00113 0.00189
Ni9 -0.00083 0.00733 0.00310
Ni10 0.03755 0.01283 0.01040
Ni11 0.00102 -0.00035 -0.00024
Ni12 0.00064 0.00198 -0.00265
Ni13 0.00042 -0.00074 0.00044
Ni14 0.00098 -0.00113 -0.00049
Ni15 0.00055 0.00078 -0.00024
Ni16 -0.00026 0.00113 0.00132
Ni17 0.00011 0.00081 -0.00225
Ni18 -0.00049 0.00018 0.00319
Ni19 0.00919 0.01146 0.01201
Ni20 -0.00070 -0.00090 0.00026
Ni21 0.04479 0.01731 -0.01875
Ni22 0.00221 0.00150 -0.00401
Ni23 -0.00089 0.00037 0.00007
Ni24 0.00018 -0.00124 -0.00360
In1 0.00031 -0.00022 -0.00233
In2 0.00069 -0.00001 -0.00074
In3 0.00417 -0.00405 -0.00636
In4 -0.00398 -0.00147 -0.00471
In5 -0.00211 0.00034 0.00361
In6 -0.00047 0.00056 0.00368
In7 0.00067 0.00082 0.00926
In8 0.00030 -0.00078 0.00087
In9 -0.00021 0.00025 -0.00304
In10 0.00063 -0.00080 -0.00048
In11 0.00404 -0.00118 -0.00545
In12 -0.00324 -0.00097 -0.00120
In13 -0.00120 0.00201 0.00241
In14 -0.00002 0.00314 0.00630
In15 0.00079 0.00167 0.00537
In16 0.00137 0.00172 0.00186

Si7 moved by -0.01500 0.00001 -0.00006
Si1 -0.00043 0.00027 -0.00140
Si2 -0.01160 0.00335 0.01143
Si3 -0.00008 -0.00050 -0.00027
Si4 0.00012 0.00018 -0.00183
Si5 -0.00180 0.00069 -0.00035
Si6 0.00126 -0.00104 -0.00154
Si7 0.14020 0.07261 -0.01755
Si8 0.00026 0.00043 -0.00384
Si9 -0.00150 -0.00216 -0.00263
Si10 0.00295 0.00041 0.00138
Si11 -0.00125 0.00294 0.00822
Si12 -0.00138 0.00121 -0.00269
Si13 0.00019 0.00022 -0.00168
Si14 -0.00772 -0.00288 0.00535
Si15 -0.00020 -0.00039 0.00724
Si16 0.00006 0.00010 -0.00175
Si17 -0.00154 0.00132 -0.00006
Si18 0.00154 -0.00173 -0.00086
Si19 -0.00545 -0.00951 0.00040
Si20 0.00045 -0.00098 -0.00264
Si21 0.00115 0.00180 -0.00246
Si22 -0.00915 0.00238 0.00065
Si23 -0.00392 -0.00308 0.00152
Si24 0.00221 -0.00167 -0.00151
Ni1 0.00068 -0.00071 -0.00038
Ni2 -0.00025 -0.00149 0.00187
Ni3 -0.00003 -0.00059 -0.00064
Ni4 0.00047 0.00079 0.00178
Ni5 -0.00108 0.00043 -0.00266
Ni6 -0.00106 0.00070 0.00230
Ni7 -0.00778 -0.00945 0.01015
Ni8 0.00096 -0.00098 0.00204
Ni9 0.00023 -0.00738 -0.00543
Ni10 -0.03649 -0.01172 -0.01295
Ni11 -0.00030 -0.00085 -0.00143
Ni12 0.00010 -0.00166 0.00101
Ni13 0.00029 -0.00078 0.00073
Ni14 0.00006 0.00090 0.00005
Ni15 0.00050 0.00065 -0.00024
Ni16 -0.00027 0.00127 0.00124
Ni17 -0.00015 0.00056 -0.00293
Ni18 -0.00062 0.00024 0.00340
Ni19 -0.01052 -0.01196 -0.01655
Ni20 -0.00079 -0.00094 0.00028
Ni21 -0.04800 -0.01834 0.01746
Ni22 -0.00096 -0.00373 0.00071
Ni23 -0.00082 0.00028 0.00016
Ni24 0.00031 0.00054 -0.00274
In1 0.00001 -0.00055 -0.00280
In2 0.00055 -0.00016 -0.00075
In3 0.00431 -0.00409 -0.00634
In4 -0.00355 -0.00114 -0.00438
In5 -0.00214 0.00008 0.00369
In6 -0.00073 0.00047 0.00375
In7 0.00120 0.00073 0.01022
In8 0.00039 -0.00074 0.00092
In9 -0.00042 0.00021 -0.00317
In10 0.00083 -0.00062 -0.00014
In11 0.00351 -0.00112 -0.00558
In12 -0.00313 -0.00089 -0.00110
In13 -0.00098 0.00193 0.00248
In14 -0.00029 0.00275 0.00667
In15 0.00041 0.00176 0.00401
In16 0.00118 0.00163 0.00211

Si7 moved by -0.00338 0.01462 -0.00001
Si1 -0.00036 0.00026 -0.00139
Si2 -0.00536 0.01104 0.01169
Si3 0.00057 -0.00028 0.00696
Si4 0.00007 0.00019 -0.00186
Si5 -0.00181 0.00069 -0.00067
Si6 0.00191 -0.00022 -0.00154
Si7 -0.03874 -0.15033 -0.02504
Si8 0.00034 0.00045 -0.00391
Si9 -0.00152 -0.00220 -0.00251
Si10 -0.00315 0.00922 0.00068
Si11 -0.00319 0.00056 0.00854
Si12 -0.00145 0.00121 -0.00263
Si13 0.00014 0.00020 -0.00172
Si14 0.00141 0.00824 0.00606
Si15 -0.00014 0.00017 0.00043
Si16 0.00013 0.00018 -0.00173
Si17 -0.00154 0.00131 0.00009
Si18 0.00188 -0.00122 -0.00080
Si19 0.00725 0.00696 0.00003
Si20 0.00049 -0.00098 -0.00266
Si21 0.00111 0.00182 -0.00245
Si22 0.00087 -0.00211 0.00120
Si23 0.00085 0.00389 0.00156
Si24 0.00224 -0.00169 -0.00144
Ni1 0.00067 -0.00080 -0.00030
Ni2 -0.00128 0.00016 0.00117
Ni3 -0.00002 -0.00053 -0.00065
Ni4 0.00045 0.00077 0.00181
Ni5 -0.00056 0.00091 -0.00293
Ni6 -0.00112 0.00070 0.00252
Ni7 0.00748 0.01202 -0.01338
Ni8 0.00102 -0.00097 0.00203
Ni9 0.00567 0.05346 0.01779
Ni10 0.00135 0.00244 0.00025
Ni11 0.00053 -0.00119 -0.00175
Ni12 0.00205 0.00057 0.00187
Ni13 0.00038 -0.00075 0.00068
Ni14 0.00209 0.00006 0.00038
Ni15 0.00049 0.00070 -0.00021
Ni16 -0.00027 0.00122 0.00133
Ni17 0.00010 0.00078 -0.00289
Ni18 -0.00059 0.00017 0.00319
Ni19 0.00835 0.01137 0.01071
Ni20 -0.00080 -0.00092 0.00020
Ni21 0.00751 0.00121 -0.00556
Ni22 0.00316 0.03012 -0.01028
Ni23 -0.00083 0.00025 0.00009
Ni24 -0.00008 -0.00039 -0.00251
In1 0.00017 -0.00025 -0.00242
In2 0.00064 -0.00002 -0.00073
In3 0.00432 -0.00416 -0.00658
In4 -0.00355 -0.00123 -0.00441
In5 -0.00204 0.00011 0.00367
In6 -0.00076 0.00052 0.00364
In7 0.00123 0.00128 0.00904
In8 0.00030 -0.00073 0.00090
In9 -0.00019 0.00046 -0.00329
In10 0.00070 -0.00081 -0.00021
In11 0.00357 -0.00117 -0.00563
In12 -0.00310 -0.00096 -0.00114
In13 -0.00092 0.00197 0.00250
In14 -0.00048 0.00293 0.00667
In15 0.00119 0.00160 0.00539
In16 0.00118 0.00173 0.00215

Si7 moved by 0.00338 -0.01462 0.00001
Si1 -0.00028 0.00024 -0.00143
Si2 0.00801 -0.01266 0.00031
Si3 -0.00157 0.00018 0.00002
Si4 0.00009 0.00027 -0.00173
Si5 -0.00166 0.00080 -0.00066
Si6 0.00082 -0.00067 -0.00087
Si7 0.03722 0.15173 0.02162
Si8 0.00025 0.00062 -0.00377
Si9 -0.00148 -0.00224 -0.00263
Si10 0.00569 -0.01020 -0.00018
Si11 0.00112 0.00101 -0.00080
Si12 -0.00132 0.00104 -0.00283
Si13 0.00029 0.00008 -0.00173
Si14 0.00094 -0.00993 0.00425
Si15 -0.00128 0.00068 0.00771
Si16 -0.00005 0.00011 -0.00166
Si17 -0.00173 0.00121 -0.00048
Si18 0.00136 -0.00143 -0.00214
Si19 -0.00990 -0.00552 -0.00009
Si20 0.00023 -0.00083 -0.00270
Si21 0.00125 0.00174 -0.00248
Si22 0.00110 0.00114 -0.00074
Si23 -0.00234 -0.00430 0.00205
Si24 0.00233 -0.00166 -0.00154
Ni1 0.00057 -0.00062 -0.00010
Ni2 0.00076 0.00009 0.00101
Ni3 -0.00009 -0.00059 -0.00060
Ni4 0.00053 0.00066 0.00181
Ni5 -0.00021 -0.00044 -0.00227
Ni6 -0.00110 0.00063 0.00244
Ni7 -0.00907 -0.01049 0.01159
Ni8 0.00097 -0.00114 0.00190
Ni9 -0.00547 -0.04955 -0.01836
Ni10 -0.00350 -0.00253 -0.00421
Ni11 0.00019 0.00000 0.00011
Ni12 -0.00134 -0.00029 -0.00350
Ni13 0.00032 -0.00078 0.00050
Ni14 -0.00109 -0.00029 -0.00085
Ni15 0.00055 0.00074 -0.00026
Ni16 -0.00026 0.00118 0.00124
Ni17 -0.00016 0.00058 -0.00229
Ni18 -0.00052 0.00025 0.00340
Ni19 -0.01022 -0.01194 -0.01555
Ni20 -0.00069 -0.00093 0.00033
Ni21 -0.00727 -0.00058 0.00254
Ni22 -0.00229 -0.03541 0.00823
Ni23 -0.00088 0.00040 0.00014
Ni24 0.00055 -0.00032 -0.00383
In1 0.00014 -0.00051 -0.00269
In2 0.00060 -0.00016 -0.00076
In3 0.00417 -0.00399 -0.00613
In4 -0.00397 -0.00139 -0.00468
In5 -0.00221 0.00032 0.00363
In6 -0.00045 0.00050 0.00379
In7 0.00067 0.00026 0.01043
In8 0.00038 -0.00079 0.00089
In9 -0.00043 0.00001 -0.00294
In10 0.00076 -0.00061 -0.00041
In11 0.00398 -0.00113 -0.00539
In12 -0.00328 -0.00090 -0.00116
In13 -0.00125 0.00196 0.00240
In14 0.00017 0.00296 0.00630
In15 0.00000 0.00183 0.00399
In16 0.00137 0.00162 0.00183

Si7 moved by -0.00113 -0.00078 0.01494
Si1 -0.00026 0.00023 -0.00152
Si2 -0.00469 0.00294 0.01141
Si3 0.00081 0.00166 0.00931
Si4 0.00002 0.00024 -0.00179
Si5 -0.00172 0.00077 -0.00098
Si6 0.00098 -0.00022 -0.00023
Si7 0.02973 -0.00478 -0.09503
Si8 0.00020 0.00059 -0.00375
Si9 -0.00157 -0.00226 -0.00273
Si10 0.00082 -0.00096 -0.00230
Si11 -0.00880 0.00745 0.02174
Si12 -0.00146 0.00118 -0.00254
Si13 0.00032 0.00007 -0.00178
Si14 -0.00061 -0.00075 0.00658
Si15 -0.00227 -0.00119 0.01071
Si16 0.00001 0.00019 -0.00161
Si17 -0.00162 0.00126 -0.00058
Si18 0.00221 -0.00183 -0.00066
Si19 -0.00200 -0.00001 -0.00374
Si20 0.00032 -0.00087 -0.00252
Si21 0.00121 0.00179 -0.00263
Si22 0.00036 0.00065 -0.00199
Si23 -0.00097 -0.00030 0.00554
Si24 0.00233 -0.00178 -0.00126
Ni1 0.00061 -0.00075 -0.00048
Ni2 -0.00024 -0.00050 0.00258
Ni3 -0.00011 -0.00051 -0.00057
Ni4 0.00046 0.00075 0.00181
Ni5 -0.00055 0.00024 -0.00201
Ni6 -0.00104 0.00066 0.00249
Ni7 -0.01241 -0.01149 0.01194
Ni8 0.00105 -0.00103 0.00173
Ni9 0.00323 0.01231 0.00410
Ni10 0.00535 0.00323 0.00396
Ni11 0.00007 -0.00132 -0.00035
Ni12 0.00156 -0.00111 0.00369
Ni13 0.00037 -0.00079 0.00064
Ni14 0.00104 0.00006 0.00156
Ni15 0.00048 0.00072 -0.00018
Ni16 -0.00026 0.00121 0.00123
Ni17 0.00053 0.00018 -0.00275
Ni18 -0.00054 0.00020 0.00332
Ni19 0.00650 0.01319 0.00908
Ni20 -0.00075 -0.00094 0.00005
Ni21 -0.01788 -0.00809 0.00648
Ni22 -0.00121 -0.01227 0.00551
Ni23 -0.00093 0.00021 0.00011
Ni24 0.00034 0.00100 -0.00415
In1 0.00012 -0.00055 -0.00249
In2 0.00054 0.00002 -0.00097
In3 0.00444 -0.00425 -0.00632
In4 -0.00372 -0.00116 -0.00419
In5 -0.00227 0.00028 0.00365
In6 -0.00054 0.00045 0.00355
In7 0.00063 0.00050 0.01092
In8 0.00055 -0.00074 0.00086
In9 -0.00031 0.00030 -0.00307
In10 0.00065 -0.00070 -0.00047
In11 0.00369 -0.00115 -0.00538
In12 -0.00309 -0.00091 -0.00120
In13 -0.00108 0.00195 0.00253
In14 -0.00070 0.00303 0.00684
In15 0.00070 0.00205 0.00597
In16 0.00140 0.00167 0.00229

Si7 moved by 0.00113 0.00078 -0.01494
Si1 -0.00039 0.00028 -0.00129
Si2 0.00746 -0.00433 0.00038
Si3 -0.00181 -0.00167 -0.00226
Si4 0.00015 0.00022 -0.00179
Si5 -0.00175 0.00072 -0.00035
Si6 0.00177 -0.00069 -0.00214
Si7 -0.03107 0.00707 0.09605
Si8 0.00039 0.00048 -0.00394
Si9 -0.00143 -0.00218 -0.00242
Si10 0.00169 -0.00003 0.00302
Si11 0.00715 -0.00631 -0.01486
Si12 -0.00131 0.00108 -0.00293
Si13 0.00010 0.00021 -0.00166
Si14 0.00280 -0.00116 0.00369
Si15 0.00083 0.00196 -0.00246
Si16 0.00007 0.00011 -0.00178
Si17 -0.00166 0.00126 0.00018
Si18 0.00106 -0.00085 -0.00228
Si19 -0.00069 0.00145 0.00364
Si20 0.00040 -0.00095 -0.00286
Si21 0.00114 0.00177 -0.00230
Si22 0.00164 -0.00167 0.00245
Si23 -0.00052 -0.00007 -0.00194
Si24 0.00223 -0.00157 -0.00173
Ni1 0.00063 -0.00066 0.00008
Ni2 -0.00030 0.00074 -0.00040
Ni3 0.00001 -0.00062 -0.00069
Ni4 0.00052 0.00068 0.00182
Ni5 -0.00022 0.00024 -0.00316
Ni6 -0.00117 0.00067 0.00248
Ni7 0.01126 0.01377 -0.01412
Ni8 0.00093 -0.00108 0.00221
Ni9 -0.00358 -0.01184 -0.00644
Ni10 -0.00716 -0.00316 -0.00787
Ni11 0.00065 0.00012 -0.00133
Ni12 -0.00120 0.00169 -0.00622
Ni13 0.00032 -0.00074 0.00053
Ni14 0.00000 -0.00027 -0.00201
Ni15 0.00057 0.00072 -0.00030
Ni16 -0.00027 0.00119 0.00134
Ni17 -0.00059 0.00119 -0.00245
Ni18 -0.00057 0.00022 0.00327
Ni19 -0.00818 -0.01386 -0.01358
Ni20 -0.00074 -0.00090 0.00050
Ni21 0.01718 0.00819 -0.00938
Ni22 0.00235 0.00938 -0.00865
Ni23 -0.00079 0.00044 0.00012
Ni24 0.00016 -0.00172 -0.00220
In1 0.00020 -0.00022 -0.00262
In2 0.00070 -0.00020 -0.00050
In3 0.00405 -0.00390 -0.00638
In4 -0.00381 -0.00147 -0.00492
In5 -0.00197 0.00016 0.00365
In6 -0.00066 0.00058 0.00385
In7 0.00128 0.00106 0.00851
In8 0.00013 -0.00077 0.00094
In9 -0.00031 0.00016 -0.00314
In10 0.00081 -0.00071 -0.00014
In11 0.00386 -0.00115 -0.00565
In12 -0.00328 -0.00095 -0.00109
In13 -0.00110 0.00199 0.00236
In14 0.00040 0.00287 0.00611
In15 0.00048 0.00137 0.00337
In16 0.00114 0.00169 0.00168

Si8 moved by 0.01500 -0.00001 0.00006
Si1 0.01174 -0.00244 -0.00490
Si2 0.00163 -0.00087 0.00574
Si3 -0.00051 -0.00001 0.00356
Si4 -0.00047 0.00079 0.00210
Si5 -0.00158 0.00126 -0.00022
Si6 0.00137 -0.00043 -0.00147
Si7 -0.00081 0.00114 -0.00094
Si8 -0.15527 -0.06697 0.00691
Si9 -0.00263 -0.00329 -0.00215
Si10 0.00124 -0.00050 0.00040
Si11 -0.00097 0.00072 0.00387
Si12 -0.00052 -0.00191 -0.01142
Si13 0.01267 -0.00125 0.00064
Si14 0.00102 -0.00093 0.00503
Si15 -0.00071 0.00044 0.00414
Si16 -0.00011 0.00089 -0.00524
Si17 -0.00159 0.00178 -0.00081
Si18 0.00158 -0.00136 -0.00137
Si19 -0.00135 0.00071 -0.00010
Si20 0.00433 0.00891 -0.00284
Si21 0.01181 -0.00033 -0.00103
Si22 0.00097 -0.00050 0.00023
Si23 -0.00064 -0.00025 0.00181
Si24 0.00374 0.00190 -0.00126
Ni1 0.00038 0.00098 -0.00098
Ni2 -0.00031 0.00016 0.00117
Ni3 0.00056 0.00443 0.00247
Ni4 0.03893 0.01431 0.01523
Ni5 -0.00042 0.00017 -0.00256
Ni6 -0.00042 0.00057 0.00217
Ni7 -0.00098 0.00065 -0.00073
Ni8 0.01207 0.01190 -0.01039
Ni9 -0.00018 0.00020 -0.00103
Ni10 -0.00096 0.00003 -0.00195
Ni11 0.00043 -0.00061 -0.00074
Ni12 0.00045 0.00016 -0.00078
Ni13 0.00096 -0.00172 0.00003
Ni14 0.00059 -0.00008 -0.00038
Ni15 0.05210 0.01709 -0.01419
Ni16 0.00070 0.00626 -0.00291
Ni17 0.00001 0.00068 -0.00270
Ni18 -0.00035 0.00028 0.00386
Ni19 -0.00061 -0.00004 -0.00206
Ni20 0.01003 0.00733 0.01436
Ni21 -0.00006 0.00019 -0.00142
Ni22 0.00064 -0.00131 -0.00158
Ni23 -0.00112 0.00004 -0.00078
Ni24 0.00017 -0.00033 -0.00317
In1 0.00023 -0.00032 -0.00264
In2 0.00081 0.00007 -0.00054
In3 0.00417 -0.00424 -0.00656
In4 -0.00361 -0.00114 -0.00474
In5 -0.00219 0.00071 0.00233
In6 -0.00069 0.00044 0.00362
In7 0.00093 0.00076 0.00972
In8 0.00044 -0.00064 0.00112
In9 -0.00037 0.00012 -0.00324
In10 0.00085 -0.00068 -0.00041
In11 0.00361 -0.00110 -0.00542
In12 -0.00299 -0.00091 -0.00080
In13 -0.00059 0.00172 0.00336
In14 -0.00018 0.00310 0.00633
In15 0.00055 0.00171 0.00456
In16 0.00149 0.00159 0.00166

Si8 moved by -0.01500 0.00001 -0.00006
Si1 -0.01225 0.00253 0.00168
Si2 0.00158 -0.00086 0.00574
Si3 -0.00050 -0.00004 0.00342
Si4 0.00068 -0.00034 -0.00568
Si5 -0.00188 0.00023 -0.00111
Si6 0.00137 -0.00047 -0.00095
Si7 -0.00087 0.00104 -0.00075
Si8 0.15530 0.06783 -0.01263
Si9 -0.00034 -0.00118 -0.00302
Si10 0.00125 -0.00048 0.00024
Si11 -0.00114 0.00079 0.00392
Si12 -0.00220 0.00426 0.00600
Si13 -0.01243 0.00205 -0.00449
Si14 0.00106 -0.00085 0.00506
Si15 -0.00072 0.00038 0.00399
Si16 0.00014 -0.00059 0.00186
Si17 -0.00169 0.00075 0.00043
Si18 0.00166 -0.00129 -0.00155
Si19 -0.00133 0.00074 0.00007
Si20 -0.00361 -0.01070 -0.00251
Si21 -0.00944 0.00388 -0.00372
Si22 0.00103 -0.00049 0.00020
Si23 -0.00083 -0.00016 0.00185
Si24 0.00082 -0.00524 -0.00172
Ni1 0.00085 -0.00241 0.00057
Ni2 -0.00022 0.00009 0.00097
Ni3 -0.00053 -0.00509 -0.00357
Ni4 -0.04090 -0.01415 -0.01291
Ni5 -0.00036 0.00031 -0.00264
Ni6 -0.00181 0.00077 0.00278
Ni7 -0.00105 0.00069 -0.00067
Ni8 -0.01038 -0.01468 0.01492
Ni9 -0.00021 0.00020 -0.00112
Ni10 -0.00090 0.00001 -0.00190
Ni11 0.00028 -0.00060 -0.00090
Ni12 0.00034 0.00009 -0.00080
Ni13 -0.00025 0.00018 0.00111
Ni14 0.00044 -0.00015 -0.00008
Ni15 -0.04748 -0.01438 0.01224
Ni16 -0.00135 -0.00420 0.00560
Ni17 -0.00006 0.00069 -0.00246
Ni18 -0.00076 0.00013 0.00275
Ni19 -0.00063 0.00004 -0.00207
Ni20 -0.01132 -0.00865 -0.01331
Ni21 -0.00007 0.00013 -0.00143
Ni22 0.00055 -0.00121 -0.00158
Ni23 -0.00061 0.00064 0.00106
Ni24 0.00033 -0.00037 -0.00314
In1 0.00009 -0.00045 -0.00248
In2 0.00044 -0.00024 -0.00094
In3 0.00432 -0.00391 -0.00614
In4 -0.00391 -0.00147 -0.00435
In5 -0.00206 -0.00028 0.00496
In6 -0.00052 0.00059 0.00380
In7 0.00095 0.00079 0.00977
In8 0.00023 -0.00088 0.00066
In9 -0.00025 0.00034 -0.00300
In10 0.00061 -0.00075 -0.00023
In11 0.00394 -0.00120 -0.00559
In12 -0.00339 -0.00095 -0.00149
In13 -0.00158 0.00223 0.00153
In14 -0.00013 0.00279 0.00664
In15 0.00064 0.00173 0.00483
In16 0.00106 0.00177 0.00231

Si8 moved by -0.00338 0.01462 -0.00001
Si1 -0.00532 0.01120 0.00185
Si2 0.00156 -0.00084 0.00572
Si3 -0.00051 0.00000 0.00337
Si4 0.00087 0.00034 0.00186
Si5 -0.00132 0.00095 -0.00108
Si6 0.00134 -0.00048 -0.00133
Si7 -0.00074 0.00102 -0.00077
Si8 -0.03048 -0.16206 -0.01718
Si9 -0.00582 0.00791 -0.00390
Si10 0.00128 -0.00043 0.00030
Si11 -0.00111 0.00069 0.00397
Si12 -0.00490 0.00117 0.00625
Si13 -0.00442 0.01190 -0.00433
Si14 0.00097 -0.00087 0.00498
Si15 -0.00067 0.00041 0.00401
Si16 0.00076 -0.00034 -0.00557
Si17 -0.00110 0.00151 0.00042
Si18 0.00167 -0.00128 -0.00116
Si19 -0.00134 0.00073 0.00014
Si20 0.00911 0.00542 -0.00231
Si21 0.00057 0.00035 -0.00291
Si22 0.00094 -0.00059 0.00022
Si23 -0.00089 -0.00013 0.00188
Si24 0.00522 0.00049 -0.00182
Ni1 -0.00038 -0.00044 0.00044
Ni2 -0.00024 0.00009 0.00101
Ni3 0.00344 0.04883 0.01155
Ni4 0.00606 0.00298 0.00619
Ni5 -0.00043 0.00027 -0.00246
Ni6 -0.00139 0.00129 0.00269
Ni7 -0.00103 0.00070 -0.00078
Ni8 0.00509 0.00963 -0.01029
Ni9 -0.00022 0.00020 -0.00111
Ni10 -0.00088 0.00001 -0.00193
Ni11 0.00037 -0.00056 -0.00076
Ni12 0.00037 0.00014 -0.00077
Ni13 0.00201 -0.00063 0.00136
Ni14 0.00055 -0.00004 -0.00008
Ni15 0.00497 0.00199 -0.00297
Ni16 0.00452 0.04243 -0.01245
Ni17 -0.00007 0.00062 -0.00264
Ni18 -0.00050 0.00044 0.00276
Ni19 -0.00066 0.00001 -0.00212
Ni20 0.01082 0.01451 0.01498
Ni21 -0.00007 0.00021 -0.00139
Ni22 0.00057 -0.00129 -0.00153
Ni23 -0.00108 0.00002 0.00111
Ni24 0.00031 -0.00039 -0.00320
In1 0.00023 -0.00028 -0.00248
In2 0.00061 0.00003 -0.00065
In3 0.00419 -0.00404 -0.00601
In4 -0.00380 -0.00152 -0.00487
In5 -0.00215 0.00042 0.00265
In6 -0.00054 0.00039 0.00369
In7 0.00095 0.00077 0.00972
In8 0.00033 -0.00078 0.00052
In9 -0.00039 0.00010 -0.00301
In10 0.00082 -0.00049 -0.00051
In11 0.00391 -0.00112 -0.00561
In12 -0.00325 -0.00082 -0.00105
In13 -0.00057 0.00215 0.00375
In14 -0.00016 0.00297 0.00667
In15 0.00067 0.00182 0.00475
In16 0.00135 0.00231 0.00222

Si8 moved by 0.00338 -0.01462 0.00001
Si1 0.00511 -0.01074 -0.00507
Si2 0.00165 -0.00090 0.00576
Si3 -0.00050 -0.00004 0.00361
Si4 -0.00071 0.00017 -0.00544
Si5 -0.00215 0.00053 -0.00025
Si6 0.00141 -0.00042 -0.00109
Si7 -0.00093 0.00117 -0.00092
Si8 0.03108 0.16379 0.01138
Si9 0.00283 -0.01237 -0.00107
Si10 0.00120 -0.00055 0.00034
Si11 -0.00100 0.00082 0.00382
Si12 0.00206 0.00104 -0.01166
Si13 0.00430 -0.01156 0.00049
Si14 0.00111 -0.00091 0.00511
Si15 -0.00076 0.00040 0.00413
Si16 -0.00067 0.00060 0.00219
Si17 -0.00219 0.00101 -0.00080
Si18 0.00156 -0.00137 -0.00176
Si19 -0.00134 0.00072 -0.00017
Si20 -0.00841 -0.00723 -0.00304
Si21 0.00180 0.00319 -0.00204
Si22 0.00106 -0.00040 0.00021
Si23 -0.00059 -0.00027 0.00179
Si24 -0.00067 -0.00384 -0.00115
Ni1 0.00163 -0.00099 -0.00087
Ni2 -0.00029 0.00016 0.00113
Ni3 -0.00397 -0.05373 -0.01427
Ni4 -0.00475 -0.00135 -0.00244
Ni5 -0.00035 0.00021 -0.00275
Ni6 -0.00083 0.00005 0.00226
Ni7 -0.00100 0.00064 -0.00062
Ni8 -0.00355 -0.01204 0.01469
Ni9 -0.00017 0.00020 -0.00104
Ni10 -0.00098 0.00003 -0.00193
Ni11 0.00033 -0.00065 -0.00089
Ni12 0.00042 0.00011 -0.00081
Ni13 -0.00131 -0.00090 -0.00020
Ni14 0.00048 -0.00018 -0.00038
Ni15 -0.00436 -0.00079 0.00263
Ni16 -0.00451 -0.03699 0.01378
Ni17 0.00002 0.00075 -0.00252
Ni18 -0.00059 -0.00001 0.00385
Ni19 -0.00058 -0.00002 -0.00201
Ni20 -0.01169 -0.01590 -0.01379
Ni21 -0.00006 0.00011 -0.00147
Ni22 0.00062 -0.00122 -0.00163
Ni23 -0.00066 0.00065 -0.00084
Ni24 0.00019 -0.00031 -0.00310
In1 0.00009 -0.00049 -0.00264
In2 0.00064 -0.00020 -0.00084
In3 0.00430 -0.00411 -0.00669
In4 -0.00373 -0.00110 -0.00422
In5 -0.00210 0.00000 0.00465
In6 -0.00067 0.00064 0.00373
In7 0.00093 0.00077 0.00977
In8 0.00035 -0.00073 0.00126
In9 -0.00024 0.00036 -0.00322
In10 0.00063 -0.00093 -0.00011
In11 0.00364 -0.00118 -0.00541
In12 -0.00313 -0.00104 -0.00125
In13 -0.00161 0.00179 0.00114
In14 -0.00015 0.00292 0.00630
In15 0.00052 0.00162 0.00464
In16 0.00120 0.00105 0.00174

Si8 moved by -0.00113 -0.00078 0.01494
Si1 -0.00395 0.00211 0.00242
Si2 0.00164 -0.00087 0.00563
Si3 -0.00059 0.00006 0.00348
Si4 0.00115 0.00182 0.00436
Si5 -0.00214 0.00098 0.00048
Si6 0.00140 -0.00051 -0.00157
Si7 -0.00085 0.00102 -0.00075
Si8 0.02592 0.00237 -0.10594
Si9 -0.00231 0.00131 -0.00695
Si10 0.00120 -0.00043 0.00025
Si11 -0.00113 0.00059 0.00400
Si12 -0.00803 0.00633 0.02431
Si13 0.00186 -0.00220 0.00347
Si14 0.00109 -0.00092 0.00496
Si15 -0.00078 0.00044 0.00415
Si16 -0.00144 -0.00124 0.00543
Si17 -0.00094 0.00057 0.00035
Si18 0.00164 -0.00129 -0.00188
Si19 -0.00134 0.00082 0.00004
Si20 -0.00034 -0.00217 -0.00832
Si21 -0.00371 0.00256 -0.00705
Si22 0.00110 -0.00063 0.00022
Si23 -0.00082 -0.00011 0.00191
Si24 -0.00002 -0.00082 0.00243
Ni1 0.00084 -0.00174 0.00175
Ni2 -0.00025 0.00010 0.00089
Ni3 0.00333 0.01104 0.00574
Ni4 0.00763 0.00528 0.00632
Ni5 -0.00028 0.00021 -0.00256
Ni6 -0.00136 0.00082 0.00335
Ni7 -0.00102 0.00051 -0.00099
Ni8 -0.00968 -0.01533 0.01607
Ni9 -0.00027 0.00019 -0.00106
Ni10 -0.00096 0.00001 -0.00197
Ni11 0.00020 -0.00051 -0.00104
Ni12 0.00026 0.00011 -0.00066
Ni13 0.00107 -0.00067 0.00270
Ni14 0.00049 -0.00012 0.00006
Ni15 -0.01709 -0.00745 0.00836
Ni16 -0.00369 -0.01229 0.00793
Ni17 0.00001 0.00066 -0.00253
Ni18 -0.00033 -0.00005 0.00294
Ni19 -0.00053 0.00006 -0.00216
Ni20 0.00894 0.01104 0.01217
Ni21 0.00001 0.00015 -0.00137
Ni22 0.00058 -0.00122 -0.00152
Ni23 0.00111 -0.00088 -0.00056
Ni24 0.00040 -0.00034 -0.00306
In1 0.00009 -0.00036 -0.00306
In2 0.00052 -0.00019 -0.00104
In3 0.00403 -0.00382 -0.00572
In4 -0.00386 -0.00149 -0.00445
In5 -0.00190 -0.00049 0.00669
In6 -0.00038 0.00061 0.00384
In7 0.00089 0.00096 0.00961
In8 0.00014 -0.00076 0.00033
In9 -0.00031 0.00025 -0.00346
In10 0.00081 -0.00063 -0.00061
In11 0.00396 -0.00116 -0.00555
In12 -0.00290 -0.00092 -0.00104
In13 -0.00013 0.00197 0.00546
In14 0.00005 0.00279 0.00687
In15 0.00061 0.00165 0.00481
In16 0.00036 0.00221 0.00310

Si8 moved by 0.00113 0.00078 -0.01494
Si1 0.00365 -0.00188 -0.00546
Si2 0.00157 -0.00087 0.00584
Si3 -0.00042 -0.00011 0.00349
Si4 -0.00100 -0.00138 -0.00802
Si5 -0.00133 0.00052 -0.00188
Si6 0.00134 -0.00039 -0.00086
Si7 -0.00082 0.00117 -0.00094
Si8 -0.02484 -0.00206 0.09556
Si9 -0.00073 -0.00570 0.00169
Si10 0.00129 -0.00056 0.00039
Si11 -0.00098 0.00092 0.00380
Si12 0.00465 -0.00356 -0.02825
Si13 -0.00168 0.00269 -0.00710
Si14 0.00099 -0.00086 0.00513
Si15 -0.00065 0.00038 0.00398
Si16 0.00154 0.00157 -0.00891
Si17 -0.00237 0.00198 -0.00074
Si18 0.00160 -0.00135 -0.00104
Si19 -0.00134 0.00063 -0.00006
Si20 0.00105 0.00037 0.00302
Si21 0.00598 0.00103 0.00200
Si22 0.00090 -0.00036 0.00021
Si23 -0.00065 -0.00029 0.00176
Si24 0.00459 -0.00256 -0.00533
Ni1 0.00042 0.00036 -0.00218
Ni2 -0.00028 0.00015 0.00126
Ni3 -0.00346 -0.01220 -0.00684
Ni4 -0.00663 -0.00383 -0.00256
Ni5 -0.00050 0.00027 -0.00264
Ni6 -0.00085 0.00052 0.00159
Ni7 -0.00101 0.00083 -0.00042
Ni8 0.01076 0.01214 -0.01126
Ni9 -0.00013 0.00021 -0.00109
Ni10 -0.00090 0.00002 -0.00189
Ni11 0.00050 -0.00070 -0.00062
Ni12 0.00053 0.00013 -0.00092
Ni13 -0.00040 -0.00088 -0.00155
Ni14 0.00055 -0.00011 -0.00051
Ni15 0.01861 0.00904 -0.00875
Ni16 0.00320 0.01509 -0.00530
Ni17 -0.00006 0.00071 -0.00263
Ni18 -0.00077 0.00046 0.00368
Ni19 -0.00071 -0.00007 -0.00198
Ni20 -0.00987 -0.01212 -0.01115
Ni21 -0.00014 0.00018 -0.00148
Ni22 0.00062 -0.00129 -0.00164
Ni23 -0.00281 0.00151 0.00087
Ni24 0.00010 -0.00037 -0.00325
In1 0.00022 -0.00040 -0.00208
In2 0.00072 0.00002 -0.00046
In3 0.00446 -0.00432 -0.00696
In4 -0.00367 -0.00113 -0.00464
In5 -0.00237 0.00089 0.00066
In6 -0.00083 0.00041 0.00358
In7 0.00099 0.00058 0.00989
In8 0.00054 -0.00075 0.00147
In9 -0.00031 0.00021 -0.00278
In10 0.00065 -0.00080 -0.00003
In11 0.00360 -0.00114 -0.00548
In12 -0.00348 -0.00094 -0.00125
In13 -0.00203 0.00199 -0.00052
In14 -0.00036 0.00310 0.00611
In15 0.00059 0.00179 0.00459
In16 0.00219 0.00116 0.00088

Si9 moved by 0.01500 -0.00001 0.00006
Si1 -0.00079 0.00083 -0.00222
Si2 0.00161 -0.00083 0.00582
Si3 -0.00050 0.00000 0.00349
Si4 0.00159 -0.00111 0.00123
Si5 -0.00170 0.00080 -0.00123
Si6 0.00138 -0.00045 -0.00131
Si7 -0.00083 0.00107 -0.00092
Si8 -0.00084 -0.00417 -0.00499
Si9 -0.17430 0.02417 -0.01107
Si10 0.00134 -0.00056 0.00035
Si11 -0.00095 0.00089 0.00374
Si12 -0.00420 0.00304 -0.00357
Si13 -0.00030 0.00088 -0.00069
Si14 0.00095 -0.00088 0.00508
Si15 -0.00073 0.00038 0.00410
Si16 0.00077 -0.00032 -0.00340
Si17 -0.00168 0.00110 -0.00063
Si18 0.00165 -0.00134 -0.00137
Si19 -0.00129 0.00067 -0.00006
Si20 0.00990 0.00094 -0.00253
Si21 0.01394 0.00184 -0.00177
Si22 0.00097 -0.00045 0.00017
Si23 -0.00090 -0.00024 0.00189
Si24 0.04441 0.01644 0.02043
Ni1 0.00118 -0.00083 -0.00064
Ni2 -0.00023 0.00009 0.00099
Ni3 0.00759 -0.00522 0.01693
Ni4 0.00180 -0.00036 0.00172
Ni5 -0.00038 0.00016 -0.00241
Ni6 -0.00125 0.00062 0.00274
Ni7 -0.00097 0.00072 -0.00059
Ni8 0.02109 -0.01629 -0.00217
Ni9 -0.00020 0.00025 -0.00106
Ni10 -0.00092 0.00003 -0.00195
Ni11 0.00055 -0.00060 -0.00059
Ni12 0.00046 0.00007 -0.00088
Ni13 0.00149 -0.00050 0.00123
Ni14 0.00055 -0.00011 -0.00033
Ni15 0.00236 -0.00065 -0.00121
Ni16 0.00698 0.00055 -0.00395
Ni17 -0.00010 0.00074 -0.00260
Ni18 -0.00069 0.00051 0.00352
Ni19 -0.00067 0.00004 -0.00207
Ni20 0.03052 -0.03574 0.00053
Ni21 -0.00009 0.00011 -0.00141
Ni22 0.00064 -0.00126 -0.00151
Ni23 0.03404 0.01636 -0.01711
Ni24 0.00025 -0.00038 -0.00323
In1 0.00009 -0.00038 -0.00256
In2 0.00060 -0.00014 -0.00078
In3 0.00406 -0.00435 -0.00657
In4 -0.00414 -0.00153 -0.00575
In5 0.00043 -0.00026 0.00141
In6 -0.00059 0.00023 0.00380
In7 0.00094 0.00077 0.00991
In8 0.00103 -0.00091 0.00162
In9 -0.00029 0.00030 -0.00311
In10 0.00078 -0.00089 -0.00049
In11 0.00385 -0.00055 -0.00555
In12 -0.00303 -0.00071 -0.00096
In13 0.00165 0.00093 0.00256
In14 -0.00011 0.00301 0.00648
In15 0.00059 0.00171 0.00455
In16 0.00068 0.00174 0.00092

Si9 moved by -0.01500 0.00001 -0.00006
Si1 0.00014 -0.00031 -0.00059
Si2 0.00160 -0.00090 0.00565
Si3 -0.00051 -0.00004 0.00348
Si4 -0.00142 0.00157 -0.00480
Si5 -0.00177 0.00068 -0.00011
Si6 0.00136 -0.00045 -0.00111
Si7 -0.00084 0.00112 -0.00077
Si8 0.00144 0.00527 -0.00270
Si9 0.17059 -0.02824 0.00307
Si10 0.00115 -0.00043 0.00029
Si11 -0.00116 0.00062 0.00406
Si12 0.00160 -0.00056 -0.00193
Si13 0.00075 -0.00062 -0.00273
Si14 0.00113 -0.00090 0.00502
Si15 -0.00070 0.00043 0.00404
Si16 -0.00068 0.00059 0.00002
Si17 -0.00160 0.00143 0.00023
Si18 0.00159 -0.00131 -0.00155
Si19 -0.00139 0.00078 0.00002
Si20 -0.00923 -0.00273 -0.00286
Si21 -0.01157 0.00171 -0.00326
Si22 0.00103 -0.00053 0.00026
Si23 -0.00057 -0.00015 0.00176
Si24 -0.03721 -0.01883 -0.02189
Ni1 0.00006 -0.00059 0.00030
Ni2 -0.00030 0.00016 0.00116
Ni3 -0.00760 0.00417 -0.01846
Ni4 -0.00081 0.00177 0.00190
Ni5 -0.00040 0.00032 -0.00280
Ni6 -0.00097 0.00071 0.00222
Ni7 -0.00106 0.00061 -0.00081
Ni8 -0.02064 0.01567 0.00634
Ni9 -0.00019 0.00015 -0.00108
Ni10 -0.00094 0.00001 -0.00190
Ni11 0.00015 -0.00061 -0.00105
Ni12 0.00033 0.00018 -0.00070
Ni13 -0.00079 -0.00102 -0.00006
Ni14 0.00048 -0.00012 -0.00012
Ni15 -0.00132 0.00207 0.00070
Ni16 -0.00736 0.00180 0.00622
Ni17 0.00005 0.00062 -0.00256
Ni18 -0.00042 -0.00008 0.00308
Ni19 -0.00057 -0.00004 -0.00206
Ni20 -0.03047 0.03205 0.00016
Ni21 -0.00004 0.00021 -0.00144
Ni22 0.00056 -0.00125 -0.00165
Ni23 -0.03809 -0.01696 0.01884
Ni24 0.00025 -0.00032 -0.00308
In1 0.00024 -0.00039 -0.00257
In2 0.00064 -0.00003 -0.00071
In3 0.00443 -0.00379 -0.00612
In4 -0.00339 -0.00109 -0.00333
In5 -0.00468 0.00071 0.00590
In6 -0.00062 0.00080 0.00362
In7 0.00093 0.00077 0.00957
In8 -0.00036 -0.00061 0.00016
In9 -0.00033 0.00015 -0.00312
In10 0.00067 -0.00053 -0.00013
In11 0.00370 -0.00175 -0.00546
In12 -0.00335 -0.00115 -0.00132
In13 -0.00386 0.00297 0.00238
In14 -0.00020 0.00288 0.00649
In15 0.00061 0.00172 0.00485
In16 0.00189 0.00163 0.00304

Si9 moved by -0.00338 0.01462 -0.00001
Si1 0.00088 -0.00019 -0.00269
Si2 0.00158 -0.00085 0.00574
Si3 -0.00050 0.00002 0.00353
Si4 -0.00147 0.00123 -0.00468
Si5 -0.00185 0.00059 -0.00029
Si6 0.00142 -0.00044 -0.00101
Si7 -0.00089 0.00110 -0.00088
Si8 -0.00052 0.01149 0.00024
Si9 0.06263 -0.11465 0.02685
Si10 0.00127 -0.00057 0.00036
Si11 -0.00097 0.00082 0.00367
Si12 0.00314 0.03845 -0.02018
Si13 0.00118 -0.00009 -0.00061
Si14 0.00108 -0.00090 0.00513
Si15 -0.00074 0.00039 0.00410
Si16 -0.00058 0.00083 0.00009
Si17 -0.00153 0.00132 -0.00002
Si18 0.00158 -0.00134 -0.00152
Si19 -0.00134 0.00068 -0.00007
Si20 -0.00401 -0.00501 -0.00176
Si21 -0.00151 0.01465 -0.00153
Si22 0.00100 -0.00044 0.00013
Si23 -0.00065 -0.00035 0.00194
Si24 -0.00244 -0.00431 -0.00313
Ni1 0.00088 -0.00034 -0.00042
Ni2 -0.00034 0.00018 0.00106
Ni3 -0.00541 0.00641 -0.01792
Ni4 -0.00054 0.00180 0.00101
Ni5 -0.00044 0.00027 -0.00273
Ni6 -0.00080 0.00066 0.00209
Ni7 -0.00109 0.00065 -0.00046
Ni8 -0.01931 0.01117 0.00646
Ni9 -0.00015 0.00016 -0.00111
Ni10 -0.00103 0.00005 -0.00190
Ni11 0.00039 -0.00047 -0.00090
Ni12 0.00044 0.00014 -0.00065
Ni13 -0.00003 0.00061 0.00038
Ni14 0.00050 -0.00013 -0.00021
Ni15 -0.00067 0.00165 -0.00053
Ni16 -0.00226 0.00727 0.00699
Ni17 0.00003 0.00062 -0.00262
Ni18 -0.00057 0.00006 0.00327
Ni19 -0.00058 -0.00003 -0.00200
Ni20 -0.02785 0.01874 -0.00380
Ni21 0.00003 0.00009 -0.00143
Ni22 0.00059 -0.00116 -0.00168
Ni23 0.00260 0.00571 -0.00065
Ni24 0.00015 -0.00039 -0.00329
In1 0.00019 -0.00039 -0.00266
In2 0.00068 -0.00011 -0.00087
In3 0.00431 -0.00420 -0.00619
In4 -0.00363 -0.00115 -0.00385
In5 -0.00220 0.00276 0.00574
In6 -0.00060 0.00062 0.00384
In7 0.00094 0.00080 0.00981
In8 0.00052 -0.00038 0.00159
In9 -0.00035 0.00020 -0.00319
In10 0.00057 -0.00073 -0.00036
In11 0.00339 -0.00101 -0.00542
In12 -0.00311 -0.00123 -0.00180
In13 -0.00288 0.00218 -0.00133
In14 -0.00026 0.00305 0.00656
In15 0.00062 0.00175 0.00471
In16 0.00055 0.00169 0.00105

Si9 moved by 0.00338 -0.01462 0.00001
Si1 -0.00151 0.00067 -0.00012
Si2 0.00163 -0.00088 0.00574
Si3 -0.00051 -0.00006 0.00344
Si4 0.00163 -0.00077 0.00111
Si5 -0.00162 0.00090 -0.00103
Si6 0.00133 -0.00046 -0.00141
Si7 -0.00078 0.00108 -0.00082
Si8 0.00104 -0.01043 -0.00801
Si9 -0.06570 0.11278 -0.03256
Si10 0.00121 -0.00041 0.00028
Si11 -0.00113 0.00068 0.00412
Si12 -0.00619 -0.03828 0.01584
Si13 -0.00078 0.00039 -0.00282
Si14 0.00100 -0.00089 0.00496
Si15 -0.00069 0.00042 0.00403
Si16 0.00068 -0.00053 -0.00347
Si17 -0.00173 0.00121 -0.00038
Si18 0.00166 -0.00131 -0.00140
Si19 -0.00135 0.00077 0.00004
Si20 0.00478 0.00320 -0.00362
Si21 0.00382 -0.01113 -0.00347
Si22 0.00101 -0.00055 0.00030
Si23 -0.00082 -0.00006 0.00172
Si24 0.00680 0.00079 0.00000
Ni1 0.00036 -0.00108 0.00007
Ni2 -0.00020 0.00007 0.00108
Ni3 0.00524 -0.00771 0.01620
Ni4 0.00152 -0.00038 0.00260
Ni5 -0.00035 0.00022 -0.00247
Ni6 -0.00142 0.00066 0.00289
Ni7 -0.00094 0.00068 -0.00094
Ni8 0.01947 -0.01211 -0.00228
Ni9 -0.00024 0.00023 -0.00103
Ni10 -0.00083 -0.00001 -0.00195
Ni11 0.00031 -0.00074 -0.00074
Ni12 0.00035 0.00011 -0.00093
Ni13 0.00072 -0.00214 0.00079
Ni14 0.00053 -0.00010 -0.00024
Ni15 0.00171 -0.00019 0.00005
Ni16 0.00183 -0.00491 -0.00473
Ni17 -0.00008 0.00075 -0.00254
Ni18 -0.00054 0.00037 0.00331
Ni19 -0.00065 0.00002 -0.00212
Ni20 0.02861 -0.02190 0.00460
Ni21 -0.00016 0.00024 -0.00142
Ni22 0.00060 -0.00135 -0.00148
Ni23 -0.00416 -0.00496 0.00074
Ni24 0.00035 -0.00031 -0.00301
In1 0.00014 -0.00038 -0.00247
In2 0.00056 -0.00006 -0.00063
In3 0.00418 -0.00395 -0.00649
In4 -0.00390 -0.00147 -0.00524
In5 -0.00208 -0.00235 0.00159
In6 -0.00060 0.00040 0.00358
In7 0.00094 0.00075 0.00968
In8 0.00015 -0.00116 0.00018
In9 -0.00027 0.00026 -0.00304
In10 0.00088 -0.00069 -0.00026
In11 0.00416 -0.00128 -0.00559
In12 -0.00327 -0.00064 -0.00049
In13 0.00075 0.00177 0.00628
In14 -0.00004 0.00285 0.00641
In15 0.00058 0.00169 0.00469
In16 0.00200 0.00170 0.00291

Si9 moved by -0.00113 -0.00078 0.01494
Si1 -0.00417 -0.00432 0.00526
Si2 0.00167 -0.00088 0.00596
Si3 -0.00056 -0.00004 0.00345
Si4 0.00299 -0.00196 0.00520
Si5 -0.00177 0.00097 -0.00015
Si6 0.00128 -0.00040 -0.00109
Si7 -0.00077 0.00117 -0.00099
Si8 0.00089 -0.00096 -0.00828
Si9 0.00434 0.03039 -0.13083
Si10 0.00123 -0.00050 0.00024
Si11 -0.00111 0.00059 0.00392
Si12 -0.00222 -0.01759 0.00439
Si13 0.00344 0.00419 0.00409
Si14 0.00107 -0.00091 0.00520
Si15 -0.00067 0.00042 0.00406
Si16 -0.00182 0.00179 0.00313
Si17 -0.00201 0.00112 0.00041
Si18 0.00159 -0.00128 -0.00140
Si19 -0.00143 0.00067 -0.00017
Si20 -0.00075 -0.00046 -0.00748
Si21 -0.00093 0.00034 -0.00436
Si22 0.00102 -0.00043 0.00016
Si23 -0.00067 -0.00015 0.00160
Si24 0.01251 0.00514 0.00935
Ni1 0.00024 -0.00070 0.00096
Ni2 -0.00026 0.00015 0.00090
Ni3 0.01310 -0.01441 0.03969
Ni4 -0.00080 0.00217 0.00222
Ni5 -0.00042 0.00024 -0.00257
Ni6 -0.00115 0.00076 0.00222
Ni7 -0.00105 0.00058 -0.00068
Ni8 -0.00036 0.00011 0.00414
Ni9 -0.00018 0.00021 -0.00105
Ni10 -0.00087 0.00001 -0.00190
Ni11 0.00025 -0.00070 -0.00070
Ni12 0.00032 0.00015 -0.00076
Ni13 0.00004 -0.00028 0.00162
Ni14 0.00055 -0.00019 -0.00041
Ni15 0.00157 -0.00015 0.00011
Ni16 -0.00385 0.00524 0.01861
Ni17 -0.00004 0.00065 -0.00266
Ni18 -0.00064 0.00035 0.00306
Ni19 -0.00056 -0.00005 -0.00189
Ni20 0.00055 -0.00372 0.00112
Ni21 -0.00017 0.00020 -0.00144
Ni22 0.00056 -0.00122 -0.00176
Ni23 -0.02161 -0.00641 0.01636
Ni24 0.00027 -0.00034 -0.00310
In1 0.00015 -0.00039 -0.00270
In2 0.00071 -0.00015 -0.00101
In3 0.00436 -0.00396 -0.00606
In4 -0.00355 -0.00117 -0.00356
In5 -0.00440 0.00285 0.01020
In6 -0.00046 0.00060 0.00403
In7 0.00086 0.00070 0.00960
In8 0.00140 0.00011 0.00304
In9 -0.00026 0.00027 -0.00319
In10 0.00085 -0.00084 -0.00089
In11 0.00359 -0.00116 -0.00547
In12 -0.00322 -0.00073 -0.00074
In13 0.00004 -0.00014 0.00558
In14 0.00000 0.00279 0.00654
In15 0.00057 0.00165 0.00485
In16 0.00071 0.00000 0.00602

Si9 moved by 0.00113 0.00078 -0.01494
Si1 0.00362 0.00493 -0.00815
Si2 0.00154 -0.00085 0.00552
Si3 -0.00045 -0.00001 0.00352
Si4 -0.00290 0.00247 -0.00894
Si5 -0.00170 0.00053 -0.00120
Si6 0.00146 -0.00050 -0.00133
Si7 -0.00090 0.00102 -0.00071
Si8 -0.00030 0.00207 0.00067
Si9 -0.00605 -0.03462 0.13057
Si10 0.00126 -0.00049 0.00040
Si11 -0.00099 0.00091 0.00388
Si12 -0.00060 0.01923 -0.00988
Si13 -0.00309 -0.00403 -0.00759
Si14 0.00101 -0.00087 0.00489
Si15 -0.00076 0.00040 0.00408
Si16 0.00196 -0.00154 -0.00664
Si17 -0.00127 0.00140 -0.00082
Si18 0.00165 -0.00137 -0.00152
Si19 -0.00125 0.00078 0.00013
Si20 0.00143 -0.00134 0.00220
Si21 0.00324 0.00316 -0.00056
Si22 0.00098 -0.00055 0.00027
Si23 -0.00080 -0.00025 0.00206
Si24 -0.00755 -0.00842 -0.01243
Ni1 0.00100 -0.00072 -0.00134
Ni2 -0.00028 0.00011 0.00125
Ni3 -0.01468 0.01450 -0.04392
Ni4 0.00177 -0.00075 0.00136
Ni5 -0.00036 0.00024 -0.00264
Ni6 -0.00107 0.00055 0.00275
Ni7 -0.00098 0.00075 -0.00073
Ni8 0.00260 -0.00239 -0.00041
Ni9 -0.00021 0.00018 -0.00109
Ni10 -0.00099 0.00003 -0.00195
Ni11 0.00044 -0.00051 -0.00095
Ni12 0.00047 0.00009 -0.00083
Ni13 0.00067 -0.00125 -0.00046
Ni14 0.00048 -0.00004 -0.00005
Ni15 -0.00052 0.00161 -0.00063
Ni16 0.00420 -0.00353 -0.01775
Ni17 -0.00002 0.00071 -0.00250
Ni18 -0.00046 0.00008 0.00354
Ni19 -0.00068 0.00004 -0.00224
Ni20 -0.00236 0.00224 -0.00070
Ni21 0.00004 0.00012 -0.00141
Ni22 0.00063 -0.00130 -0.00140
Ni23 0.01900 0.00664 -0.01593
Ni24 0.00023 -0.00036 -0.00321
In1 0.00018 -0.00038 -0.00243
In2 0.00054 -0.00002 -0.00049
In3 0.00413 -0.00418 -0.00662
In4 -0.00397 -0.00146 -0.00551
In5 0.00005 -0.00231 -0.00278
In6 -0.00074 0.00043 0.00340
In7 0.00102 0.00085 0.00989
In8 -0.00070 -0.00161 -0.00120
In9 -0.00036 0.00019 -0.00304
In10 0.00061 -0.00058 0.00027
In11 0.00395 -0.00113 -0.00554
In12 -0.00316 -0.00114 -0.00154
In13 -0.00219 0.00406 -0.00065
In14 -0.00031 0.00310 0.00643
In15 0.00063 0.00178 0.00455
In16 0.00184 0.00333 -0.00195

Si10 moved by 0.01500 -0.00001 0.00006
Si1 -0.00028 0.00024 -0.00136
Si2 0.00118 -0.00047 0.00464
Si3 0.00124 -0.00162 0.00660
Si4 0.00011 0.00022 -0.00178
Si5 -0.00170 0.00074 -0.00072
Si6 0.00169 0.00002 -0.00134
Si7 -0.00253 -0.00386 -0.00168
Si8 0.00029 0.00057 -0.00389
Si9 -0.00141 -0.00217 -0.00258
Si10 -0.16996 0.02675 0.00041
Si11 -0.00343 -0.00067 0.00342
Si12 -0.00132 0.00111 -0.00280
Si13 0.00021 0.00012 -0.00173
Si14 0.00080 -0.00001 0.00657
Si15 -0.00035 0.00037 0.00242
Si16 0.00006 0.00015 -0.00162
Si17 -0.00164 0.00121 -0.00010
Si18 0.00134 -0.00178 -0.00145
Si19 0.00915 0.00263 0.00004
Si20 0.00035 -0.00092 -0.00279
Si21 0.00117 0.00171 -0.00256
Si22 0.01037 -0.00028 0.00129
Si23 0.03117 0.00728 0.01673
Si24 0.00202 -0.00159 -0.00134
Ni1 0.00063 -0.00077 -0.00022
Ni2 0.00008 0.00036 -0.00003
Ni3 -0.00009 -0.00052 -0.00053
Ni4 0.00043 0.00073 0.00172
Ni5 -0.00061 0.00000 -0.00257
Ni6 -0.00108 0.00058 0.00246
Ni7 0.02092 -0.01978 -0.00675
Ni8 0.00094 -0.00110 0.00197
Ni9 0.00418 -0.00201 0.01485
Ni10 -0.00050 -0.00086 -0.00239
Ni11 0.00190 -0.00010 -0.00014
Ni12 0.00400 0.00775 -0.00005
Ni13 0.00045 -0.00078 0.00056
Ni14 0.00163 -0.00008 0.00015
Ni15 0.00053 0.00069 -0.00015
Ni16 -0.00027 0.00122 0.00123
Ni17 -0.00003 0.00096 -0.00263
Ni18 -0.00062 0.00029 0.00311
Ni19 0.03255 -0.02929 0.00153
Ni20 -0.00071 -0.00089 0.00032
Ni21 0.00238 -0.00141 -0.00201
Ni22 0.00894 -0.00207 -0.00833
Ni23 -0.00084 0.00033 0.00019
Ni24 0.04126 0.01748 -0.02335
In1 0.00017 -0.00047 -0.00232
In2 0.00058 -0.00009 -0.00066
In3 0.00412 -0.00400 -0.00668
In4 -0.00399 -0.00157 -0.00475
In5 -0.00216 0.00034 0.00374
In6 0.00022 0.00063 0.00392
In7 0.00201 0.00026 0.00697
In8 0.00052 -0.00101 0.00087
In9 -0.00031 0.00008 -0.00308
In10 0.00070 -0.00063 -0.00032
In11 0.00402 -0.00096 -0.00549
In12 -0.00298 -0.00069 -0.00106
In13 -0.00117 0.00196 0.00228
In14 -0.00025 0.00296 0.00575
In15 0.00253 0.00105 0.00559
In16 0.00135 0.00166 0.00193

Si10 moved by -0.01500 0.00001 -0.00006
Si1 -0.00036 0.00026 -0.00147
Si2 0.00204 -0.00127 0.00683
Si3 -0.00224 0.00157 0.00036
Si4 0.00006 0.00023 -0.00180
Si5 -0.00177 0.00075 -0.00061
Si6 0.00106 -0.00091 -0.00107
Si7 0.00088 0.00601 -0.00001
Si8 0.00030 0.00049 -0.00379
Si9 -0.00159 -0.00228 -0.00256
Si10 0.17224 -0.02909 0.00260
Si11 0.00122 0.00203 0.00443
Si12 -0.00145 0.00115 -0.00266
Si13 0.00021 0.00016 -0.00172
Si14 0.00125 -0.00175 0.00352
Si15 -0.00110 0.00046 0.00573
Si16 0.00002 0.00015 -0.00176
Si17 -0.00164 0.00131 -0.00029
Si18 0.00190 -0.00088 -0.00147
Si19 -0.01179 -0.00121 -0.00001
Si20 0.00037 -0.00090 -0.00257
Si21 0.00118 0.00185 -0.00237
Si22 -0.00838 -0.00067 -0.00081
Si23 -0.03425 -0.00825 -0.01415
Si24 0.00254 -0.00176 -0.00164
Ni1 0.00060 -0.00065 -0.00018
Ni2 -0.00061 -0.00012 0.00210
Ni3 -0.00002 -0.00060 -0.00072
Ni4 0.00055 0.00070 0.00191
Ni5 -0.00017 0.00048 -0.00264
Ni6 -0.00114 0.00076 0.00251
Ni7 -0.02141 0.01951 0.00508
Ni8 0.00105 -0.00101 0.00196
Ni9 -0.00468 0.00238 -0.01671
Ni10 -0.00138 0.00089 -0.00147
Ni11 -0.00116 -0.00114 -0.00149
Ni12 -0.00308 -0.00734 -0.00142
Ni13 0.00025 -0.00075 0.00062
Ni14 -0.00061 -0.00015 -0.00060
Ni15 0.00051 0.00074 -0.00033
Ni16 -0.00026 0.00119 0.00134
Ni17 -0.00003 0.00040 -0.00255
Ni18 -0.00049 0.00013 0.00348
Ni19 -0.03588 0.03144 -0.00585
Ni20 -0.00078 -0.00095 0.00021
Ni21 -0.00250 0.00172 -0.00082
Ni22 -0.00782 -0.00038 0.00550
Ni23 -0.00087 0.00032 0.00004
Ni24 -0.03827 -0.01682 0.01547
In1 0.00016 -0.00030 -0.00280
In2 0.00066 -0.00007 -0.00083
In3 0.00438 -0.00415 -0.00602
In4 -0.00355 -0.00105 -0.00435
In5 -0.00208 0.00010 0.00356
In6 -0.00143 0.00040 0.00351
In7 -0.00015 0.00127 0.01251
In8 0.00016 -0.00051 0.00092
In9 -0.00032 0.00038 -0.00315
In10 0.00075 -0.00079 -0.00031
In11 0.00353 -0.00134 -0.00554
In12 -0.00340 -0.00117 -0.00124
In13 -0.00101 0.00198 0.00262
In14 -0.00008 0.00293 0.00721
In15 -0.00132 0.00243 0.00375
In16 0.00119 0.00169 0.00204

Si10 moved by -0.00338 0.01462 -0.00001
Si1 -0.00034 0.00028 -0.00150
Si2 0.00248 -0.00076 0.00428
Si3 -0.00254 0.00138 0.00023
Si4 0.00006 0.00028 -0.00183
Si5 -0.00175 0.00077 -0.00058
Si6 0.00099 -0.00084 -0.00115
Si7 -0.00130 0.01170 -0.00065
Si8 0.00029 0.00058 -0.00376
Si9 -0.00159 -0.00233 -0.00259
Si10 0.06749 -0.15922 0.00215
Si11 -0.00070 0.03418 -0.01179
Si12 -0.00128 0.00119 -0.00278
Si13 0.00023 0.00010 -0.00175
Si14 0.00148 -0.00118 0.00612
Si15 -0.00084 0.00061 0.00578
Si16 0.00006 0.00010 -0.00171
Si17 -0.00166 0.00129 -0.00025
Si18 0.00200 -0.00087 -0.00126
Si19 -0.00553 -0.00207 0.00062
Si20 0.00032 -0.00092 -0.00267
Si21 0.00123 0.00188 -0.00244
Si22 -0.00085 0.00857 -0.00066
Si23 -0.00155 -0.00230 0.00233
Si24 0.00237 -0.00180 -0.00145
Ni1 0.00058 -0.00063 -0.00013
Ni2 -0.00009 0.00052 0.00203
Ni3 -0.00001 -0.00059 -0.00059
Ni4 0.00051 0.00069 0.00195
Ni5 -0.00012 0.00035 -0.00258
Ni6 -0.00118 0.00072 0.00248
Ni7 -0.02408 0.01573 0.00499
Ni8 0.00093 -0.00108 0.00200
Ni9 -0.00326 0.00402 -0.01693
Ni10 -0.00184 0.00018 -0.00133
Ni11 0.00057 0.00107 -0.00134
Ni12 0.00814 0.04149 0.01835
Ni13 0.00030 -0.00078 0.00055
Ni14 0.00023 0.00102 -0.00076
Ni15 0.00055 0.00075 -0.00029
Ni16 -0.00028 0.00121 0.00119
Ni17 -0.00016 0.00040 -0.00264
Ni18 -0.00049 0.00012 0.00342
Ni19 -0.03881 0.02751 -0.00600
Ni20 -0.00070 -0.00087 0.00028
Ni21 -0.00222 0.00240 -0.00066
Ni22 -0.00220 0.00660 0.00544
Ni23 -0.00093 0.00036 -0.00003
Ni24 0.00650 0.00461 -0.00361
In1 0.00014 -0.00039 -0.00272
In2 0.00069 -0.00009 -0.00076
In3 0.00422 -0.00403 -0.00619
In4 -0.00382 -0.00137 -0.00449
In5 -0.00205 0.00034 0.00368
In6 -0.00061 0.00072 0.00434
In7 0.00021 0.00182 0.01267
In8 0.00020 -0.00054 0.00093
In9 -0.00044 0.00023 -0.00312
In10 0.00071 -0.00080 -0.00036
In11 0.00368 -0.00133 -0.00545
In12 -0.00327 -0.00094 -0.00093
In13 -0.00115 0.00176 0.00244
In14 0.00004 0.00340 0.00645
In15 -0.00087 0.00306 0.00321
In16 0.00131 0.00172 0.00182

Si10 moved by 0.00338 -0.01462 0.00001
Si1 -0.00031 0.00023 -0.00132
Si2 0.00070 -0.00096 0.00720
Si3 0.00154 -0.00143 0.00673
Si4 0.00010 0.00018 -0.00175
Si5 -0.00172 0.00073 -0.00074
Si6 0.00177 -0.00006 -0.00127
Si7 -0.00033 -0.00954 -0.00098
Si8 0.00030 0.00049 -0.00392
Si9 -0.00142 -0.00212 -0.00256
Si10 -0.06371 0.15878 0.00080
Si11 -0.00123 -0.03102 0.01854
Si12 -0.00149 0.00107 -0.00268
Si13 0.00020 0.00018 -0.00170
Si14 0.00062 -0.00061 0.00397
Si15 -0.00061 0.00021 0.00237
Si16 0.00003 0.00020 -0.00167
Si17 -0.00162 0.00123 -0.00015
Si18 0.00123 -0.00179 -0.00165
Si19 0.00289 0.00351 -0.00066
Si20 0.00040 -0.00090 -0.00270
Si21 0.00112 0.00168 -0.00249
Si22 0.00281 -0.00956 0.00113
Si23 0.00018 0.00203 0.00139
Si24 0.00219 -0.00155 -0.00153
Ni1 0.00066 -0.00079 -0.00027
Ni2 -0.00043 -0.00027 0.00004
Ni3 -0.00010 -0.00053 -0.00065
Ni4 0.00047 0.00074 0.00167
Ni5 -0.00066 0.00014 -0.00264
Ni6 -0.00103 0.00061 0.00249
Ni7 0.02395 -0.01556 -0.00666
Ni8 0.00105 -0.00103 0.00192
Ni9 0.00287 -0.00351 0.01509
Ni10 -0.00001 -0.00012 -0.00252
Ni11 0.00017 -0.00230 -0.00029
Ni12 -0.00810 -0.04398 -0.02150
Ni13 0.00040 -0.00075 0.00062
Ni14 0.00080 -0.00125 0.00031
Ni15 0.00049 0.00069 -0.00019
Ni16 -0.00025 0.00119 0.00137
Ni17 0.00011 0.00096 -0.00252
Ni18 -0.00062 0.00031 0.00316
Ni19 0.03500 -0.02596 0.00168
Ni20 -0.00078 -0.00097 0.00026
Ni21 0.00210 -0.00209 -0.00217
Ni22 0.00332 -0.00905 -0.00828
Ni23 -0.00078 0.00029 0.00026
Ni24 -0.00614 -0.00547 -0.00257
In1 0.00019 -0.00038 -0.00240
In2 0.00055 -0.00007 -0.00073
In3 0.00427 -0.00412 -0.00651
In4 -0.00371 -0.00125 -0.00461
In5 -0.00219 0.00009 0.00362
In6 -0.00060 0.00032 0.00308
In7 0.00169 -0.00025 0.00681
In8 0.00048 -0.00097 0.00086
In9 -0.00018 0.00024 -0.00311
In10 0.00075 -0.00062 -0.00026
In11 0.00387 -0.00098 -0.00558
In12 -0.00312 -0.00092 -0.00137
In13 -0.00103 0.00218 0.00246
In14 -0.00036 0.00249 0.00652
In15 0.00204 0.00036 0.00614
In16 0.00124 0.00163 0.00215

Si10 moved by -0.00113 -0.00078 0.01494
Si1 -0.00031 0.00025 -0.00123
Si2 -0.00154 -0.00538 0.01179
Si3 0.00254 -0.00246 0.01060
Si4 0.00006 0.00021 -0.00179
Si5 -0.00177 0.00079 -0.00062
Si6 0.00141 0.00009 -0.00042
Si7 -0.00168 0.00114 -0.00356
Si8 0.00037 0.00052 -0.00390
Si9 -0.00147 -0.00218 -0.00265
Si10 0.01166 0.00584 -0.13149
Si11 -0.00204 -0.01467 0.01213
Si12 -0.00138 0.00105 -0.00276
Si13 0.00022 0.00012 -0.00171
Si14 0.00469 0.00316 0.01077
Si15 -0.00265 0.00189 0.00848
Si16 0.00008 0.00018 -0.00169
Si17 -0.00164 0.00126 -0.00011
Si18 0.00113 -0.00148 -0.00080
Si19 -0.00234 0.00159 -0.00282
Si20 0.00035 -0.00093 -0.00276
Si21 0.00112 0.00178 -0.00257
Si22 0.00103 -0.00153 -0.00279
Si23 0.01056 0.00351 0.00840
Si24 0.00227 -0.00172 -0.00160
Ni1 0.00064 -0.00076 -0.00044
Ni2 -0.00037 0.00016 0.00216
Ni3 -0.00015 -0.00045 -0.00056
Ni4 0.00054 0.00070 0.00174
Ni5 -0.00043 0.00013 -0.00298
Ni6 -0.00105 0.00066 0.00245
Ni7 -0.00486 0.00424 -0.00133
Ni8 0.00102 -0.00113 0.00203
Ni9 0.01175 -0.00970 0.03801
Ni10 -0.00243 0.00127 -0.00227
Ni11 0.00149 -0.00195 -0.00065
Ni12 0.00083 0.01671 0.01111
Ni13 0.00042 -0.00081 0.00034
Ni14 0.00023 0.00003 0.00083
Ni15 0.00040 0.00080 -0.00015
Ni16 -0.00021 0.00114 0.00111
Ni17 0.00006 0.00076 -0.00296
Ni18 -0.00064 0.00026 0.00308
Ni19 -0.00017 -0.00021 -0.00011
Ni20 -0.00067 -0.00099 0.00040
Ni21 0.00078 -0.00064 -0.00139
Ni22 -0.00552 0.00288 0.01847
Ni23 -0.00090 0.00035 0.00007
Ni24 -0.02192 -0.00758 0.01171
In1 0.00024 -0.00047 -0.00243
In2 0.00060 -0.00015 -0.00075
In3 0.00405 -0.00353 -0.00583
In4 -0.00344 -0.00139 -0.00445
In5 -0.00226 0.00021 0.00368
In6 0.00011 0.00056 0.00531
In7 -0.00156 0.00235 0.01525
In8 0.00053 -0.00093 0.00093
In9 -0.00018 0.00015 -0.00335
In10 0.00079 -0.00068 -0.00027
In11 0.00340 -0.00120 -0.00494
In12 -0.00300 -0.00083 -0.00115
In13 -0.00110 0.00205 0.00253
In14 -0.00031 0.00198 0.00835
In15 0.00123 0.00133 0.00751
In16 0.00141 0.00163 0.00202

Si10 moved by 0.00113 0.00078 -0.01494
Si1 -0.00034 0.00025 -0.00159
Si2 0.00465 0.00354 -0.00024
Si3 -0.00348 0.00236 -0.00347
Si4 0.00011 0.00025 -0.00179
Si5 -0.00170 0.00070 -0.00071
Si6 0.00134 -0.00099 -0.00198
Si7 0.00003 0.00100 0.00177
Si8 0.00021 0.00055 -0.00378
Si9 -0.00153 -0.00227 -0.00250
Si10 -0.01020 -0.00711 0.12729
Si11 -0.00006 0.01677 -0.00440
Si12 -0.00139 0.00121 -0.00270
Si13 0.00021 0.00016 -0.00174
Si14 -0.00253 -0.00483 -0.00062
Si15 0.00115 -0.00102 -0.00023
Si16 0.00000 0.00012 -0.00169
Si17 -0.00164 0.00126 -0.00029
Si18 0.00211 -0.00118 -0.00210
Si19 -0.00030 -0.00015 0.00269
Si20 0.00037 -0.00089 -0.00261
Si21 0.00124 0.00178 -0.00236
Si22 0.00096 0.00057 0.00323
Si23 -0.01231 -0.00400 -0.00468
Si24 0.00228 -0.00163 -0.00137
Ni1 0.00060 -0.00066 0.00005
Ni2 -0.00017 0.00009 -0.00004
Ni3 0.00004 -0.00068 -0.00069
Ni4 0.00044 0.00072 0.00188
Ni5 -0.00035 0.00037 -0.00224
Ni6 -0.00116 0.00067 0.00251
Ni7 0.00255 -0.00270 0.00020
Ni8 0.00097 -0.00098 0.00189
Ni9 -0.01084 0.00910 -0.03745
Ni10 0.00057 -0.00123 -0.00150
Ni11 -0.00077 0.00074 -0.00097
Ni12 -0.00012 -0.01675 -0.01264
Ni13 0.00028 -0.00072 0.00084
Ni14 0.00079 -0.00025 -0.00128
Ni15 0.00065 0.00063 -0.00033
Ni16 -0.00032 0.00126 0.00145
Ni17 -0.00012 0.00060 -0.00221
Ni18 -0.00047 0.00017 0.00350
Ni19 -0.00070 -0.00008 -0.00388
Ni20 -0.00082 -0.00085 0.00013
Ni21 -0.00092 0.00097 -0.00139
Ni22 0.00574 -0.00462 -0.01979
Ni23 -0.00081 0.00030 0.00016
Ni24 0.02327 0.00728 -0.01821
In1 0.00009 -0.00030 -0.00268
In2 0.00064 -0.00003 -0.00073
In3 0.00445 -0.00460 -0.00687
In4 -0.00409 -0.00122 -0.00466
In5 -0.00198 0.00022 0.00363
In6 -0.00134 0.00046 0.00206
In7 0.00354 -0.00089 0.00410
In8 0.00016 -0.00058 0.00084
In9 -0.00044 0.00031 -0.00289
In10 0.00067 -0.00073 -0.00035
In11 0.00415 -0.00110 -0.00610
In12 -0.00339 -0.00103 -0.00115
In13 -0.00108 0.00189 0.00236
In14 0.00000 0.00394 0.00453
In15 -0.00004 0.00212 0.00185
In16 0.00114 0.00172 0.00195

Si11 moved by 0.01500 -0.00001 0.00006
Si1 -0.00037 0.00028 -0.00157
Si2 0.00177 -0.00061 0.00649
Si3 -0.00039 -0.00046 0.00333
Si4 0.00014 0.00022 -0.00179
Si5 -0.00166 0.00073 -0.00075
Si6 0.00141 -0.00026 -0.00122
Si7 -0.00063 -0.00105 -0.00885
Si8 0.00038 0.00050 -0.00391
Si9 -0.00140 -0.00212 -0.00262
Si10 -0.00106 -0.00075 -0.00085
Si11 -0.20465 -0.01561 0.04466
Si12 -0.00124 0.00106 -0.00262
Si13 0.00020 0.00010 -0.00184
Si14 0.00095 -0.00056 0.00509
Si15 -0.00082 0.00061 0.00374
Si16 0.00003 0.00016 -0.00166
Si17 -0.00166 0.00121 -0.00030
Si18 0.00156 -0.00158 -0.00119
Si19 0.00250 0.00358 -0.00032
Si20 0.00042 -0.00096 -0.00280
Si21 0.00101 0.00173 -0.00252
Si22 0.02057 0.00248 0.01216
Si23 0.01079 0.00405 0.00303
Si24 0.00193 -0.00172 -0.00121
Ni1 0.00060 -0.00079 -0.00016
Ni2 -0.00059 0.00029 0.00068
Ni3 -0.00023 -0.00049 -0.00050
Ni4 0.00048 0.00069 0.00175
Ni5 -0.00040 0.00025 -0.00239
Ni6 -0.00107 0.00067 0.00239
Ni7 0.00202 0.00723 0.00120
Ni8 0.00103 -0.00113 0.00197
Ni9 -0.00030 -0.00002 -0.00078
Ni10 -0.00057 0.00098 -0.00108
Ni11 0.04909 0.02357 -0.02974
Ni12 0.01835 -0.01383 -0.00164
Ni13 0.00043 -0.00075 0.00071
Ni14 0.00067 -0.00005 0.00034
Ni15 0.00054 0.00074 -0.00005
Ni16 -0.00030 0.00117 0.00132
Ni17 0.00008 0.00083 -0.00299
Ni18 -0.00055 0.00024 0.00316
Ni19 0.04300 0.01640 -0.02482
Ni20 -0.00064 -0.00093 0.00026
Ni21 0.00106 -0.00113 -0.00174
Ni22 0.00229 -0.00088 -0.00279
Ni23 -0.00080 0.00040 0.00030
Ni24 0.03790 -0.02853 0.00404
In1 0.00015 -0.00035 -0.00231
In2 0.00065 -0.00006 -0.00069
In3 0.00398 -0.00399 -0.00671
In4 -0.00366 -0.00166 -0.00494
In5 -0.00203 0.00036 0.00349
In6 0.00197 0.00206 0.00257
In7 -0.00056 0.00114 0.00866
In8 0.00068 -0.00104 0.00076
In9 -0.00037 0.00031 -0.00300
In10 0.00069 -0.00076 -0.00035
In11 0.00307 -0.00066 -0.00471
In12 -0.00255 -0.00060 -0.00107
In13 -0.00108 0.00175 0.00191
In14 -0.00140 0.00143 -0.00302
In15 0.01725 0.00434 0.01533
In16 0.00135 0.00178 0.00215

Si11 moved by -0.01500 0.00001 -0.00006
Si1 -0.00028 0.00022 -0.00125
Si2 0.00144 -0.00114 0.00497
Si3 -0.00062 0.00042 0.00365
Si4 0.00002 0.00024 -0.00180
Si5 -0.00181 0.00077 -0.00057
Si6 0.00134 -0.00064 -0.00121
Si7 -0.00104 0.00325 0.00721
Si8 0.00021 0.00057 -0.00377
Si9 -0.00161 -0.00233 -0.00253
Si10 0.00359 -0.00004 0.00144
Si11 0.20157 0.01757 -0.03744
Si12 -0.00153 0.00120 -0.00284
Si13 0.00022 0.00018 -0.00161
Si14 0.00113 -0.00122 0.00502
Si15 -0.00060 0.00020 0.00440
Si16 0.00005 0.00014 -0.00172
Si17 -0.00161 0.00131 -0.00010
Si18 0.00168 -0.00107 -0.00173
Si19 -0.00523 -0.00226 0.00042
Si20 0.00030 -0.00085 -0.00256
Si21 0.00134 0.00183 -0.00241
Si22 -0.01785 -0.00317 -0.01106
Si23 -0.01226 -0.00443 0.00065
Si24 0.00264 -0.00164 -0.00178
Ni1 0.00064 -0.00064 -0.00023
Ni2 0.00006 -0.00004 0.00146
Ni3 0.00012 -0.00063 -0.00076
Ni4 0.00050 0.00074 0.00187
Ni5 -0.00038 0.00024 -0.00281
Ni6 -0.00115 0.00066 0.00257
Ni7 -0.00416 -0.00607 -0.00269
Ni8 0.00095 -0.00098 0.00195
Ni9 -0.00010 0.00043 -0.00136
Ni10 -0.00131 -0.00098 -0.00278
Ni11 -0.04580 -0.02317 0.02637
Ni12 -0.01889 0.01528 0.00029
Ni13 0.00027 -0.00078 0.00047
Ni14 0.00035 -0.00019 -0.00081
Ni15 0.00050 0.00070 -0.00042
Ni16 -0.00024 0.00123 0.00125
Ni17 -0.00012 0.00054 -0.00217
Ni18 -0.00056 0.00018 0.00343
Ni19 -0.04675 -0.01769 0.02245
Ni20 -0.00084 -0.00091 0.00027
Ni21 -0.00119 0.00146 -0.00107
Ni22 -0.00108 -0.00161 -0.00041
Ni23 -0.00091 0.00025 -0.00007
Ni24 -0.03525 0.02583 -0.01003
In1 0.00018 -0.00042 -0.00281
In2 0.00059 -0.00011 -0.00080
In3 0.00451 -0.00415 -0.00600
In4 -0.00385 -0.00095 -0.00416
In5 -0.00221 0.00007 0.00381
In6 -0.00315 -0.00097 0.00477
In7 0.00242 0.00034 0.01085
In8 -0.00001 -0.00046 0.00103
In9 -0.00025 0.00015 -0.00323
In10 0.00076 -0.00065 -0.00027
In11 0.00446 -0.00164 -0.00631
In12 -0.00383 -0.00128 -0.00122
In13 -0.00110 0.00219 0.00299
In14 0.00106 0.00447 0.01595
In15 -0.01655 -0.00112 -0.00659
In16 0.00119 0.00157 0.00182

Si11 moved by -0.00338 0.01462 -0.00001
Si1 -0.00032 0.00022 -0.00139
Si2 0.00186 -0.00089 0.00512
Si3 0.00003 -0.00033 0.00410
Si4 0.00012 0.00015 -0.00180
Si5 -0.00171 0.00081 -0.00067
Si6 0.00166 -0.00024 -0.00104
Si7 -0.00306 0.00082 0.00753
Si8 0.00024 0.00047 -0.00399
Si9 -0.00139 -0.00215 -0.00270
Si10 0.00046 0.03106 -0.01266
Si11 0.02764 -0.13832 0.00333
Si12 -0.00159 0.00121 -0.00248
Si13 0.00018 0.00018 -0.00172
Si14 0.00153 -0.00082 0.00568
Si15 -0.00119 0.00076 0.00417
Si16 0.00001 0.00019 -0.00173
Si17 -0.00168 0.00132 -0.00024
Si18 0.00124 -0.00169 -0.00162
Si19 0.00016 0.00435 0.00006
Si20 0.00036 -0.00086 -0.00271
Si21 0.00117 0.00164 -0.00253
Si22 0.00223 -0.00343 0.00154
Si23 -0.00025 0.01162 0.00276
Si24 0.00216 -0.00145 -0.00180
Ni1 0.00062 -0.00077 -0.00028
Ni2 -0.00041 0.00043 -0.00005
Ni3 -0.00013 -0.00051 -0.00057
Ni4 0.00048 0.00078 0.00174
Ni5 -0.00033 0.00022 -0.00304
Ni6 -0.00107 0.00061 0.00256
Ni7 0.00220 0.03876 0.01470
Ni8 0.00109 -0.00091 0.00200
Ni9 -0.00300 0.00146 0.00111
Ni10 -0.00140 0.00119 -0.00268
Ni11 0.01085 0.00301 -0.00598
Ni12 -0.01642 0.01310 -0.00210
Ni13 0.00040 -0.00070 0.00061
Ni14 0.00069 -0.00051 0.00025
Ni15 0.00048 0.00066 -0.00022
Ni16 -0.00018 0.00110 0.00151
Ni17 0.00023 0.00086 -0.00258
Ni18 -0.00055 0.00020 0.00320
Ni19 0.00880 0.00322 -0.00347
Ni20 -0.00081 -0.00091 0.00055
Ni21 -0.00018 -0.00089 -0.00156
Ni22 0.00082 -0.00072 -0.00219
Ni23 -0.00061 0.00026 0.00034
Ni24 -0.03079 0.02330 -0.00694
In1 0.00021 -0.00041 -0.00261
In2 0.00063 -0.00003 -0.00082
In3 0.00418 -0.00389 -0.00617
In4 -0.00418 -0.00124 -0.00505
In5 -0.00230 0.00011 0.00371
In6 -0.00072 0.00133 0.00190
In7 -0.00123 0.01275 0.00240
In8 0.00040 -0.00068 0.00121
In9 -0.00030 0.00027 -0.00326
In10 0.00066 -0.00070 -0.00033
In11 0.00426 -0.00095 -0.00637
In12 -0.00313 -0.00135 -0.00128
In13 -0.00112 0.00232 0.00241
In14 -0.00125 0.00282 0.01400
In15 0.00190 0.00030 0.00605
In16 0.00134 0.00150 0.00210

Si11 moved by 0.00338 -0.01462 0.00001
Si1 -0.00033 0.00028 -0.00144
Si2 0.00136 -0.00085 0.00635
Si3 -0.00104 0.00028 0.00287
Si4 0.00005 0.00030 -0.00179
Si5 -0.00176 0.00068 -0.00066
Si6 0.00108 -0.00067 -0.00139
Si7 0.00137 0.00129 -0.00914
Si8 0.00034 0.00060 -0.00369
Si9 -0.00161 -0.00230 -0.00245
Si10 0.00188 -0.03370 0.01442
Si11 -0.03121 0.13919 0.00175
Si12 -0.00119 0.00105 -0.00297
Si13 0.00024 0.00010 -0.00173
Si14 0.00055 -0.00094 0.00443
Si15 -0.00024 0.00006 0.00397
Si16 0.00007 0.00011 -0.00166
Si17 -0.00160 0.00120 -0.00016
Si18 0.00200 -0.00096 -0.00130
Si19 -0.00271 -0.00282 0.00001
Si20 0.00036 -0.00095 -0.00265
Si21 0.00119 0.00192 -0.00240
Si22 -0.00035 0.00236 -0.00115
Si23 -0.00122 -0.01200 0.00085
Si24 0.00240 -0.00190 -0.00118
Ni1 0.00061 -0.00065 -0.00012
Ni2 -0.00012 -0.00018 0.00219
Ni3 0.00002 -0.00061 -0.00068
Ni4 0.00050 0.00064 0.00188
Ni5 -0.00045 0.00026 -0.00216
Ni6 -0.00114 0.00072 0.00241
Ni7 -0.00369 -0.03502 -0.01470
Ni8 0.00089 -0.00120 0.00193
Ni9 0.00260 -0.00104 -0.00322
Ni10 -0.00048 -0.00116 -0.00123
Ni11 -0.01038 -0.00453 0.00458
Ni12 0.01574 -0.01188 0.00070
Ni13 0.00030 -0.00082 0.00056
Ni14 0.00034 0.00028 -0.00071
Ni15 0.00056 0.00077 -0.00026
Ni16 -0.00035 0.00130 0.00106
Ni17 -0.00028 0.00050 -0.00259
Ni18 -0.00056 0.00023 0.00339
Ni19 -0.00963 -0.00298 -0.00085
Ni20 -0.00068 -0.00093 -0.00001
Ni21 0.00003 0.00122 -0.00126
Ni22 0.00040 -0.00180 -0.00095
Ni23 -0.00110 0.00039 -0.00010
Ni24 0.03364 -0.02542 0.00091
In1 0.00011 -0.00036 -0.00251
In2 0.00061 -0.00014 -0.00067
In3 0.00432 -0.00426 -0.00656
In4 -0.00335 -0.00138 -0.00406
In5 -0.00194 0.00033 0.00359
In6 -0.00051 -0.00032 0.00551
In7 0.00310 -0.01084 0.01668
In8 0.00029 -0.00083 0.00057
In9 -0.00032 0.00020 -0.00297
In10 0.00079 -0.00072 -0.00029
In11 0.00328 -0.00135 -0.00465
In12 -0.00325 -0.00052 -0.00102
In13 -0.00106 0.00162 0.00249
In14 0.00091 0.00310 -0.00105
In15 -0.00062 0.00317 0.00339
In16 0.00121 0.00186 0.00187

Si11 moved by -0.00113 -0.00078 0.01494
Si1 -0.00023 0.00025 -0.00163
Si2 0.00078 0.00006 0.00661
Si3 -0.00071 0.00039 0.00409
Si4 0.00008 0.00028 -0.00189
Si5 -0.00177 0.00073 -0.00063
Si6 0.00134 -0.00063 -0.00150
Si7 -0.00534 0.00527 0.01807
Si8 0.00026 0.00061 -0.00373
Si9 -0.00168 -0.00251 -0.00256
Si10 0.00096 -0.01812 0.00857
Si11 0.05654 0.01984 -0.08759
Si12 -0.00168 0.00157 -0.00197
Si13 0.00026 -0.00001 -0.00188
Si14 0.00119 -0.00135 0.00581
Si15 -0.00074 -0.00002 0.00477
Si16 0.00003 0.00016 -0.00172
Si17 -0.00171 0.00122 -0.00018
Si18 0.00171 -0.00119 -0.00177
Si19 -0.00158 -0.00015 0.00366
Si20 0.00029 -0.00090 -0.00247
Si21 0.00135 0.00197 -0.00263
Si22 0.00696 0.00042 0.00288
Si23 -0.00263 -0.00234 -0.00200
Si24 0.00259 -0.00210 -0.00144
Ni1 0.00061 -0.00073 0.00018
Ni2 0.00058 -0.00010 0.00191
Ni3 -0.00010 -0.00047 -0.00042
Ni4 0.00039 0.00070 0.00155
Ni5 -0.00016 -0.00001 -0.00331
Ni6 -0.00112 0.00065 0.00221
Ni7 0.00015 0.00917 0.00501
Ni8 0.00103 -0.00104 0.00169
Ni9 -0.00108 -0.00056 -0.00255
Ni10 0.00081 0.00266 0.00081
Ni11 -0.02522 -0.01106 0.00702
Ni12 -0.00647 0.00544 -0.00063
Ni13 0.00047 -0.00086 0.00085
Ni14 0.00072 -0.00069 0.00013
Ni15 0.00049 0.00073 -0.00014
Ni16 -0.00029 0.00123 0.00115
Ni17 -0.00026 0.00097 -0.00299
Ni18 -0.00048 0.00026 0.00317
Ni19 -0.02488 -0.00985 0.00899
Ni20 -0.00069 -0.00085 -0.00036
Ni21 -0.00043 0.00227 -0.00236
Ni22 -0.00210 -0.00300 0.00125
Ni23 -0.00099 0.00031 0.00007
Ni24 -0.00025 -0.00096 -0.00040
In1 0.00025 -0.00034 -0.00279
In2 0.00070 -0.00009 -0.00062
In3 0.00422 -0.00426 -0.00712
In4 -0.00391 -0.00041 -0.00409
In5 -0.00178 0.00025 0.00383
In6 -0.00097 0.00105 0.00457
In7 0.00237 -0.00831 0.01274
In8 -0.00015 -0.00035 0.00145
In9 -0.00031 0.00012 -0.00326
In10 0.00065 -0.00067 -0.00033
In11 0.00351 -0.00139 -0.00565
In12 -0.00337 -0.00145 -0.00059
In13 -0.00102 0.00189 0.00229
In14 -0.00676 0.00998 0.02760
In15 0.00814 0.00502 0.00925
In16 0.00146 0.00130 0.00100

Si11 moved by 0.00113 0.00078 -0.01494
Si1 -0.00042 0.00025 -0.00120
Si2 0.00242 -0.00180 0.00487
Si3 -0.00031 -0.00042 0.00289
Si4 0.00008 0.00017 -0.00170
Si5 -0.00170 0.00076 -0.00070
Si6 0.00140 -0.00027 -0.00093
Si7 0.00324 -0.00270 -0.01879
Si8 0.00032 0.00046 -0.00395
Si9 -0.00133 -0.00194 -0.00258
Si10 0.00156 0.01649 -0.00791
Si11 -0.05839 -0.01832 0.09579
Si12 -0.00109 0.00069 -0.00347
Si13 0.00016 0.00029 -0.00157
Si14 0.00092 -0.00045 0.00435
Si15 -0.00069 0.00083 0.00338
Si16 0.00006 0.00014 -0.00167
Si17 -0.00156 0.00130 -0.00021
Si18 0.00152 -0.00146 -0.00115
Si19 -0.00110 0.00156 -0.00366
Si20 0.00043 -0.00092 -0.00290
Si21 0.00101 0.00160 -0.00231
Si22 -0.00468 -0.00137 -0.00248
Si23 0.00115 0.00196 0.00566
Si24 0.00199 -0.00125 -0.00155
Ni1 0.00063 -0.00069 -0.00058
Ni2 -0.00111 0.00035 0.00024
Ni3 -0.00001 -0.00065 -0.00083
Ni4 0.00059 0.00073 0.00207
Ni5 -0.00063 0.00049 -0.00191
Ni6 -0.00110 0.00068 0.00275
Ni7 -0.00205 -0.00741 -0.00637
Ni8 0.00096 -0.00106 0.00222
Ni9 0.00068 0.00091 0.00042
Ni10 -0.00262 -0.00257 -0.00465
Ni11 0.02679 0.01027 -0.00865
Ni12 0.00747 -0.00535 -0.00119
Ni13 0.00023 -0.00067 0.00034
Ni14 0.00031 0.00046 -0.00057
Ni15 0.00055 0.00071 -0.00034
Ni16 -0.00024 0.00117 0.00142
Ni17 0.00021 0.00039 -0.00220
Ni18 -0.00062 0.00016 0.00341
Ni19 0.02260 0.00933 -0.01291
Ni20 -0.00081 -0.00098 0.00089
Ni21 0.00031 -0.00192 -0.00047
Ni22 0.00325 0.00046 -0.00442
Ni23 -0.00073 0.00034 0.00017
Ni24 0.00035 0.00054 -0.00596
In1 0.00008 -0.00043 -0.00233
In2 0.00053 -0.00008 -0.00087
In3 0.00427 -0.00390 -0.00560
In4 -0.00360 -0.00217 -0.00496
In5 -0.00246 0.00018 0.00347
In6 -0.00024 -0.00002 0.00283
In7 -0.00051 0.01010 0.00671
In8 0.00083 -0.00116 0.00035
In9 -0.00031 0.00034 -0.00297
In10 0.00080 -0.00075 -0.00029
In11 0.00404 -0.00090 -0.00536
In12 -0.00301 -0.00042 -0.00170
In13 -0.00115 0.00205 0.00261
In14 0.00688 -0.00450 -0.01602
In15 -0.00727 -0.00166 0.00007
In16 0.00109 0.00205 0.00297

Si12 moved by 0.01500 -0.00001 0.00006
Si1 -0.00034 0.00049 -0.00063
Si2 0.00164 -0.00083 0.00569
Si3 -0.00052 -0.00001 0.00346
Si4 0.00032 -0.00006 -0.00188
Si5 -0.00165 0.00095 -0.00082
Si6 0.00149 -0.00043 -0.00115
Si7 -0.00084 0.00103 -0.00093
Si8 0.00108 -0.00281 -0.01023
Si9 -0.00442 0.00162 -0.00328
Si10 0.00131 -0.00037 0.00034
Si11 -0.00091 0.00058 0.00360
Si12 -0.16050 -0.01864 0.00870
Si13 0.00050 0.00048 -0.00183
Si14 0.00102 -0.00096 0.00496
Si15 -0.00075 0.00039 0.00411
Si16 -0.00021 0.00043 -0.00208
Si17 -0.00171 0.00099 0.00002
Si18 0.00160 -0.00136 -0.00136
Si19 -0.00135 0.00073 -0.00010
Si20 0.00425 0.00200 -0.00263
Si21 0.03629 0.01194 0.01236
Si22 0.00098 -0.00070 0.00017
Si23 -0.00082 -0.00002 0.00199
Si24 0.00947 0.00336 -0.00188
Ni1 0.00025 -0.00058 -0.00053
Ni2 -0.00031 0.00008 0.00105
Ni3 -0.00004 -0.00126 -0.00097
Ni4 0.00061 0.00133 0.00296
Ni5 -0.00039 0.00025 -0.00254
Ni6 -0.00099 0.00070 0.00269
Ni7 -0.00073 0.00057 -0.00073
Ni8 0.00333 0.01072 0.00562
Ni9 -0.00025 0.00020 -0.00097
Ni10 -0.00102 0.00012 -0.00200
Ni11 0.00067 -0.00040 -0.00028
Ni12 0.00041 0.00010 -0.00082
Ni13 0.00073 -0.00082 0.00143
Ni14 0.00058 -0.00014 -0.00027
Ni15 0.00164 -0.00048 -0.00095
Ni16 0.00061 0.00114 0.00050
Ni17 -0.00007 0.00078 -0.00266
Ni18 -0.00056 0.00027 0.00301
Ni19 -0.00060 0.00010 -0.00157
Ni20 0.05347 0.01851 -0.02302
Ni21 -0.00006 0.00008 -0.00134
Ni22 0.00067 -0.00123 -0.00150
Ni23 0.03805 -0.02778 0.00254
Ni24 0.00027 -0.00030 -0.00322
In1 0.00020 -0.00042 -0.00247
In2 0.00061 -0.00001 -0.00071
In3 0.00362 -0.00456 -0.00586
In4 -0.00335 -0.00139 -0.00548
In5 -0.00462 -0.00034 0.00198
In6 -0.00043 0.00014 0.00357
In7 0.00096 0.00076 0.00944
In8 0.00209 -0.00100 0.00160
In9 -0.00031 0.00024 -0.00323
In10 0.00073 -0.00073 -0.00047
In11 0.00344 -0.00016 -0.00572
In12 -0.00271 -0.00138 -0.00095
In13 0.01724 0.00370 0.01405
In14 -0.00021 0.00324 0.00666
In15 0.00078 0.00159 0.00462
In16 -0.00018 -0.00049 -0.01003

Si12 moved by -0.01500 0.00001 -0.00006
Si1 -0.00031 0.00001 -0.00218
Si2 0.00157 -0.00090 0.00579
Si3 -0.00049 -0.00003 0.00352
Si4 -0.00015 0.00052 -0.00170
Si5 -0.00182 0.00054 -0.00050
Si6 0.00126 -0.00048 -0.00127
Si7 -0.00084 0.00116 -0.00077
Si8 -0.00057 0.00389 0.00250
Si9 0.00137 -0.00639 -0.00171
Si10 0.00118 -0.00062 0.00030
Si11 -0.00120 0.00092 0.00418
Si12 0.15779 0.01745 -0.01194
Si13 -0.00007 -0.00020 -0.00162
Si14 0.00106 -0.00082 0.00514
Si15 -0.00068 0.00042 0.00403
Si16 0.00029 -0.00013 -0.00129
Si17 -0.00157 0.00153 -0.00041
Si18 0.00164 -0.00130 -0.00156
Si19 -0.00133 0.00073 0.00007
Si20 -0.00349 -0.00368 -0.00283
Si21 -0.03576 -0.00907 -0.01846
Si22 0.00103 -0.00029 0.00026
Si23 -0.00064 -0.00038 0.00167
Si24 -0.00502 -0.00667 -0.00113
Ni1 0.00098 -0.00084 0.00012
Ni2 -0.00022 0.00017 0.00109
Ni3 -0.00006 0.00012 -0.00029
Ni4 0.00040 0.00014 0.00069
Ni5 -0.00039 0.00023 -0.00266
Ni6 -0.00122 0.00063 0.00226
Ni7 -0.00130 0.00076 -0.00067
Ni8 -0.00110 -0.01253 -0.00151
Ni9 -0.00014 0.00019 -0.00118
Ni10 -0.00084 -0.00008 -0.00185
Ni11 0.00004 -0.00081 -0.00136
Ni12 0.00038 0.00014 -0.00076
Ni13 -0.00003 -0.00071 -0.00026
Ni14 0.00045 -0.00008 -0.00019
Ni15 -0.00059 0.00192 0.00043
Ni16 -0.00114 0.00125 0.00211
Ni17 0.00002 0.00059 -0.00250
Ni18 -0.00055 0.00015 0.00357
Ni19 -0.00064 -0.00011 -0.00254
Ni20 -0.05188 -0.01887 0.02167
Ni21 -0.00007 0.00024 -0.00151
Ni22 0.00052 -0.00129 -0.00166
Ni23 -0.04199 0.03055 -0.00239
Ni24 0.00023 -0.00041 -0.00309
In1 0.00013 -0.00035 -0.00266
In2 0.00063 -0.00016 -0.00077
In3 0.00487 -0.00358 -0.00682
In4 -0.00416 -0.00123 -0.00361
In5 0.00040 0.00097 0.00522
In6 -0.00077 0.00089 0.00385
In7 0.00092 0.00078 0.01004
In8 -0.00139 -0.00055 0.00021
In9 -0.00031 0.00022 -0.00300
In10 0.00073 -0.00069 -0.00015
In11 0.00409 -0.00214 -0.00531
In12 -0.00364 -0.00048 -0.00133
In13 -0.01874 0.00041 -0.00841
In14 -0.00009 0.00266 0.00632
In15 0.00042 0.00185 0.00477
In16 0.00281 0.00384 0.01400

Si12 moved by -0.00338 0.01462 -0.00001
Si1 -0.00017 0.00041 -0.00225
Si2 0.00165 -0.00094 0.00578
Si3 -0.00050 -0.00007 0.00343
Si4 0.00045 0.00009 -0.00139
Si5 -0.00157 0.00084 -0.00057
Si6 0.00135 -0.00046 -0.00129
Si7 -0.00091 0.00118 -0.00078
Si8 -0.00293 0.00069 0.00213
Si9 0.00113 0.03663 -0.01885
Si10 0.00121 -0.00046 0.00024
Si11 -0.00116 0.00086 0.00439
Si12 0.01848 -0.15952 -0.00881
Si13 0.00041 0.00044 -0.00162
Si14 0.00105 -0.00087 0.00509
Si15 -0.00070 0.00043 0.00402
Si16 -0.00022 0.00038 -0.00158
Si17 -0.00189 0.00107 -0.00039
Si18 0.00158 -0.00126 -0.00151
Si19 -0.00140 0.00075 0.00008
Si20 0.00206 0.00336 -0.00257
Si21 0.00582 0.00008 -0.00156
Si22 0.00105 -0.00046 0.00044
Si23 -0.00082 -0.00022 0.00168
Si24 0.00568 0.00688 -0.00095
Ni1 0.00041 -0.00036 -0.00105
Ni2 -0.00029 0.00012 0.00112
Ni3 -0.00153 0.00015 0.00045
Ni4 0.00025 0.00174 0.00250
Ni5 -0.00035 0.00018 -0.00253
Ni6 -0.00101 0.00076 0.00215
Ni7 -0.00108 0.00077 -0.00097
Ni8 0.00721 0.05144 0.02207
Ni9 -0.00016 0.00027 -0.00107
Ni10 -0.00087 -0.00001 -0.00189
Ni11 0.00032 -0.00085 -0.00109
Ni12 0.00041 0.00013 -0.00085
Ni13 0.00065 -0.00119 0.00107
Ni14 0.00048 -0.00004 -0.00014
Ni15 -0.00044 0.00078 -0.00002
Ni16 0.00050 0.00138 0.00026
Ni17 0.00001 0.00071 -0.00265
Ni18 -0.00046 0.00029 0.00357
Ni19 -0.00068 0.00006 -0.00227
Ni20 0.00939 0.00332 -0.00331
Ni21 -0.00013 0.00019 -0.00149
Ni22 0.00066 -0.00143 -0.00150
Ni23 -0.03991 0.03308 -0.00304
Ni24 0.00033 -0.00031 -0.00309
In1 0.00012 -0.00035 -0.00258
In2 0.00064 -0.00009 -0.00065
In3 0.00420 -0.00356 -0.00789
In4 -0.00442 -0.00105 -0.00522
In5 -0.00326 0.01854 -0.00953
In6 -0.00081 0.00060 0.00362
In7 0.00095 0.00082 0.00987
In8 -0.00075 0.00051 0.00022
In9 -0.00034 0.00028 -0.00311
In10 0.00081 -0.00077 -0.00029
In11 0.00434 -0.00179 -0.00538
In12 -0.00290 -0.00054 -0.00066
In13 -0.00216 -0.00044 0.00389
In14 -0.00005 0.00269 0.00621
In15 0.00052 0.00189 0.00446
In16 -0.00023 0.00229 0.01766

Si12 moved by 0.00338 -0.01462 0.00001
Si1 -0.00048 0.00009 -0.00057
Si2 0.00156 -0.00079 0.00570
Si3 -0.00051 0.00003 0.00354
Si4 -0.00027 0.00037 -0.00219
Si5 -0.00189 0.00066 -0.00075
Si6 0.00140 -0.00044 -0.00113
Si7 -0.00076 0.00101 -0.00091
Si8 0.00349 0.00044 -0.00988
Si9 -0.00388 -0.03911 0.01252
Si10 0.00127 -0.00053 0.00040
Si11 -0.00095 0.00065 0.00340
Si12 -0.01781 0.16242 0.00528
Si13 0.00002 -0.00017 -0.00183
Si14 0.00103 -0.00091 0.00501
Si15 -0.00073 0.00039 0.00412
Si16 0.00030 -0.00007 -0.00181
Si17 -0.00139 0.00145 0.00000
Si18 0.00166 -0.00139 -0.00141
Si19 -0.00128 0.00070 -0.00011
Si20 -0.00146 -0.00526 -0.00291
Si21 -0.00318 0.00360 -0.00321
Si22 0.00096 -0.00053 -0.00001
Si23 -0.00065 -0.00019 0.00198
Si24 -0.00119 -0.01014 -0.00204
Ni1 0.00083 -0.00107 0.00065
Ni2 -0.00024 0.00013 0.00102
Ni3 0.00141 -0.00129 -0.00174
Ni4 0.00074 -0.00030 0.00116
Ni5 -0.00043 0.00031 -0.00268
Ni6 -0.00120 0.00056 0.00280
Ni7 -0.00095 0.00056 -0.00042
Ni8 -0.00597 -0.05676 -0.01993
Ni9 -0.00023 0.00013 -0.00107
Ni10 -0.00099 0.00005 -0.00196
Ni11 0.00039 -0.00036 -0.00057
Ni12 0.00039 0.00012 -0.00073
Ni13 0.00005 -0.00034 0.00010
Ni14 0.00055 -0.00019 -0.00032
Ni15 0.00150 0.00064 -0.00047
Ni16 -0.00107 0.00099 0.00235
Ni17 -0.00006 0.00066 -0.00251
Ni18 -0.00065 0.00014 0.00302
Ni19 -0.00056 -0.00007 -0.00186
Ni20 -0.01112 -0.00548 0.00403
Ni21 0.00000 0.00013 -0.00136
Ni22 0.00053 -0.00109 -0.00166
Ni23 0.03563 -0.03078 0.00317
Ni24 0.00016 -0.00039 -0.00323
In1 0.00020 -0.00042 -0.00254
In2 0.00060 -0.00008 -0.00083
In3 0.00429 -0.00457 -0.00479
In4 -0.00311 -0.00156 -0.00385
In5 -0.00105 -0.01889 0.01767
In6 -0.00040 0.00043 0.00381
In7 0.00093 0.00072 0.00961
In8 0.00146 -0.00204 0.00160
In9 -0.00028 0.00018 -0.00312
In10 0.00064 -0.00065 -0.00033
In11 0.00319 -0.00050 -0.00564
In12 -0.00347 -0.00133 -0.00164
In13 -0.00018 0.00433 0.00094
In14 -0.00026 0.00320 0.00676
In15 0.00068 0.00155 0.00494
In16 0.00279 0.00103 -0.01354

Si12 moved by -0.00113 -0.00078 0.01494
Si1 -0.00086 0.00071 -0.00095
Si2 0.00164 -0.00088 0.00557
Si3 -0.00051 0.00004 0.00341
Si4 -0.00005 0.00047 -0.00149
Si5 -0.00175 0.00069 -0.00066
Si6 0.00133 -0.00043 -0.00126
Si7 -0.00087 0.00119 -0.00065
Si8 -0.00807 0.00770 0.02157
Si9 -0.00226 -0.02288 0.00445
Si10 0.00117 -0.00058 0.00028
Si11 -0.00095 0.00104 0.00466
Si12 0.02185 0.00638 -0.12681
Si13 0.00065 -0.00025 -0.00085
Si14 0.00112 -0.00090 0.00493
Si15 -0.00078 0.00039 0.00407
Si16 -0.00021 0.00004 -0.00130
Si17 -0.00154 0.00136 -0.00054
Si18 0.00152 -0.00129 -0.00157
Si19 -0.00137 0.00076 0.00029
Si20 0.00047 -0.00202 0.00184
Si21 0.01483 0.00580 0.00232
Si22 0.00110 -0.00046 0.00026
Si23 -0.00040 -0.00039 0.00175
Si24 0.00223 -0.00298 -0.00298
Ni1 0.00141 -0.00085 0.00045
Ni2 -0.00031 0.00015 0.00136
Ni3 -0.00108 -0.00132 -0.00069
Ni4 0.00205 0.00308 0.00592
Ni5 -0.00034 0.00021 -0.00284
Ni6 -0.00068 0.00031 0.00177
Ni7 -0.00098 0.00049 -0.00135
Ni8 0.00607 0.01762 0.01053
Ni9 -0.00023 0.00020 -0.00110
Ni10 -0.00096 -0.00004 -0.00214
Ni11 -0.00019 -0.00068 -0.00115
Ni12 0.00041 0.00005 -0.00047
Ni13 0.00057 -0.00145 0.00115
Ni14 0.00055 -0.00017 0.00006
Ni15 0.00066 0.00223 -0.00021
Ni16 -0.00260 -0.00090 0.00527
Ni17 0.00001 0.00067 -0.00276
Ni18 -0.00080 0.00048 0.00273
Ni19 -0.00062 -0.00004 -0.00295
Ni20 -0.02803 -0.01365 0.01432
Ni21 -0.00011 0.00019 -0.00145
Ni22 0.00066 -0.00128 -0.00167
Ni23 -0.00311 0.00169 0.00361
Ni24 0.00032 -0.00053 -0.00286
In1 0.00020 -0.00036 -0.00251
In2 0.00071 -0.00004 -0.00069
In3 0.00384 -0.00397 -0.00715
In4 -0.00412 -0.00161 -0.00394
In5 -0.00250 -0.01686 0.01223
In6 -0.00059 0.00050 0.00390
In7 0.00088 0.00064 0.01017
In8 0.00017 -0.00007 0.00153
In9 -0.00035 0.00024 -0.00312
In10 0.00071 -0.00079 -0.00025
In11 0.00428 -0.00133 -0.00557
In12 -0.00295 -0.00064 -0.00075
In13 0.01070 0.00449 0.00707
In14 -0.00033 0.00254 0.00553
In15 0.00070 0.00177 0.00432
In16 -0.01231 0.01553 0.03739

Si12 moved by 0.00113 0.00078 -0.01494
Si1 0.00020 -0.00019 -0.00185
Si2 0.00157 -0.00086 0.00591
Si3 -0.00049 -0.00008 0.00356
Si4 0.00022 -0.00002 -0.00211
Si5 -0.00171 0.00080 -0.00067
Si6 0.00142 -0.00047 -0.00116
Si7 -0.00080 0.00100 -0.00105
Si8 0.00931 -0.00720 -0.03090
Si9 -0.00079 0.01903 -0.00957
Si10 0.00132 -0.00041 0.00036
Si11 -0.00116 0.00047 0.00311
Si12 -0.02569 -0.00424 0.12038
Si13 -0.00027 0.00057 -0.00267
Si14 0.00095 -0.00088 0.00517
Si15 -0.00065 0.00042 0.00407
Si16 0.00030 0.00026 -0.00209
Si17 -0.00173 0.00115 0.00014
Si18 0.00172 -0.00136 -0.00134
Si19 -0.00131 0.00069 -0.00033
Si20 0.00027 0.00023 -0.00726
Si21 -0.01274 -0.00227 -0.00715
Si22 0.00090 -0.00052 0.00017
Si23 -0.00106 -0.00002 0.00191
Si24 0.00236 -0.00038 0.00002
Ni1 -0.00017 -0.00057 -0.00086
Ni2 -0.00022 0.00010 0.00078
Ni3 0.00098 0.00025 -0.00059
Ni4 -0.00109 -0.00168 -0.00226
Ni5 -0.00044 0.00028 -0.00235
Ni6 -0.00154 0.00102 0.00321
Ni7 -0.00106 0.00085 -0.00003
Ni8 -0.00418 -0.02014 -0.00648
Ni9 -0.00016 0.00020 -0.00105
Ni10 -0.00090 0.00009 -0.00171
Ni11 0.00091 -0.00053 -0.00049
Ni12 0.00040 0.00019 -0.00111
Ni13 0.00012 -0.00008 0.00001
Ni14 0.00048 -0.00006 -0.00053
Ni15 0.00035 -0.00081 -0.00031
Ni16 0.00210 0.00331 -0.00266
Ni17 -0.00006 0.00069 -0.00239
Ni18 -0.00031 -0.00006 0.00389
Ni19 -0.00062 0.00003 -0.00117
Ni20 0.02755 0.01222 -0.01382
Ni21 -0.00002 0.00013 -0.00140
Ni22 0.00053 -0.00123 -0.00150
Ni23 0.00173 -0.00132 -0.00332
Ni24 0.00017 -0.00017 -0.00347
In1 0.00013 -0.00041 -0.00261
In2 0.00053 -0.00012 -0.00080
In3 0.00467 -0.00422 -0.00559
In4 -0.00341 -0.00099 -0.00511
In5 -0.00175 0.01672 -0.00471
In6 -0.00063 0.00052 0.00353
In7 0.00101 0.00090 0.00932
In8 0.00054 -0.00145 0.00030
In9 -0.00027 0.00022 -0.00311
In10 0.00074 -0.00063 -0.00037
In11 0.00323 -0.00095 -0.00544
In12 -0.00343 -0.00123 -0.00152
In13 -0.01264 -0.00050 -0.00212
In14 0.00001 0.00337 0.00744
In15 0.00050 0.00167 0.00507
In16 0.01412 -0.01131 -0.03133

Si13 moved by 0.01500 -0.00001 0.00006
Si1 0.00422 0.01043 -0.00140
Si2 0.00159 -0.00084 0.00566
Si3 -0.00057 0.00005 0.00358
Si4 -0.00240 -0.00146 -0.00241
Si5 -0.00245 -0.00165 -0.00646
Si6 0.00141 -0.00031 -0.00108
Si7 -0.00081 0.00102 -0.00074
Si8 0.01291 -0.00129 -0.00099
Si9 -0.00206 -0.00133 0.00073
Si10 0.00124 -0.00048 0.00033
Si11 -0.00106 0.00072 0.00394
Si12 -0.00111 0.00140 -0.00222
Si13 -0.14515 -0.05758 0.01714
Si14 0.00092 -0.00087 0.00513
Si15 -0.00062 0.00035 0.00411
Si16 0.01160 -0.00118 -0.00232
Si17 0.00251 0.00341 0.00044
Si18 0.00169 -0.00118 -0.00094
Si19 -0.00128 0.00072 0.00008
Si20 0.01622 -0.00636 -0.00939
Si21 0.00077 0.00255 -0.00567
Si22 0.00101 -0.00052 0.00025
Si23 -0.00077 -0.00018 0.00198
Si24 0.00267 -0.00160 -0.00254
Ni1 0.00710 0.00643 -0.00934
Ni2 -0.00030 0.00000 0.00110
Ni3 0.00029 0.00586 0.00301
Ni4 0.00227 0.00352 -0.00020
Ni5 -0.00046 0.00035 -0.00329
Ni6 -0.00208 0.00032 0.00206
Ni7 -0.00102 0.00067 -0.00074
Ni8 0.00034 0.00041 0.00131
Ni9 -0.00019 0.00019 -0.00112
Ni10 -0.00087 0.00006 -0.00191
Ni11 0.00036 -0.00056 -0.00078
Ni12 0.00040 0.00005 -0.00083
Ni13 0.00924 0.00699 0.01158
Ni14 0.00049 0.00007 0.00001
Ni15 0.04462 0.01583 -0.01403
Ni16 0.03792 0.01421 0.01122
Ni17 0.00005 0.00051 -0.00296
Ni18 -0.00082 0.00286 -0.00356
Ni19 -0.00069 0.00008 -0.00213
Ni20 0.00066 -0.00153 0.00017
Ni21 -0.00009 0.00016 -0.00138
Ni22 0.00058 -0.00121 -0.00162
Ni23 -0.00025 0.00007 0.00015
Ni24 0.00025 -0.00035 -0.00316
In1 0.00067 -0.00060 -0.00329
In2 0.00001 0.00016 -0.00208
In3 0.00417 -0.00408 -0.00626
In4 -0.00375 -0.00137 -0.00452
In5 -0.00201 0.00042 0.00374
In6 -0.00060 0.00056 0.00373
In7 0.00099 0.00076 0.00976
In8 0.00041 -0.00081 0.00061
In9 -0.00032 0.00004 -0.00242
In10 0.00076 -0.00019 0.00102
In11 0.00377 -0.00102 -0.00530
In12 -0.00314 -0.00096 -0.00118
In13 -0.00095 0.00188 0.00243
In14 -0.00009 0.00291 0.00650
In15 0.00058 0.00173 0.00468
In16 0.00124 0.00172 0.00183

Si13 moved by -0.01500 0.00001 -0.00006
Si1 -0.00486 -0.00995 -0.00143
Si2 0.00163 -0.00090 0.00582
Si3 -0.00044 -0.00009 0.00339
Si4 0.00255 0.00195 -0.00115
Si5 -0.00107 0.00308 0.00509
Si6 0.00134 -0.00060 -0.00135
Si7 -0.00086 0.00117 -0.00095
Si8 -0.01218 0.00190 -0.00634
Si9 -0.00099 -0.00311 -0.00587
Si10 0.00124 -0.00051 0.00031
Si11 -0.00105 0.00078 0.00385
Si12 -0.00167 0.00087 -0.00323
Si13 0.14589 0.05789 -0.02262
Si14 0.00116 -0.00091 0.00497
Si15 -0.00081 0.00046 0.00403
Si16 -0.01152 0.00143 -0.00123
Si17 -0.00579 -0.00087 -0.00090
Si18 0.00156 -0.00147 -0.00197
Si19 -0.00140 0.00073 -0.00011
Si20 -0.01579 0.00516 0.00463
Si21 0.00161 0.00100 0.00075
Si22 0.00100 -0.00047 0.00019
Si23 -0.00071 -0.00023 0.00168
Si24 0.00189 -0.00175 -0.00046
Ni1 -0.00550 -0.00728 0.00837
Ni2 -0.00024 0.00026 0.00103
Ni3 -0.00056 -0.00742 -0.00439
Ni4 -0.00119 -0.00175 0.00372
Ni5 -0.00032 0.00014 -0.00191
Ni6 -0.00012 0.00101 0.00287
Ni7 -0.00100 0.00067 -0.00066
Ni8 0.00165 -0.00251 0.00263
Ni9 -0.00020 0.00021 -0.00103
Ni10 -0.00099 -0.00002 -0.00194
Ni11 0.00034 -0.00065 -0.00086
Ni12 0.00039 0.00019 -0.00075
Ni13 -0.00865 -0.00892 -0.01078
Ni14 0.00055 -0.00030 -0.00047
Ni15 -0.04673 -0.01571 0.01494
Ni16 -0.03554 -0.01073 -0.00754
Ni17 -0.00011 0.00085 -0.00221
Ni18 -0.00034 -0.00239 0.01014
Ni19 -0.00055 -0.00008 -0.00199
Ni20 -0.00214 -0.00032 0.00039
Ni21 -0.00004 0.00016 -0.00147
Ni22 0.00061 -0.00130 -0.00155
Ni23 -0.00145 0.00058 0.00008
Ni24 0.00025 -0.00035 -0.00314
In1 -0.00035 -0.00016 -0.00183
In2 0.00125 -0.00033 0.00058
In3 0.00432 -0.00407 -0.00643
In4 -0.00377 -0.00125 -0.00457
In5 -0.00224 0.00001 0.00355
In6 -0.00061 0.00047 0.00369
In7 0.00090 0.00078 0.00973
In8 0.00028 -0.00071 0.00117
In9 -0.00030 0.00042 -0.00381
In10 0.00069 -0.00125 -0.00165
In11 0.00378 -0.00128 -0.00572
In12 -0.00324 -0.00090 -0.00111
In13 -0.00123 0.00206 0.00246
In14 -0.00023 0.00298 0.00647
In15 0.00062 0.00171 0.00471
In16 0.00131 0.00163 0.00214

Si13 moved by -0.00338 0.01462 -0.00001
Si1 0.00858 0.00706 -0.00141
Si2 0.00162 -0.00100 0.00569
Si3 -0.00041 -0.00006 0.00342
Si4 -0.00369 0.01106 -0.00121
Si5 -0.00390 -0.00044 0.00485
Si6 0.00153 -0.00036 -0.00169
Si7 -0.00092 0.00115 -0.00094
Si8 -0.00389 0.01223 -0.00618
Si9 -0.00066 -0.00251 0.00076
Si10 0.00122 -0.00054 0.00030
Si11 -0.00109 0.00079 0.00374
Si12 -0.00112 0.00145 -0.00320
Si13 -0.02328 -0.15033 -0.02423
Si14 0.00110 -0.00091 0.00515
Si15 -0.00082 0.00051 0.00405
Si16 -0.00098 -0.00262 -0.00107
Si17 -0.00051 0.00567 -0.00091
Si18 0.00174 -0.00133 -0.00162
Si19 -0.00139 0.00074 -0.00006
Si20 -0.00929 0.01316 0.00477
Si21 0.00200 0.00152 -0.00579
Si22 0.00105 -0.00046 0.00019
Si23 -0.00069 -0.00027 0.00178
Si24 0.00240 -0.00114 -0.00045
Ni1 0.00624 0.00958 -0.01116
Ni2 -0.00035 0.00012 0.00102
Ni3 0.00501 0.04753 0.01427
Ni4 0.00397 0.03567 -0.00630
Ni5 -0.00054 0.00025 -0.00223
Ni6 -0.00122 -0.00034 0.00290
Ni7 -0.00097 0.00067 -0.00067
Ni8 0.00014 0.00006 0.00215
Ni9 -0.00020 0.00022 -0.00104
Ni10 -0.00095 0.00007 -0.00199
Ni11 0.00034 -0.00060 -0.00087
Ni12 0.00036 0.00022 -0.00078
Ni13 0.00546 0.00683 0.00959
Ni14 0.00071 -0.00009 -0.00048
Ni15 0.00736 0.00292 -0.00414
Ni16 0.00211 0.00333 0.00333
Ni17 0.00009 0.00069 -0.00189
Ni18 0.00200 0.00049 0.01026
Ni19 -0.00060 -0.00008 -0.00195
Ni20 0.00082 -0.00113 0.00087
Ni21 -0.00001 0.00011 -0.00149
Ni22 0.00065 -0.00124 -0.00155
Ni23 -0.00117 0.00089 0.00007
Ni24 0.00027 -0.00041 -0.00316
In1 -0.00018 0.00003 -0.00177
In2 0.00117 0.00010 -0.00209
In3 0.00431 -0.00410 -0.00644
In4 -0.00369 -0.00126 -0.00463
In5 -0.00232 0.00030 0.00357
In6 -0.00061 0.00047 0.00374
In7 0.00090 0.00079 0.00979
In8 0.00033 -0.00071 0.00111
In9 -0.00051 0.00020 -0.00381
In10 0.00111 -0.00126 0.00101
In11 0.00374 -0.00125 -0.00568
In12 -0.00320 -0.00089 -0.00112
In13 -0.00091 0.00208 0.00239
In14 -0.00021 0.00302 0.00647
In15 0.00061 0.00175 0.00464
In16 0.00134 0.00159 0.00212

Si13 moved by 0.00338 -0.01462 0.00001
Si1 -0.00921 -0.00657 -0.00141
Si2 0.00159 -0.00074 0.00579
Si3 -0.00060 0.00003 0.00356
Si4 0.00390 -0.01059 -0.00254
Si5 0.00049 0.00200 -0.00622
Si6 0.00121 -0.00054 -0.00073
Si7 -0.00075 0.00103 -0.00075
Si8 0.00495 -0.01121 -0.00114
Si9 -0.00233 -0.00197 -0.00590
Si10 0.00127 -0.00045 0.00034
Si11 -0.00102 0.00072 0.00405
Si12 -0.00166 0.00081 -0.00225
Si13 0.02377 0.15028 0.01884
Si14 0.00098 -0.00087 0.00494
Si15 -0.00061 0.00031 0.00409
Si16 0.00103 0.00292 -0.00229
Si17 -0.00279 -0.00315 0.00045
Si18 0.00150 -0.00132 -0.00131
Si19 -0.00129 0.00071 0.00003
Si20 0.00934 -0.01484 -0.00953
Si21 0.00033 0.00208 0.00087
Si22 0.00095 -0.00053 0.00024
Si23 -0.00078 -0.00013 0.00188
Si24 0.00216 -0.00221 -0.00255
Ni1 -0.00462 -0.01080 0.01038
Ni2 -0.00018 0.00013 0.00111
Ni3 -0.00459 -0.04537 -0.01413
Ni4 -0.00337 -0.03720 0.01098
Ni5 -0.00024 0.00024 -0.00299
Ni6 -0.00100 0.00166 0.00203
Ni7 -0.00106 0.00066 -0.00073
Ni8 0.00185 -0.00218 0.00181
Ni9 -0.00019 0.00018 -0.00111
Ni10 -0.00091 -0.00003 -0.00186
Ni11 0.00036 -0.00061 -0.00077
Ni12 0.00044 0.00003 -0.00081
Ni13 -0.00523 -0.00885 -0.00900
Ni14 0.00032 -0.00014 0.00003
Ni15 -0.00593 -0.00123 0.00353
Ni16 -0.00297 -0.00111 -0.00087
Ni17 -0.00015 0.00068 -0.00327
Ni18 -0.00316 -0.00002 -0.00368
Ni19 -0.00064 0.00007 -0.00218
Ni20 -0.00232 -0.00072 -0.00033
Ni21 -0.00012 0.00021 -0.00137
Ni22 0.00055 -0.00127 -0.00162
Ni23 -0.00054 -0.00025 0.00017
Ni24 0.00022 -0.00029 -0.00314
In1 0.00049 -0.00080 -0.00335
In2 0.00009 -0.00025 0.00060
In3 0.00418 -0.00405 -0.00626
In4 -0.00384 -0.00136 -0.00446
In5 -0.00193 0.00013 0.00372
In6 -0.00060 0.00055 0.00368
In7 0.00098 0.00076 0.00970
In8 0.00036 -0.00081 0.00068
In9 -0.00011 0.00027 -0.00241
In10 0.00035 -0.00018 -0.00165
In11 0.00381 -0.00105 -0.00534
In12 -0.00318 -0.00098 -0.00117
In13 -0.00127 0.00186 0.00249
In14 -0.00010 0.00287 0.00650
In15 0.00058 0.00168 0.00476
In16 0.00121 0.00176 0.00185

Si13 moved by -0.00113 -0.00078 0.01494
Si1 -0.00101 -0.00105 -0.00625
Si2 0.00150 -0.00093 0.00619
Si3 -0.00044 -0.00003 0.00369
Si4 -0.00104 0.00034 -0.00602
Si5 -0.00824 0.00619 0.01786
Si6 0.00167 -0.00045 -0.00123
Si7 -0.00088 0.00109 -0.00091
Si8 0.00207 -0.00192 0.00154
Si9 -0.00050 -0.00091 0.00297
Si10 0.00124 -0.00052 0.00033
Si11 -0.00117 0.00073 0.00374
Si12 -0.00152 0.00116 -0.00182
Si13 0.03434 -0.00410 -0.08856
Si14 0.00109 -0.00079 0.00547
Si15 -0.00088 0.00053 0.00437
Si16 -0.00156 0.00177 -0.00597
Si17 -0.00148 0.00043 0.00317
Si18 0.00162 -0.00166 -0.00157
Si19 -0.00134 0.00075 -0.00005
Si20 -0.00845 0.00516 0.00483
Si21 -0.00004 0.00037 0.00383
Si22 0.00113 -0.00052 0.00034
Si23 -0.00081 -0.00022 0.00184
Si24 0.00358 -0.00272 -0.00093
Ni1 -0.00875 -0.00940 0.01277
Ni2 -0.00017 0.00006 0.00056
Ni3 0.00257 0.00958 0.00389
Ni4 -0.00179 -0.00936 0.00831
Ni5 -0.00015 0.00046 -0.00311
Ni6 -0.00051 0.00038 0.00184
Ni7 -0.00102 0.00066 -0.00065
Ni8 0.00100 -0.00238 0.00428
Ni9 -0.00019 0.00023 -0.00117
Ni10 -0.00074 -0.00015 -0.00201
Ni11 0.00031 -0.00056 -0.00081
Ni12 0.00038 0.00014 -0.00068
Ni13 0.00490 0.00869 0.01135
Ni14 0.00036 -0.00002 -0.00120
Ni15 -0.01638 -0.00678 0.00664
Ni16 0.00432 0.00395 0.00640
Ni17 -0.00020 0.00042 -0.00318
Ni18 -0.00208 0.00118 -0.00010
Ni19 -0.00062 0.00000 -0.00204
Ni20 0.00009 -0.00063 0.00270
Ni21 -0.00009 0.00019 -0.00178
Ni22 0.00060 -0.00127 -0.00154
Ni23 -0.00116 0.00064 0.00125
Ni24 0.00027 -0.00040 -0.00313
In1 -0.00111 0.00065 -0.00119
In2 0.00031 -0.00077 0.00098
In3 0.00429 -0.00392 -0.00644
In4 -0.00370 -0.00136 -0.00476
In5 -0.00215 0.00025 0.00399
In6 -0.00053 0.00052 0.00376
In7 0.00087 0.00070 0.00969
In8 0.00008 -0.00060 0.00057
In9 -0.00017 0.00015 -0.00222
In10 0.00125 -0.00027 0.00116
In11 0.00379 -0.00113 -0.00550
In12 -0.00325 -0.00098 -0.00131
In13 -0.00125 0.00210 0.00280
In14 -0.00019 0.00294 0.00653
In15 0.00064 0.00172 0.00467
In16 0.00131 0.00166 0.00181

Si13 moved by 0.00113 0.00078 -0.01494
Si1 0.00035 0.00154 0.00331
Si2 0.00171 -0.00080 0.00529
Si3 -0.00056 -0.00001 0.00328
Si4 0.00124 0.00006 0.00250
Si5 0.00515 -0.00502 -0.02007
Si6 0.00108 -0.00044 -0.00118
Si7 -0.00079 0.00110 -0.00077
Si8 -0.00126 0.00280 -0.00903
Si9 -0.00249 -0.00352 -0.00808
Si10 0.00125 -0.00047 0.00030
Si11 -0.00094 0.00077 0.00406
Si12 -0.00122 0.00108 -0.00359
Si13 -0.03395 0.00467 0.08758
Si14 0.00099 -0.00100 0.00463
Si15 -0.00055 0.00028 0.00377
Si16 0.00172 -0.00150 0.00266
Si17 -0.00182 0.00215 -0.00362
Si18 0.00161 -0.00100 -0.00133
Si19 -0.00134 0.00070 0.00003
Si20 0.00866 -0.00657 -0.00992
Si21 0.00238 0.00317 -0.00870
Si22 0.00087 -0.00046 0.00009
Si23 -0.00066 -0.00018 0.00183
Si24 0.00102 -0.00066 -0.00210
Ni1 0.01086 0.00886 -0.01398
Ni2 -0.00037 0.00020 0.00158
Ni3 -0.00266 -0.01066 -0.00529
Ni4 0.00273 0.01049 -0.00471
Ni5 -0.00064 0.00002 -0.00210
Ni6 -0.00169 0.00095 0.00308
Ni7 -0.00102 0.00067 -0.00076
Ni8 0.00099 0.00025 -0.00033
Ni9 -0.00020 0.00016 -0.00098
Ni10 -0.00112 0.00019 -0.00185
Ni11 0.00039 -0.00065 -0.00084
Ni12 0.00041 0.00011 -0.00090
Ni13 -0.00460 -0.01090 -0.01061
Ni14 0.00068 -0.00021 0.00074
Ni15 0.01695 0.00803 -0.00720
Ni16 -0.00487 -0.00154 -0.00391
Ni17 0.00015 0.00095 -0.00198
Ni18 0.00078 -0.00059 0.00617
Ni19 -0.00062 0.00000 -0.00209
Ni20 -0.00156 -0.00122 -0.00214
Ni21 -0.00004 0.00013 -0.00108
Ni22 0.00059 -0.00124 -0.00163
Ni23 -0.00054 0.00001 -0.00102
Ni24 0.00022 -0.00031 -0.00318
In1 0.00145 -0.00143 -0.00394
In2 0.00097 0.00063 -0.00251
In3 0.00420 -0.00423 -0.00625
In4 -0.00383 -0.00125 -0.00434
In5 -0.00210 0.00019 0.00332
In6 -0.00067 0.00050 0.00365
In7 0.00101 0.00085 0.00980
In8 0.00061 -0.00092 0.00122
In9 -0.00046 0.00032 -0.00402
In10 0.00019 -0.00118 -0.00181
In11 0.00376 -0.00117 -0.00552
In12 -0.00313 -0.00089 -0.00099
In13 -0.00093 0.00184 0.00211
In14 -0.00013 0.00295 0.00644
In15 0.00056 0.00172 0.00473
In16 0.00124 0.00170 0.00217

Si14 moved by 0.01500 -0.00001 0.00006
Si1 -0.00037 0.00025 -0.00157
Si2 0.00618 0.00980 0.00602
Si3 -0.00298 -0.00175 0.00280
Si4 0.00007 0.00024 -0.00175
Si5 -0.00177 0.00087 -0.00052
Si6 0.00118 -0.00306 -0.00806
Si7 0.00793 0.00350 -0.00189
Si8 0.00027 0.00046 -0.00380
Si9 -0.00159 -0.00221 -0.00255
Si10 0.00103 -0.00010 0.00396
Si11 -0.00113 0.00123 0.00405
Si12 -0.00140 0.00113 -0.00264
Si13 0.00009 0.00017 -0.00168
Si14 -0.14651 -0.07118 0.02840
Si15 0.01066 -0.00108 0.00418
Si16 0.00017 0.00010 -0.00169
Si17 -0.00159 0.00141 0.00034
Si18 0.00598 0.00080 -0.00076
Si19 0.01190 -0.00342 -0.00526
Si20 0.00049 -0.00098 -0.00267
Si21 0.00123 0.00181 -0.00248
Si22 0.00068 0.00064 -0.00359
Si23 -0.00077 -0.00013 0.00084
Si24 0.00226 -0.00164 -0.00137
Ni1 0.00065 -0.00083 -0.00010
Ni2 0.00663 0.00840 -0.00902
Ni3 -0.00001 -0.00056 -0.00058
Ni4 0.00049 0.00076 0.00180
Ni5 -0.00125 0.00006 -0.00311
Ni6 -0.00120 0.00072 0.00174
Ni7 -0.00091 0.00188 -0.00128
Ni8 0.00095 -0.00104 0.00200
Ni9 -0.00053 0.00903 0.00343
Ni10 0.00104 0.00234 -0.00421
Ni11 0.00043 -0.00052 -0.00088
Ni12 0.00013 0.00014 -0.00042
Ni13 0.00037 -0.00052 0.00085
Ni14 0.00940 0.00939 0.01182
Ni15 0.00050 0.00071 -0.00010
Ni16 -0.00031 0.00128 0.00121
Ni17 0.00041 0.00265 -0.00760
Ni18 -0.00045 0.00005 0.00297
Ni19 -0.00009 -0.00097 -0.00213
Ni20 -0.00079 -0.00087 0.00014
Ni21 0.05391 0.01982 -0.01945
Ni22 0.03661 0.00954 0.00874
Ni23 -0.00089 0.00037 0.00007
Ni24 0.00102 -0.00017 -0.00347
In1 -0.00041 -0.00009 -0.00387
In2 0.00117 -0.00030 -0.00150
In3 0.00425 -0.00402 -0.00627
In4 -0.00378 -0.00131 -0.00452
In5 -0.00206 0.00018 0.00369
In6 -0.00059 0.00064 0.00356
In7 0.00103 0.00090 0.00984
In8 0.00033 -0.00070 0.00097
In9 -0.00021 0.00084 -0.00185
In10 0.00073 -0.00090 0.00032
In11 0.00382 -0.00123 -0.00555
In12 -0.00318 -0.00079 -0.00102
In13 -0.00100 0.00187 0.00248
In14 -0.00031 0.00297 0.00639
In15 0.00083 0.00180 0.00466
In16 0.00130 0.00159 0.00192

Si14 moved by -0.01500 0.00001 -0.00006
Si1 -0.00027 0.00025 -0.00126
Si2 -0.00299 -0.01150 0.00548
Si3 0.00198 0.00167 0.00416
Si4 0.00010 0.00022 -0.00184
Si5 -0.00169 0.00063 -0.00081
Si6 0.00163 0.00222 0.00570
Si7 -0.00956 -0.00101 -0.00004
Si8 0.00031 0.00061 -0.00389
Si9 -0.00141 -0.00224 -0.00260
Si10 0.00150 -0.00089 -0.00333
Si11 -0.00096 0.00026 0.00374
Si12 -0.00137 0.00113 -0.00281
Si13 0.00033 0.00011 -0.00177
Si14 0.14786 0.06921 -0.01640
Si15 -0.01208 0.00194 0.00414
Si16 -0.00009 0.00019 -0.00169
Si17 -0.00169 0.00111 -0.00074
Si18 -0.00274 -0.00347 -0.00210
Si19 -0.01437 0.00434 0.00469
Si20 0.00023 -0.00083 -0.00270
Si21 0.00112 0.00175 -0.00245
Si22 0.00127 -0.00162 0.00401
Si23 -0.00070 -0.00027 0.00283
Si24 0.00230 -0.00171 -0.00161
Ni1 0.00059 -0.00058 -0.00029
Ni2 -0.00757 -0.00878 0.01179
Ni3 -0.00010 -0.00056 -0.00067
Ni4 0.00049 0.00067 0.00182
Ni5 0.00047 0.00041 -0.00206
Ni6 -0.00101 0.00061 0.00322
Ni7 -0.00113 -0.00057 -0.00011
Ni8 0.00103 -0.00107 0.00193
Ni9 0.00036 -0.00814 -0.00540
Ni10 -0.00296 -0.00260 0.00047
Ni11 0.00028 -0.00070 -0.00077
Ni12 0.00066 0.00009 -0.00113
Ni13 0.00032 -0.00101 0.00032
Ni14 -0.00830 -0.00920 -0.01193
Ni15 0.00054 0.00073 -0.00038
Ni16 -0.00022 0.00112 0.00136
Ni17 -0.00039 -0.00134 0.00247
Ni18 -0.00065 0.00037 0.00362
Ni19 -0.00116 0.00097 -0.00202
Ni20 -0.00070 -0.00098 0.00039
Ni21 -0.05052 -0.01802 0.01506
Ni22 -0.03837 -0.01310 -0.01314
Ni23 -0.00082 0.00029 0.00017
Ni24 -0.00054 -0.00053 -0.00283
In1 0.00072 -0.00069 -0.00124
In2 0.00007 0.00013 0.00001
In3 0.00424 -0.00413 -0.00643
In4 -0.00374 -0.00131 -0.00458
In5 -0.00219 0.00025 0.00361
In6 -0.00062 0.00039 0.00386
In7 0.00086 0.00064 0.00964
In8 0.00036 -0.00082 0.00082
In9 -0.00040 -0.00037 -0.00438
In10 0.00073 -0.00051 -0.00095
In11 0.00372 -0.00107 -0.00548
In12 -0.00320 -0.00108 -0.00128
In13 -0.00118 0.00206 0.00241
In14 0.00000 0.00292 0.00658
In15 0.00037 0.00163 0.00473
In16 0.00125 0.00177 0.00206

Si14 moved by -0.00338 0.01462 -0.00001
Si1 -0.00031 0.00017 -0.00147
Si2 0.01081 0.00594 0.00604
Si3 -0.00445 0.01074 0.00380
Si4 0.00012 0.00024 -0.00182
Si5 -0.00151 0.00080 -0.00120
Si6 -0.00124 -0.00140 0.00533
Si7 -0.00114 0.01003 0.00008
Si8 0.00026 0.00056 -0.00388
Si9 -0.00147 -0.00223 -0.00260
Si10 0.00212 -0.00065 0.00347
Si11 -0.00071 0.00077 0.00345
Si12 -0.00145 0.00113 -0.00276
Si13 0.00025 0.00012 -0.00163
Si14 -0.03426 -0.15417 -0.01870
Si15 -0.00166 -0.00243 0.00482
Si16 -0.00009 0.00025 -0.00171
Si17 -0.00152 0.00125 -0.00045
Si18 0.00283 0.00340 -0.00219
Si19 -0.00765 0.01240 0.00502
Si20 0.00026 -0.00087 -0.00267
Si21 0.00120 0.00177 -0.00250
Si22 0.00202 -0.00071 -0.00398
Si23 -0.00039 0.00022 0.00257
Si24 0.00230 -0.00167 -0.00156
Ni1 0.00049 -0.00073 -0.00023
Ni2 0.00630 0.01063 -0.01036
Ni3 -0.00010 -0.00056 -0.00068
Ni4 0.00054 0.00073 0.00183
Ni5 -0.00047 -0.00063 -0.00207
Ni6 -0.00122 0.00073 0.00293
Ni7 -0.00192 0.00086 -0.00053
Ni8 0.00103 -0.00109 0.00193
Ni9 0.00587 0.05320 0.01633
Ni10 0.00222 0.03588 -0.01203
Ni11 0.00040 -0.00086 -0.00036
Ni12 0.00050 0.00009 -0.00125
Ni13 0.00054 -0.00073 0.00031
Ni14 0.00721 0.00876 0.01043
Ni15 0.00059 0.00074 -0.00037
Ni16 -0.00020 0.00115 0.00142
Ni17 0.00206 0.00145 0.00281
Ni18 -0.00042 0.00018 0.00399
Ni19 0.00064 0.00040 -0.00125
Ni20 -0.00072 -0.00096 0.00038
Ni21 0.00788 0.00239 -0.00554
Ni22 0.00327 0.00092 0.00071
Ni23 -0.00085 0.00028 0.00008
Ni24 0.00013 0.00070 -0.00315
In1 0.00075 -0.00018 -0.00401
In2 0.00033 0.00044 0.00002
In3 0.00425 -0.00412 -0.00640
In4 -0.00379 -0.00128 -0.00458
In5 -0.00211 0.00023 0.00362
In6 -0.00057 0.00043 0.00391
In7 0.00083 0.00102 0.00973
In8 0.00031 -0.00083 0.00087
In9 0.00011 -0.00024 -0.00178
In10 0.00051 -0.00083 -0.00104
In11 0.00381 -0.00111 -0.00554
In12 -0.00325 -0.00100 -0.00124
In13 -0.00115 0.00204 0.00242
In14 -0.00011 0.00288 0.00666
In15 0.00072 0.00167 0.00464
In16 0.00126 0.00172 0.00192

Si14 moved by 0.00338 -0.01462 0.00001
Si1 -0.00034 0.00033 -0.00136
Si2 -0.00763 -0.00766 0.00547
Si3 0.00340 -0.01081 0.00336
Si4 0.00005 0.00022 -0.00178
Si5 -0.00196 0.00070 -0.00014
Si6 0.00393 0.00043 -0.00769
Si7 -0.00080 -0.00795 -0.00200
Si8 0.00033 0.00050 -0.00380
Si9 -0.00153 -0.00222 -0.00255
Si10 0.00036 -0.00029 -0.00283
Si11 -0.00139 0.00072 0.00434
Si12 -0.00132 0.00112 -0.00269
Si13 0.00017 0.00017 -0.00182
Si14 0.03632 0.15328 0.03065
Si15 0.00026 0.00324 0.00330
Si16 0.00017 0.00005 -0.00168
Si17 -0.00176 0.00127 0.00006
Si18 0.00043 -0.00605 -0.00067
Si19 0.00554 -0.01105 -0.00559
Si20 0.00046 -0.00094 -0.00270
Si21 0.00116 0.00179 -0.00243
Si22 0.00000 -0.00032 0.00440
Si23 -0.00108 -0.00063 0.00111
Si24 0.00227 -0.00169 -0.00141
Ni1 0.00075 -0.00070 -0.00016
Ni2 -0.00723 -0.01056 0.01285
Ni3 -0.00001 -0.00057 -0.00056
Ni4 0.00045 0.00070 0.00179
Ni5 -0.00030 0.00113 -0.00310
Ni6 -0.00099 0.00060 0.00205
Ni7 -0.00011 0.00047 -0.00088
Ni8 0.00095 -0.00102 0.00200
Ni9 -0.00690 -0.05647 -0.02011
Ni10 -0.00377 -0.03293 0.00704
Ni11 0.00029 -0.00034 -0.00128
Ni12 0.00030 0.00017 -0.00031
Ni13 0.00016 -0.00079 0.00086
Ni14 -0.00565 -0.00845 -0.01026
Ni15 0.00045 0.00070 -0.00011
Ni16 -0.00033 0.00126 0.00116
Ni17 -0.00203 -0.00014 -0.00793
Ni18 -0.00069 0.00024 0.00260
Ni19 -0.00186 -0.00040 -0.00287
Ni20 -0.00077 -0.00088 0.00015
Ni21 -0.00843 -0.00239 0.00285
Ni22 -0.00176 -0.00329 -0.00376
Ni23 -0.00086 0.00037 0.00015
Ni24 0.00035 -0.00139 -0.00316
In1 -0.00043 -0.00060 -0.00111
In2 0.00091 -0.00061 -0.00151
In3 0.00424 -0.00402 -0.00630
In4 -0.00374 -0.00134 -0.00452
In5 -0.00214 0.00020 0.00368
In6 -0.00064 0.00060 0.00351
In7 0.00105 0.00052 0.00975
In8 0.00037 -0.00069 0.00092
In9 -0.00073 0.00072 -0.00443
In10 0.00094 -0.00059 0.00041
In11 0.00374 -0.00119 -0.00548
In12 -0.00313 -0.00086 -0.00106
In13 -0.00103 0.00190 0.00248
In14 -0.00020 0.00302 0.00631
In15 0.00048 0.00178 0.00475
In16 0.00129 0.00164 0.00206

Si14 moved by -0.00113 -0.00078 0.01494
Si1 -0.00040 0.00013 -0.00085
Si2 0.00049 -0.00240 0.00083
Si3 -0.00150 0.00018 -0.00128
Si4 0.00017 0.00017 -0.00148
Si5 -0.00147 0.00073 -0.00086
Si6 -0.00645 0.00609 0.01907
Si7 -0.00185 0.00135 0.00058
Si8 0.00028 0.00047 -0.00394
Si9 -0.00146 -0.00213 -0.00241
Si10 0.00269 0.00092 0.00569
Si11 -0.00104 0.00136 0.00465
Si12 -0.00147 0.00115 -0.00287
Si13 0.00030 0.00026 -0.00130
Si14 0.03845 -0.00675 -0.08695
Si15 -0.00261 0.00212 -0.00051
Si16 -0.00011 0.00029 -0.00125
Si17 -0.00159 0.00095 -0.00047
Si18 0.00182 -0.00228 0.00233
Si19 -0.00753 0.00442 0.00537
Si20 0.00036 -0.00081 -0.00277
Si21 0.00122 0.00165 -0.00222
Si22 -0.00108 -0.00248 0.00670
Si23 -0.00022 -0.00085 0.00262
Si24 0.00214 -0.00150 -0.00165
Ni1 0.00070 -0.00078 -0.00075
Ni2 -0.01218 -0.01027 0.01574
Ni3 -0.00002 -0.00064 -0.00085
Ni4 0.00060 0.00068 0.00168
Ni5 0.00040 -0.00018 -0.00313
Ni6 -0.00088 0.00078 0.00195
Ni7 -0.00134 0.00036 0.00102
Ni8 0.00097 -0.00104 0.00205
Ni9 0.00349 0.01304 0.00457
Ni10 -0.00349 -0.00952 0.00581
Ni11 0.00063 -0.00065 -0.00121
Ni12 0.00087 -0.00030 -0.00134
Ni13 0.00019 -0.00062 -0.00040
Ni14 0.00554 0.01072 0.01097
Ni15 0.00055 0.00072 -0.00058
Ni16 -0.00027 0.00117 0.00130
Ni17 -0.00042 0.00059 -0.00206
Ni18 -0.00061 -0.00005 0.00271
Ni19 -0.00018 0.00023 0.00021
Ni20 -0.00075 -0.00096 0.00030
Ni21 -0.01906 -0.00914 0.00657
Ni22 0.00663 0.00154 0.00452
Ni23 -0.00080 0.00028 0.00023
Ni24 0.00010 -0.00058 -0.00230
In1 -0.00041 -0.00117 -0.00041
In2 -0.00070 0.00093 0.00074
In3 0.00428 -0.00399 -0.00651
In4 -0.00368 -0.00123 -0.00454
In5 -0.00212 0.00016 0.00355
In6 -0.00096 0.00057 0.00375
In7 0.00112 0.00059 0.01018
In8 0.00028 -0.00069 0.00104
In9 0.00029 0.00084 -0.00130
In10 0.00098 -0.00083 0.00051
In11 0.00370 -0.00118 -0.00570
In12 -0.00320 -0.00089 -0.00117
In13 -0.00099 0.00188 0.00233
In14 -0.00013 0.00308 0.00643
In15 0.00048 0.00180 0.00497
In16 0.00123 0.00170 0.00209

Si14 moved by 0.00113 0.00078 -0.01494
Si1 -0.00025 0.00037 -0.00197
Si2 0.00271 0.00069 0.01076
Si3 0.00046 -0.00018 0.00817
Si4 0.00000 0.00029 -0.00210
Si5 -0.00200 0.00075 -0.00048
Si6 0.00874 -0.00661 -0.02054
Si7 0.00007 0.00094 -0.00243
Si8 0.00030 0.00060 -0.00375
Si9 -0.00153 -0.00232 -0.00273
Si10 -0.00024 -0.00193 -0.00511
Si11 -0.00109 0.00015 0.00310
Si12 -0.00130 0.00111 -0.00260
Si13 0.00012 0.00002 -0.00215
Si14 -0.03641 0.00474 0.09418
Si15 0.00113 -0.00129 0.00858
Si16 0.00019 0.00001 -0.00213
Si17 -0.00168 0.00158 0.00005
Si18 0.00144 -0.00042 -0.00520
Si19 0.00529 -0.00333 -0.00568
Si20 0.00036 -0.00100 -0.00261
Si21 0.00113 0.00191 -0.00270
Si22 0.00310 0.00156 -0.00635
Si23 -0.00127 0.00046 0.00107
Si24 0.00242 -0.00185 -0.00134
Ni1 0.00054 -0.00065 0.00035
Ni2 0.01074 0.00964 -0.01278
Ni3 -0.00009 -0.00049 -0.00039
Ni4 0.00038 0.00074 0.00194
Ni5 -0.00118 0.00067 -0.00202
Ni6 -0.00132 0.00055 0.00302
Ni7 -0.00068 0.00099 -0.00244
Ni8 0.00101 -0.00107 0.00189
Ni9 -0.00391 -0.01269 -0.00653
Ni10 0.00168 0.00993 -0.00968
Ni11 0.00007 -0.00057 -0.00043
Ni12 -0.00006 0.00055 -0.00020
Ni13 0.00050 -0.00090 0.00158
Ni14 -0.00413 -0.01030 -0.01103
Ni15 0.00049 0.00072 0.00010
Ni16 -0.00026 0.00123 0.00127
Ni17 0.00067 0.00052 -0.00234
Ni18 -0.00050 0.00046 0.00388
Ni19 -0.00106 -0.00025 -0.00436
Ni20 -0.00074 -0.00089 0.00024
Ni21 0.01944 0.00967 -0.00928
Ni22 -0.00545 -0.00408 -0.00762
Ni23 -0.00091 0.00037 0.00000
Ni24 0.00037 -0.00011 -0.00400
In1 0.00070 0.00037 -0.00465
In2 0.00192 -0.00108 -0.00222
In3 0.00421 -0.00416 -0.00619
In4 -0.00384 -0.00138 -0.00455
In5 -0.00213 0.00028 0.00374
In6 -0.00025 0.00046 0.00367
In7 0.00076 0.00095 0.00929
In8 0.00041 -0.00082 0.00076
In9 -0.00089 -0.00035 -0.00487
In10 0.00048 -0.00059 -0.00111
In11 0.00384 -0.00112 -0.00532
In12 -0.00318 -0.00098 -0.00113
In13 -0.00119 0.00205 0.00256
In14 -0.00019 0.00281 0.00653
In15 0.00072 0.00163 0.00441
In16 0.00132 0.00166 0.00189

Si15 moved by 0.01500 -0.00001 0.00006
Si1 -0.00028 0.00030 -0.00133
Si2 -0.00091 -0.00567 0.00413
Si3 0.01128 0.00334 0.00423
Si4 0.00014 0.00030 -0.00184
Si5 -0.00161 0.00076 -0.00002
Si6 0.03860 0.00866 0.01760
Si7 -0.00134 0.00155 -0.00239
Si8 0.00030 0.00058 -0.00390
Si9 -0.00151 -0.00225 -0.00253
Si10 0.00162 -0.00053 -0.00155
Si11 -0.00117 0.00024 0.00384
Si12 -0.00142 0.00114 -0.00280
Si13 0.00031 0.00005 -0.00189
Si14 0.01240 0.00077 0.00407
Si15 -0.16800 0.02770 -0.00628
Si16 -0.00020 0.00010 -0.00173
Si17 -0.00174 0.00109 -0.00163
Si18 -0.00315 -0.00133 -0.00299
Si19 -0.00177 0.00164 0.00118
Si20 0.00031 -0.00087 -0.00274
Si21 0.00116 0.00180 -0.00250
Si22 0.00296 -0.00212 0.00381
Si23 -0.00048 0.00008 0.00201
Si24 0.00229 -0.00174 -0.00153
Ni1 0.00068 -0.00054 -0.00011
Ni2 0.03378 -0.02947 0.00662
Ni3 -0.00013 -0.00061 -0.00066
Ni4 0.00049 0.00070 0.00191
Ni5 0.00439 0.00483 -0.00251
Ni6 -0.00099 0.00054 0.00289
Ni7 0.00012 0.00068 -0.00038
Ni8 0.00106 -0.00105 0.00189
Ni9 0.00187 -0.00159 -0.00164
Ni10 0.00012 -0.00112 -0.00177
Ni11 0.00022 -0.00047 -0.00096
Ni12 0.00038 -0.00006 -0.00067
Ni13 0.00030 -0.00103 0.00004
Ni14 0.01605 -0.01532 -0.00583
Ni15 0.00046 0.00072 -0.00031
Ni16 -0.00010 0.00113 0.00143
Ni17 0.03257 0.01459 -0.01955
Ni18 -0.00013 0.00050 0.00327
Ni19 -0.00029 0.00055 -0.00279
Ni20 -0.00074 -0.00096 0.00029
Ni21 0.00620 -0.00397 0.01989
Ni22 0.00984 -0.00253 -0.00962
Ni23 -0.00082 0.00027 0.00018
Ni24 0.00033 -0.00013 -0.00298
In1 0.00280 -0.00116 -0.00046
In2 0.00089 -0.00036 0.00059
In3 0.00427 -0.00407 -0.00635
In4 -0.00372 -0.00130 -0.00451
In5 -0.00217 0.00021 0.00362
In6 -0.00062 0.00035 0.00362
In7 0.00097 0.00059 0.00972
In8 0.00036 -0.00080 0.00088
In9 0.00186 -0.00108 -0.00608
In10 0.00076 -0.00009 -0.00197
In11 0.00377 -0.00110 -0.00546
In12 -0.00319 -0.00100 -0.00117
In13 -0.00112 0.00206 0.00251
In14 -0.00007 0.00297 0.00648
In15 0.00046 0.00180 0.00469
In16 0.00129 0.00172 0.00203

Si15 moved by -0.01500 0.00001 -0.00006
Si1 -0.00036 0.00020 -0.00149
Si2 0.00411 0.00397 0.00737
Si3 -0.01227 -0.00340 0.00268
Si4 0.00003 0.00015 -0.00175
Si5 -0.00185 0.00073 -0.00131
Si6 -0.03413 -0.00894 -0.01893
Si7 -0.00035 0.00065 0.00069
Si8 0.00028 0.00048 -0.00378
Si9 -0.00149 -0.00220 -0.00262
Si10 0.00087 -0.00048 0.00217
Si11 -0.00094 0.00127 0.00395
Si12 -0.00135 0.00112 -0.00266
Si13 0.00012 0.00023 -0.00156
Si14 -0.01036 -0.00252 0.00597
Si15 0.16617 -0.02573 0.01208
Si16 0.00028 0.00020 -0.00165
Si17 -0.00154 0.00142 0.00124
Si18 0.00651 -0.00115 -0.00002
Si19 -0.00088 -0.00021 -0.00122
Si20 0.00041 -0.00094 -0.00263
Si21 0.00120 0.00176 -0.00243
Si22 -0.00095 0.00114 -0.00337
Si23 -0.00099 -0.00050 0.00165
Si24 0.00227 -0.00162 -0.00145
Ni1 0.00056 -0.00088 -0.00028
Ni2 -0.03231 0.02762 -0.00418
Ni3 0.00001 -0.00051 -0.00059
Ni4 0.00049 0.00073 0.00171
Ni5 -0.00526 -0.00449 -0.00278
Ni6 -0.00123 0.00078 0.00208
Ni7 -0.00215 0.00065 -0.00101
Ni8 0.00092 -0.00106 0.00204
Ni9 -0.00226 0.00198 -0.00053
Ni10 -0.00197 0.00117 -0.00208
Ni11 0.00047 -0.00074 -0.00069
Ni12 0.00041 0.00031 -0.00092
Ni13 0.00040 -0.00050 0.00113
Ni14 -0.01639 0.01650 0.00562
Ni15 0.00058 0.00071 -0.00016
Ni16 -0.00043 0.00127 0.00114
Ni17 -0.03483 -0.01439 0.01590
Ni18 -0.00098 -0.00007 0.00330
Ni19 -0.00095 -0.00055 -0.00126
Ni20 -0.00075 -0.00088 0.00025
Ni21 -0.00620 0.00436 -0.02308
Ni22 -0.00856 -0.00005 0.00611
Ni23 -0.00089 0.00038 0.00005
Ni24 0.00016 -0.00057 -0.00331
In1 -0.00251 0.00035 -0.00460
In2 0.00033 0.00018 -0.00208
In3 0.00423 -0.00408 -0.00635
In4 -0.00381 -0.00132 -0.00458
In5 -0.00207 0.00022 0.00368
In6 -0.00060 0.00067 0.00380
In7 0.00091 0.00095 0.00977
In8 0.00033 -0.00072 0.00091
In9 -0.00246 0.00158 -0.00012
In10 0.00071 -0.00133 0.00135
In11 0.00378 -0.00120 -0.00557
In12 -0.00319 -0.00086 -0.00112
In13 -0.00106 0.00188 0.00238
In14 -0.00023 0.00292 0.00649
In15 0.00074 0.00164 0.00471
In16 0.00126 0.00164 0.00195

Si15 moved by -0.00338 0.01462 -0.00001
Si1 -0.00029 0.00024 -0.00150
Si2 0.00056 0.01042 0.00679
Si3 0.00016 0.01214 0.00276
Si4 0.00011 -0.00002 -0.00176
Si5 -0.00175 0.00086 -0.00135
Si6 0.00231 -0.00532 0.00022
Si7 0.00007 0.00090 -0.00199
Si8 0.00032 0.00053 -0.00380
Si9 -0.00152 -0.00224 -0.00257
Si10 0.00112 -0.00030 0.00216
Si11 -0.00082 0.00126 0.00353
Si12 -0.00139 0.00115 -0.00272
Si13 0.00014 0.00025 -0.00157
Si14 -0.00302 -0.00444 0.00666
Si15 0.06219 -0.15384 0.01167
Si16 0.00006 0.00024 -0.00165
Si17 -0.00184 0.00111 0.00130
Si18 0.00189 0.03366 -0.01834
Si19 -0.00081 0.00030 0.00149
Si20 0.00037 -0.00096 -0.00262
Si21 0.00121 0.00182 -0.00250
Si22 -0.00102 0.00127 -0.00346
Si23 -0.00117 -0.00052 0.00204
Si24 0.00228 -0.00172 -0.00140
Ni1 0.00038 -0.00078 0.00024
Ni2 -0.03425 0.02534 -0.00416
Ni3 -0.00007 -0.00061 -0.00061
Ni4 0.00041 0.00085 0.00166
Ni5 0.00610 0.03655 0.01557
Ni6 -0.00125 0.00072 0.00209
Ni7 -0.00121 0.00183 -0.00102
Ni8 0.00093 -0.00108 0.00200
Ni9 -0.00242 0.00185 -0.00052
Ni10 -0.00227 0.00076 -0.00212
Ni11 0.00051 -0.00070 -0.00072
Ni12 0.00057 0.00025 -0.00094
Ni13 0.00047 -0.00066 0.00048
Ni14 -0.01943 0.01255 0.00570
Ni15 0.00046 0.00066 -0.00018
Ni16 -0.00024 0.00118 0.00122
Ni17 0.00379 0.00663 -0.00287
Ni18 -0.00033 0.00071 0.00334
Ni19 -0.00017 0.00042 -0.00129
Ni20 -0.00070 -0.00088 0.00030
Ni21 -0.00539 0.00525 -0.02320
Ni22 -0.00261 0.00748 0.00612
Ni23 -0.00084 0.00031 0.00008
Ni24 0.00004 -0.00047 -0.00320
In1 -0.00117 0.00203 -0.00461
In2 0.00129 0.00007 0.00090
In3 0.00424 -0.00416 -0.00630
In4 -0.00380 -0.00124 -0.00456
In5 -0.00204 0.00023 0.00369
In6 -0.00063 0.00060 0.00377
In7 0.00070 0.00070 0.00977
In8 0.00031 -0.00077 0.00081
In9 -0.00214 0.00197 -0.00021
In10 0.00041 -0.00042 -0.00161
In11 0.00376 -0.00115 -0.00551
In12 -0.00320 -0.00094 -0.00117
In13 -0.00113 0.00195 0.00239
In14 -0.00022 0.00287 0.00655
In15 0.00070 0.00165 0.00475
In16 0.00128 0.00165 0.00199

Si15 moved by 0.00338 -0.01462 0.00001
Si1 -0.00036 0.00025 -0.00133
Si2 0.00262 -0.01214 0.00464
Si3 -0.00116 -0.01220 0.00416
Si4 0.00005 0.00048 -0.00182
Si5 -0.00172 0.00062 0.00001
Si6 0.00027 0.00426 -0.00273
Si7 -0.00172 0.00126 0.00029
Si8 0.00027 0.00053 -0.00389
Si9 -0.00148 -0.00221 -0.00257
Si10 0.00139 -0.00069 -0.00154
Si11 -0.00128 0.00024 0.00426
Si12 -0.00138 0.00111 -0.00273
Si13 0.00029 0.00003 -0.00189
Si14 0.00506 0.00265 0.00345
Si15 -0.06482 0.15478 -0.00579
Si16 0.00002 0.00006 -0.00173
Si17 -0.00143 0.00141 -0.00169
Si18 0.00114 -0.03807 0.01645
Si19 -0.00188 0.00117 -0.00152
Si20 0.00034 -0.00085 -0.00274
Si21 0.00114 0.00174 -0.00242
Si22 0.00302 -0.00226 0.00390
Si23 -0.00031 0.00012 0.00162
Si24 0.00228 -0.00163 -0.00158
Ni1 0.00086 -0.00064 -0.00065
Ni2 0.03622 -0.02660 0.00660
Ni3 -0.00005 -0.00051 -0.00064
Ni4 0.00058 0.00058 0.00197
Ni5 -0.00627 -0.03370 -0.01927
Ni6 -0.00095 0.00061 0.00289
Ni7 -0.00082 -0.00050 -0.00038
Ni8 0.00105 -0.00103 0.00193
Ni9 0.00203 -0.00145 -0.00164
Ni10 0.00040 -0.00074 -0.00173
Ni11 0.00019 -0.00050 -0.00093
Ni12 0.00022 0.00000 -0.00063
Ni13 0.00023 -0.00086 0.00070
Ni14 0.01878 -0.01175 -0.00591
Ni15 0.00058 0.00078 -0.00029
Ni16 -0.00029 0.00122 0.00134
Ni17 -0.00372 -0.00513 -0.00238
Ni18 -0.00077 -0.00029 0.00323
Ni19 -0.00107 -0.00043 -0.00276
Ni20 -0.00079 -0.00096 0.00023
Ni21 0.00523 -0.00508 0.02000
Ni22 0.00389 -0.01006 -0.00964
Ni23 -0.00087 0.00034 0.00015
Ni24 0.00045 -0.00024 -0.00311
In1 0.00153 -0.00276 -0.00045
In2 -0.00005 -0.00025 -0.00238
In3 0.00426 -0.00398 -0.00639
In4 -0.00372 -0.00138 -0.00454
In5 -0.00221 0.00020 0.00361
In6 -0.00058 0.00043 0.00365
In7 0.00118 0.00084 0.00972
In8 0.00038 -0.00075 0.00098
In9 0.00149 -0.00154 -0.00599
In10 0.00104 -0.00098 0.00099
In11 0.00378 -0.00115 -0.00551
In12 -0.00318 -0.00092 -0.00112
In13 -0.00105 0.00199 0.00251
In14 -0.00009 0.00302 0.00641
In15 0.00049 0.00179 0.00464
In16 0.00127 0.00171 0.00198

Si15 moved by -0.00113 -0.00078 0.01494
Si1 -0.00031 0.00022 -0.00114
Si2 0.00113 -0.00114 0.00148
Si3 -0.00063 -0.00168 -0.00084
Si4 0.00006 0.00025 -0.00172
Si5 -0.00167 0.00067 0.00041
Si6 0.01318 0.00476 0.00498
Si7 -0.00398 -0.00333 0.00543
Si8 0.00037 0.00049 -0.00375
Si9 -0.00147 -0.00218 -0.00258
Si10 -0.00041 0.00084 0.00464
Si11 -0.00139 0.00080 0.00459
Si12 -0.00134 0.00109 -0.00272
Si13 0.00025 0.00013 -0.00142
Si14 0.00028 -0.00007 0.00060
Si15 0.00273 0.01309 -0.14676
Si16 0.00002 0.00018 -0.00158
Si17 -0.00200 0.00155 0.00190
Si18 -0.00014 -0.01846 0.00712
Si19 0.00217 0.00480 0.00599
Si20 0.00041 -0.00095 -0.00270
Si21 0.00114 0.00172 -0.00246
Si22 0.00427 -0.00321 0.00852
Si23 -0.00090 0.00010 0.00236
Si24 0.00221 -0.00163 -0.00153
Ni1 0.00073 -0.00093 -0.00066
Ni2 0.00054 -0.00019 0.00694
Ni3 -0.00012 -0.00058 -0.00074
Ni4 0.00047 0.00072 0.00160
Ni5 -0.00060 0.01458 0.01019
Ni6 -0.00113 0.00068 0.00265
Ni7 -0.00116 0.00065 -0.00013
Ni8 0.00103 -0.00108 0.00198
Ni9 0.00052 -0.00044 -0.00035
Ni10 -0.00250 0.00138 -0.00159
Ni11 0.00054 -0.00078 -0.00094
Ni12 0.00027 0.00028 -0.00110
Ni13 0.00061 -0.00081 0.00019
Ni14 -0.00190 0.00211 0.00158
Ni15 0.00054 0.00078 -0.00033
Ni16 -0.00031 0.00121 0.00105
Ni17 -0.01981 -0.00548 0.01307
Ni18 -0.00060 0.00016 0.00155
Ni19 -0.00082 0.00011 -0.00080
Ni20 -0.00071 -0.00096 0.00027
Ni21 0.01660 -0.01366 0.04758
Ni22 -0.00620 0.00326 0.01801
Ni23 -0.00089 0.00032 0.00010
Ni24 0.00006 -0.00023 -0.00359
In1 0.00109 -0.00140 0.00115
In2 0.00207 0.00093 0.00232
In3 0.00425 -0.00404 -0.00636
In4 -0.00377 -0.00129 -0.00455
In5 -0.00223 0.00024 0.00366
In6 -0.00061 0.00051 0.00365
In7 0.00107 0.00068 0.00974
In8 0.00041 -0.00076 0.00093
In9 -0.00286 0.00216 0.00211
In10 0.00015 -0.00249 0.00311
In11 0.00382 -0.00117 -0.00554
In12 -0.00315 -0.00090 -0.00121
In13 -0.00113 0.00198 0.00249
In14 -0.00033 0.00304 0.00643
In15 0.00077 0.00171 0.00471
In16 0.00132 0.00167 0.00204

Si15 moved by 0.00113 0.00078 -0.01494
Si1 -0.00033 0.00028 -0.00169
Si2 0.00207 -0.00055 0.01011
Si3 -0.00037 0.00161 0.00780
Si4 0.00010 0.00020 -0.00187
Si5 -0.00180 0.00083 -0.00175
Si6 -0.01014 -0.00556 -0.00750
Si7 0.00239 0.00563 -0.00719
Si8 0.00022 0.00058 -0.00393
Si9 -0.00153 -0.00227 -0.00256
Si10 0.00297 -0.00188 -0.00409
Si11 -0.00072 0.00071 0.00319
Si12 -0.00143 0.00117 -0.00273
Si13 0.00018 0.00015 -0.00203
Si14 0.00177 -0.00172 0.00961
Si15 -0.00275 -0.01232 0.16017
Si16 0.00007 0.00012 -0.00180
Si17 -0.00127 0.00096 -0.00225
Si18 0.00336 0.01518 -0.01003
Si19 -0.00494 -0.00345 -0.00607
Si20 0.00031 -0.00086 -0.00267
Si21 0.00121 0.00184 -0.00247
Si22 -0.00234 0.00229 -0.00826
Si23 -0.00058 -0.00051 0.00129
Si24 0.00235 -0.00172 -0.00144
Ni1 0.00051 -0.00049 0.00031
Ni2 -0.00144 0.00072 -0.00490
Ni3 0.00001 -0.00054 -0.00051
Ni4 0.00051 0.00071 0.00202
Ni5 -0.00006 -0.01371 -0.01535
Ni6 -0.00108 0.00064 0.00232
Ni7 -0.00087 0.00068 -0.00129
Ni8 0.00096 -0.00103 0.00195
Ni9 -0.00091 0.00083 -0.00185
Ni10 0.00066 -0.00135 -0.00231
Ni11 0.00016 -0.00043 -0.00072
Ni12 0.00053 -0.00005 -0.00047
Ni13 0.00009 -0.00072 0.00102
Ni14 0.00315 -0.00251 -0.00228
Ni15 0.00050 0.00065 -0.00015
Ni16 -0.00022 0.00119 0.00152
Ni17 0.01884 0.00641 -0.01793
Ni18 -0.00051 0.00026 0.00499
Ni19 -0.00042 -0.00011 -0.00332
Ni20 -0.00078 -0.00088 0.00026
Ni21 -0.01843 0.01527 -0.05380
Ni22 0.00841 -0.00660 -0.02303
Ni23 -0.00082 0.00033 0.00013
Ni24 0.00045 -0.00047 -0.00270
In1 -0.00075 0.00061 -0.00622
In2 -0.00079 -0.00107 -0.00373
In3 0.00425 -0.00411 -0.00633
In4 -0.00376 -0.00133 -0.00454
In5 -0.00202 0.00019 0.00364
In6 -0.00060 0.00052 0.00376
In7 0.00082 0.00086 0.00974
In8 0.00027 -0.00076 0.00085
In9 0.00212 -0.00160 -0.00825
In10 0.00129 0.00101 -0.00364
In11 0.00372 -0.00113 -0.00548
In12 -0.00323 -0.00096 -0.00108
In13 -0.00105 0.00195 0.00241
In14 0.00002 0.00286 0.00652
In15 0.00043 0.00174 0.00467
In16 0.00123 0.00169 0.00194

Si16 moved by 0.01500 -0.00001 0.00006
Si1 -0.00292 -0.00436 -0.00307
Si2 0.00161 -0.00085 0.00579
Si3 -0.00042 0.00007 0.00340
Si4 0.01191 0.00333 -0.00100
Si5 0.03271 0.00890 0.01641
Si6 0.00150 -0.00047 -0.00055
Si7 -0.00086 0.00118 -0.00087
Si8 0.00017 0.00121 -0.00528
Si9 -0.00078 -0.00269 -0.00442
Si10 0.00126 -0.00047 0.00036
Si11 -0.00106 0.00072 0.00388
Si12 -0.00164 0.00080 -0.00302
Si13 0.01179 0.00177 -0.00240
Si14 0.00117 -0.00100 0.00491
Si15 -0.00095 0.00037 0.00403
Si16 -0.16484 0.02652 -0.00020
Si17 -0.00662 0.00080 -0.00147
Si18 0.00150 -0.00155 -0.00290
Si19 -0.00141 0.00074 -0.00009
Si20 -0.00007 -0.00016 -0.00130
Si21 0.00247 0.00047 0.00045
Si22 0.00100 -0.00048 0.00017
Si23 -0.00077 -0.00018 0.00171
Si24 0.00236 -0.00138 -0.00154
Ni1 0.02948 -0.02519 0.00513
Ni2 -0.00020 0.00032 0.00110
Ni3 0.00156 -0.00193 -0.00149
Ni4 0.00123 -0.00030 0.00199
Ni5 -0.00032 0.00012 -0.00230
Ni6 0.00375 0.00537 0.00251
Ni7 -0.00101 0.00064 -0.00079
Ni8 0.00230 -0.00123 0.00227
Ni9 -0.00023 0.00013 -0.00110
Ni10 -0.00096 0.00000 -0.00186
Ni11 0.00036 -0.00055 -0.00079
Ni12 0.00042 0.00013 -0.00074
Ni13 0.01983 -0.01942 -0.00544
Ni14 0.00055 -0.00039 -0.00064
Ni15 0.00680 -0.00264 0.01680
Ni16 0.01029 -0.00153 -0.01018
Ni17 0.00041 0.00098 -0.00262
Ni18 0.03305 0.01483 -0.01461
Ni19 -0.00058 -0.00006 -0.00199
Ni20 -0.00052 -0.00055 -0.00029
Ni21 -0.00011 0.00018 -0.00142
Ni22 0.00072 -0.00132 -0.00145
Ni23 -0.00081 0.00067 0.00020
Ni24 0.00023 -0.00035 -0.00314
In1 0.00043 -0.00064 -0.00130
In2 0.00327 -0.00074 0.00129
In3 0.00427 -0.00407 -0.00638
In4 -0.00373 -0.00131 -0.00458
In5 -0.00207 0.00010 0.00366
In6 -0.00060 0.00048 0.00374
In7 0.00096 0.00078 0.00969
In8 0.00032 -0.00088 0.00091
In9 -0.00029 0.00083 -0.00479
In10 0.00293 -0.00210 -0.00336
In11 0.00369 -0.00116 -0.00554
In12 -0.00322 -0.00094 -0.00115
In13 -0.00114 0.00208 0.00235
In14 -0.00011 0.00293 0.00648
In15 0.00058 0.00170 0.00477
In16 0.00134 0.00173 0.00207

Si16 moved by -0.01500 0.00001 -0.00006
Si1 0.00228 0.00482 0.00021
Si2 0.00160 -0.00088 0.00569
Si3 -0.00059 -0.00011 0.00358
Si4 -0.01175 -0.00286 -0.00252
Si5 -0.03784 -0.00799 -0.01879
Si6 0.00123 -0.00044 -0.00186
Si7 -0.00082 0.00101 -0.00082
Si8 0.00043 -0.00016 -0.00241
Si9 -0.00223 -0.00173 -0.00072
Si10 0.00123 -0.00051 0.00027
Si11 -0.00105 0.00078 0.00391
Si12 -0.00113 0.00145 -0.00244
Si13 -0.01133 -0.00151 -0.00100
Si14 0.00091 -0.00078 0.00519
Si15 -0.00047 0.00044 0.00411
Si16 0.16509 -0.02715 -0.00084
Si17 0.00322 0.00154 0.00117
Si18 0.00174 -0.00109 -0.00003
Si19 -0.00127 0.00071 0.00006
Si20 0.00076 -0.00163 -0.00407
Si21 -0.00012 0.00308 -0.00540
Si22 0.00100 -0.00050 0.00026
Si23 -0.00070 -0.00023 0.00195
Si24 0.00220 -0.00196 -0.00144
Ni1 -0.03016 0.02572 -0.00582
Ni2 -0.00034 -0.00007 0.00104
Ni3 -0.00167 0.00080 0.00026
Ni4 -0.00027 0.00172 0.00163
Ni5 -0.00047 0.00037 -0.00292
Ni6 -0.00586 -0.00392 0.00254
Ni7 -0.00102 0.00069 -0.00061
Ni8 -0.00032 -0.00089 0.00166
Ni9 -0.00016 0.00026 -0.00105
Ni10 -0.00090 0.00004 -0.00199
Ni11 0.00034 -0.00066 -0.00086
Ni12 0.00037 0.00011 -0.00084
Ni13 -0.01764 0.01636 0.00633
Ni14 0.00048 0.00016 0.00019
Ni15 -0.00584 0.00404 -0.01701
Ni16 -0.01089 0.00404 0.01315
Ni17 -0.00046 0.00038 -0.00252
Ni18 -0.03205 -0.01327 0.01970
Ni19 -0.00066 0.00005 -0.00213
Ni20 -0.00098 -0.00129 0.00075
Ni21 -0.00002 0.00014 -0.00143
Ni22 0.00047 -0.00119 -0.00172
Ni23 -0.00091 -0.00003 0.00002
Ni24 0.00026 -0.00035 -0.00317
In1 -0.00008 -0.00012 -0.00382
In2 -0.00200 0.00061 -0.00284
In3 0.00423 -0.00408 -0.00631
In4 -0.00380 -0.00131 -0.00451
In5 -0.00218 0.00033 0.00364
In6 -0.00061 0.00055 0.00369
In7 0.00092 0.00076 0.00980
In8 0.00036 -0.00064 0.00087
In9 -0.00035 -0.00037 -0.00145
In10 -0.00150 0.00065 0.00271
In11 0.00386 -0.00114 -0.00548
In12 -0.00316 -0.00092 -0.00114
In13 -0.00104 0.00186 0.00255
In14 -0.00020 0.00296 0.00649
In15 0.00061 0.00174 0.00462
In16 0.00121 0.00163 0.00190

Si16 moved by -0.00338 0.01462 -0.00001
Si1 -0.00126 0.01144 -0.00024
Si2 0.00163 -0.00087 0.00567
Si3 -0.00046 -0.00025 0.00349
Si4 0.00081 0.01250 -0.00238
Si5 -0.00085 -0.00390 0.00073
Si6 0.00140 -0.00035 -0.00192
Si7 -0.00079 0.00112 -0.00079
Si8 0.00104 0.00008 -0.00486
Si9 -0.00212 -0.00154 -0.00053
Si10 0.00124 -0.00055 0.00033
Si11 -0.00105 0.00080 0.00391
Si12 -0.00106 0.00149 -0.00273
Si13 -0.00366 -0.00329 -0.00024
Si14 0.00097 -0.00078 0.00522
Si15 -0.00071 0.00049 0.00411
Si16 0.06366 -0.15100 0.00037
Si17 -0.00152 0.03708 -0.01825
Si18 0.00142 -0.00147 -0.00004
Si19 -0.00132 0.00068 0.00008
Si20 0.00108 -0.00110 -0.00139
Si21 -0.00030 0.00301 -0.00553
Si22 0.00101 -0.00045 0.00020
Si23 -0.00075 -0.00029 0.00185
Si24 0.00196 -0.00196 -0.00105
Ni1 -0.03209 0.02261 -0.00594
Ni2 -0.00053 0.00011 0.00142
Ni3 -0.00167 0.00090 -0.00019
Ni4 -0.00066 0.00129 0.00167
Ni5 -0.00054 0.00023 -0.00291
Ni6 0.00457 0.03304 0.01890
Ni7 -0.00111 0.00067 -0.00067
Ni8 0.00059 0.00015 0.00162
Ni9 -0.00020 0.00018 -0.00111
Ni10 -0.00102 0.00012 -0.00207
Ni11 0.00035 -0.00061 -0.00086
Ni12 0.00039 0.00016 -0.00076
Ni13 -0.02074 0.01304 0.00657
Ni14 0.00064 0.00000 -0.00032
Ni15 -0.00427 0.00626 -0.01768
Ni16 -0.00484 0.01062 0.01258
Ni17 0.00018 0.00115 -0.00248
Ni18 0.00314 0.00611 0.00318
Ni19 -0.00064 0.00005 -0.00201
Ni20 -0.00016 -0.00071 0.00079
Ni21 -0.00011 0.00010 -0.00136
Ni22 0.00061 -0.00130 -0.00170
Ni23 -0.00112 0.00016 0.00009
Ni24 0.00027 -0.00038 -0.00319
In1 0.00077 -0.00022 -0.00093
In2 -0.00056 0.00232 -0.00287
In3 0.00423 -0.00403 -0.00635
In4 -0.00374 -0.00135 -0.00453
In5 -0.00231 0.00019 0.00368
In6 -0.00061 0.00052 0.00369
In7 0.00097 0.00081 0.00980
In8 0.00037 -0.00070 0.00086
In9 -0.00069 0.00054 -0.00434
In10 -0.00106 0.00101 0.00255
In11 0.00377 -0.00116 -0.00554
In12 -0.00316 -0.00088 -0.00114
In13 -0.00102 0.00193 0.00250
In14 -0.00013 0.00289 0.00649
In15 0.00060 0.00170 0.00463
In16 0.00117 0.00160 0.00189

Si16 moved by 0.00338 -0.01462 0.00001
Si1 0.00064 -0.01097 -0.00253
Si2 0.00157 -0.00086 0.00581
Si3 -0.00055 0.00020 0.00348
Si4 -0.00065 -0.01203 -0.00115
Si5 -0.00247 0.00556 -0.00197
Si6 0.00134 -0.00055 -0.00050
Si7 -0.00089 0.00107 -0.00090
Si8 -0.00047 0.00100 -0.00284
Si9 -0.00089 -0.00291 -0.00461
Si10 0.00125 -0.00044 0.00031
Si11 -0.00106 0.00070 0.00388
Si12 -0.00172 0.00077 -0.00272
Si13 0.00411 0.00358 -0.00324
Si14 0.00111 -0.00100 0.00488
Si15 -0.00072 0.00032 0.00403
Si16 -0.06268 0.15144 -0.00163
Si17 -0.00158 -0.03287 0.01685
Si18 0.00181 -0.00118 -0.00289
Si19 -0.00136 0.00077 -0.00011
Si20 -0.00035 -0.00073 -0.00399
Si21 0.00266 0.00055 0.00059
Si22 0.00100 -0.00054 0.00023
Si23 -0.00072 -0.00011 0.00181
Si24 0.00260 -0.00140 -0.00193
Ni1 0.03102 -0.02265 0.00525
Ni2 0.00000 0.00015 0.00072
Ni3 0.00154 -0.00203 -0.00104
Ni4 0.00166 0.00017 0.00196
Ni5 -0.00025 0.00026 -0.00231
Ni6 -0.00738 -0.03399 -0.01540
Ni7 -0.00092 0.00067 -0.00073
Ni8 0.00139 -0.00226 0.00232
Ni9 -0.00019 0.00022 -0.00104
Ni10 -0.00085 -0.00008 -0.00179
Ni11 0.00035 -0.00060 -0.00079
Ni12 0.00040 0.00009 -0.00083
Ni13 0.02326 -0.01567 -0.00568
Ni14 0.00039 -0.00023 -0.00014
Ni15 0.00536 -0.00474 0.01756
Ni16 0.00418 -0.00815 -0.00956
Ni17 -0.00023 0.00022 -0.00266
Ni18 -0.00432 -0.00582 0.00348
Ni19 -0.00060 -0.00006 -0.00212
Ni20 -0.00132 -0.00113 -0.00032
Ni21 -0.00002 0.00022 -0.00149
Ni22 0.00058 -0.00121 -0.00147
Ni23 -0.00058 0.00049 0.00014
Ni24 0.00022 -0.00032 -0.00311
In1 -0.00044 -0.00054 -0.00420
In2 0.00177 -0.00253 0.00132
In3 0.00426 -0.00412 -0.00634
In4 -0.00379 -0.00127 -0.00457
In5 -0.00194 0.00024 0.00362
In6 -0.00059 0.00051 0.00373
In7 0.00091 0.00074 0.00969
In8 0.00032 -0.00082 0.00093
In9 0.00007 -0.00010 -0.00189
In10 0.00255 -0.00240 -0.00319
In11 0.00378 -0.00114 -0.00548
In12 -0.00322 -0.00098 -0.00115
In13 -0.00116 0.00200 0.00240
In14 -0.00018 0.00300 0.00648
In15 0.00060 0.00174 0.00477
In16 0.00138 0.00176 0.00208

Si16 moved by -0.00113 -0.00078 0.01494
Si1 -0.00080 0.00002 -0.00626
Si2 0.00163 -0.00092 0.00605
Si3 -0.00055 0.00005 0.00357
Si4 -0.00029 -0.00124 -0.00627
Si5 0.00917 0.00556 0.00564
Si6 0.00150 -0.00060 -0.00012
Si7 -0.00078 0.00106 -0.00076
Si8 -0.00335 -0.00434 0.00302
Si9 -0.00329 -0.00077 0.00237
Si10 0.00131 -0.00050 0.00032
Si11 -0.00103 0.00072 0.00387
Si12 -0.00177 0.00117 -0.00233
Si13 -0.00111 0.00067 -0.00613
Si14 0.00103 -0.00090 0.00549
Si15 -0.00073 0.00044 0.00418
Si16 0.01160 0.00680 -0.15498
Si17 -0.00298 -0.01451 0.00803
Si18 0.00128 -0.00098 0.00066
Si19 -0.00130 0.00065 -0.00003
Si20 0.00416 0.00356 0.00352
Si21 0.00389 -0.00066 0.00470
Si22 0.00100 -0.00052 0.00020
Si23 -0.00080 -0.00021 0.00179
Si24 0.00194 -0.00126 -0.00109
Ni1 0.00146 -0.00119 0.00641
Ni2 -0.00015 -0.00014 0.00042
Ni3 0.00063 -0.00132 0.00014
Ni4 -0.00058 0.00184 0.00225
Ni5 -0.00044 0.00030 -0.00249
Ni6 -0.00165 0.01419 0.01501
Ni7 -0.00107 0.00067 -0.00052
Ni8 0.00098 -0.00135 0.00242
Ni9 -0.00027 0.00018 -0.00110
Ni10 -0.00092 0.00001 -0.00217
Ni11 0.00038 -0.00055 -0.00077
Ni12 0.00042 0.00007 -0.00074
Ni13 -0.00294 0.00201 0.00253
Ni14 0.00081 -0.00012 -0.00079
Ni15 0.01482 -0.01155 0.04467
Ni16 -0.01094 0.01005 0.02769
Ni17 -0.00007 0.00063 -0.00428
Ni18 -0.01933 -0.00563 0.01896
Ni19 -0.00060 0.00000 -0.00196
Ni20 -0.00074 -0.00107 0.00135
Ni21 -0.00009 0.00026 -0.00151
Ni22 0.00052 -0.00119 -0.00190
Ni23 -0.00094 0.00029 -0.00017
Ni24 0.00025 -0.00035 -0.00317
In1 0.00155 0.00063 0.00035
In2 0.00145 -0.00115 0.00291
In3 0.00421 -0.00406 -0.00640
In4 -0.00371 -0.00132 -0.00462
In5 -0.00205 0.00021 0.00362
In6 -0.00054 0.00049 0.00381
In7 0.00089 0.00076 0.00966
In8 0.00037 -0.00071 0.00067
In9 -0.00093 -0.00145 0.00029
In10 -0.00170 0.00106 0.00490
In11 0.00364 -0.00107 -0.00556
In12 -0.00315 -0.00095 -0.00125
In13 -0.00098 0.00177 0.00259
In14 -0.00008 0.00292 0.00644
In15 0.00054 0.00175 0.00476
In16 0.00122 0.00181 0.00210

Si16 moved by 0.00113 0.00078 -0.01494
Si1 0.00017 0.00045 0.00333
Si2 0.00158 -0.00082 0.00543
Si3 -0.00046 -0.00008 0.00340
Si4 0.00044 0.00173 0.00270
Si5 -0.01293 -0.00417 -0.00688
Si6 0.00124 -0.00030 -0.00230
Si7 -0.00089 0.00113 -0.00093
Si8 0.00385 0.00529 -0.01064
Si9 0.00023 -0.00363 -0.00740
Si10 0.00117 -0.00049 0.00032
Si11 -0.00108 0.00078 0.00392
Si12 -0.00099 0.00109 -0.00312
Si13 0.00155 -0.00039 0.00257
Si14 0.00105 -0.00088 0.00461
Si15 -0.00070 0.00037 0.00396
Si16 -0.01245 -0.00682 0.14655
Si17 -0.00028 0.01765 -0.00844
Si18 0.00196 -0.00166 -0.00363
Si19 -0.00138 0.00080 -0.00001
Si20 -0.00334 -0.00526 -0.00885
Si21 -0.00146 0.00415 -0.00946
Si22 0.00101 -0.00047 0.00023
Si23 -0.00068 -0.00020 0.00187
Si24 0.00262 -0.00209 -0.00189
Ni1 0.00010 -0.00047 -0.00672
Ni2 -0.00039 0.00040 0.00168
Ni3 -0.00076 0.00020 -0.00133
Ni4 0.00156 -0.00040 0.00144
Ni5 -0.00034 0.00019 -0.00274
Ni6 -0.00068 -0.01326 -0.01012
Ni7 -0.00097 0.00066 -0.00087
Ni8 0.00099 -0.00075 0.00152
Ni9 -0.00013 0.00022 -0.00105
Ni10 -0.00095 0.00003 -0.00168
Ni11 0.00032 -0.00066 -0.00087
Ni12 0.00038 0.00017 -0.00085
Ni13 0.00340 -0.00336 -0.00111
Ni14 0.00022 -0.00010 0.00030
Ni15 -0.01236 0.01183 -0.04216
Ni16 0.00924 -0.00663 -0.02300
Ni17 0.00003 0.00074 -0.00083
Ni18 0.01917 0.00651 -0.01273
Ni19 -0.00064 0.00000 -0.00216
Ni20 -0.00075 -0.00079 -0.00083
Ni21 -0.00004 0.00006 -0.00135
Ni22 0.00068 -0.00132 -0.00126
Ni23 -0.00079 0.00035 0.00039
Ni24 0.00025 -0.00035 -0.00313
In1 -0.00127 -0.00142 -0.00555
In2 -0.00022 0.00100 -0.00444
In3 0.00428 -0.00408 -0.00630
In4 -0.00382 -0.00130 -0.00447
In5 -0.00220 0.00022 0.00367
In6 -0.00067 0.00054 0.00361
In7 0.00099 0.00078 0.00983
In8 0.00032 -0.00081 0.00112
In9 0.00033 0.00197 -0.00661
In10 0.00327 -0.00258 -0.00561
In11 0.00391 -0.00123 -0.00547
In12 -0.00323 -0.00092 -0.00105
In13 -0.00120 0.00217 0.00231
In14 -0.00023 0.00298 0.00653
In15 0.00066 0.00169 0.00464
In16 0.00133 0.00155 0.00188

Si17 moved by 0.01500 -0.00001 0.00006
Si1 -0.00024 -0.00287 -0.01002
Si2 0.00158 -0.00070 0.00606
Si3 -0.00042 0.00002 0.00365
Si4 0.03643 0.00965 0.01325
Si5 0.01296 0.00362 0.00023
Si6 0.00274 -0.00004 0.00168
Si7 -0.00094 0.00117 -0.00083
Si8 0.00034 0.00110 -0.00309
Si9 -0.00154 -0.00213 -0.00294
Si10 0.00125 -0.00052 0.00032
Si11 -0.00108 0.00071 0.00382
Si12 -0.00145 0.00086 -0.00265
Si13 0.00434 0.00219 -0.00106
Si14 0.00109 -0.00075 0.00510
Si15 -0.00082 0.00019 0.00369
Si16 -0.00485 -0.00092 -0.00348
Si17 -0.18380 0.02084 0.01286
Si18 0.00269 -0.00096 -0.00347
Si19 -0.00131 0.00071 0.00001
Si20 0.00033 -0.00046 -0.00285
Si21 0.00123 0.00163 -0.00246
Si22 0.00109 -0.00051 0.00013
Si23 -0.00063 -0.00019 0.00178
Si24 0.00234 -0.00150 -0.00157
Ni1 0.04513 0.01406 -0.01773
Ni2 0.00047 0.00063 0.00180
Ni3 0.00011 -0.00195 -0.00212
Ni4 0.00080 0.00075 0.00252
Ni5 -0.00220 -0.00067 -0.00205
Ni6 0.01328 -0.01211 0.00466
Ni7 -0.00097 0.00074 -0.00048
Ni8 0.00135 -0.00128 0.00289
Ni9 -0.00006 0.00024 -0.00107
Ni10 -0.00115 0.00008 -0.00220
Ni11 0.00029 -0.00058 -0.00080
Ni12 0.00041 0.00004 -0.00088
Ni13 0.00341 0.00762 -0.00001
Ni14 0.00060 -0.00056 -0.00090
Ni15 0.00079 0.00013 -0.00059
Ni16 0.00102 0.00106 0.00042
Ni17 0.00098 0.00132 -0.00316
Ni18 0.04629 -0.03762 0.00572
Ni19 -0.00065 0.00002 -0.00179
Ni20 -0.00120 -0.00070 -0.00001
Ni21 -0.00004 0.00014 -0.00128
Ni22 0.00088 -0.00110 -0.00160
Ni23 -0.00078 0.00044 -0.00003
Ni24 0.00021 -0.00027 -0.00316
In1 0.00126 -0.00183 -0.00065
In2 0.01882 0.00457 0.01233
In3 0.00420 -0.00406 -0.00636
In4 -0.00375 -0.00129 -0.00457
In5 -0.00208 0.00026 0.00356
In6 -0.00062 0.00048 0.00372
In7 0.00095 0.00077 0.00965
In8 0.00034 -0.00078 0.00099
In9 0.00098 -0.00272 -0.02188
In10 -0.00158 -0.00328 -0.00200
In11 0.00372 -0.00113 -0.00552
In12 -0.00314 -0.00091 -0.00119
In13 -0.00106 0.00204 0.00243
In14 -0.00015 0.00293 0.00652
In15 0.00058 0.00171 0.00471
In16 0.00123 0.00172 0.00198

Si17 moved by -0.01500 0.00001 -0.00006
Si1 -0.00033 0.00336 0.00722
Si2 0.00164 -0.00104 0.00543
Si3 -0.00060 -0.00007 0.00333
Si4 -0.03466 -0.00859 -0.01573
Si5 -0.01641 -0.00218 -0.00158
Si6 -0.00001 -0.00086 -0.00414
Si7 -0.00074 0.00102 -0.00086
Si8 0.00025 -0.00004 -0.00461
Si9 -0.00145 -0.00232 -0.00220
Si10 0.00124 -0.00047 0.00032
Si11 -0.00103 0.00080 0.00397
Si12 -0.00132 0.00140 -0.00280
Si13 -0.00397 -0.00205 -0.00229
Si14 0.00099 -0.00103 0.00500
Si15 -0.00061 0.00064 0.00445
Si16 0.00498 0.00150 0.00002
Si17 0.18123 -0.01585 -0.01528
Si18 0.00055 -0.00172 0.00057
Si19 -0.00138 0.00074 -0.00004
Si20 0.00037 -0.00135 -0.00252
Si21 0.00112 0.00193 -0.00247
Si22 0.00092 -0.00047 0.00030
Si23 -0.00084 -0.00021 0.00188
Si24 0.00223 -0.00186 -0.00142
Ni1 -0.04666 -0.01682 0.01898
Ni2 -0.00100 -0.00036 0.00032
Ni3 -0.00024 0.00084 0.00092
Ni4 0.00016 0.00064 0.00110
Ni5 0.00144 0.00115 -0.00317
Ni6 -0.01666 0.01469 0.00037
Ni7 -0.00106 0.00059 -0.00092
Ni8 0.00063 -0.00084 0.00104
Ni9 -0.00033 0.00016 -0.00108
Ni10 -0.00072 -0.00003 -0.00165
Ni11 0.00041 -0.00063 -0.00085
Ni12 0.00038 0.00020 -0.00070
Ni13 -0.00283 -0.00938 0.00107
Ni14 0.00043 0.00033 0.00042
Ni15 0.00023 0.00132 0.00014
Ni16 -0.00156 0.00134 0.00212
Ni17 -0.00105 0.00006 -0.00198
Ni18 -0.04497 0.03558 0.00096
Ni19 -0.00059 -0.00002 -0.00234
Ni20 -0.00029 -0.00114 0.00055
Ni21 -0.00009 0.00017 -0.00158
Ni22 0.00031 -0.00141 -0.00156
Ni23 -0.00093 0.00021 0.00026
Ni24 0.00028 -0.00043 -0.00314
In1 -0.00095 0.00106 -0.00450
In2 -0.01813 -0.00489 -0.01451
In3 0.00429 -0.00409 -0.00634
In4 -0.00378 -0.00133 -0.00453
In5 -0.00217 0.00017 0.00374
In6 -0.00059 0.00055 0.00371
In7 0.00093 0.00077 0.00984
In8 0.00035 -0.00074 0.00080
In9 -0.00172 0.00320 0.01555
In10 0.00301 0.00168 0.00145
In11 0.00383 -0.00117 -0.00550
In12 -0.00324 -0.00095 -0.00110
In13 -0.00112 0.00190 0.00246
In14 -0.00016 0.00297 0.00645
In15 0.00061 0.00173 0.00469
In16 0.00131 0.00164 0.00199

Si17 moved by -0.00338 0.01462 -0.00001
Si1 -0.00316 -0.00052 0.00705
Si2 0.00171 -0.00081 0.00570
Si3 -0.00053 0.00008 0.00334
Si4 -0.00020 -0.00490 -0.00008
Si5 -0.00216 0.01570 -0.00151
Si6 0.00150 0.00065 0.00084
Si7 -0.00087 0.00111 -0.00086
Si8 0.00079 0.00077 -0.00465
Si9 -0.00165 -0.00223 -0.00264
Si10 0.00120 -0.00047 0.00032
Si11 -0.00110 0.00081 0.00388
Si12 -0.00164 0.00094 -0.00267
Si13 0.00143 0.00460 -0.00224
Si14 0.00118 -0.00091 0.00475
Si15 -0.00087 0.00027 0.00442
Si16 0.00076 0.03449 -0.01472
Si17 0.05613 -0.17024 -0.01631
Si18 0.00175 0.00012 -0.00432
Si19 -0.00125 0.00066 -0.00006
Si20 0.00071 -0.00081 -0.00253
Si21 0.00131 0.00174 -0.00216
Si22 0.00100 -0.00042 0.00028
Si23 -0.00072 -0.00017 0.00186
Si24 0.00239 -0.00159 -0.00157
Ni1 0.00861 0.00444 0.00019
Ni2 0.00006 0.00095 0.00031
Ni3 -0.00064 -0.00047 -0.00019
Ni4 0.00011 0.00195 0.00273
Ni5 -0.00005 0.00137 -0.00196
Ni6 -0.01823 0.01250 0.00044
Ni7 -0.00092 0.00070 -0.00099
Ni8 0.00131 -0.00145 0.00227
Ni9 -0.00015 0.00030 -0.00107
Ni10 -0.00084 -0.00017 -0.00167
Ni11 0.00039 -0.00071 -0.00080
Ni12 0.00048 0.00013 -0.00077
Ni13 0.00499 0.04797 0.01943
Ni14 0.00010 -0.00010 0.00037
Ni15 -0.00092 0.00058 0.00128
Ni16 -0.00028 0.00154 0.00057
Ni17 -0.00051 -0.00134 -0.00321
Ni18 -0.04493 0.03576 0.00095
Ni19 -0.00064 -0.00003 -0.00226
Ni20 -0.00104 -0.00063 -0.00068
Ni21 -0.00010 0.00018 -0.00160
Ni22 0.00069 -0.00092 -0.00151
Ni23 -0.00074 0.00046 0.00035
Ni24 0.00018 -0.00034 -0.00301
In1 -0.00151 0.00039 -0.00452
In2 -0.00113 -0.00294 0.00102
In3 0.00423 -0.00408 -0.00629
In4 -0.00381 -0.00129 -0.00456
In5 -0.00199 0.00029 0.00372
In6 -0.00058 0.00050 0.00373
In7 0.00092 0.00080 0.00972
In8 0.00031 -0.00075 0.00082
In9 -0.00365 0.00097 0.01572
In10 0.00123 0.01843 -0.01374
In11 0.00381 -0.00112 -0.00547
In12 -0.00317 -0.00095 -0.00109
In13 -0.00110 0.00196 0.00249
In14 -0.00014 0.00294 0.00646
In15 0.00059 0.00165 0.00472
In16 0.00135 0.00166 0.00200

Si17 moved by 0.00338 -0.01462 0.00001
Si1 0.00255 0.00094 -0.00985
Si2 0.00150 -0.00092 0.00578
Si3 -0.00048 -0.00012 0.00364
Si4 0.00009 0.00524 -0.00359
Si5 -0.00125 -0.01421 0.00016
Si6 0.00127 -0.00155 -0.00325
Si7 -0.00080 0.00108 -0.00084
Si8 -0.00020 0.00030 -0.00305
Si9 -0.00135 -0.00222 -0.00251
Si10 0.00129 -0.00052 0.00032
Si11 -0.00101 0.00070 0.00392
Si12 -0.00113 0.00132 -0.00278
Si13 -0.00089 -0.00424 -0.00111
Si14 0.00091 -0.00089 0.00536
Si15 -0.00058 0.00054 0.00372
Si16 -0.00090 -0.03583 0.01238
Si17 -0.06164 0.17153 0.01395
Si18 0.00148 -0.00275 0.00136
Si19 -0.00143 0.00079 0.00003
Si20 0.00000 -0.00099 -0.00284
Si21 0.00105 0.00181 -0.00276
Si22 0.00100 -0.00056 0.00015
Si23 -0.00076 -0.00023 0.00180
Si24 0.00218 -0.00176 -0.00141
Ni1 -0.00717 -0.00570 -0.00071
Ni2 -0.00061 -0.00071 0.00181
Ni3 0.00052 -0.00064 -0.00104
Ni4 0.00087 -0.00052 0.00087
Ni5 -0.00075 -0.00088 -0.00322
Ni6 0.01454 -0.01030 0.00459
Ni7 -0.00111 0.00063 -0.00042
Ni8 0.00067 -0.00066 0.00166
Ni9 -0.00024 0.00010 -0.00108
Ni10 -0.00102 0.00021 -0.00218
Ni11 0.00031 -0.00050 -0.00085
Ni12 0.00031 0.00012 -0.00081
Ni13 -0.00364 -0.04655 -0.01662
Ni14 0.00094 -0.00014 -0.00085
Ni15 0.00195 0.00087 -0.00171
Ni16 -0.00022 0.00089 0.00199
Ni17 0.00047 0.00269 -0.00196
Ni18 0.04678 -0.03719 0.00573
Ni19 -0.00060 0.00003 -0.00187
Ni20 -0.00044 -0.00121 0.00121
Ni21 -0.00002 0.00014 -0.00126
Ni22 0.00050 -0.00158 -0.00166
Ni23 -0.00097 0.00019 -0.00012
Ni24 0.00032 -0.00036 -0.00330
In1 0.00184 -0.00114 -0.00063
In2 0.00255 0.00284 -0.00243
In3 0.00426 -0.00406 -0.00641
In4 -0.00371 -0.00133 -0.00453
In5 -0.00225 0.00015 0.00358
In6 -0.00063 0.00052 0.00370
In7 0.00096 0.00074 0.00977
In8 0.00038 -0.00077 0.00097
In9 0.00299 -0.00040 -0.02206
In10 0.00024 -0.01929 0.01243
In11 0.00374 -0.00118 -0.00555
In12 -0.00322 -0.00091 -0.00120
In13 -0.00108 0.00198 0.00240
In14 -0.00017 0.00296 0.00650
In15 0.00060 0.00178 0.00468
In16 0.00120 0.00169 0.00198

Si17 moved by -0.00113 -0.00078 0.01494
Si1 -0.00863 0.00726 0.02074
Si2 0.00188 -0.00136 0.00553
Si3 0.00003 -0.00049 0.00458
Si4 0.01529 0.00531 0.00446
Si5 -0.00217 -0.00089 -0.00274
Si6 0.00394 0.00217 0.00100
Si7 -0.00096 0.00135 -0.00122
Si8 -0.00035 0.00095 -0.00334
Si9 -0.00192 -0.00215 -0.00195
Si10 0.00134 -0.00052 0.00042
Si11 -0.00115 0.00069 0.00391
Si12 -0.00115 0.00101 -0.00307
Si13 0.00043 -0.00083 0.00166
Si14 0.00157 -0.00104 0.00483
Si15 -0.00215 0.00163 0.00613
Si16 -0.00089 -0.02018 0.00634
Si17 0.02591 -0.00325 -0.10766
Si18 -0.00058 -0.00474 0.00138
Si19 -0.00166 0.00080 -0.00037
Si20 0.00092 -0.00149 -0.00167
Si21 0.00103 0.00220 -0.00197
Si22 0.00109 -0.00062 0.00039
Si23 -0.00074 -0.00015 0.00201
Si24 0.00221 -0.00168 -0.00120
Ni1 -0.02117 -0.00944 0.01040
Ni2 -0.00075 0.00030 0.00303
Ni3 0.00005 0.00071 -0.00146
Ni4 0.00194 0.00318 0.00503
Ni5 0.00026 0.00048 -0.00683
Ni6 -0.00509 0.00402 0.00080
Ni7 -0.00070 0.00045 -0.00097
Ni8 0.00135 -0.00191 0.00241
Ni9 -0.00041 0.00038 -0.00090
Ni10 -0.00084 -0.00007 -0.00165
Ni11 0.00022 -0.00047 -0.00084
Ni12 0.00037 0.00008 -0.00099
Ni13 0.00279 0.01412 0.00852
Ni14 0.00109 -0.00063 -0.00414
Ni15 -0.00048 0.00039 -0.00134
Ni16 -0.00241 -0.00095 0.00458
Ni17 -0.00015 0.00026 -0.00671
Ni18 -0.00564 0.00429 0.00186
Ni19 -0.00048 -0.00009 -0.00180
Ni20 0.00015 -0.00108 0.00090
Ni21 -0.00009 0.00016 -0.00145
Ni22 0.00062 -0.00132 -0.00131
Ni23 -0.00119 0.00062 -0.00030
Ni24 0.00032 -0.00036 -0.00341
In1 0.00158 -0.00146 -0.00174
In2 0.01161 0.00489 0.00410
In3 0.00424 -0.00400 -0.00617
In4 -0.00371 -0.00125 -0.00461
In5 -0.00195 0.00012 0.00376
In6 -0.00043 0.00046 0.00369
In7 0.00090 0.00083 0.00964
In8 0.00031 -0.00072 0.00072
In9 -0.01523 0.01238 0.03322
In10 -0.00143 -0.01444 0.00642
In11 0.00368 -0.00108 -0.00532
In12 -0.00324 -0.00093 -0.00116
In13 -0.00099 0.00182 0.00253
In14 -0.00009 0.00289 0.00660
In15 0.00058 0.00176 0.00468
In16 0.00112 0.00161 0.00202

Si17 moved by 0.00113 0.00078 -0.01494
Si1 0.00742 -0.00628 -0.02251
Si2 0.00134 -0.00037 0.00596
Si3 -0.00105 0.00045 0.00242
Si4 -0.01477 -0.00483 -0.00819
Si5 -0.00132 0.00238 0.00143
Si6 -0.00123 -0.00310 -0.00350
Si7 -0.00071 0.00084 -0.00047
Si8 0.00095 0.00011 -0.00434
Si9 -0.00109 -0.00230 -0.00320
Si10 0.00115 -0.00047 0.00023
Si11 -0.00096 0.00082 0.00388
Si12 -0.00162 0.00125 -0.00238
Si13 -0.00002 0.00110 -0.00513
Si14 0.00052 -0.00075 0.00527
Si15 0.00070 -0.00081 0.00203
Si16 0.00105 0.01982 -0.00977
Si17 -0.02872 0.00623 0.10899
Si18 0.00385 0.00214 -0.00440
Si19 -0.00102 0.00066 0.00034
Si20 -0.00015 -0.00037 -0.00362
Si21 0.00132 0.00137 -0.00296
Si22 0.00091 -0.00036 0.00004
Si23 -0.00074 -0.00026 0.00165
Si24 0.00236 -0.00168 -0.00176
Ni1 0.02148 0.00756 -0.01067
Ni2 0.00022 -0.00004 -0.00093
Ni3 -0.00013 -0.00181 0.00028
Ni4 -0.00093 -0.00174 -0.00145
Ni5 -0.00103 0.00001 0.00159
Ni6 0.00309 -0.00286 0.00400
Ni7 -0.00133 0.00088 -0.00045
Ni8 0.00064 -0.00020 0.00150
Ni9 0.00001 0.00003 -0.00126
Ni10 -0.00101 0.00010 -0.00218
Ni11 0.00049 -0.00074 -0.00080
Ni12 0.00043 0.00016 -0.00059
Ni13 -0.00195 -0.01523 -0.00736
Ni14 -0.00005 0.00039 0.00367
Ni15 0.00151 0.00100 0.00092
Ni16 0.00187 0.00334 -0.00207
Ni17 0.00010 0.00109 0.00152
Ni18 0.00399 -0.00344 0.00479
Ni19 -0.00076 0.00009 -0.00234
Ni20 -0.00163 -0.00077 -0.00038
Ni21 -0.00005 0.00017 -0.00141
Ni22 0.00058 -0.00120 -0.00186
Ni23 -0.00052 0.00004 0.00051
Ni24 0.00018 -0.00034 -0.00290
In1 -0.00124 0.00068 -0.00340
In2 -0.01060 -0.00510 -0.00564
In3 0.00425 -0.00415 -0.00652
In4 -0.00382 -0.00137 -0.00449
In5 -0.00229 0.00032 0.00355
In6 -0.00078 0.00057 0.00373
In7 0.00098 0.00071 0.00984
In8 0.00038 -0.00080 0.00106
In9 0.01557 -0.01274 -0.04168
In10 0.00285 0.01341 -0.00721
In11 0.00387 -0.00122 -0.00570
In12 -0.00314 -0.00093 -0.00113
In13 -0.00118 0.00211 0.00238
In14 -0.00022 0.00300 0.00637
In15 0.00062 0.00167 0.00471
In16 0.00143 0.00174 0.00196

Si18 moved by 0.01500 -0.00001 0.00006
Si1 -0.00037 0.00044 -0.00115
Si2 0.00127 -0.00351 -0.00194
Si3 0.03396 0.00875 0.01744
Si4 0.00017 0.00026 -0.00161
Si5 -0.00046 0.00128 0.00213
Si6 0.01601 0.00274 -0.00038
Si7 -0.00076 0.00138 -0.00024
Si8 0.00026 0.00058 -0.00382
Si9 -0.00147 -0.00225 -0.00260
Si10 0.00096 -0.00016 -0.00018
Si11 -0.00111 0.00034 0.00396
Si12 -0.00141 0.00108 -0.00283
Si13 0.00028 0.00027 -0.00171
Si14 0.00543 0.00141 0.00565
Si15 -0.00557 -0.00057 0.00199
Si16 -0.00008 -0.00008 -0.00205
Si17 -0.00057 0.00164 -0.00231
Si18 -0.18109 0.01086 0.01354
Si19 -0.00123 0.00135 -0.00030
Si20 0.00040 -0.00096 -0.00273
Si21 0.00117 0.00175 -0.00257
Si22 0.00127 -0.00092 0.00017
Si23 -0.00069 0.00009 0.00184
Si24 0.00229 -0.00169 -0.00144
Ni1 0.00136 -0.00023 0.00076
Ni2 0.04997 0.01758 -0.01932
Ni3 0.00012 -0.00049 -0.00065
Ni4 0.00023 0.00071 0.00160
Ni5 0.01402 -0.01276 -0.00094
Ni6 -0.00295 -0.00024 0.00307
Ni7 -0.00070 0.00053 0.00010
Ni8 0.00105 -0.00104 0.00224
Ni9 0.00032 -0.00159 -0.00249
Ni10 -0.00046 0.00003 -0.00105
Ni11 0.00036 -0.00041 -0.00092
Ni12 0.00056 0.00011 -0.00044
Ni13 0.00034 -0.00118 -0.00013
Ni14 0.00338 0.00926 -0.00015
Ni15 0.00060 0.00067 -0.00009
Ni16 0.00001 0.00139 0.00131
Ni17 0.04314 -0.03371 0.00014
Ni18 0.00044 0.00080 0.00283
Ni19 -0.00107 0.00020 -0.00240
Ni20 -0.00073 -0.00089 0.00048
Ni21 -0.00028 -0.00023 -0.00158
Ni22 0.00192 -0.00139 -0.00242
Ni23 -0.00089 0.00036 0.00013
Ni24 0.00034 -0.00025 -0.00323
In1 0.01870 0.00435 0.01122
In2 0.00175 -0.00157 0.00121
In3 0.00425 -0.00413 -0.00637
In4 -0.00375 -0.00127 -0.00451
In5 -0.00212 0.00022 0.00357
In6 -0.00060 0.00045 0.00371
In7 0.00099 0.00081 0.00975
In8 0.00035 -0.00083 0.00097
In9 -0.00273 -0.00198 -0.00478
In10 0.00234 -0.00381 -0.01936
In11 0.00376 -0.00108 -0.00561
In12 -0.00322 -0.00098 -0.00122
In13 -0.00113 0.00203 0.00247
In14 -0.00021 0.00294 0.00639
In15 0.00061 0.00179 0.00470
In16 0.00127 0.00173 0.00214

Si18 moved by -0.01500 0.00001 -0.00006
Si1 -0.00029 0.00006 -0.00168
Si2 0.00186 0.00178 0.01338
Si3 -0.03658 -0.00940 -0.01157
Si4 0.00000 0.00021 -0.00199
Si5 -0.00299 0.00021 -0.00342
Si6 -0.01328 -0.00359 -0.00202
Si7 -0.00092 0.00080 -0.00145
Si8 0.00033 0.00048 -0.00386
Si9 -0.00153 -0.00219 -0.00254
Si10 0.00151 -0.00082 0.00081
Si11 -0.00099 0.00116 0.00383
Si12 -0.00137 0.00118 -0.00263
Si13 0.00015 0.00000 -0.00174
Si14 -0.00330 -0.00305 0.00433
Si15 0.00409 0.00110 0.00623
Si16 0.00017 0.00036 -0.00134
Si17 -0.00270 0.00091 0.00190
Si18 0.18349 -0.01604 -0.01433
Si19 -0.00143 0.00010 0.00026
Si20 0.00033 -0.00085 -0.00264
Si21 0.00118 0.00181 -0.00236
Si22 0.00073 -0.00007 0.00026
Si23 -0.00078 -0.00050 0.00183
Si24 0.00227 -0.00167 -0.00154
Ni1 -0.00012 -0.00120 -0.00113
Ni2 -0.04764 -0.01594 0.01974
Ni3 -0.00023 -0.00064 -0.00059
Ni4 0.00075 0.00072 0.00203
Ni5 -0.01367 0.01205 -0.00433
Ni6 0.00071 0.00158 0.00191
Ni7 -0.00132 0.00081 -0.00149
Ni8 0.00093 -0.00107 0.00169
Ni9 -0.00069 0.00198 0.00029
Ni10 -0.00139 0.00005 -0.00279
Ni11 0.00033 -0.00080 -0.00072
Ni12 0.00023 0.00013 -0.00115
Ni13 0.00035 -0.00034 0.00133
Ni14 -0.00222 -0.00922 -0.00017
Ni15 0.00044 0.00077 -0.00038
Ni16 -0.00053 0.00102 0.00126
Ni17 -0.04557 0.03748 -0.00541
Ni18 -0.00153 -0.00039 0.00373
Ni19 -0.00017 -0.00020 -0.00172
Ni20 -0.00076 -0.00095 0.00005
Ni21 0.00017 0.00053 -0.00130
Ni22 -0.00072 -0.00112 -0.00071
Ni23 -0.00082 0.00029 0.00010
Ni24 0.00015 -0.00045 -0.00307
In1 -0.01783 -0.00498 -0.01565
In2 -0.00050 0.00141 -0.00267
In3 0.00424 -0.00402 -0.00632
In4 -0.00378 -0.00135 -0.00459
In5 -0.00213 0.00021 0.00373
In6 -0.00061 0.00058 0.00371
In7 0.00089 0.00073 0.00973
In8 0.00033 -0.00069 0.00082
In9 0.00213 0.00263 -0.00152
In10 -0.00076 0.00238 0.01884
In11 0.00379 -0.00122 -0.00541
In12 -0.00316 -0.00088 -0.00107
In13 -0.00104 0.00191 0.00242
In14 -0.00010 0.00295 0.00657
In15 0.00058 0.00165 0.00469
In16 0.00128 0.00162 0.00184

Si18 moved by -0.00338 0.01462 -0.00001
Si1 -0.00016 0.00027 -0.00147
Si2 -0.00092 -0.00169 0.01327
Si3 -0.00026 -0.00481 0.00548
Si4 0.00007 0.00037 -0.00196
Si5 -0.00161 0.00187 0.00143
Si6 0.00114 0.01451 -0.00209
Si7 -0.00046 0.00122 -0.00142
Si8 0.00027 0.00056 -0.00382
Si9 -0.00152 -0.00224 -0.00252
Si10 0.00087 -0.00020 0.00027
Si11 -0.00129 0.00042 0.00397
Si12 -0.00141 0.00120 -0.00267
Si13 0.00034 0.00014 -0.00204
Si14 0.00209 0.00377 0.00436
Si15 0.00049 0.03729 -0.01059
Si16 -0.00014 0.00000 -0.00131
Si17 -0.00149 0.00269 -0.00296
Si18 0.05681 -0.17480 -0.01527
Si19 -0.00078 0.00097 0.00030
Si20 0.00044 -0.00098 -0.00267
Si21 0.00118 0.00182 -0.00238
Si22 0.00120 -0.00083 0.00081
Si23 -0.00045 -0.00007 0.00172
Si24 0.00233 -0.00169 -0.00148
Ni1 0.00090 0.00020 -0.00104
Ni2 0.00823 0.00491 0.00101
Ni3 0.00003 -0.00042 -0.00064
Ni4 0.00059 0.00050 0.00201
Ni5 -0.01485 0.01023 -0.00429
Ni6 -0.00080 0.00172 0.00298
Ni7 -0.00079 0.00028 -0.00039
Ni8 0.00106 -0.00097 0.00166
Ni9 -0.00055 0.00001 -0.00096
Ni10 -0.00129 0.00114 -0.00094
Ni11 0.00027 -0.00059 -0.00064
Ni12 0.00035 0.00012 -0.00096
Ni13 -0.00004 -0.00078 0.00132
Ni14 0.00513 0.04920 0.01873
Ni15 0.00049 0.00081 -0.00040
Ni16 -0.00020 0.00146 0.00133
Ni17 -0.04608 0.03708 -0.00544
Ni18 -0.00095 -0.00174 0.00277
Ni19 -0.00094 0.00033 -0.00311
Ni20 -0.00082 -0.00101 0.00008
Ni21 -0.00183 0.00068 -0.00021
Ni22 0.00067 -0.00101 -0.00231
Ni23 -0.00087 0.00034 0.00026
Ni24 0.00033 -0.00030 -0.00298
In1 -0.00164 -0.00327 -0.00100
In2 -0.00103 0.00070 -0.00265
In3 0.00420 -0.00400 -0.00638
In4 -0.00378 -0.00137 -0.00453
In5 -0.00213 0.00024 0.00365
In6 -0.00054 0.00052 0.00365
In7 0.00104 0.00089 0.00969
In8 0.00032 -0.00070 0.00091
In9 0.00008 0.01890 -0.01613
In10 -0.00266 0.00000 0.01906
In11 0.00383 -0.00121 -0.00549
In12 -0.00315 -0.00088 -0.00112
In13 -0.00108 0.00189 0.00246
In14 -0.00020 0.00296 0.00654
In15 0.00064 0.00170 0.00464
In16 0.00134 0.00166 0.00190

Si18 moved by 0.00338 -0.01462 0.00001
Si1 -0.00048 0.00022 -0.00136
Si2 0.00410 0.00003 -0.00182
Si3 -0.00048 0.00488 0.00159
Si4 0.00009 0.00008 -0.00164
Si5 -0.00188 -0.00039 -0.00277
Si6 0.00155 -0.01540 -0.00031
Si7 -0.00121 0.00096 -0.00026
Si8 0.00032 0.00050 -0.00387
Si9 -0.00148 -0.00221 -0.00263
Si10 0.00162 -0.00078 0.00037
Si11 -0.00082 0.00108 0.00382
Si12 -0.00136 0.00106 -0.00279
Si13 0.00008 0.00014 -0.00142
Si14 -0.00013 -0.00563 0.00562
Si15 -0.00168 -0.03477 0.01766
Si16 0.00024 0.00030 -0.00208
Si17 -0.00178 -0.00019 0.00261
Si18 -0.05131 0.17348 0.01445
Si19 -0.00189 0.00046 -0.00034
Si20 0.00029 -0.00083 -0.00270
Si21 0.00118 0.00174 -0.00255
Si22 0.00079 -0.00015 -0.00038
Si23 -0.00102 -0.00033 0.00194
Si24 0.00224 -0.00166 -0.00150
Ni1 0.00035 -0.00162 0.00066
Ni2 -0.00900 -0.00485 0.00126
Ni3 -0.00014 -0.00070 -0.00060
Ni4 0.00039 0.00093 0.00162
Ni5 0.01549 -0.01058 -0.00098
Ni6 -0.00139 -0.00041 0.00195
Ni7 -0.00124 0.00105 -0.00101
Ni8 0.00092 -0.00115 0.00227
Ni9 0.00017 0.00038 -0.00121
Ni10 -0.00057 -0.00110 -0.00288
Ni11 0.00043 -0.00062 -0.00100
Ni12 0.00044 0.00013 -0.00063
Ni13 0.00074 -0.00074 -0.00012
Ni14 -0.00478 -0.05251 -0.02092
Ni15 0.00055 0.00062 -0.00007
Ni16 -0.00033 0.00094 0.00124
Ni17 0.04313 -0.03390 0.00016
Ni18 -0.00017 0.00219 0.00383
Ni19 -0.00031 -0.00034 -0.00101
Ni20 -0.00067 -0.00084 0.00044
Ni21 0.00171 -0.00037 -0.00269
Ni22 0.00048 -0.00153 -0.00084
Ni23 -0.00084 0.00031 -0.00002
Ni24 0.00016 -0.00040 -0.00333
In1 0.00178 0.00243 -0.00420
In2 0.00226 -0.00088 0.00119
In3 0.00429 -0.00414 -0.00632
In4 -0.00374 -0.00125 -0.00456
In5 -0.00211 0.00019 0.00365
In6 -0.00067 0.00051 0.00377
In7 0.00084 0.00066 0.00980
In8 0.00037 -0.00082 0.00088
In9 -0.00071 -0.01901 0.01059
In10 0.00416 -0.00153 -0.01956
In11 0.00372 -0.00110 -0.00553
In12 -0.00323 -0.00099 -0.00118
In13 -0.00110 0.00205 0.00243
In14 -0.00011 0.00293 0.00642
In15 0.00056 0.00174 0.00476
In16 0.00121 0.00170 0.00207

Si18 moved by -0.00113 -0.00078 0.01494
Si1 -0.00013 -0.00019 -0.00155
Si2 -0.00458 0.00450 0.02521
Si3 0.01384 0.00491 0.01028
Si4 0.00080 -0.00036 -0.00068
Si5 0.00096 0.00339 0.00150
Si6 0.00102 -0.00207 -0.00345
Si7 -0.00147 0.00161 -0.00008
Si8 0.00039 0.00086 -0.00424
Si9 -0.00141 -0.00226 -0.00252
Si10 0.00130 -0.00034 0.00103
Si11 -0.00076 0.00070 0.00359
Si12 -0.00129 0.00110 -0.00283
Si13 0.00071 0.00009 -0.00180
Si14 0.00126 -0.00195 0.00881
Si15 -0.00190 -0.01922 0.01255
Si16 -0.00137 0.00130 0.00040
Si17 -0.00378 -0.00225 0.00274
Si18 0.02885 -0.00550 -0.11268
Si19 -0.00111 0.00043 0.00077
Si20 0.00005 -0.00093 -0.00318
Si21 0.00104 0.00186 -0.00229
Si22 0.00081 -0.00050 0.00071
Si23 -0.00111 -0.00030 0.00158
Si24 0.00222 -0.00171 -0.00146
Ni1 0.00000 -0.00046 0.00179
Ni2 -0.02255 -0.00879 0.01196
Ni3 -0.00021 -0.00050 -0.00052
Ni4 0.00047 0.00069 0.00198
Ni5 -0.00450 0.00377 -0.00399
Ni6 -0.00048 0.00079 -0.00181
Ni7 -0.00087 -0.00009 0.00019
Ni8 0.00119 -0.00126 0.00180
Ni9 -0.00012 0.00177 -0.00186
Ni10 0.00055 0.00248 0.00159
Ni11 0.00068 -0.00031 -0.00083
Ni12 0.00060 -0.00011 -0.00150
Ni13 0.00107 -0.00130 -0.00330
Ni14 0.00301 0.01558 0.00817
Ni15 0.00058 0.00066 -0.00013
Ni16 -0.00037 0.00125 0.00139
Ni17 -0.00410 0.00405 -0.00353
Ni18 -0.00075 -0.00017 -0.00091
Ni19 0.00013 0.00005 -0.00103
Ni20 -0.00056 -0.00097 0.00067
Ni21 -0.00099 -0.00040 -0.00244
Ni22 -0.00184 -0.00359 0.00187
Ni23 -0.00087 0.00031 -0.00013
Ni24 -0.00014 -0.00012 -0.00360
In1 0.01146 0.00465 0.00237
In2 0.00186 -0.00116 0.00030
In3 0.00424 -0.00410 -0.00634
In4 -0.00364 -0.00133 -0.00460
In5 -0.00211 0.00023 0.00368
In6 -0.00062 0.00063 0.00371
In7 0.00108 0.00079 0.00956
In8 0.00042 -0.00079 0.00088
In9 -0.00230 -0.01430 0.00384
In10 -0.01567 0.01284 0.03949
In11 0.00363 -0.00105 -0.00545
In12 -0.00319 -0.00101 -0.00111
In13 -0.00113 0.00197 0.00240
In14 -0.00006 0.00281 0.00646
In15 0.00052 0.00159 0.00448
In16 0.00126 0.00174 0.00209

Si18 moved by 0.00113 0.00078 -0.01494
Si1 -0.00052 0.00069 -0.00128
Si2 0.00829 -0.00666 -0.01471
Si3 -0.01520 -0.00499 -0.00317
Si4 -0.00063 0.00082 -0.00294
Si5 -0.00440 -0.00187 -0.00276
Si6 0.00174 0.00117 0.00100
Si7 -0.00021 0.00058 -0.00162
Si8 0.00020 0.00021 -0.00344
Si9 -0.00159 -0.00219 -0.00264
Si10 0.00120 -0.00065 -0.00039
Si11 -0.00134 0.00079 0.00419
Si12 -0.00148 0.00115 -0.00263
Si13 -0.00029 0.00020 -0.00166
Si14 0.00083 0.00018 0.00129
Si15 0.00041 0.02071 -0.00437
Si16 0.00147 -0.00101 -0.00381
Si17 0.00048 0.00471 -0.00304
Si18 -0.02600 0.00230 0.10788
Si19 -0.00162 0.00106 -0.00088
Si20 0.00067 -0.00089 -0.00220
Si21 0.00132 0.00170 -0.00264
Si22 0.00120 -0.00050 -0.00028
Si23 -0.00037 -0.00009 0.00207
Si24 0.00235 -0.00164 -0.00152
Ni1 0.00124 -0.00096 -0.00215
Ni2 0.02296 0.00951 -0.00995
Ni3 0.00011 -0.00062 -0.00071
Ni4 0.00050 0.00075 0.00162
Ni5 0.00351 -0.00312 -0.00104
Ni6 -0.00174 0.00054 0.00681
Ni7 -0.00117 0.00142 -0.00160
Ni8 0.00080 -0.00085 0.00214
Ni9 -0.00030 -0.00140 -0.00035
Ni10 -0.00243 -0.00247 -0.00542
Ni11 0.00002 -0.00089 -0.00080
Ni12 0.00020 0.00035 -0.00006
Ni13 -0.00038 -0.00022 0.00449
Ni14 -0.00213 -0.01622 -0.00861
Ni15 0.00047 0.00077 -0.00033
Ni16 -0.00017 0.00116 0.00118
Ni17 0.00460 -0.00311 -0.00165
Ni18 -0.00035 0.00060 0.00753
Ni19 -0.00136 -0.00005 -0.00309
Ni20 -0.00093 -0.00088 -0.00013
Ni21 0.00087 0.00077 -0.00046
Ni22 0.00305 0.00110 -0.00499
Ni23 -0.00085 0.00035 0.00036
Ni24 0.00063 -0.00058 -0.00269
In1 -0.01091 -0.00538 -0.00744
In2 -0.00063 0.00099 -0.00176
In3 0.00425 -0.00404 -0.00636
In4 -0.00389 -0.00129 -0.00449
In5 -0.00214 0.00021 0.00362
In6 -0.00059 0.00039 0.00371
In7 0.00081 0.00075 0.00992
In8 0.00026 -0.00073 0.00091
In9 0.00170 0.01437 -0.00990
In10 0.01613 -0.01341 -0.03782
In11 0.00392 -0.00125 -0.00557
In12 -0.00319 -0.00086 -0.00119
In13 -0.00105 0.00196 0.00250
In14 -0.00025 0.00308 0.00650
In15 0.00067 0.00185 0.00491
In16 0.00129 0.00161 0.00189

Si19 moved by 0.01500 -0.00001 0.00006
Si1 -0.00035 0.00023 -0.00142
Si2 0.01077 0.00101 0.00527
Si3 -0.00091 0.00095 0.00011
Si4 0.00012 0.00031 -0.00174
Si5 -0.00178 0.00069 -0.00067
Si6 0.00144 -0.00017 -0.00201
Si7 0.00329 0.01083 -0.00072
Si8 0.00028 0.00053 -0.00385
Si9 -0.00145 -0.00221 -0.00266
Si10 0.01172 -0.00241 -0.00009
Si11 0.00281 0.00312 0.00406
Si12 -0.00140 0.00106 -0.00276
Si13 0.00028 0.00010 -0.00172
Si14 0.01407 -0.00436 -0.00030
Si15 -0.00118 0.00086 0.00765
Si16 -0.00003 0.00015 -0.00166
Si17 -0.00160 0.00136 -0.00052
Si18 0.00171 -0.00073 -0.00116
Si19 -0.14301 -0.07046 0.02053
Si20 0.00028 -0.00082 -0.00264
Si21 0.00116 0.00171 -0.00245
Si22 -0.00075 -0.00144 -0.00071
Si23 -0.00034 -0.00172 -0.00309
Si24 0.00228 -0.00166 -0.00160
Ni1 0.00064 -0.00067 -0.00035
Ni2 -0.00004 -0.00094 0.00114
Ni3 -0.00010 -0.00054 -0.00068
Ni4 0.00056 0.00065 0.00181
Ni5 -0.00034 0.00044 -0.00221
Ni6 -0.00104 0.00066 0.00249
Ni7 0.00819 0.01115 0.01224
Ni8 0.00098 -0.00106 0.00196
Ni9 0.04817 0.01663 -0.01840
Ni10 0.00108 0.00321 -0.00435
Ni11 -0.00040 -0.00062 0.00005
Ni12 0.00044 -0.00020 -0.00155
Ni13 0.00028 -0.00074 0.00067
Ni14 0.00040 0.00144 -0.00078
Ni15 0.00055 0.00078 -0.00025
Ni16 -0.00025 0.00115 0.00131
Ni17 0.00073 0.00066 -0.00223
Ni18 -0.00060 0.00018 0.00344
Ni19 0.00838 0.01219 -0.01499
Ni20 -0.00070 -0.00097 0.00034
Ni21 -0.00056 0.00697 0.00227
Ni22 0.03510 0.00973 0.00916
Ni23 -0.00077 0.00032 0.00022
Ni24 0.00030 0.00170 -0.00637
In1 0.00032 -0.00031 -0.00275
In2 0.00050 -0.00015 -0.00083
In3 0.00433 -0.00429 -0.00624
In4 -0.00375 -0.00121 -0.00449
In5 -0.00212 0.00022 0.00360
In6 -0.00080 0.00015 0.00369
In7 0.00150 0.00110 0.01039
In8 0.00040 -0.00080 0.00076
In9 -0.00013 0.00041 -0.00295
In10 0.00075 -0.00069 -0.00031
In11 0.00369 -0.00104 -0.00542
In12 -0.00336 -0.00119 -0.00142
In13 -0.00116 0.00207 0.00250
In14 -0.00002 0.00293 0.00644
In15 0.00021 0.00197 0.00419
In16 0.00124 0.00178 0.00205

Si19 moved by -0.01500 0.00001 -0.00006
Si1 -0.00029 0.00027 -0.00140
Si2 -0.00757 -0.00306 0.00644
Si3 -0.00006 -0.00099 0.00687
Si4 0.00005 0.00015 -0.00185
Si5 -0.00169 0.00081 -0.00066
Si6 0.00130 -0.00073 -0.00043
Si7 -0.00494 -0.00866 -0.00101
Si8 0.00031 0.00053 -0.00384
Si9 -0.00155 -0.00224 -0.00249
Si10 -0.00922 0.00138 0.00059
Si11 -0.00492 -0.00160 0.00368
Si12 -0.00137 0.00119 -0.00269
Si13 0.00015 0.00018 -0.00173
Si14 -0.01221 0.00309 0.01093
Si15 -0.00028 -0.00005 0.00049
Si16 0.00012 0.00015 -0.00173
Si17 -0.00167 0.00116 0.00012
Si18 0.00151 -0.00191 -0.00175
Si19 0.14109 0.07197 -0.02240
Si20 0.00043 -0.00099 -0.00272
Si21 0.00120 0.00185 -0.00248
Si22 0.00273 0.00048 0.00117
Si23 -0.00119 0.00127 0.00670
Si24 0.00229 -0.00169 -0.00138
Ni1 0.00060 -0.00074 -0.00005
Ni2 -0.00048 0.00118 0.00103
Ni3 -0.00001 -0.00058 -0.00057
Ni4 0.00042 0.00077 0.00181
Ni5 -0.00043 0.00005 -0.00302
Ni6 -0.00118 0.00067 0.00248
Ni7 -0.01032 -0.01030 -0.01405
Ni8 0.00100 -0.00105 0.00197
Ni9 -0.05191 -0.01762 0.01782
Ni10 -0.00286 -0.00287 0.00040
Ni11 0.00109 -0.00060 -0.00168
Ni12 0.00035 0.00047 -0.00006
Ni13 0.00042 -0.00079 0.00050
Ni14 0.00062 -0.00164 0.00032
Ni15 0.00049 0.00065 -0.00022
Ni16 -0.00028 0.00126 0.00125
Ni17 -0.00077 0.00070 -0.00292
Ni18 -0.00050 0.00024 0.00315
Ni19 -0.00923 -0.01147 0.01018
Ni20 -0.00079 -0.00087 0.00019
Ni21 0.00022 -0.00708 -0.00529
Ni22 -0.03120 -0.01125 -0.01116
Ni23 -0.00094 0.00033 0.00001
Ni24 0.00015 -0.00233 0.00003
In1 0.00000 -0.00046 -0.00236
In2 0.00074 -0.00002 -0.00065
In3 0.00417 -0.00386 -0.00647
In4 -0.00377 -0.00141 -0.00460
In5 -0.00213 0.00021 0.00370
In6 -0.00041 0.00089 0.00374
In7 0.00040 0.00043 0.00908
In8 0.00028 -0.00072 0.00103
In9 -0.00049 0.00005 -0.00327
In10 0.00071 -0.00073 -0.00031
In11 0.00385 -0.00127 -0.00560
In12 -0.00302 -0.00067 -0.00088
In13 -0.00102 0.00187 0.00239
In14 -0.00028 0.00296 0.00652
In15 0.00099 0.00147 0.00520
In16 0.00131 0.00158 0.00192

Si19 moved by -0.00338 0.01462 -0.00001
Si1 -0.00039 0.00026 -0.00145
Si2 0.00134 0.00827 0.00589
Si3 -0.00004 -0.00025 -0.00032
Si4 0.00015 0.00022 -0.00178
Si5 -0.00166 0.00080 -0.00038
Si6 0.00167 -0.00034 -0.00040
Si7 0.00822 0.00744 -0.00040
Si8 0.00028 0.00053 -0.00375
Si9 -0.00156 -0.00228 -0.00261
Si10 0.00074 -0.00242 0.00128
Si11 0.00092 0.00446 0.00343
Si12 -0.00138 0.00117 -0.00268
Si13 0.00020 0.00016 -0.00170
Si14 -0.00598 0.01085 0.01064
Si15 0.00028 0.00006 0.00736
Si16 0.00008 0.00011 -0.00177
Si17 -0.00166 0.00117 -0.00006
Si18 0.00220 -0.00106 -0.00177
Si19 -0.03878 -0.14863 -0.01843
Si20 0.00046 -0.00095 -0.00270
Si21 0.00122 0.00184 -0.00254
Si22 -0.00392 0.00906 0.00068
Si23 -0.00309 -0.00054 0.00615
Si24 0.00219 -0.00171 -0.00133
Ni1 0.00064 -0.00064 -0.00008
Ni2 0.00136 0.00047 0.00178
Ni3 0.00000 -0.00056 -0.00053
Ni4 0.00040 0.00072 0.00177
Ni5 -0.00028 0.00042 -0.00298
Ni6 -0.00117 0.00062 0.00225
Ni7 0.00747 0.00990 0.01064
Ni8 0.00092 -0.00106 0.00213
Ni9 0.00739 0.00134 -0.00545
Ni10 0.00251 0.03484 -0.01186
Ni11 0.00049 -0.00003 -0.00136
Ni12 -0.00055 -0.00022 -0.00015
Ni13 0.00033 -0.00082 0.00048
Ni14 -0.00064 0.00008 -0.00018
Ni15 0.00054 0.00069 -0.00020
Ni16 -0.00033 0.00128 0.00119
Ni17 -0.00041 0.00135 -0.00274
Ni18 -0.00057 0.00026 0.00340
Ni19 0.00846 0.01229 -0.01583
Ni20 -0.00075 -0.00085 0.00023
Ni21 0.00640 0.04914 0.01653
Ni22 0.00288 0.00088 0.00085
Ni23 -0.00095 0.00034 0.00006
Ni24 0.00210 0.00007 -0.00051
In1 0.00029 -0.00014 -0.00269
In2 0.00058 -0.00024 -0.00062
In3 0.00417 -0.00387 -0.00637
In4 -0.00374 -0.00140 -0.00471
In5 -0.00215 0.00033 0.00371
In6 -0.00045 0.00090 0.00379
In7 0.00111 0.00051 0.01041
In8 0.00038 -0.00066 0.00090
In9 -0.00028 0.00033 -0.00309
In10 0.00078 -0.00062 -0.00029
In11 0.00380 -0.00125 -0.00558
In12 -0.00304 -0.00071 -0.00088
In13 -0.00102 0.00180 0.00238
In14 0.00004 0.00305 0.00650
In15 0.00044 0.00175 0.00389
In16 0.00135 0.00146 0.00185

Si19 moved by 0.00338 -0.01462 0.00001
Si1 -0.00026 0.00024 -0.00137
Si2 0.00216 -0.00992 0.00581
Si3 -0.00098 0.00025 0.00729
Si4 0.00001 0.00024 -0.00181
Si5 -0.00180 0.00069 -0.00095
Si6 0.00108 -0.00057 -0.00204
Si7 -0.00987 -0.00526 -0.00131
Si8 0.00030 0.00053 -0.00393
Si9 -0.00144 -0.00216 -0.00253
Si10 0.00172 0.00144 -0.00061
Si11 -0.00303 -0.00296 0.00432
Si12 -0.00139 0.00109 -0.00277
Si13 0.00023 0.00012 -0.00175
Si14 0.00752 -0.01253 -0.00003
Si15 -0.00170 0.00070 0.00078
Si16 0.00000 0.00019 -0.00161
Si17 -0.00161 0.00135 -0.00033
Si18 0.00103 -0.00158 -0.00115
Si19 0.03615 0.14970 0.01658
Si20 0.00026 -0.00087 -0.00267
Si21 0.00114 0.00172 -0.00238
Si22 0.00596 -0.01000 -0.00040
Si23 0.00163 0.00014 -0.00249
Si24 0.00237 -0.00164 -0.00165
Ni1 0.00059 -0.00078 -0.00031
Ni2 -0.00191 -0.00022 0.00037
Ni3 -0.00011 -0.00057 -0.00072
Ni4 0.00058 0.00070 0.00185
Ni5 -0.00051 0.00006 -0.00225
Ni6 -0.00105 0.00071 0.00272
Ni7 -0.01005 -0.00906 -0.01268
Ni8 0.00106 -0.00105 0.00180
Ni9 -0.00738 -0.00065 0.00312
Ni10 -0.00475 -0.03776 0.00923
Ni11 0.00020 -0.00120 -0.00030
Ni12 0.00134 0.00046 -0.00146
Ni13 0.00037 -0.00071 0.00070
Ni14 0.00168 -0.00031 -0.00025
Ni15 0.00051 0.00075 -0.00028
Ni16 -0.00020 0.00112 0.00137
Ni17 0.00037 0.00000 -0.00242
Ni18 -0.00054 0.00016 0.00319
Ni19 -0.00924 -0.01209 0.01129
Ni20 -0.00074 -0.00100 0.00031
Ni21 -0.00595 -0.04560 -0.01786
Ni22 -0.00196 -0.00352 -0.00415
Ni23 -0.00076 0.00031 0.00017
Ni24 -0.00167 -0.00073 -0.00585
In1 0.00003 -0.00063 -0.00243
In2 0.00066 0.00007 -0.00086
In3 0.00432 -0.00427 -0.00633
In4 -0.00379 -0.00122 -0.00439
In5 -0.00209 0.00010 0.00358
In6 -0.00076 0.00013 0.00364
In7 0.00077 0.00104 0.00907
In8 0.00030 -0.00086 0.00089
In9 -0.00035 0.00013 -0.00313
In10 0.00068 -0.00080 -0.00033
In11 0.00374 -0.00106 -0.00544
In12 -0.00334 -0.00115 -0.00141
In13 -0.00116 0.00214 0.00251
In14 -0.00035 0.00283 0.00647
In15 0.00077 0.00170 0.00550
In16 0.00120 0.00190 0.00212

Si19 moved by -0.00113 -0.00078 0.01494
Si1 -0.00028 0.00020 -0.00152
Si2 0.00021 -0.00094 0.00771
Si3 -0.00198 -0.00184 0.01027
Si4 0.00003 0.00021 -0.00171
Si5 -0.00171 0.00078 -0.00103
Si6 0.00193 -0.00095 -0.00032
Si7 -0.00208 -0.00014 -0.00465
Si8 0.00021 0.00067 -0.00380
Si9 -0.00154 -0.00229 -0.00272
Si10 0.00041 0.00043 -0.00238
Si11 -0.00189 0.00031 0.00750
Si12 -0.00147 0.00121 -0.00242
Si13 0.00030 0.00012 -0.00175
Si14 -0.00494 0.00326 0.01078
Si15 0.00046 0.00221 0.00983
Si16 -0.00003 0.00024 -0.00170
Si17 -0.00161 0.00122 -0.00054
Si18 0.00130 -0.00113 -0.00062
Si19 0.03495 0.00197 -0.09402
Si20 0.00036 -0.00094 -0.00257
Si21 0.00123 0.00185 -0.00255
Si22 0.00062 -0.00137 -0.00199
Si23 -0.00877 0.00560 0.02012
Si24 0.00230 -0.00183 -0.00128
Ni1 0.00060 -0.00075 -0.00019
Ni2 0.00019 0.00033 0.00258
Ni3 -0.00009 -0.00053 -0.00058
Ni4 0.00047 0.00074 0.00185
Ni5 0.00010 -0.00022 -0.00276
Ni6 -0.00108 0.00063 0.00253
Ni7 0.00651 0.01262 0.00995
Ni8 0.00105 -0.00109 0.00183
Ni9 -0.01958 -0.00865 0.00743
Ni10 -0.00352 -0.01171 0.00531
Ni11 0.00087 -0.00027 -0.00051
Ni12 -0.00073 0.00002 -0.00162
Ni13 0.00039 -0.00074 0.00038
Ni14 0.00063 -0.00092 0.00148
Ni15 0.00045 0.00068 -0.00018
Ni16 -0.00029 0.00123 0.00124
Ni17 -0.00010 0.00070 -0.00198
Ni18 -0.00052 0.00019 0.00328
Ni19 -0.01382 -0.01321 0.01168
Ni20 -0.00077 -0.00090 -0.00014
Ni21 0.00289 0.01083 0.00347
Ni22 0.00668 0.00135 0.00397
Ni23 -0.00100 0.00027 0.00013
Ni24 0.00135 -0.00119 -0.00022
In1 0.00029 -0.00031 -0.00247
In2 0.00064 -0.00001 -0.00096
In3 0.00406 -0.00411 -0.00626
In4 -0.00391 -0.00126 -0.00448
In5 -0.00228 0.00022 0.00368
In6 -0.00066 0.00095 0.00393
In7 0.00100 0.00133 0.01086
In8 0.00045 -0.00071 0.00117
In9 -0.00047 0.00010 -0.00309
In10 0.00058 -0.00063 -0.00054
In11 0.00415 -0.00137 -0.00568
In12 -0.00297 -0.00069 -0.00080
In13 -0.00099 0.00196 0.00245
In14 -0.00035 0.00283 0.00632
In15 0.00045 0.00193 0.00618
In16 0.00132 0.00153 0.00212

Si19 moved by 0.00113 0.00078 -0.01494
Si1 -0.00037 0.00030 -0.00129
Si2 0.00313 -0.00091 0.00396
Si3 0.00095 0.00177 -0.00319
Si4 0.00014 0.00025 -0.00188
Si5 -0.00175 0.00071 -0.00030
Si6 0.00085 0.00002 -0.00212
Si7 0.00042 0.00231 0.00288
Si8 0.00038 0.00040 -0.00389
Si9 -0.00146 -0.00216 -0.00243
Si10 0.00212 -0.00143 0.00310
Si11 -0.00023 0.00124 0.00023
Si12 -0.00130 0.00105 -0.00305
Si13 0.00012 0.00017 -0.00169
Si14 0.00659 -0.00470 -0.00038
Si15 -0.00186 -0.00138 -0.00162
Si16 0.00011 0.00007 -0.00168
Si17 -0.00166 0.00130 0.00014
Si18 0.00194 -0.00153 -0.00224
Si19 -0.03744 -0.00048 0.09667
Si20 0.00036 -0.00087 -0.00281
Si21 0.00112 0.00171 -0.00238
Si22 0.00139 0.00040 0.00246
Si23 0.00773 -0.00637 -0.01739
Si24 0.00226 -0.00152 -0.00170
Ni1 0.00063 -0.00067 -0.00021
Ni2 -0.00072 -0.00007 -0.00041
Ni3 -0.00002 -0.00060 -0.00067
Ni4 0.00051 0.00069 0.00177
Ni5 -0.00089 0.00071 -0.00248
Ni6 -0.00113 0.00069 0.00243
Ni7 -0.00900 -0.01195 -0.01176
Ni8 0.00093 -0.00102 0.00211
Ni9 0.01863 0.00883 -0.00968
Ni10 0.00162 0.01136 -0.00914
Ni11 -0.00017 -0.00095 -0.00116
Ni12 0.00155 0.00023 0.00000
Ni13 0.00031 -0.00078 0.00079
Ni14 0.00038 0.00067 -0.00192
Ni15 0.00060 0.00076 -0.00029
Ni16 -0.00024 0.00117 0.00133
Ni17 0.00005 0.00065 -0.00314
Ni18 -0.00058 0.00023 0.00330
Ni19 0.01350 0.01418 -0.01658
Ni20 -0.00072 -0.00094 0.00069
Ni21 -0.00299 -0.01042 -0.00647
Ni22 -0.00545 -0.00381 -0.00719
Ni23 -0.00071 0.00038 0.00010
Ni24 -0.00122 0.00083 -0.00695
In1 0.00003 -0.00046 -0.00263
In2 0.00060 -0.00015 -0.00052
In3 0.00444 -0.00404 -0.00645
In4 -0.00361 -0.00135 -0.00462
In5 -0.00196 0.00021 0.00362
In6 -0.00055 0.00008 0.00348
In7 0.00088 0.00018 0.00857
In8 0.00023 -0.00081 0.00062
In9 -0.00016 0.00036 -0.00312
In10 0.00088 -0.00079 -0.00007
In11 0.00339 -0.00093 -0.00534
In12 -0.00342 -0.00118 -0.00151
In13 -0.00119 0.00198 0.00244
In14 0.00004 0.00306 0.00664
In15 0.00075 0.00152 0.00316
In16 0.00122 0.00184 0.00186

Si20 moved by 0.01500 -0.00001 0.00006
Si1 0.00802 0.00305 -0.00317
Si2 0.00164 -0.00093 0.00570
Si3 -0.00048 0.00005 0.00356
Si4 -0.00030 0.00095 -0.00514
Si5 -0.00162 0.00110 -0.00142
Si6 0.00129 -0.00056 -0.00126
Si7 -0.00092 0.00121 -0.00089
Si8 0.00426 0.01045 -0.00376
Si9 0.00808 -0.00450 -0.00299
Si10 0.00123 -0.00054 0.00031
Si11 -0.00099 0.00077 0.00383
Si12 0.00248 0.00382 -0.00214
Si13 0.01639 -0.00602 -0.00968
Si14 0.00117 -0.00097 0.00505
Si15 -0.00076 0.00041 0.00412
Si16 -0.00036 0.00079 0.00210
Si17 -0.00166 0.00162 0.00036
Si18 0.00166 -0.00124 -0.00176
Si19 -0.00142 0.00081 -0.00002
Si20 -0.14678 -0.07204 0.02042
Si21 -0.00186 0.00052 -0.00301
Si22 0.00106 -0.00053 0.00026
Si23 -0.00076 -0.00024 0.00179
Si24 0.00375 -0.00403 -0.00665
Ni1 0.00110 -0.00140 -0.00060
Ni2 -0.00023 0.00014 0.00099
Ni3 0.05040 0.01948 -0.01852
Ni4 0.00155 0.00269 0.00005
Ni5 -0.00032 0.00028 -0.00278
Ni6 -0.00106 0.00102 0.00281
Ni7 -0.00102 0.00068 -0.00072
Ni8 0.01039 0.00790 0.01386
Ni9 -0.00019 0.00022 -0.00104
Ni10 -0.00091 -0.00005 -0.00187
Ni11 0.00033 -0.00063 -0.00110
Ni12 0.00034 0.00022 -0.00076
Ni13 0.00017 0.00082 0.00020
Ni14 0.00046 -0.00010 -0.00008
Ni15 0.00075 0.00972 0.00395
Ni16 0.03418 0.01188 0.01224
Ni17 -0.00008 0.00066 -0.00251
Ni18 0.00025 0.00015 0.00345
Ni19 -0.00050 -0.00006 -0.00219
Ni20 0.00859 0.01004 -0.01107
Ni21 -0.00009 0.00020 -0.00142
Ni22 0.00059 -0.00125 -0.00166
Ni23 0.00019 0.00233 -0.00297
Ni24 0.00033 -0.00036 -0.00298
In1 0.00008 -0.00047 -0.00259
In2 0.00078 0.00002 -0.00070
In3 0.00429 -0.00402 -0.00630
In4 -0.00389 -0.00117 -0.00416
In5 -0.00193 0.00041 0.00445
In6 -0.00049 0.00056 0.00357
In7 0.00093 0.00081 0.00975
In8 0.00038 -0.00082 0.00019
In9 -0.00024 0.00020 -0.00310
In10 0.00092 -0.00042 -0.00008
In11 0.00392 -0.00149 -0.00585
In12 -0.00316 -0.00089 -0.00122
In13 -0.00168 0.00244 0.00173
In14 -0.00031 0.00295 0.00648
In15 0.00060 0.00178 0.00471
In16 0.00152 0.00156 0.00220

Si20 moved by -0.01500 0.00001 -0.00006
Si1 -0.00857 -0.00230 0.00018
Si2 0.00157 -0.00081 0.00578
Si3 -0.00053 -0.00009 0.00342
Si4 0.00042 -0.00049 0.00156
Si5 -0.00185 0.00040 0.00010
Si6 0.00146 -0.00034 -0.00116
Si7 -0.00075 0.00098 -0.00081
Si8 -0.00368 -0.00936 -0.00394
Si9 -0.01105 0.00009 -0.00198
Si10 0.00126 -0.00045 0.00033
Si11 -0.00111 0.00074 0.00396
Si12 -0.00525 -0.00157 -0.00325
Si13 -0.01563 0.00567 0.00563
Si14 0.00091 -0.00082 0.00504
Si15 -0.00067 0.00040 0.00402
Si16 0.00049 -0.00049 -0.00548
Si17 -0.00161 0.00090 -0.00076
Si18 0.00158 -0.00141 -0.00115
Si19 -0.00127 0.00064 -0.00001
Si20 0.14672 0.07028 -0.02385
Si21 0.00422 0.00300 -0.00194
Si22 0.00095 -0.00045 0.00018
Si23 -0.00071 -0.00017 0.00187
Si24 0.00085 0.00073 0.00376
Ni1 0.00013 -0.00001 0.00016
Ni2 -0.00031 0.00011 0.00115
Ni3 -0.04725 -0.01912 0.01582
Ni4 -0.00061 -0.00156 0.00366
Ni5 -0.00046 0.00020 -0.00242
Ni6 -0.00116 0.00031 0.00217
Ni7 -0.00101 0.00065 -0.00068
Ni8 -0.00829 -0.00958 -0.00960
Ni9 -0.00020 0.00018 -0.00110
Ni10 -0.00095 0.00009 -0.00199
Ni11 0.00037 -0.00058 -0.00054
Ni12 0.00046 0.00002 -0.00082
Ni13 0.00053 -0.00237 0.00097
Ni14 0.00057 -0.00012 -0.00037
Ni15 0.00054 -0.00788 -0.00428
Ni16 -0.03759 -0.01046 -0.01095
Ni17 0.00003 0.00071 -0.00266
Ni18 -0.00138 0.00028 0.00313
Ni19 -0.00074 0.00006 -0.00195
Ni20 -0.01048 -0.01262 0.01225
Ni21 -0.00004 0.00012 -0.00144
Ni22 0.00060 -0.00126 -0.00151
Ni23 -0.00184 -0.00174 0.00326
Ni24 0.00017 -0.00034 -0.00333
In1 0.00024 -0.00029 -0.00253
In2 0.00047 -0.00019 -0.00079
In3 0.00420 -0.00412 -0.00639
In4 -0.00364 -0.00145 -0.00493
In5 -0.00232 0.00003 0.00285
In6 -0.00072 0.00047 0.00386
In7 0.00095 0.00073 0.00974
In8 0.00031 -0.00071 0.00159
In9 -0.00038 0.00026 -0.00313
In10 0.00054 -0.00100 -0.00054
In11 0.00363 -0.00081 -0.00517
In12 -0.00321 -0.00098 -0.00108
In13 -0.00050 0.00150 0.00317
In14 0.00000 0.00294 0.00649
In15 0.00060 0.00166 0.00468
In16 0.00102 0.00180 0.00177

Si20 moved by -0.00338 0.01462 -0.00001
Si1 0.00040 0.00860 0.00026
Si2 0.00151 -0.00079 0.00579
Si3 -0.00047 -0.00003 0.00347
Si4 0.00073 -0.00005 -0.00561
Si5 -0.00144 0.00091 0.00011
Si6 0.00148 -0.00039 -0.00096
Si7 -0.00075 0.00101 -0.00079
Si8 0.00895 0.00684 -0.00395
Si9 -0.00185 -0.00540 -0.00209
Si10 0.00123 -0.00050 0.00030
Si11 -0.00112 0.00078 0.00392
Si12 0.00052 0.00547 -0.00346
Si13 -0.00867 0.01407 0.00568
Si14 0.00094 -0.00086 0.00514
Si15 -0.00067 0.00036 0.00401
Si16 0.00083 0.00001 0.00183
Si17 -0.00120 0.00137 -0.00083
Si18 0.00156 -0.00143 -0.00142
Si19 -0.00124 0.00069 -0.00004
Si20 -0.03609 -0.15574 -0.02358
Si21 -0.00308 0.01093 -0.00184
Si22 0.00096 -0.00048 0.00018
Si23 -0.00077 -0.00014 0.00188
Si24 -0.00058 -0.00122 0.00369
Ni1 0.00227 -0.00052 0.00004
Ni2 -0.00027 0.00014 0.00112
Ni3 0.00881 0.00141 -0.00508
Ni4 0.00347 0.03825 -0.00948
Ni5 -0.00042 0.00021 -0.00268
Ni6 -0.00079 0.00080 0.00224
Ni7 -0.00102 0.00065 -0.00054
Ni8 0.00933 0.01038 0.01376
Ni9 -0.00017 0.00015 -0.00109
Ni10 -0.00098 0.00007 -0.00200
Ni11 0.00030 -0.00064 -0.00060
Ni12 0.00041 0.00001 -0.00089
Ni13 -0.00050 -0.00036 0.00089
Ni14 0.00053 -0.00014 -0.00038
Ni15 0.00777 0.04881 0.01579
Ni16 0.00156 0.00271 0.00304
Ni17 0.00000 0.00071 -0.00239
Ni18 -0.00079 0.00103 0.00314
Ni19 -0.00072 0.00009 -0.00189
Ni20 0.00606 0.01057 -0.01135
Ni21 -0.00004 0.00014 -0.00145
Ni22 0.00057 -0.00122 -0.00156
Ni23 0.00071 0.00180 0.00330
Ni24 0.00023 -0.00033 -0.00330
In1 0.00009 -0.00047 -0.00258
In2 0.00084 0.00017 -0.00095
In3 0.00425 -0.00411 -0.00648
In4 -0.00363 -0.00142 -0.00444
In5 -0.00163 -0.00005 0.00468
In6 -0.00064 0.00055 0.00382
In7 0.00104 0.00078 0.00981
In8 0.00030 -0.00044 0.00169
In9 -0.00035 0.00033 -0.00312
In10 0.00083 -0.00058 -0.00040
In11 0.00375 -0.00095 -0.00523
In12 -0.00321 -0.00096 -0.00154
In13 -0.00082 0.00222 0.00150
In14 -0.00006 0.00288 0.00647
In15 0.00055 0.00166 0.00474
In16 0.00116 0.00169 0.00168

Si20 moved by 0.00338 -0.01462 0.00001
Si1 -0.00126 -0.00824 -0.00324
Si2 0.00170 -0.00095 0.00569
Si3 -0.00054 -0.00002 0.00350
Si4 -0.00056 0.00047 0.00203
Si5 -0.00203 0.00058 -0.00143
Si6 0.00127 -0.00051 -0.00146
Si7 -0.00092 0.00118 -0.00090
Si8 -0.00838 -0.00576 -0.00375
Si9 -0.00111 0.00095 -0.00307
Si10 0.00125 -0.00049 0.00034
Si11 -0.00099 0.00072 0.00387
Si12 -0.00328 -0.00320 -0.00194
Si13 0.00979 -0.01397 -0.00972
Si14 0.00114 -0.00093 0.00496
Si15 -0.00076 0.00046 0.00412
Si16 -0.00077 0.00034 -0.00520
Si17 -0.00208 0.00115 0.00044
Si18 0.00168 -0.00122 -0.00150
Si19 -0.00144 0.00076 0.00001
Si20 0.03659 0.15463 0.02006
Si21 0.00541 -0.00739 -0.00292
Si22 0.00104 -0.00051 0.00026
Si23 -0.00070 -0.00026 0.00177
Si24 0.00509 -0.00219 -0.00659
Ni1 -0.00101 -0.00089 -0.00044
Ni2 -0.00026 0.00012 0.00102
Ni3 -0.00928 -0.00288 0.00397
Ni4 -0.00219 -0.03384 0.01187
Ni5 -0.00036 0.00028 -0.00253
Ni6 -0.00142 0.00054 0.00274
Ni7 -0.00101 0.00069 -0.00086
Ni8 -0.00673 -0.01194 -0.00918
Ni9 -0.00022 0.00025 -0.00106
Ni10 -0.00088 -0.00003 -0.00185
Ni11 0.00040 -0.00057 -0.00104
Ni12 0.00038 0.00023 -0.00070
Ni13 0.00119 -0.00116 0.00024
Ni14 0.00049 -0.00009 -0.00008
Ni15 -0.00741 -0.05078 -0.01769
Ni16 -0.00180 -0.00020 -0.00037
Ni17 -0.00006 0.00066 -0.00276
Ni18 -0.00033 -0.00060 0.00344
Ni19 -0.00052 -0.00009 -0.00224
Ni20 -0.00797 -0.01263 0.01223
Ni21 -0.00009 0.00018 -0.00141
Ni22 0.00062 -0.00129 -0.00161
Ni23 -0.00234 -0.00119 -0.00301
Ni24 0.00026 -0.00037 -0.00300
In1 0.00024 -0.00029 -0.00256
In2 0.00040 -0.00034 -0.00053
In3 0.00424 -0.00403 -0.00621
In4 -0.00390 -0.00119 -0.00465
In5 -0.00263 0.00049 0.00263
In6 -0.00057 0.00047 0.00360
In7 0.00085 0.00076 0.00968
In8 0.00039 -0.00107 0.00009
In9 -0.00027 0.00014 -0.00311
In10 0.00063 -0.00085 -0.00023
In11 0.00380 -0.00135 -0.00579
In12 -0.00317 -0.00091 -0.00075
In13 -0.00136 0.00171 0.00339
In14 -0.00026 0.00301 0.00649
In15 0.00064 0.00178 0.00465
In16 0.00138 0.00168 0.00228

Si20 moved by -0.00113 -0.00078 0.01494
Si1 -0.00222 0.00053 -0.00023
Si2 0.00162 -0.00089 0.00563
Si3 -0.00052 0.00000 0.00354
Si4 -0.00122 -0.00151 0.00496
Si5 -0.00117 0.00020 -0.00013
Si6 0.00136 -0.00043 -0.00165
Si7 -0.00088 0.00110 -0.00067
Si8 -0.00066 -0.00032 -0.00948
Si9 -0.00215 -0.00086 -0.00738
Si10 0.00114 -0.00050 0.00024
Si11 -0.00117 0.00069 0.00411
Si12 -0.00174 0.00084 0.00187
Si13 -0.00746 0.00540 0.00552
Si14 0.00105 -0.00087 0.00497
Si15 -0.00076 0.00046 0.00405
Si16 0.00138 0.00174 0.00413
Si17 -0.00183 0.00134 0.00072
Si18 0.00158 -0.00132 -0.00193
Si19 -0.00130 0.00072 0.00011
Si20 0.03744 -0.00364 -0.10130
Si21 0.00049 0.00131 -0.00728
Si22 0.00115 -0.00050 0.00032
Si23 -0.00066 -0.00016 0.00191
Si24 -0.00713 0.00568 0.01585
Ni1 0.00079 -0.00077 0.00146
Ni2 -0.00024 0.00009 0.00130
Ni3 -0.01861 -0.00924 0.00774
Ni4 -0.00183 -0.01087 0.01012
Ni5 -0.00034 0.00018 -0.00249
Ni6 -0.00061 0.00020 0.00248
Ni7 -0.00098 0.00051 -0.00102
Ni8 0.00783 0.01161 0.01243
Ni9 -0.00021 0.00016 -0.00103
Ni10 -0.00095 0.00001 -0.00202
Ni11 0.00011 -0.00059 -0.00098
Ni12 0.00032 0.00001 -0.00077
Ni13 0.00045 -0.00118 0.00227
Ni14 0.00050 -0.00012 -0.00023
Ni15 0.00366 0.01216 0.00501
Ni16 0.00610 0.00439 0.00824
Ni17 0.00008 0.00063 -0.00252
Ni18 -0.00072 0.00028 0.00368
Ni19 -0.00065 0.00017 -0.00241
Ni20 -0.01424 -0.01455 0.01393
Ni21 -0.00002 0.00016 -0.00149
Ni22 0.00057 -0.00123 -0.00150
Ni23 0.00087 -0.00100 0.00625
Ni24 0.00028 -0.00029 -0.00294
In1 0.00013 -0.00035 -0.00290
In2 0.00069 -0.00001 -0.00093
In3 0.00413 -0.00404 -0.00670
In4 -0.00393 -0.00139 -0.00453
In5 -0.00147 0.00081 0.00645
In6 -0.00050 0.00059 0.00410
In7 0.00084 0.00080 0.00964
In8 -0.00023 -0.00037 0.00190
In9 -0.00042 0.00031 -0.00350
In10 0.00065 -0.00084 -0.00050
In11 0.00382 -0.00112 -0.00486
In12 -0.00278 -0.00090 -0.00074
In13 -0.00148 0.00078 0.00547
In14 0.00018 0.00290 0.00649
In15 0.00050 0.00165 0.00469
In16 0.00137 0.00151 0.00254

Si20 moved by 0.00113 0.00078 -0.01494
Si1 0.00147 0.00008 -0.00273
Si2 0.00159 -0.00084 0.00584
Si3 -0.00049 -0.00005 0.00343
Si4 0.00140 0.00200 -0.00864
Si5 -0.00233 0.00132 -0.00117
Si6 0.00138 -0.00047 -0.00076
Si7 -0.00080 0.00109 -0.00101
Si8 0.00124 0.00140 0.00185
Si9 -0.00089 -0.00357 0.00214
Si10 0.00135 -0.00049 0.00040
Si11 -0.00093 0.00081 0.00369
Si12 -0.00103 0.00139 -0.00726
Si13 0.00838 -0.00551 -0.00929
Si14 0.00103 -0.00092 0.00512
Si15 -0.00066 0.00035 0.00408
Si16 -0.00132 -0.00145 -0.00758
Si17 -0.00145 0.00118 -0.00118
Si18 0.00166 -0.00132 -0.00099
Si19 -0.00138 0.00073 -0.00013
Si20 -0.03699 0.00179 0.09325
Si21 0.00185 0.00228 0.00225
Si22 0.00086 -0.00049 0.00011
Si23 -0.00081 -0.00024 0.00176
Si24 0.01124 -0.00866 -0.01801
Ni1 0.00046 -0.00066 -0.00190
Ni2 -0.00030 0.00016 0.00084
Ni3 0.01901 0.00833 -0.00883
Ni4 0.00285 0.01271 -0.00652
Ni5 -0.00044 0.00031 -0.00271
Ni6 -0.00160 0.00112 0.00252
Ni7 -0.00105 0.00082 -0.00039
Ni8 -0.00546 -0.01312 -0.00815
Ni9 -0.00019 0.00024 -0.00111
Ni10 -0.00091 0.00003 -0.00183
Ni11 0.00059 -0.00061 -0.00067
Ni12 0.00047 0.00023 -0.00082
Ni13 0.00026 -0.00035 -0.00112
Ni14 0.00053 -0.00011 -0.00022
Ni15 -0.00263 -0.01077 -0.00527
Ni16 -0.00669 -0.00202 -0.00561
Ni17 -0.00014 0.00074 -0.00264
Ni18 -0.00040 0.00015 0.00287
Ni19 -0.00059 -0.00018 -0.00173
Ni20 0.01190 0.01181 -0.01268
Ni21 -0.00011 0.00017 -0.00136
Ni22 0.00063 -0.00128 -0.00166
Ni23 -0.00219 0.00133 -0.00498
Ni24 0.00021 -0.00041 -0.00337
In1 0.00020 -0.00042 -0.00224
In2 0.00055 -0.00016 -0.00056
In3 0.00436 -0.00411 -0.00600
In4 -0.00360 -0.00122 -0.00456
In5 -0.00276 -0.00035 0.00091
In6 -0.00070 0.00044 0.00333
In7 0.00105 0.00075 0.00985
In8 0.00092 -0.00116 -0.00012
In9 -0.00021 0.00016 -0.00274
In10 0.00081 -0.00058 -0.00013
In11 0.00373 -0.00118 -0.00615
In12 -0.00360 -0.00096 -0.00155
In13 -0.00072 0.00313 -0.00050
In14 -0.00048 0.00299 0.00648
In15 0.00070 0.00179 0.00471
In16 0.00118 0.00184 0.00145

Si21 moved by 0.01500 -0.00001 0.00006
Si1 -0.00094 0.00121 -0.00017
Si2 0.00157 -0.00088 0.00574
Si3 -0.00047 -0.00004 0.00353
Si4 0.00092 -0.00015 -0.00363
Si5 -0.00191 0.00049 -0.00102
Si6 0.00143 -0.00045 -0.00114
Si7 -0.00082 0.00103 -0.00081
Si8 0.01093 0.00239 -0.00786
Si9 0.01128 -0.00199 -0.00373
Si10 0.00124 -0.00044 0.00026
Si11 -0.00122 0.00070 0.00405
Si12 0.03560 0.01446 0.01510
Si13 -0.00023 0.00089 -0.00289
Si14 0.00109 -0.00086 0.00510
Si15 -0.00074 0.00044 0.00404
Si16 0.00134 -0.00108 0.00107
Si17 -0.00158 0.00140 -0.00034
Si18 0.00161 -0.00133 -0.00160
Si19 -0.00136 0.00076 0.00004
Si20 -0.00268 -0.00599 -0.00389
Si21 -0.12893 0.04388 -0.03155
Si22 0.00104 -0.00053 0.00020
Si23 -0.00081 -0.00018 0.00183
Si24 0.00179 -0.00699 0.00022
Ni1 0.00189 -0.00067 0.00003
Ni2 -0.00020 0.00008 0.00102
Ni3 0.00124 -0.00165 -0.00033
Ni4 0.00713 0.00003 -0.00466
Ni5 -0.00045 0.00031 -0.00261
Ni6 -0.00122 0.00095 0.00294
Ni7 -0.00105 0.00065 -0.00077
Ni8 0.03006 -0.02791 0.00687
Ni9 -0.00025 0.00022 -0.00107
Ni10 -0.00091 0.00000 -0.00196
Ni11 0.00030 -0.00059 -0.00102
Ni12 0.00035 0.00012 -0.00075
Ni13 0.00062 -0.00041 0.00073
Ni14 0.00053 -0.00015 -0.00026
Ni15 0.00856 -0.00312 0.01609
Ni16 0.00118 0.00057 0.00218
Ni17 0.00000 0.00062 -0.00254
Ni18 -0.00071 0.00019 0.00327
Ni19 -0.00061 -0.00005 -0.00218
Ni20 0.01585 -0.01729 -0.00312
Ni21 -0.00007 0.00026 -0.00145
Ni22 0.00058 -0.00128 -0.00159
Ni23 0.00357 0.00419 0.00077
Ni24 0.00028 -0.00034 -0.00308
In1 0.00014 -0.00035 -0.00245
In2 0.00063 -0.00026 -0.00074
In3 0.00456 -0.00385 -0.00631
In4 -0.00381 -0.00119 -0.00377
In5 -0.00136 -0.00159 0.00743
In6 -0.00062 0.00070 0.00367
In7 0.00091 0.00075 0.00962
In8 0.00058 -0.00064 0.00020
In9 -0.00033 0.00017 -0.00301
In10 0.00068 -0.00066 -0.00017
In11 0.00397 -0.00154 -0.00550
In12 -0.00365 -0.00110 -0.00175
In13 0.00129 0.00247 -0.00051
In14 -0.00017 0.00269 0.00644
In15 0.00058 0.00183 0.00494
In16 0.00178 0.00109 0.00285

Si21 moved by -0.01500 0.00001 -0.00006
Si1 0.00031 -0.00073 -0.00264
Si2 0.00165 -0.00085 0.00574
Si3 -0.00055 0.00000 0.00344
Si4 -0.00075 0.00059 0.00005
Si5 -0.00155 0.00101 -0.00031
Si6 0.00131 -0.00045 -0.00128
Si7 -0.00086 0.00116 -0.00088
Si8 -0.01037 -0.00126 0.00010
Si9 -0.01424 -0.00241 -0.00148
Si10 0.00125 -0.00055 0.00038
Si11 -0.00089 0.00080 0.00375
Si12 -0.03644 -0.01146 -0.01946
Si13 0.00063 -0.00059 -0.00053
Si14 0.00099 -0.00092 0.00500
Si15 -0.00069 0.00038 0.00410
Si16 -0.00126 0.00139 -0.00444
Si17 -0.00169 0.00111 -0.00007
Si18 0.00163 -0.00132 -0.00132
Si19 -0.00132 0.00069 -0.00007
Si20 0.00340 0.00413 -0.00149
Si21 0.12882 -0.04077 0.02601
Si22 0.00096 -0.00045 0.00023
Si23 -0.00066 -0.00023 0.00183
Si24 0.00289 0.00384 -0.00334
Ni1 -0.00065 -0.00075 -0.00043
Ni2 -0.00033 0.00017 0.00112
Ni3 -0.00138 0.00053 -0.00092
Ni4 -0.00610 0.00131 0.00797
Ni5 -0.00033 0.00017 -0.00260
Ni6 -0.00099 0.00039 0.00203
Ni7 -0.00098 0.00068 -0.00063
Ni8 -0.02623 0.02379 -0.00265
Ni9 -0.00014 0.00018 -0.00107
Ni10 -0.00095 0.00004 -0.00189
Ni11 0.00040 -0.00061 -0.00062
Ni12 0.00043 0.00012 -0.00083
Ni13 0.00008 -0.00111 0.00049
Ni14 0.00050 -0.00008 -0.00020
Ni15 -0.00736 0.00466 -0.01703
Ni16 -0.00170 0.00183 0.00037
Ni17 -0.00005 0.00075 -0.00262
Ni18 -0.00040 0.00023 0.00331
Ni19 -0.00063 0.00004 -0.00195
Ni20 -0.01896 0.01704 0.00390
Ni21 -0.00006 0.00007 -0.00140
Ni22 0.00062 -0.00123 -0.00157
Ni23 -0.00533 -0.00371 -0.00068
Ni24 0.00022 -0.00036 -0.00322
In1 0.00019 -0.00042 -0.00267
In2 0.00061 0.00009 -0.00075
In3 0.00393 -0.00430 -0.00638
In4 -0.00372 -0.00143 -0.00531
In5 -0.00289 0.00197 -0.00008
In6 -0.00058 0.00033 0.00375
In7 0.00097 0.00079 0.00986
In8 0.00012 -0.00086 0.00157
In9 -0.00029 0.00029 -0.00322
In10 0.00077 -0.00076 -0.00046
In11 0.00358 -0.00075 -0.00551
In12 -0.00273 -0.00077 -0.00054
In13 -0.00345 0.00150 0.00545
In14 -0.00014 0.00320 0.00653
In15 0.00061 0.00161 0.00445
In16 0.00076 0.00226 0.00111

Si21 moved by -0.00338 0.01462 -0.00001
Si1 0.00035 -0.00010 -0.00058
Si2 0.00171 -0.00089 0.00565
Si3 -0.00051 -0.00004 0.00341
Si4 -0.00055 0.00080 0.00002
Si5 -0.00174 0.00082 -0.00013
Si6 0.00131 -0.00042 -0.00127
Si7 -0.00086 0.00114 -0.00084
Si8 -0.00417 -0.00178 -0.00245
Si9 -0.00428 0.01062 -0.00308
Si10 0.00117 -0.00042 0.00033
Si11 -0.00107 0.00061 0.00403
Si12 0.00063 -0.00129 -0.00188
Si13 0.00108 -0.00015 -0.00276
Si14 0.00106 -0.00091 0.00491
Si15 -0.00069 0.00045 0.00402
Si16 -0.00152 0.00136 -0.00470
Si17 -0.00180 0.00116 0.00022
Si18 0.00159 -0.00129 -0.00135
Si19 -0.00141 0.00076 0.00004
Si20 -0.00018 0.00913 -0.00254
Si21 0.07100 -0.15842 0.00083
Si22 0.00100 -0.00053 0.00025
Si23 -0.00058 -0.00015 0.00170
Si24 0.01042 0.03654 -0.01990
Ni1 0.00054 0.00052 -0.00068
Ni2 -0.00032 0.00012 0.00118
Ni3 -0.00190 0.00072 0.00042
Ni4 -0.00178 0.00769 0.00703
Ni5 -0.00033 0.00016 -0.00256
Ni6 -0.00109 0.00043 0.00223
Ni7 -0.00091 0.00068 -0.00092
Ni8 -0.04057 0.02265 0.00081
Ni9 -0.00013 0.00023 -0.00106
Ni10 -0.00087 0.00000 -0.00188
Ni11 0.00026 -0.00068 -0.00082
Ni12 0.00034 0.00022 -0.00079
Ni13 0.00018 -0.00036 0.00104
Ni14 0.00051 -0.00010 -0.00014
Ni15 -0.00604 0.00721 -0.01756
Ni16 -0.00133 0.00221 0.00143
Ni17 -0.00012 0.00071 -0.00270
Ni18 -0.00024 0.00018 0.00313
Ni19 -0.00072 -0.00002 -0.00200
Ni20 -0.02381 0.01733 0.00385
Ni21 -0.00012 0.00019 -0.00143
Ni22 0.00058 -0.00130 -0.00152
Ni23 0.00728 0.03928 0.01869
Ni24 0.00029 -0.00027 -0.00297
In1 0.00017 -0.00047 -0.00255
In2 0.00046 -0.00008 -0.00061
In3 0.00405 -0.00395 -0.00620
In4 -0.00363 -0.00141 -0.00475
In5 -0.00375 0.00231 0.00259
In6 -0.00064 0.00060 0.00369
In7 0.00093 0.00070 0.00959
In8 0.00016 -0.00040 0.00023
In9 -0.00025 0.00027 -0.00314
In10 0.00068 -0.00074 -0.00023
In11 0.00385 -0.00147 -0.00529
In12 -0.00309 -0.00107 -0.00030
In13 -0.00284 0.00445 0.00602
In14 -0.00001 0.00299 0.00649
In15 0.00059 0.00175 0.00467
In16 0.00167 0.00169 0.00309

Si21 moved by 0.00338 -0.01462 0.00001
Si1 -0.00102 0.00061 -0.00222
Si2 0.00150 -0.00084 0.00583
Si3 -0.00050 0.00000 0.00356
Si4 0.00074 -0.00034 -0.00360
Si5 -0.00171 0.00067 -0.00121
Si6 0.00143 -0.00048 -0.00115
Si7 -0.00082 0.00105 -0.00085
Si8 0.00473 0.00283 -0.00524
Si9 0.00131 -0.01509 -0.00218
Si10 0.00131 -0.00057 0.00031
Si11 -0.00104 0.00089 0.00376
Si12 -0.00357 0.00334 -0.00362
Si13 -0.00063 0.00040 -0.00066
Si14 0.00103 -0.00088 0.00519
Si15 -0.00074 0.00037 0.00412
Si16 0.00159 -0.00107 0.00134
Si17 -0.00148 0.00136 -0.00062
Si18 0.00164 -0.00136 -0.00157
Si19 -0.00128 0.00069 -0.00007
Si20 0.00086 -0.01091 -0.00286
Si21 -0.06924 0.16244 -0.00848
Si22 0.00101 -0.00045 0.00019
Si23 -0.00089 -0.00025 0.00196
Si24 -0.00620 -0.04245 0.01829
Ni1 0.00069 -0.00194 0.00028
Ni2 -0.00021 0.00013 0.00096
Ni3 0.00179 -0.00184 -0.00169
Ni4 0.00284 -0.00640 -0.00370
Ni5 -0.00044 0.00032 -0.00264
Ni6 -0.00113 0.00090 0.00273
Ni7 -0.00112 0.00066 -0.00048
Ni8 0.04486 -0.02592 0.00331
Ni9 -0.00026 0.00017 -0.00108
Ni10 -0.00099 0.00004 -0.00197
Ni11 0.00044 -0.00053 -0.00083
Ni12 0.00045 0.00002 -0.00079
Ni13 0.00052 -0.00118 0.00019
Ni14 0.00052 -0.00013 -0.00032
Ni15 0.00704 -0.00587 0.01679
Ni16 0.00082 0.00018 0.00114
Ni17 0.00006 0.00066 -0.00246
Ni18 -0.00088 0.00024 0.00347
Ni19 -0.00052 0.00002 -0.00213
Ni20 0.02046 -0.01796 -0.00309
Ni21 -0.00001 0.00013 -0.00142
Ni22 0.00062 -0.00121 -0.00165
Ni23 -0.00832 -0.03610 -0.01695
Ni24 0.00021 -0.00044 -0.00333
In1 0.00015 -0.00030 -0.00257
In2 0.00078 -0.00009 -0.00088
In3 0.00444 -0.00420 -0.00649
In4 -0.00390 -0.00121 -0.00434
In5 -0.00049 -0.00184 0.00476
In6 -0.00056 0.00043 0.00374
In7 0.00095 0.00084 0.00989
In8 0.00054 -0.00111 0.00155
In9 -0.00037 0.00019 -0.00309
In10 0.00078 -0.00068 -0.00040
In11 0.00370 -0.00083 -0.00572
In12 -0.00329 -0.00079 -0.00199
In13 0.00063 -0.00052 -0.00109
In14 -0.00030 0.00291 0.00647
In15 0.00061 0.00170 0.00472
In16 0.00088 0.00164 0.00088

Si21 moved by -0.00113 -0.00078 0.01494
Si1 0.00322 0.00504 0.00499
Si2 0.00159 -0.00086 0.00587
Si3 -0.00050 0.00007 0.00344
Si4 -0.00196 0.00166 0.00312
Si5 -0.00196 0.00069 -0.00021
Si6 0.00133 -0.00044 -0.00117
Si7 -0.00085 0.00111 -0.00102
Si8 0.00095 0.00035 -0.00796
Si9 -0.00170 -0.00175 -0.00423
Si10 0.00115 -0.00050 0.00022
Si11 -0.00109 0.00068 0.00371
Si12 0.01078 0.00456 0.00178
Si13 -0.00297 -0.00400 0.00421
Si14 0.00102 -0.00093 0.00529
Si15 -0.00075 0.00035 0.00408
Si16 0.00286 -0.00223 0.00532
Si17 -0.00163 0.00156 0.00030
Si18 0.00151 -0.00126 -0.00129
Si19 -0.00132 0.00064 -0.00011
Si20 0.00013 -0.00055 -0.00732
Si21 -0.01912 0.00475 -0.12621
Si22 0.00108 -0.00040 0.00010
Si23 -0.00065 -0.00031 0.00183
Si24 -0.00331 -0.01568 0.01189
Ni1 -0.00009 -0.00080 0.00091
Ni2 -0.00025 0.00009 0.00088
Ni3 0.00122 -0.00157 -0.00052
Ni4 -0.00540 0.00273 0.01984
Ni5 -0.00036 0.00025 -0.00269
Ni6 -0.00124 0.00074 0.00224
Ni7 -0.00097 0.00064 -0.00048
Ni8 0.00666 -0.00206 0.00258
Ni9 -0.00019 0.00021 -0.00107
Ni10 -0.00095 0.00004 -0.00201
Ni11 0.00034 -0.00049 -0.00069
Ni12 0.00032 0.00014 -0.00066
Ni13 0.00024 -0.00059 0.00165
Ni14 0.00058 -0.00014 -0.00045
Ni15 0.01592 -0.00920 0.03920
Ni16 -0.00194 0.00204 0.00153
Ni17 -0.00002 0.00073 -0.00253
Ni18 -0.00069 0.00028 0.00310
Ni19 -0.00064 0.00000 -0.00179
Ni20 -0.00219 0.00012 0.00157
Ni21 -0.00007 0.00017 -0.00144
Ni22 0.00060 -0.00122 -0.00161
Ni23 -0.00039 0.01566 0.01357
Ni24 0.00026 -0.00027 -0.00312
In1 0.00019 -0.00038 -0.00262
In2 0.00078 -0.00009 -0.00131
In3 0.00418 -0.00397 -0.00651
In4 -0.00339 -0.00140 -0.00446
In5 0.00015 -0.00085 0.00658
In6 -0.00048 0.00049 0.00402
In7 0.00088 0.00072 0.00963
In8 0.00009 -0.00220 0.00257
In9 -0.00031 0.00019 -0.00315
In10 0.00082 -0.00078 -0.00064
In11 0.00333 -0.00109 -0.00524
In12 -0.00307 -0.00087 -0.00055
In13 -0.00463 0.00268 0.01035
In14 0.00015 0.00297 0.00679
In15 0.00057 0.00183 0.00473
In16 0.00218 0.00272 0.00519

Si21 moved by 0.00113 0.00078 -0.01494
Si1 -0.00396 -0.00467 -0.00787
Si2 0.00162 -0.00088 0.00560
Si3 -0.00051 -0.00011 0.00354
Si4 0.00220 -0.00125 -0.00683
Si5 -0.00150 0.00080 -0.00114
Si6 0.00142 -0.00046 -0.00125
Si7 -0.00083 0.00108 -0.00068
Si8 -0.00038 0.00070 0.00035
Si9 -0.00127 -0.00266 -0.00091
Si10 0.00133 -0.00049 0.00043
Si11 -0.00101 0.00082 0.00409
Si12 -0.01332 -0.00219 -0.00735
Si13 0.00350 0.00439 -0.00773
Si14 0.00106 -0.00085 0.00481
Si15 -0.00068 0.00046 0.00406
Si16 -0.00284 0.00259 -0.00886
Si17 -0.00165 0.00096 -0.00070
Si18 0.00172 -0.00139 -0.00164
Si19 -0.00136 0.00081 0.00008
Si20 0.00056 -0.00123 0.00205
Si21 0.02203 -0.00124 0.12621
Si22 0.00092 -0.00058 0.00033
Si23 -0.00082 -0.00009 0.00184
Si24 0.00791 0.01148 -0.01477
Ni1 0.00134 -0.00063 -0.00132
Ni2 -0.00029 0.00016 0.00126
Ni3 -0.00135 0.00045 -0.00077
Ni4 0.00726 -0.00204 -0.01794
Ni5 -0.00042 0.00023 -0.00251
Ni6 -0.00096 0.00061 0.00274
Ni7 -0.00105 0.00069 -0.00092
Ni8 -0.00511 0.00017 0.00119
Ni9 -0.00020 0.00019 -0.00108
Ni10 -0.00091 0.00001 -0.00185
Ni11 0.00036 -0.00072 -0.00095
Ni12 0.00047 0.00011 -0.00094
Ni13 0.00047 -0.00093 -0.00046
Ni14 0.00045 -0.00009 -0.00001
Ni15 -0.01640 0.01168 -0.04256
Ni16 0.00142 0.00039 0.00098
Ni17 -0.00004 0.00064 -0.00263
Ni18 -0.00042 0.00013 0.00349
Ni19 -0.00060 0.00000 -0.00233
Ni20 0.00092 -0.00219 -0.00122
Ni21 -0.00006 0.00015 -0.00140
Ni22 0.00059 -0.00129 -0.00155
Ni23 -0.00120 -0.01462 -0.01335
Ni24 0.00023 -0.00043 -0.00319
In1 0.00014 -0.00039 -0.00250
In2 0.00046 -0.00008 -0.00017
In3 0.00431 -0.00417 -0.00618
In4 -0.00414 -0.00123 -0.00464
In5 -0.00438 0.00125 0.00075
In6 -0.00072 0.00053 0.00342
In7 0.00100 0.00082 0.00985
In8 0.00059 0.00066 -0.00072
In9 -0.00031 0.00027 -0.00308
In10 0.00064 -0.00064 0.00001
In11 0.00421 -0.00121 -0.00576
In12 -0.00330 -0.00102 -0.00174
In13 0.00229 0.00136 -0.00528
In14 -0.00046 0.00293 0.00618
In15 0.00062 0.00161 0.00467
In16 0.00041 0.00064 -0.00115

Si22 moved by 0.01500 -0.00001 0.00006
Si1 -0.00042 0.00027 -0.00139
Si2 0.00115 0.00022 0.00717
Si3 0.00038 -0.00039 0.00127
Si4 0.00006 0.00022 -0.00173
Si5 -0.00171 0.00072 -0.00051
Si6 0.00109 -0.00096 -0.00127
Si7 0.00934 0.00330 -0.00059
Si8 0.00026 0.00046 -0.00374
Si9 -0.00153 -0.00224 -0.00255
Si10 0.01062 -0.00020 0.00109
Si11 0.01778 0.00638 0.01122
Si12 -0.00141 0.00117 -0.00263
Si13 0.00022 0.00020 -0.00159
Si14 0.00075 0.00006 0.00299
Si15 0.00125 -0.00124 0.00748
Si16 0.00004 0.00015 -0.00170
Si17 -0.00155 0.00128 -0.00010
Si18 0.00189 -0.00105 -0.00162
Si19 -0.00307 -0.00477 -0.00083
Si20 0.00041 -0.00093 -0.00253
Si21 0.00122 0.00179 -0.00238
Si22 -0.13850 0.03520 -0.01273
Si23 -0.00396 -0.00256 0.00234
Si24 0.00235 -0.00168 -0.00153
Ni1 0.00070 -0.00071 -0.00027
Ni2 0.00063 0.00007 0.00176
Ni3 -0.00001 -0.00061 -0.00072
Ni4 0.00051 0.00075 0.00174
Ni5 -0.00055 0.00057 -0.00250
Ni6 -0.00117 0.00068 0.00243
Ni7 0.02160 -0.01829 0.00366
Ni8 0.00097 -0.00097 0.00191
Ni9 0.00259 -0.00147 -0.00197
Ni10 0.01140 -0.00551 -0.01805
Ni11 -0.00422 -0.00572 0.01581
Ni12 0.03555 0.01645 -0.02169
Ni13 0.00032 -0.00078 0.00060
Ni14 0.00082 0.00026 -0.00054
Ni15 0.00049 0.00075 -0.00032
Ni16 -0.00027 0.00125 0.00123
Ni17 -0.00020 0.00071 -0.00243
Ni18 -0.00058 0.00018 0.00336
Ni19 0.01936 -0.01740 -0.00671
Ni20 -0.00082 -0.00092 0.00011
Ni21 0.00559 -0.00789 0.02483
Ni22 0.00144 -0.00233 -0.00104
Ni23 -0.00086 0.00027 0.00004
Ni24 0.00600 0.00601 -0.00364
In1 0.00025 -0.00046 -0.00275
In2 0.00061 -0.00007 -0.00078
In3 0.00436 -0.00415 -0.00627
In4 -0.00362 -0.00108 -0.00428
In5 -0.00209 0.00007 0.00371
In6 -0.00169 -0.00024 0.00398
In7 0.00273 0.00042 0.01003
In8 0.00022 -0.00061 0.00072
In9 -0.00032 0.00029 -0.00320
In10 0.00070 -0.00074 -0.00026
In11 0.00381 -0.00133 -0.00585
In12 -0.00333 -0.00096 -0.00118
In13 -0.00098 0.00199 0.00273
In14 0.00000 0.00298 0.00632
In15 0.00226 0.00150 0.00327
In16 0.00114 0.00163 0.00205

Si22 moved by -0.01500 0.00001 -0.00006
Si1 -0.00023 0.00023 -0.00144
Si2 0.00201 -0.00194 0.00428
Si3 -0.00141 0.00037 0.00571
Si4 0.00011 0.00024 -0.00185
Si5 -0.00176 0.00077 -0.00081
Si6 0.00165 0.00005 -0.00115
Si7 -0.01093 -0.00115 -0.00106
Si8 0.00032 0.00061 -0.00394
Si9 -0.00147 -0.00221 -0.00259
Si10 -0.00812 -0.00077 -0.00040
Si11 -0.02067 -0.00518 -0.00402
Si12 -0.00136 0.00109 -0.00283
Si13 0.00021 0.00008 -0.00186
Si14 0.00135 -0.00184 0.00708
Si15 -0.00266 0.00203 0.00065
Si16 0.00004 0.00014 -0.00169
Si17 -0.00172 0.00124 -0.00030
Si18 0.00135 -0.00160 -0.00130
Si19 0.00041 0.00619 0.00080
Si20 0.00030 -0.00088 -0.00283
Si21 0.00114 0.00178 -0.00255
Si22 0.13918 -0.03749 0.01450
Si23 0.00236 0.00206 0.00130
Si24 0.00222 -0.00168 -0.00145
Ni1 0.00054 -0.00071 -0.00013
Ni2 -0.00116 0.00018 0.00039
Ni3 -0.00010 -0.00051 -0.00053
Ni4 0.00047 0.00068 0.00188
Ni5 -0.00023 -0.00009 -0.00272
Ni6 -0.00105 0.00065 0.00254
Ni7 -0.02520 0.02125 -0.00541
Ni8 0.00102 -0.00114 0.00202
Ni9 -0.00297 0.00185 -0.00016
Ni10 -0.01326 0.00579 0.01485
Ni11 0.00523 0.00456 -0.01701
Ni12 -0.03256 -0.01504 0.01851
Ni13 0.00038 -0.00075 0.00057
Ni14 0.00021 -0.00050 0.00003
Ni15 0.00056 0.00069 -0.00016
Ni16 -0.00026 0.00116 0.00134
Ni17 0.00015 0.00065 -0.00273
Ni18 -0.00053 0.00024 0.00323
Ni19 -0.01921 0.01595 0.00225
Ni20 -0.00066 -0.00093 0.00042
Ni21 -0.00600 0.00814 -0.02730
Ni22 -0.00027 -0.00019 -0.00213
Ni23 -0.00085 0.00038 0.00019
Ni24 -0.00543 -0.00657 -0.00253
In1 0.00007 -0.00030 -0.00238
In2 0.00063 -0.00010 -0.00071
In3 0.00413 -0.00399 -0.00644
In4 -0.00391 -0.00154 -0.00482
In5 -0.00215 0.00036 0.00359
In6 0.00047 0.00127 0.00343
In7 -0.00081 0.00116 0.00941
In8 0.00046 -0.00090 0.00108
In9 -0.00030 0.00018 -0.00303
In10 0.00075 -0.00068 -0.00036
In11 0.00374 -0.00097 -0.00519
In12 -0.00305 -0.00091 -0.00112
In13 -0.00120 0.00194 0.00217
In14 -0.00030 0.00293 0.00666
In15 -0.00110 0.00193 0.00612
In16 0.00140 0.00173 0.00193

Si22 moved by -0.00338 0.01462 -0.00001
Si1 -0.00029 0.00022 -0.00137
Si2 0.00269 -0.00119 0.00777
Si3 -0.00105 0.00068 0.00580
Si4 0.00008 0.00022 -0.00184
Si5 -0.00180 0.00080 -0.00081
Si6 0.00161 -0.00010 -0.00121
Si7 -0.00592 -0.00169 -0.00009
Si8 0.00030 0.00046 -0.00400
Si9 -0.00146 -0.00216 -0.00251
Si10 -0.00067 0.00855 -0.00036
Si11 -0.00260 -0.00273 0.00314
Si12 -0.00158 0.00111 -0.00273
Si13 0.00019 0.00015 -0.00179
Si14 0.00220 -0.00102 0.00361
Si15 -0.00272 0.00217 0.00056
Si16 0.00005 0.00019 -0.00171
Si17 -0.00167 0.00132 -0.00035
Si18 0.00115 -0.00182 -0.00148
Si19 -0.00185 0.01124 -0.00026
Si20 0.00031 -0.00089 -0.00273
Si21 0.00113 0.00173 -0.00240
Si22 0.06802 -0.12626 0.01331
Si23 0.00121 0.01951 -0.00552
Si24 0.00240 -0.00164 -0.00177
Ni1 0.00059 -0.00074 -0.00019
Ni2 -0.00051 0.00107 0.00050
Ni3 -0.00007 -0.00055 -0.00071
Ni4 0.00057 0.00073 0.00184
Ni5 -0.00036 0.00006 -0.00269
Ni6 -0.00106 0.00058 0.00260
Ni7 -0.02654 0.02030 -0.00544
Ni8 0.00110 -0.00103 0.00183
Ni9 -0.00256 0.00261 0.00000
Ni10 -0.00928 0.01083 0.01485
Ni11 -0.00348 -0.00657 -0.01703
Ni12 0.00538 0.00724 -0.00029
Ni13 0.00035 -0.00068 0.00066
Ni14 0.00088 0.00029 0.00018
Ni15 0.00048 0.00073 -0.00024
Ni16 -0.00019 0.00114 0.00144
Ni17 0.00039 0.00059 -0.00266
Ni18 -0.00060 0.00020 0.00330
Ni19 -0.02042 0.01409 0.00211
Ni20 -0.00083 -0.00108 0.00036
Ni21 -0.00895 0.00399 -0.02697
Ni22 -0.00063 -0.00063 -0.00215
Ni23 -0.00074 0.00035 0.00025
Ni24 0.00744 0.03452 0.01647
In1 0.00004 -0.00036 -0.00250
In2 0.00057 -0.00011 -0.00078
In3 0.00431 -0.00435 -0.00655
In4 -0.00363 -0.00130 -0.00450
In5 -0.00210 0.00007 0.00354
In6 -0.00077 0.00055 0.00378
In7 0.00018 0.00230 0.00925
In8 0.00032 -0.00099 0.00113
In9 -0.00029 0.00021 -0.00308
In10 0.00076 -0.00071 -0.00030
In11 0.00371 -0.00103 -0.00525
In12 -0.00321 -0.00105 -0.00125
In13 -0.00110 0.00231 0.00240
In14 -0.00096 0.00206 0.00615
In15 0.00021 0.00366 0.00641
In16 0.00130 0.00184 0.00225

Si22 moved by 0.00338 -0.01462 0.00001
Si1 -0.00035 0.00028 -0.00146
Si2 0.00053 -0.00057 0.00368
Si3 0.00001 -0.00072 0.00118
Si4 0.00009 0.00023 -0.00175
Si5 -0.00167 0.00069 -0.00052
Si6 0.00113 -0.00080 -0.00121
Si7 0.00428 0.00387 -0.00159
Si8 0.00029 0.00061 -0.00368
Si9 -0.00155 -0.00229 -0.00263
Si10 0.00315 -0.00955 0.00105
Si11 0.00056 0.00439 0.00464
Si12 -0.00120 0.00115 -0.00272
Si13 0.00023 0.00013 -0.00167
Si14 -0.00015 -0.00072 0.00646
Si15 0.00131 -0.00136 0.00757
Si16 0.00003 0.00010 -0.00167
Si17 -0.00160 0.00120 -0.00005
Si18 0.00210 -0.00083 -0.00145
Si19 -0.00078 -0.00985 0.00028
Si20 0.00041 -0.00092 -0.00264
Si21 0.00123 0.00183 -0.00253
Si22 -0.06505 0.12679 -0.01153
Si23 -0.00255 -0.01910 0.00859
Si24 0.00216 -0.00171 -0.00121
Ni1 0.00065 -0.00068 -0.00020
Ni2 -0.00002 -0.00083 0.00165
Ni3 -0.00004 -0.00058 -0.00054
Ni4 0.00041 0.00070 0.00178
Ni5 -0.00042 0.00042 -0.00251
Ni6 -0.00116 0.00075 0.00237
Ni7 0.02255 -0.01778 0.00369
Ni8 0.00089 -0.00108 0.00209
Ni9 0.00218 -0.00222 -0.00213
Ni10 0.00718 -0.01084 -0.01805
Ni11 0.00420 0.00505 0.01582
Ni12 -0.00471 -0.00711 -0.00116
Ni13 0.00036 -0.00084 0.00052
Ni14 0.00016 -0.00053 -0.00069
Ni15 0.00056 0.00070 -0.00024
Ni16 -0.00034 0.00127 0.00112
Ni17 -0.00044 0.00078 -0.00251
Ni18 -0.00051 0.00023 0.00329
Ni19 0.02089 -0.01512 -0.00656
Ni20 -0.00066 -0.00077 0.00017
Ni21 0.00883 -0.00338 0.02449
Ni22 0.00182 -0.00187 -0.00103
Ni23 -0.00097 0.00031 -0.00002
Ni24 -0.00756 -0.03759 -0.02438
In1 0.00028 -0.00041 -0.00262
In2 0.00067 -0.00006 -0.00071
In3 0.00419 -0.00380 -0.00615
In4 -0.00390 -0.00132 -0.00460
In5 -0.00214 0.00036 0.00376
In6 -0.00046 0.00045 0.00365
In7 0.00169 -0.00080 0.01019
In8 0.00036 -0.00053 0.00066
In9 -0.00033 0.00025 -0.00314
In10 0.00070 -0.00071 -0.00032
In11 0.00384 -0.00128 -0.00578
In12 -0.00317 -0.00082 -0.00106
In13 -0.00108 0.00163 0.00250
In14 0.00065 0.00385 0.00681
In15 0.00099 -0.00018 0.00298
In16 0.00125 0.00152 0.00172

Si22 moved by -0.00113 -0.00078 0.01494
Si1 -0.00026 0.00023 -0.00140
Si2 0.00570 0.00407 0.01158
Si3 -0.00275 0.00179 0.00897
Si4 0.00009 0.00028 -0.00181
Si5 -0.00173 0.00078 -0.00060
Si6 0.00083 -0.00054 -0.00064
Si7 -0.00193 0.00192 -0.00316
Si8 0.00031 0.00055 -0.00383
Si9 -0.00155 -0.00232 -0.00264
Si10 0.00157 -0.00165 -0.00267
Si11 0.00875 0.00443 0.00707
Si12 -0.00142 0.00134 -0.00268
Si13 0.00024 0.00011 -0.00161
Si14 -0.00286 -0.00618 0.01131
Si15 0.00280 -0.00252 0.01257
Si16 -0.00001 0.00012 -0.00171
Si17 -0.00173 0.00130 -0.00003
Si18 0.00158 -0.00072 -0.00091
Si19 -0.00207 0.00096 -0.00225
Si20 0.00040 -0.00094 -0.00259
Si21 0.00116 0.00181 -0.00259
Si22 -0.00287 0.01216 -0.24231
Si23 -0.00224 -0.01265 0.00593
Si24 0.00225 -0.00188 -0.00147
Ni1 0.00064 -0.00080 -0.00037
Ni2 -0.00079 0.00041 0.00258
Ni3 -0.00019 -0.00047 -0.00054
Ni4 0.00051 0.00071 0.00166
Ni5 -0.00052 0.00019 -0.00275
Ni6 -0.00112 0.00068 0.00233
Ni7 0.00261 -0.00194 0.00197
Ni8 0.00106 -0.00105 0.00211
Ni9 0.00101 -0.00093 -0.00079
Ni10 -0.01707 0.01209 0.03388
Ni11 0.01513 -0.01099 0.07999
Ni12 -0.02472 -0.01004 0.01470
Ni13 0.00045 -0.00079 0.00035
Ni14 0.00056 -0.00023 0.00126
Ni15 0.00041 0.00076 -0.00021
Ni16 -0.00017 0.00113 0.00116
Ni17 0.00001 0.00080 -0.00272
Ni18 -0.00055 0.00022 0.00332
Ni19 -0.00503 0.00359 -0.00383
Ni20 -0.00074 -0.00093 0.00014
Ni21 0.02219 -0.01706 0.05449
Ni22 -0.00036 -0.00045 -0.00109
Ni23 -0.00104 0.00034 -0.00003
Ni24 0.00270 0.02090 0.01016
In1 0.00031 -0.00047 -0.00309
In2 0.00069 -0.00008 -0.00077
In3 0.00418 -0.00375 -0.00626
In4 -0.00378 -0.00144 -0.00461
In5 -0.00228 0.00021 0.00389
In6 -0.00201 -0.00074 0.00524
In7 0.00279 -0.00070 0.01182
In8 0.00048 -0.00075 0.00106
In9 -0.00023 0.00011 -0.00328
In10 0.00074 -0.00076 -0.00034
In11 0.00386 -0.00131 -0.00489
In12 -0.00291 -0.00078 -0.00093
In13 -0.00108 0.00200 0.00257
In14 0.00044 0.00439 0.00823
In15 -0.00186 0.00385 0.00913
In16 0.00139 0.00159 0.00194

Si22 moved by 0.00113 0.00078 -0.01494
Si1 -0.00039 0.00027 -0.00142
Si2 -0.00240 -0.00568 -0.00006
Si3 0.00167 -0.00178 -0.00187
Si4 0.00008 0.00018 -0.00178
Si5 -0.00174 0.00071 -0.00073
Si6 0.00191 -0.00036 -0.00176
Si7 0.00031 0.00026 0.00139
Si8 0.00027 0.00051 -0.00385
Si9 -0.00145 -0.00213 -0.00250
Si10 0.00089 0.00071 0.00332
Si11 -0.01115 -0.00303 0.00079
Si12 -0.00136 0.00091 -0.00277
Si13 0.00018 0.00017 -0.00184
Si14 0.00484 0.00429 -0.00114
Si15 -0.00414 0.00326 -0.00423
Si16 0.00009 0.00018 -0.00167
Si17 -0.00154 0.00122 -0.00037
Si18 0.00166 -0.00193 -0.00199
Si19 -0.00058 0.00044 0.00214
Si20 0.00032 -0.00088 -0.00278
Si21 0.00119 0.00175 -0.00234
Si22 0.00503 -0.01415 0.24215
Si23 0.00077 0.01274 -0.00228
Si24 0.00231 -0.00147 -0.00150
Ni1 0.00059 -0.00062 -0.00003
Ni2 0.00024 -0.00015 -0.00043
Ni3 0.00008 -0.00066 -0.00071
Ni4 0.00047 0.00072 0.00196
Ni5 -0.00027 0.00028 -0.00248
Ni6 -0.00110 0.00065 0.00263
Ni7 -0.00435 0.00306 -0.00320
Ni8 0.00092 -0.00106 0.00181
Ni9 -0.00140 0.00132 -0.00130
Ni10 0.01371 -0.01082 -0.03526
Ni11 -0.01561 0.01060 -0.08708
Ni12 0.02656 0.01077 -0.01661
Ni13 0.00025 -0.00074 0.00083
Ni14 0.00046 0.00000 -0.00174
Ni15 0.00064 0.00067 -0.00027
Ni16 -0.00036 0.00127 0.00140
Ni17 -0.00006 0.00059 -0.00246
Ni18 -0.00056 0.00020 0.00326
Ni19 0.00355 -0.00340 -0.00007
Ni20 -0.00074 -0.00091 0.00040
Ni21 -0.02046 0.01600 -0.05396
Ni22 0.00153 -0.00205 -0.00202
Ni23 -0.00067 0.00031 0.00027
Ni24 -0.00234 -0.02214 -0.01652
In1 0.00002 -0.00031 -0.00204
In2 0.00055 -0.00009 -0.00072
In3 0.00432 -0.00439 -0.00643
In4 -0.00375 -0.00118 -0.00449
In5 -0.00197 0.00022 0.00341
In6 0.00085 0.00181 0.00208
In7 -0.00096 0.00230 0.00763
In8 0.00021 -0.00077 0.00072
In9 -0.00040 0.00036 -0.00293
In10 0.00071 -0.00066 -0.00028
In11 0.00368 -0.00097 -0.00614
In12 -0.00348 -0.00109 -0.00138
In13 -0.00111 0.00194 0.00232
In14 -0.00080 0.00145 0.00464
In15 0.00312 -0.00047 0.00024
In16 0.00116 0.00177 0.00203

Si23 moved by 0.01500 -0.00001 0.00006
Si1 -0.00034 0.00022 -0.00148
Si2 0.00153 -0.00035 0.00505
Si3 -0.00077 0.00033 0.00298
Si4 0.00003 0.00025 -0.00184
Si5 -0.00174 0.00071 -0.00067
Si6 0.00118 -0.00085 -0.00108
Si7 0.00232 0.00339 -0.00065
Si8 0.00039 0.00040 -0.00393
Si9 -0.00166 -0.00217 -0.00252
Si10 0.03477 0.00647 0.01525
Si11 0.01047 0.00390 0.00300
Si12 -0.00148 0.00102 -0.00241
Si13 0.00018 0.00018 -0.00180
Si14 0.00101 -0.00055 0.00559
Si15 -0.00046 0.00002 0.00391
Si16 0.00001 0.00012 -0.00176
Si17 -0.00154 0.00131 -0.00019
Si18 0.00166 -0.00103 -0.00181
Si19 -0.00088 -0.00156 -0.00825
Si20 0.00033 -0.00095 -0.00261
Si21 0.00110 0.00192 -0.00238
Si22 -0.00211 0.00073 -0.00147
Si23 -0.14688 -0.00030 -0.00270
Si24 0.00275 -0.00190 -0.00189
Ni1 0.00060 -0.00066 -0.00015
Ni2 0.00007 0.00004 0.00224
Ni3 0.00005 -0.00063 -0.00075
Ni4 0.00054 0.00076 0.00195
Ni5 -0.00028 0.00054 -0.00263
Ni6 -0.00109 0.00070 0.00252
Ni7 0.03509 0.01232 -0.01592
Ni8 0.00111 -0.00095 0.00197
Ni9 0.00160 -0.00211 -0.00310
Ni10 0.00018 -0.00011 -0.00138
Ni11 0.00198 0.00962 0.00419
Ni12 0.03469 -0.02875 0.00372
Ni13 0.00025 -0.00077 0.00065
Ni14 0.00017 -0.00004 -0.00035
Ni15 0.00041 0.00074 -0.00040
Ni16 -0.00022 0.00113 0.00148
Ni17 -0.00001 0.00072 -0.00210
Ni18 -0.00062 0.00025 0.00346
Ni19 0.00040 0.00888 -0.00125
Ni20 -0.00084 -0.00096 0.00009
Ni21 -0.00076 -0.00041 -0.00147
Ni22 0.00100 -0.00091 -0.00102
Ni23 -0.00082 0.00020 0.00024
Ni24 0.01386 -0.01188 -0.00117
In1 0.00012 -0.00026 -0.00266
In2 0.00063 -0.00018 -0.00079
In3 0.00431 -0.00448 -0.00655
In4 -0.00330 -0.00081 -0.00410
In5 -0.00214 -0.00003 0.00330
In6 -0.00108 0.00059 -0.00153
In7 0.01396 0.00164 0.01761
In8 -0.00002 -0.00041 0.00121
In9 -0.00028 0.00025 -0.00306
In10 0.00079 -0.00070 -0.00016
In11 0.00343 -0.00113 -0.00548
In12 -0.00336 -0.00144 -0.00134
In13 -0.00098 0.00217 0.00241
In14 0.00074 0.00333 0.00809
In15 -0.00124 0.00073 0.00401
In16 0.00118 0.00168 0.00187

Si23 moved by -0.01500 0.00001 -0.00006
Si1 -0.00030 0.00028 -0.00135
Si2 0.00167 -0.00138 0.00644
Si3 -0.00023 -0.00037 0.00399
Si4 0.00014 0.00021 -0.00175
Si5 -0.00173 0.00078 -0.00066
Si6 0.00156 -0.00005 -0.00134
Si7 -0.00405 -0.00134 -0.00096
Si8 0.00020 0.00067 -0.00375
Si9 -0.00134 -0.00228 -0.00263
Si10 -0.03066 -0.00691 -0.01345
Si11 -0.01259 -0.00241 0.00475
Si12 -0.00130 0.00124 -0.00305
Si13 0.00024 0.00010 -0.00165
Si14 0.00109 -0.00124 0.00450
Si15 -0.00097 0.00079 0.00423
Si16 0.00007 0.00017 -0.00163
Si17 -0.00174 0.00121 -0.00020
Si18 0.00158 -0.00162 -0.00111
Si19 -0.00175 0.00305 0.00833
Si20 0.00039 -0.00087 -0.00275
Si21 0.00126 0.00164 -0.00255
Si22 0.00417 -0.00158 0.00185
Si23 0.14567 0.00166 0.00356
Si24 0.00181 -0.00145 -0.00109
Ni1 0.00063 -0.00076 -0.00025
Ni2 -0.00061 0.00021 -0.00011
Ni3 -0.00016 -0.00050 -0.00050
Ni4 0.00044 0.00067 0.00167
Ni5 -0.00050 -0.00007 -0.00258
Ni6 -0.00113 0.00063 0.00245
Ni7 -0.03947 -0.01212 0.01601
Ni8 0.00087 -0.00116 0.00195
Ni9 -0.00201 0.00251 0.00098
Ni10 -0.00204 0.00017 -0.00253
Ni11 -0.00103 -0.01056 -0.00559
Ni12 -0.03193 0.02695 -0.00500
Ni13 0.00045 -0.00076 0.00052
Ni14 0.00087 -0.00019 -0.00011
Ni15 0.00064 0.00070 -0.00008
Ni16 -0.00031 0.00127 0.00108
Ni17 -0.00004 0.00065 -0.00305
Ni18 -0.00049 0.00018 0.00313
Ni19 -0.00178 -0.00936 -0.00308
Ni20 -0.00065 -0.00089 0.00044
Ni21 0.00062 0.00074 -0.00135
Ni22 0.00020 -0.00162 -0.00212
Ni23 -0.00089 0.00045 -0.00001
Ni24 -0.01458 0.01235 -0.00499
In1 0.00020 -0.00051 -0.00246
In2 0.00061 0.00001 -0.00070
In3 0.00417 -0.00366 -0.00616
In4 -0.00425 -0.00182 -0.00499
In5 -0.00210 0.00047 0.00400
In6 -0.00014 0.00044 0.00894
In7 -0.01246 -0.00017 0.00142
In8 0.00071 -0.00112 0.00057
In9 -0.00035 0.00021 -0.00317
In10 0.00066 -0.00072 -0.00046
In11 0.00415 -0.00118 -0.00554
In12 -0.00302 -0.00042 -0.00096
In13 -0.00120 0.00176 0.00249
In14 -0.00105 0.00259 0.00485
In15 0.00243 0.00262 0.00545
In16 0.00137 0.00167 0.00210

Si23 moved by -0.00338 0.01462 -0.00001
Si1 -0.00034 0.00030 -0.00143
Si2 0.00188 -0.00072 0.00579
Si3 -0.00098 0.00003 0.00365
Si4 0.00008 0.00028 -0.00182
Si5 -0.00177 0.00078 -0.00060
Si6 0.00114 -0.00059 -0.00147
Si7 0.00130 0.00534 -0.00047
Si8 0.00023 0.00062 -0.00373
Si9 -0.00151 -0.00239 -0.00255
Si10 0.00133 -0.00246 0.00128
Si11 0.00049 0.01280 0.00298
Si12 -0.00118 0.00118 -0.00297
Si13 0.00024 0.00007 -0.00173
Si14 0.00113 -0.00053 0.00431
Si15 -0.00049 0.00024 0.00441
Si16 0.00007 0.00007 -0.00168
Si17 -0.00165 0.00128 -0.00014
Si18 0.00189 -0.00120 -0.00145
Si19 -0.00293 0.00057 0.00759
Si20 0.00033 -0.00085 -0.00266
Si21 0.00122 0.00181 -0.00259
Si22 -0.00055 0.01766 -0.01070
Si23 0.03083 -0.19918 -0.03210
Si24 0.00216 -0.00164 -0.00156
Ni1 0.00066 -0.00066 -0.00019
Ni2 0.00006 -0.00023 0.00143
Ni3 -0.00005 -0.00054 -0.00056
Ni4 0.00048 0.00062 0.00182
Ni5 -0.00029 0.00042 -0.00218
Ni6 -0.00107 0.00073 0.00250
Ni7 0.00535 0.00490 -0.00330
Ni8 0.00088 -0.00097 0.00217
Ni9 -0.00043 0.00005 -0.00171
Ni10 0.00009 0.00049 -0.00260
Ni11 0.01111 0.04637 0.02592
Ni12 -0.03500 0.02982 -0.00819
Ni13 0.00033 -0.00084 0.00052
Ni14 0.00046 0.00003 -0.00100
Ni15 0.00057 0.00076 -0.00022
Ni16 -0.00030 0.00123 0.00123
Ni17 -0.00003 0.00062 -0.00282
Ni18 -0.00054 0.00017 0.00337
Ni19 0.00558 0.04739 0.02231
Ni20 -0.00067 -0.00060 0.00025
Ni21 -0.00167 0.00128 -0.00096
Ni22 0.00054 0.00024 -0.00032
Ni23 -0.00093 0.00037 0.00014
Ni24 -0.01822 0.01504 -0.00204
In1 0.00024 -0.00043 -0.00267
In2 0.00055 -0.00008 -0.00075
In3 0.00466 -0.00433 -0.00647
In4 -0.00394 -0.00146 -0.00456
In5 -0.00195 0.00051 0.00372
In6 -0.00281 0.00069 0.01256
In7 0.00176 -0.00084 0.01056
In8 0.00019 -0.00046 0.00092
In9 -0.00017 0.00021 -0.00319
In10 0.00071 -0.00067 -0.00029
In11 0.00379 -0.00113 -0.00573
In12 -0.00370 -0.00122 -0.00223
In13 -0.00125 0.00176 0.00286
In14 0.00133 0.00518 0.00726
In15 -0.00049 0.02021 -0.01002
In16 0.00125 0.00192 0.00208

Si23 moved by 0.00338 -0.01462 0.00001
Si1 -0.00031 0.00021 -0.00140
Si2 0.00133 -0.00101 0.00570
Si3 -0.00003 -0.00007 0.00333
Si4 0.00009 0.00018 -0.00176
Si5 -0.00170 0.00072 -0.00073
Si6 0.00161 -0.00031 -0.00095
Si7 -0.00286 -0.00308 -0.00110
Si8 0.00036 0.00044 -0.00395
Si9 -0.00149 -0.00206 -0.00260
Si10 0.00097 0.00139 -0.00071
Si11 -0.00262 -0.01131 0.00484
Si12 -0.00158 0.00108 -0.00249
Si13 0.00018 0.00021 -0.00172
Si14 0.00097 -0.00126 0.00578
Si15 -0.00094 0.00057 0.00373
Si16 0.00001 0.00023 -0.00170
Si17 -0.00162 0.00124 -0.00025
Si18 0.00134 -0.00146 -0.00147
Si19 0.00023 0.00089 -0.00755
Si20 0.00039 -0.00097 -0.00271
Si21 0.00114 0.00176 -0.00234
Si22 0.00242 -0.01940 0.01178
Si23 -0.03310 0.19953 0.03539
Si24 0.00241 -0.00171 -0.00141
Ni1 0.00058 -0.00076 -0.00021
Ni2 -0.00060 0.00047 0.00070
Ni3 -0.00006 -0.00058 -0.00069
Ni4 0.00050 0.00081 0.00181
Ni5 -0.00049 0.00006 -0.00303
Ni6 -0.00114 0.00061 0.00246
Ni7 -0.00722 -0.00341 0.00180
Ni8 0.00111 -0.00115 0.00176
Ni9 0.00002 0.00035 -0.00043
Ni10 -0.00193 -0.00042 -0.00126
Ni11 -0.01134 -0.05032 -0.02924
Ni12 0.03831 -0.03125 0.00695
Ni13 0.00037 -0.00069 0.00065
Ni14 0.00057 -0.00025 0.00054
Ni15 0.00047 0.00067 -0.00026
Ni16 -0.00023 0.00117 0.00133
Ni17 -0.00003 0.00075 -0.00234
Ni18 -0.00057 0.00026 0.00322
Ni19 -0.00620 -0.04476 -0.02474
Ni20 -0.00082 -0.00123 0.00029
Ni21 0.00154 -0.00096 -0.00185
Ni22 0.00063 -0.00278 -0.00289
Ni23 -0.00079 0.00029 0.00009
Ni24 0.01729 -0.01473 -0.00404
In1 0.00008 -0.00034 -0.00245
In2 0.00069 -0.00009 -0.00074
In3 0.00382 -0.00381 -0.00622
In4 -0.00359 -0.00117 -0.00454
In5 -0.00229 -0.00007 0.00358
In6 0.00159 0.00033 -0.00524
In7 0.00019 0.00243 0.00896
In8 0.00049 -0.00105 0.00086
In9 -0.00045 0.00025 -0.00304
In10 0.00074 -0.00075 -0.00034
In11 0.00376 -0.00119 -0.00530
In12 -0.00268 -0.00064 -0.00007
In13 -0.00092 0.00217 0.00204
In14 -0.00167 0.00067 0.00562
In15 0.00175 -0.01614 0.01866
In16 0.00130 0.00143 0.00189

Si23 moved by -0.00113 -0.00078 0.01494
Si1 -0.00028 0.00022 -0.00142
Si2 0.00205 -0.00111 0.00647
Si3 -0.00066 -0.00002 0.00416
Si4 0.00011 0.00025 -0.00178
Si5 -0.00174 0.00080 -0.00066
Si6 0.00140 -0.00042 -0.00159
Si7 -0.00095 0.00047 0.00288
Si8 0.00027 0.00058 -0.00376
Si9 -0.00142 -0.00209 -0.00280
Si10 0.01388 0.00310 0.00689
Si11 -0.00095 0.00108 0.00036
Si12 -0.00123 0.00102 -0.00282
Si13 0.00036 0.00013 -0.00171
Si14 0.00005 -0.00043 0.00577
Si15 -0.00057 0.00071 0.00463
Si16 -0.00008 0.00015 -0.00174
Si17 -0.00169 0.00128 -0.00002
Si18 0.00161 -0.00147 -0.00168
Si19 -0.00648 0.00442 0.01936
Si20 0.00032 -0.00086 -0.00262
Si21 0.00119 0.00163 -0.00248
Si22 0.00188 -0.00890 0.00475
Si23 0.00807 -0.02479 -0.07938
Si24 0.00187 -0.00132 -0.00042
Ni1 0.00067 -0.00077 -0.00011
Ni2 0.00001 -0.00065 0.00180
Ni3 -0.00017 -0.00058 -0.00066
Ni4 0.00048 0.00082 0.00155
Ni5 -0.00079 0.00037 -0.00315
Ni6 -0.00111 0.00064 0.00224
Ni7 -0.01700 -0.00512 0.00839
Ni8 0.00100 -0.00122 0.00155
Ni9 -0.00001 0.00178 -0.00210
Ni10 -0.00367 -0.00217 0.00046
Ni11 0.00294 0.01620 0.00220
Ni12 0.00188 0.00052 0.00285
Ni13 0.00036 -0.00072 0.00081
Ni14 0.00121 -0.00027 0.00057
Ni15 0.00059 0.00073 -0.00022
Ni16 -0.00026 0.00118 0.00103
Ni17 0.00039 0.00054 -0.00338
Ni18 -0.00052 0.00016 0.00308
Ni19 0.00210 0.01555 0.00308
Ni20 -0.00065 -0.00102 0.00015
Ni21 -0.00156 -0.00018 -0.00262
Ni22 0.00169 0.00128 0.00116
Ni23 -0.00097 0.00046 0.00023
Ni24 -0.00453 0.00440 -0.00442
In1 0.00019 -0.00043 -0.00275
In2 0.00058 -0.00004 -0.00072
In3 0.00405 -0.00387 -0.00541
In4 -0.00459 -0.00173 -0.00396
In5 -0.00199 0.00018 0.00379
In6 -0.00821 0.00321 0.01682
In7 0.00979 0.00194 0.01165
In8 0.00091 -0.00125 0.00005
In9 -0.00025 0.00025 -0.00332
In10 0.00074 -0.00073 -0.00015
In11 0.00473 -0.00195 -0.00536
In12 -0.00336 -0.00008 -0.00113
In13 -0.00092 0.00185 0.00282
In14 -0.00108 0.00284 0.00714
In15 -0.00105 -0.00827 0.01345
In16 0.00138 0.00172 0.00219

Si23 moved by 0.00113 0.00078 -0.01494
Si1 -0.00036 0.00028 -0.00140
Si2 0.00119 -0.00064 0.00508
Si3 -0.00036 -0.00001 0.00283
Si4 0.00006 0.00021 -0.00181
Si5 -0.00173 0.00069 -0.00067
Si6 0.00135 -0.00048 -0.00083
Si7 -0.00072 0.00170 -0.00456
Si8 0.00032 0.00049 -0.00392
Si9 -0.00158 -0.00235 -0.00235
Si10 -0.01106 -0.00400 -0.00633
Si11 -0.00118 0.00041 0.00745
Si12 -0.00154 0.00124 -0.00264
Si13 0.00006 0.00015 -0.00175
Si14 0.00204 -0.00136 0.00433
Si15 -0.00086 0.00011 0.00352
Si16 0.00017 0.00015 -0.00164
Si17 -0.00158 0.00124 -0.00037
Si18 0.00163 -0.00119 -0.00124
Si19 0.00334 -0.00259 -0.01840
Si20 0.00040 -0.00095 -0.00275
Si21 0.00117 0.00193 -0.00245
Si22 0.00017 0.00745 -0.00430
Si23 -0.00857 0.02421 0.08304
Si24 0.00268 -0.00203 -0.00254
Ni1 0.00057 -0.00065 -0.00028
Ni2 -0.00055 0.00090 0.00034
Ni3 0.00006 -0.00054 -0.00058
Ni4 0.00050 0.00060 0.00208
Ni5 0.00001 0.00011 -0.00208
Ni6 -0.00110 0.00069 0.00272
Ni7 0.01409 0.00605 -0.00960
Ni8 0.00099 -0.00089 0.00237
Ni9 -0.00034 -0.00137 -0.00003
Ni10 0.00176 0.00216 -0.00431
Ni11 -0.00234 -0.01768 -0.00366
Ni12 -0.00145 0.00005 -0.00448
Ni13 0.00034 -0.00081 0.00037
Ni14 -0.00018 0.00004 -0.00102
Ni15 0.00045 0.00071 -0.00025
Ni16 -0.00027 0.00122 0.00153
Ni17 -0.00044 0.00082 -0.00179
Ni18 -0.00059 0.00026 0.00350
Ni19 -0.00324 -0.01516 -0.00724
Ni20 -0.00084 -0.00082 0.00037
Ni21 0.00141 0.00048 -0.00022
Ni22 -0.00048 -0.00375 -0.00431
Ni23 -0.00074 0.00018 0.00000
Ni24 0.00519 -0.00523 -0.00207
In1 0.00014 -0.00034 -0.00237
In2 0.00066 -0.00013 -0.00076
In3 0.00444 -0.00426 -0.00729
In4 -0.00295 -0.00090 -0.00512
In5 -0.00226 0.00025 0.00350
In6 0.00735 -0.00249 -0.01032
In7 -0.00809 -0.00042 0.00783
In8 -0.00022 -0.00027 0.00174
In9 -0.00037 0.00021 -0.00291
In10 0.00071 -0.00068 -0.00047
In11 0.00283 -0.00037 -0.00571
In12 -0.00302 -0.00174 -0.00113
In13 -0.00125 0.00207 0.00208
In14 0.00078 0.00306 0.00581
In15 0.00223 0.01233 -0.00432
In16 0.00116 0.00164 0.00178

Si24 moved by 0.01500 -0.00001 0.00006
Si1 0.00008 0.00084 -0.00272
Si2 0.00161 -0.00089 0.00554
Si3 -0.00051 -0.00004 0.00343
Si4 -0.00005 0.00042 -0.00221
Si5 -0.00174 0.00069 -0.00033
Si6 0.00135 -0.00048 -0.00123
Si7 -0.00077 0.00107 -0.00079
Si8 0.00181 0.00395 -0.00591
Si9 0.03809 0.00193 0.01009
Si10 0.00098 -0.00046 0.00030
Si11 -0.00141 0.00055 0.00416
Si12 0.00587 0.00635 -0.00198
Si13 0.00058 0.00036 -0.00039
Si14 0.00102 -0.00088 0.00491
Si15 -0.00070 0.00041 0.00400
Si16 0.00012 -0.00016 -0.00204
Si17 -0.00158 0.00138 -0.00026
Si18 0.00163 -0.00128 -0.00152
Si19 -0.00135 0.00063 0.00000
Si20 0.00178 -0.00349 -0.01189
Si21 0.00057 0.00990 -0.00756
Si22 0.00107 -0.00036 0.00020
Si23 -0.00027 -0.00022 0.00146
Si24 -0.11033 -0.03186 0.00774
Ni1 0.00100 -0.00037 0.00039
Ni2 -0.00022 0.00011 0.00120
Ni3 0.00100 -0.00101 -0.00056
Ni4 0.00127 0.00014 0.00155
Ni5 -0.00036 0.00030 -0.00271
Ni6 -0.00104 0.00075 0.00224
Ni7 -0.00110 0.00059 -0.00068
Ni8 0.03990 0.00692 -0.00952
Ni9 -0.00015 0.00020 -0.00108
Ni10 -0.00096 -0.00002 -0.00188
Ni11 -0.00004 -0.00084 -0.00061
Ni12 0.00022 0.00018 -0.00063
Ni13 -0.00008 -0.00098 -0.00019
Ni14 0.00054 -0.00014 -0.00009
Ni15 0.00021 -0.00028 0.00081
Ni16 0.00040 0.00109 0.00175
Ni17 0.00000 0.00068 -0.00249
Ni18 -0.00050 0.00009 0.00359
Ni19 -0.00070 0.00014 -0.00192
Ni20 -0.00328 0.01061 0.00366
Ni21 -0.00005 0.00023 -0.00146
Ni22 0.00054 -0.00129 -0.00155
Ni23 0.01011 -0.00586 0.00037
Ni24 0.00031 -0.00029 -0.00295
In1 0.00020 -0.00044 -0.00256
In2 0.00053 0.00000 -0.00055
In3 0.00460 -0.00375 -0.00658
In4 -0.00235 -0.00135 -0.00326
In5 0.00855 0.00245 0.01364
In6 -0.00090 0.00105 0.00413
In7 0.00101 0.00059 0.00949
In8 0.00205 -0.00166 -0.01257
In9 -0.00030 0.00021 -0.00297
In10 0.00075 -0.00054 0.00000
In11 0.00353 -0.00198 -0.00484
In12 -0.00344 -0.00098 -0.00072
In13 -0.00267 0.00116 0.00352
In14 0.00003 0.00268 0.00621
In15 0.00065 0.00157 0.00478
In16 0.00285 0.00165 0.00203

Si24 moved by -0.01500 0.00001 -0.00006
Si1 -0.00072 -0.00034 -0.00009
Si2 0.00160 -0.00084 0.00594
Si3 -0.00050 -0.00001 0.00354
Si4 0.00021 0.00004 -0.00137
Si5 -0.00173 0.00080 -0.00101
Si6 0.00140 -0.00042 -0.00119
Si7 -0.00091 0.00112 -0.00090
Si8 -0.00113 -0.00278 -0.00188
Si9 -0.04358 -0.00747 -0.01684
Si10 0.00150 -0.00053 0.00034
Si11 -0.00070 0.00096 0.00363
Si12 -0.00860 -0.00404 -0.00348
Si13 -0.00018 -0.00008 -0.00304
Si14 0.00106 -0.00090 0.00519
Si15 -0.00073 0.00040 0.00414
Si16 -0.00004 0.00046 -0.00134
Si17 -0.00169 0.00114 -0.00013
Si18 0.00161 -0.00138 -0.00140
Si19 -0.00133 0.00082 -0.00003
Si20 -0.00116 0.00162 0.00646
Si21 0.00160 -0.00668 0.00279
Si22 0.00094 -0.00063 0.00024
Si23 -0.00120 -0.00018 0.00220
Si24 0.11373 0.02926 -0.00841
Ni1 0.00024 -0.00105 -0.00078
Ni2 -0.00031 0.00014 0.00095
Ni3 -0.00110 -0.00012 -0.00072
Ni4 -0.00028 0.00128 0.00209
Ni5 -0.00042 0.00018 -0.00250
Ni6 -0.00119 0.00059 0.00272
Ni7 -0.00094 0.00073 -0.00072
Ni8 -0.03575 -0.00813 0.01227
Ni9 -0.00024 0.00020 -0.00106
Ni10 -0.00090 0.00006 -0.00197
Ni11 0.00074 -0.00037 -0.00105
Ni12 0.00056 0.00006 -0.00095
Ni13 0.00077 -0.00054 0.00136
Ni14 0.00048 -0.00009 -0.00037
Ni15 0.00085 0.00170 -0.00130
Ni16 -0.00091 0.00136 0.00084
Ni17 -0.00005 0.00069 -0.00267
Ni18 -0.00061 0.00034 0.00299
Ni19 -0.00054 -0.00014 -0.00220
Ni20 0.00194 -0.01212 -0.00297
Ni21 -0.00009 0.00009 -0.00139
Ni22 0.00066 -0.00122 -0.00162
Ni23 -0.01090 0.00562 -0.00025
Ni24 0.00019 -0.00041 -0.00337
In1 0.00013 -0.00033 -0.00257
In2 0.00071 -0.00017 -0.00094
In3 0.00388 -0.00439 -0.00613
In4 -0.00518 -0.00125 -0.00580
In5 -0.01240 -0.00193 -0.00586
In6 -0.00030 -0.00002 0.00330
In7 0.00086 0.00095 0.01000
In8 -0.00127 0.00014 0.01434
In9 -0.00033 0.00025 -0.00326
In10 0.00071 -0.00087 -0.00062
In11 0.00402 -0.00032 -0.00615
In12 -0.00294 -0.00090 -0.00158
In13 0.00051 0.00288 0.00130
In14 -0.00033 0.00320 0.00675
In15 0.00054 0.00187 0.00461
In16 -0.00029 0.00170 0.00196

Si24 moved by -0.00338 0.01462 -0.00001
Si1 0.00013 0.00084 -0.00005
Si2 0.00150 -0.00086 0.00592
Si3 -0.00044 0.00002 0.00358
Si4 -0.00032 0.00022 -0.00146
Si5 -0.00180 0.00071 -0.00098
Si6 0.00144 -0.00040 -0.00118
Si7 -0.00086 0.00108 -0.00097
Si8 0.00340 0.00269 -0.00217
Si9 0.00662 -0.00173 0.00249
Si10 0.00138 -0.00061 0.00029
Si11 -0.00101 0.00102 0.00343
Si12 0.00186 0.00958 -0.00330
Si13 0.00020 0.00065 -0.00299
Si14 0.00108 -0.00088 0.00526
Si15 -0.00078 0.00035 0.00412
Si16 0.00030 0.00001 -0.00119
Si17 -0.00147 0.00136 -0.00016
Si18 0.00161 -0.00136 -0.00149
Si19 -0.00133 0.00072 -0.00017
Si20 -0.00230 -0.00033 0.00619
Si21 -0.00367 0.03942 -0.01371
Si22 0.00099 -0.00049 0.00002
Si23 -0.00105 -0.00021 0.00224
Si24 -0.00286 -0.11001 -0.01096
Ni1 0.00059 -0.00130 0.00060
Ni2 -0.00027 0.00021 0.00092
Ni3 -0.00070 -0.00108 -0.00214
Ni4 0.00023 0.00121 0.00145
Ni5 -0.00034 0.00026 -0.00271
Ni6 -0.00113 0.00088 0.00272
Ni7 -0.00116 0.00089 -0.00030
Ni8 0.01386 -0.00106 -0.00134
Ni9 -0.00028 0.00021 -0.00108
Ni10 -0.00097 -0.00004 -0.00188
Ni11 0.00056 -0.00054 -0.00117
Ni12 0.00065 0.00014 -0.00082
Ni13 0.00052 -0.00021 0.00001
Ni14 0.00047 -0.00014 -0.00031
Ni15 -0.00007 0.00144 -0.00009
Ni16 -0.00135 0.00184 0.00142
Ni17 0.00000 0.00068 -0.00252
Ni18 -0.00064 0.00020 0.00294
Ni19 -0.00042 -0.00004 -0.00216
Ni20 -0.00243 0.03531 0.01036
Ni21 -0.00006 0.00011 -0.00129
Ni22 0.00065 -0.00120 -0.00163
Ni23 -0.00816 0.00891 -0.00057
Ni24 0.00023 -0.00049 -0.00311
In1 0.00009 -0.00034 -0.00261
In2 0.00075 -0.00006 -0.00098
In3 0.00440 -0.00445 -0.00609
In4 -0.00387 -0.00115 -0.00486
In5 -0.00167 -0.00136 0.00353
In6 -0.00046 0.00038 0.00364
In7 0.00094 0.00096 0.00976
In8 -0.00249 0.00078 0.01404
In9 -0.00034 0.00022 -0.00316
In10 0.00086 -0.00074 -0.00056
In11 0.00365 -0.00064 -0.00653
In12 -0.00346 -0.00060 -0.00270
In13 -0.00131 0.01146 -0.00652
In14 -0.00072 0.00317 0.00694
In15 0.00074 0.00181 0.00465
In16 0.00051 0.00259 0.00135

Si24 moved by 0.00338 -0.01462 0.00001
Si1 -0.00078 -0.00035 -0.00276
Si2 0.00171 -0.00087 0.00557
Si3 -0.00057 -0.00005 0.00339
Si4 0.00049 0.00023 -0.00212
Si5 -0.00166 0.00078 -0.00035
Si6 0.00130 -0.00050 -0.00124
Si7 -0.00082 0.00110 -0.00073
Si8 -0.00288 -0.00174 -0.00562
Si9 -0.00929 -0.00245 -0.00746
Si10 0.00110 -0.00038 0.00036
Si11 -0.00110 0.00049 0.00436
Si12 -0.00467 -0.00737 -0.00216
Si13 0.00021 -0.00035 -0.00045
Si14 0.00100 -0.00091 0.00484
Si15 -0.00065 0.00047 0.00402
Si16 -0.00022 0.00030 -0.00218
Si17 -0.00180 0.00116 -0.00023
Si18 0.00163 -0.00130 -0.00144
Si19 -0.00136 0.00074 0.00013
Si20 0.00305 -0.00138 -0.01161
Si21 0.00649 -0.03341 0.00737
Si22 0.00102 -0.00050 0.00042
Si23 -0.00041 -0.00020 0.00141
Si24 0.00633 0.10776 0.01017
Ni1 0.00064 -0.00012 -0.00100
Ni2 -0.00026 0.00004 0.00122
Ni3 0.00062 -0.00005 0.00087
Ni4 0.00071 0.00018 0.00220
Ni5 -0.00044 0.00022 -0.00250
Ni6 -0.00109 0.00046 0.00224
Ni7 -0.00088 0.00045 -0.00110
Ni8 -0.01214 -0.00128 0.00540
Ni9 -0.00011 0.00019 -0.00106
Ni10 -0.00089 0.00008 -0.00198
Ni11 0.00014 -0.00068 -0.00048
Ni12 0.00014 0.00010 -0.00077
Ni13 0.00018 -0.00133 0.00118
Ni14 0.00056 -0.00009 -0.00015
Ni15 0.00112 -0.00002 -0.00041
Ni16 0.00084 0.00056 0.00116
Ni17 -0.00006 0.00069 -0.00264
Ni18 -0.00047 0.00022 0.00363
Ni19 -0.00082 0.00003 -0.00198
Ni20 0.00059 -0.03941 -0.01101
Ni21 -0.00007 0.00021 -0.00156
Ni22 0.00055 -0.00131 -0.00154
Ni23 0.00753 -0.00894 0.00070
Ni24 0.00026 -0.00022 -0.00320
In1 0.00024 -0.00042 -0.00252
In2 0.00049 -0.00011 -0.00051
In3 0.00409 -0.00369 -0.00661
In4 -0.00364 -0.00148 -0.00424
In5 -0.00272 0.00174 0.00367
In6 -0.00074 0.00065 0.00380
In7 0.00094 0.00059 0.00973
In8 0.00323 -0.00238 -0.01229
In9 -0.00028 0.00024 -0.00307
In10 0.00060 -0.00068 -0.00007
In11 0.00389 -0.00167 -0.00446
In12 -0.00292 -0.00127 0.00042
In13 -0.00084 -0.00792 0.01183
In14 0.00041 0.00272 0.00603
In15 0.00045 0.00163 0.00474
In16 0.00204 0.00076 0.00263

Si24 moved by -0.00113 -0.00078 0.01494
Si1 0.00021 -0.00038 -0.00093
Si2 0.00169 -0.00096 0.00566
Si3 -0.00056 -0.00001 0.00349
Si4 -0.00015 0.00012 -0.00123
Si5 -0.00170 0.00082 -0.00107
Si6 0.00133 -0.00047 -0.00132
Si7 -0.00082 0.00115 -0.00061
Si8 0.00022 -0.00016 0.00010
Si9 0.01529 0.00053 0.00874
Si10 0.00140 -0.00041 0.00022
Si11 -0.00075 0.00051 0.00396
Si12 -0.00256 0.00069 -0.00427
Si13 -0.00087 0.00093 -0.00122
Si14 0.00116 -0.00094 0.00491
Si15 -0.00076 0.00049 0.00403
Si16 -0.00003 0.00062 -0.00127
Si17 -0.00173 0.00115 0.00007
Si18 0.00167 -0.00131 -0.00142
Si19 -0.00145 0.00087 0.00020
Si20 -0.00465 0.00316 0.01399
Si21 0.00321 -0.01954 0.01105
Si22 0.00096 -0.00080 0.00022
Si23 -0.00116 -0.00036 0.00285
Si24 0.02115 -0.00272 -0.12587
Ni1 0.00113 -0.00123 0.00015
Ni2 -0.00021 0.00004 0.00137
Ni3 0.00157 0.00125 -0.00076
Ni4 -0.00249 -0.00133 0.00574
Ni5 -0.00035 0.00026 -0.00282
Ni6 -0.00162 0.00106 0.00226
Ni7 -0.00091 0.00056 -0.00140
Ni8 -0.01877 -0.00713 0.01224
Ni9 -0.00021 0.00024 -0.00104
Ni10 -0.00086 0.00001 -0.00203
Ni11 0.00035 0.00011 -0.00073
Ni12 0.00058 0.00005 -0.00060
Ni13 0.00103 -0.00121 0.00109
Ni14 0.00048 -0.00011 0.00006
Ni15 -0.00066 -0.00118 -0.00050
Ni16 0.00126 0.00434 0.00506
Ni17 -0.00002 0.00061 -0.00289
Ni18 -0.00020 -0.00005 0.00251
Ni19 -0.00055 -0.00017 -0.00305
Ni20 0.00066 0.01273 0.00899
Ni21 -0.00019 0.00030 -0.00130
Ni22 0.00053 -0.00127 -0.00182
Ni23 -0.00680 0.00478 0.00107
Ni24 0.00017 -0.00042 -0.00281
In1 0.00008 -0.00033 -0.00245
In2 0.00063 -0.00026 -0.00056
In3 0.00357 -0.00458 -0.00560
In4 -0.00354 -0.00079 -0.00367
In5 0.00760 0.00258 0.00711
In6 -0.00010 0.00009 0.00275
In7 0.00105 0.00084 0.00925
In8 -0.01651 0.01034 0.04448
In9 -0.00023 0.00018 -0.00301
In10 0.00084 -0.00068 -0.00018
In11 0.00381 -0.00030 -0.00615
In12 -0.00312 -0.00129 -0.00095
In13 -0.00051 -0.00681 0.00611
In14 -0.00011 0.00278 0.00652
In15 0.00045 0.00185 0.00495
In16 0.00106 0.00114 0.00231

Si24 moved by 0.00113 0.00078 -0.01494
Si1 -0.00091 0.00091 -0.00199
Si2 0.00153 -0.00077 0.00582
Si3 -0.00045 -0.00003 0.00348
Si4 0.00033 0.00034 -0.00236
Si5 -0.00176 0.00067 -0.00027
Si6 0.00141 -0.00044 -0.00110
Si7 -0.00085 0.00103 -0.00109
Si8 0.00038 0.00124 -0.00783
Si9 -0.01874 -0.00513 -0.01368
Si10 0.00108 -0.00057 0.00042
Si11 -0.00137 0.00100 0.00384
Si12 -0.00021 0.00156 -0.00119
Si13 0.00128 -0.00064 -0.00223
Si14 0.00092 -0.00084 0.00520
Si15 -0.00067 0.00032 0.00411
Si16 0.00011 -0.00033 -0.00212
Si17 -0.00155 0.00138 -0.00048
Si18 0.00157 -0.00134 -0.00150
Si19 -0.00123 0.00058 -0.00024
Si20 0.00583 -0.00536 -0.02016
Si21 -0.00083 0.02399 -0.01592
Si22 0.00105 -0.00019 0.00021
Si23 -0.00031 -0.00003 0.00078
Si24 -0.01610 -0.00175 0.12014
Ni1 0.00011 -0.00019 -0.00054
Ni2 -0.00032 0.00021 0.00076
Ni3 -0.00173 -0.00239 -0.00052
Ni4 0.00347 0.00276 -0.00207
Ni5 -0.00044 0.00023 -0.00238
Ni6 -0.00061 0.00028 0.00272
Ni7 -0.00113 0.00078 0.00002
Ni8 0.02141 0.00536 -0.00833
Ni9 -0.00018 0.00015 -0.00111
Ni10 -0.00100 0.00003 -0.00182
Ni11 0.00036 -0.00134 -0.00093
Ni12 0.00019 0.00020 -0.00099
Ni13 -0.00034 -0.00031 0.00009
Ni14 0.00055 -0.00012 -0.00052
Ni15 0.00173 0.00266 -0.00002
Ni16 -0.00180 -0.00194 -0.00244
Ni17 -0.00003 0.00076 -0.00226
Ni18 -0.00090 0.00047 0.00410
Ni19 -0.00069 0.00016 -0.00104
Ni20 -0.00232 -0.01488 -0.00834
Ni21 0.00007 0.00002 -0.00155
Ni22 0.00066 -0.00124 -0.00133
Ni23 0.00502 -0.00409 -0.00058
Ni24 0.00033 -0.00028 -0.00349
In1 0.00024 -0.00044 -0.00268
In2 0.00061 0.00009 -0.00093
In3 0.00492 -0.00355 -0.00711
In4 -0.00397 -0.00183 -0.00538
In5 -0.01176 -0.00214 0.00018
In6 -0.00113 0.00097 0.00469
In7 0.00083 0.00070 0.01025
In8 0.01621 -0.01109 -0.03980
In9 -0.00038 0.00028 -0.00321
In10 0.00062 -0.00074 -0.00045
In11 0.00377 -0.00207 -0.00491
In12 -0.00329 -0.00057 -0.00131
In13 -0.00165 0.01060 -0.00117
In14 -0.00020 0.00311 0.00645
In15 0.00076 0.00159 0.00446
In16 0.00151 0.00220 0.00168

Ni1 moved by 0.01500 -0.00001 0.00006
Si1 0.00900 0.01024 0.00527
Si2 0.00158 -0.00065 0.00558
Si3 -0.00049 0.00010 0.00377
Si4 0.01832 -0.01683 -0.00427
Si5 0.00096 0.00670 0.00250
Si6 0.00147 -0.00084 -0.00056
Si7 -0.00090 0.00113 -0.00086
Si8 0.00005 -0.00056 -0.00371
Si9 -0.00094 -0.00183 -0.00289
Si10 0.00126 -0.00053 0.00034
Si11 -0.00107 0.00075 0.00389
Si12 -0.00176 0.00083 -0.00197
Si13 0.00627 0.00687 -0.01041
Si14 0.00106 -0.00101 0.00512
Si15 -0.00065 0.00018 0.00417
Si16 0.03082 -0.02627 0.00010
Si17 0.04559 0.02064 -0.01780
Si18 0.00237 -0.00087 -0.00200
Si19 -0.00132 0.00075 -0.00003
Si20 0.00083 0.00089 -0.00232
Si21 0.00244 0.00199 -0.00307
Si22 0.00108 -0.00050 0.00025
Si23 -0.00075 -0.00017 0.00189
Si24 0.00266 -0.00162 -0.00095
Ni1 -0.15321 0.00123 -0.02248
Ni2 -0.00009 -0.00006 0.00096
Ni3 -0.00060 -0.00593 -0.01043
Ni4 0.00187 -0.00169 0.00279
Ni5 -0.00109 0.00049 -0.00353
Ni6 -0.01032 -0.00128 0.00301
Ni7 -0.00103 0.00072 -0.00065
Ni8 0.00049 -0.00083 0.00414
Ni9 -0.00016 0.00016 -0.00114
Ni10 -0.00100 0.00002 -0.00192
Ni11 0.00037 -0.00063 -0.00079
Ni12 0.00044 0.00007 -0.00081
Ni13 -0.00074 0.01169 0.00032
Ni14 0.00045 -0.00035 -0.00013
Ni15 0.00065 -0.00201 0.00059
Ni16 -0.00251 -0.00627 0.02557
Ni17 0.00088 0.00055 -0.00234
Ni18 0.05030 0.00840 0.01891
Ni19 -0.00058 0.00002 -0.00226
Ni20 -0.00171 -0.00044 -0.00210
Ni21 -0.00002 0.00020 -0.00122
Ni22 0.00071 -0.00119 -0.00169
Ni23 -0.00098 0.00053 -0.00054
Ni24 0.00023 -0.00029 -0.00311
In1 0.00073 -0.00069 -0.00276
In2 -0.00032 -0.00213 0.00498
In3 0.00418 -0.00415 -0.00639
In4 -0.00378 -0.00127 -0.00464
In5 -0.00214 0.00032 0.00360
In6 -0.00060 0.00047 0.00366
In7 0.00095 0.00077 0.00981
In8 0.00031 -0.00074 0.00090
In9 -0.00092 0.00078 -0.00212
In10 0.00014 -0.00215 0.00095
In11 0.00373 -0.00115 -0.00560
In12 -0.00310 -0.00088 -0.00108
In13 -0.00115 0.00190 0.00246
In14 -0.00013 0.00295 0.00649
In15 0.00058 0.00171 0.00471
In16 0.00128 0.00173 0.00187

Ni1 moved by -0.01500 0.00001 -0.00006
Si1 -0.00950 -0.00951 -0.00790
Si2 0.00163 -0.00109 0.00591
Si3 -0.00053 -0.00015 0.00322
Si4 -0.01977 0.01874 0.00077
Si5 -0.00434 -0.00518 -0.00386
Si6 0.00127 -0.00005 -0.00187
Si7 -0.00077 0.00106 -0.00083
Si8 0.00053 0.00162 -0.00399
Si9 -0.00205 -0.00262 -0.00226
Si10 0.00123 -0.00046 0.00031
Si11 -0.00104 0.00075 0.00390
Si12 -0.00101 0.00144 -0.00348
Si13 -0.00632 -0.00707 0.00748
Si14 0.00101 -0.00076 0.00498
Si15 -0.00077 0.00064 0.00398
Si16 -0.02887 0.02480 -0.00320
Si17 -0.04620 -0.01674 0.01605
Si18 0.00088 -0.00177 -0.00093
Si19 -0.00136 0.00069 0.00000
Si20 -0.00013 -0.00271 -0.00293
Si21 -0.00010 0.00157 -0.00186
Si22 0.00092 -0.00048 0.00019
Si23 -0.00072 -0.00024 0.00178
Si24 0.00191 -0.00175 -0.00204
Ni1 0.15417 -0.00260 0.02314
Ni2 -0.00044 0.00031 0.00117
Ni3 0.00053 0.00488 0.00934
Ni4 -0.00087 0.00315 0.00094
Ni5 0.00030 -0.00001 -0.00169
Ni6 0.00819 0.00223 0.00199
Ni7 -0.00100 0.00062 -0.00075
Ni8 0.00151 -0.00127 -0.00022
Ni9 -0.00023 0.00024 -0.00100
Ni10 -0.00086 0.00002 -0.00194
Ni11 0.00033 -0.00058 -0.00085
Ni12 0.00035 0.00018 -0.00077
Ni13 0.00145 -0.01305 0.00080
Ni14 0.00057 0.00012 -0.00035
Ni15 0.00033 0.00350 -0.00100
Ni16 0.00170 0.00863 -0.02299
Ni17 -0.00093 0.00081 -0.00283
Ni18 -0.05369 -0.00872 -0.01360
Ni19 -0.00066 -0.00003 -0.00187
Ni20 0.00023 -0.00141 0.00267
Ni21 -0.00011 0.00012 -0.00163
Ni22 0.00048 -0.00132 -0.00148
Ni23 -0.00072 0.00011 0.00078
Ni24 0.00026 -0.00041 -0.00319
In1 -0.00042 -0.00008 -0.00239
In2 0.00166 0.00194 -0.00630
In3 0.00432 -0.00400 -0.00630
In4 -0.00375 -0.00135 -0.00445
In5 -0.00211 0.00011 0.00370
In6 -0.00061 0.00056 0.00376
In7 0.00093 0.00077 0.00968
In8 0.00037 -0.00078 0.00089
In9 0.00030 -0.00028 -0.00414
In10 0.00131 0.00068 -0.00157
In11 0.00383 -0.00116 -0.00542
In12 -0.00328 -0.00098 -0.00121
In13 -0.00103 0.00204 0.00243
In14 -0.00018 0.00294 0.00648
In15 0.00062 0.00173 0.00469
In16 0.00127 0.00163 0.00211

Ni1 moved by -0.00338 0.01462 -0.00001
Si1 0.00774 0.01019 0.00962
Si2 0.00181 -0.00081 0.00587
Si3 -0.00078 0.00002 0.00343
Si4 -0.02294 0.01490 0.00075
Si5 0.00614 0.05263 0.01785
Si6 0.00094 -0.00051 -0.00191
Si7 -0.00082 0.00099 -0.00089
Si8 0.00200 0.00144 -0.00469
Si9 -0.00174 -0.00197 -0.00249
Si10 0.00118 -0.00042 0.00027
Si11 -0.00112 0.00068 0.00387
Si12 -0.00117 0.00159 -0.00301
Si13 0.00542 0.01020 -0.00741
Si14 0.00091 -0.00090 0.00496
Si15 -0.00056 0.00042 0.00385
Si16 -0.03040 0.02210 -0.00327
Si17 0.00311 0.00558 -0.00313
Si18 0.00192 -0.00041 -0.00101
Si19 -0.00131 0.00079 -0.00005
Si20 -0.00042 -0.00128 -0.00287
Si21 0.00093 0.00297 -0.00234
Si22 0.00099 -0.00051 0.00012
Si23 -0.00069 -0.00015 0.00177
Si24 0.00253 -0.00221 -0.00212
Ni1 0.03683 -0.15269 0.01376
Ni2 -0.00047 0.00001 0.00099
Ni3 -0.00498 -0.00150 0.01039
Ni4 -0.00283 0.00139 0.00125
Ni5 0.00001 -0.00039 -0.00176
Ni6 -0.00385 0.05308 -0.01315
Ni7 -0.00101 0.00064 -0.00057
Ni8 0.00117 -0.00147 -0.00014
Ni9 -0.00013 0.00023 -0.00124
Ni10 -0.00089 0.00013 -0.00170
Ni11 0.00034 -0.00059 -0.00072
Ni12 0.00038 0.00016 -0.00072
Ni13 0.01313 0.00115 0.00172
Ni14 0.00031 0.00005 -0.00007
Ni15 -0.00185 0.00043 -0.00100
Ni16 -0.00692 -0.00328 -0.02095
Ni17 -0.00036 0.00141 -0.00287
Ni18 -0.00054 -0.00966 0.00279
Ni19 -0.00060 0.00002 -0.00198
Ni20 -0.00024 -0.00140 0.00253
Ni21 -0.00013 0.00021 -0.00133
Ni22 0.00062 -0.00133 -0.00157
Ni23 -0.00070 0.00019 0.00030
Ni24 0.00029 -0.00037 -0.00320
In1 0.00092 -0.00081 -0.00373
In2 -0.00098 -0.00164 -0.00633
In3 0.00429 -0.00400 -0.00624
In4 -0.00376 -0.00136 -0.00452
In5 -0.00208 0.00028 0.00370
In6 -0.00060 0.00052 0.00373
In7 0.00096 0.00075 0.00965
In8 0.00038 -0.00071 0.00099
In9 -0.00080 0.00074 -0.00287
In10 -0.00073 -0.00176 -0.00139
In11 0.00377 -0.00111 -0.00544
In12 -0.00323 -0.00094 -0.00124
In13 -0.00110 0.00193 0.00254
In14 -0.00014 0.00295 0.00651
In15 0.00057 0.00173 0.00470
In16 0.00128 0.00167 0.00198

Ni1 moved by 0.00338 -0.01462 0.00001
Si1 -0.00796 -0.00906 -0.01185
Si2 0.00141 -0.00093 0.00562
Si3 -0.00023 -0.00007 0.00355
Si4 0.02136 -0.01319 -0.00425
Si5 -0.01036 -0.05423 -0.02069
Si6 0.00179 -0.00038 -0.00052
Si7 -0.00085 0.00119 -0.00080
Si8 -0.00142 -0.00037 -0.00289
Si9 -0.00125 -0.00248 -0.00266
Si10 0.00130 -0.00057 0.00037
Si11 -0.00098 0.00083 0.00392
Si12 -0.00160 0.00068 -0.00246
Si13 -0.00518 -0.01013 0.00418
Si14 0.00116 -0.00088 0.00514
Si15 -0.00086 0.00039 0.00430
Si16 0.03259 -0.02320 0.00018
Si17 -0.00637 -0.00310 0.00271
Si18 0.00131 -0.00225 -0.00192
Si19 -0.00137 0.00066 0.00001
Si20 0.00114 -0.00052 -0.00252
Si21 0.00143 0.00059 -0.00259
Si22 0.00101 -0.00047 0.00032
Si23 -0.00079 -0.00026 0.00190
Si24 0.00204 -0.00115 -0.00085
Ni1 -0.03581 0.15168 -0.01307
Ni2 -0.00006 0.00025 0.00112
Ni3 0.00477 0.00034 -0.01143
Ni4 0.00380 0.00003 0.00247
Ni5 -0.00080 0.00088 -0.00347
Ni6 0.00187 -0.04940 0.01689
Ni7 -0.00103 0.00070 -0.00083
Ni8 0.00081 -0.00065 0.00406
Ni9 -0.00026 0.00017 -0.00091
Ni10 -0.00097 -0.00008 -0.00216
Ni11 0.00036 -0.00063 -0.00092
Ni12 0.00041 0.00008 -0.00086
Ni13 -0.01255 -0.00270 -0.00059
Ni14 0.00072 -0.00028 -0.00040
Ni15 0.00285 0.00105 0.00058
Ni16 0.00633 0.00590 0.02344
Ni17 0.00032 -0.00004 -0.00229
Ni18 -0.00016 0.01006 0.00384
Ni19 -0.00064 -0.00002 -0.00215
Ni20 -0.00124 -0.00044 -0.00195
Ni21 0.00000 0.00011 -0.00153
Ni22 0.00058 -0.00118 -0.00160
Ni23 -0.00100 0.00045 -0.00006
Ni24 0.00021 -0.00033 -0.00310
In1 -0.00063 0.00002 -0.00141
In2 0.00224 0.00137 0.00501
In3 0.00420 -0.00415 -0.00646
In4 -0.00376 -0.00126 -0.00457
In5 -0.00217 0.00016 0.00360
In6 -0.00061 0.00051 0.00369
In7 0.00092 0.00079 0.00984
In8 0.00031 -0.00081 0.00079
In9 0.00018 -0.00026 -0.00340
In10 0.00222 0.00036 0.00077
In11 0.00378 -0.00119 -0.00559
In12 -0.00315 -0.00092 -0.00105
In13 -0.00108 0.00200 0.00235
In14 -0.00017 0.00294 0.00645
In15 0.00063 0.00171 0.00470
In16 0.00127 0.00169 0.00200

Ni1 moved by -0.00113 -0.00078 0.01494
Si1 0.01150 0.01423 0.01056
Si2 0.00183 -0.00106 0.00476
Si3 -0.00097 -0.00028 0.00292
Si4 -0.00628 0.00563 -0.00011
Si5 -0.00237 0.01797 0.00800
Si6 0.00060 0.00012 -0.00519
Si7 -0.00064 0.00104 -0.00111
Si8 -0.00055 0.00107 -0.00182
Si9 -0.00200 -0.00264 -0.00141
Si10 0.00123 -0.00042 0.00007
Si11 -0.00101 0.00069 0.00428
Si12 -0.00169 0.00019 -0.00220
Si13 -0.00994 -0.01451 0.01176
Si14 0.00113 -0.00089 0.00452
Si15 -0.00063 0.00091 0.00362
Si16 0.00438 -0.00317 0.00491
Si17 -0.02383 -0.00422 0.01029
Si18 0.00249 -0.00208 0.00057
Si19 -0.00149 0.00080 -0.00001
Si20 -0.00005 -0.00090 -0.00099
Si21 0.00129 0.00126 -0.00131
Si22 0.00092 -0.00050 0.00004
Si23 -0.00069 -0.00019 0.00192
Si24 0.00283 -0.00070 -0.00108
Ni1 -0.01024 0.01562 -0.15784
Ni2 -0.00049 0.00015 0.00309
Ni3 -0.00738 0.00739 0.02084
Ni4 -0.00104 0.00204 0.00141
Ni5 -0.00097 0.00082 -0.00731
Ni6 0.00188 -0.01710 0.00059
Ni7 -0.00099 0.00056 -0.00096
Ni8 0.00348 -0.00295 -0.00172
Ni9 -0.00018 -0.00002 -0.00105
Ni10 -0.00087 0.00036 -0.00164
Ni11 0.00039 -0.00056 -0.00100
Ni12 0.00035 0.00022 -0.00053
Ni13 -0.00134 -0.00199 -0.00243
Ni14 0.00057 0.00005 0.00200
Ni15 0.00247 -0.00119 -0.00048
Ni16 0.02326 -0.01418 0.05391
Ni17 -0.00026 0.00076 0.00091
Ni18 0.01137 0.00170 -0.00034
Ni19 -0.00052 -0.00004 -0.00216
Ni20 -0.00299 0.00116 -0.00527
Ni21 0.00005 0.00018 -0.00126
Ni22 0.00034 -0.00143 -0.00133
Ni23 -0.00070 0.00053 0.00089
Ni24 0.00014 -0.00026 -0.00300
In1 0.00189 -0.00014 -0.00123
In2 0.00530 -0.00384 0.03932
In3 0.00428 -0.00411 -0.00634
In4 -0.00375 -0.00131 -0.00447
In5 -0.00191 0.00017 0.00356
In6 -0.00070 0.00051 0.00367
In7 0.00105 0.00075 0.00973
In8 0.00030 -0.00106 0.00109
In9 0.00010 -0.00174 -0.00182
In10 -0.00008 0.00031 -0.00102
In11 0.00374 -0.00110 -0.00551
In12 -0.00328 -0.00103 -0.00083
In13 -0.00140 0.00222 0.00242
In14 -0.00018 0.00291 0.00649
In15 0.00066 0.00168 0.00473
In16 0.00164 0.00164 0.00187

Ni1 moved by 0.00113 0.00078 -0.01494
Si1 -0.01174 -0.01303 -0.01304
Si2 0.00140 -0.00069 0.00672
Si3 -0.00006 0.00021 0.00404
Si4 0.00672 -0.00537 -0.00358
Si5 -0.00109 -0.01673 -0.00930
Si6 0.00209 -0.00097 0.00279
Si7 -0.00102 0.00115 -0.00058
Si8 0.00115 0.00000 -0.00576
Si9 -0.00098 -0.00182 -0.00364
Si10 0.00126 -0.00056 0.00056
Si11 -0.00109 0.00082 0.00352
Si12 -0.00107 0.00207 -0.00325
Si13 0.00950 0.01391 -0.01448
Si14 0.00093 -0.00088 0.00561
Si15 -0.00077 -0.00008 0.00451
Si16 -0.00459 0.00370 -0.00848
Si17 0.02134 0.00704 -0.01089
Si18 0.00078 -0.00060 -0.00348
Si19 -0.00119 0.00065 -0.00002
Si20 0.00072 -0.00095 -0.00427
Si21 0.00104 0.00230 -0.00362
Si22 0.00107 -0.00048 0.00039
Si23 -0.00078 -0.00022 0.00174
Si24 0.00175 -0.00265 -0.00193
Ni1 0.01085 -0.01724 0.15579
Ni2 -0.00005 0.00009 -0.00102
Ni3 0.00658 -0.00786 -0.02075
Ni4 0.00202 -0.00059 0.00232
Ni5 0.00018 -0.00033 0.00215
Ni6 -0.00414 0.01862 0.00448
Ni7 -0.00104 0.00078 -0.00045
Ni8 -0.00141 0.00079 0.00549
Ni9 -0.00021 0.00043 -0.00111
Ni10 -0.00098 -0.00031 -0.00223
Ni11 0.00031 -0.00065 -0.00065
Ni12 0.00045 0.00002 -0.00106
Ni13 0.00205 0.00046 0.00357
Ni14 0.00047 -0.00027 -0.00252
Ni15 -0.00149 0.00268 0.00009
Ni16 -0.02246 0.01568 -0.04882
Ni17 0.00024 0.00059 -0.00603
Ni18 -0.01238 -0.00124 0.00706
Ni19 -0.00071 0.00003 -0.00197
Ni20 0.00146 -0.00294 0.00578
Ni21 -0.00018 0.00014 -0.00161
Ni22 0.00085 -0.00109 -0.00185
Ni23 -0.00097 0.00010 -0.00065
Ni24 0.00035 -0.00043 -0.00331
In1 -0.00155 -0.00070 -0.00399
In2 -0.00452 0.00403 -0.04392
In3 0.00421 -0.00404 -0.00636
In4 -0.00378 -0.00130 -0.00461
In5 -0.00233 0.00026 0.00375
In6 -0.00051 0.00052 0.00375
In7 0.00084 0.00079 0.00977
In8 0.00037 -0.00045 0.00069
In9 -0.00065 0.00221 -0.00450
In10 0.00155 -0.00174 0.00039
In11 0.00381 -0.00121 -0.00551
In12 -0.00310 -0.00083 -0.00145
In13 -0.00079 0.00172 0.00247
In14 -0.00013 0.00298 0.00648
In15 0.00054 0.00176 0.00466
In16 0.00091 0.00172 0.00210

Ni2 moved by 0.01500 -0.00001 0.00006
Si1 -0.00039 0.00047 -0.00157
Si2 0.01059 0.00797 0.01192
Si3 0.01732 -0.01743 0.00101
Si4 0.00011 0.00040 -0.00150
Si5 -0.00165 0.00035 -0.00003
Si6 0.00417 0.00530 0.00191
Si7 -0.00085 0.00004 -0.00086
Si8 0.00025 0.00055 -0.00383
Si9 -0.00147 -0.00229 -0.00257
Si10 0.00158 -0.00024 0.00027
Si11 -0.00138 0.00053 0.00471
Si12 -0.00143 0.00109 -0.00278
Si13 0.00019 0.00004 -0.00164
Si14 0.00840 0.00790 -0.00570
Si15 0.03135 -0.02720 0.00596
Si16 0.00011 -0.00011 -0.00159
Si17 -0.00090 0.00177 -0.00059
Si18 0.04904 0.01806 -0.01880
Si19 -0.00111 0.00246 0.00050
Si20 0.00040 -0.00090 -0.00265
Si21 0.00124 0.00174 -0.00244
Si22 0.00190 -0.00054 -0.00022
Si23 -0.00039 0.00022 0.00217
Si24 0.00233 -0.00167 -0.00143
Ni1 0.00079 -0.00088 -0.00040
Ni2 -0.15819 0.00216 -0.01405
Ni3 -0.00004 -0.00060 -0.00072
Ni4 0.00043 0.00068 0.00176
Ni5 -0.00979 -0.00172 -0.00220
Ni6 -0.00177 0.00090 0.00159
Ni7 -0.00140 0.00088 0.00148
Ni8 0.00101 -0.00101 0.00207
Ni9 -0.00015 -0.00530 -0.01214
Ni10 0.00064 -0.00303 -0.00107
Ni11 0.00056 -0.00082 -0.00090
Ni12 0.00049 0.00016 -0.00094
Ni13 0.00029 -0.00099 0.00056
Ni14 -0.00064 0.01252 -0.00103
Ni15 0.00056 0.00080 -0.00004
Ni16 -0.00017 0.00122 0.00114
Ni17 0.05348 0.00970 0.01347
Ni18 0.00024 0.00006 0.00354
Ni19 -0.00156 0.00038 -0.00414
Ni20 -0.00076 -0.00089 0.00016
Ni21 -0.00005 -0.00226 -0.00073
Ni22 -0.00277 -0.00788 0.01917
Ni23 -0.00086 0.00040 0.00011
Ni24 0.00039 -0.00024 -0.00381
In1 -0.00088 -0.00239 0.00317
In2 0.00124 -0.00042 -0.00094
In3 0.00421 -0.00406 -0.00647
In4 -0.00384 -0.00140 -0.00456
In5 -0.00212 0.00020 0.00369
In6 -0.00055 0.00054 0.00374
In7 0.00102 0.00083 0.00971
In8 0.00036 -0.00082 0.00085
In9 -0.00096 -0.00135 -0.00194
In10 0.00013 -0.00017 0.00078
In11 0.00386 -0.00119 -0.00562
In12 -0.00314 -0.00092 -0.00126
In13 -0.00114 0.00203 0.00253
In14 -0.00021 0.00304 0.00645
In15 0.00064 0.00163 0.00472
In16 0.00130 0.00174 0.00203

Ni2 moved by -0.01500 0.00001 -0.00006
Si1 -0.00026 0.00003 -0.00126
Si2 -0.00752 -0.00993 -0.00065
Si3 -0.01681 0.01604 0.00588
Si4 0.00006 0.00007 -0.00210
Si5 -0.00180 0.00112 -0.00129
Si6 -0.00150 -0.00621 -0.00431
Si7 -0.00081 0.00215 -0.00082
Si8 0.00034 0.00052 -0.00386
Si9 -0.00153 -0.00216 -0.00258
Si10 0.00090 -0.00075 0.00039
Si11 -0.00073 0.00098 0.00308
Si12 -0.00134 0.00116 -0.00268
Si13 0.00024 0.00023 -0.00182
Si14 -0.00580 -0.00914 0.01522
Si15 -0.03477 0.02993 0.00186
Si16 -0.00003 0.00040 -0.00180
Si17 -0.00238 0.00075 0.00020
Si18 -0.04857 -0.02215 0.01733
Si19 -0.00155 -0.00100 -0.00063
Si20 0.00032 -0.00091 -0.00272
Si21 0.00112 0.00182 -0.00249
Si22 0.00010 -0.00044 0.00067
Si23 -0.00107 -0.00062 0.00150
Si24 0.00224 -0.00168 -0.00155
Ni1 0.00044 -0.00054 0.00001
Ni2 0.15828 -0.00221 0.01509
Ni3 -0.00008 -0.00053 -0.00053
Ni4 0.00056 0.00075 0.00187
Ni5 0.00890 0.00258 -0.00303
Ni6 -0.00043 0.00043 0.00340
Ni7 -0.00064 0.00045 -0.00287
Ni8 0.00097 -0.00110 0.00186
Ni9 -0.00027 0.00560 0.00977
Ni10 -0.00250 0.00304 -0.00288
Ni11 0.00013 -0.00038 -0.00073
Ni12 0.00030 0.00008 -0.00065
Ni13 0.00041 -0.00054 0.00063
Ni14 0.00166 -0.01290 0.00063
Ni15 0.00048 0.00064 -0.00043
Ni16 -0.00036 0.00118 0.00144
Ni17 -0.05124 -0.00757 -0.01737
Ni18 -0.00135 0.00038 0.00305
Ni19 0.00031 -0.00037 -0.00004
Ni20 -0.00073 -0.00095 0.00038
Ni21 -0.00002 0.00255 -0.00221
Ni22 0.00418 0.00538 -0.02225
Ni23 -0.00085 0.00025 0.00012
Ni24 0.00010 -0.00045 -0.00250
In1 0.00110 0.00163 -0.00846
In2 0.00002 0.00026 -0.00052
In3 0.00429 -0.00409 -0.00622
In4 -0.00368 -0.00122 -0.00454
In5 -0.00213 0.00023 0.00361
In6 -0.00066 0.00048 0.00368
In7 0.00087 0.00071 0.00977
In8 0.00033 -0.00069 0.00094
In9 0.00035 0.00186 -0.00429
In10 0.00131 -0.00128 -0.00138
In11 0.00370 -0.00112 -0.00540
In12 -0.00324 -0.00094 -0.00104
In13 -0.00104 0.00191 0.00237
In14 -0.00010 0.00285 0.00651
In15 0.00055 0.00181 0.00467
In16 0.00125 0.00162 0.00195

Ni2 moved by -0.00338 0.01462 -0.00001
Si1 -0.00009 0.00024 -0.00126
Si2 0.00815 0.00767 0.01600
Si3 -0.01986 0.01211 0.00581
Si4 -0.00020 0.00024 -0.00194
Si5 -0.00215 0.00072 -0.00135
Si6 0.00986 0.05180 0.01727
Si7 0.00075 0.00173 -0.00136
Si8 0.00034 0.00051 -0.00386
Si9 -0.00154 -0.00216 -0.00256
Si10 0.00140 -0.00010 0.00042
Si11 -0.00082 0.00114 0.00353
Si12 -0.00142 0.00112 -0.00270
Si13 0.00010 0.00012 -0.00183
Si14 0.00794 0.00982 -0.00114
Si15 -0.03710 0.02715 0.00191
Si16 0.00021 0.00023 -0.00197
Si17 -0.00132 0.00209 0.00015
Si18 0.00699 0.00284 -0.00465
Si19 -0.00242 0.00044 -0.00001
Si20 0.00037 -0.00089 -0.00273
Si21 0.00112 0.00177 -0.00251
Si22 0.00074 0.00045 0.00064
Si23 -0.00089 -0.00066 0.00098
Si24 0.00226 -0.00160 -0.00158
Ni1 0.00040 -0.00083 -0.00013
Ni2 0.03756 -0.15194 0.01534
Ni3 -0.00001 -0.00052 -0.00083
Ni4 0.00049 0.00086 0.00198
Ni5 -0.00380 0.05118 -0.01712
Ni6 -0.00070 0.00003 0.00341
Ni7 -0.00072 0.00034 -0.00280
Ni8 0.00105 -0.00110 0.00209
Ni9 -0.00557 -0.00099 0.00974
Ni10 -0.00421 0.00089 -0.00289
Ni11 0.00017 -0.00031 -0.00073
Ni12 0.00053 0.00030 -0.00016
Ni13 0.00016 -0.00063 0.00078
Ni14 0.01324 0.00180 0.00059
Ni15 0.00048 0.00071 -0.00012
Ni16 -0.00024 0.00111 0.00133
Ni17 -0.00013 -0.00890 -0.00294
Ni18 -0.00089 0.00095 0.00310
Ni19 -0.00011 -0.00088 -0.00004
Ni20 -0.00071 -0.00087 0.00023
Ni21 -0.00237 -0.00048 -0.00215
Ni22 -0.00510 -0.00589 -0.02280
Ni23 -0.00080 0.00029 0.00013
Ni24 0.00023 -0.00028 -0.00292
In1 -0.00159 -0.00185 -0.00842
In2 0.00129 -0.00053 -0.00189
In3 0.00425 -0.00407 -0.00632
In4 -0.00371 -0.00125 -0.00449
In5 -0.00207 0.00019 0.00359
In6 -0.00059 0.00051 0.00383
In7 0.00101 0.00086 0.00975
In8 0.00029 -0.00074 0.00099
In9 -0.00171 -0.00078 -0.00424
In10 0.00027 -0.00018 -0.00007
In11 0.00373 -0.00113 -0.00553
In12 -0.00317 -0.00092 -0.00107
In13 -0.00107 0.00195 0.00241
In14 -0.00012 0.00295 0.00646
In15 0.00058 0.00169 0.00468
In16 0.00126 0.00167 0.00197

Ni2 moved by 0.00338 -0.01462 0.00001
Si1 -0.00055 0.00026 -0.00157
Si2 -0.00535 -0.01003 -0.00510
Si3 0.02050 -0.01335 0.00109
Si4 0.00037 0.00023 -0.00165
Si5 -0.00130 0.00076 0.00003
Si6 -0.00637 -0.04974 -0.01827
Si7 -0.00243 0.00045 -0.00044
Si8 0.00025 0.00056 -0.00382
Si9 -0.00146 -0.00228 -0.00259
Si10 0.00109 -0.00088 0.00024
Si11 -0.00129 0.00035 0.00428
Si12 -0.00136 0.00114 -0.00276
Si13 0.00034 0.00015 -0.00163
Si14 -0.00568 -0.01141 0.01104
Si15 0.03336 -0.02480 0.00591
Si16 -0.00014 0.00007 -0.00143
Si17 -0.00195 0.00044 -0.00054
Si18 -0.00375 -0.00541 0.00174
Si19 -0.00026 0.00100 -0.00001
Si20 0.00035 -0.00092 -0.00264
Si21 0.00124 0.00179 -0.00243
Si22 0.00126 -0.00144 -0.00020
Si23 -0.00058 0.00026 0.00269
Si24 0.00231 -0.00175 -0.00140
Ni1 0.00084 -0.00059 -0.00024
Ni2 -0.03762 0.15169 -0.01424
Ni3 -0.00011 -0.00061 -0.00041
Ni4 0.00049 0.00056 0.00164
Ni5 0.00279 -0.05308 0.01315
Ni6 -0.00151 0.00129 0.00158
Ni7 -0.00131 0.00100 0.00141
Ni8 0.00093 -0.00102 0.00183
Ni9 0.00527 0.00144 -0.01210
Ni10 0.00238 -0.00084 -0.00106
Ni11 0.00053 -0.00089 -0.00091
Ni12 0.00025 -0.00005 -0.00143
Ni13 0.00054 -0.00089 0.00040
Ni14 -0.01207 -0.00199 -0.00100
Ni15 0.00057 0.00072 -0.00036
Ni16 -0.00029 0.00130 0.00124
Ni17 -0.00032 0.01027 -0.00224
Ni18 -0.00023 -0.00053 0.00349
Ni19 -0.00114 0.00088 -0.00413
Ni20 -0.00078 -0.00097 0.00031
Ni21 0.00229 0.00075 -0.00079
Ni22 0.00632 0.00315 0.01970
Ni23 -0.00091 0.00036 0.00010
Ni24 0.00026 -0.00041 -0.00340
In1 0.00189 0.00119 0.00313
In2 -0.00002 0.00038 0.00042
In3 0.00424 -0.00408 -0.00638
In4 -0.00381 -0.00136 -0.00461
In5 -0.00217 0.00024 0.00371
In6 -0.00062 0.00052 0.00359
In7 0.00087 0.00068 0.00972
In8 0.00040 -0.00078 0.00080
In9 0.00105 0.00123 -0.00199
In10 0.00118 -0.00126 -0.00052
In11 0.00382 -0.00117 -0.00550
In12 -0.00321 -0.00094 -0.00122
In13 -0.00111 0.00199 0.00249
In14 -0.00019 0.00295 0.00650
In15 0.00062 0.00176 0.00471
In16 0.00129 0.00168 0.00200

Ni2 moved by -0.00113 -0.00078 0.01494
Si1 -0.00021 0.00014 -0.00246
Si2 0.01197 0.01100 0.01761
Si3 -0.00695 0.00564 0.00530
Si4 -0.00026 0.00012 -0.00244
Si5 -0.00226 0.00120 -0.00460
Si6 0.00064 0.01589 0.00675
Si7 -0.00172 0.00103 0.00056
Si8 0.00040 0.00050 -0.00402
Si9 -0.00159 -0.00225 -0.00275
Si10 0.00014 0.00024 0.00133
Si11 -0.00143 -0.00049 0.00459
Si12 -0.00141 0.00118 -0.00244
Si13 0.00027 0.00011 -0.00225
Si14 -0.00994 -0.01603 0.01867
Si15 0.00379 -0.00286 0.01019
Si16 0.00005 0.00052 -0.00229
Si17 -0.00101 0.00059 0.00181
Si18 -0.02283 -0.00807 0.00963
Si19 -0.00123 0.00133 0.00142
Si20 0.00028 -0.00088 -0.00246
Si21 0.00113 0.00189 -0.00265
Si22 0.00162 -0.00098 0.00177
Si23 0.00041 0.00043 0.00270
Si24 0.00240 -0.00181 -0.00119
Ni1 0.00050 -0.00078 0.00190
Ni2 -0.00208 0.01994 -0.15394
Ni3 -0.00018 -0.00063 -0.00046
Ni4 0.00064 0.00095 0.00208
Ni5 0.00285 -0.01800 -0.00452
Ni6 -0.00168 0.00121 -0.00214
Ni7 0.00105 -0.00089 -0.00431
Ni8 0.00100 -0.00113 0.00176
Ni9 -0.00754 0.00672 0.01912
Ni10 -0.00250 0.00136 -0.00253
Ni11 -0.00058 0.00005 -0.00006
Ni12 0.00052 0.00003 0.00005
Ni13 0.00041 -0.00065 0.00270
Ni14 -0.00070 -0.00071 -0.00273
Ni15 0.00061 0.00085 -0.00017
Ni16 -0.00044 0.00097 0.00160
Ni17 0.01131 0.00187 -0.00670
Ni18 -0.00084 0.00038 0.00669
Ni19 -0.00255 0.00165 -0.00833
Ni20 -0.00075 -0.00087 0.00014
Ni21 0.00175 -0.00083 -0.00216
Ni22 0.01951 -0.01568 0.04649
Ni23 -0.00091 0.00042 0.00016
Ni24 0.00037 -0.00047 -0.00221
In1 0.00570 -0.00452 0.04056
In2 0.00231 0.00030 0.00080
In3 0.00426 -0.00418 -0.00643
In4 -0.00366 -0.00121 -0.00439
In5 -0.00213 0.00016 0.00361
In6 -0.00063 0.00035 0.00364
In7 0.00106 0.00064 0.00961
In8 0.00044 -0.00082 0.00077
In9 -0.00119 0.00123 -0.00386
In10 0.00082 -0.00264 0.00114
In11 0.00367 -0.00122 -0.00527
In12 -0.00321 -0.00089 -0.00103
In13 -0.00102 0.00199 0.00249
In14 -0.00007 0.00301 0.00638
In15 0.00035 0.00193 0.00476
In16 0.00125 0.00165 0.00203

Ni2 moved by 0.00113 0.00078 -0.01494
Si1 -0.00046 0.00038 -0.00038
Si2 -0.00919 -0.01346 -0.00653
Si3 0.00568 -0.00550 0.00179
Si4 0.00045 0.00037 -0.00113
Si5 -0.00114 0.00024 0.00323
Si6 0.00209 -0.01655 -0.00918
Si7 0.00005 0.00112 -0.00235
Si8 0.00019 0.00057 -0.00366
Si9 -0.00141 -0.00220 -0.00238
Si10 0.00234 -0.00122 -0.00080
Si11 -0.00068 0.00199 0.00321
Si12 -0.00137 0.00107 -0.00303
Si13 0.00018 0.00016 -0.00123
Si14 0.01290 0.01514 -0.00928
Si15 -0.00487 0.00342 -0.00187
Si16 0.00001 -0.00025 -0.00108
Si17 -0.00230 0.00195 -0.00223
Si18 0.02525 0.00512 -0.01235
Si19 -0.00141 0.00015 -0.00156
Si20 0.00044 -0.00093 -0.00291
Si21 0.00122 0.00167 -0.00228
Si22 0.00040 -0.00003 -0.00133
Si23 -0.00188 -0.00084 0.00096
Si24 0.00216 -0.00155 -0.00180
Ni1 0.00074 -0.00064 -0.00222
Ni2 0.00194 -0.01944 0.15773
Ni3 0.00007 -0.00050 -0.00077
Ni4 0.00034 0.00046 0.00157
Ni5 -0.00358 0.01830 -0.00078
Ni6 -0.00053 0.00011 0.00707
Ni7 -0.00317 0.00229 0.00308
Ni8 0.00099 -0.00098 0.00217
Ni9 0.00790 -0.00697 -0.02266
Ni10 0.00066 -0.00133 -0.00143
Ni11 0.00127 -0.00124 -0.00157
Ni12 0.00024 0.00025 -0.00162
Ni13 0.00028 -0.00088 -0.00145
Ni14 0.00174 0.00049 0.00229
Ni15 0.00044 0.00058 -0.00030
Ni16 -0.00008 0.00144 0.00099
Ni17 -0.01148 -0.00055 0.00142
Ni18 -0.00030 0.00006 -0.00015
Ni19 0.00134 -0.00169 0.00423
Ni20 -0.00073 -0.00097 0.00040
Ni21 -0.00180 0.00108 -0.00077
Ni22 -0.01952 0.01404 -0.05215
Ni23 -0.00080 0.00023 0.00007
Ni24 0.00009 -0.00021 -0.00411
In1 -0.00490 0.00340 -0.04257
In2 -0.00108 -0.00041 -0.00220
In3 0.00423 -0.00397 -0.00627
In4 -0.00386 -0.00140 -0.00471
In5 -0.00212 0.00028 0.00369
In6 -0.00058 0.00069 0.00379
In7 0.00082 0.00090 0.00986
In8 0.00025 -0.00069 0.00103
In9 0.00056 -0.00076 -0.00235
In10 0.00055 0.00121 -0.00167
In11 0.00388 -0.00108 -0.00577
In12 -0.00318 -0.00097 -0.00127
In13 -0.00116 0.00195 0.00239
In14 -0.00024 0.00288 0.00658
In15 0.00085 0.00151 0.00464
In16 0.00130 0.00171 0.00195

Ni3 moved by 0.01500 -0.00001 0.00006
Si1 0.05733 0.02276 -0.01952
Si2 0.00161 -0.00085 0.00581
Si3 -0.00059 -0.00006 0.00347
Si4 0.00624 -0.00297 0.01202
Si5 -0.00155 -0.00080 -0.00175
Si6 0.00146 -0.00052 -0.00116
Si7 -0.00086 0.00112 -0.00091
Si8 0.00083 0.00445 -0.00011
Si9 0.00611 -0.00599 0.01211
Si10 0.00121 -0.00046 0.00022
Si11 -0.00123 0.00064 0.00383
Si12 -0.00137 -0.00039 -0.00382
Si13 0.00063 0.00523 0.00116
Si14 0.00108 -0.00092 0.00509
Si15 -0.00078 0.00038 0.00400
Si16 0.00165 -0.00112 -0.00095
Si17 -0.00147 0.00070 -0.00020
Si18 0.00180 -0.00120 -0.00160
Si19 -0.00138 0.00077 -0.00005
Si20 0.04745 0.01879 -0.01612
Si21 0.00248 0.00018 -0.00116
Si22 0.00105 -0.00050 0.00008
Si23 -0.00063 -0.00018 0.00172
Si24 0.00333 -0.00211 0.00027
Ni1 0.00001 -0.00584 -0.00747
Ni2 -0.00024 0.00018 0.00094
Ni3 -0.24147 0.07300 0.01865
Ni4 0.05807 -0.05331 -0.00012
Ni5 -0.00043 0.00027 -0.00232
Ni6 -0.00059 0.00095 0.00102
Ni7 -0.00104 0.00068 -0.00075
Ni8 0.00112 -0.00893 -0.01198
Ni9 -0.00018 0.00008 -0.00113
Ni10 -0.00098 0.00008 -0.00185
Ni11 0.00033 -0.00061 -0.00091
Ni12 0.00043 0.00018 -0.00054
Ni13 0.00077 -0.00350 0.00327
Ni14 0.00060 -0.00012 -0.00016
Ni15 0.00289 0.01621 -0.00107
Ni16 0.05491 -0.05630 -0.00320
Ni17 -0.00003 0.00078 -0.00261
Ni18 -0.00012 0.00108 0.00637
Ni19 -0.00066 0.00004 -0.00168
Ni20 -0.00047 -0.00256 0.00192
Ni21 0.00001 0.00007 -0.00152
Ni22 0.00059 -0.00126 -0.00143
Ni23 -0.00008 0.00128 -0.00145
Ni24 0.00024 -0.00032 -0.00319
In1 0.00011 -0.00015 -0.00252
In2 0.00093 -0.00025 -0.00135
In3 0.00439 -0.00397 -0.00621
In4 -0.00369 -0.00134 -0.00452
In5 -0.00203 0.00006 0.00296
In6 -0.00059 0.00061 0.00373
In7 0.00090 0.00074 0.00957
In8 0.00036 -0.00082 0.00135
In9 -0.00047 0.00024 -0.00284
In10 0.00087 -0.00064 -0.00029
In11 0.00373 -0.00115 -0.00559
In12 -0.00322 -0.00111 -0.00129
In13 -0.00133 0.00238 0.00256
In14 -0.00029 0.00289 0.00651
In15 0.00071 0.00167 0.00475
In16 0.00152 0.00174 0.00194

Ni3 moved by -0.01500 0.00001 -0.00006
Si1 -0.05414 -0.02054 0.01502
Si2 0.00160 -0.00088 0.00567
Si3 -0.00043 0.00002 0.00350
Si4 -0.00609 0.00340 -0.01595
Si5 -0.00191 0.00232 0.00038
Si6 0.00128 -0.00039 -0.00127
Si7 -0.00081 0.00107 -0.00078
Si8 -0.00025 -0.00343 -0.00746
Si9 -0.00911 0.00156 -0.01689
Si10 0.00127 -0.00053 0.00042
Si11 -0.00088 0.00087 0.00396
Si12 -0.00139 0.00261 -0.00161
Si13 -0.00022 -0.00486 -0.00470
Si14 0.00099 -0.00086 0.00501
Si15 -0.00064 0.00043 0.00414
Si16 -0.00157 0.00143 -0.00246
Si17 -0.00181 0.00181 -0.00034
Si18 0.00145 -0.00145 -0.00133
Si19 -0.00130 0.00068 0.00002
Si20 -0.05018 -0.02229 0.01207
Si21 -0.00012 0.00337 -0.00378
Si22 0.00096 -0.00048 0.00035
Si23 -0.00084 -0.00023 0.00193
Si24 0.00124 -0.00123 -0.00315
Ni1 0.00116 0.00434 0.00699
Ni2 -0.00029 0.00007 0.00119
Ni3 0.24131 -0.07435 -0.01954
Ni4 -0.05940 0.05736 0.00363
Ni5 -0.00035 0.00021 -0.00287
Ni6 -0.00163 0.00038 0.00402
Ni7 -0.00099 0.00066 -0.00065
Ni8 0.00092 0.00695 0.01608
Ni9 -0.00020 0.00031 -0.00102
Ni10 -0.00088 -0.00004 -0.00201
Ni11 0.00036 -0.00060 -0.00074
Ni12 0.00036 0.00007 -0.00104
Ni13 0.00004 0.00189 -0.00204
Ni14 0.00043 -0.00011 -0.00030
Ni15 -0.00192 -0.01483 0.00061
Ni16 -0.05338 0.05621 0.00577
Ni17 -0.00004 0.00058 -0.00254
Ni18 -0.00099 -0.00065 0.00023
Ni19 -0.00058 -0.00005 -0.00245
Ni20 -0.00110 0.00082 -0.00147
Ni21 -0.00014 0.00026 -0.00134
Ni22 0.00060 -0.00125 -0.00173
Ni23 -0.00163 -0.00060 0.00161
Ni24 0.00025 -0.00039 -0.00311
In1 0.00020 -0.00062 -0.00262
In2 0.00034 0.00008 -0.00015
In3 0.00410 -0.00417 -0.00649
In4 -0.00384 -0.00128 -0.00457
In5 -0.00223 0.00038 0.00436
In6 -0.00061 0.00042 0.00370
In7 0.00098 0.00080 0.00992
In8 0.00031 -0.00070 0.00044
In9 -0.00016 0.00023 -0.00338
In10 0.00059 -0.00078 -0.00034
In11 0.00382 -0.00115 -0.00544
In12 -0.00316 -0.00076 -0.00101
In13 -0.00086 0.00156 0.00235
In14 -0.00003 0.00300 0.00646
In15 0.00049 0.00177 0.00466
In16 0.00104 0.00162 0.00204

Ni3 moved by -0.00338 0.01462 -0.00001
Si1 0.00676 0.00136 -0.00542
Si2 0.00166 -0.00086 0.00565
Si3 -0.00049 -0.00006 0.00354
Si4 -0.00450 0.00560 -0.01579
Si5 -0.00217 0.00086 -0.00119
Si6 0.00135 -0.00037 -0.00127
Si7 -0.00081 0.00113 -0.00077
Si8 0.00506 0.05398 0.01047
Si9 -0.00772 0.00468 -0.01982
Si10 0.00129 -0.00053 0.00046
Si11 -0.00094 0.00085 0.00401
Si12 -0.00205 0.00202 -0.00322
Si13 0.00620 0.04521 0.00991
Si14 0.00103 -0.00088 0.00497
Si15 -0.00075 0.00035 0.00406
Si16 -0.00164 0.00161 -0.00265
Si17 -0.00306 0.00116 0.00088
Si18 0.00165 -0.00120 -0.00136
Si19 -0.00131 0.00072 0.00003
Si20 0.00825 0.00099 -0.00633
Si21 -0.00018 0.00316 -0.00379
Si22 0.00094 -0.00049 0.00034
Si23 -0.00082 -0.00020 0.00183
Si24 0.00161 -0.00219 -0.00016
Ni1 -0.00450 -0.00169 0.00826
Ni2 -0.00030 0.00015 0.00103
Ni3 0.12598 -0.20086 -0.00785
Ni4 -0.06786 0.03692 0.00298
Ni5 -0.00038 0.00018 -0.00288
Ni6 -0.00035 0.00128 -0.00079
Ni7 -0.00099 0.00065 -0.00078
Ni8 -0.00753 -0.00143 0.01662
Ni9 -0.00029 0.00027 -0.00100
Ni10 -0.00088 -0.00002 -0.00201
Ni11 0.00034 -0.00058 -0.00089
Ni12 0.00035 0.00006 -0.00098
Ni13 -0.00197 -0.00116 -0.00130
Ni14 0.00053 -0.00012 -0.00014
Ni15 0.01597 0.00705 0.00040
Ni16 -0.06600 0.04038 0.00575
Ni17 0.00008 0.00075 -0.00251
Ni18 -0.00041 0.00078 0.00488
Ni19 -0.00060 -0.00002 -0.00236
Ni20 -0.00291 -0.00046 -0.00146
Ni21 -0.00017 0.00024 -0.00131
Ni22 0.00066 -0.00131 -0.00166
Ni23 0.00040 0.00125 -0.00306
Ni24 0.00024 -0.00031 -0.00311
In1 0.00018 -0.00058 -0.00287
In2 0.00033 0.00013 -0.00030
In3 0.00421 -0.00419 -0.00659
In4 -0.00388 -0.00122 -0.00457
In5 -0.00242 0.00028 0.00442
In6 -0.00064 0.00054 0.00368
In7 0.00098 0.00084 0.00994
In8 0.00035 -0.00065 0.00067
In9 -0.00011 0.00032 -0.00327
In10 0.00072 -0.00066 -0.00044
In11 0.00379 -0.00126 -0.00545
In12 -0.00319 -0.00083 -0.00094
In13 -0.00092 0.00202 0.00243
In14 -0.00003 0.00292 0.00650
In15 0.00054 0.00170 0.00475
In16 0.00132 0.00172 0.00181

Ni3 moved by 0.00338 -0.01462 0.00001
Si1 -0.00754 -0.00096 0.00256
Si2 0.00155 -0.00087 0.00583
Si3 -0.00052 0.00002 0.00344
Si4 0.00469 -0.00518 0.01189
Si5 -0.00126 0.00063 -0.00024
Si6 0.00140 -0.00053 -0.00115
Si7 -0.00087 0.00106 -0.00092
Si8 -0.00393 -0.04896 -0.01679
Si9 0.00472 -0.00903 0.01503
Si10 0.00120 -0.00047 0.00018
Si11 -0.00116 0.00066 0.00378
Si12 -0.00071 0.00022 -0.00215
Si13 -0.00652 -0.04841 -0.01457
Si14 0.00105 -0.00090 0.00513
Si15 -0.00068 0.00047 0.00408
Si16 0.00173 -0.00128 -0.00074
Si17 -0.00026 0.00136 -0.00132
Si18 0.00158 -0.00146 -0.00157
Si19 -0.00137 0.00073 -0.00006
Si20 -0.00742 -0.00274 0.00098
Si21 0.00252 0.00037 -0.00117
Si22 0.00106 -0.00050 0.00009
Si23 -0.00065 -0.00020 0.00183
Si24 0.00297 -0.00116 -0.00282
Ni1 0.00584 0.00029 -0.00887
Ni2 -0.00023 0.00010 0.00110
Ni3 -0.12601 0.19947 0.00651
Ni4 0.06605 -0.03415 0.00053
Ni5 -0.00040 0.00030 -0.00231
Ni6 -0.00187 0.00004 0.00577
Ni7 -0.00104 0.00068 -0.00062
Ni8 0.00938 -0.00077 -0.01248
Ni9 -0.00010 0.00013 -0.00114
Ni10 -0.00098 0.00006 -0.00184
Ni11 0.00035 -0.00063 -0.00075
Ni12 0.00044 0.00019 -0.00060
Ni13 0.00276 -0.00043 0.00254
Ni14 0.00050 -0.00011 -0.00033
Ni15 -0.01499 -0.00569 -0.00091
Ni16 0.06840 -0.03947 -0.00317
Ni17 -0.00013 0.00062 -0.00264
Ni18 -0.00068 -0.00036 0.00178
Ni19 -0.00064 0.00001 -0.00177
Ni20 0.00137 -0.00125 0.00193
Ni21 0.00004 0.00008 -0.00155
Ni22 0.00054 -0.00120 -0.00150
Ni23 -0.00209 -0.00060 0.00328
Ni24 0.00026 -0.00039 -0.00319
In1 0.00013 -0.00019 -0.00225
In2 0.00092 -0.00031 -0.00119
In3 0.00428 -0.00396 -0.00611
In4 -0.00365 -0.00140 -0.00453
In5 -0.00182 0.00017 0.00289
In6 -0.00057 0.00048 0.00375
In7 0.00089 0.00070 0.00955
In8 0.00033 -0.00088 0.00111
In9 -0.00051 0.00016 -0.00297
In10 0.00073 -0.00077 -0.00019
In11 0.00375 -0.00104 -0.00558
In12 -0.00319 -0.00103 -0.00135
In13 -0.00127 0.00191 0.00245
In14 -0.00028 0.00298 0.00647
In15 0.00066 0.00174 0.00465
In16 0.00124 0.00166 0.00217

Ni3 moved by -0.00113 -0.00078 0.01494
Si1 -0.02677 -0.01166 0.00812
Si2 0.00176 -0.00095 0.00535
Si3 -0.00054 0.00000 0.00337
Si4 0.01604 -0.01225 0.03948
Si5 -0.00187 0.00226 -0.00176
Si6 0.00149 -0.00056 -0.00124
Si7 -0.00082 0.00107 -0.00078
Si8 0.00297 0.01132 0.00233
Si9 0.01639 -0.01620 0.04096
Si10 0.00134 -0.00044 0.00040
Si11 -0.00092 0.00084 0.00411
Si12 -0.00170 0.00223 -0.00257
Si13 0.00353 0.01257 0.00306
Si14 0.00109 -0.00094 0.00482
Si15 -0.00074 0.00042 0.00396
Si16 -0.00089 0.00044 -0.00107
Si17 -0.00308 0.00140 -0.00129
Si18 0.00158 -0.00138 -0.00138
Si19 -0.00140 0.00081 0.00003
Si20 -0.02172 -0.01147 0.00524
Si21 0.00145 0.00297 -0.00229
Si22 0.00091 -0.00060 0.00030
Si23 -0.00086 -0.00016 0.00179
Si24 0.00233 -0.00314 -0.00184
Ni1 -0.00859 0.00831 0.01982
Ni2 -0.00036 -0.00011 0.00120
Ni3 0.03398 0.00061 -0.14009
Ni4 0.00497 -0.00033 -0.01396
Ni5 -0.00031 0.00020 -0.00267
Ni6 -0.00241 -0.00092 0.00682
Ni7 -0.00099 0.00063 -0.00079
Ni8 -0.01693 0.01363 0.03459
Ni9 -0.00025 0.00026 -0.00099
Ni10 -0.00090 0.00000 -0.00191
Ni11 0.00044 -0.00059 -0.00049
Ni12 0.00040 0.00008 -0.00101
Ni13 0.00144 -0.00114 0.00024
Ni14 0.00068 -0.00001 -0.00015
Ni15 -0.00127 -0.00007 -0.00501
Ni16 -0.00089 0.00367 -0.01362
Ni17 -0.00025 0.00084 -0.00218
Ni18 0.00050 0.00127 0.00633
Ni19 -0.00050 -0.00008 -0.00234
Ni20 0.00046 -0.00023 -0.00024
Ni21 -0.00013 0.00024 -0.00133
Ni22 0.00058 -0.00132 -0.00156
Ni23 -0.00192 -0.00063 0.00460
Ni24 0.00023 -0.00041 -0.00320
In1 0.00030 -0.00079 -0.00239
In2 0.00092 -0.00036 -0.00163
In3 0.00421 -0.00430 -0.00629
In4 -0.00385 -0.00135 -0.00469
In5 -0.00230 0.00006 0.00269
In6 -0.00075 0.00042 0.00341
In7 0.00101 0.00082 0.00986
In8 0.00088 -0.00056 0.00106
In9 0.00012 0.00012 -0.00310
In10 0.00059 -0.00056 0.00072
In11 0.00399 -0.00101 -0.00547
In12 -0.00326 -0.00094 -0.00106
In13 -0.00115 0.00167 0.00258
In14 -0.00017 0.00292 0.00632
In15 0.00057 0.00172 0.00468
In16 0.00135 0.00165 0.00216

Ni3 moved by 0.00113 0.00078 -0.01494
Si1 0.02681 0.01235 -0.01099
Si2 0.00145 -0.00078 0.00613
Si3 -0.00047 -0.00004 0.00360
Si4 -0.01735 0.01377 -0.04588
Si5 -0.00159 -0.00075 0.00031
Si6 0.00126 -0.00034 -0.00118
Si7 -0.00086 0.00112 -0.00091
Si8 -0.00243 -0.01028 -0.01006
Si9 -0.01786 0.01065 -0.04326
Si10 0.00115 -0.00055 0.00024
Si11 -0.00119 0.00066 0.00368
Si12 -0.00108 -0.00001 -0.00278
Si13 -0.00306 -0.01228 -0.00646
Si14 0.00100 -0.00084 0.00528
Si15 -0.00069 0.00039 0.00418
Si16 0.00095 -0.00010 -0.00241
Si17 -0.00018 0.00112 0.00079
Si18 0.00167 -0.00128 -0.00157
Si19 -0.00129 0.00065 -0.00006
Si20 0.02190 0.00948 -0.01070
Si21 0.00094 0.00054 -0.00261
Si22 0.00110 -0.00039 0.00013
Si23 -0.00061 -0.00023 0.00187
Si24 0.00228 -0.00023 -0.00102
Ni1 0.01064 -0.01047 -0.02155
Ni2 -0.00017 0.00037 0.00090
Ni3 -0.03398 -0.00197 0.13826
Ni4 -0.00336 0.00131 0.01768
Ni5 -0.00047 0.00029 -0.00250
Ni6 0.00020 0.00224 -0.00182
Ni7 -0.00105 0.00070 -0.00061
Ni8 0.01777 -0.01476 -0.02889
Ni9 -0.00015 0.00014 -0.00115
Ni10 -0.00096 0.00004 -0.00194
Ni11 0.00026 -0.00063 -0.00116
Ni12 0.00039 0.00017 -0.00059
Ni13 -0.00068 -0.00045 0.00100
Ni14 0.00034 -0.00023 -0.00033
Ni15 0.00227 0.00147 0.00452
Ni16 -0.00027 -0.00077 0.01628
Ni17 0.00021 0.00052 -0.00296
Ni18 -0.00158 -0.00084 0.00029
Ni19 -0.00074 0.00007 -0.00178
Ni20 -0.00198 -0.00153 0.00074
Ni21 -0.00001 0.00008 -0.00153
Ni22 0.00062 -0.00120 -0.00160
Ni23 0.00019 0.00133 -0.00440
Ni24 0.00027 -0.00029 -0.00311
In1 0.00001 0.00003 -0.00273
In2 0.00035 0.00016 0.00016
In3 0.00428 -0.00385 -0.00641
In4 -0.00368 -0.00128 -0.00440
In5 -0.00197 0.00040 0.00463
In6 -0.00046 0.00061 0.00402
In7 0.00087 0.00073 0.00963
In8 -0.00020 -0.00095 0.00074
In9 -0.00075 0.00036 -0.00312
In10 0.00086 -0.00085 -0.00133
In11 0.00356 -0.00130 -0.00556
In12 -0.00312 -0.00093 -0.00123
In13 -0.00103 0.00226 0.00231
In14 -0.00015 0.00297 0.00665
In15 0.00062 0.00172 0.00473
In16 0.00120 0.00173 0.00182

Ni4 moved by 0.01500 -0.00001 0.00006
Si1 0.03904 0.01149 0.00912
Si2 0.00154 -0.00082 0.00577
Si3 -0.00035 0.00002 0.00343
Si4 0.01031 -0.00246 -0.01227
Si5 -0.00047 0.00103 -0.00314
Si6 0.00160 -0.00031 -0.00125
Si7 -0.00082 0.00106 -0.00087
Si8 0.04182 0.01607 0.00775
Si9 -0.00019 -0.00299 -0.00383
Si10 0.00118 -0.00049 0.00037
Si11 -0.00107 0.00074 0.00379
Si12 -0.00130 0.00089 -0.00118
Si13 0.00197 0.00424 -0.00366
Si14 0.00104 -0.00084 0.00516
Si15 -0.00072 0.00032 0.00404
Si16 0.00080 -0.00086 -0.00275
Si17 -0.00132 0.00096 0.00129
Si18 0.00136 -0.00128 -0.00149
Si19 -0.00127 0.00065 -0.00003
Si20 0.00140 0.00213 -0.00471
Si21 0.00772 0.00099 -0.00814
Si22 0.00102 -0.00041 0.00024
Si23 -0.00068 -0.00021 0.00182
Si24 0.00308 -0.00176 -0.00443
Ni1 0.00197 -0.00379 -0.00180
Ni2 -0.00033 0.00011 0.00122
Ni3 0.05983 -0.05705 0.00511
Ni4 -0.21904 0.09184 -0.03925
Ni5 -0.00026 0.00005 -0.00236
Ni6 0.00003 0.00039 0.00093
Ni7 -0.00101 0.00072 -0.00069
Ni8 0.00043 -0.00741 0.02121
Ni9 -0.00023 0.00022 -0.00106
Ni10 -0.00090 -0.00002 -0.00205
Ni11 0.00031 -0.00072 -0.00078
Ni12 0.00042 0.00015 -0.00097
Ni13 -0.00284 -0.00836 0.02049
Ni14 0.00061 -0.00004 -0.00046
Ni15 0.05319 -0.05443 0.00093
Ni16 0.00207 0.01618 0.00101
Ni17 0.00001 0.00083 -0.00252
Ni18 -0.00083 -0.00105 0.00458
Ni19 -0.00066 0.00003 -0.00209
Ni20 0.00018 -0.00420 -0.00125
Ni21 -0.00011 0.00021 -0.00142
Ni22 0.00069 -0.00128 -0.00160
Ni23 -0.00080 -0.00104 0.00125
Ni24 0.00026 -0.00034 -0.00315
In1 0.00031 -0.00022 -0.00245
In2 0.00068 -0.00038 -0.00061
In3 0.00435 -0.00411 -0.00645
In4 -0.00360 -0.00128 -0.00472
In5 -0.00218 0.00022 0.00368
In6 -0.00069 0.00043 0.00385
In7 0.00092 0.00070 0.00980
In8 0.00018 -0.00043 0.00088
In9 -0.00014 0.00035 -0.00328
In10 0.00025 -0.00080 -0.00065
In11 0.00359 -0.00120 -0.00542
In12 -0.00332 -0.00083 -0.00103
In13 -0.00101 0.00178 0.00274
In14 -0.00018 0.00304 0.00656
In15 0.00059 0.00169 0.00470
In16 0.00155 0.00184 0.00209

Ni4 moved by -0.01500 0.00001 -0.00006
Si1 -0.04306 -0.01223 -0.01323
Si2 0.00167 -0.00092 0.00570
Si3 -0.00066 -0.00006 0.00354
Si4 -0.00997 0.00285 0.00819
Si5 -0.00301 0.00044 0.00185
Si6 0.00115 -0.00059 -0.00116
Si7 -0.00086 0.00113 -0.00082
Si8 -0.03805 -0.01354 -0.01422
Si9 -0.00280 -0.00147 -0.00136
Si10 0.00131 -0.00050 0.00027
Si11 -0.00104 0.00077 0.00400
Si12 -0.00150 0.00134 -0.00436
Si13 -0.00149 -0.00395 0.00012
Si14 0.00104 -0.00094 0.00494
Si15 -0.00071 0.00050 0.00410
Si16 -0.00071 0.00117 -0.00061
Si17 -0.00195 0.00159 -0.00163
Si18 0.00188 -0.00137 -0.00142
Si19 -0.00141 0.00080 0.00001
Si20 -0.00076 -0.00401 -0.00059
Si21 -0.00550 0.00265 0.00349
Si22 0.00098 -0.00058 0.00019
Si23 -0.00079 -0.00020 0.00184
Si24 0.00151 -0.00162 0.00141
Ni1 -0.00079 0.00239 0.00138
Ni2 -0.00020 0.00014 0.00093
Ni3 -0.05758 0.05331 -0.00630
Ni4 0.21984 -0.09050 0.04303
Ni5 -0.00052 0.00043 -0.00286
Ni6 -0.00219 0.00095 0.00397
Ni7 -0.00102 0.00062 -0.00071
Ni8 0.00139 0.00518 -0.01717
Ni9 -0.00016 0.00018 -0.00109
Ni10 -0.00096 0.00006 -0.00180
Ni11 0.00040 -0.00049 -0.00086
Ni12 0.00037 0.00009 -0.00062
Ni13 0.00371 0.00691 -0.01940
Ni14 0.00041 -0.00019 -0.00001
Ni15 -0.05424 0.05840 -0.00130
Ni16 -0.00260 -0.01370 0.00157
Ni17 -0.00006 0.00054 -0.00262
Ni18 -0.00030 0.00145 0.00200
Ni19 -0.00058 -0.00004 -0.00204
Ni20 -0.00159 0.00231 0.00180
Ni21 -0.00002 0.00011 -0.00143
Ni22 0.00050 -0.00123 -0.00156
Ni23 -0.00089 0.00171 -0.00102
Ni24 0.00024 -0.00037 -0.00316
In1 0.00001 -0.00055 -0.00268
In2 0.00054 0.00021 -0.00088
In3 0.00414 -0.00403 -0.00624
In4 -0.00393 -0.00135 -0.00438
In5 -0.00206 0.00022 0.00366
In6 -0.00051 0.00059 0.00358
In7 0.00096 0.00084 0.00969
In8 0.00051 -0.00109 0.00092
In9 -0.00047 0.00012 -0.00298
In10 0.00120 -0.00061 0.00000
In11 0.00396 -0.00111 -0.00560
In12 -0.00306 -0.00103 -0.00127
In13 -0.00116 0.00217 0.00216
In14 -0.00013 0.00285 0.00641
In15 0.00060 0.00175 0.00470
In16 0.00100 0.00153 0.00190

Ni4 moved by -0.00338 0.01462 -0.00001
Si1 0.00263 0.00182 0.00052
Si2 0.00169 -0.00092 0.00573
Si3 -0.00059 -0.00010 0.00353
Si4 -0.00426 0.00982 0.00727
Si5 -0.00213 0.00118 -0.00227
Si6 0.00148 -0.00012 -0.00114
Si7 -0.00091 0.00114 -0.00081
Si8 0.00511 0.00255 -0.00050
Si9 -0.00283 -0.00120 -0.00092
Si10 0.00127 -0.00052 0.00030
Si11 -0.00108 0.00082 0.00390
Si12 -0.00084 0.00233 -0.00067
Si13 0.00271 0.03783 -0.00937
Si14 0.00108 -0.00088 0.00500
Si15 -0.00073 0.00056 0.00409
Si16 -0.00112 0.00071 -0.00039
Si17 -0.00166 0.00259 0.00197
Si18 0.00167 -0.00155 -0.00149
Si19 -0.00141 0.00074 0.00001
Si20 0.00207 0.03328 -0.01113
Si21 -0.00098 0.00897 0.00161
Si22 0.00103 -0.00049 0.00021
Si23 -0.00070 -0.00029 0.00194
Si24 0.00157 -0.00130 -0.00289
Ni1 -0.00208 0.00016 0.00127
Ni2 -0.00028 0.00027 0.00128
Ni3 -0.06573 0.03425 -0.00558
Ni4 0.13845 -0.17551 0.03629
Ni5 -0.00060 0.00030 -0.00277
Ni6 -0.00208 0.00019 0.00140
Ni7 -0.00099 0.00066 -0.00072
Ni8 -0.00521 -0.00435 -0.01536
Ni9 -0.00016 0.00021 -0.00109
Ni10 -0.00098 0.00011 -0.00192
Ni11 0.00037 -0.00056 -0.00084
Ni12 0.00043 0.00015 -0.00062
Ni13 -0.00611 -0.00433 -0.02179
Ni14 0.00057 -0.00019 -0.00037
Ni15 -0.06798 0.04178 -0.00145
Ni16 0.01378 0.00700 0.00131
Ni17 0.00014 0.00074 -0.00258
Ni18 -0.00121 0.00187 0.00494
Ni19 -0.00057 -0.00001 -0.00215
Ni20 -0.00369 -0.00046 0.00141
Ni21 -0.00005 0.00011 -0.00145
Ni22 0.00060 -0.00126 -0.00150
Ni23 -0.00133 0.00178 0.00185
Ni24 0.00025 -0.00041 -0.00316
In1 0.00023 -0.00015 -0.00243
In2 0.00040 -0.00018 -0.00092
In3 0.00414 -0.00407 -0.00635
In4 -0.00380 -0.00132 -0.00431
In5 -0.00223 -0.00002 0.00354
In6 -0.00058 0.00050 0.00362
In7 0.00093 0.00079 0.00964
In8 0.00048 -0.00043 0.00089
In9 -0.00020 0.00037 -0.00315
In10 0.00077 -0.00115 0.00011
In11 0.00384 -0.00101 -0.00556
In12 -0.00307 -0.00105 -0.00129
In13 -0.00116 0.00202 0.00250
In14 -0.00021 0.00284 0.00638
In15 0.00062 0.00173 0.00461
In16 0.00124 0.00165 0.00184

Ni4 moved by 0.00338 -0.01462 0.00001
Si1 -0.00323 -0.00138 -0.00338
Si2 0.00153 -0.00082 0.00574
Si3 -0.00042 0.00006 0.00344
Si4 0.00456 -0.00948 -0.01129
Si5 -0.00137 0.00030 0.00101
Si6 0.00126 -0.00079 -0.00127
Si7 -0.00076 0.00104 -0.00088
Si8 -0.00458 -0.00151 -0.00713
Si9 -0.00016 -0.00324 -0.00427
Si10 0.00121 -0.00047 0.00034
Si11 -0.00103 0.00068 0.00389
Si12 -0.00194 -0.00008 -0.00483
Si13 -0.00177 -0.03439 0.00498
Si14 0.00100 -0.00091 0.00510
Si15 -0.00070 0.00025 0.00405
Si16 0.00120 -0.00041 -0.00294
Si17 -0.00161 -0.00004 -0.00232
Si18 0.00157 -0.00110 -0.00143
Si19 -0.00126 0.00071 -0.00004
Si20 -0.00172 -0.03838 0.00693
Si21 0.00326 -0.00521 -0.00629
Si22 0.00097 -0.00050 0.00022
Si23 -0.00077 -0.00011 0.00172
Si24 0.00301 -0.00209 -0.00016
Ni1 0.00327 -0.00150 -0.00168
Ni2 -0.00025 -0.00002 0.00085
Ni3 0.06844 -0.03675 0.00437
Ni4 -0.13754 0.17694 -0.03274
Ni5 -0.00019 0.00019 -0.00244
Ni6 -0.00011 0.00116 0.00356
Ni7 -0.00104 0.00068 -0.00068
Ni8 0.00718 0.00240 0.01932
Ni9 -0.00023 0.00019 -0.00105
Ni10 -0.00088 -0.00007 -0.00193
Ni11 0.00033 -0.00065 -0.00080
Ni12 0.00036 0.00010 -0.00096
Ni13 0.00674 0.00252 0.02282
Ni14 0.00046 -0.00004 -0.00009
Ni15 0.06606 -0.03881 0.00108
Ni16 -0.01425 -0.00456 0.00124
Ni17 -0.00019 0.00062 -0.00257
Ni18 0.00011 -0.00150 0.00159
Ni19 -0.00067 0.00001 -0.00198
Ni20 0.00226 -0.00143 -0.00086
Ni21 -0.00008 0.00021 -0.00140
Ni22 0.00059 -0.00125 -0.00166
Ni23 -0.00037 -0.00106 -0.00157
Ni24 0.00025 -0.00029 -0.00315
In1 0.00009 -0.00063 -0.00271
In2 0.00083 0.00003 -0.00057
In3 0.00435 -0.00408 -0.00634
In4 -0.00373 -0.00130 -0.00479
In5 -0.00201 0.00045 0.00379
In6 -0.00063 0.00052 0.00381
In7 0.00095 0.00075 0.00985
In8 0.00021 -0.00107 0.00091
In9 -0.00042 0.00010 -0.00310
In10 0.00069 -0.00026 -0.00076
In11 0.00371 -0.00129 -0.00546
In12 -0.00331 -0.00082 -0.00101
In13 -0.00102 0.00191 0.00240
In14 -0.00010 0.00305 0.00659
In15 0.00057 0.00171 0.00479
In16 0.00130 0.00171 0.00215

Ni4 moved by -0.00113 -0.00078 0.01494
Si1 0.00820 0.00449 0.00460
Si2 0.00148 -0.00078 0.00579
Si3 -0.00035 -0.00009 0.00323
Si4 -0.01102 0.00878 0.02238
Si5 -0.00260 -0.00029 0.00309
Si6 0.00132 -0.00044 -0.00102
Si7 -0.00080 0.00110 -0.00085
Si8 0.01057 0.00681 0.00087
Si9 -0.00164 -0.00305 -0.00215
Si10 0.00115 -0.00037 0.00025
Si11 -0.00112 0.00066 0.00364
Si12 -0.00031 0.00201 0.00122
Si13 -0.00201 -0.01122 0.00468
Si14 0.00103 -0.00087 0.00491
Si15 -0.00061 0.00027 0.00386
Si16 0.00022 0.00011 -0.00127
Si17 -0.00097 0.00235 0.00297
Si18 0.00143 -0.00117 -0.00127
Si19 -0.00134 0.00069 0.00002
Si20 -0.00170 -0.01468 0.00561
Si21 -0.00615 0.00595 0.01728
Si22 0.00093 -0.00048 0.00006
Si23 -0.00060 -0.00016 0.00157
Si24 0.00199 -0.00217 0.00267
Ni1 0.00153 -0.00086 -0.00055
Ni2 -0.00031 0.00029 0.00130
Ni3 -0.00376 0.00343 -0.01676
Ni4 -0.02809 0.02799 -0.15140
Ni5 -0.00010 0.00004 -0.00224
Ni6 0.00093 0.00198 0.00410
Ni7 -0.00093 0.00078 -0.00047
Ni8 0.02247 -0.01486 0.04842
Ni9 -0.00010 0.00009 -0.00110
Ni10 -0.00110 0.00013 -0.00192
Ni11 0.00046 -0.00070 -0.00082
Ni12 0.00042 0.00023 -0.00083
Ni13 0.02151 -0.01917 0.05008
Ni14 0.00037 -0.00020 -0.00002
Ni15 -0.00433 0.00643 -0.01535
Ni16 -0.00121 -0.00015 -0.00192
Ni17 -0.00049 0.00111 -0.00173
Ni18 -0.00138 -0.00157 0.00499
Ni19 -0.00077 -0.00001 -0.00145
Ni20 -0.00115 -0.00143 0.00130
Ni21 0.00004 0.00008 -0.00142
Ni22 0.00057 -0.00119 -0.00157
Ni23 -0.00188 -0.00157 0.00128
Ni24 0.00021 -0.00034 -0.00324
In1 0.00007 -0.00111 -0.00236
In2 -0.00036 0.00079 0.00043
In3 0.00436 -0.00432 -0.00645
In4 -0.00361 -0.00117 -0.00482
In5 -0.00240 0.00041 0.00219
In6 -0.00083 0.00051 0.00364
In7 0.00095 0.00075 0.00981
In8 0.00042 -0.00118 0.00165
In9 0.00039 0.00046 -0.00292
In10 0.00048 -0.00045 -0.00200
In11 0.00359 -0.00135 -0.00575
In12 -0.00337 -0.00090 -0.00095
In13 -0.00152 0.00281 0.00295
In14 -0.00040 0.00323 0.00656
In15 0.00070 0.00170 0.00474
In16 0.00154 0.00183 0.00251

Ni4 moved by 0.00113 0.00078 -0.01494
Si1 -0.00895 -0.00405 -0.00740
Si2 0.00173 -0.00096 0.00568
Si3 -0.00066 0.00005 0.00375
Si4 0.01254 -0.00933 -0.02808
Si5 -0.00090 0.00179 -0.00430
Si6 0.00142 -0.00046 -0.00140
Si7 -0.00087 0.00108 -0.00085
Si8 -0.00990 -0.00568 -0.00866
Si9 -0.00137 -0.00140 -0.00295
Si10 0.00133 -0.00062 0.00040
Si11 -0.00100 0.00084 0.00415
Si12 -0.00246 0.00021 -0.00673
Si13 0.00250 0.01188 -0.00817
Si14 0.00105 -0.00091 0.00518
Si15 -0.00082 0.00054 0.00428
Si16 -0.00013 0.00020 -0.00215
Si17 -0.00231 0.00021 -0.00325
Si18 0.00181 -0.00148 -0.00162
Si19 -0.00134 0.00076 -0.00006
Si20 0.00237 0.01230 -0.01090
Si21 0.00754 -0.00152 -0.02057
Si22 0.00107 -0.00050 0.00038
Si23 -0.00087 -0.00024 0.00209
Si24 0.00262 -0.00124 -0.00571
Ni1 -0.00036 -0.00049 0.00015
Ni2 -0.00022 -0.00002 0.00082
Ni3 0.00298 -0.00408 0.01554
Ni4 0.02876 -0.02646 0.15594
Ni5 -0.00069 0.00046 -0.00299
Ni6 -0.00314 -0.00066 0.00075
Ni7 -0.00110 0.00055 -0.00093
Ni8 -0.01911 0.01183 -0.04208
Ni9 -0.00029 0.00031 -0.00104
Ni10 -0.00077 -0.00009 -0.00193
Ni11 0.00024 -0.00051 -0.00082
Ni12 0.00037 0.00001 -0.00076
Ni13 -0.02221 0.01878 -0.05153
Ni14 0.00065 -0.00004 -0.00045
Ni15 0.00595 -0.00544 0.01467
Ni16 0.00069 0.00258 0.00449
Ni17 0.00045 0.00024 -0.00343
Ni18 0.00026 0.00200 0.00150
Ni19 -0.00047 0.00000 -0.00266
Ni20 -0.00026 -0.00047 -0.00076
Ni21 -0.00017 0.00024 -0.00143
Ni22 0.00062 -0.00132 -0.00158
Ni23 0.00017 0.00220 -0.00099
Ni24 0.00029 -0.00036 -0.00308
In1 0.00027 0.00032 -0.00281
In2 0.00158 -0.00094 -0.00193
In3 0.00413 -0.00382 -0.00622
In4 -0.00391 -0.00146 -0.00431
In5 -0.00183 0.00003 0.00514
In6 -0.00037 0.00051 0.00379
In7 0.00093 0.00079 0.00967
In8 0.00025 -0.00033 0.00018
In9 -0.00099 0.00000 -0.00335
In10 0.00097 -0.00097 0.00134
In11 0.00396 -0.00096 -0.00525
In12 -0.00301 -0.00095 -0.00133
In13 -0.00064 0.00112 0.00196
In14 0.00010 0.00266 0.00642
In15 0.00050 0.00174 0.00466
In16 0.00099 0.00153 0.00151

Ni5 moved by 0.01500 -0.00001 0.00006
Si1 -0.00018 0.00040 -0.00149
Si2 0.00178 0.00127 0.00519
Si3 0.03345 0.01198 -0.01341
Si4 0.00048 0.00048 -0.00181
Si5 -0.00080 0.00055 -0.00076
Si6 0.04704 -0.03719 -0.00412
Si7 -0.00013 0.00107 -0.00096
Si8 0.00026 0.00049 -0.00373
Si9 -0.00149 -0.00227 -0.00260
Si10 0.00102 -0.00026 0.00028
Si11 -0.00106 0.00080 0.00413
Si12 -0.00139 0.00117 -0.00268
Si13 0.00014 -0.00003 -0.00150
Si14 0.00018 -0.00119 0.00575
Si15 0.00415 0.00784 0.00456
Si16 0.00012 0.00001 -0.00175
Si17 -0.00347 0.00119 0.00027
Si18 0.01488 -0.01315 -0.00509
Si19 -0.00128 0.00084 0.00052
Si20 0.00043 -0.00092 -0.00262
Si21 0.00112 0.00182 -0.00244
Si22 0.00084 -0.00050 0.00009
Si23 -0.00063 -0.00007 0.00144
Si24 0.00231 -0.00162 -0.00144
Ni1 -0.00008 -0.00045 -0.00082
Ni2 -0.00958 -0.00573 0.00337
Ni3 -0.00010 -0.00056 -0.00055
Ni4 0.00062 0.00053 0.00211
Ni5 -0.15229 0.00456 0.00647
Ni6 -0.00026 0.00117 0.00339
Ni7 -0.00106 0.00082 -0.00090
Ni8 0.00104 -0.00104 0.00160
Ni9 0.00038 0.00124 -0.00220
Ni10 0.00058 -0.00065 -0.00012
Ni11 0.00043 -0.00060 -0.00074
Ni12 0.00040 0.00041 -0.00071
Ni13 0.00114 -0.00091 0.00046
Ni14 0.05108 0.01157 0.01504
Ni15 0.00057 0.00082 -0.00047
Ni16 -0.00026 0.00136 0.00072
Ni17 -0.00112 0.00826 -0.00368
Ni18 0.00002 0.00056 0.00234
Ni19 -0.00072 0.00010 -0.00212
Ni20 -0.00075 -0.00091 0.00042
Ni21 0.00035 0.00032 -0.00035
Ni22 0.00038 -0.00190 -0.00246
Ni23 -0.00085 0.00031 0.00017
Ni24 0.00026 -0.00103 -0.00315
In1 0.00035 0.00362 -0.00027
In2 0.00089 -0.00083 0.00685
In3 0.00423 -0.00410 -0.00632
In4 -0.00378 -0.00127 -0.00449
In5 -0.00211 0.00020 0.00362
In6 -0.00058 0.00057 0.00370
In7 0.00091 0.00063 0.00971
In8 0.00028 -0.00072 0.00087
In9 0.00864 0.00582 -0.01545
In10 0.00193 -0.00106 -0.00072
In11 0.00384 -0.00118 -0.00545
In12 -0.00323 -0.00089 -0.00117
In13 -0.00109 0.00193 0.00248
In14 -0.00014 0.00303 0.00641
In15 0.00061 0.00161 0.00463
In16 0.00129 0.00164 0.00193

Ni5 moved by -0.01500 0.00001 -0.00006
Si1 -0.00046 0.00010 -0.00135
Si2 0.00125 -0.00288 0.00611
Si3 -0.03219 -0.01082 0.01887
Si4 -0.00032 -0.00003 -0.00179
Si5 -0.00266 0.00095 -0.00054
Si6 -0.04194 0.03387 0.00171
Si7 -0.00153 0.00110 -0.00074
Si8 0.00032 0.00058 -0.00395
Si9 -0.00151 -0.00218 -0.00254
Si10 0.00146 -0.00072 0.00037
Si11 -0.00104 0.00069 0.00366
Si12 -0.00138 0.00109 -0.00278
Si13 0.00029 0.00031 -0.00196
Si14 0.00190 -0.00061 0.00433
Si15 -0.00549 -0.00718 0.00350
Si16 -0.00004 0.00029 -0.00165
Si17 0.00018 0.00131 -0.00070
Si18 -0.01286 0.01163 0.00216
Si19 -0.00137 0.00059 -0.00050
Si20 0.00029 -0.00089 -0.00274
Si21 0.00123 0.00174 -0.00249
Si22 0.00117 -0.00049 0.00036
Si23 -0.00085 -0.00033 0.00222
Si24 0.00226 -0.00173 -0.00154
Ni1 0.00132 -0.00097 0.00046
Ni2 0.00913 0.00555 -0.00110
Ni3 -0.00001 -0.00056 -0.00070
Ni4 0.00036 0.00089 0.00152
Ni5 0.15088 -0.00233 -0.00962
Ni6 -0.00197 0.00017 0.00160
Ni7 -0.00098 0.00051 -0.00049
Ni8 0.00094 -0.00108 0.00233
Ni9 -0.00075 -0.00090 0.00007
Ni10 -0.00244 0.00073 -0.00379
Ni11 0.00028 -0.00061 -0.00091
Ni12 0.00040 -0.00017 -0.00088
Ni13 -0.00044 -0.00060 0.00071
Ni14 -0.05231 -0.01267 -0.01680
Ni15 0.00047 0.00062 -0.00001
Ni16 -0.00027 0.00104 0.00185
Ni17 0.00108 -0.00683 -0.00143
Ni18 -0.00111 -0.00015 0.00426
Ni19 -0.00053 -0.00010 -0.00202
Ni20 -0.00074 -0.00093 0.00011
Ni21 -0.00047 0.00007 -0.00248
Ni22 0.00081 -0.00061 -0.00071
Ni23 -0.00086 0.00034 0.00006
Ni24 0.00023 0.00033 -0.00315
In1 -0.00009 -0.00446 -0.00493
In2 0.00035 0.00065 -0.00821
In3 0.00426 -0.00405 -0.00638
In4 -0.00375 -0.00135 -0.00461
In5 -0.00214 0.00023 0.00368
In6 -0.00063 0.00045 0.00372
In7 0.00097 0.00091 0.00978
In8 0.00040 -0.00080 0.00092
In9 -0.00976 -0.00565 0.00993
In10 -0.00048 -0.00035 0.00012
In11 0.00371 -0.00112 -0.00557
In12 -0.00315 -0.00097 -0.00113
In13 -0.00109 0.00200 0.00241
In14 -0.00017 0.00286 0.00656
In15 0.00059 0.00183 0.00476
In16 0.00126 0.00171 0.00204

Ni5 moved by -0.00338 0.01462 -0.00001
Si1 -0.00051 0.00017 -0.00165
Si2 0.00360 -0.00006 0.00623
Si3 0.00608 0.00639 0.00302
Si4 0.00027 0.00077 -0.00178
Si5 -0.00134 -0.00114 -0.00114
Si6 -0.04186 0.03406 0.00174
Si7 -0.00117 0.00173 -0.00081
Si8 0.00023 0.00056 -0.00390
Si9 -0.00158 -0.00221 -0.00257
Si10 0.00106 -0.00050 0.00020
Si11 -0.00104 0.00072 0.00360
Si12 -0.00138 0.00106 -0.00278
Si13 0.00033 0.00020 -0.00156
Si14 0.00108 -0.00175 0.00440
Si15 0.00239 0.03364 0.01928
Si16 -0.00010 0.00014 -0.00165
Si17 -0.00212 0.00218 -0.00008
Si18 -0.01428 0.00955 0.00221
Si19 -0.00115 0.00091 -0.00054
Si20 0.00038 -0.00093 -0.00276
Si21 0.00126 0.00171 -0.00246
Si22 0.00136 -0.00059 0.00022
Si23 -0.00047 0.00002 0.00208
Si24 0.00233 -0.00165 -0.00148
Ni1 0.00102 -0.00135 0.00051
Ni2 0.00001 0.05425 -0.01531
Ni3 -0.00002 -0.00061 -0.00069
Ni4 0.00028 0.00077 0.00153
Ni5 0.03608 -0.14587 -0.00975
Ni6 -0.00081 0.00130 0.00356
Ni7 -0.00086 0.00060 -0.00057
Ni8 0.00105 -0.00104 0.00227
Ni9 -0.00004 0.00052 -0.00218
Ni10 -0.00148 -0.00040 -0.00109
Ni11 0.00018 -0.00063 -0.00056
Ni12 0.00059 0.00011 -0.00075
Ni13 -0.00003 0.00008 0.00070
Ni14 -0.00266 -0.01037 -0.00221
Ni15 0.00058 0.00079 0.00001
Ni16 -0.00008 0.00126 0.00172
Ni17 0.00761 0.00142 -0.00151
Ni18 -0.00036 0.00113 0.00217
Ni19 -0.00047 0.00000 -0.00184
Ni20 -0.00075 -0.00093 0.00012
Ni21 0.00078 0.00088 -0.00026
Ni22 -0.00041 -0.00003 -0.00342
Ni23 -0.00086 0.00032 0.00015
Ni24 -0.00033 -0.00040 -0.00310
In1 0.00359 0.00976 0.01032
In2 -0.00009 0.00010 -0.00816
In3 0.00430 -0.00404 -0.00638
In4 -0.00371 -0.00133 -0.00460
In5 -0.00214 0.00020 0.00363
In6 -0.00058 0.00052 0.00374
In7 0.00083 0.00077 0.00967
In8 0.00038 -0.00084 0.00087
In9 0.00377 0.00141 -0.00568
In10 0.00013 0.00036 0.00011
In11 0.00364 -0.00114 -0.00555
In12 -0.00322 -0.00100 -0.00116
In13 -0.00108 0.00206 0.00246
In14 -0.00006 0.00294 0.00656
In15 0.00058 0.00170 0.00480
In16 0.00127 0.00174 0.00205

Ni5 moved by 0.00338 -0.01462 0.00001
Si1 -0.00014 0.00032 -0.00118
Si2 -0.00055 -0.00151 0.00507
Si3 -0.00692 -0.00648 0.00387
Si4 -0.00010 -0.00031 -0.00181
Si5 -0.00211 0.00265 -0.00022
Si6 0.04748 -0.03674 -0.00414
Si7 -0.00048 0.00046 -0.00089
Si8 0.00035 0.00051 -0.00379
Si9 -0.00142 -0.00224 -0.00257
Si10 0.00143 -0.00050 0.00045
Si11 -0.00106 0.00078 0.00420
Si12 -0.00140 0.00120 -0.00268
Si13 0.00010 0.00007 -0.00191
Si14 0.00102 -0.00004 0.00568
Si15 -0.00445 -0.03533 -0.01263
Si16 0.00018 0.00016 -0.00175
Si17 -0.00116 0.00032 -0.00028
Si18 0.01615 -0.01126 -0.00513
Si19 -0.00151 0.00052 0.00055
Si20 0.00034 -0.00088 -0.00261
Si21 0.00110 0.00186 -0.00247
Si22 0.00064 -0.00039 0.00021
Si23 -0.00101 -0.00042 0.00158
Si24 0.00223 -0.00170 -0.00150
Ni1 0.00022 -0.00007 -0.00087
Ni2 -0.00020 -0.05159 0.01616
Ni3 -0.00009 -0.00051 -0.00056
Ni4 0.00071 0.00066 0.00210
Ni5 -0.03872 0.14660 0.00658
Ni6 -0.00139 0.00002 0.00142
Ni7 -0.00118 0.00074 -0.00084
Ni8 0.00094 -0.00107 0.00166
Ni9 -0.00041 -0.00015 0.00005
Ni10 -0.00039 0.00043 -0.00277
Ni11 0.00052 -0.00058 -0.00107
Ni12 0.00020 0.00014 -0.00083
Ni13 0.00072 -0.00161 0.00047
Ni14 0.00412 0.01017 0.00189
Ni15 0.00046 0.00065 -0.00049
Ni16 -0.00045 0.00114 0.00085
Ni17 -0.00772 -0.00009 -0.00360
Ni18 -0.00075 -0.00069 0.00445
Ni19 -0.00077 0.00000 -0.00228
Ni20 -0.00074 -0.00091 0.00041
Ni21 -0.00085 -0.00057 -0.00258
Ni22 0.00157 -0.00249 0.00019
Ni23 -0.00084 0.00033 0.00008
Ni24 0.00082 -0.00031 -0.00321
In1 -0.00310 -0.00998 -0.01474
In2 0.00134 -0.00027 0.00679
In3 0.00419 -0.00411 -0.00632
In4 -0.00382 -0.00129 -0.00450
In5 -0.00210 0.00024 0.00367
In6 -0.00063 0.00051 0.00367
In7 0.00105 0.00077 0.00981
In8 0.00030 -0.00068 0.00092
In9 -0.00433 -0.00087 -0.00062
In10 0.00132 -0.00177 -0.00071
In11 0.00390 -0.00116 -0.00547
In12 -0.00316 -0.00087 -0.00113
In13 -0.00110 0.00187 0.00243
In14 -0.00025 0.00295 0.00640
In15 0.00062 0.00174 0.00459
In16 0.00128 0.00162 0.00193

Ni5 moved by -0.00113 -0.00078 0.01494
Si1 -0.00056 0.00078 -0.00207
Si2 -0.00414 0.00313 0.00484
Si3 -0.02047 -0.00531 0.01887
Si4 -0.00005 0.00022 -0.00351
Si5 -0.00223 0.00014 -0.00472
Si6 0.00250 -0.00126 -0.00214
Si7 -0.00080 0.00072 -0.00033
Si8 0.00034 0.00070 -0.00380
Si9 -0.00130 -0.00231 -0.00253
Si10 0.00130 -0.00048 -0.00002
Si11 -0.00084 0.00035 0.00320
Si12 -0.00133 0.00122 -0.00297
Si13 -0.00047 0.00037 -0.00231
Si14 0.00060 -0.00042 0.00443
Si15 -0.00126 0.01541 0.01687
Si16 0.00034 -0.00007 -0.00156
Si17 -0.00091 0.00197 -0.00439
Si18 0.00299 -0.00217 -0.00279
Si19 -0.00093 0.00041 -0.00013
Si20 0.00017 -0.00102 -0.00259
Si21 0.00118 0.00182 -0.00256
Si22 0.00111 -0.00054 0.00011
Si23 -0.00079 0.00020 0.00135
Si24 0.00217 -0.00181 -0.00173
Ni1 -0.00024 -0.00003 -0.00495
Ni2 0.00093 -0.01750 -0.00086
Ni3 0.00022 -0.00079 -0.00071
Ni4 0.00074 0.00061 0.00220
Ni5 0.01889 0.00112 -0.07310
Ni6 -0.00033 0.00202 0.00743
Ni7 -0.00160 0.00073 -0.00019
Ni8 0.00067 -0.00082 0.00183
Ni9 -0.00168 -0.00371 0.00273
Ni10 -0.00268 -0.00136 -0.00074
Ni11 0.00028 -0.00027 -0.00018
Ni12 0.00049 0.00017 0.00028
Ni13 0.00066 -0.00101 0.00399
Ni14 0.01140 0.00263 -0.00373
Ni15 0.00045 0.00073 0.00018
Ni16 -0.00027 0.00117 0.00218
Ni17 -0.00131 0.00091 -0.00458
Ni18 -0.00146 -0.00114 0.00861
Ni19 -0.00083 0.00045 -0.00144
Ni20 -0.00080 -0.00083 0.00060
Ni21 0.00305 0.00234 0.00202
Ni22 0.00168 0.00061 0.00002
Ni23 -0.00091 0.00030 0.00025
Ni24 0.00005 -0.00023 -0.00278
In1 0.00289 0.00789 0.00808
In2 0.00408 -0.00262 0.01432
In3 0.00436 -0.00409 -0.00631
In4 -0.00375 -0.00133 -0.00455
In5 -0.00219 0.00029 0.00363
In6 -0.00061 0.00052 0.00380
In7 0.00083 0.00087 0.00980
In8 0.00033 -0.00072 0.00098
In9 -0.01012 -0.00531 0.00991
In10 -0.00082 0.00021 0.00287
In11 0.00375 -0.00115 -0.00551
In12 -0.00328 -0.00100 -0.00129
In13 -0.00119 0.00195 0.00245
In14 -0.00008 0.00296 0.00652
In15 0.00045 0.00169 0.00472
In16 0.00133 0.00166 0.00205

Ni5 moved by 0.00113 0.00078 -0.01494
Si1 -0.00006 -0.00029 -0.00078
Si2 0.00695 -0.00453 0.00586
Si3 0.02066 0.00575 -0.01218
Si4 0.00021 0.00025 -0.00015
Si5 -0.00120 0.00141 0.00336
Si6 -0.00023 0.00071 -0.00040
Si7 -0.00082 0.00144 -0.00146
Si8 0.00025 0.00038 -0.00389
Si9 -0.00170 -0.00214 -0.00262
Si10 0.00118 -0.00052 0.00069
Si11 -0.00127 0.00116 0.00461
Si12 -0.00145 0.00104 -0.00249
Si13 0.00091 -0.00011 -0.00117
Si14 0.00150 -0.00137 0.00564
Si15 -0.00024 -0.01527 -0.00875
Si16 -0.00027 0.00037 -0.00184
Si17 -0.00242 0.00051 0.00396
Si18 0.00042 -0.00062 -0.00021
Si19 -0.00172 0.00101 0.00016
Si20 0.00054 -0.00079 -0.00278
Si21 0.00118 0.00174 -0.00238
Si22 0.00090 -0.00043 0.00034
Si23 -0.00069 -0.00061 0.00233
Si24 0.00239 -0.00154 -0.00125
Ni1 0.00147 -0.00139 0.00454
Ni2 -0.00152 0.01788 0.00314
Ni3 -0.00032 -0.00034 -0.00056
Ni4 0.00025 0.00081 0.00145
Ni5 -0.02025 -0.00088 0.06689
Ni6 -0.00186 -0.00066 -0.00228
Ni7 -0.00043 0.00061 -0.00123
Ni8 0.00132 -0.00130 0.00210
Ni9 0.00127 0.00411 -0.00488
Ni10 0.00091 0.00142 -0.00316
Ni11 0.00043 -0.00096 -0.00147
Ni12 0.00030 0.00007 -0.00192
Ni13 0.00004 -0.00051 -0.00284
Ni14 -0.01023 -0.00280 0.00345
Ni15 0.00059 0.00071 -0.00066
Ni16 -0.00027 0.00124 0.00040
Ni17 0.00127 0.00046 -0.00053
Ni18 0.00032 0.00153 -0.00183
Ni19 -0.00042 -0.00044 -0.00271
Ni20 -0.00069 -0.00102 -0.00007
Ni21 -0.00317 -0.00199 -0.00486
Ni22 -0.00049 -0.00322 -0.00323
Ni23 -0.00080 0.00034 -0.00001
Ni24 0.00044 -0.00047 -0.00352
In1 -0.00250 -0.00829 -0.01293
In2 -0.00239 0.00211 -0.01460
In3 0.00413 -0.00405 -0.00639
In4 -0.00378 -0.00129 -0.00455
In5 -0.00206 0.00014 0.00367
In6 -0.00060 0.00050 0.00362
In7 0.00106 0.00067 0.00969
In8 0.00036 -0.00080 0.00081
In9 0.00892 0.00553 -0.01568
In10 0.00222 -0.00160 -0.00347
In11 0.00381 -0.00116 -0.00551
In12 -0.00310 -0.00086 -0.00100
In13 -0.00099 0.00198 0.00245
In14 -0.00024 0.00293 0.00645
In15 0.00076 0.00175 0.00468
In16 0.00122 0.00169 0.00193

Ni6 moved by 0.01500 -0.00001 0.00006
Si1 0.00018 0.00233 -0.00132
Si2 0.00171 -0.00074 0.00565
Si3 -0.00009 0.00023 0.00359
Si4 0.03086 0.01075 -0.01670
Si5 0.04078 -0.03288 -0.00370
Si6 0.00232 -0.00068 -0.00122
Si7 -0.00088 0.00107 -0.00079
Si8 0.00099 0.00042 -0.00404
Si9 -0.00164 -0.00194 -0.00261
Si10 0.00127 -0.00056 0.00037
Si11 -0.00102 0.00080 0.00389
Si12 -0.00127 0.00125 -0.00229
Si13 -0.00078 -0.00019 -0.00122
Si14 0.00093 -0.00103 0.00526
Si15 -0.00059 0.00028 0.00405
Si16 0.00481 0.00751 -0.00135
Si17 0.01400 -0.01270 -0.00387
Si18 -0.00020 -0.00143 -0.00097
Si19 -0.00127 0.00068 0.00001
Si20 0.00040 -0.00056 -0.00219
Si21 0.00106 0.00177 -0.00262
Si22 0.00094 -0.00045 0.00020
Si23 -0.00071 -0.00016 0.00183
Si24 0.00236 -0.00168 -0.00199
Ni1 -0.00867 -0.00566 0.00180
Ni2 -0.00094 0.00039 0.00042
Ni3 0.00046 0.00034 -0.00184
Ni4 0.00158 -0.00006 0.00394
Ni5 0.00047 0.00074 -0.00174
Ni6 -0.15121 0.00335 0.00891
Ni7 -0.00094 0.00068 -0.00089
Ni8 0.00114 -0.00107 0.00198
Ni9 -0.00024 0.00025 -0.00098
Ni10 -0.00082 -0.00018 -0.00169
Ni11 0.00028 -0.00060 -0.00079
Ni12 0.00041 0.00007 -0.00092
Ni13 0.05274 0.01210 0.01699
Ni14 0.00136 -0.00034 -0.00043
Ni15 0.00094 0.00095 0.00096
Ni16 -0.00047 0.00059 0.00043
Ni17 0.00050 0.00111 -0.00375
Ni18 -0.00169 0.00785 0.00204
Ni19 -0.00066 0.00002 -0.00191
Ni20 -0.00094 -0.00080 0.00028
Ni21 -0.00001 0.00021 -0.00159
Ni22 0.00055 -0.00105 -0.00215
Ni23 -0.00086 -0.00018 0.00001
Ni24 0.00024 -0.00034 -0.00315
In1 0.00045 -0.00118 0.00500
In2 0.00084 0.00418 0.00169
In3 0.00421 -0.00402 -0.00637
In4 -0.00374 -0.00133 -0.00454
In5 -0.00201 0.00016 0.00364
In6 -0.00059 0.00054 0.00376
In7 0.00090 0.00078 0.00974
In8 0.00034 -0.00072 0.00080
In9 0.00092 -0.00008 -0.00349
In10 0.01013 0.00509 -0.01321
In11 0.00373 -0.00114 -0.00542
In12 -0.00312 -0.00095 -0.00112
In13 -0.00117 0.00193 0.00247
In14 -0.00016 0.00290 0.00650
In15 0.00059 0.00169 0.00475
In16 0.00132 0.00171 0.00193

Ni6 moved by -0.01500 0.00001 -0.00006
Si1 -0.00064 -0.00196 -0.00132
Si2 0.00149 -0.00099 0.00584
Si3 -0.00091 -0.00027 0.00339
Si4 -0.03292 -0.01147 0.01459
Si5 -0.04657 0.03675 0.00237
Si6 0.00041 -0.00022 -0.00123
Si7 -0.00079 0.00111 -0.00091
Si8 -0.00040 0.00067 -0.00363
Si9 -0.00135 -0.00251 -0.00253
Si10 0.00121 -0.00043 0.00027
Si11 -0.00109 0.00071 0.00391
Si12 -0.00150 0.00101 -0.00317
Si13 0.00119 0.00049 -0.00221
Si14 0.00114 -0.00075 0.00485
Si15 -0.00083 0.00053 0.00410
Si16 -0.00480 -0.00706 -0.00195
Si17 -0.01600 0.01405 0.00348
Si18 0.00346 -0.00119 -0.00191
Si19 -0.00141 0.00077 -0.00004
Si20 0.00030 -0.00123 -0.00323
Si21 0.00129 0.00178 -0.00231
Si22 0.00106 -0.00053 0.00023
Si23 -0.00076 -0.00024 0.00184
Si24 0.00221 -0.00167 -0.00099
Ni1 0.00985 0.00467 -0.00232
Ni2 0.00040 -0.00013 0.00169
Ni3 -0.00059 -0.00142 0.00057
Ni4 -0.00060 0.00146 -0.00025
Ni5 -0.00123 -0.00026 -0.00350
Ni6 0.14947 -0.00371 -0.00600
Ni7 -0.00109 0.00066 -0.00051
Ni8 0.00086 -0.00104 0.00194
Ni9 -0.00015 0.00015 -0.00116
Ni10 -0.00104 0.00022 -0.00217
Ni11 0.00042 -0.00061 -0.00085
Ni12 0.00038 0.00018 -0.00066
Ni13 -0.04980 -0.01273 -0.01452
Ni14 -0.00033 0.00010 -0.00003
Ni15 0.00008 0.00042 -0.00146
Ni16 -0.00007 0.00180 0.00214
Ni17 -0.00057 0.00027 -0.00142
Ni18 0.00057 -0.00750 0.00452
Ni19 -0.00059 -0.00002 -0.00222
Ni20 -0.00054 -0.00105 0.00026
Ni21 -0.00012 0.00011 -0.00126
Ni22 0.00065 -0.00146 -0.00102
Ni23 -0.00085 0.00083 0.00022
Ni24 0.00026 -0.00037 -0.00316
In1 -0.00013 0.00043 -0.01024
In2 0.00046 -0.00428 -0.00311
In3 0.00428 -0.00412 -0.00633
In4 -0.00379 -0.00129 -0.00455
In5 -0.00223 0.00027 0.00366
In6 -0.00061 0.00049 0.00366
In7 0.00098 0.00076 0.00975
In8 0.00034 -0.00080 0.00099
In9 -0.00153 0.00053 -0.00277
In10 -0.00817 -0.00622 0.01189
In11 0.00382 -0.00117 -0.00560
In12 -0.00326 -0.00091 -0.00118
In13 -0.00101 0.00201 0.00243
In14 -0.00015 0.00299 0.00646
In15 0.00061 0.00175 0.00465
In16 0.00123 0.00164 0.00205

Ni6 moved by -0.00338 0.01462 -0.00001
Si1 0.00172 0.00101 -0.00123
Si2 0.00144 -0.00097 0.00549
Si3 -0.00028 0.00047 0.00338
Si4 0.00627 0.00664 -0.00212
Si5 -0.04687 0.03652 0.00236
Si6 0.00167 -0.00227 -0.00172
Si7 -0.00086 0.00112 -0.00086
Si8 0.00003 0.00116 -0.00362
Si9 -0.00151 -0.00229 -0.00247
Si10 0.00115 -0.00044 0.00030
Si11 -0.00105 0.00069 0.00389
Si12 -0.00138 0.00121 -0.00317
Si13 0.00009 -0.00086 -0.00219
Si14 0.00112 -0.00078 0.00513
Si15 -0.00086 0.00046 0.00409
Si16 0.00376 0.03428 0.01455
Si17 -0.01737 0.01216 0.00344
Si18 0.00115 -0.00043 -0.00148
Si19 -0.00136 0.00069 -0.00005
Si20 0.00068 -0.00077 -0.00324
Si21 0.00148 0.00161 -0.00235
Si22 0.00103 -0.00059 0.00023
Si23 -0.00071 -0.00014 0.00181
Si24 0.00234 -0.00145 -0.00098
Ni1 0.00090 0.05011 -0.01499
Ni2 0.00011 -0.00051 0.00172
Ni3 0.00014 -0.00006 -0.00185
Ni4 -0.00003 0.00034 0.00259
Ni5 -0.00010 0.00089 -0.00142
Ni6 0.03698 -0.14363 -0.00608
Ni7 -0.00103 0.00069 -0.00051
Ni8 0.00118 -0.00121 0.00189
Ni9 -0.00015 0.00019 -0.00116
Ni10 -0.00115 0.00008 -0.00220
Ni11 0.00041 -0.00064 -0.00085
Ni12 0.00035 0.00016 -0.00071
Ni13 -0.00276 -0.01099 -0.00143
Ni14 0.00012 0.00066 -0.00003
Ni15 0.00123 0.00146 0.00096
Ni16 -0.00119 0.00204 -0.00069
Ni17 0.00026 0.00157 -0.00350
Ni18 0.00725 0.00091 0.00456
Ni19 -0.00062 0.00002 -0.00221
Ni20 -0.00076 -0.00076 0.00029
Ni21 0.00000 0.00022 -0.00124
Ni22 0.00081 -0.00127 -0.00103
Ni23 -0.00137 0.00019 0.00020
Ni24 0.00026 -0.00036 -0.00313
In1 -0.00068 -0.00024 -0.01019
In2 0.00391 0.00969 0.01145
In3 0.00430 -0.00410 -0.00635
In4 -0.00371 -0.00129 -0.00455
In5 -0.00222 0.00017 0.00355
In6 -0.00062 0.00048 0.00370
In7 0.00099 0.00078 0.00973
In8 0.00037 -0.00073 0.00094
In9 -0.00088 0.00133 -0.00282
In10 0.00489 0.00044 -0.00284
In11 0.00374 -0.00118 -0.00556
In12 -0.00327 -0.00093 -0.00120
In13 -0.00112 0.00202 0.00253
In14 -0.00016 0.00297 0.00651
In15 0.00061 0.00176 0.00467
In16 0.00132 0.00171 0.00206

Ni6 moved by 0.00338 -0.01462 0.00001
Si1 -0.00220 -0.00066 -0.00141
Si2 0.00177 -0.00075 0.00599
Si3 -0.00073 -0.00051 0.00360
Si4 -0.00627 -0.00615 -0.00138
Si5 0.04057 -0.03327 -0.00370
Si6 0.00105 0.00135 -0.00067
Si7 -0.00081 0.00106 -0.00083
Si8 0.00054 -0.00010 -0.00405
Si9 -0.00149 -0.00214 -0.00268
Si10 0.00134 -0.00055 0.00034
Si11 -0.00105 0.00081 0.00391
Si12 -0.00140 0.00105 -0.00229
Si13 0.00032 0.00115 -0.00124
Si14 0.00096 -0.00100 0.00498
Si15 -0.00057 0.00035 0.00406
Si16 -0.00306 -0.03158 -0.01648
Si17 0.01552 -0.01063 -0.00383
Si18 0.00209 -0.00220 -0.00147
Si19 -0.00132 0.00076 0.00002
Si20 0.00001 -0.00103 -0.00217
Si21 0.00088 0.00195 -0.00257
Si22 0.00097 -0.00040 0.00020
Si23 -0.00077 -0.00026 0.00185
Si24 0.00222 -0.00191 -0.00201
Ni1 -0.00003 -0.05390 0.01587
Ni2 -0.00065 0.00076 0.00038
Ni3 -0.00020 -0.00103 0.00058
Ni4 0.00102 0.00109 0.00104
Ni5 -0.00069 -0.00039 -0.00380
Ni6 -0.03742 0.14487 0.00903
Ni7 -0.00101 0.00065 -0.00089
Ni8 0.00080 -0.00090 0.00204
Ni9 -0.00025 0.00021 -0.00098
Ni10 -0.00071 -0.00004 -0.00166
Ni11 0.00029 -0.00057 -0.00079
Ni12 0.00044 0.00008 -0.00087
Ni13 0.00303 0.00941 0.00247
Ni14 0.00092 -0.00089 -0.00042
Ni15 -0.00024 -0.00002 -0.00146
Ni16 0.00069 0.00037 0.00332
Ni17 -0.00030 -0.00022 -0.00169
Ni18 -0.00829 -0.00045 0.00200
Ni19 -0.00062 -0.00003 -0.00192
Ni20 -0.00073 -0.00109 0.00023
Ni21 -0.00013 0.00010 -0.00161
Ni22 0.00039 -0.00125 -0.00214
Ni23 -0.00034 0.00046 0.00003
Ni24 0.00024 -0.00034 -0.00317
In1 0.00099 -0.00053 0.00495
In2 -0.00283 -0.01041 -0.01364
In3 0.00419 -0.00404 -0.00635
In4 -0.00381 -0.00133 -0.00455
In5 -0.00202 0.00026 0.00375
In6 -0.00058 0.00055 0.00372
In7 0.00089 0.00076 0.00976
In8 0.00031 -0.00079 0.00086
In9 0.00027 -0.00087 -0.00344
In10 -0.00349 -0.00194 0.00228
In11 0.00380 -0.00113 -0.00546
In12 -0.00311 -0.00093 -0.00110
In13 -0.00106 0.00192 0.00236
In14 -0.00015 0.00292 0.00646
In15 0.00059 0.00168 0.00472
In16 0.00123 0.00165 0.00192

Ni6 moved by -0.00113 -0.00078 0.01494
Si1 -0.00445 0.00318 -0.00002
Si2 0.00116 -0.00020 0.00518
Si3 -0.00048 -0.00013 0.00183
Si4 -0.02088 -0.00537 0.01344
Si5 -0.00073 0.00000 -0.00167
Si6 0.00074 -0.00108 -0.00540
Si7 -0.00065 0.00117 -0.00083
Si8 -0.00008 0.00068 -0.00293
Si9 -0.00122 -0.00258 -0.00285
Si10 0.00122 -0.00050 0.00029
Si11 -0.00115 0.00081 0.00362
Si12 -0.00118 0.00083 -0.00347
Si13 -0.00011 0.00059 -0.00237
Si14 0.00030 -0.00060 0.00447
Si15 -0.00031 0.00010 0.00426
Si16 -0.00058 0.01561 0.01095
Si17 -0.00003 0.00027 -0.00156
Si18 0.00243 -0.00068 -0.00571
Si19 -0.00134 0.00049 0.00002
Si20 0.00064 -0.00112 -0.00274
Si21 0.00162 0.00163 -0.00269
Si22 0.00095 -0.00038 0.00007
Si23 -0.00070 -0.00018 0.00160
Si24 0.00204 -0.00150 -0.00171
Ni1 0.00195 -0.01831 -0.00232
Ni2 -0.00111 0.00087 -0.00354
Ni3 -0.00162 -0.00437 0.00357
Ni4 -0.00115 -0.00067 0.00310
Ni5 0.00038 0.00145 0.00216
Ni6 0.01803 0.00217 -0.06745
Ni7 -0.00124 0.00084 -0.00074
Ni8 0.00027 -0.00082 0.00252
Ni9 0.00009 -0.00005 -0.00124
Ni10 -0.00082 -0.00004 -0.00160
Ni11 0.00034 -0.00071 -0.00068
Ni12 0.00044 0.00019 -0.00065
Ni13 0.01113 0.00173 -0.00330
Ni14 0.00070 -0.00030 0.00335
Ni15 0.00363 0.00300 0.00363
Ni16 0.00085 0.00305 0.00295
Ni17 -0.00111 -0.00059 0.00243
Ni18 -0.00190 0.00034 0.00144
Ni19 -0.00074 0.00008 -0.00161
Ni20 -0.00116 -0.00037 0.00079
Ni21 -0.00006 0.00010 -0.00104
Ni22 0.00062 -0.00127 -0.00078
Ni23 -0.00107 0.00056 0.00048
Ni24 0.00019 -0.00031 -0.00309
In1 0.00304 -0.00256 0.01136
In2 0.00321 0.00789 0.00981
In3 0.00423 -0.00413 -0.00630
In4 -0.00384 -0.00133 -0.00459
In5 -0.00224 0.00026 0.00371
In6 -0.00053 0.00056 0.00382
In7 0.00086 0.00079 0.00980
In8 0.00030 -0.00075 0.00098
In9 -0.00180 0.00130 0.00002
In10 -0.00832 -0.00602 0.01229
In11 0.00387 -0.00122 -0.00570
In12 -0.00315 -0.00090 -0.00122
In13 -0.00111 0.00211 0.00249
In14 -0.00030 0.00303 0.00667
In15 0.00068 0.00167 0.00470
In16 0.00125 0.00171 0.00199

Ni6 moved by 0.00113 0.00078 -0.01494
Si1 0.00428 -0.00305 -0.00192
Si2 0.00203 -0.00152 0.00633
Si3 -0.00053 0.00009 0.00521
Si4 0.01987 0.00535 -0.01675
Si5 -0.00229 0.00116 0.00043
Si6 0.00197 0.00012 0.00302
Si7 -0.00102 0.00101 -0.00087
Si8 0.00063 0.00042 -0.00467
Si9 -0.00177 -0.00185 -0.00232
Si10 0.00127 -0.00049 0.00036
Si11 -0.00096 0.00070 0.00417
Si12 -0.00159 0.00143 -0.00200
Si13 0.00051 -0.00029 -0.00106
Si14 0.00176 -0.00117 0.00565
Si15 -0.00111 0.00071 0.00390
Si16 0.00074 -0.01464 -0.01430
Si17 -0.00344 0.00240 0.00123
Si18 0.00086 -0.00193 0.00283
Si19 -0.00134 0.00096 -0.00005
Si20 0.00005 -0.00068 -0.00269
Si21 0.00072 0.00192 -0.00226
Si22 0.00105 -0.00060 0.00036
Si23 -0.00077 -0.00022 0.00207
Si24 0.00253 -0.00185 -0.00127
Ni1 -0.00065 0.01677 0.00180
Ni2 0.00058 -0.00061 0.00569
Ni3 0.00152 0.00323 -0.00480
Ni4 0.00203 0.00207 0.00058
Ni5 -0.00118 -0.00100 -0.00754
Ni6 -0.01974 -0.00058 0.07333
Ni7 -0.00079 0.00049 -0.00067
Ni8 0.00172 -0.00131 0.00141
Ni9 -0.00049 0.00046 -0.00088
Ni10 -0.00105 0.00009 -0.00228
Ni11 0.00036 -0.00051 -0.00097
Ni12 0.00035 0.00006 -0.00093
Ni13 -0.01059 -0.00334 0.00432
Ni14 0.00033 0.00007 -0.00380
Ni15 -0.00259 -0.00157 -0.00410
Ni16 -0.00138 -0.00056 -0.00033
Ni17 0.00109 0.00199 -0.00778
Ni18 0.00079 0.00008 0.00511
Ni19 -0.00050 -0.00008 -0.00252
Ni20 -0.00031 -0.00148 -0.00024
Ni21 -0.00007 0.00022 -0.00181
Ni22 0.00058 -0.00125 -0.00239
Ni23 -0.00064 0.00009 -0.00026
Ni24 0.00030 -0.00038 -0.00322
In1 -0.00317 0.00213 -0.01768
In2 -0.00204 -0.00842 -0.01157
In3 0.00426 -0.00401 -0.00639
In4 -0.00369 -0.00128 -0.00450
In5 -0.00201 0.00017 0.00359
In6 -0.00067 0.00047 0.00359
In7 0.00103 0.00075 0.00968
In8 0.00038 -0.00077 0.00081
In9 0.00123 -0.00087 -0.00628
In10 0.01035 0.00485 -0.01338
In11 0.00368 -0.00109 -0.00532
In12 -0.00323 -0.00096 -0.00107
In13 -0.00107 0.00183 0.00240
In14 -0.00001 0.00287 0.00629
In15 0.00052 0.00177 0.00470
In16 0.00130 0.00165 0.00200

Ni7 moved by 0.01500 -0.00001 0.00006
Si1 -0.00033 0.00029 -0.00145
Si2 0.00191 0.00043 0.00602
Si3 -0.00007 0.00043 0.00329
Si4 0.00008 0.00022 -0.00181
Si5 -0.00172 0.00075 -0.00059
Si6 0.00093 -0.00075 -0.00042
Si7 0.00590 0.01084 -0.01134
Si8 0.00033 0.00053 -0.00385
Si9 -0.00146 -0.00229 -0.00261
Si10 0.02158 -0.01946 -0.00280
Si11 0.00207 0.00448 0.00542
Si12 -0.00110 0.00112 -0.00267
Si13 0.00020 0.00019 -0.00173
Si14 0.00114 -0.00179 0.00467
Si15 0.00043 0.00046 0.00401
Si16 0.00005 0.00005 -0.00175
Si17 -0.00160 0.00137 0.00013
Si18 0.00193 -0.00102 -0.00127
Si19 0.00800 0.01205 0.00923
Si20 0.00036 -0.00091 -0.00265
Si21 0.00114 0.00188 -0.00242
Si22 0.02518 -0.02106 0.00464
Si23 0.03762 0.01544 -0.01075
Si24 0.00220 -0.00184 -0.00140
Ni1 0.00061 -0.00070 -0.00017
Ni2 -0.00064 0.00033 0.00314
Ni3 -0.00008 -0.00054 -0.00059
Ni4 0.00049 0.00074 0.00190
Ni5 -0.00043 0.00039 -0.00319
Ni6 -0.00103 0.00068 0.00226
Ni7 -0.14603 0.00388 -0.00500
Ni8 0.00084 -0.00107 0.00195
Ni9 -0.00014 -0.00622 -0.01331
Ni10 -0.00484 -0.00565 0.01845
Ni11 0.00291 -0.00749 -0.01412
Ni12 0.05187 0.00990 0.01550
Ni13 0.00034 -0.00072 0.00063
Ni14 -0.00042 0.00016 -0.00182
Ni15 0.00047 0.00072 -0.00015
Ni16 -0.00026 0.00121 0.00117
Ni17 -0.00013 0.00087 -0.00278
Ni18 -0.00061 0.00024 0.00315
Ni19 -0.00205 0.01182 -0.00306
Ni20 -0.00069 -0.00090 0.00008
Ni21 0.00029 -0.00249 -0.00108
Ni22 0.00261 -0.00424 -0.00093
Ni23 -0.00079 0.00028 0.00016
Ni24 -0.00745 -0.00154 -0.00304
In1 0.00012 -0.00030 -0.00259
In2 0.00066 -0.00010 -0.00085
In3 0.00450 -0.00412 -0.00640
In4 -0.00370 -0.00117 -0.00415
In5 -0.00207 0.00018 0.00356
In6 -0.00108 -0.00017 0.00384
In7 0.00056 -0.00072 0.01230
In8 0.00034 -0.00081 0.00089
In9 -0.00034 0.00018 -0.00311
In10 0.00072 -0.00073 -0.00030
In11 0.00368 -0.00098 -0.00555
In12 -0.00316 -0.00099 -0.00087
In13 -0.00113 0.00207 0.00253
In14 -0.00055 0.00293 0.00639
In15 0.00051 0.00190 0.00521
In16 0.00131 0.00173 0.00201

Ni7 moved by -0.01500 0.00001 -0.00006
Si1 -0.00031 0.00021 -0.00138
Si2 0.00128 -0.00217 0.00556
Si3 -0.00094 -0.00047 0.00366
Si4 0.00009 0.00023 -0.00179
Si5 -0.00175 0.00074 -0.00074
Si6 0.00180 -0.00016 -0.00199
Si7 -0.00799 -0.00922 0.01021
Si8 0.00026 0.00054 -0.00383
Si9 -0.00154 -0.00216 -0.00254
Si10 -0.02074 0.02004 0.00350
Si11 -0.00411 -0.00306 0.00232
Si12 -0.00166 0.00113 -0.00279
Si13 0.00022 0.00009 -0.00173
Si14 0.00093 0.00001 0.00539
Si15 -0.00184 0.00035 0.00413
Si16 0.00004 0.00024 -0.00164
Si17 -0.00169 0.00115 -0.00052
Si18 0.00131 -0.00163 -0.00166
Si19 -0.01054 -0.01031 -0.00899
Si20 0.00036 -0.00090 -0.00272
Si21 0.00121 0.00168 -0.00251
Si22 -0.02162 0.01857 -0.00387
Si23 -0.03691 -0.01464 0.01319
Si24 0.00237 -0.00151 -0.00158
Ni1 0.00063 -0.00072 -0.00022
Ni2 0.00012 -0.00008 -0.00102
Ni3 -0.00003 -0.00058 -0.00065
Ni4 0.00049 0.00069 0.00173
Ni5 -0.00035 0.00008 -0.00203
Ni6 -0.00118 0.00066 0.00270
Ni7 0.14481 -0.00234 0.00472
Ni8 0.00114 -0.00104 0.00197
Ni9 -0.00022 0.00670 0.01141
Ni10 0.00273 0.00571 -0.02228
Ni11 -0.00215 0.00607 0.01210
Ni12 -0.05361 -0.01052 -0.01831
Ni13 0.00036 -0.00081 0.00055
Ni14 0.00146 -0.00040 0.00138
Ni15 0.00058 0.00071 -0.00033
Ni16 -0.00027 0.00119 0.00139
Ni17 0.00009 0.00050 -0.00237
Ni18 -0.00050 0.00019 0.00343
Ni19 0.00081 -0.01169 -0.00112
Ni20 -0.00079 -0.00094 0.00045
Ni21 -0.00051 0.00287 -0.00171
Ni22 -0.00141 0.00174 -0.00214
Ni23 -0.00092 0.00037 0.00007
Ni24 0.00801 0.00050 -0.00319
In1 0.00020 -0.00047 -0.00253
In2 0.00059 -0.00007 -0.00063
In3 0.00399 -0.00402 -0.00629
In4 -0.00383 -0.00146 -0.00493
In5 -0.00217 0.00026 0.00374
In6 -0.00013 0.00120 0.00358
In7 0.00138 0.00226 0.00721
In8 0.00034 -0.00071 0.00089
In9 -0.00029 0.00028 -0.00312
In10 0.00073 -0.00068 -0.00032
In11 0.00387 -0.00132 -0.00548
In12 -0.00322 -0.00088 -0.00144
In13 -0.00105 0.00186 0.00237
In14 0.00025 0.00298 0.00657
In15 0.00067 0.00152 0.00420
In16 0.00123 0.00163 0.00197

Ni7 moved by -0.00338 0.01462 -0.00001
Si1 -0.00031 0.00026 -0.00142
Si2 0.00072 -0.00101 0.00606
Si3 -0.00016 0.00041 0.00366
Si4 0.00006 0.00026 -0.00175
Si5 -0.00168 0.00080 -0.00078
Si6 0.00161 -0.00008 -0.00144
Si7 0.00770 0.01234 -0.00916
Si8 0.00027 0.00056 -0.00399
Si9 -0.00146 -0.00221 -0.00264
Si10 -0.02360 0.01582 0.00360
Si11 0.00440 0.03715 0.01359
Si12 -0.00154 0.00122 -0.00292
Si13 0.00021 0.00014 -0.00173
Si14 0.00221 -0.00021 0.00499
Si15 -0.00095 0.00155 0.00413
Si16 0.00002 0.00016 -0.00168
Si17 -0.00158 0.00129 -0.00047
Si18 0.00142 -0.00181 -0.00227
Si19 0.00720 0.01038 0.01166
Si20 0.00037 -0.00092 -0.00284
Si21 0.00117 0.00177 -0.00250
Si22 -0.02259 0.01795 -0.00373
Si23 0.00283 0.00330 0.00029
Si24 0.00224 -0.00143 -0.00161
Ni1 0.00067 -0.00073 -0.00031
Ni2 0.00004 -0.00021 -0.00096
Ni3 -0.00004 -0.00058 -0.00066
Ni4 0.00054 0.00071 0.00191
Ni5 -0.00023 0.00017 -0.00240
Ni6 -0.00112 0.00068 0.00270
Ni7 0.03459 -0.13763 0.00560
Ni8 0.00109 -0.00109 0.00227
Ni9 -0.00670 -0.00135 0.01148
Ni10 -0.00568 -0.00410 -0.02292
Ni11 -0.00696 0.00041 0.01225
Ni12 0.00135 -0.00723 -0.00076
Ni13 0.00037 -0.00074 0.00054
Ni14 0.00099 -0.00099 0.00164
Ni15 0.00054 0.00069 -0.00027
Ni16 -0.00019 0.00119 0.00143
Ni17 0.00017 0.00073 -0.00203
Ni18 -0.00055 0.00017 0.00343
Ni19 0.01111 0.00134 -0.00138
Ni20 -0.00079 -0.00096 0.00057
Ni21 -0.00263 -0.00022 -0.00181
Ni22 -0.00277 0.00006 -0.00234
Ni23 -0.00077 0.00026 0.00030
Ni24 -0.00158 0.05313 -0.02045
In1 0.00027 -0.00037 -0.00256
In2 0.00058 -0.00009 -0.00075
In3 0.00414 -0.00411 -0.00611
In4 -0.00397 -0.00151 -0.00531
In5 -0.00223 0.00018 0.00376
In6 -0.00026 0.00040 0.00376
In7 -0.00086 -0.00007 0.00697
In8 0.00050 -0.00074 0.00108
In9 -0.00034 0.00022 -0.00318
In10 0.00069 -0.00070 -0.00020
In11 0.00405 -0.00169 -0.00596
In12 -0.00325 -0.00071 -0.00134
In13 -0.00108 0.00208 0.00237
In14 -0.00080 0.00237 0.00645
In15 0.00131 0.00192 0.00409
In16 0.00121 0.00146 0.00205

Ni7 moved by 0.00338 -0.01462 0.00001
Si1 -0.00034 0.00024 -0.00141
Si2 0.00249 -0.00072 0.00538
Si3 -0.00086 -0.00046 0.00329
Si4 0.00010 0.00020 -0.00184
Si5 -0.00179 0.00070 -0.00055
Si6 0.00113 -0.00082 -0.00098
Si7 -0.00962 -0.01035 0.00773
Si8 0.00032 0.00051 -0.00369
Si9 -0.00154 -0.00224 -0.00250
Si10 0.02421 -0.01553 -0.00289
Si11 -0.00714 -0.03793 -0.00693
Si12 -0.00123 0.00104 -0.00254
Si13 0.00021 0.00014 -0.00172
Si14 -0.00013 -0.00156 0.00521
Si15 -0.00047 -0.00075 0.00401
Si16 0.00007 0.00014 -0.00171
Si17 -0.00170 0.00124 0.00008
Si18 0.00182 -0.00083 -0.00064
Si19 -0.00942 -0.00838 -0.01110
Si20 0.00034 -0.00089 -0.00252
Si21 0.00118 0.00180 -0.00243
Si22 0.02642 -0.02016 0.00449
Si23 -0.00424 -0.00374 0.00332
Si24 0.00234 -0.00192 -0.00137
Ni1 0.00057 -0.00069 -0.00008
Ni2 -0.00057 0.00045 0.00309
Ni3 -0.00007 -0.00054 -0.00058
Ni4 0.00044 0.00072 0.00171
Ni5 -0.00055 0.00031 -0.00280
Ni6 -0.00110 0.00065 0.00226
Ni7 -0.03671 0.13804 -0.00599
Ni8 0.00089 -0.00102 0.00165
Ni9 0.00624 0.00170 -0.01338
Ni10 0.00374 0.00440 0.01910
Ni11 0.00790 -0.00160 -0.01428
Ni12 -0.00022 0.00751 -0.00074
Ni13 0.00033 -0.00078 0.00064
Ni14 0.00005 0.00076 -0.00208
Ni15 0.00050 0.00075 -0.00021
Ni16 -0.00034 0.00121 0.00114
Ni17 -0.00021 0.00064 -0.00314
Ni18 -0.00056 0.00026 0.00315
Ni19 -0.01249 -0.00138 -0.00281
Ni20 -0.00070 -0.00089 -0.00004
Ni21 0.00243 0.00061 -0.00098
Ni22 0.00395 -0.00259 -0.00073
Ni23 -0.00094 0.00039 -0.00007
Ni24 0.00234 -0.05121 0.01294
In1 0.00006 -0.00040 -0.00256
In2 0.00066 -0.00008 -0.00074
In3 0.00436 -0.00405 -0.00659
In4 -0.00356 -0.00111 -0.00378
In5 -0.00202 0.00025 0.00354
In6 -0.00096 0.00061 0.00365
In7 0.00275 0.00156 0.01253
In8 0.00018 -0.00078 0.00071
In9 -0.00029 0.00025 -0.00305
In10 0.00077 -0.00072 -0.00042
In11 0.00351 -0.00063 -0.00507
In12 -0.00314 -0.00115 -0.00096
In13 -0.00110 0.00186 0.00253
In14 0.00047 0.00353 0.00649
In15 -0.00009 0.00154 0.00533
In16 0.00133 0.00190 0.00192

Ni7 moved by -0.00113 -0.00078 0.01494
Si1 -0.00050 0.00034 -0.00135
Si2 0.00138 -0.00033 0.00751
Si3 -0.00090 0.00020 0.00441
Si4 0.00021 0.00029 -0.00161
Si5 -0.00155 0.00063 -0.00031
Si6 0.00109 -0.00137 -0.00030
Si7 -0.01353 -0.01621 0.01228
Si8 0.00026 0.00045 -0.00412
Si9 -0.00140 -0.00195 -0.00251
Si10 -0.00506 0.00488 -0.00065
Si11 0.00029 0.01375 0.00984
Si12 -0.00143 0.00084 -0.00341
Si13 0.00017 0.00016 -0.00167
Si14 0.00037 -0.00079 0.00682
Si15 -0.00049 0.00009 0.00465
Si16 -0.00005 0.00017 -0.00152
Si17 -0.00143 0.00101 -0.00046
Si18 0.00240 -0.00082 -0.00045
Si19 0.01069 0.01456 0.01140
Si20 0.00034 -0.00075 -0.00298
Si21 0.00111 0.00153 -0.00227
Si22 0.00464 -0.00331 0.00270
Si23 -0.01973 -0.00782 0.01031
Si24 0.00232 -0.00125 -0.00218
Ni1 0.00067 -0.00056 -0.00044
Ni2 0.00197 -0.00156 -0.00270
Ni3 -0.00010 -0.00066 -0.00072
Ni4 0.00049 0.00069 0.00202
Ni5 -0.00058 0.00031 -0.00205
Ni6 -0.00130 0.00081 0.00244
Ni7 0.00504 0.01273 -0.14175
Ni8 0.00094 -0.00101 0.00204
Ni9 -0.01145 0.00992 0.02512
Ni10 0.01727 -0.01388 0.04224
Ni11 -0.00917 0.00844 0.01151
Ni12 0.01112 0.00172 -0.00087
Ni13 0.00018 -0.00082 0.00048
Ni14 -0.00161 0.00166 -0.00575
Ni15 0.00077 0.00071 -0.00029
Ni16 -0.00023 0.00109 0.00182
Ni17 -0.00025 0.00096 -0.00215
Ni18 -0.00039 0.00007 0.00350
Ni19 -0.00217 -0.00040 -0.00344
Ni20 -0.00074 -0.00079 0.00131
Ni21 0.00267 -0.00167 -0.00231
Ni22 -0.00119 0.00023 -0.00070
Ni23 -0.00064 0.00050 0.00003
Ni24 0.00282 -0.01849 -0.00093
In1 0.00004 -0.00035 -0.00240
In2 0.00069 -0.00022 -0.00070
In3 0.00405 -0.00400 -0.00740
In4 -0.00363 -0.00208 -0.00514
In5 -0.00226 0.00037 0.00353
In6 -0.00055 -0.00073 0.00452
In7 0.00666 -0.00377 0.02960
In8 0.00017 -0.00089 0.00063
In9 -0.00047 0.00041 -0.00229
In10 0.00085 -0.00078 -0.00032
In11 0.00311 -0.00072 -0.00607
In12 -0.00308 -0.00163 -0.00153
In13 -0.00117 0.00205 0.00246
In14 0.00085 0.00371 0.00716
In15 0.00054 0.00207 0.00298
In16 0.00089 0.00227 0.00244

Ni7 moved by 0.00113 0.00078 -0.01494
Si1 -0.00014 0.00016 -0.00147
Si2 0.00179 -0.00142 0.00406
Si3 -0.00011 -0.00024 0.00266
Si4 -0.00004 0.00016 -0.00198
Si5 -0.00191 0.00086 -0.00099
Si6 0.00164 0.00044 -0.00213
Si7 0.01098 0.01744 -0.01329
Si8 0.00033 0.00062 -0.00356
Si9 -0.00161 -0.00250 -0.00262
Si10 0.00786 -0.00609 0.00109
Si11 -0.00241 -0.01253 -0.00208
Si12 -0.00134 0.00143 -0.00206
Si13 0.00025 0.00012 -0.00177
Si14 0.00170 -0.00096 0.00337
Si15 -0.00094 0.00073 0.00347
Si16 0.00013 0.00013 -0.00187
Si17 -0.00186 0.00151 0.00008
Si18 0.00086 -0.00182 -0.00247
Si19 -0.01291 -0.01238 -0.01105
Si20 0.00038 -0.00107 -0.00238
Si21 0.00124 0.00203 -0.00267
Si22 -0.00287 0.00250 -0.00247
Si23 0.01902 0.00774 -0.00688
Si24 0.00225 -0.00209 -0.00081
Ni1 0.00057 -0.00085 0.00004
Ni2 -0.00242 0.00175 0.00469
Ni3 -0.00001 -0.00047 -0.00052
Ni4 0.00048 0.00074 0.00159
Ni5 -0.00017 0.00014 -0.00315
Ni6 -0.00091 0.00052 0.00252
Ni7 -0.00812 -0.01105 0.13783
Ni8 0.00105 -0.00110 0.00190
Ni9 0.01025 -0.00882 -0.02569
Ni10 -0.01802 0.01311 -0.04384
Ni11 0.01055 -0.01019 -0.01392
Ni12 -0.01025 -0.00146 -0.00055
Ni13 0.00052 -0.00071 0.00068
Ni14 0.00259 -0.00185 0.00523
Ni15 0.00028 0.00072 -0.00019
Ni16 -0.00030 0.00131 0.00075
Ni17 0.00023 0.00039 -0.00302
Ni18 -0.00072 0.00035 0.00309
Ni19 0.00092 0.00039 -0.00068
Ni20 -0.00075 -0.00105 -0.00077
Ni21 -0.00286 0.00205 -0.00043
Ni22 0.00239 -0.00275 -0.00235
Ni23 -0.00107 0.00015 0.00020
Ni24 -0.00233 0.01801 -0.00522
In1 0.00028 -0.00042 -0.00270
In2 0.00055 0.00005 -0.00077
In3 0.00443 -0.00412 -0.00524
In4 -0.00391 -0.00056 -0.00398
In5 -0.00198 0.00008 0.00377
In6 -0.00059 0.00177 0.00287
In7 -0.00520 0.00561 -0.01161
In8 0.00051 -0.00061 0.00115
In9 -0.00017 0.00007 -0.00392
In10 0.00061 -0.00064 -0.00029
In11 0.00443 -0.00159 -0.00496
In12 -0.00330 -0.00023 -0.00082
In13 -0.00101 0.00188 0.00245
In14 -0.00116 0.00214 0.00577
In15 0.00065 0.00139 0.00640
In16 0.00164 0.00109 0.00152

Ni8 moved by 0.01500 -0.00001 0.00006
Si1 0.00062 0.00217 -0.00082
Si2 0.00156 -0.00087 0.00571
Si3 -0.00054 -0.00003 0.00352
Si4 0.00013 0.00054 -0.00177
Si5 -0.00206 0.00048 0.00025
Si6 0.00126 -0.00047 -0.00115
Si7 -0.00081 0.00112 -0.00078
Si8 0.01173 0.00774 -0.01309
Si9 0.02017 -0.01803 -0.00324
Si10 0.00119 -0.00057 0.00034
Si11 -0.00101 0.00087 0.00394
Si12 0.00074 0.00842 0.00298
Si13 -0.00045 -0.00088 -0.00181
Si14 0.00100 -0.00086 0.00503
Si15 -0.00065 0.00036 0.00411
Si16 0.00136 0.00004 -0.00160
Si17 -0.00127 0.00167 0.00021
Si18 0.00168 -0.00124 -0.00126
Si19 -0.00135 0.00065 0.00004
Si20 0.00964 0.00943 0.00519
Si21 0.02840 -0.03463 0.00352
Si22 0.00097 -0.00039 0.00029
Si23 -0.00062 -0.00029 0.00184
Si24 0.03912 0.01979 -0.01710
Ni1 0.00010 -0.00065 0.00222
Ni2 -0.00024 0.00020 0.00108
Ni3 0.00001 -0.00922 -0.01845
Ni4 0.00011 -0.00579 0.02244
Ni5 -0.00034 0.00031 -0.00292
Ni6 -0.00097 0.00090 0.00178
Ni7 -0.00117 0.00073 -0.00076
Ni8 -0.09848 0.00939 -0.00153
Ni9 -0.00016 0.00021 -0.00112
Ni10 -0.00092 0.00001 -0.00184
Ni11 0.00033 -0.00058 -0.00047
Ni12 0.00038 0.00001 -0.00061
Ni13 -0.00028 -0.00020 -0.00186
Ni14 0.00051 -0.00012 -0.00012
Ni15 0.00125 -0.00078 -0.00041
Ni16 0.00082 -0.00198 0.00193
Ni17 -0.00004 0.00064 -0.00270
Ni18 -0.00081 0.00029 0.00265
Ni19 -0.00064 0.00003 -0.00208
Ni20 -0.00255 0.01501 0.00001
Ni21 -0.00008 0.00019 -0.00140
Ni22 0.00062 -0.00127 -0.00166
Ni23 -0.01135 -0.00078 -0.00016
Ni24 0.00027 -0.00036 -0.00320
In1 0.00016 -0.00037 -0.00279
In2 0.00054 0.00004 -0.00079
In3 0.00434 -0.00409 -0.00657
In4 -0.00334 -0.00131 -0.00509
In5 -0.00188 -0.00150 0.00783
In6 -0.00061 0.00040 0.00361
In7 0.00102 0.00075 0.00962
In8 0.00015 -0.00088 0.00181
In9 -0.00028 0.00018 -0.00315
In10 0.00073 -0.00074 -0.00030
In11 0.00361 -0.00114 -0.00504
In12 -0.00293 -0.00060 -0.00108
In13 -0.00073 0.00182 0.00375
In14 -0.00006 0.00298 0.00645
In15 0.00056 0.00173 0.00469
In16 0.00153 0.00151 0.00190

Ni8 moved by -0.01500 0.00001 -0.00006
Si1 -0.00124 -0.00165 -0.00210
Si2 0.00165 -0.00086 0.00578
Si3 -0.00047 -0.00002 0.00346
Si4 0.00002 -0.00010 -0.00180
Si5 -0.00141 0.00102 -0.00159
Si6 0.00148 -0.00043 -0.00127
Si7 -0.00086 0.00106 -0.00092
Si8 -0.01068 -0.00616 0.00486
Si9 -0.02154 0.01212 -0.00188
Si10 0.00130 -0.00042 0.00030
Si11 -0.00109 0.00064 0.00386
Si12 -0.00368 -0.00623 -0.00845
Si13 0.00088 0.00118 -0.00163
Si14 0.00108 -0.00092 0.00507
Si15 -0.00078 0.00046 0.00403
Si16 -0.00127 0.00026 -0.00178
Si17 -0.00200 0.00085 -0.00060
Si18 0.00156 -0.00141 -0.00167
Si19 -0.00133 0.00080 -0.00007
Si20 -0.00908 -0.01146 -0.01073
Si21 -0.02787 0.04008 -0.00870
Si22 0.00103 -0.00060 0.00015
Si23 -0.00086 -0.00011 0.00182
Si24 -0.03660 -0.02435 0.01515
Ni1 0.00113 -0.00077 -0.00260
Ni2 -0.00029 0.00006 0.00106
Ni3 -0.00022 0.00798 0.01700
Ni4 0.00108 0.00726 -0.01893
Ni5 -0.00044 0.00017 -0.00229
Ni6 -0.00125 0.00045 0.00319
Ni7 -0.00086 0.00060 -0.00064
Ni8 0.10249 -0.01114 0.00612
Ni9 -0.00023 0.00019 -0.00103
Ni10 -0.00094 0.00003 -0.00201
Ni11 0.00036 -0.00063 -0.00117
Ni12 0.00041 0.00024 -0.00097
Ni13 0.00097 -0.00132 0.00300
Ni14 0.00052 -0.00011 -0.00035
Ni15 -0.00010 0.00222 -0.00017
Ni16 -0.00141 0.00436 0.00053
Ni17 -0.00001 0.00072 -0.00247
Ni18 -0.00031 0.00013 0.00391
Ni19 -0.00060 -0.00004 -0.00205
Ni20 0.00112 -0.01702 0.00062
Ni21 -0.00005 0.00013 -0.00146
Ni22 0.00057 -0.00125 -0.00151
Ni23 0.00956 0.00180 0.00033
Ni24 0.00023 -0.00034 -0.00310
In1 0.00017 -0.00040 -0.00233
In2 0.00070 -0.00021 -0.00070
In3 0.00415 -0.00404 -0.00613
In4 -0.00419 -0.00132 -0.00400
In5 -0.00245 0.00193 -0.00072
In6 -0.00059 0.00063 0.00380
In7 0.00087 0.00080 0.00987
In8 0.00053 -0.00068 0.00003
In9 -0.00034 0.00028 -0.00307
In10 0.00073 -0.00068 -0.00032
In11 0.00394 -0.00117 -0.00599
In12 -0.00345 -0.00126 -0.00121
In13 -0.00144 0.00221 0.00114
In14 -0.00025 0.00290 0.00652
In15 0.00064 0.00171 0.00471
In16 0.00104 0.00185 0.00208

Ni8 moved by -0.00338 0.01462 -0.00001
Si1 -0.00124 -0.00023 -0.00153
Si2 0.00166 -0.00090 0.00577
Si3 -0.00050 0.00001 0.00348
Si4 0.00069 0.00065 -0.00180
Si5 -0.00139 0.00126 -0.00112
Si6 0.00138 -0.00045 -0.00134
Si7 -0.00092 0.00115 -0.00084
Si8 0.01092 0.01295 -0.01372
Si9 -0.02081 0.00851 -0.00198
Si10 0.00121 -0.00051 0.00023
Si11 -0.00113 0.00085 0.00390
Si12 0.00978 0.05773 0.01900
Si13 0.00179 0.00182 -0.00287
Si14 0.00106 -0.00093 0.00507
Si15 -0.00072 0.00040 0.00404
Si16 -0.00041 0.00134 -0.00195
Si17 -0.00193 0.00072 -0.00117
Si18 0.00162 -0.00125 -0.00170
Si19 -0.00134 0.00074 -0.00006
Si20 0.00648 0.00957 0.00864
Si21 -0.03134 0.02926 -0.00594
Si22 0.00109 -0.00047 0.00021
Si23 -0.00066 -0.00007 0.00168
Si24 0.00106 -0.00482 -0.00335
Ni1 0.00096 -0.00108 -0.00257
Ni2 -0.00023 0.00008 0.00099
Ni3 -0.00783 -0.00070 0.01643
Ni4 -0.00545 -0.00273 -0.01658
Ni5 -0.00039 0.00025 -0.00230
Ni6 -0.00116 0.00046 0.00287
Ni7 -0.00100 0.00061 -0.00064
Ni8 0.03334 -0.16315 0.00579
Ni9 -0.00020 0.00026 -0.00102
Ni10 -0.00094 0.00001 -0.00196
Ni11 0.00044 -0.00063 -0.00102
Ni12 0.00047 0.00016 -0.00068
Ni13 0.00084 -0.00172 0.00294
Ni14 0.00054 -0.00011 -0.00026
Ni15 -0.00134 0.00030 -0.00142
Ni16 -0.00322 0.00133 0.00189
Ni17 -0.00001 0.00070 -0.00245
Ni18 -0.00036 0.00026 0.00421
Ni19 -0.00066 0.00010 -0.00197
Ni20 0.01089 -0.00004 0.00133
Ni21 -0.00005 0.00014 -0.00148
Ni22 0.00066 -0.00128 -0.00152
Ni23 -0.00101 0.05183 -0.01369
Ni24 0.00020 -0.00039 -0.00316
In1 0.00011 -0.00038 -0.00247
In2 0.00076 -0.00013 -0.00072
In3 0.00431 -0.00436 -0.00718
In4 -0.00402 -0.00137 -0.00434
In5 -0.00337 -0.00178 0.00047
In6 -0.00062 0.00070 0.00372
In7 0.00087 0.00078 0.00993
In8 0.00026 -0.00049 0.00142
In9 -0.00038 0.00034 -0.00303
In10 0.00069 -0.00086 -0.00031
In11 0.00364 -0.00117 -0.00573
In12 -0.00296 -0.00114 -0.00133
In13 -0.00207 0.00214 0.00132
In14 -0.00038 0.00291 0.00635
In15 0.00071 0.00164 0.00468
In16 0.00159 0.00119 0.00086

Ni8 moved by 0.00338 -0.01462 0.00001
Si1 0.00059 0.00072 -0.00125
Si2 0.00155 -0.00083 0.00572
Si3 -0.00051 -0.00005 0.00350
Si4 -0.00053 -0.00019 -0.00178
Si5 -0.00207 0.00022 -0.00019
Si6 0.00137 -0.00045 -0.00108
Si7 -0.00075 0.00103 -0.00086
Si8 -0.01004 -0.01157 0.00570
Si9 0.01971 -0.01438 -0.00321
Si10 0.00127 -0.00048 0.00041
Si11 -0.00097 0.00065 0.00389
Si12 -0.01178 -0.05241 -0.02300
Si13 -0.00137 -0.00154 -0.00071
Si14 0.00102 -0.00085 0.00504
Si15 -0.00070 0.00042 0.00410
Si16 0.00050 -0.00104 -0.00142
Si17 -0.00134 0.00180 0.00076
Si18 0.00162 -0.00140 -0.00122
Si19 -0.00134 0.00071 0.00003
Si20 -0.00625 -0.01199 -0.01463
Si21 0.03165 -0.02450 0.00089
Si22 0.00091 -0.00051 0.00022
Si23 -0.00081 -0.00034 0.00198
Si24 0.00339 0.00151 0.00031
Ni1 0.00028 -0.00033 0.00218
Ni2 -0.00030 0.00017 0.00114
Ni3 0.00782 -0.00034 -0.01791
Ni4 0.00648 0.00392 0.02023
Ni5 -0.00040 0.00024 -0.00291
Ni6 -0.00106 0.00088 0.00209
Ni7 -0.00104 0.00072 -0.00076
Ni8 -0.03164 0.16093 -0.00290
Ni9 -0.00019 0.00014 -0.00112
Ni10 -0.00093 0.00003 -0.00190
Ni11 0.00026 -0.00059 -0.00062
Ni12 0.00032 0.00008 -0.00090
Ni13 -0.00015 0.00020 -0.00180
Ni14 0.00049 -0.00012 -0.00020
Ni15 0.00244 0.00107 0.00088
Ni16 0.00267 0.00106 0.00059
Ni17 -0.00004 0.00066 -0.00270
Ni18 -0.00076 0.00016 0.00238
Ni19 -0.00058 -0.00011 -0.00215
Ni20 -0.01223 -0.00178 -0.00075
Ni21 -0.00008 0.00018 -0.00137
Ni22 0.00054 -0.00123 -0.00164
Ni23 -0.00099 -0.05354 0.01515
Ni24 0.00029 -0.00031 -0.00315
In1 0.00021 -0.00039 -0.00266
In2 0.00049 -0.00004 -0.00077
In3 0.00418 -0.00378 -0.00552
In4 -0.00350 -0.00125 -0.00473
In5 -0.00093 0.00228 0.00672
In6 -0.00058 0.00032 0.00370
In7 0.00101 0.00076 0.00955
In8 0.00045 -0.00105 0.00040
In9 -0.00025 0.00013 -0.00320
In10 0.00077 -0.00057 -0.00031
In11 0.00390 -0.00112 -0.00529
In12 -0.00342 -0.00072 -0.00096
In13 -0.00014 0.00179 0.00356
In14 0.00006 0.00297 0.00661
In15 0.00049 0.00180 0.00471
In16 0.00096 0.00219 0.00314

Ni8 moved by -0.00113 -0.00078 0.01494
Si1 -0.00084 0.00040 0.00030
Si2 0.00160 -0.00080 0.00576
Si3 -0.00050 0.00002 0.00352
Si4 -0.00052 0.00056 -0.00085
Si5 -0.00212 -0.00034 0.00008
Si6 0.00153 -0.00061 -0.00069
Si7 -0.00091 0.00113 -0.00110
Si8 -0.01345 -0.01585 0.00891
Si9 -0.00662 0.00205 -0.00033
Si10 0.00125 -0.00044 0.00039
Si11 -0.00104 0.00076 0.00364
Si12 0.00136 0.02002 0.00553
Si13 -0.00048 0.00015 0.00054
Si14 0.00108 -0.00091 0.00513
Si15 -0.00079 0.00043 0.00408
Si16 0.00025 -0.00020 -0.00122
Si17 -0.00074 0.00178 0.00037
Si18 0.00189 -0.00158 -0.00163
Si19 -0.00134 0.00090 -0.00015
Si20 0.01063 0.01167 0.00775
Si21 0.00528 0.00325 -0.00166
Si22 0.00095 -0.00065 0.00036
Si23 -0.00073 0.00001 0.00144
Si24 -0.01217 -0.00946 0.00922
Ni1 0.00280 -0.00231 -0.00373
Ni2 -0.00016 0.00028 0.00089
Ni3 -0.01328 0.01143 0.03042
Ni4 0.01921 -0.01148 0.04582
Ni5 -0.00076 0.00046 -0.00274
Ni6 -0.00111 0.00060 0.00308
Ni7 -0.00101 0.00098 -0.00062
Ni8 0.00484 0.01032 -0.15743
Ni9 -0.00017 0.00008 -0.00103
Ni10 -0.00094 0.00013 -0.00180
Ni11 0.00070 -0.00076 -0.00048
Ni12 0.00056 0.00012 -0.00101
Ni13 -0.00174 0.00116 -0.00481
Ni14 0.00038 -0.00022 -0.00030
Ni15 0.00235 -0.00078 -0.00053
Ni16 -0.00136 0.00279 0.00200
Ni17 0.00013 0.00060 -0.00223
Ni18 -0.00060 0.00033 0.00386
Ni19 -0.00068 0.00003 -0.00103
Ni20 -0.00231 -0.00254 -0.00236
Ni21 0.00008 0.00001 -0.00154
Ni22 0.00062 -0.00136 -0.00125
Ni23 0.00043 -0.01801 -0.00021
Ni24 0.00025 -0.00023 -0.00357
In1 0.00024 -0.00044 -0.00246
In2 0.00061 -0.00005 -0.00053
In3 0.00431 -0.00460 -0.00678
In4 -0.00415 -0.00179 -0.00769
In5 0.00533 -0.00377 0.04445
In6 -0.00097 0.00000 0.00303
In7 0.00085 0.00074 0.01005
In8 -0.00041 -0.00243 0.00312
In9 -0.00032 0.00019 -0.00296
In10 0.00055 -0.00049 0.00049
In11 0.00465 -0.00159 -0.00597
In12 -0.00325 -0.00090 -0.00124
In13 -0.00141 0.00302 0.00227
In14 -0.00063 0.00320 0.00664
In15 0.00084 0.00183 0.00457
In16 0.00198 0.00317 0.00422

Ni8 moved by 0.00113 0.00078 -0.01494
Si1 0.00024 0.00012 -0.00320
Si2 0.00161 -0.00093 0.00572
Si3 -0.00052 -0.00006 0.00346
Si4 0.00067 -0.00010 -0.00284
Si5 -0.00135 0.00185 -0.00139
Si6 0.00121 -0.00029 -0.00175
Si7 -0.00076 0.00105 -0.00060
Si8 0.01498 0.01807 -0.01748
Si9 0.00336 -0.00635 -0.00465
Si10 0.00123 -0.00054 0.00025
Si11 -0.00107 0.00072 0.00417
Si12 -0.00415 -0.01740 -0.01110
Si13 0.00090 0.00011 -0.00409
Si14 0.00100 -0.00087 0.00496
Si15 -0.00064 0.00039 0.00406
Si16 -0.00017 0.00049 -0.00215
Si17 -0.00255 0.00074 -0.00077
Si18 0.00136 -0.00107 -0.00130
Si19 -0.00134 0.00055 0.00012
Si20 -0.01035 -0.01421 -0.01349
Si21 -0.00262 -0.00006 -0.00304
Si22 0.00106 -0.00034 0.00009
Si23 -0.00073 -0.00041 0.00222
Si24 0.01610 0.00597 -0.01211
Ni1 -0.00162 0.00095 0.00348
Ni2 -0.00037 -0.00003 0.00125
Ni3 0.01413 -0.01340 -0.03344
Ni4 -0.01936 0.01367 -0.04453
Ni5 -0.00002 0.00002 -0.00246
Ni6 -0.00113 0.00076 0.00189
Ni7 -0.00102 0.00035 -0.00080
Ni8 -0.00299 -0.01230 0.16382
Ni9 -0.00022 0.00032 -0.00112
Ni10 -0.00092 -0.00010 -0.00206
Ni11 -0.00001 -0.00045 -0.00118
Ni12 0.00022 0.00012 -0.00057
Ni13 0.00246 -0.00272 0.00602
Ni14 0.00065 -0.00001 -0.00016
Ni15 -0.00123 0.00215 -0.00003
Ni16 0.00082 -0.00037 0.00044
Ni17 -0.00018 0.00076 -0.00293
Ni18 -0.00055 0.00011 0.00273
Ni19 -0.00056 -0.00004 -0.00310
Ni20 0.00082 0.00066 0.00288
Ni21 -0.00022 0.00032 -0.00131
Ni22 0.00058 -0.00115 -0.00191
Ni23 -0.00216 0.01844 0.00032
Ni24 0.00025 -0.00047 -0.00274
In1 0.00008 -0.00033 -0.00267
In2 0.00063 -0.00012 -0.00099
In3 0.00418 -0.00350 -0.00590
In4 -0.00338 -0.00085 -0.00139
In5 -0.00906 0.00391 -0.03436
In6 -0.00021 0.00103 0.00440
In7 0.00102 0.00081 0.00944
In8 0.00098 0.00086 -0.00123
In9 -0.00030 0.00028 -0.00327
In10 0.00092 -0.00094 -0.00113
In11 0.00292 -0.00071 -0.00503
In12 -0.00311 -0.00095 -0.00104
In13 -0.00078 0.00095 0.00264
In14 0.00033 0.00265 0.00634
In15 0.00036 0.00161 0.00481
In16 0.00058 0.00025 -0.00020

Ni9 moved by 0.01500 -0.00001 0.00006
Si1 -0.00037 0.00030 -0.00137
Si2 0.05223 0.01894 -0.00833
Si3 0.00600 -0.00373 0.01968
Si4 0.00003 0.00020 -0.00180
Si5 -0.00173 0.00070 -0.00061
Si6 0.00135 -0.00234 -0.00249
Si7 -0.00134 0.00677 0.00280
Si8 0.00031 0.00051 -0.00391
Si9 -0.00151 -0.00218 -0.00256
Si10 0.00571 -0.00268 0.01189
Si11 -0.00115 -0.00212 0.00284
Si12 -0.00144 0.00115 -0.00277
Si13 0.00021 0.00013 -0.00173
Si14 0.00057 0.00553 0.00912
Si15 0.00137 -0.00140 0.00486
Si16 0.00000 0.00013 -0.00177
Si17 -0.00151 0.00134 -0.00038
Si18 0.00212 -0.00157 -0.00129
Si19 0.05046 0.02063 -0.01511
Si20 0.00037 -0.00089 -0.00269
Si21 0.00112 0.00183 -0.00246
Si22 0.00376 -0.00229 0.00154
Si23 0.00106 -0.00003 0.00209
Si24 0.00233 -0.00175 -0.00151
Ni1 0.00065 -0.00064 -0.00017
Ni2 -0.00021 -0.00534 -0.00679
Ni3 -0.00005 -0.00066 -0.00068
Ni4 0.00045 0.00074 0.00190
Ni5 0.00018 0.00056 -0.00405
Ni6 -0.00116 0.00071 0.00276
Ni7 -0.00100 -0.00596 -0.01188
Ni8 0.00102 -0.00105 0.00199
Ni9 -0.23009 0.07138 0.00911
Ni10 0.05377 -0.05792 -0.00513
Ni11 -0.00119 0.00101 0.00049
Ni12 0.00080 0.00141 0.00250
Ni13 0.00035 -0.00079 0.00074
Ni14 0.00085 -0.00263 0.00196
Ni15 0.00056 0.00065 -0.00031
Ni16 -0.00024 0.00122 0.00144
Ni17 0.00022 0.00172 0.00083
Ni18 -0.00050 0.00031 0.00331
Ni19 -0.00025 -0.00230 -0.00037
Ni20 -0.00075 -0.00090 0.00043
Ni21 0.00079 0.01776 -0.00190
Ni22 0.05467 -0.05764 -0.00451
Ni23 -0.00090 0.00032 0.00010
Ni24 0.00014 -0.00030 -0.00427
In1 0.00038 -0.00045 -0.00339
In2 0.00056 0.00006 -0.00068
In3 0.00431 -0.00413 -0.00657
In4 -0.00364 -0.00123 -0.00454
In5 -0.00215 0.00014 0.00352
In6 -0.00058 0.00063 0.00399
In7 0.00098 0.00090 0.00906
In8 0.00030 -0.00072 0.00094
In9 -0.00012 0.00027 -0.00309
In10 0.00061 -0.00067 -0.00002
In11 0.00372 -0.00127 -0.00559
In12 -0.00320 -0.00088 -0.00108
In13 -0.00107 0.00198 0.00236
In14 -0.00021 0.00304 0.00649
In15 0.00081 0.00174 0.00496
In16 0.00124 0.00173 0.00208

Ni9 moved by -0.01500 0.00001 -0.00006
Si1 -0.00028 0.00020 -0.00145
Si2 -0.05269 -0.02236 0.02127
Si3 -0.00708 0.00373 -0.01235
Si4 0.00014 0.00026 -0.00179
Si5 -0.00175 0.00079 -0.00071
Si6 0.00139 0.00139 0.00011
Si7 -0.00028 -0.00450 -0.00456
Si8 0.00028 0.00056 -0.00377
Si9 -0.00149 -0.00227 -0.00259
Si10 -0.00319 0.00168 -0.01155
Si11 -0.00096 0.00366 0.00494
Si12 -0.00133 0.00110 -0.00269
Si13 0.00021 0.00015 -0.00173
Si14 0.00146 -0.00743 0.00105
Si15 -0.00276 0.00221 0.00329
Si16 0.00008 0.00016 -0.00162
Si17 -0.00178 0.00118 0.00000
Si18 0.00112 -0.00106 -0.00151
Si19 -0.04960 -0.01759 0.01364
Si20 0.00035 -0.00093 -0.00268
Si21 0.00124 0.00173 -0.00247
Si22 -0.00178 0.00128 -0.00112
Si23 -0.00254 -0.00039 0.00148
Si24 0.00223 -0.00160 -0.00147
Ni1 0.00058 -0.00079 -0.00021
Ni2 -0.00030 0.00569 0.00911
Ni3 -0.00007 -0.00047 -0.00057
Ni4 0.00052 0.00069 0.00172
Ni5 -0.00095 -0.00007 -0.00124
Ni6 -0.00106 0.00062 0.00218
Ni7 -0.00108 0.00721 0.01036
Ni8 0.00096 -0.00106 0.00193
Ni9 0.22998 -0.07096 -0.01149
Ni10 -0.05352 0.05541 0.00138
Ni11 0.00191 -0.00222 -0.00214
Ni12 -0.00003 -0.00113 -0.00404
Ni13 0.00035 -0.00074 0.00044
Ni14 0.00007 0.00249 -0.00250
Ni15 0.00048 0.00078 -0.00017
Ni16 -0.00029 0.00118 0.00113
Ni17 -0.00027 -0.00037 -0.00601
Ni18 -0.00060 0.00012 0.00328
Ni19 -0.00087 0.00218 -0.00367
Ni20 -0.00074 -0.00094 0.00010
Ni21 -0.00097 -0.01738 -0.00093
Ni22 -0.05565 0.05773 0.00126
Ni23 -0.00081 0.00033 0.00013
Ni24 0.00034 -0.00042 -0.00195
In1 -0.00008 -0.00030 -0.00173
In2 0.00069 -0.00023 -0.00079
In3 0.00419 -0.00401 -0.00613
In4 -0.00389 -0.00139 -0.00455
In5 -0.00209 0.00029 0.00378
In6 -0.00062 0.00040 0.00342
In7 0.00091 0.00064 0.01041
In8 0.00038 -0.00079 0.00085
In9 -0.00050 0.00019 -0.00314
In10 0.00085 -0.00076 -0.00061
In11 0.00383 -0.00103 -0.00543
In12 -0.00318 -0.00097 -0.00121
In13 -0.00111 0.00195 0.00253
In14 -0.00010 0.00285 0.00646
In15 0.00038 0.00170 0.00442
In16 0.00131 0.00163 0.00188

Ni9 moved by -0.00338 0.01462 -0.00001
Si1 -0.00028 0.00021 -0.00140
Si2 0.00796 0.00014 0.00179
Si3 -0.00550 0.00573 -0.01244
Si4 0.00009 0.00016 -0.00173
Si5 -0.00177 0.00076 -0.00070
Si6 0.00098 -0.00004 -0.00125
Si7 0.00606 0.05111 0.01274
Si8 0.00029 0.00054 -0.00384
Si9 -0.00145 -0.00226 -0.00256
Si10 -0.00184 0.00326 -0.01164
Si11 -0.00124 0.00260 0.00341
Si12 -0.00137 0.00119 -0.00271
Si13 0.00020 0.00016 -0.00169
Si14 0.00988 0.05639 0.02107
Si15 -0.00290 0.00205 0.00321
Si16 -0.00001 0.00011 -0.00170
Si17 -0.00163 0.00136 0.00003
Si18 -0.00022 -0.00185 -0.00008
Si19 0.00406 0.00124 -0.00385
Si20 0.00038 -0.00096 -0.00272
Si21 0.00121 0.00180 -0.00245
Si22 -0.00122 0.00196 -0.00121
Si23 -0.00341 -0.00092 0.00309
Si24 0.00227 -0.00165 -0.00144
Ni1 0.00058 -0.00071 -0.00042
Ni2 -0.00566 -0.00110 0.00911
Ni3 -0.00017 -0.00050 -0.00056
Ni4 0.00052 0.00073 0.00169
Ni5 0.00055 0.00075 -0.00601
Ni6 -0.00105 0.00066 0.00216
Ni7 -0.00732 -0.00081 0.01027
Ni8 0.00100 -0.00099 0.00184
Ni9 0.12083 -0.20805 -0.01150
Ni10 -0.06672 0.03966 0.00136
Ni11 0.00224 -0.00183 -0.00207
Ni12 0.00036 0.00003 0.00037
Ni13 0.00044 -0.00074 0.00056
Ni14 -0.00221 -0.00031 -0.00254
Ni15 0.00045 0.00076 -0.00019
Ni16 -0.00021 0.00115 0.00118
Ni17 0.00017 0.00128 -0.00120
Ni18 -0.00047 0.00028 0.00328
Ni19 -0.00282 -0.00032 -0.00376
Ni20 -0.00070 -0.00098 0.00026
Ni21 0.01680 0.00521 -0.00080
Ni22 -0.06955 0.04092 0.00114
Ni23 -0.00081 0.00034 0.00004
Ni24 0.00159 0.00029 -0.00633
In1 -0.00002 -0.00020 -0.00171
In2 0.00071 -0.00016 -0.00098
In3 0.00415 -0.00411 -0.00615
In4 -0.00386 -0.00138 -0.00455
In5 -0.00198 0.00023 0.00380
In6 -0.00053 0.00049 0.00360
In7 0.00098 0.00074 0.01033
In8 0.00025 -0.00074 0.00079
In9 -0.00033 0.00037 -0.00315
In10 0.00092 -0.00069 -0.00034
In11 0.00387 -0.00107 -0.00550
In12 -0.00320 -0.00101 -0.00124
In13 -0.00106 0.00195 0.00258
In14 -0.00007 0.00310 0.00623
In15 0.00054 0.00190 0.00445
In16 0.00124 0.00173 0.00200

Ni9 moved by 0.00338 -0.01462 0.00001
Si1 -0.00037 0.00029 -0.00143
Si2 -0.00464 -0.00180 0.00977
Si3 0.00444 -0.00572 0.01979
Si4 0.00007 0.00030 -0.00186
Si5 -0.00170 0.00073 -0.00063
Si6 0.00173 -0.00087 -0.00105
Si7 -0.00846 -0.05269 -0.01588
Si8 0.00030 0.00052 -0.00385
Si9 -0.00155 -0.00219 -0.00259
Si10 0.00435 -0.00427 0.01198
Si11 -0.00085 -0.00109 0.00429
Si12 -0.00140 0.00106 -0.00274
Si13 0.00022 0.00012 -0.00176
Si14 -0.00701 -0.05424 -0.00949
Si15 0.00150 -0.00127 0.00495
Si16 0.00010 0.00018 -0.00168
Si17 -0.00164 0.00117 -0.00041
Si18 0.00350 -0.00079 -0.00280
Si19 -0.00684 0.00015 0.00375
Si20 0.00034 -0.00086 -0.00264
Si21 0.00114 0.00175 -0.00248
Si22 0.00324 -0.00293 0.00162
Si23 0.00191 0.00050 0.00055
Si24 0.00229 -0.00170 -0.00154
Ni1 0.00066 -0.00071 0.00003
Ni2 0.00504 0.00130 -0.00679
Ni3 0.00006 -0.00063 -0.00069
Ni4 0.00046 0.00071 0.00194
Ni5 -0.00131 -0.00026 0.00078
Ni6 -0.00117 0.00068 0.00278
Ni7 0.00536 0.00219 -0.01178
Ni8 0.00099 -0.00112 0.00208
Ni9 -0.12119 0.20814 0.00910
Ni10 0.06784 -0.04115 -0.00511
Ni11 -0.00153 0.00061 0.00041
Ni12 0.00044 0.00024 -0.00186
Ni13 0.00026 -0.00079 0.00062
Ni14 0.00313 0.00017 0.00199
Ni15 0.00060 0.00068 -0.00029
Ni16 -0.00032 0.00125 0.00139
Ni17 -0.00024 0.00008 -0.00404
Ni18 -0.00064 0.00013 0.00331
Ni19 0.00171 0.00021 -0.00027
Ni20 -0.00079 -0.00087 0.00028
Ni21 -0.01700 -0.00484 -0.00203
Ni22 0.06771 -0.04188 -0.00439
Ni23 -0.00090 0.00031 0.00018
Ni24 -0.00113 -0.00098 0.00007
In1 0.00032 -0.00054 -0.00340
In2 0.00054 -0.00001 -0.00051
In3 0.00435 -0.00403 -0.00655
In4 -0.00367 -0.00124 -0.00454
In5 -0.00225 0.00020 0.00349
In6 -0.00068 0.00053 0.00381
In7 0.00091 0.00080 0.00914
In8 0.00043 -0.00077 0.00099
In9 -0.00029 0.00009 -0.00308
In10 0.00054 -0.00074 -0.00027
In11 0.00367 -0.00123 -0.00553
In12 -0.00318 -0.00085 -0.00105
In13 -0.00112 0.00199 0.00232
In14 -0.00025 0.00279 0.00672
In15 0.00065 0.00155 0.00493
In16 0.00130 0.00162 0.00197

Ni9 moved by -0.00113 -0.00078 0.01494
Si1 -0.00027 0.00024 -0.00170
Si2 -0.02146 -0.01136 0.01391
Si3 0.01889 -0.01583 0.05151
Si4 0.00009 0.00025 -0.00183
Si5 -0.00155 0.00060 -0.00071
Si6 0.00125 0.00098 -0.00200
Si7 0.00307 0.01725 0.00475
Si8 0.00034 0.00051 -0.00382
Si9 -0.00150 -0.00226 -0.00256
Si10 0.01591 -0.01272 0.03693
Si11 -0.00074 0.00317 0.00264
Si12 -0.00128 0.00115 -0.00274
Si13 0.00017 0.00017 -0.00183
Si14 0.00499 0.01523 0.01074
Si15 -0.00132 0.00091 0.00482
Si16 0.00002 0.00011 -0.00171
Si17 -0.00165 0.00125 0.00000
Si18 0.00030 -0.00146 -0.00236
Si19 -0.02378 -0.00944 0.00820
Si20 0.00039 -0.00091 -0.00264
Si21 0.00118 0.00179 -0.00246
Si22 -0.00003 0.00042 0.00039
Si23 -0.00276 -0.00130 0.00045
Si24 0.00227 -0.00168 -0.00145
Ni1 0.00055 -0.00090 -0.00015
Ni2 -0.01142 0.00969 0.02253
Ni3 -0.00010 -0.00050 -0.00054
Ni4 0.00050 0.00070 0.00178
Ni5 -0.00164 -0.00120 0.00133
Ni6 -0.00101 0.00059 0.00228
Ni7 -0.01264 0.01080 0.02390
Ni8 0.00095 -0.00102 0.00200
Ni9 0.02412 -0.00296 -0.13081
Ni10 0.00077 0.00054 -0.01801
Ni11 0.00274 -0.00256 -0.00330
Ni12 0.00093 0.00125 0.00340
Ni13 0.00051 -0.00063 0.00063
Ni14 0.00146 -0.00053 -0.00136
Ni15 0.00045 0.00077 -0.00021
Ni16 -0.00029 0.00120 0.00124
Ni17 0.00106 0.00197 0.00076
Ni18 -0.00079 0.00039 0.00351
Ni19 0.00053 -0.00068 -0.00258
Ni20 -0.00067 -0.00092 0.00021
Ni21 -0.00199 -0.00084 -0.00646
Ni22 0.00234 -0.00068 -0.01704
Ni23 -0.00079 0.00032 0.00006
Ni24 -0.00083 -0.00135 0.00160
In1 0.00050 -0.00067 -0.00335
In2 0.00076 -0.00041 -0.00070
In3 0.00407 -0.00400 -0.00651
In4 -0.00392 -0.00146 -0.00453
In5 -0.00207 0.00024 0.00385
In6 -0.00035 0.00037 0.00375
In7 0.00127 0.00034 0.00883
In8 0.00030 -0.00073 0.00066
In9 -0.00041 0.00030 -0.00203
In10 0.00106 -0.00078 -0.00033
In11 0.00387 -0.00124 -0.00570
In12 -0.00305 -0.00088 -0.00123
In13 -0.00101 0.00199 0.00261
In14 -0.00008 0.00293 0.00662
In15 0.00071 0.00180 0.00491
In16 0.00107 0.00170 0.00188

Ni9 moved by 0.00113 0.00078 -0.01494
Si1 -0.00038 0.00027 -0.00113
Si2 0.02412 0.00947 -0.00244
Si3 -0.01831 0.01456 -0.04145
Si4 0.00007 0.00021 -0.00175
Si5 -0.00192 0.00089 -0.00062
Si6 0.00149 -0.00190 -0.00031
Si7 -0.00471 -0.01514 -0.00630
Si8 0.00025 0.00055 -0.00387
Si9 -0.00151 -0.00219 -0.00259
Si10 -0.01478 0.01280 -0.03882
Si11 -0.00137 -0.00169 0.00509
Si12 -0.00149 0.00111 -0.00271
Si13 0.00026 0.00012 -0.00163
Si14 -0.00295 -0.01699 -0.00075
Si15 -0.00008 -0.00013 0.00341
Si16 0.00006 0.00019 -0.00167
Si17 -0.00163 0.00127 -0.00036
Si18 0.00295 -0.00118 -0.00046
Si19 0.02167 0.01106 -0.00820
Si20 0.00033 -0.00090 -0.00273
Si21 0.00118 0.00177 -0.00247
Si22 0.00203 -0.00139 0.00001
Si23 0.00132 0.00091 0.00314
Si24 0.00229 -0.00167 -0.00152
Ni1 0.00069 -0.00052 -0.00020
Ni2 0.01002 -0.00870 -0.01904
Ni3 -0.00001 -0.00063 -0.00070
Ni4 0.00047 0.00073 0.00184
Ni5 0.00084 0.00171 -0.00657
Ni6 -0.00120 0.00074 0.00265
Ni7 0.01154 -0.01027 -0.02684
Ni8 0.00104 -0.00110 0.00191
Ni9 -0.02478 0.00359 0.12806
Ni10 -0.00325 -0.00001 0.01421
Ni11 -0.00209 0.00139 0.00171
Ni12 -0.00011 -0.00098 -0.00495
Ni13 0.00020 -0.00090 0.00058
Ni14 -0.00049 0.00035 0.00086
Ni15 0.00059 0.00066 -0.00026
Ni16 -0.00024 0.00121 0.00132
Ni17 -0.00115 -0.00061 -0.00597
Ni18 -0.00033 0.00004 0.00306
Ni19 -0.00172 0.00064 -0.00149
Ni20 -0.00081 -0.00093 0.00032
Ni21 0.00186 0.00116 0.00362
Ni22 -0.00052 -0.00233 0.01388
Ni23 -0.00093 0.00034 0.00017
Ni24 0.00133 0.00062 -0.00788
In1 -0.00022 -0.00007 -0.00179
In2 0.00049 0.00023 -0.00079
In3 0.00442 -0.00414 -0.00618
In4 -0.00360 -0.00115 -0.00456
In5 -0.00218 0.00020 0.00345
In6 -0.00085 0.00065 0.00365
In7 0.00061 0.00121 0.01064
In8 0.00038 -0.00079 0.00113
In9 -0.00021 0.00016 -0.00422
In10 0.00041 -0.00065 -0.00030
In11 0.00367 -0.00106 -0.00531
In12 -0.00334 -0.00098 -0.00106
In13 -0.00117 0.00194 0.00228
In14 -0.00022 0.00294 0.00631
In15 0.00048 0.00163 0.00449
In16 0.00148 0.00166 0.00209

Ni10 moved by 0.01500 -0.00001 0.00006
Si1 -0.00028 0.00027 -0.00131
Si2 0.03693 0.00974 0.01386
Si3 0.00811 -0.00105 -0.00333
Si4 0.00019 0.00027 -0.00179
Si5 -0.00146 0.00089 -0.00057
Si6 0.00255 -0.00032 -0.00336
Si7 0.03465 0.01154 0.00825
Si8 0.00026 0.00057 -0.00387
Si9 -0.00149 -0.00232 -0.00251
Si10 0.00170 -0.00132 -0.00118
Si11 -0.00068 0.00038 0.00567
Si12 -0.00147 0.00117 -0.00276
Si13 0.00027 0.00013 -0.00153
Si14 0.00301 0.00257 0.00285
Si15 0.00034 -0.00073 0.00249
Si16 0.00001 0.00005 -0.00169
Si17 -0.00185 0.00130 -0.00013
Si18 0.00208 -0.00160 0.00004
Si19 0.00066 0.00483 -0.00222
Si20 0.00037 -0.00095 -0.00271
Si21 0.00119 0.00184 -0.00248
Si22 0.01337 -0.00610 -0.01471
Si23 0.00038 0.00108 -0.00071
Si24 0.00225 -0.00172 -0.00143
Ni1 0.00055 -0.00068 -0.00015
Ni2 0.00135 -0.00292 -0.00054
Ni3 -0.00011 -0.00052 -0.00060
Ni4 0.00052 0.00067 0.00164
Ni5 0.00111 0.00004 -0.00427
Ni6 -0.00099 0.00046 0.00260
Ni7 -0.00469 -0.00509 0.01659
Ni8 0.00100 -0.00106 0.00195
Ni9 0.05234 -0.05521 0.00202
Ni10 -0.20828 0.09554 -0.02875
Ni11 -0.00019 -0.00006 0.00088
Ni12 0.00300 0.00020 -0.00360
Ni13 0.00043 -0.00071 0.00024
Ni14 -0.00298 -0.00669 0.01790
Ni15 0.00051 0.00074 -0.00030
Ni16 -0.00019 0.00122 0.00119
Ni17 -0.00018 -0.00040 -0.00146
Ni18 -0.00053 0.00033 0.00337
Ni19 0.00122 -0.00320 -0.00344
Ni20 -0.00078 -0.00094 0.00017
Ni21 0.05268 -0.05547 0.00351
Ni22 0.00256 0.01445 -0.00157
Ni23 -0.00082 0.00035 0.00011
Ni24 0.00015 -0.00178 -0.00180
In1 0.00018 -0.00065 -0.00241
In2 0.00074 0.00005 -0.00063
In3 0.00426 -0.00393 -0.00617
In4 -0.00368 -0.00135 -0.00461
In5 -0.00207 0.00021 0.00366
In6 -0.00053 0.00071 0.00378
In7 0.00064 0.00073 0.00965
In8 0.00032 -0.00083 0.00088
In9 -0.00073 0.00014 -0.00329
In10 0.00090 -0.00060 -0.00041
In11 0.00366 -0.00092 -0.00540
In12 -0.00325 -0.00115 -0.00120
In13 -0.00113 0.00198 0.00254
In14 0.00001 0.00285 0.00639
In15 0.00057 0.00126 0.00477
In16 0.00135 0.00172 0.00192

Ni10 moved by -0.01500 0.00001 -0.00006
Si1 -0.00037 0.00024 -0.00151
Si2 -0.03070 -0.01030 -0.00129
Si3 -0.00927 0.00106 0.01067
Si4 -0.00003 0.00019 -0.00180
Si5 -0.00202 0.00059 -0.00077
Si6 0.00022 -0.00056 0.00089
Si7 -0.03941 -0.01059 -0.01115
Si8 0.00033 0.00049 -0.00381
Si9 -0.00151 -0.00212 -0.00263
Si10 0.00080 0.00034 0.00186
Si11 -0.00141 0.00116 0.00219
Si12 -0.00130 0.00109 -0.00269
Si13 0.00015 0.00015 -0.00192
Si14 -0.00099 -0.00436 0.00730
Si15 -0.00176 0.00153 0.00562
Si16 0.00008 0.00024 -0.00170
Si17 -0.00142 0.00122 -0.00028
Si18 0.00116 -0.00109 -0.00303
Si19 -0.00328 -0.00337 0.00214
Si20 0.00034 -0.00086 -0.00266
Si21 0.00116 0.00171 -0.00245
Si22 -0.01127 0.00499 0.01461
Si23 -0.00187 -0.00150 0.00442
Si24 0.00231 -0.00163 -0.00155
Ni1 0.00069 -0.00074 -0.00025
Ni2 -0.00180 0.00313 0.00272
Ni3 0.00000 -0.00060 -0.00065
Ni4 0.00046 0.00076 0.00198
Ni5 -0.00193 0.00045 -0.00087
Ni6 -0.00121 0.00087 0.00237
Ni7 0.00285 0.00647 -0.01804
Ni8 0.00098 -0.00106 0.00197
Ni9 -0.05488 0.05815 -0.00413
Ni10 0.20657 -0.09542 0.02516
Ni11 0.00087 -0.00113 -0.00255
Ni12 -0.00212 0.00007 0.00197
Ni13 0.00028 -0.00081 0.00095
Ni14 0.00381 0.00637 -0.01833
Ni15 0.00053 0.00069 -0.00018
Ni16 -0.00034 0.00118 0.00137
Ni17 0.00014 0.00178 -0.00369
Ni18 -0.00058 0.00009 0.00321
Ni19 -0.00250 0.00320 -0.00070
Ni20 -0.00071 -0.00090 0.00037
Ni21 -0.05069 0.05332 -0.00636
Ni22 -0.00142 -0.01691 -0.00160
Ni23 -0.00089 0.00030 0.00012
Ni24 0.00032 0.00104 -0.00450
In1 0.00017 -0.00012 -0.00270
In2 0.00050 -0.00022 -0.00084
In3 0.00423 -0.00422 -0.00652
In4 -0.00385 -0.00127 -0.00449
In5 -0.00218 0.00023 0.00363
In6 -0.00068 0.00032 0.00363
In7 0.00124 0.00082 0.00982
In8 0.00037 -0.00069 0.00090
In9 0.00011 0.00032 -0.00291
In10 0.00054 -0.00083 -0.00019
In11 0.00389 -0.00138 -0.00562
In12 -0.00313 -0.00071 -0.00109
In13 -0.00106 0.00195 0.00236
In14 -0.00033 0.00304 0.00656
In15 0.00062 0.00217 0.00461
In16 0.00120 0.00164 0.00206

Ni10 moved by -0.00338 0.01462 -0.00001
Si1 -0.00034 0.00025 -0.00153
Si2 0.00452 0.00188 0.00802
Si3 -0.00359 0.00817 0.01089
Si4 0.00003 0.00019 -0.00180
Si5 -0.00164 0.00105 -0.00075
Si6 0.00102 0.00000 -0.00286
Si7 0.00278 0.00383 0.00125
Si8 0.00031 0.00051 -0.00384
Si9 -0.00149 -0.00217 -0.00260
Si10 0.00028 -0.00036 0.00184
Si11 -0.00019 0.00225 0.00623
Si12 -0.00127 0.00111 -0.00278
Si13 0.00024 0.00020 -0.00193
Si14 0.00284 0.03170 -0.00144
Si15 -0.00207 0.00115 0.00568
Si16 0.00003 0.00027 -0.00170
Si17 -0.00154 0.00107 -0.00031
Si18 0.00149 -0.00016 0.00065
Si19 0.00149 0.03838 -0.00923
Si20 0.00029 -0.00087 -0.00270
Si21 0.00116 0.00174 -0.00245
Si22 -0.00724 0.01029 0.01453
Si23 -0.00113 -0.00009 0.00034
Si24 0.00225 -0.00173 -0.00152
Ni1 0.00063 -0.00061 0.00013
Ni2 -0.00356 0.00095 0.00256
Ni3 0.00001 -0.00059 -0.00064
Ni4 0.00045 0.00081 0.00195
Ni5 -0.00140 -0.00029 -0.00365
Ni6 -0.00133 0.00073 0.00238
Ni7 -0.00565 -0.00367 -0.01854
Ni8 0.00098 -0.00107 0.00208
Ni9 -0.06893 0.04139 -0.00423
Ni10 0.13856 -0.17808 0.02429
Ni11 0.00098 -0.00093 -0.00260
Ni12 -0.00105 -0.00027 -0.00197
Ni13 0.00038 -0.00084 0.00057
Ni14 -0.00489 -0.00468 -0.01821
Ni15 0.00056 0.00069 -0.00018
Ni16 -0.00029 0.00120 0.00145
Ni17 -0.00063 0.00213 -0.00091
Ni18 -0.00042 0.00024 0.00323
Ni19 -0.00433 0.00093 -0.00052
Ni20 -0.00071 -0.00087 0.00025
Ni21 -0.06316 0.03702 -0.00628
Ni22 0.01546 0.00453 -0.00163
Ni23 -0.00088 0.00031 0.00016
Ni24 -0.00024 0.00195 -0.00072
In1 -0.00008 -0.00046 -0.00273
In2 0.00069 0.00012 -0.00065
In3 0.00429 -0.00420 -0.00662
In4 -0.00377 -0.00127 -0.00453
In5 -0.00213 0.00027 0.00364
In6 -0.00067 0.00064 0.00388
In7 0.00087 0.00052 0.00982
In8 0.00038 -0.00068 0.00095
In9 -0.00030 -0.00017 -0.00293
In10 0.00082 -0.00058 -0.00041
In11 0.00376 -0.00134 -0.00567
In12 -0.00315 -0.00077 -0.00110
In13 -0.00111 0.00192 0.00229
In14 -0.00007 0.00290 0.00642
In15 0.00051 0.00185 0.00466
In16 0.00117 0.00162 0.00202

Ni10 moved by 0.00338 -0.01462 0.00001
Si1 -0.00031 0.00025 -0.00129
Si2 -0.00133 -0.00356 0.00351
Si3 0.00250 -0.00808 -0.00354
Si4 0.00014 0.00027 -0.00180
Si5 -0.00182 0.00045 -0.00058
Si6 0.00175 -0.00088 0.00036
Si7 -0.00443 -0.00168 -0.00300
Si8 0.00028 0.00055 -0.00384
Si9 -0.00150 -0.00227 -0.00255
Si10 0.00221 -0.00064 -0.00116
Si11 -0.00191 -0.00072 0.00161
Si12 -0.00151 0.00114 -0.00268
Si13 0.00019 0.00008 -0.00152
Si14 -0.00119 -0.03667 0.01261
Si15 0.00065 -0.00034 0.00243
Si16 0.00005 0.00003 -0.00168
Si17 -0.00174 0.00144 -0.00010
Si18 0.00173 -0.00251 -0.00362
Si19 -0.00368 -0.03375 0.00808
Si20 0.00043 -0.00095 -0.00267
Si21 0.00120 0.00181 -0.00248
Si22 0.00940 -0.01134 -0.01463
Si23 -0.00037 -0.00035 0.00340
Si24 0.00231 -0.00162 -0.00146
Ni1 0.00060 -0.00081 -0.00052
Ni2 0.00308 -0.00077 -0.00038
Ni3 -0.00012 -0.00053 -0.00061
Ni4 0.00053 0.00062 0.00166
Ni5 0.00061 0.00075 -0.00154
Ni6 -0.00089 0.00060 0.00259
Ni7 0.00361 0.00479 0.01705
Ni8 0.00101 -0.00104 0.00185
Ni9 0.06555 -0.03943 0.00212
Ni10 -0.14045 0.17799 -0.02791
Ni11 -0.00029 -0.00027 0.00093
Ni12 0.00187 0.00055 0.00039
Ni13 0.00033 -0.00069 0.00060
Ni14 0.00596 0.00466 0.01778
Ni15 0.00048 0.00075 -0.00029
Ni16 -0.00024 0.00119 0.00112
Ni17 0.00056 -0.00072 -0.00418
Ni18 -0.00069 0.00019 0.00335
Ni19 0.00307 -0.00090 -0.00362
Ni20 -0.00078 -0.00098 0.00029
Ni21 0.06590 -0.03818 0.00344
Ni22 -0.01432 -0.00698 -0.00154
Ni23 -0.00083 0.00034 0.00007
Ni24 0.00073 -0.00273 -0.00563
In1 0.00041 -0.00033 -0.00239
In2 0.00055 -0.00028 -0.00081
In3 0.00420 -0.00395 -0.00607
In4 -0.00376 -0.00135 -0.00457
In5 -0.00212 0.00016 0.00366
In6 -0.00054 0.00038 0.00353
In7 0.00100 0.00103 0.00964
In8 0.00031 -0.00084 0.00083
In9 -0.00032 0.00063 -0.00327
In10 0.00063 -0.00084 -0.00020
In11 0.00379 -0.00097 -0.00535
In12 -0.00323 -0.00109 -0.00121
In13 -0.00107 0.00202 0.00260
In14 -0.00024 0.00299 0.00653
In15 0.00068 0.00161 0.00472
In16 0.00138 0.00174 0.00195

Ni10 moved by -0.00113 -0.00078 0.01494
Si1 -0.00039 0.00031 -0.00135
Si2 0.00847 0.00289 0.01224
Si3 -0.01064 0.00716 0.02577
Si4 0.00021 0.00023 -0.00207
Si5 -0.00181 0.00078 -0.00041
Si6 0.00039 -0.00163 0.00247
Si7 0.00727 0.00490 0.00526
Si8 0.00027 0.00053 -0.00388
Si9 -0.00153 -0.00219 -0.00256
Si10 0.00080 0.00008 -0.00004
Si11 -0.00030 0.00018 0.00644
Si12 -0.00146 0.00115 -0.00294
Si13 0.00023 0.00008 -0.00181
Si14 -0.00164 -0.01353 0.01269
Si15 -0.00058 0.00030 0.00451
Si16 0.00011 0.00002 -0.00194
Si17 -0.00190 0.00146 0.00004
Si18 0.00244 -0.00019 0.00187
Si19 -0.00401 -0.01263 0.00707
Si20 0.00042 -0.00097 -0.00277
Si21 0.00115 0.00181 -0.00255
Si22 -0.01541 0.01186 0.03349
Si23 -0.00027 -0.00087 0.00459
Si24 0.00233 -0.00160 -0.00159
Ni1 0.00063 -0.00049 0.00010
Ni2 0.00071 -0.00041 0.00063
Ni3 0.00003 -0.00063 -0.00061
Ni4 0.00037 0.00069 0.00181
Ni5 0.00135 0.00157 -0.00093
Ni6 -0.00086 0.00046 0.00284
Ni7 0.01904 -0.01495 0.04128
Ni8 0.00108 -0.00107 0.00209
Ni9 -0.00418 0.00533 -0.01747
Ni10 -0.01660 0.02181 -0.16278
Ni11 -0.00128 0.00083 0.00019
Ni12 0.00203 0.00155 0.00197
Ni13 0.00012 -0.00080 0.00080
Ni14 0.02156 -0.01575 0.04893
Ni15 0.00064 0.00065 -0.00023
Ni16 -0.00026 0.00131 0.00136
Ni17 -0.00085 -0.00141 -0.00143
Ni18 -0.00101 0.00055 0.00415
Ni19 0.00060 -0.00043 -0.00166
Ni20 -0.00079 -0.00093 0.00063
Ni21 -0.00369 0.00499 -0.01710
Ni22 -0.00086 -0.00257 -0.00487
Ni23 -0.00083 0.00035 0.00010
Ni24 -0.00076 -0.00235 -0.00075
In1 -0.00087 0.00048 -0.00149
In2 0.00055 -0.00088 -0.00057
In3 0.00426 -0.00405 -0.00632
In4 -0.00381 -0.00148 -0.00477
In5 -0.00200 0.00021 0.00362
In6 -0.00032 0.00067 0.00392
In7 0.00022 0.00134 0.00906
In8 0.00020 -0.00085 0.00087
In9 -0.00063 0.00051 -0.00491
In10 0.00144 -0.00052 -0.00020
In11 0.00359 -0.00111 -0.00533
In12 -0.00330 -0.00107 -0.00154
In13 -0.00120 0.00205 0.00252
In14 -0.00009 0.00281 0.00674
In15 0.00042 0.00165 0.00491
In16 0.00124 0.00185 0.00191

Ni10 moved by 0.00113 0.00078 -0.01494
Si1 -0.00025 0.00019 -0.00147
Si2 -0.00514 -0.00457 -0.00078
Si3 0.00851 -0.00630 -0.01700
Si4 -0.00004 0.00023 -0.00152
Si5 -0.00165 0.00071 -0.00092
Si6 0.00239 0.00072 -0.00501
Si7 -0.00905 -0.00279 -0.00692
Si8 0.00031 0.00054 -0.00380
Si9 -0.00147 -0.00225 -0.00259
Si10 0.00169 -0.00105 0.00065
Si11 -0.00181 0.00136 0.00146
Si12 -0.00131 0.00111 -0.00251
Si13 0.00020 0.00020 -0.00164
Si14 0.00366 0.01127 -0.00252
Si15 -0.00085 0.00051 0.00367
Si16 -0.00003 0.00028 -0.00145
Si17 -0.00138 0.00106 -0.00046
Si18 0.00081 -0.00249 -0.00490
Si19 0.00141 0.01456 -0.00715
Si20 0.00029 -0.00085 -0.00259
Si21 0.00121 0.00175 -0.00238
Si22 0.01893 -0.01406 -0.03555
Si23 -0.00124 0.00046 -0.00082
Si24 0.00223 -0.00174 -0.00138
Ni1 0.00060 -0.00094 -0.00048
Ni2 -0.00118 0.00060 0.00155
Ni3 -0.00014 -0.00049 -0.00065
Ni4 0.00062 0.00073 0.00181
Ni5 -0.00213 -0.00108 -0.00417
Ni6 -0.00134 0.00087 0.00215
Ni7 -0.02233 0.01722 -0.04499
Ni8 0.00091 -0.00104 0.00183
Ni9 0.00439 -0.00540 0.01517
Ni10 0.01420 -0.02138 0.15950
Ni11 0.00200 -0.00206 -0.00191
Ni12 -0.00121 -0.00130 -0.00366
Ni13 0.00059 -0.00071 0.00039
Ni14 -0.01916 0.01453 -0.04685
Ni15 0.00041 0.00079 -0.00026
Ni16 -0.00027 0.00109 0.00120
Ni17 0.00080 0.00275 -0.00365
Ni18 -0.00011 -0.00011 0.00244
Ni19 -0.00189 0.00047 -0.00248
Ni20 -0.00070 -0.00091 -0.00009
Ni21 0.00295 -0.00419 0.01429
Ni22 0.00205 0.00006 0.00171
Ni23 -0.00087 0.00031 0.00014
Ni24 0.00125 0.00165 -0.00565
In1 0.00122 -0.00127 -0.00362
In2 0.00067 0.00073 -0.00087
In3 0.00423 -0.00409 -0.00636
In4 -0.00374 -0.00114 -0.00434
In5 -0.00225 0.00023 0.00368
In6 -0.00088 0.00034 0.00346
In7 0.00166 0.00021 0.01040
In8 0.00049 -0.00067 0.00090
In9 0.00001 -0.00005 -0.00130
In10 -0.00001 -0.00089 -0.00038
In11 0.00397 -0.00120 -0.00570
In12 -0.00309 -0.00078 -0.00076
In13 -0.00098 0.00189 0.00238
In14 -0.00022 0.00308 0.00619
In15 0.00076 0.00182 0.00448
In16 0.00131 0.00150 0.00205

Ni11 moved by 0.01500 -0.00001 0.00006
Si1 -0.00030 0.00021 -0.00139
Si2 0.00136 -0.00082 0.00588
Si3 -0.00012 -0.00028 0.00379
Si4 0.00009 0.00022 -0.00181
Si5 -0.00178 0.00078 -0.00062
Si6 0.00140 -0.00030 -0.00135
Si7 -0.00019 0.00141 -0.00107
Si8 0.00037 0.00058 -0.00398
Si9 -0.00130 -0.00214 -0.00265
Si10 0.00277 0.00009 0.00162
Si11 0.04510 0.02176 -0.01662
Si12 -0.00107 0.00116 -0.00326
Si13 0.00022 0.00013 -0.00177
Si14 0.00111 -0.00081 0.00534
Si15 -0.00083 0.00055 0.00426
Si16 0.00005 0.00015 -0.00166
Si17 -0.00170 0.00129 -0.00034
Si18 0.00164 -0.00140 -0.00114
Si19 -0.00208 0.00071 0.00044
Si20 0.00034 -0.00096 -0.00294
Si21 0.00112 0.00167 -0.00248
Si22 -0.00387 -0.00553 0.01523
Si23 0.00070 0.01168 0.00524
Si24 0.00189 -0.00155 -0.00152
Ni1 0.00064 -0.00071 -0.00016
Ni2 -0.00004 -0.00001 0.00015
Ni3 -0.00007 -0.00057 -0.00053
Ni4 0.00045 0.00072 0.00192
Ni5 -0.00032 0.00008 -0.00268
Ni6 -0.00118 0.00071 0.00247
Ni7 0.00147 -0.00621 -0.01046
Ni8 0.00098 -0.00097 0.00232
Ni9 -0.00175 0.00175 0.00128
Ni10 -0.00143 0.00054 -0.00356
Ni11 -0.12752 -0.01405 0.00038
Ni12 0.02993 0.00434 0.01043
Ni13 0.00037 -0.00080 0.00055
Ni14 0.00056 -0.00009 -0.00009
Ni15 0.00059 0.00071 -0.00027
Ni16 -0.00029 0.00123 0.00132
Ni17 -0.00002 0.00058 -0.00294
Ni18 -0.00047 0.00020 0.00325
Ni19 -0.00192 -0.00320 -0.00037
Ni20 -0.00057 -0.00094 0.00069
Ni21 0.00050 0.00022 -0.00250
Ni22 0.00097 -0.00126 -0.00173
Ni23 -0.00090 0.00038 0.00028
Ni24 -0.00392 0.00089 -0.00548
In1 0.00012 -0.00039 -0.00250
In2 0.00064 -0.00006 -0.00066
In3 0.00382 -0.00308 -0.00430
In4 -0.00414 -0.00241 -0.00610
In5 -0.00228 0.00039 0.00424
In6 0.00673 0.01343 -0.01566
In7 0.02429 -0.01990 0.02242
In8 0.00072 -0.00089 0.00094
In9 -0.00039 0.00021 -0.00310
In10 0.00072 -0.00067 -0.00036
In11 0.00459 -0.00151 -0.00564
In12 -0.00300 -0.00055 -0.00161
In13 -0.00110 0.00192 0.00252
In14 0.00363 0.01566 0.02041
In15 0.02346 -0.01589 -0.00438
In16 0.00120 0.00161 0.00227

Ni11 moved by -0.01500 0.00001 -0.00006
Si1 -0.00034 0.00029 -0.00144
Si2 0.00185 -0.00092 0.00561
Si3 -0.00090 0.00024 0.00318
Si4 0.00008 0.00024 -0.00177
Si5 -0.00169 0.00071 -0.00071
Si6 0.00134 -0.00060 -0.00107
Si7 -0.00150 0.00077 -0.00062
Si8 0.00022 0.00049 -0.00370
Si9 -0.00170 -0.00231 -0.00250
Si10 -0.00029 -0.00102 -0.00094
Si11 -0.04972 -0.02188 0.02610
Si12 -0.00170 0.00109 -0.00220
Si13 0.00021 0.00014 -0.00169
Si14 0.00096 -0.00096 0.00476
Si15 -0.00058 0.00027 0.00388
Si16 0.00003 0.00015 -0.00172
Si17 -0.00158 0.00123 -0.00006
Si18 0.00161 -0.00125 -0.00179
Si19 -0.00060 0.00076 -0.00049
Si20 0.00038 -0.00085 -0.00244
Si21 0.00123 0.00188 -0.00245
Si22 0.00557 0.00464 -0.01509
Si23 -0.00232 -0.01221 -0.00154
Si24 0.00267 -0.00179 -0.00146
Ni1 0.00060 -0.00071 -0.00024
Ni2 -0.00048 0.00026 0.00198
Ni3 -0.00004 -0.00055 -0.00072
Ni4 0.00054 0.00071 0.00170
Ni5 -0.00047 0.00040 -0.00253
Ni6 -0.00104 0.00062 0.00249
Ni7 -0.00355 0.00778 0.00960
Ni8 0.00101 -0.00115 0.00160
Ni9 0.00136 -0.00139 -0.00348
Ni10 -0.00040 -0.00051 -0.00025
Ni11 0.12965 0.01319 -0.00279
Ni12 -0.02770 -0.00363 -0.01099
Ni13 0.00033 -0.00073 0.00062
Ni14 0.00046 -0.00014 -0.00037
Ni15 0.00045 0.00073 -0.00021
Ni16 -0.00024 0.00117 0.00125
Ni17 -0.00003 0.00078 -0.00222
Ni18 -0.00064 0.00022 0.00334
Ni19 0.00067 0.00325 -0.00388
Ni20 -0.00092 -0.00090 -0.00015
Ni21 -0.00065 0.00012 -0.00031
Ni22 0.00020 -0.00124 -0.00142
Ni23 -0.00080 0.00027 -0.00005
Ni24 0.00442 -0.00141 -0.00089
In1 0.00020 -0.00039 -0.00262
In2 0.00060 -0.00011 -0.00083
In3 0.00467 -0.00507 -0.00840
In4 -0.00338 -0.00020 -0.00297
In5 -0.00196 0.00005 0.00305
In6 -0.00775 -0.01191 0.02245
In7 -0.02338 0.02261 -0.00350
In8 -0.00003 -0.00063 0.00085
In9 -0.00024 0.00026 -0.00313
In10 0.00074 -0.00075 -0.00026
In11 0.00294 -0.00077 -0.00538
In12 -0.00338 -0.00134 -0.00070
In13 -0.00107 0.00201 0.00237
In14 -0.00386 -0.01001 -0.00769
In15 -0.02136 0.01822 0.01312
In16 0.00134 0.00175 0.00170

Ni11 moved by -0.00338 0.01462 -0.00001
Si1 -0.00037 0.00020 -0.00136
Si2 0.00170 -0.00079 0.00546
Si3 -0.00093 0.00037 0.00306
Si4 0.00013 0.00021 -0.00175
Si5 -0.00167 0.00069 -0.00066
Si6 0.00125 -0.00051 -0.00132
Si7 -0.00075 0.00048 -0.00152
Si8 0.00027 0.00057 -0.00371
Si9 -0.00154 -0.00211 -0.00264
Si10 0.00139 0.00119 -0.00114
Si11 0.01113 0.00497 0.00049
Si12 -0.00126 0.00092 -0.00268
Si13 0.00026 0.00015 -0.00167
Si14 0.00112 -0.00114 0.00494
Si15 -0.00055 0.00030 0.00386
Si16 0.00010 0.00016 -0.00164
Si17 -0.00160 0.00115 -0.00004
Si18 0.00181 -0.00125 -0.00124
Si19 -0.00118 0.00133 0.00024
Si20 0.00033 -0.00094 -0.00262
Si21 0.00120 0.00173 -0.00235
Si22 -0.00299 -0.00618 -0.01463
Si23 0.00920 0.04906 0.02184
Si24 0.00214 -0.00168 -0.00079
Ni1 0.00059 -0.00069 -0.00016
Ni2 -0.00053 0.00039 0.00190
Ni3 -0.00006 -0.00053 -0.00063
Ni4 0.00039 0.00073 0.00169
Ni5 -0.00040 0.00026 -0.00225
Ni6 -0.00109 0.00062 0.00238
Ni7 -0.00836 0.00172 0.01043
Ni8 0.00102 -0.00109 0.00172
Ni9 0.00174 -0.00101 -0.00350
Ni10 -0.00029 -0.00032 -0.00009
Ni11 0.01591 -0.12554 0.00384
Ni12 0.00279 -0.00356 0.00228
Ni13 0.00035 -0.00078 0.00051
Ni14 0.00051 -0.00007 -0.00055
Ni15 0.00056 0.00068 -0.00016
Ni16 -0.00036 0.00123 0.00109
Ni17 -0.00017 0.00073 -0.00250
Ni18 -0.00057 0.00026 0.00323
Ni19 -0.00325 -0.00208 -0.00413
Ni20 -0.00076 -0.00082 0.00002
Ni21 -0.00028 0.00075 -0.00029
Ni22 0.00064 -0.00102 -0.00132
Ni23 -0.00080 0.00052 -0.00003
Ni24 -0.00241 0.02906 -0.01391
In1 0.00019 -0.00043 -0.00253
In2 0.00062 -0.00009 -0.00073
In3 0.00398 -0.00493 -0.00645
In4 -0.00403 -0.00146 -0.00517
In5 -0.00208 0.00042 0.00332
In6 0.01218 0.00619 -0.01134
In7 -0.02514 0.02063 -0.00374
In8 0.00049 -0.00094 0.00060
In9 -0.00027 0.00017 -0.00302
In10 0.00071 -0.00067 -0.00036
In11 0.00434 -0.00022 -0.00467
In12 -0.00332 -0.00125 -0.00114
In13 -0.00106 0.00187 0.00227
In14 0.00876 0.00938 0.01943
In15 -0.02103 0.02135 0.01377
In16 0.00131 0.00170 0.00210

Ni11 moved by 0.00338 -0.01462 0.00001
Si1 -0.00027 0.00030 -0.00147
Si2 0.00150 -0.00094 0.00602
Si3 -0.00009 -0.00040 0.00391
Si4 0.00004 0.00025 -0.00184
Si5 -0.00179 0.00080 -0.00067
Si6 0.00149 -0.00040 -0.00110
Si7 -0.00094 0.00171 -0.00019
Si8 0.00032 0.00050 -0.00397
Si9 -0.00146 -0.00234 -0.00250
Si10 0.00105 -0.00217 0.00181
Si11 -0.01312 -0.00327 0.00735
Si12 -0.00152 0.00133 -0.00278
Si13 0.00017 0.00013 -0.00178
Si14 0.00098 -0.00063 0.00517
Si15 -0.00087 0.00050 0.00427
Si16 -0.00001 0.00014 -0.00174
Si17 -0.00167 0.00136 -0.00036
Si18 0.00143 -0.00140 -0.00169
Si19 -0.00150 0.00015 -0.00027
Si20 0.00038 -0.00087 -0.00275
Si21 0.00116 0.00183 -0.00258
Si22 0.00481 0.00547 0.01476
Si23 -0.00971 -0.04679 -0.01656
Si24 0.00242 -0.00166 -0.00219
Ni1 0.00065 -0.00072 -0.00023
Ni2 0.00000 -0.00015 0.00024
Ni3 -0.00006 -0.00059 -0.00062
Ni4 0.00060 0.00070 0.00194
Ni5 -0.00038 0.00023 -0.00295
Ni6 -0.00113 0.00071 0.00258
Ni7 0.00606 -0.00039 -0.01125
Ni8 0.00097 -0.00102 0.00219
Ni9 -0.00211 0.00140 0.00129
Ni10 -0.00155 0.00034 -0.00371
Ni11 -0.01522 0.12309 -0.00639
Ni12 -0.00217 0.00374 -0.00392
Ni13 0.00035 -0.00075 0.00066
Ni14 0.00052 -0.00015 0.00010
Ni15 0.00048 0.00076 -0.00032
Ni16 -0.00017 0.00117 0.00148
Ni17 0.00012 0.00064 -0.00265
Ni18 -0.00054 0.00016 0.00336
Ni19 0.00195 0.00208 -0.00012
Ni20 -0.00073 -0.00102 0.00052
Ni21 0.00013 -0.00043 -0.00252
Ni22 0.00053 -0.00148 -0.00183
Ni23 -0.00091 0.00013 0.00026
Ni24 0.00277 -0.03133 0.00863
In1 0.00014 -0.00033 -0.00260
In2 0.00062 -0.00008 -0.00076
In3 0.00452 -0.00325 -0.00623
In4 -0.00348 -0.00117 -0.00392
In5 -0.00217 0.00002 0.00398
In6 -0.01324 -0.00525 0.01864
In7 0.02565 -0.01831 0.02261
In8 0.00020 -0.00058 0.00120
In9 -0.00035 0.00029 -0.00321
In10 0.00074 -0.00075 -0.00026
In11 0.00322 -0.00208 -0.00639
In12 -0.00306 -0.00060 -0.00115
In13 -0.00111 0.00207 0.00263
In14 -0.00944 -0.00370 -0.00692
In15 0.02356 -0.01867 -0.00507
In16 0.00124 0.00166 0.00188

Ni11 moved by -0.00113 -0.00078 0.01494
Si1 -0.00030 0.00027 -0.00131
Si2 0.00112 -0.00093 0.00539
Si3 -0.00058 0.00005 0.00352
Si4 0.00005 0.00020 -0.00183
Si5 -0.00180 0.00077 -0.00056
Si6 0.00125 -0.00041 -0.00116
Si7 -0.00033 0.00029 -0.00029
Si8 0.00037 0.00061 -0.00404
Si9 -0.00129 -0.00226 -0.00242
Si10 0.00179 -0.00103 0.00046
Si11 -0.03432 -0.01342 0.01107
Si12 -0.00089 0.00098 -0.00299
Si13 0.00025 0.00010 -0.00171
Si14 0.00099 -0.00041 0.00466
Si15 -0.00085 0.00047 0.00395
Si16 0.00007 0.00012 -0.00165
Si17 -0.00161 0.00129 -0.00021
Si18 0.00151 -0.00117 -0.00152
Si19 -0.00043 0.00036 0.00031
Si20 0.00008 -0.00074 -0.00284
Si21 0.00098 0.00174 -0.00236
Si22 0.01820 -0.01318 0.08645
Si23 0.00350 0.02572 0.00526
Si24 0.00254 -0.00196 -0.00142
Ni1 0.00065 -0.00060 -0.00037
Ni2 -0.00036 0.00019 0.00185
Ni3 -0.00014 -0.00066 -0.00031
Ni4 0.00054 0.00070 0.00181
Ni5 -0.00032 0.00053 -0.00195
Ni6 -0.00107 0.00064 0.00264
Ni7 -0.01429 0.01205 0.01228
Ni8 0.00134 -0.00119 0.00232
Ni9 0.00116 -0.00084 -0.00364
Ni10 0.00079 -0.00143 -0.00072
Ni11 0.01284 0.01295 -0.16284
Ni12 0.01209 0.00264 0.00100
Ni13 0.00023 -0.00076 0.00034
Ni14 0.00066 -0.00024 -0.00049
Ni15 0.00061 0.00079 -0.00017
Ni16 -0.00024 0.00111 0.00128
Ni17 -0.00026 0.00054 -0.00190
Ni18 -0.00059 0.00023 0.00358
Ni19 0.00199 -0.00126 -0.00230
Ni20 -0.00065 -0.00101 0.00053
Ni21 -0.00064 0.00058 -0.00390
Ni22 0.00055 -0.00127 -0.00109
Ni23 -0.00055 0.00049 -0.00051
Ni24 0.00150 -0.01712 0.00094
In1 0.00017 -0.00034 -0.00258
In2 0.00057 -0.00014 -0.00074
In3 0.00468 -0.00283 -0.00364
In4 -0.00398 -0.00293 -0.00605
In5 -0.00239 0.00028 0.00377
In6 -0.01466 -0.01769 0.02853
In7 0.00791 -0.00500 0.01221
In8 0.00067 -0.00145 -0.00042
In9 -0.00022 0.00019 -0.00320
In10 0.00080 -0.00070 -0.00030
In11 0.00174 0.00061 -0.00409
In12 -0.00234 -0.00166 -0.00030
In13 -0.00123 0.00199 0.00266
In14 0.00924 0.01411 0.02048
In15 -0.00848 0.00896 0.00768
In16 0.00136 0.00203 0.00285

Ni11 moved by 0.00113 0.00078 -0.01494
Si1 -0.00035 0.00023 -0.00152
Si2 0.00206 -0.00083 0.00609
Si3 -0.00044 -0.00009 0.00346
Si4 0.00011 0.00026 -0.00175
Si5 -0.00167 0.00073 -0.00077
Si6 0.00150 -0.00049 -0.00127
Si7 -0.00138 0.00191 -0.00138
Si8 0.00021 0.00045 -0.00365
Si9 -0.00172 -0.00218 -0.00272
Si10 0.00073 0.00001 0.00014
Si11 0.03120 0.01454 -0.00323
Si12 -0.00190 0.00125 -0.00249
Si13 0.00018 0.00018 -0.00174
Si14 0.00111 -0.00133 0.00544
Si15 -0.00058 0.00034 0.00420
Si16 0.00001 0.00018 -0.00174
Si17 -0.00167 0.00122 -0.00019
Si18 0.00174 -0.00149 -0.00141
Si19 -0.00226 0.00110 -0.00033
Si20 0.00063 -0.00107 -0.00255
Si21 0.00138 0.00180 -0.00257
Si22 -0.01504 0.01139 -0.08066
Si23 -0.00496 -0.02571 -0.00175
Si24 0.00202 -0.00134 -0.00156
Ni1 0.00058 -0.00082 -0.00003
Ni2 -0.00017 0.00006 0.00027
Ni3 0.00004 -0.00047 -0.00094
Ni4 0.00044 0.00072 0.00181
Ni5 -0.00047 -0.00005 -0.00326
Ni6 -0.00114 0.00069 0.00233
Ni7 0.01160 -0.01015 -0.01287
Ni8 0.00065 -0.00093 0.00161
Ni9 -0.00154 0.00123 0.00144
Ni10 -0.00263 0.00145 -0.00303
Ni11 -0.01249 -0.01392 0.15667
Ni12 -0.01108 -0.00233 -0.00266
Ni13 0.00047 -0.00077 0.00084
Ni14 0.00037 0.00001 0.00006
Ni15 0.00044 0.00064 -0.00031
Ni16 -0.00029 0.00130 0.00130
Ni17 0.00020 0.00083 -0.00326
Ni18 -0.00052 0.00019 0.00301
Ni19 -0.00319 0.00123 -0.00182
Ni20 -0.00084 -0.00083 0.00005
Ni21 0.00049 -0.00025 0.00107
Ni22 0.00062 -0.00123 -0.00207
Ni23 -0.00116 0.00016 0.00073
Ni24 -0.00101 0.01593 -0.00721
In1 0.00016 -0.00042 -0.00254
In2 0.00067 -0.00003 -0.00074
In3 0.00385 -0.00531 -0.00904
In4 -0.00356 0.00032 -0.00304
In5 -0.00187 0.00015 0.00353
In6 0.01447 0.01972 -0.02220
In7 -0.00610 0.00661 0.00741
In8 0.00005 -0.00008 0.00221
In9 -0.00041 0.00027 -0.00303
In10 0.00066 -0.00072 -0.00032
In11 0.00583 -0.00285 -0.00700
In12 -0.00406 -0.00024 -0.00208
In13 -0.00095 0.00197 0.00224
In14 -0.01001 -0.00887 -0.00804
In15 0.00978 -0.00562 0.00174
In16 0.00120 0.00133 0.00110

Ni12 moved by 0.01500 -0.00001 0.00006
Si1 -0.00029 0.00022 -0.00140
Si2 0.00261 -0.00061 0.00595
Si3 -0.00072 -0.00004 0.00310
Si4 0.00005 0.00024 -0.00181
Si5 -0.00178 0.00072 -0.00067
Si6 0.00138 -0.00036 -0.00162
Si7 -0.00051 0.00282 0.00080
Si8 0.00035 0.00052 -0.00397
Si9 -0.00144 -0.00217 -0.00264
Si10 0.00473 0.00885 0.00166
Si11 0.01832 -0.01219 -0.00238
Si12 -0.00137 0.00114 -0.00272
Si13 0.00022 0.00010 -0.00174
Si14 0.00076 -0.00085 0.00548
Si15 -0.00072 0.00058 0.00395
Si16 0.00007 0.00015 -0.00167
Si17 -0.00163 0.00135 -0.00022
Si18 0.00179 -0.00133 -0.00125
Si19 -0.00128 -0.00020 -0.00119
Si20 0.00030 -0.00091 -0.00276
Si21 0.00114 0.00171 -0.00255
Si22 0.03394 0.01187 -0.02140
Si23 0.03163 -0.02910 0.00437
Si24 0.00212 -0.00146 -0.00129
Ni1 0.00067 -0.00071 -0.00025
Ni2 -0.00017 0.00029 0.00125
Ni3 -0.00002 -0.00060 -0.00062
Ni4 0.00052 0.00075 0.00184
Ni5 -0.00039 0.00045 -0.00249
Ni6 -0.00110 0.00062 0.00252
Ni7 0.05301 0.01412 0.01529
Ni8 0.00098 -0.00098 0.00213
Ni9 0.00026 0.00022 -0.00052
Ni10 0.00162 -0.00092 -0.00012
Ni11 0.02845 0.00841 0.01309
Ni12 -0.16763 -0.00663 -0.00294
Ni13 0.00035 -0.00071 0.00045
Ni14 0.00044 -0.00006 -0.00055
Ni15 0.00053 0.00074 -0.00022
Ni16 -0.00027 0.00119 0.00131
Ni17 -0.00001 0.00003 -0.00262
Ni18 -0.00053 0.00016 0.00332
Ni19 -0.00824 -0.00576 0.00019
Ni20 -0.00078 -0.00100 0.00037
Ni21 0.00021 0.00150 -0.00253
Ni22 0.00035 -0.00173 -0.00179
Ni23 -0.00059 0.00016 0.00024
Ni24 -0.00229 0.00570 -0.00393
In1 0.00011 -0.00047 -0.00257
In2 0.00061 -0.00002 -0.00077
In3 0.00447 -0.00368 -0.00565
In4 -0.00355 -0.00131 -0.00451
In5 -0.00226 0.00016 0.00351
In6 -0.00196 0.00073 0.00376
In7 0.00471 0.00441 0.00391
In8 0.00072 -0.00082 0.00074
In9 -0.00032 0.00032 -0.00313
In10 0.00078 -0.00079 -0.00039
In11 0.00334 -0.00083 -0.00549
In12 -0.00335 -0.00094 -0.00121
In13 -0.00103 0.00203 0.00219
In14 0.00074 0.00095 0.00641
In15 0.00068 0.00223 0.00374
In16 0.00126 0.00173 0.00202

Ni12 moved by -0.01500 0.00001 -0.00006
Si1 -0.00035 0.00028 -0.00143
Si2 0.00061 -0.00109 0.00554
Si3 -0.00032 0.00001 0.00386
Si4 0.00012 0.00022 -0.00178
Si5 -0.00169 0.00077 -0.00067
Si6 0.00136 -0.00055 -0.00080
Si7 -0.00102 -0.00080 -0.00224
Si8 0.00024 0.00055 -0.00371
Si9 -0.00156 -0.00228 -0.00250
Si10 -0.00235 -0.00956 -0.00087
Si11 -0.01897 0.01225 0.01007
Si12 -0.00140 0.00111 -0.00273
Si13 0.00021 0.00018 -0.00171
Si14 0.00129 -0.00093 0.00459
Si15 -0.00069 0.00022 0.00419
Si16 0.00001 0.00015 -0.00172
Si17 -0.00165 0.00117 -0.00017
Si18 0.00145 -0.00131 -0.00167
Si19 -0.00137 0.00171 0.00120
Si20 0.00042 -0.00091 -0.00261
Si21 0.00122 0.00185 -0.00238
Si22 -0.03419 -0.01420 0.02345
Si23 -0.03500 0.03085 -0.00094
Si24 0.00246 -0.00190 -0.00168
Ni1 0.00057 -0.00071 -0.00015
Ni2 -0.00036 -0.00004 0.00092
Ni3 -0.00009 -0.00053 -0.00063
Ni4 0.00047 0.00067 0.00178
Ni5 -0.00039 0.00004 -0.00271
Ni6 -0.00112 0.00071 0.00244
Ni7 -0.05249 -0.01190 -0.01555
Ni8 0.00100 -0.00113 0.00179
Ni9 -0.00060 0.00009 -0.00167
Ni10 -0.00347 0.00092 -0.00368
Ni11 -0.02916 -0.01005 -0.01553
Ni12 0.16973 0.00633 -0.00001
Ni13 0.00035 -0.00081 0.00073
Ni14 0.00060 -0.00017 0.00008
Ni15 0.00052 0.00070 -0.00026
Ni16 -0.00026 0.00121 0.00126
Ni17 -0.00005 0.00133 -0.00254
Ni18 -0.00058 0.00026 0.00327
Ni19 0.00690 0.00615 -0.00445
Ni20 -0.00071 -0.00085 0.00017
Ni21 -0.00039 -0.00109 -0.00035
Ni22 0.00084 -0.00079 -0.00136
Ni23 -0.00112 0.00049 -0.00002
Ni24 0.00273 -0.00648 -0.00240
In1 0.00022 -0.00030 -0.00256
In2 0.00063 -0.00015 -0.00072
In3 0.00403 -0.00446 -0.00705
In4 -0.00398 -0.00131 -0.00458
In5 -0.00199 0.00027 0.00379
In6 0.00073 0.00031 0.00359
In7 -0.00250 -0.00262 0.01511
In8 -0.00004 -0.00069 0.00104
In9 -0.00030 0.00014 -0.00310
In10 0.00068 -0.00063 -0.00023
In11 0.00421 -0.00149 -0.00553
In12 -0.00303 -0.00092 -0.00108
In13 -0.00115 0.00190 0.00270
In14 -0.00106 0.00496 0.00654
In15 0.00053 0.00120 0.00567
In16 0.00129 0.00164 0.00196

Ni12 moved by -0.00338 0.01462 -0.00001
Si1 -0.00035 0.00026 -0.00142
Si2 0.00133 -0.00010 0.00582
Si3 -0.00030 -0.00017 0.00350
Si4 0.00011 0.00018 -0.00182
Si5 -0.00169 0.00079 -0.00071
Si6 0.00145 -0.00029 -0.00085
Si7 0.00096 0.00147 -0.00226
Si8 0.00031 0.00056 -0.00382
Si9 -0.00157 -0.00224 -0.00253
Si10 0.00817 0.04332 0.02006
Si11 -0.01864 0.01216 0.00995
Si12 -0.00140 0.00113 -0.00280
Si13 0.00014 0.00023 -0.00171
Si14 0.00112 -0.00093 0.00452
Si15 -0.00090 0.00045 0.00425
Si16 0.00005 0.00018 -0.00174
Si17 -0.00172 0.00123 -0.00024
Si18 0.00157 -0.00133 -0.00174
Si19 -0.00169 0.00052 0.00013
Si20 0.00047 -0.00099 -0.00277
Si21 0.00119 0.00190 -0.00243
Si22 0.00857 0.00732 -0.00315
Si23 -0.03662 0.03167 0.00052
Si24 0.00238 -0.00170 -0.00161
Ni1 0.00055 -0.00068 -0.00009
Ni2 -0.00025 0.00027 0.00093
Ni3 0.00000 -0.00061 -0.00067
Ni4 0.00052 0.00074 0.00191
Ni5 -0.00011 0.00024 -0.00255
Ni6 -0.00116 0.00070 0.00253
Ni7 -0.00316 -0.00735 -0.00218
Ni8 0.00088 -0.00106 0.00191
Ni9 0.00091 0.00036 -0.00002
Ni10 -0.00144 -0.00017 -0.00095
Ni11 -0.00219 -0.00540 -0.00139
Ni12 0.03235 -0.14356 -0.00616
Ni13 0.00041 -0.00078 0.00081
Ni14 0.00070 0.00004 -0.00007
Ni15 0.00056 0.00069 -0.00030
Ni16 -0.00031 0.00125 0.00126
Ni17 -0.00058 0.00060 -0.00237
Ni18 -0.00055 0.00023 0.00328
Ni19 -0.00062 0.05389 -0.01689
Ni20 -0.00074 -0.00096 0.00035
Ni21 0.00002 0.00040 -0.00306
Ni22 -0.00046 0.00044 -0.00301
Ni23 -0.00101 0.00042 0.00019
Ni24 0.00824 -0.00112 -0.00172
In1 0.00019 -0.00038 -0.00249
In2 0.00068 -0.00008 -0.00073
In3 0.00416 -0.00413 -0.00605
In4 -0.00387 -0.00132 -0.00457
In5 -0.00234 0.00018 0.00361
In6 -0.00037 -0.00082 0.00340
In7 0.00368 0.00293 0.00735
In8 0.00043 -0.00067 0.00110
In9 -0.00037 0.00014 -0.00311
In10 0.00069 -0.00064 -0.00031
In11 0.00431 -0.00207 -0.00617
In12 -0.00308 -0.00067 -0.00101
In13 -0.00108 0.00201 0.00259
In14 -0.00049 0.00422 0.00656
In15 0.00069 0.00533 0.00885
In16 0.00128 0.00178 0.00207

Ni12 moved by 0.00338 -0.01462 0.00001
Si1 -0.00029 0.00024 -0.00140
Si2 0.00187 -0.00165 0.00567
Si3 -0.00071 0.00012 0.00347
Si4 0.00006 0.00027 -0.00177
Si5 -0.00178 0.00070 -0.00062
Si6 0.00131 -0.00061 -0.00157
Si7 -0.00248 0.00060 0.00080
Si8 0.00027 0.00051 -0.00387
Si9 -0.00143 -0.00221 -0.00262
Si10 -0.00486 -0.04141 -0.01788
Si11 0.01815 -0.01177 -0.00222
Si12 -0.00137 0.00113 -0.00265
Si13 0.00028 0.00005 -0.00174
Si14 0.00095 -0.00084 0.00555
Si15 -0.00054 0.00037 0.00389
Si16 0.00004 0.00011 -0.00164
Si17 -0.00156 0.00130 -0.00016
Si18 0.00166 -0.00132 -0.00119
Si19 -0.00102 0.00092 -0.00012
Si20 0.00025 -0.00082 -0.00259
Si21 0.00117 0.00166 -0.00250
Si22 -0.00685 -0.00826 0.00367
Si23 0.03260 -0.03036 0.00284
Si24 0.00219 -0.00166 -0.00137
Ni1 0.00068 -0.00074 -0.00030
Ni2 -0.00028 -0.00002 0.00120
Ni3 -0.00011 -0.00052 -0.00058
Ni4 0.00046 0.00069 0.00171
Ni5 -0.00067 0.00024 -0.00265
Ni6 -0.00105 0.00063 0.00243
Ni7 0.00072 0.00865 0.00066
Ni8 0.00110 -0.00106 0.00201
Ni9 -0.00136 0.00004 -0.00214
Ni10 -0.00041 0.00021 -0.00290
Ni11 0.00303 0.00426 -0.00010
Ni12 -0.03081 0.14309 0.00209
Ni13 0.00029 -0.00074 0.00037
Ni14 0.00033 -0.00027 -0.00038
Ni15 0.00049 0.00075 -0.00018
Ni16 -0.00022 0.00116 0.00131
Ni17 0.00054 0.00077 -0.00279
Ni18 -0.00056 0.00019 0.00330
Ni19 -0.00094 -0.05648 0.01404
Ni20 -0.00074 -0.00088 0.00018
Ni21 -0.00008 -0.00007 0.00016
Ni22 0.00168 -0.00294 -0.00009
Ni23 -0.00070 0.00024 0.00004
Ni24 -0.00764 0.00042 -0.00462
In1 0.00014 -0.00039 -0.00263
In2 0.00056 -0.00008 -0.00076
In3 0.00432 -0.00401 -0.00665
In4 -0.00366 -0.00131 -0.00453
In5 -0.00191 0.00025 0.00369
In6 -0.00084 0.00187 0.00399
In7 -0.00177 -0.00141 0.01216
In8 0.00026 -0.00085 0.00069
In9 -0.00025 0.00032 -0.00311
In10 0.00076 -0.00078 -0.00031
In11 0.00325 -0.00023 -0.00483
In12 -0.00329 -0.00118 -0.00127
In13 -0.00111 0.00193 0.00230
In14 0.00019 0.00169 0.00636
In15 0.00042 -0.00210 0.00028
In16 0.00127 0.00158 0.00190

Ni12 moved by -0.00113 -0.00078 0.01494
Si1 -0.00027 0.00022 -0.00133
Si2 0.00151 -0.00063 0.00675
Si3 -0.00069 0.00008 0.00307
Si4 0.00006 0.00016 -0.00183
Si5 -0.00179 0.00085 -0.00084
Si6 0.00122 -0.00044 -0.00166
Si7 -0.00247 0.00300 0.00456
Si8 0.00030 0.00055 -0.00370
Si9 -0.00159 -0.00211 -0.00253
Si10 0.00128 0.01728 0.01218
Si11 -0.00274 -0.00042 0.00432
Si12 -0.00141 0.00106 -0.00241
Si13 0.00017 0.00015 -0.00162
Si14 0.00140 -0.00128 0.00445
Si15 -0.00057 0.00027 0.00375
Si16 0.00008 0.00019 -0.00163
Si17 -0.00172 0.00126 -0.00040
Si18 0.00197 -0.00141 -0.00217
Si19 -0.00207 0.00133 -0.00075
Si20 0.00039 -0.00099 -0.00265
Si21 0.00122 0.00179 -0.00232
Si22 -0.02314 -0.00653 0.01645
Si23 0.00261 -0.00605 0.00538
Si24 0.00246 -0.00169 -0.00130
Ni1 0.00059 -0.00064 0.00007
Ni2 -0.00042 0.00072 0.00193
Ni3 0.00019 -0.00069 -0.00082
Ni4 0.00031 0.00084 0.00176
Ni5 -0.00032 0.00028 -0.00148
Ni6 -0.00124 0.00072 0.00261
Ni7 0.01127 0.00381 -0.00073
Ni8 0.00118 -0.00091 0.00175
Ni9 0.00293 0.00207 0.00334
Ni10 -0.00396 -0.00175 0.00040
Ni11 0.00849 0.00447 0.00091
Ni12 0.01254 0.00404 -0.06385
Ni13 0.00032 -0.00074 0.00077
Ni14 -0.00012 -0.00008 0.00008
Ni15 0.00061 0.00055 -0.00043
Ni16 -0.00036 0.00131 0.00134
Ni17 -0.00011 0.00073 -0.00232
Ni18 -0.00051 0.00022 0.00345
Ni19 0.00100 -0.01885 -0.00119
Ni20 -0.00083 -0.00108 0.00032
Ni21 -0.00125 -0.00351 0.00324
Ni22 0.00185 0.00113 0.00035
Ni23 -0.00089 0.00044 0.00002
Ni24 -0.00166 -0.00053 -0.00406
In1 0.00006 -0.00023 -0.00263
In2 0.00067 -0.00009 -0.00074
In3 0.00417 -0.00448 -0.00723
In4 -0.00385 -0.00130 -0.00468
In5 -0.00216 0.00005 0.00350
In6 -0.00029 -0.00017 0.00265
In7 -0.00531 -0.00313 0.01787
In8 0.00009 -0.00026 0.00128
In9 -0.00045 0.00033 -0.00311
In10 0.00071 -0.00072 -0.00028
In11 0.00403 -0.00168 -0.00656
In12 -0.00310 -0.00103 -0.00170
In13 -0.00089 0.00180 0.00230
In14 -0.00164 0.00495 0.00828
In15 0.00106 0.00515 0.00769
In16 0.00109 0.00166 0.00214

Ni12 moved by 0.00113 0.00078 -0.01494
Si1 -0.00037 0.00028 -0.00150
Si2 0.00166 -0.00106 0.00486
Si3 -0.00035 -0.00012 0.00390
Si4 0.00011 0.00030 -0.00176
Si5 -0.00168 0.00065 -0.00049
Si6 0.00152 -0.00046 -0.00077
Si7 0.00143 -0.00128 -0.00521
Si8 0.00029 0.00051 -0.00399
Si9 -0.00141 -0.00235 -0.00261
Si10 0.00131 -0.01764 -0.01158
Si11 0.00049 0.00203 0.00364
Si12 -0.00135 0.00120 -0.00305
Si13 0.00025 0.00014 -0.00184
Si14 0.00065 -0.00048 0.00560
Si15 -0.00084 0.00056 0.00438
Si16 0.00000 0.00010 -0.00175
Si17 -0.00155 0.00127 0.00000
Si18 0.00128 -0.00124 -0.00077
Si19 -0.00062 0.00014 0.00073
Si20 0.00033 -0.00082 -0.00272
Si21 0.00114 0.00177 -0.00261
Si22 0.02378 0.00493 -0.01569
Si23 -0.00388 0.00548 -0.00157
Si24 0.00212 -0.00167 -0.00170
Ni1 0.00064 -0.00078 -0.00046
Ni2 -0.00010 -0.00047 0.00023
Ni3 -0.00030 -0.00043 -0.00042
Ni4 0.00067 0.00058 0.00187
Ni5 -0.00046 0.00020 -0.00367
Ni6 -0.00098 0.00061 0.00235
Ni7 -0.01336 -0.00252 -0.00082
Ni8 0.00080 -0.00120 0.00217
Ni9 -0.00334 -0.00170 -0.00548
Ni10 0.00200 0.00177 -0.00421
Ni11 -0.00806 -0.00570 -0.00250
Ni12 -0.01124 -0.00328 0.06122
Ni13 0.00039 -0.00078 0.00042
Ni14 0.00115 -0.00016 -0.00053
Ni15 0.00044 0.00088 -0.00005
Ni16 -0.00017 0.00110 0.00123
Ni17 0.00006 0.00064 -0.00285
Ni18 -0.00059 0.00020 0.00315
Ni19 -0.00219 0.01866 -0.00309
Ni20 -0.00066 -0.00076 0.00021
Ni21 0.00114 0.00386 -0.00611
Ni22 -0.00064 -0.00355 -0.00345
Ni23 -0.00083 0.00022 0.00022
Ni24 0.00216 -0.00021 -0.00228
In1 0.00026 -0.00054 -0.00250
In2 0.00057 -0.00008 -0.00074
In3 0.00433 -0.00366 -0.00549
In4 -0.00368 -0.00135 -0.00442
In5 -0.00210 0.00039 0.00380
In6 -0.00098 0.00128 0.00468
In7 0.00769 0.00494 0.00126
In8 0.00060 -0.00125 0.00052
In9 -0.00017 0.00014 -0.00313
In10 0.00074 -0.00070 -0.00034
In11 0.00356 -0.00067 -0.00441
In12 -0.00327 -0.00081 -0.00056
In13 -0.00130 0.00212 0.00259
In14 0.00135 0.00095 0.00464
In15 0.00011 -0.00192 0.00161
In16 0.00147 0.00171 0.00185

Ni13 moved by 0.01500 -0.00001 0.00006
Si1 0.00651 0.00937 -0.01138
Si2 0.00158 -0.00099 0.00580
Si3 -0.00036 -0.00025 0.00352
Si4 0.03002 -0.02618 0.00003
Si5 0.05107 0.02233 -0.02097
Si6 0.00222 0.00006 -0.00168
Si7 -0.00077 0.00114 -0.00081
Si8 0.00090 0.00238 -0.00290
Si9 -0.00036 -0.00235 -0.00281
Si10 0.00134 -0.00053 0.00039
Si11 -0.00097 0.00082 0.00403
Si12 -0.00101 0.00152 -0.00245
Si13 0.00926 0.00785 0.00428
Si14 0.00107 -0.00069 0.00490
Si15 -0.00076 0.00052 0.00433
Si16 0.01796 -0.01738 -0.00436
Si17 0.00149 0.00645 0.00270
Si18 0.00160 -0.00171 -0.00077
Si19 -0.00141 0.00069 0.00002
Si20 0.00017 -0.00181 -0.00265
Si21 0.00144 0.00166 -0.00257
Si22 0.00097 -0.00051 0.00032
Si23 -0.00084 -0.00025 0.00183
Si24 0.00186 -0.00161 -0.00083
Ni1 -0.00048 0.01228 -0.00134
Ni2 -0.00033 -0.00008 0.00112
Ni3 0.00029 -0.00290 0.00038
Ni4 -0.00290 -0.00670 0.02330
Ni5 0.00039 0.00003 -0.00223
Ni6 0.04904 0.00917 0.01711
Ni7 -0.00103 0.00068 -0.00088
Ni8 0.00036 -0.00069 -0.00018
Ni9 -0.00020 0.00029 -0.00091
Ni10 -0.00086 0.00006 -0.00216
Ni11 0.00038 -0.00060 -0.00094
Ni12 0.00040 0.00018 -0.00082
Ni13 -0.15780 -0.00003 -0.01173
Ni14 0.00072 -0.00026 -0.00044
Ni15 0.00090 -0.00425 -0.01151
Ni16 0.00112 -0.00181 0.00202
Ni17 -0.00073 0.00095 -0.00344
Ni18 -0.00997 -0.00243 0.00387
Ni19 -0.00059 0.00004 -0.00218
Ni20 -0.00119 -0.00078 0.00249
Ni21 -0.00001 0.00013 -0.00151
Ni22 0.00057 -0.00129 -0.00158
Ni23 -0.00104 0.00048 -0.00008
Ni24 0.00028 -0.00039 -0.00318
In1 -0.00041 0.00032 -0.00147
In2 -0.00007 -0.00182 0.00041
In3 0.00425 -0.00414 -0.00641
In4 -0.00373 -0.00117 -0.00444
In5 -0.00217 0.00023 0.00359
In6 -0.00060 0.00056 0.00369
In7 0.00092 0.00083 0.00984
In8 0.00030 -0.00070 0.00082
In9 0.00027 -0.00013 -0.00343
In10 -0.00026 -0.00259 0.00541
In11 0.00373 -0.00120 -0.00552
In12 -0.00320 -0.00097 -0.00119
In13 -0.00104 0.00202 0.00246
In14 -0.00021 0.00289 0.00643
In15 0.00059 0.00168 0.00470
In16 0.00130 0.00161 0.00196

Ni13 moved by -0.01500 0.00001 -0.00006
Si1 -0.00766 -0.00942 0.00914
Si2 0.00162 -0.00074 0.00568
Si3 -0.00064 0.00021 0.00346
Si4 -0.02804 0.02490 -0.00333
Si5 -0.05164 -0.01936 0.01811
Si6 0.00053 -0.00096 -0.00075
Si7 -0.00090 0.00105 -0.00088
Si8 -0.00031 -0.00131 -0.00468
Si9 -0.00265 -0.00210 -0.00234
Si10 0.00115 -0.00046 0.00025
Si11 -0.00113 0.00068 0.00376
Si12 -0.00177 0.00073 -0.00301
Si13 -0.00867 -0.00734 -0.00750
Si14 0.00102 -0.00109 0.00520
Si15 -0.00067 0.00029 0.00382
Si16 -0.01948 0.01911 0.00106
Si17 -0.00472 -0.00393 -0.00312
Si18 0.00163 -0.00092 -0.00216
Si19 -0.00127 0.00076 -0.00005
Si20 0.00053 0.00000 -0.00273
Si21 0.00091 0.00189 -0.00237
Si22 0.00104 -0.00048 0.00012
Si23 -0.00063 -0.00016 0.00183
Si24 0.00272 -0.00174 -0.00215
Ni1 0.00171 -0.01357 0.00091
Ni2 -0.00020 0.00034 0.00100
Ni3 -0.00045 0.00180 -0.00156
Ni4 0.00366 0.00815 -0.01976
Ni5 -0.00118 0.00043 -0.00298
Ni6 -0.05350 -0.00860 -0.01339
Ni7 -0.00101 0.00065 -0.00053
Ni8 0.00162 -0.00143 0.00415
Ni9 -0.00019 0.00010 -0.00124
Ni10 -0.00101 -0.00002 -0.00170
Ni11 0.00033 -0.00061 -0.00071
Ni12 0.00040 0.00006 -0.00076
Ni13 0.15802 -0.00146 0.01406
Ni14 0.00031 0.00004 -0.00003
Ni15 0.00015 0.00580 0.01125
Ni16 -0.00165 0.00423 0.00065
Ni17 0.00067 0.00042 -0.00174
Ni18 0.00898 0.00248 0.00276
Ni19 -0.00065 -0.00004 -0.00195
Ni20 -0.00029 -0.00106 -0.00196
Ni21 -0.00012 0.00019 -0.00135
Ni22 0.00062 -0.00123 -0.00159
Ni23 -0.00066 0.00017 0.00032
Ni24 0.00021 -0.00031 -0.00312
In1 0.00074 -0.00105 -0.00367
In2 0.00131 0.00161 -0.00189
In3 0.00425 -0.00401 -0.00629
In4 -0.00380 -0.00145 -0.00466
In5 -0.00208 0.00021 0.00371
In6 -0.00061 0.00046 0.00373
In7 0.00096 0.00072 0.00964
In8 0.00038 -0.00082 0.00097
In9 -0.00091 0.00059 -0.00284
In10 0.00182 0.00117 -0.00587
In11 0.00382 -0.00110 -0.00551
In12 -0.00318 -0.00089 -0.00110
In13 -0.00114 0.00192 0.00243
In14 -0.00010 0.00301 0.00653
In15 0.00060 0.00176 0.00470
In16 0.00125 0.00175 0.00202

Ni13 moved by -0.00338 0.01462 -0.00001
Si1 0.00711 0.01125 -0.00755
Si2 0.00146 -0.00085 0.00571
Si3 -0.00038 0.00003 0.00329
Si4 -0.03049 0.02304 -0.00329
Si5 0.00381 0.00460 -0.00393
Si6 0.00165 0.00036 -0.00067
Si7 -0.00083 0.00110 -0.00088
Si8 -0.00077 0.00004 -0.00402
Si9 -0.00151 -0.00077 -0.00196
Si10 0.00121 -0.00051 0.00026
Si11 -0.00106 0.00080 0.00378
Si12 -0.00153 0.00060 -0.00348
Si13 0.00609 0.00835 0.00789
Si14 0.00127 -0.00085 0.00525
Si15 -0.00096 0.00042 0.00395
Si16 -0.02248 0.01522 0.00080
Si17 0.00556 0.04783 0.01603
Si18 0.00121 -0.00135 -0.00219
Si19 -0.00130 0.00068 -0.00001
Si20 0.00195 0.00006 -0.00289
Si21 0.00146 0.00229 -0.00223
Si22 0.00100 -0.00041 0.00017
Si23 -0.00072 -0.00027 0.00187
Si24 0.00217 -0.00118 -0.00207
Ni1 0.01284 0.00106 -0.00001
Ni2 -0.00047 0.00025 0.00116
Ni3 -0.00279 -0.00098 -0.00140
Ni4 -0.00614 -0.00262 -0.02239
Ni5 -0.00071 0.00110 -0.00291
Ni6 -0.00037 -0.00873 0.00208
Ni7 -0.00097 0.00069 -0.00071
Ni8 0.00167 -0.00198 0.00436
Ni9 -0.00023 0.00020 -0.00098
Ni10 -0.00090 -0.00005 -0.00192
Ni11 0.00031 -0.00063 -0.00080
Ni12 0.00044 0.00010 -0.00076
Ni13 0.03633 -0.14837 0.02253
Ni14 0.00030 -0.00027 -0.00037
Ni15 -0.00501 -0.00106 0.01007
Ni16 -0.00294 0.00186 0.00047
Ni17 0.00039 0.00005 -0.00169
Ni18 -0.00378 0.05305 -0.01325
Ni19 -0.00063 0.00000 -0.00185
Ni20 -0.00036 -0.00140 -0.00197
Ni21 -0.00005 0.00019 -0.00167
Ni22 0.00062 -0.00108 -0.00148
Ni23 -0.00061 0.00023 0.00082
Ni24 0.00020 -0.00029 -0.00313
In1 -0.00025 0.00012 -0.00237
In2 -0.00063 -0.00098 -0.00199
In3 0.00427 -0.00400 -0.00631
In4 -0.00374 -0.00134 -0.00467
In5 -0.00211 0.00008 0.00360
In6 -0.00059 0.00051 0.00371
In7 0.00091 0.00074 0.00968
In8 0.00037 -0.00080 0.00091
In9 0.00034 -0.00025 -0.00413
In10 -0.00099 -0.00224 -0.00579
In11 0.00381 -0.00115 -0.00546
In12 -0.00321 -0.00089 -0.00111
In13 -0.00101 0.00193 0.00247
In14 -0.00013 0.00299 0.00661
In15 0.00061 0.00174 0.00469
In16 0.00128 0.00172 0.00213

Ni13 moved by 0.00338 -0.01462 0.00001
Si1 -0.00795 -0.01094 0.00493
Si2 0.00174 -0.00088 0.00577
Si3 -0.00063 -0.00007 0.00370
Si4 0.03279 -0.02402 -0.00001
Si5 -0.00729 -0.00320 0.00257
Si6 0.00109 -0.00128 -0.00176
Si7 -0.00084 0.00108 -0.00082
Si8 0.00136 0.00103 -0.00368
Si9 -0.00149 -0.00368 -0.00319
Si10 0.00128 -0.00048 0.00038
Si11 -0.00105 0.00071 0.00402
Si12 -0.00125 0.00166 -0.00197
Si13 -0.00530 -0.00749 -0.01080
Si14 0.00081 -0.00093 0.00486
Si15 -0.00047 0.00039 0.00419
Si16 0.02080 -0.01366 -0.00410
Si17 -0.00955 -0.04818 -0.01777
Si18 0.00202 -0.00130 -0.00074
Si19 -0.00138 0.00077 -0.00002
Si20 -0.00124 -0.00186 -0.00237
Si21 0.00090 0.00126 -0.00271
Si22 0.00100 -0.00057 0.00026
Si23 -0.00075 -0.00013 0.00179
Si24 0.00240 -0.00217 -0.00092
Ni1 -0.01176 -0.00253 -0.00044
Ni2 -0.00007 0.00000 0.00098
Ni3 0.00262 -0.00009 0.00021
Ni4 0.00710 0.00433 0.02604
Ni5 -0.00006 -0.00061 -0.00230
Ni6 -0.00145 0.01008 0.00292
Ni7 -0.00106 0.00064 -0.00069
Ni8 0.00032 -0.00014 -0.00040
Ni9 -0.00017 0.00020 -0.00117
Ni10 -0.00097 0.00009 -0.00194
Ni11 0.00039 -0.00058 -0.00085
Ni12 0.00035 0.00014 -0.00082
Ni13 -0.03578 0.14708 -0.02036
Ni14 0.00073 0.00005 -0.00010
Ni15 0.00599 0.00244 -0.01039
Ni16 0.00238 0.00052 0.00220
Ni17 -0.00044 0.00133 -0.00349
Ni18 0.00289 -0.05027 0.01859
Ni19 -0.00061 0.00000 -0.00228
Ni20 -0.00113 -0.00046 0.00251
Ni21 -0.00008 0.00013 -0.00119
Ni22 0.00058 -0.00143 -0.00169
Ni23 -0.00110 0.00042 -0.00059
Ni24 0.00030 -0.00041 -0.00317
In1 0.00058 -0.00088 -0.00278
In2 0.00192 0.00083 0.00050
In3 0.00422 -0.00415 -0.00639
In4 -0.00379 -0.00127 -0.00442
In5 -0.00214 0.00035 0.00369
In6 -0.00062 0.00051 0.00370
In7 0.00097 0.00081 0.00981
In8 0.00031 -0.00072 0.00088
In9 -0.00100 0.00070 -0.00212
In10 0.00247 0.00072 0.00534
In11 0.00374 -0.00116 -0.00556
In12 -0.00317 -0.00097 -0.00119
In13 -0.00118 0.00200 0.00243
In14 -0.00018 0.00291 0.00636
In15 0.00058 0.00170 0.00470
In16 0.00127 0.00163 0.00185

Ni13 moved by -0.00113 -0.00078 0.01494
Si1 -0.01314 -0.01701 0.01228
Si2 0.00158 -0.00087 0.00518
Si3 -0.00033 0.00048 0.00302
Si4 0.00470 -0.00307 0.00468
Si5 -0.02690 -0.00613 0.01101
Si6 0.00225 -0.00123 0.00067
Si7 -0.00098 0.00115 -0.00080
Si8 -0.00024 0.00106 -0.00174
Si9 -0.00096 -0.00235 -0.00151
Si10 0.00121 -0.00053 0.00006
Si11 -0.00094 0.00080 0.00416
Si12 -0.00058 0.00181 -0.00203
Si13 0.01044 0.01149 0.00993
Si14 0.00130 -0.00114 0.00407
Si15 -0.00125 0.00015 0.00358
Si16 -0.00618 0.00578 -0.00001
Si17 -0.00287 0.01642 0.00750
Si18 0.00090 -0.00070 -0.00539
Si19 -0.00125 0.00063 -0.00022
Si20 -0.00010 -0.00062 -0.00094
Si21 0.00126 0.00222 -0.00133
Si22 0.00102 -0.00042 -0.00002
Si23 -0.00066 -0.00025 0.00205
Si24 0.00155 -0.00250 -0.00113
Ni1 -0.00017 -0.00082 -0.00308
Ni2 -0.00029 0.00033 0.00311
Ni3 0.00267 -0.00166 -0.00087
Ni4 0.02140 -0.01717 0.05383
Ni5 -0.00057 0.00029 0.00081
Ni6 0.01012 0.00204 -0.00131
Ni7 -0.00098 0.00062 -0.00079
Ni8 -0.00142 0.00084 -0.00349
Ni9 -0.00005 0.00019 -0.00106
Ni10 -0.00130 -0.00008 -0.00174
Ni11 0.00031 -0.00070 -0.00108
Ni12 0.00025 0.00031 -0.00062
Ni13 -0.00017 0.02597 -0.15760
Ni14 0.00036 -0.00021 0.00197
Ni15 -0.00890 0.00722 0.02226
Ni16 -0.00165 0.00265 0.00093
Ni17 -0.00067 0.00126 -0.00720
Ni18 0.00253 -0.01815 0.00186
Ni19 -0.00055 -0.00005 -0.00229
Ni20 0.00180 -0.00294 -0.00378
Ni21 0.00001 0.00000 -0.00120
Ni22 0.00072 -0.00092 -0.00136
Ni23 -0.00113 0.00016 0.00073
Ni24 0.00021 -0.00037 -0.00290
In1 0.00040 -0.00234 -0.00129
In2 -0.00020 0.00092 -0.00127
In3 0.00424 -0.00423 -0.00635
In4 -0.00369 -0.00141 -0.00445
In5 -0.00261 0.00047 0.00376
In6 -0.00075 0.00054 0.00387
In7 0.00102 0.00086 0.00993
In8 0.00070 -0.00060 0.00107
In9 0.00141 0.00037 -0.00174
In10 0.00566 -0.00419 0.03949
In11 0.00382 -0.00105 -0.00554
In12 -0.00315 -0.00105 -0.00101
In13 -0.00104 0.00174 0.00243
In14 -0.00007 0.00294 0.00644
In15 0.00057 0.00168 0.00467
In16 0.00135 0.00133 0.00177

Ni13 moved by 0.00113 0.00078 -0.01494
Si1 0.01162 0.01664 -0.01447
Si2 0.00161 -0.00084 0.00633
Si3 -0.00065 -0.00050 0.00394
Si4 -0.00484 0.00375 -0.00845
Si5 0.02428 0.00794 -0.01254
Si6 0.00053 0.00030 -0.00309
Si7 -0.00069 0.00104 -0.00089
Si8 0.00084 -0.00001 -0.00584
Si9 -0.00203 -0.00209 -0.00366
Si10 0.00127 -0.00046 0.00057
Si11 -0.00116 0.00071 0.00364
Si12 -0.00219 0.00045 -0.00341
Si13 -0.00958 -0.01049 -0.01296
Si14 0.00080 -0.00066 0.00604
Si15 -0.00020 0.00064 0.00455
Si16 0.00652 -0.00568 -0.00348
Si17 -0.00040 -0.01414 -0.00790
Si18 0.00227 -0.00190 0.00249
Si19 -0.00143 0.00081 0.00020
Si20 0.00082 -0.00116 -0.00432
Si21 0.00110 0.00133 -0.00351
Si22 0.00098 -0.00056 0.00046
Si23 -0.00081 -0.00015 0.00161
Si24 0.00301 -0.00088 -0.00188
Ni1 0.00140 -0.00063 0.00265
Ni2 -0.00023 -0.00007 -0.00104
Ni3 -0.00284 0.00058 -0.00029
Ni4 -0.01917 0.01762 -0.04770
Ni5 -0.00018 0.00017 -0.00597
Ni6 -0.01224 -0.00066 0.00639
Ni7 -0.00105 0.00071 -0.00062
Ni8 0.00334 -0.00292 0.00738
Ni9 -0.00035 0.00021 -0.00110
Ni10 -0.00057 0.00012 -0.00213
Ni11 0.00039 -0.00052 -0.00057
Ni12 0.00054 -0.00006 -0.00097
Ni13 0.00039 -0.02759 0.15712
Ni14 0.00066 -0.00002 -0.00249
Ni15 0.00918 -0.00518 -0.02134
Ni16 0.00109 -0.00025 0.00175
Ni17 0.00061 0.00012 0.00208
Ni18 -0.00368 0.01879 0.00484
Ni19 -0.00069 0.00004 -0.00185
Ni20 -0.00322 0.00102 0.00417
Ni21 -0.00014 0.00032 -0.00167
Ni22 0.00049 -0.00159 -0.00183
Ni23 -0.00054 0.00046 -0.00050
Ni24 0.00029 -0.00034 -0.00340
In1 0.00001 0.00158 -0.00393
In2 0.00145 -0.00110 -0.00022
In3 0.00425 -0.00392 -0.00635
In4 -0.00384 -0.00121 -0.00463
In5 -0.00164 -0.00003 0.00354
In6 -0.00046 0.00049 0.00356
In7 0.00086 0.00069 0.00957
In8 -0.00001 -0.00091 0.00071
In9 -0.00202 0.00003 -0.00458
In10 -0.00469 0.00310 -0.04322
In11 0.00374 -0.00125 -0.00548
In12 -0.00324 -0.00080 -0.00127
In13 -0.00114 0.00219 0.00249
In14 -0.00024 0.00295 0.00653
In15 0.00063 0.00175 0.00472
In16 0.00121 0.00203 0.00220

Ni14 moved by 0.01500 -0.00001 0.00006
Si1 -0.00032 0.00016 -0.00131
Si2 0.00836 0.00775 -0.00427
Si3 0.03054 -0.02662 0.00557
Si4 0.00016 -0.00006 -0.00172
Si5 -0.00093 0.00126 -0.00105
Si6 0.04910 0.01906 -0.01875
Si7 -0.00037 0.00284 -0.00025
Si8 0.00037 0.00058 -0.00386
Si9 -0.00146 -0.00223 -0.00254
Si10 0.00237 -0.00053 0.00013
Si11 -0.00089 0.00097 0.00414
Si12 -0.00133 0.00111 -0.00269
Si13 0.00018 0.00033 -0.00189
Si14 0.00984 0.00769 0.01097
Si15 0.01624 -0.01610 0.00192
Si16 0.00008 0.00029 -0.00139
Si17 -0.00155 0.00084 0.00035
Si18 0.00436 0.00444 0.00166
Si19 -0.00145 -0.00049 0.00006
Si20 0.00030 -0.00090 -0.00271
Si21 0.00119 0.00178 -0.00240
Si22 0.00130 -0.00006 0.00032
Si23 -0.00109 -0.00035 0.00250
Si24 0.00231 -0.00171 -0.00152
Ni1 0.00056 -0.00093 -0.00014
Ni2 -0.00142 0.01277 0.00043
Ni3 0.00003 -0.00053 -0.00044
Ni4 0.00059 0.00079 0.00169
Ni5 0.05244 0.00909 0.01324
Ni6 -0.00026 0.00046 0.00274
Ni7 -0.00196 0.00095 -0.00290
Ni8 0.00099 -0.00103 0.00183
Ni9 0.00023 -0.00247 -0.00024
Ni10 -0.00421 -0.00639 0.01816
Ni11 0.00041 -0.00060 -0.00068
Ni12 0.00031 0.00030 -0.00143
Ni13 0.00055 -0.00094 0.00046
Ni14 -0.15510 0.00075 -0.01395
Ni15 0.00055 0.00068 -0.00031
Ni16 -0.00036 0.00121 0.00129
Ni17 -0.00923 -0.00117 -0.00229
Ni18 -0.00127 0.00052 0.00234
Ni19 -0.00093 0.00005 0.00017
Ni20 -0.00077 -0.00092 0.00041
Ni21 0.00025 -0.00623 -0.01439
Ni22 0.00218 -0.00405 -0.00082
Ni23 -0.00079 0.00031 0.00003
Ni24 0.00031 -0.00015 -0.00337
In1 -0.00040 -0.00197 -0.00137
In2 -0.00007 0.00051 0.00027
In3 0.00425 -0.00405 -0.00635
In4 -0.00384 -0.00133 -0.00463
In5 -0.00217 0.00023 0.00367
In6 -0.00061 0.00055 0.00361
In7 0.00093 0.00078 0.00968
In8 0.00038 -0.00072 0.00089
In9 -0.00139 -0.00179 0.00268
In10 0.00124 -0.00098 -0.00055
In11 0.00379 -0.00124 -0.00555
In12 -0.00321 -0.00096 -0.00111
In13 -0.00108 0.00198 0.00243
In14 -0.00012 0.00297 0.00652
In15 0.00068 0.00177 0.00475
In16 0.00122 0.00169 0.00196

Ni14 moved by -0.01500 0.00001 -0.00006
Si1 -0.00032 0.00033 -0.00152
Si2 -0.00464 -0.00897 0.01520
Si3 -0.03349 0.02843 0.00110
Si4 0.00000 0.00051 -0.00188
Si5 -0.00255 0.00023 -0.00027
Si6 -0.04914 -0.02141 0.01780
Si7 -0.00129 -0.00064 -0.00156
Si8 0.00022 0.00048 -0.00382
Si9 -0.00154 -0.00222 -0.00261
Si10 0.00012 -0.00045 0.00052
Si11 -0.00121 0.00054 0.00367
Si12 -0.00145 0.00115 -0.00277
Si13 0.00024 -0.00005 -0.00157
Si14 -0.00790 -0.00969 -0.00107
Si15 -0.01618 0.01560 0.00617
Si16 0.00001 0.00001 -0.00200
Si17 -0.00171 0.00166 -0.00073
Si18 -0.00121 -0.00712 -0.00457
Si19 -0.00122 0.00194 -0.00007
Si20 0.00041 -0.00091 -0.00266
Si21 0.00116 0.00178 -0.00253
Si22 0.00069 -0.00093 0.00012
Si23 -0.00038 -0.00006 0.00116
Si24 0.00225 -0.00164 -0.00146
Ni1 0.00068 -0.00049 -0.00023
Ni2 0.00088 -0.01268 0.00175
Ni3 -0.00014 -0.00059 -0.00080
Ni4 0.00039 0.00064 0.00194
Ni5 -0.05095 -0.00786 -0.01719
Ni6 -0.00195 0.00089 0.00223
Ni7 -0.00009 0.00040 0.00148
Ni8 0.00100 -0.00108 0.00210
Ni9 -0.00056 0.00284 -0.00198
Ni10 0.00259 0.00644 -0.02194
Ni11 0.00030 -0.00061 -0.00098
Ni12 0.00047 -0.00005 -0.00016
Ni13 0.00014 -0.00059 0.00073
Ni14 0.15680 -0.00121 0.01235
Ni15 0.00049 0.00075 -0.00017
Ni16 -0.00017 0.00120 0.00128
Ni17 0.00907 0.00291 -0.00290
Ni18 0.00017 -0.00010 0.00427
Ni19 -0.00032 -0.00006 -0.00430
Ni20 -0.00072 -0.00092 0.00012
Ni21 -0.00042 0.00644 0.01130
Ni22 -0.00101 0.00152 -0.00244
Ni23 -0.00092 0.00034 0.00020
Ni24 0.00018 -0.00055 -0.00295
In1 0.00073 0.00125 -0.00376
In2 0.00130 -0.00072 -0.00173
In3 0.00424 -0.00409 -0.00635
In4 -0.00369 -0.00128 -0.00447
In5 -0.00208 0.00020 0.00363
In6 -0.00060 0.00048 0.00381
In7 0.00096 0.00076 0.00980
In8 0.00030 -0.00080 0.00090
In9 0.00066 0.00226 -0.00907
In10 0.00023 -0.00043 -0.00004
In11 0.00376 -0.00107 -0.00547
In12 -0.00317 -0.00090 -0.00119
In13 -0.00110 0.00196 0.00246
In14 -0.00019 0.00292 0.00644
In15 0.00052 0.00166 0.00465
In16 0.00133 0.00166 0.00202

Ni14 moved by -0.00338 0.01462 -0.00001
Si1 -0.00039 0.00022 -0.00149
Si2 0.00813 0.00973 -0.00019
Si3 -0.03577 0.02582 0.00105
Si4 0.00023 0.00027 -0.00206
Si5 -0.00141 0.00170 -0.00028
Si6 0.00664 0.00367 -0.00442
Si7 -0.00193 0.00065 -0.00090
Si8 0.00031 0.00060 -0.00383
Si9 -0.00151 -0.00224 -0.00265
Si10 0.00102 0.00066 0.00057
Si11 -0.00102 0.00033 0.00326
Si12 -0.00143 0.00120 -0.00279
Si13 0.00040 0.00017 -0.00159
Si14 0.00786 0.00754 0.01493
Si15 -0.01906 0.01197 0.00606
Si16 -0.00024 0.00018 -0.00179
Si17 -0.00208 0.00127 -0.00085
Si18 0.01034 0.05181 0.01757
Si19 0.00019 0.00153 -0.00072
Si20 0.00038 -0.00094 -0.00268
Si21 0.00114 0.00179 -0.00251
Si22 0.00130 -0.00009 0.00014
Si23 -0.00058 -0.00002 0.00155
Si24 0.00225 -0.00170 -0.00148
Ni1 0.00040 -0.00054 -0.00006
Ni2 0.01245 0.00204 0.00184
Ni3 -0.00008 -0.00057 -0.00056
Ni4 0.00054 0.00063 0.00177
Ni5 -0.00043 -0.00921 -0.00288
Ni6 -0.00152 0.00143 0.00227
Ni7 -0.00055 -0.00020 0.00147
Ni8 0.00099 -0.00105 0.00189
Ni9 -0.00276 -0.00005 -0.00197
Ni10 -0.00644 -0.00479 -0.02200
Ni11 0.00037 -0.00056 -0.00097
Ni12 0.00047 0.00025 -0.00060
Ni13 0.00016 -0.00092 0.00051
Ni14 0.03664 -0.15069 0.01147
Ni15 0.00053 0.00079 -0.00042
Ni16 -0.00023 0.00135 0.00144
Ni17 -0.00338 0.05083 -0.01676
Ni18 -0.00007 -0.00042 0.00428
Ni19 -0.00052 -0.00026 -0.00433
Ni20 -0.00071 -0.00096 0.00036
Ni21 -0.00640 -0.00090 0.01130
Ni22 -0.00252 -0.00047 -0.00232
Ni23 -0.00090 0.00038 0.00023
Ni24 0.00048 -0.00046 -0.00250
In1 -0.00132 -0.00134 -0.00372
In2 0.00020 0.00033 -0.00044
In3 0.00421 -0.00406 -0.00639
In4 -0.00370 -0.00126 -0.00449
In5 -0.00217 0.00021 0.00362
In6 -0.00059 0.00054 0.00376
In7 0.00096 0.00074 0.00976
In8 0.00036 -0.00075 0.00092
In9 -0.00203 -0.00128 -0.00900
In10 0.00148 -0.00122 -0.00135
In11 0.00373 -0.00105 -0.00541
In12 -0.00314 -0.00091 -0.00112
In13 -0.00108 0.00195 0.00238
In14 -0.00013 0.00295 0.00653
In15 0.00060 0.00176 0.00459
In16 0.00135 0.00164 0.00202

Ni14 moved by 0.00338 -0.01462 0.00001
Si1 -0.00024 0.00028 -0.00134
Si2 -0.00474 -0.01127 0.01147
Si3 0.03252 -0.02437 0.00561
Si4 -0.00007 0.00018 -0.00153
Si5 -0.00206 -0.00019 -0.00105
Si6 -0.00389 -0.00448 0.00202
Si7 0.00026 0.00153 -0.00078
Si8 0.00028 0.00047 -0.00385
Si9 -0.00150 -0.00221 -0.00249
Si10 0.00146 -0.00165 0.00008
Si11 -0.00109 0.00117 0.00453
Si12 -0.00134 0.00106 -0.00267
Si13 0.00002 0.00012 -0.00187
Si14 -0.00618 -0.00995 -0.00541
Si15 0.01924 -0.01232 0.00203
Si16 0.00032 0.00013 -0.00160
Si17 -0.00118 0.00125 0.00046
Si18 -0.00635 -0.05146 -0.01903
Si19 -0.00288 -0.00010 0.00058
Si20 0.00034 -0.00088 -0.00269
Si21 0.00121 0.00177 -0.00242
Si22 0.00070 -0.00088 0.00030
Si23 -0.00089 -0.00039 0.00213
Si24 0.00231 -0.00166 -0.00150
Ni1 0.00084 -0.00087 -0.00033
Ni2 -0.01283 -0.00175 0.00034
Ni3 -0.00003 -0.00055 -0.00069
Ni4 0.00044 0.00079 0.00186
Ni5 -0.00074 0.00970 -0.00236
Ni6 -0.00071 -0.00011 0.00270
Ni7 -0.00150 0.00155 -0.00290
Ni8 0.00099 -0.00106 0.00204
Ni9 0.00241 0.00039 -0.00025
Ni10 0.00463 0.00460 0.01822
Ni11 0.00034 -0.00066 -0.00068
Ni12 0.00032 0.00001 -0.00099
Ni13 0.00054 -0.00061 0.00068
Ni14 -0.03519 0.14990 -0.01300
Ni15 0.00051 0.00065 -0.00005
Ni16 -0.00030 0.00105 0.00114
Ni17 0.00311 -0.05182 0.01282
Ni18 -0.00104 0.00084 0.00233
Ni19 -0.00072 0.00026 0.00020
Ni20 -0.00077 -0.00088 0.00018
Ni21 0.00637 0.00129 -0.01439
Ni22 0.00373 -0.00202 -0.00093
Ni23 -0.00082 0.00027 0.00000
Ni24 0.00000 -0.00023 -0.00381
In1 0.00160 0.00056 -0.00141
In2 0.00104 -0.00052 -0.00102
In3 0.00429 -0.00409 -0.00630
In4 -0.00382 -0.00136 -0.00461
In5 -0.00207 0.00022 0.00368
In6 -0.00061 0.00049 0.00365
In7 0.00092 0.00080 0.00972
In8 0.00032 -0.00077 0.00087
In9 0.00138 0.00184 0.00261
In10 0.00001 -0.00018 0.00075
In11 0.00382 -0.00125 -0.00561
In12 -0.00324 -0.00095 -0.00117
In13 -0.00110 0.00198 0.00252
In14 -0.00018 0.00294 0.00644
In15 0.00060 0.00169 0.00481
In16 0.00120 0.00172 0.00196

Ni14 moved by -0.00113 -0.00078 0.01494
Si1 -0.00028 0.00025 -0.00215
Si2 -0.00875 -0.01584 0.01860
Si3 0.00432 -0.00356 0.00980
Si4 0.00014 0.00068 -0.00237
Si5 -0.00105 0.00005 0.00111
Si6 -0.02362 -0.00730 0.01028
Si7 -0.00108 0.00154 0.00083
Si8 0.00013 0.00065 -0.00356
Si9 -0.00160 -0.00223 -0.00276
Si10 0.00153 -0.00101 0.00139
Si11 -0.00050 0.00137 0.00434
Si12 -0.00143 0.00121 -0.00244
Si13 0.00044 -0.00008 -0.00269
Si14 0.01148 0.01084 0.01638
Si15 -0.00694 0.00585 0.00594
Si16 -0.00035 -0.00004 -0.00230
Si17 -0.00224 0.00174 -0.00416
Si18 0.00091 0.01581 0.00674
Si19 -0.00197 0.00069 0.00161
Si20 0.00050 -0.00103 -0.00269
Si21 0.00115 0.00186 -0.00268
Si22 0.00065 -0.00016 0.00164
Si23 -0.00083 -0.00102 0.00254
Si24 0.00242 -0.00172 -0.00119
Ni1 0.00073 -0.00051 0.00211
Ni2 -0.00165 -0.00046 -0.00144
Ni3 0.00001 -0.00046 -0.00054
Ni4 0.00026 0.00052 0.00203
Ni5 0.01088 0.00155 -0.00629
Ni6 -0.00139 0.00081 0.00602
Ni7 -0.00251 0.00221 -0.00612
Ni8 0.00110 -0.00106 0.00192
Ni9 0.00217 -0.00139 -0.00218
Ni10 0.01692 -0.01299 0.04470
Ni11 0.00049 -0.00091 -0.00113
Ni12 0.00007 0.00021 -0.00045
Ni13 0.00013 -0.00092 0.00285
Ni14 -0.00003 0.01749 -0.15650
Ni15 0.00044 0.00063 -0.00012
Ni16 -0.00006 0.00140 0.00160
Ni17 0.00310 -0.01725 -0.00440
Ni18 -0.00121 0.00081 -0.00133
Ni19 0.00126 -0.00156 -0.00562
Ni20 -0.00080 -0.00097 0.00007
Ni21 -0.00960 0.00825 0.02208
Ni22 -0.00082 0.00024 -0.00204
Ni23 -0.00091 0.00039 0.00023
Ni24 0.00017 -0.00005 -0.00293
In1 -0.00060 0.00061 -0.00311
In2 0.00066 -0.00200 0.00050
In3 0.00415 -0.00431 -0.00646
In4 -0.00389 -0.00122 -0.00444
In5 -0.00203 0.00013 0.00375
In6 -0.00025 0.00068 0.00404
In7 0.00040 0.00102 0.00988
In8 0.00030 -0.00079 0.00096
In9 0.00537 -0.00406 0.03973
In10 0.00235 -0.00025 0.00112
In11 0.00392 -0.00139 -0.00562
In12 -0.00307 -0.00079 -0.00104
In13 -0.00095 0.00198 0.00243
In14 -0.00037 0.00265 0.00679
In15 0.00097 0.00157 0.00487
In16 0.00128 0.00162 0.00188

Ni14 moved by 0.00113 0.00078 -0.01494
Si1 -0.00035 0.00023 -0.00071
Si2 0.01283 0.01497 -0.00780
Si3 -0.00500 0.00326 -0.00264
Si4 0.00001 -0.00024 -0.00120
Si5 -0.00245 0.00147 -0.00245
Si6 0.02553 0.00609 -0.01250
Si7 -0.00056 0.00067 -0.00264
Si8 0.00045 0.00042 -0.00413
Si9 -0.00139 -0.00222 -0.00238
Si10 0.00096 0.00003 -0.00073
Si11 -0.00161 0.00011 0.00346
Si12 -0.00134 0.00105 -0.00303
Si13 -0.00003 0.00037 -0.00078
Si14 -0.00980 -0.01333 -0.00666
Si15 0.00527 -0.00486 0.00230
Si16 0.00045 0.00036 -0.00108
Si17 -0.00098 0.00073 0.00373
Si18 0.00232 -0.01820 -0.00966
Si19 -0.00072 0.00074 -0.00176
Si20 0.00021 -0.00078 -0.00268
Si21 0.00121 0.00169 -0.00224
Si22 0.00132 -0.00080 -0.00134
Si23 -0.00063 0.00061 0.00113
Si24 0.00214 -0.00163 -0.00180
Ni1 0.00050 -0.00092 -0.00243
Ni2 0.00112 0.00073 0.00361
Ni3 -0.00011 -0.00067 -0.00070
Ni4 0.00073 0.00091 0.00162
Ni5 -0.01177 -0.00111 0.00096
Ni6 -0.00085 0.00054 -0.00110
Ni7 0.00052 -0.00091 0.00479
Ni8 0.00088 -0.00105 0.00201
Ni9 -0.00249 0.00172 -0.00004
Ni10 -0.01994 0.01387 -0.05096
Ni11 0.00021 -0.00031 -0.00056
Ni12 0.00070 0.00007 -0.00112
Ni13 0.00057 -0.00060 -0.00160
Ni14 0.00137 -0.01736 0.15774
Ni15 0.00060 0.00081 -0.00034
Ni16 -0.00047 0.00099 0.00099
Ni17 -0.00312 0.01843 -0.00087
Ni18 0.00011 -0.00040 0.00787
Ni19 -0.00257 0.00161 0.00165
Ni20 -0.00069 -0.00087 0.00047
Ni21 0.01030 -0.00864 -0.02644
Ni22 0.00201 -0.00276 -0.00122
Ni23 -0.00081 0.00027 0.00001
Ni24 0.00029 -0.00063 -0.00337
In1 0.00091 -0.00137 -0.00200
In2 0.00050 0.00182 -0.00189
In3 0.00435 -0.00383 -0.00625
In4 -0.00363 -0.00140 -0.00465
In5 -0.00222 0.00030 0.00354
In6 -0.00096 0.00035 0.00337
In7 0.00151 0.00051 0.00960
In8 0.00039 -0.00073 0.00084
In9 -0.00551 0.00417 -0.04285
In10 -0.00091 -0.00110 -0.00165
In11 0.00362 -0.00091 -0.00541
In12 -0.00332 -0.00108 -0.00125
In13 -0.00123 0.00196 0.00246
In14 0.00007 0.00325 0.00618
In15 0.00022 0.00188 0.00451
In16 0.00127 0.00173 0.00210

Ni15 moved by 0.01500 -0.00001 0.00006
Si1 -0.00067 0.00743 0.00258
Si2 0.00157 -0.00084 0.00576
Si3 -0.00050 -0.00003 0.00345
Si4 0.00191 -0.00115 -0.00085
Si5 -0.00146 0.00034 -0.00015
Si6 0.00153 -0.00034 -0.00138
Si7 -0.00081 0.00107 -0.00089
Si8 0.04822 0.01609 -0.01643
Si9 0.00035 -0.00302 -0.00144
Si10 0.00126 -0.00046 0.00020
Si11 -0.00103 0.00072 0.00386
Si12 -0.00026 0.00039 -0.00248
Si13 0.04754 0.01827 -0.01468
Si14 0.00102 -0.00083 0.00508
Si15 -0.00078 0.00033 0.00408
Si16 0.00639 -0.00340 0.01228
Si17 -0.00136 -0.00013 -0.00127
Si18 0.00170 -0.00134 -0.00140
Si19 -0.00131 0.00075 -0.00009
Si20 0.00044 0.00688 0.00092
Si21 0.00908 -0.00317 0.01445
Si22 0.00097 -0.00054 0.00009
Si23 -0.00085 -0.00018 0.00190
Si24 0.00197 -0.00238 -0.00275
Ni1 0.00082 -0.00313 0.00171
Ni2 -0.00022 0.00009 0.00116
Ni3 0.00237 0.01592 -0.00140
Ni4 0.05528 -0.05696 -0.00226
Ni5 -0.00035 0.00031 -0.00267
Ni6 -0.00068 0.00153 0.00571
Ni7 -0.00107 0.00068 -0.00046
Ni8 0.00158 -0.00283 0.00369
Ni9 -0.00016 0.00013 -0.00114
Ni10 -0.00094 0.00006 -0.00181
Ni11 0.00042 -0.00055 -0.00073
Ni12 0.00040 0.00016 -0.00070
Ni13 0.00072 -0.00635 -0.00876
Ni14 0.00055 -0.00010 -0.00031
Ni15 -0.22466 0.07863 0.00945
Ni16 0.04768 -0.05411 -0.00036
Ni17 -0.00010 0.00069 -0.00227
Ni18 -0.00001 0.00048 0.00173
Ni19 -0.00062 0.00003 -0.00192
Ni20 0.00124 -0.00961 -0.01539
Ni21 0.00001 0.00007 -0.00147
Ni22 0.00055 -0.00119 -0.00150
Ni23 -0.00007 0.00139 0.00334
Ni24 0.00026 -0.00037 -0.00306
In1 0.00001 -0.00041 -0.00224
In2 0.00069 -0.00003 -0.00052
In3 0.00421 -0.00413 -0.00620
In4 -0.00379 -0.00146 -0.00471
In5 -0.00225 0.00050 0.00363
In6 -0.00066 0.00058 0.00365
In7 0.00102 0.00082 0.00964
In8 0.00071 -0.00075 0.00100
In9 -0.00033 0.00044 -0.00297
In10 0.00100 -0.00094 -0.00072
In11 0.00391 -0.00103 -0.00552
In12 -0.00315 -0.00106 -0.00134
In13 -0.00082 0.00163 0.00158
In14 -0.00018 0.00301 0.00646
In15 0.00062 0.00172 0.00462
In16 0.00113 0.00167 0.00223

Ni15 moved by -0.01500 0.00001 -0.00006
Si1 0.00009 -0.00680 -0.00544
Si2 0.00164 -0.00090 0.00572
Si3 -0.00051 -0.00001 0.00352
Si4 -0.00177 0.00159 -0.00274
Si5 -0.00200 0.00113 -0.00128
Si6 0.00122 -0.00056 -0.00105
Si7 -0.00086 0.00112 -0.00081
Si8 -0.05137 -0.01645 0.01012
Si9 -0.00331 -0.00141 -0.00373
Si10 0.00123 -0.00053 0.00044
Si11 -0.00108 0.00079 0.00393
Si12 -0.00248 0.00187 -0.00288
Si13 -0.04381 -0.01643 0.01003
Si14 0.00106 -0.00096 0.00502
Si15 -0.00065 0.00048 0.00406
Si16 -0.00627 0.00370 -0.01597
Si17 -0.00193 0.00268 0.00083
Si18 0.00154 -0.00132 -0.00152
Si19 -0.00137 0.00070 0.00006
Si20 0.00023 -0.00881 -0.00626
Si21 -0.00684 0.00670 -0.01903
Si22 0.00104 -0.00044 0.00034
Si23 -0.00062 -0.00022 0.00176
Si24 0.00259 -0.00101 -0.00024
Ni1 0.00050 0.00163 -0.00205
Ni2 -0.00031 0.00016 0.00097
Ni3 -0.00243 -0.01696 0.00012
Ni4 -0.05220 0.05586 0.00592
Ni5 -0.00044 0.00017 -0.00254
Ni6 -0.00153 -0.00019 -0.00073
Ni7 -0.00096 0.00066 -0.00094
Ni8 0.00025 0.00075 0.00018
Ni9 -0.00024 0.00027 -0.00100
Ni10 -0.00092 -0.00002 -0.00204
Ni11 0.00028 -0.00066 -0.00092
Ni12 0.00039 0.00009 -0.00088
Ni13 -0.00001 0.00471 0.00973
Ni14 0.00048 -0.00013 -0.00016
Ni15 0.22590 -0.07721 -0.01002
Ni16 -0.05012 0.05891 0.00281
Ni17 0.00006 0.00068 -0.00287
Ni18 -0.00110 -0.00006 0.00492
Ni19 -0.00062 -0.00003 -0.00221
Ni20 -0.00265 0.00792 0.01616
Ni21 -0.00015 0.00025 -0.00138
Ni22 0.00064 -0.00132 -0.00166
Ni23 -0.00162 -0.00075 -0.00311
Ni24 0.00024 -0.00033 -0.00325
In1 0.00031 -0.00035 -0.00288
In2 0.00055 -0.00014 -0.00097
In3 0.00428 -0.00403 -0.00650
In4 -0.00374 -0.00116 -0.00439
In5 -0.00200 -0.00005 0.00367
In6 -0.00055 0.00045 0.00378
In7 0.00086 0.00072 0.00986
In8 -0.00002 -0.00076 0.00079
In9 -0.00030 0.00003 -0.00327
In10 0.00047 -0.00049 0.00009
In11 0.00364 -0.00126 -0.00550
In12 -0.00323 -0.00081 -0.00096
In13 -0.00137 0.00230 0.00332
In14 -0.00013 0.00288 0.00651
In15 0.00058 0.00172 0.00478
In16 0.00140 0.00168 0.00175

Ni15 moved by -0.00338 0.01462 -0.00001
Si1 0.00771 0.05705 0.01516
Si2 0.00162 -0.00085 0.00575
Si3 -0.00058 -0.00012 0.00346
Si4 -0.00153 0.00158 -0.00268
Si5 -0.00330 0.00050 0.00034
Si6 0.00141 -0.00030 -0.00103
Si7 -0.00078 0.00109 -0.00083
Si8 0.00447 0.00181 -0.00746
Si9 -0.00323 -0.00144 -0.00377
Si10 0.00121 -0.00048 0.00043
Si11 -0.00104 0.00071 0.00391
Si12 -0.00279 0.00110 -0.00137
Si13 0.00527 0.00185 -0.00477
Si14 0.00104 -0.00089 0.00505
Si15 -0.00070 0.00036 0.00413
Si16 -0.00457 0.00571 -0.01647
Si17 -0.00227 0.00130 -0.00039
Si18 0.00155 -0.00124 -0.00153
Si19 -0.00128 0.00071 -0.00003
Si20 0.00929 0.05093 0.01173
Si21 -0.00437 0.00855 -0.01625
Si22 0.00104 -0.00046 0.00029
Si23 -0.00069 -0.00015 0.00183
Si24 0.00139 -0.00102 -0.00309
Ni1 -0.00204 -0.00115 -0.00274
Ni2 -0.00020 0.00015 0.00118
Ni3 0.01455 0.00565 0.00046
Ni4 -0.06510 0.04028 0.00582
Ni5 -0.00031 0.00032 -0.00256
Ni6 -0.00095 0.00127 0.00409
Ni7 -0.00100 0.00063 -0.00076
Ni8 -0.00067 -0.00135 -0.00005
Ni9 -0.00027 0.00024 -0.00101
Ni10 -0.00090 -0.00001 -0.00202
Ni11 0.00032 -0.00066 -0.00077
Ni12 0.00041 0.00009 -0.00097
Ni13 -0.00462 -0.00236 0.00816
Ni14 0.00047 -0.00006 -0.00030
Ni15 0.12716 -0.21582 -0.02009
Ni16 -0.06820 0.04648 0.00341
Ni17 0.00000 0.00065 -0.00287
Ni18 0.00022 0.00081 0.00026
Ni19 -0.00062 0.00000 -0.00222
Ni20 -0.00898 -0.00287 0.01518
Ni21 -0.00017 0.00019 -0.00139
Ni22 0.00063 -0.00130 -0.00168
Ni23 -0.00029 0.00158 0.00148
Ni24 0.00024 -0.00032 -0.00321
In1 0.00038 -0.00033 -0.00262
In2 0.00066 0.00004 -0.00085
In3 0.00420 -0.00410 -0.00641
In4 -0.00379 -0.00125 -0.00452
In5 -0.00172 0.00020 0.00378
In6 -0.00055 0.00045 0.00386
In7 0.00093 0.00079 0.00976
In8 0.00012 -0.00060 0.00056
In9 -0.00024 0.00009 -0.00337
In10 0.00052 -0.00045 0.00024
In11 0.00362 -0.00106 -0.00545
In12 -0.00326 -0.00097 -0.00118
In13 -0.00126 0.00197 0.00311
In14 -0.00009 0.00295 0.00653
In15 0.00057 0.00170 0.00472
In16 0.00136 0.00184 0.00205

Ni15 moved by 0.00338 -0.01462 0.00001
Si1 -0.00914 -0.06068 -0.01964
Si2 0.00159 -0.00088 0.00573
Si3 -0.00043 0.00009 0.00351
Si4 0.00170 -0.00111 -0.00092
Si5 -0.00019 0.00098 -0.00171
Si6 0.00134 -0.00060 -0.00139
Si7 -0.00090 0.00110 -0.00086
Si8 -0.00381 -0.00072 -0.00013
Si9 0.00024 -0.00302 -0.00140
Si10 0.00127 -0.00051 0.00021
Si11 -0.00107 0.00079 0.00388
Si12 0.00006 0.00117 -0.00405
Si13 -0.00494 -0.00158 0.00124
Si14 0.00104 -0.00090 0.00505
Si15 -0.00073 0.00045 0.00401
Si16 0.00468 -0.00539 0.01273
Si17 -0.00099 0.00123 -0.00014
Si18 0.00169 -0.00141 -0.00140
Si19 -0.00140 0.00074 0.00000
Si20 -0.00777 -0.04911 -0.01580
Si21 0.00670 -0.00500 0.01167
Si22 0.00097 -0.00052 0.00014
Si23 -0.00078 -0.00025 0.00183
Si24 0.00316 -0.00235 0.00019
Ni1 0.00338 -0.00036 0.00240
Ni2 -0.00033 0.00011 0.00095
Ni3 -0.01461 -0.00668 -0.00170
Ni4 0.06900 -0.04032 -0.00217
Ni5 -0.00047 0.00017 -0.00264
Ni6 -0.00126 0.00006 0.00095
Ni7 -0.00103 0.00070 -0.00064
Ni8 0.00254 -0.00071 0.00389
Ni9 -0.00012 0.00016 -0.00114
Ni10 -0.00096 0.00005 -0.00183
Ni11 0.00038 -0.00055 -0.00087
Ni12 0.00038 0.00016 -0.00061
Ni13 0.00539 0.00092 -0.00707
Ni14 0.00056 -0.00017 -0.00016
Ni15 -0.12594 0.21750 0.01999
Ni16 0.06460 -0.04241 -0.00094
Ni17 -0.00005 0.00071 -0.00227
Ni18 -0.00134 -0.00039 0.00634
Ni19 -0.00061 -0.00001 -0.00190
Ni20 0.00738 0.00094 -0.01446
Ni21 0.00003 0.00014 -0.00146
Ni22 0.00057 -0.00121 -0.00149
Ni23 -0.00144 -0.00094 -0.00131
Ni24 0.00025 -0.00038 -0.00309
In1 -0.00005 -0.00043 -0.00251
In2 0.00058 -0.00021 -0.00064
In3 0.00428 -0.00405 -0.00629
In4 -0.00374 -0.00137 -0.00457
In5 -0.00252 0.00024 0.00353
In6 -0.00066 0.00058 0.00357
In7 0.00096 0.00076 0.00973
In8 0.00057 -0.00092 0.00123
In9 -0.00039 0.00037 -0.00285
In10 0.00095 -0.00099 -0.00088
In11 0.00393 -0.00125 -0.00558
In12 -0.00311 -0.00089 -0.00112
In13 -0.00093 0.00197 0.00181
In14 -0.00022 0.00294 0.00644
In15 0.00063 0.00174 0.00468
In16 0.00118 0.00151 0.00193

Ni15 moved by -0.00113 -0.00078 0.01494
Si1 0.00417 0.01946 0.00525
Si2 0.00165 -0.00091 0.00554
Si3 -0.00053 -0.00003 0.00337
Si4 -0.00047 0.00107 -0.00122
Si5 -0.00306 0.00060 -0.00189
Si6 0.00142 -0.00043 -0.00116
Si7 -0.00085 0.00112 -0.00078
Si8 -0.01768 -0.00691 0.00479
Si9 -0.00249 -0.00274 -0.00233
Si10 0.00133 -0.00053 0.00042
Si11 -0.00088 0.00082 0.00402
Si12 -0.00208 0.00128 -0.00277
Si13 -0.01828 -0.00866 0.00496
Si14 0.00119 -0.00100 0.00472
Si15 -0.00079 0.00045 0.00397
Si16 0.01569 -0.01338 0.04037
Si17 -0.00199 0.00282 -0.00123
Si18 0.00176 -0.00146 -0.00136
Si19 -0.00137 0.00076 0.00005
Si20 0.00397 0.01383 0.00257
Si21 0.01779 -0.01252 0.03961
Si22 0.00092 -0.00051 0.00024
Si23 -0.00089 -0.00022 0.00183
Si24 0.00343 -0.00128 -0.00137
Ni1 0.00157 -0.00113 -0.00046
Ni2 -0.00009 0.00029 0.00113
Ni3 -0.00185 -0.00182 -0.00543
Ni4 0.00022 0.00273 -0.01298
Ni5 -0.00062 0.00043 -0.00218
Ni6 0.00005 0.00208 0.00617
Ni7 -0.00093 0.00066 -0.00076
Ni8 0.00084 -0.00208 0.00158
Ni9 -0.00027 0.00024 -0.00105
Ni10 -0.00099 0.00006 -0.00192
Ni11 0.00032 -0.00054 -0.00076
Ni12 0.00041 0.00006 -0.00098
Ni13 -0.01041 0.00730 0.02164
Ni14 0.00045 -0.00032 -0.00013
Ni15 0.02393 -0.01291 -0.14171
Ni16 0.00427 -0.00107 -0.01407
Ni17 0.00004 0.00064 -0.00267
Ni18 -0.00156 -0.00111 0.00694
Ni19 -0.00063 -0.00005 -0.00218
Ni20 -0.01966 0.01560 0.03555
Ni21 -0.00005 0.00017 -0.00130
Ni22 0.00061 -0.00126 -0.00160
Ni23 -0.00041 0.00115 0.00381
Ni24 0.00026 -0.00039 -0.00332
In1 0.00059 -0.00043 -0.00244
In2 0.00045 -0.00003 0.00030
In3 0.00434 -0.00409 -0.00648
In4 -0.00381 -0.00112 -0.00434
In5 -0.00177 0.00045 0.00391
In6 -0.00069 0.00051 0.00360
In7 0.00102 0.00075 0.00984
In8 0.00022 -0.00123 0.00119
In9 -0.00012 -0.00020 -0.00306
In10 0.00103 -0.00094 -0.00134
In11 0.00378 -0.00114 -0.00536
In12 -0.00341 -0.00097 -0.00139
In13 -0.00122 0.00210 0.00144
In14 -0.00017 0.00282 0.00620
In15 0.00050 0.00178 0.00461
In16 0.00177 0.00138 0.00241

Ni15 moved by 0.00113 0.00078 -0.01494
Si1 -0.00477 -0.01906 -0.00796
Si2 0.00156 -0.00083 0.00595
Si3 -0.00048 -0.00001 0.00359
Si4 0.00061 -0.00058 -0.00245
Si5 -0.00042 0.00087 0.00046
Si6 0.00134 -0.00048 -0.00128
Si7 -0.00083 0.00107 -0.00091
Si8 0.01784 0.00787 -0.01243
Si9 -0.00046 -0.00176 -0.00279
Si10 0.00116 -0.00046 0.00022
Si11 -0.00124 0.00069 0.00377
Si12 -0.00066 0.00101 -0.00260
Si13 0.01915 0.00906 -0.00842
Si14 0.00090 -0.00079 0.00539
Si15 -0.00064 0.00036 0.00417
Si16 -0.01702 0.01488 -0.04663
Si17 -0.00129 -0.00030 0.00073
Si18 0.00148 -0.00119 -0.00157
Si19 -0.00132 0.00069 -0.00008
Si20 -0.00328 -0.01558 -0.00812
Si21 -0.01407 0.01489 -0.04179
Si22 0.00108 -0.00048 0.00019
Si23 -0.00059 -0.00018 0.00183
Si24 0.00117 -0.00214 -0.00149
Ni1 -0.00027 -0.00034 0.00012
Ni2 -0.00045 -0.00004 0.00098
Ni3 0.00175 0.00076 0.00416
Ni4 0.00015 -0.00080 0.01668
Ni5 -0.00015 0.00005 -0.00301
Ni6 -0.00224 -0.00074 -0.00116
Ni7 -0.00111 0.00067 -0.00064
Ni8 0.00103 -0.00002 0.00232
Ni9 -0.00013 0.00016 -0.00110
Ni10 -0.00087 -0.00002 -0.00193
Ni11 0.00039 -0.00068 -0.00089
Ni12 0.00038 0.00018 -0.00061
Ni13 0.01199 -0.00953 -0.02186
Ni14 0.00058 0.00010 -0.00035
Ni15 -0.02252 0.01408 0.14066
Ni16 -0.00423 0.00296 0.01674
Ni17 -0.00009 0.00073 -0.00245
Ni18 0.00048 0.00152 -0.00032
Ni19 -0.00060 0.00005 -0.00194
Ni20 0.01695 -0.01639 -0.03312
Ni21 -0.00008 0.00015 -0.00155
Ni22 0.00058 -0.00125 -0.00157
Ni23 -0.00136 -0.00052 -0.00361
Ni24 0.00024 -0.00031 -0.00299
In1 -0.00027 -0.00033 -0.00267
In2 0.00079 -0.00014 -0.00177
In3 0.00415 -0.00405 -0.00623
In4 -0.00372 -0.00150 -0.00474
In5 -0.00246 -0.00001 0.00338
In6 -0.00052 0.00052 0.00382
In7 0.00086 0.00080 0.00965
In8 0.00046 -0.00028 0.00062
In9 -0.00051 0.00067 -0.00316
In10 0.00045 -0.00051 0.00073
In11 0.00376 -0.00116 -0.00567
In12 -0.00297 -0.00090 -0.00091
In13 -0.00098 0.00186 0.00348
In14 -0.00015 0.00308 0.00677
In15 0.00070 0.00166 0.00479
In16 0.00078 0.00197 0.00157

Ni16 moved by 0.01500 -0.00001 0.00006
Si1 0.00060 0.00365 -0.00356
Si2 0.00167 -0.00089 0.00580
Si3 -0.00055 -0.00015 0.00345
Si4 0.00091 -0.00083 -0.00307
Si5 -0.00127 0.00046 0.00087
Si6 0.00114 -0.00042 -0.00115
Si7 -0.00083 0.00109 -0.00084
Si8 0.00131 0.00533 -0.00691
Si9 0.00556 -0.00263 -0.00589
Si10 0.00124 -0.00051 0.00037
Si11 -0.00108 0.00084 0.00387
Si12 -0.00049 0.00214 -0.00497
Si13 0.03541 0.01061 0.00579
Si14 0.00099 -0.00083 0.00504
Si15 -0.00055 0.00047 0.00404
Si16 0.01069 -0.00206 -0.01124
Si17 -0.00036 0.00152 -0.00219
Si18 0.00189 -0.00119 -0.00153
Si19 -0.00132 0.00066 -0.00005
Si20 0.03782 0.00969 0.00763
Si21 0.00263 0.00100 -0.00410
Si22 0.00099 -0.00042 0.00032
Si23 -0.00069 -0.00023 0.00184
Si24 0.00295 -0.00265 0.00003
Ni1 -0.00135 -0.00801 0.02236
Ni2 -0.00017 0.00017 0.00090
Ni3 0.05299 -0.05577 0.00023
Ni4 0.00281 0.01560 0.00179
Ni5 -0.00038 0.00044 -0.00259
Ni6 -0.00132 -0.00036 0.00354
Ni7 -0.00101 0.00074 -0.00066
Ni8 0.00215 -0.00384 0.00082
Ni9 -0.00017 0.00026 -0.00109
Ni10 -0.00086 0.00001 -0.00192
Ni11 0.00032 -0.00071 -0.00080
Ni12 0.00039 0.00007 -0.00089
Ni13 0.00170 -0.00316 -0.00082
Ni14 0.00042 -0.00010 -0.00003
Ni15 0.05037 -0.05736 0.00473
Ni16 -0.20536 0.09580 -0.03558
Ni17 0.00010 0.00049 -0.00240
Ni18 0.00123 -0.00003 0.00158
Ni19 -0.00061 -0.00002 -0.00212
Ni20 -0.00257 -0.00836 0.01817
Ni21 -0.00012 0.00015 -0.00137
Ni22 0.00057 -0.00126 -0.00175
Ni23 0.00065 0.00034 -0.00177
Ni24 0.00023 -0.00031 -0.00323
In1 0.00037 -0.00028 -0.00274
In2 0.00017 -0.00015 -0.00125
In3 0.00423 -0.00404 -0.00638
In4 -0.00382 -0.00133 -0.00438
In5 -0.00197 -0.00014 0.00374
In6 -0.00053 0.00050 0.00375
In7 0.00085 0.00083 0.00979
In8 0.00042 -0.00056 0.00092
In9 -0.00022 0.00041 -0.00313
In10 0.00070 -0.00095 -0.00015
In11 0.00384 -0.00124 -0.00550
In12 -0.00319 -0.00086 -0.00125
In13 -0.00126 0.00190 0.00272
In14 -0.00008 0.00289 0.00656
In15 0.00058 0.00174 0.00466
In16 0.00124 0.00183 0.00201

Ni16 moved by -0.01500 0.00001 -0.00006
Si1 -0.00118 -0.00316 0.00070
Si2 0.00154 -0.00085 0.00568
Si3 -0.00046 0.00011 0.00353
Si4 -0.00075 0.00129 -0.00046
Si5 -0.00219 0.00106 -0.00213
Si6 0.00160 -0.00048 -0.00126
Si7 -0.00084 0.00110 -0.00085
Si8 -0.00073 -0.00422 -0.00072
Si9 -0.00877 -0.00179 0.00099
Si10 0.00125 -0.00048 0.00027
Si11 -0.00102 0.00067 0.00392
Si12 -0.00226 0.00012 -0.00053
Si13 -0.03806 -0.01162 -0.01024
Si14 0.00109 -0.00095 0.00505
Si15 -0.00087 0.00034 0.00410
Si16 -0.01047 0.00225 0.00742
Si17 -0.00294 0.00099 0.00185
Si18 0.00135 -0.00145 -0.00138
Si19 -0.00136 0.00079 0.00001
Si20 -0.03396 -0.01038 -0.01178
Si21 -0.00028 0.00254 -0.00087
Si22 0.00101 -0.00057 0.00011
Si23 -0.00079 -0.00017 0.00183
Si24 0.00165 -0.00071 -0.00307
Ni1 0.00285 0.00671 -0.02290
Ni2 -0.00036 0.00008 0.00123
Ni3 -0.05526 0.05719 -0.00135
Ni4 -0.00186 -0.01424 0.00182
Ni5 -0.00039 0.00005 -0.00261
Ni6 -0.00090 0.00168 0.00142
Ni7 -0.00102 0.00059 -0.00074
Ni8 -0.00010 0.00168 0.00312
Ni9 -0.00022 0.00014 -0.00105
Ni10 -0.00101 0.00003 -0.00193
Ni11 0.00038 -0.00050 -0.00084
Ni12 0.00040 0.00017 -0.00069
Ni13 -0.00109 0.00166 0.00197
Ni14 0.00061 -0.00013 -0.00043
Ni15 -0.04737 0.05638 -0.00518
Ni16 0.20494 -0.09332 0.03808
Ni17 -0.00016 0.00087 -0.00276
Ni18 -0.00229 0.00046 0.00495
Ni19 -0.00063 0.00002 -0.00200
Ni20 0.00090 0.00650 -0.01760
Ni21 -0.00001 0.00017 -0.00149
Ni22 0.00062 -0.00126 -0.00142
Ni23 -0.00242 0.00029 0.00205
Ni24 0.00026 -0.00039 -0.00308
In1 -0.00003 -0.00049 -0.00241
In2 0.00107 -0.00002 -0.00027
In3 0.00427 -0.00411 -0.00632
In4 -0.00370 -0.00129 -0.00471
In5 -0.00227 0.00058 0.00356
In6 -0.00067 0.00052 0.00367
In7 0.00103 0.00071 0.00970
In8 0.00027 -0.00097 0.00087
In9 -0.00041 0.00005 -0.00311
In10 0.00074 -0.00047 -0.00047
In11 0.00371 -0.00106 -0.00552
In12 -0.00318 -0.00100 -0.00106
In13 -0.00092 0.00203 0.00221
In14 -0.00023 0.00300 0.00641
In15 0.00062 0.00170 0.00474
In16 0.00131 0.00154 0.00198

Ni16 moved by -0.00338 0.01462 -0.00001
Si1 0.00220 0.04344 -0.01244
Si2 0.00164 -0.00083 0.00564
Si3 -0.00052 0.00017 0.00352
Si4 -0.00103 0.00077 -0.00061
Si5 -0.00170 0.00210 0.00190
Si6 0.00147 -0.00070 -0.00123
Si7 -0.00090 0.00110 -0.00084
Si8 0.00490 0.03870 -0.01347
Si9 -0.00379 0.00388 0.00289
Si10 0.00126 -0.00047 0.00025
Si11 -0.00108 0.00063 0.00392
Si12 -0.00161 0.00110 -0.00432
Si13 0.00409 0.00265 0.00030
Si14 0.00113 -0.00094 0.00502
Si15 -0.00082 0.00036 0.00408
Si16 -0.00503 0.00932 0.00856
Si17 -0.00207 0.00148 -0.00180
Si18 0.00174 -0.00106 -0.00137
Si19 -0.00140 0.00081 0.00002
Si20 0.00315 0.00084 -0.00067
Si21 0.00023 0.00281 -0.00131
Si22 0.00105 -0.00057 0.00012
Si23 -0.00082 -0.00018 0.00180
Si24 0.00200 -0.00085 0.00122
Ni1 -0.00613 -0.00542 -0.02081
Ni2 -0.00027 0.00003 0.00087
Ni3 -0.06851 0.04016 -0.00131
Ni4 0.01449 0.00649 0.00206
Ni5 -0.00023 0.00029 -0.00262
Ni6 -0.00165 0.00157 0.00397
Ni7 -0.00101 0.00064 -0.00081
Ni8 -0.00233 -0.00104 0.00351
Ni9 -0.00018 0.00014 -0.00108
Ni10 -0.00093 0.00003 -0.00182
Ni11 0.00038 -0.00054 -0.00092
Ni12 0.00039 0.00017 -0.00067
Ni13 -0.00293 -0.00020 0.00208
Ni14 0.00054 0.00003 -0.00007
Ni15 -0.06396 0.04439 -0.00582
Ni16 0.13780 -0.18890 0.04245
Ni17 -0.00025 0.00079 -0.00284
Ni18 -0.00170 -0.00034 0.00204
Ni19 -0.00057 0.00004 -0.00196
Ni20 -0.00709 -0.00213 -0.01968
Ni21 0.00001 0.00016 -0.00147
Ni22 0.00054 -0.00120 -0.00147
Ni23 -0.00236 -0.00004 -0.00089
Ni24 0.00031 -0.00035 -0.00302
In1 0.00032 -0.00019 -0.00265
In2 0.00066 -0.00056 -0.00038
In3 0.00431 -0.00402 -0.00633
In4 -0.00371 -0.00132 -0.00466
In5 -0.00231 0.00031 0.00328
In6 -0.00067 0.00059 0.00366
In7 0.00097 0.00070 0.00966
In8 0.00055 -0.00089 0.00104
In9 -0.00024 0.00035 -0.00296
In10 0.00040 -0.00068 -0.00044
In11 0.00384 -0.00113 -0.00560
In12 -0.00321 -0.00097 -0.00111
In13 -0.00120 0.00188 0.00239
In14 -0.00023 0.00293 0.00645
In15 0.00065 0.00174 0.00476
In16 0.00143 0.00197 0.00194

Ni16 moved by 0.00338 -0.01462 0.00001
Si1 -0.00240 -0.03942 0.00839
Si2 0.00157 -0.00090 0.00584
Si3 -0.00049 -0.00021 0.00345
Si4 0.00119 -0.00033 -0.00294
Si5 -0.00174 -0.00059 -0.00319
Si6 0.00128 -0.00020 -0.00118
Si7 -0.00077 0.00108 -0.00085
Si8 -0.00499 -0.04093 0.00692
Si9 0.00068 -0.00822 -0.00776
Si10 0.00123 -0.00051 0.00039
Si11 -0.00103 0.00088 0.00387
Si12 -0.00113 0.00119 -0.00122
Si13 -0.00364 -0.00240 -0.00383
Si14 0.00095 -0.00084 0.00507
Si15 -0.00061 0.00046 0.00406
Si16 0.00522 -0.00917 -0.01244
Si17 -0.00123 0.00102 0.00148
Si18 0.00150 -0.00161 -0.00155
Si19 -0.00128 0.00064 -0.00005
Si20 -0.00242 -0.00257 -0.00464
Si21 0.00212 0.00072 -0.00366
Si22 0.00096 -0.00042 0.00031
Si23 -0.00066 -0.00022 0.00186
Si24 0.00259 -0.00252 -0.00426
Ni1 0.00732 0.00380 0.02031
Ni2 -0.00027 0.00022 0.00126
Ni3 0.06542 -0.03979 0.00018
Ni4 -0.01358 -0.00508 0.00157
Ni5 -0.00055 0.00019 -0.00258
Ni6 -0.00055 -0.00029 0.00093
Ni7 -0.00102 0.00069 -0.00059
Ni8 0.00436 -0.00113 0.00043
Ni9 -0.00021 0.00026 -0.00107
Ni10 -0.00093 0.00001 -0.00204
Ni11 0.00032 -0.00067 -0.00073
Ni12 0.00040 0.00007 -0.00092
Ni13 0.00359 -0.00127 -0.00094
Ni14 0.00049 -0.00026 -0.00040
Ni15 0.06807 -0.04467 0.00539
Ni16 -0.13827 0.19139 -0.03971
Ni17 0.00020 0.00059 -0.00233
Ni18 0.00062 0.00079 0.00455
Ni19 -0.00067 -0.00004 -0.00216
Ni20 0.00568 0.00049 0.02036
Ni21 -0.00015 0.00016 -0.00138
Ni22 0.00065 -0.00131 -0.00169
Ni23 0.00064 0.00067 0.00113
Ni24 0.00019 -0.00035 -0.00329
In1 0.00001 -0.00058 -0.00249
In2 0.00058 0.00039 -0.00114
In3 0.00419 -0.00412 -0.00637
In4 -0.00381 -0.00130 -0.00443
In5 -0.00195 0.00010 0.00402
In6 -0.00054 0.00045 0.00377
In7 0.00091 0.00085 0.00983
In8 0.00013 -0.00063 0.00076
In9 -0.00038 0.00010 -0.00329
In10 0.00105 -0.00072 -0.00018
In11 0.00371 -0.00117 -0.00542
In12 -0.00318 -0.00090 -0.00120
In13 -0.00097 0.00205 0.00254
In14 -0.00008 0.00296 0.00653
In15 0.00055 0.00170 0.00464
In16 0.00113 0.00140 0.00205

Ni16 moved by -0.00113 -0.00078 0.01494
Si1 -0.00291 -0.01448 0.00592
Si2 0.00163 -0.00091 0.00558
Si3 -0.00044 -0.00020 0.00327
Si4 0.00019 0.00010 -0.00125
Si5 -0.00099 0.00170 0.00255
Si6 0.00114 -0.00025 -0.00101
Si7 -0.00079 0.00115 -0.00090
Si8 -0.00438 -0.01664 0.00250
Si9 -0.00768 0.00268 0.01629
Si10 0.00118 -0.00060 0.00014
Si11 -0.00102 0.00099 0.00378
Si12 -0.00226 -0.00021 0.00135
Si13 0.00608 0.00331 0.00357
Si14 0.00096 -0.00078 0.00506
Si15 -0.00058 0.00038 0.00385
Si16 -0.01170 0.00795 0.02242
Si17 -0.00260 0.00031 0.00334
Si18 0.00162 -0.00130 -0.00135
Si19 -0.00131 0.00064 -0.00007
Si20 0.00868 0.00258 0.00439
Si21 0.00200 0.00215 -0.00200
Si22 0.00095 -0.00035 0.00010
Si23 -0.00053 -0.00020 0.00160
Si24 0.00271 -0.00141 0.00200
Ni1 0.02437 -0.01644 0.04990
Ni2 -0.00043 0.00013 0.00138
Ni3 -0.00534 0.00556 -0.01587
Ni4 -0.00073 -0.00093 -0.00143
Ni5 -0.00096 0.00053 -0.00174
Ni6 -0.00192 -0.00153 0.00372
Ni7 -0.00113 0.00079 -0.00016
Ni8 0.00180 -0.00002 0.00285
Ni9 -0.00005 0.00012 -0.00110
Ni10 -0.00103 0.00017 -0.00185
Ni11 0.00039 -0.00079 -0.00083
Ni12 0.00042 0.00010 -0.00074
Ni13 0.00104 -0.00128 0.00023
Ni14 0.00053 0.00003 0.00005
Ni15 -0.00206 0.00545 -0.01580
Ni16 -0.02573 0.03673 -0.15409
Ni17 0.00027 0.00045 -0.00213
Ni18 0.00094 0.00145 0.00548
Ni19 -0.00062 -0.00008 -0.00166
Ni20 0.01922 -0.01861 0.04771
Ni21 0.00001 0.00000 -0.00142
Ni22 0.00045 -0.00115 -0.00166
Ni23 0.00071 0.00159 0.00160
Ni24 0.00013 -0.00021 -0.00315
In1 0.00081 -0.00022 -0.00240
In2 0.00038 0.00020 -0.00245
In3 0.00434 -0.00412 -0.00654
In4 -0.00368 -0.00120 -0.00427
In5 -0.00290 0.00041 0.00413
In6 -0.00066 0.00067 0.00366
In7 0.00086 0.00079 0.01001
In8 0.00057 -0.00053 0.00185
In9 -0.00040 -0.00049 -0.00293
In10 -0.00029 0.00007 0.00088
In11 0.00386 -0.00157 -0.00580
In12 -0.00324 -0.00100 -0.00141
In13 -0.00138 0.00216 0.00118
In14 -0.00026 0.00296 0.00643
In15 0.00061 0.00171 0.00478
In16 0.00112 0.00149 0.00244

Ni16 moved by 0.00113 0.00078 -0.01494
Si1 0.00232 0.01549 -0.00880
Si2 0.00158 -0.00083 0.00590
Si3 -0.00057 0.00016 0.00371
Si4 -0.00002 0.00036 -0.00236
Si5 -0.00249 -0.00018 -0.00377
Si6 0.00160 -0.00065 -0.00138
Si7 -0.00088 0.00104 -0.00080
Si8 0.00486 0.01719 -0.01021
Si9 0.00363 -0.00641 -0.01984
Si10 0.00130 -0.00039 0.00050
Si11 -0.00110 0.00051 0.00402
Si12 -0.00049 0.00247 -0.00687
Si13 -0.00570 -0.00308 -0.00698
Si14 0.00111 -0.00101 0.00503
Si15 -0.00085 0.00044 0.00429
Si16 0.01307 -0.00874 -0.02792
Si17 -0.00071 0.00222 -0.00361
Si18 0.00162 -0.00135 -0.00157
Si19 -0.00137 0.00081 0.00003
Si20 -0.00776 -0.00431 -0.00977
Si21 0.00035 0.00141 -0.00288
Si22 0.00106 -0.00064 0.00034
Si23 -0.00093 -0.00019 0.00207
Si24 0.00192 -0.00196 -0.00503
Ni1 -0.02465 0.01602 -0.05294
Ni2 -0.00011 0.00011 0.00074
Ni3 0.00580 -0.00713 0.01440
Ni4 0.00170 0.00234 0.00505
Ni5 0.00019 -0.00006 -0.00346
Ni6 -0.00029 0.00288 0.00115
Ni7 -0.00090 0.00054 -0.00124
Ni8 0.00026 -0.00215 0.00107
Ni9 -0.00035 0.00028 -0.00104
Ni10 -0.00083 -0.00012 -0.00200
Ni11 0.00032 -0.00042 -0.00081
Ni12 0.00037 0.00014 -0.00085
Ni13 -0.00042 -0.00018 0.00093
Ni14 0.00051 -0.00025 -0.00053
Ni15 0.00250 -0.00348 0.01533
Ni16 0.02504 -0.03400 0.15762
Ni17 -0.00033 0.00093 -0.00305
Ni18 -0.00203 -0.00102 0.00100
Ni19 -0.00062 0.00008 -0.00245
Ni20 -0.01938 0.01568 -0.04471
Ni21 -0.00015 0.00033 -0.00143
Ni22 0.00075 -0.00136 -0.00149
Ni23 -0.00242 -0.00093 -0.00129
Ni24 0.00037 -0.00049 -0.00318
In1 -0.00047 -0.00055 -0.00277
In2 0.00086 -0.00037 0.00093
In3 0.00416 -0.00402 -0.00614
In4 -0.00384 -0.00142 -0.00481
In5 -0.00134 -0.00002 0.00319
In6 -0.00055 0.00037 0.00376
In7 0.00101 0.00076 0.00947
In8 0.00010 -0.00099 -0.00004
In9 -0.00021 0.00094 -0.00335
In10 0.00172 -0.00146 -0.00151
In11 0.00369 -0.00074 -0.00520
In12 -0.00314 -0.00088 -0.00092
In13 -0.00080 0.00176 0.00375
In14 -0.00005 0.00293 0.00655
In15 0.00059 0.00173 0.00462
In16 0.00141 0.00189 0.00158

Ni17 moved by 0.01500 -0.00001 0.00006
Si1 -0.00039 0.00006 -0.00120
Si2 0.00072 -0.00111 0.00633
Si3 0.00434 0.00734 0.00377
Si4 0.00016 0.00009 -0.00185
Si5 -0.00362 0.00068 -0.00024
Si6 0.01460 -0.01245 -0.00499
Si7 -0.00069 0.00125 -0.00025
Si8 0.00033 0.00049 -0.00380
Si9 -0.00157 -0.00219 -0.00259
Si10 0.00125 -0.00064 0.00041
Si11 -0.00096 0.00104 0.00368
Si12 -0.00143 0.00115 -0.00270
Si13 0.00029 0.00028 -0.00190
Si14 0.00133 0.00138 0.00455
Si15 0.03415 0.01264 -0.01288
Si16 0.00047 0.00046 -0.00171
Si17 -0.00062 0.00099 -0.00026
Si18 0.04717 -0.03810 -0.00431
Si19 -0.00059 0.00049 -0.00005
Si20 0.00030 -0.00089 -0.00257
Si21 0.00120 0.00169 -0.00246
Si22 0.00082 -0.00011 0.00026
Si23 -0.00072 -0.00020 0.00224
Si24 0.00231 -0.00164 -0.00148
Ni1 0.00152 -0.00085 -0.00038
Ni2 0.05095 0.01189 0.01645
Ni3 -0.00005 -0.00045 -0.00085
Ni4 0.00052 0.00089 0.00136
Ni5 -0.00148 0.00789 -0.00357
Ni6 -0.00057 0.00106 0.00147
Ni7 -0.00113 0.00084 -0.00094
Ni8 0.00098 -0.00105 0.00212
Ni9 0.00006 0.00051 0.00009
Ni10 -0.00108 -0.00061 -0.00279
Ni11 0.00036 -0.00076 -0.00105
Ni12 0.00042 -0.00044 -0.00090
Ni13 -0.00035 -0.00050 -0.00009
Ni14 -0.00861 -0.00587 0.00198
Ni15 0.00044 0.00072 -0.00018
Ni16 -0.00013 0.00100 0.00159
Ni17 -0.15335 0.00491 0.00652
Ni18 0.00033 0.00062 0.00448
Ni19 -0.00065 0.00007 -0.00221
Ni20 -0.00072 -0.00088 -0.00002
Ni21 0.00047 0.00115 -0.00274
Ni22 0.00196 -0.00198 0.00028
Ni23 -0.00080 0.00026 0.00007
Ni24 0.00020 -0.00014 -0.00317
In1 0.00891 0.00503 -0.01476
In2 0.00178 -0.00039 -0.00115
In3 0.00432 -0.00412 -0.00632
In4 -0.00376 -0.00130 -0.00452
In5 -0.00207 0.00025 0.00368
In6 -0.00062 0.00055 0.00366
In7 0.00093 0.00066 0.00972
In8 0.00031 -0.00076 0.00087
In9 -0.00015 0.00426 -0.00079
In10 0.00102 -0.00139 0.00718
In11 0.00372 -0.00114 -0.00552
In12 -0.00324 -0.00094 -0.00114
In13 -0.00108 0.00195 0.00246
In14 -0.00012 0.00294 0.00639
In15 0.00062 0.00169 0.00469
In16 0.00127 0.00165 0.00199

Ni17 moved by -0.01500 0.00001 -0.00006
Si1 -0.00025 0.00044 -0.00163
Si2 0.00249 -0.00064 0.00513
Si3 -0.00527 -0.00755 0.00313
Si4 0.00001 0.00037 -0.00175
Si5 0.00014 0.00078 -0.00113
Si6 -0.01307 0.01268 0.00257
Si7 -0.00095 0.00092 -0.00141
Si8 0.00026 0.00057 -0.00388
Si9 -0.00143 -0.00226 -0.00256
Si10 0.00125 -0.00036 0.00025
Si11 -0.00115 0.00047 0.00411
Si12 -0.00134 0.00111 -0.00276
Si13 0.00014 -0.00001 -0.00157
Si14 0.00056 -0.00304 0.00537
Si15 -0.03324 -0.01061 0.01950
Si16 -0.00039 -0.00016 -0.00168
Si17 -0.00264 0.00154 -0.00010
Si18 -0.04159 0.03304 0.00140
Si19 -0.00209 0.00094 0.00001
Si20 0.00041 -0.00093 -0.00279
Si21 0.00115 0.00187 -0.00247
Si22 0.00117 -0.00087 0.00017
Si23 -0.00075 -0.00021 0.00142
Si24 0.00225 -0.00171 -0.00150
Ni1 -0.00029 -0.00056 -0.00002
Ni2 -0.05377 -0.01252 -0.01563
Ni3 -0.00006 -0.00067 -0.00040
Ni4 0.00045 0.00054 0.00227
Ni5 0.00072 -0.00734 -0.00159
Ni6 -0.00163 0.00026 0.00351
Ni7 -0.00091 0.00050 -0.00047
Ni8 0.00101 -0.00106 0.00181
Ni9 -0.00045 -0.00004 -0.00222
Ni10 -0.00077 0.00066 -0.00107
Ni11 0.00034 -0.00046 -0.00059
Ni12 0.00038 0.00069 -0.00068
Ni13 0.00106 -0.00103 0.00131
Ni14 0.00971 0.00522 -0.00231
Ni15 0.00060 0.00071 -0.00030
Ni16 -0.00040 0.00140 0.00099
Ni17 0.15264 -0.00182 -0.00959
Ni18 -0.00145 -0.00019 0.00214
Ni19 -0.00060 -0.00008 -0.00191
Ni20 -0.00076 -0.00096 0.00056
Ni21 -0.00057 -0.00089 -0.00010
Ni22 -0.00076 -0.00050 -0.00351
Ni23 -0.00091 0.00039 0.00016
Ni24 0.00029 -0.00056 -0.00314
In1 -0.00909 -0.00609 0.01034
In2 -0.00055 0.00023 -0.00031
In3 0.00417 -0.00403 -0.00638
In4 -0.00376 -0.00132 -0.00458
In5 -0.00217 0.00019 0.00362
In6 -0.00059 0.00047 0.00376
In7 0.00096 0.00088 0.00976
In8 0.00037 -0.00075 0.00092
In9 -0.00054 -0.00387 -0.00551
In10 0.00045 -0.00005 -0.00768
In11 0.00383 -0.00117 -0.00551
In12 -0.00314 -0.00092 -0.00115
In13 -0.00110 0.00199 0.00243
In14 -0.00019 0.00295 0.00658
In15 0.00057 0.00175 0.00470
In16 0.00127 0.00171 0.00198

Ni17 moved by -0.00338 0.01462 -0.00001
Si1 -0.00022 0.00043 -0.00135
Si2 0.00159 -0.00171 0.00509
Si3 0.00264 0.03228 0.01862
Si4 -0.00008 0.00021 -0.00176
Si5 -0.00219 0.00161 -0.00057
Si6 -0.01464 0.01071 0.00252
Si7 -0.00073 0.00118 -0.00144
Si8 0.00028 0.00048 -0.00387
Si9 -0.00142 -0.00228 -0.00260
Si10 0.00151 -0.00068 0.00039
Si11 -0.00094 0.00091 0.00425
Si12 -0.00128 0.00117 -0.00274
Si13 0.00003 0.00007 -0.00197
Si14 0.00281 -0.00007 0.00530
Si15 0.00592 0.00691 0.00340
Si16 0.00024 0.00061 -0.00169
Si17 -0.00124 -0.00054 -0.00065
Si18 -0.04160 0.03327 0.00150
Si19 -0.00152 0.00144 0.00005
Si20 0.00034 -0.00089 -0.00276
Si21 0.00110 0.00181 -0.00242
Si22 0.00107 -0.00067 0.00031
Si23 -0.00070 -0.00026 0.00160
Si24 0.00227 -0.00169 -0.00157
Ni1 0.00028 0.00002 -0.00005
Ni2 -0.00343 -0.01024 -0.00105
Ni3 0.00004 -0.00050 -0.00041
Ni4 0.00063 0.00077 0.00236
Ni5 0.00717 0.00096 -0.00146
Ni6 -0.00082 0.00157 0.00155
Ni7 -0.00081 0.00072 -0.00035
Ni8 0.00096 -0.00105 0.00185
Ni9 0.00079 0.00097 0.00006
Ni10 -0.00197 0.00134 -0.00382
Ni11 0.00025 -0.00055 -0.00092
Ni12 -0.00024 0.00002 -0.00078
Ni13 0.00076 -0.00141 0.00131
Ni14 0.00085 0.05319 -0.01632
Ni15 0.00054 0.00069 -0.00030
Ni16 -0.00048 0.00130 0.00097
Ni17 0.03668 -0.14443 -0.00962
Ni18 -0.00034 0.00087 0.00426
Ni19 -0.00052 -0.00011 -0.00207
Ni20 -0.00070 -0.00087 0.00051
Ni21 -0.00004 0.00059 -0.00248
Ni22 0.00004 -0.00162 -0.00069
Ni23 -0.00095 0.00039 0.00008
Ni24 0.00056 -0.00039 -0.00322
In1 0.00413 0.00084 -0.00503
In2 0.00002 0.00099 -0.00037
In3 0.00421 -0.00408 -0.00642
In4 -0.00374 -0.00132 -0.00458
In5 -0.00217 0.00024 0.00364
In6 -0.00052 0.00056 0.00381
In7 0.00083 0.00073 0.00986
In8 0.00036 -0.00071 0.00099
In9 0.00318 0.01058 0.00982
In10 0.00000 -0.00055 -0.00768
In11 0.00377 -0.00114 -0.00557
In12 -0.00314 -0.00095 -0.00118
In13 -0.00110 0.00193 0.00242
In14 -0.00015 0.00294 0.00653
In15 0.00053 0.00176 0.00469
In16 0.00128 0.00166 0.00199

Ni17 moved by 0.00338 -0.01462 0.00001
Si1 -0.00042 0.00007 -0.00149
Si2 0.00163 -0.00003 0.00636
Si3 -0.00427 -0.03476 -0.01313
Si4 0.00025 0.00025 -0.00184
Si5 -0.00128 -0.00013 -0.00073
Si6 0.01601 -0.01065 -0.00495
Si7 -0.00092 0.00099 -0.00021
Si8 0.00030 0.00059 -0.00381
Si9 -0.00158 -0.00216 -0.00255
Si10 0.00097 -0.00030 0.00026
Si11 -0.00117 0.00060 0.00354
Si12 -0.00149 0.00109 -0.00272
Si13 0.00039 0.00020 -0.00149
Si14 -0.00090 -0.00156 0.00462
Si15 -0.00718 -0.00614 0.00466
Si16 -0.00016 -0.00031 -0.00170
Si17 -0.00201 0.00308 0.00022
Si18 0.04772 -0.03771 -0.00440
Si19 -0.00114 0.00000 -0.00008
Si20 0.00037 -0.00092 -0.00261
Si21 0.00125 0.00175 -0.00251
Si22 0.00094 -0.00032 0.00013
Si23 -0.00076 -0.00015 0.00206
Si24 0.00229 -0.00166 -0.00141
Ni1 0.00094 -0.00144 -0.00035
Ni2 0.00333 0.01053 0.00332
Ni3 -0.00015 -0.00062 -0.00085
Ni4 0.00036 0.00066 0.00127
Ni5 -0.00802 -0.00051 -0.00371
Ni6 -0.00141 -0.00023 0.00345
Ni7 -0.00122 0.00062 -0.00104
Ni8 0.00103 -0.00106 0.00208
Ni9 -0.00112 -0.00058 -0.00219
Ni10 0.00007 -0.00130 -0.00010
Ni11 0.00045 -0.00066 -0.00073
Ni12 0.00103 0.00022 -0.00080
Ni13 -0.00006 -0.00013 -0.00010
Ni14 0.00052 -0.05104 0.01458
Ni15 0.00050 0.00075 -0.00018
Ni16 -0.00005 0.00110 0.00160
Ni17 -0.03860 0.14600 0.00647
Ni18 -0.00076 -0.00046 0.00234
Ni19 -0.00073 0.00011 -0.00207
Ni20 -0.00079 -0.00098 0.00003
Ni21 -0.00015 -0.00029 -0.00035
Ni22 0.00115 -0.00090 -0.00248
Ni23 -0.00076 0.00026 0.00015
Ni24 -0.00006 -0.00031 -0.00308
In1 -0.00375 -0.00153 -0.00016
In2 0.00121 -0.00115 -0.00109
In3 0.00428 -0.00406 -0.00627
In4 -0.00379 -0.00130 -0.00451
In5 -0.00208 0.00019 0.00366
In6 -0.00069 0.00047 0.00360
In7 0.00105 0.00081 0.00962
In8 0.00033 -0.00081 0.00080
In9 -0.00363 -0.00956 -0.01535
In10 0.00147 -0.00087 0.00717
In11 0.00378 -0.00116 -0.00545
In12 -0.00324 -0.00091 -0.00111
In13 -0.00108 0.00200 0.00247
In14 -0.00016 0.00295 0.00643
In15 0.00067 0.00169 0.00471
In16 0.00127 0.00169 0.00199

Ni17 moved by -0.00113 -0.00078 0.01494
Si1 -0.00087 0.00038 -0.00211
Si2 0.00117 -0.00041 0.00517
Si3 -0.00115 0.01465 0.01651
Si4 0.00036 0.00001 -0.00170
Si5 -0.00091 0.00132 -0.00477
Si6 0.00276 -0.00125 -0.00245
Si7 -0.00050 0.00083 -0.00098
Si8 0.00017 0.00045 -0.00381
Si9 -0.00152 -0.00227 -0.00265
Si10 0.00120 -0.00054 -0.00006
Si11 -0.00148 0.00063 0.00347
Si12 -0.00147 0.00104 -0.00293
Si13 -0.00015 0.00075 -0.00231
Si14 -0.00431 0.00336 0.00465
Si15 -0.02112 -0.00505 0.01933
Si16 -0.00005 0.00018 -0.00345
Si17 -0.00230 0.00063 -0.00438
Si18 0.00264 -0.00215 -0.00228
Si19 -0.00104 0.00060 0.00054
Si20 0.00043 -0.00070 -0.00262
Si21 0.00122 0.00167 -0.00242
Si22 0.00116 -0.00056 0.00010
Si23 -0.00026 -0.00034 0.00105
Si24 0.00237 -0.00160 -0.00179
Ni1 0.00079 -0.00097 0.00328
Ni2 0.01077 0.00283 -0.00286
Ni3 -0.00010 -0.00051 -0.00023
Ni4 0.00052 0.00071 0.00269
Ni5 -0.00180 0.00034 -0.00462
Ni6 -0.00236 -0.00063 0.00767
Ni7 -0.00123 0.00117 -0.00026
Ni8 0.00088 -0.00095 0.00230
Ni9 0.00312 0.00238 0.00251
Ni10 0.00024 0.00189 -0.00049
Ni11 0.00000 -0.00061 -0.00015
Ni12 0.00039 0.00038 -0.00051
Ni13 -0.00044 -0.00003 -0.00406
Ni14 0.00159 -0.01738 -0.00205
Ni15 0.00083 0.00048 -0.00035
Ni16 -0.00008 0.00099 0.00175
Ni17 0.01939 0.00165 -0.07355
Ni18 0.00042 0.00125 0.00846
Ni19 -0.00113 0.00004 -0.00136
Ni20 -0.00110 -0.00071 0.00018
Ni21 -0.00171 -0.00362 0.00241
Ni22 -0.00107 -0.00256 -0.00036
Ni23 -0.00083 0.00037 0.00031
Ni24 0.00018 -0.00046 -0.00208
In1 -0.00923 -0.00597 0.01032
In2 -0.00074 0.00108 0.00235
In3 0.00433 -0.00405 -0.00637
In4 -0.00379 -0.00135 -0.00461
In5 -0.00206 0.00025 0.00360
In6 -0.00063 0.00052 0.00373
In7 0.00084 0.00089 0.00976
In8 0.00020 -0.00071 0.00106
In9 0.00226 0.00874 0.00768
In10 0.00404 -0.00341 0.01464
In11 0.00384 -0.00124 -0.00549
In12 -0.00331 -0.00092 -0.00105
In13 -0.00115 0.00205 0.00239
In14 -0.00012 0.00298 0.00652
In15 0.00055 0.00179 0.00476
In16 0.00135 0.00166 0.00201

Ni17 moved by 0.00113 0.00078 -0.01494
Si1 0.00024 0.00010 -0.00074
Si2 0.00205 -0.00134 0.00628
Si3 0.00005 -0.01538 -0.00957
Si4 -0.00020 0.00045 -0.00191
Si5 -0.00260 0.00012 0.00341
Si6 0.00017 0.00021 -0.00005
Si7 -0.00114 0.00133 -0.00066
Si8 0.00041 0.00062 -0.00387
Si9 -0.00148 -0.00218 -0.00249
Si10 0.00130 -0.00045 0.00072
Si11 -0.00063 0.00088 0.00433
Si12 -0.00131 0.00122 -0.00253
Si13 0.00059 -0.00047 -0.00117
Si14 0.00596 -0.00482 0.00464
Si15 0.02089 0.00634 -0.01145
Si16 0.00013 0.00012 0.00000
Si17 -0.00094 0.00194 0.00395
Si18 0.00013 -0.00015 -0.00076
Si19 -0.00160 0.00080 -0.00067
Si20 0.00027 -0.00111 -0.00276
Si21 0.00113 0.00189 -0.00251
Si22 0.00083 -0.00043 0.00036
Si23 -0.00121 -0.00007 0.00263
Si24 0.00220 -0.00176 -0.00119
Ni1 0.00045 -0.00044 -0.00369
Ni2 -0.01115 -0.00250 0.00516
Ni3 -0.00001 -0.00060 -0.00103
Ni4 0.00045 0.00073 0.00095
Ni5 0.00103 0.00013 -0.00054
Ni6 0.00012 0.00192 -0.00252
Ni7 -0.00082 0.00017 -0.00116
Ni8 0.00110 -0.00116 0.00162
Ni9 -0.00352 -0.00196 -0.00465
Ni10 -0.00211 -0.00194 -0.00342
Ni11 0.00071 -0.00062 -0.00151
Ni12 0.00041 -0.00014 -0.00107
Ni13 0.00113 -0.00150 0.00523
Ni14 -0.00061 0.01728 0.00174
Ni15 0.00022 0.00095 -0.00015
Ni16 -0.00044 0.00141 0.00085
Ni17 -0.01999 -0.00050 0.06742
Ni18 -0.00150 -0.00080 -0.00169
Ni19 -0.00011 -0.00003 -0.00277
Ni20 -0.00039 -0.00113 0.00037
Ni21 0.00155 0.00394 -0.00525
Ni22 0.00237 0.00007 -0.00285
Ni23 -0.00088 0.00028 -0.00008
Ni24 0.00032 -0.00024 -0.00427
In1 0.00899 0.00496 -0.01497
In2 0.00193 -0.00121 -0.00382
In3 0.00416 -0.00409 -0.00632
In4 -0.00374 -0.00127 -0.00449
In5 -0.00219 0.00018 0.00371
In6 -0.00058 0.00050 0.00369
In7 0.00104 0.00065 0.00973
In8 0.00048 -0.00081 0.00072
In9 -0.00281 -0.00791 -0.01364
In10 -0.00214 0.00165 -0.01406
In11 0.00372 -0.00107 -0.00553
In12 -0.00308 -0.00094 -0.00125
In13 -0.00104 0.00189 0.00250
In14 -0.00019 0.00292 0.00645
In15 0.00065 0.00166 0.00464
In16 0.00120 0.00169 0.00197

Ni18 moved by 0.01500 -0.00001 0.00006
Si1 -0.00109 0.00000 -0.00071
Si2 0.00153 -0.00109 0.00599
Si3 -0.00044 -0.00018 0.00338
Si4 0.00502 0.00764 -0.00110
Si5 0.01134 -0.01092 -0.00389
Si6 -0.00043 -0.00045 -0.00081
Si7 -0.00077 0.00107 -0.00083
Si8 0.00049 0.00063 -0.00362
Si9 -0.00164 -0.00227 -0.00268
Si10 0.00118 -0.00044 0.00023
Si11 -0.00105 0.00076 0.00397
Si12 -0.00139 0.00123 -0.00297
Si13 0.00004 0.00270 -0.00299
Si14 0.00114 -0.00072 0.00502
Si15 -0.00029 0.00073 0.00407
Si16 0.03147 0.01089 -0.01715
Si17 0.04281 -0.03406 -0.00347
Si18 0.00260 -0.00151 -0.00163
Si19 -0.00139 0.00069 0.00001
Si20 0.00118 -0.00094 -0.00278
Si21 0.00102 0.00207 -0.00260
Si22 0.00098 -0.00054 0.00022
Si23 -0.00080 -0.00020 0.00186
Si24 0.00233 -0.00175 -0.00114
Ni1 0.05376 0.01156 0.01695
Ni2 0.00053 -0.00003 0.00087
Ni3 0.00038 -0.00034 0.00047
Ni4 0.00023 -0.00002 0.00094
Ni5 0.00017 0.00057 -0.00342
Ni6 -0.00225 0.00835 0.00142
Ni7 -0.00107 0.00066 -0.00054
Ni8 0.00074 -0.00091 0.00193
Ni9 -0.00015 0.00029 -0.00129
Ni10 -0.00090 0.00017 -0.00237
Ni11 0.00043 -0.00060 -0.00085
Ni12 0.00042 0.00013 -0.00075
Ni13 -0.00918 -0.00627 0.00263
Ni14 -0.00021 0.00022 -0.00097
Ni15 0.00106 0.00165 -0.00116
Ni16 0.00148 0.00039 0.00291
Ni17 0.00087 0.00111 -0.00152
Ni18 -0.15210 0.00227 0.01061
Ni19 -0.00055 0.00000 -0.00232
Ni20 -0.00077 -0.00079 0.00029
Ni21 -0.00014 0.00022 -0.00138
Ni22 0.00073 -0.00147 -0.00121
Ni23 -0.00091 0.00046 0.00019
Ni24 0.00029 -0.00042 -0.00318
In1 0.00138 -0.00071 -0.00315
In2 0.01078 0.00592 -0.01419
In3 0.00425 -0.00404 -0.00634
In4 -0.00375 -0.00135 -0.00454
In5 -0.00221 0.00010 0.00366
In6 -0.00063 0.00048 0.00371
In7 0.00098 0.00081 0.00978
In8 0.00036 -0.00063 0.00082
In9 -0.00007 -0.00064 0.00489
In10 0.00095 0.00334 0.00195
In11 0.00379 -0.00111 -0.00558
In12 -0.00322 -0.00092 -0.00116
In13 -0.00102 0.00187 0.00246
In14 -0.00013 0.00294 0.00646
In15 0.00059 0.00175 0.00466
In16 0.00128 0.00167 0.00195

Ni18 moved by -0.01500 0.00001 -0.00006
Si1 0.00044 0.00052 -0.00210
Si2 0.00167 -0.00065 0.00549
Si3 -0.00057 0.00014 0.00360
Si4 -0.00494 -0.00702 -0.00241
Si5 -0.01364 0.01134 0.00259
Si6 0.00319 -0.00042 -0.00158
Si7 -0.00090 0.00111 -0.00087
Si8 0.00008 0.00045 -0.00410
Si9 -0.00137 -0.00217 -0.00247
Si10 0.00131 -0.00054 0.00041
Si11 -0.00106 0.00075 0.00382
Si12 -0.00138 0.00103 -0.00248
Si13 0.00056 -0.00253 -0.00032
Si14 0.00094 -0.00105 0.00510
Si15 -0.00114 0.00008 0.00408
Si16 -0.03363 -0.01178 0.01528
Si17 -0.04851 0.03906 0.00309
Si18 0.00062 -0.00115 -0.00132
Si19 -0.00129 0.00075 -0.00004
Si20 -0.00046 -0.00085 -0.00258
Si21 0.00134 0.00149 -0.00233
Si22 0.00102 -0.00044 0.00021
Si23 -0.00067 -0.00020 0.00180
Si24 0.00223 -0.00160 -0.00184
Ni1 -0.05024 -0.01211 -0.01601
Ni2 -0.00107 0.00027 0.00128
Ni3 -0.00051 -0.00084 -0.00174
Ni4 0.00075 0.00144 0.00269
Ni5 -0.00096 -0.00008 -0.00180
Ni6 0.00001 -0.00708 0.00350
Ni7 -0.00096 0.00067 -0.00086
Ni8 0.00125 -0.00121 0.00200
Ni9 -0.00024 0.00010 -0.00085
Ni10 -0.00096 -0.00012 -0.00149
Ni11 0.00027 -0.00061 -0.00079
Ni12 0.00037 0.00011 -0.00083
Ni13 0.00978 0.00517 -0.00158
Ni14 0.00123 -0.00045 0.00047
Ni15 -0.00003 -0.00017 0.00068
Ni16 -0.00200 0.00198 -0.00028
Ni17 -0.00091 0.00026 -0.00367
Ni18 0.15171 -0.00374 -0.00611
Ni19 -0.00069 0.00000 -0.00181
Ni20 -0.00072 -0.00106 0.00023
Ni21 0.00001 0.00011 -0.00147
Ni22 0.00046 -0.00104 -0.00196
Ni23 -0.00080 0.00019 0.00004
Ni24 0.00020 -0.00029 -0.00312
In1 -0.00104 -0.00008 -0.00201
In2 -0.00903 -0.00578 0.01198
In3 0.00424 -0.00411 -0.00636
In4 -0.00378 -0.00127 -0.00456
In5 -0.00203 0.00033 0.00364
In6 -0.00058 0.00055 0.00372
In7 0.00091 0.00073 0.00971
In8 0.00033 -0.00089 0.00097
In9 -0.00056 0.00112 -0.01126
In10 0.00057 -0.00468 -0.00251
In11 0.00376 -0.00119 -0.00545
In12 -0.00315 -0.00095 -0.00113
In13 -0.00115 0.00206 0.00243
In14 -0.00018 0.00295 0.00650
In15 0.00061 0.00168 0.00474
In16 0.00127 0.00169 0.00202

Ni18 moved by -0.00338 0.01462 -0.00001
Si1 -0.00046 -0.00063 -0.00204
Si2 0.00175 -0.00074 0.00581
Si3 -0.00069 -0.00002 0.00359
Si4 0.00392 0.03465 0.01494
Si5 -0.01473 0.00989 0.00254
Si6 0.00098 0.00050 -0.00113
Si7 -0.00088 0.00106 -0.00087
Si8 0.00031 0.00076 -0.00414
Si9 -0.00118 -0.00230 -0.00240
Si10 0.00134 -0.00058 0.00039
Si11 -0.00102 0.00075 0.00393
Si12 -0.00133 0.00119 -0.00240
Si13 0.00290 0.00032 -0.00025
Si14 0.00086 -0.00099 0.00480
Si15 -0.00053 0.00090 0.00407
Si16 0.00633 0.00675 -0.00243
Si17 -0.04904 0.03865 0.00309
Si18 0.00197 -0.00313 -0.00184
Si19 -0.00136 0.00078 -0.00004
Si20 0.00010 -0.00010 -0.00256
Si21 0.00119 0.00169 -0.00237
Si22 0.00098 -0.00050 0.00022
Si23 -0.00069 -0.00024 0.00177
Si24 0.00215 -0.00169 -0.00184
Ni1 -0.00297 -0.01131 -0.00231
Ni2 -0.00060 0.00086 0.00130
Ni3 0.00066 0.00015 0.00026
Ni4 -0.00064 0.00228 0.00027
Ni5 -0.00016 0.00115 -0.00367
Ni6 0.00665 0.00135 0.00352
Ni7 -0.00098 0.00063 -0.00088
Ni8 0.00113 -0.00102 0.00208
Ni9 -0.00011 0.00028 -0.00084
Ni10 -0.00082 0.00004 -0.00150
Ni11 0.00032 -0.00056 -0.00079
Ni12 0.00034 0.00013 -0.00079
Ni13 0.00003 0.05044 -0.01483
Ni14 0.00098 -0.00074 0.00050
Ni15 0.00070 0.00119 -0.00127
Ni16 -0.00090 0.00076 0.00209
Ni17 0.00016 0.00135 -0.00175
Ni18 0.03751 -0.14518 -0.00622
Ni19 -0.00062 0.00007 -0.00187
Ni20 -0.00056 -0.00119 0.00021
Ni21 0.00002 0.00011 -0.00146
Ni22 0.00032 -0.00116 -0.00198
Ni23 -0.00072 0.00031 0.00000
Ni24 0.00019 -0.00031 -0.00321
In1 -0.00038 0.00071 -0.00203
In2 0.00453 0.00102 -0.00304
In3 0.00423 -0.00411 -0.00632
In4 -0.00380 -0.00130 -0.00453
In5 -0.00219 0.00024 0.00371
In6 -0.00058 0.00055 0.00374
In7 0.00090 0.00078 0.00975
In8 0.00046 -0.00067 0.00103
In9 -0.00121 0.00030 -0.01125
In10 0.00402 0.00985 0.01232
In11 0.00383 -0.00115 -0.00548
In12 -0.00315 -0.00093 -0.00117
In13 -0.00114 0.00185 0.00246
In14 -0.00020 0.00293 0.00643
In15 0.00063 0.00169 0.00471
In16 0.00125 0.00168 0.00198

Ni18 moved by 0.00338 -0.01462 0.00001
Si1 -0.00021 0.00114 -0.00076
Si2 0.00146 -0.00099 0.00568
Si3 -0.00032 -0.00003 0.00339
Si4 -0.00312 -0.03179 -0.01704
Si5 0.01256 -0.00930 -0.00384
Si6 0.00176 -0.00138 -0.00132
Si7 -0.00079 0.00113 -0.00083
Si8 0.00026 0.00032 -0.00358
Si9 -0.00182 -0.00215 -0.00274
Si10 0.00115 -0.00041 0.00025
Si11 -0.00108 0.00076 0.00386
Si12 -0.00144 0.00106 -0.00306
Si13 -0.00233 -0.00019 -0.00306
Si14 0.00122 -0.00079 0.00531
Si15 -0.00090 -0.00009 0.00407
Si16 -0.00643 -0.00641 -0.00088
Si17 0.04281 -0.03429 -0.00348
Si18 0.00124 0.00045 -0.00105
Si19 -0.00132 0.00067 0.00001
Si20 0.00060 -0.00172 -0.00280
Si21 0.00116 0.00188 -0.00256
Si22 0.00102 -0.00048 0.00021
Si23 -0.00078 -0.00016 0.00189
Si24 0.00242 -0.00166 -0.00114
Ni1 0.00378 0.00988 0.00179
Ni2 0.00007 -0.00061 0.00085
Ni3 -0.00082 -0.00127 -0.00152
Ni4 0.00165 -0.00085 0.00342
Ni5 -0.00061 -0.00068 -0.00158
Ni6 -0.00880 0.00001 0.00140
Ni7 -0.00105 0.00071 -0.00052
Ni8 0.00086 -0.00109 0.00183
Ni9 -0.00028 0.00012 -0.00130
Ni10 -0.00104 0.00000 -0.00236
Ni11 0.00038 -0.00065 -0.00085
Ni12 0.00045 0.00012 -0.00079
Ni13 0.00034 -0.05436 0.01732
Ni14 0.00005 0.00052 -0.00100
Ni15 0.00040 0.00028 0.00078
Ni16 0.00038 0.00165 0.00048
Ni17 -0.00022 0.00003 -0.00342
Ni18 -0.03658 0.14534 0.01077
Ni19 -0.00062 -0.00008 -0.00227
Ni20 -0.00091 -0.00065 0.00034
Ni21 -0.00015 0.00021 -0.00139
Ni22 0.00087 -0.00135 -0.00120
Ni23 -0.00100 0.00034 0.00023
Ni24 0.00030 -0.00039 -0.00309
In1 0.00073 -0.00149 -0.00313
In2 -0.00335 -0.00127 0.00162
In3 0.00427 -0.00404 -0.00637
In4 -0.00373 -0.00132 -0.00456
In5 -0.00205 0.00019 0.00359
In6 -0.00063 0.00048 0.00368
In7 0.00098 0.00076 0.00974
In8 0.00022 -0.00085 0.00076
In9 0.00057 0.00016 0.00490
In10 -0.00274 -0.01183 -0.01367
In11 0.00372 -0.00115 -0.00555
In12 -0.00323 -0.00094 -0.00112
In13 -0.00104 0.00209 0.00244
In14 -0.00011 0.00296 0.00654
In15 0.00056 0.00175 0.00468
In16 0.00129 0.00168 0.00200

Ni18 moved by -0.00113 -0.00078 0.01494
Si1 -0.00065 0.00066 -0.00182
Si2 0.00092 -0.00069 0.00516
Si3 -0.00018 -0.00027 0.00370
Si4 -0.00050 0.01532 0.01150
Si5 -0.00010 -0.00037 -0.00161
Si6 0.00202 0.00013 -0.00544
Si7 -0.00094 0.00096 -0.00084
Si8 0.00081 0.00009 -0.00423
Si9 -0.00129 -0.00219 -0.00280
Si10 0.00106 -0.00040 0.00011
Si11 -0.00119 0.00062 0.00375
Si12 -0.00167 0.00134 -0.00333
Si13 -0.00657 0.00533 -0.00478
Si14 0.00071 -0.00026 0.00450
Si15 -0.00077 0.00041 0.00238
Si16 -0.02089 -0.00554 0.01426
Si17 -0.00057 0.00043 -0.00143
Si18 0.00107 -0.00189 -0.00570
Si19 -0.00119 0.00086 -0.00001
Si20 0.00044 -0.00105 -0.00223
Si21 0.00117 0.00159 -0.00267
Si22 0.00107 -0.00047 0.00025
Si23 -0.00057 -0.00008 0.00164
Si24 0.00259 -0.00196 -0.00230
Ni1 0.01238 0.00200 -0.00393
Ni2 -0.00009 -0.00005 0.00451
Ni3 0.00291 0.00166 0.00260
Ni4 0.00185 0.00274 0.00395
Ni5 -0.00141 -0.00120 0.00251
Ni6 -0.00265 0.00098 0.00062
Ni7 -0.00116 0.00078 -0.00050
Ni8 0.00038 -0.00028 0.00253
Ni9 -0.00019 0.00017 -0.00084
Ni10 -0.00086 -0.00004 -0.00106
Ni11 0.00030 -0.00069 -0.00054
Ni12 0.00042 0.00012 -0.00064
Ni13 0.00176 -0.01927 -0.00111
Ni14 -0.00039 0.00067 -0.00483
Ni15 -0.00113 -0.00287 0.00323
Ni16 -0.00212 -0.00039 0.00315
Ni17 0.00102 0.00185 0.00242
Ni18 0.01970 0.00101 -0.06554
Ni19 -0.00089 0.00018 -0.00219
Ni20 -0.00162 -0.00056 0.00086
Ni21 0.00019 -0.00004 -0.00169
Ni22 0.00084 -0.00146 -0.00099
Ni23 -0.00082 0.00024 0.00123
Ni24 0.00026 -0.00031 -0.00297
In1 -0.00125 0.00063 0.00034
In2 -0.00848 -0.00535 0.01189
In3 0.00432 -0.00406 -0.00638
In4 -0.00376 -0.00137 -0.00454
In5 -0.00226 0.00030 0.00357
In6 -0.00073 0.00058 0.00379
In7 0.00095 0.00075 0.00980
In8 0.00032 -0.00072 0.00105
In9 0.00298 -0.00231 0.01206
In10 0.00327 0.00737 0.01030
In11 0.00374 -0.00127 -0.00535
In12 -0.00321 -0.00093 -0.00103
In13 -0.00118 0.00212 0.00241
In14 -0.00017 0.00305 0.00655
In15 0.00060 0.00171 0.00465
In16 0.00140 0.00167 0.00202

Ni18 moved by 0.00113 0.00078 -0.01494
Si1 -0.00002 -0.00014 -0.00097
Si2 0.00227 -0.00103 0.00634
Si3 -0.00082 0.00022 0.00329
Si4 0.00075 -0.01416 -0.01503
Si5 -0.00353 0.00199 0.00036
Si6 0.00077 -0.00098 0.00304
Si7 -0.00072 0.00122 -0.00085
Si8 -0.00026 0.00100 -0.00351
Si9 -0.00172 -0.00226 -0.00236
Si10 0.00142 -0.00058 0.00054
Si11 -0.00091 0.00088 0.00404
Si12 -0.00111 0.00092 -0.00215
Si13 0.00727 -0.00527 0.00187
Si14 0.00135 -0.00151 0.00562
Si15 -0.00066 0.00040 0.00582
Si16 0.01976 0.00535 -0.01733
Si17 -0.00221 0.00171 0.00113
Si18 0.00213 -0.00082 0.00281
Si19 -0.00148 0.00058 -0.00002
Si20 0.00025 -0.00074 -0.00306
Si21 0.00119 0.00199 -0.00228
Si22 0.00093 -0.00052 0.00018
Si23 -0.00090 -0.00032 0.00202
Si24 0.00198 -0.00140 -0.00070
Ni1 -0.01126 -0.00346 0.00335
Ni2 -0.00044 0.00030 -0.00235
Ni3 -0.00301 -0.00280 -0.00385
Ni4 -0.00087 -0.00123 -0.00026
Ni5 0.00066 0.00172 -0.00790
Ni6 0.00043 0.00035 0.00431
Ni7 -0.00088 0.00055 -0.00090
Ni8 0.00161 -0.00183 0.00141
Ni9 -0.00020 0.00022 -0.00130
Ni10 -0.00099 0.00007 -0.00281
Ni11 0.00041 -0.00053 -0.00110
Ni12 0.00037 0.00013 -0.00094
Ni13 -0.00103 0.01757 0.00212
Ni14 0.00142 -0.00089 0.00437
Ni15 0.00220 0.00429 -0.00370
Ni16 0.00149 0.00277 -0.00053
Ni17 -0.00109 -0.00051 -0.00775
Ni18 -0.02015 -0.00043 0.07344
Ni19 -0.00036 -0.00018 -0.00195
Ni20 0.00014 -0.00130 -0.00031
Ni21 -0.00033 0.00037 -0.00115
Ni22 0.00035 -0.00105 -0.00219
Ni23 -0.00089 0.00041 -0.00095
Ni24 0.00024 -0.00039 -0.00333
In1 0.00162 -0.00143 -0.00548
In2 0.01031 0.00542 -0.01384
In3 0.00417 -0.00408 -0.00632
In4 -0.00377 -0.00125 -0.00455
In5 -0.00199 0.00013 0.00372
In6 -0.00048 0.00045 0.00364
In7 0.00093 0.00079 0.00969
In8 0.00037 -0.00080 0.00073
In9 -0.00409 0.00315 -0.01959
In10 -0.00188 -0.00915 -0.01118
In11 0.00381 -0.00104 -0.00567
In12 -0.00316 -0.00094 -0.00127
In13 -0.00100 0.00182 0.00248
In14 -0.00013 0.00284 0.00641
In15 0.00060 0.00173 0.00474
In16 0.00114 0.00169 0.00197

Ni19 moved by 0.01500 -0.00001 0.00006
Si1 -0.00037 0.00031 -0.00142
Si2 0.00173 -0.00191 0.00563
Si3 0.00068 -0.00005 0.00350
Si4 0.00014 0.00018 -0.00179
Si5 -0.00173 0.00082 -0.00039
Si6 0.00177 -0.00003 -0.00108
Si7 0.00911 0.01311 0.00807
Si8 0.00030 0.00049 -0.00375
Si9 -0.00155 -0.00220 -0.00251
Si10 0.03651 -0.03153 0.00176
Si11 0.04503 0.02130 -0.01629
Si12 -0.00137 0.00108 -0.00273
Si13 0.00014 0.00014 -0.00173
Si14 0.00157 0.00052 0.00567
Si15 -0.00039 0.00095 0.00392
Si16 0.00009 0.00013 -0.00167
Si17 -0.00167 0.00124 -0.00006
Si18 0.00116 -0.00176 -0.00076
Si19 0.00722 0.01146 -0.01209
Si20 0.00048 -0.00098 -0.00270
Si21 0.00119 0.00168 -0.00249
Si22 0.01957 -0.01650 -0.00340
Si23 0.00039 0.00614 0.00492
Si24 0.00221 -0.00149 -0.00142
Ni1 0.00066 -0.00068 -0.00010
Ni2 -0.00119 0.00044 -0.00095
Ni3 -0.00009 -0.00055 -0.00050
Ni4 0.00045 0.00075 0.00166
Ni5 -0.00048 0.00037 -0.00280
Ni6 -0.00114 0.00066 0.00236
Ni7 -0.00244 0.01253 -0.00178
Ni8 0.00097 -0.00110 0.00190
Ni9 0.00008 -0.00204 0.00000
Ni10 0.00093 -0.00334 -0.00065
Ni11 -0.00095 -0.00363 0.00155
Ni12 -0.00708 -0.00173 0.00020
Ni13 0.00038 -0.00077 0.00066
Ni14 0.00022 -0.00009 0.00166
Ni15 0.00052 0.00071 -0.00025
Ni16 -0.00026 0.00126 0.00129
Ni17 -0.00005 0.00078 -0.00308
Ni18 -0.00048 0.00023 0.00303
Ni19 -0.16121 0.00107 -0.01229
Ni20 -0.00077 -0.00087 0.00015
Ni21 0.00037 -0.00577 -0.01385
Ni22 -0.00301 -0.00807 0.02038
Ni23 -0.00088 0.00035 0.00018
Ni24 0.05352 0.00778 0.01319
In1 0.00014 -0.00045 -0.00262
In2 0.00059 -0.00010 -0.00085
In3 0.00468 -0.00391 -0.00621
In4 -0.00376 -0.00115 -0.00462
In5 -0.00218 0.00023 0.00371
In6 -0.00109 0.00028 0.00364
In7 0.00111 0.00065 0.01074
In8 0.00056 -0.00077 0.00096
In9 -0.00030 0.00032 -0.00319
In10 0.00075 -0.00069 -0.00048
In11 0.00373 -0.00116 -0.00565
In12 -0.00337 -0.00082 -0.00107
In13 -0.00101 0.00192 0.00243
In14 -0.00126 0.00276 0.00575
In15 -0.00021 0.00001 0.00648
In16 0.00133 0.00151 0.00186

Ni19 moved by -0.01500 0.00001 -0.00006
Si1 -0.00028 0.00019 -0.00141
Si2 0.00146 0.00017 0.00582
Si3 -0.00168 0.00001 0.00347
Si4 0.00003 0.00028 -0.00180
Si5 -0.00174 0.00068 -0.00094
Si6 0.00097 -0.00087 -0.00135
Si7 -0.01065 -0.01062 -0.00948
Si8 0.00029 0.00058 -0.00393
Si9 -0.00146 -0.00225 -0.00263
Si10 -0.03195 0.02848 -0.00087
Si11 -0.04470 -0.01832 0.02245
Si12 -0.00141 0.00118 -0.00272
Si13 0.00028 0.00014 -0.00172
Si14 0.00051 -0.00230 0.00454
Si15 -0.00104 -0.00013 0.00420
Si16 0.00000 0.00016 -0.00172
Si17 -0.00161 0.00129 -0.00034
Si18 0.00207 -0.00089 -0.00216
Si19 -0.01039 -0.01064 0.01272
Si20 0.00024 -0.00083 -0.00266
Si21 0.00117 0.00188 -0.00244
Si22 -0.01901 0.01698 0.00406
Si23 -0.00177 -0.00658 -0.00130
Si24 0.00237 -0.00186 -0.00156
Ni1 0.00058 -0.00074 -0.00029
Ni2 0.00068 -0.00020 0.00313
Ni3 -0.00002 -0.00058 -0.00074
Ni4 0.00053 0.00068 0.00196
Ni5 -0.00029 0.00011 -0.00240
Ni6 -0.00107 0.00068 0.00260
Ni7 0.00042 -0.01103 0.00032
Ni8 0.00102 -0.00101 0.00201
Ni9 -0.00055 0.00249 -0.00207
Ni10 -0.00277 0.00338 -0.00309
Ni11 0.00164 0.00232 -0.00315
Ni12 0.00805 0.00165 -0.00172
Ni13 0.00032 -0.00076 0.00052
Ni14 0.00082 -0.00013 -0.00212
Ni15 0.00052 0.00072 -0.00022
Ni16 -0.00027 0.00114 0.00128
Ni17 0.00000 0.00057 -0.00207
Ni18 -0.00062 0.00019 0.00356
Ni19 0.15961 -0.00069 0.00918
Ni20 -0.00071 -0.00098 0.00038
Ni21 -0.00044 0.00618 0.01122
Ni22 0.00394 0.00558 -0.02357
Ni23 -0.00082 0.00030 0.00005
Ni24 -0.05544 -0.00924 -0.02079
In1 0.00018 -0.00031 -0.00250
In2 0.00065 -0.00007 -0.00064
In3 0.00381 -0.00425 -0.00649
In4 -0.00376 -0.00146 -0.00448
In5 -0.00206 0.00020 0.00360
In6 -0.00015 0.00074 0.00377
In7 0.00080 0.00083 0.00875
In8 0.00012 -0.00074 0.00083
In9 -0.00032 0.00014 -0.00303
In10 0.00070 -0.00073 -0.00014
In11 0.00381 -0.00114 -0.00536
In12 -0.00301 -0.00105 -0.00122
In13 -0.00117 0.00201 0.00247
In14 0.00096 0.00317 0.00717
In15 0.00144 0.00342 0.00296
In16 0.00121 0.00185 0.00212

Ni19 moved by -0.00338 0.01462 -0.00001
Si1 -0.00027 0.00022 -0.00139
Si2 0.00289 -0.00002 0.00507
Si3 -0.00073 0.00117 0.00353
Si4 0.00005 0.00023 -0.00182
Si5 -0.00171 0.00077 -0.00091
Si6 0.00110 -0.00095 -0.00196
Si7 0.00856 0.01304 0.01237
Si8 0.00025 0.00055 -0.00379
Si9 -0.00145 -0.00225 -0.00263
Si10 -0.03478 0.02539 -0.00112
Si11 0.00552 0.00319 0.00048
Si12 -0.00129 0.00123 -0.00275
Si13 0.00031 0.00008 -0.00172
Si14 -0.00002 -0.00101 0.00507
Si15 -0.00025 0.00083 0.00427
Si16 -0.00002 0.00020 -0.00170
Si17 -0.00161 0.00124 -0.00031
Si18 0.00191 -0.00084 -0.00154
Si19 0.00812 0.01299 -0.00882
Si20 0.00027 -0.00081 -0.00251
Si21 0.00113 0.00178 -0.00247
Si22 -0.02046 0.01467 0.00392
Si23 0.00746 0.04519 0.01855
Si24 0.00244 -0.00172 -0.00165
Ni1 0.00064 -0.00069 -0.00025
Ni2 0.00031 -0.00075 0.00317
Ni3 0.00000 -0.00057 -0.00072
Ni4 0.00054 0.00070 0.00185
Ni5 -0.00027 0.00023 -0.00211
Ni6 -0.00108 0.00070 0.00259
Ni7 0.01068 0.00199 0.00020
Ni8 0.00103 -0.00093 0.00201
Ni9 -0.00248 -0.00003 -0.00212
Ni10 -0.00446 0.00096 -0.00281
Ni11 -0.00245 -0.00273 -0.00293
Ni12 -0.00350 0.05561 -0.01763
Ni13 0.00038 -0.00076 0.00053
Ni14 0.00064 -0.00037 -0.00222
Ni15 0.00055 0.00073 -0.00028
Ni16 -0.00029 0.00122 0.00120
Ni17 0.00005 0.00056 -0.00243
Ni18 -0.00057 0.00028 0.00354
Ni19 0.03593 -0.15312 0.01053
Ni20 -0.00077 -0.00096 0.00035
Ni21 -0.00621 -0.00091 0.01118
Ni22 -0.00538 -0.00586 -0.02363
Ni23 -0.00088 0.00037 0.00021
Ni24 0.00048 -0.00810 -0.00382
In1 0.00008 -0.00048 -0.00251
In2 0.00063 -0.00005 -0.00053
In3 0.00448 -0.00453 -0.00663
In4 -0.00357 -0.00124 -0.00450
In5 -0.00216 0.00025 0.00363
In6 -0.00087 -0.00016 0.00380
In7 0.00088 0.00085 0.00872
In8 0.00031 -0.00078 0.00084
In9 -0.00025 0.00025 -0.00304
In10 0.00074 -0.00071 -0.00025
In11 0.00360 -0.00118 -0.00501
In12 -0.00320 -0.00118 -0.00179
In13 -0.00108 0.00199 0.00269
In14 -0.00012 0.00263 0.00651
In15 -0.00095 -0.00026 0.00340
In16 0.00118 0.00187 0.00208

Ni19 moved by 0.00338 -0.01462 0.00001
Si1 -0.00037 0.00028 -0.00144
Si2 0.00032 -0.00170 0.00652
Si3 -0.00028 -0.00121 0.00344
Si4 0.00011 0.00022 -0.00177
Si5 -0.00176 0.00073 -0.00042
Si6 0.00165 0.00006 -0.00046
Si7 -0.00971 -0.01021 -0.01337
Si8 0.00033 0.00052 -0.00388
Si9 -0.00155 -0.00220 -0.00252
Si10 0.03975 -0.02793 0.00201
Si11 -0.00756 -0.00177 0.00729
Si12 -0.00148 0.00103 -0.00270
Si13 0.00012 0.00020 -0.00173
Si14 0.00211 -0.00075 0.00499
Si15 -0.00118 -0.00003 0.00385
Si16 0.00010 0.00010 -0.00169
Si17 -0.00166 0.00128 -0.00008
Si18 0.00132 -0.00180 -0.00139
Si19 -0.01108 -0.01174 0.00909
Si20 0.00044 -0.00100 -0.00286
Si21 0.00123 0.00179 -0.00247
Si22 0.02072 -0.01457 -0.00327
Si23 -0.00976 -0.04821 -0.01647
Si24 0.00213 -0.00163 -0.00132
Ni1 0.00060 -0.00073 -0.00014
Ni2 -0.00083 0.00098 -0.00099
Ni3 -0.00011 -0.00055 -0.00052
Ni4 0.00045 0.00072 0.00178
Ni5 -0.00050 0.00024 -0.00309
Ni6 -0.00114 0.00063 0.00237
Ni7 -0.01287 -0.00071 -0.00165
Ni8 0.00095 -0.00118 0.00191
Ni9 0.00202 0.00049 0.00005
Ni10 0.00261 -0.00095 -0.00093
Ni11 0.00325 0.00155 0.00133
Ni12 0.00449 -0.05282 0.01479
Ni13 0.00032 -0.00077 0.00065
Ni14 0.00038 0.00014 0.00175
Ni15 0.00049 0.00071 -0.00019
Ni16 -0.00024 0.00118 0.00136
Ni17 -0.00010 0.00080 -0.00272
Ni18 -0.00054 0.00014 0.00305
Ni19 -0.03771 0.15323 -0.01382
Ni20 -0.00072 -0.00089 0.00018
Ni21 0.00600 0.00116 -0.01381
Ni22 0.00649 0.00360 0.02044
Ni23 -0.00084 0.00028 0.00001
Ni24 0.00037 0.00731 -0.00242
In1 0.00024 -0.00028 -0.00261
In2 0.00061 -0.00013 -0.00095
In3 0.00400 -0.00361 -0.00606
In4 -0.00396 -0.00138 -0.00460
In5 -0.00208 0.00018 0.00367
In6 -0.00036 0.00117 0.00357
In7 0.00106 0.00069 0.01077
In8 0.00037 -0.00073 0.00094
In9 -0.00037 0.00021 -0.00318
In10 0.00071 -0.00071 -0.00037
In11 0.00395 -0.00113 -0.00602
In12 -0.00318 -0.00068 -0.00049
In13 -0.00110 0.00193 0.00221
In14 -0.00018 0.00329 0.00644
In15 0.00213 0.00367 0.00605
In16 0.00137 0.00150 0.00189

Ni19 moved by -0.00113 -0.00078 0.01494
Si1 -0.00033 0.00021 -0.00116
Si2 0.00077 -0.00096 0.00806
Si3 -0.00019 -0.00042 0.00414
Si4 -0.00008 0.00023 -0.00169
Si5 -0.00153 0.00052 -0.00075
Si6 0.00239 0.00016 -0.00038
Si7 0.01223 0.01654 0.01117
Si8 0.00030 0.00048 -0.00394
Si9 -0.00150 -0.00216 -0.00241
Si10 0.00372 -0.00222 0.00222
Si11 -0.02834 -0.00765 0.01445
Si12 -0.00090 0.00103 -0.00359
Si13 0.00014 0.00025 -0.00170
Si14 0.00096 -0.00020 0.00737
Si15 -0.00152 0.00090 0.00535
Si16 0.00012 0.00022 -0.00159
Si17 -0.00136 0.00113 0.00009
Si18 0.00130 -0.00247 -0.00058
Si19 -0.01573 -0.01817 0.01422
Si20 0.00024 -0.00075 -0.00303
Si21 0.00106 0.00182 -0.00220
Si22 -0.00393 0.00350 -0.00177
Si23 -0.00043 0.02078 0.00710
Si24 0.00242 -0.00174 -0.00249
Ni1 0.00042 -0.00067 -0.00031
Ni2 -0.00223 0.00177 -0.00521
Ni3 0.00033 -0.00078 -0.00089
Ni4 0.00047 0.00062 0.00242
Ni5 -0.00042 0.00043 -0.00197
Ni6 -0.00096 0.00055 0.00294
Ni7 -0.00247 0.00005 -0.00207
Ni8 0.00098 -0.00097 0.00300
Ni9 0.00149 -0.00095 -0.00156
Ni10 -0.00225 0.00151 -0.00153
Ni11 0.00236 -0.00187 -0.00111
Ni12 0.00358 -0.01774 0.00040
Ni13 0.00023 -0.00057 0.00037
Ni14 0.00281 -0.00193 -0.00394
Ni15 0.00067 0.00059 -0.00035
Ni16 -0.00033 0.00128 0.00168
Ni17 -0.00017 0.00062 -0.00185
Ni18 -0.00081 0.00035 0.00317
Ni19 0.00094 0.01810 -0.14108
Ni20 -0.00074 -0.00065 0.00092
Ni21 -0.00936 0.00811 0.02270
Ni22 0.02292 -0.01776 0.05173
Ni23 -0.00086 0.00026 -0.00010
Ni24 0.01152 0.00106 -0.00411
In1 -0.00009 -0.00024 -0.00177
In2 0.00066 -0.00015 -0.00075
In3 0.00423 -0.00378 -0.00699
In4 -0.00363 -0.00161 -0.00522
In5 -0.00195 0.00019 0.00384
In6 -0.00091 0.00130 0.00505
In7 0.00198 0.00016 0.00965
In8 -0.00050 0.00010 0.00102
In9 -0.00029 0.00028 -0.00284
In10 0.00084 -0.00077 -0.00029
In11 0.00336 -0.00161 -0.00696
In12 -0.00377 -0.00199 -0.00149
In13 -0.00116 0.00200 0.00276
In14 0.00097 0.00229 0.00834
In15 0.00162 -0.00040 0.02395
In16 0.00072 0.00176 0.00149

Ni19 moved by 0.00113 0.00078 -0.01494
Si1 -0.00031 0.00028 -0.00165
Si2 0.00244 -0.00074 0.00351
Si3 -0.00084 0.00040 0.00281
Si4 0.00025 0.00022 -0.00190
Si5 -0.00195 0.00098 -0.00057
Si6 0.00038 -0.00106 -0.00207
Si7 -0.01344 -0.01357 -0.01249
Si8 0.00029 0.00059 -0.00374
Si9 -0.00149 -0.00228 -0.00275
Si10 -0.00157 0.00151 -0.00173
Si11 0.02735 0.00964 -0.00693
Si12 -0.00186 0.00123 -0.00187
Si13 0.00028 0.00003 -0.00175
Si14 0.00107 -0.00160 0.00282
Si15 0.00011 -0.00011 0.00288
Si16 -0.00003 0.00008 -0.00180
Si17 -0.00191 0.00139 -0.00047
Si18 0.00194 -0.00019 -0.00236
Si19 0.01205 0.01862 -0.01352
Si20 0.00048 -0.00106 -0.00234
Si21 0.00129 0.00173 -0.00273
Si22 0.00616 -0.00467 0.00205
Si23 -0.00113 -0.02165 -0.00347
Si24 0.00213 -0.00160 -0.00050
Ni1 0.00082 -0.00074 -0.00009
Ni2 0.00169 -0.00151 0.00735
Ni3 -0.00044 -0.00035 -0.00036
Ni4 0.00052 0.00081 0.00120
Ni5 -0.00032 0.00003 -0.00324
Ni6 -0.00126 0.00078 0.00202
Ni7 0.00046 0.00124 0.00070
Ni8 0.00102 -0.00114 0.00092
Ni9 -0.00199 0.00143 -0.00050
Ni10 0.00042 -0.00150 -0.00217
Ni11 -0.00166 0.00067 -0.00054
Ni12 -0.00277 0.01826 -0.00181
Ni13 0.00046 -0.00096 0.00080
Ni14 -0.00171 0.00165 0.00330
Ni15 0.00038 0.00085 -0.00012
Ni16 -0.00020 0.00112 0.00087
Ni17 0.00014 0.00070 -0.00331
Ni18 -0.00029 0.00007 0.00342
Ni19 -0.00298 -0.01805 0.13310
Ni20 -0.00075 -0.00120 -0.00037
Ni21 0.00845 -0.00711 -0.02406
Ni22 -0.02051 0.01436 -0.05229
Ni23 -0.00084 0.00039 0.00033
Ni24 -0.01097 -0.00179 -0.00198
In1 0.00039 -0.00052 -0.00335
In2 0.00058 -0.00002 -0.00073
In3 0.00425 -0.00436 -0.00568
In4 -0.00390 -0.00102 -0.00392
In5 -0.00230 0.00025 0.00348
In6 -0.00031 -0.00038 0.00230
In7 -0.00005 0.00135 0.00983
In8 0.00119 -0.00161 0.00074
In9 -0.00032 0.00018 -0.00336
In10 0.00062 -0.00065 -0.00033
In11 0.00419 -0.00063 -0.00396
In12 -0.00262 0.00012 -0.00082
In13 -0.00102 0.00192 0.00214
In14 -0.00115 0.00363 0.00454
In15 -0.00069 0.00394 -0.01597
In16 0.00182 0.00160 0.00246

Ni20 moved by 0.01500 -0.00001 0.00006
Si1 -0.00059 -0.00065 -0.00125
Si2 0.00158 -0.00085 0.00577
Si3 -0.00048 -0.00006 0.00354
Si4 0.00135 0.00002 -0.00155
Si5 -0.00127 0.00123 -0.00025
Si6 0.00147 -0.00042 -0.00096
Si7 -0.00079 0.00105 -0.00086
Si8 0.01086 0.01442 0.00700
Si9 0.02822 -0.02338 0.00002
Si10 0.00128 -0.00044 0.00040
Si11 -0.00095 0.00071 0.00396
Si12 0.04985 0.02305 -0.02465
Si13 0.00161 0.00208 -0.00074
Si14 0.00099 -0.00088 0.00504
Si15 -0.00071 0.00045 0.00411
Si16 0.00027 0.00080 -0.00163
Si17 -0.00210 0.00084 0.00063
Si18 0.00163 -0.00140 -0.00128
Si19 -0.00129 0.00073 -0.00004
Si20 0.01014 0.00875 -0.01484
Si21 0.01950 -0.01773 -0.00369
Si22 0.00092 -0.00060 0.00020
Si23 -0.00083 -0.00015 0.00192
Si24 -0.00035 -0.00375 -0.00030
Ni1 -0.00036 -0.00041 -0.00254
Ni2 -0.00028 0.00015 0.00106
Ni3 0.00030 -0.00271 0.00048
Ni4 0.00137 -0.00212 0.00125
Ni5 -0.00039 0.00023 -0.00266
Ni6 -0.00131 0.00061 0.00203
Ni7 -0.00097 0.00064 -0.00068
Ni8 -0.00083 0.01032 0.00086
Ni9 -0.00020 0.00025 -0.00100
Ni10 -0.00097 0.00005 -0.00197
Ni11 0.00053 -0.00058 -0.00071
Ni12 0.00036 0.00011 -0.00088
Ni13 -0.00011 -0.00048 0.00308
Ni14 0.00049 -0.00009 -0.00029
Ni15 0.00244 -0.00724 -0.01886
Ni16 -0.00188 -0.00583 0.02036
Ni17 -0.00001 0.00074 -0.00293
Ni18 -0.00058 0.00039 0.00242
Ni19 -0.00065 -0.00004 -0.00206
Ni20 -0.17047 -0.00788 -0.00244
Ni21 -0.00005 0.00017 -0.00145
Ni22 0.00057 -0.00122 -0.00159
Ni23 0.05184 0.01322 0.01587
Ni24 0.00026 -0.00045 -0.00320
In1 0.00015 -0.00046 -0.00262
In2 0.00056 -0.00015 -0.00074
In3 0.00422 -0.00393 -0.00587
In4 -0.00347 -0.00123 -0.00444
In5 -0.00189 -0.00048 0.00469
In6 -0.00050 0.00054 0.00370
In7 0.00094 0.00078 0.00971
In8 0.00043 -0.00110 0.00055
In9 -0.00024 0.00025 -0.00322
In10 0.00065 -0.00067 -0.00036
In11 0.00388 -0.00095 -0.00533
In12 -0.00288 -0.00139 -0.00171
In13 -0.00264 0.00074 0.00728
In14 -0.00006 0.00283 0.00646
In15 0.00065 0.00179 0.00465
In16 0.00079 0.00177 0.00255

Ni20 moved by -0.01500 0.00001 -0.00006
Si1 -0.00005 0.00115 -0.00154
Si2 0.00163 -0.00088 0.00572
Si3 -0.00053 0.00002 0.00344
Si4 -0.00119 0.00044 -0.00203
Si5 -0.00219 0.00026 -0.00106
Si6 0.00128 -0.00049 -0.00147
Si7 -0.00088 0.00114 -0.00084
Si8 -0.01053 -0.01374 -0.01505
Si9 -0.03277 0.02053 -0.00527
Si10 0.00121 -0.00054 0.00024
Si11 -0.00115 0.00080 0.00383
Si12 -0.05552 -0.02227 0.02070
Si13 -0.00118 -0.00179 -0.00283
Si14 0.00109 -0.00090 0.00506
Si15 -0.00072 0.00036 0.00403
Si16 -0.00019 -0.00050 -0.00175
Si17 -0.00117 0.00168 -0.00104
Si18 0.00161 -0.00125 -0.00164
Si19 -0.00139 0.00072 0.00001
Si20 -0.00893 -0.00993 0.00886
Si21 -0.01529 0.01968 -0.00127
Si22 0.00108 -0.00039 0.00023
Si23 -0.00064 -0.00026 0.00174
Si24 0.00487 0.00052 -0.00274
Ni1 0.00158 -0.00100 0.00211
Ni2 -0.00025 0.00010 0.00108
Ni3 -0.00034 0.00155 -0.00180
Ni4 -0.00039 0.00357 0.00229
Ni5 -0.00039 0.00025 -0.00254
Ni6 -0.00092 0.00073 0.00292
Ni7 -0.00106 0.00070 -0.00071
Ni8 0.00284 -0.01257 0.00311
Ni9 -0.00019 0.00015 -0.00114
Ni10 -0.00089 -0.00001 -0.00188
Ni11 0.00018 -0.00063 -0.00093
Ni12 0.00043 0.00013 -0.00070
Ni13 0.00080 -0.00105 -0.00189
Ni14 0.00054 -0.00014 -0.00018
Ni15 -0.00147 0.00855 0.01814
Ni16 0.00159 0.00823 -0.01779
Ni17 -0.00005 0.00063 -0.00223
Ni18 -0.00054 0.00004 0.00417
Ni19 -0.00059 0.00003 -0.00206
Ni20 0.16895 0.00657 0.00184
Ni21 -0.00009 0.00015 -0.00141
Ni22 0.00062 -0.00129 -0.00157
Ni23 -0.05132 -0.01174 -0.01437
Ni24 0.00024 -0.00026 -0.00312
In1 0.00018 -0.00031 -0.00251
In2 0.00069 -0.00003 -0.00074
In3 0.00427 -0.00422 -0.00681
In4 -0.00405 -0.00140 -0.00466
In5 -0.00236 0.00094 0.00259
In6 -0.00070 0.00048 0.00371
In7 0.00094 0.00076 0.00977
In8 0.00029 -0.00044 0.00127
In9 -0.00039 0.00021 -0.00301
In10 0.00080 -0.00076 -0.00027
In11 0.00365 -0.00133 -0.00569
In12 -0.00349 -0.00048 -0.00058
In13 0.00038 0.00322 -0.00245
In14 -0.00025 0.00307 0.00651
In15 0.00055 0.00165 0.00474
In16 0.00176 0.00159 0.00146

Ni20 moved by -0.00338 0.01462 -0.00001
Si1 0.00134 0.00153 -0.00207
Si2 0.00161 -0.00088 0.00573
Si3 -0.00050 0.00000 0.00340
Si4 -0.00029 0.00148 -0.00188
Si5 -0.00187 0.00040 -0.00152
Si6 0.00143 -0.00043 -0.00143
Si7 -0.00083 0.00111 -0.00086
Si8 0.00541 0.01407 0.00619
Si9 -0.04244 0.01606 -0.00803
Si10 0.00126 -0.00045 0.00024
Si11 -0.00109 0.00077 0.00395
Si12 0.00503 0.00472 -0.00847
Si13 -0.00071 -0.00064 -0.00172
Si14 0.00110 -0.00092 0.00502
Si15 -0.00076 0.00043 0.00403
Si16 0.00036 0.00031 -0.00180
Si17 -0.00133 0.00169 -0.00049
Si18 0.00165 -0.00139 -0.00155
Si19 -0.00140 0.00079 0.00001
Si20 0.00941 0.01125 -0.01143
Si21 -0.01851 0.01911 -0.00159
Si22 0.00102 -0.00062 0.00020
Si23 -0.00075 0.00009 0.00172
Si24 0.01426 0.03982 0.01519
Ni1 0.00130 -0.00114 0.00233
Ni2 -0.00023 0.00017 0.00112
Ni3 -0.00177 -0.00012 -0.00042
Ni4 -0.00288 0.00114 0.00115
Ni5 -0.00038 0.00023 -0.00249
Ni6 -0.00095 0.00088 0.00315
Ni7 -0.00100 0.00064 -0.00058
Ni8 0.01711 0.00082 0.00211
Ni9 -0.00018 0.00014 -0.00108
Ni10 -0.00094 0.00007 -0.00193
Ni11 0.00030 -0.00051 -0.00094
Ni12 0.00033 0.00007 -0.00094
Ni13 0.00060 -0.00126 -0.00191
Ni14 0.00052 -0.00016 -0.00027
Ni15 -0.00848 -0.00132 0.01861
Ni16 -0.00704 -0.00032 -0.02054
Ni17 0.00000 0.00074 -0.00229
Ni18 -0.00042 -0.00006 0.00384
Ni19 -0.00056 -0.00002 -0.00179
Ni20 0.03031 -0.09820 0.00331
Ni21 -0.00001 0.00018 -0.00136
Ni22 0.00058 -0.00120 -0.00160
Ni23 0.00059 -0.01019 0.00072
Ni24 0.00033 -0.00031 -0.00303
In1 0.00016 -0.00038 -0.00237
In2 0.00054 -0.00012 -0.00070
In3 0.00411 -0.00392 -0.00628
In4 -0.00366 -0.00133 -0.00460
In5 -0.00203 0.00022 0.00220
In6 -0.00051 0.00036 0.00361
In7 0.00088 0.00086 0.00965
In8 -0.00001 -0.00068 -0.00008
In9 -0.00032 0.00022 -0.00306
In10 0.00086 -0.00071 -0.00026
In11 0.00376 -0.00147 -0.00620
In12 -0.00330 -0.00059 -0.00058
In13 -0.00231 0.00203 -0.00295
In14 -0.00023 0.00302 0.00663
In15 0.00063 0.00170 0.00486
In16 0.00094 0.00219 0.00215

Ni20 moved by 0.00338 -0.01462 0.00001
Si1 -0.00199 -0.00106 -0.00085
Si2 0.00160 -0.00086 0.00575
Si3 -0.00051 -0.00004 0.00358
Si4 0.00046 -0.00102 -0.00170
Si5 -0.00160 0.00109 0.00019
Si6 0.00132 -0.00048 -0.00099
Si7 -0.00084 0.00107 -0.00083
Si8 -0.00527 -0.01360 -0.01446
Si9 0.03727 -0.01922 0.00267
Si10 0.00122 -0.00054 0.00040
Si11 -0.00102 0.00074 0.00385
Si12 -0.00776 -0.00229 0.00297
Si13 0.00111 0.00091 -0.00171
Si14 0.00098 -0.00086 0.00508
Si15 -0.00067 0.00039 0.00411
Si16 -0.00026 0.00001 -0.00158
Si17 -0.00196 0.00083 0.00011
Si18 0.00159 -0.00126 -0.00137
Si19 -0.00128 0.00066 -0.00004
Si20 -0.00848 -0.01285 0.00586
Si21 0.02275 -0.01688 -0.00330
Si22 0.00098 -0.00036 0.00023
Si23 -0.00072 -0.00050 0.00193
Si24 -0.00899 -0.04098 -0.01712
Ni1 -0.00007 -0.00027 -0.00276
Ni2 -0.00030 0.00008 0.00101
Ni3 0.00168 -0.00111 -0.00093
Ni4 0.00386 0.00036 0.00236
Ni5 -0.00039 0.00025 -0.00271
Ni6 -0.00128 0.00046 0.00182
Ni7 -0.00103 0.00069 -0.00082
Ni8 -0.01492 -0.00297 0.00191
Ni9 -0.00022 0.00026 -0.00106
Ni10 -0.00092 -0.00002 -0.00193
Ni11 0.00041 -0.00070 -0.00072
Ni12 0.00046 0.00018 -0.00064
Ni13 0.00011 -0.00026 0.00310
Ni14 0.00051 -0.00007 -0.00019
Ni15 0.00960 0.00288 -0.01929
Ni16 0.00651 0.00249 0.02295
Ni17 -0.00006 0.00064 -0.00287
Ni18 -0.00068 0.00050 0.00273
Ni19 -0.00068 0.00001 -0.00233
Ni20 -0.03187 0.09458 -0.00203
Ni21 -0.00012 0.00014 -0.00149
Ni22 0.00061 -0.00132 -0.00157
Ni23 -0.00268 0.01081 -0.00057
Ni24 0.00018 -0.00039 -0.00327
In1 0.00017 -0.00039 -0.00276
In2 0.00071 -0.00006 -0.00078
In3 0.00439 -0.00422 -0.00642
In4 -0.00386 -0.00129 -0.00449
In5 -0.00229 0.00018 0.00508
In6 -0.00070 0.00067 0.00381
In7 0.00100 0.00068 0.00983
In8 0.00074 -0.00084 0.00191
In9 -0.00030 0.00024 -0.00317
In10 0.00060 -0.00071 -0.00037
In11 0.00379 -0.00084 -0.00483
In12 -0.00308 -0.00128 -0.00171
In13 0.00012 0.00200 0.00771
In14 -0.00008 0.00286 0.00634
In15 0.00057 0.00174 0.00453
In16 0.00162 0.00115 0.00185

Ni20 moved by -0.00113 -0.00078 0.01494
Si1 -0.00073 0.00066 0.00040
Si2 0.00157 -0.00089 0.00589
Si3 -0.00057 -0.00005 0.00353
Si4 0.00034 0.00002 -0.00125
Si5 -0.00083 0.00143 0.00018
Si6 0.00165 -0.00062 -0.00136
Si7 -0.00085 0.00103 -0.00107
Si8 0.01249 0.01604 0.00801
Si9 -0.00168 -0.00559 -0.00173
Si10 0.00130 -0.00048 0.00047
Si11 -0.00107 0.00104 0.00328
Si12 -0.02915 -0.01012 0.01152
Si13 0.00003 0.00061 0.00058
Si14 0.00092 -0.00080 0.00509
Si15 -0.00070 0.00045 0.00408
Si16 -0.00052 0.00054 -0.00067
Si17 -0.00189 0.00025 0.00032
Si18 0.00182 -0.00145 -0.00107
Si19 -0.00127 0.00070 -0.00043
Si20 -0.01216 -0.01664 0.01012
Si21 -0.00286 0.00531 -0.00105
Si22 0.00086 -0.00042 0.00008
Si23 -0.00090 -0.00029 0.00171
Si24 0.00513 0.00817 0.00703
Ni1 -0.00167 0.00102 -0.00573
Ni2 -0.00038 0.00005 0.00092
Ni3 0.00174 -0.00178 -0.00121
Ni4 -0.00094 0.00175 0.00279
Ni5 -0.00024 0.00013 -0.00227
Ni6 -0.00111 0.00070 0.00301
Ni7 -0.00121 0.00094 0.00033
Ni8 0.00003 -0.00116 -0.00055
Ni9 -0.00003 0.00023 -0.00111
Ni10 -0.00103 -0.00003 -0.00158
Ni11 0.00077 -0.00077 -0.00058
Ni12 0.00051 0.00024 -0.00071
Ni13 0.00257 -0.00252 -0.00333
Ni14 0.00066 0.00001 -0.00040
Ni15 -0.01452 0.01261 0.03318
Ni16 0.01732 -0.01403 0.04629
Ni17 -0.00032 0.00086 -0.00267
Ni18 -0.00054 0.00017 0.00392
Ni19 -0.00073 0.00006 -0.00145
Ni20 0.01117 0.00728 -0.16390
Ni21 0.00001 0.00012 -0.00141
Ni22 0.00055 -0.00129 -0.00141
Ni23 0.01017 0.00346 -0.00253
Ni24 0.00019 -0.00038 -0.00341
In1 0.00026 -0.00043 -0.00252
In2 0.00038 0.00002 0.00007
In3 0.00491 -0.00470 -0.00652
In4 -0.00403 -0.00117 -0.00397
In5 -0.00299 0.00084 0.00349
In6 -0.00106 0.00116 0.00348
In7 0.00103 0.00068 0.00974
In8 0.00150 0.00133 0.00286
In9 -0.00030 0.00022 -0.00289
In10 0.00062 -0.00070 0.00007
In11 0.00446 -0.00204 -0.00561
In12 -0.00340 -0.00199 -0.00467
In13 0.00509 -0.00468 0.04142
In14 -0.00089 0.00302 0.00614
In15 0.00071 0.00193 0.00472
In16 -0.00019 -0.00005 0.00430

Ni20 moved by 0.00113 0.00078 -0.01494
Si1 0.00008 -0.00020 -0.00330
Si2 0.00164 -0.00084 0.00558
Si3 -0.00044 0.00002 0.00346
Si4 -0.00017 0.00043 -0.00233
Si5 -0.00266 0.00006 -0.00149
Si6 0.00110 -0.00029 -0.00107
Si7 -0.00083 0.00116 -0.00062
Si8 -0.01256 -0.01581 -0.01624
Si9 -0.00093 0.00095 -0.00323
Si10 0.00119 -0.00051 0.00019
Si11 -0.00105 0.00046 0.00452
Si12 0.02535 0.01201 -0.01691
Si13 0.00042 -0.00030 -0.00412
Si14 0.00116 -0.00098 0.00502
Si15 -0.00074 0.00037 0.00406
Si16 0.00060 -0.00023 -0.00282
Si17 -0.00138 0.00228 -0.00070
Si18 0.00141 -0.00120 -0.00186
Si19 -0.00142 0.00076 0.00039
Si20 0.01382 0.01577 -0.01619
Si21 0.00499 -0.00152 -0.00372
Si22 0.00115 -0.00057 0.00035
Si23 -0.00057 -0.00013 0.00197
Si24 -0.00062 -0.01126 -0.01009
Ni1 0.00293 -0.00245 0.00536
Ni2 -0.00016 0.00020 0.00121
Ni3 -0.00177 0.00059 -0.00011
Ni4 0.00190 -0.00031 0.00072
Ni5 -0.00054 0.00035 -0.00294
Ni6 -0.00114 0.00065 0.00197
Ni7 -0.00083 0.00039 -0.00174
Ni8 0.00200 -0.00093 0.00445
Ni9 -0.00037 0.00017 -0.00102
Ni10 -0.00083 0.00007 -0.00228
Ni11 -0.00004 -0.00044 -0.00110
Ni12 0.00029 0.00001 -0.00087
Ni13 -0.00194 0.00103 0.00464
Ni14 0.00037 -0.00024 -0.00005
Ni15 0.01658 -0.01205 -0.03554
Ni16 -0.01895 0.01732 -0.04611
Ni17 0.00026 0.00051 -0.00249
Ni18 -0.00059 0.00029 0.00266
Ni19 -0.00050 -0.00006 -0.00269
Ni20 -0.01234 -0.00878 0.16722
Ni21 -0.00014 0.00021 -0.00145
Ni22 0.00064 -0.00123 -0.00175
Ni23 -0.01200 -0.00281 0.00266
Ni24 0.00031 -0.00033 -0.00291
In1 0.00007 -0.00034 -0.00261
In2 0.00087 -0.00020 -0.00157
In3 0.00358 -0.00344 -0.00613
In4 -0.00350 -0.00145 -0.00513
In5 -0.00131 -0.00042 0.00382
In6 -0.00014 -0.00015 0.00395
In7 0.00085 0.00087 0.00973
In8 -0.00077 -0.00278 -0.00098
In9 -0.00032 0.00023 -0.00334
In10 0.00083 -0.00072 -0.00073
In11 0.00308 -0.00024 -0.00539
In12 -0.00295 0.00009 0.00235
In13 -0.00671 0.00817 -0.03387
In14 0.00060 0.00287 0.00684
In15 0.00049 0.00151 0.00466
In16 0.00263 0.00341 -0.00026

Ni21 moved by 0.01500 -0.00001 0.00006
Si1 -0.00036 0.00026 -0.00144
Si2 0.00231 0.00555 0.00977
Si3 0.00182 -0.00176 0.00455
Si4 0.00008 0.00021 -0.00189
Si5 -0.00163 0.00079 -0.00092
Si6 0.00217 -0.00057 -0.00073
Si7 0.04717 0.02013 -0.01467
Si8 0.00030 0.00053 -0.00377
Si9 -0.00153 -0.00214 -0.00267
Si10 0.00367 -0.00216 0.00127
Si11 0.00007 0.00091 0.00356
Si12 -0.00138 0.00106 -0.00277
Si13 0.00019 0.00019 -0.00175
Si14 0.05138 0.01867 -0.00855
Si15 0.00547 -0.00369 0.02232
Si16 0.00000 0.00009 -0.00172
Si17 -0.00161 0.00123 -0.00021
Si18 0.00140 -0.00321 -0.00249
Si19 -0.00172 0.00705 0.00320
Si20 0.00034 -0.00089 -0.00264
Si21 0.00117 0.00172 -0.00247
Si22 0.00690 -0.00835 0.02171
Si23 -0.00142 -0.00200 0.00017
Si24 0.00230 -0.00166 -0.00162
Ni1 0.00067 -0.00077 -0.00008
Ni2 -0.00035 -0.00223 0.00269
Ni3 0.00002 -0.00065 -0.00068
Ni4 0.00045 0.00072 0.00191
Ni5 0.00002 0.00117 0.00060
Ni6 -0.00105 0.00075 0.00250
Ni7 -0.00059 -0.00187 0.00202
Ni8 0.00098 -0.00104 0.00211
Ni9 0.00070 0.01774 -0.00205
Ni10 0.04975 -0.05308 -0.00430
Ni11 0.00093 -0.00068 -0.00138
Ni12 0.00071 0.00022 -0.00189
Ni13 0.00040 -0.00074 0.00067
Ni14 0.00085 -0.00649 -0.01035
Ni15 0.00060 0.00063 -0.00023
Ni16 -0.00032 0.00127 0.00136
Ni17 0.00050 0.00086 -0.00420
Ni18 -0.00064 0.00028 0.00355
Ni19 -0.00026 -0.00618 -0.01127
Ni20 -0.00072 -0.00086 0.00034
Ni21 -0.22817 0.07678 -0.00090
Ni22 0.05681 -0.06012 -0.00573
Ni23 -0.00085 0.00034 0.00020
Ni24 0.00062 0.00075 -0.00004
In1 0.00032 -0.00037 -0.00233
In2 0.00051 -0.00004 -0.00050
In3 0.00425 -0.00411 -0.00663
In4 -0.00370 -0.00132 -0.00454
In5 -0.00213 0.00031 0.00358
In6 -0.00043 0.00073 0.00394
In7 0.00090 0.00110 0.01007
In8 0.00029 -0.00067 0.00084
In9 -0.00009 0.00008 -0.00387
In10 0.00071 -0.00053 -0.00026
In11 0.00377 -0.00124 -0.00560
In12 -0.00306 -0.00094 -0.00106
In13 -0.00111 0.00193 0.00229
In14 -0.00012 0.00298 0.00688
In15 0.00049 0.00165 0.00417
In16 0.00126 0.00163 0.00194

Ni21 moved by -0.01500 0.00001 -0.00006
Si1 -0.00028 0.00024 -0.00138
Si2 0.00085 -0.00736 0.00177
Si3 -0.00283 0.00172 0.00244
Si4 0.00009 0.00024 -0.00170
Si5 -0.00184 0.00070 -0.00040
Si6 0.00057 -0.00030 -0.00156
Si7 -0.04559 -0.01642 0.01156
Si8 0.00029 0.00054 -0.00392
Si9 -0.00148 -0.00231 -0.00247
Si10 -0.00119 0.00114 -0.00063
Si11 -0.00218 0.00060 0.00413
Si12 -0.00139 0.00120 -0.00268
Si13 0.00023 0.00009 -0.00170
Si14 -0.05304 -0.02214 0.02004
Si15 -0.00697 0.00451 -0.01379
Si16 0.00009 0.00021 -0.00166
Si17 -0.00167 0.00130 -0.00017
Si18 0.00184 0.00052 -0.00039
Si19 -0.00094 -0.00551 -0.00332
Si20 0.00039 -0.00093 -0.00273
Si21 0.00118 0.00184 -0.00245
Si22 -0.00474 0.00741 -0.02164
Si23 -0.00005 0.00161 0.00345
Si24 0.00226 -0.00168 -0.00136
Ni1 0.00057 -0.00065 -0.00031
Ni2 -0.00031 0.00257 -0.00061
Ni3 -0.00013 -0.00047 -0.00057
Ni4 0.00053 0.00071 0.00171
Ni5 -0.00079 -0.00070 -0.00583
Ni6 -0.00116 0.00059 0.00246
Ni7 -0.00138 0.00314 -0.00333
Ni8 0.00101 -0.00107 0.00181
Ni9 -0.00107 -0.01736 -0.00010
Ni10 -0.05368 0.05559 0.00031
Ni11 -0.00022 -0.00053 -0.00031
Ni12 0.00011 0.00000 0.00041
Ni13 0.00029 -0.00079 0.00051
Ni14 0.00020 0.00639 0.01005
Ni15 0.00044 0.00080 -0.00025
Ni16 -0.00021 0.00113 0.00120
Ni17 -0.00055 0.00052 -0.00106
Ni18 -0.00048 0.00014 0.00302
Ni19 -0.00104 0.00608 0.00700
Ni20 -0.00076 -0.00099 0.00019
Ni21 0.22845 -0.07628 -0.00186
Ni22 -0.05347 0.05502 0.00259
Ni23 -0.00086 0.00031 0.00002
Ni24 -0.00014 -0.00145 -0.00622
In1 0.00000 -0.00040 -0.00279
In2 0.00073 -0.00014 -0.00099
In3 0.00424 -0.00404 -0.00606
In4 -0.00382 -0.00129 -0.00455
In5 -0.00212 0.00012 0.00372
In6 -0.00079 0.00029 0.00348
In7 0.00097 0.00045 0.00942
In8 0.00040 -0.00085 0.00094
In9 -0.00055 0.00040 -0.00234
In10 0.00076 -0.00089 -0.00035
In11 0.00378 -0.00105 -0.00542
In12 -0.00333 -0.00093 -0.00124
In13 -0.00107 0.00201 0.00261
In14 -0.00019 0.00291 0.00608
In15 0.00072 0.00179 0.00520
In16 0.00129 0.00173 0.00203

Ni21 moved by -0.00338 0.01462 -0.00001
Si1 -0.00028 0.00025 -0.00137
Si2 0.00946 0.05546 0.02041
Si3 -0.00272 0.00194 0.00234
Si4 0.00001 0.00018 -0.00178
Si5 -0.00172 0.00084 -0.00038
Si6 -0.00035 -0.00111 -0.00007
Si7 0.00606 0.00185 -0.00432
Si8 0.00032 0.00060 -0.00387
Si9 -0.00155 -0.00233 -0.00251
Si10 -0.00081 0.00178 -0.00070
Si11 -0.00259 -0.00064 0.00582
Si12 -0.00146 0.00116 -0.00269
Si13 0.00022 0.00008 -0.00170
Si14 0.00779 0.00120 0.00083
Si15 -0.00612 0.00559 -0.01402
Si16 0.00007 0.00011 -0.00159
Si17 -0.00166 0.00128 -0.00019
Si18 0.00129 -0.00047 -0.00174
Si19 0.00523 0.04655 0.01204
Si20 0.00040 -0.00092 -0.00270
Si21 0.00127 0.00184 -0.00244
Si22 -0.00803 0.00309 -0.02148
Si23 -0.00114 0.00119 0.00184
Si24 0.00234 -0.00171 -0.00131
Ni1 0.00065 -0.00064 -0.00019
Ni2 -0.00265 -0.00044 -0.00051
Ni3 -0.00017 -0.00049 -0.00054
Ni4 0.00055 0.00067 0.00171
Ni5 -0.00037 0.00078 -0.00121
Ni6 -0.00107 0.00072 0.00242
Ni7 -0.00367 0.00018 -0.00333
Ni8 0.00103 -0.00108 0.00178
Ni9 0.01675 0.00521 -0.00007
Ni10 -0.06698 0.03833 0.00031
Ni11 0.00027 0.00002 -0.00028
Ni12 0.00160 0.00062 -0.00399
Ni13 0.00031 -0.00074 0.00042
Ni14 -0.00582 -0.00121 0.00980
Ni15 0.00041 0.00074 -0.00024
Ni16 -0.00026 0.00118 0.00110
Ni17 0.00087 0.00132 -0.00583
Ni18 -0.00048 0.00016 0.00303
Ni19 -0.00652 -0.00097 0.00679
Ni20 -0.00074 -0.00091 0.00021
Ni21 0.12569 -0.20134 -0.00038
Ni22 -0.06655 0.03842 0.00260
Ni23 -0.00090 0.00034 -0.00001
Ni24 0.00007 0.00017 -0.00184
In1 0.00018 -0.00018 -0.00277
In2 0.00079 -0.00008 -0.00075
In3 0.00434 -0.00395 -0.00614
In4 -0.00386 -0.00135 -0.00456
In5 -0.00213 0.00018 0.00369
In6 -0.00060 0.00053 0.00323
In7 0.00138 0.00102 0.00955
In8 0.00040 -0.00079 0.00099
In9 -0.00054 0.00043 -0.00230
In10 0.00079 -0.00085 -0.00060
In11 0.00375 -0.00110 -0.00540
In12 -0.00327 -0.00093 -0.00111
In13 -0.00107 0.00193 0.00259
In14 -0.00013 0.00308 0.00626
In15 0.00062 0.00147 0.00520
In16 0.00131 0.00174 0.00195

Ni21 moved by 0.00338 -0.01462 0.00001
Si1 -0.00037 0.00024 -0.00145
Si2 -0.00551 -0.05321 -0.00757
Si3 0.00170 -0.00199 0.00464
Si4 0.00016 0.00028 -0.00181
Si5 -0.00175 0.00066 -0.00094
Si6 0.00313 0.00021 -0.00231
Si7 -0.00784 0.00027 0.00256
Si8 0.00027 0.00047 -0.00382
Si9 -0.00145 -0.00212 -0.00263
Si10 0.00332 -0.00275 0.00134
Si11 0.00046 0.00212 0.00193
Si12 -0.00131 0.00110 -0.00276
Si13 0.00021 0.00020 -0.00176
Si14 -0.00563 -0.00291 0.00932
Si15 0.00467 -0.00471 0.02255
Si16 0.00001 0.00019 -0.00179
Si17 -0.00162 0.00124 -0.00019
Si18 0.00192 -0.00218 -0.00105
Si19 -0.00861 -0.04854 -0.01344
Si20 0.00032 -0.00089 -0.00267
Si21 0.00108 0.00172 -0.00249
Si22 0.01005 -0.00422 0.02156
Si23 -0.00033 -0.00160 0.00173
Si24 0.00222 -0.00164 -0.00166
Ni1 0.00059 -0.00078 -0.00019
Ni2 0.00201 0.00080 0.00259
Ni3 0.00006 -0.00064 -0.00071
Ni4 0.00043 0.00075 0.00191
Ni5 -0.00042 -0.00030 -0.00409
Ni6 -0.00115 0.00061 0.00253
Ni7 0.00171 0.00110 0.00201
Ni8 0.00096 -0.00104 0.00215
Ni9 -0.01710 -0.00485 -0.00208
Ni10 0.06226 -0.03685 -0.00431
Ni11 0.00043 -0.00122 -0.00140
Ni12 -0.00081 -0.00037 0.00246
Ni13 0.00039 -0.00078 0.00076
Ni14 0.00673 0.00093 -0.01010
Ni15 0.00063 0.00069 -0.00024
Ni16 -0.00027 0.00122 0.00146
Ni17 -0.00091 0.00005 0.00064
Ni18 -0.00063 0.00027 0.00354
Ni19 0.00535 0.00103 -0.01107
Ni20 -0.00075 -0.00093 0.00033
Ni21 -0.12593 0.20123 -0.00240
Ni22 0.07074 -0.04244 -0.00575
Ni23 -0.00081 0.00031 0.00024
Ni24 0.00045 -0.00088 -0.00436
In1 0.00014 -0.00059 -0.00235
In2 0.00045 -0.00010 -0.00073
In3 0.00415 -0.00420 -0.00656
In4 -0.00367 -0.00127 -0.00454
In5 -0.00212 0.00025 0.00360
In6 -0.00060 0.00049 0.00419
In7 0.00049 0.00053 0.00994
In8 0.00029 -0.00073 0.00080
In9 -0.00010 0.00005 -0.00391
In10 0.00068 -0.00057 -0.00003
In11 0.00380 -0.00119 -0.00562
In12 -0.00311 -0.00093 -0.00118
In13 -0.00111 0.00201 0.00230
In14 -0.00018 0.00282 0.00670
In15 0.00059 0.00196 0.00416
In16 0.00124 0.00162 0.00202

Ni21 moved by -0.00113 -0.00078 0.01494
Si1 -0.00031 0.00022 -0.00160
Si2 0.00506 0.01376 0.01082
Si3 -0.00105 0.00047 0.00400
Si4 0.00003 0.00019 -0.00189
Si5 -0.00176 0.00074 -0.00049
Si6 0.00024 -0.00055 -0.00214
Si7 -0.02304 -0.00876 0.00660
Si8 0.00029 0.00057 -0.00379
Si9 -0.00148 -0.00223 -0.00258
Si10 0.00054 0.00018 0.00025
Si11 -0.00139 0.00059 0.00280
Si12 -0.00130 0.00109 -0.00274
Si13 0.00026 0.00009 -0.00207
Si14 -0.02135 -0.01112 0.01270
Si15 0.02109 -0.01734 0.05652
Si16 0.00005 0.00023 -0.00177
Si17 -0.00149 0.00112 -0.00021
Si18 0.00153 0.00002 -0.00222
Si19 0.00209 0.01605 0.00527
Si20 0.00037 -0.00093 -0.00275
Si21 0.00115 0.00177 -0.00249
Si22 0.02581 -0.01965 0.05295
Si23 -0.00072 0.00032 0.00075
Si24 0.00224 -0.00154 -0.00135
Ni1 0.00082 -0.00056 0.00001
Ni2 0.00056 -0.00013 0.00032
Ni3 -0.00015 -0.00046 -0.00052
Ni4 0.00049 0.00069 0.00181
Ni5 0.00060 0.00156 0.00060
Ni6 -0.00128 0.00081 0.00285
Ni7 -0.00057 0.00053 -0.00169
Ni8 0.00102 -0.00111 0.00185
Ni9 -0.00162 -0.00109 -0.00608
Ni10 0.00325 -0.00129 -0.01733
Ni11 -0.00077 0.00026 -0.00336
Ni12 -0.00079 -0.00183 0.00399
Ni13 0.00027 -0.00103 0.00082
Ni14 -0.01255 0.01110 0.02466
Ni15 0.00048 0.00075 -0.00012
Ni16 -0.00020 0.00117 0.00129
Ni17 -0.00145 -0.00074 0.00135
Ni18 -0.00051 0.00018 0.00300
Ni19 -0.01247 0.01009 0.02045
Ni20 -0.00076 -0.00086 0.00028
Ni21 0.01437 0.00532 -0.15182
Ni22 0.00123 0.00036 -0.01774
Ni23 -0.00088 0.00032 -0.00002
Ni24 0.00173 0.00100 0.00108
In1 0.00002 -0.00032 -0.00167
In2 0.00097 -0.00020 -0.00076
In3 0.00429 -0.00396 -0.00605
In4 -0.00367 -0.00131 -0.00451
In5 -0.00209 0.00021 0.00364
In6 -0.00043 0.00034 0.00395
In7 0.00069 0.00096 0.01053
In8 0.00037 -0.00083 0.00066
In9 -0.00007 0.00005 -0.00408
In10 0.00094 -0.00108 -0.00032
In11 0.00366 -0.00097 -0.00542
In12 -0.00331 -0.00096 -0.00084
In13 -0.00104 0.00195 0.00245
In14 0.00024 0.00270 0.00664
In15 0.00054 0.00149 0.00394
In16 0.00122 0.00162 0.00159

Ni21 moved by 0.00113 0.00078 -0.01494
Si1 -0.00033 0.00028 -0.00123
Si2 -0.00189 -0.01547 0.00054
Si3 0.00006 -0.00055 0.00305
Si4 0.00013 0.00026 -0.00169
Si5 -0.00172 0.00076 -0.00082
Si6 0.00251 -0.00035 -0.00017
Si7 0.02192 0.01113 -0.00833
Si8 0.00029 0.00050 -0.00389
Si9 -0.00152 -0.00222 -0.00257
Si10 0.00194 -0.00113 0.00034
Si11 -0.00070 0.00092 0.00492
Si12 -0.00147 0.00117 -0.00271
Si13 0.00016 0.00019 -0.00138
Si14 0.02290 0.00919 -0.00264
Si15 -0.02079 0.01682 -0.04511
Si16 0.00003 0.00007 -0.00161
Si17 -0.00179 0.00139 -0.00019
Si18 0.00172 -0.00269 -0.00058
Si19 -0.00475 -0.01466 -0.00522
Si20 0.00036 -0.00089 -0.00262
Si21 0.00120 0.00179 -0.00244
Si22 -0.02562 0.02003 -0.05583
Si23 -0.00077 -0.00073 0.00283
Si24 0.00232 -0.00181 -0.00162
Ni1 0.00042 -0.00086 -0.00037
Ni2 -0.00116 0.00044 0.00178
Ni3 0.00004 -0.00066 -0.00072
Ni4 0.00048 0.00074 0.00181
Ni5 -0.00141 -0.00109 -0.00587
Ni6 -0.00094 0.00053 0.00209
Ni7 -0.00141 0.00075 0.00037
Ni8 0.00096 -0.00101 0.00208
Ni9 0.00125 0.00148 0.00395
Ni10 -0.00453 0.00086 0.01355
Ni11 0.00148 -0.00147 0.00166
Ni12 0.00160 0.00203 -0.00554
Ni13 0.00043 -0.00050 0.00038
Ni14 0.01263 -0.01051 -0.02370
Ni15 0.00057 0.00069 -0.00036
Ni16 -0.00033 0.00124 0.00127
Ni17 0.00139 0.00214 -0.00658
Ni18 -0.00060 0.00024 0.00355
Ni19 0.01214 -0.01089 -0.02610
Ni20 -0.00072 -0.00098 0.00024
Ni21 -0.01433 -0.00508 0.14911
Ni22 -0.00067 -0.00237 0.01460
Ni23 -0.00084 0.00033 0.00025
Ni24 -0.00119 -0.00170 -0.00734
In1 0.00030 -0.00045 -0.00347
In2 0.00028 0.00002 -0.00073
In3 0.00419 -0.00418 -0.00664
In4 -0.00385 -0.00130 -0.00459
In5 -0.00216 0.00023 0.00366
In6 -0.00077 0.00068 0.00345
In7 0.00118 0.00060 0.00897
In8 0.00033 -0.00069 0.00113
In9 -0.00060 0.00044 -0.00215
In10 0.00052 -0.00034 -0.00031
In11 0.00389 -0.00131 -0.00559
In12 -0.00306 -0.00090 -0.00145
In13 -0.00113 0.00198 0.00244
In14 -0.00055 0.00317 0.00630
In15 0.00066 0.00195 0.00544
In16 0.00133 0.00173 0.00238

Ni22 moved by 0.01500 -0.00001 0.00006
Si1 -0.00025 0.00024 -0.00131
Si2 0.00301 0.00221 0.00410
Si3 0.00036 -0.00107 0.00200
Si4 0.00002 0.00013 -0.00188
Si5 -0.00195 0.00080 -0.00064
Si6 0.00162 -0.00082 0.00036
Si7 0.00077 0.00420 -0.00236
Si8 0.00033 0.00052 -0.00386
Si9 -0.00146 -0.00222 -0.00261
Si10 0.00969 -0.00141 -0.00483
Si11 0.00062 0.00135 0.00140
Si12 -0.00131 0.00122 -0.00265
Si13 0.00020 0.00019 -0.00172
Si14 0.04014 0.01099 0.01518
Si15 0.00841 -0.00076 -0.00235
Si16 0.00016 0.00019 -0.00176
Si17 -0.00136 0.00142 -0.00015
Si18 0.00295 -0.00092 -0.00381
Si19 0.03036 0.01031 0.00858
Si20 0.00035 -0.00093 -0.00271
Si21 0.00116 0.00176 -0.00246
Si22 0.00186 -0.00154 -0.00071
Si23 -0.00033 -0.00014 0.00299
Si24 0.00222 -0.00164 -0.00156
Ni1 0.00074 -0.00066 -0.00044
Ni2 -0.00383 -0.00665 0.02031
Ni3 -0.00006 -0.00050 -0.00064
Ni4 0.00058 0.00074 0.00179
Ni5 -0.00060 -0.00082 -0.00158
Ni6 -0.00116 0.00087 0.00251
Ni7 0.00095 -0.00229 -0.00251
Ni8 0.00101 -0.00099 0.00199
Ni9 0.05605 -0.05881 0.00145
Ni10 0.00110 0.01572 -0.00241
Ni11 0.00074 -0.00048 -0.00082
Ni12 0.00015 -0.00104 0.00038
Ni13 0.00033 -0.00075 0.00070
Ni14 0.00215 -0.00296 -0.00166
Ni15 0.00048 0.00074 -0.00023
Ni16 -0.00029 0.00114 0.00113
Ni17 0.00132 0.00043 -0.00418
Ni18 -0.00042 -0.00004 0.00355
Ni19 -0.00397 -0.00694 0.01929
Ni20 -0.00077 -0.00094 0.00022
Ni21 0.05394 -0.05626 0.00069
Ni22 -0.20812 0.09608 -0.04046
Ni23 -0.00084 0.00034 0.00014
Ni24 0.00204 -0.00037 -0.00514
In1 -0.00028 -0.00042 -0.00291
In2 0.00085 0.00002 -0.00085
In3 0.00411 -0.00401 -0.00622
In4 -0.00380 -0.00139 -0.00465
In5 -0.00208 0.00023 0.00370
In6 -0.00057 0.00038 0.00358
In7 0.00091 0.00055 0.00953
In8 0.00030 -0.00071 0.00098
In9 -0.00034 0.00000 -0.00302
In10 0.00087 -0.00062 -0.00015
In11 0.00370 -0.00109 -0.00544
In12 -0.00311 -0.00095 -0.00121
In13 -0.00114 0.00191 0.00244
In14 -0.00009 0.00312 0.00646
In15 0.00031 0.00174 0.00439
In16 0.00128 0.00163 0.00203

Ni22 moved by -0.01500 0.00001 -0.00006
Si1 -0.00040 0.00026 -0.00151
Si2 0.00014 -0.00395 0.00746
Si3 -0.00139 0.00104 0.00495
Si4 0.00015 0.00033 -0.00172
Si5 -0.00151 0.00069 -0.00070
Si6 0.00111 -0.00011 -0.00284
Si7 -0.00239 -0.00198 0.00058
Si8 0.00025 0.00055 -0.00382
Si9 -0.00154 -0.00223 -0.00254
Si10 -0.00705 0.00035 0.00512
Si11 -0.00276 0.00015 0.00643
Si12 -0.00147 0.00104 -0.00280
Si13 0.00023 0.00009 -0.00173
Si14 -0.03486 -0.01153 -0.00389
Si15 -0.00999 0.00162 0.01087
Si16 -0.00009 0.00011 -0.00162
Si17 -0.00192 0.00110 -0.00025
Si18 0.00030 -0.00171 0.00083
Si19 -0.03596 -0.01002 -0.00975
Si20 0.00036 -0.00088 -0.00265
Si21 0.00120 0.00180 -0.00247
Si22 0.00014 0.00059 0.00117
Si23 -0.00113 -0.00024 0.00073
Si24 0.00234 -0.00171 -0.00141
Ni1 0.00051 -0.00076 0.00005
Ni2 0.00311 0.00681 -0.01808
Ni3 -0.00005 -0.00062 -0.00061
Ni4 0.00040 0.00069 0.00183
Ni5 -0.00015 0.00133 -0.00362
Ni6 -0.00106 0.00046 0.00245
Ni7 -0.00309 0.00368 0.00109
Ni8 0.00097 -0.00112 0.00193
Ni9 -0.05423 0.05662 -0.00366
Ni10 -0.00289 -0.01576 -0.00140
Ni11 -0.00002 -0.00077 -0.00083
Ni12 0.00065 0.00129 -0.00197
Ni13 0.00037 -0.00078 0.00047
Ni14 -0.00106 0.00271 0.00124
Ni15 0.00057 0.00070 -0.00025
Ni16 -0.00024 0.00126 0.00144
Ni17 -0.00143 0.00093 -0.00092
Ni18 -0.00069 0.00047 0.00305
Ni19 0.00297 0.00700 -0.02351
Ni20 -0.00072 -0.00090 0.00031
Ni21 -0.05629 0.05920 -0.00345
Ni22 0.20897 -0.09867 0.03712
Ni23 -0.00087 0.00032 0.00010
Ni24 -0.00151 -0.00033 -0.00119
In1 0.00061 -0.00035 -0.00219
In2 0.00038 -0.00020 -0.00062
In3 0.00439 -0.00414 -0.00648
In4 -0.00372 -0.00123 -0.00444
In5 -0.00216 0.00020 0.00359
In6 -0.00065 0.00064 0.00384
In7 0.00097 0.00098 0.00996
In8 0.00039 -0.00080 0.00080
In9 -0.00026 0.00047 -0.00321
In10 0.00059 -0.00080 -0.00046
In11 0.00384 -0.00120 -0.00558
In12 -0.00328 -0.00092 -0.00108
In13 -0.00104 0.00202 0.00245
In14 -0.00022 0.00277 0.00649
In15 0.00087 0.00170 0.00499
In16 0.00126 0.00173 0.00194

Ni22 moved by -0.00338 0.01462 -0.00001
Si1 -0.00036 0.00032 -0.00153
Si2 0.00395 0.03477 -0.00235
Si3 -0.00170 0.00051 0.00497
Si4 0.00011 0.00037 -0.00171
Si5 -0.00163 0.00055 -0.00074
Si6 0.00144 0.00093 0.00104
Si7 0.00164 0.03528 -0.00973
Si8 0.00024 0.00049 -0.00381
Si9 -0.00151 -0.00213 -0.00252
Si10 -0.00142 0.00728 0.00527
Si11 -0.00108 0.00123 0.00286
Si12 -0.00138 0.00095 -0.00277
Si13 0.00026 0.00015 -0.00173
Si14 0.00360 0.00125 0.00677
Si15 -0.00405 0.00923 0.01091
Si16 -0.00005 0.00008 -0.00162
Si17 -0.00154 0.00159 -0.00024
Si18 0.00121 -0.00118 -0.00326
Si19 0.00140 0.00298 0.00142
Si20 0.00036 -0.00086 -0.00265
Si21 0.00116 0.00173 -0.00244
Si22 -0.00025 0.00012 0.00117
Si23 -0.00049 0.00139 0.00416
Si24 0.00226 -0.00163 -0.00149
Ni1 0.00066 -0.00078 -0.00030
Ni2 -0.00586 -0.00427 -0.01852
Ni3 -0.00006 -0.00063 -0.00068
Ni4 0.00045 0.00070 0.00187
Ni5 -0.00097 0.00160 -0.00092
Ni6 -0.00090 0.00066 0.00248
Ni7 -0.00443 0.00203 0.00097
Ni8 0.00098 -0.00110 0.00185
Ni9 -0.06725 0.04081 -0.00365
Ni10 0.01394 0.00573 -0.00144
Ni11 0.00027 -0.00042 -0.00083
Ni12 0.00000 0.00195 0.00127
Ni13 0.00032 -0.00060 0.00090
Ni14 -0.00255 0.00064 0.00138
Ni15 0.00060 0.00069 -0.00024
Ni16 -0.00026 0.00127 0.00142
Ni17 -0.00106 0.00020 -0.00358
Ni18 -0.00080 0.00031 0.00303
Ni19 -0.00643 -0.00482 -0.02345
Ni20 -0.00071 -0.00085 0.00025
Ni21 -0.07006 0.04142 -0.00333
Ni22 0.14217 -0.17971 0.03583
Ni23 -0.00086 0.00035 0.00022
Ni24 -0.00083 -0.00083 -0.00438
In1 0.00022 -0.00085 -0.00219
In2 0.00070 0.00007 -0.00092
In3 0.00429 -0.00419 -0.00641
In4 -0.00377 -0.00129 -0.00445
In5 -0.00223 0.00016 0.00356
In6 -0.00050 0.00060 0.00384
In7 0.00074 0.00066 0.00995
In8 0.00044 -0.00084 0.00074
In9 -0.00053 0.00015 -0.00326
In10 0.00078 -0.00045 -0.00019
In11 0.00389 -0.00111 -0.00559
In12 -0.00323 -0.00091 -0.00119
In13 -0.00105 0.00203 0.00240
In14 -0.00015 0.00309 0.00659
In15 0.00059 0.00142 0.00499
In16 0.00128 0.00171 0.00202

Ni22 moved by 0.00338 -0.01462 0.00001
Si1 -0.00028 0.00018 -0.00129
Si2 -0.00123 -0.03982 0.01496
Si3 0.00067 -0.00054 0.00197
Si4 0.00005 0.00009 -0.00188
Si5 -0.00184 0.00094 -0.00061
Si6 0.00128 -0.00186 -0.00352
Si7 -0.00287 -0.03006 0.00695
Si8 0.00035 0.00058 -0.00387
Si9 -0.00149 -0.00232 -0.00262
Si10 0.00401 -0.00839 -0.00498
Si11 -0.00105 0.00026 0.00499
Si12 -0.00140 0.00131 -0.00268
Si13 0.00016 0.00012 -0.00171
Si14 -0.00154 -0.00298 0.00340
Si15 0.00254 -0.00829 -0.00239
Si16 0.00014 0.00022 -0.00177
Si17 -0.00173 0.00094 -0.00016
Si18 0.00205 -0.00145 0.00028
Si19 -0.00408 -0.00157 -0.00152
Si20 0.00036 -0.00095 -0.00271
Si21 0.00120 0.00183 -0.00249
Si22 0.00223 -0.00111 -0.00071
Si23 -0.00098 -0.00177 -0.00046
Si24 0.00230 -0.00172 -0.00148
Ni1 0.00058 -0.00064 -0.00009
Ni2 0.00538 0.00473 0.02077
Ni3 -0.00005 -0.00049 -0.00057
Ni4 0.00053 0.00073 0.00175
Ni5 0.00019 -0.00106 -0.00423
Ni6 -0.00132 0.00068 0.00247
Ni7 0.00231 -0.00061 -0.00239
Ni8 0.00100 -0.00101 0.00207
Ni9 0.06991 -0.04200 0.00145
Ni10 -0.01573 -0.00576 -0.00237
Ni11 0.00047 -0.00080 -0.00082
Ni12 0.00081 -0.00174 -0.00288
Ni13 0.00037 -0.00093 0.00028
Ni14 0.00361 -0.00093 -0.00181
Ni15 0.00044 0.00075 -0.00024
Ni16 -0.00027 0.00113 0.00114
Ni17 0.00099 0.00114 -0.00158
Ni18 -0.00031 0.00011 0.00357
Ni19 0.00518 0.00457 0.01923
Ni20 -0.00078 -0.00099 0.00028
Ni21 0.06687 -0.03951 0.00058
Ni22 -0.14096 0.17757 -0.03917
Ni23 -0.00085 0.00030 0.00001
Ni24 0.00133 0.00012 -0.00192
In1 0.00010 0.00008 -0.00291
In2 0.00054 -0.00024 -0.00056
In3 0.00420 -0.00395 -0.00628
In4 -0.00376 -0.00133 -0.00465
In5 -0.00201 0.00027 0.00374
In6 -0.00071 0.00043 0.00357
In7 0.00116 0.00088 0.00954
In8 0.00024 -0.00068 0.00103
In9 -0.00009 0.00029 -0.00297
In10 0.00068 -0.00096 -0.00041
In11 0.00366 -0.00119 -0.00542
In12 -0.00316 -0.00095 -0.00110
In13 -0.00113 0.00190 0.00250
In14 -0.00016 0.00280 0.00637
In15 0.00060 0.00203 0.00439
In16 0.00127 0.00165 0.00194

Ni22 moved by -0.00113 -0.00078 0.01494
Si1 -0.00027 0.00023 -0.00153
Si2 -0.00086 -0.01426 0.01313
Si3 -0.00039 -0.00007 0.00436
Si4 0.00012 0.00014 -0.00209
Si5 -0.00203 0.00098 -0.00042
Si6 0.00210 0.00056 0.00181
Si7 -0.00344 -0.01066 0.00607
Si8 0.00029 0.00059 -0.00377
Si9 -0.00143 -0.00231 -0.00276
Si10 -0.00581 0.00419 0.01850
Si11 -0.00242 -0.00023 0.00689
Si12 -0.00132 0.00123 -0.00281
Si13 0.00017 0.00016 -0.00168
Si14 0.00854 0.00283 0.01126
Si15 -0.00983 0.00674 0.02546
Si16 0.00017 0.00006 -0.00201
Si17 -0.00169 0.00130 0.00008
Si18 0.00068 -0.00232 0.00210
Si19 0.00563 0.00457 0.00572
Si20 0.00029 -0.00090 -0.00260
Si21 0.00117 0.00185 -0.00250
Si22 0.00154 -0.00087 0.00072
Si23 -0.00025 0.00118 0.00448
Si24 0.00233 -0.00172 -0.00172
Ni1 0.00050 -0.00072 0.00009
Ni2 0.02145 -0.01653 0.05175
Ni3 0.00009 -0.00061 -0.00060
Ni4 0.00047 0.00079 0.00182
Ni5 -0.00122 -0.00179 -0.00129
Ni6 -0.00169 0.00109 0.00326
Ni7 -0.00045 0.00020 0.00019
Ni8 0.00092 -0.00101 0.00229
Ni9 -0.00447 0.00544 -0.01666
Ni10 -0.00186 -0.00171 -0.00518
Ni11 0.00019 -0.00043 -0.00032
Ni12 0.00021 -0.00141 0.00077
Ni13 0.00035 -0.00067 0.00081
Ni14 0.00138 -0.00046 -0.00055
Ni15 0.00060 0.00064 -0.00026
Ni16 -0.00043 0.00128 0.00119
Ni17 0.00179 0.00209 -0.00088
Ni18 -0.00018 -0.00009 0.00391
Ni19 0.02094 -0.01610 0.04860
Ni20 -0.00076 -0.00094 0.00044
Ni21 -0.00501 0.00613 -0.01788
Ni22 -0.02657 0.02911 -0.15609
Ni23 -0.00086 0.00047 0.00008
Ni24 0.00162 0.00031 -0.00098
In1 -0.00004 -0.00014 -0.00445
In2 0.00134 0.00012 -0.00057
In3 0.00417 -0.00407 -0.00635
In4 -0.00374 -0.00135 -0.00510
In5 -0.00209 0.00033 0.00390
In6 -0.00098 0.00015 0.00422
In7 0.00085 0.00097 0.01025
In8 0.00023 -0.00061 0.00084
In9 -0.00128 0.00108 -0.00206
In10 0.00063 -0.00151 -0.00012
In11 0.00374 -0.00100 -0.00533
In12 -0.00328 -0.00115 -0.00136
In13 -0.00126 0.00190 0.00249
In14 0.00031 0.00320 0.00696
In15 -0.00014 0.00213 0.00360
In16 0.00128 0.00159 0.00190

Ni22 moved by 0.00113 0.00078 -0.01494
Si1 -0.00037 0.00027 -0.00129
Si2 0.00403 0.01206 -0.00159
Si3 -0.00064 0.00003 0.00264
Si4 0.00005 0.00032 -0.00150
Si5 -0.00143 0.00051 -0.00094
Si6 0.00066 -0.00149 -0.00434
Si7 0.00184 0.01335 -0.00784
Si8 0.00029 0.00048 -0.00390
Si9 -0.00157 -0.00214 -0.00240
Si10 0.00932 -0.00599 -0.01962
Si11 0.00027 0.00174 0.00094
Si12 -0.00146 0.00103 -0.00264
Si13 0.00025 0.00012 -0.00177
Si14 -0.00635 -0.00457 -0.00118
Si15 0.00729 -0.00505 -0.01549
Si16 -0.00009 0.00024 -0.00138
Si17 -0.00159 0.00122 -0.00047
Si18 0.00260 -0.00033 -0.00513
Si19 -0.00845 -0.00321 -0.00572
Si20 0.00043 -0.00091 -0.00275
Si21 0.00119 0.00171 -0.00243
Si22 0.00047 -0.00010 -0.00031
Si23 -0.00123 -0.00153 -0.00077
Si24 0.00224 -0.00163 -0.00125
Ni1 0.00074 -0.00070 -0.00046
Ni2 -0.02061 0.01577 -0.04699
Ni3 -0.00020 -0.00051 -0.00066
Ni4 0.00052 0.00063 0.00180
Ni5 0.00044 0.00226 -0.00384
Ni6 -0.00054 0.00025 0.00170
Ni7 -0.00165 0.00119 -0.00161
Ni8 0.00107 -0.00109 0.00163
Ni9 0.00349 -0.00459 0.01464
Ni10 0.00001 0.00174 0.00136
Ni11 0.00056 -0.00083 -0.00130
Ni12 0.00057 0.00166 -0.00242
Ni13 0.00034 -0.00086 0.00039
Ni14 -0.00028 0.00017 0.00012
Ni15 0.00045 0.00080 -0.00023
Ni16 -0.00010 0.00112 0.00137
Ni17 -0.00185 -0.00072 -0.00418
Ni18 -0.00092 0.00050 0.00270
Ni19 -0.02364 0.01716 -0.05544
Ni20 -0.00073 -0.00090 0.00009
Ni21 0.00549 -0.00628 0.01489
Ni22 0.02789 -0.03169 0.15297
Ni23 -0.00085 0.00018 0.00015
Ni24 -0.00112 -0.00100 -0.00542
In1 0.00037 -0.00063 -0.00065
In2 -0.00012 -0.00029 -0.00087
In3 0.00433 -0.00409 -0.00636
In4 -0.00380 -0.00127 -0.00399
In5 -0.00215 0.00010 0.00340
In6 -0.00021 0.00087 0.00318
In7 0.00102 0.00059 0.00924
In8 0.00046 -0.00092 0.00093
In9 0.00068 -0.00064 -0.00417
In10 0.00081 0.00011 -0.00046
In11 0.00382 -0.00129 -0.00567
In12 -0.00310 -0.00071 -0.00094
In13 -0.00092 0.00203 0.00241
In14 -0.00062 0.00268 0.00598
In15 0.00135 0.00130 0.00578
In16 0.00127 0.00177 0.00207

Ni23 moved by 0.01500 -0.00001 0.00006
Si1 -0.00040 0.00049 -0.00085
Si2 0.00163 -0.00085 0.00580
Si3 -0.00055 -0.00004 0.00350
Si4 -0.00001 0.00060 -0.00172
Si5 -0.00168 0.00066 -0.00021
Si6 0.00132 -0.00035 -0.00111
Si7 -0.00087 0.00111 -0.00092
Si8 0.00002 0.00025 -0.00192
Si9 0.03583 0.01025 -0.02025
Si10 0.00126 -0.00057 0.00027
Si11 -0.00099 0.00102 0.00378
Si12 0.03971 -0.02944 -0.00366
Si13 0.00081 -0.00006 -0.00200
Si14 0.00100 -0.00089 0.00510
Si15 -0.00068 0.00043 0.00403
Si16 0.00010 -0.00012 -0.00178
Si17 -0.00156 0.00140 -0.00053
Si18 0.00158 -0.00134 -0.00148
Si19 -0.00126 0.00065 -0.00016
Si20 0.00127 0.00098 -0.00107
Si21 0.00566 0.01078 -0.00120
Si22 0.00099 -0.00038 0.00003
Si23 -0.00070 -0.00026 0.00171
Si24 0.01233 -0.00688 -0.00695
Ni1 0.00048 -0.00058 -0.00005
Ni2 -0.00027 0.00018 0.00102
Ni3 0.00071 0.00086 -0.00151
Ni4 0.00055 0.00024 0.00077
Ni5 -0.00038 0.00023 -0.00266
Ni6 -0.00111 0.00014 0.00224
Ni7 -0.00095 0.00077 -0.00048
Ni8 -0.00944 -0.00382 0.00240
Ni9 -0.00024 0.00024 -0.00101
Ni10 -0.00090 0.00001 -0.00191
Ni11 0.00030 -0.00056 -0.00052
Ni12 0.00066 0.00003 -0.00080
Ni13 0.00015 -0.00055 0.00029
Ni14 0.00058 -0.00014 -0.00028
Ni15 0.00131 0.00153 0.00036
Ni16 0.00126 0.00002 0.00290
Ni17 0.00003 0.00060 -0.00255
Ni18 -0.00061 0.00034 0.00333
Ni19 -0.00065 -0.00003 -0.00207
Ni20 0.04971 0.01219 0.01538
Ni21 -0.00006 0.00011 -0.00145
Ni22 0.00061 -0.00126 -0.00159
Ni23 -0.14806 -0.00543 0.00955
Ni24 0.00009 -0.00021 -0.00285
In1 0.00022 -0.00043 -0.00269
In2 0.00068 -0.00002 -0.00090
In3 0.00409 -0.00402 -0.00652
In4 -0.00400 -0.00164 -0.00489
In5 -0.00149 0.00388 0.00413
In6 -0.00060 0.00050 0.00375
In7 0.00099 0.00067 0.00967
In8 0.00284 -0.00142 0.00138
In9 -0.00033 0.00032 -0.00317
In10 0.00066 -0.00087 -0.00029
In11 0.00403 -0.00113 -0.00523
In12 -0.00295 -0.00060 -0.00106
In13 0.00620 0.00661 -0.00836
In14 0.00001 0.00313 0.00648
In15 0.00057 0.00173 0.00462
In16 0.00048 0.00094 0.00614

Ni23 moved by -0.01500 0.00001 -0.00006
Si1 -0.00023 0.00001 -0.00193
Si2 0.00158 -0.00088 0.00568
Si3 -0.00046 0.00000 0.00347
Si4 0.00017 -0.00015 -0.00187
Si5 -0.00178 0.00083 -0.00112
Si6 0.00142 -0.00056 -0.00131
Si7 -0.00080 0.00107 -0.00077
Si8 0.00056 0.00079 -0.00578
Si9 -0.03629 -0.01332 0.01372
Si10 0.00123 -0.00042 0.00037
Si11 -0.00111 0.00048 0.00401
Si12 -0.04036 0.02968 -0.00183
Si13 -0.00040 0.00031 -0.00146
Si14 0.00108 -0.00089 0.00500
Si15 -0.00075 0.00038 0.00410
Si16 0.00000 0.00042 -0.00160
Si17 -0.00172 0.00112 0.00013
Si18 0.00166 -0.00131 -0.00144
Si19 -0.00142 0.00080 0.00013
Si20 -0.00072 -0.00264 -0.00453
Si21 -0.00325 -0.00738 -0.00373
Si22 0.00101 -0.00061 0.00040
Si23 -0.00077 -0.00014 0.00195
Si24 -0.00874 0.00439 0.00391
Ni1 0.00075 -0.00083 -0.00033
Ni2 -0.00027 0.00007 0.00112
Ni3 -0.00083 -0.00203 0.00029
Ni4 0.00044 0.00119 0.00286
Ni5 -0.00040 0.00025 -0.00255
Ni6 -0.00111 0.00120 0.00272
Ni7 -0.00109 0.00056 -0.00092
Ni8 0.01147 0.00123 0.00163
Ni9 -0.00015 0.00016 -0.00114
Ni10 -0.00097 0.00003 -0.00195
Ni11 0.00040 -0.00065 -0.00112
Ni12 0.00013 0.00022 -0.00077
Ni13 0.00054 -0.00097 0.00088
Ni14 0.00045 -0.00009 -0.00018
Ni15 -0.00026 -0.00003 -0.00082
Ni16 -0.00178 0.00241 -0.00036
Ni17 -0.00008 0.00077 -0.00261
Ni18 -0.00050 0.00008 0.00325
Ni19 -0.00059 0.00003 -0.00205
Ni20 -0.05345 -0.01505 -0.01611
Ni21 -0.00007 0.00021 -0.00141
Ni22 0.00058 -0.00125 -0.00158
Ni23 0.14540 0.00778 -0.00721
Ni24 0.00041 -0.00050 -0.00346
In1 0.00011 -0.00033 -0.00244
In2 0.00056 -0.00015 -0.00059
In3 0.00440 -0.00413 -0.00618
In4 -0.00351 -0.00097 -0.00419
In5 -0.00277 -0.00348 0.00313
In6 -0.00062 0.00053 0.00368
In7 0.00089 0.00087 0.00981
In8 -0.00214 -0.00009 0.00043
In9 -0.00029 0.00014 -0.00306
In10 0.00080 -0.00055 -0.00034
In11 0.00351 -0.00117 -0.00579
In12 -0.00344 -0.00127 -0.00124
In13 -0.00882 -0.00303 0.01384
In14 -0.00032 0.00276 0.00649
In15 0.00063 0.00171 0.00479
In16 0.00208 0.00240 -0.00203

Ni23 moved by -0.00338 0.01462 -0.00001
Si1 -0.00006 0.00022 -0.00199
Si2 0.00158 -0.00084 0.00568
Si3 -0.00048 0.00003 0.00345
Si4 -0.00012 0.00020 -0.00174
Si5 -0.00177 0.00075 -0.00109
Si6 0.00136 -0.00051 -0.00126
Si7 -0.00078 0.00102 -0.00094
Si8 0.00008 0.00022 -0.00549
Si9 0.00672 0.00419 -0.00343
Si10 0.00124 -0.00044 0.00036
Si11 -0.00100 0.00064 0.00391
Si12 -0.03757 0.03236 -0.00189
Si13 -0.00016 0.00070 -0.00135
Si14 0.00109 -0.00093 0.00499
Si15 -0.00078 0.00037 0.00407
Si16 0.00037 0.00013 -0.00168
Si17 -0.00155 0.00139 0.00017
Si18 0.00166 -0.00130 -0.00147
Si19 -0.00137 0.00076 -0.00004
Si20 0.00202 0.00070 -0.00406
Si21 0.00362 0.03694 0.01368
Si22 0.00095 -0.00051 0.00027
Si23 -0.00087 -0.00018 0.00198
Si24 -0.00623 0.00760 0.00400
Ni1 0.00085 -0.00082 -0.00001
Ni2 -0.00019 0.00010 0.00118
Ni3 0.00066 0.00024 -0.00124
Ni4 -0.00086 0.00192 0.00014
Ni5 -0.00041 0.00024 -0.00261
Ni6 -0.00160 0.00053 0.00272
Ni7 -0.00107 0.00057 -0.00058
Ni8 0.00242 0.05313 -0.01394
Ni9 -0.00019 0.00020 -0.00109
Ni10 -0.00091 0.00002 -0.00191
Ni11 0.00042 -0.00041 -0.00071
Ni12 0.00017 0.00019 -0.00069
Ni13 0.00054 -0.00087 0.00052
Ni14 0.00049 -0.00006 -0.00016
Ni15 0.00140 0.00205 0.00061
Ni16 -0.00059 0.00112 0.00214
Ni17 -0.00010 0.00075 -0.00254
Ni18 -0.00041 0.00020 0.00322
Ni19 -0.00059 0.00005 -0.00212
Ni20 0.00003 -0.01163 0.00037
Ni21 -0.00005 0.00019 -0.00142
Ni22 0.00060 -0.00123 -0.00143
Ni23 0.02477 -0.13885 -0.00441
Ni24 0.00043 -0.00031 -0.00316
In1 0.00014 -0.00034 -0.00246
In2 0.00047 -0.00021 -0.00068
In3 0.00424 -0.00409 -0.00625
In4 -0.00354 -0.00214 -0.00479
In5 -0.00070 0.00595 0.01127
In6 -0.00056 0.00084 0.00373
In7 0.00095 0.00085 0.00981
In8 -0.00097 0.00133 0.00033
In9 -0.00020 0.00022 -0.00301
In10 0.00075 -0.00064 -0.00021
In11 0.00387 -0.00119 -0.00540
In12 -0.00343 -0.00109 -0.00108
In13 0.00419 0.00388 0.00017
In14 -0.00012 0.00300 0.00644
In15 0.00056 0.00175 0.00455
In16 0.00060 0.00107 -0.00141

Ni23 moved by 0.00338 -0.01462 0.00001
Si1 -0.00058 0.00026 -0.00080
Si2 0.00163 -0.00089 0.00580
Si3 -0.00053 -0.00007 0.00352
Si4 0.00030 0.00024 -0.00185
Si5 -0.00169 0.00074 -0.00024
Si6 0.00138 -0.00039 -0.00116
Si7 -0.00089 0.00116 -0.00075
Si8 0.00053 0.00086 -0.00220
Si9 -0.00955 -0.00867 -0.00172
Si10 0.00124 -0.00054 0.00028
Si11 -0.00111 0.00086 0.00389
Si12 0.03726 -0.03167 -0.00358
Si13 0.00061 -0.00041 -0.00210
Si14 0.00099 -0.00086 0.00511
Si15 -0.00065 0.00044 0.00407
Si16 -0.00029 0.00018 -0.00170
Si17 -0.00173 0.00113 -0.00058
Si18 0.00158 -0.00135 -0.00145
Si19 -0.00131 0.00069 0.00001
Si20 -0.00150 -0.00239 -0.00151
Si21 -0.00200 -0.03614 -0.02000
Si22 0.00105 -0.00047 0.00016
Si23 -0.00061 -0.00023 0.00168
Si24 0.00973 -0.01021 -0.00707
Ni1 0.00038 -0.00060 -0.00039
Ni2 -0.00034 0.00015 0.00096
Ni3 -0.00084 -0.00139 0.00001
Ni4 0.00182 -0.00051 0.00344
Ni5 -0.00037 0.00025 -0.00259
Ni6 -0.00062 0.00080 0.00224
Ni7 -0.00096 0.00076 -0.00081
Ni8 0.00003 -0.05280 0.01664
Ni9 -0.00020 0.00019 -0.00105
Ni10 -0.00095 0.00003 -0.00194
Ni11 0.00028 -0.00080 -0.00093
Ni12 0.00062 0.00005 -0.00089
Ni13 0.00015 -0.00065 0.00066
Ni14 0.00054 -0.00017 -0.00030
Ni15 -0.00032 -0.00060 -0.00107
Ni16 0.00006 0.00127 0.00044
Ni17 0.00005 0.00062 -0.00262
Ni18 -0.00070 0.00023 0.00337
Ni19 -0.00065 -0.00005 -0.00200
Ni20 -0.00103 0.00988 0.00028
Ni21 -0.00008 0.00013 -0.00143
Ni22 0.00059 -0.00128 -0.00173
Ni23 -0.02826 0.14014 0.00687
Ni24 0.00007 -0.00040 -0.00314
In1 0.00019 -0.00043 -0.00267
In2 0.00077 0.00004 -0.00081
In3 0.00424 -0.00407 -0.00645
In4 -0.00397 -0.00048 -0.00430
In5 -0.00337 -0.00510 -0.00352
In6 -0.00064 0.00020 0.00370
In7 0.00093 0.00069 0.00968
In8 0.00164 -0.00286 0.00148
In9 -0.00042 0.00024 -0.00322
In10 0.00070 -0.00078 -0.00042
In11 0.00368 -0.00111 -0.00562
In12 -0.00294 -0.00078 -0.00121
In13 -0.00634 0.00008 0.00468
In14 -0.00019 0.00288 0.00652
In15 0.00063 0.00170 0.00485
In16 0.00194 0.00225 0.00548

Ni23 moved by -0.00113 -0.00078 0.01494
Si1 0.00020 -0.00017 -0.00173
Si2 0.00158 -0.00085 0.00584
Si3 -0.00053 0.00002 0.00356
Si4 0.00005 0.00013 -0.00206
Si5 -0.00148 0.00056 -0.00139
Si6 0.00125 -0.00047 -0.00134
Si7 -0.00088 0.00106 -0.00084
Si8 -0.00058 0.00136 -0.00469
Si9 -0.02248 -0.00821 0.01339
Si10 0.00132 -0.00062 0.00028
Si11 -0.00088 0.00101 0.00388
Si12 -0.00062 -0.00048 0.00075
Si13 0.00023 0.00007 -0.00063
Si14 0.00099 -0.00093 0.00516
Si15 -0.00065 0.00038 0.00406
Si16 0.00012 0.00018 -0.00195
Si17 -0.00179 0.00144 -0.00059
Si18 0.00163 -0.00118 -0.00169
Si19 -0.00124 0.00070 0.00001
Si20 -0.00325 0.00160 0.00216
Si21 0.00126 0.01711 0.01101
Si22 0.00092 -0.00039 0.00008
Si23 -0.00061 -0.00014 0.00197
Si24 0.00211 -0.00226 -0.00054
Ni1 -0.00005 -0.00067 0.00049
Ni2 -0.00028 0.00014 0.00111
Ni3 -0.00171 -0.00433 0.00368
Ni4 0.00168 0.00266 0.00329
Ni5 -0.00033 0.00029 -0.00246
Ni6 -0.00119 0.00078 0.00286
Ni7 -0.00097 0.00086 -0.00079
Ni8 0.00159 -0.01838 0.00174
Ni9 -0.00021 0.00012 -0.00114
Ni10 -0.00095 0.00006 -0.00195
Ni11 0.00052 -0.00073 -0.00146
Ni12 0.00052 0.00023 -0.00088
Ni13 0.00015 -0.00010 0.00124
Ni14 0.00043 -0.00002 -0.00012
Ni15 0.00361 0.00275 0.00372
Ni16 -0.00224 -0.00015 0.00231
Ni17 -0.00007 0.00064 -0.00239
Ni18 -0.00049 0.00010 0.00436
Ni19 -0.00055 0.00011 -0.00226
Ni20 0.00985 0.00262 -0.00228
Ni21 0.00002 0.00005 -0.00156
Ni22 0.00061 -0.00115 -0.00162
Ni23 0.01909 0.00436 -0.06691
Ni24 0.00045 -0.00041 -0.00250
In1 0.00012 -0.00039 -0.00256
In2 0.00046 0.00000 -0.00090
In3 0.00470 -0.00402 -0.00722
In4 -0.00415 -0.00163 -0.00665
In5 -0.00027 0.00652 0.00860
In6 -0.00098 0.00042 0.00356
In7 0.00126 0.00097 0.00982
In8 -0.00165 0.00093 0.00375
In9 -0.00029 0.00017 -0.00313
In10 0.00062 -0.00058 -0.00043
In11 0.00397 -0.00083 -0.00575
In12 -0.00388 -0.00107 -0.00183
In13 -0.01246 -0.00417 0.01265
In14 -0.00054 0.00341 0.00627
In15 0.00063 0.00138 0.00449
In16 0.00629 -0.00086 0.00816

Ni23 moved by 0.00113 0.00078 -0.01494
Si1 -0.00081 0.00064 -0.00104
Si2 0.00163 -0.00088 0.00565
Si3 -0.00048 -0.00006 0.00342
Si4 0.00010 0.00030 -0.00151
Si5 -0.00199 0.00093 0.00007
Si6 0.00150 -0.00043 -0.00108
Si7 -0.00079 0.00112 -0.00085
Si8 0.00118 -0.00030 -0.00303
Si9 0.02062 0.00423 -0.01874
Si10 0.00117 -0.00037 0.00036
Si11 -0.00123 0.00050 0.00391
Si12 -0.00246 0.00296 -0.00635
Si13 0.00024 0.00018 -0.00291
Si14 0.00109 -0.00084 0.00495
Si15 -0.00078 0.00043 0.00408
Si16 -0.00002 0.00014 -0.00142
Si17 -0.00149 0.00107 0.00021
Si18 0.00160 -0.00147 -0.00122
Si19 -0.00144 0.00075 -0.00005
Si20 0.00334 -0.00293 -0.00870
Si21 0.00099 -0.01416 -0.01592
Si22 0.00107 -0.00060 0.00035
Si23 -0.00087 -0.00026 0.00170
Si24 0.00249 -0.00114 -0.00254
Ni1 0.00128 -0.00073 -0.00090
Ni2 -0.00026 0.00011 0.00102
Ni3 0.00158 0.00320 -0.00494
Ni4 -0.00070 -0.00132 0.00029
Ni5 -0.00044 0.00019 -0.00274
Ni6 -0.00102 0.00055 0.00211
Ni7 -0.00106 0.00048 -0.00060
Ni8 0.00038 0.01639 0.00228
Ni9 -0.00019 0.00028 -0.00101
Ni10 -0.00092 -0.00002 -0.00191
Ni11 0.00018 -0.00048 -0.00017
Ni12 0.00028 0.00000 -0.00070
Ni13 0.00053 -0.00142 -0.00009
Ni14 0.00060 -0.00021 -0.00034
Ni15 -0.00255 -0.00130 -0.00422
Ni16 0.00181 0.00257 0.00023
Ni17 0.00002 0.00072 -0.00277
Ni18 -0.00062 0.00033 0.00218
Ni19 -0.00069 -0.00012 -0.00187
Ni20 -0.01118 -0.00441 0.00295
Ni21 -0.00015 0.00027 -0.00129
Ni22 0.00058 -0.00136 -0.00155
Ni23 -0.02100 -0.00399 0.06739
Ni24 0.00005 -0.00029 -0.00380
In1 0.00020 -0.00038 -0.00257
In2 0.00078 -0.00017 -0.00059
In3 0.00378 -0.00415 -0.00549
In4 -0.00336 -0.00094 -0.00246
In5 -0.00391 -0.00583 -0.00111
In6 -0.00023 0.00059 0.00384
In7 0.00064 0.00057 0.00967
In8 0.00232 -0.00246 -0.00193
In9 -0.00033 0.00029 -0.00310
In10 0.00084 -0.00084 -0.00019
In11 0.00359 -0.00145 -0.00525
In12 -0.00255 -0.00079 -0.00046
In13 0.00975 0.00781 -0.00734
In14 0.00022 0.00248 0.00667
In15 0.00056 0.00206 0.00490
In16 -0.00348 0.00399 -0.00347

Ni24 moved by 0.01500 -0.00001 0.00006
Si1 -0.00031 0.00026 -0.00144
Si2 0.00156 -0.00079 0.00618
Si3 -0.00062 0.00010 0.00349
Si4 0.00008 0.00020 -0.00176
Si5 -0.00172 0.00083 -0.00063
Si6 0.00140 -0.00052 -0.00093
Si7 -0.00090 0.00077 -0.00077
Si8 0.00021 0.00057 -0.00369
Si9 -0.00150 -0.00233 -0.00256
Si10 0.03970 0.01443 -0.01772
Si11 0.03446 -0.02287 0.00497
Si12 -0.00137 0.00122 -0.00265
Si13 0.00021 0.00016 -0.00170
Si14 0.00183 -0.00082 0.00499
Si15 -0.00064 0.00022 0.00387
Si16 0.00003 0.00017 -0.00169
Si17 -0.00167 0.00118 -0.00014
Si18 0.00172 -0.00122 -0.00183
Si19 -0.00122 0.00262 0.00151
Si20 0.00044 -0.00090 -0.00264
Si21 0.00121 0.00183 -0.00245
Si22 0.00665 0.00871 0.00372
Si23 0.01420 -0.01578 -0.00279
Si24 0.00235 -0.00168 -0.00156
Ni1 0.00060 -0.00067 -0.00030
Ni2 -0.00013 0.00014 0.00122
Ni3 -0.00006 -0.00057 -0.00065
Ni4 0.00050 0.00072 0.00177
Ni5 -0.00037 -0.00035 -0.00282
Ni6 -0.00112 0.00067 0.00243
Ni7 -0.00879 -0.00305 0.00106
Ni8 0.00101 -0.00110 0.00196
Ni9 -0.00031 0.00159 -0.00208
Ni10 -0.00100 -0.00050 -0.00296
Ni11 -0.00384 -0.00437 0.00003
Ni12 -0.00210 0.00764 -0.00252
Ni13 0.00039 -0.00080 0.00054
Ni14 0.00058 0.00015 -0.00026
Ni15 0.00053 0.00071 -0.00023
Ni16 -0.00028 0.00126 0.00117
Ni17 -0.00007 0.00099 -0.00263
Ni18 -0.00051 0.00017 0.00331
Ni19 0.05509 0.01311 0.01469
Ni20 -0.00073 -0.00084 0.00020
Ni21 0.00033 0.00002 0.00006
Ni22 0.00235 -0.00197 -0.00006
Ni23 -0.00101 0.00047 0.00032
Ni24 -0.14464 -0.00596 -0.00079
In1 0.00015 -0.00033 -0.00265
In2 0.00071 -0.00013 -0.00077
In3 0.00403 -0.00436 -0.00659
In4 -0.00406 -0.00132 -0.00478
In5 -0.00199 0.00028 0.00369
In6 0.00030 -0.00034 0.00326
In7 0.00220 0.00442 0.01257
In8 0.00029 -0.00050 0.00086
In9 -0.00039 0.00017 -0.00312
In10 0.00074 -0.00065 -0.00032
In11 0.00429 -0.00103 -0.00518
In12 -0.00295 -0.00087 -0.00098
In13 -0.00104 0.00173 0.00246
In14 -0.00132 0.00302 0.00663
In15 0.00517 0.00432 -0.00225
In16 0.00135 0.00174 0.00191

Ni24 moved by -0.01500 0.00001 -0.00006
Si1 -0.00033 0.00024 -0.00138
Si2 0.00163 -0.00094 0.00526
Si3 -0.00038 -0.00014 0.00348
Si4 0.00009 0.00026 -0.00183
Si5 -0.00175 0.00066 -0.00070
Si6 0.00134 -0.00037 -0.00150
Si7 -0.00077 0.00145 -0.00090
Si8 0.00037 0.00049 -0.00399
Si9 -0.00150 -0.00212 -0.00259
Si10 -0.03983 -0.01689 0.01990
Si11 -0.03874 0.02642 0.00255
Si12 -0.00140 0.00104 -0.00280
Si13 0.00021 0.00012 -0.00175
Si14 0.00026 -0.00095 0.00513
Si15 -0.00081 0.00061 0.00426
Si16 0.00006 0.00013 -0.00169
Si17 -0.00160 0.00134 -0.00026
Si18 0.00152 -0.00144 -0.00108
Si19 -0.00133 -0.00130 -0.00131
Si20 0.00028 -0.00091 -0.00273
Si21 0.00114 0.00173 -0.00248
Si22 -0.00476 -0.00944 -0.00323
Si23 -0.01430 0.01410 0.00638
Si24 0.00222 -0.00167 -0.00142
Ni1 0.00063 -0.00075 -0.00009
Ni2 -0.00040 0.00011 0.00091
Ni3 -0.00005 -0.00055 -0.00060
Ni4 0.00048 0.00071 0.00185
Ni5 -0.00040 0.00083 -0.00237
Ni6 -0.00110 0.00066 0.00254
Ni7 0.00668 0.00476 -0.00257
Ni8 0.00097 -0.00101 0.00197
Ni9 -0.00010 -0.00113 -0.00007
Ni10 -0.00086 0.00052 -0.00089
Ni11 0.00452 0.00302 -0.00152
Ni12 0.00291 -0.00750 0.00092
Ni13 0.00031 -0.00072 0.00063
Ni14 0.00045 -0.00038 -0.00018
Ni15 0.00051 0.00072 -0.00025
Ni16 -0.00025 0.00114 0.00140
Ni17 0.00002 0.00038 -0.00252
Ni18 -0.00060 0.00026 0.00328
Ni19 -0.05388 -0.01221 -0.01749
Ni20 -0.00075 -0.00100 0.00033
Ni21 -0.00044 0.00022 -0.00296
Ni22 -0.00117 -0.00056 -0.00303
Ni23 -0.00070 0.00018 -0.00009
Ni24 0.14589 0.00468 -0.00797
In1 0.00018 -0.00044 -0.00247
In2 0.00053 -0.00004 -0.00072
In3 0.00445 -0.00380 -0.00611
In4 -0.00346 -0.00129 -0.00432
In5 -0.00225 0.00015 0.00360
In6 -0.00153 0.00135 0.00414
In7 -0.00027 -0.00290 0.00693
In8 0.00040 -0.00102 0.00093
In9 -0.00023 0.00029 -0.00311
In10 0.00071 -0.00076 -0.00031
In11 0.00326 -0.00126 -0.00583
In12 -0.00344 -0.00100 -0.00133
In13 -0.00114 0.00220 0.00244
In14 0.00099 0.00288 0.00630
In15 -0.00370 -0.00073 0.01127
In16 0.00120 0.00162 0.00207

Ni24 moved by -0.00338 0.01462 -0.00001
Si1 -0.00032 0.00029 -0.00142
Si2 0.00170 -0.00103 0.00527
Si3 -0.00053 -0.00019 0.00384
Si4 0.00002 0.00031 -0.00183
Si5 -0.00178 0.00070 -0.00072
Si6 0.00135 -0.00029 -0.00143
Si7 -0.00172 0.00092 0.00041
Si8 0.00033 0.00049 -0.00386
Si9 -0.00153 -0.00225 -0.00257
Si10 0.00889 0.00490 -0.00092
Si11 -0.03697 0.02522 0.00173
Si12 -0.00134 0.00116 -0.00291
Si13 0.00021 0.00008 -0.00178
Si14 0.00103 0.00017 0.00491
Si15 -0.00051 0.00038 0.00424
Si16 0.00004 0.00011 -0.00169
Si17 -0.00155 0.00130 -0.00021
Si18 0.00170 -0.00128 -0.00114
Si19 0.00070 0.00109 -0.00100
Si20 0.00033 -0.00089 -0.00263
Si21 0.00118 0.00186 -0.00238
Si22 0.00616 0.03617 0.02373
Si23 -0.01493 0.01479 0.00726
Si24 0.00233 -0.00180 -0.00154
Ni1 0.00069 -0.00072 -0.00009
Ni2 -0.00020 0.00021 0.00093
Ni3 -0.00002 -0.00051 -0.00067
Ni4 0.00051 0.00066 0.00183
Ni5 -0.00105 0.00018 -0.00249
Ni6 -0.00109 0.00065 0.00253
Ni7 -0.00031 0.05216 -0.01578
Ni8 0.00098 -0.00109 0.00207
Ni9 -0.00007 0.00052 -0.00179
Ni10 -0.00226 0.00216 -0.00362
Ni11 0.00255 0.03146 -0.01592
Ni12 0.00693 -0.00095 -0.00009
Ni13 0.00030 -0.00070 0.00058
Ni14 0.00069 -0.00024 0.00007
Ni15 0.00049 0.00074 -0.00029
Ni16 -0.00023 0.00120 0.00145
Ni17 0.00019 0.00062 -0.00266
Ni18 -0.00063 0.00025 0.00333
Ni19 -0.00480 -0.00864 -0.00402
Ni20 -0.00084 -0.00092 0.00025
Ni21 0.00087 0.00097 -0.00034
Ni22 0.00018 -0.00158 -0.00130
Ni23 -0.00068 0.00037 0.00003
Ni24 0.02806 -0.16425 -0.00392
In1 0.00013 -0.00042 -0.00256
In2 0.00056 -0.00007 -0.00075
In3 0.00491 -0.00459 -0.00695
In4 -0.00367 -0.00131 -0.00466
In5 -0.00215 0.00017 0.00399
In6 -0.00247 0.00122 0.00358
In7 0.00432 0.00642 0.01620
In8 0.00042 -0.00056 0.00103
In9 -0.00025 0.00024 -0.00313
In10 0.00078 -0.00072 -0.00025
In11 0.00364 -0.00106 -0.00550
In12 -0.00343 -0.00139 -0.00112
In13 -0.00119 0.00211 0.00238
In14 0.00012 0.00138 0.00654
In15 0.00200 0.00202 0.00577
In16 0.00120 0.00183 0.00198

Ni24 moved by 0.00338 -0.01462 0.00001
Si1 -0.00033 0.00021 -0.00140
Si2 0.00150 -0.00068 0.00617
Si3 -0.00049 0.00017 0.00312
Si4 0.00015 0.00015 -0.00176
Si5 -0.00169 0.00080 -0.00061
Si6 0.00138 -0.00061 -0.00100
Si7 0.00000 0.00124 -0.00207
Si8 0.00026 0.00058 -0.00382
Si9 -0.00148 -0.00220 -0.00257
Si10 -0.00667 -0.00585 0.00169
Si11 0.03242 -0.02237 0.00586
Si12 -0.00144 0.00109 -0.00255
Si13 0.00021 0.00020 -0.00167
Si14 0.00103 -0.00197 0.00520
Si15 -0.00090 0.00042 0.00390
Si16 0.00004 0.00019 -0.00169
Si17 -0.00173 0.00122 -0.00018
Si18 0.00155 -0.00137 -0.00178
Si19 -0.00321 0.00025 0.00121
Si20 0.00038 -0.00092 -0.00273
Si21 0.00118 0.00170 -0.00254
Si22 -0.00340 -0.03469 -0.02167
Si23 0.01512 -0.01625 -0.00369
Si24 0.00224 -0.00155 -0.00143
Ni1 0.00055 -0.00070 -0.00031
Ni2 -0.00033 0.00004 0.00124
Ni3 -0.00009 -0.00061 -0.00057
Ni4 0.00048 0.00077 0.00179
Ni5 0.00028 0.00031 -0.00271
Ni6 -0.00112 0.00068 0.00244
Ni7 -0.00200 -0.05348 0.01551
Ni8 0.00101 -0.00102 0.00185
Ni9 -0.00023 -0.00016 -0.00039
Ni10 0.00044 -0.00212 -0.00018
Ni11 -0.00173 -0.03111 0.01344
Ni12 -0.00606 0.00126 -0.00152
Ni13 0.00040 -0.00083 0.00059
Ni14 0.00034 0.00001 -0.00054
Ni15 0.00055 0.00070 -0.00019
Ni16 -0.00030 0.00121 0.00112
Ni17 -0.00025 0.00075 -0.00249
Ni18 -0.00048 0.00018 0.00326
Ni19 0.00316 0.00864 -0.00023
Ni20 -0.00065 -0.00092 0.00028
Ni21 -0.00109 -0.00062 -0.00254
Ni22 0.00102 -0.00093 -0.00185
Ni23 -0.00103 0.00028 0.00020
Ni24 -0.02673 0.16235 -0.00371
In1 0.00020 -0.00035 -0.00257
In2 0.00068 -0.00010 -0.00074
In3 0.00358 -0.00357 -0.00572
In4 -0.00385 -0.00131 -0.00442
In5 -0.00209 0.00026 0.00330
In6 0.00125 -0.00020 0.00382
In7 -0.00262 -0.00529 0.00275
In8 0.00026 -0.00097 0.00075
In9 -0.00037 0.00022 -0.00309
In10 0.00067 -0.00070 -0.00038
In11 0.00391 -0.00123 -0.00552
In12 -0.00296 -0.00049 -0.00120
In13 -0.00100 0.00183 0.00253
In14 -0.00044 0.00454 0.00635
In15 -0.00082 0.00140 0.00367
In16 0.00135 0.00155 0.00200

Ni24 moved by -0.00113 -0.00078 0.01494
Si1 -0.00038 0.00030 -0.00144
Si2 0.00217 -0.00113 0.00517
Si3 -0.00075 0.00013 0.00296
Si4 0.00011 0.00023 -0.00174
Si5 -0.00186 0.00077 -0.00082
Si6 0.00152 -0.00070 -0.00184
Si7 -0.00122 0.00172 -0.00189
Si8 0.00029 0.00048 -0.00377
Si9 -0.00158 -0.00237 -0.00253
Si10 -0.02263 -0.00741 0.01536
Si11 0.00469 -0.00081 0.00716
Si12 -0.00145 0.00116 -0.00243
Si13 0.00020 0.00012 -0.00171
Si14 0.00063 -0.00101 0.00595
Si15 -0.00057 0.00041 0.00364
Si16 0.00006 0.00011 -0.00172
Si17 -0.00165 0.00141 -0.00045
Si18 0.00153 -0.00118 -0.00191
Si19 -0.00436 0.00228 0.00364
Si20 0.00052 -0.00101 -0.00247
Si21 0.00125 0.00197 -0.00242
Si22 -0.00027 0.01801 0.01312
Si23 0.00065 0.00180 0.00105
Si24 0.00249 -0.00157 -0.00113
Ni1 0.00066 -0.00075 -0.00004
Ni2 -0.00094 0.00020 0.00198
Ni3 -0.00009 -0.00054 -0.00067
Ni4 0.00050 0.00071 0.00174
Ni5 -0.00036 0.00035 -0.00222
Ni6 -0.00111 0.00068 0.00255
Ni7 -0.00031 -0.01896 0.00118
Ni8 0.00094 -0.00107 0.00154
Ni9 -0.00135 -0.00347 0.00352
Ni10 0.00048 0.00282 0.00097
Ni11 -0.00173 -0.01371 0.00314
Ni12 -0.00047 0.00082 -0.00157
Ni13 0.00032 -0.00075 0.00084
Ni14 0.00030 0.00049 0.00001
Ni15 0.00062 0.00068 -0.00039
Ni16 -0.00034 0.00131 0.00131
Ni17 -0.00005 0.00059 -0.00145
Ni18 -0.00059 0.00015 0.00347
Ni19 0.01169 0.00251 -0.00308
Ni20 -0.00078 -0.00082 0.00004
Ni21 0.00290 0.00211 0.00293
Ni22 -0.00156 -0.00290 0.00028
Ni23 -0.00055 0.00037 0.00078
Ni24 0.01553 0.00958 -0.06776
In1 0.00002 -0.00038 -0.00258
In2 0.00059 -0.00004 -0.00076
In3 0.00398 -0.00598 -0.00820
In4 -0.00379 -0.00104 -0.00454
In5 -0.00155 0.00030 0.00338
In6 -0.00237 0.00131 0.00599
In7 0.00341 0.00825 0.01728
In8 0.00006 -0.00094 0.00098
In9 -0.00040 0.00035 -0.00309
In10 0.00070 -0.00074 -0.00029
In11 0.00344 -0.00107 -0.00573
In12 -0.00329 -0.00072 -0.00173
In13 -0.00135 0.00197 0.00194
In14 0.00210 0.00344 0.00493
In15 -0.00576 -0.00108 0.01127
In16 0.00112 0.00225 0.00229

Ni24 moved by 0.00113 0.00078 -0.01494
Si1 -0.00027 0.00020 -0.00139
Si2 0.00102 -0.00058 0.00626
Si3 -0.00025 -0.00014 0.00400
Si4 0.00006 0.00023 -0.00185
Si5 -0.00161 0.00072 -0.00052
Si6 0.00123 -0.00020 -0.00059
Si7 -0.00047 0.00048 0.00020
Si8 0.00030 0.00058 -0.00393
Si9 -0.00143 -0.00207 -0.00261
Si10 0.02392 0.00589 -0.01454
Si11 -0.00657 0.00219 0.00078
Si12 -0.00131 0.00107 -0.00304
Si13 0.00022 0.00015 -0.00175
Si14 0.00141 -0.00075 0.00427
Si15 -0.00087 0.00038 0.00449
Si16 0.00002 0.00019 -0.00167
Si17 -0.00163 0.00111 0.00005
Si18 0.00171 -0.00147 -0.00103
Si19 0.00224 -0.00130 -0.00269
Si20 0.00019 -0.00079 -0.00290
Si21 0.00111 0.00159 -0.00251
Si22 0.00244 -0.01812 -0.01261
Si23 -0.00227 -0.00208 0.00274
Si24 0.00209 -0.00178 -0.00187
Ni1 0.00058 -0.00067 -0.00036
Ni2 0.00041 0.00003 0.00018
Ni3 -0.00002 -0.00059 -0.00058
Ni4 0.00049 0.00071 0.00190
Ni5 -0.00042 0.00013 -0.00299
Ni6 -0.00111 0.00065 0.00242
Ni7 -0.00170 0.02006 -0.00270
Ni8 0.00104 -0.00104 0.00239
Ni9 0.00099 0.00388 -0.00566
Ni10 -0.00235 -0.00269 -0.00478
Ni11 0.00238 0.01306 -0.00483
Ni12 0.00129 -0.00059 -0.00003
Ni13 0.00038 -0.00077 0.00034
Ni14 0.00075 -0.00072 -0.00045
Ni15 0.00042 0.00076 -0.00008
Ni16 -0.00019 0.00109 0.00127
Ni17 0.00000 0.00078 -0.00365
Ni18 -0.00052 0.00028 0.00312
Ni19 -0.01302 -0.00257 -0.00123
Ni20 -0.00071 -0.00103 0.00052
Ni21 -0.00305 -0.00182 -0.00579
Ni22 0.00265 0.00036 -0.00339
Ni23 -0.00116 0.00028 -0.00055
Ni24 -0.01466 -0.01018 0.06065
In1 0.00030 -0.00038 -0.00255
In2 0.00065 -0.00013 -0.00072
In3 0.00453 -0.00222 -0.00446
In4 -0.00372 -0.00156 -0.00451
In5 -0.00270 0.00012 0.00392
In6 0.00117 -0.00028 0.00140
In7 -0.00164 -0.00714 0.00196
In8 0.00062 -0.00059 0.00082
In9 -0.00023 0.00011 -0.00314
In10 0.00075 -0.00067 -0.00033
In11 0.00414 -0.00123 -0.00534
In12 -0.00310 -0.00117 -0.00059
In13 -0.00084 0.00199 0.00297
In14 -0.00252 0.00249 0.00798
In15 0.00740 0.00464 -0.00215
In16 0.00144 0.00112 0.00172

In1 moved by 0.01500 -0.00001 0.00006
Si1 -0.00035 0.00005 -0.00121
Si2 0.00165 -0.00043 0.00628
Si3 0.00164 -0.00138 0.00116
Si4 0.00013 -0.00011 -0.00242
Si5 -0.00021 -0.00228 -0.01612
Si6 -0.00093 -0.00062 -0.00355
Si7 -0.00069 0.00114 -0.00088
Si8 0.00036 0.00062 -0.00390
Si9 -0.00157 -0.00222 -0.00259
Si10 0.00125 -0.00052 0.00040
Si11 -0.00107 0.00080 0.00398
Si12 -0.00135 0.00109 -0.00269
Si13 0.00073 -0.00009 -0.00300
Si14 0.00046 -0.00043 0.00448
Si15 0.00196 -0.00035 0.00517
Si16 0.00030 0.00084 -0.00020
Si17 -0.00052 -0.00023 0.00125
Si18 0.01960 0.00106 0.01097
Si19 -0.00118 0.00090 0.00014
Si20 0.00027 -0.00100 -0.00273
Si21 0.00115 0.00179 -0.00244
Si22 0.00109 -0.00060 0.00037
Si23 -0.00078 -0.00013 0.00185
Si24 0.00232 -0.00174 -0.00157
Ni1 0.00119 0.00022 0.00164
Ni2 -0.00120 -0.00191 0.00647
Ni3 -0.00010 -0.00055 -0.00048
Ni4 0.00064 0.00082 0.00174
Ni5 -0.00015 0.00381 0.00036
Ni6 -0.00083 -0.00015 0.00565
Ni7 -0.00106 0.00077 -0.00082
Ni8 0.00098 -0.00111 0.00204
Ni9 0.00002 0.00008 -0.00071
Ni10 -0.00092 -0.00023 -0.00298
Ni11 0.00031 -0.00059 -0.00083
Ni12 0.00035 0.00013 -0.00089
Ni13 -0.00023 -0.00133 0.00076
Ni14 -0.00004 -0.00174 -0.00112
Ni15 0.00037 0.00090 0.00019
Ni16 -0.00007 0.00141 0.00195
Ni17 0.00921 0.00696 -0.01107
Ni18 0.00066 -0.00007 0.00197
Ni19 -0.00063 -0.00009 -0.00230
Ni20 -0.00075 -0.00092 0.00036
Ni21 0.00010 0.00021 -0.00155
Ni22 0.00015 -0.00130 -0.00183
Ni23 -0.00080 0.00031 0.00008
Ni24 0.00023 -0.00040 -0.00330
In1 -0.08270 0.00252 -0.01010
In2 -0.00226 -0.01303 0.00130
In3 0.00424 -0.00409 -0.00629
In4 -0.00376 -0.00128 -0.00455
In5 -0.00213 0.00026 0.00364
In6 -0.00063 0.00057 0.00374
In7 0.00095 0.00075 0.00975
In8 0.00039 -0.00082 0.00094
In9 0.00318 0.00929 -0.00285
In10 0.04979 -0.00180 0.00738
In11 0.00375 -0.00112 -0.00547
In12 -0.00319 -0.00093 -0.00119
In13 -0.00109 0.00198 0.00244
In14 -0.00018 0.00296 0.00649
In15 0.00063 0.00172 0.00470
In16 0.00133 0.00163 0.00199

In1 moved by -0.01500 0.00001 -0.00006
Si1 -0.00029 0.00045 -0.00162
Si2 0.00157 -0.00130 0.00521
Si3 -0.00269 0.00132 0.00584
Si4 0.00004 0.00056 -0.00117
Si5 -0.00311 0.00379 0.01489
Si6 0.00364 -0.00040 0.00123
Si7 -0.00098 0.00104 -0.00081
Si8 0.00022 0.00045 -0.00378
Si9 -0.00143 -0.00223 -0.00255
Si10 0.00124 -0.00047 0.00025
Si11 -0.00104 0.00071 0.00381
Si12 -0.00142 0.00116 -0.00277
Si13 -0.00030 0.00036 -0.00049
Si14 0.00160 -0.00136 0.00561
Si15 -0.00336 0.00120 0.00297
Si16 -0.00020 -0.00054 -0.00316
Si17 -0.00274 0.00272 -0.00161
Si18 -0.01692 -0.00391 -0.01458
Si19 -0.00150 0.00055 -0.00017
Si20 0.00044 -0.00081 -0.00264
Si21 0.00120 0.00177 -0.00249
Si22 0.00091 -0.00039 0.00007
Si23 -0.00070 -0.00028 0.00181
Si24 0.00225 -0.00161 -0.00141
Ni1 0.00006 -0.00162 -0.00201
Ni2 0.00078 0.00216 -0.00415
Ni3 -0.00001 -0.00057 -0.00076
Ni4 0.00034 0.00061 0.00191
Ni5 -0.00058 -0.00325 -0.00554
Ni6 -0.00144 0.00149 -0.00065
Ni7 -0.00098 0.00057 -0.00058
Ni8 0.00100 -0.00100 0.00188
Ni9 -0.00042 0.00033 -0.00144
Ni10 -0.00094 0.00028 -0.00087
Ni11 0.00039 -0.00062 -0.00083
Ni12 0.00045 0.00011 -0.00069
Ni13 0.00091 -0.00021 0.00049
Ni14 0.00108 0.00152 0.00066
Ni15 0.00067 0.00053 -0.00066
Ni16 -0.00047 0.00100 0.00061
Ni17 -0.00875 -0.00525 0.00510
Ni18 -0.00177 0.00051 0.00468
Ni19 -0.00060 0.00008 -0.00182
Ni20 -0.00073 -0.00092 0.00017
Ni21 -0.00023 0.00010 -0.00131
Ni22 0.00104 -0.00122 -0.00133
Ni23 -0.00091 0.00034 0.00015
Ni24 0.00026 -0.00031 -0.00301
In1 0.08176 -0.00368 0.00502
In2 0.00342 0.01297 -0.00285
In3 0.00426 -0.00406 -0.00641
In4 -0.00377 -0.00134 -0.00455
In5 -0.00212 0.00017 0.00366
In6 -0.00058 0.00046 0.00367
In7 0.00094 0.00079 0.00974
In8 0.00029 -0.00070 0.00085
In9 -0.00379 -0.00886 -0.00336
In10 -0.04720 0.00056 -0.00716
In11 0.00380 -0.00118 -0.00555
In12 -0.00319 -0.00093 -0.00110
In13 -0.00109 0.00196 0.00245
In14 -0.00013 0.00294 0.00648
In15 0.00057 0.00172 0.00470
In16 0.00122 0.00173 0.00199

In1 moved by -0.00338 0.01462 -0.00001
Si1 -0.00047 0.00020 -0.00159
Si2 0.00216 -0.00132 0.00628
Si3 -0.00232 0.00179 0.00583
Si4 0.00066 0.00065 -0.00326
Si5 -0.00500 0.00152 0.01502
Si6 -0.00032 0.01794 -0.01391
Si7 -0.00071 0.00125 -0.00098
Si8 0.00034 0.00063 -0.00380
Si9 -0.00148 -0.00223 -0.00257
Si10 0.00116 -0.00051 0.00022
Si11 -0.00101 0.00072 0.00392
Si12 -0.00142 0.00116 -0.00271
Si13 -0.00012 0.00055 -0.00044
Si14 0.00146 -0.00072 0.00447
Si15 -0.00206 0.00279 0.00290
Si16 -0.00027 0.00010 -0.00104
Si17 -0.00328 0.00203 -0.00163
Si18 0.00209 -0.00365 0.00087
Si19 -0.00130 0.00095 0.00005
Si20 0.00029 -0.00099 -0.00266
Si21 0.00122 0.00170 -0.00247
Si22 0.00090 -0.00046 0.00010
Si23 -0.00060 -0.00024 0.00179
Si24 0.00222 -0.00163 -0.00142
Ni1 0.00020 -0.00139 -0.00034
Ni2 -0.00197 -0.00144 -0.00415
Ni3 0.00019 -0.00070 -0.00104
Ni4 0.00062 0.00097 0.00116
Ni5 0.00336 0.00994 0.00510
Ni6 -0.00196 0.00084 -0.00056
Ni7 -0.00093 0.00068 -0.00063
Ni8 0.00101 -0.00104 0.00189
Ni9 -0.00032 0.00038 -0.00145
Ni10 -0.00120 -0.00005 -0.00086
Ni11 0.00036 -0.00066 -0.00079
Ni12 0.00032 0.00011 -0.00062
Ni13 0.00115 0.00001 -0.00126
Ni14 -0.00093 -0.00106 0.00076
Ni15 0.00052 0.00072 -0.00038
Ni16 -0.00020 0.00137 0.00132
Ni17 0.00336 0.00171 -0.00555
Ni18 -0.00114 0.00131 0.00467
Ni19 -0.00068 -0.00010 -0.00188
Ni20 -0.00081 -0.00093 0.00019
Ni21 -0.00009 0.00036 -0.00133
Ni22 0.00066 -0.00171 -0.00131
Ni23 -0.00091 0.00036 0.00012
Ni24 0.00031 -0.00036 -0.00312
In1 0.02165 -0.07794 0.00441
In2 -0.01122 0.04549 -0.00752
In3 0.00425 -0.00406 -0.00639
In4 -0.00377 -0.00131 -0.00451
In5 -0.00205 0.00018 0.00366
In6 -0.00053 0.00047 0.00363
In7 0.00088 0.00077 0.00973
In8 0.00024 -0.00073 0.00086
In9 0.00779 0.00584 -0.00331
In10 -0.01152 -0.00655 -0.00235
In11 0.00378 -0.00116 -0.00557
In12 -0.00320 -0.00093 -0.00114
In13 -0.00106 0.00194 0.00245
In14 -0.00010 0.00291 0.00645
In15 0.00060 0.00179 0.00471
In16 0.00121 0.00175 0.00197

In1 moved by 0.00338 -0.01462 0.00001
Si1 -0.00018 0.00029 -0.00125
Si2 0.00105 -0.00039 0.00520
Si3 0.00132 -0.00178 0.00117
Si4 -0.00049 -0.00021 -0.00032
Si5 0.00155 -0.00018 -0.01625
Si6 0.00312 -0.01826 0.01082
Si7 -0.00096 0.00094 -0.00071
Si8 0.00025 0.00043 -0.00389
Si9 -0.00152 -0.00222 -0.00257
Si10 0.00132 -0.00048 0.00043
Si11 -0.00109 0.00078 0.00387
Si12 -0.00135 0.00109 -0.00275
Si13 0.00055 -0.00028 -0.00305
Si14 0.00062 -0.00107 0.00564
Si15 0.00060 -0.00201 0.00524
Si16 0.00036 0.00020 -0.00235
Si17 0.00003 0.00048 0.00127
Si18 0.00126 0.00106 -0.00370
Si19 -0.00138 0.00050 -0.00007
Si20 0.00043 -0.00082 -0.00272
Si21 0.00114 0.00186 -0.00246
Si22 0.00110 -0.00052 0.00033
Si23 -0.00087 -0.00017 0.00187
Si24 0.00234 -0.00172 -0.00156
Ni1 0.00104 -0.00001 0.00003
Ni2 0.00146 0.00159 0.00647
Ni3 -0.00030 -0.00042 -0.00020
Ni4 0.00036 0.00046 0.00247
Ni5 -0.00435 -0.01003 -0.01112
Ni6 -0.00028 0.00055 0.00557
Ni7 -0.00111 0.00066 -0.00077
Ni8 0.00098 -0.00108 0.00204
Ni9 -0.00008 0.00002 -0.00070
Ni10 -0.00066 0.00009 -0.00299
Ni11 0.00034 -0.00055 -0.00086
Ni12 0.00047 0.00014 -0.00096
Ni13 -0.00047 -0.00155 0.00246
Ni14 0.00196 0.00082 -0.00121
Ni15 0.00052 0.00072 -0.00009
Ni16 -0.00032 0.00103 0.00126
Ni17 -0.00347 -0.00042 0.00042
Ni18 0.00003 -0.00089 0.00198
Ni19 -0.00055 0.00009 -0.00224
Ni20 -0.00067 -0.00091 0.00034
Ni21 -0.00004 -0.00003 -0.00153
Ni22 0.00053 -0.00080 -0.00185
Ni23 -0.00079 0.00029 0.00011
Ni24 0.00019 -0.00034 -0.00319
In1 -0.02124 0.07855 -0.00950
In2 0.01255 -0.04683 0.00685
In3 0.00425 -0.00408 -0.00631
In4 -0.00376 -0.00131 -0.00458
In5 -0.00220 0.00025 0.00363
In6 -0.00068 0.00055 0.00378
In7 0.00100 0.00077 0.00975
In8 0.00044 -0.00079 0.00094
In9 -0.00839 -0.00539 -0.00290
In10 0.01285 0.00517 0.00166
In11 0.00376 -0.00114 -0.00546
In12 -0.00318 -0.00093 -0.00115
In13 -0.00111 0.00199 0.00244
In14 -0.00021 0.00298 0.00652
In15 0.00060 0.00166 0.00468
In16 0.00134 0.00161 0.00200

In1 moved by -0.00113 -0.00078 0.01494
Si1 0.00030 -0.00026 -0.00050
Si2 0.00298 0.00079 0.00761
Si3 -0.00347 0.00223 0.00867
Si4 -0.00159 -0.00145 0.00146
Si5 -0.02094 0.01626 0.03846
Si6 0.00005 -0.01488 0.00551
Si7 -0.00062 0.00127 -0.00074
Si8 0.00021 0.00058 -0.00433
Si9 -0.00149 -0.00232 -0.00271
Si10 0.00148 -0.00060 0.00046
Si11 -0.00080 0.00075 0.00367
Si12 -0.00129 0.00113 -0.00268
Si13 -0.00054 0.00077 -0.00036
Si14 -0.00025 -0.00271 0.00704
Si15 0.00117 -0.00129 0.00777
Si16 0.00130 0.00207 0.00131
Si17 0.00026 -0.00020 0.00065
Si18 0.01321 0.00326 0.00343
Si19 -0.00155 0.00052 0.00002
Si20 0.00034 -0.00091 -0.00302
Si21 0.00129 0.00182 -0.00252
Si22 0.00081 -0.00046 -0.00033
Si23 -0.00084 -0.00034 0.00163
Si24 0.00229 -0.00172 -0.00138
Ni1 0.00040 -0.00198 0.00099
Ni2 0.00525 -0.00399 0.04104
Ni3 -0.00002 -0.00086 -0.00045
Ni4 0.00058 0.00086 0.00211
Ni5 0.00161 0.01250 0.00794
Ni6 0.00672 -0.00548 0.01779
Ni7 -0.00105 0.00066 -0.00056
Ni8 0.00076 -0.00101 0.00205
Ni9 -0.00102 0.00087 -0.00190
Ni10 -0.00078 -0.00009 -0.00084
Ni11 0.00041 -0.00055 -0.00083
Ni12 0.00040 0.00020 -0.00086
Ni13 0.00144 -0.00030 0.00214
Ni14 0.00184 -0.00083 -0.00072
Ni15 0.00085 0.00072 -0.00012
Ni16 -0.00045 0.00106 0.00140
Ni17 -0.01319 -0.00513 0.00946
Ni18 -0.00123 0.00062 0.00625
Ni19 -0.00067 0.00005 -0.00126
Ni20 -0.00080 -0.00074 0.00031
Ni21 0.00014 -0.00001 -0.00052
Ni22 0.00027 -0.00094 -0.00350
Ni23 -0.00098 0.00040 0.00011
Ni24 0.00016 -0.00036 -0.00317
In1 -0.00027 0.00839 -0.15877
In2 0.00351 -0.00838 -0.00021
In3 0.00419 -0.00413 -0.00641
In4 -0.00376 -0.00132 -0.00454
In5 -0.00214 0.00023 0.00368
In6 -0.00059 0.00061 0.00367
In7 0.00097 0.00086 0.00968
In8 0.00039 -0.00075 0.00091
In9 -0.00077 -0.00106 -0.00244
In10 0.00442 -0.00057 -0.00049
In11 0.00372 -0.00111 -0.00558
In12 -0.00314 -0.00097 -0.00114
In13 -0.00113 0.00196 0.00245
In14 -0.00025 0.00288 0.00652
In15 0.00063 0.00165 0.00468
In16 0.00127 0.00168 0.00199

In1 moved by 0.00113 0.00078 -0.01494
Si1 -0.00094 0.00075 -0.00231
Si2 0.00020 -0.00254 0.00383
Si3 0.00254 -0.00234 -0.00179
Si4 0.00173 0.00187 -0.00499
Si5 0.01649 -0.01393 -0.03763
Si6 0.00270 0.01447 -0.00808
Si7 -0.00105 0.00091 -0.00095
Si8 0.00038 0.00048 -0.00335
Si9 -0.00151 -0.00213 -0.00244
Si10 0.00100 -0.00039 0.00019
Si11 -0.00130 0.00075 0.00412
Si12 -0.00147 0.00112 -0.00279
Si13 0.00098 -0.00051 -0.00314
Si14 0.00234 0.00096 0.00301
Si15 -0.00260 0.00213 0.00032
Si16 -0.00118 -0.00174 -0.00465
Si17 -0.00354 0.00271 -0.00105
Si18 -0.01027 -0.00601 -0.00641
Si19 -0.00112 0.00093 -0.00005
Si20 0.00038 -0.00090 -0.00236
Si21 0.00106 0.00174 -0.00241
Si22 0.00118 -0.00052 0.00077
Si23 -0.00063 -0.00007 0.00203
Si24 0.00228 -0.00164 -0.00161
Ni1 0.00084 0.00056 -0.00132
Ni2 -0.00635 0.00465 -0.04213
Ni3 -0.00010 -0.00026 -0.00078
Ni4 0.00040 0.00057 0.00154
Ni5 -0.00251 -0.01251 -0.01343
Ni6 -0.00837 0.00639 -0.01155
Ni7 -0.00098 0.00068 -0.00086
Ni8 0.00122 -0.00111 0.00188
Ni9 0.00065 -0.00048 -0.00026
Ni10 -0.00108 0.00013 -0.00304
Ni11 0.00029 -0.00066 -0.00081
Ni12 0.00039 0.00005 -0.00073
Ni13 -0.00076 -0.00124 -0.00089
Ni14 -0.00080 0.00060 0.00025
Ni15 0.00019 0.00072 -0.00034
Ni16 -0.00008 0.00135 0.00119
Ni17 0.01385 0.00681 -0.01511
Ni18 0.00008 -0.00017 0.00037
Ni19 -0.00056 -0.00006 -0.00286
Ni20 -0.00069 -0.00111 0.00022
Ni21 -0.00028 0.00034 -0.00234
Ni22 0.00091 -0.00157 0.00032
Ni23 -0.00073 0.00024 0.00011
Ni24 0.00034 -0.00034 -0.00314
In1 0.00134 -0.01015 0.15471
In2 -0.00223 0.00821 -0.00144
In3 0.00430 -0.00402 -0.00628
In4 -0.00376 -0.00130 -0.00455
In5 -0.00210 0.00020 0.00362
In6 -0.00062 0.00042 0.00375
In7 0.00092 0.00068 0.00980
In8 0.00030 -0.00077 0.00088
In9 0.00016 0.00151 -0.00377
In10 -0.00311 -0.00086 -0.00028
In11 0.00382 -0.00119 -0.00544
In12 -0.00324 -0.00089 -0.00115
In13 -0.00105 0.00198 0.00245
In14 -0.00006 0.00301 0.00644
In15 0.00056 0.00178 0.00472
In16 0.00128 0.00168 0.00199

In2 moved by 0.01500 -0.00001 0.00006
Si1 -0.00023 0.00066 -0.00074
Si2 0.00157 -0.00112 0.00597
Si3 -0.00046 -0.00038 0.00288
Si4 0.00224 -0.00117 -0.00412
Si5 -0.00402 0.00070 -0.00303
Si6 0.00271 -0.00358 -0.01728
Si7 -0.00077 0.00113 -0.00092
Si8 0.00048 0.00056 -0.00393
Si9 -0.00152 -0.00217 -0.00249
Si10 0.00121 -0.00043 0.00030
Si11 -0.00102 0.00077 0.00398
Si12 -0.00140 0.00114 -0.00264
Si13 -0.00040 0.00054 -0.00207
Si14 0.00159 -0.00106 0.00379
Si15 -0.00044 0.00117 0.00557
Si16 0.00266 -0.00046 -0.00067
Si17 0.01712 0.00376 0.01285
Si18 0.00274 -0.00275 -0.00021
Si19 -0.00146 0.00065 -0.00001
Si20 0.00051 -0.00065 -0.00259
Si21 0.00119 0.00162 -0.00231
Si22 0.00099 -0.00054 0.00028
Si23 -0.00073 -0.00027 0.00179
Si24 0.00220 -0.00156 -0.00148
Ni1 -0.00042 -0.00261 0.00464
Ni2 0.00033 0.00092 0.00286
Ni3 0.00023 -0.00080 -0.00033
Ni4 0.00057 0.00051 0.00084
Ni5 -0.00007 -0.00046 0.00067
Ni6 -0.00095 0.00418 0.00534
Ni7 -0.00098 0.00063 -0.00063
Ni8 0.00091 -0.00094 0.00196
Ni9 -0.00026 0.00027 -0.00094
Ni10 -0.00081 0.00012 -0.00198
Ni11 0.00038 -0.00060 -0.00087
Ni12 0.00039 0.00018 -0.00074
Ni13 -0.00034 -0.00224 -0.00037
Ni14 -0.00016 -0.00070 -0.00026
Ni15 0.00059 0.00078 -0.00040
Ni16 -0.00072 0.00114 0.00100
Ni17 0.00115 0.00034 -0.00387
Ni18 0.00906 0.00634 -0.00458
Ni19 -0.00065 0.00000 -0.00202
Ni20 -0.00081 -0.00103 0.00002
Ni21 -0.00018 0.00031 -0.00108
Ni22 0.00083 -0.00112 -0.00083
Ni23 -0.00080 0.00018 -0.00005
Ni24 0.00034 -0.00039 -0.00318
In1 -0.00264 -0.01335 -0.00053
In2 -0.08182 0.00281 -0.00742
In3 0.00423 -0.00403 -0.00634
In4 -0.00382 -0.00133 -0.00450
In5 -0.00214 0.00025 0.00365
In6 -0.00055 0.00051 0.00368
In7 0.00090 0.00077 0.00972
In8 0.00033 -0.00070 0.00088
In9 0.04758 -0.00101 0.00397
In10 0.00424 0.00834 -0.00006
In11 0.00381 -0.00112 -0.00557
In12 -0.00316 -0.00097 -0.00112
In13 -0.00104 0.00193 0.00246
In14 -0.00013 0.00294 0.00643
In15 0.00058 0.00172 0.00464
In16 0.00126 0.00167 0.00199

In2 moved by -0.01500 0.00001 -0.00006
Si1 -0.00043 -0.00016 -0.00209
Si2 0.00164 -0.00062 0.00552
Si3 -0.00055 0.00035 0.00410
Si4 -0.00203 0.00165 0.00051
Si5 0.00060 0.00092 0.00160
Si6 -0.00011 0.00266 0.01476
Si7 -0.00090 0.00106 -0.00077
Si8 0.00011 0.00051 -0.00376
Si9 -0.00148 -0.00228 -0.00266
Si10 0.00128 -0.00056 0.00034
Si11 -0.00109 0.00074 0.00381
Si12 -0.00138 0.00111 -0.00282
Si13 0.00084 -0.00026 -0.00137
Si14 0.00048 -0.00072 0.00634
Si15 -0.00101 -0.00036 0.00255
Si16 -0.00261 0.00073 -0.00272
Si17 -0.01983 -0.00104 -0.01255
Si18 0.00048 0.00012 -0.00275
Si19 -0.00122 0.00079 -0.00002
Si20 0.00020 -0.00116 -0.00278
Si21 0.00117 0.00194 -0.00262
Si22 0.00101 -0.00044 0.00015
Si23 -0.00075 -0.00014 0.00188
Si24 0.00237 -0.00179 -0.00150
Ni1 0.00156 0.00119 -0.00522
Ni2 -0.00088 -0.00069 -0.00074
Ni3 -0.00034 -0.00033 -0.00091
Ni4 0.00041 0.00092 0.00278
Ni5 -0.00065 0.00094 -0.00592
Ni6 -0.00132 -0.00292 -0.00040
Ni7 -0.00105 0.00071 -0.00077
Ni8 0.00108 -0.00118 0.00197
Ni9 -0.00014 0.00013 -0.00121
Ni10 -0.00105 -0.00008 -0.00189
Ni11 0.00033 -0.00061 -0.00077
Ni12 0.00040 0.00006 -0.00084
Ni13 0.00103 0.00071 0.00155
Ni14 0.00121 0.00048 -0.00027
Ni15 0.00045 0.00066 -0.00008
Ni16 0.00019 0.00127 0.00156
Ni17 -0.00120 0.00102 -0.00135
Ni18 -0.01071 -0.00628 0.01201
Ni19 -0.00059 0.00000 -0.00210
Ni20 -0.00068 -0.00082 0.00052
Ni21 0.00005 0.00001 -0.00178
Ni22 0.00037 -0.00139 -0.00234
Ni23 -0.00091 0.00046 0.00028
Ni24 0.00015 -0.00032 -0.00313
In1 0.00304 0.01247 -0.00453
In2 0.08436 -0.00258 0.00587
In3 0.00427 -0.00411 -0.00636
In4 -0.00370 -0.00129 -0.00460
In5 -0.00211 0.00019 0.00364
In6 -0.00065 0.00052 0.00374
In7 0.00099 0.00077 0.00976
In8 0.00036 -0.00082 0.00091
In9 -0.04934 0.00130 -0.01104
In10 -0.00280 -0.00973 -0.00059
In11 0.00374 -0.00118 -0.00546
In12 -0.00322 -0.00089 -0.00118
In13 -0.00114 0.00200 0.00244
In14 -0.00018 0.00295 0.00653
In15 0.00062 0.00172 0.00475
In16 0.00129 0.00169 0.00199

In2 moved by -0.00338 0.01462 -0.00001
Si1 0.00026 -0.00021 -0.00090
Si2 0.00140 -0.00090 0.00552
Si3 0.00018 0.00040 0.00195
Si4 -0.00168 0.00203 0.00054
Si5 -0.00353 0.01847 -0.01271
Si6 -0.00197 0.00055 0.01472
Si7 -0.00078 0.00117 -0.00071
Si8 0.00040 0.00068 -0.00391
Si9 -0.00155 -0.00227 -0.00266
Si10 0.00124 -0.00052 0.00027
Si11 -0.00103 0.00081 0.00388
Si12 -0.00131 0.00113 -0.00270
Si13 0.00060 0.00029 -0.00231
Si14 0.00070 -0.00037 0.00635
Si15 -0.00105 0.00033 0.00470
Si16 -0.00119 0.00257 -0.00291
Si17 -0.00127 -0.00114 0.00203
Si18 -0.00010 -0.00055 -0.00290
Si19 -0.00138 0.00057 0.00004
Si20 0.00043 -0.00069 -0.00261
Si21 0.00100 0.00178 -0.00252
Si22 0.00102 -0.00050 0.00021
Si23 -0.00083 -0.00021 0.00188
Si24 0.00238 -0.00166 -0.00165
Ni1 -0.00114 -0.00219 -0.00549
Ni2 -0.00073 -0.00060 0.00092
Ni3 -0.00028 -0.00032 -0.00094
Ni4 0.00018 0.00059 0.00285
Ni5 -0.00116 0.00039 -0.00573
Ni6 0.00306 0.01116 0.01111
Ni7 -0.00104 0.00066 -0.00085
Ni8 0.00113 -0.00110 0.00201
Ni9 -0.00004 0.00014 -0.00141
Ni10 -0.00082 0.00022 -0.00268
Ni11 0.00037 -0.00061 -0.00087
Ni12 0.00046 0.00012 -0.00080
Ni13 -0.00117 -0.00172 0.00160
Ni14 0.00129 0.00059 -0.00203
Ni15 0.00056 0.00084 -0.00014
Ni16 -0.00023 0.00073 0.00159
Ni17 -0.00059 0.00176 -0.00118
Ni18 0.00297 0.00129 0.00044
Ni19 -0.00063 0.00004 -0.00213
Ni20 -0.00079 -0.00094 0.00043
Ni21 0.00001 0.00015 -0.00161
Ni22 0.00065 -0.00111 -0.00154
Ni23 -0.00081 0.00024 0.00024
Ni24 0.00019 -0.00034 -0.00311
In1 -0.01186 0.04634 -0.01025
In2 0.02182 -0.07914 0.00548
In3 0.00428 -0.00409 -0.00634
In4 -0.00374 -0.00132 -0.00455
In5 -0.00216 0.00025 0.00364
In6 -0.00070 0.00054 0.00371
In7 0.00101 0.00076 0.00980
In8 0.00042 -0.00076 0.00093
In9 -0.01245 -0.00557 -0.00512
In10 0.00884 0.00494 -0.00054
In11 0.00377 -0.00116 -0.00549
In12 -0.00321 -0.00094 -0.00114
In13 -0.00113 0.00198 0.00243
In14 -0.00022 0.00301 0.00646
In15 0.00059 0.00173 0.00469
In16 0.00135 0.00165 0.00201

In2 moved by 0.00338 -0.01462 0.00001
Si1 -0.00090 0.00069 -0.00192
Si2 0.00180 -0.00083 0.00597
Si3 -0.00119 -0.00042 0.00501
Si4 0.00184 -0.00162 -0.00415
Si5 0.00000 -0.01754 0.01205
Si6 0.00470 -0.00129 -0.01723
Si7 -0.00089 0.00101 -0.00098
Si8 0.00018 0.00039 -0.00378
Si9 -0.00145 -0.00218 -0.00248
Si10 0.00125 -0.00047 0.00038
Si11 -0.00108 0.00070 0.00392
Si12 -0.00146 0.00112 -0.00275
Si13 -0.00017 0.00001 -0.00116
Si14 0.00137 -0.00140 0.00379
Si15 -0.00038 0.00048 0.00345
Si16 0.00130 -0.00224 -0.00048
Si17 -0.00212 0.00360 -0.00253
Si18 0.00331 -0.00210 -0.00006
Si19 -0.00130 0.00088 -0.00007
Si20 0.00029 -0.00113 -0.00276
Si21 0.00135 0.00177 -0.00241
Si22 0.00099 -0.00048 0.00022
Si23 -0.00064 -0.00020 0.00179
Si24 0.00218 -0.00169 -0.00133
Ni1 0.00235 0.00087 0.00492
Ni2 0.00020 0.00083 0.00114
Ni3 0.00017 -0.00080 -0.00030
Ni4 0.00080 0.00084 0.00077
Ni5 0.00039 0.00004 0.00047
Ni6 -0.00505 -0.00925 -0.00532
Ni7 -0.00099 0.00067 -0.00055
Ni8 0.00085 -0.00101 0.00192
Ni9 -0.00035 0.00026 -0.00074
Ni10 -0.00104 -0.00019 -0.00117
Ni11 0.00033 -0.00060 -0.00078
Ni12 0.00033 0.00012 -0.00078
Ni13 0.00188 0.00020 -0.00042
Ni14 -0.00024 -0.00080 0.00155
Ni15 0.00048 0.00059 -0.00034
Ni16 -0.00031 0.00168 0.00097
Ni17 0.00055 -0.00039 -0.00405
Ni18 -0.00402 -0.00079 0.00611
Ni19 -0.00062 -0.00004 -0.00199
Ni20 -0.00070 -0.00091 0.00011
Ni21 -0.00014 0.00017 -0.00125
Ni22 0.00054 -0.00140 -0.00164
Ni23 -0.00090 0.00041 -0.00001
Ni24 0.00031 -0.00036 -0.00320
In1 0.01209 -0.04594 0.00431
In2 -0.02068 0.07758 -0.00701
In3 0.00421 -0.00406 -0.00636
In4 -0.00378 -0.00130 -0.00454
In5 -0.00209 0.00018 0.00366
In6 -0.00051 0.00049 0.00370
In7 0.00087 0.00078 0.00969
In8 0.00027 -0.00076 0.00087
In9 0.01195 0.00598 -0.00105
In10 -0.00741 -0.00635 -0.00010
In11 0.00378 -0.00115 -0.00554
In12 -0.00316 -0.00092 -0.00115
In13 -0.00105 0.00196 0.00246
In14 -0.00009 0.00288 0.00650
In15 0.00061 0.00171 0.00471
In16 0.00120 0.00171 0.00197

In2 moved by -0.00113 -0.00078 0.01494
Si1 0.00097 0.00194 0.00047
Si2 0.00233 -0.00134 0.00665
Si3 -0.00223 -0.00161 0.00671
Si4 -0.00293 0.00262 0.00345
Si5 -0.00304 -0.01408 0.00613
Si6 -0.01737 0.01460 0.03644
Si7 -0.00084 0.00110 -0.00108
Si8 0.00047 0.00067 -0.00410
Si9 -0.00153 -0.00236 -0.00285
Si10 0.00133 -0.00050 0.00032
Si11 -0.00100 0.00068 0.00401
Si12 -0.00136 0.00122 -0.00268
Si13 -0.00109 -0.00160 -0.00009
Si14 0.00024 -0.00029 0.00657
Si15 0.00058 0.00231 0.00711
Si16 0.00192 -0.00161 0.00205
Si17 0.01021 0.00607 0.00474
Si18 0.00354 -0.00275 -0.00039
Si19 -0.00141 0.00084 -0.00024
Si20 0.00039 -0.00115 -0.00289
Si21 0.00120 0.00193 -0.00305
Si22 0.00097 -0.00053 0.00018
Si23 -0.00078 -0.00021 0.00185
Si24 0.00248 -0.00188 -0.00129
Ni1 0.00652 -0.00517 0.04308
Ni2 -0.00052 -0.00114 0.00231
Ni3 -0.00067 -0.00023 -0.00155
Ni4 0.00063 0.00059 0.00303
Ni5 0.00679 -0.00542 0.01136
Ni6 0.00107 0.01343 0.01350
Ni7 -0.00113 0.00064 -0.00067
Ni8 0.00095 -0.00105 0.00220
Ni9 -0.00014 -0.00003 -0.00104
Ni10 -0.00084 0.00011 -0.00173
Ni11 0.00043 -0.00057 -0.00081
Ni12 0.00037 0.00013 -0.00079
Ni13 0.00163 -0.00159 0.00013
Ni14 0.00153 0.00043 0.00113
Ni15 0.00074 0.00065 0.00083
Ni16 -0.00070 0.00150 -0.00041
Ni17 -0.00051 0.00091 0.00050
Ni18 -0.01506 -0.00595 0.01600
Ni19 -0.00072 0.00018 -0.00207
Ni20 -0.00074 -0.00087 0.00110
Ni21 0.00018 0.00019 -0.00145
Ni22 0.00046 -0.00149 -0.00154
Ni23 -0.00102 0.00038 -0.00004
Ni24 0.00022 -0.00036 -0.00317
In1 0.00309 -0.00857 -0.00186
In2 0.00044 0.00922 -0.15927
In3 0.00427 -0.00405 -0.00637
In4 -0.00375 -0.00129 -0.00458
In5 -0.00211 0.00026 0.00378
In6 -0.00052 0.00049 0.00367
In7 0.00087 0.00082 0.00976
In8 0.00032 -0.00073 0.00088
In9 0.00360 0.00027 -0.00311
In10 0.00020 -0.00197 0.00015
In11 0.00375 -0.00113 -0.00553
In12 -0.00325 -0.00091 -0.00119
In13 -0.00108 0.00198 0.00260
In14 -0.00007 0.00286 0.00645
In15 0.00053 0.00171 0.00468
In16 0.00119 0.00166 0.00202

In2 moved by 0.00113 0.00078 -0.01494
Si1 -0.00160 -0.00143 -0.00326
Si2 0.00088 -0.00039 0.00481
Si3 0.00125 0.00161 0.00021
Si4 0.00303 -0.00209 -0.00695
Si5 -0.00044 0.01508 -0.00730
Si6 0.02112 -0.01636 -0.04106
Si7 -0.00083 0.00109 -0.00061
Si8 0.00011 0.00040 -0.00358
Si9 -0.00147 -0.00209 -0.00230
Si10 0.00116 -0.00049 0.00032
Si11 -0.00111 0.00082 0.00378
Si12 -0.00141 0.00103 -0.00278
Si13 0.00150 0.00185 -0.00333
Si14 0.00182 -0.00148 0.00358
Si15 -0.00204 -0.00153 0.00098
Si16 -0.00183 0.00188 -0.00539
Si17 -0.01319 -0.00345 -0.00507
Si18 -0.00030 0.00011 -0.00252
Si19 -0.00126 0.00060 0.00021
Si20 0.00033 -0.00066 -0.00248
Si21 0.00116 0.00163 -0.00189
Si22 0.00104 -0.00045 0.00025
Si23 -0.00069 -0.00019 0.00182
Si24 0.00209 -0.00147 -0.00169
Ni1 -0.00474 0.00334 -0.04024
Ni2 -0.00002 0.00138 -0.00023
Ni3 0.00054 -0.00088 0.00031
Ni4 0.00035 0.00084 0.00061
Ni5 -0.00812 0.00631 -0.01784
Ni6 -0.00317 -0.01160 -0.00825
Ni7 -0.00090 0.00069 -0.00073
Ni8 0.00104 -0.00107 0.00174
Ni9 -0.00025 0.00043 -0.00112
Ni10 -0.00101 -0.00006 -0.00214
Ni11 0.00027 -0.00064 -0.00084
Ni12 0.00043 0.00011 -0.00079
Ni13 -0.00095 0.00007 0.00105
Ni14 -0.00049 -0.00065 -0.00165
Ni15 0.00031 0.00078 -0.00129
Ni16 0.00018 0.00089 0.00300
Ni17 0.00050 0.00043 -0.00570
Ni18 0.01322 0.00605 -0.00894
Ni19 -0.00052 -0.00019 -0.00205
Ni20 -0.00075 -0.00097 -0.00057
Ni21 -0.00031 0.00013 -0.00141
Ni22 0.00073 -0.00103 -0.00165
Ni23 -0.00070 0.00027 0.00027
Ni24 0.00028 -0.00034 -0.00313
In1 -0.00281 0.00780 -0.00311
In2 0.00005 -0.00838 0.15676
In3 0.00423 -0.00410 -0.00632
In4 -0.00378 -0.00133 -0.00451
In5 -0.00213 0.00017 0.00351
In6 -0.00069 0.00054 0.00374
In7 0.00101 0.00073 0.00973
In8 0.00037 -0.00079 0.00092
In9 -0.00407 0.00021 -0.00297
In10 0.00124 0.00056 -0.00079
In11 0.00379 -0.00117 -0.00549
In12 -0.00312 -0.00096 -0.00110
In13 -0.00110 0.00195 0.00229
In14 -0.00024 0.00303 0.00651
In15 0.00067 0.00173 0.00471
In16 0.00136 0.00170 0.00196

In3 moved by 0.01500 -0.00001 0.00006
Si1 -0.00030 0.00025 -0.00132
Si2 0.00165 -0.00096 0.00580
Si3 -0.00050 0.00003 0.00351
Si4 0.00009 0.00019 -0.00181
Si5 -0.00173 0.00078 -0.00067
Si6 0.00135 -0.00046 -0.00132
Si7 -0.00090 0.00116 -0.00066
Si8 0.00021 0.00046 -0.00406
Si9 -0.00169 -0.00220 -0.00247
Si10 0.00111 -0.00054 0.00011
Si11 -0.00132 0.00062 0.00384
Si12 -0.00200 0.00093 -0.00321
Si13 0.00014 0.00019 -0.00169
Si14 0.00105 -0.00089 0.00508
Si15 -0.00069 0.00040 0.00407
Si16 0.00006 0.00014 -0.00173
Si17 -0.00168 0.00124 -0.00021
Si18 0.00162 -0.00137 -0.00147
Si19 -0.00126 0.00067 -0.00020
Si20 0.00040 -0.00089 -0.00280
Si21 0.00149 0.00165 -0.00252
Si22 0.00111 -0.00041 0.00016
Si23 -0.00066 0.00024 0.00167
Si24 0.00264 -0.00144 -0.00213
Ni1 0.00055 -0.00068 -0.00016
Ni2 -0.00031 0.00012 0.00108
Ni3 0.00009 -0.00057 -0.00065
Ni4 0.00060 0.00063 0.00193
Ni5 -0.00040 0.00030 -0.00249
Ni6 -0.00114 0.00071 0.00247
Ni7 -0.00076 0.00061 -0.00088
Ni8 0.00108 -0.00097 0.00204
Ni9 -0.00014 0.00011 -0.00125
Ni10 -0.00092 0.00007 -0.00191
Ni11 -0.00007 -0.00097 -0.00046
Ni12 0.00061 0.00009 -0.00086
Ni13 0.00035 -0.00074 0.00058
Ni14 0.00052 -0.00015 -0.00033
Ni15 0.00049 0.00067 -0.00015
Ni16 -0.00029 0.00126 0.00138
Ni17 0.00005 0.00067 -0.00249
Ni18 -0.00055 0.00019 0.00337
Ni19 -0.00018 0.00034 -0.00203
Ni20 -0.00076 -0.00106 0.00092
Ni21 -0.00006 0.00026 -0.00137
Ni22 0.00046 -0.00124 -0.00167
Ni23 -0.00102 0.00029 0.00057
Ni24 0.00004 0.00028 -0.00342
In1 0.00015 -0.00039 -0.00262
In2 0.00060 -0.00005 -0.00072
In3 -0.03995 0.00538 -0.01346
In4 -0.00328 -0.01629 -0.00109
In5 -0.00261 0.00013 0.00355
In6 0.00548 0.00060 0.00412
In7 -0.00026 0.00143 0.00923
In8 0.00164 -0.00064 0.00034
In9 -0.00031 0.00023 -0.00315
In10 0.00071 -0.00069 -0.00032
In11 0.00802 0.00840 -0.00555
In12 0.03326 -0.00083 0.00152
In13 -0.00094 0.00272 0.00417
In14 -0.00184 -0.00311 0.01169
In15 0.00130 0.00194 0.00414
In16 -0.00040 0.00113 -0.00205

In3 moved by -0.01500 0.00001 -0.00006
Si1 -0.00035 0.00025 -0.00151
Si2 0.00156 -0.00078 0.00568
Si3 -0.00051 -0.00007 0.00346
Si4 0.00008 0.00026 -0.00178
Si5 -0.00174 0.00071 -0.00066
Si6 0.00139 -0.00045 -0.00110
Si7 -0.00076 0.00103 -0.00104
Si8 0.00037 0.00061 -0.00361
Si9 -0.00131 -0.00225 -0.00267
Si10 0.00138 -0.00044 0.00053
Si11 -0.00079 0.00088 0.00395
Si12 -0.00076 0.00132 -0.00226
Si13 0.00029 0.00009 -0.00177
Si14 0.00104 -0.00090 0.00501
Si15 -0.00073 0.00041 0.00407
Si16 0.00002 0.00016 -0.00166
Si17 -0.00159 0.00129 -0.00019
Si18 0.00162 -0.00128 -0.00145
Si19 -0.00142 0.00078 0.00017
Si20 0.00032 -0.00092 -0.00258
Si21 0.00087 0.00191 -0.00241
Si22 0.00089 -0.00058 0.00027
Si23 -0.00080 -0.00065 0.00201
Si24 0.00192 -0.00193 -0.00086
Ni1 0.00069 -0.00074 -0.00022
Ni2 -0.00023 0.00013 0.00106
Ni3 -0.00020 -0.00056 -0.00060
Ni4 0.00039 0.00080 0.00169
Ni5 -0.00038 0.00019 -0.00272
Ni6 -0.00107 0.00062 0.00249
Ni7 -0.00126 0.00072 -0.00052
Ni8 0.00090 -0.00115 0.00189
Ni9 -0.00026 0.00029 -0.00089
Ni10 -0.00094 -0.00003 -0.00194
Ni11 0.00077 -0.00022 -0.00121
Ni12 0.00017 0.00015 -0.00072
Ni13 0.00035 -0.00079 0.00059
Ni14 0.00051 -0.00007 -0.00012
Ni15 0.00055 0.00077 -0.00033
Ni16 -0.00024 0.00114 0.00119
Ni17 -0.00010 0.00070 -0.00267
Ni18 -0.00056 0.00023 0.00322
Ni19 -0.00105 -0.00035 -0.00211
Ni20 -0.00072 -0.00077 -0.00040
Ni21 -0.00007 0.00007 -0.00148
Ni22 0.00074 -0.00127 -0.00149
Ni23 -0.00070 0.00036 -0.00033
Ni24 0.00046 -0.00098 -0.00289
In1 0.00017 -0.00038 -0.00251
In2 0.00064 -0.00012 -0.00076
In3 0.04881 -0.01374 0.00142
In4 -0.00418 0.01392 -0.00801
In5 -0.00163 0.00029 0.00374
In6 -0.00667 0.00048 0.00347
In7 0.00215 0.00009 0.01018
In8 -0.00096 -0.00089 0.00145
In9 -0.00032 0.00023 -0.00308
In10 0.00075 -0.00073 -0.00031
In11 -0.00045 -0.01045 -0.00548
In12 -0.04000 -0.00142 -0.00454
In13 -0.00124 0.00123 0.00073
In14 0.00143 0.00908 0.00117
In15 -0.00009 0.00148 0.00526
In16 0.00291 0.00225 0.00615

In3 moved by -0.00338 0.01462 -0.00001
Si1 -0.00019 0.00020 -0.00131
Si2 0.00156 -0.00085 0.00582
Si3 -0.00047 0.00002 0.00358
Si4 -0.00002 0.00024 -0.00179
Si5 -0.00178 0.00073 -0.00057
Si6 0.00142 -0.00045 -0.00119
Si7 -0.00080 0.00100 -0.00107
Si8 0.00015 0.00055 -0.00356
Si9 -0.00173 -0.00241 -0.00252
Si10 0.00135 -0.00042 0.00091
Si11 -0.00091 0.00099 0.00376
Si12 -0.00172 0.00156 -0.00252
Si13 0.00022 0.00010 -0.00159
Si14 0.00109 -0.00093 0.00512
Si15 -0.00072 0.00032 0.00410
Si16 0.00005 0.00020 -0.00167
Si17 -0.00161 0.00126 -0.00012
Si18 0.00157 -0.00126 -0.00149
Si19 -0.00157 0.00089 -0.00002
Si20 0.00040 -0.00094 -0.00262
Si21 0.00132 0.00198 -0.00233
Si22 0.00090 -0.00080 0.00052
Si23 -0.00116 -0.00066 0.00201
Si24 0.00250 -0.00204 -0.00185
Ni1 0.00056 -0.00066 -0.00024
Ni2 -0.00024 0.00014 0.00096
Ni3 0.00001 -0.00066 -0.00084
Ni4 0.00043 0.00073 0.00154
Ni5 -0.00041 0.00026 -0.00265
Ni6 -0.00105 0.00064 0.00243
Ni7 -0.00113 0.00064 -0.00060
Ni8 0.00095 -0.00137 0.00140
Ni9 -0.00027 0.00017 -0.00096
Ni10 -0.00079 -0.00008 -0.00191
Ni11 0.00141 -0.00114 0.00033
Ni12 0.00073 0.00016 -0.00116
Ni13 0.00029 -0.00071 0.00044
Ni14 0.00053 -0.00008 -0.00043
Ni15 0.00048 0.00069 -0.00028
Ni16 -0.00023 0.00124 0.00122
Ni17 -0.00009 0.00067 -0.00259
Ni18 -0.00052 0.00019 0.00328
Ni19 -0.00055 -0.00051 -0.00180
Ni20 -0.00060 -0.00071 -0.00047
Ni21 -0.00010 0.00026 -0.00133
Ni22 0.00069 -0.00136 -0.00155
Ni23 -0.00077 0.00033 0.00009
Ni24 0.00003 -0.00107 -0.00499
In1 0.00015 -0.00038 -0.00260
In2 0.00066 -0.00010 -0.00072
In3 0.02348 -0.05889 0.00709
In4 -0.01844 0.03804 -0.00823
In5 -0.00205 0.00023 0.00212
In6 -0.00225 -0.00025 0.00391
In7 0.00205 -0.00077 0.01292
In8 -0.00019 -0.00025 0.00084
In9 -0.00035 0.00021 -0.00310
In10 0.00078 -0.00073 -0.00026
In11 0.01349 0.00821 -0.00481
In12 -0.01167 -0.00506 -0.00136
In13 -0.00111 0.00192 0.00167
In14 -0.00476 0.01837 -0.01523
In15 0.00017 0.00179 0.00418
In16 0.00081 0.00063 0.01408

In3 moved by 0.00338 -0.01462 0.00001
Si1 -0.00045 0.00030 -0.00151
Si2 0.00165 -0.00089 0.00566
Si3 -0.00053 -0.00006 0.00339
Si4 0.00019 0.00022 -0.00180
Si5 -0.00169 0.00077 -0.00076
Si6 0.00133 -0.00046 -0.00123
Si7 -0.00087 0.00119 -0.00063
Si8 0.00044 0.00052 -0.00412
Si9 -0.00127 -0.00203 -0.00263
Si10 0.00115 -0.00057 -0.00026
Si11 -0.00119 0.00052 0.00405
Si12 -0.00104 0.00068 -0.00295
Si13 0.00020 0.00018 -0.00187
Si14 0.00099 -0.00085 0.00498
Si15 -0.00071 0.00050 0.00404
Si16 0.00004 0.00010 -0.00171
Si17 -0.00166 0.00126 -0.00028
Si18 0.00167 -0.00139 -0.00143
Si19 -0.00111 0.00056 -0.00002
Si20 0.00032 -0.00087 -0.00275
Si21 0.00103 0.00157 -0.00260
Si22 0.00110 -0.00018 -0.00008
Si23 -0.00032 0.00024 0.00165
Si24 0.00204 -0.00131 -0.00113
Ni1 0.00068 -0.00076 -0.00015
Ni2 -0.00029 0.00012 0.00117
Ni3 -0.00012 -0.00047 -0.00041
Ni4 0.00055 0.00070 0.00209
Ni5 -0.00037 0.00022 -0.00256
Ni6 -0.00116 0.00069 0.00253
Ni7 -0.00091 0.00070 -0.00079
Ni8 0.00103 -0.00075 0.00254
Ni9 -0.00012 0.00023 -0.00117
Ni10 -0.00107 0.00013 -0.00195
Ni11 -0.00071 -0.00007 -0.00201
Ni12 0.00007 0.00009 -0.00044
Ni13 0.00041 -0.00082 0.00074
Ni14 0.00049 -0.00014 -0.00002
Ni15 0.00057 0.00074 -0.00019
Ni16 -0.00030 0.00116 0.00135
Ni17 0.00003 0.00070 -0.00257
Ni18 -0.00059 0.00023 0.00330
Ni19 -0.00068 0.00050 -0.00233
Ni20 -0.00089 -0.00114 0.00102
Ni21 -0.00003 0.00006 -0.00152
Ni22 0.00050 -0.00115 -0.00161
Ni23 -0.00094 0.00032 0.00015
Ni24 0.00047 0.00036 -0.00133
In1 0.00018 -0.00039 -0.00252
In2 0.00058 -0.00007 -0.00077
In3 -0.01496 0.05026 -0.01993
In4 0.01027 -0.03996 -0.00158
In5 -0.00222 0.00020 0.00520
In6 0.00100 0.00125 0.00351
In7 -0.00013 0.00229 0.00658
In8 0.00088 -0.00128 0.00096
In9 -0.00027 0.00025 -0.00313
In10 0.00067 -0.00069 -0.00036
In11 -0.00566 -0.01029 -0.00620
In12 0.00547 0.00322 -0.00088
In13 -0.00107 0.00201 0.00323
In14 0.00460 -0.01291 0.02905
In15 0.00103 0.00165 0.00521
In16 0.00172 0.00279 -0.01019

In3 moved by -0.00113 -0.00078 0.01494
Si1 -0.00019 0.00017 -0.00147
Si2 0.00160 -0.00091 0.00563
Si3 -0.00053 -0.00002 0.00347
Si4 0.00007 0.00022 -0.00191
Si5 -0.00178 0.00080 -0.00046
Si6 0.00135 -0.00039 -0.00119
Si7 -0.00084 0.00086 -0.00083
Si8 0.00010 0.00084 -0.00322
Si9 -0.00170 -0.00212 -0.00231
Si10 0.00091 -0.00041 0.00082
Si11 -0.00139 0.00086 0.00316
Si12 -0.00085 -0.00034 -0.00350
Si13 0.00030 0.00007 -0.00183
Si14 0.00112 -0.00093 0.00488
Si15 -0.00072 0.00046 0.00405
Si16 0.00001 0.00013 -0.00174
Si17 -0.00164 0.00132 -0.00002
Si18 0.00160 -0.00136 -0.00146
Si19 -0.00122 0.00073 0.00011
Si20 0.00040 -0.00104 -0.00303
Si21 0.00118 0.00194 -0.00262
Si22 0.00108 -0.00067 0.00029
Si23 -0.00091 -0.00040 0.00276
Si24 0.00202 -0.00148 -0.00066
Ni1 0.00058 -0.00061 -0.00018
Ni2 -0.00039 0.00013 0.00099
Ni3 0.00007 -0.00077 -0.00055
Ni4 0.00038 0.00069 0.00169
Ni5 -0.00036 0.00021 -0.00257
Ni6 -0.00113 0.00066 0.00253
Ni7 -0.00108 0.00090 -0.00179
Ni8 0.00077 -0.00195 0.00149
Ni9 -0.00042 0.00036 -0.00124
Ni10 -0.00076 -0.00022 -0.00191
Ni11 0.00236 -0.00019 0.00194
Ni12 0.00106 0.00059 -0.00154
Ni13 0.00029 -0.00074 0.00059
Ni14 0.00051 -0.00016 -0.00031
Ni15 0.00068 0.00070 -0.00036
Ni16 -0.00030 0.00121 0.00107
Ni17 0.00000 0.00062 -0.00262
Ni18 -0.00055 0.00024 0.00326
Ni19 -0.00052 -0.00027 -0.00275
Ni20 -0.00028 -0.00075 0.00009
Ni21 -0.00035 0.00030 -0.00115
Ni22 0.00073 -0.00129 -0.00156
Ni23 -0.00102 0.00039 -0.00080
Ni24 0.00004 -0.00106 -0.00498
In1 0.00023 -0.00041 -0.00262
In2 0.00063 -0.00007 -0.00077
In3 -0.00029 0.01072 -0.05193
In4 0.00025 -0.00445 -0.00747
In5 -0.00269 -0.00137 0.00516
In6 -0.00125 0.00088 0.00393
In7 0.00005 0.00550 0.01813
In8 0.00020 -0.00224 0.00193
In9 -0.00027 0.00018 -0.00318
In10 0.00069 -0.00071 -0.00035
In11 0.00276 -0.00157 -0.00652
In12 -0.00446 -0.00050 -0.00293
In13 -0.00039 0.00169 0.00229
In14 0.00548 -0.01638 0.02493
In15 -0.00021 0.00142 0.00485
In16 -0.00099 0.00997 0.02635

In3 moved by 0.00113 0.00078 -0.01494
Si1 -0.00046 0.00033 -0.00135
Si2 0.00162 -0.00082 0.00585
Si3 -0.00048 -0.00002 0.00351
Si4 0.00010 0.00023 -0.00168
Si5 -0.00169 0.00069 -0.00086
Si6 0.00140 -0.00051 -0.00124
Si7 -0.00083 0.00132 -0.00086
Si8 0.00049 0.00023 -0.00446
Si9 -0.00131 -0.00234 -0.00283
Si10 0.00157 -0.00058 -0.00016
Si11 -0.00073 0.00063 0.00469
Si12 -0.00196 0.00262 -0.00191
Si13 0.00012 0.00022 -0.00163
Si14 0.00097 -0.00086 0.00522
Si15 -0.00071 0.00036 0.00409
Si16 0.00008 0.00017 -0.00164
Si17 -0.00163 0.00120 -0.00037
Si18 0.00164 -0.00129 -0.00147
Si19 -0.00146 0.00073 -0.00013
Si20 0.00032 -0.00078 -0.00234
Si21 0.00118 0.00163 -0.00231
Si22 0.00092 -0.00032 0.00014
Si23 -0.00055 -0.00002 0.00092
Si24 0.00256 -0.00190 -0.00231
Ni1 0.00066 -0.00081 -0.00021
Ni2 -0.00015 0.00012 0.00116
Ni3 -0.00018 -0.00035 -0.00069
Ni4 0.00060 0.00073 0.00193
Ni5 -0.00042 0.00027 -0.00264
Ni6 -0.00108 0.00067 0.00243
Ni7 -0.00095 0.00043 0.00034
Ni8 0.00122 -0.00017 0.00245
Ni9 0.00002 0.00004 -0.00091
Ni10 -0.00110 0.00026 -0.00195
Ni11 -0.00166 -0.00102 -0.00362
Ni12 -0.00027 -0.00035 -0.00002
Ni13 0.00041 -0.00078 0.00059
Ni14 0.00052 -0.00007 -0.00013
Ni15 0.00036 0.00074 -0.00012
Ni16 -0.00024 0.00120 0.00149
Ni17 -0.00005 0.00075 -0.00255
Ni18 -0.00056 0.00018 0.00333
Ni19 -0.00072 0.00026 -0.00140
Ni20 -0.00120 -0.00110 0.00043
Ni21 0.00021 0.00003 -0.00170
Ni22 0.00046 -0.00123 -0.00160
Ni23 -0.00070 0.00026 0.00102
Ni24 0.00044 0.00034 -0.00137
In1 0.00010 -0.00035 -0.00251
In2 0.00061 -0.00010 -0.00072
In3 0.00840 -0.01760 0.03932
In4 -0.00775 0.00184 -0.00149
In5 -0.00157 0.00183 0.00208
In6 0.00000 0.00015 0.00348
In7 0.00180 -0.00371 0.00185
In8 0.00050 0.00074 -0.00015
In9 -0.00035 0.00028 -0.00305
In10 0.00077 -0.00071 -0.00027
In11 0.00472 -0.00080 -0.00448
In12 -0.00183 -0.00136 0.00076
In13 -0.00178 0.00224 0.00258
In14 -0.00553 0.02143 -0.01143
In15 0.00141 0.00201 0.00456
In16 0.00370 -0.00719 -0.02363

In4 moved by 0.01500 -0.00001 0.00006
Si1 -0.00028 0.00025 -0.00135
Si2 0.00174 -0.00088 0.00576
Si3 -0.00057 0.00001 0.00351
Si4 0.00007 0.00019 -0.00174
Si5 -0.00176 0.00074 -0.00071
Si6 0.00135 -0.00050 -0.00123
Si7 -0.00105 0.00126 -0.00080
Si8 0.00044 0.00053 -0.00392
Si9 -0.00189 -0.00217 -0.00239
Si10 0.00102 -0.00060 0.00062
Si11 -0.00096 0.00035 0.00373
Si12 -0.00100 0.00054 -0.00308
Si13 0.00022 0.00022 -0.00166
Si14 0.00102 -0.00092 0.00513
Si15 -0.00067 0.00038 0.00407
Si16 0.00008 0.00018 -0.00163
Si17 -0.00163 0.00121 -0.00014
Si18 0.00164 -0.00134 -0.00134
Si19 -0.00133 0.00075 -0.00017
Si20 0.00024 -0.00079 -0.00285
Si21 0.00114 0.00191 -0.00209
Si22 0.00115 -0.00033 0.00022
Si23 -0.00026 -0.00027 0.00104
Si24 0.00369 -0.00146 -0.00115
Ni1 0.00061 -0.00072 -0.00019
Ni2 -0.00035 0.00016 0.00117
Ni3 0.00002 -0.00066 -0.00071
Ni4 0.00065 0.00071 0.00197
Ni5 -0.00041 0.00030 -0.00258
Ni6 -0.00108 0.00072 0.00241
Ni7 -0.00095 0.00047 -0.00057
Ni8 0.00142 -0.00122 0.00158
Ni9 -0.00007 0.00013 -0.00123
Ni10 -0.00084 0.00003 -0.00196
Ni11 -0.00003 -0.00097 -0.00109
Ni12 0.00061 0.00006 -0.00085
Ni13 0.00039 -0.00073 0.00066
Ni14 0.00044 -0.00007 -0.00036
Ni15 0.00049 0.00068 -0.00028
Ni16 -0.00033 0.00124 0.00136
Ni17 -0.00002 0.00071 -0.00260
Ni18 -0.00054 0.00018 0.00330
Ni19 -0.00062 0.00020 -0.00192
Ni20 -0.00045 -0.00075 0.00004
Ni21 0.00000 0.00008 -0.00133
Ni22 0.00055 -0.00127 -0.00156
Ni23 -0.00111 0.00049 -0.00030
Ni24 -0.00005 -0.00033 -0.00321
In1 0.00017 -0.00039 -0.00256
In2 0.00056 -0.00008 -0.00074
In3 0.00467 -0.01886 -0.00305
In4 -0.05123 0.00477 -0.00970
In5 -0.00287 -0.00148 -0.00263
In6 -0.00103 0.00181 0.00221
In7 0.00081 0.00034 0.00970
In8 0.00884 0.00381 0.01273
In9 -0.00025 0.00023 -0.00307
In10 0.00075 -0.00069 -0.00037
In11 0.04187 -0.00262 -0.00730
In12 -0.00096 0.00479 -0.00151
In13 0.00007 0.00118 0.00277
In14 -0.00209 0.00388 0.00932
In15 0.00081 0.00168 0.00401
In16 -0.00087 0.00293 0.00062

In4 moved by -0.01500 0.00001 -0.00006
Si1 -0.00037 0.00025 -0.00147
Si2 0.00148 -0.00085 0.00572
Si3 -0.00044 -0.00005 0.00346
Si4 0.00010 0.00027 -0.00184
Si5 -0.00171 0.00076 -0.00062
Si6 0.00139 -0.00040 -0.00119
Si7 -0.00062 0.00093 -0.00089
Si8 0.00014 0.00054 -0.00376
Si9 -0.00112 -0.00228 -0.00277
Si10 0.00146 -0.00039 0.00001
Si11 -0.00115 0.00116 0.00407
Si12 -0.00181 0.00171 -0.00237
Si13 0.00020 0.00006 -0.00180
Si14 0.00106 -0.00086 0.00497
Si15 -0.00076 0.00044 0.00407
Si16 0.00001 0.00012 -0.00175
Si17 -0.00165 0.00131 -0.00025
Si18 0.00160 -0.00131 -0.00159
Si19 -0.00135 0.00070 0.00013
Si20 0.00048 -0.00102 -0.00252
Si21 0.00122 0.00165 -0.00285
Si22 0.00086 -0.00066 0.00021
Si23 -0.00121 -0.00012 0.00262
Si24 0.00085 -0.00188 -0.00183
Ni1 0.00063 -0.00071 -0.00021
Ni2 -0.00019 0.00009 0.00098
Ni3 -0.00013 -0.00046 -0.00054
Ni4 0.00033 0.00071 0.00165
Ni5 -0.00038 0.00019 -0.00262
Ni6 -0.00113 0.00061 0.00256
Ni7 -0.00109 0.00086 -0.00084
Ni8 0.00057 -0.00089 0.00234
Ni9 -0.00032 0.00026 -0.00092
Ni10 -0.00102 0.00001 -0.00190
Ni11 0.00074 -0.00022 -0.00056
Ni12 0.00018 0.00017 -0.00071
Ni13 0.00032 -0.00080 0.00051
Ni14 0.00059 -0.00016 -0.00010
Ni15 0.00055 0.00075 -0.00019
Ni16 -0.00021 0.00117 0.00121
Ni17 -0.00003 0.00066 -0.00256
Ni18 -0.00057 0.00024 0.00329
Ni19 -0.00062 -0.00021 -0.00220
Ni20 -0.00104 -0.00109 0.00051
Ni21 -0.00013 0.00025 -0.00151
Ni22 0.00064 -0.00124 -0.00161
Ni23 -0.00061 0.00016 0.00054
Ni24 0.00055 -0.00037 -0.00310
In1 0.00016 -0.00038 -0.00256
In2 0.00068 -0.00009 -0.00075
In3 0.00376 0.01046 -0.00960
In4 0.04405 -0.00681 0.00021
In5 -0.00138 0.00191 0.00992
In6 -0.00017 -0.00078 0.00522
In7 0.00107 0.00121 0.00978
In8 -0.00839 -0.00551 -0.01134
In9 -0.00037 0.00023 -0.00317
In10 0.00071 -0.00073 -0.00026
In11 -0.03431 0.00029 -0.00299
In12 -0.00541 -0.00667 -0.00081
In13 -0.00224 0.00278 0.00213
In14 0.00178 0.00199 0.00354
In15 0.00038 0.00176 0.00540
In16 0.00339 0.00030 0.00350

In4 moved by -0.00338 0.01462 -0.00001
Si1 -0.00041 0.00034 -0.00148
Si2 0.00162 -0.00092 0.00571
Si3 -0.00050 -0.00004 0.00344
Si4 0.00008 0.00027 -0.00181
Si5 -0.00168 0.00074 -0.00074
Si6 0.00139 -0.00045 -0.00124
Si7 -0.00095 0.00110 -0.00072
Si8 0.00042 0.00036 -0.00399
Si9 -0.00163 -0.00212 -0.00248
Si10 0.00104 -0.00059 0.00014
Si11 -0.00143 0.00083 0.00477
Si12 -0.00156 0.00149 -0.00295
Si13 0.00015 0.00016 -0.00180
Si14 0.00104 -0.00085 0.00511
Si15 -0.00071 0.00049 0.00409
Si16 0.00003 0.00010 -0.00171
Si17 -0.00162 0.00130 -0.00015
Si18 0.00165 -0.00138 -0.00151
Si19 -0.00125 0.00065 0.00007
Si20 0.00052 -0.00102 -0.00272
Si21 0.00130 0.00168 -0.00263
Si22 0.00120 -0.00047 0.00011
Si23 -0.00034 -0.00021 0.00163
Si24 0.00192 -0.00156 -0.00105
Ni1 0.00066 -0.00075 -0.00020
Ni2 -0.00033 0.00016 0.00114
Ni3 -0.00010 -0.00045 -0.00064
Ni4 0.00049 0.00071 0.00192
Ni5 -0.00035 0.00021 -0.00263
Ni6 -0.00113 0.00067 0.00248
Ni7 -0.00089 0.00054 -0.00148
Ni8 0.00091 -0.00108 0.00159
Ni9 -0.00014 0.00016 -0.00119
Ni10 -0.00099 0.00005 -0.00209
Ni11 -0.00064 -0.00091 -0.00246
Ni12 0.00035 0.00013 -0.00075
Ni13 0.00048 -0.00078 0.00049
Ni14 0.00051 -0.00008 -0.00011
Ni15 0.00038 0.00075 -0.00006
Ni16 -0.00027 0.00118 0.00137
Ni17 -0.00002 0.00067 -0.00262
Ni18 -0.00060 0.00022 0.00323
Ni19 -0.00047 0.00006 -0.00237
Ni20 -0.00073 -0.00096 0.00047
Ni21 -0.00009 0.00014 -0.00146
Ni22 0.00053 -0.00125 -0.00163
Ni23 -0.00112 -0.00062 -0.00021
Ni24 0.00030 -0.00036 -0.00288
In1 0.00019 -0.00038 -0.00257
In2 0.00061 -0.00010 -0.00073
In3 -0.01022 0.03449 -0.00912
In4 0.01216 -0.04969 0.00617
In5 -0.00269 -0.00125 0.00944
In6 0.00024 0.00038 0.00283
In7 0.00051 0.00094 0.00903
In8 0.00136 -0.00205 0.00313
In9 -0.00031 0.00021 -0.00317
In10 0.00068 -0.00069 -0.00026
In11 -0.00572 -0.00590 -0.00678
In12 0.00177 0.00385 -0.00073
In13 -0.00180 0.00247 0.00210
In14 0.00227 0.00174 0.01558
In15 0.00079 0.00190 0.00490
In16 0.00311 0.01577 -0.01784

In4 moved by 0.00338 -0.01462 0.00001
Si1 -0.00024 0.00017 -0.00134
Si2 0.00159 -0.00081 0.00577
Si3 -0.00051 0.00000 0.00353
Si4 0.00008 0.00018 -0.00178
Si5 -0.00179 0.00075 -0.00060
Si6 0.00136 -0.00045 -0.00118
Si7 -0.00073 0.00109 -0.00098
Si8 0.00017 0.00070 -0.00369
Si9 -0.00138 -0.00232 -0.00266
Si10 0.00144 -0.00040 0.00050
Si11 -0.00068 0.00067 0.00303
Si12 -0.00122 0.00075 -0.00251
Si13 0.00027 0.00012 -0.00166
Si14 0.00104 -0.00093 0.00499
Si15 -0.00071 0.00033 0.00405
Si16 0.00005 0.00020 -0.00167
Si17 -0.00166 0.00122 -0.00025
Si18 0.00158 -0.00127 -0.00141
Si19 -0.00143 0.00080 -0.00009
Si20 0.00020 -0.00080 -0.00264
Si21 0.00105 0.00188 -0.00230
Si22 0.00081 -0.00051 0.00033
Si23 -0.00112 -0.00019 0.00203
Si24 0.00266 -0.00177 -0.00193
Ni1 0.00057 -0.00067 -0.00019
Ni2 -0.00020 0.00010 0.00100
Ni3 -0.00001 -0.00067 -0.00061
Ni4 0.00050 0.00072 0.00171
Ni5 -0.00043 0.00027 -0.00258
Ni6 -0.00108 0.00066 0.00249
Ni7 -0.00115 0.00079 0.00007
Ni8 0.00108 -0.00104 0.00233
Ni9 -0.00024 0.00023 -0.00096
Ni10 -0.00087 -0.00001 -0.00177
Ni11 0.00133 -0.00029 0.00078
Ni12 0.00045 0.00012 -0.00083
Ni13 0.00022 -0.00075 0.00069
Ni14 0.00052 -0.00015 -0.00034
Ni15 0.00066 0.00069 -0.00043
Ni16 -0.00026 0.00123 0.00120
Ni17 -0.00004 0.00070 -0.00254
Ni18 -0.00051 0.00020 0.00336
Ni19 -0.00078 -0.00007 -0.00177
Ni20 -0.00076 -0.00088 0.00008
Ni21 -0.00004 0.00018 -0.00140
Ni22 0.00067 -0.00126 -0.00153
Ni23 -0.00058 0.00127 0.00042
Ni24 0.00020 -0.00035 -0.00341
In1 0.00014 -0.00039 -0.00256
In2 0.00063 -0.00007 -0.00076
In3 0.01936 -0.04331 -0.00295
In4 -0.02041 0.04739 -0.01524
In5 -0.00157 0.00172 -0.00218
In6 -0.00145 0.00066 0.00460
In7 0.00137 0.00061 0.01043
In8 -0.00060 0.00058 -0.00126
In9 -0.00031 0.00025 -0.00306
In10 0.00078 -0.00073 -0.00036
In11 0.01326 0.00360 -0.00427
In12 -0.00829 -0.00582 -0.00157
In13 -0.00038 0.00147 0.00280
In14 -0.00256 0.00410 -0.00256
In15 0.00041 0.00154 0.00449
In16 -0.00044 -0.01199 0.02113

In4 moved by -0.00113 -0.00078 0.01494
Si1 -0.00023 0.00021 -0.00165
Si2 0.00169 -0.00093 0.00577
Si3 -0.00056 -0.00006 0.00337
Si4 0.00005 0.00024 -0.00184
Si5 -0.00174 0.00075 -0.00073
Si6 0.00129 -0.00046 -0.00119
Si7 -0.00098 0.00118 -0.00050
Si8 0.00008 0.00016 -0.00377
Si9 -0.00267 -0.00180 -0.00170
Si10 0.00107 -0.00046 0.00040
Si11 -0.00144 0.00017 0.00422
Si12 -0.00234 0.00025 -0.00225
Si13 0.00024 0.00006 -0.00194
Si14 0.00107 -0.00092 0.00504
Si15 -0.00068 0.00041 0.00407
Si16 0.00000 0.00016 -0.00177
Si17 -0.00166 0.00124 -0.00027
Si18 0.00165 -0.00130 -0.00152
Si19 -0.00129 0.00058 0.00006
Si20 0.00074 -0.00072 -0.00262
Si21 0.00194 0.00175 -0.00234
Si22 0.00125 -0.00040 0.00019
Si23 -0.00036 -0.00010 0.00252
Si24 0.00343 -0.00173 -0.00061
Ni1 0.00052 -0.00070 -0.00014
Ni2 -0.00027 0.00018 0.00122
Ni3 -0.00004 -0.00057 -0.00076
Ni4 0.00031 0.00091 0.00154
Ni5 -0.00033 0.00020 -0.00260
Ni6 -0.00110 0.00066 0.00245
Ni7 -0.00064 0.00000 -0.00124
Ni8 0.00043 -0.00096 -0.00115
Ni9 -0.00020 0.00020 -0.00104
Ni10 -0.00100 0.00002 -0.00213
Ni11 -0.00112 -0.00156 -0.00242
Ni12 0.00042 0.00012 -0.00092
Ni13 0.00045 -0.00087 0.00068
Ni14 0.00044 -0.00008 -0.00012
Ni15 0.00037 0.00071 -0.00006
Ni16 -0.00010 0.00112 0.00155
Ni17 0.00000 0.00065 -0.00263
Ni18 -0.00054 0.00023 0.00330
Ni19 -0.00070 0.00001 -0.00270
Ni20 -0.00067 -0.00096 0.00087
Ni21 -0.00007 0.00016 -0.00139
Ni22 0.00050 -0.00118 -0.00214
Ni23 -0.00116 0.00004 -0.00197
Ni24 0.00004 -0.00053 -0.00322
In1 0.00017 -0.00035 -0.00255
In2 0.00067 -0.00008 -0.00078
In3 0.00845 -0.00744 -0.00939
In4 -0.00523 0.01016 -0.05023
In5 -0.00783 0.00660 0.01684
In6 -0.00138 -0.00069 0.00501
In7 0.00043 -0.00043 0.01119
In8 0.00710 0.00245 0.00747
In9 -0.00034 0.00023 -0.00321
In10 0.00073 -0.00074 -0.00032
In11 0.00446 -0.00158 -0.00672
In12 -0.00488 -0.00125 -0.00251
In13 -0.00062 0.00173 0.00356
In14 0.00197 0.00997 0.02479
In15 0.00059 0.00163 0.00445
In16 -0.00042 -0.01633 0.01649

In4 moved by 0.00113 0.00078 -0.01494
Si1 -0.00042 0.00029 -0.00118
Si2 0.00153 -0.00080 0.00571
Si3 -0.00046 0.00002 0.00361
Si4 0.00012 0.00022 -0.00175
Si5 -0.00173 0.00074 -0.00060
Si6 0.00146 -0.00044 -0.00123
Si7 -0.00069 0.00101 -0.00120
Si8 0.00052 0.00091 -0.00392
Si9 -0.00032 -0.00264 -0.00346
Si10 0.00141 -0.00052 0.00026
Si11 -0.00068 0.00130 0.00353
Si12 -0.00042 0.00202 -0.00328
Si13 0.00018 0.00023 -0.00152
Si14 0.00101 -0.00087 0.00506
Si15 -0.00075 0.00041 0.00407
Si16 0.00008 0.00014 -0.00161
Si17 -0.00161 0.00128 -0.00013
Si18 0.00158 -0.00136 -0.00140
Si19 -0.00139 0.00087 -0.00009
Si20 -0.00003 -0.00110 -0.00276
Si21 0.00041 0.00182 -0.00259
Si22 0.00075 -0.00059 0.00025
Si23 -0.00111 -0.00030 0.00114
Si24 0.00112 -0.00163 -0.00241
Ni1 0.00072 -0.00072 -0.00026
Ni2 -0.00027 0.00008 0.00092
Ni3 -0.00007 -0.00055 -0.00049
Ni4 0.00068 0.00051 0.00210
Ni5 -0.00045 0.00028 -0.00260
Ni6 -0.00111 0.00067 0.00252
Ni7 -0.00139 0.00133 -0.00014
Ni8 0.00156 -0.00115 0.00512
Ni9 -0.00018 0.00019 -0.00111
Ni10 -0.00087 0.00002 -0.00172
Ni11 0.00182 0.00034 0.00072
Ni12 0.00037 0.00014 -0.00067
Ni13 0.00025 -0.00066 0.00049
Ni14 0.00059 -0.00015 -0.00034
Ni15 0.00067 0.00073 -0.00042
Ni16 -0.00043 0.00129 0.00102
Ni17 -0.00006 0.00072 -0.00252
Ni18 -0.00057 0.00019 0.00329
Ni19 -0.00055 -0.00002 -0.00141
Ni20 -0.00082 -0.00088 -0.00032
Ni21 -0.00006 0.00016 -0.00146
Ni22 0.00069 -0.00134 -0.00102
Ni23 -0.00055 0.00063 0.00220
Ni24 0.00045 -0.00018 -0.00312
In1 0.00016 -0.00042 -0.00257
In2 0.00057 -0.00009 -0.00071
In3 0.00004 -0.00067 -0.00342
In4 -0.00236 -0.01359 0.04181
In5 0.00384 -0.00649 -0.01027
In6 0.00013 0.00165 0.00247
In7 0.00148 0.00195 0.00834
In8 -0.00660 -0.00406 -0.00575
In9 -0.00028 0.00023 -0.00302
In10 0.00072 -0.00068 -0.00030
In11 0.00293 -0.00071 -0.00444
In12 -0.00149 -0.00060 0.00021
In13 -0.00156 0.00223 0.00133
In14 -0.00212 -0.00362 -0.01099
In15 0.00060 0.00182 0.00498
In16 0.00300 0.02041 -0.01296

In5 moved by 0.01500 -0.00001 0.00006
Si1 -0.00018 0.00025 -0.00129
Si2 0.00163 -0.00094 0.00573
Si3 -0.00053 -0.00003 0.00335
Si4 -0.00006 0.00036 -0.00170
Si5 -0.00173 0.00070 -0.00059
Si6 0.00132 -0.00044 -0.00128
Si7 -0.00082 0.00118 -0.00099
Si8 0.00022 0.00048 -0.00359
Si9 0.00105 -0.00170 -0.00455
Si10 0.00120 -0.00043 0.00018
Si11 -0.00097 0.00059 0.00423
Si12 -0.00391 -0.00071 -0.00328
Si13 0.00033 -0.00003 -0.00175
Si14 0.00111 -0.00086 0.00506
Si15 -0.00076 0.00049 0.00396
Si16 0.00010 -0.00002 -0.00163
Si17 -0.00160 0.00140 -0.00001
Si18 0.00162 -0.00133 -0.00145
Si19 -0.00133 0.00069 -0.00018
Si20 0.00055 -0.00034 -0.00198
Si21 0.00195 0.00029 -0.00020
Si22 0.00103 -0.00047 0.00006
Si23 -0.00076 -0.00004 0.00198
Si24 0.01255 0.00122 0.00893
Ni1 0.00060 -0.00067 0.00001
Ni2 -0.00026 0.00018 0.00107
Ni3 0.00005 -0.00084 -0.00080
Ni4 0.00043 0.00059 0.00151
Ni5 -0.00037 0.00022 -0.00267
Ni6 -0.00100 0.00059 0.00237
Ni7 -0.00096 0.00057 -0.00084
Ni8 0.00131 -0.00225 0.00940
Ni9 -0.00023 0.00033 -0.00101
Ni10 -0.00088 0.00003 -0.00180
Ni11 0.00019 -0.00060 -0.00109
Ni12 0.00027 -0.00012 -0.00083
Ni13 0.00031 -0.00076 0.00010
Ni14 0.00047 -0.00018 -0.00014
Ni15 0.00040 0.00110 0.00012
Ni16 -0.00011 0.00105 0.00051
Ni17 0.00002 0.00065 -0.00252
Ni18 -0.00064 0.00012 0.00314
Ni19 -0.00068 -0.00006 -0.00189
Ni20 -0.00050 -0.00074 -0.00055
Ni21 -0.00007 0.00015 -0.00139
Ni22 0.00064 -0.00136 -0.00155
Ni23 -0.00021 0.00189 0.00210
Ni24 0.00038 -0.00035 -0.00256
In1 0.00016 -0.00031 -0.00258
In2 0.00060 -0.00013 -0.00074
In3 0.00375 -0.00410 -0.00695
In4 -0.00449 -0.00202 -0.01042
In5 -0.05542 0.00887 -0.01566
In6 -0.00017 0.00070 0.00333
In7 0.00071 0.00079 0.00956
In8 0.04028 -0.00334 0.00593
In9 -0.00029 0.00023 -0.00318
In10 0.00074 -0.00072 -0.00029
In11 0.00423 -0.00127 -0.00399
In12 -0.00286 -0.00063 -0.00212
In13 0.00298 0.00925 0.00232
In14 -0.00027 0.00220 0.00618
In15 0.00065 0.00177 0.00451
In16 -0.00176 -0.01115 0.00441

In5 moved by -0.01500 0.00001 -0.00006
Si1 -0.00046 0.00024 -0.00153
Si2 0.00158 -0.00079 0.00575
Si3 -0.00048 -0.00001 0.00362
Si4 0.00023 0.00009 -0.00188
Si5 -0.00173 0.00080 -0.00074
Si6 0.00143 -0.00046 -0.00114
Si7 -0.00085 0.00100 -0.00070
Si8 0.00036 0.00058 -0.00408
Si9 -0.00406 -0.00276 -0.00058
Si10 0.00128 -0.00056 0.00046
Si11 -0.00114 0.00092 0.00355
Si12 0.00112 0.00286 -0.00206
Si13 0.00010 0.00031 -0.00170
Si14 0.00098 -0.00092 0.00504
Si15 -0.00067 0.00033 0.00417
Si16 -0.00002 0.00033 -0.00176
Si17 -0.00168 0.00112 -0.00038
Si18 0.00162 -0.00132 -0.00147
Si19 -0.00135 0.00076 0.00014
Si20 0.00017 -0.00147 -0.00338
Si21 0.00041 0.00329 -0.00474
Si22 0.00097 -0.00052 0.00037
Si23 -0.00072 -0.00037 0.00169
Si24 -0.00839 -0.00472 -0.01244
Ni1 0.00064 -0.00075 -0.00041
Ni2 -0.00027 0.00007 0.00107
Ni3 -0.00015 -0.00027 -0.00045
Ni4 0.00055 0.00084 0.00212
Ni5 -0.00041 0.00026 -0.00253
Ni6 -0.00122 0.00075 0.00260
Ni7 -0.00107 0.00076 -0.00055
Ni8 0.00076 0.00014 -0.00529
Ni9 -0.00016 0.00007 -0.00113
Ni10 -0.00099 0.00001 -0.00205
Ni11 0.00050 -0.00061 -0.00055
Ni12 0.00053 0.00037 -0.00073
Ni13 0.00039 -0.00076 0.00108
Ni14 0.00056 -0.00005 -0.00031
Ni15 0.00065 0.00034 -0.00060
Ni16 -0.00042 0.00135 0.00206
Ni17 -0.00008 0.00072 -0.00264
Ni18 -0.00046 0.00030 0.00345
Ni19 -0.00056 0.00005 -0.00223
Ni20 -0.00098 -0.00110 0.00109
Ni21 -0.00006 0.00017 -0.00146
Ni22 0.00056 -0.00115 -0.00161
Ni23 -0.00148 -0.00120 -0.00184
Ni24 0.00012 -0.00036 -0.00374
In1 0.00017 -0.00046 -0.00255
In2 0.00063 -0.00004 -0.00075
In3 0.00473 -0.00404 -0.00577
In4 -0.00299 -0.00056 0.00138
In5 0.05046 -0.00833 0.02223
In6 -0.00104 0.00033 0.00410
In7 0.00117 0.00075 0.00992
In8 -0.03860 0.00180 -0.00330
In9 -0.00033 0.00023 -0.00306
In10 0.00072 -0.00070 -0.00034
In11 0.00332 -0.00101 -0.00701
In12 -0.00351 -0.00125 -0.00015
In13 -0.00513 -0.00528 0.00258
In14 -0.00004 0.00369 0.00678
In15 0.00055 0.00167 0.00487
In16 0.00423 0.01456 -0.00046

In5 moved by -0.00338 0.01462 -0.00001
Si1 -0.00041 0.00032 -0.00126
Si2 0.00160 -0.00081 0.00568
Si3 -0.00051 -0.00003 0.00356
Si4 0.00013 0.00015 -0.00184
Si5 -0.00170 0.00081 -0.00076
Si6 0.00141 -0.00048 -0.00127
Si7 -0.00071 0.00100 -0.00075
Si8 0.00079 0.00085 -0.00452
Si9 -0.00254 0.00011 0.00049
Si10 0.00137 -0.00035 0.00036
Si11 -0.00092 0.00071 0.00386
Si12 -0.00137 0.02049 -0.01852
Si13 0.00039 0.00031 -0.00167
Si14 0.00099 -0.00089 0.00499
Si15 -0.00071 0.00040 0.00412
Si16 -0.00008 0.00014 -0.00173
Si17 -0.00161 0.00131 -0.00033
Si18 0.00163 -0.00130 -0.00145
Si19 -0.00134 0.00085 0.00003
Si20 0.00050 -0.00125 -0.00228
Si21 -0.00073 0.00378 -0.00406
Si22 0.00085 -0.00068 0.00022
Si23 -0.00098 -0.00001 0.00175
Si24 0.00208 -0.00339 -0.00145
Ni1 0.00073 -0.00064 -0.00028
Ni2 -0.00029 0.00009 0.00101
Ni3 -0.00024 -0.00048 -0.00076
Ni4 0.00050 0.00050 0.00206
Ni5 -0.00041 0.00022 -0.00252
Ni6 -0.00119 0.00062 0.00255
Ni7 -0.00107 0.00064 -0.00053
Ni8 -0.00071 -0.00323 -0.00358
Ni9 -0.00026 0.00016 -0.00107
Ni10 -0.00096 0.00007 -0.00196
Ni11 0.00055 -0.00037 -0.00068
Ni12 0.00037 0.00013 -0.00095
Ni13 0.00037 -0.00090 0.00094
Ni14 0.00054 -0.00010 -0.00032
Ni15 0.00082 0.00067 -0.00006
Ni16 -0.00065 0.00126 0.00165
Ni17 -0.00001 0.00073 -0.00255
Ni18 -0.00065 0.00023 0.00340
Ni19 -0.00060 0.00005 -0.00213
Ni20 -0.00148 -0.00111 0.00101
Ni21 0.00003 0.00015 -0.00144
Ni22 0.00061 -0.00128 -0.00148
Ni23 0.00247 0.00614 0.00605
Ni24 0.00029 -0.00039 -0.00319
In1 0.00021 -0.00043 -0.00254
In2 0.00065 -0.00004 -0.00070
In3 0.00428 -0.00406 -0.00779
In4 -0.00527 -0.00303 0.00299
In5 0.01802 -0.06856 0.01882
In6 -0.00091 0.00037 0.00385
In7 0.00105 0.00098 0.00975
In8 -0.01058 -0.00542 -0.00154
In9 -0.00034 0.00023 -0.00310
In10 0.00070 -0.00070 -0.00036
In11 0.00382 -0.00086 -0.00537
In12 -0.00321 -0.00034 -0.00156
In13 0.00522 0.00700 0.00191
In14 -0.00007 0.00323 0.00671
In15 0.00056 0.00169 0.00466
In16 -0.01102 0.04471 -0.00405

In5 moved by 0.00338 -0.01462 0.00001
Si1 -0.00023 0.00018 -0.00157
Si2 0.00161 -0.00093 0.00580
Si3 -0.00050 -0.00001 0.00341
Si4 0.00004 0.00030 -0.00174
Si5 -0.00176 0.00068 -0.00057
Si6 0.00134 -0.00042 -0.00115
Si7 -0.00096 0.00119 -0.00095
Si8 -0.00021 0.00020 -0.00317
Si9 -0.00043 -0.00455 -0.00564
Si10 0.00112 -0.00063 0.00027
Si11 -0.00118 0.00079 0.00394
Si12 -0.00138 -0.01745 0.01221
Si13 0.00004 -0.00003 -0.00179
Si14 0.00109 -0.00089 0.00511
Si15 -0.00072 0.00041 0.00402
Si16 0.00016 0.00016 -0.00166
Si17 -0.00167 0.00121 -0.00007
Si18 0.00161 -0.00135 -0.00147
Si19 -0.00135 0.00060 -0.00006
Si20 0.00022 -0.00055 -0.00310
Si21 0.00308 -0.00024 -0.00090
Si22 0.00115 -0.00031 0.00021
Si23 -0.00050 -0.00040 0.00190
Si24 0.00255 0.00006 -0.00147
Ni1 0.00051 -0.00079 -0.00012
Ni2 -0.00025 0.00017 0.00113
Ni3 0.00011 -0.00065 -0.00049
Ni4 0.00048 0.00092 0.00157
Ni5 -0.00037 0.00026 -0.00269
Ni6 -0.00103 0.00071 0.00242
Ni7 -0.00096 0.00069 -0.00087
Ni8 0.00272 0.00105 0.00772
Ni9 -0.00013 0.00023 -0.00107
Ni10 -0.00091 -0.00003 -0.00189
Ni11 0.00014 -0.00084 -0.00097
Ni12 0.00042 0.00011 -0.00063
Ni13 0.00033 -0.00063 0.00024
Ni14 0.00049 -0.00013 -0.00013
Ni15 0.00022 0.00076 -0.00040
Ni16 0.00012 0.00114 0.00093
Ni17 -0.00004 0.00064 -0.00260
Ni18 -0.00046 0.00019 0.00319
Ni19 -0.00065 -0.00005 -0.00200
Ni20 0.00001 -0.00075 -0.00047
Ni21 -0.00016 0.00017 -0.00141
Ni22 0.00059 -0.00123 -0.00168
Ni23 -0.00437 -0.00587 -0.00635
Ni24 0.00022 -0.00032 -0.00311
In1 0.00011 -0.00034 -0.00259
In2 0.00059 -0.00013 -0.00079
In3 0.00420 -0.00407 -0.00491
In4 -0.00225 0.00037 -0.01202
In5 -0.02237 0.06965 -0.01129
In6 -0.00030 0.00065 0.00357
In7 0.00083 0.00056 0.00974
In8 0.01116 0.00396 0.00330
In9 -0.00028 0.00023 -0.00313
In10 0.00076 -0.00072 -0.00026
In11 0.00373 -0.00145 -0.00565
In12 -0.00315 -0.00151 -0.00071
In13 -0.00735 -0.00306 0.00300
In14 -0.00023 0.00265 0.00626
In15 0.00064 0.00175 0.00472
In16 0.01374 -0.04234 0.00885

In5 moved by -0.00113 -0.00078 0.01494
Si1 -0.00035 0.00018 -0.00118
Si2 0.00164 -0.00092 0.00565
Si3 -0.00042 -0.00006 0.00357
Si4 0.00011 0.00032 -0.00161
Si5 -0.00170 0.00073 -0.00057
Si6 0.00140 -0.00040 -0.00126
Si7 -0.00089 0.00110 -0.00084
Si8 -0.00104 -0.00079 -0.00101
Si9 -0.00389 -0.00082 0.00378
Si10 0.00134 -0.00046 0.00036
Si11 -0.00123 0.00080 0.00405
Si12 -0.00284 -0.01368 0.00563
Si13 0.00028 0.00009 -0.00139
Si14 0.00107 -0.00092 0.00496
Si15 -0.00074 0.00043 0.00409
Si16 0.00005 0.00020 -0.00172
Si17 -0.00174 0.00129 -0.00011
Si18 0.00154 -0.00135 -0.00144
Si19 -0.00139 0.00077 0.00003
Si20 0.00111 0.00028 0.00010
Si21 0.00492 0.00156 0.00059
Si22 0.00107 -0.00058 0.00047
Si23 -0.00107 -0.00024 0.00195
Si24 0.01097 0.00030 0.00188
Ni1 0.00057 -0.00067 -0.00031
Ni2 -0.00023 0.00007 0.00103
Ni3 -0.00074 0.00007 -0.00160
Ni4 0.00050 0.00062 0.00033
Ni5 -0.00042 0.00021 -0.00263
Ni6 -0.00112 0.00057 0.00254
Ni7 -0.00110 0.00076 -0.00082
Ni8 0.00490 -0.00292 0.03976
Ni9 -0.00032 0.00032 -0.00088
Ni10 -0.00092 0.00001 -0.00197
Ni11 0.00094 -0.00082 -0.00066
Ni12 0.00027 0.00007 -0.00094
Ni13 0.00029 -0.00082 0.00072
Ni14 0.00054 -0.00013 -0.00013
Ni15 0.00049 0.00081 -0.00001
Ni16 -0.00017 0.00085 0.00179
Ni17 0.00000 0.00069 -0.00264
Ni18 -0.00053 0.00028 0.00323
Ni19 -0.00056 -0.00001 -0.00190
Ni20 0.00031 -0.00216 0.00015
Ni21 -0.00014 0.00019 -0.00144
Ni22 0.00064 -0.00133 -0.00135
Ni23 -0.00066 0.00737 0.00480
Ni24 0.00028 0.00001 -0.00345
In1 0.00015 -0.00038 -0.00254
In2 0.00063 -0.00009 -0.00061
In3 0.00419 -0.00568 -0.00474
In4 -0.01007 0.00351 0.00929
In5 -0.01646 0.01383 -0.08053
In6 -0.00076 0.00016 0.00434
In7 0.00099 0.00085 0.01044
In8 0.00529 -0.00177 -0.00094
In9 -0.00031 0.00023 -0.00313
In10 0.00074 -0.00073 -0.00018
In11 0.00548 -0.00157 -0.00501
In12 -0.00335 -0.00080 -0.00026
In13 -0.00171 0.00148 0.00094
In14 -0.00018 0.00265 0.00692
In15 0.00072 0.00179 0.00522
In16 0.00364 -0.00539 0.00120

In5 moved by 0.00113 0.00078 -0.01494
Si1 -0.00030 0.00032 -0.00165
Si2 0.00157 -0.00081 0.00584
Si3 -0.00059 0.00002 0.00340
Si4 0.00005 0.00014 -0.00198
Si5 -0.00177 0.00076 -0.00077
Si6 0.00134 -0.00050 -0.00116
Si7 -0.00079 0.00109 -0.00085
Si8 0.00164 0.00188 -0.00673
Si9 0.00097 -0.00369 -0.00905
Si10 0.00115 -0.00053 0.00028
Si11 -0.00088 0.00072 0.00376
Si12 0.00003 0.01658 -0.01132
Si13 0.00014 0.00019 -0.00207
Si14 0.00101 -0.00086 0.00514
Si15 -0.00069 0.00038 0.00405
Si16 0.00003 0.00010 -0.00166
Si17 -0.00154 0.00123 -0.00029
Si18 0.00170 -0.00130 -0.00148
Si19 -0.00129 0.00067 -0.00006
Si20 -0.00042 -0.00212 -0.00552
Si21 -0.00260 0.00201 -0.00556
Si22 0.00094 -0.00040 -0.00003
Si23 -0.00040 -0.00018 0.00173
Si24 -0.00661 -0.00371 -0.00488
Ni1 0.00067 -0.00074 -0.00009
Ni2 -0.00031 0.00018 0.00111
Ni3 0.00065 -0.00121 0.00034
Ni4 0.00046 0.00082 0.00327
Ni5 -0.00036 0.00027 -0.00258
Ni6 -0.00109 0.00076 0.00242
Ni7 -0.00093 0.00057 -0.00058
Ni8 -0.00343 0.00108 -0.03878
Ni9 -0.00007 0.00008 -0.00126
Ni10 -0.00094 0.00003 -0.00189
Ni11 -0.00025 -0.00039 -0.00100
Ni12 0.00052 0.00017 -0.00064
Ni13 0.00041 -0.00071 0.00046
Ni14 0.00049 -0.00010 -0.00033
Ni15 0.00055 0.00063 -0.00046
Ni16 -0.00036 0.00155 0.00077
Ni17 -0.00005 0.00068 -0.00252
Ni18 -0.00057 0.00014 0.00336
Ni19 -0.00068 0.00000 -0.00225
Ni20 -0.00181 0.00031 0.00038
Ni21 0.00001 0.00013 -0.00141
Ni22 0.00055 -0.00119 -0.00182
Ni23 -0.00115 -0.00707 -0.00478
Ni24 0.00022 -0.00072 -0.00286
In1 0.00017 -0.00039 -0.00259
In2 0.00061 -0.00008 -0.00088
In3 0.00431 -0.00248 -0.00790
In4 0.00225 -0.00580 -0.01758
In5 0.01342 -0.01409 0.09103
In6 -0.00043 0.00086 0.00309
In7 0.00090 0.00069 0.00905
In8 -0.00476 0.00024 0.00257
In9 -0.00031 0.00023 -0.00310
In10 0.00072 -0.00069 -0.00045
In11 0.00209 -0.00072 -0.00599
In12 -0.00303 -0.00108 -0.00203
In13 -0.00049 0.00246 0.00397
In14 -0.00013 0.00320 0.00604
In15 0.00048 0.00165 0.00417
In16 -0.00103 0.00873 0.00257

In6 moved by 0.01500 -0.00001 0.00006
Si1 -0.00031 0.00023 -0.00138
Si2 0.00142 -0.00085 0.00546
Si3 -0.00041 -0.00014 0.00343
Si4 0.00005 0.00027 -0.00171
Si5 -0.00172 0.00074 -0.00057
Si6 0.00129 -0.00045 -0.00115
Si7 -0.00071 0.00096 -0.00079
Si8 0.00021 0.00058 -0.00362
Si9 -0.00149 -0.00222 -0.00243
Si10 0.00207 -0.00031 0.00114
Si11 0.00150 0.00123 0.00376
Si12 -0.00122 0.00095 -0.00271
Si13 0.00022 0.00013 -0.00166
Si14 0.00106 -0.00085 0.00470
Si15 -0.00072 0.00038 0.00406
Si16 0.00004 0.00014 -0.00162
Si17 -0.00165 0.00128 -0.00002
Si18 0.00162 -0.00126 -0.00147
Si19 -0.00153 0.00084 -0.00008
Si20 0.00047 -0.00091 -0.00258
Si21 0.00116 0.00173 -0.00235
Si22 -0.00007 -0.00090 -0.00130
Si23 -0.00118 -0.00255 -0.00606
Si24 0.00198 -0.00160 -0.00099
Ni1 0.00062 -0.00070 -0.00029
Ni2 -0.00021 0.00016 0.00105
Ni3 -0.00005 -0.00060 -0.00077
Ni4 0.00040 0.00072 0.00157
Ni5 -0.00036 0.00027 -0.00260
Ni6 -0.00110 0.00065 0.00255
Ni7 -0.00149 0.00092 -0.00069
Ni8 0.00098 -0.00108 0.00158
Ni9 -0.00018 0.00029 -0.00081
Ni10 -0.00086 -0.00003 -0.00164
Ni11 0.00753 0.01382 -0.01374
Ni12 -0.00093 0.00006 -0.00057
Ni13 0.00036 -0.00074 0.00045
Ni14 0.00051 -0.00010 0.00013
Ni15 0.00047 0.00076 -0.00033
Ni16 -0.00020 0.00115 0.00123
Ni17 -0.00004 0.00077 -0.00260
Ni18 -0.00058 0.00023 0.00317
Ni19 -0.00108 -0.00038 -0.00242
Ni20 -0.00064 -0.00079 -0.00018
Ni21 0.00011 0.00020 -0.00123
Ni22 0.00064 -0.00113 -0.00196
Ni23 -0.00085 0.00038 -0.00026
Ni24 0.00118 -0.00205 -0.00493
In1 0.00014 -0.00032 -0.00255
In2 0.00067 -0.00017 -0.00066
In3 0.01034 -0.00436 -0.00658
In4 -0.00420 -0.00055 -0.00529
In5 -0.00169 0.00000 0.00351
In6 -0.05554 -0.00027 0.00721
In7 0.04027 0.00168 0.02209
In8 0.00078 -0.00069 0.00050
In9 -0.00027 0.00023 -0.00319
In10 0.00076 -0.00074 -0.00019
In11 0.00695 -0.01141 0.00549
In12 -0.00603 0.00025 -0.00095
In13 -0.00095 0.00203 0.00259
In14 0.00351 0.00912 0.00607
In15 -0.00182 -0.00692 0.00347
In16 0.00077 0.00192 0.00170

In6 moved by -0.01500 0.00001 -0.00006
Si1 -0.00034 0.00027 -0.00145
Si2 0.00179 -0.00089 0.00602
Si3 -0.00060 0.00010 0.00355
Si4 0.00012 0.00019 -0.00188
Si5 -0.00175 0.00075 -0.00076
Si6 0.00145 -0.00045 -0.00127
Si7 -0.00097 0.00122 -0.00091
Si8 0.00038 0.00048 -0.00407
Si9 -0.00151 -0.00223 -0.00272
Si10 0.00042 -0.00068 -0.00048
Si11 -0.00360 0.00028 0.00405
Si12 -0.00156 0.00130 -0.00275
Si13 0.00020 0.00015 -0.00180
Si14 0.00102 -0.00093 0.00540
Si15 -0.00070 0.00043 0.00408
Si16 0.00004 0.00016 -0.00176
Si17 -0.00162 0.00124 -0.00037
Si18 0.00162 -0.00140 -0.00145
Si19 -0.00114 0.00061 0.00005
Si20 0.00025 -0.00090 -0.00279
Si21 0.00120 0.00183 -0.00258
Si22 0.00208 -0.00008 0.00175
Si23 -0.00025 0.00212 0.00976
Si24 0.00258 -0.00175 -0.00198
Ni1 0.00062 -0.00072 -0.00010
Ni2 -0.00032 0.00009 0.00109
Ni3 -0.00007 -0.00053 -0.00047
Ni4 0.00058 0.00071 0.00205
Ni5 -0.00042 0.00021 -0.00261
Ni6 -0.00112 0.00069 0.00241
Ni7 -0.00054 0.00042 -0.00069
Ni8 0.00100 -0.00103 0.00235
Ni9 -0.00022 0.00012 -0.00133
Ni10 -0.00100 0.00007 -0.00221
Ni11 -0.00690 -0.01545 0.01265
Ni12 0.00176 0.00021 -0.00105
Ni13 0.00034 -0.00078 0.00073
Ni14 0.00052 -0.00013 -0.00059
Ni15 0.00057 0.00067 -0.00015
Ni16 -0.00034 0.00125 0.00133
Ni17 -0.00001 0.00060 -0.00256
Ni18 -0.00053 0.00019 0.00342
Ni19 -0.00015 0.00037 -0.00172
Ni20 -0.00085 -0.00105 0.00072
Ni21 -0.00025 0.00012 -0.00161
Ni22 0.00055 -0.00138 -0.00121
Ni23 -0.00087 0.00028 0.00049
Ni24 -0.00067 0.00135 -0.00136
In1 0.00019 -0.00045 -0.00258
In2 0.00057 0.00001 -0.00083
In3 -0.00182 -0.00384 -0.00622
In4 -0.00334 -0.00207 -0.00381
In5 -0.00256 0.00043 0.00379
In6 0.05294 0.00130 -0.00125
In7 -0.03709 0.00007 -0.00162
In8 -0.00009 -0.00083 0.00128
In9 -0.00035 0.00023 -0.00303
In10 0.00069 -0.00068 -0.00043
In11 0.00069 0.00923 -0.01665
In12 -0.00036 -0.00205 -0.00121
In13 -0.00123 0.00191 0.00229
In14 -0.00386 -0.00322 0.00688
In15 0.00302 0.01043 0.00589
In16 0.00177 0.00145 0.00229

In6 moved by -0.00338 0.01462 -0.00001
Si1 -0.00034 0.00023 -0.00140
Si2 0.00170 -0.00102 0.00572
Si3 -0.00049 -0.00003 0.00355
Si4 0.00011 0.00022 -0.00178
Si5 -0.00168 0.00071 -0.00072
Si6 0.00138 -0.00048 -0.00126
Si7 -0.00082 0.00115 -0.00092
Si8 0.00024 0.00038 -0.00381
Si9 -0.00178 -0.00218 -0.00254
Si10 0.00117 -0.00031 0.00020
Si11 -0.00015 0.00182 0.00464
Si12 -0.00179 0.00117 -0.00277
Si13 0.00026 0.00011 -0.00173
Si14 0.00115 -0.00095 0.00519
Si15 -0.00087 0.00046 0.00406
Si16 0.00001 0.00015 -0.00174
Si17 -0.00167 0.00124 -0.00030
Si18 0.00155 -0.00135 -0.00135
Si19 -0.00166 0.00100 0.00041
Si20 0.00038 -0.00086 -0.00263
Si21 0.00136 0.00191 -0.00249
Si22 0.00051 -0.00053 -0.00075
Si23 -0.00056 0.00051 0.00640
Si24 0.00287 -0.00171 -0.00199
Ni1 0.00058 -0.00072 -0.00019
Ni2 -0.00025 0.00012 0.00091
Ni3 0.00004 -0.00050 -0.00067
Ni4 0.00043 0.00068 0.00186
Ni5 -0.00034 0.00025 -0.00259
Ni6 -0.00109 0.00064 0.00251
Ni7 -0.00157 0.00034 -0.00200
Ni8 0.00088 -0.00089 0.00155
Ni9 -0.00008 0.00019 -0.00126
Ni10 -0.00075 0.00021 -0.00180
Ni11 0.01103 0.00471 -0.01462
Ni12 0.00091 -0.00117 -0.00162
Ni13 0.00040 -0.00076 0.00065
Ni14 0.00054 -0.00008 -0.00015
Ni15 0.00060 0.00066 -0.00022
Ni16 -0.00029 0.00128 0.00145
Ni17 0.00002 0.00072 -0.00256
Ni18 -0.00058 0.00024 0.00339
Ni19 -0.00074 -0.00063 -0.00122
Ni20 -0.00074 -0.00110 0.00100
Ni21 0.00010 0.00023 -0.00161
Ni22 0.00046 -0.00123 -0.00186
Ni23 -0.00087 0.00063 0.00013
Ni24 -0.00079 0.00055 -0.00199
In1 0.00022 -0.00043 -0.00247
In2 0.00060 -0.00004 -0.00079
In3 0.00296 -0.00474 -0.00598
In4 -0.00239 -0.00134 -0.00542
In5 -0.00204 0.00016 0.00334
In6 0.01106 -0.04974 0.02653
In7 -0.00550 -0.00425 0.00888
In8 -0.00033 0.00006 0.00141
In9 -0.00029 0.00020 -0.00312
In10 0.00068 -0.00067 -0.00041
In11 -0.00714 0.01138 -0.02530
In12 -0.00259 -0.00116 0.00643
In13 -0.00158 0.00221 0.00213
In14 0.00470 0.00736 0.00586
In15 -0.00871 0.03314 0.00599
In16 0.00158 0.00184 0.00183

In6 moved by 0.00338 -0.01462 0.00001
Si1 -0.00031 0.00028 -0.00143
Si2 0.00152 -0.00071 0.00576
Si3 -0.00053 -0.00001 0.00343
Si4 0.00006 0.00024 -0.00181
Si5 -0.00179 0.00079 -0.00061
Si6 0.00137 -0.00043 -0.00116
Si7 -0.00085 0.00104 -0.00077
Si8 0.00035 0.00068 -0.00388
Si9 -0.00122 -0.00227 -0.00261
Si10 0.00132 -0.00068 0.00043
Si11 -0.00194 -0.00031 0.00318
Si12 -0.00098 0.00109 -0.00269
Si13 0.00017 0.00017 -0.00172
Si14 0.00092 -0.00083 0.00491
Si15 -0.00056 0.00035 0.00409
Si16 0.00007 0.00015 -0.00165
Si17 -0.00161 0.00128 -0.00010
Si18 0.00169 -0.00130 -0.00158
Si19 -0.00102 0.00045 -0.00045
Si20 0.00034 -0.00096 -0.00274
Si21 0.00099 0.00165 -0.00244
Si22 0.00148 -0.00047 0.00118
Si23 -0.00089 -0.00094 -0.00277
Si24 0.00169 -0.00164 -0.00098
Ni1 0.00066 -0.00070 -0.00021
Ni2 -0.00028 0.00013 0.00123
Ni3 -0.00015 -0.00062 -0.00057
Ni4 0.00055 0.00074 0.00177
Ni5 -0.00044 0.00023 -0.00262
Ni6 -0.00113 0.00069 0.00246
Ni7 -0.00045 0.00098 0.00059
Ni8 0.00111 -0.00123 0.00239
Ni9 -0.00031 0.00021 -0.00089
Ni10 -0.00110 -0.00017 -0.00204
Ni11 -0.01056 -0.00585 0.01325
Ni12 -0.00011 0.00139 0.00002
Ni13 0.00030 -0.00077 0.00053
Ni14 0.00048 -0.00014 -0.00032
Ni15 0.00044 0.00078 -0.00025
Ni16 -0.00024 0.00112 0.00112
Ni17 -0.00007 0.00065 -0.00260
Ni18 -0.00052 0.00019 0.00320
Ni19 -0.00050 0.00062 -0.00291
Ni20 -0.00075 -0.00074 -0.00046
Ni21 -0.00025 0.00011 -0.00124
Ni22 0.00073 -0.00129 -0.00131
Ni23 -0.00084 0.00002 0.00010
Ni24 0.00128 -0.00125 -0.00428
In1 0.00010 -0.00034 -0.00265
In2 0.00064 -0.00013 -0.00070
In3 0.00557 -0.00338 -0.00670
In4 -0.00512 -0.00130 -0.00367
In5 -0.00221 0.00027 0.00395
In6 -0.01157 0.05068 -0.01918
In7 0.00723 0.00582 0.01052
In8 0.00101 -0.00158 0.00038
In9 -0.00033 0.00026 -0.00311
In10 0.00078 -0.00075 -0.00022
In11 0.01431 -0.01339 0.01354
In12 -0.00384 -0.00065 -0.00884
In13 -0.00060 0.00173 0.00277
In14 -0.00498 -0.00148 0.00710
In15 0.00990 -0.02997 0.00413
In16 0.00097 0.00151 0.00214

In6 moved by -0.00113 -0.00078 0.01494
Si1 -0.00040 0.00019 -0.00133
Si2 0.00147 -0.00079 0.00571
Si3 -0.00040 -0.00011 0.00349
Si4 0.00014 0.00024 -0.00176
Si5 -0.00173 0.00070 -0.00059
Si6 0.00136 -0.00042 -0.00121
Si7 -0.00089 0.00102 -0.00100
Si8 0.00021 0.00049 -0.00374
Si9 -0.00140 -0.00207 -0.00226
Si10 0.00137 0.00017 0.00195
Si11 -0.00246 -0.00146 0.00454
Si12 -0.00152 0.00101 -0.00257
Si13 0.00023 0.00018 -0.00167
Si14 0.00088 -0.00072 0.00511
Si15 -0.00080 0.00044 0.00401
Si16 0.00007 0.00014 -0.00160
Si17 -0.00163 0.00128 -0.00022
Si18 0.00163 -0.00140 -0.00147
Si19 -0.00133 0.00077 0.00019
Si20 0.00020 -0.00083 -0.00231
Si21 0.00113 0.00174 -0.00219
Si22 0.00139 -0.00032 0.00203
Si23 -0.00613 0.00802 0.01632
Si24 0.00268 -0.00166 -0.00244
Ni1 0.00057 -0.00070 -0.00023
Ni2 -0.00024 0.00025 0.00101
Ni3 -0.00004 -0.00059 -0.00092
Ni4 0.00064 0.00065 0.00176
Ni5 -0.00040 0.00027 -0.00252
Ni6 -0.00106 0.00067 0.00259
Ni7 -0.00082 0.00075 0.00023
Ni8 0.00091 -0.00107 0.00133
Ni9 0.00008 0.00015 -0.00101
Ni10 -0.00088 0.00021 -0.00171
Ni11 -0.02051 -0.02246 0.02455
Ni12 0.00061 -0.00012 -0.00169
Ni13 0.00033 -0.00077 0.00075
Ni14 0.00041 -0.00008 0.00006
Ni15 0.00045 0.00085 -0.00034
Ni16 -0.00023 0.00115 0.00123
Ni17 -0.00007 0.00077 -0.00256
Ni18 -0.00056 0.00023 0.00338
Ni19 -0.00064 0.00017 -0.00067
Ni20 -0.00076 -0.00103 0.00004
Ni21 0.00014 -0.00028 -0.00118
Ni22 0.00048 -0.00116 -0.00101
Ni23 -0.00082 0.00033 0.00002
Ni24 -0.00023 -0.00047 -0.00081
In1 0.00020 -0.00046 -0.00261
In2 0.00059 -0.00008 -0.00079
In3 0.00414 -0.00373 -0.00607
In4 -0.00527 -0.00261 -0.00335
In5 -0.00256 0.00029 0.00428
In6 0.00907 0.02801 -0.08308
In7 0.00684 0.00145 0.01068
In8 0.00056 -0.00052 0.00007
In9 -0.00028 0.00024 -0.00309
In10 0.00070 -0.00068 -0.00037
In11 0.01559 -0.01886 0.01050
In12 -0.00364 0.01081 0.01942
In13 -0.00134 0.00217 0.00234
In14 0.00023 0.00302 0.00533
In15 0.00240 -0.00482 0.00465
In16 0.00132 0.00141 0.00281

In6 moved by 0.00113 0.00078 -0.01494
Si1 -0.00025 0.00031 -0.00149
Si2 0.00175 -0.00094 0.00577
Si3 -0.00061 0.00006 0.00349
Si4 0.00003 0.00022 -0.00183
Si5 -0.00174 0.00079 -0.00074
Si6 0.00138 -0.00048 -0.00121
Si7 -0.00079 0.00117 -0.00068
Si8 0.00038 0.00057 -0.00394
Si9 -0.00160 -0.00237 -0.00289
Si10 0.00111 -0.00116 -0.00127
Si11 0.00029 0.00294 0.00325
Si12 -0.00125 0.00125 -0.00290
Si13 0.00020 0.00010 -0.00178
Si14 0.00120 -0.00106 0.00499
Si15 -0.00063 0.00037 0.00413
Si16 0.00001 0.00016 -0.00179
Si17 -0.00165 0.00124 -0.00017
Si18 0.00161 -0.00126 -0.00146
Si19 -0.00134 0.00068 -0.00023
Si20 0.00051 -0.00098 -0.00305
Si21 0.00122 0.00181 -0.00276
Si22 0.00061 -0.00066 -0.00156
Si23 0.00435 -0.00810 -0.01175
Si24 0.00186 -0.00167 -0.00054
Ni1 0.00066 -0.00072 -0.00017
Ni2 -0.00029 0.00000 0.00113
Ni3 -0.00006 -0.00053 -0.00033
Ni4 0.00034 0.00078 0.00186
Ni5 -0.00038 0.00021 -0.00269
Ni6 -0.00115 0.00066 0.00237
Ni7 -0.00121 0.00059 -0.00159
Ni8 0.00108 -0.00103 0.00260
Ni9 -0.00047 0.00025 -0.00112
Ni10 -0.00099 -0.00017 -0.00214
Ni11 0.02010 0.02011 -0.02505
Ni12 0.00025 0.00030 0.00031
Ni13 0.00037 -0.00076 0.00043
Ni14 0.00062 -0.00015 -0.00052
Ni15 0.00059 0.00059 -0.00013
Ni16 -0.00030 0.00125 0.00134
Ni17 0.00002 0.00060 -0.00260
Ni18 -0.00055 0.00019 0.00321
Ni19 -0.00059 -0.00017 -0.00340
Ni20 -0.00073 -0.00082 0.00051
Ni21 -0.00028 0.00060 -0.00166
Ni22 0.00073 -0.00135 -0.00214
Ni23 -0.00089 0.00032 0.00022
Ni24 0.00071 -0.00023 -0.00550
In1 0.00013 -0.00031 -0.00251
In2 0.00065 -0.00009 -0.00070
In3 0.00442 -0.00441 -0.00658
In4 -0.00219 0.00002 -0.00576
In5 -0.00169 0.00014 0.00302
In6 -0.00843 -0.02617 0.08972
In7 -0.00502 0.00011 0.00864
In8 0.00015 -0.00101 0.00165
In9 -0.00035 0.00022 -0.00314
In10 0.00076 -0.00074 -0.00025
In11 -0.00853 0.01719 -0.02191
In12 -0.00278 -0.01328 -0.02272
In13 -0.00084 0.00179 0.00260
In14 -0.00055 0.00285 0.00763
In15 -0.00117 0.00823 0.00462
In16 0.00121 0.00197 0.00118

In7 moved by 0.01500 -0.00001 0.00006
Si1 -0.00027 0.00024 -0.00143
Si2 0.00200 -0.00067 0.00597
Si3 -0.00078 0.00007 0.00363
Si4 0.00011 0.00019 -0.00181
Si5 -0.00180 0.00077 -0.00072
Si6 0.00147 -0.00043 -0.00117
Si7 -0.00110 0.00131 -0.00117
Si8 0.00028 0.00054 -0.00389
Si9 -0.00150 -0.00222 -0.00265
Si10 0.00233 -0.00097 -0.00215
Si11 -0.00255 -0.00183 0.00510
Si12 -0.00136 0.00114 -0.00279
Si13 0.00026 0.00011 -0.00180
Si14 0.00112 -0.00099 0.00523
Si15 -0.00068 0.00016 0.00419
Si16 0.00006 0.00019 -0.00174
Si17 -0.00163 0.00124 -0.00024
Si18 0.00167 -0.00121 -0.00132
Si19 -0.00079 0.00103 0.00011
Si20 0.00034 -0.00081 -0.00279
Si21 0.00114 0.00176 -0.00253
Si22 0.00276 -0.00088 0.00224
Si23 0.01269 0.00372 0.01228
Si24 0.00236 -0.00166 -0.00138
Ni1 0.00062 -0.00069 -0.00009
Ni2 -0.00019 0.00021 0.00121
Ni3 -0.00009 -0.00052 -0.00056
Ni4 0.00047 0.00070 0.00182
Ni5 -0.00042 0.00012 -0.00273
Ni6 -0.00115 0.00071 0.00240
Ni7 -0.00146 -0.00130 0.00517
Ni8 0.00107 -0.00111 0.00188
Ni9 -0.00016 0.00023 -0.00074
Ni10 -0.00123 -0.00012 -0.00268
Ni11 0.02473 -0.02185 0.00728
Ni12 0.00388 0.00365 -0.00659
Ni13 0.00033 -0.00080 0.00066
Ni14 0.00050 -0.00010 -0.00079
Ni15 0.00060 0.00072 -0.00015
Ni16 -0.00036 0.00121 0.00120
Ni17 -0.00004 0.00057 -0.00269
Ni18 -0.00052 0.00018 0.00331
Ni19 -0.00047 -0.00006 -0.00104
Ni20 -0.00074 -0.00098 0.00036
Ni21 -0.00011 0.00061 -0.00165
Ni22 0.00056 -0.00148 -0.00168
Ni23 -0.00081 0.00035 0.00044
Ni24 0.00145 0.00350 -0.00031
In1 0.00016 -0.00044 -0.00254
In2 0.00058 -0.00002 -0.00081
In3 0.00304 -0.00321 -0.00722
In4 -0.00388 -0.00179 -0.00510
In5 -0.00235 0.00028 0.00368
In6 0.03746 0.00280 0.01225
In7 -0.08253 0.02010 -0.02102
In8 0.00083 -0.00085 0.00093
In9 -0.00029 0.00021 -0.00303
In10 0.00070 -0.00070 -0.00044
In11 0.00371 -0.00062 -0.00668
In12 -0.00303 -0.00065 -0.00049
In13 -0.00115 0.00191 0.00233
In14 -0.00292 -0.00884 0.00849
In15 0.00554 0.00587 0.00446
In16 0.00149 0.00142 0.00195

In7 moved by -0.01500 0.00001 -0.00006
Si1 -0.00038 0.00026 -0.00140
Si2 0.00121 -0.00105 0.00551
Si3 -0.00024 -0.00011 0.00334
Si4 0.00005 0.00026 -0.00178
Si5 -0.00168 0.00072 -0.00061
Si6 0.00127 -0.00048 -0.00125
Si7 -0.00056 0.00087 -0.00051
Si8 0.00030 0.00052 -0.00379
Si9 -0.00151 -0.00222 -0.00249
Si10 0.00017 0.00002 0.00282
Si11 0.00045 0.00337 0.00268
Si12 -0.00141 0.00111 -0.00267
Si13 0.00017 0.00017 -0.00166
Si14 0.00095 -0.00080 0.00486
Si15 -0.00074 0.00064 0.00396
Si16 0.00002 0.00011 -0.00165
Si17 -0.00164 0.00128 -0.00016
Si18 0.00157 -0.00143 -0.00160
Si19 -0.00189 0.00041 -0.00014
Si20 0.00037 -0.00100 -0.00258
Si21 0.00121 0.00180 -0.00240
Si22 -0.00077 -0.00014 -0.00177
Si23 -0.01372 -0.00402 -0.00810
Si24 0.00221 -0.00169 -0.00161
Ni1 0.00061 -0.00073 -0.00031
Ni2 -0.00034 0.00004 0.00094
Ni3 -0.00002 -0.00060 -0.00069
Ni4 0.00051 0.00073 0.00180
Ni5 -0.00036 0.00036 -0.00248
Ni6 -0.00106 0.00062 0.00257
Ni7 -0.00062 0.00260 -0.00664
Ni8 0.00091 -0.00100 0.00204
Ni9 -0.00022 0.00015 -0.00141
Ni10 -0.00063 0.00016 -0.00117
Ni11 -0.02299 0.01937 -0.00832
Ni12 -0.00333 -0.00358 0.00546
Ni13 0.00037 -0.00072 0.00051
Ni14 0.00052 -0.00013 0.00032
Ni15 0.00045 0.00072 -0.00033
Ni16 -0.00017 0.00119 0.00136
Ni17 -0.00001 0.00080 -0.00247
Ni18 -0.00059 0.00024 0.00328
Ni19 -0.00078 0.00007 -0.00310
Ni20 -0.00074 -0.00085 0.00018
Ni21 -0.00004 -0.00028 -0.00120
Ni22 0.00063 -0.00103 -0.00149
Ni23 -0.00091 0.00030 -0.00020
Ni24 -0.00102 -0.00425 -0.00602
In1 0.00016 -0.00033 -0.00258
In2 0.00067 -0.00015 -0.00067
In3 0.00545 -0.00492 -0.00543
In4 -0.00363 -0.00084 -0.00399
In5 -0.00190 0.00015 0.00361
In6 -0.03993 -0.00202 -0.00580
In7 0.08447 -0.01686 0.03993
In8 -0.00015 -0.00068 0.00085
In9 -0.00034 0.00026 -0.00320
In10 0.00075 -0.00072 -0.00019
In11 0.00382 -0.00167 -0.00436
In12 -0.00336 -0.00122 -0.00184
In13 -0.00104 0.00204 0.00257
In14 0.00268 0.01462 0.00451
In15 -0.00433 -0.00239 0.00491
In16 0.00106 0.00194 0.00203

In7 moved by -0.00338 0.01462 -0.00001
Si1 -0.00032 0.00023 -0.00147
Si2 0.00149 -0.00082 0.00563
Si3 -0.00042 -0.00016 0.00327
Si4 0.00007 0.00019 -0.00179
Si5 -0.00176 0.00070 -0.00066
Si6 0.00143 -0.00043 -0.00128
Si7 -0.00073 0.00157 -0.00101
Si8 0.00028 0.00053 -0.00365
Si9 -0.00150 -0.00220 -0.00263
Si10 0.00049 0.00053 0.00249
Si11 -0.00028 0.01301 -0.00448
Si12 -0.00140 0.00117 -0.00284
Si13 0.00019 0.00016 -0.00179
Si14 0.00115 -0.00059 0.00486
Si15 -0.00090 0.00035 0.00394
Si16 0.00004 0.00018 -0.00169
Si17 -0.00164 0.00130 -0.00013
Si18 0.00165 -0.00122 -0.00146
Si19 -0.00114 0.00046 0.00054
Si20 0.00040 -0.00091 -0.00263
Si21 0.00116 0.00172 -0.00250
Si22 0.00026 0.00107 -0.00163
Si23 -0.00286 -0.00251 0.00067
Si24 0.00209 -0.00154 -0.00145
Ni1 0.00062 -0.00073 -0.00025
Ni2 -0.00022 0.00021 0.00093
Ni3 -0.00008 -0.00051 -0.00059
Ni4 0.00043 0.00072 0.00179
Ni5 -0.00052 0.00024 -0.00249
Ni6 -0.00109 0.00067 0.00252
Ni7 -0.00234 -0.00002 -0.00681
Ni8 0.00095 -0.00104 0.00195
Ni9 -0.00007 0.00019 -0.00157
Ni10 -0.00091 -0.00021 -0.00122
Ni11 -0.02495 0.01832 -0.00875
Ni12 0.00304 0.00230 -0.00298
Ni13 0.00041 -0.00078 0.00066
Ni14 0.00053 -0.00015 0.00014
Ni15 0.00055 0.00074 -0.00028
Ni16 -0.00018 0.00114 0.00132
Ni17 -0.00013 0.00064 -0.00245
Ni18 -0.00052 0.00024 0.00328
Ni19 -0.00075 0.00008 -0.00290
Ni20 -0.00073 -0.00082 0.00016
Ni21 0.00025 0.00038 -0.00116
Ni22 0.00039 -0.00137 -0.00140
Ni23 -0.00097 0.00038 0.00023
Ni24 0.00358 0.00561 0.00460
In1 0.00015 -0.00037 -0.00248
In2 0.00063 -0.00011 -0.00068
In3 0.00515 -0.00563 -0.00169
In4 -0.00416 -0.00114 -0.00561
In5 -0.00206 0.00042 0.00373
In6 -0.00841 -0.00488 0.00218
In7 0.03680 -0.07767 0.03429
In8 0.00022 -0.00067 0.00081
In9 -0.00032 0.00026 -0.00315
In10 0.00075 -0.00073 -0.00026
In11 0.00460 -0.00149 -0.00577
In12 -0.00299 -0.00079 -0.00122
In13 -0.00102 0.00192 0.00245
In14 -0.00914 0.04282 -0.00226
In15 0.00344 0.00720 0.00483
In16 0.00132 0.00187 0.00181

In7 moved by 0.00338 -0.01462 0.00001
Si1 -0.00032 0.00027 -0.00136
Si2 0.00172 -0.00091 0.00585
Si3 -0.00059 0.00013 0.00369
Si4 0.00010 0.00026 -0.00179
Si5 -0.00171 0.00080 -0.00067
Si6 0.00131 -0.00048 -0.00114
Si7 -0.00094 0.00062 -0.00068
Si8 0.00031 0.00054 -0.00404
Si9 -0.00150 -0.00225 -0.00251
Si10 0.00197 -0.00153 -0.00181
Si11 -0.00181 -0.01193 0.01277
Si12 -0.00137 0.00109 -0.00262
Si13 0.00023 0.00012 -0.00167
Si14 0.00093 -0.00119 0.00524
Si15 -0.00053 0.00046 0.00420
Si16 0.00004 0.00012 -0.00169
Si17 -0.00164 0.00122 -0.00027
Si18 0.00159 -0.00142 -0.00146
Si19 -0.00154 0.00098 -0.00056
Si20 0.00032 -0.00091 -0.00274
Si21 0.00119 0.00185 -0.00243
Si22 0.00176 -0.00203 0.00211
Si23 0.00134 0.00210 0.00296
Si24 0.00247 -0.00182 -0.00153
Ni1 0.00062 -0.00069 -0.00015
Ni2 -0.00031 0.00004 0.00122
Ni3 -0.00004 -0.00061 -0.00065
Ni4 0.00055 0.00070 0.00184
Ni5 -0.00026 0.00024 -0.00272
Ni6 -0.00113 0.00066 0.00244
Ni7 0.00033 0.00140 0.00535
Ni8 0.00103 -0.00107 0.00199
Ni9 -0.00031 0.00021 -0.00058
Ni10 -0.00095 0.00026 -0.00263
Ni11 0.02713 -0.02033 0.00773
Ni12 -0.00223 -0.00199 0.00136
Ni13 0.00029 -0.00075 0.00052
Ni14 0.00050 -0.00008 -0.00061
Ni15 0.00049 0.00069 -0.00020
Ni16 -0.00035 0.00127 0.00125
Ni17 0.00008 0.00072 -0.00271
Ni18 -0.00058 0.00018 0.00331
Ni19 -0.00050 -0.00007 -0.00126
Ni20 -0.00075 -0.00103 0.00037
Ni21 -0.00039 -0.00005 -0.00170
Ni22 0.00080 -0.00115 -0.00177
Ni23 -0.00075 0.00027 -0.00001
Ni24 -0.00294 -0.00600 -0.01039
In1 0.00018 -0.00040 -0.00264
In2 0.00061 -0.00006 -0.00080
In3 0.00333 -0.00248 -0.01105
In4 -0.00337 -0.00149 -0.00349
In5 -0.00219 0.00002 0.00356
In6 0.00744 0.00591 0.00531
In7 -0.03654 0.07881 -0.01541
In8 0.00047 -0.00084 0.00098
In9 -0.00030 0.00020 -0.00308
In10 0.00070 -0.00069 -0.00036
In11 0.00293 -0.00082 -0.00526
In12 -0.00338 -0.00108 -0.00107
In13 -0.00115 0.00201 0.00244
In14 0.00862 -0.03574 0.01428
In15 -0.00225 -0.00377 0.00455
In16 0.00122 0.00149 0.00216

In7 moved by -0.00113 -0.00078 0.01494
Si1 -0.00033 0.00019 -0.00157
Si2 0.00159 -0.00093 0.00614
Si3 -0.00046 -0.00004 0.00369
Si4 0.00018 0.00018 -0.00179
Si5 -0.00166 0.00076 -0.00083
Si6 0.00144 -0.00049 -0.00148
Si7 -0.00130 0.00022 0.00033
Si8 0.00027 0.00050 -0.00399
Si9 -0.00133 -0.00212 -0.00269
Si10 -0.00165 0.00190 0.00601
Si11 -0.00206 -0.00737 0.00682
Si12 -0.00169 0.00118 -0.00232
Si13 0.00022 0.00019 -0.00178
Si14 0.00112 -0.00089 0.00550
Si15 -0.00073 0.00045 0.00406
Si16 -0.00002 0.00019 -0.00177
Si17 -0.00173 0.00121 -0.00030
Si18 0.00162 -0.00139 -0.00165
Si19 -0.00074 0.00156 0.00120
Si20 0.00036 -0.00085 -0.00277
Si21 0.00106 0.00161 -0.00258
Si22 0.00119 -0.00096 0.00225
Si23 0.00635 0.00228 0.00367
Si24 0.00204 -0.00172 -0.00203
Ni1 0.00068 -0.00079 -0.00022
Ni2 -0.00030 0.00012 0.00094
Ni3 -0.00023 -0.00041 -0.00052
Ni4 0.00055 0.00062 0.00188
Ni5 -0.00042 0.00017 -0.00255
Ni6 -0.00111 0.00065 0.00254
Ni7 0.00174 -0.00154 0.02065
Ni8 0.00086 -0.00089 0.00227
Ni9 -0.00088 0.00065 -0.00200
Ni10 -0.00099 0.00012 -0.00257
Ni11 0.01259 -0.01035 0.00175
Ni12 -0.00592 -0.00420 0.00776
Ni13 0.00045 -0.00080 0.00076
Ni14 0.00046 -0.00011 -0.00007
Ni15 0.00040 0.00070 -0.00016
Ni16 -0.00022 0.00113 0.00156
Ni17 -0.00004 0.00082 -0.00255
Ni18 -0.00053 0.00023 0.00335
Ni19 0.00036 -0.00082 -0.00217
Ni20 -0.00077 -0.00102 0.00027
Ni21 0.00024 -0.00001 -0.00062
Ni22 0.00039 -0.00107 -0.00108
Ni23 -0.00092 0.00038 0.00015
Ni24 0.00281 0.00674 0.00464
In1 0.00017 -0.00039 -0.00263
In2 0.00061 -0.00004 -0.00072
In3 0.00381 -0.00104 0.00151
In4 -0.00378 -0.00200 -0.00307
In5 -0.00229 0.00017 0.00432
In6 0.00823 0.00249 0.00510
In7 -0.02385 0.02191 -0.05919
In8 0.00024 -0.00103 0.00188
In9 -0.00034 0.00025 -0.00328
In10 0.00069 -0.00069 -0.00039
In11 0.00300 -0.00101 -0.00467
In12 -0.00248 -0.00164 -0.00149
In13 -0.00094 0.00218 0.00265
In14 0.00181 -0.00663 0.00814
In15 0.00072 0.00019 0.00359
In16 0.00143 0.00131 0.00212

In7 moved by 0.00113 0.00078 -0.01494
Si1 -0.00032 0.00031 -0.00125
Si2 0.00163 -0.00080 0.00534
Si3 -0.00055 0.00000 0.00328
Si4 -0.00001 0.00028 -0.00180
Si5 -0.00181 0.00073 -0.00049
Si6 0.00131 -0.00041 -0.00093
Si7 -0.00038 0.00194 -0.00199
Si8 0.00031 0.00057 -0.00369
Si9 -0.00167 -0.00232 -0.00246
Si10 0.00403 -0.00279 -0.00517
Si11 -0.00003 0.00860 0.00104
Si12 -0.00108 0.00107 -0.00316
Si13 0.00020 0.00009 -0.00168
Si14 0.00096 -0.00090 0.00460
Si15 -0.00069 0.00036 0.00407
Si16 0.00010 0.00011 -0.00161
Si17 -0.00154 0.00131 -0.00009
Si18 0.00162 -0.00126 -0.00127
Si19 -0.00192 -0.00009 -0.00120
Si20 0.00035 -0.00096 -0.00259
Si21 0.00129 0.00195 -0.00234
Si22 0.00082 -0.00005 -0.00179
Si23 -0.00765 -0.00264 0.00002
Si24 0.00254 -0.00162 -0.00096
Ni1 0.00056 -0.00063 -0.00017
Ni2 -0.00023 0.00013 0.00120
Ni3 0.00012 -0.00072 -0.00072
Ni4 0.00044 0.00081 0.00175
Ni5 -0.00037 0.00031 -0.00266
Ni6 -0.00110 0.00069 0.00242
Ni7 -0.00337 0.00257 -0.02032
Ni8 0.00112 -0.00122 0.00165
Ni9 0.00048 -0.00024 -0.00013
Ni10 -0.00087 -0.00008 -0.00128
Ni11 -0.01177 0.00907 -0.00343
Ni12 0.00622 0.00416 -0.00889
Ni13 0.00025 -0.00073 0.00041
Ni14 0.00057 -0.00012 -0.00040
Ni15 0.00064 0.00073 -0.00032
Ni16 -0.00031 0.00128 0.00102
Ni17 -0.00002 0.00055 -0.00261
Ni18 -0.00058 0.00019 0.00324
Ni19 -0.00160 0.00082 -0.00197
Ni20 -0.00071 -0.00082 0.00028
Ni21 -0.00038 0.00034 -0.00223
Ni22 0.00080 -0.00144 -0.00208
Ni23 -0.00079 0.00028 0.00007
Ni24 -0.00218 -0.00701 -0.01059
In1 0.00016 -0.00038 -0.00249
In2 0.00064 -0.00013 -0.00076
In3 0.00471 -0.00733 -0.01469
In4 -0.00376 -0.00061 -0.00605
In5 -0.00195 0.00027 0.00298
In6 -0.00944 -0.00144 0.00248
In7 0.02553 -0.01998 0.07602
In8 0.00043 -0.00049 -0.00010
In9 -0.00028 0.00021 -0.00295
In10 0.00077 -0.00073 -0.00023
In11 0.00456 -0.00127 -0.00637
In12 -0.00391 -0.00023 -0.00084
In13 -0.00125 0.00176 0.00226
In14 -0.00219 0.01266 0.00497
In15 0.00047 0.00325 0.00581
In16 0.00111 0.00208 0.00187

In8 moved by 0.01500 -0.00001 0.00006
Si1 -0.00043 0.00030 -0.00154
Si2 0.00162 -0.00087 0.00574
Si3 -0.00049 -0.00001 0.00364
Si4 0.00017 0.00015 -0.00182
Si5 -0.00178 0.00073 -0.00066
Si6 0.00142 -0.00042 -0.00114
Si7 -0.00088 0.00104 -0.00064
Si8 0.00040 0.00054 -0.00404
Si9 -0.00081 -0.00187 -0.00144
Si10 0.00142 -0.00059 0.00052
Si11 -0.00071 0.00089 0.00344
Si12 0.00036 0.00039 -0.00283
Si13 0.00028 0.00014 -0.00199
Si14 0.00103 -0.00093 0.00498
Si15 -0.00070 0.00037 0.00414
Si16 0.00002 0.00017 -0.00166
Si17 -0.00164 0.00123 -0.00024
Si18 0.00163 -0.00135 -0.00138
Si19 -0.00129 0.00078 0.00010
Si20 0.00039 -0.00094 -0.00325
Si21 0.00140 0.00163 -0.00269
Si22 0.00088 -0.00054 0.00034
Si23 -0.00110 -0.00044 0.00235
Si24 0.00388 -0.00417 -0.01776
Ni1 0.00059 -0.00068 -0.00023
Ni2 -0.00026 0.00008 0.00116
Ni3 -0.00003 -0.00055 -0.00008
Ni4 0.00032 0.00081 0.00189
Ni5 -0.00045 0.00027 -0.00262
Ni6 -0.00111 0.00070 0.00244
Ni7 -0.00101 0.00083 -0.00086
Ni8 0.00082 -0.00119 0.00125
Ni9 -0.00023 0.00009 -0.00112
Ni10 -0.00096 0.00005 -0.00207
Ni11 0.00073 -0.00037 -0.00049
Ni12 0.00078 0.00030 -0.00100
Ni13 0.00031 -0.00074 0.00095
Ni14 0.00055 -0.00008 -0.00027
Ni15 0.00089 0.00057 -0.00034
Ni16 -0.00019 0.00143 0.00154
Ni17 -0.00006 0.00070 -0.00272
Ni18 -0.00054 0.00034 0.00327
Ni19 -0.00039 0.00001 -0.00289
Ni20 -0.00069 -0.00130 0.00141
Ni21 -0.00012 0.00020 -0.00141
Ni22 0.00055 -0.00116 -0.00170
Ni23 0.00164 -0.00045 -0.00173
Ni24 0.00019 -0.00029 -0.00344
In1 0.00021 -0.00048 -0.00252
In2 0.00061 -0.00001 -0.00077
In3 0.00555 -0.00433 -0.00640
In4 0.00496 0.00181 0.00338
In5 0.03677 -0.00182 0.01111
In6 -0.00017 -0.00007 0.00393
In7 0.00143 0.00075 0.00969
In8 -0.05352 0.01153 0.00087
In9 -0.00031 0.00022 -0.00309
In10 0.00071 -0.00069 -0.00041
In11 0.00164 -0.00069 -0.00977
In12 -0.00486 -0.00543 0.00287
In13 -0.00357 -0.00968 0.00390
In14 -0.00041 0.00351 0.00661
In15 0.00045 0.00172 0.00496
In16 0.00408 0.00785 0.00255

In8 moved by -0.01500 0.00001 -0.00006
Si1 -0.00022 0.00020 -0.00128
Si2 0.00159 -0.00086 0.00574
Si3 -0.00052 -0.00003 0.00333
Si4 -0.00001 0.00031 -0.00177
Si5 -0.00169 0.00076 -0.00067
Si6 0.00133 -0.00048 -0.00128
Si7 -0.00079 0.00115 -0.00105
Si8 0.00019 0.00052 -0.00364
Si9 -0.00220 -0.00257 -0.00371
Si10 0.00107 -0.00039 0.00013
Si11 -0.00140 0.00062 0.00436
Si12 -0.00313 0.00186 -0.00264
Si13 0.00015 0.00014 -0.00147
Si14 0.00106 -0.00086 0.00512
Si15 -0.00073 0.00044 0.00400
Si16 0.00006 0.00013 -0.00172
Si17 -0.00164 0.00129 -0.00016
Si18 0.00161 -0.00130 -0.00154
Si19 -0.00140 0.00067 -0.00013
Si20 0.00032 -0.00086 -0.00210
Si21 0.00093 0.00192 -0.00224
Si22 0.00113 -0.00045 0.00009
Si23 -0.00037 0.00004 0.00130
Si24 0.00054 0.00085 0.01474
Ni1 0.00065 -0.00074 -0.00016
Ni2 -0.00028 0.00018 0.00098
Ni3 -0.00007 -0.00058 -0.00117
Ni4 0.00065 0.00062 0.00173
Ni5 -0.00033 0.00021 -0.00259
Ni6 -0.00111 0.00063 0.00252
Ni7 -0.00102 0.00050 -0.00054
Ni8 0.00119 -0.00092 0.00267
Ni9 -0.00016 0.00030 -0.00102
Ni10 -0.00091 0.00000 -0.00178
Ni11 -0.00002 -0.00084 -0.00118
Ni12 0.00001 -0.00005 -0.00057
Ni13 0.00039 -0.00079 0.00023
Ni14 0.00047 -0.00015 -0.00019
Ni15 0.00016 0.00087 -0.00014
Ni16 -0.00034 0.00097 0.00103
Ni17 0.00000 0.00067 -0.00244
Ni18 -0.00057 0.00008 0.00331
Ni19 -0.00085 -0.00002 -0.00124
Ni20 -0.00081 -0.00055 -0.00086
Ni21 -0.00001 0.00012 -0.00144
Ni22 0.00064 -0.00135 -0.00147
Ni23 -0.00336 0.00109 0.00193
Ni24 0.00030 -0.00042 -0.00289
In1 0.00011 -0.00029 -0.00261
In2 0.00063 -0.00016 -0.00072
In3 0.00295 -0.00383 -0.00628
In4 -0.01230 -0.00423 -0.01205
In5 -0.04208 0.00229 -0.00474
In6 -0.00104 0.00110 0.00351
In7 0.00045 0.00079 0.00980
In8 0.05521 -0.01316 0.00157
In9 -0.00031 0.00025 -0.00314
In10 0.00075 -0.00073 -0.00022
In11 0.00596 -0.00162 -0.00127
In12 -0.00159 0.00364 -0.00524
In13 0.00147 0.01352 0.00104
In14 0.00011 0.00238 0.00635
In15 0.00074 0.00171 0.00443
In16 -0.00157 -0.00458 0.00142

In8 moved by -0.00338 0.01462 -0.00001
Si1 -0.00017 0.00026 -0.00129
Si2 0.00164 -0.00087 0.00576
Si3 -0.00049 -0.00002 0.00339
Si4 0.00006 0.00014 -0.00181
Si5 -0.00180 0.00069 -0.00074
Si6 0.00135 -0.00049 -0.00128
Si7 -0.00085 0.00113 -0.00088
Si8 0.00038 0.00053 -0.00380
Si9 -0.00181 -0.00194 -0.00198
Si10 0.00096 -0.00031 0.00009
Si11 -0.00142 0.00073 0.00438
Si12 -0.00200 0.00252 -0.00200
Si13 0.00015 0.00017 -0.00151
Si14 0.00110 -0.00094 0.00513
Si15 -0.00076 0.00039 0.00405
Si16 -0.00007 0.00018 -0.00166
Si17 -0.00166 0.00127 -0.00015
Si18 0.00155 -0.00127 -0.00151
Si19 -0.00139 0.00081 0.00001
Si20 0.00029 -0.00059 -0.00216
Si21 0.00124 0.00221 -0.00378
Si22 0.00117 -0.00068 0.00021
Si23 -0.00030 0.00023 0.00128
Si24 0.00096 0.00033 0.01266
Ni1 0.00065 -0.00066 -0.00048
Ni2 -0.00033 0.00015 0.00098
Ni3 -0.00012 -0.00047 -0.00055
Ni4 0.00085 0.00109 0.00142
Ni5 -0.00034 0.00017 -0.00256
Ni6 -0.00107 0.00070 0.00251
Ni7 -0.00106 0.00064 -0.00081
Ni8 0.00094 -0.00076 0.00052
Ni9 -0.00015 0.00024 -0.00103
Ni10 -0.00100 0.00007 -0.00199
Ni11 0.00014 -0.00087 -0.00160
Ni12 0.00024 0.00016 -0.00026
Ni13 0.00041 -0.00080 0.00066
Ni14 0.00054 -0.00010 -0.00024
Ni15 0.00045 0.00091 -0.00067
Ni16 -0.00008 0.00107 0.00146
Ni17 -0.00002 0.00073 -0.00250
Ni18 -0.00043 0.00030 0.00336
Ni19 -0.00069 -0.00004 -0.00104
Ni20 -0.00109 -0.00084 0.00200
Ni21 0.00004 0.00014 -0.00149
Ni22 0.00065 -0.00135 -0.00140
Ni23 -0.00207 0.00245 0.00222
Ni24 0.00052 -0.00010 -0.00324
In1 0.00009 -0.00035 -0.00256
In2 0.00068 -0.00009 -0.00070
In3 0.00408 -0.00346 -0.00775
In4 -0.00121 -0.00228 -0.00280
In5 -0.01348 -0.00462 0.00043
In6 -0.00064 0.00148 0.00396
In7 0.00075 0.00084 0.00950
In8 0.02465 -0.06040 0.00531
In9 -0.00032 0.00027 -0.00316
In10 0.00080 -0.00071 -0.00032
In11 0.00153 -0.00361 0.00162
In12 -0.00783 0.01406 -0.01804
In13 -0.00959 0.04232 -0.00571
In14 -0.00040 0.00263 0.00593
In15 0.00051 0.00152 0.00421
In16 0.00527 0.00509 0.00242

In8 moved by 0.00338 -0.01462 0.00001
Si1 -0.00048 0.00024 -0.00154
Si2 0.00157 -0.00087 0.00572
Si3 -0.00052 -0.00002 0.00359
Si4 0.00011 0.00032 -0.00177
Si5 -0.00167 0.00080 -0.00059
Si6 0.00140 -0.00041 -0.00113
Si7 -0.00082 0.00105 -0.00081
Si8 0.00020 0.00053 -0.00389
Si9 -0.00120 -0.00249 -0.00316
Si10 0.00153 -0.00067 0.00055
Si11 -0.00069 0.00078 0.00343
Si12 -0.00078 -0.00026 -0.00348
Si13 0.00028 0.00010 -0.00194
Si14 0.00098 -0.00084 0.00497
Si15 -0.00067 0.00042 0.00409
Si16 0.00016 0.00012 -0.00173
Si17 -0.00162 0.00125 -0.00025
Si18 0.00169 -0.00138 -0.00141
Si19 -0.00129 0.00064 -0.00004
Si20 0.00041 -0.00122 -0.00321
Si21 0.00112 0.00137 -0.00115
Si22 0.00083 -0.00031 0.00023
Si23 -0.00117 -0.00063 0.00238
Si24 0.00355 -0.00356 -0.01561
Ni1 0.00059 -0.00076 0.00009
Ni2 -0.00020 0.00011 0.00116
Ni3 0.00001 -0.00066 -0.00070
Ni4 0.00013 0.00034 0.00220
Ni5 -0.00044 0.00032 -0.00264
Ni6 -0.00114 0.00064 0.00246
Ni7 -0.00097 0.00069 -0.00060
Ni8 0.00103 -0.00134 0.00341
Ni9 -0.00024 0.00015 -0.00112
Ni10 -0.00087 -0.00003 -0.00187
Ni11 0.00056 -0.00034 -0.00006
Ni12 0.00055 0.00008 -0.00132
Ni13 0.00028 -0.00073 0.00051
Ni14 0.00049 -0.00013 -0.00022
Ni15 0.00060 0.00052 0.00020
Ni16 -0.00045 0.00134 0.00111
Ni17 -0.00003 0.00064 -0.00266
Ni18 -0.00068 0.00012 0.00323
Ni19 -0.00055 0.00003 -0.00308
Ni20 -0.00039 -0.00102 -0.00147
Ni21 -0.00017 0.00018 -0.00136
Ni22 0.00054 -0.00117 -0.00176
Ni23 0.00037 -0.00179 -0.00202
Ni24 -0.00002 -0.00059 -0.00309
In1 0.00023 -0.00042 -0.00256
In2 0.00056 -0.00008 -0.00079
In3 0.00442 -0.00466 -0.00494
In4 -0.00638 -0.00038 -0.00636
In5 0.00925 0.00499 0.00688
In6 -0.00058 -0.00044 0.00347
In7 0.00113 0.00071 0.01000
In8 -0.02376 0.05807 -0.00334
In9 -0.00030 0.00019 -0.00307
In10 0.00065 -0.00071 -0.00030
In11 0.00601 0.00124 -0.01256
In12 0.00156 -0.01634 0.01652
In13 0.00724 -0.03713 0.00966
In14 0.00011 0.00326 0.00703
In15 0.00068 0.00192 0.00517
In16 -0.00276 -0.00175 0.00153

In8 moved by -0.00113 -0.00078 0.01494
Si1 -0.00055 0.00042 -0.00190
Si2 0.00157 -0.00089 0.00593
Si3 -0.00051 0.00003 0.00350
Si4 0.00013 0.00023 -0.00197
Si5 -0.00171 0.00075 -0.00060
Si6 0.00141 -0.00050 -0.00114
Si7 -0.00085 0.00110 -0.00091
Si8 0.00052 0.00020 -0.00440
Si9 -0.00084 -0.00138 -0.00050
Si10 0.00121 -0.00046 0.00036
Si11 -0.00121 0.00104 0.00447
Si12 -0.00081 0.00058 -0.00211
Si13 -0.00007 0.00029 -0.00205
Si14 0.00111 -0.00089 0.00520
Si15 -0.00073 0.00032 0.00410
Si16 0.00007 0.00012 -0.00192
Si17 -0.00155 0.00121 -0.00036
Si18 0.00170 -0.00129 -0.00147
Si19 -0.00148 0.00069 0.00023
Si20 -0.00035 -0.00026 -0.00166
Si21 0.00047 0.00095 -0.00084
Si22 0.00083 -0.00028 0.00038
Si23 -0.00039 -0.00010 0.00099
Si24 -0.01089 0.00842 0.03948
Ni1 0.00062 -0.00061 0.00003
Ni2 -0.00031 0.00022 0.00094
Ni3 0.00040 -0.00069 -0.00049
Ni4 0.00047 0.00068 0.00256
Ni5 -0.00041 0.00021 -0.00252
Ni6 -0.00121 0.00068 0.00256
Ni7 -0.00101 0.00084 -0.00093
Ni8 0.00189 -0.00033 0.00435
Ni9 -0.00015 0.00011 -0.00131
Ni10 -0.00094 0.00007 -0.00192
Ni11 0.00037 -0.00092 -0.00213
Ni12 0.00022 0.00027 -0.00042
Ni13 0.00028 -0.00077 0.00073
Ni14 0.00050 -0.00009 -0.00016
Ni15 0.00060 0.00040 0.00006
Ni16 -0.00027 0.00133 0.00220
Ni17 -0.00005 0.00078 -0.00240
Ni18 -0.00064 0.00032 0.00346
Ni19 -0.00057 -0.00003 -0.00189
Ni20 -0.00111 -0.00199 0.00189
Ni21 -0.00012 0.00024 -0.00166
Ni22 0.00069 -0.00139 -0.00162
Ni23 -0.00055 -0.00019 0.00302
Ni24 0.00020 -0.00023 -0.00304
In1 0.00021 -0.00041 -0.00255
In2 0.00060 -0.00006 -0.00077
In3 0.00357 -0.00427 -0.00527
In4 0.00744 0.00354 0.00252
In5 -0.00032 -0.00077 0.00173
In6 -0.00103 0.00095 0.00291
In7 0.00094 0.00069 0.01075
In8 0.00330 0.00612 -0.09352
In9 -0.00034 0.00024 -0.00298
In10 0.00065 -0.00067 -0.00030
In11 -0.00403 0.00620 0.01317
In12 0.00123 -0.02114 0.01491
In13 0.00095 -0.00513 0.00218
In14 -0.00094 0.00247 0.00712
In15 0.00095 0.00188 0.00529
In16 0.00081 0.00116 0.00071

In8 moved by 0.00113 0.00078 -0.01494
Si1 -0.00010 0.00008 -0.00093
Si2 0.00164 -0.00084 0.00555
Si3 -0.00050 -0.00007 0.00348
Si4 0.00004 0.00023 -0.00162
Si5 -0.00176 0.00074 -0.00073
Si6 0.00134 -0.00041 -0.00128
Si7 -0.00082 0.00109 -0.00079
Si8 0.00008 0.00085 -0.00329
Si9 -0.00218 -0.00308 -0.00468
Si10 0.00126 -0.00053 0.00028
Si11 -0.00091 0.00047 0.00333
Si12 -0.00196 0.00169 -0.00333
Si13 0.00049 -0.00001 -0.00140
Si14 0.00097 -0.00089 0.00490
Si15 -0.00070 0.00049 0.00404
Si16 0.00001 0.00018 -0.00147
Si17 -0.00173 0.00131 -0.00003
Si18 0.00154 -0.00136 -0.00145
Si19 -0.00120 0.00076 -0.00027
Si20 0.00105 -0.00154 -0.00369
Si21 0.00190 0.00264 -0.00412
Si22 0.00118 -0.00070 0.00006
Si23 -0.00106 -0.00031 0.00266
Si24 0.01644 -0.01255 -0.04519
Ni1 0.00062 -0.00081 -0.00042
Ni2 -0.00022 0.00004 0.00120
Ni3 -0.00051 -0.00044 -0.00076
Ni4 0.00052 0.00076 0.00106
Ni5 -0.00037 0.00028 -0.00268
Ni6 -0.00101 0.00065 0.00241
Ni7 -0.00102 0.00048 -0.00046
Ni8 0.00010 -0.00177 -0.00049
Ni9 -0.00024 0.00028 -0.00083
Ni10 -0.00093 -0.00003 -0.00193
Ni11 0.00031 -0.00031 0.00050
Ni12 0.00057 -0.00004 -0.00116
Ni13 0.00042 -0.00076 0.00045
Ni14 0.00053 -0.00014 -0.00029
Ni15 0.00045 0.00103 -0.00055
Ni16 -0.00027 0.00106 0.00035
Ni17 -0.00001 0.00059 -0.00276
Ni18 -0.00047 0.00011 0.00314
Ni19 -0.00067 0.00004 -0.00222
Ni20 -0.00040 0.00015 -0.00140
Ni21 -0.00002 0.00008 -0.00119
Ni22 0.00051 -0.00113 -0.00154
Ni23 -0.00117 0.00085 -0.00278
Ni24 0.00029 -0.00047 -0.00328
In1 0.00012 -0.00036 -0.00258
In2 0.00064 -0.00011 -0.00072
In3 0.00490 -0.00387 -0.00741
In4 -0.01469 -0.00605 -0.01151
In5 -0.00382 0.00119 0.00573
In6 -0.00019 0.00008 0.00457
In7 0.00094 0.00085 0.00873
In8 -0.00378 -0.00668 0.09631
In9 -0.00029 0.00022 -0.00325
In10 0.00080 -0.00075 -0.00032
In11 0.01125 -0.00807 -0.02324
In12 -0.00739 0.01849 -0.01676
In13 -0.00315 0.00914 0.00289
In14 0.00066 0.00342 0.00584
In15 0.00023 0.00154 0.00408
In16 0.00174 0.00222 0.00325

In9 moved by 0.01500 -0.00001 0.00006
Si1 0.00024 0.00005 -0.00274
Si2 0.00105 -0.00042 0.00527
Si3 0.00218 -0.00075 0.00464
Si4 0.00039 0.00097 -0.00035
Si5 -0.00067 -0.00072 0.00072
Si6 0.01973 0.00204 0.01154
Si7 -0.00073 0.00124 -0.00083
Si8 0.00023 0.00044 -0.00385
Si9 -0.00148 -0.00226 -0.00252
Si10 0.00125 -0.00063 0.00044
Si11 -0.00112 0.00075 0.00389
Si12 -0.00139 0.00110 -0.00277
Si13 0.00021 -0.00007 -0.00160
Si14 0.00114 -0.00043 0.00568
Si15 0.00142 -0.00096 0.00170
Si16 0.00007 -0.00025 -0.00233
Si17 -0.00023 -0.00176 -0.01551
Si18 -0.00083 -0.00162 -0.00358
Si19 -0.00116 0.00080 -0.00015
Si20 0.00043 -0.00094 -0.00279
Si21 0.00115 0.00184 -0.00246
Si22 0.00099 -0.00048 0.00030
Si23 -0.00070 -0.00005 0.00190
Si24 0.00230 -0.00170 -0.00142
Ni1 0.00000 -0.00136 0.00015
Ni2 -0.00091 -0.00144 0.00006
Ni3 -0.00021 -0.00039 -0.00018
Ni4 0.00065 0.00087 0.00253
Ni5 0.00905 0.00668 -0.01150
Ni6 0.00012 0.00037 0.00109
Ni7 -0.00103 0.00064 -0.00086
Ni8 0.00102 -0.00112 0.00195
Ni9 -0.00001 0.00022 -0.00115
Ni10 -0.00135 -0.00007 -0.00229
Ni11 0.00027 -0.00058 -0.00073
Ni12 0.00039 0.00006 -0.00094
Ni13 0.00094 0.00007 0.00241
Ni14 -0.00046 -0.00212 0.00531
Ni15 0.00051 0.00079 -0.00004
Ni16 -0.00017 0.00130 0.00121
Ni17 0.00019 0.00431 0.00022
Ni18 -0.00032 -0.00067 0.00691
Ni19 -0.00061 0.00006 -0.00204
Ni20 -0.00067 -0.00092 0.00028
Ni21 0.00016 0.00000 -0.00116
Ni22 0.00057 -0.00149 -0.00258
Ni23 -0.00087 0.00043 0.00014
Ni24 0.00017 -0.00031 -0.00324
In1 0.00365 0.00870 -0.00227
In2 0.04965 -0.00133 0.00714
In3 0.00425 -0.00411 -0.00631
In4 -0.00370 -0.00130 -0.00458
In5 -0.00210 0.00019 0.00365
In6 -0.00057 0.00055 0.00375
In7 0.00097 0.00077 0.00971
In8 0.00035 -0.00077 0.00087
In9 -0.08348 0.00301 -0.01152
In10 -0.00203 -0.01345 0.00173
In11 0.00371 -0.00117 -0.00546
In12 -0.00322 -0.00092 -0.00114
In13 -0.00110 0.00197 0.00245
In14 -0.00023 0.00293 0.00650
In15 0.00067 0.00172 0.00475
In16 0.00128 0.00169 0.00199

In9 moved by -0.01500 0.00001 -0.00006
Si1 -0.00087 0.00044 -0.00012
Si2 0.00215 -0.00131 0.00620
Si3 -0.00316 0.00074 0.00234
Si4 -0.00021 -0.00051 -0.00323
Si5 -0.00279 0.00218 -0.00201
Si6 -0.01755 -0.00314 -0.01466
Si7 -0.00094 0.00094 -0.00086
Si8 0.00035 0.00062 -0.00383
Si9 -0.00152 -0.00218 -0.00262
Si10 0.00124 -0.00036 0.00020
Si11 -0.00099 0.00076 0.00390
Si12 -0.00138 0.00116 -0.00268
Si13 0.00022 0.00035 -0.00187
Si14 0.00095 -0.00135 0.00443
Si15 -0.00289 0.00175 0.00646
Si16 0.00002 0.00054 -0.00106
Si17 -0.00290 0.00430 0.01521
Si18 0.00402 -0.00116 0.00075
Si19 -0.00152 0.00065 0.00012
Si20 0.00029 -0.00088 -0.00258
Si21 0.00120 0.00172 -0.00247
Si22 0.00102 -0.00051 0.00013
Si23 -0.00077 -0.00035 0.00176
Si24 0.00227 -0.00165 -0.00157
Ni1 0.00122 -0.00007 -0.00046
Ni2 0.00038 0.00170 0.00208
Ni3 0.00010 -0.00073 -0.00106
Ni4 0.00032 0.00057 0.00110
Ni5 -0.00931 -0.00584 0.00547
Ni6 -0.00234 0.00097 0.00395
Ni7 -0.00099 0.00070 -0.00055
Ni8 0.00096 -0.00100 0.00197
Ni9 -0.00038 0.00017 -0.00100
Ni10 -0.00051 0.00010 -0.00156
Ni11 0.00042 -0.00063 -0.00091
Ni12 0.00040 0.00018 -0.00064
Ni13 -0.00023 -0.00157 -0.00122
Ni14 0.00159 0.00189 -0.00559
Ni15 0.00054 0.00065 -0.00043
Ni16 -0.00036 0.00111 0.00138
Ni17 -0.00019 -0.00286 -0.00535
Ni18 -0.00085 0.00110 -0.00027
Ni19 -0.00063 -0.00007 -0.00208
Ni20 -0.00082 -0.00093 0.00025
Ni21 -0.00029 0.00033 -0.00170
Ni22 0.00063 -0.00102 -0.00058
Ni23 -0.00084 0.00022 0.00010
Ni24 0.00033 -0.00039 -0.00306
In1 -0.00331 -0.00950 -0.00282
In2 -0.04727 0.00133 -0.00779
In3 0.00424 -0.00403 -0.00639
In4 -0.00383 -0.00132 -0.00452
In5 -0.00215 0.00024 0.00365
In6 -0.00064 0.00048 0.00367
In7 0.00092 0.00077 0.00977
In8 0.00034 -0.00075 0.00092
In9 0.08159 -0.00294 0.00535
In10 0.00341 0.01215 -0.00242
In11 0.00384 -0.00114 -0.00557
In12 -0.00316 -0.00094 -0.00116
In13 -0.00108 0.00197 0.00244
In14 -0.00009 0.00296 0.00646
In15 0.00053 0.00172 0.00465
In16 0.00127 0.00166 0.00198

In9 moved by -0.00338 0.01462 -0.00001
Si1 -0.00064 0.00071 -0.00009
Si2 0.00202 -0.00068 0.00513
Si3 -0.00184 0.00233 0.00232
Si4 -0.00029 0.00013 -0.00111
Si5 -0.00333 0.00148 -0.00204
Si6 0.00176 -0.00291 0.00104
Si7 -0.00084 0.00129 -0.00076
Si8 0.00020 0.00040 -0.00384
Si9 -0.00143 -0.00223 -0.00254
Si10 0.00110 -0.00050 0.00020
Si11 -0.00096 0.00081 0.00380
Si12 -0.00138 0.00119 -0.00270
Si13 0.00003 0.00011 -0.00187
Si14 0.00160 -0.00133 0.00551
Si15 -0.00249 0.00219 0.00643
Si16 0.00062 0.00069 -0.00315
Si17 -0.00487 0.00189 0.01537
Si18 0.00001 0.01746 -0.01455
Si19 -0.00120 0.00085 -0.00009
Si20 0.00031 -0.00081 -0.00259
Si21 0.00112 0.00179 -0.00251
Si22 0.00106 -0.00051 0.00008
Si23 -0.00072 -0.00026 0.00184
Si24 0.00226 -0.00168 -0.00156
Ni1 0.00127 0.00005 -0.00211
Ni2 -0.00169 -0.00089 0.00208
Ni3 -0.00001 -0.00052 -0.00083
Ni4 0.00056 0.00084 0.00190
Ni5 0.00312 0.00123 -0.00543
Ni6 -0.00169 0.00176 0.00393
Ni7 -0.00106 0.00065 -0.00051
Ni8 0.00094 -0.00095 0.00192
Ni9 -0.00020 0.00035 -0.00098
Ni10 -0.00092 -0.00038 -0.00160
Ni11 0.00034 -0.00068 -0.00089
Ni12 0.00049 0.00007 -0.00066
Ni13 -0.00013 -0.00149 0.00033
Ni14 -0.00120 -0.00173 -0.00564
Ni15 0.00073 0.00061 -0.00069
Ni16 -0.00011 0.00135 0.00063
Ni17 0.00375 0.01057 0.00540
Ni18 -0.00147 0.00031 -0.00022
Ni19 -0.00053 0.00002 -0.00201
Ni20 -0.00074 -0.00093 0.00026
Ni21 -0.00027 0.00036 -0.00169
Ni22 0.00037 -0.00133 -0.00054
Ni23 -0.00076 0.00032 0.00006
Ni24 0.00021 -0.00036 -0.00302
In1 0.00824 0.00522 -0.00280
In2 -0.01147 -0.00580 -0.00283
In3 0.00425 -0.00408 -0.00641
In4 -0.00378 -0.00133 -0.00454
In5 -0.00213 0.00022 0.00365
In6 -0.00061 0.00048 0.00371
In7 0.00091 0.00080 0.00977
In8 0.00033 -0.00072 0.00091
In9 0.02113 -0.07753 0.00491
In10 -0.01118 0.04480 -0.00722
In11 0.00380 -0.00115 -0.00553
In12 -0.00318 -0.00092 -0.00117
In13 -0.00109 0.00197 0.00246
In14 -0.00011 0.00296 0.00646
In15 0.00055 0.00175 0.00461
In16 0.00124 0.00168 0.00200

In9 moved by 0.00338 -0.01462 0.00001
Si1 0.00000 -0.00022 -0.00278
Si2 0.00119 -0.00107 0.00636
Si3 0.00080 -0.00241 0.00466
Si4 0.00047 0.00032 -0.00248
Si5 -0.00011 0.00000 0.00075
Si6 0.00110 0.00207 -0.00336
Si7 -0.00083 0.00090 -0.00093
Si8 0.00039 0.00067 -0.00385
Si9 -0.00157 -0.00222 -0.00261
Si10 0.00139 -0.00048 0.00044
Si11 -0.00115 0.00070 0.00399
Si12 -0.00139 0.00107 -0.00276
Si13 0.00040 0.00017 -0.00160
Si14 0.00048 -0.00044 0.00458
Si15 0.00108 -0.00133 0.00173
Si16 -0.00054 -0.00041 -0.00022
Si17 0.00160 0.00049 -0.01567
Si18 0.00328 -0.01952 0.01094
Si19 -0.00148 0.00060 0.00006
Si20 0.00040 -0.00100 -0.00278
Si21 0.00123 0.00177 -0.00242
Si22 0.00094 -0.00048 0.00035
Si23 -0.00075 -0.00015 0.00182
Si24 0.00230 -0.00167 -0.00142
Ni1 -0.00005 -0.00149 0.00174
Ni2 0.00115 0.00113 0.00006
Ni3 -0.00010 -0.00061 -0.00041
Ni4 0.00042 0.00059 0.00174
Ni5 -0.00396 -0.00082 0.00025
Ni6 -0.00053 -0.00044 0.00110
Ni7 -0.00097 0.00068 -0.00090
Ni8 0.00105 -0.00116 0.00200
Ni9 -0.00019 0.00006 -0.00116
Ni10 -0.00093 0.00042 -0.00225
Ni11 0.00036 -0.00053 -0.00076
Ni12 0.00031 0.00018 -0.00092
Ni13 0.00084 -0.00002 0.00092
Ni14 0.00225 0.00139 0.00536
Ni15 0.00032 0.00083 0.00022
Ni16 -0.00042 0.00106 0.00194
Ni17 -0.00402 -0.00978 -0.01138
Ni18 0.00034 0.00017 0.00686
Ni19 -0.00071 -0.00002 -0.00212
Ni20 -0.00075 -0.00092 0.00027
Ni21 0.00013 -0.00003 -0.00118
Ni22 0.00082 -0.00119 -0.00262
Ni23 -0.00095 0.00034 0.00017
Ni24 0.00029 -0.00034 -0.00329
In1 -0.00789 -0.00600 -0.00230
In2 0.01258 0.00568 0.00127
In3 0.00425 -0.00406 -0.00629
In4 -0.00375 -0.00129 -0.00456
In5 -0.00212 0.00021 0.00365
In6 -0.00060 0.00055 0.00371
In7 0.00097 0.00075 0.00972
In8 0.00036 -0.00080 0.00088
In9 -0.02166 0.07935 -0.01108
In10 0.01273 -0.04740 0.00742
In11 0.00375 -0.00115 -0.00550
In12 -0.00320 -0.00095 -0.00112
In13 -0.00109 0.00197 0.00243
In14 -0.00021 0.00294 0.00651
In15 0.00064 0.00169 0.00479
In16 0.00131 0.00168 0.00198

In9 moved by -0.00113 -0.00078 0.01494
Si1 -0.00109 0.00078 0.00013
Si2 0.00030 -0.00248 0.00769
Si3 0.00137 -0.00168 0.00707
Si4 0.00132 0.00217 0.00135
Si5 0.00021 -0.00067 0.00011
Si6 0.01328 0.00426 0.00372
Si7 -0.00078 0.00090 -0.00082
Si8 0.00019 0.00063 -0.00418
Si9 -0.00150 -0.00229 -0.00266
Si10 0.00128 -0.00048 0.00010
Si11 -0.00094 0.00062 0.00375
Si12 -0.00150 0.00110 -0.00274
Si13 0.00091 -0.00040 -0.00080
Si14 0.00224 0.00073 0.00692
Si15 -0.00375 0.00267 0.00918
Si16 -0.00169 -0.00150 0.00171
Si17 -0.02087 0.01692 0.03820
Si18 0.00026 -0.01607 0.00535
Si19 -0.00120 0.00077 0.00003
Si20 0.00037 -0.00091 -0.00306
Si21 0.00129 0.00177 -0.00249
Si22 0.00092 -0.00048 0.00004
Si23 -0.00069 -0.00028 0.00162
Si24 0.00243 -0.00169 -0.00139
Ni1 0.00163 -0.00019 0.00136
Ni2 0.00104 -0.00057 0.00039
Ni3 0.00023 -0.00067 -0.00062
Ni4 0.00032 0.00063 0.00195
Ni5 -0.01371 -0.00571 0.00960
Ni6 -0.00157 0.00088 0.00569
Ni7 -0.00101 0.00060 0.00011
Ni8 0.00095 -0.00098 0.00212
Ni9 -0.00020 0.00016 0.00002
Ni10 -0.00108 0.00019 -0.00373
Ni11 0.00038 -0.00050 -0.00090
Ni12 0.00037 0.00013 -0.00077
Ni13 0.00003 -0.00189 0.00182
Ni14 0.00609 -0.00424 0.03948
Ni15 0.00066 0.00048 -0.00018
Ni16 -0.00029 0.00135 0.00155
Ni17 0.00201 0.01298 0.00812
Ni18 0.00774 -0.00634 0.01995
Ni19 -0.00071 0.00004 -0.00182
Ni20 -0.00085 -0.00089 0.00048
Ni21 -0.00082 0.00081 -0.00244
Ni22 0.00071 -0.00136 -0.00050
Ni23 -0.00092 0.00041 0.00010
Ni24 0.00025 -0.00038 -0.00313
In1 -0.00031 -0.00164 -0.00189
In2 0.00442 -0.00003 -0.00089
In3 0.00421 -0.00406 -0.00642
In4 -0.00372 -0.00136 -0.00464
In5 -0.00219 0.00022 0.00363
In6 -0.00069 0.00049 0.00372
In7 0.00103 0.00075 0.00958
In8 0.00037 -0.00080 0.00103
In9 -0.00161 0.00991 -0.16056
In10 0.00365 -0.00917 0.00018
In11 0.00374 -0.00113 -0.00567
In12 -0.00317 -0.00098 -0.00121
In13 -0.00104 0.00202 0.00249
In14 -0.00012 0.00295 0.00644
In15 0.00056 0.00177 0.00468
In16 0.00126 0.00173 0.00206

In9 moved by 0.00113 0.00078 -0.01494
Si1 0.00046 -0.00029 -0.00301
Si2 0.00292 0.00078 0.00375
Si3 -0.00239 0.00166 -0.00014
Si4 -0.00112 -0.00167 -0.00489
Si5 -0.00368 0.00216 -0.00145
Si6 -0.01084 -0.00526 -0.00619
Si7 -0.00089 0.00128 -0.00088
Si8 0.00040 0.00044 -0.00350
Si9 -0.00150 -0.00216 -0.00248
Si10 0.00120 -0.00051 0.00056
Si11 -0.00117 0.00088 0.00403
Si12 -0.00127 0.00116 -0.00272
Si13 -0.00048 0.00067 -0.00264
Si14 -0.00018 -0.00253 0.00314
Si15 0.00240 -0.00192 -0.00113
Si16 0.00174 0.00176 -0.00504
Si17 0.01661 -0.01356 -0.03647
Si18 0.00298 0.01392 -0.00842
Si19 -0.00147 0.00068 -0.00007
Si20 0.00034 -0.00091 -0.00231
Si21 0.00106 0.00179 -0.00244
Si22 0.00109 -0.00050 0.00040
Si23 -0.00079 -0.00012 0.00204
Si24 0.00213 -0.00167 -0.00160
Ni1 -0.00041 -0.00123 -0.00168
Ni2 -0.00157 0.00082 0.00174
Ni3 -0.00034 -0.00045 -0.00061
Ni4 0.00066 0.00080 0.00169
Ni5 0.01366 0.00652 -0.01529
Ni6 -0.00068 0.00048 -0.00069
Ni7 -0.00102 0.00073 -0.00151
Ni8 0.00103 -0.00113 0.00180
Ni9 -0.00021 0.00024 -0.00217
Ni10 -0.00079 -0.00014 -0.00013
Ni11 0.00033 -0.00071 -0.00074
Ni12 0.00042 0.00012 -0.00080
Ni13 0.00068 0.00037 -0.00058
Ni14 -0.00563 0.00442 -0.04314
Ni15 0.00038 0.00095 -0.00029
Ni16 -0.00024 0.00105 0.00103
Ni17 -0.00218 -0.01212 -0.01357
Ni18 -0.00826 0.00632 -0.01199
Ni19 -0.00054 -0.00005 -0.00232
Ni20 -0.00063 -0.00095 0.00005
Ni21 0.00071 -0.00050 -0.00044
Ni22 0.00049 -0.00116 -0.00268
Ni23 -0.00080 0.00024 0.00013
Ni24 0.00024 -0.00033 -0.00318
In1 0.00065 0.00086 -0.00321
In2 -0.00332 -0.00016 -0.00075
In3 0.00428 -0.00408 -0.00628
In4 -0.00381 -0.00126 -0.00446
In5 -0.00206 0.00021 0.00367
In6 -0.00052 0.00054 0.00369
In7 0.00086 0.00079 0.00990
In8 0.00032 -0.00072 0.00076
In9 0.00168 -0.01041 0.15533
In10 -0.00215 0.00775 -0.00096
In11 0.00381 -0.00118 -0.00536
In12 -0.00321 -0.00088 -0.00108
In13 -0.00114 0.00192 0.00241
In14 -0.00020 0.00295 0.00652
In15 0.00064 0.00167 0.00472
In16 0.00129 0.00163 0.00192

In10 moved by 0.01500 -0.00001 0.00006
Si1 -0.00087 0.00074 -0.00193
Si2 0.00219 -0.00105 0.00456
Si3 -0.00029 0.00073 0.00498
Si4 0.00270 -0.00046 -0.00062
Si5 0.01674 0.00326 0.01248
Si6 0.00249 -0.00194 0.00023
Si7 -0.00093 0.00104 -0.00094
Si8 0.00041 0.00066 -0.00375
Si9 -0.00145 -0.00237 -0.00246
Si10 0.00122 -0.00052 0.00037
Si11 -0.00109 0.00068 0.00381
Si12 -0.00139 0.00122 -0.00274
Si13 0.00025 0.00055 -0.00117
Si14 0.00104 -0.00112 0.00530
Si15 -0.00070 0.00009 0.00350
Si16 0.00227 -0.00117 -0.00408
Si17 -0.00391 0.00123 -0.00254
Si18 0.00308 -0.00441 -0.01735
Si19 -0.00131 0.00078 -0.00016
Si20 0.00055 -0.00076 -0.00274
Si21 0.00113 0.00172 -0.00239
Si22 0.00098 -0.00047 0.00023
Si23 -0.00068 -0.00021 0.00185
Si24 0.00230 -0.00154 -0.00137
Ni1 0.00004 -0.00237 -0.00115
Ni2 -0.00085 -0.00047 0.00110
Ni3 0.00009 -0.00053 -0.00074
Ni4 0.00002 0.00065 0.00151
Ni5 0.00082 -0.00010 -0.00408
Ni6 0.00777 0.00688 -0.00539
Ni7 -0.00102 0.00063 -0.00058
Ni8 0.00099 -0.00110 0.00178
Ni9 -0.00032 0.00036 -0.00075
Ni10 -0.00076 0.00016 -0.00118
Ni11 0.00034 -0.00062 -0.00075
Ni12 0.00044 0.00010 -0.00080
Ni13 -0.00074 -0.00280 0.00568
Ni14 0.00101 0.00074 0.00149
Ni15 0.00078 0.00056 0.00007
Ni16 -0.00028 0.00086 0.00026
Ni17 0.00030 -0.00003 0.00054
Ni18 -0.00039 0.00373 0.00610
Ni19 -0.00060 0.00002 -0.00195
Ni20 -0.00082 -0.00081 0.00017
Ni21 -0.00009 0.00021 -0.00122
Ni22 0.00073 -0.00117 -0.00167
Ni23 -0.00092 0.00034 0.00000
Ni24 0.00026 -0.00029 -0.00317
In1 0.04808 -0.00178 0.00441
In2 0.00413 0.00907 -0.00053
In3 0.00423 -0.00402 -0.00639
In4 -0.00374 -0.00136 -0.00454
In5 -0.00211 0.00019 0.00366
In6 -0.00057 0.00047 0.00368
In7 0.00092 0.00080 0.00970
In8 0.00033 -0.00069 0.00082
In9 -0.00299 -0.01277 -0.00104
In10 -0.08102 0.00229 -0.00715
In11 0.00376 -0.00116 -0.00548
In12 -0.00318 -0.00092 -0.00108
In13 -0.00108 0.00193 0.00246
In14 -0.00015 0.00289 0.00652
In15 0.00062 0.00173 0.00465
In16 0.00123 0.00172 0.00197

In10 moved by -0.01500 0.00001 -0.00006
Si1 0.00024 -0.00023 -0.00089
Si2 0.00101 -0.00067 0.00696
Si3 -0.00074 -0.00078 0.00198
Si4 -0.00257 0.00088 -0.00297
Si5 -0.01966 -0.00158 -0.01312
Si6 0.00025 0.00107 -0.00269
Si7 -0.00074 0.00114 -0.00075
Si8 0.00017 0.00041 -0.00394
Si9 -0.00155 -0.00208 -0.00269
Si10 0.00127 -0.00047 0.00027
Si11 -0.00102 0.00083 0.00398
Si12 -0.00138 0.00104 -0.00272
Si13 0.00017 -0.00027 -0.00229
Si14 0.00104 -0.00067 0.00481
Si15 -0.00073 0.00073 0.00464
Si16 -0.00215 0.00149 0.00067
Si17 0.00068 0.00142 0.00205
Si18 0.00001 0.00174 0.01434
Si19 -0.00136 0.00067 0.00013
Si20 0.00017 -0.00105 -0.00263
Si21 0.00122 0.00184 -0.00255
Si22 0.00102 -0.00052 0.00020
Si23 -0.00080 -0.00020 0.00181
Si24 0.00226 -0.00181 -0.00161
Ni1 0.00119 0.00094 0.00075
Ni2 0.00033 0.00073 0.00096
Ni3 -0.00019 -0.00059 -0.00050
Ni4 0.00096 0.00078 0.00211
Ni5 -0.00160 0.00057 -0.00120
Ni6 -0.01050 -0.00590 0.01118
Ni7 -0.00101 0.00071 -0.00082
Ni8 0.00099 -0.00101 0.00215
Ni9 -0.00008 0.00004 -0.00140
Ni10 -0.00110 -0.00012 -0.00268
Ni11 0.00036 -0.00059 -0.00089
Ni12 0.00035 0.00015 -0.00078
Ni13 0.00133 0.00127 -0.00468
Ni14 0.00001 -0.00100 -0.00196
Ni15 0.00026 0.00087 -0.00053
Ni16 -0.00025 0.00154 0.00231
Ni17 -0.00030 0.00140 -0.00575
Ni18 -0.00077 -0.00339 0.00046
Ni19 -0.00065 -0.00002 -0.00218
Ni20 -0.00067 -0.00104 0.00037
Ni21 -0.00004 0.00011 -0.00164
Ni22 0.00046 -0.00134 -0.00151
Ni23 -0.00079 0.00031 0.00023
Ni24 0.00024 -0.00041 -0.00313
In1 -0.04890 0.00084 -0.01037
In2 -0.00290 -0.00922 -0.00098
In3 0.00426 -0.00412 -0.00631
In4 -0.00378 -0.00126 -0.00455
In5 -0.00213 0.00024 0.00364
In6 -0.00064 0.00056 0.00374
In7 0.00097 0.00075 0.00979
In8 0.00036 -0.00083 0.00097
In9 0.00245 0.01313 -0.00512
In10 0.08376 -0.00330 0.00648
In11 0.00380 -0.00115 -0.00554
In12 -0.00320 -0.00094 -0.00122
In13 -0.00110 0.00200 0.00243
In14 -0.00017 0.00300 0.00645
In15 0.00057 0.00171 0.00475
In16 0.00132 0.00163 0.00201

In10 moved by -0.00338 0.01462 -0.00001
Si1 0.00001 0.00045 -0.00211
Si2 0.00133 -0.00039 0.00703
Si3 -0.00087 -0.00005 0.00412
Si4 -0.00108 0.00267 -0.00289
Si5 -0.00138 -0.00168 0.00154
Si6 -0.00026 0.00036 -0.00257
Si7 -0.00090 0.00099 -0.00083
Si8 0.00030 0.00073 -0.00377
Si9 -0.00168 -0.00225 -0.00274
Si10 0.00133 -0.00056 0.00034
Si11 -0.00110 0.00077 0.00395
Si12 -0.00140 0.00104 -0.00281
Si13 0.00072 -0.00038 -0.00139
Si14 0.00085 -0.00100 0.00486
Si15 -0.00011 0.00091 0.00255
Si16 -0.00180 0.00182 0.00058
Si17 -0.00350 0.01929 -0.01219
Si18 -0.00180 -0.00049 0.01466
Si19 -0.00133 0.00081 0.00011
Si20 0.00060 -0.00074 -0.00277
Si21 0.00123 0.00177 -0.00255
Si22 0.00098 -0.00050 0.00016
Si23 -0.00074 -0.00016 0.00181
Si24 0.00244 -0.00170 -0.00147
Ni1 -0.00063 -0.00171 0.00084
Ni2 0.00042 0.00093 -0.00077
Ni3 -0.00002 -0.00050 -0.00045
Ni4 0.00050 0.00026 0.00210
Ni5 -0.00101 0.00130 -0.00140
Ni6 0.00240 0.00172 -0.00043
Ni7 -0.00104 0.00068 -0.00080
Ni8 0.00096 -0.00120 0.00222
Ni9 -0.00013 0.00020 -0.00120
Ni10 -0.00086 0.00014 -0.00191
Ni11 0.00039 -0.00055 -0.00082
Ni12 0.00030 0.00018 -0.00080
Ni13 -0.00125 -0.00216 -0.00446
Ni14 0.00013 -0.00090 -0.00029
Ni15 0.00025 0.00097 -0.00051
Ni16 -0.00049 0.00124 0.00224
Ni17 -0.00073 0.00082 -0.00583
Ni18 0.00339 0.01146 0.01207
Ni19 -0.00061 0.00000 -0.00214
Ni20 -0.00068 -0.00094 0.00030
Ni21 0.00012 0.00005 -0.00183
Ni22 0.00066 -0.00101 -0.00234
Ni23 -0.00099 0.00035 0.00026
Ni24 0.00030 -0.00036 -0.00318
In1 -0.01183 -0.00624 -0.00445
In2 0.00862 0.00554 -0.00098
In3 0.00427 -0.00410 -0.00634
In4 -0.00375 -0.00128 -0.00457
In5 -0.00214 0.00023 0.00363
In6 -0.00064 0.00056 0.00375
In7 0.00095 0.00075 0.00978
In8 0.00037 -0.00077 0.00095
In9 -0.01217 0.04696 -0.01096
In10 0.02187 -0.08058 0.00572
In11 0.00377 -0.00116 -0.00553
In12 -0.00322 -0.00095 -0.00118
In13 -0.00103 0.00199 0.00244
In14 -0.00020 0.00294 0.00648
In15 0.00063 0.00171 0.00480
In16 0.00126 0.00168 0.00198

In10 moved by 0.00338 -0.01462 0.00001
Si1 -0.00066 0.00005 -0.00073
Si2 0.00187 -0.00133 0.00448
Si3 -0.00015 0.00001 0.00285
Si4 0.00127 -0.00217 -0.00070
Si5 -0.00221 0.00310 -0.00297
Si6 0.00298 -0.00125 0.00012
Si7 -0.00077 0.00120 -0.00086
Si8 0.00029 0.00034 -0.00392
Si9 -0.00132 -0.00220 -0.00241
Si10 0.00116 -0.00043 0.00031
Si11 -0.00101 0.00074 0.00384
Si12 -0.00137 0.00122 -0.00265
Si13 -0.00029 0.00064 -0.00206
Si14 0.00123 -0.00078 0.00525
Si15 -0.00132 -0.00008 0.00557
Si16 0.00188 -0.00157 -0.00399
Si17 0.00016 -0.01735 0.01248
Si18 0.00503 -0.00201 -0.01768
Si19 -0.00135 0.00064 -0.00013
Si20 0.00012 -0.00107 -0.00260
Si21 0.00112 0.00179 -0.00238
Si22 0.00102 -0.00048 0.00027
Si23 -0.00074 -0.00024 0.00186
Si24 0.00212 -0.00165 -0.00151
Ni1 0.00187 0.00030 -0.00124
Ni2 -0.00094 -0.00066 0.00288
Ni3 -0.00009 -0.00063 -0.00080
Ni4 0.00048 0.00117 0.00152
Ni5 0.00024 -0.00082 -0.00387
Ni6 -0.00455 -0.00032 0.00537
Ni7 -0.00099 0.00065 -0.00060
Ni8 0.00102 -0.00091 0.00171
Ni9 -0.00027 0.00021 -0.00095
Ni10 -0.00100 -0.00010 -0.00196
Ni11 0.00031 -0.00066 -0.00082
Ni12 0.00049 0.00007 -0.00078
Ni13 0.00192 0.00073 0.00545
Ni14 0.00090 0.00066 -0.00024
Ni15 0.00080 0.00046 0.00005
Ni16 -0.00003 0.00116 0.00032
Ni17 0.00069 0.00049 0.00062
Ni18 -0.00428 -0.01042 -0.00464
Ni19 -0.00063 0.00000 -0.00198
Ni20 -0.00080 -0.00091 0.00023
Ni21 -0.00025 0.00027 -0.00103
Ni22 0.00054 -0.00151 -0.00083
Ni23 -0.00072 0.00029 -0.00003
Ni24 0.00020 -0.00034 -0.00313
In1 0.01228 0.00542 -0.00060
In2 -0.00741 -0.00570 -0.00054
In3 0.00422 -0.00405 -0.00636
In4 -0.00378 -0.00135 -0.00452
In5 -0.00211 0.00021 0.00367
In6 -0.00057 0.00047 0.00367
In7 0.00093 0.00079 0.00971
In8 0.00032 -0.00075 0.00084
In9 0.01145 -0.04532 0.00391
In10 -0.02051 0.07777 -0.00641
In11 0.00378 -0.00114 -0.00549
In12 -0.00316 -0.00091 -0.00111
In13 -0.00115 0.00195 0.00245
In14 -0.00011 0.00295 0.00649
In15 0.00057 0.00173 0.00460
In16 0.00129 0.00168 0.00199

In10 moved by -0.00113 -0.00078 0.01494
Si1 -0.00162 -0.00148 0.00063
Si2 0.00084 -0.00030 0.00718
Si3 0.00070 0.00188 0.00644
Si4 0.00195 -0.00144 0.00193
Si5 0.01019 0.00543 0.00428
Si6 0.00330 -0.00191 -0.00006
Si7 -0.00099 0.00117 -0.00101
Si8 0.00019 0.00029 -0.00416
Si9 -0.00167 -0.00230 -0.00318
Si10 0.00124 -0.00054 0.00035
Si11 -0.00109 0.00073 0.00388
Si12 -0.00155 0.00111 -0.00268
Si13 0.00152 0.00181 -0.00011
Si14 0.00167 -0.00146 0.00586
Si15 -0.00240 -0.00128 0.00733
Si16 -0.00314 0.00245 0.00358
Si17 -0.00310 -0.01373 0.00671
Si18 -0.01703 0.01382 0.03598
Si19 -0.00134 0.00074 -0.00024
Si20 0.00056 -0.00097 -0.00284
Si21 0.00132 0.00190 -0.00278
Si22 0.00105 -0.00047 0.00019
Si23 -0.00059 -0.00014 0.00201
Si24 0.00258 -0.00186 -0.00135
Ni1 0.00199 -0.00132 -0.00082
Ni2 0.00082 0.00062 0.00264
Ni3 -0.00004 -0.00069 0.00041
Ni4 0.00022 0.00111 0.00016
Ni5 -0.00087 0.00053 0.00060
Ni6 -0.01501 -0.00562 0.01520
Ni7 -0.00100 0.00078 -0.00071
Ni8 0.00100 -0.00104 0.00278
Ni9 0.00011 0.00021 -0.00109
Ni10 -0.00106 -0.00014 -0.00193
Ni11 0.00030 -0.00067 -0.00083
Ni12 0.00032 0.00011 -0.00077
Ni13 0.00625 -0.00510 0.04355
Ni14 0.00023 -0.00129 0.00090
Ni15 0.00011 0.00120 -0.00128
Ni16 -0.00010 0.00113 0.00253
Ni17 0.00705 -0.00494 0.01129
Ni18 0.00147 0.01336 0.01437
Ni19 -0.00080 0.00002 -0.00206
Ni20 -0.00079 -0.00089 0.00068
Ni21 -0.00002 -0.00012 -0.00145
Ni22 0.00074 -0.00113 -0.00136
Ni23 -0.00082 0.00044 0.00000
Ni24 0.00024 -0.00029 -0.00313
In1 0.00387 -0.00033 -0.00261
In2 0.00014 -0.00135 -0.00028
In3 0.00424 -0.00403 -0.00638
In4 -0.00382 -0.00127 -0.00456
In5 -0.00210 0.00017 0.00378
In6 -0.00049 0.00045 0.00365
In7 0.00082 0.00079 0.00966
In8 0.00025 -0.00080 0.00090
In9 0.00260 -0.00809 -0.00246
In10 0.00032 0.00840 -0.15844
In11 0.00383 -0.00116 -0.00554
In12 -0.00323 -0.00095 -0.00126
In13 -0.00107 0.00205 0.00262
In14 -0.00013 0.00292 0.00649
In15 0.00061 0.00174 0.00478
In16 0.00121 0.00172 0.00202

In10 moved by 0.00113 0.00078 -0.01494
Si1 0.00096 0.00196 -0.00342
Si2 0.00235 -0.00142 0.00434
Si3 -0.00175 -0.00196 0.00049
Si4 -0.00178 0.00187 -0.00548
Si5 -0.01336 -0.00384 -0.00554
Si6 -0.00056 0.00102 -0.00235
Si7 -0.00068 0.00101 -0.00068
Si8 0.00039 0.00078 -0.00352
Si9 -0.00133 -0.00215 -0.00198
Si10 0.00125 -0.00045 0.00029
Si11 -0.00102 0.00078 0.00392
Si12 -0.00122 0.00115 -0.00278
Si13 -0.00107 -0.00151 -0.00332
Si14 0.00040 -0.00032 0.00422
Si15 0.00100 0.00214 0.00075
Si16 0.00315 -0.00208 -0.00688
Si17 -0.00019 0.01575 -0.00694
Si18 0.02126 -0.01734 -0.04109
Si19 -0.00134 0.00071 0.00022
Si20 0.00016 -0.00085 -0.00252
Si21 0.00103 0.00166 -0.00216
Si22 0.00095 -0.00051 0.00024
Si23 -0.00088 -0.00026 0.00166
Si24 0.00198 -0.00149 -0.00163
Ni1 -0.00076 -0.00010 0.00043
Ni2 -0.00134 -0.00036 -0.00056
Ni3 -0.00006 -0.00044 -0.00164
Ni4 0.00078 0.00031 0.00348
Ni5 0.00013 -0.00007 -0.00584
Ni6 0.01207 0.00662 -0.00975
Ni7 -0.00103 0.00055 -0.00069
Ni8 0.00098 -0.00107 0.00115
Ni9 -0.00050 0.00018 -0.00107
Ni10 -0.00080 0.00017 -0.00195
Ni11 0.00040 -0.00054 -0.00082
Ni12 0.00047 0.00014 -0.00081
Ni13 -0.00499 0.00319 -0.03916
Ni14 0.00080 0.00105 -0.00142
Ni15 0.00092 0.00024 0.00082
Ni16 -0.00044 0.00128 0.00005
Ni17 -0.00765 0.00672 -0.01772
Ni18 -0.00246 -0.01244 -0.00750
Ni19 -0.00045 -0.00002 -0.00207
Ni20 -0.00069 -0.00096 -0.00013
Ni21 -0.00010 0.00044 -0.00142
Ni22 0.00046 -0.00138 -0.00183
Ni23 -0.00090 0.00022 0.00023
Ni24 0.00026 -0.00041 -0.00318
In1 -0.00340 -0.00042 -0.00237
In2 0.00108 0.00118 -0.00122
In3 0.00425 -0.00412 -0.00631
In4 -0.00371 -0.00135 -0.00453
In5 -0.00215 0.00026 0.00351
In6 -0.00072 0.00058 0.00377
In7 0.00106 0.00075 0.00983
In8 0.00044 -0.00072 0.00089
In9 -0.00326 0.00856 -0.00361
In10 0.00038 -0.00882 0.15680
In11 0.00372 -0.00115 -0.00549
In12 -0.00315 -0.00091 -0.00103
In13 -0.00111 0.00189 0.00227
In14 -0.00019 0.00297 0.00647
In15 0.00059 0.00170 0.00462
In16 0.00134 0.00164 0.00196

In11 moved by 0.01500 -0.00001 0.00006
Si1 -0.00033 0.00024 -0.00150
Si2 0.00147 -0.00077 0.00574
Si3 -0.00044 -0.00007 0.00348
Si4 0.00017 0.00022 -0.00181
Si5 -0.00164 0.00078 -0.00070
Si6 0.00139 -0.00043 -0.00119
Si7 -0.00057 0.00094 -0.00092
Si8 0.00013 0.00063 -0.00367
Si9 -0.00142 -0.00260 -0.00277
Si10 0.00149 -0.00053 -0.00003
Si11 -0.00174 0.00109 0.00360
Si12 -0.00171 0.00164 -0.00220
Si13 0.00021 0.00010 -0.00171
Si14 0.00109 -0.00084 0.00498
Si15 -0.00072 0.00039 0.00412
Si16 -0.00004 0.00013 -0.00183
Si17 -0.00170 0.00129 -0.00029
Si18 0.00161 -0.00127 -0.00160
Si19 -0.00142 0.00074 0.00036
Si20 0.00050 -0.00089 -0.00262
Si21 0.00137 0.00190 -0.00288
Si22 0.00103 -0.00055 0.00031
Si23 -0.00111 -0.00027 0.00274
Si24 0.00204 -0.00186 -0.00149
Ni1 0.00057 -0.00073 -0.00024
Ni2 -0.00019 0.00010 0.00097
Ni3 -0.00011 -0.00056 -0.00041
Ni4 0.00031 0.00074 0.00161
Ni5 -0.00033 0.00012 -0.00263
Ni6 -0.00115 0.00063 0.00257
Ni7 -0.00110 0.00092 -0.00136
Ni8 0.00083 -0.00123 0.00280
Ni9 -0.00025 0.00029 -0.00097
Ni10 -0.00104 -0.00002 -0.00213
Ni11 0.00120 0.00016 -0.00277
Ni12 -0.00003 0.00057 -0.00057
Ni13 0.00030 -0.00074 0.00063
Ni14 0.00053 -0.00016 -0.00008
Ni15 0.00065 0.00059 -0.00022
Ni16 -0.00020 0.00128 0.00138
Ni17 -0.00008 0.00067 -0.00253
Ni18 -0.00054 0.00027 0.00326
Ni19 -0.00065 -0.00019 -0.00250
Ni20 -0.00063 -0.00092 0.00097
Ni21 -0.00007 0.00014 -0.00155
Ni22 0.00053 -0.00116 -0.00162
Ni23 -0.00059 0.00048 0.00033
Ni24 0.00076 -0.00038 -0.00347
In1 0.00014 -0.00038 -0.00261
In2 0.00065 -0.00008 -0.00076
In3 0.00845 0.00662 -0.00645
In4 0.03425 -0.00227 -0.00136
In5 -0.00167 0.00037 0.00540
In6 0.00249 -0.00993 0.01569
In7 0.00089 0.00161 0.00901
In8 -0.00181 -0.00353 -0.00701
In9 -0.00037 0.00024 -0.00316
In10 0.00071 -0.00072 -0.00026
In11 -0.04080 0.00654 -0.01207
In12 -0.00609 -0.00855 -0.00280
In13 -0.00150 0.00223 0.00303
In14 0.00379 0.00222 0.00455
In15 -0.00007 0.00386 0.00755
In16 0.00258 0.00089 0.00167

In11 moved by -0.01500 0.00001 -0.00006
Si1 -0.00031 0.00026 -0.00133
Si2 0.00174 -0.00096 0.00575
Si3 -0.00057 0.00003 0.00350
Si4 0.00000 0.00024 -0.00178
Si5 -0.00182 0.00071 -0.00063
Si6 0.00135 -0.00047 -0.00123
Si7 -0.00110 0.00124 -0.00077
Si8 0.00046 0.00044 -0.00401
Si9 -0.00157 -0.00184 -0.00237
Si10 0.00100 -0.00045 0.00068
Si11 -0.00035 0.00041 0.00420
Si12 -0.00105 0.00061 -0.00326
Si13 0.00021 0.00018 -0.00174
Si14 0.00099 -0.00094 0.00512
Si15 -0.00071 0.00042 0.00402
Si16 0.00013 0.00017 -0.00155
Si17 -0.00158 0.00123 -0.00011
Si18 0.00163 -0.00138 -0.00132
Si19 -0.00126 0.00071 -0.00039
Si20 0.00021 -0.00092 -0.00275
Si21 0.00098 0.00165 -0.00204
Si22 0.00097 -0.00044 0.00012
Si23 -0.00038 -0.00013 0.00090
Si24 0.00252 -0.00150 -0.00148
Ni1 0.00067 -0.00070 -0.00016
Ni2 -0.00035 0.00015 0.00117
Ni3 -0.00001 -0.00057 -0.00084
Ni4 0.00067 0.00069 0.00201
Ni5 -0.00046 0.00036 -0.00257
Ni6 -0.00107 0.00071 0.00239
Ni7 -0.00093 0.00041 -0.00004
Ni8 0.00116 -0.00088 0.00111
Ni9 -0.00014 0.00011 -0.00117
Ni10 -0.00082 0.00006 -0.00173
Ni11 -0.00048 -0.00137 0.00111
Ni12 0.00084 -0.00032 -0.00102
Ni13 0.00040 -0.00079 0.00055
Ni14 0.00050 -0.00007 -0.00038
Ni15 0.00039 0.00084 -0.00025
Ni16 -0.00033 0.00112 0.00119
Ni17 0.00003 0.00070 -0.00264
Ni18 -0.00057 0.00015 0.00332
Ni19 -0.00058 0.00018 -0.00163
Ni20 -0.00086 -0.00093 -0.00044
Ni21 -0.00006 0.00019 -0.00131
Ni22 0.00067 -0.00136 -0.00154
Ni23 -0.00111 0.00017 -0.00010
Ni24 -0.00027 -0.00033 -0.00284
In1 0.00019 -0.00039 -0.00251
In2 0.00058 -0.00009 -0.00073
In3 -0.00002 -0.01498 -0.00623
In4 -0.04188 -0.00036 -0.00856
In5 -0.00258 0.00007 0.00191
In6 -0.00377 0.01080 -0.00809
In7 0.00100 -0.00008 0.01048
In8 0.00248 0.00201 0.00880
In9 -0.00025 0.00022 -0.00307
In10 0.00075 -0.00070 -0.00036
In11 0.04856 -0.00823 0.00151
In12 -0.00027 0.00641 0.00057
In13 -0.00069 0.00170 0.00187
In14 -0.00412 0.00376 0.00857
In15 0.00125 -0.00044 0.00179
In16 -0.00004 0.00247 0.00231

In11 moved by -0.00338 0.01462 -0.00001
Si1 -0.00033 0.00020 -0.00133
Si2 0.00164 -0.00089 0.00568
Si3 -0.00059 -0.00001 0.00348
Si4 0.00007 0.00024 -0.00177
Si5 -0.00175 0.00074 -0.00062
Si6 0.00139 -0.00047 -0.00117
Si7 -0.00092 0.00110 -0.00083
Si8 0.00038 0.00055 -0.00389
Si9 -0.00094 -0.00187 -0.00248
Si10 0.00137 -0.00062 0.00036
Si11 -0.00042 0.00099 0.00377
Si12 -0.00035 0.00059 -0.00298
Si13 0.00033 0.00008 -0.00171
Si14 0.00095 -0.00088 0.00503
Si15 -0.00066 0.00042 0.00404
Si16 0.00005 0.00014 -0.00159
Si17 -0.00160 0.00129 -0.00011
Si18 0.00169 -0.00138 -0.00133
Si19 -0.00121 0.00066 -0.00031
Si20 -0.00001 -0.00079 -0.00269
Si21 0.00075 0.00134 -0.00236
Si22 0.00082 -0.00040 0.00001
Si23 -0.00063 -0.00014 0.00084
Si24 0.00153 -0.00131 -0.00068
Ni1 0.00063 -0.00067 -0.00013
Ni2 -0.00032 0.00015 0.00102
Ni3 -0.00005 -0.00067 -0.00054
Ni4 0.00049 0.00084 0.00167
Ni5 -0.00044 0.00027 -0.00259
Ni6 -0.00108 0.00066 0.00240
Ni7 -0.00083 0.00012 -0.00014
Ni8 0.00105 -0.00104 0.00134
Ni9 -0.00030 0.00023 -0.00119
Ni10 -0.00068 -0.00010 -0.00183
Ni11 -0.00021 0.00007 0.00135
Ni12 0.00082 -0.00083 -0.00137
Ni13 0.00031 -0.00078 0.00067
Ni14 0.00043 -0.00002 -0.00050
Ni15 0.00060 0.00087 -0.00022
Ni16 -0.00037 0.00118 0.00085
Ni17 0.00000 0.00070 -0.00267
Ni18 -0.00051 0.00021 0.00319
Ni19 -0.00062 0.00001 -0.00245
Ni20 -0.00058 -0.00120 -0.00077
Ni21 -0.00016 0.00019 -0.00124
Ni22 0.00067 -0.00123 -0.00143
Ni23 -0.00090 0.00025 0.00037
Ni24 0.00024 -0.00024 -0.00300
In1 0.00020 -0.00039 -0.00251
In2 0.00064 -0.00008 -0.00072
In3 0.01234 0.00476 -0.00542
In4 -0.01373 -0.00617 -0.00615
In5 -0.00234 0.00044 0.00285
In6 -0.01110 0.01276 -0.01646
In7 0.00146 0.00036 0.01007
In8 0.00124 -0.00243 0.00954
In9 -0.00031 0.00023 -0.00308
In10 0.00072 -0.00072 -0.00033
In11 0.02077 -0.06080 0.01176
In12 -0.00948 0.04505 -0.00887
In13 -0.00121 0.00218 0.00072
In14 -0.00042 0.00313 0.00853
In15 0.00044 0.00090 0.00760
In16 0.00102 0.00224 0.00232

In11 moved by 0.00338 -0.01462 0.00001
Si1 -0.00032 0.00031 -0.00150
Si2 0.00157 -0.00085 0.00580
Si3 -0.00042 -0.00003 0.00350
Si4 0.00010 0.00021 -0.00182
Si5 -0.00172 0.00075 -0.00071
Si6 0.00135 -0.00043 -0.00125
Si7 -0.00075 0.00109 -0.00086
Si8 0.00021 0.00052 -0.00380
Si9 -0.00207 -0.00258 -0.00265
Si10 0.00111 -0.00037 0.00028
Si11 -0.00169 0.00052 0.00401
Si12 -0.00243 0.00166 -0.00248
Si13 0.00009 0.00020 -0.00175
Si14 0.00113 -0.00090 0.00507
Si15 -0.00077 0.00040 0.00410
Si16 0.00004 0.00015 -0.00180
Si17 -0.00167 0.00123 -0.00029
Si18 0.00155 -0.00127 -0.00159
Si19 -0.00147 0.00080 0.00028
Si20 0.00072 -0.00102 -0.00268
Si21 0.00161 0.00222 -0.00256
Si22 0.00119 -0.00059 0.00041
Si23 -0.00085 -0.00024 0.00279
Si24 0.00305 -0.00205 -0.00233
Ni1 0.00060 -0.00075 -0.00026
Ni2 -0.00021 0.00011 0.00112
Ni3 -0.00007 -0.00045 -0.00071
Ni4 0.00049 0.00059 0.00196
Ni5 -0.00035 0.00021 -0.00261
Ni6 -0.00113 0.00068 0.00256
Ni7 -0.00119 0.00121 -0.00126
Ni8 0.00094 -0.00107 0.00259
Ni9 -0.00009 0.00017 -0.00096
Ni10 -0.00118 0.00014 -0.00203
Ni11 0.00090 -0.00128 -0.00294
Ni12 -0.00002 0.00107 -0.00024
Ni13 0.00039 -0.00075 0.00050
Ni14 0.00060 -0.00020 0.00004
Ni15 0.00044 0.00057 -0.00026
Ni16 -0.00016 0.00122 0.00172
Ni17 -0.00005 0.00067 -0.00249
Ni18 -0.00059 0.00022 0.00340
Ni19 -0.00062 -0.00001 -0.00167
Ni20 -0.00091 -0.00065 0.00131
Ni21 0.00003 0.00013 -0.00161
Ni22 0.00053 -0.00129 -0.00174
Ni23 -0.00082 0.00040 -0.00013
Ni24 0.00026 -0.00047 -0.00332
In1 0.00013 -0.00038 -0.00262
In2 0.00060 -0.00009 -0.00077
In3 -0.00413 -0.01312 -0.00730
In4 0.00623 0.00355 -0.00293
In5 -0.00190 -0.00001 0.00445
In6 0.01026 -0.01204 0.02462
In7 0.00042 0.00118 0.00942
In8 -0.00056 0.00095 -0.00779
In9 -0.00031 0.00023 -0.00315
In10 0.00073 -0.00070 -0.00030
In11 -0.01351 0.05769 -0.02272
In12 0.00331 -0.04551 0.00578
In13 -0.00098 0.00175 0.00421
In14 0.00009 0.00274 0.00447
In15 0.00076 0.00251 0.00178
In16 0.00153 0.00113 0.00165

In11 moved by -0.00113 -0.00078 0.01494
Si1 -0.00028 0.00020 -0.00143
Si2 0.00169 -0.00088 0.00545
Si3 -0.00055 0.00005 0.00345
Si4 0.00005 0.00026 -0.00190
Si5 -0.00174 0.00072 -0.00046
Si6 0.00138 -0.00047 -0.00126
Si7 -0.00079 0.00100 -0.00070
Si8 0.00039 0.00044 -0.00388
Si9 -0.00158 -0.00213 -0.00253
Si10 0.00124 -0.00041 0.00094
Si11 -0.00022 0.00001 0.00380
Si12 -0.00161 0.00119 -0.00284
Si13 0.00041 0.00002 -0.00171
Si14 0.00101 -0.00093 0.00486
Si15 -0.00066 0.00042 0.00405
Si16 0.00002 0.00011 -0.00174
Si17 -0.00165 0.00130 -0.00001
Si18 0.00152 -0.00133 -0.00141
Si19 -0.00125 0.00068 -0.00020
Si20 0.00003 -0.00071 -0.00206
Si21 0.00119 0.00201 -0.00217
Si22 0.00067 -0.00029 0.00083
Si23 -0.00069 -0.00042 0.00199
Si24 0.00298 -0.00257 -0.00211
Ni1 0.00053 -0.00066 -0.00020
Ni2 -0.00038 0.00009 0.00133
Ni3 -0.00013 -0.00051 -0.00061
Ni4 0.00060 0.00068 0.00159
Ni5 -0.00033 0.00022 -0.00260
Ni6 -0.00101 0.00064 0.00229
Ni7 -0.00105 0.00021 -0.00126
Ni8 0.00147 -0.00116 0.00147
Ni9 -0.00026 0.00018 -0.00128
Ni10 -0.00083 -0.00011 -0.00173
Ni11 0.00017 0.00014 0.00075
Ni12 0.00043 -0.00055 -0.00192
Ni13 0.00035 -0.00071 0.00056
Ni14 0.00047 -0.00002 -0.00033
Ni15 0.00049 0.00078 -0.00008
Ni16 -0.00026 0.00111 0.00099
Ni17 -0.00003 0.00062 -0.00257
Ni18 -0.00062 0.00022 0.00346
Ni19 -0.00076 0.00050 -0.00352
Ni20 -0.00058 -0.00156 0.00013
Ni21 -0.00015 0.00025 -0.00135
Ni22 0.00067 -0.00133 -0.00142
Ni23 -0.00059 0.00049 -0.00013
Ni24 0.00052 -0.00028 -0.00328
In1 0.00021 -0.00043 -0.00263
In2 0.00056 -0.00007 -0.00077
In3 0.00343 -0.00475 -0.00737
In4 -0.00865 -0.00275 -0.00611
In5 -0.00067 0.00068 0.00415
In6 0.01086 -0.01686 0.02011
In7 -0.00025 0.00018 0.01053
In8 -0.00366 0.00564 0.01886
In9 -0.00025 0.00023 -0.00327
In10 0.00076 -0.00072 -0.00034
In11 -0.00022 0.01774 -0.04811
In12 -0.00303 -0.01031 -0.00297
In13 -0.00140 0.00030 0.00376
In14 -0.00011 0.00436 0.00778
In15 0.00041 0.00780 0.01445
In16 0.00173 0.00150 0.00264

In11 moved by 0.00113 0.00078 -0.01494
Si1 -0.00036 0.00030 -0.00140
Si2 0.00153 -0.00085 0.00603
Si3 -0.00046 -0.00009 0.00353
Si4 0.00012 0.00020 -0.00169
Si5 -0.00173 0.00077 -0.00087
Si6 0.00136 -0.00043 -0.00116
Si7 -0.00089 0.00119 -0.00099
Si8 0.00020 0.00063 -0.00379
Si9 -0.00141 -0.00231 -0.00262
Si10 0.00125 -0.00057 -0.00029
Si11 -0.00186 0.00148 0.00398
Si12 -0.00115 0.00105 -0.00262
Si13 0.00001 0.00026 -0.00175
Si14 0.00107 -0.00085 0.00524
Si15 -0.00076 0.00039 0.00409
Si16 0.00006 0.00019 -0.00165
Si17 -0.00163 0.00122 -0.00039
Si18 0.00172 -0.00132 -0.00152
Si19 -0.00143 0.00077 0.00017
Si20 0.00069 -0.00111 -0.00331
Si21 0.00117 0.00154 -0.00277
Si22 0.00132 -0.00068 -0.00040
Si23 -0.00080 -0.00001 0.00172
Si24 0.00154 -0.00075 -0.00080
Ni1 0.00071 -0.00077 -0.00019
Ni2 -0.00015 0.00017 0.00082
Ni3 0.00002 -0.00062 -0.00064
Ni4 0.00039 0.00075 0.00203
Ni5 -0.00045 0.00026 -0.00261
Ni6 -0.00120 0.00069 0.00267
Ni7 -0.00098 0.00113 -0.00015
Ni8 0.00051 -0.00096 0.00244
Ni9 -0.00012 0.00021 -0.00087
Ni10 -0.00104 0.00015 -0.00213
Ni11 0.00053 -0.00135 -0.00234
Ni12 0.00035 0.00079 0.00029
Ni13 0.00035 -0.00081 0.00062
Ni14 0.00055 -0.00021 -0.00012
Ni15 0.00055 0.00066 -0.00039
Ni16 -0.00027 0.00129 0.00156
Ni17 -0.00002 0.00075 -0.00260
Ni18 -0.00049 0.00020 0.00313
Ni19 -0.00048 -0.00050 -0.00067
Ni20 -0.00090 -0.00028 0.00040
Ni21 0.00002 0.00007 -0.00151
Ni22 0.00052 -0.00117 -0.00175
Ni23 -0.00112 0.00016 0.00037
Ni24 -0.00003 -0.00044 -0.00299
In1 0.00012 -0.00034 -0.00249
In2 0.00068 -0.00010 -0.00072
In3 0.00511 -0.00332 -0.00532
In4 0.00123 0.00012 -0.00286
In5 -0.00362 -0.00026 0.00311
In6 -0.01162 0.01727 -0.01228
In7 0.00212 0.00134 0.00897
In8 0.00468 -0.00757 -0.01802
In9 -0.00037 0.00023 -0.00297
In10 0.00069 -0.00070 -0.00028
In11 0.00693 -0.01939 0.03684
In12 -0.00338 0.00851 0.00084
In13 -0.00078 0.00369 0.00109
In14 -0.00025 0.00157 0.00520
In15 0.00087 -0.00408 -0.00454
In16 0.00082 0.00186 0.00132

In12 moved by 0.01500 -0.00001 0.00006
Si1 -0.00039 0.00028 -0.00146
Si2 0.00160 -0.00083 0.00573
Si3 -0.00045 -0.00004 0.00349
Si4 0.00006 0.00025 -0.00182
Si5 -0.00174 0.00070 -0.00068
Si6 0.00138 -0.00044 -0.00111
Si7 -0.00089 0.00117 -0.00075
Si8 0.00049 0.00052 -0.00354
Si9 -0.00134 -0.00211 -0.00259
Si10 0.00145 -0.00052 0.00053
Si11 -0.00041 0.00097 0.00378
Si12 -0.00093 0.00154 -0.00244
Si13 0.00027 0.00014 -0.00178
Si14 0.00105 -0.00095 0.00505
Si15 -0.00071 0.00039 0.00411
Si16 0.00001 0.00017 -0.00165
Si17 -0.00159 0.00130 -0.00025
Si18 0.00159 -0.00129 -0.00146
Si19 -0.00151 0.00084 0.00021
Si20 0.00038 -0.00093 -0.00227
Si21 0.00072 0.00178 -0.00239
Si22 0.00086 -0.00054 0.00049
Si23 -0.00090 -0.00076 0.00161
Si24 0.00203 -0.00202 -0.00144
Ni1 0.00071 -0.00074 -0.00028
Ni2 -0.00022 0.00015 0.00106
Ni3 -0.00008 -0.00056 -0.00069
Ni4 0.00036 0.00081 0.00163
Ni5 -0.00043 0.00020 -0.00270
Ni6 -0.00104 0.00060 0.00252
Ni7 -0.00099 0.00061 -0.00058
Ni8 0.00126 -0.00075 0.00193
Ni9 -0.00021 0.00018 -0.00093
Ni10 -0.00099 0.00005 -0.00204
Ni11 0.00054 -0.00070 0.00006
Ni12 0.00024 0.00020 -0.00073
Ni13 0.00034 -0.00079 0.00063
Ni14 0.00050 -0.00006 -0.00010
Ni15 0.00056 0.00065 -0.00046
Ni16 -0.00027 0.00119 0.00123
Ni17 -0.00007 0.00073 -0.00270
Ni18 -0.00059 0.00025 0.00327
Ni19 -0.00080 -0.00006 -0.00265
Ni20 -0.00044 -0.00096 0.00005
Ni21 0.00007 0.00011 -0.00155
Ni22 0.00068 -0.00127 -0.00167
Ni23 -0.00061 0.00013 -0.00055
Ni24 0.00049 -0.00053 -0.00323
In1 0.00016 -0.00040 -0.00251
In2 0.00065 -0.00010 -0.00081
In3 0.04106 -0.00421 -0.00457
In4 -0.00153 0.00435 -0.00579
In5 -0.00181 0.00026 0.00351
In6 -0.00343 0.00051 0.00310
In7 0.00111 0.00101 0.01050
In8 -0.00125 -0.00607 0.00495
In9 -0.00034 0.00023 -0.00310
In10 0.00074 -0.00073 -0.00036
In11 0.00086 -0.00833 -0.00597
In12 -0.04158 0.00412 -0.00424
In13 -0.00243 0.00244 -0.00052
In14 0.00095 0.00369 0.00563
In15 0.00029 0.00153 0.00419
In16 0.00654 0.00265 0.00510

In12 moved by -0.01500 0.00001 -0.00006
Si1 -0.00025 0.00022 -0.00136
Si2 0.00161 -0.00090 0.00576
Si3 -0.00056 0.00000 0.00348
Si4 0.00010 0.00021 -0.00177
Si5 -0.00172 0.00079 -0.00065
Si6 0.00137 -0.00047 -0.00131
Si7 -0.00078 0.00102 -0.00094
Si8 0.00010 0.00055 -0.00414
Si9 -0.00166 -0.00234 -0.00256
Si10 0.00103 -0.00047 0.00011
Si11 -0.00170 0.00055 0.00402
Si12 -0.00186 0.00073 -0.00303
Si13 0.00016 0.00014 -0.00167
Si14 0.00103 -0.00084 0.00506
Si15 -0.00072 0.00042 0.00403
Si16 0.00007 0.00013 -0.00173
Si17 -0.00169 0.00122 -0.00015
Si18 0.00165 -0.00136 -0.00146
Si19 -0.00117 0.00061 -0.00024
Si20 0.00034 -0.00089 -0.00309
Si21 0.00164 0.00178 -0.00255
Si22 0.00115 -0.00044 -0.00006
Si23 -0.00057 0.00037 0.00204
Si24 0.00253 -0.00133 -0.00154
Ni1 0.00053 -0.00069 -0.00012
Ni2 -0.00031 0.00010 0.00108
Ni3 -0.00003 -0.00056 -0.00055
Ni4 0.00062 0.00062 0.00199
Ni5 -0.00035 0.00028 -0.00251
Ni6 -0.00118 0.00073 0.00244
Ni7 -0.00105 0.00072 -0.00081
Ni8 0.00073 -0.00135 0.00200
Ni9 -0.00018 0.00021 -0.00121
Ni10 -0.00087 -0.00001 -0.00182
Ni11 0.00016 -0.00052 -0.00170
Ni12 0.00056 0.00005 -0.00087
Ni13 0.00036 -0.00074 0.00054
Ni14 0.00053 -0.00016 -0.00036
Ni15 0.00048 0.00078 -0.00001
Ni16 -0.00026 0.00122 0.00134
Ni17 0.00002 0.00064 -0.00246
Ni18 -0.00052 0.00017 0.00332
Ni19 -0.00044 0.00005 -0.00147
Ni20 -0.00105 -0.00088 0.00049
Ni21 -0.00020 0.00021 -0.00131
Ni22 0.00051 -0.00124 -0.00150
Ni23 -0.00110 0.00052 0.00077
Ni24 0.00000 -0.00017 -0.00306
In1 0.00016 -0.00037 -0.00261
In2 0.00059 -0.00007 -0.00068
In3 -0.03221 -0.00354 -0.00744
In4 -0.00600 -0.00700 -0.00331
In5 -0.00245 0.00018 0.00378
In6 0.00223 0.00048 0.00422
In7 0.00078 0.00053 0.00900
In8 0.00202 0.00448 -0.00307
In9 -0.00028 0.00023 -0.00314
In10 0.00071 -0.00069 -0.00027
In11 0.00669 0.00627 -0.00512
In12 0.03487 -0.00647 0.00143
In13 0.00024 0.00152 0.00552
In14 -0.00126 0.00219 0.00735
In15 0.00091 0.00191 0.00521
In16 -0.00407 0.00065 -0.00135

In12 moved by -0.00338 0.01462 -0.00001
Si1 -0.00027 0.00026 -0.00140
Si2 0.00157 -0.00088 0.00586
Si3 -0.00047 0.00003 0.00355
Si4 0.00008 0.00019 -0.00178
Si5 -0.00174 0.00078 -0.00065
Si6 0.00141 -0.00045 -0.00128
Si7 -0.00086 0.00104 -0.00086
Si8 0.00027 0.00065 -0.00389
Si9 -0.00133 -0.00250 -0.00236
Si10 0.00143 -0.00044 0.00039
Si11 -0.00086 0.00036 0.00343
Si12 -0.00193 0.00134 -0.00253
Si13 0.00017 0.00018 -0.00176
Si14 0.00118 -0.00092 0.00511
Si15 -0.00078 0.00038 0.00409
Si16 0.00004 0.00019 -0.00172
Si17 -0.00163 0.00123 -0.00019
Si18 0.00158 -0.00129 -0.00154
Si19 -0.00155 0.00086 0.00017
Si20 0.00040 -0.00092 -0.00274
Si21 0.00112 0.00161 -0.00244
Si22 0.00101 -0.00061 0.00030
Si23 -0.00120 -0.00048 0.00264
Si24 0.00230 -0.00128 -0.00185
Ni1 0.00065 -0.00070 -0.00027
Ni2 -0.00027 0.00013 0.00111
Ni3 -0.00022 -0.00050 -0.00062
Ni4 0.00062 0.00060 0.00188
Ni5 -0.00034 0.00020 -0.00265
Ni6 -0.00115 0.00068 0.00250
Ni7 -0.00107 0.00089 -0.00141
Ni8 0.00125 -0.00126 0.00201
Ni9 -0.00015 0.00013 -0.00106
Ni10 -0.00113 0.00013 -0.00205
Ni11 0.00069 -0.00081 -0.00171
Ni12 0.00043 0.00036 -0.00090
Ni13 0.00031 -0.00073 0.00045
Ni14 0.00049 -0.00011 -0.00012
Ni15 0.00039 0.00067 -0.00023
Ni16 -0.00020 0.00119 0.00125
Ni17 -0.00002 0.00066 -0.00255
Ni18 -0.00053 0.00021 0.00331
Ni19 -0.00046 -0.00022 -0.00297
Ni20 -0.00125 -0.00067 -0.00072
Ni21 -0.00010 0.00017 -0.00143
Ni22 0.00056 -0.00123 -0.00178
Ni23 -0.00059 0.00029 0.00016
Ni24 0.00026 -0.00075 -0.00293
In1 0.00016 -0.00038 -0.00262
In2 0.00058 -0.00010 -0.00071
In3 -0.00382 -0.00809 -0.00645
In4 0.00139 0.00360 -0.00384
In5 -0.00190 0.00086 0.00388
In6 0.00111 0.00049 0.01576
In7 0.00118 0.00093 0.00891
In8 -0.00368 0.01483 -0.01938
In9 -0.00029 0.00025 -0.00317
In10 0.00073 -0.00072 -0.00032
In11 -0.00292 0.04339 -0.01252
In12 0.01068 -0.05851 0.01154
In13 -0.00125 -0.00005 0.00960
In14 -0.00060 0.00302 0.00636
In15 0.00044 0.00150 0.00323
In16 0.00010 0.00030 0.00191

In12 moved by 0.00338 -0.01462 0.00001
Si1 -0.00038 0.00024 -0.00142
Si2 0.00164 -0.00085 0.00562
Si3 -0.00054 -0.00007 0.00343
Si4 0.00009 0.00026 -0.00181
Si5 -0.00172 0.00071 -0.00068
Si6 0.00133 -0.00046 -0.00114
Si7 -0.00081 0.00115 -0.00084
Si8 0.00032 0.00041 -0.00379
Si9 -0.00168 -0.00196 -0.00278
Si10 0.00105 -0.00054 0.00025
Si11 -0.00124 0.00114 0.00437
Si12 -0.00084 0.00093 -0.00292
Si13 0.00025 0.00010 -0.00170
Si14 0.00090 -0.00087 0.00500
Si15 -0.00065 0.00043 0.00405
Si16 0.00004 0.00010 -0.00167
Si17 -0.00164 0.00129 -0.00021
Si18 0.00166 -0.00136 -0.00138
Si19 -0.00113 0.00059 -0.00020
Si20 0.00032 -0.00090 -0.00262
Si21 0.00123 0.00197 -0.00250
Si22 0.00100 -0.00039 0.00013
Si23 -0.00027 0.00008 0.00103
Si24 0.00227 -0.00208 -0.00114
Ni1 0.00059 -0.00072 -0.00012
Ni2 -0.00026 0.00012 0.00103
Ni3 0.00011 -0.00062 -0.00063
Ni4 0.00036 0.00083 0.00175
Ni5 -0.00044 0.00029 -0.00256
Ni6 -0.00107 0.00066 0.00246
Ni7 -0.00096 0.00044 -0.00001
Ni8 0.00073 -0.00085 0.00192
Ni9 -0.00024 0.00026 -0.00108
Ni10 -0.00073 -0.00008 -0.00180
Ni11 0.00001 -0.00038 0.00004
Ni12 0.00038 -0.00011 -0.00067
Ni13 0.00039 -0.00080 0.00072
Ni14 0.00054 -0.00012 -0.00034
Ni15 0.00065 0.00077 -0.00025
Ni16 -0.00033 0.00122 0.00132
Ni17 -0.00003 0.00071 -0.00262
Ni18 -0.00058 0.00021 0.00328
Ni19 -0.00078 0.00021 -0.00117
Ni20 -0.00023 -0.00118 0.00126
Ni21 -0.00003 0.00015 -0.00142
Ni22 0.00063 -0.00128 -0.00139
Ni23 -0.00114 0.00037 0.00009
Ni24 0.00024 0.00004 -0.00338
In1 0.00016 -0.00039 -0.00251
In2 0.00066 -0.00007 -0.00078
In3 0.01209 -0.00009 -0.00627
In4 -0.00877 -0.00610 -0.00526
In5 -0.00236 -0.00043 0.00343
In6 -0.00230 0.00049 -0.00822
In7 0.00069 0.00062 0.01056
In8 0.00424 -0.01590 0.02038
In9 -0.00033 0.00022 -0.00306
In10 0.00072 -0.00070 -0.00031
In11 0.01022 -0.04710 0.00228
In12 -0.01666 0.05748 -0.01387
In13 -0.00094 0.00403 -0.00475
In14 0.00032 0.00287 0.00660
In15 0.00075 0.00194 0.00614
In16 0.00248 0.00307 0.00210

In12 moved by -0.00113 -0.00078 0.01494
Si1 -0.00030 0.00027 -0.00164
Si2 0.00161 -0.00089 0.00571
Si3 -0.00047 0.00000 0.00342
Si4 0.00006 0.00027 -0.00190
Si5 -0.00179 0.00073 -0.00082
Si6 0.00138 -0.00042 -0.00123
Si7 -0.00088 0.00109 -0.00092
Si8 0.00062 0.00071 -0.00373
Si9 -0.00135 -0.00284 -0.00220
Si10 0.00130 -0.00025 0.00031
Si11 -0.00105 0.00064 0.00448
Si12 -0.00123 0.00163 -0.00235
Si13 0.00018 0.00016 -0.00188
Si14 0.00116 -0.00094 0.00504
Si15 -0.00074 0.00038 0.00400
Si16 0.00004 0.00014 -0.00179
Si17 -0.00169 0.00130 -0.00021
Si18 0.00155 -0.00132 -0.00142
Si19 -0.00158 0.00091 0.00030
Si20 0.00029 -0.00132 -0.00234
Si21 0.00062 0.00251 -0.00189
Si22 0.00098 -0.00059 0.00040
Si23 -0.00088 -0.00129 0.00171
Si24 0.00274 -0.00315 -0.00137
Ni1 0.00067 -0.00079 0.00012
Ni2 -0.00038 0.00017 0.00118
Ni3 -0.00019 -0.00039 -0.00054
Ni4 0.00062 0.00060 0.00201
Ni5 -0.00041 0.00023 -0.00274
Ni6 -0.00108 0.00063 0.00240
Ni7 -0.00073 0.00053 -0.00100
Ni8 0.00102 -0.00125 0.00185
Ni9 -0.00013 0.00012 -0.00117
Ni10 -0.00097 0.00006 -0.00230
Ni11 -0.00015 -0.00069 0.00001
Ni12 0.00034 0.00022 -0.00138
Ni13 0.00031 -0.00073 0.00071
Ni14 0.00056 -0.00008 -0.00014
Ni15 0.00034 0.00065 -0.00048
Ni16 -0.00036 0.00123 0.00105
Ni17 -0.00002 0.00065 -0.00247
Ni18 -0.00057 0.00018 0.00342
Ni19 -0.00054 -0.00064 -0.00233
Ni20 -0.00129 -0.00049 -0.00316
Ni21 0.00001 0.00022 -0.00110
Ni22 0.00053 -0.00132 -0.00178
Ni23 -0.00079 0.00043 -0.00051
Ni24 0.00040 -0.00023 -0.00371
In1 0.00012 -0.00039 -0.00256
In2 0.00065 -0.00007 -0.00078
In3 0.00443 -0.00338 -0.00813
In4 -0.00458 -0.00173 -0.00585
In5 -0.00316 -0.00048 0.00442
In6 -0.00040 0.00862 0.02510
In7 0.00159 0.00083 0.00947
In8 0.00457 -0.01750 0.01666
In9 -0.00030 0.00021 -0.00318
In10 0.00080 -0.00073 -0.00042
In11 0.00271 -0.01080 -0.00760
In12 -0.00308 0.01361 -0.04975
In13 -0.00411 0.00932 0.01882
In14 -0.00105 0.00222 0.00682
In15 0.00051 0.00080 0.00560
In16 0.00352 0.00243 0.00373

In12 moved by 0.00113 0.00078 -0.01494
Si1 -0.00035 0.00023 -0.00118
Si2 0.00160 -0.00085 0.00578
Si3 -0.00054 -0.00004 0.00356
Si4 0.00011 0.00019 -0.00168
Si5 -0.00168 0.00077 -0.00051
Si6 0.00136 -0.00048 -0.00119
Si7 -0.00079 0.00110 -0.00078
Si8 -0.00004 0.00035 -0.00396
Si9 -0.00165 -0.00160 -0.00294
Si10 0.00118 -0.00074 0.00033
Si11 -0.00106 0.00087 0.00330
Si12 -0.00157 0.00064 -0.00313
Si13 0.00025 0.00013 -0.00157
Si14 0.00092 -0.00084 0.00507
Si15 -0.00069 0.00044 0.00414
Si16 0.00004 0.00015 -0.00159
Si17 -0.00159 0.00122 -0.00019
Si18 0.00169 -0.00133 -0.00150
Si19 -0.00110 0.00054 -0.00033
Si20 0.00043 -0.00049 -0.00303
Si21 0.00174 0.00105 -0.00305
Si22 0.00102 -0.00039 0.00003
Si23 -0.00058 0.00087 0.00191
Si24 0.00184 -0.00017 -0.00167
Ni1 0.00057 -0.00063 -0.00053
Ni2 -0.00015 0.00008 0.00095
Ni3 0.00007 -0.00074 -0.00071
Ni4 0.00037 0.00083 0.00160
Ni5 -0.00038 0.00025 -0.00247
Ni6 -0.00113 0.00070 0.00256
Ni7 -0.00130 0.00081 -0.00038
Ni8 0.00096 -0.00086 0.00207
Ni9 -0.00026 0.00027 -0.00098
Ni10 -0.00089 -0.00002 -0.00155
Ni11 0.00083 -0.00053 -0.00162
Ni12 0.00045 0.00002 -0.00023
Ni13 0.00039 -0.00079 0.00045
Ni14 0.00047 -0.00014 -0.00032
Ni15 0.00070 0.00079 0.00000
Ni16 -0.00016 0.00117 0.00154
Ni17 -0.00004 0.00072 -0.00268
Ni18 -0.00054 0.00024 0.00318
Ni19 -0.00070 0.00063 -0.00180
Ni20 -0.00020 -0.00136 0.00375
Ni21 -0.00014 0.00010 -0.00175
Ni22 0.00067 -0.00119 -0.00138
Ni23 -0.00090 0.00022 0.00072
Ni24 0.00009 -0.00046 -0.00260
In1 0.00021 -0.00038 -0.00257
In2 0.00059 -0.00010 -0.00071
In3 0.00395 -0.00477 -0.00470
In4 -0.00297 -0.00092 -0.00325
In5 -0.00111 0.00092 0.00286
In6 -0.00080 -0.00706 -0.01670
In7 0.00029 0.00073 0.01005
In8 -0.00406 0.01667 -0.01530
In9 -0.00033 0.00026 -0.00305
In10 0.00066 -0.00069 -0.00021
In11 0.00486 0.00848 -0.00358
In12 -0.00310 -0.01628 0.04808
In13 0.00206 -0.00575 -0.01482
In14 0.00073 0.00365 0.00617
In15 0.00070 0.00262 0.00383
In16 -0.00101 0.00092 0.00024

In13 moved by 0.01500 -0.00001 0.00006
Si1 -0.00020 0.00021 -0.00159
Si2 0.00162 -0.00088 0.00577
Si3 -0.00044 -0.00001 0.00348
Si4 0.00004 0.00008 -0.00177
Si5 -0.00176 0.00081 -0.00060
Si6 0.00137 -0.00048 -0.00119
Si7 -0.00095 0.00124 -0.00084
Si8 0.00079 0.00120 -0.00281
Si9 0.00125 -0.00346 -0.00130
Si10 0.00116 -0.00057 0.00030
Si11 -0.00104 0.00072 0.00396
Si12 0.01624 0.00420 0.01016
Si13 0.00036 0.00035 -0.00186
Si14 0.00113 -0.00093 0.00516
Si15 -0.00075 0.00036 0.00402
Si16 -0.00001 0.00020 -0.00158
Si17 -0.00160 0.00126 -0.00010
Si18 0.00157 -0.00133 -0.00151
Si19 -0.00141 0.00078 0.00008
Si20 -0.00024 -0.00077 -0.00310
Si21 0.00354 0.00053 -0.00580
Si22 0.00111 -0.00048 0.00024
Si23 -0.00063 -0.00034 0.00200
Si24 0.00070 -0.00235 -0.00103
Ni1 0.00056 -0.00074 -0.00051
Ni2 -0.00031 0.00013 0.00114
Ni3 -0.00029 -0.00043 -0.00069
Ni4 0.00057 0.00066 0.00137
Ni5 -0.00039 0.00025 -0.00270
Ni6 -0.00119 0.00061 0.00245
Ni7 -0.00106 0.00067 -0.00078
Ni8 0.00136 -0.00199 0.00161
Ni9 -0.00018 0.00023 -0.00099
Ni10 -0.00097 -0.00001 -0.00205
Ni11 0.00034 -0.00058 -0.00096
Ni12 0.00045 0.00015 -0.00057
Ni13 0.00040 -0.00066 0.00064
Ni14 0.00052 -0.00010 -0.00008
Ni15 0.00079 0.00062 -0.00035
Ni16 -0.00043 0.00104 0.00097
Ni17 -0.00001 0.00068 -0.00263
Ni18 -0.00049 0.00018 0.00321
Ni19 -0.00054 0.00003 -0.00213
Ni20 -0.00222 -0.00253 0.00623
Ni21 -0.00009 0.00018 -0.00138
Ni22 0.00055 -0.00123 -0.00176
Ni23 0.00685 0.00763 -0.01040
Ni24 0.00030 -0.00044 -0.00340
In1 0.00016 -0.00036 -0.00260
In2 0.00067 -0.00012 -0.00073
In3 0.00440 -0.00405 -0.00562
In4 -0.00261 -0.00178 -0.00398
In5 0.00193 0.00756 0.00372
In6 -0.00046 0.00004 0.00344
In7 0.00089 0.00082 0.00989
In8 -0.00221 -0.00996 0.00226
In9 -0.00032 0.00023 -0.00307
In10 0.00074 -0.00064 -0.00029
In11 0.00338 -0.00137 -0.00586
In12 -0.00450 -0.00139 -0.00434
In13 -0.06440 0.00137 -0.00448
In14 0.00001 0.00305 0.00653
In15 0.00062 0.00180 0.00456
In16 0.03531 0.00009 0.00420

In13 moved by -0.01500 0.00001 -0.00006
Si1 -0.00044 0.00028 -0.00123
Si2 0.00159 -0.00086 0.00570
Si3 -0.00057 -0.00003 0.00349
Si4 0.00012 0.00038 -0.00182
Si5 -0.00171 0.00068 -0.00073
Si6 0.00138 -0.00042 -0.00124
Si7 -0.00072 0.00095 -0.00086
Si8 -0.00020 -0.00012 -0.00488
Si9 -0.00424 -0.00097 -0.00386
Si10 0.00132 -0.00041 0.00034
Si11 -0.00106 0.00078 0.00384
Si12 -0.01972 -0.00211 -0.01637
Si13 0.00007 -0.00008 -0.00159
Si14 0.00095 -0.00085 0.00494
Si15 -0.00068 0.00045 0.00411
Si16 0.00009 0.00009 -0.00180
Si17 -0.00167 0.00126 -0.00030
Si18 0.00166 -0.00133 -0.00142
Si19 -0.00127 0.00067 -0.00012
Si20 0.00094 -0.00104 -0.00229
Si21 -0.00120 0.00298 0.00086
Si22 0.00089 -0.00051 0.00019
Si23 -0.00084 -0.00006 0.00166
Si24 0.00387 -0.00105 -0.00191
Ni1 0.00067 -0.00068 0.00012
Ni2 -0.00022 0.00012 0.00100
Ni3 0.00018 -0.00069 -0.00055
Ni4 0.00041 0.00077 0.00225
Ni5 -0.00039 0.00023 -0.00250
Ni6 -0.00103 0.00072 0.00252
Ni7 -0.00098 0.00066 -0.00062
Ni8 0.00064 -0.00016 0.00229
Ni9 -0.00021 0.00016 -0.00116
Ni10 -0.00090 0.00005 -0.00181
Ni11 0.00036 -0.00063 -0.00068
Ni12 0.00034 0.00009 -0.00101
Ni13 0.00030 -0.00086 0.00052
Ni14 0.00051 -0.00013 -0.00037
Ni15 0.00025 0.00083 -0.00013
Ni16 -0.00009 0.00136 0.00160
Ni17 -0.00004 0.00069 -0.00252
Ni18 -0.00062 0.00025 0.00338
Ni19 -0.00070 -0.00003 -0.00200
Ni20 0.00081 0.00070 -0.00553
Ni21 -0.00004 0.00015 -0.00147
Ni22 0.00064 -0.00128 -0.00141
Ni23 -0.00817 -0.00660 0.00994
Ni24 0.00019 -0.00027 -0.00289
In1 0.00016 -0.00041 -0.00253
In2 0.00057 -0.00005 -0.00076
In3 0.00409 -0.00409 -0.00704
In4 -0.00492 -0.00085 -0.00507
In5 -0.00618 -0.00721 0.00358
In6 -0.00075 0.00099 0.00398
In7 0.00100 0.00072 0.00958
In8 0.00282 0.00858 -0.00052
In9 -0.00030 0.00023 -0.00316
In10 0.00071 -0.00078 -0.00034
In11 0.00417 -0.00093 -0.00516
In12 -0.00184 -0.00051 0.00197
In13 0.06213 0.00211 0.01003
In14 -0.00032 0.00284 0.00643
In15 0.00057 0.00164 0.00483
In16 -0.03240 0.00359 0.00046

In13 moved by -0.00338 0.01462 -0.00001
Si1 -0.00029 0.00025 -0.00144
Si2 0.00156 -0.00085 0.00571
Si3 -0.00052 -0.00005 0.00354
Si4 -0.00001 0.00029 -0.00187
Si5 -0.00170 0.00078 -0.00070
Si6 0.00137 -0.00040 -0.00117
Si7 -0.00077 0.00107 -0.00087
Si8 -0.00006 0.00051 -0.00410
Si9 -0.00311 -0.00198 -0.00500
Si10 0.00125 -0.00069 0.00039
Si11 -0.00127 0.00106 0.00380
Si12 -0.00379 -0.00159 -0.00321
Si13 0.00009 0.00018 -0.00157
Si14 0.00093 -0.00084 0.00494
Si15 -0.00062 0.00042 0.00410
Si16 0.00016 0.00013 -0.00190
Si17 -0.00158 0.00127 -0.00035
Si18 0.00169 -0.00139 -0.00145
Si19 -0.00123 0.00057 -0.00005
Si20 0.00096 -0.00059 -0.00370
Si21 0.00112 0.00467 -0.00088
Si22 0.00100 -0.00015 0.00026
Si23 -0.00056 -0.00033 0.00169
Si24 0.00185 0.00814 -0.00991
Ni1 0.00056 -0.00075 0.00011
Ni2 -0.00020 0.00012 0.00108
Ni3 0.00040 -0.00045 -0.00086
Ni4 0.00027 0.00074 0.00273
Ni5 -0.00043 0.00033 -0.00259
Ni6 -0.00113 0.00072 0.00263
Ni7 -0.00091 0.00079 -0.00058
Ni8 0.00072 -0.00073 0.00304
Ni9 -0.00018 0.00017 -0.00107
Ni10 -0.00091 -0.00002 -0.00182
Ni11 0.00031 -0.00072 -0.00079
Ni12 0.00045 0.00017 -0.00099
Ni13 0.00038 -0.00081 0.00035
Ni14 0.00052 -0.00013 -0.00025
Ni15 0.00013 0.00066 -0.00013
Ni16 -0.00029 0.00114 0.00154
Ni17 -0.00005 0.00065 -0.00249
Ni18 -0.00066 0.00008 0.00344
Ni19 -0.00068 0.00001 -0.00201
Ni20 -0.00157 -0.00087 -0.00737
Ni21 -0.00010 0.00011 -0.00146
Ni22 0.00056 -0.00121 -0.00161
Ni23 0.00216 0.00168 -0.00293
Ni24 0.00001 -0.00025 -0.00312
In1 0.00017 -0.00041 -0.00256
In2 0.00058 -0.00007 -0.00074
In3 0.00493 -0.00396 -0.00672
In4 -0.00479 -0.00088 -0.00494
In5 0.00404 0.00522 0.00404
In6 -0.00058 0.00087 0.00398
In7 0.00089 0.00070 0.00990
In8 -0.01028 0.03782 -0.00490
In9 -0.00031 0.00023 -0.00308
In10 0.00069 -0.00071 -0.00024
In11 0.00412 -0.00082 -0.00705
In12 -0.00246 -0.00279 0.00689
In13 0.01263 -0.04982 0.02130
In14 -0.00046 0.00296 0.00642
In15 0.00088 0.00189 0.00524
In16 -0.00588 -0.00215 0.00131

In13 moved by 0.00338 -0.01462 0.00001
Si1 -0.00035 0.00024 -0.00138
Si2 0.00166 -0.00088 0.00577
Si3 -0.00049 0.00001 0.00343
Si4 0.00018 0.00017 -0.00172
Si5 -0.00177 0.00071 -0.00064
Si6 0.00138 -0.00050 -0.00125
Si7 -0.00090 0.00111 -0.00083
Si8 0.00065 0.00056 -0.00359
Si9 0.00010 -0.00249 -0.00016
Si10 0.00124 -0.00030 0.00025
Si11 -0.00083 0.00044 0.00399
Si12 0.00112 0.00387 -0.00215
Si13 0.00034 0.00010 -0.00188
Si14 0.00115 -0.00095 0.00516
Si15 -0.00081 0.00040 0.00403
Si16 -0.00007 0.00017 -0.00148
Si17 -0.00170 0.00125 -0.00004
Si18 0.00155 -0.00126 -0.00147
Si19 -0.00145 0.00088 0.00001
Si20 -0.00024 -0.00124 -0.00168
Si21 0.00124 -0.00108 -0.00402
Si22 0.00100 -0.00084 0.00017
Si23 -0.00091 -0.00008 0.00197
Si24 0.00273 -0.01114 0.00646
Ni1 0.00068 -0.00067 -0.00050
Ni2 -0.00034 0.00013 0.00106
Ni3 -0.00051 -0.00068 -0.00039
Ni4 0.00070 0.00069 0.00090
Ni5 -0.00036 0.00016 -0.00261
Ni6 -0.00109 0.00061 0.00234
Ni7 -0.00113 0.00054 -0.00082
Ni8 0.00127 -0.00140 0.00089
Ni9 -0.00021 0.00022 -0.00108
Ni10 -0.00095 0.00006 -0.00203
Ni11 0.00039 -0.00048 -0.00085
Ni12 0.00035 0.00007 -0.00059
Ni13 0.00031 -0.00072 0.00082
Ni14 0.00051 -0.00010 -0.00020
Ni15 0.00091 0.00076 -0.00035
Ni16 -0.00024 0.00127 0.00103
Ni17 -0.00001 0.00072 -0.00267
Ni18 -0.00044 0.00035 0.00314
Ni19 -0.00056 -0.00002 -0.00212
Ni20 0.00011 -0.00108 0.00804
Ni21 -0.00003 0.00021 -0.00139
Ni22 0.00064 -0.00130 -0.00156
Ni23 -0.00390 -0.00108 0.00319
Ni24 0.00049 -0.00046 -0.00319
In1 0.00015 -0.00036 -0.00256
In2 0.00066 -0.00010 -0.00075
In3 0.00355 -0.00419 -0.00598
In4 -0.00272 -0.00173 -0.00412
In5 -0.00829 -0.00479 0.00327
In6 -0.00063 0.00015 0.00345
In7 0.00099 0.00085 0.00957
In8 0.01110 -0.04059 0.00755
In9 -0.00031 0.00023 -0.00316
In10 0.00076 -0.00071 -0.00039
In11 0.00341 -0.00147 -0.00397
In12 -0.00389 0.00088 -0.00912
In13 -0.01491 0.05486 -0.01716
In14 0.00015 0.00293 0.00654
In15 0.00032 0.00155 0.00415
In16 0.00826 0.00548 0.00262

In13 moved by -0.00113 -0.00078 0.01494
Si1 -0.00026 0.00021 -0.00118
Si2 0.00166 -0.00090 0.00564
Si3 -0.00052 -0.00005 0.00351
Si4 0.00006 0.00022 -0.00189
Si5 -0.00179 0.00069 -0.00052
Si6 0.00131 -0.00042 -0.00125
Si7 -0.00087 0.00112 -0.00076
Si8 0.00116 0.00201 -0.00080
Si9 -0.00158 -0.00598 0.00035
Si10 0.00108 -0.00052 0.00039
Si11 -0.00158 0.00057 0.00369
Si12 0.00817 0.00506 0.00176
Si13 0.00019 0.00007 -0.00139
Si14 0.00108 -0.00091 0.00493
Si15 -0.00065 0.00036 0.00411
Si16 -0.00006 0.00018 -0.00155
Si17 -0.00166 0.00131 -0.00013
Si18 0.00165 -0.00130 -0.00150
Si19 -0.00129 0.00067 -0.00001
Si20 -0.00035 -0.00205 0.00025
Si21 -0.00197 0.00463 0.00539
Si22 0.00127 -0.00050 0.00036
Si23 -0.00080 0.00022 0.00222
Si24 0.00352 -0.01113 0.00213
Ni1 0.00064 -0.00061 -0.00020
Ni2 -0.00019 0.00010 0.00112
Ni3 0.00004 -0.00056 -0.00046
Ni4 0.00078 0.00083 0.00232
Ni5 -0.00035 0.00026 -0.00259
Ni6 -0.00108 0.00076 0.00253
Ni7 -0.00094 0.00059 -0.00070
Ni8 0.00227 -0.00184 0.00180
Ni9 -0.00028 0.00031 -0.00092
Ni10 -0.00084 -0.00011 -0.00186
Ni11 0.00043 -0.00076 -0.00060
Ni12 0.00014 0.00021 -0.00096
Ni13 0.00036 -0.00075 0.00057
Ni14 0.00050 -0.00019 -0.00026
Ni15 -0.00034 0.00119 -0.00131
Ni16 0.00000 0.00121 0.00002
Ni17 -0.00001 0.00067 -0.00263
Ni18 -0.00054 0.00024 0.00327
Ni19 -0.00064 0.00024 -0.00174
Ni20 0.00386 -0.00489 0.03655
Ni21 -0.00022 0.00028 -0.00143
Ni22 0.00060 -0.00131 -0.00153
Ni23 -0.01244 -0.00505 0.00984
Ni24 0.00027 -0.00043 -0.00366
In1 0.00016 -0.00038 -0.00256
In2 0.00063 -0.00009 -0.00059
In3 0.00591 -0.00448 -0.00641
In4 -0.00349 -0.00159 -0.00344
In5 -0.00294 -0.00128 0.00207
In6 -0.00046 0.00022 0.00358
In7 0.00083 0.00075 0.00990
In8 0.00258 -0.00958 0.00038
In9 -0.00030 0.00025 -0.00308
In10 0.00074 -0.00072 -0.00014
In11 0.00435 -0.00280 -0.00409
In12 -0.00625 0.00606 0.01612
In13 -0.00298 0.02214 -0.08609
In14 -0.00072 0.00278 0.00729
In15 0.00084 0.00183 0.00557
In16 0.00131 0.00295 0.00057

In13 moved by 0.00113 0.00078 -0.01494
Si1 -0.00038 0.00029 -0.00165
Si2 0.00155 -0.00084 0.00584
Si3 -0.00049 0.00001 0.00346
Si4 0.00010 0.00024 -0.00170
Si5 -0.00168 0.00080 -0.00081
Si6 0.00143 -0.00049 -0.00117
Si7 -0.00081 0.00106 -0.00093
Si8 -0.00059 -0.00096 -0.00693
Si9 -0.00142 0.00157 -0.00553
Si10 0.00141 -0.00046 0.00025
Si11 -0.00053 0.00093 0.00411
Si12 -0.01126 -0.00286 -0.00729
Si13 0.00024 0.00022 -0.00207
Si14 0.00101 -0.00087 0.00517
Si15 -0.00078 0.00045 0.00403
Si16 0.00014 0.00012 -0.00183
Si17 -0.00161 0.00122 -0.00027
Si18 0.00159 -0.00135 -0.00142
Si19 -0.00140 0.00078 -0.00002
Si20 0.00107 0.00027 -0.00567
Si21 0.00444 -0.00118 -0.01052
Si22 0.00074 -0.00049 0.00007
Si23 -0.00068 -0.00063 0.00145
Si24 0.00102 0.00803 -0.00516
Ni1 0.00060 -0.00082 -0.00019
Ni2 -0.00035 0.00015 0.00102
Ni3 -0.00016 -0.00056 -0.00079
Ni4 0.00020 0.00059 0.00130
Ni5 -0.00043 0.00022 -0.00261
Ni6 -0.00114 0.00057 0.00244
Ni7 -0.00109 0.00074 -0.00071
Ni8 -0.00028 -0.00027 0.00212
Ni9 -0.00011 0.00008 -0.00123
Ni10 -0.00102 0.00016 -0.00200
Ni11 0.00027 -0.00044 -0.00104
Ni12 0.00066 0.00004 -0.00062
Ni13 0.00034 -0.00078 0.00060
Ni14 0.00053 -0.00004 -0.00020
Ni15 0.00140 0.00023 0.00081
Ni16 -0.00055 0.00120 0.00252
Ni17 -0.00004 0.00070 -0.00253
Ni18 -0.00057 0.00019 0.00332
Ni19 -0.00060 -0.00024 -0.00239
Ni20 -0.00588 0.00351 -0.03882
Ni21 0.00009 0.00004 -0.00142
Ni22 0.00060 -0.00120 -0.00164
Ni23 0.01139 0.00608 -0.01007
Ni24 0.00023 -0.00028 -0.00266
In1 0.00017 -0.00039 -0.00257
In2 0.00061 -0.00008 -0.00090
In3 0.00258 -0.00365 -0.00625
In4 -0.00403 -0.00104 -0.00564
In5 -0.00132 0.00172 0.00523
In6 -0.00074 0.00077 0.00382
In7 0.00106 0.00079 0.00957
In8 -0.00184 0.00802 0.00123
In9 -0.00032 0.00021 -0.00315
In10 0.00071 -0.00070 -0.00048
In11 0.00318 0.00049 -0.00690
In12 -0.00026 -0.00750 -0.01746
In13 0.00108 -0.01949 0.09408
In14 0.00042 0.00310 0.00568
In15 0.00036 0.00160 0.00383
In16 0.00113 0.00039 0.00326

In14 moved by 0.01500 -0.00001 0.00006
Si1 -0.00031 0.00021 -0.00137
Si2 0.00158 -0.00081 0.00558
Si3 -0.00052 -0.00001 0.00341
Si4 0.00008 0.00022 -0.00181
Si5 -0.00176 0.00074 -0.00051
Si6 0.00141 -0.00046 -0.00123
Si7 -0.00070 0.00079 -0.00141
Si8 0.00027 0.00053 -0.00363
Si9 -0.00145 -0.00232 -0.00242
Si10 0.00116 -0.00031 0.00018
Si11 -0.00225 -0.00062 -0.00302
Si12 -0.00144 0.00122 -0.00290
Si13 0.00028 0.00010 -0.00175
Si14 0.00088 -0.00088 0.00507
Si15 -0.00063 0.00036 0.00390
Si16 0.00008 0.00019 -0.00161
Si17 -0.00164 0.00127 -0.00013
Si18 0.00156 -0.00138 -0.00137
Si19 -0.00121 0.00096 -0.00019
Si20 0.00020 -0.00084 -0.00236
Si21 0.00116 0.00192 -0.00215
Si22 0.00115 -0.00128 0.00082
Si23 0.00018 0.00155 0.00105
Si24 0.00246 -0.00221 -0.00146
Ni1 0.00064 -0.00069 -0.00022
Ni2 -0.00033 0.00015 0.00115
Ni3 -0.00019 -0.00046 -0.00064
Ni4 0.00046 0.00065 0.00156
Ni5 -0.00038 0.00034 -0.00252
Ni6 -0.00111 0.00066 0.00233
Ni7 -0.00141 -0.00008 0.00024
Ni8 0.00109 -0.00126 0.00148
Ni9 -0.00025 0.00027 -0.00101
Ni10 -0.00076 0.00015 -0.00184
Ni11 0.00409 0.00980 0.00990
Ni12 0.00131 -0.00002 -0.00221
Ni13 0.00030 -0.00075 0.00067
Ni14 0.00055 -0.00008 -0.00045
Ni15 0.00050 0.00078 -0.00025
Ni16 -0.00019 0.00114 0.00118
Ni17 0.00001 0.00069 -0.00254
Ni18 -0.00053 0.00017 0.00327
Ni19 -0.00174 -0.00023 -0.00108
Ni20 -0.00065 -0.00098 -0.00048
Ni21 -0.00004 0.00020 -0.00102
Ni22 0.00066 -0.00124 -0.00111
Ni23 -0.00069 0.00039 -0.00025
Ni24 -0.00091 -0.00033 -0.00096
In1 0.00014 -0.00033 -0.00266
In2 0.00065 -0.00014 -0.00066
In3 0.00266 -0.00941 -0.00108
In4 -0.00569 0.00079 -0.00240
In5 -0.00224 0.00027 0.00361
In6 0.00309 0.00633 0.00468
In7 -0.00190 -0.00902 0.01103
In8 0.00009 -0.00108 0.00006
In9 -0.00038 0.00027 -0.00308
In10 0.00074 -0.00075 -0.00028
In11 0.00774 -0.00053 -0.00517
In12 -0.00209 -0.00115 -0.00199
In13 -0.00092 0.00169 0.00188
In14 -0.03910 0.00423 -0.00384
In15 0.03453 -0.00108 0.00202
In16 0.00171 0.00171 0.00198

In14 moved by -0.01500 0.00001 -0.00006
Si1 -0.00033 0.00029 -0.00145
Si2 0.00163 -0.00092 0.00591
Si3 -0.00049 -0.00003 0.00357
Si4 0.00009 0.00023 -0.00178
Si5 -0.00171 0.00075 -0.00082
Si6 0.00133 -0.00044 -0.00119
Si7 -0.00097 0.00139 -0.00029
Si8 0.00032 0.00054 -0.00405
Si9 -0.00155 -0.00212 -0.00273
Si10 0.00133 -0.00068 0.00046
Si11 0.00023 0.00212 0.01082
Si12 -0.00133 0.00103 -0.00256
Si13 0.00014 0.00018 -0.00170
Si14 0.00119 -0.00090 0.00503
Si15 -0.00079 0.00045 0.00424
Si16 0.00000 0.00011 -0.00177
Si17 -0.00164 0.00125 -0.00027
Si18 0.00168 -0.00127 -0.00155
Si19 -0.00148 0.00049 0.00016
Si20 0.00051 -0.00097 -0.00301
Si21 0.00119 0.00164 -0.00278
Si22 0.00086 0.00030 -0.00038
Si23 -0.00164 -0.00196 0.00260
Si24 0.00210 -0.00114 -0.00152
Ni1 0.00060 -0.00073 -0.00018
Ni2 -0.00021 0.00011 0.00099
Ni3 0.00007 -0.00066 -0.00061
Ni4 0.00052 0.00078 0.00207
Ni5 -0.00040 0.00015 -0.00269
Ni6 -0.00110 0.00067 0.00263
Ni7 -0.00060 0.00140 -0.00164
Ni8 0.00089 -0.00085 0.00245
Ni9 -0.00014 0.00012 -0.00114
Ni10 -0.00110 -0.00011 -0.00201
Ni11 -0.00343 -0.01074 -0.01117
Ni12 -0.00051 0.00025 0.00065
Ni13 0.00040 -0.00078 0.00051
Ni14 0.00048 -0.00015 -0.00002
Ni15 0.00054 0.00066 -0.00023
Ni16 -0.00034 0.00126 0.00139
Ni17 -0.00006 0.00067 -0.00262
Ni18 -0.00058 0.00025 0.00331
Ni19 0.00050 0.00022 -0.00304
Ni20 -0.00084 -0.00087 0.00102
Ni21 -0.00010 0.00014 -0.00183
Ni22 0.00054 -0.00128 -0.00206
Ni23 -0.00102 0.00026 0.00048
Ni24 0.00141 -0.00037 -0.00540
In1 0.00018 -0.00044 -0.00247
In2 0.00059 -0.00003 -0.00082
In3 0.00593 0.00115 -0.01151
In4 -0.00183 -0.00336 -0.00658
In5 -0.00200 0.00016 0.00368
In6 -0.00427 -0.00529 0.00275
In7 0.00369 0.01062 0.00843
In8 0.00059 -0.00043 0.00173
In9 -0.00024 0.00020 -0.00315
In10 0.00072 -0.00067 -0.00034
In11 -0.00016 -0.00184 -0.00599
In12 -0.00430 -0.00071 -0.00034
In13 -0.00126 0.00224 0.00302
In14 0.03916 0.00144 0.01565
In15 -0.03386 0.00454 0.00815
In16 0.00084 0.00165 0.00200

In14 moved by -0.00338 0.01462 -0.00001
Si1 -0.00041 0.00032 -0.00145
Si2 0.00167 -0.00080 0.00587
Si3 -0.00064 -0.00004 0.00357
Si4 0.00012 0.00024 -0.00183
Si5 -0.00169 0.00074 -0.00074
Si6 0.00138 -0.00042 -0.00118
Si7 -0.00068 0.00119 -0.00063
Si8 0.00045 0.00059 -0.00402
Si9 -0.00144 -0.00209 -0.00275
Si10 0.00128 -0.00008 -0.00057
Si11 -0.00226 0.00054 0.01240
Si12 -0.00108 0.00092 -0.00308
Si13 0.00016 0.00022 -0.00173
Si14 0.00110 -0.00096 0.00517
Si15 -0.00071 0.00035 0.00419
Si16 0.00002 0.00008 -0.00174
Si17 -0.00166 0.00124 -0.00027
Si18 0.00163 -0.00130 -0.00161
Si19 -0.00139 0.00079 -0.00008
Si20 0.00040 -0.00098 -0.00281
Si21 0.00093 0.00173 -0.00254
Si22 0.00099 -0.00121 0.00149
Si23 -0.00058 0.00173 0.00205
Si24 0.00199 -0.00139 -0.00167
Ni1 0.00062 -0.00071 -0.00022
Ni2 -0.00016 0.00014 0.00112
Ni3 -0.00008 -0.00063 -0.00065
Ni4 0.00059 0.00064 0.00215
Ni5 -0.00031 0.00024 -0.00260
Ni6 -0.00114 0.00068 0.00259
Ni7 -0.00096 0.00024 -0.00016
Ni8 0.00100 -0.00103 0.00235
Ni9 -0.00009 0.00036 -0.00108
Ni10 -0.00106 -0.00008 -0.00209
Ni11 0.01211 0.00656 0.00965
Ni12 -0.00176 0.00095 0.00139
Ni13 0.00030 -0.00074 0.00057
Ni14 0.00053 -0.00011 -0.00047
Ni15 0.00060 0.00073 -0.00036
Ni16 -0.00034 0.00119 0.00132
Ni17 -0.00004 0.00067 -0.00256
Ni18 -0.00056 0.00020 0.00340
Ni19 -0.00056 -0.00033 -0.00298
Ni20 -0.00088 -0.00085 0.00051
Ni21 -0.00004 0.00030 -0.00173
Ni22 0.00075 -0.00108 -0.00141
Ni23 -0.00071 0.00041 0.00068
Ni24 0.00057 -0.00195 -0.00328
In1 0.00018 -0.00043 -0.00261
In2 0.00061 -0.00001 -0.00084
In3 -0.00130 0.01158 -0.02612
In4 -0.00246 -0.00272 0.00160
In5 -0.00282 0.00032 0.00335
In6 0.00455 0.00502 0.00434
In7 -0.00965 0.03903 0.00153
In8 0.00095 -0.00087 0.00065
In9 -0.00031 0.00023 -0.00313
In10 0.00067 -0.00072 -0.00034
In11 0.00216 -0.00126 -0.00431
In12 -0.00270 -0.00064 -0.00159
In13 -0.00103 0.00207 0.00243
In14 0.00972 -0.05949 0.00501
In15 -0.00760 -0.00191 0.00489
In16 0.00104 0.00256 0.00297

In14 moved by 0.00338 -0.01462 0.00001
Si1 -0.00024 0.00018 -0.00138
Si2 0.00154 -0.00093 0.00561
Si3 -0.00037 0.00000 0.00341
Si4 0.00004 0.00021 -0.00175
Si5 -0.00178 0.00075 -0.00059
Si6 0.00136 -0.00048 -0.00125
Si7 -0.00099 0.00100 -0.00106
Si8 0.00013 0.00047 -0.00366
Si9 -0.00155 -0.00236 -0.00240
Si10 0.00121 -0.00092 0.00122
Si11 0.00021 0.00090 -0.00460
Si12 -0.00168 0.00134 -0.00237
Si13 0.00026 0.00006 -0.00173
Si14 0.00098 -0.00082 0.00493
Si15 -0.00072 0.00046 0.00394
Si16 0.00006 0.00022 -0.00164
Si17 -0.00162 0.00128 -0.00013
Si18 0.00161 -0.00135 -0.00131
Si19 -0.00130 0.00068 0.00005
Si20 0.00032 -0.00083 -0.00256
Si21 0.00142 0.00183 -0.00240
Si22 0.00102 0.00021 -0.00104
Si23 -0.00089 -0.00215 0.00162
Si24 0.00257 -0.00196 -0.00132
Ni1 0.00062 -0.00071 -0.00017
Ni2 -0.00037 0.00011 0.00102
Ni3 -0.00003 -0.00050 -0.00059
Ni4 0.00039 0.00078 0.00147
Ni5 -0.00047 0.00025 -0.00261
Ni6 -0.00107 0.00065 0.00237
Ni7 -0.00109 0.00109 -0.00122
Ni8 0.00098 -0.00108 0.00159
Ni9 -0.00031 0.00004 -0.00107
Ni10 -0.00080 0.00011 -0.00177
Ni11 -0.01112 -0.00768 -0.01095
Ni12 0.00256 -0.00073 -0.00295
Ni13 0.00040 -0.00079 0.00061
Ni14 0.00049 -0.00012 0.00001
Ni15 0.00045 0.00071 -0.00012
Ni16 -0.00020 0.00121 0.00125
Ni17 -0.00002 0.00069 -0.00260
Ni18 -0.00054 0.00022 0.00319
Ni19 -0.00066 0.00032 -0.00116
Ni20 -0.00060 -0.00099 0.00004
Ni21 -0.00009 0.00003 -0.00111
Ni22 0.00044 -0.00143 -0.00175
Ni23 -0.00100 0.00024 -0.00043
Ni24 -0.00008 0.00120 -0.00305
In1 0.00015 -0.00034 -0.00252
In2 0.00063 -0.00016 -0.00065
In3 0.00967 -0.01933 0.01262
In4 -0.00512 0.00015 -0.01078
In5 -0.00143 0.00011 0.00397
In6 -0.00581 -0.00399 0.00309
In7 0.01183 -0.03868 0.01892
In8 -0.00026 -0.00065 0.00114
In9 -0.00031 0.00023 -0.00311
In10 0.00078 -0.00070 -0.00028
In11 0.00545 -0.00101 -0.00674
In12 -0.00368 -0.00123 -0.00070
In13 -0.00116 0.00186 0.00246
In14 -0.01056 0.06620 0.00750
In15 0.00882 0.00531 0.00447
In16 0.00152 0.00079 0.00101

In14 moved by -0.00113 -0.00078 0.01494
Si1 -0.00026 0.00020 -0.00140
Si2 0.00139 -0.00079 0.00574
Si3 -0.00038 -0.00016 0.00343
Si4 0.00008 0.00021 -0.00175
Si5 -0.00172 0.00076 -0.00064
Si6 0.00146 -0.00040 -0.00115
Si7 -0.00104 0.00126 -0.00046
Si8 0.00013 0.00069 -0.00347
Si9 -0.00151 -0.00216 -0.00252
Si10 0.00052 -0.00073 0.00225
Si11 -0.01063 0.00658 0.02610
Si12 -0.00122 0.00091 -0.00365
Si13 0.00022 0.00013 -0.00168
Si14 0.00095 -0.00074 0.00499
Si15 -0.00073 0.00048 0.00404
Si16 0.00003 0.00016 -0.00174
Si17 -0.00160 0.00125 -0.00008
Si18 0.00153 -0.00128 -0.00148
Si19 -0.00139 0.00071 -0.00015
Si20 0.00037 -0.00092 -0.00270
Si21 0.00115 0.00177 -0.00219
Si22 0.00081 -0.00076 0.00187
Si23 0.00078 0.00077 0.00273
Si24 0.00201 -0.00124 -0.00145
Ni1 0.00062 -0.00068 -0.00019
Ni2 -0.00030 0.00010 0.00095
Ni3 -0.00002 -0.00055 -0.00079
Ni4 0.00056 0.00063 0.00188
Ni5 -0.00047 0.00030 -0.00258
Ni6 -0.00109 0.00070 0.00268
Ni7 -0.00107 0.00070 -0.00010
Ni8 0.00095 -0.00118 0.00213
Ni9 -0.00018 -0.00007 -0.00093
Ni10 -0.00102 -0.00006 -0.00166
Ni11 0.01362 0.01517 0.01414
Ni12 0.00035 0.00018 0.00103
Ni13 0.00031 -0.00065 0.00054
Ni14 0.00055 -0.00006 0.00011
Ni15 0.00050 0.00075 -0.00051
Ni16 -0.00019 0.00119 0.00123
Ni17 -0.00012 0.00071 -0.00256
Ni18 -0.00058 0.00016 0.00336
Ni19 -0.00125 -0.00010 -0.00022
Ni20 -0.00076 -0.00078 -0.00003
Ni21 0.00032 0.00002 -0.00124
Ni22 0.00056 -0.00117 -0.00113
Ni23 -0.00088 0.00028 -0.00008
Ni24 0.00054 -0.00016 -0.00478
In1 0.00017 -0.00042 -0.00251
In2 0.00057 -0.00011 -0.00078
In3 0.00970 -0.02544 0.01143
In4 -0.00094 0.00830 0.01314
In5 -0.00237 0.00037 0.00411
In6 -0.00159 -0.00096 0.00237
In7 0.00375 -0.00848 0.01135
In8 0.00045 -0.00125 0.00161
In9 -0.00029 0.00021 -0.00316
In10 0.00077 -0.00070 -0.00030
In11 0.00156 0.00039 -0.00438
In12 -0.00416 -0.00124 -0.00081
In13 -0.00106 0.00193 0.00331
In14 -0.00649 0.00197 -0.07779
In15 -0.00354 0.00137 0.00504
In16 0.00159 0.00194 0.00149

In14 moved by 0.00113 0.00078 -0.01494
Si1 -0.00039 0.00029 -0.00142
Si2 0.00182 -0.00094 0.00574
Si3 -0.00063 0.00012 0.00354
Si4 0.00009 0.00024 -0.00183
Si5 -0.00175 0.00074 -0.00068
Si6 0.00129 -0.00050 -0.00127
Si7 -0.00062 0.00092 -0.00125
Si8 0.00045 0.00038 -0.00420
Si9 -0.00148 -0.00230 -0.00263
Si10 0.00197 -0.00025 -0.00156
Si11 0.00810 -0.00471 -0.01697
Si12 -0.00155 0.00137 -0.00180
Si13 0.00020 0.00015 -0.00177
Si14 0.00112 -0.00105 0.00511
Si15 -0.00070 0.00033 0.00411
Si16 0.00005 0.00014 -0.00165
Si17 -0.00167 0.00127 -0.00031
Si18 0.00171 -0.00137 -0.00144
Si19 -0.00129 0.00075 0.00013
Si20 0.00035 -0.00089 -0.00266
Si21 0.00121 0.00180 -0.00274
Si22 0.00118 -0.00022 -0.00142
Si23 -0.00226 -0.00114 0.00092
Si24 0.00256 -0.00212 -0.00153
Ni1 0.00061 -0.00074 -0.00021
Ni2 -0.00023 0.00016 0.00118
Ni3 -0.00009 -0.00058 -0.00046
Ni4 0.00042 0.00080 0.00173
Ni5 -0.00031 0.00018 -0.00263
Ni6 -0.00113 0.00063 0.00228
Ni7 -0.00096 0.00061 -0.00126
Ni8 0.00103 -0.00093 0.00181
Ni9 -0.00021 0.00046 -0.00121
Ni10 -0.00083 0.00010 -0.00219
Ni11 -0.01236 -0.01569 -0.01531
Ni12 0.00043 0.00006 -0.00262
Ni13 0.00039 -0.00088 0.00064
Ni14 0.00048 -0.00017 -0.00058
Ni15 0.00055 0.00069 0.00003
Ni16 -0.00034 0.00122 0.00133
Ni17 0.00007 0.00065 -0.00261
Ni18 -0.00053 0.00027 0.00323
Ni19 -0.00001 0.00009 -0.00382
Ni20 -0.00072 -0.00106 0.00055
Ni21 -0.00046 0.00031 -0.00160
Ni22 0.00063 -0.00136 -0.00202
Ni23 -0.00083 0.00039 0.00032
Ni24 0.00003 -0.00059 -0.00138
In1 0.00016 -0.00035 -0.00261
In2 0.00067 -0.00006 -0.00071
In3 -0.00147 0.01813 -0.02464
In4 -0.00675 -0.01138 -0.02309
In5 -0.00187 0.00008 0.00322
In6 0.00040 0.00200 0.00504
In7 -0.00183 0.00992 0.00801
In8 0.00022 -0.00025 0.00018
In9 -0.00034 0.00026 -0.00307
In10 0.00069 -0.00072 -0.00032
In11 0.00609 -0.00273 -0.00662
In12 -0.00220 -0.00061 -0.00149
In13 -0.00112 0.00200 0.00159
In14 0.00645 0.00259 0.09021
In15 0.00458 0.00207 0.00425
In16 0.00096 0.00141 0.00242

In15 moved by 0.01500 -0.00001 0.00006
Si1 -0.00030 0.00023 -0.00139
Si2 0.00156 -0.00091 0.00562
Si3 -0.00042 -0.00016 0.00352
Si4 0.00006 0.00027 -0.00183
Si5 -0.00171 0.00074 -0.00069
Si6 0.00132 -0.00037 -0.00108
Si7 -0.00064 0.00175 -0.00069
Si8 0.00025 0.00060 -0.00383
Si9 -0.00151 -0.00221 -0.00260
Si10 0.00316 -0.00156 0.00107
Si11 0.01613 0.00607 0.01351
Si12 -0.00121 0.00109 -0.00262
Si13 0.00019 0.00015 -0.00169
Si14 0.00127 -0.00071 0.00496
Si15 -0.00086 0.00048 0.00423
Si16 0.00003 0.00015 -0.00175
Si17 -0.00165 0.00125 -0.00021
Si18 0.00164 -0.00128 -0.00153
Si19 -0.00173 0.00047 -0.00020
Si20 0.00036 -0.00095 -0.00278
Si21 0.00116 0.00177 -0.00249
Si22 0.00269 -0.00050 -0.00214
Si23 -0.00255 -0.00178 -0.00005
Si24 0.00234 -0.00151 -0.00163
Ni1 0.00060 -0.00075 -0.00014
Ni2 -0.00022 0.00011 0.00082
Ni3 0.00006 -0.00060 -0.00064
Ni4 0.00049 0.00074 0.00191
Ni5 -0.00038 0.00022 -0.00276
Ni6 -0.00112 0.00067 0.00256
Ni7 -0.00110 0.00137 -0.00072
Ni8 0.00095 -0.00095 0.00220
Ni9 0.00002 0.00019 -0.00094
Ni10 -0.00095 -0.00007 -0.00210
Ni11 0.02229 -0.01771 -0.00891
Ni12 0.00047 0.00029 -0.00030
Ni13 0.00034 -0.00075 0.00056
Ni14 0.00059 -0.00010 0.00015
Ni15 0.00054 0.00069 -0.00034
Ni16 -0.00028 0.00125 0.00130
Ni17 0.00000 0.00061 -0.00263
Ni18 -0.00057 0.00025 0.00329
Ni19 -0.00146 -0.00179 -0.00104
Ni20 -0.00070 -0.00088 0.00038
Ni21 -0.00018 0.00015 -0.00149
Ni22 0.00031 -0.00132 -0.00236
Ni23 -0.00089 0.00028 0.00014
Ni24 0.00456 0.00204 -0.00903
In1 0.00019 -0.00038 -0.00253
In2 0.00060 -0.00010 -0.00081
In3 0.00493 -0.00435 -0.00712
In4 -0.00354 -0.00107 -0.00454
In5 -0.00208 0.00019 0.00378
In6 -0.00303 -0.00963 0.00482
In7 0.00586 0.00482 0.01045
In8 0.00021 -0.00088 0.00124
In9 -0.00024 0.00020 -0.00316
In10 0.00075 -0.00067 -0.00029
In11 0.00313 -0.00143 -0.00573
In12 -0.00350 -0.00117 -0.00127
In13 -0.00106 0.00226 0.00270
In14 0.03431 0.00242 0.00461
In15 -0.08096 0.02112 0.01262
In16 0.00146 0.00167 0.00161

In15 moved by -0.01500 0.00001 -0.00006
Si1 -0.00035 0.00027 -0.00144
Si2 0.00165 -0.00082 0.00586
Si3 -0.00059 0.00012 0.00345
Si4 0.00011 0.00019 -0.00175
Si5 -0.00176 0.00075 -0.00064
Si6 0.00142 -0.00054 -0.00134
Si7 -0.00103 0.00043 -0.00102
Si8 0.00034 0.00047 -0.00385
Si9 -0.00149 -0.00224 -0.00254
Si10 -0.00069 0.00055 -0.00042
Si11 -0.01768 -0.00436 -0.00510
Si12 -0.00156 0.00117 -0.00285
Si13 0.00024 0.00013 -0.00176
Si14 0.00081 -0.00107 0.00514
Si15 -0.00057 0.00033 0.00391
Si16 0.00006 0.00015 -0.00163
Si17 -0.00162 0.00127 -0.00018
Si18 0.00160 -0.00137 -0.00139
Si19 -0.00094 0.00099 0.00017
Si20 0.00036 -0.00086 -0.00258
Si21 0.00119 0.00180 -0.00243
Si22 -0.00068 -0.00048 0.00256
Si23 0.00111 0.00152 0.00361
Si24 0.00223 -0.00184 -0.00134
Ni1 0.00064 -0.00067 -0.00026
Ni2 -0.00031 0.00014 0.00132
Ni3 -0.00017 -0.00053 -0.00061
Ni4 0.00050 0.00069 0.00171
Ni5 -0.00040 0.00026 -0.00245
Ni6 -0.00110 0.00066 0.00240
Ni7 -0.00094 -0.00003 -0.00066
Ni8 0.00103 -0.00116 0.00171
Ni9 -0.00041 0.00020 -0.00121
Ni10 -0.00090 0.00012 -0.00175
Ni11 -0.02252 0.01766 0.00785
Ni12 0.00034 -0.00005 -0.00130
Ni13 0.00036 -0.00078 0.00062
Ni14 0.00043 -0.00013 -0.00061
Ni15 0.00050 0.00075 -0.00014
Ni16 -0.00025 0.00116 0.00127
Ni17 -0.00005 0.00075 -0.00253
Ni18 -0.00054 0.00018 0.00329
Ni19 0.00018 0.00176 -0.00321
Ni20 -0.00079 -0.00096 0.00015
Ni21 0.00005 0.00016 -0.00135
Ni22 0.00087 -0.00118 -0.00080
Ni23 -0.00082 0.00037 0.00008
Ni24 -0.00431 -0.00290 0.00320
In1 0.00013 -0.00039 -0.00260
In2 0.00064 -0.00007 -0.00067
In3 0.00355 -0.00378 -0.00557
In4 -0.00397 -0.00156 -0.00458
In5 -0.00218 0.00025 0.00353
In6 0.00183 0.01062 0.00264
In7 -0.00400 -0.00330 0.00904
In8 0.00050 -0.00064 0.00055
In9 -0.00038 0.00026 -0.00307
In10 0.00070 -0.00075 -0.00033
In11 0.00443 -0.00083 -0.00521
In12 -0.00288 -0.00070 -0.00102
In13 -0.00111 0.00167 0.00218
In14 -0.03407 0.00348 0.00764
In15 0.08221 -0.01900 -0.00405
In16 0.00109 0.00169 0.00236

In15 moved by -0.00338 0.01462 -0.00001
Si1 -0.00037 0.00025 -0.00141
Si2 0.00177 -0.00062 0.00585
Si3 -0.00064 0.00003 0.00344
Si4 0.00014 0.00021 -0.00176
Si5 -0.00173 0.00081 -0.00065
Si6 0.00140 -0.00047 -0.00115
Si7 -0.00093 0.00082 -0.00056
Si8 0.00029 0.00061 -0.00391
Si9 -0.00150 -0.00220 -0.00263
Si10 0.00014 0.00095 -0.00022
Si11 -0.00228 -0.00128 0.00518
Si12 -0.00155 0.00128 -0.00270
Si13 0.00023 0.00018 -0.00173
Si14 0.00107 -0.00097 0.00516
Si15 -0.00060 0.00034 0.00402
Si16 0.00003 0.00012 -0.00165
Si17 -0.00165 0.00119 -0.00016
Si18 0.00168 -0.00134 -0.00157
Si19 -0.00100 0.00087 0.00024
Si20 0.00042 -0.00094 -0.00272
Si21 0.00128 0.00183 -0.00234
Si22 0.00041 0.00137 0.00293
Si23 -0.00122 0.01780 -0.00659
Si24 0.00213 -0.00166 -0.00135
Ni1 0.00061 -0.00069 -0.00024
Ni2 -0.00037 0.00007 0.00132
Ni3 -0.00013 -0.00058 -0.00063
Ni4 0.00046 0.00071 0.00177
Ni5 -0.00050 0.00020 -0.00261
Ni6 -0.00113 0.00069 0.00241
Ni7 -0.00083 0.00074 -0.00033
Ni8 0.00101 -0.00116 0.00201
Ni9 -0.00022 0.00038 -0.00101
Ni10 -0.00137 0.00006 -0.00200
Ni11 -0.02202 0.01994 0.00809
Ni12 0.00092 0.00401 0.00296
Ni13 0.00031 -0.00076 0.00056
Ni14 0.00055 -0.00007 -0.00046
Ni15 0.00052 0.00070 -0.00016
Ni16 -0.00024 0.00122 0.00128
Ni17 -0.00006 0.00073 -0.00250
Ni18 -0.00051 0.00018 0.00329
Ni19 -0.00209 -0.00193 -0.00472
Ni20 -0.00069 -0.00093 0.00045
Ni21 -0.00011 -0.00009 -0.00165
Ni22 0.00067 -0.00154 -0.00101
Ni23 -0.00084 0.00037 -0.00022
Ni24 0.00173 -0.00004 -0.00435
In1 0.00016 -0.00032 -0.00263
In2 0.00062 -0.00007 -0.00073
In3 0.00431 -0.00389 -0.00645
In4 -0.00384 -0.00119 -0.00464
In5 -0.00209 0.00020 0.00370
In6 -0.00848 0.03251 -0.00235
In7 0.00386 0.00628 0.00873
In8 0.00038 -0.00093 0.00097
In9 -0.00033 0.00027 -0.00306
In10 0.00073 -0.00073 -0.00029
In11 0.00598 -0.00139 0.00048
In12 -0.00330 -0.00115 -0.00203
In13 -0.00101 0.00209 0.00252
In14 -0.01060 -0.00116 0.00607
In15 0.03923 -0.07354 0.00181
In16 0.00119 0.00162 0.00193

In15 moved by 0.00338 -0.01462 0.00001
Si1 -0.00028 0.00025 -0.00142
Si2 0.00144 -0.00111 0.00563
Si3 -0.00037 -0.00007 0.00353
Si4 0.00002 0.00025 -0.00183
Si5 -0.00174 0.00068 -0.00068
Si6 0.00135 -0.00042 -0.00126
Si7 -0.00075 0.00136 -0.00113
Si8 0.00030 0.00045 -0.00378
Si9 -0.00150 -0.00225 -0.00252
Si10 0.00235 -0.00191 0.00086
Si11 0.00004 0.00271 0.00252
Si12 -0.00123 0.00098 -0.00274
Si13 0.00019 0.00010 -0.00173
Si14 0.00101 -0.00081 0.00494
Si15 -0.00083 0.00047 0.00411
Si16 0.00006 0.00017 -0.00174
Si17 -0.00163 0.00133 -0.00024
Si18 0.00155 -0.00131 -0.00135
Si19 -0.00167 0.00059 -0.00029
Si20 0.00030 -0.00087 -0.00264
Si21 0.00107 0.00173 -0.00259
Si22 0.00160 -0.00237 -0.00251
Si23 -0.00030 -0.01887 0.01100
Si24 0.00245 -0.00170 -0.00164
Ni1 0.00062 -0.00073 -0.00015
Ni2 -0.00017 0.00018 0.00082
Ni3 0.00001 -0.00054 -0.00062
Ni4 0.00052 0.00071 0.00185
Ni5 -0.00028 0.00028 -0.00260
Ni6 -0.00108 0.00064 0.00255
Ni7 -0.00122 0.00059 -0.00105
Ni8 0.00098 -0.00095 0.00191
Ni9 -0.00016 0.00002 -0.00114
Ni10 -0.00049 -0.00002 -0.00185
Ni11 0.02133 -0.02037 -0.00911
Ni12 -0.00003 -0.00357 -0.00419
Ni13 0.00039 -0.00077 0.00062
Ni14 0.00048 -0.00016 0.00001
Ni15 0.00053 0.00073 -0.00032
Ni16 -0.00029 0.00118 0.00130
Ni17 0.00001 0.00064 -0.00266
Ni18 -0.00059 0.00024 0.00330
Ni19 0.00085 0.00197 0.00050
Ni20 -0.00080 -0.00091 0.00009
Ni21 -0.00002 0.00042 -0.00119
Ni22 0.00052 -0.00097 -0.00214
Ni23 -0.00088 0.00029 0.00045
Ni24 -0.00122 -0.00068 -0.00197
In1 0.00017 -0.00045 -0.00249
In2 0.00062 -0.00010 -0.00075
In3 0.00418 -0.00427 -0.00627
In4 -0.00367 -0.00142 -0.00445
In5 -0.00217 0.00022 0.00361
In6 0.00726 -0.03125 0.00911
In7 -0.00199 -0.00473 0.01076
In8 0.00030 -0.00058 0.00082
In9 -0.00030 0.00020 -0.00317
In10 0.00073 -0.00070 -0.00033
In11 0.00155 -0.00088 -0.01153
In12 -0.00308 -0.00073 -0.00025
In13 -0.00116 0.00185 0.00237
In14 0.01026 0.00709 0.00693
In15 -0.03649 0.07639 0.00670
In16 0.00135 0.00174 0.00204

In15 moved by -0.00113 -0.00078 0.01494
Si1 -0.00025 0.00023 -0.00140
Si2 0.00163 -0.00093 0.00600
Si3 -0.00048 0.00001 0.00363
Si4 0.00003 0.00026 -0.00169
Si5 -0.00176 0.00075 -0.00076
Si6 0.00139 -0.00047 -0.00137
Si7 -0.00017 0.00193 0.00054
Si8 0.00016 0.00055 -0.00374
Si9 -0.00165 -0.00225 -0.00243
Si10 0.00203 -0.00177 0.00314
Si11 0.00856 0.00432 0.00867
Si12 -0.00146 0.00087 -0.00314
Si13 0.00020 0.00007 -0.00177
Si14 0.00098 -0.00097 0.00533
Si15 -0.00072 0.00046 0.00408
Si16 0.00012 0.00010 -0.00163
Si17 -0.00163 0.00129 -0.00021
Si18 0.00162 -0.00139 -0.00166
Si19 -0.00184 -0.00021 0.00143
Si20 0.00037 -0.00085 -0.00268
Si21 0.00141 0.00181 -0.00242
Si22 -0.00056 0.00085 0.00471
Si23 -0.00131 -0.01616 0.01064
Si24 0.00238 -0.00172 -0.00125
Ni1 0.00063 -0.00071 -0.00016
Ni2 -0.00024 0.00012 0.00113
Ni3 -0.00002 -0.00050 -0.00064
Ni4 0.00049 0.00062 0.00185
Ni5 -0.00045 0.00034 -0.00257
Ni6 -0.00105 0.00065 0.00248
Ni7 -0.00051 0.00008 -0.00241
Ni8 0.00099 -0.00107 0.00182
Ni9 0.00006 0.00000 -0.00087
Ni10 -0.00083 0.00001 -0.00169
Ni11 -0.00926 0.00755 0.00211
Ni12 -0.00058 0.00417 0.00224
Ni13 0.00035 -0.00077 0.00057
Ni14 0.00055 -0.00022 -0.00007
Ni15 0.00044 0.00072 -0.00033
Ni16 -0.00030 0.00125 0.00136
Ni17 -0.00004 0.00067 -0.00252
Ni18 -0.00059 0.00022 0.00325
Ni19 0.00130 -0.00076 0.01882
Ni20 -0.00080 -0.00076 0.00028
Ni21 -0.00057 0.00059 -0.00217
Ni22 0.00032 -0.00100 -0.00264
Ni23 -0.00094 0.00015 -0.00009
Ni24 -0.00720 -0.00115 0.00380
In1 0.00016 -0.00037 -0.00258
In2 0.00057 -0.00011 -0.00076
In3 0.00363 -0.00470 -0.00622
In4 -0.00445 -0.00129 -0.00488
In5 -0.00231 0.00015 0.00414
In6 -0.00119 0.00039 0.00396
In7 0.00014 0.00022 0.00861
In8 0.00061 -0.00115 0.00147
In9 -0.00026 0.00015 -0.00313
In10 0.00067 -0.00062 -0.00023
In11 0.00648 0.00239 0.00383
In12 -0.00367 -0.00250 -0.00034
In13 -0.00123 0.00246 0.00331
In14 -0.00556 0.00272 0.00685
In15 0.01432 0.00370 -0.06215
In16 0.00125 0.00159 0.00250

In15 moved by 0.00113 0.00078 -0.01494
Si1 -0.00040 0.00027 -0.00143
Si2 0.00158 -0.00080 0.00549
Si3 -0.00053 -0.00005 0.00334
Si4 0.00013 0.00020 -0.00190
Si5 -0.00171 0.00074 -0.00057
Si6 0.00135 -0.00043 -0.00104
Si7 -0.00149 0.00027 -0.00220
Si8 0.00043 0.00052 -0.00395
Si9 -0.00135 -0.00220 -0.00272
Si10 0.00045 0.00077 -0.00245
Si11 -0.01039 -0.00274 -0.00079
Si12 -0.00130 0.00140 -0.00233
Si13 0.00023 0.00021 -0.00169
Si14 0.00110 -0.00081 0.00478
Si15 -0.00071 0.00035 0.00406
Si16 -0.00003 0.00020 -0.00176
Si17 -0.00165 0.00123 -0.00018
Si18 0.00162 -0.00126 -0.00125
Si19 -0.00085 0.00164 -0.00143
Si20 0.00035 -0.00096 -0.00269
Si21 0.00094 0.00176 -0.00251
Si22 0.00254 -0.00181 -0.00423
Si23 -0.00016 0.01516 -0.00672
Si24 0.00220 -0.00164 -0.00176
Ni1 0.00061 -0.00072 -0.00023
Ni2 -0.00029 0.00014 0.00100
Ni3 -0.00009 -0.00063 -0.00060
Ni4 0.00049 0.00081 0.00179
Ni5 -0.00033 0.00015 -0.00264
Ni6 -0.00116 0.00068 0.00248
Ni7 -0.00152 0.00125 0.00102
Ni8 0.00100 -0.00103 0.00212
Ni9 -0.00044 0.00039 -0.00127
Ni10 -0.00103 0.00002 -0.00217
Ni11 0.00979 -0.00863 -0.00385
Ni12 0.00142 -0.00370 -0.00365
Ni13 0.00035 -0.00076 0.00061
Ni14 0.00048 -0.00001 -0.00039
Ni15 0.00060 0.00072 -0.00015
Ni16 -0.00023 0.00115 0.00121
Ni17 -0.00002 0.00069 -0.00264
Ni18 -0.00052 0.00021 0.00334
Ni19 -0.00233 0.00063 -0.02136
Ni20 -0.00069 -0.00108 0.00025
Ni21 0.00043 -0.00026 -0.00068
Ni22 0.00087 -0.00151 -0.00052
Ni23 -0.00077 0.00050 0.00032
Ni24 0.00726 0.00028 -0.00975
In1 0.00016 -0.00040 -0.00254
In2 0.00067 -0.00007 -0.00073
In3 0.00487 -0.00342 -0.00649
In4 -0.00305 -0.00133 -0.00425
In5 -0.00194 0.00028 0.00316
In6 -0.00004 0.00065 0.00361
In7 0.00175 0.00133 0.01088
In8 0.00007 -0.00033 0.00034
In9 -0.00036 0.00031 -0.00310
In10 0.00078 -0.00080 -0.00039
In11 0.00094 -0.00497 -0.01539
In12 -0.00271 0.00065 -0.00199
In13 -0.00094 0.00147 0.00158
In14 0.00541 0.00317 0.00626
In15 -0.01307 0.00038 0.06930
In16 0.00128 0.00177 0.00146

In16 moved by 0.01500 -0.00001 0.00006
Si1 -0.00030 0.00030 -0.00160
Si2 0.00161 -0.00092 0.00575
Si3 -0.00057 0.00001 0.00347
Si4 0.00006 0.00025 -0.00186
Si5 -0.00173 0.00074 -0.00066
Si6 0.00136 -0.00044 -0.00124
Si7 -0.00074 0.00102 -0.00072
Si8 0.00050 0.00066 -0.00472
Si9 -0.00212 -0.00311 -0.00322
Si10 0.00132 -0.00044 0.00046
Si11 -0.00098 0.00083 0.00409
Si12 -0.00293 -0.00071 -0.01608
Si13 0.00018 0.00020 -0.00169
Si14 0.00106 -0.00090 0.00500
Si15 -0.00070 0.00042 0.00412
Si16 0.00011 0.00006 -0.00175
Si17 -0.00168 0.00133 -0.00035
Si18 0.00161 -0.00127 -0.00147
Si19 -0.00138 0.00079 0.00003
Si20 0.00061 -0.00096 -0.00258
Si21 0.00168 0.00231 -0.00150
Si22 0.00087 -0.00050 0.00032
Si23 -0.00083 -0.00025 0.00193
Si24 0.00385 -0.00210 -0.00163
Ni1 0.00062 -0.00071 0.00017
Ni2 -0.00024 0.00012 0.00105
Ni3 0.00019 -0.00047 -0.00053
Ni4 0.00076 0.00074 0.00211
Ni5 -0.00037 0.00024 -0.00255
Ni6 -0.00106 0.00072 0.00246
Ni7 -0.00097 0.00062 -0.00108
Ni8 0.00123 -0.00068 0.00271
Ni9 -0.00023 0.00016 -0.00128
Ni10 -0.00085 -0.00007 -0.00196
Ni11 0.00028 -0.00058 -0.00075
Ni12 0.00038 0.00012 -0.00098
Ni13 0.00038 -0.00075 0.00065
Ni14 0.00045 -0.00005 -0.00022
Ni15 0.00039 0.00078 0.00025
Ni16 -0.00030 0.00135 0.00115
Ni17 -0.00003 0.00069 -0.00251
Ni18 -0.00055 0.00019 0.00342
Ni19 -0.00055 -0.00009 -0.00262
Ni20 -0.00121 -0.00138 -0.00121
Ni21 -0.00008 0.00019 -0.00148
Ni22 0.00061 -0.00125 -0.00158
Ni23 -0.00165 -0.00055 0.00489
Ni24 0.00032 -0.00041 -0.00331
In1 0.00022 -0.00043 -0.00257
In2 0.00060 -0.00001 -0.00083
In3 0.00260 -0.00491 -0.00883
In4 -0.00587 0.00001 -0.00635
In5 -0.00508 -0.01325 0.00508
In6 -0.00110 0.00071 0.00374
In7 0.00116 0.00087 0.00993
In8 0.00319 0.00405 0.00088
In9 -0.00030 0.00020 -0.00314
In10 0.00068 -0.00073 -0.00038
In11 0.00508 -0.00111 -0.00494
In12 0.00216 -0.00089 0.00166
In13 0.03259 0.00240 0.00475
In14 0.00028 0.00280 0.00683
In15 0.00078 0.00168 0.00470
In16 -0.03536 0.01238 0.00852

In16 moved by -0.01500 0.00001 -0.00006
Si1 -0.00034 0.00019 -0.00122
Si2 0.00161 -0.00081 0.00573
Si3 -0.00045 -0.00005 0.00351
Si4 0.00011 0.00021 -0.00173
Si5 -0.00174 0.00075 -0.00067
Si6 0.00139 -0.00046 -0.00118
Si7 -0.00093 0.00117 -0.00098
Si8 0.00007 0.00041 -0.00294
Si9 -0.00090 -0.00133 -0.00193
Si10 0.00116 -0.00055 0.00017
Si11 -0.00113 0.00067 0.00370
Si12 0.00005 0.00297 0.01059
Si13 0.00025 0.00008 -0.00176
Si14 0.00102 -0.00088 0.00509
Si15 -0.00073 0.00040 0.00402
Si16 -0.00002 0.00024 -0.00164
Si17 -0.00160 0.00119 -0.00005
Si18 0.00163 -0.00139 -0.00145
Si19 -0.00130 0.00066 -0.00007
Si20 0.00010 -0.00085 -0.00280
Si21 0.00066 0.00126 -0.00344
Si22 0.00113 -0.00049 0.00011
Si23 -0.00064 -0.00015 0.00173
Si24 0.00071 -0.00125 -0.00137
Ni1 0.00062 -0.00071 -0.00057
Ni2 -0.00029 0.00013 0.00109
Ni3 -0.00030 -0.00066 -0.00072
Ni4 0.00021 0.00068 0.00151
Ni5 -0.00041 0.00025 -0.00266
Ni6 -0.00116 0.00061 0.00250
Ni7 -0.00106 0.00072 -0.00032
Ni8 0.00074 -0.00144 0.00122
Ni9 -0.00016 0.00024 -0.00086
Ni10 -0.00101 0.00011 -0.00189
Ni11 0.00042 -0.00062 -0.00090
Ni12 0.00041 0.00012 -0.00060
Ni13 0.00032 -0.00078 0.00052
Ni14 0.00057 -0.00017 -0.00023
Ni15 0.00066 0.00065 -0.00073
Ni16 -0.00023 0.00105 0.00142
Ni17 -0.00003 0.00068 -0.00265
Ni18 -0.00056 0.00023 0.00317
Ni19 -0.00068 0.00008 -0.00151
Ni20 -0.00025 -0.00046 0.00172
Ni21 -0.00005 0.00013 -0.00137
Ni22 0.00059 -0.00126 -0.00159
Ni23 -0.00005 0.00121 -0.00476
Ni24 0.00018 -0.00029 -0.00300
In1 0.00011 -0.00033 -0.00256
In2 0.00064 -0.00016 -0.00066
In3 0.00593 -0.00331 -0.00399
In4 -0.00162 -0.00247 -0.00287
In5 0.00091 0.01365 0.00225
In6 -0.00010 0.00031 0.00368
In7 0.00073 0.00068 0.00957
In8 -0.00246 -0.00550 0.00090
In9 -0.00032 0.00027 -0.00310
In10 0.00078 -0.00069 -0.00024
In11 0.00247 -0.00120 -0.00606
In12 -0.00845 -0.00091 -0.00372
In13 -0.03511 0.00127 -0.00062
In14 -0.00059 0.00309 0.00614
In15 0.00042 0.00176 0.00470
In16 0.03806 -0.00895 -0.00364

In16 moved by -0.00338 0.01462 -0.00001
Si1 -0.00024 0.00024 -0.00125
Si2 0.00160 -0.00084 0.00577
Si3 -0.00052 -0.00003 0.00343
Si4 -0.00002 0.00028 -0.00175
Si5 -0.00177 0.00070 -0.00057
Si6 0.00136 -0.00050 -0.00116
Si7 -0.00081 0.00117 -0.00088
Si8 0.00015 0.00112 -0.00310
Si9 -0.00131 -0.00201 -0.00405
Si10 0.00121 -0.00046 0.00025
Si11 -0.00097 0.00058 0.00348
Si12 -0.00324 0.00171 0.01318
Si13 0.00026 0.00005 -0.00175
Si14 0.00095 -0.00087 0.00508
Si15 -0.00068 0.00039 0.00405
Si16 0.00007 0.00010 -0.00156
Si17 -0.00159 0.00124 -0.00022
Si18 0.00167 -0.00135 -0.00139
Si19 -0.00123 0.00051 -0.00018
Si20 0.00019 -0.00092 -0.00288
Si21 0.00049 0.00156 -0.00171
Si22 0.00098 -0.00034 0.00011
Si23 -0.00071 0.00005 0.00186
Si24 0.00190 -0.00066 -0.00194
Ni1 0.00067 -0.00071 -0.00032
Ni2 -0.00022 0.00014 0.00105
Ni3 -0.00005 -0.00054 -0.00068
Ni4 0.00058 0.00071 0.00190
Ni5 -0.00043 0.00029 -0.00263
Ni6 -0.00109 0.00069 0.00252
Ni7 -0.00098 0.00047 -0.00005
Ni8 0.00076 -0.00170 0.00316
Ni9 -0.00014 0.00027 -0.00100
Ni10 -0.00091 -0.00001 -0.00175
Ni11 0.00030 -0.00060 -0.00050
Ni12 0.00045 0.00024 -0.00076
Ni13 0.00028 -0.00074 0.00023
Ni14 0.00054 -0.00016 -0.00029
Ni15 0.00055 0.00087 -0.00063
Ni16 -0.00011 0.00149 0.00114
Ni17 -0.00005 0.00066 -0.00262
Ni18 -0.00057 0.00021 0.00326
Ni19 -0.00080 0.00016 -0.00187
Ni20 -0.00054 -0.00027 -0.00104
Ni21 -0.00011 0.00020 -0.00147
Ni22 0.00054 -0.00124 -0.00167
Ni23 -0.00137 -0.00022 -0.00343
Ni24 0.00029 -0.00019 -0.00256
In1 0.00010 -0.00032 -0.00256
In2 0.00062 -0.00013 -0.00075
In3 0.00405 -0.00514 0.00253
In4 -0.00198 0.01240 -0.02095
In5 -0.01405 0.04440 -0.00286
In6 -0.00026 0.00068 0.00346
In7 0.00064 0.00088 0.00931
In8 0.00581 0.00300 0.00108
In9 -0.00030 0.00024 -0.00306
In10 0.00078 -0.00069 -0.00026
In11 0.00271 -0.00078 -0.00585
In12 -0.00344 -0.00210 -0.00101
In13 -0.01034 -0.00236 0.00276
In14 -0.00023 0.00388 0.00672
In15 0.00055 0.00166 0.00461
In16 0.01997 -0.05736 0.00402

In16 moved by 0.00338 -0.01462 0.00001
Si1 -0.00041 0.00026 -0.00158
Si2 0.00161 -0.00090 0.00572
Si3 -0.00049 -0.00001 0.00354
Si4 0.00019 0.00018 -0.00184
Si5 -0.00170 0.00079 -0.00076
Si6 0.00139 -0.00040 -0.00125
Si7 -0.00086 0.00101 -0.00081
Si8 0.00043 -0.00005 -0.00458
Si9 -0.00170 -0.00242 -0.00109
Si10 0.00127 -0.00053 0.00040
Si11 -0.00114 0.00093 0.00430
Si12 0.00043 0.00061 -0.01875
Si13 0.00016 0.00023 -0.00170
Si14 0.00113 -0.00092 0.00502
Si15 -0.00075 0.00043 0.00409
Si16 0.00001 0.00020 -0.00183
Si17 -0.00169 0.00128 -0.00017
Si18 0.00157 -0.00130 -0.00153
Si19 -0.00145 0.00094 0.00015
Si20 0.00053 -0.00089 -0.00250
Si21 0.00186 0.00201 -0.00322
Si22 0.00102 -0.00064 0.00032
Si23 -0.00076 -0.00046 0.00181
Si24 0.00265 -0.00267 -0.00105
Ni1 0.00057 -0.00071 -0.00008
Ni2 -0.00032 0.00012 0.00109
Ni3 -0.00006 -0.00059 -0.00057
Ni4 0.00040 0.00072 0.00172
Ni5 -0.00035 0.00019 -0.00258
Ni6 -0.00113 0.00064 0.00244
Ni7 -0.00105 0.00086 -0.00136
Ni8 0.00122 -0.00045 0.00072
Ni9 -0.00025 0.00012 -0.00114
Ni10 -0.00095 0.00005 -0.00210
Ni11 0.00041 -0.00061 -0.00114
Ni12 0.00035 0.00001 -0.00082
Ni13 0.00042 -0.00079 0.00095
Ni14 0.00049 -0.00007 -0.00017
Ni15 0.00050 0.00057 0.00015
Ni16 -0.00042 0.00091 0.00142
Ni17 0.00000 0.00071 -0.00255
Ni18 -0.00054 0.00021 0.00333
Ni19 -0.00044 -0.00017 -0.00227
Ni20 -0.00095 -0.00156 0.00161
Ni21 -0.00003 0.00012 -0.00138
Ni22 0.00065 -0.00127 -0.00149
Ni23 -0.00033 0.00089 0.00367
Ni24 0.00021 -0.00052 -0.00375
In1 0.00022 -0.00045 -0.00256
In2 0.00062 -0.00004 -0.00074
In3 0.00447 -0.00308 -0.01512
In4 -0.00567 -0.01539 0.01253
In5 0.00955 -0.04293 0.00927
In6 -0.00095 0.00034 0.00396
In7 0.00125 0.00066 0.01017
In8 -0.00503 -0.00449 0.00069
In9 -0.00032 0.00022 -0.00317
In10 0.00067 -0.00073 -0.00037
In11 0.00484 -0.00152 -0.00516
In12 -0.00298 0.00022 -0.00131
In13 0.00831 0.00632 0.00216
In14 -0.00009 0.00203 0.00625
In15 0.00065 0.00178 0.00479
In16 -0.01723 0.05999 0.00022

In16 moved by -0.00113 -0.00078 0.01494
Si1 -0.00058 0.00047 -0.00164
Si2 0.00169 -0.00082 0.00584
Si3 -0.00055 -0.00012 0.00362
Si4 0.00012 0.00023 -0.00168
Si5 -0.00163 0.00063 -0.00066
Si6 0.00138 -0.00045 -0.00115
Si7 -0.00097 0.00123 -0.00056
Si8 -0.00005 0.00067 -0.00270
Si9 -0.00252 -0.00334 0.00137
Si10 0.00118 -0.00068 0.00034
Si11 -0.00090 0.00090 0.00293
Si12 -0.01291 0.01404 0.03071
Si13 0.00006 0.00024 -0.00192
Si14 0.00097 -0.00098 0.00514
Si15 -0.00068 0.00042 0.00412
Si16 0.00012 0.00008 -0.00158
Si17 -0.00164 0.00126 -0.00015
Si18 0.00177 -0.00138 -0.00135
Si19 -0.00128 0.00061 0.00011
Si20 0.00056 -0.00115 -0.00216
Si21 0.00201 0.00306 0.00069
Si22 0.00107 -0.00022 0.00019
Si23 -0.00085 -0.00014 0.00202
Si24 0.00220 -0.00233 -0.00116
Ni1 0.00050 -0.00075 -0.00035
Ni2 -0.00023 0.00012 0.00111
Ni3 -0.00012 -0.00077 -0.00047
Ni4 0.00055 0.00057 0.00227
Ni5 -0.00044 0.00029 -0.00255
Ni6 -0.00117 0.00072 0.00248
Ni7 -0.00100 0.00075 -0.00023
Ni8 0.00088 -0.00225 0.00396
Ni9 -0.00010 0.00024 -0.00115
Ni10 -0.00101 0.00005 -0.00201
Ni11 0.00065 -0.00043 0.00007
Ni12 0.00043 0.00021 -0.00063
Ni13 0.00032 -0.00063 0.00039
Ni14 0.00049 -0.00010 -0.00034
Ni15 0.00078 0.00082 0.00018
Ni16 -0.00026 0.00112 0.00173
Ni17 -0.00002 0.00069 -0.00257
Ni18 -0.00059 0.00019 0.00330
Ni19 -0.00074 0.00006 -0.00251
Ni20 -0.00017 -0.00063 0.00279
Ni21 -0.00011 0.00011 -0.00182
Ni22 0.00064 -0.00121 -0.00165
Ni23 0.00311 -0.00205 0.00547
Ni24 0.00016 -0.00039 -0.00291
In1 0.00016 -0.00040 -0.00257
In2 0.00063 -0.00007 -0.00071
In3 0.00012 0.00783 0.01930
In4 -0.00519 -0.02279 0.01028
In5 0.00118 -0.00694 0.00312
In6 -0.00087 0.00026 0.00451
In7 0.00089 0.00056 0.00984
In8 0.00037 -0.00080 -0.00032
In9 -0.00031 0.00024 -0.00305
In10 0.00071 -0.00072 -0.00028
In11 0.00338 -0.00090 -0.00488
In12 -0.00041 -0.00022 0.00062
In13 -0.00163 0.00191 0.00105
In14 -0.00020 0.00391 0.00606
In15 0.00021 0.00158 0.00519
In16 0.00984 0.00758 -0.09314

In16 moved by 0.00113 0.00078 -0.01494
Si1 -0.00007 0.00003 -0.00119
Si2 0.00152 -0.00091 0.00564
Si3 -0.00046 0.00008 0.00336
Si4 0.00005 0.00022 -0.00192
Si5 -0.00184 0.00086 -0.00066
Si6 0.00136 -0.00045 -0.00128
Si7 -0.00070 0.00095 -0.00115
Si8 0.00063 0.00041 -0.00497
Si9 -0.00046 -0.00108 -0.00658
Si10 0.00131 -0.00030 0.00031
Si11 -0.00121 0.00059 0.00485
Si12 0.01086 -0.01261 -0.03819
Si13 0.00036 0.00004 -0.00154
Si14 0.00111 -0.00080 0.00496
Si15 -0.00075 0.00039 0.00402
Si16 -0.00004 0.00022 -0.00181
Si17 -0.00163 0.00126 -0.00024
Si18 0.00147 -0.00127 -0.00156
Si19 -0.00140 0.00084 -0.00015
Si20 0.00016 -0.00065 -0.00326
Si21 0.00032 0.00047 -0.00566
Si22 0.00093 -0.00077 0.00024
Si23 -0.00063 -0.00026 0.00164
Si24 0.00237 -0.00101 -0.00180
Ni1 0.00074 -0.00067 -0.00004
Ni2 -0.00030 0.00013 0.00102
Ni3 0.00002 -0.00036 -0.00077
Ni4 0.00042 0.00085 0.00134
Ni5 -0.00034 0.00019 -0.00265
Ni6 -0.00105 0.00061 0.00249
Ni7 -0.00103 0.00058 -0.00116
Ni8 0.00109 0.00012 -0.00006
Ni9 -0.00030 0.00016 -0.00099
Ni10 -0.00085 -0.00001 -0.00184
Ni11 0.00007 -0.00077 -0.00169
Ni12 0.00037 0.00004 -0.00096
Ni13 0.00038 -0.00089 0.00079
Ni14 0.00054 -0.00013 -0.00012
Ni15 0.00028 0.00061 -0.00066
Ni16 -0.00027 0.00128 0.00083
Ni17 -0.00003 0.00068 -0.00259
Ni18 -0.00052 0.00023 0.00328
Ni19 -0.00050 -0.00008 -0.00160
Ni20 -0.00129 -0.00120 -0.00228
Ni21 -0.00003 0.00021 -0.00103
Ni22 0.00055 -0.00130 -0.00150
Ni23 -0.00518 0.00292 -0.00604
Ni24 0.00033 -0.00032 -0.00342
In1 0.00016 -0.00037 -0.00256
In2 0.00062 -0.00010 -0.00078
In3 0.00818 -0.01536 -0.03075
In4 -0.00236 0.01940 -0.01893
In5 -0.00545 0.00741 0.00435
In6 -0.00033 0.00076 0.00292
In7 0.00098 0.00097 0.00960
In8 0.00030 -0.00073 0.00210
In9 -0.00031 0.00022 -0.00318
In10 0.00075 -0.00070 -0.00034
In11 0.00414 -0.00139 -0.00612
In12 -0.00591 -0.00163 -0.00293
In13 -0.00044 0.00202 0.00399
In14 -0.00011 0.00198 0.00696
In15 0.00099 0.00186 0.00421
In16 -0.00754 -0.00346 0.09807
```

### The stretched cell

Its vectors, as rows in Å, are:

```
 6.0536  -0.0006   0.0241
-1.3633   5.9131  -0.0054
-2.0681  -1.4143  27.3577
```

It returned this stress in GPa, positive in tension:

```
 1.2213   0.0194  -0.0022
 0.0194   1.2011  -0.0055
-0.0022  -0.0055   1.1993
```

So its pressure is -1.2067 GPa from the relaxed cell's -0.0005, at a volume +1.20% from it. The largest force left on an atom is 5.2 meV/Å. Its displaced cells returned these forces in eV/Å, with the shifts in Å:

```
at rest
Si1 0.00101 -0.00093 0.00159
Si2 -0.00090 0.00131 -0.00391
Si3 0.00049 -0.00055 -0.00200
Si4 -0.00107 0.00077 -0.00008
Si5 0.00082 -0.00097 0.00126
Si6 -0.00101 0.00113 0.00027
Si7 0.00176 -0.00208 0.00108
Si8 -0.00112 0.00150 0.00333
Si9 0.00113 0.00070 0.00269
Si10 0.00073 0.00050 0.00184
Si11 0.00048 -0.00107 0.00145
Si12 0.00182 -0.00154 -0.00195
Si13 0.00099 -0.00080 0.00180
Si14 -0.00156 0.00090 -0.00492
Si15 0.00140 -0.00190 -0.00187
Si16 -0.00057 0.00078 0.00021
Si17 -0.00021 -0.00012 0.00164
Si18 -0.00063 0.00155 0.00071
Si19 0.00134 -0.00071 0.00125
Si20 -0.00195 0.00093 0.00268
Si21 -0.00016 -0.00112 0.00285
Si22 -0.00047 -0.00125 0.00116
Si23 -0.00039 0.00042 0.00004
Si24 -0.00041 -0.00056 -0.00445
Ni1 -0.00020 0.00058 0.00025
Ni2 0.00102 -0.00046 0.00145
Ni3 0.00008 0.00094 -0.00196
Ni4 0.00043 0.00038 -0.00050
Ni5 0.00065 -0.00022 -0.00099
Ni6 -0.00042 0.00004 0.00084
Ni7 -0.00081 -0.00006 0.00208
Ni8 -0.00070 -0.00234 -0.00428
Ni9 0.00053 -0.00043 0.00032
Ni10 0.00011 -0.00136 -0.00036
Ni11 0.00063 -0.00026 0.00332
Ni12 -0.00074 0.00134 -0.00054
Ni13 -0.00071 0.00016 0.00100
Ni14 0.00068 0.00058 0.00061
Ni15 -0.00006 0.00009 -0.00275
Ni16 0.00052 -0.00002 -0.00013
Ni17 0.00063 -0.00037 -0.00121
Ni18 -0.00081 -0.00017 0.00039
Ni19 -0.00010 -0.00026 -0.00017
Ni20 -0.00021 0.00086 -0.00326
Ni21 -0.00068 0.00092 0.00048
Ni22 -0.00186 0.00031 0.00005
Ni23 0.00076 0.00073 -0.00187
Ni24 -0.00134 0.00044 -0.00116
In1 0.00058 -0.00058 0.00186
In2 -0.00003 0.00015 0.00092
In3 0.00011 -0.00346 0.00012
In4 -0.00009 -0.00180 -0.00493
In5 0.00012 0.00139 -0.00157
In6 0.00007 0.00297 0.00235
In7 0.00049 0.00196 0.00439
In8 0.00073 -0.00013 -0.00287
In9 0.00035 0.00011 0.00193
In10 0.00011 -0.00066 0.00055
In11 -0.00136 -0.00058 -0.00039
In12 0.00026 0.00004 -0.00151
In13 -0.00093 -0.00121 -0.00267
In14 0.00044 0.00278 0.00360
In15 -0.00005 -0.00006 0.00223
In16 0.00025 0.00076 -0.00233

Si1 moved by 0.01500 0.00000 0.00006
Si1 -0.14078 -0.07251 0.02216
Si2 -0.00097 0.00130 -0.00381
Si3 0.00056 -0.00059 -0.00204
Si4 0.00963 -0.00058 -0.00036
Si5 0.00503 0.00117 0.00203
Si6 -0.00103 0.00132 0.00075
Si7 0.00183 -0.00207 0.00113
Si8 0.01022 -0.00046 0.00080
Si9 0.00074 0.00170 -0.00110
Si10 0.00077 0.00049 0.00187
Si11 0.00045 -0.00111 0.00155
Si12 0.00183 -0.00133 -0.00246
Si13 0.00547 0.00905 0.00194
Si14 -0.00159 0.00088 -0.00499
Si15 0.00144 -0.00186 -0.00185
Si16 -0.00306 -0.00075 -0.00055
Si17 -0.00018 -0.00291 -0.00592
Si18 -0.00068 0.00170 0.00094
Si19 0.00129 -0.00077 0.00128
Si20 0.00584 0.00367 0.00151
Si21 -0.00079 -0.00059 0.00637
Si22 -0.00055 -0.00124 0.00121
Si23 -0.00040 0.00041 0.00010
Si24 -0.00002 0.00001 -0.00382
Ni1 0.00850 0.00957 0.01201
Ni2 0.00097 -0.00024 0.00157
Ni3 0.05067 0.01914 -0.02126
Ni4 0.03960 0.01221 0.01133
Ni5 0.00077 -0.00038 -0.00128
Ni6 -0.00011 0.00225 -0.00352
Ni7 -0.00083 -0.00004 0.00197
Ni8 0.00021 -0.00303 -0.00480
Ni9 0.00049 -0.00039 0.00040
Ni10 0.00013 -0.00135 -0.00045
Ni11 0.00066 -0.00030 0.00331
Ni12 -0.00070 0.00133 -0.00052
Ni13 0.00592 0.00873 -0.00948
Ni14 0.00068 0.00051 0.00060
Ni15 -0.00026 0.00808 0.00191
Ni16 0.00170 0.00252 -0.00248
Ni17 0.00057 -0.00028 -0.00178
Ni18 -0.00158 -0.00050 -0.00002
Ni19 -0.00015 -0.00020 -0.00017
Ni20 -0.00049 0.00247 -0.00357
Ni21 -0.00072 0.00095 0.00050
Ni22 -0.00178 0.00029 0.00010
Ni23 0.00067 0.00100 -0.00142
Ni24 -0.00131 0.00043 -0.00124
In1 0.00055 -0.00075 0.00246
In2 0.00006 0.00075 0.00220
In3 0.00016 -0.00334 0.00023
In4 -0.00009 -0.00186 -0.00484
In5 0.00024 0.00135 -0.00155
In6 0.00008 0.00295 0.00227
In7 0.00054 0.00197 0.00441
In8 0.00063 -0.00001 -0.00308
In9 0.00090 -0.00009 0.00119
In10 -0.00043 -0.00045 -0.00074
In11 -0.00136 -0.00058 -0.00037
In12 0.00020 0.00005 -0.00150
In13 -0.00082 -0.00115 -0.00257
In14 0.00045 0.00270 0.00366
In15 -0.00003 -0.00010 0.00230
In16 0.00028 0.00084 -0.00254

Si1 moved by -0.01500 0.00000 -0.00006
Si1 0.14342 0.07086 -0.02089
Si2 -0.00083 0.00133 -0.00401
Si3 0.00042 -0.00051 -0.00196
Si4 -0.01177 0.00207 0.00004
Si5 -0.00338 -0.00310 0.00041
Si6 -0.00098 0.00093 -0.00019
Si7 0.00169 -0.00208 0.00103
Si8 -0.01260 0.00392 0.00625
Si9 0.00159 -0.00032 0.00648
Si10 0.00070 0.00051 0.00181
Si11 0.00051 -0.00104 0.00136
Si12 0.00181 -0.00173 -0.00146
Si13 -0.00349 -0.01065 0.00165
Si14 -0.00152 0.00092 -0.00486
Si15 0.00135 -0.00194 -0.00190
Si16 0.00191 0.00233 0.00100
Si17 -0.00031 0.00260 0.00911
Si18 -0.00058 0.00140 0.00048
Si19 0.00139 -0.00066 0.00123
Si20 -0.00981 -0.00207 0.00402
Si21 0.00043 -0.00165 -0.00067
Si22 -0.00038 -0.00125 0.00113
Si23 -0.00037 0.00044 -0.00003
Si24 -0.00080 -0.00112 -0.00508
Ni1 -0.00897 -0.00884 -0.01187
Ni2 0.00107 -0.00067 0.00133
Ni3 -0.05395 -0.01873 0.01907
Ni4 -0.03576 -0.01046 -0.01107
Ni5 0.00053 -0.00006 -0.00071
Ni6 -0.00079 -0.00210 0.00516
Ni7 -0.00079 -0.00008 0.00221
Ni8 -0.00160 -0.00166 -0.00374
Ni9 0.00059 -0.00047 0.00024
Ni10 0.00008 -0.00137 -0.00028
Ni11 0.00060 -0.00022 0.00332
Ni12 -0.00076 0.00136 -0.00056
Ni13 -0.00695 -0.00779 0.01090
Ni14 0.00068 0.00066 0.00062
Ni15 -0.00008 -0.00836 -0.00761
Ni16 -0.00061 -0.00222 0.00209
Ni17 0.00069 -0.00047 -0.00063
Ni18 -0.00004 0.00017 0.00076
Ni19 -0.00004 -0.00033 -0.00016
Ni20 0.00007 -0.00074 -0.00296
Ni21 -0.00064 0.00089 0.00045
Ni22 -0.00193 0.00032 0.00001
Ni23 0.00084 0.00047 -0.00235
Ni24 -0.00136 0.00043 -0.00109
In1 0.00061 -0.00043 0.00126
In2 -0.00013 -0.00046 -0.00037
In3 0.00007 -0.00357 0.00002
In4 -0.00010 -0.00175 -0.00500
In5 -0.00001 0.00143 -0.00157
In6 0.00006 0.00299 0.00244
In7 0.00044 0.00194 0.00437
In8 0.00084 -0.00025 -0.00268
In9 -0.00019 0.00032 0.00268
In10 0.00065 -0.00085 0.00183
In11 -0.00135 -0.00057 -0.00040
In12 0.00033 0.00002 -0.00151
In13 -0.00105 -0.00126 -0.00277
In14 0.00043 0.00286 0.00355
In15 -0.00007 -0.00002 0.00216
In16 0.00023 0.00068 -0.00211

Si1 moved by -0.00337 0.01462 -0.00001
Si1 -0.03689 -0.15461 -0.02250
Si2 -0.00091 0.00131 -0.00386
Si3 0.00041 -0.00048 -0.00199
Si4 -0.00186 -0.00196 0.00071
Si5 0.00204 0.00359 0.00046
Si6 -0.00088 0.00108 0.00007
Si7 0.00174 -0.00209 0.00105
Si8 -0.00602 0.01202 0.00624
Si9 0.00174 0.00018 -0.00087
Si10 0.00072 0.00051 0.00182
Si11 0.00051 -0.00107 0.00143
Si12 0.00206 -0.00138 -0.00139
Si13 0.00958 0.00587 0.00171
Si14 -0.00157 0.00084 -0.00504
Si15 0.00142 -0.00189 -0.00191
Si16 -0.00431 0.01095 0.00030
Si17 -0.00309 -0.00078 0.00914
Si18 -0.00045 0.00157 0.00024
Si19 0.00134 -0.00071 0.00121
Si20 -0.00087 0.00905 0.00407
Si21 0.00086 -0.00142 0.00678
Si22 -0.00043 -0.00127 0.00115
Si23 -0.00042 0.00046 -0.00002
Si24 0.00008 0.00003 -0.00514
Ni1 0.00616 0.00893 0.01056
Ni2 0.00123 -0.00047 0.00133
Ni3 0.00839 0.00280 -0.00683
Ni4 0.00232 0.00202 0.00179
Ni5 0.00077 -0.00022 -0.00039
Ni6 0.00160 0.00085 0.00512
Ni7 -0.00076 -0.00005 0.00219
Ni8 0.00092 -0.00225 -0.00391
Ni9 0.00059 -0.00044 0.00028
Ni10 0.00011 -0.00137 -0.00028
Ni11 0.00058 -0.00031 0.00333
Ni12 -0.00076 0.00135 -0.00056
Ni13 0.00628 0.01068 -0.01071
Ni14 0.00060 0.00056 0.00064
Ni15 0.00682 0.05704 0.01817
Ni16 0.00316 0.03674 -0.01014
Ni17 0.00047 -0.00026 -0.00093
Ni18 -0.00092 -0.00106 0.00078
Ni19 -0.00002 -0.00029 -0.00022
Ni20 -0.00100 0.00157 -0.00271
Ni21 -0.00066 0.00092 0.00042
Ni22 -0.00187 0.00036 0.00004
Ni23 0.00104 0.00072 -0.00234
Ni24 -0.00133 0.00047 -0.00108
In1 0.00040 -0.00064 0.00124
In2 0.00031 -0.00035 0.00221
In3 0.00011 -0.00352 0.00006
In4 -0.00008 -0.00172 -0.00498
In5 0.00011 0.00146 -0.00165
In6 0.00005 0.00295 0.00232
In7 0.00046 0.00195 0.00433
In8 0.00080 -0.00015 -0.00267
In9 0.00003 0.00059 0.00263
In10 0.00069 -0.00042 -0.00072
In11 -0.00136 -0.00061 -0.00042
In12 0.00029 0.00004 -0.00147
In13 -0.00101 -0.00121 -0.00275
In14 0.00040 0.00285 0.00355
In15 -0.00007 -0.00005 0.00219
In16 0.00032 0.00074 -0.00210

Si1 moved by 0.00337 -0.01462 0.00001
Si1 0.03885 0.15205 0.02383
Si2 -0.00088 0.00131 -0.00396
Si3 0.00057 -0.00062 -0.00202
Si4 -0.00030 0.00351 -0.00084
Si5 -0.00040 -0.00554 0.00198
Si6 -0.00114 0.00117 0.00048
Si7 0.00179 -0.00206 0.00111
Si8 0.00330 -0.00899 0.00079
Si9 0.00052 0.00125 0.00624
Si10 0.00075 0.00049 0.00185
Si11 0.00045 -0.00108 0.00148
Si12 0.00159 -0.00169 -0.00252
Si13 -0.00759 -0.00746 0.00189
Si14 -0.00155 0.00097 -0.00480
Si15 0.00137 -0.00191 -0.00183
Si16 0.00321 -0.00938 -0.00003
Si17 0.00272 0.00062 -0.00594
Si18 -0.00082 0.00152 0.00120
Si19 0.00133 -0.00071 0.00130
Si20 -0.00280 -0.00707 0.00146
Si21 -0.00116 -0.00088 -0.00107
Si22 -0.00050 -0.00122 0.00119
Si23 -0.00036 0.00039 0.00009
Si24 -0.00090 -0.00113 -0.00376
Ni1 -0.00711 -0.00829 -0.01067
Ni2 0.00080 -0.00045 0.00157
Ni3 -0.00782 -0.00060 0.00272
Ni4 -0.00180 -0.00138 -0.00291
Ni5 0.00053 -0.00022 -0.00159
Ni6 -0.00251 -0.00072 -0.00349
Ni7 -0.00086 -0.00006 0.00198
Ni8 -0.00232 -0.00243 -0.00465
Ni9 0.00049 -0.00042 0.00035
Ni10 0.00009 -0.00135 -0.00045
Ni11 0.00068 -0.00020 0.00329
Ni12 -0.00070 0.00133 -0.00052
Ni13 -0.00729 -0.01019 0.01237
Ni14 0.00077 0.00061 0.00058
Ni15 -0.00629 -0.05315 -0.02194
Ni16 -0.00242 -0.03988 0.01110
Ni17 0.00080 -0.00048 -0.00149
Ni18 -0.00071 0.00072 -0.00003
Ni19 -0.00017 -0.00025 -0.00011
Ni20 0.00059 0.00014 -0.00378
Ni21 -0.00070 0.00092 0.00053
Ni22 -0.00185 0.00025 0.00006
Ni23 0.00046 0.00073 -0.00143
Ni24 -0.00134 0.00039 -0.00125
In1 0.00076 -0.00053 0.00249
In2 -0.00037 0.00064 -0.00038
In3 0.00013 -0.00339 0.00019
In4 -0.00011 -0.00189 -0.00487
In5 0.00011 0.00132 -0.00147
In6 0.00009 0.00300 0.00238
In7 0.00052 0.00197 0.00445
In8 0.00067 -0.00010 -0.00308
In9 0.00066 -0.00037 0.00124
In10 -0.00047 -0.00088 0.00182
In11 -0.00135 -0.00054 -0.00036
In12 0.00023 0.00003 -0.00154
In13 -0.00086 -0.00121 -0.00259
In14 0.00048 0.00271 0.00366
In15 -0.00003 -0.00007 0.00228
In16 0.00019 0.00077 -0.00256

Si1 moved by -0.00113 -0.00077 0.01494
Si1 0.03724 -0.00515 -0.08416
Si2 -0.00083 0.00146 -0.00336
Si3 0.00031 -0.00038 -0.00160
Si4 -0.00291 0.00237 -0.00485
Si5 0.00127 -0.00205 0.00489
Si6 -0.00096 0.00079 0.00017
Si7 0.00174 -0.00205 0.00093
Si8 -0.00499 0.00373 0.00707
Si9 0.00036 -0.00080 0.00965
Si10 0.00078 0.00043 0.00203
Si11 0.00035 -0.00109 0.00125
Si12 0.00260 -0.00223 -0.00151
Si13 0.00017 -0.00199 -0.00281
Si14 -0.00170 0.00079 -0.00435
Si15 0.00147 -0.00198 -0.00160
Si16 -0.00169 0.00113 -0.00439
Si17 -0.00807 0.00628 0.02162
Si18 -0.00036 0.00155 0.00063
Si19 0.00132 -0.00075 0.00110
Si20 -0.00446 0.00173 0.00377
Si21 0.00102 -0.00012 0.00880
Si22 -0.00044 -0.00119 0.00116
Si23 -0.00043 0.00042 0.00002
Si24 -0.00176 0.00044 -0.00403
Ni1 0.00416 0.01009 0.01017
Ni2 0.00085 -0.00034 0.00037
Ni3 -0.02104 -0.00847 0.00761
Ni4 0.00684 0.00346 0.00514
Ni5 0.00055 -0.00047 -0.00160
Ni6 -0.00087 0.00013 0.00129
Ni7 -0.00083 -0.00007 0.00218
Ni8 -0.00023 -0.00226 -0.00243
Ni9 0.00058 -0.00043 0.00003
Ni10 0.00020 -0.00145 -0.00028
Ni11 0.00063 -0.00021 0.00344
Ni12 -0.00071 0.00134 -0.00047
Ni13 -0.01033 -0.00833 0.01315
Ni14 0.00076 0.00056 -0.00011
Ni15 0.00338 0.01380 0.00336
Ni16 -0.00176 -0.01233 0.00708
Ni17 0.00087 -0.00025 -0.00178
Ni18 -0.00007 -0.00057 -0.00005
Ni19 -0.00010 -0.00024 0.00014
Ni20 0.00000 0.00007 -0.00141
Ni21 -0.00072 0.00094 0.00028
Ni22 -0.00176 0.00022 -0.00007
Ni23 0.00124 0.00025 -0.00226
Ni24 -0.00135 0.00041 -0.00117
In1 0.00080 -0.00069 0.00274
In2 0.00055 0.00074 0.00257
In3 0.00021 -0.00334 0.00006
In4 -0.00007 -0.00189 -0.00516
In5 0.00019 0.00161 -0.00126
In6 0.00010 0.00300 0.00240
In7 0.00048 0.00189 0.00425
In8 0.00060 -0.00004 -0.00326
In9 -0.00098 0.00115 0.00351
In10 -0.00038 -0.00144 0.00253
In11 -0.00143 -0.00054 -0.00045
In12 0.00025 0.00004 -0.00175
In13 -0.00114 -0.00131 -0.00245
In14 0.00048 0.00278 0.00354
In15 -0.00005 -0.00005 0.00224
In16 0.00009 0.00088 -0.00251

Si1 moved by 0.00113 0.00077 -0.01494
Si1 -0.03509 0.00361 0.09022
Si2 -0.00097 0.00117 -0.00445
Si3 0.00067 -0.00072 -0.00240
Si4 0.00083 -0.00087 0.00475
Si5 0.00035 0.00016 -0.00243
Si6 -0.00107 0.00146 0.00040
Si7 0.00179 -0.00210 0.00123
Si8 0.00243 -0.00048 -0.00023
Si9 0.00191 0.00218 -0.00419
Si10 0.00069 0.00057 0.00164
Si11 0.00061 -0.00106 0.00166
Si12 0.00108 -0.00087 -0.00243
Si13 0.00180 0.00040 0.00630
Si14 -0.00141 0.00101 -0.00549
Si15 0.00133 -0.00182 -0.00214
Si16 0.00059 0.00039 0.00488
Si17 0.00813 -0.00693 -0.01932
Si18 -0.00090 0.00157 0.00081
Si19 0.00135 -0.00068 0.00142
Si20 0.00064 0.00003 0.00170
Si21 -0.00132 -0.00213 -0.00303
Si22 -0.00050 -0.00130 0.00117
Si23 -0.00034 0.00043 0.00005
Si24 0.00094 -0.00154 -0.00484
Ni1 -0.00493 -0.00953 -0.01004
Ni2 0.00119 -0.00058 0.00252
Ni3 0.02062 0.01010 -0.01157
Ni4 -0.00597 -0.00268 -0.00621
Ni5 0.00075 0.00003 -0.00039
Ni6 -0.00031 0.00024 -0.00042
Ni7 -0.00079 -0.00004 0.00199
Ni8 -0.00117 -0.00242 -0.00611
Ni9 0.00049 -0.00042 0.00060
Ni10 0.00001 -0.00127 -0.00045
Ni11 0.00062 -0.00031 0.00318
Ni12 -0.00075 0.00135 -0.00060
Ni13 0.00974 0.00946 -0.01185
Ni14 0.00059 0.00061 0.00135
Ni15 -0.00346 -0.01356 -0.00902
Ni16 0.00276 0.01192 -0.00734
Ni17 0.00039 -0.00049 -0.00065
Ni18 -0.00155 0.00023 0.00077
Ni19 -0.00009 -0.00029 -0.00047
Ni20 -0.00042 0.00165 -0.00508
Ni21 -0.00065 0.00090 0.00067
Ni22 -0.00196 0.00039 0.00017
Ni23 0.00025 0.00122 -0.00152
Ni24 -0.00132 0.00045 -0.00115
In1 0.00035 -0.00047 0.00097
In2 -0.00064 -0.00048 -0.00077
In3 0.00002 -0.00357 0.00019
In4 -0.00011 -0.00172 -0.00469
In5 0.00003 0.00117 -0.00186
In6 0.00004 0.00295 0.00230
In7 0.00050 0.00202 0.00454
In8 0.00087 -0.00022 -0.00248
In9 0.00170 -0.00095 0.00035
In10 0.00063 0.00016 -0.00148
In11 -0.00128 -0.00061 -0.00033
In12 0.00028 0.00003 -0.00127
In13 -0.00073 -0.00111 -0.00289
In14 0.00040 0.00278 0.00367
In15 -0.00005 -0.00006 0.00223
In16 0.00041 0.00064 -0.00215

Si2 moved by 0.01500 0.00000 0.00006
Si1 0.00094 -0.00097 0.00165
Si2 -0.13617 -0.06253 0.01955
Si3 0.01144 -0.00190 -0.00210
Si4 -0.00096 0.00070 -0.00004
Si5 0.00079 -0.00078 0.00178
Si6 0.00316 0.00323 0.00105
Si7 0.01434 -0.00580 -0.00415
Si8 -0.00114 0.00148 0.00337
Si9 0.00115 0.00069 0.00274
Si10 0.00030 0.00129 -0.00114
Si11 0.00065 -0.00083 0.00068
Si12 0.00187 -0.00151 -0.00190
Si13 0.00100 -0.00081 0.00171
Si14 0.00289 0.01102 -0.00512
Si15 -0.00098 -0.00354 -0.00262
Si16 -0.00057 0.00081 0.00025
Si17 -0.00025 0.00000 0.00193
Si18 -0.00083 -0.00089 -0.00533
Si19 0.00989 0.00146 0.00012
Si20 -0.00194 0.00087 0.00269
Si21 -0.00018 -0.00103 0.00285
Si22 -0.00086 -0.00031 0.00513
Si23 -0.00043 0.00069 0.00050
Si24 -0.00040 -0.00067 -0.00437
Ni1 -0.00023 0.00078 0.00045
Ni2 0.00963 0.00784 0.01254
Ni3 0.00010 0.00100 -0.00180
Ni4 0.00035 0.00045 -0.00064
Ni5 0.00088 0.00205 -0.00644
Ni6 -0.00031 -0.00010 0.00040
Ni7 -0.00050 -0.00088 0.00185
Ni8 -0.00074 -0.00230 -0.00431
Ni9 0.05145 0.01763 -0.01706
Ni10 0.02938 0.00778 0.00796
Ni11 0.00037 -0.00019 0.00286
Ni12 0.00025 0.00129 -0.00051
Ni13 -0.00073 0.00003 0.00095
Ni14 0.00647 0.00741 -0.00808
Ni15 -0.00009 0.00010 -0.00270
Ni16 0.00058 0.00003 -0.00011
Ni17 -0.00024 -0.00065 -0.00171
Ni18 -0.00088 -0.00002 -0.00028
Ni19 -0.00005 0.00108 -0.00091
Ni20 -0.00024 0.00087 -0.00333
Ni21 0.00032 0.00875 0.00440
Ni22 -0.00026 0.00280 -0.00197
Ni23 0.00080 0.00071 -0.00191
Ni24 -0.00136 0.00050 -0.00059
In1 0.00061 0.00000 0.00323
In2 -0.00007 -0.00006 0.00161
In3 0.00012 -0.00351 0.00011
In4 0.00001 -0.00175 -0.00484
In5 0.00015 0.00140 -0.00155
In6 -0.00010 0.00302 0.00220
In7 0.00089 0.00195 0.00442
In8 0.00072 -0.00009 -0.00292
In9 -0.00019 0.00039 0.00065
In10 0.00070 -0.00082 -0.00018
In11 -0.00147 -0.00058 -0.00034
In12 0.00030 -0.00002 -0.00151
In13 -0.00093 -0.00125 -0.00262
In14 0.00042 0.00284 0.00341
In15 -0.00008 0.00009 0.00228
In16 0.00026 0.00076 -0.00227

Si2 moved by -0.01500 0.00000 -0.00006
Si1 0.00108 -0.00090 0.00152
Si2 0.13353 0.06494 -0.02557
Si3 -0.01045 0.00085 -0.00173
Si4 -0.00118 0.00085 -0.00012
Si5 0.00084 -0.00117 0.00072
Si6 -0.00518 -0.00100 -0.00044
Si7 -0.01061 0.00113 0.00578
Si8 -0.00110 0.00152 0.00328
Si9 0.00112 0.00070 0.00263
Si10 0.00112 -0.00028 0.00482
Si11 0.00031 -0.00132 0.00224
Si12 0.00178 -0.00156 -0.00200
Si13 0.00098 -0.00078 0.00189
Si14 -0.00601 -0.00919 -0.00469
Si15 0.00379 -0.00029 -0.00113
Si16 -0.00057 0.00076 0.00017
Si17 -0.00018 -0.00024 0.00136
Si18 -0.00039 0.00406 0.00682
Si19 -0.00719 -0.00259 0.00217
Si20 -0.00197 0.00099 0.00267
Si21 -0.00013 -0.00121 0.00285
Si22 -0.00004 -0.00219 -0.00281
Si23 -0.00032 0.00015 -0.00043
Si24 -0.00041 -0.00045 -0.00453
Ni1 -0.00019 0.00039 0.00005
Ni2 -0.00751 -0.00834 -0.00930
Ni3 0.00007 0.00088 -0.00211
Ni4 0.00050 0.00031 -0.00036
Ni5 0.00049 -0.00255 0.00449
Ni6 -0.00052 0.00019 0.00130
Ni7 -0.00111 0.00076 0.00231
Ni8 -0.00066 -0.00238 -0.00425
Ni9 -0.04707 -0.01709 0.01615
Ni10 -0.03179 -0.01142 -0.00978
Ni11 0.00087 -0.00032 0.00378
Ni12 -0.00174 0.00141 -0.00057
Ni13 -0.00069 0.00029 0.00107
Ni14 -0.00550 -0.00685 0.00990
Ni15 -0.00003 0.00009 -0.00279
Ni16 0.00046 -0.00007 -0.00016
Ni17 0.00150 -0.00011 -0.00067
Ni18 -0.00074 -0.00031 0.00106
Ni19 -0.00015 -0.00164 0.00057
Ni20 -0.00019 0.00086 -0.00319
Ni21 -0.00148 -0.00645 -0.00329
Ni22 -0.00352 -0.00249 0.00217
Ni23 0.00072 0.00075 -0.00184
Ni24 -0.00132 0.00035 -0.00171
In1 0.00056 -0.00116 0.00049
In2 0.00001 0.00037 0.00024
In3 0.00012 -0.00340 0.00013
In4 -0.00019 -0.00186 -0.00502
In5 0.00009 0.00138 -0.00159
In6 0.00025 0.00292 0.00250
In7 0.00009 0.00197 0.00435
In8 0.00074 -0.00016 -0.00282
In9 0.00088 -0.00018 0.00323
In10 -0.00049 -0.00050 0.00128
In11 -0.00125 -0.00057 -0.00044
In12 0.00023 0.00009 -0.00150
In13 -0.00094 -0.00117 -0.00272
In14 0.00046 0.00272 0.00379
In15 -0.00002 -0.00022 0.00218
In16 0.00025 0.00075 -0.00239

Si2 moved by -0.00337 0.01462 -0.00001
Si1 0.00101 -0.00093 0.00171
Si2 -0.03265 -0.14459 -0.02560
Si3 -0.00049 -0.00313 -0.00131
Si4 -0.00115 0.00088 -0.00012
Si5 0.00098 -0.00098 0.00111
Si6 0.00017 0.00566 -0.00031
Si7 -0.00427 0.00921 0.00544
Si8 -0.00111 0.00153 0.00331
Si9 0.00117 0.00070 0.00266
Si10 0.00120 0.00051 -0.00168
Si11 0.00066 -0.00113 0.00254
Si12 0.00185 -0.00158 -0.00199
Si13 0.00101 -0.00091 0.00175
Si14 0.00747 0.00752 -0.00505
Si15 -0.00264 0.00830 -0.00171
Si16 -0.00057 0.00077 0.00014
Si17 -0.00005 -0.00006 0.00111
Si18 -0.00308 0.00075 0.00695
Si19 0.00152 0.00791 0.00217
Si20 -0.00200 0.00098 0.00265
Si21 -0.00017 -0.00116 0.00286
Si22 0.00058 -0.00147 0.00489
Si23 0.00013 0.00062 -0.00026
Si24 -0.00044 -0.00054 -0.00457
Ni1 0.00001 0.00065 0.00006
Ni2 0.00703 0.00778 0.01117
Ni3 0.00009 0.00095 -0.00207
Ni4 0.00050 0.00032 -0.00038
Ni5 0.00274 0.00039 0.00425
Ni6 -0.00031 -0.00001 0.00159
Ni7 0.00039 0.00023 0.00274
Ni8 -0.00069 -0.00239 -0.00421
Ni9 0.00830 0.00099 -0.00380
Ni10 0.00205 0.00137 0.00193
Ni11 0.00075 -0.00018 0.00339
Ni12 -0.00076 0.00215 -0.00024
Ni13 -0.00082 0.00018 0.00101
Ni14 0.00654 0.01048 -0.01005
Ni15 -0.00002 0.00011 -0.00280
Ni16 0.00050 0.00000 -0.00017
Ni17 0.00057 -0.00121 -0.00069
Ni18 -0.00101 -0.00012 0.00073
Ni19 -0.00113 -0.00002 -0.00009
Ni20 -0.00019 0.00086 -0.00327
Ni21 0.00466 0.04961 0.01545
Ni22 0.00066 0.03594 -0.00964
Ni23 0.00076 0.00077 -0.00185
Ni24 -0.00125 0.00027 -0.00152
In1 0.00096 -0.00107 0.00315
In2 -0.00026 0.00011 0.00031
In3 0.00005 -0.00345 0.00006
In4 -0.00013 -0.00186 -0.00500
In5 0.00005 0.00143 -0.00161
In6 0.00011 0.00283 0.00245
In7 0.00060 0.00201 0.00435
In8 0.00072 -0.00012 -0.00289
In9 0.00091 0.00033 0.00075
In10 -0.00021 -0.00019 0.00128
In11 -0.00123 -0.00057 -0.00043
In12 0.00028 0.00004 -0.00153
In13 -0.00095 -0.00120 -0.00271
In14 0.00046 0.00286 0.00373
In15 -0.00005 0.00012 0.00217
In16 0.00021 0.00076 -0.00232

Si2 moved by 0.00337 -0.01462 0.00001
Si1 0.00101 -0.00094 0.00146
Si2 0.03086 0.14797 0.01951
Si3 0.00150 0.00202 -0.00270
Si4 -0.00099 0.00066 -0.00003
Si5 0.00066 -0.00096 0.00141
Si6 -0.00218 -0.00340 0.00092
Si7 0.00833 -0.01346 -0.00379
Si8 -0.00113 0.00147 0.00334
Si9 0.00110 0.00069 0.00271
Si10 0.00027 0.00046 0.00535
Si11 0.00029 -0.00102 0.00038
Si12 0.00180 -0.00149 -0.00192
Si13 0.00097 -0.00068 0.00185
Si14 -0.01061 -0.00571 -0.00477
Si15 0.00540 -0.01212 -0.00186
Si16 -0.00057 0.00078 0.00028
Si17 -0.00037 -0.00017 0.00216
Si18 0.00176 0.00229 -0.00546
Si19 0.00087 -0.00942 0.00011
Si20 -0.00191 0.00087 0.00272
Si21 -0.00015 -0.00108 0.00284
Si22 -0.00153 -0.00096 -0.00256
Si23 -0.00089 0.00021 0.00033
Si24 -0.00037 -0.00058 -0.00433
Ni1 -0.00042 0.00053 0.00045
Ni2 -0.00450 -0.00817 -0.00766
Ni3 0.00008 0.00094 -0.00184
Ni4 0.00036 0.00043 -0.00062
Ni5 -0.00137 -0.00088 -0.00619
Ni6 -0.00053 0.00009 0.00009
Ni7 -0.00200 -0.00033 0.00143
Ni8 -0.00071 -0.00229 -0.00435
Ni9 -0.00763 -0.00215 0.00459
Ni10 -0.00158 -0.00398 -0.00255
Ni11 0.00051 -0.00034 0.00323
Ni12 -0.00071 0.00055 -0.00084
Ni13 -0.00060 0.00013 0.00102
Ni14 -0.00555 -0.00949 0.01162
Ni15 -0.00010 0.00008 -0.00270
Ni16 0.00054 -0.00004 -0.00010
Ni17 0.00070 0.00047 -0.00169
Ni18 -0.00062 -0.00022 0.00007
Ni19 0.00093 -0.00051 -0.00026
Ni20 -0.00024 0.00087 -0.00326
Ni21 -0.00660 -0.05130 -0.01596
Ni22 -0.00405 -0.03244 0.00863
Ni23 0.00075 0.00069 -0.00190
Ni24 -0.00142 0.00059 -0.00079
In1 0.00020 -0.00009 0.00058
In2 0.00019 0.00019 0.00153
In3 0.00019 -0.00346 0.00018
In4 -0.00005 -0.00175 -0.00485
In5 0.00018 0.00135 -0.00152
In6 0.00004 0.00312 0.00225
In7 0.00038 0.00190 0.00443
In8 0.00074 -0.00013 -0.00286
In9 -0.00021 -0.00012 0.00312
In10 0.00043 -0.00111 -0.00018
In11 -0.00148 -0.00058 -0.00035
In12 0.00024 0.00003 -0.00149
In13 -0.00092 -0.00122 -0.00263
In14 0.00042 0.00270 0.00349
In15 -0.00005 -0.00024 0.00228
In16 0.00030 0.00075 -0.00234

Si2 moved by -0.00113 -0.00077 0.01494
Si1 0.00111 -0.00086 0.00213
Si2 0.03529 -0.00342 -0.09071
Si3 -0.00130 0.00096 -0.00669
Si4 -0.00124 0.00091 0.00034
Si5 0.00085 -0.00130 0.00099
Si6 -0.00080 0.00009 0.00377
Si7 -0.00385 0.00173 0.00604
Si8 -0.00112 0.00149 0.00318
Si9 0.00123 0.00068 0.00290
Si10 -0.00025 -0.00121 0.00787
Si11 0.00114 -0.00154 0.00241
Si12 0.00179 -0.00150 -0.00211
Si13 0.00092 -0.00086 0.00226
Si14 -0.00223 -0.00002 -0.00942
Si15 0.00030 -0.00159 -0.00608
Si16 -0.00054 0.00073 0.00050
Si17 0.00010 -0.00012 0.00144
Si18 -0.00799 0.00765 0.02010
Si19 -0.00039 -0.00106 0.00259
Si20 -0.00200 0.00097 0.00254
Si21 -0.00015 -0.00121 0.00300
Si22 0.00087 0.00093 0.00644
Si23 -0.00114 0.00031 0.00063
Si24 -0.00061 -0.00043 -0.00456
Ni1 -0.00040 0.00068 -0.00076
Ni2 0.00556 0.00960 0.01216
Ni3 0.00015 0.00086 -0.00236
Ni4 0.00048 0.00038 -0.00039
Ni5 0.00011 0.00000 -0.00099
Ni6 -0.00054 -0.00022 0.00030
Ni7 -0.00066 0.00043 0.00385
Ni8 -0.00073 -0.00232 -0.00423
Ni9 -0.01744 -0.00899 0.00848
Ni10 0.00375 0.00120 0.00585
Ni11 0.00073 -0.00049 0.00298
Ni12 -0.00058 0.00150 0.00053
Ni13 -0.00066 0.00015 0.00043
Ni14 -0.00938 -0.00817 0.01320
Ni15 -0.00002 0.00010 -0.00297
Ni16 0.00056 -0.00010 -0.00028
Ni17 0.00124 -0.00081 -0.00173
Ni18 -0.00053 -0.00006 -0.00006
Ni19 -0.00012 -0.00120 0.00211
Ni20 -0.00019 0.00085 -0.00306
Ni21 0.00270 0.01168 0.00553
Ni22 -0.00372 -0.00961 0.00726
Ni23 0.00081 0.00068 -0.00176
Ni24 -0.00091 0.00001 -0.00168
In1 0.00104 0.00006 0.00354
In2 0.00022 -0.00001 0.00179
In3 0.00016 -0.00336 0.00004
In4 -0.00009 -0.00182 -0.00495
In5 0.00011 0.00135 -0.00170
In6 -0.00018 0.00291 0.00236
In7 0.00064 0.00192 0.00485
In8 0.00073 -0.00012 -0.00265
In9 -0.00011 -0.00063 0.00394
In10 -0.00114 0.00036 0.00198
In11 -0.00133 -0.00064 -0.00067
In12 0.00026 0.00015 -0.00158
In13 -0.00093 -0.00123 -0.00282
In14 0.00028 0.00286 0.00368
In15 -0.00013 -0.00001 0.00249
In16 0.00031 0.00074 -0.00229

Si2 moved by 0.00113 0.00077 -0.01494
Si1 0.00091 -0.00101 0.00105
Si2 -0.03718 0.00576 0.08024
Si3 0.00222 -0.00203 0.00262
Si4 -0.00090 0.00064 -0.00049
Si5 0.00081 -0.00064 0.00151
Si6 -0.00121 0.00211 -0.00317
Si7 0.00782 -0.00622 -0.00417
Si8 -0.00112 0.00151 0.00346
Si9 0.00103 0.00071 0.00247
Si10 0.00174 0.00226 -0.00427
Si11 -0.00021 -0.00060 0.00052
Si12 0.00186 -0.00157 -0.00180
Si13 0.00106 -0.00073 0.00134
Si14 -0.00089 0.00184 -0.00030
Si15 0.00248 -0.00217 0.00228
Si16 -0.00060 0.00083 -0.00007
Si17 -0.00053 -0.00013 0.00182
Si18 0.00629 -0.00419 -0.01777
Si19 0.00295 -0.00025 -0.00024
Si20 -0.00191 0.00089 0.00281
Si21 -0.00017 -0.00103 0.00270
Si22 -0.00186 -0.00345 -0.00415
Si23 0.00035 0.00056 -0.00061
Si24 -0.00020 -0.00068 -0.00435
Ni1 -0.00002 0.00050 0.00128
Ni2 -0.00315 -0.00987 -0.00884
Ni3 0.00001 0.00102 -0.00155
Ni4 0.00038 0.00038 -0.00060
Ni5 0.00148 -0.00069 -0.00027
Ni6 -0.00029 0.00030 0.00139
Ni7 -0.00096 -0.00055 0.00031
Ni8 -0.00066 -0.00236 -0.00433
Ni9 0.01905 0.00835 -0.00776
Ni10 -0.00358 -0.00396 -0.00653
Ni11 0.00055 -0.00002 0.00366
Ni12 -0.00089 0.00122 -0.00159
Ni13 -0.00075 0.00016 0.00157
Ni14 0.00992 0.00854 -0.01125
Ni15 -0.00010 0.00009 -0.00253
Ni16 0.00048 0.00006 0.00002
Ni17 0.00002 0.00006 -0.00063
Ni18 -0.00109 -0.00027 0.00085
Ni19 -0.00006 0.00067 -0.00246
Ni20 -0.00023 0.00088 -0.00345
Ni21 -0.00410 -0.00988 -0.00439
Ni22 0.00005 0.01056 -0.00718
Ni23 0.00070 0.00078 -0.00199
Ni24 -0.00175 0.00082 -0.00061
In1 0.00014 -0.00120 0.00023
In2 -0.00027 0.00030 0.00007
In3 0.00007 -0.00355 0.00020
In4 -0.00009 -0.00179 -0.00491
In5 0.00012 0.00143 -0.00144
In6 0.00032 0.00304 0.00234
In7 0.00034 0.00200 0.00391
In8 0.00073 -0.00014 -0.00309
In9 0.00079 0.00081 -0.00001
In10 0.00133 -0.00165 -0.00087
In11 -0.00139 -0.00050 -0.00011
In12 0.00027 -0.00008 -0.00143
In13 -0.00094 -0.00119 -0.00253
In14 0.00060 0.00270 0.00352
In15 0.00003 -0.00011 0.00195
In16 0.00020 0.00077 -0.00237

Si3 moved by 0.01500 0.00000 0.00006
Si1 0.00108 -0.00100 0.00141
Si2 0.01004 0.00283 -0.00481
Si3 -0.15603 0.02470 -0.00855
Si4 -0.00128 0.00076 -0.00016
Si5 0.00077 -0.00125 -0.00027
Si6 -0.00537 0.00090 -0.00103
Si7 0.00136 -0.00112 0.00242
Si8 -0.00112 0.00151 0.00324
Si9 0.00112 0.00070 0.00263
Si10 0.00245 -0.00117 0.00490
Si11 0.00062 -0.00051 0.00130
Si12 0.00181 -0.00152 -0.00196
Si13 0.00092 -0.00071 0.00185
Si14 -0.00389 -0.00353 -0.00633
Si15 0.01273 0.00147 -0.00101
Si16 -0.00048 0.00085 0.00018
Si17 -0.00013 -0.00012 0.00215
Si18 0.03322 0.00951 0.01786
Si19 0.00094 -0.00036 -0.00010
Si20 -0.00193 0.00096 0.00268
Si21 -0.00012 -0.00110 0.00285
Si22 0.00041 -0.00157 -0.00087
Si23 -0.00065 -0.00011 -0.00016
Si24 -0.00042 -0.00051 -0.00450
Ni1 -0.00019 0.00032 -0.00020
Ni2 0.01553 -0.01484 -0.00405
Ni3 0.00000 0.00094 -0.00201
Ni4 0.00059 0.00032 -0.00033
Ni5 0.03071 0.01249 -0.01652
Ni6 -0.00001 0.00037 0.00093
Ni7 -0.00040 0.00037 0.00180
Ni8 -0.00073 -0.00234 -0.00430
Ni9 0.00700 -0.00379 0.01846
Ni10 0.00846 -0.00206 -0.00842
Ni11 0.00104 -0.00064 0.00326
Ni12 -0.00093 0.00150 -0.00078
Ni13 -0.00057 0.00030 0.00120
Ni14 0.03175 -0.02638 0.00616
Ni15 -0.00007 0.00003 -0.00278
Ni16 0.00048 -0.00006 -0.00007
Ni17 0.00541 0.00408 -0.00133
Ni18 -0.00075 -0.00035 0.00070
Ni19 0.00106 -0.00023 0.00021
Ni20 -0.00019 0.00086 -0.00332
Ni21 0.00160 -0.00083 0.00002
Ni22 -0.00102 -0.00066 0.00022
Ni23 0.00071 0.00074 -0.00188
Ni24 -0.00146 0.00039 -0.00144
In1 0.00272 -0.00187 -0.00089
In2 0.00002 0.00085 -0.00068
In3 0.00014 -0.00343 0.00009
In4 -0.00015 -0.00181 -0.00497
In5 0.00010 0.00136 -0.00149
In6 0.00018 0.00302 0.00246
In7 0.00021 0.00199 0.00440
In8 0.00076 -0.00009 -0.00287
In9 0.00290 -0.00060 0.00393
In10 0.00031 -0.00097 0.00173
In11 -0.00131 -0.00064 -0.00042
In12 0.00030 0.00009 -0.00147
In13 -0.00087 -0.00122 -0.00269
In14 0.00043 0.00264 0.00373
In15 0.00002 -0.00019 0.00226
In16 0.00019 0.00074 -0.00238

Si3 moved by -0.01500 0.00000 -0.00006
Si1 0.00094 -0.00087 0.00177
Si2 -0.01187 -0.00017 -0.00305
Si3 0.15675 -0.02471 0.00232
Si4 -0.00086 0.00079 0.00001
Si5 0.00088 -0.00071 0.00279
Si6 0.00346 0.00151 0.00150
Si7 0.00220 -0.00306 -0.00026
Si8 -0.00113 0.00149 0.00341
Si9 0.00114 0.00069 0.00274
Si10 -0.00098 0.00219 -0.00121
Si11 0.00034 -0.00165 0.00160
Si12 0.00184 -0.00155 -0.00194
Si13 0.00106 -0.00088 0.00175
Si14 0.00076 0.00537 -0.00349
Si15 -0.00992 -0.00528 -0.00279
Si16 -0.00066 0.00071 0.00025
Si17 -0.00028 -0.00012 0.00112
Si18 -0.03290 -0.00585 -0.01544
Si19 0.00172 -0.00105 0.00261
Si20 -0.00197 0.00090 0.00269
Si21 -0.00020 -0.00114 0.00285
Si22 -0.00134 -0.00094 0.00320
Si23 -0.00012 0.00096 0.00023
Si24 -0.00039 -0.00061 -0.00441
Ni1 -0.00022 0.00085 0.00070
Ni2 -0.01482 0.01529 0.00722
Ni3 0.00016 0.00095 -0.00190
Ni4 0.00027 0.00043 -0.00067
Ni5 -0.03150 -0.01402 0.01598
Ni6 -0.00083 -0.00028 0.00075
Ni7 -0.00121 -0.00047 0.00244
Ni8 -0.00067 -0.00234 -0.00427
Ni9 -0.00583 0.00298 -0.01815
Ni10 -0.00816 -0.00073 0.00736
Ni11 0.00022 0.00011 0.00336
Ni12 -0.00052 0.00119 -0.00028
Ni13 -0.00085 0.00001 0.00082
Ni14 -0.02848 0.02557 -0.00464
Ni15 -0.00005 0.00016 -0.00272
Ni16 0.00056 0.00001 -0.00019
Ni17 -0.00423 -0.00494 -0.00117
Ni18 -0.00087 0.00001 0.00010
Ni19 -0.00125 -0.00030 -0.00053
Ni20 -0.00024 0.00086 -0.00320
Ni21 -0.00298 0.00267 0.00092
Ni22 -0.00269 0.00129 -0.00011
Ni23 0.00079 0.00071 -0.00187
Ni24 -0.00122 0.00047 -0.00089
In1 -0.00154 0.00073 0.00463
In2 -0.00008 -0.00054 0.00253
In3 0.00009 -0.00348 0.00016
In4 -0.00003 -0.00179 -0.00488
In5 0.00012 0.00142 -0.00164
In6 -0.00003 0.00293 0.00224
In7 0.00077 0.00192 0.00437
In8 0.00071 -0.00016 -0.00287
In9 -0.00223 0.00078 0.00000
In10 -0.00012 -0.00034 -0.00063
In11 -0.00141 -0.00051 -0.00036
In12 0.00022 -0.00002 -0.00155
In13 -0.00100 -0.00120 -0.00266
In14 0.00045 0.00292 0.00349
In15 -0.00012 0.00006 0.00220
In16 0.00032 0.00077 -0.00228

Si3 moved by -0.00337 0.01462 -0.00001
Si1 0.00096 -0.00086 0.00180
Si2 -0.00472 -0.00191 -0.00248
Si3 0.05911 -0.14555 0.00183
Si4 -0.00106 0.00086 -0.00004
Si5 0.00058 -0.00105 0.00281
Si6 -0.00099 0.03310 -0.01530
Si7 0.00227 -0.00238 0.00235
Si8 -0.00110 0.00152 0.00340
Si9 0.00118 0.00074 0.00269
Si10 -0.00119 0.00190 -0.00121
Si11 0.00003 -0.00159 0.00182
Si12 0.00186 -0.00158 -0.00188
Si13 0.00108 -0.00084 0.00179
Si14 -0.00268 0.01188 -0.00400
Si15 0.00214 0.00981 -0.00276
Si16 -0.00052 0.00056 0.00029
Si17 -0.00019 -0.00003 0.00109
Si18 0.00011 -0.00287 0.00193
Si19 0.00235 -0.00081 -0.00008
Si20 -0.00189 0.00092 0.00269
Si21 -0.00020 -0.00114 0.00291
Si22 -0.00103 -0.00060 0.00328
Si23 0.00004 0.00070 0.00011
Si24 -0.00043 -0.00056 -0.00444
Ni1 -0.00009 0.00073 0.00011
Ni2 -0.01787 0.01133 0.00729
Ni3 0.00004 0.00091 -0.00193
Ni4 0.00041 0.00033 -0.00060
Ni5 0.00415 0.00559 -0.00104
Ni6 -0.00026 0.00052 0.00074
Ni7 -0.00049 0.00036 0.00244
Ni8 -0.00070 -0.00230 -0.00423
Ni9 -0.00420 0.00515 -0.01817
Ni10 -0.00236 0.00647 0.00736
Ni11 0.00026 0.00014 0.00339
Ni12 -0.00072 0.00114 -0.00037
Ni13 -0.00096 0.00011 0.00140
Ni14 -0.03008 0.02352 -0.00459
Ni15 -0.00006 0.00000 -0.00275
Ni16 0.00040 0.00015 -0.00032
Ni17 0.00658 0.03333 0.01561
Ni18 -0.00098 -0.00017 0.00008
Ni19 -0.00038 0.00087 -0.00057
Ni20 -0.00025 0.00086 -0.00324
Ni21 -0.00291 0.00285 0.00102
Ni22 -0.00305 0.00080 -0.00011
Ni23 0.00076 0.00075 -0.00182
Ni24 -0.00122 0.00028 -0.00092
In1 -0.00118 0.00118 0.00458
In2 -0.00039 0.00031 -0.00022
In3 0.00013 -0.00342 0.00013
In4 -0.00006 -0.00181 -0.00495
In5 0.00010 0.00139 -0.00162
In6 -0.00007 0.00293 0.00223
In7 0.00065 0.00179 0.00438
In8 0.00076 -0.00014 -0.00282
In9 -0.00088 0.00243 0.00004
In10 0.00078 -0.00046 0.00214
In11 -0.00141 -0.00057 -0.00032
In12 0.00026 0.00007 -0.00149
In13 -0.00097 -0.00122 -0.00272
In14 0.00043 0.00284 0.00345
In15 -0.00019 0.00000 0.00223
In16 0.00031 0.00075 -0.00240

Si3 moved by 0.00337 -0.01462 0.00001
Si1 0.00107 -0.00101 0.00138
Si2 0.00289 0.00453 -0.00531
Si3 -0.05924 0.14444 -0.00800
Si4 -0.00108 0.00069 -0.00011
Si5 0.00108 -0.00090 -0.00029
Si6 -0.00122 -0.03247 0.01680
Si7 0.00124 -0.00176 -0.00019
Si8 -0.00114 0.00148 0.00325
Si9 0.00109 0.00065 0.00269
Si10 0.00265 -0.00090 0.00490
Si11 0.00093 -0.00055 0.00108
Si12 0.00179 -0.00149 -0.00202
Si13 0.00090 -0.00075 0.00181
Si14 -0.00047 -0.01005 -0.00588
Si15 0.00068 -0.01362 -0.00104
Si16 -0.00063 0.00100 0.00014
Si17 -0.00023 -0.00022 0.00218
Si18 -0.00151 0.00582 -0.00059
Si19 0.00036 -0.00064 0.00259
Si20 -0.00201 0.00094 0.00268
Si21 -0.00012 -0.00110 0.00279
Si22 0.00011 -0.00189 -0.00096
Si23 -0.00080 0.00015 -0.00005
Si24 -0.00038 -0.00055 -0.00446
Ni1 -0.00032 0.00044 0.00041
Ni2 0.01828 -0.01125 -0.00413
Ni3 0.00012 0.00098 -0.00199
Ni4 0.00044 0.00042 -0.00040
Ni5 -0.00276 -0.00592 -0.00102
Ni6 -0.00058 -0.00043 0.00093
Ni7 -0.00113 -0.00048 0.00180
Ni8 -0.00070 -0.00238 -0.00434
Ni9 0.00524 -0.00611 0.01847
Ni10 0.00267 -0.00925 -0.00843
Ni11 0.00101 -0.00067 0.00324
Ni12 -0.00075 0.00155 -0.00071
Ni13 -0.00046 0.00021 0.00060
Ni14 0.03379 -0.02378 0.00611
Ni15 -0.00006 0.00019 -0.00275
Ni16 0.00064 -0.00019 0.00005
Ni17 -0.00473 -0.03182 -0.01659
Ni18 -0.00063 -0.00017 0.00072
Ni19 0.00019 -0.00140 0.00024
Ni20 -0.00018 0.00086 -0.00329
Ni21 0.00155 -0.00100 -0.00008
Ni22 -0.00067 -0.00020 0.00022
Ni23 0.00075 0.00070 -0.00193
Ni24 -0.00146 0.00058 -0.00138
In1 0.00231 -0.00237 -0.00084
In2 0.00033 0.00001 0.00206
In3 0.00010 -0.00349 0.00011
In4 -0.00013 -0.00180 -0.00490
In5 0.00013 0.00140 -0.00151
In6 0.00021 0.00302 0.00247
In7 0.00033 0.00212 0.00439
In8 0.00071 -0.00011 -0.00292
In9 0.00161 -0.00217 0.00389
In10 -0.00057 -0.00087 -0.00104
In11 -0.00131 -0.00058 -0.00046
In12 0.00027 0.00000 -0.00153
In13 -0.00090 -0.00121 -0.00262
In14 0.00044 0.00273 0.00376
In15 0.00009 -0.00013 0.00223
In16 0.00019 0.00076 -0.00225

Si3 moved by -0.00113 -0.00077 0.01494
Si1 0.00097 -0.00092 0.00199
Si2 -0.00183 0.00202 -0.00849
Si3 0.00673 0.00879 -0.14300
Si4 -0.00103 0.00083 0.00004
Si5 0.00043 -0.00063 0.00322
Si6 -0.00256 -0.01429 0.00860
Si7 0.00533 0.00209 0.00694
Si8 -0.00107 0.00140 0.00334
Si9 0.00113 0.00073 0.00266
Si10 0.00369 -0.00196 0.00858
Si11 0.00030 -0.00055 0.00208
Si12 0.00179 -0.00158 -0.00200
Si13 0.00110 -0.00086 0.00197
Si14 -0.00197 0.00081 -0.00938
Si15 0.00116 -0.00337 -0.00605
Si16 -0.00066 0.00077 0.00027
Si17 -0.00005 -0.00025 0.00270
Si18 0.00990 0.00610 0.00691
Si19 -0.00195 -0.00522 0.00741
Si20 -0.00189 0.00093 0.00276
Si21 -0.00010 -0.00117 0.00280
Si22 -0.00261 0.00049 0.00627
Si23 -0.00085 0.00053 0.00068
Si24 -0.00046 -0.00049 -0.00441
Ni1 0.00008 0.00060 -0.00019
Ni2 -0.00144 0.00186 0.00328
Ni3 0.00007 0.00100 -0.00206
Ni4 0.00036 0.00043 -0.00076
Ni5 -0.01771 -0.00554 0.01411
Ni6 -0.00036 -0.00009 -0.00074
Ni7 -0.00103 0.00003 0.00296
Ni8 -0.00066 -0.00234 -0.00428
Ni9 0.01436 -0.01192 0.04316
Ni10 -0.00595 0.00273 0.01823
Ni11 0.00091 -0.00062 0.00335
Ni12 -0.00109 0.00130 -0.00094
Ni13 -0.00067 -0.00008 0.00055
Ni14 0.00161 0.00005 0.00660
Ni15 -0.00010 0.00007 -0.00285
Ni16 0.00049 0.00000 -0.00036
Ni17 0.00004 0.01297 0.01140
Ni18 -0.00090 -0.00008 0.00062
Ni19 -0.00013 -0.00031 0.00052
Ni20 -0.00018 0.00078 -0.00326
Ni21 0.00020 0.00012 0.00093
Ni22 -0.00337 0.00157 0.00078
Ni23 0.00078 0.00069 -0.00181
Ni24 -0.00136 0.00083 -0.00164
In1 -0.00177 0.00120 0.00697
In2 -0.00060 -0.00157 0.00408
In3 0.00015 -0.00336 0.00010
In4 -0.00009 -0.00182 -0.00502
In5 0.00000 0.00142 -0.00153
In6 0.00000 0.00302 0.00236
In7 0.00066 0.00180 0.00461
In8 0.00088 -0.00020 -0.00287
In9 0.00128 -0.00083 0.00537
In10 0.00150 0.00030 0.00333
In11 -0.00136 -0.00055 -0.00043
In12 0.00025 0.00007 -0.00158
In13 -0.00094 -0.00116 -0.00266
In14 0.00034 0.00284 0.00357
In15 0.00000 -0.00008 0.00242
In16 0.00024 0.00069 -0.00223

Si3 moved by 0.00113 0.00077 -0.01494
Si1 0.00105 -0.00094 0.00118
Si2 0.00000 0.00060 0.00077
Si3 -0.00457 -0.00981 0.14383
Si4 -0.00111 0.00072 -0.00019
Si5 0.00122 -0.00132 -0.00066
Si6 0.00052 0.01594 -0.00802
Si7 -0.00188 -0.00635 -0.00482
Si8 -0.00118 0.00160 0.00331
Si9 0.00113 0.00066 0.00272
Si10 -0.00229 0.00302 -0.00506
Si11 0.00066 -0.00160 0.00082
Si12 0.00186 -0.00149 -0.00191
Si13 0.00089 -0.00073 0.00162
Si14 -0.00116 0.00104 -0.00036
Si15 0.00165 -0.00047 0.00229
Si16 -0.00048 0.00078 0.00016
Si17 -0.00037 0.00002 0.00057
Si18 -0.01088 -0.00289 -0.00555
Si19 0.00472 0.00390 -0.00496
Si20 -0.00201 0.00093 0.00260
Si21 -0.00022 -0.00107 0.00290
Si22 0.00173 -0.00303 -0.00406
Si23 0.00007 0.00031 -0.00062
Si24 -0.00035 -0.00062 -0.00449
Ni1 -0.00049 0.00057 0.00074
Ni2 0.00367 -0.00293 -0.00061
Ni3 0.00009 0.00089 -0.00185
Ni4 0.00049 0.00032 -0.00024
Ni5 0.01813 0.00467 -0.01578
Ni6 -0.00048 0.00018 0.00238
Ni7 -0.00059 -0.00014 0.00122
Ni8 -0.00074 -0.00235 -0.00429
Ni9 -0.01481 0.01223 -0.04560
Ni10 0.00716 -0.00627 -0.02072
Ni11 0.00036 0.00009 0.00326
Ni12 -0.00035 0.00140 -0.00012
Ni13 -0.00075 0.00039 0.00150
Ni14 -0.00058 0.00137 -0.00549
Ni15 -0.00002 0.00012 -0.00264
Ni16 0.00055 -0.00004 0.00009
Ni17 0.00134 -0.01333 -0.01376
Ni18 -0.00072 -0.00026 0.00017
Ni19 -0.00004 -0.00024 -0.00086
Ni20 -0.00024 0.00094 -0.00326
Ni21 -0.00157 0.00173 -0.00005
Ni22 -0.00034 -0.00096 -0.00075
Ni23 0.00073 0.00076 -0.00194
Ni24 -0.00132 0.00001 -0.00067
In1 0.00282 -0.00228 -0.00317
In2 0.00052 0.00181 -0.00214
In3 0.00008 -0.00355 0.00014
In4 -0.00010 -0.00179 -0.00482
In5 0.00023 0.00136 -0.00160
In6 0.00014 0.00292 0.00233
In7 0.00032 0.00211 0.00416
In8 0.00058 -0.00005 -0.00288
In9 -0.00056 0.00103 -0.00146
In10 -0.00124 -0.00159 -0.00216
In11 -0.00135 -0.00059 -0.00035
In12 0.00028 0.00000 -0.00144
In13 -0.00093 -0.00127 -0.00268
In14 0.00054 0.00272 0.00363
In15 -0.00010 -0.00004 0.00204
In16 0.00027 0.00082 -0.00243

Si4 moved by 0.01500 0.00000 0.00006
Si1 0.01173 0.00072 0.00060
Si2 -0.00079 0.00125 -0.00407
Si3 0.00029 -0.00059 -0.00198
Si4 -0.15543 0.02495 -0.00005
Si5 -0.00358 -0.00143 0.00003
Si6 -0.00110 0.00093 -0.00125
Si7 0.00173 -0.00209 0.00101
Si8 -0.00170 0.00216 0.00435
Si9 0.00263 -0.00054 0.00565
Si10 0.00075 0.00048 0.00180
Si11 0.00053 -0.00100 0.00145
Si12 0.00205 -0.00114 -0.00205
Si13 -0.00137 -0.00516 0.00030
Si14 -0.00156 0.00094 -0.00484
Si15 0.00144 -0.00186 -0.00188
Si16 0.01080 0.00421 0.00092
Si17 0.03218 0.00704 0.01820
Si18 -0.00057 0.00157 0.00139
Si19 0.00137 -0.00064 0.00121
Si20 -0.00227 0.00148 0.00144
Si21 0.00067 -0.00158 0.00087
Si22 -0.00049 -0.00124 0.00118
Si23 -0.00042 0.00041 0.00003
Si24 -0.00054 -0.00100 -0.00475
Ni1 0.01774 -0.01680 -0.00566
Ni2 0.00102 -0.00072 0.00111
Ni3 0.00603 -0.00207 0.01433
Ni4 0.01016 -0.00133 -0.01040
Ni5 0.00106 0.00006 -0.00105
Ni6 0.03074 0.01341 -0.01600
Ni7 -0.00080 -0.00009 0.00215
Ni8 -0.00064 -0.00172 -0.00486
Ni9 0.00049 -0.00043 0.00029
Ni10 0.00022 -0.00141 -0.00021
Ni11 0.00063 -0.00022 0.00332
Ni12 -0.00077 0.00136 -0.00055
Ni13 0.02547 -0.02293 0.00615
Ni14 0.00076 0.00076 0.00072
Ni15 0.00170 -0.00114 -0.00315
Ni16 0.00129 -0.00099 -0.00001
Ni17 0.00069 -0.00053 -0.00093
Ni18 0.00426 0.00448 0.00032
Ni19 -0.00004 -0.00031 -0.00031
Ni20 0.00100 0.00075 -0.00293
Ni21 -0.00068 0.00085 0.00043
Ni22 -0.00192 0.00031 0.00009
Ni23 0.00066 0.00046 -0.00188
Ni24 -0.00135 0.00038 -0.00114
In1 0.00062 -0.00001 0.00031
In2 0.00205 -0.00109 -0.00181
In3 0.00011 -0.00356 0.00007
In4 -0.00008 -0.00181 -0.00497
In5 -0.00003 0.00141 -0.00156
In6 0.00004 0.00299 0.00242
In7 0.00053 0.00194 0.00449
In8 0.00084 -0.00011 -0.00282
In9 0.00065 -0.00022 0.00310
In10 0.00265 -0.00118 0.00249
In11 -0.00129 -0.00057 -0.00041
In12 0.00024 0.00003 -0.00152
In13 -0.00095 -0.00133 -0.00271
In14 0.00042 0.00283 0.00361
In15 -0.00007 -0.00001 0.00219
In16 0.00021 0.00065 -0.00227

Si4 moved by -0.01500 0.00000 -0.00006
Si1 -0.00968 -0.00261 0.00261
Si2 -0.00101 0.00137 -0.00375
Si3 0.00070 -0.00052 -0.00203
Si4 0.15334 -0.02431 0.00200
Si5 0.00510 -0.00067 0.00257
Si6 -0.00092 0.00134 0.00178
Si7 0.00180 -0.00206 0.00114
Si8 -0.00057 0.00086 0.00229
Si9 -0.00036 0.00192 -0.00030
Si10 0.00071 0.00052 0.00187
Si11 0.00044 -0.00115 0.00146
Si12 0.00159 -0.00192 -0.00185
Si13 0.00335 0.00354 0.00327
Si14 -0.00155 0.00087 -0.00500
Si15 0.00135 -0.00195 -0.00186
Si16 -0.01195 -0.00264 -0.00045
Si17 -0.03417 -0.00782 -0.01592
Si18 -0.00070 0.00153 0.00004
Si19 0.00131 -0.00079 0.00130
Si20 -0.00161 0.00036 0.00391
Si21 -0.00099 -0.00065 0.00484
Si22 -0.00045 -0.00125 0.00115
Si23 -0.00035 0.00043 0.00005
Si24 -0.00026 -0.00011 -0.00416
Ni1 -0.01674 0.01653 0.00590
Ni2 0.00101 -0.00019 0.00179
Ni3 -0.00592 0.00391 -0.01790
Ni4 -0.00940 0.00218 0.00983
Ni5 0.00024 -0.00051 -0.00092
Ni6 -0.02954 -0.01224 0.01628
Ni7 -0.00081 -0.00002 0.00202
Ni8 -0.00076 -0.00297 -0.00377
Ni9 0.00058 -0.00042 0.00034
Ni10 -0.00001 -0.00131 -0.00052
Ni11 0.00063 -0.00031 0.00332
Ni12 -0.00070 0.00132 -0.00053
Ni13 -0.02865 0.02509 -0.00442
Ni14 0.00060 0.00041 0.00051
Ni15 -0.00182 0.00133 -0.00233
Ni16 -0.00027 0.00093 -0.00025
Ni17 0.00058 -0.00021 -0.00150
Ni18 -0.00579 -0.00472 0.00053
Ni19 -0.00015 -0.00022 -0.00002
Ni20 -0.00143 0.00097 -0.00358
Ni21 -0.00068 0.00099 0.00053
Ni22 -0.00180 0.00030 0.00001
Ni23 0.00085 0.00099 -0.00186
Ni24 -0.00133 0.00048 -0.00119
In1 0.00053 -0.00116 0.00340
In2 -0.00214 0.00136 0.00363
In3 0.00013 -0.00335 0.00017
In4 -0.00010 -0.00180 -0.00488
In5 0.00026 0.00137 -0.00157
In6 0.00010 0.00296 0.00228
In7 0.00046 0.00198 0.00430
In8 0.00063 -0.00015 -0.00292
In9 0.00007 0.00044 0.00077
In10 -0.00241 -0.00009 -0.00145
In11 -0.00143 -0.00059 -0.00036
In12 0.00028 0.00004 -0.00149
In13 -0.00092 -0.00109 -0.00263
In14 0.00045 0.00274 0.00360
In15 -0.00003 -0.00011 0.00227
In16 0.00030 0.00086 -0.00239

Si4 moved by -0.00337 0.01462 -0.00001
Si1 -0.00267 -0.00434 0.00313
Si2 -0.00100 0.00142 -0.00374
Si3 0.00052 -0.00047 -0.00195
Si4 0.05806 -0.14340 -0.00034
Si5 0.00107 0.03236 -0.01491
Si6 -0.00125 0.00097 0.00180
Si7 0.00182 -0.00211 0.00109
Si8 -0.00045 0.00156 0.00462
Si9 -0.00047 0.00168 -0.00019
Si10 0.00073 0.00055 0.00183
Si11 0.00048 -0.00116 0.00152
Si12 0.00150 -0.00182 -0.00173
Si13 -0.00009 0.01031 0.00269
Si14 -0.00155 0.00091 -0.00499
Si15 0.00147 -0.00213 -0.00185
Si16 -0.00015 0.01251 -0.00044
Si17 0.00061 -0.00455 0.00293
Si18 -0.00062 0.00169 0.00003
Si19 0.00142 -0.00073 0.00124
Si20 -0.00121 0.00073 0.00136
Si21 -0.00072 -0.00054 0.00468
Si22 -0.00049 -0.00125 0.00120
Si23 -0.00036 0.00047 0.00005
Si24 -0.00021 -0.00041 -0.00447
Ni1 -0.01895 0.01283 0.00577
Ni2 0.00117 -0.00034 0.00140
Ni3 -0.00397 0.00627 -0.01730
Ni4 -0.00412 0.00971 0.01041
Ni5 0.00080 0.00031 -0.00094
Ni6 0.00291 0.00574 0.00099
Ni7 -0.00081 -0.00003 0.00215
Ni8 -0.00040 -0.00199 -0.00382
Ni9 0.00052 -0.00049 0.00034
Ni10 0.00010 -0.00138 -0.00041
Ni11 0.00062 -0.00030 0.00330
Ni12 -0.00074 0.00131 -0.00062
Ni13 -0.03106 0.02285 -0.00433
Ni14 0.00040 0.00051 0.00101
Ni15 -0.00178 0.00135 -0.00193
Ni16 -0.00067 0.00047 -0.00033
Ni17 0.00047 -0.00039 -0.00151
Ni18 0.00441 0.03083 0.01543
Ni19 -0.00016 -0.00026 -0.00013
Ni20 -0.00068 0.00206 -0.00345
Ni21 -0.00069 0.00088 0.00047
Ni22 -0.00194 0.00042 -0.00005
Ni23 0.00114 0.00085 -0.00189
Ni24 -0.00136 0.00052 -0.00117
In1 0.00025 -0.00040 0.00067
In2 -0.00180 0.00195 0.00368
In3 0.00010 -0.00344 0.00014
In4 -0.00015 -0.00177 -0.00490
In5 0.00028 0.00132 -0.00148
In6 0.00012 0.00296 0.00236
In7 0.00045 0.00193 0.00432
In8 0.00065 -0.00026 -0.00292
In9 0.00098 0.00025 0.00352
In10 -0.00109 0.00165 -0.00138
In11 -0.00138 -0.00056 -0.00035
In12 0.00028 0.00000 -0.00146
In13 -0.00109 -0.00114 -0.00269
In14 0.00045 0.00278 0.00358
In15 -0.00002 -0.00008 0.00228
In16 0.00029 0.00086 -0.00234

Si4 moved by 0.00337 -0.01462 0.00001
Si1 0.00473 0.00247 0.00001
Si2 -0.00080 0.00121 -0.00408
Si3 0.00046 -0.00064 -0.00205
Si4 -0.05929 0.14503 0.00236
Si5 0.00075 -0.03271 0.01648
Si6 -0.00079 0.00128 -0.00126
Si7 0.00171 -0.00204 0.00106
Si8 -0.00177 0.00142 0.00202
Si9 0.00274 -0.00028 0.00554
Si10 0.00074 0.00045 0.00184
Si11 0.00049 -0.00098 0.00138
Si12 0.00215 -0.00125 -0.00218
Si13 0.00210 -0.01192 0.00094
Si14 -0.00156 0.00089 -0.00485
Si15 0.00133 -0.00167 -0.00190
Si16 -0.00100 -0.01094 0.00093
Si17 -0.00088 0.00447 0.00044
Si18 -0.00064 0.00142 0.00141
Si19 0.00125 -0.00070 0.00127
Si20 -0.00273 0.00115 0.00401
Si21 0.00038 -0.00170 0.00103
Si22 -0.00045 -0.00124 0.00113
Si23 -0.00041 0.00038 0.00002
Si24 -0.00060 -0.00071 -0.00443
Ni1 0.02027 -0.01272 -0.00553
Ni2 0.00086 -0.00057 0.00149
Ni3 0.00415 -0.00430 0.01366
Ni4 0.00486 -0.00891 -0.01102
Ni5 0.00049 -0.00076 -0.00103
Ni6 -0.00383 -0.00577 0.00078
Ni7 -0.00080 -0.00008 0.00202
Ni8 -0.00100 -0.00268 -0.00482
Ni9 0.00055 -0.00036 0.00029
Ni10 0.00011 -0.00133 -0.00031
Ni11 0.00064 -0.00022 0.00334
Ni12 -0.00073 0.00138 -0.00046
Ni13 0.02741 -0.02114 0.00607
Ni14 0.00096 0.00065 0.00023
Ni15 0.00166 -0.00117 -0.00355
Ni16 0.00170 -0.00050 0.00006
Ni17 0.00079 -0.00035 -0.00091
Ni18 -0.00662 -0.03337 -0.01607
Ni19 -0.00004 -0.00028 -0.00020
Ni20 0.00025 -0.00033 -0.00306
Ni21 -0.00067 0.00096 0.00049
Ni22 -0.00177 0.00019 0.00015
Ni23 0.00037 0.00061 -0.00188
Ni24 -0.00132 0.00034 -0.00115
In1 0.00091 -0.00079 0.00304
In2 0.00177 -0.00162 -0.00186
In3 0.00014 -0.00347 0.00010
In4 -0.00004 -0.00184 -0.00495
In5 -0.00005 0.00147 -0.00164
In6 0.00003 0.00298 0.00234
In7 0.00053 0.00199 0.00446
In8 0.00081 0.00001 -0.00282
In9 -0.00028 -0.00002 0.00033
In10 0.00127 -0.00300 0.00242
In11 -0.00134 -0.00059 -0.00043
In12 0.00025 0.00007 -0.00155
In13 -0.00078 -0.00128 -0.00265
In14 0.00043 0.00278 0.00363
In15 -0.00008 -0.00004 0.00219
In16 0.00021 0.00065 -0.00232

Si4 moved by -0.00113 -0.00077 0.01494
Si1 0.00010 -0.00015 -0.00324
Si2 -0.00087 0.00127 -0.00348
Si3 0.00042 -0.00054 -0.00190
Si4 0.00840 0.00448 -0.14555
Si5 -0.00072 -0.01547 0.00933
Si6 -0.00135 0.00141 0.00229
Si7 0.00178 -0.00211 0.00109
Si8 0.00264 0.00602 0.00972
Si9 0.00402 -0.00155 0.00962
Si10 0.00074 0.00046 0.00183
Si11 0.00048 -0.00106 0.00138
Si12 0.00169 -0.00117 -0.00164
Si13 0.00068 -0.00048 -0.00225
Si14 -0.00150 0.00088 -0.00463
Si15 0.00135 -0.00186 -0.00182
Si16 -0.00084 -0.00056 -0.00412
Si17 0.00993 0.00415 0.00745
Si18 -0.00045 0.00142 0.00185
Si19 0.00136 -0.00068 0.00136
Si20 -0.00531 -0.00374 0.00901
Si21 -0.00200 0.00030 0.00772
Si22 -0.00039 -0.00127 0.00115
Si23 -0.00041 0.00037 0.00004
Si24 -0.00077 -0.00028 -0.00389
Ni1 -0.00311 0.00330 0.00232
Ni2 0.00130 -0.00051 0.00082
Ni3 0.01316 -0.00960 0.03965
Ni4 -0.01010 0.00687 0.02386
Ni5 0.00062 -0.00027 -0.00251
Ni6 -0.01731 -0.00463 0.01523
Ni7 -0.00082 -0.00002 0.00223
Ni8 -0.00065 -0.00239 -0.00324
Ni9 0.00053 -0.00036 0.00027
Ni10 0.00011 -0.00134 -0.00062
Ni11 0.00059 -0.00024 0.00327
Ni12 -0.00071 0.00132 -0.00056
Ni13 0.00008 -0.00016 0.00753
Ni14 0.00076 0.00033 -0.00001
Ni15 0.00074 -0.00053 -0.00209
Ni16 -0.00076 0.00091 0.00032
Ni17 0.00060 -0.00034 -0.00108
Ni18 -0.00120 0.01294 0.01322
Ni19 -0.00008 -0.00031 -0.00007
Ni20 -0.00005 0.00076 -0.00267
Ni21 -0.00078 0.00091 0.00036
Ni22 -0.00192 0.00037 -0.00025
Ni23 0.00080 0.00086 -0.00214
Ni24 -0.00131 0.00039 -0.00112
In1 0.00001 -0.00219 0.00490
In2 -0.00223 0.00186 0.00593
In3 0.00009 -0.00343 -0.00001
In4 -0.00003 -0.00181 -0.00500
In5 0.00022 0.00136 -0.00135
In6 0.00016 0.00299 0.00236
In7 0.00048 0.00195 0.00438
In8 0.00068 -0.00015 -0.00300
In9 0.00163 0.00108 0.00477
In10 0.00104 -0.00151 0.00406
In11 -0.00140 -0.00055 -0.00051
In12 0.00025 0.00005 -0.00162
In13 -0.00088 -0.00127 -0.00272
In14 0.00043 0.00274 0.00360
In15 -0.00010 -0.00004 0.00231
In16 0.00018 0.00081 -0.00217

Si4 moved by 0.00113 0.00077 -0.01494
Si1 0.00194 -0.00172 0.00630
Si2 -0.00093 0.00135 -0.00433
Si3 0.00056 -0.00057 -0.00210
Si4 -0.01139 -0.00326 0.14059
Si5 0.00238 0.01412 -0.00683
Si6 -0.00068 0.00085 -0.00179
Si7 0.00175 -0.00204 0.00106
Si8 -0.00480 -0.00291 -0.00303
Si9 -0.00168 0.00287 -0.00408
Si10 0.00073 0.00054 0.00185
Si11 0.00048 -0.00109 0.00153
Si12 0.00196 -0.00190 -0.00227
Si13 0.00131 -0.00113 0.00574
Si14 -0.00162 0.00092 -0.00521
Si15 0.00145 -0.00194 -0.00193
Si16 -0.00031 0.00215 0.00457
Si17 -0.01064 -0.00448 -0.00408
Si18 -0.00081 0.00168 -0.00041
Si19 0.00131 -0.00075 0.00115
Si20 0.00131 0.00548 -0.00359
Si21 0.00162 -0.00249 -0.00191
Si22 -0.00054 -0.00122 0.00118
Si23 -0.00036 0.00047 0.00003
Si24 -0.00004 -0.00083 -0.00501
Ni1 0.00249 -0.00196 -0.00158
Ni2 0.00073 -0.00040 0.00204
Ni3 -0.01158 0.01049 -0.04075
Ni4 0.00978 -0.00522 -0.02282
Ni5 0.00068 -0.00018 0.00057
Ni6 0.01734 0.00512 -0.01387
Ni7 -0.00079 -0.00010 0.00195
Ni8 -0.00074 -0.00229 -0.00534
Ni9 0.00054 -0.00049 0.00036
Ni10 0.00010 -0.00137 -0.00010
Ni11 0.00066 -0.00028 0.00336
Ni12 -0.00075 0.00137 -0.00052
Ni13 -0.00121 0.00024 -0.00543
Ni14 0.00060 0.00084 0.00121
Ni15 -0.00087 0.00072 -0.00335
Ni16 0.00178 -0.00095 -0.00052
Ni17 0.00066 -0.00040 -0.00135
Ni18 -0.00055 -0.01369 -0.01251
Ni19 -0.00011 -0.00023 -0.00025
Ni20 -0.00038 0.00096 -0.00384
Ni21 -0.00059 0.00092 0.00058
Ni22 -0.00179 0.00024 0.00035
Ni23 0.00072 0.00062 -0.00162
Ni24 -0.00136 0.00047 -0.00121
In1 0.00117 0.00108 -0.00127
In2 0.00227 -0.00165 -0.00417
In3 0.00014 -0.00348 0.00026
In4 -0.00015 -0.00180 -0.00486
In5 0.00001 0.00142 -0.00177
In6 -0.00002 0.00296 0.00234
In7 0.00050 0.00196 0.00440
In8 0.00078 -0.00010 -0.00274
In9 -0.00097 -0.00088 -0.00098
In10 -0.00084 0.00022 -0.00300
In11 -0.00132 -0.00060 -0.00026
In12 0.00027 0.00002 -0.00140
In13 -0.00098 -0.00115 -0.00262
In14 0.00045 0.00282 0.00361
In15 0.00000 -0.00008 0.00216
In16 0.00033 0.00071 -0.00249

Si5 moved by 0.01500 0.00000 0.00006
Si1 0.00519 0.00121 0.00255
Si2 -0.00092 0.00147 -0.00388
Si3 0.00043 -0.00081 -0.00241
Si4 -0.00538 -0.00002 -0.00201
Si5 -0.17042 0.00933 0.01265
Si6 0.00000 0.00156 -0.00166
Si7 0.00184 -0.00214 0.00109
Si8 -0.00099 0.00195 0.00298
Si9 0.00118 0.00057 0.00266
Si10 0.00077 0.00049 0.00181
Si11 0.00055 -0.00102 0.00142
Si12 0.00190 -0.00136 -0.00194
Si13 0.00036 -0.00304 -0.00461
Si14 -0.00160 0.00111 -0.00464
Si15 0.00151 -0.00190 -0.00179
Si16 0.03311 0.00937 0.01381
Si17 0.01396 0.00270 0.00245
Si18 0.00057 0.00198 0.00341
Si19 0.00130 -0.00066 0.00126
Si20 -0.00185 0.00125 0.00327
Si21 -0.00034 -0.00115 0.00262
Si22 -0.00043 -0.00130 0.00116
Si23 -0.00039 0.00038 0.00002
Si24 -0.00041 -0.00063 -0.00443
Ni1 0.00250 0.00914 0.00013
Ni2 0.00106 -0.00085 0.00081
Ni3 0.00023 0.00056 -0.00212
Ni4 0.00168 0.00028 -0.00123
Ni5 0.00153 0.00041 -0.00144
Ni6 0.04187 -0.03387 0.00325
Ni7 -0.00078 0.00000 0.00228
Ni8 -0.00099 -0.00210 -0.00467
Ni9 0.00054 -0.00047 0.00048
Ni10 0.00038 -0.00121 -0.00041
Ni11 0.00056 -0.00023 0.00327
Ni12 -0.00077 0.00137 -0.00059
Ni13 0.04641 0.01592 -0.01758
Ni14 0.00150 0.00109 0.00138
Ni15 0.00021 -0.00147 -0.00409
Ni16 0.00098 0.00008 0.00065
Ni17 -0.00121 -0.00127 -0.00049
Ni18 0.00959 -0.00944 0.00240
Ni19 -0.00009 -0.00023 0.00007
Ni20 0.00024 0.00083 -0.00233
Ni21 -0.00058 0.00097 0.00048
Ni22 -0.00207 0.00035 -0.00026
Ni23 0.00081 0.00069 -0.00161
Ni24 -0.00132 0.00039 -0.00129
In1 0.00190 -0.00305 -0.01534
In2 -0.00214 -0.00227 -0.00050
In3 0.00012 -0.00349 0.00006
In4 -0.00011 -0.00175 -0.00492
In5 0.00013 0.00144 -0.00154
In6 0.00010 0.00302 0.00237
In7 0.00043 0.00191 0.00444
In8 0.00068 -0.00019 -0.00285
In9 0.00133 -0.00127 0.00379
In10 0.01672 0.00359 0.01269
In11 -0.00128 -0.00056 -0.00040
In12 0.00025 0.00002 -0.00156
In13 -0.00095 -0.00118 -0.00271
In14 0.00041 0.00281 0.00361
In15 -0.00003 -0.00004 0.00222
In16 0.00026 0.00073 -0.00223

Si5 moved by -0.01500 0.00000 -0.00006
Si1 -0.00322 -0.00322 0.00073
Si2 -0.00088 0.00115 -0.00394
Si3 0.00055 -0.00028 -0.00160
Si4 0.00329 0.00180 0.00178
Si5 0.17296 -0.00872 -0.01219
Si6 -0.00202 0.00067 0.00222
Si7 0.00168 -0.00201 0.00107
Si8 -0.00126 0.00105 0.00367
Si9 0.00109 0.00083 0.00272
Si10 0.00070 0.00052 0.00186
Si11 0.00042 -0.00113 0.00148
Si12 0.00175 -0.00171 -0.00197
Si13 0.00168 0.00144 0.00822
Si14 -0.00150 0.00069 -0.00520
Si15 0.00128 -0.00191 -0.00195
Si16 -0.03273 -0.00724 -0.01237
Si17 -0.01437 -0.00300 0.00082
Si18 -0.00186 0.00112 -0.00202
Si19 0.00138 -0.00077 0.00125
Si20 -0.00205 0.00061 0.00207
Si21 0.00002 -0.00109 0.00307
Si22 -0.00050 -0.00120 0.00118
Si23 -0.00039 0.00047 0.00006
Si24 -0.00040 -0.00048 -0.00448
Ni1 -0.00305 -0.00824 0.00025
Ni2 0.00097 -0.00006 0.00207
Ni3 -0.00007 0.00134 -0.00177
Ni4 -0.00082 0.00048 0.00020
Ni5 -0.00026 -0.00085 -0.00051
Ni6 -0.04044 0.03168 -0.00146
Ni7 -0.00083 -0.00011 0.00190
Ni8 -0.00041 -0.00259 -0.00389
Ni9 0.00053 -0.00039 0.00015
Ni10 -0.00017 -0.00151 -0.00032
Ni11 0.00070 -0.00029 0.00335
Ni12 -0.00069 0.00131 -0.00049
Ni13 -0.05071 -0.01699 0.02133
Ni14 -0.00013 0.00009 -0.00017
Ni15 -0.00036 0.00166 -0.00137
Ni16 0.00004 -0.00017 -0.00092
Ni17 0.00250 0.00052 -0.00194
Ni18 -0.01222 0.01017 -0.00157
Ni19 -0.00010 -0.00030 -0.00040
Ni20 -0.00066 0.00089 -0.00419
Ni21 -0.00079 0.00087 0.00047
Ni22 -0.00164 0.00026 0.00035
Ni23 0.00070 0.00077 -0.00213
Ni24 -0.00135 0.00047 -0.00104
In1 -0.00084 0.00190 0.01897
In2 0.00205 0.00239 0.00241
In3 0.00011 -0.00342 0.00019
In4 -0.00007 -0.00186 -0.00493
In5 0.00010 0.00134 -0.00159
In6 0.00004 0.00293 0.00233
In7 0.00055 0.00200 0.00434
In8 0.00079 -0.00006 -0.00289
In9 -0.00064 0.00148 0.00004
In10 -0.01701 -0.00503 -0.01224
In11 -0.00144 -0.00059 -0.00038
In12 0.00027 0.00005 -0.00145
In13 -0.00092 -0.00124 -0.00263
In14 0.00046 0.00275 0.00360
In15 -0.00006 -0.00008 0.00225
In16 0.00026 0.00079 -0.00243

Si5 moved by -0.00337 0.01462 -0.00001
Si1 0.00221 0.00366 0.00078
Si2 -0.00070 0.00130 -0.00422
Si3 0.00024 -0.00063 -0.00160
Si4 -0.00051 0.03265 -0.01200
Si5 0.04708 -0.16441 -0.01287
Si6 -0.00087 0.00236 -0.00251
Si7 0.00180 -0.00211 0.00110
Si8 -0.00066 0.00173 0.00367
Si9 0.00120 0.00058 0.00289
Si10 0.00071 0.00052 0.00188
Si11 0.00045 -0.00104 0.00144
Si12 0.00202 -0.00145 -0.00198
Si13 -0.00103 -0.00198 0.00818
Si14 -0.00142 0.00092 -0.00497
Si15 0.00139 -0.00180 -0.00196
Si16 -0.00054 -0.00377 0.00210
Si17 -0.00060 0.01432 0.00088
Si18 -0.00042 0.00265 0.00269
Si19 0.00127 -0.00068 0.00128
Si20 -0.00163 0.00109 0.00204
Si21 -0.00038 -0.00108 0.00283
Si22 -0.00050 -0.00118 0.00120
Si23 -0.00041 0.00046 0.00009
Si24 -0.00046 -0.00060 -0.00439
Ni1 0.00492 0.05217 0.02013
Ni2 0.00064 -0.00050 0.00205
Ni3 -0.00152 0.00083 -0.00057
Ni4 0.00045 0.00092 -0.00128
Ni5 0.00025 -0.00226 -0.00172
Ni6 -0.04022 0.03203 -0.00143
Ni7 -0.00080 0.00000 0.00193
Ni8 -0.00089 -0.00194 -0.00524
Ni9 0.00048 -0.00043 0.00015
Ni10 0.00020 -0.00106 -0.00030
Ni11 0.00068 -0.00031 0.00335
Ni12 -0.00075 0.00137 -0.00043
Ni13 0.00760 0.00491 0.00089
Ni14 0.00098 0.00151 -0.00016
Ni15 -0.00050 0.00013 -0.00256
Ni16 0.00013 0.00118 0.00059
Ni17 0.00103 0.00066 -0.00068
Ni18 -0.01345 0.00859 -0.00157
Ni19 -0.00003 -0.00024 -0.00043
Ni20 0.00012 0.00064 -0.00281
Ni21 -0.00067 0.00101 0.00047
Ni22 -0.00175 0.00012 0.00034
Ni23 0.00067 0.00073 -0.00213
Ni24 -0.00126 0.00040 -0.00111
In1 -0.00227 0.00029 0.01901
In2 0.00043 0.01761 -0.01146
In3 0.00014 -0.00347 0.00018
In4 -0.00009 -0.00182 -0.00493
In5 0.00006 0.00145 -0.00158
In6 0.00005 0.00293 0.00230
In7 0.00052 0.00190 0.00440
In8 0.00073 -0.00014 -0.00288
In9 -0.00124 0.00079 0.00009
In10 -0.00154 -0.00326 0.00205
In11 -0.00136 -0.00058 -0.00041
In12 0.00023 0.00008 -0.00150
In13 -0.00085 -0.00118 -0.00271
In14 0.00043 0.00278 0.00361
In15 -0.00004 0.00000 0.00224
In16 0.00023 0.00071 -0.00247

Si5 moved by 0.00337 -0.01462 0.00001
Si1 -0.00007 -0.00544 0.00250
Si2 -0.00109 0.00131 -0.00359
Si3 0.00073 -0.00048 -0.00241
Si4 -0.00184 -0.03266 0.01281
Si5 -0.04771 0.16102 0.01338
Si6 -0.00116 -0.00008 0.00301
Si7 0.00172 -0.00204 0.00106
Si8 -0.00158 0.00128 0.00298
Si9 0.00107 0.00081 0.00248
Si10 0.00075 0.00048 0.00179
Si11 0.00052 -0.00111 0.00146
Si12 0.00163 -0.00162 -0.00193
Si13 0.00304 0.00034 -0.00457
Si14 -0.00169 0.00089 -0.00487
Si15 0.00142 -0.00200 -0.00178
Si16 -0.00084 0.00522 -0.00175
Si17 0.00023 -0.01455 0.00238
Si18 -0.00083 0.00045 -0.00124
Si19 0.00140 -0.00075 0.00122
Si20 -0.00227 0.00077 0.00331
Si21 0.00005 -0.00116 0.00287
Si22 -0.00044 -0.00131 0.00113
Si23 -0.00036 0.00039 -0.00002
Si24 -0.00035 -0.00051 -0.00451
Ni1 -0.00466 -0.04793 -0.01791
Ni2 0.00139 -0.00042 0.00083
Ni3 0.00167 0.00108 -0.00330
Ni4 0.00044 -0.00014 0.00028
Ni5 0.00106 0.00179 -0.00027
Ni6 0.04211 -0.03366 0.00322
Ni7 -0.00082 -0.00011 0.00225
Ni8 -0.00051 -0.00274 -0.00333
Ni9 0.00059 -0.00042 0.00047
Ni10 0.00001 -0.00165 -0.00043
Ni11 0.00058 -0.00021 0.00327
Ni12 -0.00070 0.00132 -0.00065
Ni13 -0.00879 -0.00439 0.00099
Ni14 0.00037 -0.00035 0.00137
Ni15 0.00035 0.00007 -0.00291
Ni16 0.00090 -0.00122 -0.00088
Ni17 0.00022 -0.00139 -0.00170
Ni18 0.01055 -0.00817 0.00239
Ni19 -0.00016 -0.00029 0.00010
Ni20 -0.00055 0.00109 -0.00370
Ni21 -0.00069 0.00082 0.00048
Ni22 -0.00196 0.00049 -0.00024
Ni23 0.00084 0.00073 -0.00162
Ni24 -0.00141 0.00046 -0.00122
In1 0.00339 -0.00136 -0.01539
In2 -0.00048 -0.01680 0.01267
In3 0.00009 -0.00344 0.00006
In4 -0.00009 -0.00179 -0.00492
In5 0.00016 0.00134 -0.00154
In6 0.00009 0.00302 0.00240
In7 0.00046 0.00201 0.00439
In8 0.00073 -0.00011 -0.00287
In9 0.00194 -0.00055 0.00375
In10 0.00193 0.00201 -0.00088
In11 -0.00136 -0.00057 -0.00037
In12 0.00029 -0.00001 -0.00151
In13 -0.00102 -0.00124 -0.00263
In14 0.00045 0.00279 0.00360
In15 -0.00006 -0.00012 0.00222
In16 0.00028 0.00081 -0.00219

Si5 moved by -0.00113 -0.00077 0.01494
Si1 0.00137 -0.00197 0.00524
Si2 -0.00038 0.00127 -0.00412
Si3 -0.00103 0.00071 -0.00009
Si4 -0.00199 -0.01752 0.00787
Si5 0.02627 -0.00346 -0.10062
Si6 -0.00306 -0.00209 0.00275
Si7 0.00144 -0.00213 0.00075
Si8 -0.00073 0.00113 0.00453
Si9 0.00060 0.00098 0.00316
Si10 0.00066 0.00056 0.00190
Si11 0.00040 -0.00110 0.00145
Si12 0.00163 -0.00151 -0.00191
Si13 -0.00432 0.00357 0.02020
Si14 -0.00141 0.00037 -0.00514
Si15 0.00199 -0.00242 -0.00076
Si16 0.01302 0.00532 0.00643
Si17 -0.00056 -0.00175 -0.00038
Si18 0.00187 0.00412 0.00261
Si19 0.00135 -0.00044 0.00092
Si20 -0.00278 0.00154 0.00316
Si21 -0.00048 -0.00068 0.00330
Si22 -0.00032 -0.00134 0.00124
Si23 -0.00037 0.00049 0.00000
Si24 -0.00004 -0.00079 -0.00476
Ni1 0.00234 0.01650 0.00886
Ni2 0.00167 -0.00098 -0.00243
Ni3 -0.00087 0.00024 -0.00306
Ni4 -0.00216 -0.00182 0.00284
Ni5 0.00049 -0.00071 -0.00485
Ni6 -0.00502 0.00367 -0.00002
Ni7 -0.00073 -0.00013 0.00245
Ni8 0.00025 -0.00265 -0.00345
Ni9 0.00056 -0.00043 0.00020
Ni10 0.00020 -0.00147 -0.00011
Ni11 0.00065 -0.00028 0.00346
Ni12 -0.00070 0.00129 -0.00074
Ni13 -0.02400 -0.00906 0.01232
Ni14 0.00018 0.00081 0.00217
Ni15 0.00048 0.00142 -0.00360
Ni16 0.00196 0.00281 0.00304
Ni17 0.00127 -0.00014 -0.00520
Ni18 -0.00422 0.00269 -0.00080
Ni19 0.00017 -0.00045 -0.00022
Ni20 0.00009 0.00010 -0.00257
Ni21 -0.00095 0.00113 0.00058
Ni22 -0.00178 0.00023 0.00038
Ni23 0.00122 0.00040 -0.00264
Ni24 -0.00132 0.00040 -0.00130
In1 -0.01305 0.01043 0.03562
In2 -0.00217 -0.01263 0.00698
In3 0.00011 -0.00335 0.00035
In4 -0.00018 -0.00189 -0.00497
In5 0.00016 0.00130 -0.00145
In6 0.00016 0.00292 0.00241
In7 0.00045 0.00193 0.00422
In8 0.00076 -0.00023 -0.00285
In9 0.00168 -0.00089 0.00264
In10 0.01036 0.00408 0.00492
In11 -0.00138 -0.00055 -0.00019
In12 0.00025 0.00007 -0.00163
In13 -0.00087 -0.00120 -0.00251
In14 0.00059 0.00278 0.00360
In15 -0.00008 -0.00006 0.00213
In16 0.00029 0.00085 -0.00232

Si5 moved by 0.00113 0.00077 -0.01494
Si1 0.00064 0.00008 -0.00207
Si2 -0.00142 0.00135 -0.00370
Si3 0.00200 -0.00181 -0.00389
Si4 -0.00008 0.01843 -0.00805
Si5 -0.02423 0.00206 0.10489
Si6 0.00107 0.00440 -0.00229
Si7 0.00208 -0.00202 0.00141
Si8 -0.00147 0.00184 0.00221
Si9 0.00166 0.00041 0.00221
Si10 0.00081 0.00044 0.00178
Si11 0.00055 -0.00105 0.00146
Si12 0.00202 -0.00156 -0.00198
Si13 0.00589 -0.00480 -0.01573
Si14 -0.00170 0.00143 -0.00470
Si15 0.00081 -0.00137 -0.00296
Si16 -0.01383 -0.00373 -0.00613
Si17 0.00012 0.00151 0.00368
Si18 -0.00318 -0.00105 -0.00126
Si19 0.00133 -0.00099 0.00159
Si20 -0.00111 0.00031 0.00220
Si21 0.00015 -0.00155 0.00240
Si22 -0.00062 -0.00115 0.00110
Si23 -0.00041 0.00036 0.00008
Si24 -0.00077 -0.00033 -0.00412
Ni1 -0.00261 -0.01494 -0.00839
Ni2 0.00037 0.00006 0.00532
Ni3 0.00103 0.00161 -0.00080
Ni4 0.00299 0.00255 -0.00387
Ni5 0.00081 0.00025 0.00285
Ni6 0.00368 -0.00320 0.00176
Ni7 -0.00089 0.00002 0.00171
Ni8 -0.00164 -0.00204 -0.00513
Ni9 0.00051 -0.00041 0.00043
Ni10 0.00001 -0.00125 -0.00062
Ni11 0.00061 -0.00024 0.00316
Ni12 -0.00076 0.00139 -0.00035
Ni13 0.02166 0.00892 -0.01018
Ni14 0.00119 0.00036 -0.00098
Ni15 -0.00058 -0.00122 -0.00185
Ni16 -0.00090 -0.00283 -0.00333
Ni17 0.00000 -0.00061 0.00275
Ni18 0.00278 -0.00316 0.00142
Ni19 -0.00036 -0.00009 -0.00012
Ni20 -0.00052 0.00163 -0.00396
Ni21 -0.00042 0.00071 0.00036
Ni22 -0.00192 0.00037 -0.00025
Ni23 0.00028 0.00107 -0.00113
Ni24 -0.00135 0.00045 -0.00103
In1 0.01511 -0.01237 -0.03402
In2 0.00208 0.01329 -0.00528
In3 0.00012 -0.00356 -0.00010
In4 0.00000 -0.00172 -0.00488
In5 0.00007 0.00148 -0.00167
In6 -0.00002 0.00302 0.00229
In7 0.00054 0.00198 0.00456
In8 0.00071 -0.00002 -0.00291
In9 -0.00097 0.00111 0.00120
In10 -0.01036 -0.00541 -0.00388
In11 -0.00133 -0.00059 -0.00059
In12 0.00028 0.00000 -0.00138
In13 -0.00099 -0.00123 -0.00283
In14 0.00029 0.00279 0.00361
In15 -0.00002 -0.00006 0.00233
In16 0.00022 0.00066 -0.00234

Si6 moved by 0.01500 0.00000 0.00006
Si1 0.00099 -0.00081 0.00165
Si2 0.00330 0.00354 -0.00332
Si3 -0.00394 -0.00166 -0.00386
Si4 -0.00117 0.00051 -0.00043
Si5 0.00183 -0.00060 -0.00072
Si6 -0.17501 0.01183 0.01416
Si7 0.00184 -0.00150 0.00074
Si8 -0.00112 0.00147 0.00335
Si9 0.00115 0.00073 0.00261
Si10 0.00106 0.00016 0.00187
Si11 0.00050 -0.00076 0.00145
Si12 0.00193 -0.00152 -0.00198
Si13 0.00100 -0.00062 0.00211
Si14 -0.00175 -0.00162 -0.01222
Si15 0.03453 0.00661 0.01134
Si16 -0.00044 0.00085 0.00037
Si17 0.00115 0.00029 0.00428
Si18 0.01350 0.00463 0.00159
Si19 0.00139 -0.00037 0.00179
Si20 -0.00205 0.00101 0.00269
Si21 -0.00009 -0.00116 0.00281
Si22 -0.00073 -0.00106 0.00063
Si23 -0.00059 0.00014 0.00005
Si24 -0.00044 -0.00051 -0.00449
Ni1 -0.00014 0.00020 -0.00055
Ni2 0.00406 0.00825 0.00136
Ni3 0.00017 0.00094 -0.00187
Ni4 0.00065 0.00054 -0.00052
Ni5 0.04147 -0.03259 0.00193
Ni6 0.00049 0.00059 0.00028
Ni7 -0.00124 0.00009 0.00181
Ni8 -0.00081 -0.00235 -0.00413
Ni9 0.00052 -0.00082 0.00013
Ni10 0.00124 -0.00148 -0.00123
Ni11 0.00066 -0.00037 0.00319
Ni12 -0.00070 0.00142 -0.00067
Ni13 0.00013 0.00061 0.00196
Ni14 0.04844 0.01689 -0.01891
Ni15 0.00009 0.00015 -0.00269
Ni16 0.00029 0.00002 -0.00037
Ni17 0.01347 -0.01221 0.00036
Ni18 -0.00261 -0.00098 0.00090
Ni19 0.00029 -0.00045 0.00087
Ni20 -0.00012 0.00094 -0.00295
Ni21 0.00014 -0.00074 -0.00074
Ni22 -0.00162 0.00049 0.00079
Ni23 0.00071 0.00070 -0.00200
Ni24 -0.00131 0.00041 -0.00103
In1 -0.00147 -0.00278 0.00029
In2 0.00132 -0.00239 -0.01669
In3 0.00011 -0.00344 0.00010
In4 -0.00010 -0.00179 -0.00500
In5 0.00007 0.00141 -0.00155
In6 0.00002 0.00296 0.00233
In7 0.00057 0.00205 0.00448
In8 0.00079 -0.00015 -0.00285
In9 0.01786 0.00449 0.01502
In10 0.00116 -0.00201 0.00245
In11 -0.00135 -0.00056 -0.00037
In12 0.00027 0.00007 -0.00149
In13 -0.00095 -0.00121 -0.00274
In14 0.00047 0.00280 0.00369
In15 -0.00010 -0.00005 0.00228
In16 0.00022 0.00075 -0.00232

Si6 moved by -0.01500 0.00000 -0.00006
Si1 0.00103 -0.00106 0.00153
Si2 -0.00505 -0.00079 -0.00461
Si3 0.00488 0.00029 -0.00007
Si4 -0.00097 0.00102 0.00027
Si5 -0.00019 -0.00133 0.00322
Si6 0.17225 -0.01199 -0.01153
Si7 0.00170 -0.00265 0.00141
Si8 -0.00112 0.00153 0.00330
Si9 0.00111 0.00066 0.00276
Si10 0.00041 0.00084 0.00181
Si11 0.00046 -0.00140 0.00146
Si12 0.00172 -0.00155 -0.00193
Si13 0.00097 -0.00097 0.00148
Si14 -0.00143 0.00343 0.00235
Si15 -0.03329 -0.01101 -0.01614
Si16 -0.00070 0.00072 0.00005
Si17 -0.00154 -0.00053 -0.00096
Si18 -0.01479 -0.00148 -0.00013
Si19 0.00129 -0.00105 0.00073
Si20 -0.00186 0.00085 0.00268
Si21 -0.00023 -0.00108 0.00289
Si22 -0.00021 -0.00142 0.00170
Si23 -0.00018 0.00070 0.00002
Si24 -0.00037 -0.00060 -0.00441
Ni1 -0.00028 0.00097 0.00108
Ni2 -0.00191 -0.00892 0.00166
Ni3 0.00000 0.00095 -0.00204
Ni4 0.00021 0.00022 -0.00048
Ni5 -0.04248 0.03445 -0.00403
Ni6 -0.00131 -0.00052 0.00138
Ni7 -0.00037 -0.00020 0.00236
Ni8 -0.00059 -0.00233 -0.00443
Ni9 0.00057 -0.00005 0.00048
Ni10 -0.00102 -0.00124 0.00054
Ni11 0.00059 -0.00014 0.00343
Ni12 -0.00076 0.00128 -0.00041
Ni13 -0.00155 -0.00030 0.00008
Ni14 -0.04431 -0.01439 0.01847
Ni15 -0.00021 0.00003 -0.00281
Ni16 0.00074 -0.00006 0.00011
Ni17 -0.01114 0.01033 -0.00285
Ni18 0.00096 0.00065 -0.00010
Ni19 -0.00048 -0.00008 -0.00119
Ni20 -0.00031 0.00079 -0.00357
Ni21 -0.00148 0.00257 0.00164
Ni22 -0.00208 0.00017 -0.00068
Ni23 0.00080 0.00075 -0.00175
Ni24 -0.00136 0.00045 -0.00130
In1 0.00266 0.00178 0.00337
In2 -0.00128 0.00267 0.01864
In3 0.00013 -0.00348 0.00015
In4 -0.00008 -0.00182 -0.00485
In5 0.00016 0.00137 -0.00158
In6 0.00012 0.00299 0.00238
In7 0.00041 0.00186 0.00430
In8 0.00067 -0.00010 -0.00290
In9 -0.01664 -0.00414 -0.01050
In10 -0.00093 0.00071 -0.00132
In11 -0.00137 -0.00059 -0.00040
In12 0.00026 0.00000 -0.00152
In13 -0.00092 -0.00121 -0.00260
In14 0.00041 0.00276 0.00352
In15 0.00000 -0.00007 0.00218
In16 0.00029 0.00076 -0.00234

Si6 moved by -0.00337 0.01462 -0.00001
Si1 0.00120 -0.00097 0.00126
Si2 0.00017 0.00579 -0.00468
Si3 0.00135 0.03317 -0.01520
Si4 -0.00124 0.00062 0.00025
Si5 0.00104 0.00026 -0.00135
Si6 0.05072 -0.16055 -0.01238
Si7 0.00235 -0.00189 0.00145
Si8 -0.00110 0.00148 0.00326
Si9 0.00112 0.00071 0.00275
Si10 0.00108 0.00030 0.00237
Si11 0.00067 -0.00091 0.00135
Si12 0.00182 -0.00155 -0.00193
Si13 0.00113 -0.00072 0.00174
Si14 -0.00400 0.00013 0.00230
Si15 0.00176 -0.00646 0.00020
Si16 -0.00060 0.00085 0.00002
Si17 -0.00015 0.00092 0.00362
Si18 -0.00084 0.01599 0.00003
Si19 0.00162 -0.00062 0.00074
Si20 -0.00205 0.00095 0.00270
Si21 -0.00018 -0.00109 0.00288
Si22 -0.00090 -0.00104 0.00118
Si23 -0.00070 0.00026 0.00002
Si24 -0.00042 -0.00051 -0.00445
Ni1 -0.00057 0.00050 0.00098
Ni2 0.00529 0.04566 0.01848
Ni3 0.00000 0.00100 -0.00206
Ni4 0.00052 0.00068 -0.00048
Ni5 -0.04279 0.03403 -0.00394
Ni6 -0.00087 -0.00188 0.00020
Ni7 -0.00098 0.00020 0.00128
Ni8 -0.00069 -0.00234 -0.00448
Ni9 -0.00131 -0.00032 0.00163
Ni10 -0.00006 -0.00091 -0.00124
Ni11 0.00078 -0.00025 0.00337
Ni12 -0.00067 0.00151 -0.00049
Ni13 -0.00041 0.00098 0.00016
Ni14 0.00865 0.00535 0.00077
Ni15 0.00000 0.00026 -0.00272
Ni16 0.00059 -0.00026 0.00010
Ni17 -0.01245 0.00875 -0.00277
Ni18 -0.00040 0.00090 0.00088
Ni19 0.00020 -0.00064 0.00015
Ni20 -0.00020 0.00088 -0.00351
Ni21 -0.00095 0.00060 0.00060
Ni22 -0.00226 0.00153 0.00091
Ni23 0.00086 0.00070 -0.00186
Ni24 -0.00141 0.00059 -0.00145
In1 0.00102 0.01640 -0.00994
In2 -0.00292 0.00097 0.01864
In3 0.00012 -0.00345 0.00019
In4 -0.00014 -0.00182 -0.00492
In5 0.00014 0.00135 -0.00152
In6 0.00007 0.00294 0.00238
In7 0.00051 0.00197 0.00434
In8 0.00073 -0.00014 -0.00291
In9 -0.00141 -0.00262 0.00347
In10 -0.00155 0.00007 -0.00131
In11 -0.00135 -0.00058 -0.00042
In12 0.00026 0.00003 -0.00147
In13 -0.00095 -0.00119 -0.00262
In14 0.00044 0.00280 0.00360
In15 0.00002 -0.00007 0.00220
In16 0.00027 0.00071 -0.00234

Si6 moved by 0.00337 -0.01462 0.00001
Si1 0.00081 -0.00090 0.00191
Si2 -0.00208 -0.00325 -0.00325
Si3 -0.00016 -0.03270 0.01021
Si4 -0.00089 0.00092 -0.00040
Si5 0.00061 -0.00222 0.00391
Si6 -0.05056 0.16410 0.01494
Si7 0.00119 -0.00228 0.00070
Si8 -0.00115 0.00152 0.00339
Si9 0.00115 0.00068 0.00262
Si10 0.00038 0.00071 0.00130
Si11 0.00029 -0.00125 0.00156
Si12 0.00183 -0.00152 -0.00198
Si13 0.00086 -0.00087 0.00186
Si14 0.00086 0.00174 -0.01217
Si15 0.00129 0.00277 -0.00386
Si16 -0.00054 0.00070 0.00040
Si17 -0.00029 -0.00116 -0.00035
Si18 -0.00048 -0.01288 0.00143
Si19 0.00106 -0.00080 0.00178
Si20 -0.00186 0.00090 0.00267
Si21 -0.00014 -0.00115 0.00282
Si22 -0.00004 -0.00145 0.00115
Si23 -0.00007 0.00059 0.00005
Si24 -0.00039 -0.00060 -0.00445
Ni1 0.00016 0.00068 -0.00045
Ni2 -0.00392 -0.04952 -0.01722
Ni3 0.00016 0.00089 -0.00185
Ni4 0.00034 0.00007 -0.00052
Ni5 0.04132 -0.03274 0.00184
Ni6 0.00003 0.00199 0.00150
Ni7 -0.00064 -0.00032 0.00290
Ni8 -0.00071 -0.00234 -0.00408
Ni9 0.00239 -0.00055 -0.00104
Ni10 0.00023 -0.00183 0.00053
Ni11 0.00048 -0.00026 0.00325
Ni12 -0.00080 0.00118 -0.00059
Ni13 -0.00100 -0.00066 0.00188
Ni14 -0.00749 -0.00437 0.00058
Ni15 -0.00012 -0.00007 -0.00278
Ni16 0.00045 0.00022 -0.00036
Ni17 0.01506 -0.01029 0.00029
Ni18 -0.00121 -0.00124 -0.00012
Ni19 -0.00039 0.00010 -0.00048
Ni20 -0.00023 0.00084 -0.00301
Ni21 -0.00039 0.00123 0.00033
Ni22 -0.00145 -0.00092 -0.00078
Ni23 0.00065 0.00076 -0.00189
Ni24 -0.00126 0.00027 -0.00088
In1 0.00013 -0.01809 0.01429
In2 0.00289 -0.00078 -0.01669
In3 0.00011 -0.00346 0.00005
In4 -0.00004 -0.00179 -0.00493
In5 0.00008 0.00143 -0.00161
In6 0.00007 0.00301 0.00232
In7 0.00047 0.00194 0.00444
In8 0.00074 -0.00011 -0.00284
In9 0.00194 0.00277 0.00033
In10 0.00175 -0.00139 0.00244
In11 -0.00137 -0.00057 -0.00036
In12 0.00026 0.00004 -0.00154
In13 -0.00092 -0.00124 -0.00273
In14 0.00044 0.00276 0.00360
In15 -0.00012 -0.00005 0.00226
In16 0.00024 0.00080 -0.00232

Si6 moved by -0.00113 -0.00077 0.01494
Si1 0.00147 -0.00104 0.00151
Si2 -0.00059 0.00043 -0.00043
Si3 -0.00049 -0.01857 0.00620
Si4 -0.00256 0.00201 0.00192
Si5 -0.00124 -0.00436 0.00382
Si6 0.02445 -0.00262 -0.10373
Si7 0.00203 -0.00238 0.00197
Si8 -0.00139 0.00134 0.00292
Si9 0.00104 0.00085 0.00280
Si10 0.00054 0.00056 0.00256
Si11 0.00049 -0.00093 0.00117
Si12 0.00186 -0.00162 -0.00199
Si13 0.00113 -0.00129 0.00174
Si14 -0.00761 0.00567 0.01348
Si15 0.01524 0.00287 0.00444
Si16 0.00003 0.00021 0.00133
Si17 0.00248 0.00246 0.00373
Si18 -0.00107 -0.00015 -0.00149
Si19 0.00055 -0.00011 0.00213
Si20 -0.00199 0.00117 0.00224
Si21 -0.00007 -0.00117 0.00286
Si22 -0.00047 -0.00126 0.00176
Si23 -0.00021 0.00019 -0.00032
Si24 -0.00041 -0.00053 -0.00455
Ni1 0.00046 0.00008 -0.00369
Ni2 0.00336 0.01380 0.00943
Ni3 0.00010 0.00090 -0.00206
Ni4 0.00038 0.00039 -0.00031
Ni5 -0.00332 0.00297 -0.00167
Ni6 -0.00048 -0.00049 -0.00314
Ni7 0.00000 -0.00016 0.00309
Ni8 -0.00062 -0.00246 -0.00370
Ni9 -0.00063 -0.00077 -0.00068
Ni10 -0.00203 -0.00347 0.00315
Ni11 0.00046 -0.00038 0.00338
Ni12 -0.00111 0.00160 -0.00099
Ni13 -0.00130 0.00054 0.00263
Ni14 -0.02031 -0.00777 0.01138
Ni15 -0.00025 0.00022 -0.00271
Ni16 0.00061 -0.00004 0.00012
Ni17 -0.00352 0.00308 -0.00243
Ni18 -0.00022 0.00006 -0.00369
Ni19 -0.00001 -0.00095 0.00045
Ni20 0.00002 0.00070 -0.00339
Ni21 -0.00037 0.00228 -0.00033
Ni22 -0.00036 0.00288 0.00312
Ni23 0.00085 0.00072 -0.00199
Ni24 -0.00109 0.00027 -0.00175
In1 -0.00161 -0.01375 0.00814
In2 -0.01503 0.01215 0.03742
In3 -0.00001 -0.00345 0.00018
In4 -0.00009 -0.00185 -0.00489
In5 0.00005 0.00133 -0.00163
In6 0.00015 0.00293 0.00234
In7 0.00053 0.00187 0.00411
In8 0.00081 -0.00021 -0.00285
In9 0.01105 0.00488 0.00641
In10 0.00150 -0.00158 0.00165
In11 -0.00136 -0.00052 -0.00039
In12 0.00036 -0.00002 -0.00152
In13 -0.00093 -0.00116 -0.00271
In14 0.00044 0.00282 0.00363
In15 0.00005 0.00004 0.00206
In16 0.00025 0.00081 -0.00230

Si6 moved by 0.00113 0.00077 -0.01494
Si1 0.00055 -0.00082 0.00166
Si2 -0.00120 0.00220 -0.00739
Si3 0.00140 0.01812 -0.01018
Si4 0.00043 -0.00048 -0.00209
Si5 0.00285 0.00236 -0.00121
Si6 -0.02689 0.00434 0.10254
Si7 0.00145 -0.00174 0.00010
Si8 -0.00085 0.00166 0.00373
Si9 0.00123 0.00054 0.00257
Si10 0.00092 0.00043 0.00111
Si11 0.00046 -0.00122 0.00172
Si12 0.00180 -0.00146 -0.00192
Si13 0.00084 -0.00030 0.00185
Si14 0.00497 -0.00428 -0.02424
Si15 -0.01278 -0.00670 -0.00804
Si16 -0.00117 0.00135 -0.00093
Si17 -0.00286 -0.00267 -0.00038
Si18 -0.00018 0.00326 0.00289
Si19 0.00212 -0.00131 0.00037
Si20 -0.00191 0.00069 0.00312
Si21 -0.00025 -0.00106 0.00282
Si22 -0.00044 -0.00124 0.00057
Si23 -0.00056 0.00065 0.00038
Si24 -0.00039 -0.00058 -0.00436
Ni1 -0.00088 0.00110 0.00422
Ni2 -0.00148 -0.01510 -0.00652
Ni3 0.00007 0.00099 -0.00185
Ni4 0.00046 0.00037 -0.00069
Ni5 0.00514 -0.00381 -0.00033
Ni6 -0.00036 0.00059 0.00486
Ni7 -0.00161 0.00005 0.00107
Ni8 -0.00077 -0.00223 -0.00486
Ni9 0.00172 -0.00004 0.00125
Ni10 0.00226 0.00077 -0.00384
Ni11 0.00079 -0.00014 0.00325
Ni12 -0.00035 0.00109 -0.00007
Ni13 -0.00013 -0.00023 -0.00058
Ni14 0.02258 0.00939 -0.01029
Ni15 0.00013 -0.00004 -0.00277
Ni16 0.00042 0.00001 -0.00041
Ni17 0.00460 -0.00367 0.00019
Ni18 -0.00142 -0.00040 0.00452
Ni19 -0.00018 0.00041 -0.00078
Ni20 -0.00045 0.00103 -0.00313
Ni21 -0.00103 -0.00046 0.00123
Ni22 -0.00338 -0.00228 -0.00299
Ni23 0.00065 0.00074 -0.00175
Ni24 -0.00157 0.00058 -0.00056
In1 0.00279 0.01223 -0.00428
In2 0.01404 -0.01108 -0.03343
In3 0.00025 -0.00346 0.00007
In4 -0.00009 -0.00176 -0.00496
In5 0.00017 0.00145 -0.00150
In6 -0.00001 0.00302 0.00236
In7 0.00045 0.00204 0.00467
In8 0.00066 -0.00004 -0.00290
In9 -0.01014 -0.00463 -0.00249
In10 -0.00129 0.00028 -0.00053
In11 -0.00135 -0.00063 -0.00039
In12 0.00017 0.00009 -0.00149
In13 -0.00094 -0.00126 -0.00263
In14 0.00044 0.00275 0.00358
In15 -0.00015 -0.00016 0.00240
In16 0.00026 0.00071 -0.00235

Si7 moved by 0.01500 0.00000 0.00006
Si1 0.00108 -0.00094 0.00157
Si2 0.01147 -0.00202 -0.00874
Si3 0.00004 -0.00012 0.00163
Si4 -0.00111 0.00082 -0.00006
Si5 0.00091 -0.00091 0.00094
Si6 -0.00095 0.00174 0.00061
Si7 -0.13014 -0.06893 0.01552
Si8 -0.00105 0.00157 0.00332
Si9 0.00113 0.00063 0.00276
Si10 -0.00080 -0.00035 0.00080
Si11 0.00071 -0.00321 -0.00250
Si12 0.00183 -0.00156 -0.00203
Si13 0.00100 -0.00085 0.00172
Si14 0.00666 0.00285 -0.00530
Si15 0.00097 -0.00111 -0.00502
Si16 -0.00060 0.00083 0.00024
Si17 -0.00032 -0.00019 0.00150
Si18 -0.00055 0.00196 0.00009
Si19 0.00534 0.00909 0.00077
Si20 -0.00203 0.00098 0.00264
Si21 -0.00015 -0.00114 0.00285
Si22 0.00917 -0.00415 0.00052
Si23 0.00259 0.00317 0.00025
Si24 -0.00034 -0.00055 -0.00448
Ni1 -0.00028 0.00058 0.00045
Ni2 0.00096 0.00118 0.00070
Ni3 0.00005 0.00098 -0.00195
Ni4 0.00047 0.00030 -0.00044
Ni5 0.00136 -0.00044 -0.00089
Ni6 -0.00045 0.00000 0.00104
Ni7 0.00593 0.00986 -0.00862
Ni8 -0.00068 -0.00241 -0.00433
Ni9 0.00003 0.00634 0.00433
Ni10 0.03504 0.01018 0.01059
Ni11 0.00126 -0.00001 0.00386
Ni12 -0.00052 0.00325 -0.00210
Ni13 -0.00063 0.00017 0.00088
Ni14 0.00109 -0.00044 0.00037
Ni15 -0.00004 0.00016 -0.00276
Ni16 0.00053 -0.00009 -0.00007
Ni17 0.00080 -0.00024 -0.00089
Ni18 -0.00075 -0.00020 0.00030
Ni19 0.00929 0.01025 0.01296
Ni20 -0.00016 0.00089 -0.00326
Ni21 0.04122 0.01693 -0.01560
Ni22 -0.00003 0.00282 -0.00225
Ni23 0.00070 0.00076 -0.00193
Ni24 -0.00138 -0.00046 -0.00160
In1 0.00073 -0.00045 0.00212
In2 0.00003 0.00023 0.00093
In3 0.00006 -0.00340 0.00013
In4 -0.00029 -0.00194 -0.00506
In5 0.00015 0.00151 -0.00157
In6 0.00021 0.00301 0.00224
In7 0.00022 0.00199 0.00396
In8 0.00065 -0.00010 -0.00284
In9 0.00046 0.00013 0.00202
In10 -0.00001 -0.00073 0.00041
In11 -0.00109 -0.00063 -0.00033
In12 0.00022 0.00003 -0.00155
In13 -0.00103 -0.00122 -0.00269
In14 0.00054 0.00297 0.00342
In15 0.00015 -0.00016 0.00284
In16 0.00034 0.00078 -0.00241

Si7 moved by -0.01500 0.00000 -0.00006
Si1 0.00094 -0.00092 0.00161
Si2 -0.01348 0.00513 0.00143
Si3 0.00090 -0.00099 -0.00564
Si4 -0.00104 0.00073 -0.00009
Si5 0.00074 -0.00103 0.00157
Si6 -0.00108 0.00052 -0.00006
Si7 0.13403 0.06483 -0.01518
Si8 -0.00119 0.00143 0.00333
Si9 0.00113 0.00077 0.00261
Si10 0.00226 0.00137 0.00290
Si11 0.00024 0.00104 0.00540
Si12 0.00182 -0.00151 -0.00188
Si13 0.00098 -0.00074 0.00187
Si14 -0.00982 -0.00133 -0.00434
Si15 0.00188 -0.00269 0.00128
Si16 -0.00054 0.00073 0.00019
Si17 -0.00010 -0.00005 0.00178
Si18 -0.00071 0.00114 0.00133
Si19 -0.00266 -0.01053 0.00172
Si20 -0.00188 0.00088 0.00273
Si21 -0.00017 -0.00110 0.00284
Si22 -0.01014 0.00163 0.00167
Si23 -0.00336 -0.00233 -0.00022
Si24 -0.00047 -0.00057 -0.00442
Ni1 -0.00013 0.00059 0.00006
Ni2 0.00108 -0.00207 0.00221
Ni3 0.00011 0.00091 -0.00197
Ni4 0.00039 0.00045 -0.00056
Ni5 -0.00004 -0.00001 -0.00109
Ni6 -0.00038 0.00009 0.00065
Ni7 -0.00719 -0.00935 0.01219
Ni8 -0.00072 -0.00227 -0.00423
Ni9 0.00084 -0.00761 -0.00387
Ni10 -0.03207 -0.01189 -0.01009
Ni11 0.00002 -0.00050 0.00276
Ni12 -0.00099 -0.00049 0.00096
Ni13 -0.00079 0.00015 0.00113
Ni14 0.00028 0.00160 0.00088
Ni15 -0.00008 0.00002 -0.00274
Ni16 0.00051 0.00005 -0.00019
Ni17 0.00048 -0.00051 -0.00155
Ni18 -0.00088 -0.00014 0.00049
Ni19 -0.00958 -0.01125 -0.01368
Ni20 -0.00027 0.00083 -0.00327
Ni21 -0.04552 -0.01638 0.01803
Ni22 -0.00363 -0.00196 0.00223
Ni23 0.00081 0.00070 -0.00181
Ni24 -0.00130 0.00133 -0.00075
In1 0.00043 -0.00072 0.00160
In2 -0.00010 0.00007 0.00092
In3 0.00016 -0.00352 0.00011
In4 0.00011 -0.00167 -0.00478
In5 0.00009 0.00127 -0.00157
In6 -0.00005 0.00294 0.00246
In7 0.00075 0.00193 0.00482
In8 0.00081 -0.00016 -0.00290
In9 0.00024 0.00009 0.00185
In10 0.00022 -0.00058 0.00070
In11 -0.00162 -0.00052 -0.00045
In12 0.00031 0.00004 -0.00147
In13 -0.00084 -0.00120 -0.00266
In14 0.00033 0.00259 0.00380
In15 -0.00025 0.00003 0.00161
In16 0.00016 0.00074 -0.00225

Si7 moved by -0.00337 0.01462 -0.00001
Si1 0.00100 -0.00094 0.00162
Si2 -0.00736 0.01273 0.00167
Si3 0.00152 -0.00077 0.00138
Si4 -0.00108 0.00072 -0.00012
Si5 0.00074 -0.00104 0.00127
Si6 -0.00047 0.00132 -0.00005
Si7 -0.03361 -0.14416 -0.02189
Si8 -0.00111 0.00143 0.00325
Si9 0.00112 0.00075 0.00274
Si10 -0.00355 0.00982 0.00221
Si11 -0.00142 -0.00110 0.00564
Si12 0.00179 -0.00152 -0.00187
Si13 0.00093 -0.00076 0.00181
Si14 -0.00092 0.00957 -0.00372
Si15 0.00196 -0.00215 -0.00541
Si16 -0.00048 0.00081 0.00021
Si17 -0.00011 -0.00006 0.00194
Si18 -0.00036 0.00164 0.00138
Si19 0.00956 0.00530 0.00132
Si20 -0.00185 0.00088 0.00270
Si21 -0.00021 -0.00110 0.00285
Si22 -0.00065 -0.00272 0.00219
Si23 0.00117 0.00435 -0.00018
Si24 -0.00045 -0.00058 -0.00438
Ni1 -0.00016 0.00051 0.00013
Ni2 0.00005 -0.00051 0.00155
Ni3 0.00012 0.00098 -0.00197
Ni4 0.00037 0.00044 -0.00053
Ni5 0.00049 0.00046 -0.00136
Ni6 -0.00044 0.00007 0.00086
Ni7 0.00705 0.01083 -0.00989
Ni8 -0.00067 -0.00229 -0.00423
Ni9 0.00594 0.04929 0.01802
Ni10 0.00212 0.00125 0.00174
Ni11 0.00082 -0.00087 0.00236
Ni12 0.00098 0.00173 0.00187
Ni13 -0.00070 0.00018 0.00109
Ni14 0.00227 0.00073 0.00119
Ni15 -0.00008 0.00006 -0.00272
Ni16 0.00051 0.00000 -0.00010
Ni17 0.00075 -0.00027 -0.00152
Ni18 -0.00084 -0.00019 0.00027
Ni19 0.00792 0.01029 0.01152
Ni20 -0.00026 0.00086 -0.00332
Ni21 0.00640 0.00211 -0.00345
Ni22 0.00027 0.02854 -0.00760
Ni23 0.00080 0.00068 -0.00189
Ni24 -0.00168 0.00035 -0.00049
In1 0.00060 -0.00045 0.00197
In2 -0.00001 0.00021 0.00093
In3 0.00018 -0.00354 -0.00005
In4 0.00007 -0.00177 -0.00481
In5 0.00017 0.00131 -0.00156
In6 -0.00003 0.00303 0.00237
In7 0.00071 0.00251 0.00379
In8 0.00072 -0.00009 -0.00289
In9 0.00046 0.00032 0.00174
In10 0.00009 -0.00075 0.00065
In11 -0.00155 -0.00062 -0.00054
In12 0.00037 0.00001 -0.00153
In13 -0.00078 -0.00119 -0.00262
In14 0.00015 0.00271 0.00378
In15 0.00050 -0.00016 0.00287
In16 0.00014 0.00081 -0.00218

Si7 moved by 0.00337 -0.01462 0.00001
Si1 0.00102 -0.00092 0.00156
Si2 0.00503 -0.00999 -0.00898
Si3 -0.00053 -0.00039 -0.00538
Si4 -0.00107 0.00082 -0.00003
Si5 0.00090 -0.00091 0.00124
Si6 -0.00156 0.00094 0.00061
Si7 0.03727 0.13924 0.02243
Si8 -0.00113 0.00157 0.00340
Si9 0.00114 0.00064 0.00264
Si10 0.00507 -0.00881 0.00134
Si11 0.00241 -0.00098 -0.00279
Si12 0.00186 -0.00155 -0.00203
Si13 0.00105 -0.00084 0.00178
Si14 -0.00195 -0.00768 -0.00593
Si15 0.00084 -0.00162 0.00167
Si16 -0.00066 0.00075 0.00022
Si17 -0.00031 -0.00018 0.00134
Si18 -0.00090 0.00146 0.00003
Si19 -0.00686 -0.00674 0.00116
Si20 -0.00205 0.00098 0.00266
Si21 -0.00010 -0.00114 0.00285
Si22 -0.00032 0.00023 0.00017
Si23 -0.00195 -0.00350 0.00021
Si24 -0.00036 -0.00054 -0.00452
Ni1 -0.00025 0.00066 0.00038
Ni2 0.00199 -0.00041 0.00138
Ni3 0.00004 0.00091 -0.00194
Ni4 0.00049 0.00031 -0.00048
Ni5 0.00082 -0.00091 -0.00062
Ni6 -0.00040 0.00001 0.00082
Ni7 -0.00823 -0.01075 0.01368
Ni8 -0.00073 -0.00240 -0.00433
Ni9 -0.00430 -0.04681 -0.01590
Ni10 -0.00217 -0.00408 -0.00256
Ni11 0.00046 0.00038 0.00428
Ni12 -0.00252 0.00099 -0.00300
Ni13 -0.00072 0.00013 0.00093
Ni14 -0.00094 0.00044 0.00003
Ni15 -0.00005 0.00013 -0.00278
Ni16 0.00053 -0.00004 -0.00017
Ni17 0.00051 -0.00049 -0.00092
Ni18 -0.00078 -0.00014 0.00051
Ni19 -0.00872 -0.01140 -0.01254
Ni20 -0.00016 0.00087 -0.00320
Ni21 -0.00742 0.00002 0.00425
Ni22 -0.00428 -0.03054 0.00875
Ni23 0.00071 0.00078 -0.00185
Ni24 -0.00102 0.00050 -0.00186
In1 0.00056 -0.00072 0.00176
In2 -0.00006 0.00008 0.00092
In3 0.00005 -0.00338 0.00029
In4 -0.00025 -0.00184 -0.00504
In5 0.00006 0.00148 -0.00157
In6 0.00017 0.00291 0.00234
In7 0.00028 0.00140 0.00498
In8 0.00075 -0.00016 -0.00286
In9 0.00024 -0.00010 0.00213
In10 0.00013 -0.00056 0.00046
In11 -0.00117 -0.00053 -0.00024
In12 0.00016 0.00006 -0.00149
In13 -0.00109 -0.00123 -0.00272
In14 0.00072 0.00285 0.00344
In15 -0.00061 0.00004 0.00158
In16 0.00037 0.00071 -0.00248

Si7 moved by -0.00113 -0.00077 0.01494
Si1 0.00106 -0.00095 0.00144
Si2 -0.00683 0.00476 0.00132
Si3 0.00179 0.00104 0.00361
Si4 -0.00113 0.00077 -0.00007
Si5 0.00083 -0.00095 0.00096
Si6 -0.00138 0.00137 0.00121
Si7 0.03096 -0.00785 -0.08851
Si8 -0.00122 0.00155 0.00347
Si9 0.00107 0.00068 0.00254
Si10 0.00035 0.00004 -0.00063
Si11 -0.00678 0.00541 0.01818
Si12 0.00178 -0.00151 -0.00183
Si13 0.00107 -0.00085 0.00171
Si14 -0.00335 0.00126 -0.00369
Si15 -0.00012 -0.00343 0.00454
Si16 -0.00058 0.00082 0.00030
Si17 -0.00018 -0.00012 0.00127
Si18 -0.00009 0.00106 0.00154
Si19 0.00067 -0.00139 -0.00213
Si20 -0.00198 0.00097 0.00287
Si21 -0.00015 -0.00111 0.00271
Si22 -0.00111 -0.00017 -0.00086
Si23 -0.00062 0.00023 0.00350
Si24 -0.00037 -0.00065 -0.00427
Ni1 -0.00020 0.00054 0.00000
Ni2 0.00103 -0.00108 0.00291
Ni3 0.00003 0.00100 -0.00191
Ni4 0.00042 0.00039 -0.00048
Ni5 0.00047 -0.00023 -0.00039
Ni6 -0.00036 0.00005 0.00086
Ni7 -0.01130 -0.01125 0.01375
Ni8 -0.00066 -0.00234 -0.00452
Ni9 0.00377 0.01065 0.00550
Ni10 0.00546 0.00152 0.00537
Ni11 0.00031 -0.00099 0.00387
Ni12 0.00049 0.00011 0.00426
Ni13 -0.00068 0.00014 0.00107
Ni14 0.00125 0.00075 0.00243
Ni15 -0.00012 0.00010 -0.00270
Ni16 0.00054 -0.00002 -0.00017
Ni17 0.00122 -0.00086 -0.00134
Ni18 -0.00081 -0.00016 0.00041
Ni19 0.00614 0.01179 0.00988
Ni20 -0.00022 0.00086 -0.00350
Ni21 -0.01692 -0.00675 0.00798
Ni22 -0.00350 -0.00934 0.00690
Ni23 0.00071 0.00064 -0.00192
Ni24 -0.00132 0.00181 -0.00210
In1 0.00056 -0.00076 0.00194
In2 -0.00013 0.00026 0.00070
In3 0.00029 -0.00365 0.00019
In4 -0.00002 -0.00174 -0.00458
In5 -0.00003 0.00146 -0.00154
In6 0.00011 0.00291 0.00208
In7 0.00019 0.00173 0.00529
In8 0.00093 -0.00009 -0.00287
In9 0.00036 0.00017 0.00197
In10 0.00002 -0.00064 0.00038
In11 -0.00143 -0.00057 -0.00032
In12 0.00036 0.00005 -0.00148
In13 -0.00093 -0.00126 -0.00255
In14 -0.00002 0.00282 0.00394
In15 -0.00004 0.00024 0.00343
In16 0.00037 0.00077 -0.00195

Si7 moved by 0.00113 0.00077 -0.01494
Si1 0.00096 -0.00091 0.00174
Si2 0.00462 -0.00181 -0.00883
Si3 -0.00079 -0.00212 -0.00753
Si4 -0.00101 0.00077 -0.00009
Si5 0.00082 -0.00099 0.00155
Si6 -0.00064 0.00088 -0.00062
Si7 -0.02710 0.00376 0.09324
Si8 -0.00101 0.00145 0.00318
Si9 0.00120 0.00072 0.00284
Si10 0.00114 0.00096 0.00439
Si11 0.00817 -0.00791 -0.01614
Si12 0.00187 -0.00156 -0.00209
Si13 0.00090 -0.00074 0.00189
Si14 0.00033 0.00042 -0.00597
Si15 0.00291 -0.00041 -0.00818
Si16 -0.00056 0.00074 0.00012
Si17 -0.00024 -0.00012 0.00200
Si18 -0.00115 0.00202 -0.00013
Si19 0.00200 -0.00004 0.00458
Si20 -0.00193 0.00088 0.00249
Si21 -0.00017 -0.00113 0.00299
Si22 0.00018 -0.00235 0.00323
Si23 -0.00017 0.00066 -0.00349
Si24 -0.00044 -0.00046 -0.00464
Ni1 -0.00021 0.00063 0.00051
Ni2 0.00099 0.00016 0.00003
Ni3 0.00014 0.00088 -0.00201
Ni4 0.00043 0.00037 -0.00052
Ni5 0.00084 -0.00021 -0.00155
Ni6 -0.00047 0.00004 0.00083
Ni7 0.01052 0.01203 -0.01033
Ni8 -0.00074 -0.00235 -0.00403
Ni9 -0.00265 -0.01143 -0.00504
Ni10 -0.00519 -0.00420 -0.00614
Ni11 0.00097 0.00048 0.00273
Ni12 -0.00240 0.00291 -0.00629
Ni13 -0.00074 0.00018 0.00095
Ni14 0.00011 0.00043 -0.00118
Ni15 0.00000 0.00008 -0.00280
Ni16 0.00050 -0.00002 -0.00010
Ni17 0.00003 0.00012 -0.00111
Ni18 -0.00082 -0.00017 0.00038
Ni19 -0.00674 -0.01295 -0.01057
Ni20 -0.00021 0.00086 -0.00301
Ni21 0.01502 0.00837 -0.00707
Ni22 -0.00027 0.00959 -0.00676
Ni23 0.00080 0.00082 -0.00183
Ni24 -0.00134 -0.00097 -0.00027
In1 0.00060 -0.00041 0.00179
In2 0.00007 0.00003 0.00116
In3 -0.00006 -0.00326 0.00006
In4 -0.00017 -0.00187 -0.00528
In5 0.00026 0.00132 -0.00159
In6 0.00004 0.00304 0.00261
In7 0.00081 0.00220 0.00343
In8 0.00054 -0.00016 -0.00287
In9 0.00034 0.00005 0.00191
In10 0.00019 -0.00066 0.00073
In11 -0.00128 -0.00058 -0.00046
In12 0.00017 0.00002 -0.00153
In13 -0.00094 -0.00117 -0.00279
In14 0.00091 0.00274 0.00326
In15 -0.00008 -0.00038 0.00098
In16 0.00014 0.00075 -0.00272

Si8 moved by 0.01500 0.00000 0.00006
Si1 0.01248 -0.00327 -0.00157
Si2 -0.00092 0.00132 -0.00392
Si3 0.00050 -0.00053 -0.00195
Si4 -0.00162 0.00132 0.00367
Si5 0.00096 -0.00047 0.00167
Si6 -0.00101 0.00115 0.00000
Si7 0.00183 -0.00205 0.00098
Si8 -0.14740 -0.06110 0.01366
Si9 0.00003 -0.00028 0.00307
Si10 0.00073 0.00049 0.00191
Si11 0.00054 -0.00109 0.00140
Si12 0.00275 -0.00443 -0.00995
Si13 0.01293 -0.00192 0.00386
Si14 -0.00160 0.00089 -0.00494
Si15 0.00140 -0.00186 -0.00182
Si16 -0.00069 0.00148 -0.00328
Si17 -0.00016 0.00041 0.00095
Si18 -0.00068 0.00151 0.00077
Si19 0.00134 -0.00075 0.00118
Si20 0.00192 0.01038 0.00254
Si21 0.01003 -0.00315 0.00426
Si22 -0.00050 -0.00125 0.00120
Si23 -0.00033 0.00038 0.00001
Si24 0.00099 0.00291 -0.00420
Ni1 -0.00047 0.00228 -0.00049
Ni2 0.00095 -0.00043 0.00155
Ni3 0.00095 0.00560 0.00098
Ni4 0.03576 0.01274 0.01175
Ni5 0.00063 -0.00030 -0.00093
Ni6 0.00026 -0.00007 0.00058
Ni7 -0.00077 -0.00007 0.00205
Ni8 0.00988 0.00965 -0.01575
Ni9 0.00054 -0.00040 0.00037
Ni10 0.00008 -0.00136 -0.00037
Ni11 0.00068 -0.00027 0.00336
Ni12 -0.00068 0.00138 -0.00052
Ni13 -0.00012 -0.00081 0.00046
Ni14 0.00075 0.00062 0.00048
Ni15 0.04775 0.01517 -0.01545
Ni16 0.00158 0.00475 -0.00424
Ni17 0.00069 -0.00038 -0.00130
Ni18 -0.00059 -0.00008 0.00099
Ni19 -0.00008 -0.00031 -0.00019
Ni20 0.00993 0.00794 0.00974
Ni21 -0.00068 0.00096 0.00046
Ni22 -0.00180 0.00024 0.00009
Ni23 0.00055 0.00045 -0.00277
Ni24 -0.00140 0.00043 -0.00114
In1 0.00066 -0.00051 0.00178
In2 0.00017 0.00029 0.00112
In3 0.00005 -0.00356 -0.00001
In4 0.00005 -0.00167 -0.00509
In5 0.00006 0.00185 -0.00282
In6 0.00000 0.00291 0.00227
In7 0.00046 0.00195 0.00435
In8 0.00086 -0.00002 -0.00270
In9 0.00027 0.00001 0.00182
In10 0.00022 -0.00063 0.00046
In11 -0.00147 -0.00054 -0.00026
In12 0.00043 0.00006 -0.00115
In13 -0.00043 -0.00146 -0.00187
In14 0.00041 0.00293 0.00348
In15 -0.00007 -0.00005 0.00208
In16 0.00041 0.00066 -0.00269

Si8 moved by -0.01500 0.00000 -0.00006
Si1 -0.01034 0.00101 0.00436
Si2 -0.00088 0.00130 -0.00390
Si3 0.00049 -0.00057 -0.00206
Si4 -0.00047 0.00022 -0.00382
Si5 0.00069 -0.00148 0.00085
Si6 -0.00101 0.00110 0.00054
Si7 0.00170 -0.00210 0.00118
Si8 0.14463 0.06390 -0.00517
Si9 0.00226 0.00165 0.00228
Si10 0.00074 0.00051 0.00176
Si11 0.00042 -0.00106 0.00150
Si12 0.00093 0.00145 0.00608
Si13 -0.01113 0.00083 -0.00064
Si14 -0.00152 0.00092 -0.00490
Si15 0.00140 -0.00194 -0.00193
Si16 -0.00050 0.00008 0.00372
Si17 -0.00026 -0.00064 0.00234
Si18 -0.00058 0.00159 0.00066
Si19 0.00133 -0.00067 0.00133
Si20 -0.00583 -0.00851 0.00284
Si21 -0.01034 0.00090 0.00161
Si22 -0.00044 -0.00124 0.00114
Si23 -0.00045 0.00047 0.00006
Si24 -0.00180 -0.00401 -0.00471
Ni1 0.00005 -0.00111 0.00099
Ni2 0.00108 -0.00048 0.00134
Ni3 -0.00066 -0.00327 -0.00476
Ni4 -0.03770 -0.01318 -0.01399
Ni5 0.00066 -0.00015 -0.00105
Ni6 -0.00110 0.00016 0.00110
Ni7 -0.00085 -0.00004 0.00212
Ni8 -0.01157 -0.01498 0.00778
Ni9 0.00053 -0.00045 0.00026
Ni10 0.00013 -0.00135 -0.00035
Ni11 0.00058 -0.00025 0.00327
Ni12 -0.00078 0.00131 -0.00056
Ni13 -0.00129 0.00112 0.00151
Ni14 0.00061 0.00055 0.00075
Ni15 -0.04446 -0.01378 0.00855
Ni16 -0.00065 -0.00511 0.00408
Ni17 0.00058 -0.00037 -0.00111
Ni18 -0.00104 -0.00026 -0.00018
Ni19 -0.00011 -0.00023 -0.00015
Ni20 -0.01016 -0.00572 -0.01577
Ni21 -0.00068 0.00089 0.00049
Ni22 -0.00191 0.00037 0.00001
Ni23 0.00094 0.00103 -0.00094
Ni24 -0.00127 0.00042 -0.00119
In1 0.00049 -0.00066 0.00194
In2 -0.00023 0.00001 0.00073
In3 0.00018 -0.00335 0.00026
In4 -0.00023 -0.00194 -0.00476
In5 0.00016 0.00093 -0.00032
In6 0.00014 0.00304 0.00243
In7 0.00052 0.00196 0.00444
In8 0.00060 -0.00023 -0.00305
In9 0.00043 0.00021 0.00204
In10 0.00000 -0.00068 0.00063
In11 -0.00124 -0.00061 -0.00051
In12 0.00009 0.00001 -0.00186
In13 -0.00143 -0.00095 -0.00347
In14 0.00047 0.00264 0.00373
In15 -0.00003 -0.00007 0.00238
In16 0.00010 0.00086 -0.00198

Si8 moved by -0.00337 0.01462 -0.00001
Si1 -0.00349 0.00954 0.00448
Si2 -0.00092 0.00133 -0.00392
Si3 0.00050 -0.00054 -0.00211
Si4 -0.00033 0.00088 0.00352
Si5 0.00124 -0.00077 0.00086
Si6 -0.00104 0.00109 0.00017
Si7 0.00182 -0.00213 0.00116
Si8 -0.02918 -0.15212 -0.00891
Si9 -0.00302 0.01038 0.00143
Si10 0.00078 0.00058 0.00182
Si11 0.00045 -0.00118 0.00154
Si12 -0.00148 -0.00142 0.00631
Si13 -0.00325 0.01053 -0.00052
Si14 -0.00160 0.00089 -0.00497
Si15 0.00145 -0.00191 -0.00191
Si16 0.00010 0.00029 -0.00351
Si17 0.00033 0.00012 0.00233
Si18 -0.00057 0.00160 0.00104
Si19 0.00131 -0.00068 0.00138
Si20 0.00642 0.00703 0.00302
Si21 -0.00073 -0.00248 0.00243
Si22 -0.00054 -0.00136 0.00116
Si23 -0.00050 0.00052 0.00010
Si24 0.00247 0.00152 -0.00476
Ni1 -0.00123 0.00085 0.00086
Ni2 0.00104 -0.00050 0.00138
Ni3 0.00323 0.04689 0.00913
Ni4 0.00552 0.00269 0.00377
Ni5 0.00060 -0.00019 -0.00086
Ni6 -0.00071 0.00066 0.00105
Ni7 -0.00084 -0.00005 0.00204
Ni8 0.00264 0.00772 -0.01575
Ni9 0.00052 -0.00043 0.00029
Ni10 0.00012 -0.00136 -0.00037
Ni11 0.00069 -0.00019 0.00335
Ni12 -0.00075 0.00136 -0.00049
Ni13 0.00094 0.00026 0.00178
Ni14 0.00072 0.00065 0.00076
Ni15 0.00406 0.00156 -0.00539
Ni16 0.00491 0.03843 -0.01294
Ni17 0.00057 -0.00042 -0.00130
Ni18 -0.00076 0.00010 -0.00018
Ni19 -0.00013 -0.00023 -0.00018
Ni20 0.01037 0.01541 0.01023
Ni21 -0.00067 0.00098 0.00053
Ni22 -0.00190 0.00028 0.00007
Ni23 0.00048 0.00048 -0.00087
Ni24 -0.00129 0.00041 -0.00126
In1 0.00064 -0.00046 0.00195
In2 -0.00004 0.00024 0.00101
In3 0.00007 -0.00354 0.00038
In4 -0.00015 -0.00194 -0.00527
In5 0.00001 0.00170 -0.00243
In6 0.00012 0.00286 0.00234
In7 0.00052 0.00196 0.00440
In8 0.00074 -0.00008 -0.00318
In9 0.00027 -0.00003 0.00204
In10 0.00022 -0.00043 0.00035
In11 -0.00126 -0.00051 -0.00051
In12 0.00021 0.00009 -0.00147
In13 -0.00047 -0.00106 -0.00145
In14 0.00045 0.00282 0.00375
In15 -0.00001 0.00000 0.00233
In16 0.00033 0.00128 -0.00201

Si8 moved by 0.00337 -0.01462 0.00001
Si1 0.00592 -0.01145 -0.00168
Si2 -0.00088 0.00129 -0.00390
Si3 0.00049 -0.00056 -0.00189
Si4 -0.00182 0.00071 -0.00366
Si5 0.00042 -0.00119 0.00165
Si6 -0.00098 0.00116 0.00038
Si7 0.00171 -0.00202 0.00100
Si8 0.02696 0.15573 0.01734
Si9 0.00530 -0.00900 0.00410
Si10 0.00069 0.00042 0.00186
Si11 0.00051 -0.00097 0.00136
Si12 0.00505 -0.00170 -0.01017
Si13 0.00471 -0.01205 0.00374
Si14 -0.00151 0.00091 -0.00487
Si15 0.00134 -0.00189 -0.00183
Si16 -0.00123 0.00123 0.00393
Si17 -0.00076 -0.00036 0.00097
Si18 -0.00069 0.00150 0.00039
Si19 0.00137 -0.00075 0.00114
Si20 -0.01035 -0.00517 0.00236
Si21 0.00044 0.00021 0.00325
Si22 -0.00040 -0.00114 0.00119
Si23 -0.00028 0.00033 -0.00002
Si24 -0.00330 -0.00264 -0.00413
Ni1 0.00083 0.00032 -0.00039
Ni2 0.00098 -0.00042 0.00151
Ni3 -0.00345 -0.04860 -0.01444
Ni4 -0.00436 -0.00175 -0.00466
Ni5 0.00069 -0.00026 -0.00112
Ni6 -0.00014 -0.00057 0.00064
Ni7 -0.00078 -0.00006 0.00213
Ni8 -0.00446 -0.01270 0.00765
Ni9 0.00055 -0.00042 0.00035
Ni10 0.00009 -0.00136 -0.00035
Ni11 0.00057 -0.00033 0.00327
Ni12 -0.00071 0.00133 -0.00059
Ni13 -0.00236 0.00006 0.00022
Ni14 0.00064 0.00052 0.00046
Ni15 -0.00459 -0.00159 0.00002
Ni16 -0.00335 -0.03557 0.01150
Ni17 0.00070 -0.00032 -0.00112
Ni18 -0.00086 -0.00043 0.00098
Ni19 -0.00006 -0.00031 -0.00015
Ni20 -0.01020 -0.01325 -0.01613
Ni21 -0.00069 0.00086 0.00043
Ni22 -0.00182 0.00033 0.00003
Ni23 0.00101 0.00099 -0.00283
Ni24 -0.00138 0.00044 -0.00106
In1 0.00052 -0.00070 0.00177
In2 -0.00002 0.00005 0.00082
In3 0.00016 -0.00338 -0.00014
In4 -0.00003 -0.00166 -0.00457
In5 0.00020 0.00107 -0.00070
In6 0.00002 0.00309 0.00237
In7 0.00046 0.00195 0.00438
In8 0.00072 -0.00017 -0.00258
In9 0.00043 0.00025 0.00182
In10 0.00000 -0.00088 0.00076
In11 -0.00145 -0.00063 -0.00026
In12 0.00032 -0.00002 -0.00154
In13 -0.00140 -0.00136 -0.00390
In14 0.00043 0.00275 0.00346
In15 -0.00009 -0.00012 0.00213
In16 0.00018 0.00024 -0.00265

Si8 moved by -0.00113 -0.00077 0.01494
Si1 -0.00230 0.00073 0.00514
Si2 -0.00085 0.00130 -0.00405
Si3 0.00041 -0.00050 -0.00199
Si4 -0.00007 0.00228 0.00590
Si5 0.00044 -0.00075 0.00235
Si6 -0.00099 0.00107 -0.00010
Si7 0.00175 -0.00215 0.00123
Si8 0.02309 0.00347 -0.09375
Si9 0.00033 0.00419 -0.00139
Si10 0.00071 0.00059 0.00180
Si11 0.00042 -0.00129 0.00156
Si12 -0.00416 0.00329 0.02364
Si13 0.00235 -0.00288 0.00678
Si14 -0.00151 0.00089 -0.00504
Si15 0.00135 -0.00187 -0.00176
Si16 -0.00196 -0.00056 0.00715
Si17 0.00049 -0.00078 0.00218
Si18 -0.00060 0.00158 0.00029
Si19 0.00131 -0.00062 0.00133
Si20 -0.00263 -0.00032 -0.00268
Si21 -0.00501 -0.00041 -0.00151
Si22 -0.00040 -0.00140 0.00120
Si23 -0.00047 0.00054 0.00008
Si24 -0.00267 0.00035 -0.00072
Ni1 0.00000 -0.00045 0.00217
Ni2 0.00105 -0.00049 0.00128
Ni3 0.00334 0.01150 0.00434
Ni4 0.00667 0.00458 0.00389
Ni5 0.00074 -0.00024 -0.00094
Ni6 -0.00067 0.00020 0.00177
Ni7 -0.00084 -0.00021 0.00180
Ni8 -0.01034 -0.01542 0.00876
Ni9 0.00045 -0.00043 0.00035
Ni10 0.00007 -0.00135 -0.00040
Ni11 0.00060 -0.00015 0.00307
Ni12 -0.00083 0.00133 -0.00048
Ni13 0.00002 0.00028 0.00306
Ni14 0.00066 0.00057 0.00091
Ni15 -0.01612 -0.00759 0.00555
Ni16 -0.00275 -0.01225 0.00628
Ni17 0.00066 -0.00039 -0.00117
Ni18 -0.00060 -0.00042 0.00007
Ni19 -0.00002 -0.00020 -0.00022
Ni20 0.00857 0.01158 0.00748
Ni21 -0.00059 0.00090 0.00052
Ni22 -0.00187 0.00031 0.00013
Ni23 0.00263 -0.00048 -0.00252
Ni24 -0.00121 0.00047 -0.00122
In1 0.00049 -0.00056 0.00136
In2 -0.00012 0.00005 0.00060
In3 -0.00006 -0.00329 0.00068
In4 -0.00028 -0.00195 -0.00479
In5 0.00029 0.00067 0.00139
In6 0.00026 0.00306 0.00248
In7 0.00045 0.00214 0.00435
In8 0.00056 -0.00011 -0.00335
In9 0.00035 0.00014 0.00158
In10 0.00019 -0.00059 0.00026
In11 -0.00115 -0.00057 -0.00043
In12 0.00051 0.00003 -0.00143
In13 -0.00011 -0.00124 0.00012
In14 0.00061 0.00263 0.00401
In15 -0.00005 -0.00014 0.00232
In16 -0.00057 0.00130 -0.00129

Si8 moved by 0.00113 0.00077 -0.01494
Si1 0.00465 -0.00285 -0.00217
Si2 -0.00094 0.00132 -0.00378
Si3 0.00058 -0.00061 -0.00201
Si4 -0.00209 -0.00075 -0.00613
Si5 0.00120 -0.00119 0.00009
Si6 -0.00104 0.00119 0.00065
Si7 0.00178 -0.00200 0.00094
Si8 -0.02485 -0.00118 0.09786
Si9 0.00189 -0.00273 0.00665
Si10 0.00076 0.00041 0.00188
Si11 0.00054 -0.00086 0.00136
Si12 0.00723 -0.00588 -0.02610
Si13 -0.00061 0.00150 -0.00336
Si14 -0.00160 0.00092 -0.00481
Si15 0.00145 -0.00194 -0.00198
Si16 0.00084 0.00214 -0.00681
Si17 -0.00094 0.00057 0.00110
Si18 -0.00067 0.00153 0.00114
Si19 0.00137 -0.00081 0.00118
Si20 -0.00129 0.00219 0.00810
Si21 0.00460 -0.00180 0.00709
Si22 -0.00054 -0.00110 0.00114
Si23 -0.00030 0.00031 0.00000
Si24 0.00188 -0.00149 -0.00812
Ni1 -0.00039 0.00166 -0.00169
Ni2 0.00098 -0.00042 0.00162
Ni3 -0.00319 -0.00966 -0.00811
Ni4 -0.00580 -0.00382 -0.00477
Ni5 0.00056 -0.00021 -0.00104
Ni6 -0.00017 -0.00011 -0.00011
Ni7 -0.00078 0.00010 0.00236
Ni8 0.00809 0.00970 -0.01647
Ni9 0.00061 -0.00042 0.00029
Ni10 0.00014 -0.00137 -0.00033
Ni11 0.00066 -0.00037 0.00355
Ni12 -0.00063 0.00136 -0.00060
Ni13 -0.00147 0.00001 -0.00107
Ni14 0.00071 0.00059 0.00032
Ni15 0.01646 0.00793 -0.01098
Ni16 0.00383 0.01259 -0.00649
Ni17 0.00061 -0.00035 -0.00125
Ni18 -0.00101 0.00008 0.00075
Ni19 -0.00018 -0.00033 -0.00012
Ni20 -0.00847 -0.00914 -0.01354
Ni21 -0.00077 0.00094 0.00044
Ni22 -0.00184 0.00030 -0.00003
Ni23 -0.00110 0.00192 -0.00115
Ni24 -0.00146 0.00038 -0.00111
In1 0.00066 -0.00061 0.00235
In2 0.00006 0.00025 0.00123
In3 0.00029 -0.00361 -0.00043
In4 0.00009 -0.00166 -0.00507
In5 -0.00008 0.00207 -0.00446
In6 -0.00012 0.00288 0.00222
In7 0.00053 0.00178 0.00444
In8 0.00090 -0.00015 -0.00239
In9 0.00035 0.00008 0.00227
In10 0.00003 -0.00073 0.00083
In11 -0.00156 -0.00058 -0.00035
In12 0.00001 0.00004 -0.00158
In13 -0.00174 -0.00116 -0.00542
In14 0.00027 0.00293 0.00321
In15 -0.00005 0.00002 0.00214
In16 0.00108 0.00022 -0.00336

Si9 moved by 0.01500 0.00000 0.00006
Si1 0.00057 -0.00041 0.00085
Si2 -0.00089 0.00135 -0.00381
Si3 0.00048 -0.00051 -0.00200
Si4 0.00042 -0.00054 0.00287
Si5 0.00087 -0.00091 0.00073
Si6 -0.00099 0.00112 0.00018
Si7 0.00176 -0.00209 0.00101
Si8 -0.00223 -0.00301 0.00220
Si9 -0.16124 0.02529 -0.00371
Si10 0.00080 0.00043 0.00188
Si11 0.00056 -0.00097 0.00129
Si12 -0.00079 0.00048 -0.00282
Si13 0.00055 -0.00012 0.00279
Si14 -0.00163 0.00090 -0.00487
Si15 0.00138 -0.00194 -0.00184
Si16 0.00013 0.00031 -0.00148
Si17 -0.00025 -0.00028 0.00123
Si18 -0.00058 0.00154 0.00081
Si19 0.00138 -0.00076 0.00120
Si20 0.00717 0.00266 0.00280
Si21 0.01226 -0.00108 0.00356
Si22 -0.00048 -0.00119 0.00112
Si23 -0.00053 0.00035 0.00017
Si24 0.03707 0.01610 0.01498
Ni1 0.00032 0.00049 -0.00019
Ni2 0.00104 -0.00049 0.00136
Ni3 0.00748 -0.00344 0.01444
Ni4 0.00170 -0.00065 -0.00057
Ni5 0.00065 -0.00030 -0.00080
Ni6 -0.00058 -0.00002 0.00108
Ni7 -0.00079 -0.00001 0.00221
Ni8 0.01718 -0.01572 -0.00817
Ni9 0.00054 -0.00039 0.00032
Ni10 0.00010 -0.00134 -0.00038
Ni11 0.00079 -0.00031 0.00349
Ni12 -0.00069 0.00129 -0.00064
Ni13 0.00040 0.00040 0.00162
Ni14 0.00072 0.00058 0.00048
Ni15 0.00176 -0.00122 -0.00374
Ni16 0.00758 -0.00048 -0.00484
Ni17 0.00057 -0.00030 -0.00124
Ni18 -0.00095 0.00013 0.00061
Ni19 -0.00013 -0.00020 -0.00013
Ni20 0.02987 -0.03266 -0.00310
Ni21 -0.00071 0.00086 0.00047
Ni22 -0.00181 0.00031 0.00013
Ni23 0.03467 0.01611 -0.01842
Ni24 -0.00132 0.00041 -0.00127
In1 0.00051 -0.00058 0.00187
In2 -0.00005 0.00010 0.00089
In3 -0.00005 -0.00375 -0.00008
In4 -0.00045 -0.00195 -0.00611
In5 0.00246 0.00105 -0.00360
In6 0.00007 0.00269 0.00243
In7 0.00051 0.00199 0.00453
In8 0.00146 -0.00022 -0.00225
In9 0.00036 0.00017 0.00195
In10 0.00015 -0.00083 0.00038
In11 -0.00130 0.00003 -0.00038
In12 0.00044 0.00017 -0.00129
In13 0.00163 -0.00220 -0.00261
In14 0.00050 0.00288 0.00356
In15 -0.00007 -0.00007 0.00209
In16 -0.00037 0.00075 -0.00321

Si9 moved by -0.01500 0.00000 -0.00006
Si1 0.00144 -0.00143 0.00235
Si2 -0.00091 0.00128 -0.00401
Si3 0.00050 -0.00059 -0.00201
Si4 -0.00256 0.00209 -0.00300
Si5 0.00078 -0.00105 0.00178
Si6 -0.00103 0.00114 0.00037
Si7 0.00176 -0.00206 0.00114
Si8 0.00000 0.00605 0.00443
Si9 0.16295 -0.02338 0.00639
Si10 0.00066 0.00057 0.00179
Si11 0.00041 -0.00118 0.00162
Si12 0.00460 -0.00334 -0.00112
Si13 0.00146 -0.00149 0.00084
Si14 -0.00148 0.00090 -0.00497
Si15 0.00141 -0.00187 -0.00191
Si16 -0.00127 0.00122 0.00192
Si17 -0.00017 0.00005 0.00205
Si18 -0.00068 0.00157 0.00061
Si19 0.00130 -0.00066 0.00131
Si20 -0.01112 -0.00078 0.00254
Si21 -0.01256 -0.00117 0.00204
Si22 -0.00045 -0.00130 0.00121
Si23 -0.00024 0.00049 -0.00010
Si24 -0.03546 -0.01633 -0.02250
Ni1 -0.00073 0.00068 0.00076
Ni2 0.00099 -0.00042 0.00154
Ni3 -0.00722 0.00540 -0.01862
Ni4 -0.00084 0.00139 -0.00044
Ni5 0.00064 -0.00014 -0.00118
Ni6 -0.00026 0.00011 0.00060
Ni7 -0.00083 -0.00011 0.00195
Ni8 -0.02002 0.01243 -0.00016
Ni9 0.00053 -0.00046 0.00032
Ni10 0.00012 -0.00138 -0.00034
Ni11 0.00046 -0.00021 0.00315
Ni12 -0.00078 0.00139 -0.00044
Ni13 -0.00182 -0.00009 0.00038
Ni14 0.00064 0.00058 0.00075
Ni15 -0.00188 0.00140 -0.00180
Ni16 -0.00639 0.00039 0.00429
Ni17 0.00070 -0.00044 -0.00118
Ni18 -0.00068 -0.00046 0.00018
Ni19 -0.00006 -0.00033 -0.00021
Ni20 -0.02879 0.03257 -0.00327
Ni21 -0.00066 0.00098 0.00048
Ni22 -0.00190 0.00030 -0.00002
Ni23 -0.03548 -0.01588 0.01615
Ni24 -0.00135 0.00046 -0.00106
In1 0.00065 -0.00058 0.00185
In2 -0.00001 0.00021 0.00095
In3 0.00028 -0.00315 0.00033
In4 0.00026 -0.00166 -0.00372
In5 -0.00223 0.00175 0.00048
In6 0.00008 0.00326 0.00228
In7 0.00047 0.00192 0.00425
In8 0.00000 -0.00005 -0.00349
In9 0.00035 0.00004 0.00191
In10 0.00006 -0.00048 0.00073
In11 -0.00142 -0.00119 -0.00039
In12 0.00008 -0.00009 -0.00170
In13 -0.00353 -0.00025 -0.00268
In14 0.00037 0.00268 0.00366
In15 -0.00002 -0.00006 0.00237
In16 0.00089 0.00077 -0.00147

Si9 moved by -0.00337 0.01462 -0.00001
Si1 0.00211 -0.00136 0.00036
Si2 -0.00091 0.00131 -0.00395
Si3 0.00050 -0.00052 -0.00197
Si4 -0.00260 0.00177 -0.00294
Si5 0.00068 -0.00114 0.00164
Si6 -0.00098 0.00115 0.00045
Si7 0.00170 -0.00204 0.00107
Si8 -0.00185 0.01199 0.00734
Si9 0.06108 -0.10660 0.03104
Si10 0.00073 0.00039 0.00186
Si11 0.00056 -0.00098 0.00123
Si12 0.00623 0.03431 -0.01874
Si13 0.00191 -0.00103 0.00285
Si14 -0.00152 0.00090 -0.00487
Si15 0.00139 -0.00190 -0.00184
Si16 -0.00118 0.00146 0.00192
Si17 -0.00011 -0.00006 0.00179
Si18 -0.00068 0.00154 0.00062
Si19 0.00135 -0.00077 0.00121
Si20 -0.00618 -0.00304 0.00364
Si21 -0.00278 0.01134 0.00376
Si22 -0.00045 -0.00116 0.00111
Si23 -0.00032 0.00026 0.00016
Si24 -0.00561 -0.00278 -0.00628
Ni1 0.00007 0.00091 0.00001
Ni2 0.00094 -0.00040 0.00148
Ni3 -0.00494 0.00783 -0.01814
Ni4 -0.00051 0.00148 -0.00128
Ni5 0.00060 -0.00020 -0.00112
Ni6 -0.00011 0.00002 0.00046
Ni7 -0.00086 -0.00004 0.00223
Ni8 -0.01840 0.00836 0.00001
Ni9 0.00057 -0.00045 0.00028
Ni10 0.00003 -0.00134 -0.00032
Ni11 0.00058 -0.00017 0.00327
Ni12 -0.00069 0.00136 -0.00049
Ni13 -0.00104 0.00147 0.00079
Ni14 0.00068 0.00057 0.00066
Ni15 -0.00127 0.00102 -0.00297
Ni16 -0.00120 0.00594 0.00509
Ni17 0.00070 -0.00044 -0.00124
Ni18 -0.00085 -0.00032 0.00041
Ni19 -0.00007 -0.00029 -0.00014
Ni20 -0.02598 0.01941 -0.00717
Ni21 -0.00061 0.00083 0.00047
Ni22 -0.00184 0.00040 -0.00003
Ni23 0.00393 0.00596 -0.00258
Ni24 -0.00141 0.00041 -0.00118
In1 0.00061 -0.00060 0.00176
In2 0.00002 0.00014 0.00082
In3 0.00019 -0.00351 0.00028
In4 0.00005 -0.00169 -0.00420
In5 0.00019 0.00377 0.00030
In6 0.00006 0.00310 0.00245
In7 0.00052 0.00199 0.00444
In8 0.00078 0.00011 -0.00226
In9 0.00031 0.00008 0.00185
In10 -0.00006 -0.00068 0.00053
In11 -0.00165 -0.00052 -0.00030
In12 0.00036 -0.00022 -0.00208
In13 -0.00266 -0.00101 -0.00628
In14 0.00031 0.00288 0.00366
In15 -0.00002 -0.00004 0.00220
In16 -0.00038 0.00081 -0.00314

Si9 moved by 0.00337 -0.01462 0.00001
Si1 -0.00007 -0.00052 0.00283
Si2 -0.00089 0.00132 -0.00387
Si3 0.00049 -0.00059 -0.00204
Si4 0.00045 -0.00023 0.00280
Si5 0.00096 -0.00081 0.00088
Si6 -0.00104 0.00110 0.00010
Si7 0.00183 -0.00211 0.00109
Si8 -0.00045 -0.00899 -0.00077
Si9 -0.05897 0.11047 -0.02621
Si10 0.00074 0.00061 0.00181
Si11 0.00041 -0.00117 0.00168
Si12 -0.00285 -0.03939 0.01591
Si13 0.00005 -0.00054 0.00078
Si14 -0.00159 0.00090 -0.00498
Si15 0.00140 -0.00190 -0.00190
Si16 0.00005 0.00009 -0.00149
Si17 -0.00030 -0.00018 0.00148
Si18 -0.00058 0.00156 0.00081
Si19 0.00133 -0.00066 0.00130
Si20 0.00231 0.00490 0.00171
Si21 0.00242 -0.01363 0.00186
Si22 -0.00048 -0.00134 0.00123
Si23 -0.00045 0.00059 -0.00009
Si24 0.00464 0.00152 -0.00276
Ni1 -0.00048 0.00026 0.00054
Ni2 0.00109 -0.00051 0.00141
Ni3 0.00504 -0.00610 0.01375
Ni4 0.00136 -0.00073 0.00027
Ni5 0.00070 -0.00025 -0.00087
Ni6 -0.00074 0.00006 0.00124
Ni7 -0.00075 -0.00008 0.00193
Ni8 0.01530 -0.01192 -0.00832
Ni9 0.00049 -0.00041 0.00035
Ni10 0.00018 -0.00138 -0.00040
Ni11 0.00068 -0.00035 0.00336
Ni12 -0.00077 0.00133 -0.00060
Ni13 -0.00038 -0.00116 0.00121
Ni14 0.00069 0.00060 0.00057
Ni15 0.00115 -0.00082 -0.00253
Ni16 0.00233 -0.00601 -0.00566
Ni17 0.00057 -0.00031 -0.00118
Ni18 -0.00078 -0.00001 0.00037
Ni19 -0.00012 -0.00025 -0.00019
Ni20 0.02773 -0.01898 0.00091
Ni21 -0.00075 0.00101 0.00049
Ni22 -0.00187 0.00021 0.00013
Ni23 -0.00227 -0.00442 -0.00130
Ni24 -0.00126 0.00046 -0.00115
In1 0.00055 -0.00057 0.00196
In2 -0.00009 0.00016 0.00102
In3 0.00004 -0.00340 -0.00002
In4 -0.00023 -0.00193 -0.00565
In5 0.00002 -0.00101 -0.00339
In6 0.00009 0.00284 0.00225
In7 0.00047 0.00193 0.00434
In8 0.00068 -0.00039 -0.00350
In9 0.00040 0.00014 0.00202
In10 0.00028 -0.00063 0.00057
In11 -0.00107 -0.00063 -0.00047
In12 0.00017 0.00029 -0.00092
In13 0.00084 -0.00140 0.00099
In14 0.00057 0.00269 0.00356
In15 -0.00008 -0.00008 0.00227
In16 0.00089 0.00073 -0.00153

Si9 moved by -0.00113 -0.00077 0.01494
Si1 -0.00276 -0.00541 0.00809
Si2 -0.00085 0.00130 -0.00370
Si3 0.00044 -0.00057 -0.00204
Si4 0.00178 -0.00138 0.00670
Si5 0.00079 -0.00077 0.00176
Si6 -0.00109 0.00118 0.00038
Si7 0.00184 -0.00201 0.00094
Si8 -0.00058 0.00009 -0.00082
Si9 0.00816 0.03251 -0.11886
Si10 0.00075 0.00049 0.00175
Si11 0.00045 -0.00118 0.00152
Si12 0.00111 -0.01938 0.00499
Si13 0.00410 0.00315 0.00741
Si14 -0.00152 0.00089 -0.00476
Si15 0.00144 -0.00189 -0.00188
Si16 -0.00235 0.00240 0.00489
Si17 -0.00055 -0.00026 0.00220
Si18 -0.00067 0.00160 0.00075
Si19 0.00125 -0.00079 0.00112
Si20 -0.00311 0.00139 -0.00190
Si21 -0.00218 -0.00263 0.00104
Si22 -0.00048 -0.00117 0.00114
Si23 -0.00035 0.00041 -0.00014
Si24 0.00784 0.00556 0.00580
Ni1 -0.00053 0.00057 0.00138
Ni2 0.00102 -0.00044 0.00129
Ni3 0.01193 -0.01202 0.03556
Ni4 -0.00078 0.00185 -0.00024
Ni5 0.00062 -0.00022 -0.00095
Ni6 -0.00050 0.00013 0.00062
Ni7 -0.00085 -0.00011 0.00214
Ni8 -0.00185 -0.00132 -0.00193
Ni9 0.00055 -0.00041 0.00034
Ni10 0.00016 -0.00137 -0.00034
Ni11 0.00061 -0.00035 0.00343
Ni12 -0.00079 0.00138 -0.00048
Ni13 -0.00101 0.00065 0.00211
Ni14 0.00071 0.00052 0.00045
Ni15 0.00096 -0.00074 -0.00252
Ni16 -0.00251 0.00355 0.01598
Ni17 0.00063 -0.00041 -0.00129
Ni18 -0.00090 -0.00003 0.00017
Ni19 -0.00004 -0.00033 -0.00014
Ni20 0.00116 -0.00196 -0.00225
Ni21 -0.00077 0.00096 0.00045
Ni22 -0.00190 0.00034 -0.00014
Ni23 -0.01920 -0.00554 0.01391
Ni24 -0.00134 0.00044 -0.00113
In1 0.00057 -0.00058 0.00172
In2 0.00004 0.00009 0.00066
In3 0.00022 -0.00341 0.00034
In4 0.00008 -0.00164 -0.00398
In5 -0.00184 0.00380 0.00459
In6 0.00024 0.00304 0.00261
In7 0.00039 0.00188 0.00432
In8 0.00163 0.00057 -0.00103
In9 0.00041 0.00014 0.00185
In10 0.00020 -0.00077 -0.00001
In11 -0.00146 -0.00064 -0.00039
In12 0.00022 0.00024 -0.00113
In13 0.00021 -0.00314 0.00032
In14 0.00057 0.00261 0.00368
In15 -0.00007 -0.00011 0.00233
In16 -0.00024 -0.00073 0.00132

Si9 moved by 0.00113 0.00077 -0.01494
Si1 0.00488 0.00364 -0.00498
Si2 -0.00095 0.00133 -0.00412
Si3 0.00055 -0.00054 -0.00196
Si4 -0.00399 0.00298 -0.00701
Si5 0.00085 -0.00117 0.00074
Si6 -0.00093 0.00108 0.00016
Si7 0.00168 -0.00214 0.00121
Si8 -0.00166 0.00295 0.00753
Si9 -0.00467 -0.03092 0.12889
Si10 0.00072 0.00051 0.00193
Si11 0.00051 -0.00097 0.00139
Si12 0.00249 0.01572 -0.00891
Si13 -0.00219 -0.00486 -0.00386
Si14 -0.00159 0.00091 -0.00509
Si15 0.00136 -0.00191 -0.00186
Si16 0.00127 -0.00089 -0.00457
Si17 0.00013 0.00002 0.00107
Si18 -0.00060 0.00150 0.00068
Si19 0.00143 -0.00064 0.00138
Si20 -0.00083 0.00048 0.00734
Si21 0.00182 0.00032 0.00466
Si22 -0.00046 -0.00132 0.00120
Si23 -0.00042 0.00044 0.00021
Si24 -0.00828 -0.00661 -0.01478
Ni1 0.00012 0.00060 -0.00086
Ni2 0.00101 -0.00047 0.00161
Ni3 -0.01315 0.01507 -0.04231
Ni4 0.00163 -0.00111 -0.00081
Ni5 0.00067 -0.00022 -0.00103
Ni6 -0.00035 -0.00006 0.00109
Ni7 -0.00076 -0.00001 0.00203
Ni8 0.00069 -0.00351 -0.00681
Ni9 0.00052 -0.00044 0.00030
Ni10 0.00006 -0.00135 -0.00038
Ni11 0.00064 -0.00017 0.00321
Ni12 -0.00068 0.00131 -0.00060
Ni13 -0.00039 -0.00034 -0.00011
Ni14 0.00065 0.00065 0.00078
Ni15 -0.00107 0.00095 -0.00303
Ni16 0.00441 -0.00426 -0.01789
Ni17 0.00064 -0.00034 -0.00113
Ni18 -0.00072 -0.00030 0.00062
Ni19 -0.00015 -0.00020 -0.00018
Ni20 -0.00189 0.00403 -0.00439
Ni21 -0.00059 0.00088 0.00051
Ni22 -0.00181 0.00027 0.00024
Ni23 0.01985 0.00659 -0.01747
Ni24 -0.00134 0.00042 -0.00121
In1 0.00059 -0.00059 0.00200
In2 -0.00010 0.00021 0.00118
In3 0.00001 -0.00350 -0.00009
In4 -0.00025 -0.00199 -0.00585
In5 0.00198 -0.00092 -0.00762
In6 -0.00010 0.00291 0.00210
In7 0.00059 0.00204 0.00446
In8 -0.00016 -0.00082 -0.00467
In9 0.00029 0.00008 0.00201
In10 0.00001 -0.00054 0.00113
In11 -0.00127 -0.00050 -0.00038
In12 0.00030 -0.00017 -0.00187
In13 -0.00206 0.00070 -0.00563
In14 0.00031 0.00295 0.00354
In15 -0.00003 -0.00002 0.00214
In16 0.00075 0.00222 -0.00589

Si10 moved by 0.01500 0.00000 0.00006
Si1 0.00105 -0.00094 0.00164
Si2 -0.00131 0.00167 -0.00490
Si3 0.00221 -0.00215 0.00107
Si4 -0.00105 0.00077 -0.00007
Si5 0.00086 -0.00099 0.00119
Si6 -0.00068 0.00157 0.00014
Si7 0.00024 -0.00687 0.00031
Si8 -0.00112 0.00154 0.00330
Si9 0.00120 0.00071 0.00271
Si10 -0.16256 0.02657 0.00230
Si11 -0.00151 -0.00254 0.00103
Si12 0.00188 -0.00152 -0.00199
Si13 0.00098 -0.00081 0.00179
Si14 -0.00176 0.00176 -0.00346
Si15 0.00175 -0.00197 -0.00347
Si16 -0.00055 0.00078 0.00028
Si17 -0.00020 -0.00018 0.00173
Si18 -0.00089 0.00110 0.00070
Si19 0.01139 0.00108 0.00123
Si20 -0.00197 0.00091 0.00258
Si21 -0.00017 -0.00116 0.00275
Si22 0.00839 -0.00103 0.00227
Si23 0.02867 0.00719 0.01352
Si24 -0.00060 -0.00051 -0.00436
Ni1 -0.00020 0.00053 0.00024
Ni2 0.00136 -0.00025 0.00037
Ni3 0.00007 0.00099 -0.00187
Ni4 0.00036 0.00040 -0.00058
Ni5 0.00042 -0.00047 -0.00094
Ni6 -0.00039 -0.00005 0.00083
Ni7 0.01970 -0.01932 -0.00369
Ni8 -0.00075 -0.00239 -0.00427
Ni9 0.00461 -0.00224 0.01501
Ni10 0.00051 -0.00223 -0.00078
Ni11 0.00222 0.00021 0.00390
Ni12 0.00308 0.00876 0.00010
Ni13 -0.00061 0.00015 0.00098
Ni14 0.00178 0.00060 0.00098
Ni15 -0.00005 0.00006 -0.00269
Ni16 0.00052 -0.00001 -0.00017
Ni17 0.00063 -0.00010 -0.00127
Ni18 -0.00088 -0.00008 0.00022
Ni19 0.03198 -0.02848 0.00324
Ni20 -0.00018 0.00090 -0.00321
Ni21 0.00175 -0.00056 -0.00007
Ni22 0.00612 -0.00019 -0.00578
Ni23 0.00077 0.00072 -0.00180
Ni24 0.03827 0.01742 -0.02035
In1 0.00059 -0.00067 0.00207
In2 -0.00008 0.00014 0.00099
In3 -0.00005 -0.00338 -0.00017
In4 -0.00029 -0.00199 -0.00505
In5 0.00013 0.00151 -0.00149
In6 0.00082 0.00312 0.00246
In7 0.00151 0.00153 0.00179
In8 0.00080 -0.00031 -0.00282
In9 0.00035 -0.00002 0.00195
In10 0.00008 -0.00057 0.00055
In11 -0.00113 -0.00042 -0.00035
In12 0.00049 0.00022 -0.00142
In13 -0.00103 -0.00124 -0.00282
In14 0.00035 0.00271 0.00301
In15 0.00177 -0.00071 0.00300
In16 0.00037 0.00073 -0.00239

Si10 moved by -0.01500 0.00000 -0.00006
Si1 0.00098 -0.00092 0.00154
Si2 -0.00048 0.00094 -0.00293
Si3 -0.00122 0.00103 -0.00509
Si4 -0.00109 0.00077 -0.00008
Si5 0.00079 -0.00096 0.00133
Si6 -0.00133 0.00070 0.00042
Si7 0.00330 0.00268 0.00185
Si8 -0.00112 0.00146 0.00335
Si9 0.00107 0.00068 0.00266
Si10 0.16376 -0.02696 0.00362
Si11 0.00238 0.00027 0.00192
Si12 0.00177 -0.00155 -0.00192
Si13 0.00100 -0.00078 0.00180
Si14 -0.00137 0.00006 -0.00639
Si15 0.00103 -0.00181 -0.00026
Si16 -0.00059 0.00078 0.00015
Si17 -0.00022 -0.00006 0.00155
Si18 -0.00037 0.00199 0.00073
Si19 -0.00869 -0.00253 0.00134
Si20 -0.00193 0.00095 0.00279
Si21 -0.00015 -0.00108 0.00295
Si22 -0.00934 -0.00143 0.00011
Si23 -0.03094 -0.00687 -0.01445
Si24 -0.00022 -0.00060 -0.00454
Ni1 -0.00020 0.00064 0.00027
Ni2 0.00067 -0.00067 0.00246
Ni3 0.00010 0.00090 -0.00204
Ni4 0.00049 0.00035 -0.00042
Ni5 0.00088 0.00002 -0.00104
Ni6 -0.00045 0.00013 0.00087
Ni7 -0.01982 0.01767 0.00759
Ni8 -0.00064 -0.00229 -0.00429
Ni9 -0.00364 0.00136 -0.01410
Ni10 -0.00032 -0.00050 0.00006
Ni11 -0.00092 -0.00075 0.00275
Ni12 -0.00443 -0.00593 -0.00107
Ni13 -0.00080 0.00016 0.00103
Ni14 -0.00042 0.00057 0.00025
Ni15 -0.00007 0.00012 -0.00281
Ni16 0.00051 -0.00003 -0.00010
Ni17 0.00063 -0.00065 -0.00116
Ni18 -0.00075 -0.00025 0.00056
Ni19 -0.03422 0.03005 -0.00375
Ni20 -0.00025 0.00082 -0.00331
Ni21 -0.00310 0.00239 0.00104
Ni22 -0.00991 0.00085 0.00619
Ni23 0.00074 0.00074 -0.00194
Ni24 -0.03850 -0.01522 0.01651
In1 0.00057 -0.00050 0.00165
In2 0.00001 0.00016 0.00085
In3 0.00028 -0.00353 0.00041
In4 0.00010 -0.00162 -0.00480
In5 0.00010 0.00127 -0.00164
In6 -0.00069 0.00284 0.00225
In7 -0.00055 0.00237 0.00699
In8 0.00066 0.00006 -0.00292
In9 0.00035 0.00024 0.00191
In10 0.00013 -0.00073 0.00055
In11 -0.00158 -0.00073 -0.00043
In12 0.00003 -0.00015 -0.00160
In13 -0.00084 -0.00118 -0.00252
In14 0.00052 0.00285 0.00419
In15 -0.00185 0.00062 0.00141
In16 0.00014 0.00078 -0.00227

Si10 moved by -0.00337 0.01462 -0.00001
Si1 0.00099 -0.00092 0.00151
Si2 -0.00005 0.00144 -0.00532
Si3 -0.00152 0.00082 -0.00520
Si4 -0.00109 0.00082 -0.00012
Si5 0.00080 -0.00095 0.00134
Si6 -0.00141 0.00075 0.00033
Si7 0.00129 0.00811 0.00124
Si8 -0.00113 0.00157 0.00343
Si9 0.00105 0.00057 0.00266
Si10 0.06411 -0.15154 0.00318
Si11 0.00081 0.02979 -0.01294
Si12 0.00191 -0.00143 -0.00199
Si13 0.00100 -0.00082 0.00179
Si14 -0.00116 0.00063 -0.00393
Si15 0.00127 -0.00170 -0.00022
Si16 -0.00054 0.00074 0.00019
Si17 -0.00024 -0.00009 0.00158
Si18 -0.00027 0.00202 0.00091
Si19 -0.00275 -0.00331 0.00186
Si20 -0.00200 0.00091 0.00271
Si21 -0.00010 -0.00100 0.00290
Si22 -0.00222 0.00733 0.00023
Si23 -0.00137 -0.00132 0.00043
Si24 -0.00029 -0.00070 -0.00445
Ni1 -0.00024 0.00066 0.00034
Ni2 0.00114 -0.00007 0.00242
Ni3 0.00013 0.00091 -0.00194
Ni4 0.00046 0.00033 -0.00036
Ni5 0.00092 -0.00013 -0.00095
Ni6 -0.00048 0.00011 0.00083
Ni7 -0.02241 0.01403 0.00750
Ni8 -0.00076 -0.00235 -0.00427
Ni9 -0.00209 0.00318 -0.01426
Ni10 -0.00075 -0.00121 0.00018
Ni11 0.00075 0.00144 0.00282
Ni12 0.00654 0.04139 0.01777
Ni13 -0.00075 0.00014 0.00098
Ni14 0.00039 0.00169 0.00011
Ni15 -0.00005 0.00015 -0.00279
Ni16 0.00050 -0.00001 -0.00025
Ni17 0.00049 -0.00066 -0.00128
Ni18 -0.00075 -0.00027 0.00051
Ni19 -0.03699 0.02642 -0.00387
Ni20 -0.00017 0.00089 -0.00330
Ni21 -0.00277 0.00315 0.00123
Ni22 -0.00423 0.00791 0.00612
Ni23 0.00066 0.00075 -0.00200
Ni24 0.00461 0.00551 -0.00146
In1 0.00055 -0.00059 0.00173
In2 0.00003 0.00014 0.00091
In3 0.00006 -0.00343 0.00019
In4 -0.00011 -0.00180 -0.00489
In5 0.00020 0.00150 -0.00150
In6 0.00003 0.00312 0.00284
In7 -0.00019 0.00298 0.00715
In8 0.00057 0.00007 -0.00282
In9 0.00024 0.00011 0.00194
In10 0.00009 -0.00075 0.00050
In11 -0.00144 -0.00072 -0.00033
In12 0.00017 -0.00001 -0.00130
In13 -0.00099 -0.00142 -0.00269
In14 0.00068 0.00318 0.00362
In15 -0.00142 0.00119 0.00091
In16 0.00030 0.00081 -0.00251

Si10 moved by 0.00337 -0.01462 0.00001
Si1 0.00103 -0.00095 0.00167
Si2 -0.00177 0.00120 -0.00250
Si3 0.00251 -0.00193 0.00119
Si4 -0.00104 0.00072 -0.00003
Si5 0.00085 -0.00099 0.00118
Si6 -0.00060 0.00150 0.00022
Si7 0.00227 -0.01228 0.00098
Si8 -0.00111 0.00143 0.00322
Si9 0.00122 0.00083 0.00271
Si10 -0.06133 0.15314 0.00271
Si11 0.00031 -0.03038 0.01487
Si12 0.00174 -0.00164 -0.00192
Si13 0.00098 -0.00076 0.00181
Si14 -0.00194 0.00117 -0.00592
Si15 0.00150 -0.00209 -0.00352
Si16 -0.00060 0.00082 0.00023
Si17 -0.00018 -0.00015 0.00169
Si18 -0.00101 0.00108 0.00052
Si19 0.00547 0.00188 0.00064
Si20 -0.00190 0.00095 0.00266
Si21 -0.00022 -0.00124 0.00280
Si22 0.00124 -0.00982 0.00215
Si23 0.00069 0.00230 -0.00031
Si24 -0.00052 -0.00041 -0.00446
Ni1 -0.00017 0.00051 0.00016
Ni2 0.00089 -0.00084 0.00041
Ni3 0.00004 0.00097 -0.00198
Ni4 0.00040 0.00042 -0.00065
Ni5 0.00038 -0.00031 -0.00104
Ni6 -0.00036 -0.00002 0.00086
Ni7 0.02262 -0.01526 -0.00360
Ni8 -0.00064 -0.00233 -0.00429
Ni9 0.00316 -0.00393 0.01518
Ni10 0.00098 -0.00149 -0.00090
Ni11 0.00055 -0.00199 0.00381
Ni12 -0.00874 -0.04139 -0.02037
Ni13 -0.00067 0.00018 0.00104
Ni14 0.00097 -0.00052 0.00112
Ni15 -0.00007 0.00004 -0.00271
Ni16 0.00054 -0.00003 -0.00002
Ni17 0.00078 -0.00008 -0.00113
Ni18 -0.00087 -0.00006 0.00027
Ni19 0.03429 -0.02542 0.00335
Ni20 -0.00026 0.00084 -0.00322
Ni21 0.00142 -0.00132 -0.00025
Ni22 0.00044 -0.00723 -0.00572
Ni23 0.00085 0.00071 -0.00175
Ni24 -0.00740 -0.00480 -0.00075
In1 0.00062 -0.00059 0.00200
In2 -0.00010 0.00016 0.00093
In3 0.00018 -0.00348 0.00005
In4 -0.00007 -0.00180 -0.00496
In5 0.00003 0.00128 -0.00163
In6 0.00012 0.00284 0.00185
In7 0.00118 0.00096 0.00162
In8 0.00090 -0.00032 -0.00293
In9 0.00046 0.00011 0.00193
In10 0.00012 -0.00056 0.00059
In11 -0.00128 -0.00043 -0.00046
In12 0.00035 0.00008 -0.00172
In13 -0.00088 -0.00101 -0.00266
In14 0.00019 0.00238 0.00359
In15 0.00129 -0.00133 0.00351
In16 0.00021 0.00071 -0.00215

Si10 moved by -0.00113 -0.00077 0.01494
Si1 0.00104 -0.00094 0.00178
Si2 -0.00395 -0.00305 0.00191
Si3 0.00350 -0.00294 0.00490
Si4 -0.00110 0.00076 -0.00009
Si5 0.00080 -0.00093 0.00132
Si6 -0.00099 0.00166 0.00105
Si7 0.00090 -0.00202 -0.00149
Si8 -0.00105 0.00149 0.00329
Si9 0.00118 0.00074 0.00260
Si10 0.01097 0.00619 -0.12167
Si11 -0.00045 -0.01524 0.00912
Si12 0.00183 -0.00160 -0.00192
Si13 0.00102 -0.00083 0.00183
Si14 0.00196 0.00482 0.00058
Si15 -0.00044 -0.00049 0.00236
Si16 -0.00054 0.00081 0.00020
Si17 -0.00021 -0.00012 0.00177
Si18 -0.00113 0.00141 0.00139
Si19 0.00037 0.00017 -0.00143
Si20 -0.00197 0.00090 0.00263
Si21 -0.00023 -0.00110 0.00275
Si22 -0.00035 -0.00228 -0.00174
Si23 0.00984 0.00376 0.00614
Si24 -0.00045 -0.00061 -0.00450
Ni1 -0.00018 0.00054 -0.00002
Ni2 0.00092 -0.00042 0.00255
Ni3 -0.00002 0.00106 -0.00190
Ni4 0.00048 0.00035 -0.00062
Ni5 0.00061 -0.00033 -0.00140
Ni6 -0.00036 0.00004 0.00082
Ni7 -0.00438 0.00332 0.00148
Ni8 -0.00065 -0.00243 -0.00423
Ni9 0.01115 -0.00920 0.03667
Ni10 -0.00138 -0.00014 -0.00079
Ni11 0.00176 -0.00160 0.00357
Ni12 -0.00046 0.01697 0.01101
Ni13 -0.00066 0.00013 0.00072
Ni14 0.00043 0.00071 0.00169
Ni15 -0.00018 0.00018 -0.00271
Ni16 0.00057 -0.00007 -0.00031
Ni17 0.00072 -0.00029 -0.00161
Ni18 -0.00091 -0.00012 0.00019
Ni19 0.00025 -0.00034 0.00192
Ni20 -0.00013 0.00079 -0.00323
Ni21 0.00010 0.00017 0.00051
Ni22 -0.00687 0.00353 0.01805
Ni23 0.00072 0.00077 -0.00192
Ni24 -0.02225 -0.00622 0.01313
In1 0.00065 -0.00068 0.00201
In2 -0.00006 0.00009 0.00094
In3 -0.00006 -0.00293 0.00058
In4 0.00017 -0.00187 -0.00488
In5 -0.00002 0.00138 -0.00152
In6 0.00071 0.00300 0.00375
In7 -0.00186 0.00349 0.00974
In8 0.00093 -0.00034 -0.00296
In9 0.00048 0.00003 0.00170
In10 0.00017 -0.00063 0.00061
In11 -0.00174 -0.00061 0.00017
In12 0.00043 0.00014 -0.00152
In13 -0.00096 -0.00114 -0.00263
In14 0.00036 0.00189 0.00518
In15 0.00058 -0.00046 0.00485
In16 0.00042 0.00066 -0.00242

Si10 moved by 0.00113 0.00077 -0.01494
Si1 0.00099 -0.00093 0.00139
Si2 0.00206 0.00557 -0.00966
Si3 -0.00244 0.00178 -0.00875
Si4 -0.00104 0.00079 -0.00007
Si5 0.00085 -0.00102 0.00120
Si6 -0.00103 0.00059 -0.00049
Si7 0.00265 -0.00218 0.00355
Si8 -0.00120 0.00151 0.00336
Si9 0.00109 0.00065 0.00277
Si10 -0.01047 -0.00544 0.12070
Si11 0.00141 0.01364 -0.00627
Si12 0.00181 -0.00147 -0.00199
Si13 0.00097 -0.00076 0.00177
Si14 -0.00499 -0.00291 -0.01036
Si15 0.00317 -0.00326 -0.00600
Si16 -0.00060 0.00075 0.00023
Si17 -0.00021 -0.00012 0.00151
Si18 -0.00013 0.00169 0.00005
Si19 0.00235 -0.00160 0.00385
Si20 -0.00194 0.00096 0.00274
Si21 -0.00008 -0.00114 0.00295
Si22 -0.00060 -0.00019 0.00408
Si23 -0.01087 -0.00300 -0.00603
Si24 -0.00037 -0.00050 -0.00440
Ni1 -0.00023 0.00063 0.00052
Ni2 0.00111 -0.00049 0.00032
Ni3 0.00019 0.00082 -0.00201
Ni4 0.00037 0.00040 -0.00038
Ni5 0.00070 -0.00010 -0.00060
Ni6 -0.00047 0.00005 0.00087
Ni7 0.00252 -0.00324 0.00294
Ni8 -0.00075 -0.00225 -0.00433
Ni9 -0.00885 0.00740 -0.03346
Ni10 0.00160 -0.00259 0.00016
Ni11 -0.00048 0.00108 0.00308
Ni12 -0.00109 -0.01453 -0.01204
Ni13 -0.00076 0.00019 0.00130
Ni14 0.00092 0.00046 -0.00045
Ni15 0.00006 0.00000 -0.00280
Ni16 0.00047 0.00004 0.00005
Ni17 0.00054 -0.00046 -0.00082
Ni18 -0.00072 -0.00021 0.00059
Ni19 -0.00008 -0.00046 -0.00212
Ni20 -0.00029 0.00093 -0.00330
Ni21 -0.00148 0.00168 0.00052
Ni22 0.00225 -0.00219 -0.01621
Ni23 0.00079 0.00068 -0.00182
Ni24 0.02037 0.00746 -0.01564
In1 0.00050 -0.00049 0.00172
In2 0.00000 0.00021 0.00091
In3 0.00029 -0.00397 -0.00033
In4 -0.00036 -0.00173 -0.00499
In5 0.00025 0.00140 -0.00160
In6 -0.00058 0.00294 0.00090
In7 0.00293 0.00036 -0.00109
In8 0.00054 0.00008 -0.00279
In9 0.00022 0.00019 0.00216
In10 0.00005 -0.00068 0.00049
In11 -0.00097 -0.00053 -0.00096
In12 0.00009 -0.00007 -0.00150
In13 -0.00090 -0.00128 -0.00271
In14 0.00051 0.00369 0.00196
In15 -0.00069 0.00035 -0.00042
In16 0.00008 0.00085 -0.00224

Si11 moved by 0.01500 0.00000 0.00006
Si1 0.00098 -0.00091 0.00145
Si2 -0.00073 0.00154 -0.00321
Si3 0.00063 -0.00098 -0.00219
Si4 -0.00103 0.00078 -0.00007
Si5 0.00089 -0.00099 0.00118
Si6 -0.00099 0.00132 0.00030
Si7 0.00201 -0.00397 -0.00641
Si8 -0.00106 0.00149 0.00327
Si9 0.00121 0.00079 0.00266
Si10 -0.00119 0.00034 0.00075
Si11 -0.19016 -0.01813 0.03905
Si12 0.00200 -0.00165 -0.00191
Si13 0.00097 -0.00083 0.00171
Si14 -0.00162 0.00121 -0.00492
Si15 0.00131 -0.00173 -0.00218
Si16 -0.00058 0.00079 0.00026
Si17 -0.00022 -0.00017 0.00155
Si18 -0.00072 0.00131 0.00101
Si19 0.00503 0.00203 0.00106
Si20 -0.00193 0.00088 0.00253
Si21 -0.00029 -0.00117 0.00277
Si22 0.01799 0.00142 0.01276
Si23 0.01043 0.00451 0.00106
Si24 -0.00068 -0.00060 -0.00431
Ni1 -0.00025 0.00052 0.00027
Ni2 0.00069 -0.00028 0.00109
Ni3 -0.00006 0.00101 -0.00184
Ni4 0.00042 0.00036 -0.00054
Ni5 0.00063 -0.00022 -0.00080
Ni6 -0.00038 0.00005 0.00076
Ni7 0.00235 0.00592 0.00390
Ni8 -0.00069 -0.00243 -0.00425
Ni9 0.00044 -0.00066 0.00064
Ni10 0.00042 -0.00040 0.00044
Ni11 0.04679 0.02280 -0.02469
Ni12 0.01539 -0.01085 -0.00117
Ni13 -0.00063 0.00017 0.00108
Ni14 0.00084 0.00066 0.00122
Ni15 -0.00005 0.00012 -0.00260
Ni16 0.00051 -0.00008 -0.00005
Ni17 0.00073 -0.00025 -0.00163
Ni18 -0.00080 -0.00013 0.00027
Ni19 0.04044 0.01497 -0.02114
Ni20 -0.00009 0.00091 -0.00322
Ni21 0.00047 -0.00033 0.00025
Ni22 -0.00020 0.00068 -0.00118
Ni23 0.00081 0.00078 -0.00165
Ni24 0.03375 -0.02580 0.00581
In1 0.00056 -0.00056 0.00211
In2 0.00000 0.00018 0.00098
In3 -0.00016 -0.00340 -0.00006
In4 0.00001 -0.00211 -0.00519
In5 0.00025 0.00157 -0.00172
In6 0.00253 0.00454 0.00102
In7 -0.00102 0.00257 0.00340
In8 0.00094 -0.00029 -0.00288
In9 0.00028 0.00019 0.00206
In10 0.00009 -0.00071 0.00052
In11 -0.00199 -0.00011 0.00025
In12 0.00089 0.00024 -0.00141
In13 -0.00099 -0.00141 -0.00311
In14 -0.00074 0.00147 -0.00459
In15 0.01520 0.00216 0.01160
In16 0.00038 0.00085 -0.00214

Si11 moved by -0.01500 0.00000 -0.00006
Si1 0.00104 -0.00096 0.00172
Si2 -0.00106 0.00107 -0.00462
Si3 0.00035 -0.00012 -0.00181
Si4 -0.00111 0.00077 -0.00008
Si5 0.00076 -0.00095 0.00133
Si6 -0.00103 0.00093 0.00024
Si7 0.00151 -0.00016 0.00862
Si8 -0.00119 0.00151 0.00338
Si9 0.00106 0.00060 0.00271
Si10 0.00270 0.00084 0.00287
Si11 0.19012 0.01642 -0.03671
Si12 0.00165 -0.00142 -0.00200
Si13 0.00101 -0.00076 0.00189
Si14 -0.00149 0.00059 -0.00491
Si15 0.00149 -0.00208 -0.00157
Si16 -0.00056 0.00077 0.00017
Si17 -0.00019 -0.00006 0.00173
Si18 -0.00055 0.00178 0.00042
Si19 -0.00240 -0.00359 0.00158
Si20 -0.00198 0.00098 0.00284
Si21 -0.00002 -0.00107 0.00293
Si22 -0.01823 -0.00363 -0.00979
Si23 -0.01120 -0.00365 -0.00097
Si24 -0.00012 -0.00052 -0.00460
Ni1 -0.00016 0.00065 0.00024
Ni2 0.00135 -0.00064 0.00181
Ni3 0.00023 0.00087 -0.00208
Ni4 0.00044 0.00040 -0.00047
Ni5 0.00066 -0.00022 -0.00118
Ni6 -0.00046 0.00003 0.00092
Ni7 -0.00405 -0.00619 0.00018
Ni8 -0.00071 -0.00225 -0.00432
Ni9 0.00062 -0.00018 -0.00001
Ni10 -0.00023 -0.00236 -0.00117
Ni11 -0.04307 -0.02177 0.02965
Ni12 -0.01811 0.01465 0.00034
Ni13 -0.00079 0.00014 0.00093
Ni14 0.00051 0.00050 0.00001
Ni15 -0.00007 0.00007 -0.00290
Ni16 0.00053 0.00004 -0.00021
Ni17 0.00054 -0.00050 -0.00079
Ni18 -0.00083 -0.00021 0.00052
Ni19 -0.04301 -0.01672 0.02248
Ni20 -0.00034 0.00082 -0.00331
Ni21 -0.00183 0.00218 0.00076
Ni22 -0.00349 -0.00005 0.00125
Ni23 0.00070 0.00067 -0.00210
Ni24 -0.03437 0.02475 -0.00781
In1 0.00061 -0.00061 0.00160
In2 -0.00006 0.00012 0.00086
In3 0.00039 -0.00350 0.00029
In4 -0.00019 -0.00149 -0.00466
In5 -0.00002 0.00121 -0.00142
In6 -0.00236 0.00146 0.00360
In7 0.00198 0.00129 0.00541
In8 0.00052 0.00005 -0.00287
In9 0.00042 0.00002 0.00180
In10 0.00013 -0.00060 0.00058
In11 -0.00074 -0.00102 -0.00102
In12 -0.00036 -0.00018 -0.00160
In13 -0.00087 -0.00102 -0.00223
In14 0.00160 0.00410 0.01176
In15 -0.01576 -0.00249 -0.00773
In16 0.00012 0.00066 -0.00252

Si11 moved by -0.00337 0.01462 -0.00001
Si1 0.00099 -0.00094 0.00160
Si2 -0.00069 0.00126 -0.00451
Si3 0.00102 -0.00085 -0.00142
Si4 -0.00101 0.00070 -0.00006
Si5 0.00086 -0.00092 0.00126
Si6 -0.00071 0.00132 0.00044
Si7 -0.00040 -0.00222 0.00914
Si8 -0.00115 0.00140 0.00312
Si9 0.00122 0.00079 0.00260
Si10 -0.00022 0.02955 -0.01010
Si11 0.02561 -0.13062 0.00145
Si12 0.00157 -0.00147 -0.00173
Si13 0.00095 -0.00076 0.00180
Si14 -0.00108 0.00101 -0.00429
Si15 0.00090 -0.00154 -0.00180
Si16 -0.00060 0.00080 0.00019
Si17 -0.00024 -0.00006 0.00160
Si18 -0.00098 0.00117 0.00054
Si19 0.00282 0.00276 0.00128
Si20 -0.00192 0.00094 0.00268
Si21 -0.00016 -0.00127 0.00276
Si22 0.00094 -0.00379 0.00245
Si23 0.00026 0.01155 0.00103
Si24 -0.00052 -0.00034 -0.00467
Ni1 -0.00020 0.00053 0.00016
Ni2 0.00087 -0.00015 0.00030
Ni3 0.00003 0.00099 -0.00187
Ni4 0.00039 0.00046 -0.00059
Ni5 0.00069 -0.00025 -0.00140
Ni6 -0.00041 0.00000 0.00091
Ni7 0.00192 0.03596 0.01639
Ni8 -0.00058 -0.00219 -0.00423
Ni9 -0.00228 0.00081 0.00243
Ni10 -0.00043 -0.00019 -0.00112
Ni11 0.01063 0.00321 -0.00180
Ni12 -0.01526 0.01266 -0.00194
Ni13 -0.00066 0.00019 0.00106
Ni14 0.00085 0.00019 0.00108
Ni15 -0.00007 0.00003 -0.00273
Ni16 0.00060 -0.00010 0.00009
Ni17 0.00091 -0.00019 -0.00118
Ni18 -0.00080 -0.00016 0.00028
Ni19 0.00879 0.00295 -0.00123
Ni20 -0.00026 0.00085 -0.00290
Ni21 -0.00077 -0.00019 0.00034
Ni22 -0.00160 0.00083 -0.00051
Ni23 0.00095 0.00066 -0.00181
Ni24 -0.02997 0.02239 -0.00468
In1 0.00064 -0.00062 0.00179
In2 -0.00001 0.00021 0.00083
In3 0.00013 -0.00326 0.00036
In4 -0.00042 -0.00184 -0.00536
In5 -0.00005 0.00124 -0.00151
In6 0.00012 0.00366 0.00074
In7 -0.00169 0.01269 -0.00221
In8 0.00083 -0.00006 -0.00260
In9 0.00034 0.00015 0.00178
In10 0.00002 -0.00064 0.00054
In11 -0.00101 -0.00035 -0.00112
In12 0.00034 -0.00032 -0.00173
In13 -0.00090 -0.00086 -0.00263
In14 -0.00040 0.00277 0.00946
In15 0.00100 -0.00116 0.00345
In16 0.00028 0.00065 -0.00217

Si11 moved by 0.00337 -0.01462 0.00001
Si1 0.00104 -0.00093 0.00158
Si2 -0.00110 0.00136 -0.00331
Si3 -0.00003 -0.00026 -0.00258
Si4 -0.00113 0.00085 -0.00009
Si5 0.00079 -0.00103 0.00125
Si6 -0.00132 0.00093 0.00010
Si7 0.00390 -0.00200 -0.00689
Si8 -0.00110 0.00161 0.00353
Si9 0.00105 0.00060 0.00277
Si10 0.00154 -0.03010 0.01482
Si11 -0.02608 0.12788 -0.00118
Si12 0.00208 -0.00159 -0.00217
Si13 0.00103 -0.00083 0.00180
Si14 -0.00203 0.00081 -0.00555
Si15 0.00190 -0.00226 -0.00194
Si16 -0.00054 0.00076 0.00024
Si17 -0.00018 -0.00018 0.00168
Si18 -0.00028 0.00193 0.00089
Si19 -0.00002 -0.00410 0.00132
Si20 -0.00199 0.00092 0.00269
Si21 -0.00016 -0.00098 0.00293
Si22 -0.00198 0.00121 -0.00015
Si23 -0.00103 -0.01068 -0.00102
Si24 -0.00030 -0.00077 -0.00423
Ni1 -0.00021 0.00064 0.00034
Ni2 0.00117 -0.00076 0.00259
Ni3 0.00014 0.00089 -0.00204
Ni4 0.00046 0.00030 -0.00042
Ni5 0.00060 -0.00018 -0.00058
Ni6 -0.00043 0.00009 0.00078
Ni7 -0.00302 -0.03375 -0.01086
Ni8 -0.00082 -0.00249 -0.00433
Ni9 0.00334 -0.00164 -0.00177
Ni10 0.00063 -0.00254 0.00034
Ni11 -0.00958 -0.00401 0.00867
Ni12 0.01245 -0.00907 0.00103
Ni13 -0.00076 0.00012 0.00096
Ni14 0.00052 0.00097 0.00016
Ni15 -0.00005 0.00016 -0.00278
Ni16 0.00044 0.00006 -0.00035
Ni17 0.00036 -0.00056 -0.00124
Ni18 -0.00082 -0.00017 0.00050
Ni19 -0.00859 -0.00325 0.00073
Ni20 -0.00017 0.00087 -0.00362
Ni21 -0.00062 0.00204 0.00064
Ni22 -0.00209 -0.00022 0.00064
Ni23 0.00057 0.00080 -0.00193
Ni24 0.02954 -0.02290 0.00263
In1 0.00052 -0.00055 0.00193
In2 -0.00005 0.00008 0.00101
In3 0.00011 -0.00365 -0.00014
In4 0.00023 -0.00176 -0.00449
In5 0.00028 0.00154 -0.00162
In6 0.00001 0.00228 0.00396
In7 0.00266 -0.00844 0.01061
In8 0.00063 -0.00020 -0.00316
In9 0.00036 0.00008 0.00208
In10 0.00019 -0.00067 0.00057
In11 -0.00172 -0.00079 0.00034
In12 0.00019 0.00038 -0.00129
In13 -0.00097 -0.00156 -0.00271
In14 0.00124 0.00281 -0.00225
In15 -0.00102 0.00107 0.00105
In16 0.00023 0.00086 -0.00249

Si11 moved by -0.00113 -0.00077 0.01494
Si1 0.00111 -0.00094 0.00140
Si2 -0.00171 0.00222 -0.00301
Si3 0.00030 -0.00015 -0.00138
Si4 -0.00108 0.00085 -0.00015
Si5 0.00078 -0.00099 0.00125
Si6 -0.00103 0.00099 -0.00002
Si7 -0.00235 0.00168 0.01881
Si8 -0.00118 0.00159 0.00344
Si9 0.00095 0.00041 0.00273
Si10 0.00049 -0.01567 0.00952
Si11 0.05384 0.01726 -0.08283
Si12 0.00148 -0.00107 -0.00121
Si13 0.00103 -0.00096 0.00168
Si14 -0.00139 0.00042 -0.00419
Si15 0.00136 -0.00229 -0.00115
Si16 -0.00058 0.00080 0.00021
Si17 -0.00027 -0.00016 0.00164
Si18 -0.00054 0.00166 0.00042
Si19 0.00107 -0.00150 0.00464
Si20 -0.00202 0.00096 0.00295
Si21 0.00000 -0.00094 0.00267
Si22 0.00520 -0.00056 0.00361
Si23 -0.00232 -0.00156 -0.00365
Si24 -0.00013 -0.00099 -0.00444
Ni1 -0.00022 0.00057 0.00062
Ni2 0.00184 -0.00065 0.00225
Ni3 0.00002 0.00105 -0.00180
Ni4 0.00035 0.00037 -0.00072
Ni5 0.00085 -0.00045 -0.00171
Ni6 -0.00041 0.00004 0.00059
Ni7 0.00027 0.00771 0.00783
Ni8 -0.00067 -0.00229 -0.00472
Ni9 -0.00034 -0.00118 -0.00113
Ni10 0.00172 0.00124 0.00218
Ni11 -0.02359 -0.01018 0.01103
Ni12 -0.00767 0.00652 -0.00004
Ni13 -0.00058 0.00005 0.00122
Ni14 0.00090 0.00001 0.00094
Ni15 -0.00013 0.00014 -0.00267
Ni16 0.00052 -0.00004 -0.00025
Ni17 0.00039 -0.00011 -0.00164
Ni18 -0.00075 -0.00013 0.00028
Ni19 -0.02203 -0.00923 0.01018
Ni20 -0.00020 0.00094 -0.00393
Ni21 -0.00095 0.00300 -0.00046
Ni22 -0.00441 -0.00138 0.00285
Ni23 0.00071 0.00065 -0.00184
Ni24 -0.00152 -0.00044 0.00219
In1 0.00064 -0.00056 0.00163
In2 0.00005 0.00014 0.00103
In3 0.00008 -0.00367 -0.00089
In4 -0.00013 -0.00086 -0.00429
In5 0.00048 0.00133 -0.00152
In6 -0.00033 0.00347 0.00315
In7 0.00210 -0.00650 0.00698
In8 0.00025 0.00029 -0.00236
In9 0.00034 0.00001 0.00177
In10 0.00004 -0.00063 0.00053
In11 -0.00170 -0.00058 -0.00053
In12 0.00011 -0.00059 -0.00112
In13 -0.00082 -0.00124 -0.00284
In14 -0.00509 0.00880 0.02103
In15 0.00642 0.00287 0.00625
In16 0.00043 0.00047 -0.00303

Si11 moved by 0.00113 0.00077 -0.01494
Si1 0.00091 -0.00093 0.00177
Si2 -0.00009 0.00040 -0.00481
Si3 0.00068 -0.00095 -0.00262
Si4 -0.00106 0.00070 -0.00001
Si5 0.00086 -0.00096 0.00126
Si6 -0.00099 0.00127 0.00056
Si7 0.00548 -0.00547 -0.01573
Si8 -0.00107 0.00141 0.00321
Si9 0.00130 0.00098 0.00265
Si10 0.00100 0.01606 -0.00583
Si11 -0.05264 -0.01948 0.08596
Si12 0.00217 -0.00200 -0.00269
Si13 0.00095 -0.00064 0.00192
Si14 -0.00170 0.00136 -0.00559
Si15 0.00143 -0.00151 -0.00258
Si16 -0.00056 0.00076 0.00022
Si17 -0.00015 -0.00008 0.00164
Si18 -0.00073 0.00144 0.00100
Si19 0.00161 0.00004 -0.00210
Si20 -0.00188 0.00090 0.00242
Si21 -0.00032 -0.00130 0.00303
Si22 -0.00588 -0.00189 -0.00130
Si23 0.00154 0.00244 0.00372
Si24 -0.00066 -0.00012 -0.00448
Ni1 -0.00019 0.00060 -0.00011
Ni2 0.00020 -0.00026 0.00066
Ni3 0.00014 0.00083 -0.00211
Ni4 0.00051 0.00039 -0.00028
Ni5 0.00045 0.00001 -0.00029
Ni6 -0.00043 0.00005 0.00109
Ni7 -0.00175 -0.00742 -0.00362
Ni8 -0.00072 -0.00239 -0.00386
Ni9 0.00141 0.00027 0.00177
Ni10 -0.00146 -0.00391 -0.00290
Ni11 0.02571 0.01009 -0.00440
Ni12 0.00637 -0.00396 -0.00127
Ni13 -0.00084 0.00027 0.00080
Ni14 0.00046 0.00115 0.00030
Ni15 0.00001 0.00005 -0.00283
Ni16 0.00052 0.00000 -0.00001
Ni17 0.00088 -0.00064 -0.00080
Ni18 -0.00088 -0.00020 0.00050
Ni19 0.02086 0.00821 -0.01029
Ni20 -0.00023 0.00078 -0.00259
Ni21 -0.00040 -0.00113 0.00144
Ni22 0.00065 0.00196 -0.00274
Ni23 0.00080 0.00079 -0.00189
Ni24 -0.00152 0.00157 -0.00457
In1 0.00052 -0.00061 0.00209
In2 -0.00011 0.00016 0.00081
In3 0.00016 -0.00326 0.00113
In4 -0.00004 -0.00272 -0.00551
In5 -0.00025 0.00145 -0.00162
In6 0.00048 0.00248 0.00152
In7 -0.00115 0.01064 0.00177
In8 0.00121 -0.00054 -0.00338
In9 0.00037 0.00020 0.00210
In10 0.00017 -0.00068 0.00057
In11 -0.00103 -0.00055 -0.00023
In12 0.00042 0.00065 -0.00190
In13 -0.00104 -0.00118 -0.00250
In14 0.00632 -0.00356 -0.01498
In15 -0.00682 -0.00306 -0.00186
In16 0.00008 0.00103 -0.00163

Si12 moved by 0.01500 0.00000 0.00006
Si1 0.00102 -0.00069 0.00238
Si2 -0.00085 0.00134 -0.00394
Si3 0.00047 -0.00052 -0.00204
Si4 -0.00084 0.00049 -0.00021
Si5 0.00090 -0.00076 0.00108
Si6 -0.00090 0.00115 0.00031
Si7 0.00176 -0.00211 0.00103
Si8 -0.00025 -0.00161 -0.00241
Si9 -0.00159 0.00451 0.00210
Si10 0.00079 0.00060 0.00186
Si11 0.00065 -0.00130 0.00111
Si12 -0.14792 -0.02112 0.00744
Si13 0.00130 -0.00049 0.00165
Si14 -0.00157 0.00082 -0.00499
Si15 0.00136 -0.00192 -0.00184
Si16 -0.00083 0.00104 -0.00016
Si17 -0.00028 -0.00038 0.00185
Si18 -0.00066 0.00152 0.00081
Si19 0.00130 -0.00072 0.00115
Si20 0.00174 0.00371 0.00284
Si21 0.03350 0.00884 0.01705
Si22 -0.00047 -0.00141 0.00113
Si23 -0.00043 0.00060 0.00021
Si24 0.00648 0.00422 -0.00485
Ni1 -0.00059 0.00073 -0.00006
Ni2 0.00096 -0.00050 0.00144
Ni3 0.00013 0.00014 -0.00230
Ni4 0.00049 0.00102 0.00063
Ni5 0.00064 -0.00021 -0.00092
Ni6 -0.00031 0.00007 0.00107
Ni7 -0.00060 -0.00016 0.00201
Ni8 0.00171 0.00863 -0.00084
Ni9 0.00049 -0.00042 0.00042
Ni10 0.00001 -0.00126 -0.00043
Ni11 0.00092 -0.00009 0.00372
Ni12 -0.00070 0.00136 -0.00052
Ni13 -0.00031 0.00011 0.00185
Ni14 0.00074 0.00055 0.00056
Ni15 0.00106 -0.00111 -0.00357
Ni16 0.00139 -0.00010 -0.00079
Ni17 0.00060 -0.00028 -0.00128
Ni18 -0.00084 -0.00010 0.00014
Ni19 -0.00005 -0.00011 0.00027
Ni20 0.05081 0.01902 -0.02481
Ni21 -0.00066 0.00085 0.00052
Ni22 -0.00178 0.00034 0.00010
Ni23 0.03708 -0.02547 0.00060
Ni24 -0.00134 0.00051 -0.00111
In1 0.00063 -0.00062 0.00198
In2 -0.00005 0.00022 0.00097
In3 -0.00040 -0.00411 0.00071
In4 0.00024 -0.00169 -0.00583
In5 -0.00210 0.00119 -0.00313
In6 0.00018 0.00267 0.00228
In7 0.00056 0.00199 0.00414
In8 0.00241 -0.00021 -0.00230
In9 0.00036 0.00011 0.00184
In10 0.00009 -0.00066 0.00040
In11 -0.00167 0.00042 -0.00048
In12 0.00069 -0.00057 -0.00137
In13 0.01522 0.00011 0.00757
In14 0.00035 0.00321 0.00370
In15 0.00007 -0.00025 0.00227
In16 -0.00108 -0.00115 -0.01302

Si12 moved by -0.01500 0.00000 -0.00006
Si1 0.00100 -0.00118 0.00082
Si2 -0.00094 0.00128 -0.00388
Si3 0.00051 -0.00058 -0.00196
Si4 -0.00130 0.00105 0.00005
Si5 0.00075 -0.00119 0.00144
Si6 -0.00112 0.00110 0.00023
Si7 0.00176 -0.00204 0.00112
Si8 -0.00206 0.00462 0.00900
Si9 0.00380 -0.00342 0.00342
Si10 0.00068 0.00040 0.00182
Si11 0.00031 -0.00086 0.00179
Si12 0.15169 0.01481 -0.00917
Si13 0.00069 -0.00109 0.00195
Si14 -0.00154 0.00098 -0.00485
Si15 0.00144 -0.00188 -0.00191
Si16 -0.00031 0.00052 0.00060
Si17 -0.00014 0.00014 0.00143
Si18 -0.00061 0.00158 0.00062
Si19 0.00138 -0.00070 0.00135
Si20 -0.00560 -0.00172 0.00243
Si21 -0.03558 -0.01174 -0.01249
Si22 -0.00046 -0.00108 0.00121
Si23 -0.00034 0.00025 -0.00015
Si24 -0.00740 -0.00529 -0.00408
Ni1 0.00018 0.00044 0.00055
Ni2 0.00107 -0.00041 0.00146
Ni3 0.00005 0.00174 -0.00163
Ni4 0.00038 -0.00022 -0.00160
Ni5 0.00066 -0.00023 -0.00106
Ni6 -0.00052 0.00001 0.00061
Ni7 -0.00102 0.00004 0.00217
Ni8 -0.00287 -0.01303 -0.00755
Ni9 0.00058 -0.00043 0.00021
Ni10 0.00019 -0.00145 -0.00030
Ni11 0.00034 -0.00043 0.00291
Ni12 -0.00076 0.00133 -0.00057
Ni13 -0.00111 0.00020 0.00016
Ni14 0.00062 0.00062 0.00067
Ni15 -0.00117 0.00130 -0.00196
Ni16 -0.00036 0.00004 0.00056
Ni17 0.00067 -0.00047 -0.00114
Ni18 -0.00079 -0.00023 0.00064
Ni19 -0.00014 -0.00043 -0.00059
Ni20 -0.04828 -0.01588 0.01649
Ni21 -0.00070 0.00099 0.00044
Ni22 -0.00193 0.00027 0.00000
Ni23 -0.03769 0.02894 -0.00445
Ni24 -0.00133 0.00035 -0.00123
In1 0.00053 -0.00055 0.00174
In2 -0.00002 0.00007 0.00088
In3 0.00063 -0.00280 -0.00045
In4 -0.00040 -0.00191 -0.00402
In5 0.00234 0.00176 -0.00008
In6 -0.00004 0.00327 0.00243
In7 0.00042 0.00192 0.00465
In8 -0.00093 -0.00007 -0.00343
In9 0.00034 0.00011 0.00203
In10 0.00012 -0.00065 0.00071
In11 -0.00106 -0.00157 -0.00030
In12 -0.00014 0.00065 -0.00162
In13 -0.01648 -0.00237 -0.01224
In14 0.00053 0.00236 0.00353
In15 -0.00016 0.00013 0.00219
In16 0.00166 0.00266 0.00838

Si12 moved by -0.00337 0.01462 -0.00001
Si1 0.00120 -0.00079 0.00078
Si2 -0.00088 0.00127 -0.00387
Si3 0.00051 -0.00060 -0.00204
Si4 -0.00074 0.00064 0.00033
Si5 0.00097 -0.00089 0.00134
Si6 -0.00102 0.00111 0.00019
Si7 0.00174 -0.00206 0.00111
Si8 -0.00422 0.00170 0.00881
Si9 0.00379 0.03803 -0.01285
Si10 0.00073 0.00059 0.00178
Si11 0.00033 -0.00099 0.00198
Si12 0.01959 -0.15325 -0.00649
Si13 0.00119 -0.00051 0.00191
Si14 -0.00157 0.00094 -0.00488
Si15 0.00141 -0.00190 -0.00191
Si16 -0.00082 0.00101 0.00034
Si17 -0.00044 -0.00031 0.00143
Si18 -0.00067 0.00162 0.00069
Si19 0.00131 -0.00069 0.00136
Si20 -0.00031 0.00506 0.00267
Si21 0.00442 -0.00272 0.00366
Si22 -0.00045 -0.00127 0.00135
Si23 -0.00050 0.00048 -0.00012
Si24 0.00281 0.00768 -0.00391
Ni1 -0.00041 0.00094 -0.00059
Ni2 0.00100 -0.00047 0.00146
Ni3 -0.00136 0.00166 -0.00085
Ni4 0.00021 0.00135 0.00006
Ni5 0.00069 -0.00029 -0.00093
Ni6 -0.00033 0.00013 0.00053
Ni7 -0.00086 0.00002 0.00185
Ni8 0.00486 0.04721 0.01423
Ni9 0.00055 -0.00036 0.00033
Ni10 0.00016 -0.00138 -0.00034
Ni11 0.00065 -0.00042 0.00303
Ni12 -0.00073 0.00133 -0.00060
Ni13 -0.00044 -0.00028 0.00146
Ni14 0.00066 0.00066 0.00070
Ni15 -0.00104 0.00016 -0.00256
Ni16 0.00125 0.00012 -0.00116
Ni17 0.00067 -0.00035 -0.00129
Ni18 -0.00071 -0.00011 0.00066
Ni19 -0.00013 -0.00025 -0.00025
Ni20 0.00926 0.00519 -0.00656
Ni21 -0.00075 0.00097 0.00045
Ni22 -0.00180 0.00013 0.00014
Ni23 -0.03558 0.03147 -0.00491
Ni24 -0.00125 0.00044 -0.00128
In1 0.00054 -0.00054 0.00182
In2 -0.00001 0.00013 0.00100
In3 0.00008 -0.00294 -0.00129
In4 -0.00071 -0.00155 -0.00557
In5 -0.00109 0.01749 -0.01313
In6 -0.00015 0.00301 0.00227
In7 0.00051 0.00193 0.00449
In8 -0.00010 0.00108 -0.00343
In9 0.00031 0.00016 0.00193
In10 0.00020 -0.00071 0.00055
In11 -0.00090 -0.00104 -0.00031
In12 0.00051 0.00037 -0.00109
In13 -0.00158 -0.00317 -0.00107
In14 0.00057 0.00251 0.00340
In15 -0.00007 0.00013 0.00207
In16 -0.00104 0.00111 0.01112

Si12 moved by 0.00337 -0.01462 0.00001
Si1 0.00081 -0.00108 0.00241
Si2 -0.00091 0.00136 -0.00395
Si3 0.00048 -0.00050 -0.00197
Si4 -0.00140 0.00091 -0.00048
Si5 0.00068 -0.00105 0.00118
Si6 -0.00100 0.00114 0.00036
Si7 0.00178 -0.00209 0.00105
Si8 0.00196 0.00135 -0.00222
Si9 -0.00128 -0.03474 0.01708
Si10 0.00074 0.00042 0.00190
Si11 0.00064 -0.00116 0.00093
Si12 -0.01270 0.15074 0.00453
Si13 0.00079 -0.00108 0.00169
Si14 -0.00154 0.00086 -0.00496
Si15 0.00139 -0.00191 -0.00183
Si16 -0.00032 0.00056 0.00008
Si17 0.00002 0.00007 0.00185
Si18 -0.00059 0.00148 0.00074
Si19 0.00136 -0.00074 0.00115
Si20 -0.00371 -0.00329 0.00260
Si21 -0.00446 0.00060 0.00218
Si22 -0.00048 -0.00122 0.00099
Si23 -0.00027 0.00036 0.00019
Si24 -0.00369 -0.00870 -0.00500
Ni1 0.00000 0.00023 0.00109
Ni2 0.00103 -0.00044 0.00143
Ni3 0.00152 0.00022 -0.00310
Ni4 0.00066 -0.00059 -0.00102
Ni5 0.00061 -0.00015 -0.00105
Ni6 -0.00050 -0.00005 0.00116
Ni7 -0.00076 -0.00014 0.00232
Ni8 -0.00696 -0.05499 -0.02452
Ni9 0.00053 -0.00049 0.00030
Ni10 0.00005 -0.00134 -0.00038
Ni11 0.00061 -0.00010 0.00358
Ni12 -0.00072 0.00136 -0.00048
Ni13 -0.00098 0.00060 0.00055
Ni14 0.00070 0.00051 0.00053
Ni15 0.00094 0.00001 -0.00296
Ni16 -0.00025 -0.00019 0.00092
Ni17 0.00060 -0.00040 -0.00112
Ni18 -0.00092 -0.00022 0.00012
Ni19 -0.00006 -0.00029 -0.00008
Ni20 -0.00991 -0.00376 0.00022
Ni21 -0.00061 0.00088 0.00051
Ni22 -0.00192 0.00048 -0.00004
Ni23 0.03465 -0.02843 0.00104
Ni24 -0.00142 0.00041 -0.00106
In1 0.00063 -0.00063 0.00190
In2 -0.00006 0.00017 0.00084
In3 0.00015 -0.00396 0.00154
In4 0.00053 -0.00205 -0.00426
In5 0.00127 -0.01542 0.01076
In6 0.00029 0.00294 0.00245
In7 0.00047 0.00198 0.00429
In8 0.00159 -0.00135 -0.00230
In9 0.00039 0.00007 0.00193
In10 0.00001 -0.00060 0.00056
In11 -0.00183 -0.00010 -0.00047
In12 0.00002 -0.00031 -0.00192
In13 -0.00044 0.00070 -0.00433
In14 0.00031 0.00306 0.00382
In15 -0.00003 -0.00025 0.00239
In16 0.00157 0.00037 -0.01567

Si12 moved by -0.00113 -0.00077 0.01494
Si1 0.00049 -0.00049 0.00202
Si2 -0.00085 0.00129 -0.00406
Si3 0.00048 -0.00048 -0.00204
Si4 -0.00121 0.00101 0.00023
Si5 0.00083 -0.00102 0.00130
Si6 -0.00104 0.00114 0.00024
Si7 0.00169 -0.00201 0.00121
Si8 -0.00882 0.00808 0.02735
Si9 0.00033 -0.01918 0.00950
Si10 0.00069 0.00045 0.00187
Si11 0.00051 -0.00082 0.00220
Si12 0.02225 0.00428 -0.11716
Si13 0.00145 -0.00121 0.00257
Si14 -0.00146 0.00087 -0.00502
Si15 0.00133 -0.00191 -0.00187
Si16 -0.00081 0.00068 0.00059
Si17 -0.00012 -0.00002 0.00133
Si18 -0.00072 0.00158 0.00063
Si19 0.00130 -0.00064 0.00153
Si20 -0.00183 -0.00010 0.00697
Si21 0.01306 0.00279 0.00759
Si22 -0.00036 -0.00129 0.00124
Si23 -0.00013 0.00030 -0.00005
Si24 -0.00049 -0.00184 -0.00589
Ni1 0.00058 0.00042 0.00091
Ni2 0.00097 -0.00043 0.00169
Ni3 -0.00094 0.00017 -0.00203
Ni4 0.00186 0.00271 0.00344
Ni5 0.00071 -0.00025 -0.00126
Ni6 -0.00002 -0.00031 0.00011
Ni7 -0.00075 -0.00023 0.00143
Ni8 0.00405 0.01518 0.00429
Ni9 0.00046 -0.00040 0.00035
Ni10 0.00012 -0.00144 -0.00056
Ni11 0.00014 -0.00026 0.00281
Ni12 -0.00072 0.00129 -0.00036
Ni13 -0.00047 -0.00050 0.00155
Ni14 0.00071 0.00054 0.00086
Ni15 0.00020 0.00158 -0.00274
Ni16 -0.00175 -0.00199 0.00374
Ni17 0.00066 -0.00039 -0.00140
Ni18 -0.00107 0.00009 -0.00022
Ni19 -0.00006 -0.00033 -0.00099
Ni20 -0.02550 -0.01101 0.01004
Ni21 -0.00076 0.00100 0.00052
Ni22 -0.00177 0.00025 0.00001
Ni23 -0.00101 0.00168 0.00227
Ni24 -0.00121 0.00021 -0.00095
In1 0.00061 -0.00057 0.00191
In2 0.00005 0.00019 0.00098
In3 -0.00022 -0.00318 -0.00087
In4 -0.00044 -0.00217 -0.00451
In5 -0.00011 -0.01371 0.00580
In6 0.00011 0.00303 0.00253
In7 0.00039 0.00192 0.00469
In8 0.00050 0.00042 -0.00233
In9 0.00031 0.00013 0.00196
In10 0.00009 -0.00073 0.00061
In11 -0.00085 -0.00084 -0.00049
In12 0.00044 0.00028 -0.00133
In13 0.00983 0.00117 0.00140
In14 0.00030 0.00224 0.00303
In15 0.00012 0.00003 0.00183
In16 -0.01210 0.01273 0.02900

Si12 moved by 0.00113 0.00077 -0.01494
Si1 0.00152 -0.00136 0.00118
Si2 -0.00095 0.00134 -0.00376
Si3 0.00050 -0.00062 -0.00196
Si4 -0.00093 0.00053 -0.00039
Si5 0.00082 -0.00092 0.00121
Si6 -0.00098 0.00111 0.00031
Si7 0.00184 -0.00214 0.00094
Si8 0.00719 -0.00561 -0.02227
Si9 0.00188 0.02116 -0.00411
Si10 0.00077 0.00055 0.00180
Si11 0.00045 -0.00132 0.00069
Si12 -0.01964 -0.00744 0.11244
Si13 0.00049 -0.00035 0.00095
Si14 -0.00166 0.00094 -0.00482
Si15 0.00146 -0.00189 -0.00187
Si16 -0.00032 0.00088 -0.00018
Si17 -0.00030 -0.00022 0.00194
Si18 -0.00054 0.00153 0.00080
Si19 0.00138 -0.00079 0.00097
Si20 -0.00206 0.00198 -0.00165
Si21 -0.01364 -0.00506 -0.00180
Si22 -0.00057 -0.00120 0.00109
Si23 -0.00064 0.00054 0.00013
Si24 -0.00029 0.00072 -0.00300
Ni1 -0.00099 0.00075 -0.00042
Ni2 0.00106 -0.00048 0.00121
Ni3 0.00111 0.00177 -0.00192
Ni4 -0.00102 -0.00198 -0.00441
Ni5 0.00058 -0.00019 -0.00072
Ni6 -0.00082 0.00039 0.00160
Ni7 -0.00086 0.00011 0.00276
Ni8 -0.00553 -0.02026 -0.01274
Ni9 0.00061 -0.00045 0.00028
Ni10 0.00008 -0.00127 -0.00016
Ni11 0.00113 -0.00026 0.00384
Ni12 -0.00074 0.00140 -0.00071
Ni13 -0.00095 0.00081 0.00046
Ni14 0.00066 0.00063 0.00036
Ni15 -0.00035 -0.00141 -0.00280
Ni16 0.00282 0.00196 -0.00397
Ni17 0.00061 -0.00036 -0.00101
Ni18 -0.00056 -0.00042 0.00104
Ni19 -0.00014 -0.00020 0.00067
Ni20 0.02604 0.01313 -0.01660
Ni21 -0.00061 0.00084 0.00044
Ni22 -0.00194 0.00036 0.00009
Ni23 0.00283 -0.00049 -0.00596
Ni24 -0.00148 0.00066 -0.00139
In1 0.00055 -0.00061 0.00181
In2 -0.00011 0.00012 0.00086
In3 0.00046 -0.00377 0.00107
In4 0.00026 -0.00142 -0.00531
In5 0.00034 0.01598 -0.00873
In6 0.00002 0.00291 0.00217
In7 0.00060 0.00199 0.00409
In8 0.00099 -0.00067 -0.00338
In9 0.00039 0.00009 0.00191
In10 0.00012 -0.00058 0.00049
In11 -0.00190 -0.00030 -0.00027
In12 0.00009 -0.00022 -0.00167
In13 -0.01147 -0.00355 -0.00669
In14 0.00056 0.00333 0.00418
In15 -0.00021 -0.00016 0.00263
In16 0.01194 -0.01049 -0.03175

Si13 moved by 0.01500 0.00000 0.00006
Si1 0.00549 0.00889 0.00160
Si2 -0.00089 0.00133 -0.00398
Si3 0.00042 -0.00048 -0.00189
Si4 -0.00344 -0.00088 -0.00066
Si5 0.00013 -0.00323 -0.00398
Si6 -0.00099 0.00127 0.00043
Si7 0.00177 -0.00213 0.00116
Si8 0.01098 -0.00004 0.00584
Si9 0.00065 0.00156 0.00588
Si10 0.00073 0.00051 0.00186
Si11 0.00046 -0.00112 0.00149
Si12 0.00212 -0.00126 -0.00143
Si13 -0.13513 -0.05384 0.01990
Si14 -0.00166 0.00089 -0.00483
Si15 0.00150 -0.00196 -0.00181
Si16 0.01062 -0.00052 -0.00040
Si17 0.00380 0.00197 0.00228
Si18 -0.00056 0.00172 0.00125
Si19 0.00138 -0.00070 0.00133
Si20 0.01319 -0.00408 -0.00358
Si21 -0.00058 -0.00039 -0.00030
Si22 -0.00046 -0.00126 0.00120
Si23 -0.00038 0.00044 0.00019
Si24 -0.00005 -0.00046 -0.00546
Ni1 0.00567 0.00675 -0.00784
Ni2 0.00099 -0.00058 0.00145
Ni3 0.00063 0.00688 0.00148
Ni4 0.00235 0.00293 -0.00240
Ni5 0.00058 -0.00011 -0.00169
Ni6 -0.00137 -0.00033 0.00042
Ni7 -0.00082 -0.00005 0.00204
Ni8 -0.00142 -0.00089 -0.00493
Ni9 0.00055 -0.00044 0.00027
Ni10 0.00016 -0.00131 -0.00034
Ni11 0.00065 -0.00022 0.00334
Ni12 -0.00073 0.00129 -0.00058
Ni13 0.00773 0.00692 0.01103
Ni14 0.00067 0.00076 0.00084
Ni15 0.04068 0.01395 -0.01523
Ni16 0.03544 0.01182 0.00874
Ni17 0.00069 -0.00054 -0.00162
Ni18 -0.00120 0.00257 -0.00659
Ni19 -0.00017 -0.00021 -0.00021
Ni20 0.00113 0.00028 -0.00333
Ni21 -0.00070 0.00092 0.00054
Ni22 -0.00189 0.00036 -0.00001
Ni23 0.00134 0.00043 -0.00187
Ni24 -0.00133 0.00044 -0.00121
In1 0.00109 -0.00080 0.00113
In2 -0.00064 0.00038 -0.00036
In3 0.00005 -0.00350 0.00014
In4 -0.00011 -0.00184 -0.00489
In5 0.00021 0.00162 -0.00145
In6 0.00007 0.00301 0.00238
In7 0.00055 0.00193 0.00440
In8 0.00081 -0.00016 -0.00316
In9 0.00035 -0.00010 0.00261
In10 0.00014 -0.00014 0.00184
In11 -0.00136 -0.00045 -0.00022
In12 0.00032 0.00000 -0.00155
In13 -0.00079 -0.00132 -0.00270
In14 0.00049 0.00276 0.00360
In15 -0.00007 -0.00005 0.00222
In16 0.00021 0.00080 -0.00242

Si13 moved by -0.01500 0.00000 -0.00006
Si1 -0.00346 -0.01078 0.00158
Si2 -0.00090 0.00130 -0.00384
Si3 0.00056 -0.00062 -0.00211
Si4 0.00128 0.00246 0.00053
Si5 0.00146 0.00121 0.00646
Si6 -0.00103 0.00098 0.00012
Si7 0.00176 -0.00202 0.00100
Si8 -0.01308 0.00260 0.00115
Si9 0.00157 -0.00016 -0.00050
Si10 0.00074 0.00049 0.00181
Si11 0.00051 -0.00103 0.00141
Si12 0.00152 -0.00180 -0.00247
Si13 0.13741 0.05229 -0.01822
Si14 -0.00146 0.00091 -0.00501
Si15 0.00130 -0.00184 -0.00193
Si16 -0.01176 0.00203 0.00066
Si17 -0.00422 -0.00219 0.00093
Si18 -0.00070 0.00139 0.00019
Si19 0.00130 -0.00073 0.00118
Si20 -0.01737 0.00653 0.00954
Si21 0.00029 -0.00185 0.00600
Si22 -0.00048 -0.00123 0.00114
Si23 -0.00039 0.00040 -0.00011
Si24 -0.00076 -0.00066 -0.00346
Ni1 -0.00571 -0.00504 0.00780
Ni2 0.00103 -0.00033 0.00144
Ni3 -0.00061 -0.00540 -0.00552
Ni4 -0.00141 -0.00186 0.00130
Ni5 0.00072 -0.00034 -0.00029
Ni6 0.00055 0.00042 0.00123
Ni7 -0.00079 -0.00006 0.00212
Ni8 0.00003 -0.00378 -0.00362
Ni9 0.00052 -0.00041 0.00037
Ni10 0.00006 -0.00141 -0.00038
Ni11 0.00061 -0.00030 0.00329
Ni12 -0.00074 0.00140 -0.00049
Ni13 -0.00926 -0.00700 -0.00938
Ni14 0.00070 0.00040 0.00039
Ni15 -0.04379 -0.01500 0.01103
Ni16 -0.03165 -0.01084 -0.00796
Ni17 0.00057 -0.00021 -0.00081
Ni18 -0.00049 -0.00286 0.00737
Ni19 -0.00002 -0.00032 -0.00012
Ni20 -0.00156 0.00143 -0.00316
Ni21 -0.00067 0.00092 0.00041
Ni22 -0.00182 0.00025 0.00011
Ni23 0.00018 0.00102 -0.00188
Ni24 -0.00134 0.00042 -0.00112
In1 0.00007 -0.00036 0.00259
In2 0.00059 -0.00007 0.00219
In3 0.00018 -0.00342 0.00011
In4 -0.00008 -0.00177 -0.00496
In5 0.00002 0.00116 -0.00169
In6 0.00007 0.00293 0.00232
In7 0.00044 0.00198 0.00437
In8 0.00065 -0.00010 -0.00259
In9 0.00035 0.00031 0.00125
In10 0.00007 -0.00118 -0.00074
In11 -0.00136 -0.00070 -0.00055
In12 0.00021 0.00007 -0.00146
In13 -0.00108 -0.00110 -0.00264
In14 0.00038 0.00280 0.00362
In15 -0.00003 -0.00007 0.00224
In16 0.00030 0.00072 -0.00225

Si13 moved by -0.00337 0.01462 -0.00001
Si1 0.00961 0.00574 0.00160
Si2 -0.00091 0.00120 -0.00397
Si3 0.00059 -0.00059 -0.00208
Si4 -0.00475 0.01129 0.00050
Si5 -0.00120 -0.00211 0.00625
Si6 -0.00084 0.00121 -0.00023
Si7 0.00171 -0.00203 0.00100
Si8 -0.00492 0.01275 0.00129
Si9 0.00189 0.00040 0.00593
Si10 0.00072 0.00046 0.00180
Si11 0.00045 -0.00104 0.00129
Si12 0.00205 -0.00124 -0.00245
Si13 -0.02003 -0.14220 -0.01967
Si14 -0.00152 0.00090 -0.00482
Si15 0.00128 -0.00180 -0.00192
Si16 -0.00160 -0.00186 0.00079
Si17 0.00088 0.00415 0.00094
Si18 -0.00051 0.00154 0.00054
Si19 0.00130 -0.00071 0.00123
Si20 -0.01093 0.01445 0.00964
Si21 0.00064 -0.00135 -0.00035
Si22 -0.00042 -0.00122 0.00114
Si23 -0.00036 0.00036 -0.00001
Si24 -0.00026 -0.00005 -0.00344
Ni1 0.00461 0.01025 -0.00978
Ni2 0.00092 -0.00047 0.00143
Ni3 0.00472 0.04569 0.01167
Ni4 0.00358 0.03250 -0.00780
Ni5 0.00051 -0.00022 -0.00060
Ni6 -0.00056 -0.00095 0.00126
Ni7 -0.00076 -0.00006 0.00208
Ni8 -0.00152 -0.00127 -0.00411
Ni9 0.00052 -0.00041 0.00035
Ni10 0.00010 -0.00131 -0.00041
Ni11 0.00061 -0.00025 0.00328
Ni12 -0.00076 0.00142 -0.00052
Ni13 0.00362 0.00696 0.00891
Ni14 0.00086 0.00061 0.00037
Ni15 0.00616 0.00234 -0.00640
Ni16 0.00254 0.00224 0.00178
Ni17 0.00076 -0.00036 -0.00050
Ni18 0.00184 0.00000 0.00746
Ni19 -0.00007 -0.00034 -0.00006
Ni20 0.00134 0.00059 -0.00266
Ni21 -0.00064 0.00088 0.00040
Ni22 -0.00180 0.00031 0.00010
Ni23 0.00040 0.00127 -0.00189
Ni24 -0.00132 0.00038 -0.00113
In1 0.00024 -0.00017 0.00265
In2 0.00050 0.00032 -0.00037
In3 0.00018 -0.00344 0.00008
In4 0.00003 -0.00177 -0.00502
In5 -0.00006 0.00149 -0.00165
In6 0.00007 0.00295 0.00236
In7 0.00045 0.00198 0.00443
In8 0.00071 -0.00006 -0.00265
In9 0.00014 0.00009 0.00125
In10 0.00046 -0.00121 0.00182
In11 -0.00140 -0.00067 -0.00051
In12 0.00023 0.00010 -0.00147
In13 -0.00073 -0.00110 -0.00271
In14 0.00038 0.00283 0.00362
In15 -0.00002 -0.00003 0.00218
In16 0.00030 0.00066 -0.00225

Si13 moved by 0.00337 -0.01462 0.00001
Si1 -0.00757 -0.00761 0.00158
Si2 -0.00089 0.00143 -0.00385
Si3 0.00039 -0.00051 -0.00192
Si4 0.00266 -0.00974 -0.00081
Si5 0.00290 0.00023 -0.00378
Si6 -0.00118 0.00104 0.00078
Si7 0.00182 -0.00212 0.00115
Si8 0.00315 -0.00980 0.00570
Si9 0.00038 0.00097 -0.00056
Si10 0.00075 0.00054 0.00188
Si11 0.00051 -0.00111 0.00162
Si12 0.00159 -0.00182 -0.00145
Si13 0.02206 0.14028 0.02142
Si14 -0.00160 0.00091 -0.00502
Si15 0.00151 -0.00201 -0.00183
Si16 0.00042 0.00343 -0.00034
Si17 -0.00132 -0.00439 0.00228
Si18 -0.00075 0.00156 0.00089
Si19 0.00137 -0.00071 0.00129
Si20 0.00639 -0.01246 -0.00368
Si21 -0.00097 -0.00085 0.00605
Si22 -0.00051 -0.00127 0.00120
Si23 -0.00041 0.00048 0.00008
Si24 -0.00055 -0.00106 -0.00548
Ni1 -0.00466 -0.00887 0.00992
Ni2 0.00111 -0.00044 0.00146
Ni3 -0.00405 -0.04067 -0.01428
Ni4 -0.00308 -0.03455 0.00779
Ni5 0.00079 -0.00022 -0.00139
Ni6 -0.00028 0.00103 0.00039
Ni7 -0.00086 -0.00006 0.00208
Ni8 0.00013 -0.00342 -0.00442
Ni9 0.00055 -0.00044 0.00029
Ni10 0.00011 -0.00141 -0.00031
Ni11 0.00064 -0.00027 0.00335
Ni12 -0.00070 0.00126 -0.00056
Ni13 -0.00548 -0.00712 -0.00745
Ni14 0.00050 0.00055 0.00086
Ni15 -0.00592 -0.00191 0.00079
Ni16 -0.00180 -0.00244 -0.00214
Ni17 0.00050 -0.00038 -0.00191
Ni18 -0.00352 -0.00029 -0.00668
Ni19 -0.00012 -0.00020 -0.00027
Ni20 -0.00178 0.00113 -0.00385
Ni21 -0.00072 0.00096 0.00054
Ni22 -0.00191 0.00030 0.00000
Ni23 0.00111 0.00017 -0.00185
Ni24 -0.00135 0.00048 -0.00119
In1 0.00091 -0.00101 0.00108
In2 -0.00055 -0.00001 0.00221
In3 0.00005 -0.00347 0.00017
In4 -0.00022 -0.00184 -0.00483
In5 0.00029 0.00129 -0.00148
In6 0.00008 0.00299 0.00234
In7 0.00053 0.00193 0.00435
In8 0.00076 -0.00019 -0.00310
In9 0.00057 0.00014 0.00262
In10 -0.00024 -0.00011 -0.00073
In11 -0.00131 -0.00048 -0.00027
In12 0.00030 -0.00003 -0.00154
In13 -0.00115 -0.00132 -0.00264
In14 0.00049 0.00273 0.00359
In15 -0.00008 -0.00009 0.00228
In16 0.00021 0.00085 -0.00241

Si13 moved by -0.00113 -0.00077 0.01494
Si1 0.00032 -0.00220 -0.00301
Si2 -0.00099 0.00124 -0.00346
Si3 0.00054 -0.00055 -0.00183
Si4 -0.00212 0.00089 -0.00410
Si5 -0.00529 0.00418 0.01878
Si6 -0.00071 0.00113 0.00026
Si7 0.00169 -0.00207 0.00098
Si8 0.00037 -0.00073 0.00848
Si9 0.00209 0.00193 0.00802
Si10 0.00073 0.00049 0.00186
Si11 0.00039 -0.00109 0.00133
Si12 0.00165 -0.00151 -0.00114
Si13 0.03327 -0.00519 -0.07995
Si14 -0.00149 0.00099 -0.00449
Si15 0.00122 -0.00177 -0.00160
Si16 -0.00216 0.00232 -0.00386
Si17 -0.00005 -0.00095 0.00484
Si18 -0.00062 0.00122 0.00062
Si19 0.00133 -0.00067 0.00119
Si20 -0.01025 0.00662 0.00975
Si21 -0.00125 -0.00248 0.00896
Si22 -0.00033 -0.00128 0.00126
Si23 -0.00045 0.00041 0.00005
Si24 0.00089 -0.00158 -0.00387
Ni1 -0.00840 -0.00692 0.01191
Ni2 0.00110 -0.00050 0.00094
Ni3 0.00253 0.01013 0.00247
Ni4 -0.00175 -0.00857 0.00574
Ni5 0.00089 0.00001 -0.00145
Ni6 0.00014 -0.00022 0.00016
Ni7 -0.00079 -0.00007 0.00217
Ni8 -0.00064 -0.00366 -0.00194
Ni9 0.00055 -0.00041 0.00021
Ni10 0.00028 -0.00151 -0.00043
Ni11 0.00058 -0.00023 0.00332
Ni12 -0.00073 0.00136 -0.00046
Ni13 0.00315 0.00845 0.01072
Ni14 0.00052 0.00069 -0.00037
Ni15 -0.01541 -0.00681 0.00382
Ni16 0.00435 0.00246 0.00488
Ni17 0.00044 -0.00064 -0.00175
Ni18 -0.00248 0.00090 -0.00329
Ni19 -0.00009 -0.00026 -0.00011
Ni20 0.00067 0.00114 -0.00087
Ni21 -0.00071 0.00094 0.00014
Ni22 -0.00185 0.00030 0.00010
Ni23 0.00040 0.00105 -0.00067
Ni24 -0.00131 0.00038 -0.00113
In1 -0.00068 0.00045 0.00326
In2 -0.00032 -0.00051 0.00256
In3 0.00017 -0.00329 0.00000
In4 -0.00005 -0.00189 -0.00515
In5 0.00010 0.00144 -0.00115
In6 0.00014 0.00298 0.00237
In7 0.00042 0.00189 0.00432
In8 0.00046 0.00005 -0.00312
In9 0.00049 0.00001 0.00280
In10 0.00058 -0.00023 0.00192
In11 -0.00135 -0.00057 -0.00043
In12 0.00022 -0.00001 -0.00168
In13 -0.00108 -0.00111 -0.00226
In14 0.00041 0.00277 0.00361
In15 -0.00004 -0.00006 0.00220
In16 0.00031 0.00076 -0.00243

Si13 moved by 0.00113 0.00077 -0.01494
Si1 0.00169 0.00034 0.00608
Si2 -0.00080 0.00138 -0.00437
Si3 0.00044 -0.00055 -0.00217
Si4 0.00001 0.00060 0.00402
Si5 0.00730 -0.00643 -0.01709
Si6 -0.00131 0.00114 0.00030
Si7 0.00184 -0.00208 0.00118
Si8 -0.00240 0.00355 -0.00165
Si9 0.00019 -0.00052 -0.00262
Si10 0.00074 0.00051 0.00181
Si11 0.00056 -0.00106 0.00158
Si12 0.00203 -0.00158 -0.00271
Si13 -0.03133 0.00388 0.08585
Si14 -0.00162 0.00081 -0.00535
Si15 0.00158 -0.00203 -0.00214
Si16 0.00110 -0.00079 0.00436
Si17 -0.00040 0.00076 -0.00161
Si18 -0.00066 0.00188 0.00083
Si19 0.00134 -0.00075 0.00133
Si20 0.00586 -0.00437 -0.00411
Si21 0.00092 0.00023 -0.00321
Si22 -0.00060 -0.00121 0.00107
Si23 -0.00032 0.00044 0.00003
Si24 -0.00167 0.00044 -0.00507
Ni1 0.00882 0.00891 -0.01218
Ni2 0.00093 -0.00040 0.00196
Ni3 -0.00234 -0.00819 -0.00653
Ni4 0.00257 0.00903 -0.00677
Ni5 0.00040 -0.00045 -0.00054
Ni6 -0.00097 0.00030 0.00149
Ni7 -0.00082 -0.00004 0.00199
Ni8 -0.00076 -0.00105 -0.00659
Ni9 0.00052 -0.00045 0.00041
Ni10 -0.00007 -0.00120 -0.00030
Ni11 0.00068 -0.00029 0.00330
Ni12 -0.00072 0.00133 -0.00062
Ni13 -0.00495 -0.00878 -0.00913
Ni14 0.00085 0.00047 0.00158
Ni15 0.01484 0.00682 -0.00939
Ni16 -0.00332 -0.00249 -0.00521
Ni17 0.00082 -0.00010 -0.00067
Ni18 0.00067 -0.00107 0.00359
Ni19 -0.00010 -0.00028 -0.00022
Ni20 -0.00108 0.00059 -0.00562
Ni21 -0.00065 0.00090 0.00081
Ni22 -0.00187 0.00032 -0.00001
Ni23 0.00112 0.00039 -0.00309
Ni24 -0.00137 0.00048 -0.00119
In1 0.00186 -0.00164 0.00046
In2 0.00029 0.00083 -0.00075
In3 0.00006 -0.00363 0.00024
In4 -0.00013 -0.00172 -0.00470
In5 0.00012 0.00135 -0.00196
In6 0.00000 0.00297 0.00233
In7 0.00057 0.00203 0.00446
In8 0.00101 -0.00030 -0.00263
In9 0.00020 0.00022 0.00106
In10 -0.00038 -0.00111 -0.00084
In11 -0.00136 -0.00058 -0.00035
In12 0.00031 0.00007 -0.00133
In13 -0.00079 -0.00131 -0.00306
In14 0.00046 0.00280 0.00360
In15 -0.00006 -0.00006 0.00227
In16 0.00020 0.00075 -0.00222

Si14 moved by 0.01500 0.00000 0.00006
Si1 0.00098 -0.00095 0.00144
Si2 0.00354 0.01163 -0.00372
Si3 -0.00183 -0.00223 -0.00270
Si4 -0.00108 0.00078 -0.00002
Si5 0.00077 -0.00084 0.00141
Si6 -0.00115 -0.00135 -0.00607
Si7 0.01003 0.00050 -0.00012
Si8 -0.00116 0.00144 0.00336
Si9 0.00106 0.00072 0.00271
Si10 0.00055 0.00086 0.00535
Si11 0.00042 -0.00061 0.00163
Si12 0.00180 -0.00155 -0.00186
Si13 0.00089 -0.00078 0.00186
Si14 -0.13954 -0.06432 0.01752
Si15 0.01237 -0.00340 -0.00181
Si16 -0.00045 0.00074 0.00024
Si17 -0.00017 0.00003 0.00217
Si18 0.00359 0.00361 0.00137
Si19 0.01395 -0.00447 -0.00358
Si20 -0.00186 0.00087 0.00271
Si21 -0.00010 -0.00109 0.00284
Si22 -0.00077 -0.00020 -0.00244
Si23 -0.00045 0.00049 -0.00091
Si24 -0.00040 -0.00054 -0.00433
Ni1 -0.00017 0.00048 0.00032
Ni2 0.00726 0.00673 -0.00750
Ni3 0.00012 0.00095 -0.00190
Ni4 0.00043 0.00042 -0.00051
Ni5 -0.00020 -0.00044 -0.00149
Ni6 -0.00052 0.00011 0.00011
Ni7 -0.00076 0.00117 0.00152
Ni8 -0.00074 -0.00232 -0.00428
Ni9 0.00041 0.00802 0.00466
Ni10 0.00225 0.00076 -0.00250
Ni11 0.00070 -0.00018 0.00325
Ni12 -0.00095 0.00138 -0.00017
Ni13 -0.00069 0.00040 0.00125
Ni14 0.00916 0.00921 0.01190
Ni15 -0.00009 0.00009 -0.00260
Ni16 0.00048 0.00005 -0.00022
Ni17 0.00096 0.00170 -0.00626
Ni18 -0.00071 -0.00033 0.00005
Ni19 0.00039 -0.00122 -0.00030
Ni20 -0.00028 0.00090 -0.00339
Ni21 0.04949 0.01904 -0.01619
Ni22 0.03078 0.00997 0.00913
Ni23 0.00074 0.00077 -0.00195
Ni24 -0.00058 0.00058 -0.00151
In1 0.00003 -0.00030 0.00056
In2 0.00052 -0.00008 0.00015
In3 0.00010 -0.00341 0.00017
In4 -0.00010 -0.00183 -0.00490
In5 0.00016 0.00135 -0.00153
In6 0.00013 0.00306 0.00219
In7 0.00055 0.00209 0.00450
In8 0.00073 -0.00007 -0.00277
In9 0.00044 0.00071 0.00313
In10 0.00011 -0.00084 0.00115
In11 -0.00132 -0.00065 -0.00042
In12 0.00029 0.00018 -0.00137
In13 -0.00084 -0.00130 -0.00263
In14 0.00031 0.00279 0.00352
In15 0.00016 0.00005 0.00220
In16 0.00025 0.00069 -0.00238

Si14 moved by -0.01500 0.00000 -0.00006
Si1 0.00104 -0.00092 0.00174
Si2 -0.00536 -0.00897 -0.00408
Si3 0.00283 0.00110 -0.00132
Si4 -0.00106 0.00077 -0.00014
Si5 0.00087 -0.00110 0.00111
Si6 -0.00082 0.00367 0.00668
Si7 -0.00646 -0.00436 0.00206
Si8 -0.00108 0.00156 0.00329
Si9 0.00121 0.00068 0.00266
Si10 0.00096 0.00014 -0.00168
Si11 0.00055 -0.00156 0.00127
Si12 0.00184 -0.00152 -0.00205
Si13 0.00109 -0.00081 0.00174
Si14 0.13572 0.06594 -0.02557
Si15 -0.00956 -0.00036 -0.00176
Si16 -0.00070 0.00082 0.00019
Si17 -0.00026 -0.00027 0.00111
Si18 -0.00486 -0.00053 0.00013
Si19 -0.01106 0.00253 0.00557
Si20 -0.00205 0.00099 0.00266
Si21 -0.00021 -0.00115 0.00286
Si22 -0.00022 -0.00229 0.00477
Si23 -0.00032 0.00037 0.00099
Si24 -0.00041 -0.00057 -0.00457
Ni1 -0.00024 0.00070 0.00020
Ni2 -0.00563 -0.00825 0.01100
Ni3 0.00005 0.00093 -0.00202
Ni4 0.00043 0.00033 -0.00049
Ni5 0.00149 -0.00002 -0.00046
Ni6 -0.00031 -0.00002 0.00158
Ni7 -0.00086 -0.00130 0.00266
Ni8 -0.00066 -0.00237 -0.00428
Ni9 0.00087 -0.00841 -0.00386
Ni10 -0.00208 -0.00375 0.00188
Ni11 0.00056 -0.00034 0.00338
Ni12 -0.00051 0.00130 -0.00089
Ni13 -0.00074 -0.00008 0.00076
Ni14 -0.00772 -0.00764 -0.01033
Ni15 -0.00004 0.00010 -0.00290
Ni16 0.00057 -0.00009 -0.00005
Ni17 0.00037 -0.00250 0.00388
Ni18 -0.00091 0.00000 0.00074
Ni19 -0.00059 0.00068 -0.00005
Ni20 -0.00015 0.00082 -0.00313
Ni21 -0.04752 -0.01580 0.01568
Ni22 -0.03730 -0.01033 -0.01019
Ni23 0.00077 0.00069 -0.00180
Ni24 -0.00210 0.00028 -0.00081
In1 0.00112 -0.00087 0.00317
In2 -0.00059 0.00037 0.00169
In3 0.00013 -0.00350 0.00007
In4 -0.00008 -0.00178 -0.00495
In5 0.00007 0.00143 -0.00160
In6 0.00001 0.00289 0.00251
In7 0.00044 0.00182 0.00428
In8 0.00073 -0.00018 -0.00298
In9 0.00027 -0.00048 0.00074
In10 0.00011 -0.00046 -0.00005
In11 -0.00140 -0.00050 -0.00036
In12 0.00023 -0.00011 -0.00165
In13 -0.00103 -0.00113 -0.00271
In14 0.00056 0.00277 0.00369
In15 -0.00026 -0.00017 0.00226
In16 0.00026 0.00083 -0.00228

Si14 moved by -0.00337 0.01462 -0.00001
Si1 0.00100 -0.00100 0.00151
Si2 0.00794 0.00789 -0.00364
Si3 -0.00334 0.00977 -0.00169
Si4 -0.00103 0.00079 -0.00011
Si5 0.00104 -0.00093 0.00072
Si6 -0.00348 0.00029 0.00635
Si7 0.00181 0.00642 0.00225
Si8 -0.00112 0.00150 0.00330
Si9 0.00115 0.00069 0.00267
Si10 0.00159 0.00036 0.00489
Si11 0.00080 -0.00102 0.00098
Si12 0.00175 -0.00151 -0.00201
Si13 0.00100 -0.00081 0.00187
Si14 -0.03404 -0.14311 -0.02809
Si15 0.00042 -0.00459 -0.00115
Si16 -0.00069 0.00088 0.00018
Si17 -0.00008 -0.00014 0.00138
Si18 0.00052 0.00613 0.00006
Si19 -0.00449 0.01043 0.00594
Si20 -0.00202 0.00095 0.00271
Si21 -0.00014 -0.00114 0.00283
Si22 0.00049 -0.00142 -0.00289
Si23 -0.00011 0.00080 0.00077
Si24 -0.00038 -0.00052 -0.00452
Ni1 -0.00033 0.00056 0.00026
Ni2 0.00673 0.00940 -0.00910
Ni3 0.00005 0.00094 -0.00202
Ni4 0.00048 0.00039 -0.00048
Ni5 0.00054 -0.00109 -0.00045
Ni6 -0.00053 0.00010 0.00130
Ni7 -0.00168 0.00012 0.00228
Ni8 -0.00066 -0.00238 -0.00430
Ni9 0.00611 0.04942 0.01641
Ni10 0.00281 0.03117 -0.00934
Ni11 0.00071 -0.00053 0.00376
Ni12 -0.00067 0.00133 -0.00102
Ni13 -0.00052 0.00018 0.00077
Ni14 0.00659 0.00869 0.01032
Ni15 0.00001 0.00012 -0.00289
Ni16 0.00059 -0.00007 0.00000
Ni17 0.00284 0.00032 0.00420
Ni18 -0.00067 -0.00019 0.00109
Ni19 0.00118 0.00007 0.00066
Ni20 -0.00019 0.00083 -0.00315
Ni21 0.00678 0.00323 -0.00346
Ni22 0.00051 0.00264 0.00223
Ni23 0.00074 0.00070 -0.00191
Ni24 -0.00145 0.00145 -0.00115
In1 0.00116 -0.00039 0.00049
In2 -0.00034 0.00068 0.00168
In3 0.00016 -0.00349 0.00009
In4 -0.00010 -0.00177 -0.00495
In5 0.00014 0.00139 -0.00157
In6 0.00011 0.00288 0.00256
In7 0.00037 0.00221 0.00434
In8 0.00070 -0.00018 -0.00290
In9 0.00075 -0.00036 0.00323
In10 -0.00012 -0.00076 -0.00015
In11 -0.00135 -0.00053 -0.00042
In12 0.00018 -0.00003 -0.00160
In13 -0.00096 -0.00117 -0.00267
In14 0.00048 0.00269 0.00375
In15 0.00006 -0.00011 0.00216
In16 0.00022 0.00081 -0.00236

Si14 moved by 0.00337 -0.01462 0.00001
Si1 0.00102 -0.00087 0.00166
Si2 -0.00976 -0.00526 -0.00415
Si3 0.00428 -0.01090 -0.00215
Si4 -0.00111 0.00075 -0.00005
Si5 0.00060 -0.00100 0.00178
Si6 0.00141 0.00190 -0.00573
Si7 0.00145 -0.01067 -0.00031
Si8 -0.00112 0.00150 0.00335
Si9 0.00111 0.00070 0.00270
Si10 -0.00013 0.00068 -0.00121
Si11 0.00017 -0.00114 0.00192
Si12 0.00190 -0.00156 -0.00189
Si13 0.00097 -0.00078 0.00173
Si14 0.03093 0.14580 0.02000
Si15 0.00240 0.00078 -0.00261
Si16 -0.00045 0.00068 0.00025
Si17 -0.00034 -0.00010 0.00190
Si18 -0.00177 -0.00303 0.00143
Si19 0.00771 -0.01195 -0.00396
Si20 -0.00188 0.00090 0.00265
Si21 -0.00018 -0.00110 0.00287
Si22 -0.00141 -0.00112 0.00521
Si23 -0.00066 0.00004 -0.00069
Si24 -0.00043 -0.00059 -0.00438
Ni1 -0.00008 0.00060 0.00026
Ni2 -0.00509 -0.01049 0.01234
Ni3 0.00012 0.00094 -0.00190
Ni4 0.00038 0.00036 -0.00053
Ni5 0.00077 0.00066 -0.00149
Ni6 -0.00030 -0.00002 0.00040
Ni7 0.00006 -0.00023 0.00189
Ni8 -0.00074 -0.00230 -0.00426
Ni9 -0.00565 -0.05380 -0.01733
Ni10 -0.00231 -0.03114 0.00756
Ni11 0.00055 0.00002 0.00286
Ni12 -0.00078 0.00137 -0.00004
Ni13 -0.00090 0.00014 0.00124
Ni14 -0.00473 -0.00700 -0.00848
Ni15 -0.00013 0.00006 -0.00261
Ni16 0.00045 0.00003 -0.00026
Ni17 -0.00150 -0.00112 -0.00658
Ni18 -0.00096 -0.00014 -0.00031
Ni19 -0.00135 -0.00060 -0.00098
Ni20 -0.00024 0.00089 -0.00337
Ni21 -0.00853 -0.00169 0.00457
Ni22 -0.00394 -0.00190 -0.00203
Ni23 0.00078 0.00076 -0.00184
Ni24 -0.00123 -0.00058 -0.00118
In1 0.00000 -0.00079 0.00323
In2 0.00028 -0.00038 0.00016
In3 0.00008 -0.00342 0.00015
In4 -0.00008 -0.00184 -0.00490
In5 0.00009 0.00139 -0.00156
In6 0.00003 0.00306 0.00214
In7 0.00061 0.00170 0.00443
In8 0.00076 -0.00007 -0.00285
In9 -0.00005 0.00060 0.00065
In10 0.00033 -0.00055 0.00124
In11 -0.00137 -0.00062 -0.00036
In12 0.00034 0.00010 -0.00141
In13 -0.00091 -0.00126 -0.00268
In14 0.00040 0.00287 0.00346
In15 -0.00016 -0.00001 0.00230
In16 0.00029 0.00070 -0.00230

Si14 moved by -0.00113 -0.00077 0.01494
Si1 0.00095 -0.00106 0.00216
Si2 -0.00195 -0.00011 -0.00847
Si3 -0.00051 -0.00030 -0.00657
Si4 -0.00099 0.00072 0.00021
Si5 0.00110 -0.00098 0.00106
Si6 -0.00842 0.00730 0.01957
Si7 0.00050 -0.00166 0.00219
Si8 -0.00114 0.00145 0.00320
Si9 0.00119 0.00076 0.00286
Si10 0.00212 0.00182 0.00699
Si11 0.00045 -0.00047 0.00217
Si12 0.00176 -0.00151 -0.00207
Si13 0.00109 -0.00067 0.00223
Si14 0.03392 -0.00553 -0.09191
Si15 -0.00043 -0.00026 -0.00627
Si16 -0.00074 0.00095 0.00063
Si17 -0.00016 -0.00044 0.00136
Si18 -0.00034 0.00059 0.00433
Si19 -0.00452 0.00273 0.00619
Si20 -0.00196 0.00103 0.00257
Si21 -0.00010 -0.00125 0.00309
Si22 -0.00240 -0.00317 0.00742
Si23 0.00014 -0.00017 0.00090
Si24 -0.00057 -0.00041 -0.00462
Ni1 -0.00015 0.00054 -0.00031
Ni2 -0.00957 -0.00957 0.01477
Ni3 0.00011 0.00087 -0.00221
Ni4 0.00054 0.00036 -0.00061
Ni5 0.00140 -0.00057 -0.00155
Ni6 -0.00020 0.00017 0.00037
Ni7 -0.00112 -0.00040 0.00384
Ni8 -0.00072 -0.00232 -0.00414
Ni9 0.00410 0.01130 0.00578
Ni10 -0.00220 -0.00960 0.00710
Ni11 0.00084 -0.00028 0.00292
Ni12 -0.00021 0.00099 -0.00104
Ni13 -0.00089 0.00030 0.00000
Ni14 0.00504 0.01033 0.01074
Ni15 -0.00002 0.00008 -0.00310
Ni16 0.00052 -0.00006 -0.00009
Ni17 0.00010 -0.00038 -0.00086
Ni18 -0.00087 -0.00043 -0.00011
Ni19 0.00044 -0.00001 0.00210
Ni20 -0.00022 0.00082 -0.00321
Ni21 -0.01810 -0.00771 0.00818
Ni22 0.00312 0.00279 0.00599
Ni23 0.00082 0.00067 -0.00173
Ni24 -0.00152 0.00016 -0.00015
In1 0.00003 -0.00132 0.00388
In2 -0.00134 0.00116 0.00240
In3 0.00015 -0.00340 -0.00002
In4 -0.00004 -0.00173 -0.00495
In5 0.00012 0.00136 -0.00170
In6 -0.00028 0.00306 0.00245
In7 0.00065 0.00181 0.00487
In8 0.00068 -0.00006 -0.00273
In9 0.00089 0.00070 0.00365
In10 0.00036 -0.00079 0.00135
In11 -0.00141 -0.00062 -0.00058
In12 0.00027 0.00008 -0.00158
In13 -0.00088 -0.00130 -0.00283
In14 0.00047 0.00291 0.00362
In15 -0.00013 0.00000 0.00253
In16 0.00025 0.00075 -0.00227

Si14 moved by 0.00113 0.00077 -0.01494
Si1 0.00107 -0.00081 0.00102
Si2 0.00015 0.00276 0.00076
Si3 0.00147 -0.00076 0.00249
Si4 -0.00115 0.00083 -0.00037
Si5 0.00055 -0.00098 0.00144
Si6 0.00596 -0.00468 -0.01812
Si7 0.00292 -0.00238 -0.00018
Si8 -0.00110 0.00155 0.00344
Si9 0.00108 0.00063 0.00251
Si10 -0.00069 -0.00084 -0.00338
Si11 0.00049 -0.00167 0.00069
Si12 0.00189 -0.00156 -0.00184
Si13 0.00089 -0.00092 0.00137
Si14 -0.03709 0.00711 0.07937
Si15 0.00317 -0.00352 0.00246
Si16 -0.00040 0.00061 -0.00020
Si17 -0.00026 0.00020 0.00190
Si18 -0.00090 0.00247 -0.00284
Si19 0.00762 -0.00450 -0.00395
Si20 -0.00195 0.00083 0.00279
Si21 -0.00022 -0.00099 0.00261
Si22 0.00148 0.00074 -0.00516
Si23 -0.00093 0.00104 -0.00080
Si24 -0.00024 -0.00070 -0.00429
Ni1 -0.00025 0.00062 0.00081
Ni2 0.01075 0.00783 -0.01109
Ni3 0.00005 0.00102 -0.00170
Ni4 0.00032 0.00039 -0.00039
Ni5 -0.00010 0.00013 -0.00037
Ni6 -0.00063 -0.00008 0.00133
Ni7 -0.00049 0.00030 0.00031
Ni8 -0.00068 -0.00236 -0.00441
Ni9 -0.00306 -0.01221 -0.00498
Ni10 0.00247 0.00725 -0.00786
Ni11 0.00041 -0.00025 0.00371
Ni12 -0.00123 0.00169 0.00000
Ni13 -0.00054 0.00002 0.00202
Ni14 -0.00332 -0.00855 -0.00913
Ni15 -0.00011 0.00011 -0.00240
Ni16 0.00052 0.00001 -0.00017
Ni17 0.00147 -0.00062 -0.00081
Ni18 -0.00076 0.00009 0.00090
Ni19 -0.00063 -0.00054 -0.00245
Ni20 -0.00020 0.00090 -0.00331
Ni21 0.01724 0.00975 -0.00711
Ni22 -0.00686 -0.00220 -0.00585
Ni23 0.00069 0.00078 -0.00202
Ni24 -0.00117 0.00070 -0.00216
In1 0.00110 0.00011 -0.00010
In2 0.00125 -0.00085 -0.00055
In3 0.00009 -0.00351 0.00027
In4 -0.00015 -0.00188 -0.00490
In5 0.00011 0.00143 -0.00144
In6 0.00042 0.00288 0.00225
In7 0.00033 0.00210 0.00389
In8 0.00079 -0.00019 -0.00301
In9 -0.00017 -0.00045 0.00027
In10 -0.00014 -0.00053 -0.00023
In11 -0.00131 -0.00053 -0.00020
In12 0.00025 -0.00001 -0.00144
In13 -0.00099 -0.00113 -0.00252
In14 0.00040 0.00265 0.00357
In15 0.00004 -0.00013 0.00192
In16 0.00026 0.00077 -0.00238

Si15 moved by 0.01500 0.00000 0.00006
Si1 0.00106 -0.00090 0.00167
Si2 -0.00328 -0.00334 -0.00544
Si3 0.01183 0.00280 -0.00126
Si4 -0.00103 0.00085 -0.00012
Si5 0.00094 -0.00096 0.00186
Si6 0.03370 0.00950 0.01786
Si7 0.00129 -0.00161 -0.00043
Si8 -0.00112 0.00156 0.00328
Si9 0.00112 0.00069 0.00272
Si10 0.00109 0.00046 0.00006
Si11 0.00039 -0.00161 0.00139
Si12 0.00178 -0.00154 -0.00202
Si13 0.00109 -0.00089 0.00163
Si14 0.00940 0.00243 -0.00586
Si15 -0.15672 0.02308 -0.01118
Si16 -0.00081 0.00074 0.00017
Si17 -0.00030 -0.00029 0.00021
Si18 -0.00508 0.00154 -0.00068
Si19 0.00091 0.00017 0.00239
Si20 -0.00200 0.00098 0.00263
Si21 -0.00018 -0.00110 0.00283
Si22 0.00146 -0.00286 0.00464
Si23 -0.00010 0.00068 0.00020
Si24 -0.00040 -0.00059 -0.00447
Ni1 -0.00014 0.00074 0.00035
Ni2 0.03292 -0.02813 0.00666
Ni3 0.00002 0.00088 -0.00201
Ni4 0.00043 0.00035 -0.00040
Ni5 0.00549 0.00418 -0.00105
Ni6 -0.00031 -0.00009 0.00124
Ni7 0.00031 -0.00006 0.00239
Ni8 -0.00063 -0.00235 -0.00435
Ni9 0.00258 -0.00220 -0.00023
Ni10 0.00113 -0.00247 -0.00018
Ni11 0.00047 -0.00011 0.00318
Ni12 -0.00077 0.00114 -0.00042
Ni13 -0.00077 -0.00010 0.00048
Ni14 0.01460 -0.01318 -0.00485
Ni15 -0.00012 0.00010 -0.00284
Ni16 0.00069 -0.00008 0.00003
Ni17 0.03146 0.01253 -0.01706
Ni18 -0.00039 0.00013 0.00039
Ni19 0.00023 0.00028 -0.00082
Ni20 -0.00019 0.00083 -0.00327
Ni21 0.00529 -0.00271 0.02035
Ni22 0.00719 -0.00069 -0.00734
Ni23 0.00078 0.00068 -0.00181
Ni24 -0.00125 0.00065 -0.00102
In1 0.00311 -0.00131 0.00389
In2 0.00023 -0.00013 0.00218
In3 0.00016 -0.00345 0.00013
In4 -0.00006 -0.00178 -0.00489
In5 0.00008 0.00139 -0.00160
In6 0.00003 0.00283 0.00226
In7 0.00054 0.00178 0.00435
In8 0.00073 -0.00017 -0.00294
In9 0.00247 -0.00114 -0.00086
In10 0.00014 -0.00005 -0.00103
In11 -0.00137 -0.00053 -0.00033
In12 0.00024 -0.00003 -0.00153
In13 -0.00096 -0.00113 -0.00263
In14 0.00053 0.00282 0.00360
In15 -0.00020 0.00003 0.00222
In16 0.00028 0.00079 -0.00233

Si15 moved by -0.01500 0.00000 -0.00006
Si1 0.00097 -0.00097 0.00151
Si2 0.00147 0.00600 -0.00236
Si3 -0.01083 -0.00391 -0.00280
Si4 -0.00112 0.00069 -0.00003
Si5 0.00071 -0.00098 0.00065
Si6 -0.03410 -0.00666 -0.01630
Si7 0.00222 -0.00252 0.00259
Si8 -0.00112 0.00144 0.00337
Si9 0.00115 0.00070 0.00265
Si10 0.00038 0.00053 0.00360
Si11 0.00057 -0.00054 0.00152
Si12 0.00187 -0.00153 -0.00188
Si13 0.00089 -0.00070 0.00197
Si14 -0.01254 -0.00060 -0.00403
Si15 0.15916 -0.02573 0.00522
Si16 -0.00034 0.00082 0.00026
Si17 -0.00012 0.00004 0.00308
Si18 0.00393 0.00173 0.00203
Si19 0.00179 -0.00162 0.00012
Si20 -0.00191 0.00088 0.00273
Si21 -0.00014 -0.00114 0.00287
Si22 -0.00239 0.00038 -0.00229
Si23 -0.00067 0.00016 -0.00013
Si24 -0.00041 -0.00052 -0.00443
Ni1 -0.00027 0.00043 0.00016
Ni2 -0.02895 0.02521 -0.00347
Ni3 0.00015 0.00101 -0.00191
Ni4 0.00042 0.00040 -0.00060
Ni5 -0.00428 -0.00474 -0.00101
Ni6 -0.00053 0.00017 0.00045
Ni7 -0.00192 -0.00006 0.00179
Ni8 -0.00077 -0.00234 -0.00422
Ni9 -0.00151 0.00134 0.00084
Ni10 -0.00091 -0.00023 -0.00054
Ni11 0.00078 -0.00041 0.00344
Ni12 -0.00069 0.00155 -0.00066
Ni13 -0.00065 0.00041 0.00153
Ni14 -0.01454 0.01567 0.00632
Ni15 0.00000 0.00009 -0.00266
Ni16 0.00035 0.00004 -0.00029
Ni17 -0.03233 -0.01440 0.01609
Ni18 -0.00124 -0.00046 0.00038
Ni19 -0.00042 -0.00081 0.00056
Ni20 -0.00023 0.00090 -0.00326
Ni21 -0.00653 0.00461 -0.01972
Ni22 -0.01081 0.00124 0.00709
Ni23 0.00073 0.00078 -0.00194
Ni24 -0.00142 0.00021 -0.00129
In1 -0.00198 0.00010 -0.00011
In2 -0.00031 0.00043 -0.00034
In3 0.00008 -0.00346 0.00011
In4 -0.00012 -0.00183 -0.00496
In5 0.00015 0.00139 -0.00153
In6 0.00011 0.00312 0.00244
In7 0.00044 0.00213 0.00443
In8 0.00074 -0.00008 -0.00281
In9 -0.00175 0.00139 0.00476
In10 0.00009 -0.00125 0.00213
In11 -0.00135 -0.00062 -0.00045
In12 0.00028 0.00010 -0.00148
In13 -0.00090 -0.00129 -0.00272
In14 0.00035 0.00275 0.00361
In15 0.00009 -0.00015 0.00225
In16 0.00023 0.00073 -0.00233

Si15 moved by -0.00337 0.01462 -0.00001
Si1 0.00104 -0.00093 0.00150
Si2 -0.00197 0.01221 -0.00292
Si3 0.00124 0.01116 -0.00272
Si4 -0.00104 0.00053 -0.00003
Si5 0.00080 -0.00088 0.00061
Si6 -0.00014 -0.00340 0.00159
Si7 0.00265 -0.00227 -0.00001
Si8 -0.00109 0.00149 0.00337
Si9 0.00110 0.00069 0.00268
Si10 0.00058 0.00069 0.00359
Si11 0.00068 -0.00055 0.00112
Si12 0.00181 -0.00153 -0.00195
Si13 0.00091 -0.00068 0.00196
Si14 -0.00553 -0.00247 -0.00338
Si15 0.06003 -0.14842 0.00481
Si16 -0.00053 0.00086 0.00025
Si17 -0.00040 -0.00026 0.00313
Si18 -0.00048 0.03441 -0.01520
Si19 0.00188 -0.00110 0.00274
Si20 -0.00193 0.00088 0.00274
Si21 -0.00011 -0.00109 0.00281
Si22 -0.00246 0.00048 -0.00239
Si23 -0.00084 0.00013 0.00024
Si24 -0.00038 -0.00059 -0.00438
Ni1 -0.00043 0.00050 0.00070
Ni2 -0.03071 0.02312 -0.00348
Ni3 0.00009 0.00088 -0.00192
Ni4 0.00034 0.00052 -0.00066
Ni5 0.00662 0.03434 0.01613
Ni6 -0.00057 0.00009 0.00046
Ni7 -0.00101 0.00109 0.00179
Ni8 -0.00076 -0.00236 -0.00422
Ni9 -0.00169 0.00121 0.00086
Ni10 -0.00119 -0.00065 -0.00054
Ni11 0.00078 -0.00039 0.00344
Ni12 -0.00054 0.00148 -0.00064
Ni13 -0.00059 0.00027 0.00089
Ni14 -0.01741 0.01195 0.00634
Ni15 -0.00013 0.00004 -0.00268
Ni16 0.00053 -0.00003 -0.00022
Ni17 0.00415 0.00554 -0.00130
Ni18 -0.00059 0.00033 0.00042
Ni19 0.00036 0.00016 0.00055
Ni20 -0.00018 0.00090 -0.00321
Ni21 -0.00549 0.00583 -0.01985
Ni22 -0.00475 0.00889 0.00711
Ni23 0.00077 0.00071 -0.00192
Ni24 -0.00155 0.00030 -0.00123
In1 -0.00066 0.00174 -0.00009
In2 0.00062 0.00030 0.00248
In3 0.00009 -0.00354 0.00018
In4 -0.00012 -0.00176 -0.00492
In5 0.00019 0.00140 -0.00154
In6 0.00006 0.00306 0.00240
In7 0.00024 0.00191 0.00440
In8 0.00071 -0.00015 -0.00291
In9 -0.00141 0.00183 0.00469
In10 -0.00023 -0.00039 -0.00068
In11 -0.00137 -0.00057 -0.00039
In12 0.00026 0.00002 -0.00153
In13 -0.00097 -0.00121 -0.00270
In14 0.00039 0.00269 0.00365
In15 0.00004 -0.00015 0.00229
In16 0.00027 0.00074 -0.00229

Si15 moved by 0.00337 -0.01462 0.00001
Si1 0.00098 -0.00095 0.00168
Si2 0.00014 -0.00957 -0.00495
Si3 -0.00025 -0.01228 -0.00134
Si4 -0.00111 0.00101 -0.00012
Si5 0.00085 -0.00108 0.00190
Si6 -0.00202 0.00550 -0.00113
Si7 0.00090 -0.00190 0.00216
Si8 -0.00116 0.00151 0.00328
Si9 0.00116 0.00070 0.00269
Si10 0.00090 0.00032 0.00008
Si11 0.00029 -0.00160 0.00179
Si12 0.00183 -0.00154 -0.00196
Si13 0.00107 -0.00091 0.00163
Si14 0.00238 0.00427 -0.00644
Si15 -0.05842 0.14471 -0.01072
Si16 -0.00061 0.00071 0.00018
Si17 -0.00001 0.00002 0.00015
Si18 -0.00099 -0.03298 0.01760
Si19 0.00078 -0.00031 -0.00023
Si20 -0.00198 0.00098 0.00263
Si21 -0.00020 -0.00114 0.00289
Si22 0.00152 -0.00297 0.00474
Si23 0.00006 0.00072 -0.00017
Si24 -0.00043 -0.00052 -0.00453
Ni1 0.00002 0.00067 -0.00020
Ni2 0.03514 -0.02549 0.00667
Ni3 0.00007 0.00100 -0.00199
Ni4 0.00052 0.00023 -0.00034
Ni5 -0.00473 -0.03247 -0.01667
Ni6 -0.00026 0.00000 0.00124
Ni7 -0.00060 -0.00121 0.00238
Ni8 -0.00064 -0.00232 -0.00434
Ni9 0.00277 -0.00206 -0.00025
Ni10 0.00139 -0.00208 -0.00017
Ni11 0.00047 -0.00013 0.00320
Ni12 -0.00092 0.00120 -0.00042
Ni13 -0.00083 0.00005 0.00113
Ni14 0.01719 -0.00981 -0.00487
Ni15 0.00001 0.00014 -0.00282
Ni16 0.00052 -0.00001 -0.00005
Ni17 -0.00279 -0.00617 -0.00120
Ni18 -0.00103 -0.00066 0.00035
Ni19 -0.00056 -0.00070 -0.00081
Ni20 -0.00025 0.00082 -0.00331
Ni21 0.00409 -0.00412 0.02046
Ni22 0.00112 -0.00835 -0.00735
Ni23 0.00074 0.00074 -0.00183
Ni24 -0.00113 0.00056 -0.00110
In1 0.00186 -0.00287 0.00387
In2 -0.00068 -0.00002 -0.00063
In3 0.00015 -0.00337 0.00007
In4 -0.00006 -0.00185 -0.00493
In5 0.00004 0.00138 -0.00160
In6 0.00008 0.00288 0.00230
In7 0.00074 0.00201 0.00438
In8 0.00075 -0.00011 -0.00283
In9 0.00208 -0.00164 -0.00080
In10 0.00044 -0.00090 0.00178
In11 -0.00135 -0.00058 -0.00039
In12 0.00026 0.00005 -0.00148
In13 -0.00090 -0.00121 -0.00264
In14 0.00049 0.00287 0.00356
In15 -0.00015 0.00003 0.00218
In16 0.00024 0.00077 -0.00236

Si15 moved by -0.00113 -0.00077 0.01494
Si1 0.00103 -0.00097 0.00185
Si2 -0.00136 0.00107 -0.00802
Si3 0.00037 -0.00215 -0.00618
Si4 -0.00109 0.00080 -0.00002
Si5 0.00089 -0.00105 0.00234
Si6 0.00978 0.00593 0.00622
Si7 -0.00136 -0.00639 0.00713
Si8 -0.00107 0.00147 0.00344
Si9 0.00117 0.00073 0.00268
Si10 -0.00087 0.00179 0.00598
Si11 0.00017 -0.00105 0.00216
Si12 0.00186 -0.00157 -0.00194
Si13 0.00105 -0.00083 0.00207
Si14 -0.00233 0.00168 -0.00920
Si15 0.00511 0.00977 -0.14582
Si16 -0.00060 0.00081 0.00031
Si17 -0.00057 0.00017 0.00370
Si18 -0.00227 -0.01434 0.00893
Si19 0.00475 0.00330 0.00703
Si20 -0.00191 0.00089 0.00269
Si21 -0.00018 -0.00117 0.00286
Si22 0.00277 -0.00394 0.00921
Si23 -0.00052 0.00072 0.00060
Si24 -0.00048 -0.00052 -0.00447
Ni1 -0.00009 0.00037 -0.00021
Ni2 0.00174 -0.00075 0.00740
Ni3 0.00003 0.00093 -0.00208
Ni4 0.00039 0.00039 -0.00072
Ni5 0.00028 0.01321 0.01142
Ni6 -0.00043 0.00005 0.00104
Ni7 -0.00093 -0.00007 0.00268
Ni8 -0.00066 -0.00238 -0.00428
Ni9 0.00123 -0.00102 0.00103
Ni10 -0.00142 -0.00004 -0.00005
Ni11 0.00078 -0.00043 0.00315
Ni12 -0.00085 0.00155 -0.00086
Ni13 -0.00045 0.00010 0.00063
Ni14 -0.00154 0.00266 0.00243
Ni15 -0.00005 0.00015 -0.00284
Ni16 0.00048 0.00000 -0.00038
Ni17 -0.01786 -0.00594 0.01380
Ni18 -0.00085 -0.00021 -0.00121
Ni19 -0.00027 -0.00017 0.00110
Ni20 -0.00018 0.00082 -0.00328
Ni21 0.01453 -0.01170 0.04662
Ni22 -0.00791 0.00423 0.01825
Ni23 0.00073 0.00072 -0.00190
Ni24 -0.00155 0.00053 -0.00160
In1 0.00146 -0.00154 0.00540
In2 0.00135 0.00109 0.00377
In3 0.00013 -0.00343 0.00009
In4 -0.00011 -0.00176 -0.00493
In5 0.00003 0.00142 -0.00158
In6 0.00008 0.00298 0.00233
In7 0.00057 0.00191 0.00443
In8 0.00080 -0.00012 -0.00284
In9 -0.00201 0.00190 0.00697
In10 -0.00042 -0.00234 0.00375
In11 -0.00131 -0.00060 -0.00043
In12 0.00027 0.00007 -0.00158
In13 -0.00097 -0.00121 -0.00265
In14 0.00029 0.00284 0.00359
In15 0.00011 -0.00008 0.00229
In16 0.00029 0.00073 -0.00230

Si15 moved by 0.00113 0.00077 -0.01494
Si1 0.00099 -0.00090 0.00132
Si2 -0.00044 0.00159 0.00030
Si3 0.00062 0.00102 0.00216
Si4 -0.00106 0.00074 -0.00013
Si5 0.00076 -0.00089 0.00017
Si6 -0.01151 -0.00358 -0.00576
Si7 0.00497 0.00235 -0.00504
Si8 -0.00117 0.00153 0.00321
Si9 0.00110 0.00066 0.00270
Si10 0.00240 -0.00084 -0.00240
Si11 0.00079 -0.00110 0.00073
Si12 0.00179 -0.00150 -0.00196
Si13 0.00093 -0.00076 0.00152
Si14 -0.00082 0.00011 -0.00054
Si15 -0.00097 -0.01361 0.14712
Si16 -0.00054 0.00075 0.00012
Si17 0.00016 -0.00042 -0.00038
Si18 0.00099 0.01684 -0.00749
Si19 -0.00216 -0.00483 -0.00457
Si20 -0.00200 0.00097 0.00268
Si21 -0.00014 -0.00107 0.00284
Si22 -0.00378 0.00151 -0.00704
Si23 -0.00025 0.00012 -0.00053
Si24 -0.00033 -0.00059 -0.00443
Ni1 -0.00031 0.00080 0.00075
Ni2 -0.00005 0.00010 -0.00459
Ni3 0.00014 0.00096 -0.00183
Ni4 0.00046 0.00037 -0.00028
Ni5 0.00113 -0.01328 -0.01336
Ni6 -0.00040 0.00003 0.00066
Ni7 -0.00067 -0.00005 0.00147
Ni8 -0.00073 -0.00231 -0.00429
Ni9 -0.00015 0.00017 -0.00046
Ni10 0.00165 -0.00268 -0.00073
Ni11 0.00047 -0.00009 0.00346
Ni12 -0.00061 0.00112 -0.00021
Ni13 -0.00096 0.00021 0.00143
Ni14 0.00311 -0.00165 -0.00144
Ni15 -0.00008 0.00004 -0.00266
Ni16 0.00056 -0.00004 0.00011
Ni17 0.01826 0.00478 -0.01592
Ni18 -0.00078 -0.00012 0.00194
Ni19 0.00008 -0.00036 -0.00143
Ni20 -0.00024 0.00090 -0.00324
Ni21 -0.01751 0.01477 -0.04889
Ni22 0.00518 -0.00440 -0.01994
Ni23 0.00078 0.00073 -0.00185
Ni24 -0.00111 0.00034 -0.00071
In1 -0.00028 0.00035 -0.00164
In2 -0.00138 -0.00077 -0.00185
In3 0.00011 -0.00349 0.00016
In4 -0.00007 -0.00185 -0.00492
In5 0.00021 0.00136 -0.00155
In6 0.00006 0.00297 0.00236
In7 0.00041 0.00200 0.00435
In8 0.00067 -0.00014 -0.00291
In9 0.00259 -0.00158 -0.00302
In10 0.00062 0.00098 -0.00256
In11 -0.00141 -0.00054 -0.00034
In12 0.00025 0.00000 -0.00143
In13 -0.00090 -0.00122 -0.00270
In14 0.00059 0.00272 0.00361
In15 -0.00021 -0.00004 0.00216
In16 0.00022 0.00079 -0.00236

Si16 moved by 0.01500 0.00000 0.00006
Si1 -0.00147 -0.00539 -0.00001
Si2 -0.00089 0.00132 -0.00388
Si3 0.00059 -0.00047 -0.00208
Si4 0.01030 0.00383 0.00068
Si5 0.03294 0.00652 0.01717
Si6 -0.00089 0.00112 0.00089
Si7 0.00174 -0.00199 0.00107
Si8 -0.00121 0.00213 0.00197
Si9 0.00183 0.00024 0.00092
Si10 0.00075 0.00054 0.00187
Si11 0.00047 -0.00111 0.00144
Si12 0.00156 -0.00185 -0.00223
Si13 0.01220 0.00074 0.00109
Si14 -0.00143 0.00080 -0.00508
Si15 0.00116 -0.00192 -0.00192
Si16 -0.15638 0.02482 0.00186
Si17 -0.00485 -0.00059 0.00046
Si18 -0.00076 0.00132 -0.00077
Si19 0.00127 -0.00069 0.00119
Si20 -0.00235 0.00165 0.00403
Si21 0.00114 -0.00241 0.00571
Si22 -0.00047 -0.00125 0.00113
Si23 -0.00044 0.00046 -0.00007
Si24 -0.00029 -0.00029 -0.00450
Ni1 0.02678 -0.02223 0.00527
Ni2 0.00109 -0.00027 0.00149
Ni3 0.00166 -0.00040 -0.00279
Ni4 0.00113 -0.00062 -0.00030
Ni5 0.00071 -0.00035 -0.00068
Ni6 0.00446 0.00454 0.00074
Ni7 -0.00080 -0.00008 0.00199
Ni8 0.00057 -0.00248 -0.00401
Ni9 0.00049 -0.00048 0.00030
Ni10 0.00008 -0.00139 -0.00029
Ni11 0.00063 -0.00020 0.00334
Ni12 -0.00068 0.00135 -0.00048
Ni13 0.01691 -0.01680 -0.00472
Ni14 0.00070 0.00031 0.00024
Ni15 0.00605 -0.00293 0.01314
Ni16 0.01070 -0.00233 -0.01067
Ni17 0.00108 -0.00008 -0.00124
Ni18 0.03092 0.01344 -0.01629
Ni19 -0.00004 -0.00030 -0.00012
Ni20 0.00000 0.00120 -0.00381
Ni21 -0.00073 0.00093 0.00046
Ni22 -0.00172 0.00023 0.00021
Ni23 0.00079 0.00108 -0.00185
Ni24 -0.00136 0.00042 -0.00114
In1 0.00083 -0.00085 0.00305
In2 0.00252 -0.00046 0.00284
In3 0.00012 -0.00344 0.00012
In4 -0.00007 -0.00181 -0.00495
In5 0.00017 0.00125 -0.00157
In6 0.00008 0.00295 0.00236
In7 0.00050 0.00197 0.00433
In8 0.00070 -0.00025 -0.00284
In9 0.00037 0.00070 0.00032
In10 0.00226 -0.00197 -0.00233
In11 -0.00142 -0.00059 -0.00041
In12 0.00025 0.00002 -0.00153
In13 -0.00100 -0.00109 -0.00274
In14 0.00048 0.00276 0.00360
In15 -0.00006 -0.00008 0.00228
In16 0.00035 0.00082 -0.00226

Si16 moved by -0.01500 0.00000 -0.00006
Si1 0.00350 0.00348 0.00315
Si2 -0.00090 0.00131 -0.00394
Si3 0.00040 -0.00063 -0.00192
Si4 -0.01245 -0.00228 -0.00078
Si5 -0.03287 -0.00901 -0.01564
Si6 -0.00114 0.00113 -0.00034
Si7 0.00179 -0.00217 0.00109
Si8 -0.00101 0.00084 0.00467
Si9 0.00043 0.00117 0.00446
Si10 0.00071 0.00046 0.00181
Si11 0.00049 -0.00104 0.00147
Si12 0.00209 -0.00122 -0.00167
Si13 -0.01019 -0.00235 0.00254
Si14 -0.00168 0.00100 -0.00476
Si15 0.00164 -0.00189 -0.00182
Si16 0.15538 -0.02418 0.00080
Si17 0.00431 0.00018 0.00290
Si18 -0.00050 0.00179 0.00219
Si19 0.00141 -0.00073 0.00132
Si20 -0.00158 0.00023 0.00134
Si21 -0.00146 0.00016 -0.00003
Si22 -0.00047 -0.00124 0.00121
Si23 -0.00034 0.00039 0.00015
Si24 -0.00052 -0.00081 -0.00440
Ni1 -0.02904 0.02527 -0.00504
Ni2 0.00094 -0.00065 0.00140
Ni3 -0.00149 0.00229 -0.00111
Ni4 -0.00029 0.00137 -0.00070
Ni5 0.00058 -0.00008 -0.00131
Ni6 -0.00520 -0.00435 0.00103
Ni7 -0.00081 -0.00003 0.00219
Ni8 -0.00198 -0.00220 -0.00455
Ni9 0.00058 -0.00037 0.00033
Ni10 0.00013 -0.00132 -0.00043
Ni11 0.00063 -0.00032 0.00328
Ni12 -0.00078 0.00134 -0.00060
Ni13 -0.01691 0.01567 0.00646
Ni14 0.00066 0.00086 0.00100
Ni15 -0.00624 0.00307 -0.01838
Ni16 -0.00974 0.00239 0.01079
Ni17 0.00020 -0.00067 -0.00116
Ni18 -0.03051 -0.01268 0.01564
Ni19 -0.00015 -0.00024 -0.00021
Ni20 -0.00044 0.00052 -0.00278
Ni21 -0.00064 0.00091 0.00050
Ni22 -0.00199 0.00038 -0.00011
Ni23 0.00071 0.00037 -0.00191
Ni24 -0.00131 0.00044 -0.00119
In1 0.00035 -0.00032 0.00068
In2 -0.00256 0.00080 -0.00105
In3 0.00012 -0.00348 0.00013
In4 -0.00011 -0.00180 -0.00491
In5 0.00005 0.00154 -0.00156
In6 0.00006 0.00300 0.00235
In7 0.00048 0.00194 0.00445
In8 0.00076 0.00000 -0.00291
In9 0.00032 -0.00049 0.00354
In10 -0.00207 0.00063 0.00341
In11 -0.00129 -0.00056 -0.00037
In12 0.00028 0.00005 -0.00149
In13 -0.00087 -0.00133 -0.00260
In14 0.00040 0.00280 0.00362
In15 -0.00004 -0.00004 0.00218
In16 0.00016 0.00070 -0.00240

Si16 moved by -0.00337 0.01462 -0.00001
Si1 0.00008 0.00987 0.00272
Si2 -0.00088 0.00131 -0.00397
Si3 0.00054 -0.00077 -0.00200
Si4 -0.00029 0.01259 -0.00065
Si5 0.00157 -0.00527 0.00252
Si6 -0.00097 0.00122 -0.00041
Si7 0.00182 -0.00205 0.00112
Si8 -0.00042 0.00105 0.00234
Si9 0.00052 0.00138 0.00469
Si10 0.00073 0.00045 0.00185
Si11 0.00049 -0.00104 0.00148
Si12 0.00213 -0.00118 -0.00195
Si13 -0.00275 -0.00407 0.00323
Si14 -0.00163 0.00102 -0.00472
Si15 0.00141 -0.00183 -0.00183
Si16 0.05875 -0.14267 0.00207
Si17 -0.00022 0.03358 -0.01539
Si18 -0.00082 0.00141 0.00218
Si19 0.00135 -0.00076 0.00134
Si20 -0.00123 0.00076 0.00391
Si21 -0.00163 0.00010 -0.00015
Si22 -0.00045 -0.00120 0.00115
Si23 -0.00039 0.00034 0.00007
Si24 -0.00075 -0.00082 -0.00403
Ni1 -0.03076 0.02236 -0.00515
Ni2 0.00076 -0.00049 0.00179
Ni3 -0.00152 0.00233 -0.00155
Ni4 -0.00067 0.00091 -0.00062
Ni5 0.00049 -0.00025 -0.00130
Ni6 0.00482 0.03075 0.01629
Ni7 -0.00091 -0.00005 0.00213
Ni8 -0.00109 -0.00118 -0.00460
Ni9 0.00053 -0.00046 0.00029
Ni10 0.00002 -0.00125 -0.00052
Ni11 0.00064 -0.00026 0.00328
Ni12 -0.00074 0.00138 -0.00053
Ni13 -0.01988 0.01261 0.00668
Ni14 0.00082 0.00070 0.00049
Ni15 -0.00449 0.00553 -0.01903
Ni16 -0.00353 0.00912 0.01017
Ni17 0.00084 0.00009 -0.00112
Ni18 0.00262 0.00571 0.00047
Ni19 -0.00013 -0.00022 -0.00010
Ni20 0.00037 0.00105 -0.00279
Ni21 -0.00074 0.00087 0.00056
Ni22 -0.00187 0.00028 -0.00008
Ni23 0.00045 0.00055 -0.00189
Ni24 -0.00131 0.00040 -0.00121
In1 0.00117 -0.00041 0.00342
In2 -0.00115 0.00247 -0.00109
In3 0.00012 -0.00341 0.00010
In4 -0.00007 -0.00185 -0.00492
In5 -0.00007 0.00138 -0.00153
In6 0.00006 0.00298 0.00234
In7 0.00052 0.00199 0.00444
In8 0.00075 -0.00003 -0.00292
In9 -0.00004 0.00039 0.00079
In10 -0.00159 0.00106 0.00324
In11 -0.00136 -0.00060 -0.00042
In12 0.00029 0.00010 -0.00149
In13 -0.00085 -0.00129 -0.00260
In14 0.00047 0.00273 0.00363
In15 -0.00005 -0.00008 0.00219
In16 0.00013 0.00068 -0.00243

Si16 moved by 0.00337 -0.01462 0.00001
Si1 0.00196 -0.01176 0.00050
Si2 -0.00092 0.00131 -0.00385
Si3 0.00045 -0.00034 -0.00201
Si4 -0.00186 -0.01103 0.00054
Si5 0.00021 0.00348 0.00008
Si6 -0.00105 0.00104 0.00097
Si7 0.00171 -0.00210 0.00103
Si8 -0.00184 0.00197 0.00430
Si9 0.00173 0.00001 0.00069
Si10 0.00074 0.00055 0.00182
Si11 0.00047 -0.00111 0.00143
Si12 0.00151 -0.00189 -0.00196
Si13 0.00477 0.00248 0.00034
Si14 -0.00149 0.00079 -0.00512
Si15 0.00139 -0.00197 -0.00191
Si16 -0.05901 0.14440 0.00040
Si17 -0.00003 -0.03222 0.01772
Si18 -0.00046 0.00169 -0.00076
Si19 0.00132 -0.00067 0.00117
Si20 -0.00266 0.00108 0.00144
Si21 0.00132 -0.00234 0.00584
Si22 -0.00048 -0.00129 0.00118
Si23 -0.00038 0.00051 0.00001
Si24 -0.00006 -0.00030 -0.00488
Ni1 0.02815 -0.01987 0.00538
Ni2 0.00127 -0.00042 0.00112
Ni3 0.00167 -0.00046 -0.00234
Ni4 0.00154 -0.00013 -0.00038
Ni5 0.00079 -0.00020 -0.00070
Ni6 -0.00623 -0.03288 -0.01601
Ni7 -0.00071 -0.00007 0.00203
Ni8 -0.00031 -0.00350 -0.00395
Ni9 0.00054 -0.00039 0.00034
Ni10 0.00019 -0.00147 -0.00021
Ni11 0.00062 -0.00026 0.00336
Ni12 -0.00072 0.00131 -0.00055
Ni13 0.02018 -0.01335 -0.00494
Ni14 0.00055 0.00046 0.00073
Ni15 0.00441 -0.00528 0.01388
Ni16 0.00444 -0.00909 -0.01000
Ni17 0.00043 -0.00084 -0.00128
Ni18 -0.00431 -0.00616 0.00038
Ni19 -0.00006 -0.00031 -0.00023
Ni20 -0.00079 0.00067 -0.00379
Ni21 -0.00062 0.00097 0.00040
Ni22 -0.00185 0.00033 0.00018
Ni23 0.00106 0.00091 -0.00186
Ni24 -0.00137 0.00047 -0.00111
In1 -0.00001 -0.00074 0.00029
In2 0.00105 -0.00220 0.00287
In3 0.00011 -0.00351 0.00015
In4 -0.00011 -0.00176 -0.00493
In5 0.00030 0.00140 -0.00160
In6 0.00008 0.00296 0.00236
In7 0.00046 0.00193 0.00434
In8 0.00072 -0.00022 -0.00283
In9 0.00075 -0.00019 0.00307
In10 0.00184 -0.00234 -0.00216
In11 -0.00135 -0.00055 -0.00036
In12 0.00024 -0.00003 -0.00152
In13 -0.00102 -0.00113 -0.00273
In14 0.00040 0.00283 0.00358
In15 -0.00005 -0.00004 0.00228
In16 0.00037 0.00084 -0.00223

Si16 moved by -0.00113 -0.00077 0.01494
Si1 0.00053 -0.00115 -0.00308
Si2 -0.00086 0.00125 -0.00362
Si3 0.00045 -0.00048 -0.00194
Si4 -0.00141 -0.00064 -0.00442
Si5 0.01078 0.00351 0.00733
Si6 -0.00087 0.00096 0.00140
Si7 0.00179 -0.00209 0.00117
Si8 -0.00471 -0.00320 0.01000
Si9 -0.00064 0.00208 0.00746
Si10 0.00080 0.00049 0.00183
Si11 0.00052 -0.00109 0.00145
Si12 0.00145 -0.00148 -0.00157
Si13 -0.00029 -0.00030 -0.00240
Si14 -0.00154 0.00087 -0.00450
Si15 0.00138 -0.00188 -0.00178
Si16 0.01055 0.00706 -0.14615
Si17 -0.00146 -0.01477 0.00953
Si18 -0.00097 0.00188 0.00278
Si19 0.00137 -0.00078 0.00124
Si20 0.00174 0.00528 0.00873
Si21 0.00257 -0.00349 0.00978
Si22 -0.00046 -0.00127 0.00115
Si23 -0.00044 0.00042 0.00001
Si24 -0.00069 -0.00019 -0.00403
Ni1 0.00051 0.00020 0.00686
Ni2 0.00112 -0.00073 0.00079
Ni3 0.00075 0.00023 -0.00123
Ni4 -0.00066 0.00147 -0.00015
Ni5 0.00061 -0.00018 -0.00083
Ni6 -0.00117 0.01263 0.01296
Ni7 -0.00086 -0.00005 0.00226
Ni8 -0.00070 -0.00261 -0.00380
Ni9 0.00047 -0.00044 0.00028
Ni10 0.00011 -0.00138 -0.00059
Ni11 0.00064 -0.00023 0.00334
Ni12 -0.00069 0.00130 -0.00049
Ni13 -0.00373 0.00272 0.00310
Ni14 0.00097 0.00058 0.00005
Ni15 0.01309 -0.01123 0.03966
Ni16 -0.00911 0.00794 0.02435
Ni17 0.00060 -0.00043 -0.00277
Ni18 -0.01831 -0.00540 0.01541
Ni19 -0.00006 -0.00027 -0.00008
Ni20 -0.00022 0.00068 -0.00218
Ni21 -0.00070 0.00102 0.00039
Ni22 -0.00194 0.00038 -0.00027
Ni23 0.00063 0.00069 -0.00217
Ni24 -0.00133 0.00041 -0.00118
In1 0.00191 0.00037 0.00456
In2 0.00077 -0.00087 0.00442
In3 0.00008 -0.00345 0.00008
In4 -0.00004 -0.00182 -0.00503
In5 0.00017 0.00140 -0.00154
In6 0.00015 0.00292 0.00243
In7 0.00045 0.00195 0.00430
In8 0.00074 -0.00011 -0.00306
In9 -0.00024 -0.00150 0.00512
In10 -0.00216 0.00099 0.00559
In11 -0.00149 -0.00050 -0.00045
In12 0.00031 0.00003 -0.00161
In13 -0.00084 -0.00140 -0.00251
In14 0.00052 0.00276 0.00353
In15 -0.00013 -0.00002 0.00226
In16 0.00020 0.00090 -0.00218

Si16 moved by 0.00113 0.00077 -0.01494
Si1 0.00150 -0.00075 0.00615
Si2 -0.00094 0.00137 -0.00420
Si3 0.00054 -0.00062 -0.00207
Si4 -0.00074 0.00222 0.00429
Si5 -0.00942 -0.00555 -0.00473
Si6 -0.00115 0.00129 -0.00084
Si7 0.00174 -0.00206 0.00099
Si8 0.00238 0.00609 -0.00329
Si9 0.00284 -0.00064 -0.00198
Si10 0.00067 0.00051 0.00185
Si11 0.00044 -0.00106 0.00145
Si12 0.00220 -0.00159 -0.00233
Si13 0.00229 -0.00129 0.00589
Si14 -0.00157 0.00093 -0.00533
Si15 0.00142 -0.00193 -0.00196
Si16 -0.01258 -0.00580 0.14175
Si17 0.00105 0.01512 -0.00626
Si18 -0.00030 0.00123 -0.00140
Si19 0.00131 -0.00065 0.00127
Si20 -0.00556 -0.00331 -0.00332
Si21 -0.00281 0.00118 -0.00391
Si22 -0.00047 -0.00122 0.00119
Si23 -0.00033 0.00043 0.00006
Si24 -0.00013 -0.00092 -0.00487
Ni1 -0.00061 0.00075 -0.00627
Ni2 0.00090 -0.00018 0.00207
Ni3 -0.00060 0.00166 -0.00263
Ni4 0.00151 -0.00070 -0.00079
Ni5 0.00068 -0.00026 -0.00117
Ni6 0.00022 -0.01292 -0.01134
Ni7 -0.00076 -0.00006 0.00191
Ni8 -0.00071 -0.00207 -0.00475
Ni9 0.00060 -0.00041 0.00035
Ni10 0.00010 -0.00134 -0.00013
Ni11 0.00062 -0.00029 0.00328
Ni12 -0.00076 0.00139 -0.00059
Ni13 0.00210 -0.00225 -0.00085
Ni14 0.00039 0.00059 0.00114
Ni15 -0.01185 0.01030 -0.04229
Ni16 0.00903 -0.00701 -0.02258
Ni17 0.00068 -0.00032 0.00041
Ni18 0.01759 0.00550 -0.01496
Ni19 -0.00013 -0.00027 -0.00024
Ni20 -0.00021 0.00103 -0.00436
Ni21 -0.00066 0.00082 0.00056
Ni22 -0.00177 0.00023 0.00037
Ni23 0.00086 0.00076 -0.00159
Ni24 -0.00134 0.00044 -0.00114
In1 -0.00079 -0.00157 -0.00091
In2 -0.00084 0.00119 -0.00262
In3 0.00015 -0.00346 0.00017
In4 -0.00014 -0.00179 -0.00483
In5 0.00006 0.00139 -0.00159
In6 0.00000 0.00303 0.00228
In7 0.00053 0.00196 0.00448
In8 0.00073 -0.00015 -0.00269
In9 0.00095 0.00177 -0.00134
In10 0.00248 -0.00239 -0.00456
In11 -0.00123 -0.00064 -0.00033
In12 0.00021 0.00004 -0.00140
In13 -0.00104 -0.00102 -0.00282
In14 0.00035 0.00281 0.00368
In15 0.00003 -0.00010 0.00220
In16 0.00031 0.00061 -0.00248

Si17 moved by 0.01500 0.00000 0.00006
Si1 0.00112 -0.00388 -0.00659
Si2 -0.00093 0.00147 -0.00359
Si3 0.00057 -0.00052 -0.00182
Si4 0.03288 0.00949 0.01374
Si5 0.01499 0.00183 0.00211
Si6 0.00032 0.00152 0.00306
Si7 0.00166 -0.00199 0.00110
Si8 -0.00108 0.00207 0.00407
Si9 0.00110 0.00078 0.00234
Si10 0.00075 0.00048 0.00184
Si11 0.00047 -0.00111 0.00139
Si12 0.00175 -0.00179 -0.00188
Si13 0.00498 0.00119 0.00245
Si14 -0.00151 0.00105 -0.00486
Si15 0.00130 -0.00211 -0.00225
Si16 -0.00513 -0.00031 -0.00146
Si17 -0.17179 0.01835 0.01369
Si18 0.00039 0.00189 -0.00120
Si19 0.00138 -0.00073 0.00127
Si20 -0.00201 0.00136 0.00253
Si21 -0.00010 -0.00127 0.00286
Si22 -0.00038 -0.00127 0.00107
Si23 -0.00030 0.00042 0.00002
Si24 -0.00035 -0.00039 -0.00455
Ni1 0.04163 0.01430 -0.01596
Ni2 0.00175 0.00003 0.00215
Ni3 0.00025 -0.00047 -0.00342
Ni4 0.00071 0.00040 0.00017
Ni5 -0.00114 -0.00114 -0.00037
Ni6 0.01251 -0.01154 0.00294
Ni7 -0.00076 0.00002 0.00234
Ni8 -0.00035 -0.00255 -0.00339
Ni9 0.00066 -0.00038 0.00032
Ni10 -0.00010 -0.00131 -0.00063
Ni11 0.00055 -0.00024 0.00334
Ni12 -0.00072 0.00126 -0.00065
Ni13 0.00246 0.00805 0.00029
Ni14 0.00075 0.00016 -0.00013
Ni15 0.00021 -0.00049 -0.00315
Ni16 0.00177 -0.00015 -0.00097
Ni17 0.00160 0.00027 -0.00182
Ni18 0.04367 -0.03608 0.00293
Ni19 -0.00011 -0.00024 0.00009
Ni20 -0.00066 0.00108 -0.00351
Ni21 -0.00067 0.00089 0.00060
Ni22 -0.00158 0.00046 0.00004
Ni23 0.00084 0.00084 -0.00200
Ni24 -0.00137 0.00052 -0.00117
In1 0.00161 -0.00200 0.00371
In2 0.01685 0.00447 0.01301
In3 0.00006 -0.00344 0.00011
In4 -0.00010 -0.00179 -0.00496
In5 0.00016 0.00144 -0.00165
In6 0.00005 0.00294 0.00235
In7 0.00050 0.00199 0.00430
In8 0.00073 -0.00016 -0.00277
In9 0.00155 -0.00235 -0.01532
In10 -0.00198 -0.00314 -0.00105
In11 -0.00141 -0.00055 -0.00039
In12 0.00032 0.00005 -0.00155
In13 -0.00092 -0.00114 -0.00270
In14 0.00046 0.00275 0.00363
In15 -0.00009 -0.00007 0.00223
In16 0.00023 0.00079 -0.00234

Si17 moved by -0.01500 0.00000 -0.00006
Si1 0.00098 0.00200 0.00980
Si2 -0.00086 0.00115 -0.00423
Si3 0.00041 -0.00059 -0.00217
Si4 -0.03350 -0.00738 -0.01287
Si5 -0.01333 -0.00384 0.00038
Si6 -0.00236 0.00073 -0.00256
Si7 0.00187 -0.00216 0.00106
Si8 -0.00116 0.00092 0.00256
Si9 0.00118 0.00061 0.00303
Si10 0.00072 0.00053 0.00184
Si11 0.00049 -0.00104 0.00152
Si12 0.00189 -0.00128 -0.00202
Si13 -0.00304 -0.00291 0.00125
Si14 -0.00161 0.00076 -0.00498
Si15 0.00150 -0.00167 -0.00150
Si16 0.00403 0.00214 0.00181
Si17 0.17202 -0.01621 -0.01236
Si18 -0.00165 0.00119 0.00264
Si19 0.00129 -0.00069 0.00124
Si20 -0.00191 0.00050 0.00284
Si21 -0.00022 -0.00097 0.00284
Si22 -0.00055 -0.00122 0.00126
Si23 -0.00047 0.00042 0.00005
Si24 -0.00046 -0.00073 -0.00436
Ni1 -0.04468 -0.01441 0.01804
Ni2 0.00028 -0.00093 0.00072
Ni3 -0.00011 0.00236 -0.00044
Ni4 0.00012 0.00031 -0.00119
Ni5 0.00246 0.00069 -0.00163
Ni6 -0.01446 0.01281 -0.00118
Ni7 -0.00085 -0.00014 0.00183
Ni8 -0.00105 -0.00213 -0.00518
Ni9 0.00041 -0.00047 0.00031
Ni10 0.00031 -0.00141 -0.00009
Ni11 0.00070 -0.00028 0.00329
Ni12 -0.00075 0.00143 -0.00043
Ni13 -0.00398 -0.00796 0.00161
Ni14 0.00062 0.00100 0.00134
Ni15 -0.00035 0.00069 -0.00233
Ni16 -0.00074 0.00011 0.00068
Ni17 -0.00035 -0.00100 -0.00057
Ni18 -0.04294 0.03338 -0.00205
Ni19 -0.00008 -0.00030 -0.00042
Ni20 0.00023 0.00064 -0.00301
Ni21 -0.00070 0.00095 0.00035
Ni22 -0.00213 0.00014 0.00006
Ni23 0.00068 0.00062 -0.00175
Ni24 -0.00130 0.00034 -0.00115
In1 -0.00046 0.00082 -0.00001
In2 -0.01743 -0.00430 -0.01181
In3 0.00017 -0.00347 0.00013
In4 -0.00008 -0.00182 -0.00489
In5 0.00007 0.00134 -0.00148
In6 0.00009 0.00301 0.00235
In7 0.00048 0.00193 0.00448
In8 0.00073 -0.00010 -0.00298
In9 -0.00094 0.00258 0.01909
In10 0.00217 0.00166 0.00223
In11 -0.00131 -0.00060 -0.00039
In12 0.00021 0.00002 -0.00146
In13 -0.00095 -0.00128 -0.00264
In14 0.00042 0.00281 0.00358
In15 -0.00001 -0.00005 0.00223
In16 0.00028 0.00072 -0.00231

Si17 moved by -0.00337 0.01462 -0.00001
Si1 -0.00170 -0.00162 0.00963
Si2 -0.00077 0.00136 -0.00396
Si3 0.00047 -0.00046 -0.00216
Si4 -0.00143 -0.00402 0.00152
Si5 0.00045 0.01346 0.00045
Si6 -0.00091 0.00217 0.00225
Si7 0.00172 -0.00205 0.00107
Si8 -0.00062 0.00173 0.00254
Si9 0.00099 0.00070 0.00261
Si10 0.00068 0.00052 0.00184
Si11 0.00043 -0.00102 0.00142
Si12 0.00159 -0.00172 -0.00190
Si13 0.00217 0.00352 0.00128
Si14 -0.00142 0.00088 -0.00523
Si15 0.00125 -0.00203 -0.00152
Si16 0.00004 0.03309 -0.01189
Si17 0.05419 -0.16212 -0.01312
Si18 -0.00051 0.00294 -0.00206
Si19 0.00143 -0.00079 0.00121
Si20 -0.00160 0.00099 0.00285
Si21 -0.00004 -0.00115 0.00314
Si22 -0.00048 -0.00117 0.00123
Si23 -0.00036 0.00045 0.00006
Si24 -0.00029 -0.00048 -0.00449
Ni1 0.00720 0.00569 0.00081
Ni2 0.00133 0.00037 0.00071
Ni3 -0.00050 0.00103 -0.00149
Ni4 0.00006 0.00158 0.00037
Ni5 0.00101 0.00088 -0.00032
Ni6 -0.01597 0.01072 -0.00113
Ni7 -0.00070 -0.00001 0.00181
Ni8 -0.00040 -0.00272 -0.00403
Ni9 0.00058 -0.00031 0.00031
Ni10 0.00018 -0.00154 -0.00011
Ni11 0.00067 -0.00036 0.00334
Ni12 -0.00066 0.00134 -0.00051
Ni13 0.00356 0.04611 0.01854
Ni14 0.00028 0.00058 0.00127
Ni15 -0.00151 -0.00004 -0.00127
Ni16 0.00048 0.00032 -0.00082
Ni17 0.00014 -0.00236 -0.00189
Ni18 -0.04291 0.03351 -0.00205
Ni19 -0.00012 -0.00028 -0.00035
Ni20 -0.00050 0.00115 -0.00416
Ni21 -0.00072 0.00093 0.00032
Ni22 -0.00177 0.00062 0.00011
Ni23 0.00087 0.00087 -0.00167
Ni24 -0.00141 0.00042 -0.00101
In1 -0.00104 0.00013 -0.00003
In2 -0.00179 -0.00246 0.00257
In3 0.00011 -0.00349 0.00019
In4 -0.00015 -0.00177 -0.00492
In5 0.00023 0.00143 -0.00149
In6 0.00008 0.00296 0.00237
In7 0.00048 0.00198 0.00436
In8 0.00071 -0.00014 -0.00297
In9 -0.00246 0.00082 0.01921
In10 0.00058 0.01716 -0.01192
In11 -0.00131 -0.00053 -0.00034
In12 0.00028 0.00000 -0.00146
In13 -0.00094 -0.00119 -0.00262
In14 0.00045 0.00278 0.00358
In15 -0.00004 -0.00012 0.00225
In16 0.00032 0.00075 -0.00232

Si17 moved by 0.00337 -0.01462 0.00001
Si1 0.00375 -0.00031 -0.00643
Si2 -0.00102 0.00126 -0.00386
Si3 0.00052 -0.00064 -0.00183
Si4 -0.00096 0.00546 -0.00175
Si5 0.00125 -0.01541 0.00204
Si6 -0.00109 0.00008 -0.00169
Si7 0.00181 -0.00210 0.00109
Si8 -0.00162 0.00127 0.00409
Si9 0.00128 0.00069 0.00276
Si10 0.00079 0.00048 0.00184
Si11 0.00054 -0.00113 0.00148
Si12 0.00206 -0.00135 -0.00200
Si13 -0.00008 -0.00503 0.00242
Si14 -0.00169 0.00092 -0.00460
Si15 0.00153 -0.00177 -0.00222
Si16 -0.00139 -0.03309 0.01330
Si17 -0.05677 0.16072 0.01450
Si18 -0.00076 0.00018 0.00344
Si19 0.00124 -0.00064 0.00129
Si20 -0.00232 0.00088 0.00252
Si21 -0.00027 -0.00109 0.00256
Si22 -0.00046 -0.00132 0.00110
Si23 -0.00041 0.00040 0.00002
Si24 -0.00052 -0.00064 -0.00442
Ni1 -0.00742 -0.00437 -0.00042
Ni2 0.00069 -0.00129 0.00216
Ni3 0.00065 0.00087 -0.00240
Ni4 0.00079 -0.00082 -0.00139
Ni5 0.00027 -0.00131 -0.00164
Ni6 0.01374 -0.00981 0.00289
Ni7 -0.00091 -0.00010 0.00236
Ni8 -0.00100 -0.00196 -0.00453
Ni9 0.00048 -0.00054 0.00032
Ni10 0.00003 -0.00117 -0.00062
Ni11 0.00058 -0.00016 0.00329
Ni12 -0.00081 0.00134 -0.00056
Ni13 -0.00436 -0.04296 -0.01497
Ni14 0.00108 0.00058 -0.00006
Ni15 0.00138 0.00025 -0.00418
Ni16 0.00059 -0.00033 0.00054
Ni17 0.00113 0.00160 -0.00054
Ni18 0.04413 -0.03563 0.00293
Ni19 -0.00007 -0.00025 0.00002
Ni20 0.00008 0.00057 -0.00237
Ni21 -0.00064 0.00091 0.00063
Ni22 -0.00195 0.00000 -0.00002
Ni23 0.00064 0.00058 -0.00207
Ni24 -0.00127 0.00045 -0.00132
In1 0.00220 -0.00129 0.00372
In2 0.00189 0.00282 -0.00066
In3 0.00012 -0.00342 0.00006
In4 -0.00004 -0.00184 -0.00493
In5 0.00000 0.00135 -0.00164
In6 0.00006 0.00299 0.00233
In7 0.00050 0.00194 0.00442
In8 0.00075 -0.00012 -0.00277
In9 0.00312 -0.00051 -0.01545
In10 -0.00035 -0.01794 0.01238
In11 -0.00141 -0.00062 -0.00044
In12 0.00025 0.00007 -0.00155
In13 -0.00093 -0.00123 -0.00272
In14 0.00042 0.00278 0.00363
In15 -0.00006 0.00000 0.00222
In16 0.00019 0.00076 -0.00234

Si17 moved by -0.00113 -0.00077 0.01494
Si1 -0.00669 0.00557 0.02259
Si2 -0.00061 0.00082 -0.00413
Si3 0.00099 -0.00099 -0.00091
Si4 0.01317 0.00549 0.00592
Si5 0.00042 -0.00256 -0.00076
Si6 0.00145 0.00365 0.00228
Si7 0.00164 -0.00181 0.00072
Si8 -0.00184 0.00197 0.00381
Si9 0.00072 0.00075 0.00325
Si10 0.00083 0.00047 0.00198
Si11 0.00039 -0.00114 0.00145
Si12 0.00205 -0.00167 -0.00225
Si13 0.00123 -0.00173 0.00501
Si14 -0.00104 0.00074 -0.00515
Si15 -0.00003 -0.00068 0.00015
Si16 -0.00142 -0.01837 0.00792
Si17 0.02546 -0.00402 -0.09875
Si18 -0.00274 -0.00172 0.00332
Si19 0.00101 -0.00065 0.00092
Si20 -0.00143 0.00039 0.00363
Si21 -0.00027 -0.00072 0.00332
Si22 -0.00038 -0.00136 0.00136
Si23 -0.00036 0.00048 0.00018
Si24 -0.00047 -0.00056 -0.00412
Ni1 -0.02043 -0.00754 0.01036
Ni2 0.00051 -0.00024 0.00322
Ni3 0.00021 0.00223 -0.00273
Ni4 0.00182 0.00278 0.00256
Ni5 0.00134 0.00003 -0.00507
Ni6 -0.00433 0.00336 -0.00074
Ni7 -0.00048 -0.00028 0.00181
Ni8 -0.00036 -0.00316 -0.00381
Ni9 0.00030 -0.00023 0.00045
Ni10 0.00022 -0.00147 -0.00004
Ni11 0.00049 -0.00014 0.00333
Ni12 -0.00075 0.00133 -0.00075
Ni13 0.00154 0.01394 0.00871
Ni14 0.00127 0.00008 -0.00327
Ni15 -0.00109 -0.00023 -0.00375
Ni16 -0.00156 -0.00212 0.00303
Ni17 0.00050 -0.00085 -0.00520
Ni18 -0.00573 0.00378 -0.00076
Ni19 0.00004 -0.00036 0.00015
Ni20 0.00065 0.00068 -0.00264
Ni21 -0.00073 0.00093 0.00040
Ni22 -0.00180 0.00023 0.00030
Ni23 0.00043 0.00100 -0.00233
Ni24 -0.00129 0.00043 -0.00142
In1 0.00194 -0.00163 0.00266
In2 0.01006 0.00486 0.00532
In3 0.00017 -0.00341 0.00026
In4 -0.00007 -0.00175 -0.00496
In5 0.00024 0.00131 -0.00146
In6 0.00027 0.00292 0.00231
In7 0.00043 0.00201 0.00429
In8 0.00078 -0.00011 -0.00307
In9 -0.01311 0.01101 0.03503
In10 -0.00200 -0.01333 0.00676
In11 -0.00144 -0.00052 -0.00020
In12 0.00017 0.00004 -0.00151
In13 -0.00085 -0.00134 -0.00261
In14 0.00049 0.00272 0.00368
In15 -0.00007 -0.00003 0.00224
In16 0.00013 0.00069 -0.00230

Si17 moved by 0.00113 0.00077 -0.01494
Si1 0.00817 -0.00698 -0.01842
Si2 -0.00118 0.00180 -0.00369
Si3 -0.00001 -0.00010 -0.00307
Si4 -0.01497 -0.00392 -0.00622
Si5 0.00121 0.00061 0.00330
Si6 -0.00351 -0.00143 -0.00180
Si7 0.00189 -0.00234 0.00144
Si8 -0.00039 0.00103 0.00283
Si9 0.00153 0.00064 0.00211
Si10 0.00064 0.00053 0.00171
Si11 0.00056 -0.00101 0.00145
Si12 0.00159 -0.00140 -0.00164
Si13 0.00073 0.00014 -0.00144
Si14 -0.00207 0.00105 -0.00469
Si15 0.00281 -0.00312 -0.00387
Si16 0.00035 0.01930 -0.00753
Si17 -0.02541 0.00420 0.10362
Si18 0.00150 0.00488 -0.00198
Si19 0.00167 -0.00078 0.00159
Si20 -0.00243 0.00142 0.00182
Si21 -0.00005 -0.00151 0.00238
Si22 -0.00056 -0.00113 0.00098
Si23 -0.00042 0.00037 -0.00011
Si24 -0.00034 -0.00056 -0.00476
Ni1 0.01914 0.00827 -0.00972
Ni2 0.00152 -0.00067 -0.00037
Ni3 -0.00001 -0.00031 -0.00113
Ni4 -0.00095 -0.00202 -0.00360
Ni5 -0.00003 -0.00047 0.00306
Ni6 0.00370 -0.00343 0.00227
Ni7 -0.00114 0.00017 0.00234
Ni8 -0.00104 -0.00152 -0.00476
Ni9 0.00076 -0.00061 0.00017
Ni10 0.00000 -0.00126 -0.00066
Ni11 0.00077 -0.00038 0.00330
Ni12 -0.00071 0.00136 -0.00033
Ni13 -0.00283 -0.01322 -0.00670
Ni14 0.00010 0.00108 0.00449
Ni15 0.00096 0.00037 -0.00170
Ni16 0.00259 0.00206 -0.00335
Ni17 0.00077 0.00009 0.00275
Ni18 0.00359 -0.00371 0.00160
Ni19 -0.00023 -0.00017 -0.00049
Ni20 -0.00107 0.00103 -0.00389
Ni21 -0.00063 0.00092 0.00055
Ni22 -0.00190 0.00038 -0.00020
Ni23 0.00108 0.00046 -0.00144
Ni24 -0.00138 0.00042 -0.00091
In1 -0.00077 0.00045 0.00105
In2 -0.01033 -0.00460 -0.00352
In3 0.00007 -0.00350 -0.00001
In4 -0.00011 -0.00186 -0.00489
In5 -0.00001 0.00148 -0.00166
In6 -0.00013 0.00303 0.00239
In7 0.00055 0.00190 0.00448
In8 0.00069 -0.00015 -0.00268
In9 0.01470 -0.01155 -0.03325
In10 0.00218 0.01239 -0.00580
In11 -0.00128 -0.00063 -0.00057
In12 0.00036 0.00003 -0.00151
In13 -0.00102 -0.00108 -0.00273
In14 0.00039 0.00284 0.00353
In15 -0.00002 -0.00009 0.00222
In16 0.00038 0.00082 -0.00236

Si18 moved by 0.01500 0.00000 0.00006
Si1 0.00096 -0.00076 0.00186
Si2 -0.00115 -0.00119 -0.01116
Si3 0.03281 0.00764 0.01089
Si4 -0.00100 0.00080 0.00011
Si5 0.00205 -0.00047 0.00394
Si6 0.01313 0.00423 0.00106
Si7 0.00184 -0.00178 0.00164
Si8 -0.00117 0.00155 0.00336
Si9 0.00118 0.00066 0.00265
Si10 0.00048 0.00082 0.00134
Si11 0.00040 -0.00146 0.00152
Si12 0.00180 -0.00158 -0.00205
Si13 0.00106 -0.00066 0.00183
Si14 0.00270 0.00311 -0.00425
Si15 -0.00313 -0.00289 -0.00382
Si16 -0.00070 0.00056 -0.00013
Si17 0.00081 0.00024 -0.00039
Si18 -0.17290 0.01247 0.01455
Si19 0.00142 -0.00009 0.00094
Si20 -0.00192 0.00088 0.00264
Si21 -0.00015 -0.00115 0.00276
Si22 -0.00021 -0.00168 0.00112
Si23 -0.00035 0.00071 0.00004
Si24 -0.00040 -0.00056 -0.00441
Ni1 0.00052 0.00104 0.00117
Ni2 0.04859 0.01595 -0.01760
Ni3 0.00025 0.00101 -0.00199
Ni4 0.00018 0.00036 -0.00070
Ni5 0.01354 -0.01195 0.00058
Ni6 -0.00222 -0.00086 0.00150
Ni7 -0.00049 -0.00018 0.00287
Ni8 -0.00063 -0.00233 -0.00399
Ni9 0.00106 -0.00223 -0.00110
Ni10 0.00055 -0.00135 0.00048
Ni11 0.00062 -0.00006 0.00323
Ni12 -0.00055 0.00132 -0.00016
Ni13 -0.00075 -0.00022 0.00026
Ni14 0.00367 0.00944 0.00052
Ni15 0.00002 0.00004 -0.00264
Ni16 0.00078 0.00016 -0.00011
Ni17 0.04138 -0.03280 0.00160
Ni18 0.00014 0.00044 -0.00007
Ni19 -0.00055 -0.00008 -0.00044
Ni20 -0.00020 0.00088 -0.00306
Ni21 -0.00089 0.00057 0.00031
Ni22 -0.00058 0.00015 -0.00076
Ni23 0.00071 0.00077 -0.00188
Ni24 -0.00124 0.00052 -0.00125
In1 0.01773 0.00380 0.01459
In2 0.00103 -0.00129 0.00280
In3 0.00010 -0.00351 0.00012
In4 -0.00008 -0.00177 -0.00490
In5 0.00011 0.00142 -0.00163
In6 0.00007 0.00291 0.00237
In7 0.00054 0.00201 0.00441
In8 0.00075 -0.00020 -0.00281
In9 -0.00184 -0.00203 0.00033
In10 0.00161 -0.00326 -0.01698
In11 -0.00136 -0.00050 -0.00048
In12 0.00024 -0.00001 -0.00158
In13 -0.00099 -0.00115 -0.00265
In14 0.00038 0.00278 0.00352
In15 -0.00001 0.00000 0.00225
In16 0.00025 0.00079 -0.00219

Si18 moved by -0.01500 0.00000 -0.00006
Si1 0.00106 -0.00111 0.00131
Si2 -0.00072 0.00383 0.00331
Si3 -0.03335 -0.00932 -0.01593
Si4 -0.00114 0.00075 -0.00027
Si5 -0.00039 -0.00148 -0.00139
Si6 -0.01516 -0.00192 -0.00049
Si7 0.00169 -0.00237 0.00053
Si8 -0.00107 0.00145 0.00329
Si9 0.00108 0.00074 0.00272
Si10 0.00098 0.00018 0.00234
Si11 0.00056 -0.00070 0.00138
Si12 0.00185 -0.00149 -0.00186
Si13 0.00092 -0.00093 0.00177
Si14 -0.00576 -0.00118 -0.00570
Si15 0.00588 -0.00118 0.00015
Si16 -0.00044 0.00099 0.00056
Si17 -0.00123 -0.00046 0.00366
Si18 0.17085 -0.01181 -0.01106
Si19 0.00128 -0.00134 0.00156
Si20 -0.00199 0.00098 0.00273
Si21 -0.00016 -0.00109 0.00294
Si22 -0.00072 -0.00081 0.00121
Si23 -0.00042 0.00014 0.00004
Si24 -0.00042 -0.00055 -0.00449
Ni1 -0.00093 0.00012 -0.00064
Ni2 -0.04379 -0.01553 0.01884
Ni3 -0.00009 0.00087 -0.00192
Ni4 0.00068 0.00039 -0.00030
Ni5 -0.01118 0.01039 -0.00264
Ni6 0.00136 0.00095 0.00021
Ni7 -0.00112 0.00006 0.00130
Ni8 -0.00076 -0.00235 -0.00456
Ni9 0.00003 0.00137 0.00168
Ni10 -0.00032 -0.00132 -0.00119
Ni11 0.00063 -0.00047 0.00341
Ni12 -0.00091 0.00137 -0.00092
Ni13 -0.00067 0.00053 0.00178
Ni14 -0.00218 -0.00803 0.00084
Ni15 -0.00015 0.00016 -0.00285
Ni16 0.00026 -0.00020 -0.00016
Ni17 -0.04241 0.03436 -0.00414
Ni18 -0.00175 -0.00078 0.00083
Ni19 0.00035 -0.00045 0.00010
Ni20 -0.00023 0.00084 -0.00347
Ni21 -0.00045 0.00125 0.00062
Ni22 -0.00313 0.00046 0.00089
Ni23 0.00080 0.00068 -0.00187
Ni24 -0.00144 0.00035 -0.00107
In1 -0.01606 -0.00484 -0.01023
In2 -0.00109 0.00160 -0.00092
In3 0.00013 -0.00340 0.00012
In4 -0.00011 -0.00184 -0.00495
In5 0.00012 0.00137 -0.00150
In6 0.00007 0.00303 0.00233
In7 0.00045 0.00190 0.00437
In8 0.00072 -0.00005 -0.00294
In9 0.00257 0.00242 0.00347
In10 -0.00129 0.00193 0.01818
In11 -0.00136 -0.00065 -0.00030
In12 0.00028 0.00008 -0.00143
In13 -0.00088 -0.00127 -0.00269
In14 0.00050 0.00279 0.00369
In15 -0.00009 -0.00012 0.00221
In16 0.00026 0.00072 -0.00247

Si18 moved by -0.00337 0.01462 -0.00001
Si1 0.00117 -0.00092 0.00153
Si2 -0.00330 0.00058 0.00324
Si3 0.00065 -0.00503 -0.00014
Si4 -0.00106 0.00090 -0.00025
Si5 0.00094 0.00010 0.00328
Si6 -0.00124 0.01556 -0.00055
Si7 0.00215 -0.00196 0.00053
Si8 -0.00115 0.00153 0.00334
Si9 0.00110 0.00069 0.00274
Si10 0.00036 0.00080 0.00180
Si11 0.00027 -0.00142 0.00151
Si12 0.00180 -0.00146 -0.00191
Si13 0.00113 -0.00080 0.00148
Si14 -0.00054 0.00543 -0.00565
Si15 0.00249 0.03277 -0.01545
Si16 -0.00076 0.00064 0.00059
Si17 -0.00008 0.00126 -0.00101
Si18 0.05093 -0.16219 -0.01185
Si19 0.00189 -0.00050 0.00156
Si20 -0.00188 0.00084 0.00269
Si21 -0.00016 -0.00107 0.00293
Si22 -0.00028 -0.00155 0.00173
Si23 -0.00009 0.00054 -0.00007
Si24 -0.00036 -0.00058 -0.00444
Ni1 0.00006 0.00150 -0.00058
Ni2 0.00895 0.00434 0.00158
Ni3 0.00014 0.00109 -0.00198
Ni4 0.00052 0.00017 -0.00031
Ni5 -0.01231 0.00866 -0.00262
Ni6 -0.00008 0.00106 0.00137
Ni7 -0.00059 -0.00046 0.00235
Ni8 -0.00063 -0.00224 -0.00460
Ni9 0.00020 -0.00061 0.00046
Ni10 -0.00027 -0.00028 0.00059
Ni11 0.00057 -0.00024 0.00347
Ni12 -0.00079 0.00131 -0.00071
Ni13 -0.00107 0.00011 0.00177
Ni14 0.00493 0.04719 0.01833
Ni15 -0.00009 0.00017 -0.00288
Ni16 0.00059 0.00023 -0.00009
Ni17 -0.04281 0.03401 -0.00418
Ni18 -0.00122 -0.00207 -0.00017
Ni19 -0.00041 0.00007 -0.00120
Ni20 -0.00028 0.00078 -0.00344
Ni21 -0.00249 0.00141 0.00171
Ni22 -0.00178 0.00052 -0.00066
Ni23 0.00074 0.00072 -0.00175
Ni24 -0.00126 0.00050 -0.00098
In1 -0.00121 -0.00321 0.00335
In2 -0.00162 0.00086 -0.00091
In3 0.00008 -0.00339 0.00007
In4 -0.00012 -0.00186 -0.00490
In5 0.00011 0.00139 -0.00157
In6 0.00014 0.00299 0.00229
In7 0.00060 0.00205 0.00432
In8 0.00070 -0.00007 -0.00287
In9 0.00072 0.01743 -0.01016
In10 -0.00273 0.00004 0.01833
In11 -0.00131 -0.00064 -0.00037
In12 0.00031 0.00009 -0.00149
In13 -0.00092 -0.00129 -0.00264
In14 0.00039 0.00281 0.00368
In15 -0.00001 -0.00008 0.00215
In16 0.00031 0.00075 -0.00240

Si18 moved by 0.00337 -0.01462 0.00001
Si1 0.00086 -0.00095 0.00165
Si2 0.00147 0.00211 -0.01109
Si3 0.00059 0.00403 -0.00378
Si4 -0.00108 0.00064 0.00008
Si5 0.00068 -0.00206 -0.00078
Si6 -0.00084 -0.01330 0.00112
Si7 0.00138 -0.00219 0.00163
Si8 -0.00109 0.00147 0.00331
Si9 0.00116 0.00070 0.00263
Si10 0.00111 0.00021 0.00187
Si11 0.00069 -0.00073 0.00140
Si12 0.00185 -0.00161 -0.00200
Si13 0.00084 -0.00079 0.00211
Si14 -0.00268 -0.00370 -0.00431
Si15 0.00053 -0.03496 0.01070
Si16 -0.00036 0.00092 -0.00016
Si17 -0.00033 -0.00151 0.00434
Si18 -0.05001 0.16655 0.01532
Si19 0.00079 -0.00095 0.00094
Si20 -0.00203 0.00101 0.00267
Si21 -0.00015 -0.00117 0.00277
Si22 -0.00066 -0.00093 0.00060
Si23 -0.00068 0.00031 0.00014
Si24 -0.00046 -0.00053 -0.00447
Ni1 -0.00045 -0.00032 0.00111
Ni2 -0.00714 -0.00543 0.00144
Ni3 0.00002 0.00079 -0.00193
Ni4 0.00034 0.00058 -0.00069
Ni5 0.01494 -0.00989 0.00056
Ni6 -0.00074 -0.00098 0.00029
Ni7 -0.00103 0.00034 0.00182
Ni8 -0.00077 -0.00244 -0.00395
Ni9 0.00089 -0.00026 0.00015
Ni10 0.00048 -0.00244 -0.00128
Ni11 0.00069 -0.00028 0.00316
Ni12 -0.00067 0.00137 -0.00037
Ni13 -0.00036 0.00022 0.00027
Ni14 -0.00422 -0.04900 -0.01877
Ni15 -0.00004 0.00001 -0.00261
Ni16 0.00045 -0.00027 -0.00018
Ni17 0.04131 -0.03300 0.00165
Ni18 -0.00042 0.00176 0.00097
Ni19 0.00022 -0.00061 0.00088
Ni20 -0.00014 0.00094 -0.00309
Ni21 0.00114 0.00041 -0.00080
Ni22 -0.00197 0.00007 0.00077
Ni23 0.00077 0.00073 -0.00200
Ni24 -0.00141 0.00036 -0.00135
In1 0.00220 0.00198 0.00030
In2 0.00155 -0.00058 0.00278
In3 0.00016 -0.00352 0.00017
In4 -0.00006 -0.00175 -0.00495
In5 0.00012 0.00139 -0.00156
In6 0.00001 0.00296 0.00241
In7 0.00039 0.00186 0.00446
In8 0.00077 -0.00018 -0.00288
In9 -0.00003 -0.01774 0.01467
In10 0.00299 -0.00144 -0.01712
In11 -0.00140 -0.00051 -0.00041
In12 0.00022 -0.00002 -0.00152
In13 -0.00095 -0.00114 -0.00270
In14 0.00049 0.00275 0.00353
In15 -0.00009 -0.00004 0.00231
In16 0.00020 0.00077 -0.00225

Si18 moved by -0.00113 -0.00077 0.01494
Si1 0.00123 -0.00139 0.00147
Si2 -0.00664 0.00632 0.01461
Si3 0.01398 0.00404 0.00454
Si4 -0.00040 0.00022 0.00105
Si5 0.00342 0.00157 0.00323
Si6 -0.00136 -0.00042 -0.00192
Si7 0.00111 -0.00156 0.00188
Si8 -0.00105 0.00184 0.00291
Si9 0.00123 0.00063 0.00272
Si10 0.00076 0.00065 0.00256
Si11 0.00079 -0.00114 0.00116
Si12 0.00193 -0.00154 -0.00203
Si13 0.00150 -0.00086 0.00174
Si14 -0.00137 -0.00008 -0.00135
Si15 0.00033 -0.02036 0.00623
Si16 -0.00202 0.00197 0.00225
Si17 -0.00224 -0.00350 0.00434
Si18 0.02466 -0.00203 -0.10337
Si19 0.00158 -0.00099 0.00201
Si20 -0.00227 0.00093 0.00219
Si21 -0.00027 -0.00104 0.00301
Si22 -0.00066 -0.00126 0.00168
Si23 -0.00071 0.00031 -0.00022
Si24 -0.00046 -0.00061 -0.00445
Ni1 -0.00085 0.00086 0.00199
Ni2 -0.01978 -0.00880 0.01193
Ni3 -0.00009 0.00102 -0.00189
Ni4 0.00043 0.00033 -0.00025
Ni5 -0.00337 0.00326 -0.00225
Ni6 0.00025 0.00020 -0.00329
Ni7 -0.00063 -0.00079 0.00293
Ni8 -0.00050 -0.00253 -0.00442
Ni9 0.00062 0.00112 -0.00044
Ni10 0.00157 0.00102 0.00303
Ni11 0.00091 0.00002 0.00331
Ni12 -0.00054 0.00116 -0.00123
Ni13 -0.00001 -0.00036 -0.00290
Ni14 0.00296 0.01515 0.00877
Ni15 -0.00002 0.00005 -0.00274
Ni16 0.00044 0.00000 -0.00003
Ni17 -0.00327 0.00282 -0.00178
Ni18 -0.00100 -0.00062 -0.00365
Ni19 0.00064 -0.00024 0.00075
Ni20 -0.00004 0.00081 -0.00280
Ni21 -0.00160 0.00037 -0.00050
Ni22 -0.00426 -0.00193 0.00333
Ni23 0.00075 0.00070 -0.00211
Ni24 -0.00172 0.00065 -0.00162
In1 0.01101 0.00421 0.00629
In2 0.00119 -0.00090 0.00193
In3 0.00009 -0.00349 0.00016
In4 0.00004 -0.00181 -0.00499
In5 0.00012 0.00142 -0.00155
In6 0.00009 0.00307 0.00235
In7 0.00063 0.00199 0.00422
In8 0.00083 -0.00017 -0.00291
In9 -0.00162 -0.01336 0.00830
In10 -0.01474 0.01155 0.03692
In11 -0.00151 -0.00047 -0.00030
In12 0.00028 -0.00005 -0.00146
In13 -0.00101 -0.00121 -0.00273
In14 0.00056 0.00263 0.00361
In15 -0.00015 -0.00018 0.00202
In16 0.00026 0.00080 -0.00230

Si18 moved by 0.00113 0.00077 -0.01494
Si1 0.00078 -0.00048 0.00170
Si2 0.00532 -0.00410 -0.02335
Si3 -0.01334 -0.00518 -0.00842
Si4 -0.00173 0.00133 -0.00124
Si5 -0.00175 -0.00349 -0.00064
Si6 -0.00064 0.00268 0.00244
Si7 0.00241 -0.00259 0.00028
Si8 -0.00119 0.00116 0.00373
Si9 0.00103 0.00077 0.00264
Si10 0.00072 0.00035 0.00111
Si11 0.00017 -0.00102 0.00173
Si12 0.00172 -0.00153 -0.00188
Si13 0.00048 -0.00072 0.00185
Si14 -0.00173 0.00190 -0.00849
Si15 0.00241 0.01721 -0.00994
Si16 0.00089 -0.00041 -0.00185
Si17 0.00180 0.00321 -0.00097
Si18 -0.02632 0.00463 0.10307
Si19 0.00105 -0.00039 0.00042
Si20 -0.00163 0.00092 0.00317
Si21 -0.00004 -0.00120 0.00269
Si22 -0.00027 -0.00124 0.00065
Si23 -0.00007 0.00054 0.00027
Si24 -0.00034 -0.00051 -0.00446
Ni1 0.00044 0.00031 -0.00144
Ni2 0.02270 0.00833 -0.00917
Ni3 0.00026 0.00086 -0.00200
Ni4 0.00041 0.00043 -0.00077
Ni5 0.00447 -0.00355 0.00044
Ni6 -0.00110 -0.00012 0.00501
Ni7 -0.00098 0.00066 0.00123
Ni8 -0.00090 -0.00215 -0.00414
Ni9 0.00042 -0.00200 0.00101
Ni10 -0.00138 -0.00377 -0.00372
Ni11 0.00033 -0.00053 0.00333
Ni12 -0.00092 0.00153 0.00017
Ni13 -0.00142 0.00068 0.00492
Ni14 -0.00174 -0.01440 -0.00753
Ni15 -0.00010 0.00013 -0.00275
Ni16 0.00059 -0.00003 -0.00024
Ni17 0.00505 -0.00397 -0.00065
Ni18 -0.00062 0.00030 0.00447
Ni19 -0.00082 -0.00029 -0.00107
Ni20 -0.00039 0.00091 -0.00372
Ni21 0.00024 0.00152 0.00141
Ni22 0.00056 0.00255 -0.00319
Ni23 0.00075 0.00076 -0.00163
Ni24 -0.00096 0.00021 -0.00069
In1 -0.00965 -0.00535 -0.00252
In2 -0.00127 0.00121 -0.00006
In3 0.00015 -0.00341 0.00009
In4 -0.00022 -0.00180 -0.00487
In5 0.00012 0.00137 -0.00158
In6 0.00005 0.00288 0.00235
In7 0.00035 0.00193 0.00455
In8 0.00063 -0.00009 -0.00283
In9 0.00235 0.01322 -0.00428
In10 0.01404 -0.01207 -0.03368
In11 -0.00120 -0.00068 -0.00048
In12 0.00024 0.00012 -0.00155
In13 -0.00086 -0.00122 -0.00261
In14 0.00032 0.00293 0.00360
In15 0.00005 0.00006 0.00243
In16 0.00025 0.00071 -0.00236

Si19 moved by 0.01500 0.00000 0.00006
Si1 0.00096 -0.00094 0.00157
Si2 0.00763 0.00348 -0.00471
Si3 0.00013 0.00037 -0.00530
Si4 -0.00104 0.00086 -0.00004
Si5 0.00078 -0.00105 0.00126
Si6 -0.00096 0.00142 -0.00050
Si7 0.00577 0.00727 0.00117
Si8 -0.00112 0.00147 0.00329
Si9 0.00117 0.00071 0.00260
Si10 0.01078 -0.00142 0.00143
Si11 0.00420 0.00124 0.00157
Si12 0.00178 -0.00157 -0.00200
Si13 0.00103 -0.00082 0.00180
Si14 0.01084 -0.00221 -0.00997
Si15 0.00093 -0.00144 0.00161
Si16 -0.00064 0.00078 0.00024
Si17 -0.00016 -0.00001 0.00131
Si18 -0.00057 0.00214 0.00102
Si19 -0.13076 -0.06723 0.02112
Si20 -0.00199 0.00100 0.00272
Si21 -0.00017 -0.00119 0.00286
Si22 -0.00206 -0.00212 0.00019
Si23 0.00009 -0.00091 -0.00440
Si24 -0.00043 -0.00052 -0.00453
Ni1 -0.00018 0.00062 0.00012
Ni2 0.00115 -0.00146 0.00147
Ni3 0.00004 0.00096 -0.00202
Ni4 0.00050 0.00032 -0.00050
Ni5 0.00070 -0.00005 -0.00060
Ni6 -0.00035 0.00004 0.00086
Ni7 0.00803 0.00964 0.01416
Ni8 -0.00071 -0.00235 -0.00426
Ni9 0.04542 0.01483 -0.01594
Ni10 0.00231 0.00157 -0.00269
Ni11 -0.00010 -0.00027 0.00422
Ni12 -0.00076 0.00100 -0.00131
Ni13 -0.00078 0.00018 0.00110
Ni14 0.00053 0.00215 0.00011
Ni15 -0.00004 0.00016 -0.00276
Ni16 0.00055 -0.00007 -0.00010
Ni17 0.00139 -0.00040 -0.00085
Ni18 -0.00086 -0.00020 0.00055
Ni19 0.00841 0.01073 -0.01206
Ni20 -0.00017 0.00082 -0.00317
Ni21 -0.00099 0.00743 0.00404
Ni22 0.02899 0.00989 0.00947
Ni23 0.00082 0.00073 -0.00178
Ni24 -0.00129 0.00241 -0.00397
In1 0.00073 -0.00052 0.00170
In2 -0.00015 0.00009 0.00084
In3 0.00021 -0.00363 0.00025
In4 -0.00008 -0.00173 -0.00486
In5 0.00010 0.00138 -0.00162
In6 -0.00018 0.00257 0.00235
In7 0.00107 0.00222 0.00494
In8 0.00082 -0.00018 -0.00302
In9 0.00052 0.00028 0.00212
In10 0.00013 -0.00063 0.00056
In11 -0.00144 -0.00042 -0.00030
In12 0.00008 -0.00018 -0.00176
In13 -0.00099 -0.00111 -0.00259
In14 0.00056 0.00282 0.00351
In15 -0.00042 0.00020 0.00177
In16 0.00022 0.00085 -0.00224

Si19 moved by -0.01500 0.00000 -0.00006
Si1 0.00106 -0.00093 0.00161
Si2 -0.00945 -0.00114 -0.00290
Si3 0.00090 -0.00148 0.00131
Si4 -0.00110 0.00068 -0.00011
Si5 0.00086 -0.00090 0.00125
Si6 -0.00106 0.00083 0.00103
Si7 -0.00223 -0.01144 0.00096
Si8 -0.00112 0.00153 0.00336
Si9 0.00109 0.00068 0.00277
Si10 -0.00930 0.00237 0.00212
Si11 -0.00323 -0.00338 0.00129
Si12 0.00186 -0.00150 -0.00191
Si13 0.00095 -0.00077 0.00180
Si14 -0.01417 0.00451 0.00064
Si15 0.00183 -0.00237 -0.00535
Si16 -0.00050 0.00078 0.00019
Si17 -0.00026 -0.00023 0.00196
Si18 -0.00071 0.00097 0.00042
Si19 0.13419 0.06587 -0.02031
Si20 -0.00191 0.00086 0.00265
Si21 -0.00015 -0.00105 0.00284
Si22 0.00111 -0.00035 0.00218
Si23 -0.00091 0.00171 0.00442
Si24 -0.00038 -0.00059 -0.00437
Ni1 -0.00023 0.00056 0.00039
Ni2 0.00090 0.00055 0.00146
Ni3 0.00013 0.00093 -0.00190
Ni4 0.00036 0.00043 -0.00050
Ni5 0.00060 -0.00039 -0.00140
Ni6 -0.00049 0.00005 0.00083
Ni7 -0.00974 -0.01023 -0.01039
Ni8 -0.00068 -0.00233 -0.00430
Ni9 -0.04751 -0.01700 0.01806
Ni10 -0.00203 -0.00401 0.00188
Ni11 0.00133 -0.00027 0.00242
Ni12 -0.00071 0.00171 0.00020
Ni13 -0.00064 0.00014 0.00091
Ni14 0.00083 -0.00096 0.00112
Ni15 -0.00009 0.00003 -0.00274
Ni16 0.00049 0.00003 -0.00017
Ni17 -0.00011 -0.00035 -0.00156
Ni18 -0.00077 -0.00013 0.00024
Ni19 -0.00820 -0.01056 0.01106
Ni20 -0.00026 0.00090 -0.00335
Ni21 -0.00058 -0.00599 -0.00324
Ni22 -0.03017 -0.00837 -0.00828
Ni23 0.00070 0.00073 -0.00197
Ni24 -0.00143 -0.00147 0.00160
In1 0.00042 -0.00065 0.00203
In2 0.00009 0.00021 0.00101
In3 0.00002 -0.00328 -0.00002
In4 -0.00011 -0.00188 -0.00498
In5 0.00013 0.00141 -0.00152
In6 0.00032 0.00338 0.00235
In7 -0.00008 0.00169 0.00382
In8 0.00064 -0.00007 -0.00272
In9 0.00018 -0.00006 0.00175
In10 0.00009 -0.00068 0.00054
In11 -0.00128 -0.00073 -0.00047
In12 0.00045 0.00026 -0.00125
In13 -0.00089 -0.00131 -0.00275
In14 0.00032 0.00274 0.00371
In15 0.00032 -0.00032 0.00269
In16 0.00029 0.00066 -0.00242

Si19 moved by -0.00337 0.01462 -0.00001
Si1 0.00097 -0.00095 0.00155
Si2 -0.00071 0.00996 -0.00338
Si3 0.00093 -0.00075 -0.00569
Si4 -0.00100 0.00076 -0.00004
Si5 0.00088 -0.00091 0.00153
Si6 -0.00069 0.00123 0.00106
Si7 0.01043 0.00405 0.00153
Si8 -0.00116 0.00153 0.00342
Si9 0.00108 0.00063 0.00263
Si10 0.00023 -0.00126 0.00281
Si11 0.00239 0.00246 0.00106
Si12 0.00183 -0.00150 -0.00187
Si13 0.00100 -0.00078 0.00184
Si14 -0.00805 0.01211 0.00034
Si15 0.00237 -0.00223 0.00138
Si16 -0.00054 0.00074 0.00014
Si17 -0.00024 -0.00022 0.00177
Si18 -0.00004 0.00179 0.00042
Si19 -0.03369 -0.14141 -0.01634
Si20 -0.00188 0.00090 0.00267
Si21 -0.00012 -0.00104 0.00277
Si22 -0.00531 0.00777 0.00170
Si23 -0.00265 0.00012 0.00402
Si24 -0.00046 -0.00061 -0.00429
Ni1 -0.00018 0.00065 0.00037
Ni2 0.00265 -0.00015 0.00214
Ni3 0.00015 0.00095 -0.00187
Ni4 0.00033 0.00038 -0.00054
Ni5 0.00076 -0.00002 -0.00137
Ni6 -0.00047 0.00000 0.00061
Ni7 0.00691 0.00849 0.01250
Ni8 -0.00076 -0.00231 -0.00412
Ni9 0.00774 0.00081 -0.00390
Ni10 0.00309 0.03047 -0.00930
Ni11 0.00076 0.00028 0.00278
Ni12 -0.00167 0.00105 0.00012
Ni13 -0.00072 0.00011 0.00088
Ni14 -0.00046 0.00070 0.00067
Ni15 -0.00005 0.00008 -0.00271
Ni16 0.00044 0.00004 -0.00022
Ni17 0.00023 0.00028 -0.00139
Ni18 -0.00085 -0.00012 0.00048
Ni19 0.00824 0.01137 -0.01308
Ni20 -0.00024 0.00091 -0.00334
Ni21 0.00548 0.04714 0.01742
Ni22 0.00006 0.00258 0.00229
Ni23 0.00070 0.00072 -0.00188
Ni24 0.00050 0.00097 0.00095
In1 0.00069 -0.00035 0.00170
In2 -0.00006 -0.00001 0.00104
In3 0.00003 -0.00330 0.00005
In4 -0.00008 -0.00187 -0.00506
In5 0.00010 0.00150 -0.00149
In6 0.00025 0.00331 0.00238
In7 0.00067 0.00172 0.00498
In8 0.00072 -0.00004 -0.00289
In9 0.00037 0.00022 0.00193
In10 0.00017 -0.00057 0.00055
In11 -0.00131 -0.00067 -0.00042
In12 0.00040 0.00021 -0.00122
In13 -0.00088 -0.00136 -0.00278
In14 0.00060 0.00289 0.00373
In15 -0.00023 0.00000 0.00147
In16 0.00035 0.00057 -0.00251

Si19 moved by 0.00337 -0.01462 0.00001
Si1 0.00105 -0.00092 0.00162
Si2 -0.00082 -0.00725 -0.00423
Si3 0.00005 -0.00031 0.00169
Si4 -0.00114 0.00079 -0.00011
Si5 0.00076 -0.00104 0.00098
Si6 -0.00133 0.00103 -0.00053
Si7 -0.00688 -0.00820 0.00061
Si8 -0.00108 0.00147 0.00322
Si9 0.00119 0.00077 0.00275
Si10 0.00123 0.00227 0.00089
Si11 -0.00142 -0.00461 0.00180
Si12 0.00182 -0.00157 -0.00204
Si13 0.00098 -0.00081 0.00176
Si14 0.00442 -0.01021 -0.00969
Si15 0.00045 -0.00163 -0.00512
Si16 -0.00061 0.00082 0.00028
Si17 -0.00018 -0.00002 0.00151
Si18 -0.00123 0.00132 0.00102
Si19 0.03641 0.13960 0.01713
Si20 -0.00202 0.00096 0.00269
Si21 -0.00020 -0.00120 0.00293
Si22 0.00440 -0.01023 0.00049
Si23 0.00189 0.00073 -0.00395
Si24 -0.00036 -0.00050 -0.00461
Ni1 -0.00023 0.00051 0.00013
Ni2 -0.00064 -0.00077 0.00077
Ni3 0.00002 0.00093 -0.00205
Ni4 0.00052 0.00037 -0.00046
Ni5 0.00054 -0.00043 -0.00064
Ni6 -0.00036 0.00008 0.00108
Ni7 -0.00905 -0.00909 -0.00895
Ni8 -0.00064 -0.00237 -0.00444
Ni9 -0.00630 -0.00138 0.00436
Ni10 -0.00323 -0.03601 0.00973
Ni11 0.00049 -0.00081 0.00384
Ni12 0.00019 0.00164 -0.00123
Ni13 -0.00070 0.00021 0.00114
Ni14 0.00182 0.00046 0.00059
Ni15 -0.00007 0.00011 -0.00279
Ni16 0.00060 -0.00008 -0.00005
Ni17 0.00105 -0.00104 -0.00103
Ni18 -0.00078 -0.00021 0.00031
Ni19 -0.00799 -0.01171 0.01236
Ni20 -0.00019 0.00081 -0.00318
Ni21 -0.00629 -0.04221 -0.01501
Ni22 -0.00402 -0.00208 -0.00231
Ni23 0.00082 0.00073 -0.00186
Ni24 -0.00325 -0.00006 -0.00334
In1 0.00047 -0.00082 0.00202
In2 0.00000 0.00031 0.00081
In3 0.00020 -0.00361 0.00019
In4 -0.00011 -0.00174 -0.00479
In5 0.00013 0.00129 -0.00164
In6 -0.00010 0.00265 0.00232
In7 0.00031 0.00221 0.00380
In8 0.00074 -0.00022 -0.00286
In9 0.00033 0.00001 0.00195
In10 0.00004 -0.00074 0.00055
In11 -0.00141 -0.00048 -0.00036
In12 0.00013 -0.00014 -0.00178
In13 -0.00099 -0.00106 -0.00257
In14 0.00027 0.00266 0.00348
In15 0.00013 -0.00011 0.00298
In16 0.00016 0.00094 -0.00216

Si19 moved by -0.00113 -0.00077 0.01494
Si1 0.00104 -0.00097 0.00144
Si2 -0.00261 0.00142 -0.00238
Si3 -0.00089 -0.00231 0.00453
Si4 -0.00112 0.00074 0.00002
Si5 0.00084 -0.00094 0.00091
Si6 -0.00049 0.00067 0.00118
Si7 0.00050 -0.00325 -0.00237
Si8 -0.00119 0.00160 0.00339
Si9 0.00108 0.00064 0.00256
Si10 -0.00014 0.00136 -0.00075
Si11 -0.00022 -0.00152 0.00478
Si12 0.00173 -0.00145 -0.00169
Si13 0.00106 -0.00081 0.00174
Si14 -0.00710 0.00478 0.00037
Si15 0.00251 -0.00014 0.00367
Si16 -0.00063 0.00086 0.00020
Si17 -0.00019 -0.00016 0.00132
Si18 -0.00098 0.00173 0.00152
Si19 0.03584 0.00017 -0.08830
Si20 -0.00194 0.00089 0.00285
Si21 -0.00012 -0.00104 0.00279
Si22 -0.00081 -0.00201 -0.00089
Si23 -0.00812 0.00592 0.01719
Si24 -0.00033 -0.00072 -0.00433
Ni1 -0.00021 0.00054 0.00027
Ni2 0.00145 -0.00026 0.00290
Ni3 0.00004 0.00100 -0.00191
Ni4 0.00043 0.00037 -0.00045
Ni5 0.00116 -0.00072 -0.00112
Ni6 -0.00039 0.00002 0.00091
Ni7 0.00599 0.01082 0.01170
Ni8 -0.00063 -0.00236 -0.00446
Ni9 -0.01724 -0.00868 0.00859
Ni10 -0.00234 -0.01186 0.00669
Ni11 0.00114 0.00006 0.00372
Ni12 -0.00190 0.00129 -0.00141
Ni13 -0.00066 0.00017 0.00081
Ni14 0.00084 -0.00023 0.00237
Ni15 -0.00015 0.00007 -0.00271
Ni16 0.00050 -0.00001 -0.00016
Ni17 0.00057 -0.00032 -0.00060
Ni18 -0.00080 -0.00018 0.00038
Ni19 -0.01222 -0.01197 0.01234
Ni20 -0.00025 0.00087 -0.00369
Ni21 0.00211 0.01062 0.00522
Ni22 0.00331 0.00256 0.00555
Ni23 0.00064 0.00068 -0.00193
Ni24 -0.00012 -0.00066 0.00268
In1 0.00073 -0.00053 0.00196
In2 -0.00002 0.00022 0.00071
In3 0.00000 -0.00354 0.00018
In4 -0.00013 -0.00177 -0.00484
In5 -0.00004 0.00137 -0.00152
In6 0.00008 0.00339 0.00255
In7 0.00050 0.00247 0.00524
In8 0.00081 -0.00005 -0.00257
In9 0.00022 -0.00002 0.00195
In10 -0.00005 -0.00056 0.00033
In11 -0.00102 -0.00077 -0.00053
In12 0.00044 0.00023 -0.00109
In13 -0.00083 -0.00119 -0.00263
In14 0.00028 0.00267 0.00334
In15 -0.00022 0.00012 0.00364
In16 0.00028 0.00065 -0.00214

Si19 moved by 0.00113 0.00077 -0.01494
Si1 0.00097 -0.00090 0.00175
Si2 0.00093 0.00109 -0.00526
Si3 0.00185 0.00118 -0.00843
Si4 -0.00102 0.00080 -0.00017
Si5 0.00082 -0.00101 0.00160
Si6 -0.00150 0.00156 -0.00066
Si7 0.00303 -0.00091 0.00447
Si8 -0.00105 0.00139 0.00325
Si9 0.00119 0.00075 0.00281
Si10 0.00164 -0.00037 0.00451
Si11 0.00117 -0.00058 -0.00193
Si12 0.00192 -0.00162 -0.00223
Si13 0.00092 -0.00078 0.00187
Si14 0.00357 -0.00265 -0.00990
Si15 0.00032 -0.00364 -0.00733
Si16 -0.00051 0.00071 0.00023
Si17 -0.00023 -0.00008 0.00195
Si18 -0.00028 0.00137 -0.00004
Si19 -0.03293 -0.00159 0.09334
Si20 -0.00197 0.00097 0.00251
Si21 -0.00020 -0.00120 0.00291
Si22 -0.00012 -0.00047 0.00327
Si23 0.00777 -0.00543 -0.01799
Si24 -0.00048 -0.00039 -0.00459
Ni1 -0.00020 0.00063 0.00024
Ni2 0.00059 -0.00065 0.00004
Ni3 0.00013 0.00088 -0.00201
Ni4 0.00042 0.00038 -0.00055
Ni5 0.00013 0.00029 -0.00089
Ni6 -0.00045 0.00006 0.00078
Ni7 -0.00803 -0.01156 -0.00791
Ni8 -0.00076 -0.00232 -0.00409
Ni9 0.01776 0.00760 -0.00804
Ni10 0.00251 0.00876 -0.00738
Ni11 0.00012 -0.00058 0.00289
Ni12 0.00047 0.00140 0.00029
Ni13 -0.00076 0.00014 0.00120
Ni14 0.00050 0.00137 -0.00112
Ni15 0.00003 0.00012 -0.00279
Ni16 0.00054 -0.00003 -0.00010
Ni17 0.00071 -0.00044 -0.00177
Ni18 -0.00082 -0.00016 0.00041
Ni19 0.01291 0.01233 -0.01341
Ni20 -0.00018 0.00085 -0.00282
Ni21 -0.00344 -0.00869 -0.00440
Ni22 -0.00697 -0.00190 -0.00548
Ni23 0.00087 0.00078 -0.00182
Ni24 -0.00295 0.00188 -0.00591
In1 0.00043 -0.00064 0.00177
In2 -0.00005 0.00007 0.00115
In3 0.00024 -0.00338 0.00006
In4 -0.00004 -0.00184 -0.00502
In5 0.00028 0.00141 -0.00161
In6 0.00006 0.00255 0.00215
In7 0.00047 0.00142 0.00349
In8 0.00065 -0.00020 -0.00318
In9 0.00048 0.00024 0.00193
In10 0.00027 -0.00075 0.00078
In11 -0.00171 -0.00038 -0.00025
In12 0.00008 -0.00016 -0.00194
In13 -0.00104 -0.00124 -0.00272
In14 0.00060 0.00289 0.00386
In15 0.00014 -0.00023 0.00077
In16 0.00023 0.00087 -0.00252

Si20 moved by 0.01500 0.00000 0.00006
Si1 0.00888 0.00198 -0.00031
Si2 -0.00088 0.00127 -0.00396
Si3 0.00051 -0.00049 -0.00193
Si4 -0.00142 0.00147 -0.00336
Si5 0.00093 -0.00062 0.00045
Si6 -0.00110 0.00101 0.00022
Si7 0.00169 -0.00199 0.00105
Si8 0.00275 0.01101 0.00341
Si9 0.01029 -0.00153 0.00218
Si10 0.00071 0.00045 0.00182
Si11 0.00050 -0.00103 0.00139
Si12 0.00549 0.00105 -0.00138
Si13 0.01643 -0.00644 -0.00567
Si14 -0.00146 0.00085 -0.00492
Si15 0.00135 -0.00189 -0.00183
Si16 -0.00095 0.00143 0.00391
Si17 -0.00026 0.00024 0.00216
Si18 -0.00060 0.00164 0.00040
Si19 0.00130 -0.00065 0.00127
Si20 -0.13980 -0.06521 0.02433
Si21 -0.00306 -0.00236 0.00232
Si22 -0.00039 -0.00128 0.00122
Si23 -0.00041 0.00041 -0.00001
Si24 0.00105 -0.00274 -0.00906
Ni1 0.00026 -0.00012 -0.00014
Ni2 0.00106 -0.00044 0.00137
Ni3 0.04686 0.01955 -0.01861
Ni4 0.00174 0.00223 -0.00219
Ni5 0.00073 -0.00018 -0.00117
Ni6 -0.00037 0.00040 0.00119
Ni7 -0.00078 -0.00006 0.00202
Ni8 0.00837 0.00584 0.00671
Ni9 0.00053 -0.00039 0.00035
Ni10 0.00014 -0.00144 -0.00031
Ni11 0.00059 -0.00028 0.00308
Ni12 -0.00077 0.00142 -0.00054
Ni13 -0.00089 0.00174 0.00069
Ni14 0.00062 0.00059 0.00077
Ni15 0.00027 0.00857 0.00131
Ni16 0.03176 0.00955 0.00956
Ni17 0.00059 -0.00041 -0.00112
Ni18 -0.00002 -0.00025 0.00055
Ni19 0.00003 -0.00032 -0.00028
Ni20 0.00836 0.01059 -0.01338
Ni21 -0.00072 0.00096 0.00049
Ni22 -0.00185 0.00030 0.00000
Ni23 0.00184 0.00267 -0.00440
Ni24 -0.00128 0.00042 -0.00102
In1 0.00049 -0.00067 0.00183
In2 0.00011 0.00025 0.00097
In3 0.00018 -0.00336 0.00020
In4 -0.00015 -0.00169 -0.00454
In5 0.00033 0.00153 -0.00088
In6 0.00018 0.00303 0.00223
In7 0.00046 0.00199 0.00438
In8 0.00078 -0.00020 -0.00355
In9 0.00043 0.00010 0.00195
In10 0.00029 -0.00039 0.00078
In11 -0.00124 -0.00088 -0.00068
In12 0.00027 0.00012 -0.00158
In13 -0.00146 -0.00075 -0.00332
In14 0.00031 0.00274 0.00363
In15 -0.00005 0.00000 0.00224
In16 0.00049 0.00065 -0.00226

Si20 moved by -0.01500 0.00000 -0.00006
Si1 -0.00677 -0.00362 0.00334
Si2 -0.00091 0.00136 -0.00387
Si3 0.00047 -0.00062 -0.00207
Si4 -0.00077 0.00007 0.00322
Si5 0.00071 -0.00132 0.00208
Si6 -0.00092 0.00124 0.00033
Si7 0.00184 -0.00216 0.00111
Si8 -0.00500 -0.00799 0.00322
Si9 -0.00800 0.00295 0.00335
Si10 0.00075 0.00055 0.00186
Si11 0.00046 -0.00112 0.00152
Si12 -0.00185 -0.00413 -0.00247
Si13 -0.01413 0.00424 0.00870
Si14 -0.00165 0.00095 -0.00492
Si15 0.00145 -0.00192 -0.00191
Si16 -0.00015 0.00014 -0.00347
Si17 -0.00015 -0.00048 0.00112
Si18 -0.00067 0.00147 0.00103
Si19 0.00138 -0.00078 0.00124
Si20 0.13514 0.06712 -0.01714
Si21 0.00275 0.00008 0.00336
Si22 -0.00054 -0.00121 0.00112
Si23 -0.00037 0.00044 0.00009
Si24 -0.00183 0.00168 0.00024
Ni1 -0.00068 0.00130 0.00061
Ni2 0.00097 -0.00047 0.00153
Ni3 -0.04360 -0.01627 0.01332
Ni4 -0.00092 -0.00174 0.00128
Ni5 0.00057 -0.00027 -0.00081
Ni6 -0.00048 -0.00032 0.00052
Ni7 -0.00083 -0.00005 0.00215
Ni8 -0.00965 -0.01010 -0.01495
Ni9 0.00054 -0.00046 0.00029
Ni10 0.00006 -0.00127 -0.00041
Ni11 0.00067 -0.00024 0.00354
Ni12 -0.00069 0.00126 -0.00054
Ni13 -0.00053 -0.00145 0.00132
Ni14 0.00075 0.00058 0.00045
Ni15 -0.00015 -0.00800 -0.00667
Ni16 -0.03344 -0.01051 -0.01102
Ni17 0.00068 -0.00034 -0.00130
Ni18 -0.00162 -0.00007 0.00023
Ni19 -0.00022 -0.00022 -0.00006
Ni20 -0.00918 -0.00957 0.00748
Ni21 -0.00064 0.00087 0.00047
Ni22 -0.00186 0.00032 0.00010
Ni23 -0.00027 -0.00128 0.00072
Ni24 -0.00139 0.00044 -0.00131
In1 0.00067 -0.00050 0.00189
In2 -0.00017 0.00005 0.00087
In3 0.00006 -0.00355 0.00006
In4 -0.00004 -0.00192 -0.00531
In5 -0.00010 0.00126 -0.00226
In6 -0.00004 0.00292 0.00247
In7 0.00052 0.00192 0.00440
In8 0.00069 -0.00006 -0.00221
In9 0.00026 0.00012 0.00192
In10 -0.00007 -0.00092 0.00033
In11 -0.00148 -0.00027 -0.00009
In12 0.00026 -0.00005 -0.00144
In13 -0.00041 -0.00166 -0.00203
In14 0.00057 0.00282 0.00358
In15 -0.00005 -0.00012 0.00222
In16 0.00001 0.00087 -0.00240

Si20 moved by -0.00337 0.01462 -0.00001
Si1 0.00194 0.00707 0.00342
Si2 -0.00096 0.00136 -0.00387
Si3 0.00052 -0.00057 -0.00201
Si4 -0.00043 0.00051 -0.00380
Si5 0.00111 -0.00082 0.00209
Si6 -0.00092 0.00120 0.00053
Si7 0.00183 -0.00213 0.00113
Si8 0.00721 0.00759 0.00319
Si9 0.00077 -0.00238 0.00319
Si10 0.00072 0.00049 0.00181
Si11 0.00043 -0.00108 0.00149
Si12 0.00365 0.00267 -0.00262
Si13 -0.00730 0.01258 0.00875
Si14 -0.00164 0.00092 -0.00483
Si15 0.00146 -0.00194 -0.00192
Si16 0.00019 0.00066 0.00364
Si17 0.00023 -0.00005 0.00106
Si18 -0.00069 0.00144 0.00078
Si19 0.00141 -0.00074 0.00122
Si20 -0.03560 -0.14475 -0.01715
Si21 -0.00429 0.00762 0.00349
Si22 -0.00051 -0.00121 0.00113
Si23 -0.00039 0.00047 0.00009
Si24 -0.00305 0.00000 0.00017
Ni1 0.00140 0.00074 0.00045
Ni2 0.00102 -0.00043 0.00151
Ni3 0.00834 0.00298 -0.00620
Ni4 0.00303 0.03479 -0.01069
Ni5 0.00061 -0.00026 -0.00107
Ni6 -0.00007 0.00018 0.00058
Ni7 -0.00083 -0.00006 0.00224
Ni8 0.00682 0.00831 0.00644
Ni9 0.00057 -0.00049 0.00029
Ni10 0.00004 -0.00129 -0.00042
Ni11 0.00058 -0.00032 0.00350
Ni12 -0.00073 0.00126 -0.00063
Ni13 -0.00156 0.00049 0.00128
Ni14 0.00071 0.00055 0.00045
Ni15 0.00672 0.04498 0.01230
Ni16 0.00215 0.00171 0.00160
Ni17 0.00066 -0.00034 -0.00104
Ni18 -0.00105 0.00064 0.00023
Ni19 -0.00020 -0.00019 -0.00001
Ni20 0.00574 0.01167 -0.01388
Ni21 -0.00065 0.00088 0.00046
Ni22 -0.00190 0.00036 0.00006
Ni23 0.00229 0.00218 0.00073
Ni24 -0.00133 0.00046 -0.00127
In1 0.00051 -0.00069 0.00185
In2 0.00017 0.00041 0.00072
In3 0.00014 -0.00351 -0.00005
In4 0.00001 -0.00188 -0.00484
In5 0.00059 0.00112 -0.00062
In6 0.00002 0.00303 0.00243
In7 0.00060 0.00197 0.00449
In8 0.00064 0.00013 -0.00208
In9 0.00031 0.00021 0.00193
In10 0.00021 -0.00051 0.00047
In11 -0.00136 -0.00043 -0.00014
In12 0.00025 0.00001 -0.00189
In13 -0.00072 -0.00097 -0.00352
In14 0.00050 0.00276 0.00357
In15 -0.00009 -0.00013 0.00225
In16 0.00015 0.00081 -0.00247

Si20 moved by 0.00337 -0.01462 0.00001
Si1 -0.00013 -0.00908 -0.00038
Si2 -0.00083 0.00126 -0.00395
Si3 0.00046 -0.00054 -0.00199
Si4 -0.00170 0.00100 0.00366
Si5 0.00053 -0.00113 0.00044
Si6 -0.00111 0.00106 0.00002
Si7 0.00169 -0.00202 0.00103
Si8 -0.00946 -0.00459 0.00345
Si9 0.00153 0.00377 0.00216
Si10 0.00075 0.00051 0.00186
Si11 0.00053 -0.00107 0.00141
Si12 0.00000 -0.00573 -0.00123
Si13 0.00995 -0.01434 -0.00572
Si14 -0.00148 0.00088 -0.00501
Si15 0.00134 -0.00186 -0.00183
Si16 -0.00134 0.00095 -0.00320
Si17 -0.00065 -0.00020 0.00222
Si18 -0.00057 0.00167 0.00065
Si19 0.00126 -0.00068 0.00129
Si20 0.03148 0.14729 0.02427
Si21 0.00394 -0.00987 0.00237
Si22 -0.00043 -0.00128 0.00120
Si23 -0.00039 0.00038 -0.00002
Si24 0.00218 -0.00117 -0.00900
Ni1 -0.00179 0.00044 0.00004
Ni2 0.00101 -0.00048 0.00139
Ni3 -0.00851 -0.00141 0.00242
Ni4 -0.00190 -0.03121 0.00853
Ni5 0.00069 -0.00018 -0.00092
Ni6 -0.00076 -0.00009 0.00113
Ni7 -0.00079 -0.00005 0.00193
Ni8 -0.00764 -0.01246 -0.01438
Ni9 0.00051 -0.00036 0.00034
Ni10 0.00016 -0.00142 -0.00030
Ni11 0.00068 -0.00020 0.00313
Ni12 -0.00073 0.00143 -0.00046
Ni13 0.00013 -0.00016 0.00070
Ni14 0.00065 0.00061 0.00078
Ni15 -0.00749 -0.04804 -0.01916
Ni16 -0.00085 -0.00166 -0.00177
Ni17 0.00061 -0.00040 -0.00137
Ni18 -0.00058 -0.00096 0.00054
Ni19 0.00001 -0.00035 -0.00032
Ni20 -0.00657 -0.01017 0.00769
Ni21 -0.00072 0.00096 0.00049
Ni22 -0.00182 0.00025 0.00004
Ni23 -0.00070 -0.00077 -0.00442
Ni24 -0.00134 0.00040 -0.00105
In1 0.00064 -0.00048 0.00186
In2 -0.00023 -0.00011 0.00113
In3 0.00009 -0.00340 0.00030
In4 -0.00020 -0.00173 -0.00501
In5 -0.00037 0.00167 -0.00250
In6 0.00012 0.00292 0.00227
In7 0.00038 0.00194 0.00429
In8 0.00083 -0.00038 -0.00368
In9 0.00039 0.00001 0.00193
In10 0.00001 -0.00080 0.00063
In11 -0.00135 -0.00072 -0.00064
In12 0.00027 0.00006 -0.00112
In13 -0.00115 -0.00146 -0.00182
In14 0.00037 0.00281 0.00364
In15 -0.00001 0.00001 0.00221
In16 0.00035 0.00072 -0.00221

Si20 moved by -0.00113 -0.00077 0.01494
Si1 -0.00103 -0.00051 0.00258
Si2 -0.00088 0.00128 -0.00405
Si3 0.00049 -0.00055 -0.00193
Si4 -0.00232 -0.00090 0.00649
Si5 0.00138 -0.00151 0.00180
Si6 -0.00100 0.00115 -0.00017
Si7 0.00172 -0.00207 0.00127
Si8 -0.00202 0.00066 -0.00204
Si9 0.00049 0.00208 -0.00189
Si10 0.00063 0.00051 0.00178
Si11 0.00032 -0.00112 0.00171
Si12 0.00160 -0.00192 0.00240
Si13 -0.00620 0.00407 0.00860
Si14 -0.00153 0.00094 -0.00504
Si15 0.00135 -0.00186 -0.00187
Si16 0.00073 0.00230 0.00589
Si17 -0.00039 -0.00002 0.00250
Si18 -0.00067 0.00155 0.00025
Si19 0.00137 -0.00072 0.00143
Si20 0.03266 -0.00200 -0.09168
Si21 -0.00083 -0.00161 -0.00182
Si22 -0.00034 -0.00124 0.00130
Si23 -0.00025 0.00050 0.00002
Si24 -0.00936 0.00654 0.01203
Ni1 -0.00002 0.00056 0.00186
Ni2 0.00106 -0.00051 0.00167
Ni3 -0.01685 -0.00716 0.00601
Ni4 -0.00178 -0.00990 0.00755
Ni5 0.00069 -0.00028 -0.00087
Ni6 0.00008 -0.00042 0.00088
Ni7 -0.00079 -0.00018 0.00175
Ni8 0.00541 0.00916 0.00514
Ni9 0.00052 -0.00045 0.00037
Ni10 0.00009 -0.00137 -0.00045
Ni11 0.00049 -0.00028 0.00307
Ni12 -0.00080 0.00126 -0.00055
Ni13 -0.00061 -0.00028 0.00266
Ni14 0.00068 0.00058 0.00062
Ni15 0.00296 0.01056 0.00234
Ni16 0.00597 0.00286 0.00671
Ni17 0.00072 -0.00041 -0.00115
Ni18 -0.00098 -0.00009 0.00080
Ni19 -0.00013 -0.00014 -0.00049
Ni20 -0.01235 -0.01127 0.00903
Ni21 -0.00063 0.00092 0.00041
Ni22 -0.00188 0.00030 0.00015
Ni23 0.00270 -0.00090 0.00538
Ni24 -0.00129 0.00050 -0.00107
In1 0.00053 -0.00055 0.00152
In2 0.00004 0.00022 0.00072
In3 0.00002 -0.00337 -0.00029
In4 -0.00035 -0.00195 -0.00492
In5 0.00064 0.00188 0.00111
In6 0.00011 0.00307 0.00274
In7 0.00037 0.00194 0.00439
In8 0.00021 0.00018 -0.00187
In9 0.00023 0.00020 0.00156
In10 0.00004 -0.00080 0.00037
In11 -0.00122 -0.00066 0.00021
In12 0.00060 0.00010 -0.00112
In13 -0.00135 -0.00222 0.00011
In14 0.00070 0.00274 0.00364
In15 -0.00010 -0.00009 0.00224
In16 0.00039 0.00072 -0.00176

Si20 moved by 0.00113 0.00077 -0.01494
Si1 0.00295 -0.00126 0.00047
Si2 -0.00091 0.00134 -0.00378
Si3 0.00050 -0.00055 -0.00208
Si4 0.00019 0.00247 -0.00673
Si5 0.00023 -0.00040 0.00075
Si6 -0.00102 0.00111 0.00072
Si7 0.00181 -0.00208 0.00089
Si8 -0.00021 0.00235 0.00873
Si9 0.00174 -0.00067 0.00718
Si10 0.00084 0.00050 0.00189
Si11 0.00064 -0.00103 0.00120
Si12 0.00206 -0.00118 -0.00625
Si13 0.00866 -0.00604 -0.00530
Si14 -0.00158 0.00086 -0.00481
Si15 0.00145 -0.00195 -0.00187
Si16 -0.00189 -0.00075 -0.00552
Si17 -0.00004 -0.00021 0.00073
Si18 -0.00059 0.00155 0.00118
Si19 0.00131 -0.00071 0.00109
Si20 -0.03688 0.00385 0.09446
Si21 0.00050 -0.00061 0.00742
Si22 -0.00060 -0.00125 0.00104
Si23 -0.00053 0.00036 0.00006
Si24 0.00812 -0.00730 -0.02016
Ni1 -0.00038 0.00060 -0.00140
Ni2 0.00098 -0.00041 0.00122
Ni3 0.01751 0.00925 -0.00979
Ni4 0.00267 0.01105 -0.00859
Ni5 0.00061 -0.00017 -0.00112
Ni6 -0.00091 0.00050 0.00085
Ni7 -0.00083 0.00006 0.00241
Ni8 -0.00645 -0.01328 -0.01336
Ni9 0.00054 -0.00041 0.00027
Ni10 0.00012 -0.00135 -0.00028
Ni11 0.00076 -0.00024 0.00356
Ni12 -0.00066 0.00143 -0.00053
Ni13 -0.00080 0.00059 -0.00068
Ni14 0.00068 0.00058 0.00062
Ni15 -0.00310 -0.01042 -0.00764
Ni16 -0.00500 -0.00294 -0.00694
Ni17 0.00054 -0.00033 -0.00126
Ni18 -0.00064 -0.00024 -0.00005
Ni19 -0.00006 -0.00039 0.00015
Ni20 0.01113 0.01216 -0.01487
Ni21 -0.00074 0.00092 0.00054
Ni22 -0.00183 0.00031 -0.00005
Ni23 -0.00078 0.00202 -0.00805
Ni24 -0.00138 0.00037 -0.00125
In1 0.00063 -0.00062 0.00219
In2 -0.00010 0.00008 0.00112
In3 0.00021 -0.00355 0.00053
In4 0.00016 -0.00165 -0.00493
In5 -0.00040 0.00093 -0.00418
In6 0.00004 0.00287 0.00197
In7 0.00061 0.00198 0.00440
In8 0.00126 -0.00045 -0.00388
In9 0.00046 0.00003 0.00230
In10 0.00017 -0.00051 0.00073
In11 -0.00150 -0.00048 -0.00097
In12 -0.00007 -0.00003 -0.00189
In13 -0.00054 -0.00023 -0.00538
In14 0.00018 0.00282 0.00357
In15 0.00000 -0.00004 0.00223
In16 0.00012 0.00079 -0.00288

Si21 moved by 0.01500 0.00000 0.00006
Si1 0.00042 -0.00002 0.00280
Si2 -0.00092 0.00130 -0.00390
Si3 0.00053 -0.00058 -0.00194
Si4 -0.00024 0.00039 -0.00183
Si5 0.00064 -0.00123 0.00092
Si6 -0.00094 0.00112 0.00037
Si7 0.00177 -0.00213 0.00109
Si8 0.00908 0.00328 -0.00069
Si9 0.01357 0.00092 0.00158
Si10 0.00073 0.00056 0.00177
Si11 0.00035 -0.00111 0.00160
Si12 0.03729 0.01136 0.01527
Si13 0.00054 -0.00008 0.00075
Si14 -0.00150 0.00093 -0.00485
Si15 0.00138 -0.00186 -0.00189
Si16 0.00073 -0.00044 0.00299
Si17 -0.00015 0.00001 0.00154
Si18 -0.00063 0.00155 0.00060
Si19 0.00133 -0.00067 0.00130
Si20 -0.00486 -0.00399 0.00152
Si21 -0.12350 0.03703 -0.02540
Si22 -0.00044 -0.00130 0.00115
Si23 -0.00043 0.00046 0.00002
Si24 -0.00056 -0.00621 -0.00255
Ni1 0.00103 0.00062 0.00045
Ni2 0.00108 -0.00050 0.00138
Ni3 0.00130 -0.00007 -0.00166
Ni4 0.00678 -0.00002 -0.00634
Ni5 0.00059 -0.00015 -0.00100
Ni6 -0.00053 0.00034 0.00126
Ni7 -0.00083 -0.00007 0.00205
Ni8 0.02654 -0.02754 0.00030
Ni9 0.00049 -0.00042 0.00031
Ni10 0.00012 -0.00138 -0.00039
Ni11 0.00060 -0.00024 0.00323
Ni12 -0.00080 0.00132 -0.00044
Ni13 -0.00049 0.00050 0.00115
Ni14 0.00070 0.00055 0.00057
Ni15 0.00785 -0.00337 0.01252
Ni16 0.00197 -0.00061 0.00069
Ni17 0.00065 -0.00044 -0.00118
Ni18 -0.00097 -0.00020 0.00032
Ni19 -0.00010 -0.00035 -0.00022
Ni20 0.01409 -0.01331 -0.00660
Ni21 -0.00068 0.00101 0.00047
Ni22 -0.00190 0.00030 0.00002
Ni23 0.00516 0.00448 -0.00132
Ni24 -0.00131 0.00046 -0.00116
In1 0.00055 -0.00055 0.00197
In2 -0.00003 -0.00003 0.00092
In3 0.00036 -0.00321 0.00016
In4 -0.00012 -0.00175 -0.00417
In5 0.00084 -0.00043 0.00202
In6 0.00012 0.00315 0.00231
In7 0.00043 0.00191 0.00427
In8 0.00087 -0.00013 -0.00347
In9 0.00034 0.00004 0.00204
In10 0.00007 -0.00060 0.00067
In11 -0.00120 -0.00098 -0.00044
In12 -0.00016 0.00000 -0.00213
In13 0.00126 -0.00053 -0.00518
In14 0.00043 0.00250 0.00358
In15 -0.00008 0.00005 0.00244
In16 0.00080 0.00034 -0.00160

Si21 moved by -0.01500 0.00000 -0.00006
Si1 0.00162 -0.00186 0.00039
Si2 -0.00087 0.00133 -0.00392
Si3 0.00045 -0.00052 -0.00206
Si4 -0.00189 0.00113 0.00168
Si5 0.00100 -0.00071 0.00160
Si6 -0.00108 0.00113 0.00018
Si7 0.00175 -0.00202 0.00107
Si8 -0.01133 -0.00021 0.00726
Si9 -0.01127 0.00053 0.00372
Si10 0.00074 0.00044 0.00191
Si11 0.00062 -0.00104 0.00130
Si12 -0.03178 -0.01372 -0.01811
Si13 0.00142 -0.00150 0.00287
Si14 -0.00161 0.00087 -0.00498
Si15 0.00142 -0.00194 -0.00185
Si16 -0.00188 0.00201 -0.00255
Si17 -0.00027 -0.00026 0.00173
Si18 -0.00064 0.00155 0.00083
Si19 0.00135 -0.00075 0.00121
Si20 0.00095 0.00580 0.00383
Si21 0.12078 -0.03964 0.03052
Si22 -0.00049 -0.00119 0.00118
Si23 -0.00034 0.00038 0.00006
Si24 -0.00015 0.00527 -0.00649
Ni1 -0.00144 0.00055 0.00005
Ni2 0.00095 -0.00041 0.00151
Ni3 -0.00116 0.00196 -0.00225
Ni4 -0.00588 0.00069 0.00503
Ni5 0.00071 -0.00029 -0.00098
Ni6 -0.00030 -0.00025 0.00044
Ni7 -0.00078 -0.00005 0.00211
Ni8 -0.02615 0.02094 -0.00858
Ni9 0.00058 -0.00043 0.00033
Ni10 0.00009 -0.00134 -0.00033
Ni11 0.00065 -0.00028 0.00342
Ni12 -0.00068 0.00137 -0.00064
Ni13 -0.00093 -0.00019 0.00090
Ni14 0.00066 0.00061 0.00066
Ni15 -0.00783 0.00366 -0.01848
Ni16 -0.00092 0.00057 -0.00097
Ni17 0.00062 -0.00030 -0.00124
Ni18 -0.00066 -0.00013 0.00046
Ni19 -0.00009 -0.00018 -0.00011
Ni20 -0.01605 0.01651 0.00032
Ni21 -0.00068 0.00083 0.00049
Ni22 -0.00182 0.00031 0.00008
Ni23 -0.00370 -0.00320 -0.00256
Ni24 -0.00137 0.00041 -0.00117
In1 0.00061 -0.00062 0.00175
In2 -0.00003 0.00033 0.00092
In3 -0.00013 -0.00370 0.00009
In4 -0.00007 -0.00186 -0.00567
In5 -0.00061 0.00317 -0.00510
In6 0.00002 0.00279 0.00240
In7 0.00056 0.00201 0.00451
In8 0.00061 -0.00011 -0.00228
In9 0.00037 0.00018 0.00183
In10 0.00014 -0.00071 0.00042
In11 -0.00152 -0.00017 -0.00033
In12 0.00069 0.00007 -0.00087
In13 -0.00311 -0.00186 -0.00012
In14 0.00045 0.00307 0.00363
In15 -0.00002 -0.00018 0.00202
In16 -0.00030 0.00117 -0.00307

Si21 moved by -0.00337 0.01462 -0.00001
Si1 0.00164 -0.00129 0.00235
Si2 -0.00080 0.00130 -0.00399
Si3 0.00050 -0.00056 -0.00207
Si4 -0.00170 0.00133 0.00168
Si5 0.00084 -0.00088 0.00175
Si6 -0.00106 0.00115 0.00020
Si7 0.00174 -0.00205 0.00109
Si8 -0.00540 -0.00070 0.00465
Si9 -0.00160 0.01314 0.00208
Si10 0.00069 0.00060 0.00187
Si11 0.00046 -0.00122 0.00158
Si12 0.00399 -0.00380 -0.00109
Si13 0.00181 -0.00105 0.00078
Si14 -0.00154 0.00088 -0.00506
Si15 0.00142 -0.00188 -0.00191
Si16 -0.00211 0.00198 -0.00273
Si17 -0.00037 -0.00021 0.00203
Si18 -0.00066 0.00159 0.00082
Si19 0.00127 -0.00066 0.00132
Si20 -0.00250 0.01052 0.00278
Si21 0.06428 -0.15255 0.00452
Si22 -0.00047 -0.00133 0.00120
Si23 -0.00026 0.00051 -0.00011
Si24 0.00731 0.03390 -0.02096
Ni1 -0.00027 0.00179 -0.00020
Ni2 0.00097 -0.00047 0.00157
Ni3 -0.00167 0.00223 -0.00093
Ni4 -0.00159 0.00711 0.00416
Ni5 0.00071 -0.00030 -0.00095
Ni6 -0.00044 -0.00018 0.00062
Ni7 -0.00069 -0.00008 0.00185
Ni8 -0.04028 0.02010 -0.00514
Ni9 0.00059 -0.00040 0.00034
Ni10 0.00016 -0.00137 -0.00036
Ni11 0.00060 -0.00028 0.00323
Ni12 -0.00077 0.00144 -0.00050
Ni13 -0.00088 0.00056 0.00153
Ni14 0.00067 0.00060 0.00071
Ni15 -0.00621 0.00637 -0.01897
Ni16 -0.00056 0.00097 -0.00001
Ni17 0.00054 -0.00034 -0.00133
Ni18 -0.00049 -0.00020 0.00024
Ni19 -0.00017 -0.00030 -0.00016
Ni20 -0.02055 0.01717 0.00023
Ni21 -0.00073 0.00097 0.00048
Ni22 -0.00188 0.00025 0.00010
Ni23 0.00859 0.03918 0.01627
Ni24 -0.00132 0.00051 -0.00104
In1 0.00058 -0.00066 0.00185
In2 -0.00019 0.00014 0.00105
In3 -0.00005 -0.00336 0.00028
In4 0.00002 -0.00190 -0.00511
In5 -0.00142 0.00344 -0.00239
In6 0.00003 0.00305 0.00234
In7 0.00048 0.00189 0.00432
In8 0.00065 0.00024 -0.00345
In9 0.00041 0.00014 0.00190
In10 0.00005 -0.00069 0.00060
In11 -0.00128 -0.00084 -0.00020
In12 0.00034 -0.00009 -0.00067
In13 -0.00242 0.00118 0.00043
In14 0.00056 0.00281 0.00364
In15 -0.00006 -0.00004 0.00227
In16 0.00053 0.00065 -0.00138

Si21 moved by 0.00337 -0.01462 0.00001
Si1 0.00035 -0.00057 0.00085
Si2 -0.00099 0.00133 -0.00383
Si3 0.00048 -0.00055 -0.00194
Si4 -0.00041 0.00022 -0.00183
Si5 0.00082 -0.00106 0.00075
Si6 -0.00096 0.00110 0.00035
Si7 0.00178 -0.00210 0.00107
Si8 0.00313 0.00368 0.00198
Si9 0.00389 -0.01177 0.00319
Si10 0.00077 0.00041 0.00180
Si11 0.00050 -0.00093 0.00133
Si12 -0.00050 0.00053 -0.00286
Si13 0.00019 -0.00056 0.00285
Si14 -0.00157 0.00092 -0.00478
Si15 0.00138 -0.00192 -0.00183
Si16 0.00096 -0.00042 0.00318
Si17 -0.00006 -0.00002 0.00124
Si18 -0.00061 0.00151 0.00061
Si19 0.00141 -0.00077 0.00119
Si20 -0.00144 -0.00863 0.00255
Si21 -0.06528 0.15062 -0.00142
Si22 -0.00046 -0.00116 0.00113
Si23 -0.00051 0.00034 0.00018
Si24 -0.00843 -0.03740 0.01331
Ni1 -0.00014 -0.00062 0.00070
Ni2 0.00107 -0.00044 0.00133
Ni3 0.00183 -0.00034 -0.00302
Ni4 0.00252 -0.00650 -0.00544
Ni5 0.00059 -0.00015 -0.00103
Ni6 -0.00041 0.00027 0.00106
Ni7 -0.00092 -0.00004 0.00232
Ni8 0.04111 -0.02590 -0.00323
Ni9 0.00048 -0.00046 0.00030
Ni10 0.00005 -0.00134 -0.00037
Ni11 0.00066 -0.00024 0.00340
Ni12 -0.00069 0.00124 -0.00059
Ni13 -0.00054 -0.00025 0.00054
Ni14 0.00069 0.00056 0.00052
Ni15 0.00604 -0.00628 0.01319
Ni16 0.00162 -0.00102 -0.00026
Ni17 0.00073 -0.00040 -0.00109
Ni18 -0.00114 -0.00013 0.00056
Ni19 -0.00002 -0.00023 -0.00017
Ni20 0.01839 -0.01432 -0.00654
Ni21 -0.00064 0.00087 0.00048
Ni22 -0.00183 0.00036 0.00000
Ni23 -0.00642 -0.03519 -0.01853
Ni24 -0.00135 0.00036 -0.00129
In1 0.00058 -0.00051 0.00187
In2 0.00012 0.00016 0.00080
In3 0.00028 -0.00355 -0.00003
In4 -0.00020 -0.00172 -0.00473
In5 0.00166 -0.00062 -0.00068
In6 0.00012 0.00290 0.00237
In7 0.00050 0.00202 0.00446
In8 0.00083 -0.00049 -0.00229
In9 0.00030 0.00008 0.00197
In10 0.00016 -0.00062 0.00049
In11 -0.00143 -0.00031 -0.00057
In12 0.00019 0.00015 -0.00233
In13 0.00052 -0.00361 -0.00575
In14 0.00032 0.00276 0.00357
In15 -0.00004 -0.00008 0.00219
In16 -0.00002 0.00084 -0.00328

Si21 moved by -0.00113 -0.00077 0.01494
Si1 0.00447 0.00376 0.00784
Si2 -0.00091 0.00132 -0.00376
Si3 0.00049 -0.00049 -0.00205
Si4 -0.00307 0.00216 0.00466
Si5 0.00061 -0.00103 0.00168
Si6 -0.00105 0.00115 0.00029
Si7 0.00177 -0.00207 0.00094
Si8 -0.00046 0.00134 -0.00057
Si9 0.00097 0.00118 0.00112
Si10 0.00064 0.00052 0.00174
Si11 0.00041 -0.00117 0.00124
Si12 0.01348 0.00169 0.00251
Si13 -0.00213 -0.00478 0.00755
Si14 -0.00158 0.00088 -0.00468
Si15 0.00137 -0.00195 -0.00186
Si16 0.00219 -0.00155 0.00699
Si17 -0.00020 0.00017 0.00211
Si18 -0.00073 0.00161 0.00088
Si19 0.00135 -0.00080 0.00118
Si20 -0.00219 0.00133 -0.00181
Si21 -0.02003 0.00015 -0.11423
Si22 -0.00040 -0.00117 0.00108
Si23 -0.00031 0.00032 0.00010
Si24 -0.00566 -0.01243 0.00803
Ni1 -0.00091 0.00050 0.00139
Ni2 0.00103 -0.00049 0.00127
Ni3 0.00128 -0.00004 -0.00195
Ni4 -0.00467 0.00183 0.01613
Ni5 0.00068 -0.00022 -0.00107
Ni6 -0.00054 0.00012 0.00064
Ni7 -0.00078 -0.00007 0.00220
Ni8 0.00481 -0.00335 -0.00354
Ni9 0.00053 -0.00041 0.00031
Ni10 0.00008 -0.00134 -0.00045
Ni11 0.00066 -0.00017 0.00338
Ni12 -0.00078 0.00135 -0.00039
Ni13 -0.00081 0.00029 0.00203
Ni14 0.00075 0.00055 0.00041
Ni15 0.01427 -0.00877 0.03414
Ni16 -0.00117 0.00077 0.00002
Ni17 0.00064 -0.00033 -0.00116
Ni18 -0.00096 -0.00010 0.00023
Ni19 -0.00013 -0.00029 0.00007
Ni20 -0.00138 0.00174 -0.00157
Ni21 -0.00069 0.00093 0.00045
Ni22 -0.00185 0.00032 0.00000
Ni23 0.00095 0.01568 0.01126
Ni24 -0.00132 0.00051 -0.00116
In1 0.00060 -0.00058 0.00180
In2 0.00011 0.00016 0.00036
In3 0.00014 -0.00340 -0.00002
In4 0.00027 -0.00186 -0.00478
In5 0.00223 0.00035 0.00124
In6 0.00022 0.00291 0.00256
In7 0.00044 0.00189 0.00431
In8 0.00055 -0.00136 -0.00135
In9 0.00036 0.00007 0.00189
In10 0.00019 -0.00072 0.00025
In11 -0.00172 -0.00054 -0.00019
In12 0.00027 0.00017 -0.00084
In13 -0.00411 -0.00073 0.00442
In14 0.00068 0.00278 0.00387
In15 -0.00004 0.00005 0.00223
In16 0.00107 0.00169 0.00064

Si21 moved by 0.00113 0.00077 -0.01494
Si1 -0.00253 -0.00575 -0.00472
Si2 -0.00089 0.00130 -0.00407
Si3 0.00049 -0.00062 -0.00195
Si4 0.00100 -0.00066 -0.00493
Si5 0.00103 -0.00092 0.00082
Si6 -0.00097 0.00111 0.00026
Si7 0.00176 -0.00208 0.00121
Si8 -0.00180 0.00164 0.00729
Si9 0.00131 0.00024 0.00426
Si10 0.00083 0.00048 0.00194
Si11 0.00055 -0.00098 0.00166
Si12 -0.00961 -0.00465 -0.00653
Si13 0.00421 0.00330 -0.00402
Si14 -0.00154 0.00093 -0.00516
Si15 0.00142 -0.00185 -0.00188
Si16 -0.00340 0.00317 -0.00671
Si17 -0.00022 -0.00041 0.00116
Si18 -0.00054 0.00150 0.00055
Si19 0.00132 -0.00063 0.00132
Si20 -0.00175 0.00057 0.00727
Si21 0.02026 -0.00244 0.12465
Si22 -0.00054 -0.00132 0.00126
Si23 -0.00046 0.00053 -0.00003
Si24 0.00490 0.01052 -0.01682
Ni1 0.00051 0.00066 -0.00090
Ni2 0.00100 -0.00043 0.00163
Ni3 -0.00113 0.00191 -0.00202
Ni4 0.00636 -0.00179 -0.01878
Ni5 0.00062 -0.00022 -0.00091
Ni6 -0.00028 -0.00002 0.00107
Ni7 -0.00083 -0.00004 0.00198
Ni8 -0.00662 -0.00113 -0.00517
Ni9 0.00054 -0.00044 0.00033
Ni10 0.00013 -0.00137 -0.00027
Ni11 0.00060 -0.00035 0.00325
Ni12 -0.00068 0.00134 -0.00070
Ni13 -0.00061 0.00003 0.00000
Ni14 0.00062 0.00062 0.00082
Ni15 -0.01585 0.00996 -0.04240
Ni16 0.00222 -0.00079 -0.00034
Ni17 0.00062 -0.00042 -0.00126
Ni18 -0.00067 -0.00025 0.00056
Ni19 -0.00007 -0.00025 -0.00040
Ni20 0.00114 -0.00021 -0.00512
Ni21 -0.00067 0.00091 0.00051
Ni22 -0.00187 0.00029 0.00010
Ni23 0.00067 -0.01387 -0.01502
Ni24 -0.00135 0.00035 -0.00117
In1 0.00056 -0.00059 0.00191
In2 -0.00018 0.00014 0.00149
In3 0.00010 -0.00351 0.00026
In4 -0.00045 -0.00175 -0.00507
In5 -0.00199 0.00240 -0.00434
In6 -0.00008 0.00304 0.00215
In7 0.00054 0.00202 0.00447
In8 0.00091 0.00110 -0.00434
In9 0.00035 0.00014 0.00197
In10 0.00003 -0.00060 0.00085
In11 -0.00100 -0.00060 -0.00057
In12 0.00026 -0.00012 -0.00217
In13 0.00210 -0.00160 -0.00961
In14 0.00020 0.00278 0.00335
In15 -0.00006 -0.00017 0.00223
In16 -0.00053 -0.00018 -0.00523

Si22 moved by 0.01500 0.00000 0.00006
Si1 0.00093 -0.00092 0.00161
Si2 -0.00132 0.00233 -0.00251
Si3 0.00136 -0.00092 -0.00411
Si4 -0.00109 0.00075 0.00000
Si5 0.00086 -0.00099 0.00141
Si6 -0.00127 0.00062 0.00021
Si7 0.01144 -0.00003 0.00128
Si8 -0.00115 0.00142 0.00339
Si9 0.00112 0.00071 0.00267
Si10 0.00960 0.00077 0.00266
Si11 0.01823 0.00446 0.00841
Si12 0.00182 -0.00152 -0.00185
Si13 0.00100 -0.00075 0.00194
Si14 -0.00183 0.00180 -0.00683
Si15 0.00333 -0.00352 0.00151
Si16 -0.00057 0.00079 0.00022
Si17 -0.00012 -0.00011 0.00174
Si18 -0.00037 0.00181 0.00055
Si19 -0.00023 -0.00607 0.00051
Si20 -0.00188 0.00091 0.00282
Si21 -0.00014 -0.00112 0.00292
Si22 -0.13404 0.02910 -0.01050
Si23 -0.00322 -0.00187 0.00071
Si24 -0.00040 -0.00055 -0.00439
Ni1 -0.00012 0.00060 0.00016
Ni2 0.00186 -0.00052 0.00211
Ni3 0.00011 0.00089 -0.00205
Ni4 0.00044 0.00042 -0.00057
Ni5 0.00048 0.00012 -0.00091
Ni6 -0.00049 0.00006 0.00078
Ni7 0.02031 -0.01750 0.00599
Ni8 -0.00072 -0.00227 -0.00431
Ni9 0.00328 -0.00211 -0.00063
Ni10 0.01189 -0.00627 -0.01500
Ni11 -0.00354 -0.00535 0.01911
Ni12 0.03507 0.01786 -0.02166
Ni13 -0.00075 0.00015 0.00101
Ni14 0.00098 0.00093 0.00033
Ni15 -0.00008 0.00011 -0.00282
Ni16 0.00050 0.00004 -0.00020
Ni17 0.00044 -0.00034 -0.00104
Ni18 -0.00083 -0.00020 0.00047
Ni19 0.01725 -0.01523 -0.00433
Ni20 -0.00029 0.00084 -0.00340
Ni21 0.00458 -0.00662 0.02497
Ni22 -0.00108 -0.00075 0.00063
Ni23 0.00078 0.00070 -0.00197
Ni24 0.00439 0.00699 -0.00151
In1 0.00066 -0.00065 0.00167
In2 -0.00003 0.00016 0.00089
In3 0.00023 -0.00354 0.00016
In4 0.00004 -0.00162 -0.00466
In5 0.00012 0.00124 -0.00155
In6 -0.00103 0.00225 0.00276
In7 0.00223 0.00160 0.00458
In8 0.00069 -0.00006 -0.00315
In9 0.00032 0.00016 0.00182
In10 0.00008 -0.00070 0.00059
In11 -0.00136 -0.00071 -0.00067
In12 0.00012 0.00003 -0.00154
In13 -0.00080 -0.00116 -0.00246
In14 0.00064 0.00284 0.00344
In15 0.00150 -0.00025 0.00094
In16 0.00009 0.00074 -0.00232

Si22 moved by -0.01500 0.00000 -0.00006
Si1 0.00109 -0.00095 0.00156
Si2 -0.00052 0.00031 -0.00534
Si3 -0.00039 -0.00017 0.00011
Si4 -0.00105 0.00079 -0.00015
Si5 0.00079 -0.00095 0.00111
Si6 -0.00075 0.00162 0.00033
Si7 -0.00785 -0.00415 0.00092
Si8 -0.00109 0.00158 0.00326
Si9 0.00115 0.00068 0.00270
Si10 -0.00812 0.00025 0.00106
Si11 -0.01802 -0.00692 -0.00607
Si12 0.00183 -0.00155 -0.00206
Si13 0.00098 -0.00084 0.00166
Si14 -0.00127 0.00001 -0.00303
Si15 -0.00052 -0.00030 -0.00526
Si16 -0.00057 0.00076 0.00021
Si17 -0.00030 -0.00013 0.00154
Si18 -0.00089 0.00130 0.00088
Si19 0.00293 0.00461 0.00201
Si20 -0.00203 0.00095 0.00255
Si21 -0.00018 -0.00112 0.00278
Si22 0.13178 -0.03299 0.01420
Si23 0.00232 0.00263 -0.00066
Si24 -0.00041 -0.00056 -0.00452
Ni1 -0.00029 0.00057 0.00034
Ni2 0.00018 -0.00040 0.00080
Ni3 0.00006 0.00099 -0.00187
Ni4 0.00041 0.00033 -0.00043
Ni5 0.00082 -0.00056 -0.00108
Ni6 -0.00035 0.00003 0.00091
Ni7 -0.02343 0.01894 -0.00214
Ni8 -0.00068 -0.00242 -0.00426
Ni9 -0.00219 0.00124 0.00127
Ni10 -0.01168 0.00379 0.01490
Ni11 0.00510 0.00489 -0.01209
Ni12 -0.03429 -0.01399 0.01898
Ni13 -0.00067 0.00016 0.00101
Ni14 0.00040 0.00023 0.00086
Ni15 -0.00004 0.00007 -0.00268
Ni16 0.00054 -0.00008 -0.00007
Ni17 0.00083 -0.00040 -0.00137
Ni18 -0.00080 -0.00014 0.00033
Ni19 -0.01615 0.01337 0.00370
Ni20 -0.00013 0.00088 -0.00312
Ni21 -0.00621 0.00839 -0.02365
Ni22 -0.00265 0.00136 -0.00054
Ni23 0.00073 0.00076 -0.00178
Ni24 -0.00698 -0.00598 -0.00068
In1 0.00050 -0.00052 0.00205
In2 -0.00004 0.00014 0.00096
In3 0.00001 -0.00336 0.00008
In4 -0.00023 -0.00199 -0.00519
In5 0.00011 0.00154 -0.00158
In6 0.00116 0.00369 0.00194
In7 -0.00122 0.00234 0.00415
In8 0.00077 -0.00019 -0.00260
In9 0.00038 0.00006 0.00204
In10 0.00013 -0.00061 0.00051
In11 -0.00135 -0.00044 -0.00012
In12 0.00040 0.00004 -0.00148
In13 -0.00107 -0.00127 -0.00288
In14 0.00025 0.00274 0.00378
In15 -0.00163 0.00012 0.00352
In16 0.00042 0.00078 -0.00234

Si22 moved by -0.00337 0.01462 -0.00001
Si1 0.00103 -0.00096 0.00164
Si2 0.00010 0.00103 -0.00203
Si3 -0.00003 0.00011 0.00020
Si4 -0.00106 0.00077 -0.00011
Si5 0.00077 -0.00091 0.00113
Si6 -0.00078 0.00148 0.00030
Si7 -0.00321 -0.00467 0.00179
Si8 -0.00112 0.00141 0.00316
Si9 0.00119 0.00080 0.00277
Si10 -0.00106 0.00906 0.00112
Si11 -0.00111 -0.00421 0.00055
Si12 0.00166 -0.00160 -0.00203
Si13 0.00097 -0.00079 0.00173
Si14 -0.00048 0.00080 -0.00634
Si15 -0.00059 -0.00019 -0.00536
Si16 -0.00057 0.00082 0.00019
Si17 -0.00025 -0.00005 0.00151
Si18 -0.00111 0.00108 0.00069
Si19 0.00086 0.00927 0.00108
Si20 -0.00200 0.00096 0.00266
Si21 -0.00022 -0.00122 0.00289
Si22 0.06012 -0.12253 0.01312
Si23 0.00168 0.01924 -0.00700
Si24 -0.00034 -0.00046 -0.00472
Ni1 -0.00023 0.00057 0.00024
Ni2 0.00079 0.00042 0.00091
Ni3 0.00006 0.00096 -0.00204
Ni4 0.00050 0.00040 -0.00048
Ni5 0.00068 -0.00042 -0.00109
Ni6 -0.00037 -0.00005 0.00096
Ni7 -0.02445 0.01829 -0.00219
Ni8 -0.00061 -0.00234 -0.00442
Ni9 -0.00183 0.00193 0.00140
Ni10 -0.00753 0.00908 0.01491
Ni11 -0.00328 -0.00582 -0.01200
Ni12 0.00442 0.00849 -0.00022
Ni13 -0.00073 0.00023 0.00110
Ni14 0.00102 0.00096 0.00103
Ni15 -0.00008 0.00010 -0.00276
Ni16 0.00060 -0.00007 0.00004
Ni17 0.00105 -0.00047 -0.00127
Ni18 -0.00085 -0.00017 0.00039
Ni19 -0.01713 0.01187 0.00357
Ni20 -0.00028 0.00074 -0.00314
Ni21 -0.00898 0.00442 -0.02341
Ni22 -0.00305 0.00089 -0.00052
Ni23 0.00086 0.00076 -0.00175
Ni24 0.00592 0.03600 0.01861
In1 0.00048 -0.00055 0.00194
In2 -0.00008 0.00012 0.00090
In3 0.00022 -0.00368 -0.00002
In4 0.00001 -0.00187 -0.00495
In5 0.00010 0.00127 -0.00166
In6 -0.00009 0.00303 0.00249
In7 -0.00027 0.00342 0.00403
In8 0.00079 -0.00030 -0.00265
In9 0.00037 0.00007 0.00198
In10 0.00013 -0.00064 0.00057
In11 -0.00143 -0.00049 -0.00018
In12 0.00026 -0.00004 -0.00168
In13 -0.00093 -0.00089 -0.00263
In14 -0.00033 0.00183 0.00318
In15 -0.00038 0.00182 0.00380
In16 0.00023 0.00091 -0.00196

Si22 moved by 0.00337 -0.01462 0.00001
Si1 0.00099 -0.00091 0.00154
Si2 -0.00189 0.00157 -0.00582
Si3 0.00099 -0.00121 -0.00420
Si4 -0.00108 0.00077 -0.00004
Si5 0.00088 -0.00103 0.00139
Si6 -0.00125 0.00077 0.00024
Si7 0.00677 0.00050 0.00038
Si8 -0.00112 0.00159 0.00349
Si9 0.00107 0.00059 0.00260
Si10 0.00252 -0.00807 0.00261
Si11 0.00213 0.00220 0.00234
Si12 0.00199 -0.00147 -0.00187
Si13 0.00101 -0.00080 0.00186
Si14 -0.00265 0.00104 -0.00353
Si15 0.00341 -0.00363 0.00160
Si16 -0.00057 0.00074 0.00023
Si17 -0.00017 -0.00019 0.00177
Si18 -0.00015 0.00202 0.00074
Si19 0.00187 -0.01074 0.00148
Si20 -0.00190 0.00090 0.00272
Si21 -0.00010 -0.00102 0.00280
Si22 -0.06000 0.12158 -0.00941
Si23 -0.00232 -0.01760 0.00650
Si24 -0.00047 -0.00065 -0.00418
Ni1 -0.00017 0.00060 0.00026
Ni2 0.00124 -0.00134 0.00200
Ni3 0.00011 0.00093 -0.00188
Ni4 0.00035 0.00035 -0.00052
Ni5 0.00061 -0.00002 -0.00089
Ni6 -0.00046 0.00013 0.00073
Ni7 0.02096 -0.01726 0.00602
Ni8 -0.00079 -0.00234 -0.00415
Ni9 0.00291 -0.00279 -0.00075
Ni10 0.00752 -0.01185 -0.01501
Ni11 0.00455 0.00501 0.01903
Ni12 -0.00601 -0.00593 -0.00072
Ni13 -0.00069 0.00009 0.00092
Ni14 0.00035 0.00020 0.00015
Ni15 -0.00004 0.00009 -0.00274
Ni16 0.00043 0.00003 -0.00031
Ni17 0.00021 -0.00028 -0.00116
Ni18 -0.00078 -0.00017 0.00040
Ni19 0.01851 -0.01335 -0.00421
Ni20 -0.00015 0.00098 -0.00339
Ni21 0.00763 -0.00231 0.02472
Ni22 -0.00067 -0.00026 0.00061
Ni23 0.00065 0.00070 -0.00200
Ni24 -0.00922 -0.03756 -0.02255
In1 0.00068 -0.00062 0.00178
In2 0.00002 0.00018 0.00095
In3 0.00002 -0.00323 0.00026
In4 -0.00020 -0.00174 -0.00490
In5 0.00012 0.00152 -0.00147
In6 0.00021 0.00290 0.00222
In7 0.00124 0.00045 0.00471
In8 0.00068 0.00005 -0.00310
In9 0.00033 0.00015 0.00188
In10 0.00008 -0.00067 0.00053
In11 -0.00128 -0.00066 -0.00060
In12 0.00026 0.00011 -0.00135
In13 -0.00094 -0.00153 -0.00271
In14 0.00121 0.00375 0.00402
In15 0.00028 -0.00190 0.00065
In16 0.00028 0.00061 -0.00269

Si22 moved by -0.00113 -0.00077 0.01494
Si1 0.00106 -0.00094 0.00158
Si2 0.00306 0.00602 0.00172
Si3 -0.00164 0.00117 0.00323
Si4 -0.00105 0.00081 -0.00009
Si5 0.00081 -0.00094 0.00132
Si6 -0.00153 0.00105 0.00083
Si7 0.00064 -0.00122 -0.00105
Si8 -0.00109 0.00150 0.00336
Si9 0.00108 0.00062 0.00264
Si10 0.00113 -0.00068 -0.00105
Si11 0.01005 0.00246 0.00441
Si12 0.00180 -0.00135 -0.00188
Si13 0.00102 -0.00082 0.00189
Si14 -0.00526 -0.00419 0.00111
Si15 0.00480 -0.00473 0.00635
Si16 -0.00061 0.00075 0.00019
Si17 -0.00030 -0.00008 0.00182
Si18 -0.00067 0.00212 0.00128
Si19 0.00053 -0.00041 -0.00084
Si20 -0.00191 0.00091 0.00280
Si21 -0.00017 -0.00109 0.00275
Si22 -0.00342 0.01072 -0.22696
Si23 -0.00184 -0.01175 0.00389
Si24 -0.00041 -0.00075 -0.00434
Ni1 -0.00016 0.00050 0.00011
Ni2 0.00046 -0.00014 0.00295
Ni3 -0.00007 0.00105 -0.00188
Ni4 0.00045 0.00038 -0.00067
Ni5 0.00053 -0.00027 -0.00113
Ni6 -0.00042 0.00005 0.00070
Ni7 0.00241 -0.00242 0.00475
Ni8 -0.00065 -0.00236 -0.00428
Ni9 0.00166 -0.00147 0.00057
Ni10 -0.01439 0.00942 0.03262
Ni11 0.01444 -0.00984 0.07810
Ni12 -0.02574 -0.00880 0.01485
Ni13 -0.00060 0.00012 0.00080
Ni14 0.00071 0.00048 0.00210
Ni15 -0.00016 0.00014 -0.00273
Ni16 0.00062 -0.00010 -0.00028
Ni17 0.00067 -0.00025 -0.00133
Ni18 -0.00081 -0.00016 0.00041
Ni19 -0.00385 0.00283 -0.00175
Ni20 -0.00021 0.00086 -0.00339
Ni21 0.01983 -0.01491 0.05271
Ni22 -0.00274 0.00107 0.00045
Ni23 0.00060 0.00078 -0.00209
Ni24 0.00111 0.02145 0.01195
In1 0.00073 -0.00067 0.00135
In2 0.00003 0.00015 0.00090
In3 0.00011 -0.00317 0.00023
In4 -0.00012 -0.00189 -0.00495
In5 -0.00003 0.00139 -0.00135
In6 -0.00123 0.00180 0.00381
In7 0.00223 0.00060 0.00630
In8 0.00089 -0.00015 -0.00284
In9 0.00044 -0.00001 0.00176
In10 0.00012 -0.00070 0.00050
In11 -0.00132 -0.00064 0.00025
In12 0.00047 0.00016 -0.00129
In13 -0.00092 -0.00120 -0.00255
In14 0.00100 0.00409 0.00528
In15 -0.00251 0.00202 0.00654
In16 0.00038 0.00064 -0.00244

Si22 moved by 0.00113 0.00077 -0.01494
Si1 0.00096 -0.00093 0.00160
Si2 -0.00478 -0.00328 -0.00950
Si3 0.00255 -0.00222 -0.00711
Si4 -0.00109 0.00073 -0.00006
Si5 0.00083 -0.00101 0.00119
Si6 -0.00049 0.00121 -0.00027
Si7 0.00294 -0.00294 0.00314
Si8 -0.00115 0.00150 0.00329
Si9 0.00118 0.00077 0.00272
Si10 0.00031 0.00173 0.00474
Si11 -0.00938 -0.00472 -0.00144
Si12 0.00185 -0.00172 -0.00203
Si13 0.00096 -0.00077 0.00171
Si14 0.00205 0.00589 -0.01089
Si15 -0.00192 0.00086 -0.00990
Si16 -0.00053 0.00081 0.00024
Si17 -0.00011 -0.00016 0.00145
Si18 -0.00059 0.00098 0.00017
Si19 0.00217 -0.00106 0.00327
Si20 -0.00200 0.00095 0.00257
Si21 -0.00014 -0.00115 0.00295
Si22 0.00260 -0.01418 0.22863
Si23 0.00108 0.01309 -0.00383
Si24 -0.00040 -0.00036 -0.00457
Ni1 -0.00025 0.00067 0.00040
Ni2 0.00155 -0.00077 -0.00005
Ni3 0.00024 0.00083 -0.00204
Ni4 0.00040 0.00038 -0.00033
Ni5 0.00076 -0.00018 -0.00087
Ni6 -0.00041 0.00004 0.00098
Ni7 -0.00375 0.00211 -0.00041
Ni8 -0.00075 -0.00232 -0.00428
Ni9 -0.00059 0.00061 0.00011
Ni10 0.01318 -0.01097 -0.03098
Ni11 -0.01431 0.01009 -0.07660
Ni12 0.02530 0.01196 -0.01623
Ni13 -0.00082 0.00020 0.00122
Ni14 0.00065 0.00068 -0.00089
Ni15 0.00004 0.00004 -0.00277
Ni16 0.00041 0.00006 0.00001
Ni17 0.00061 -0.00049 -0.00110
Ni18 -0.00082 -0.00017 0.00037
Ni19 0.00345 -0.00319 0.00162
Ni20 -0.00021 0.00087 -0.00313
Ni21 -0.01943 0.01544 -0.04853
Ni22 -0.00100 -0.00045 -0.00030
Ni23 0.00091 0.00067 -0.00165
Ni24 -0.00391 -0.02110 -0.01431
In1 0.00043 -0.00050 0.00237
In2 -0.00009 0.00014 0.00095
In3 0.00013 -0.00374 0.00001
In4 -0.00006 -0.00172 -0.00490
In5 0.00025 0.00140 -0.00178
In6 0.00142 0.00419 0.00080
In7 -0.00130 0.00337 0.00245
In8 0.00058 -0.00010 -0.00291
In9 0.00025 0.00023 0.00212
In10 0.00010 -0.00061 0.00061
In11 -0.00140 -0.00049 -0.00104
In12 0.00005 -0.00009 -0.00174
In13 -0.00095 -0.00122 -0.00280
In14 -0.00017 0.00143 0.00184
In15 0.00247 -0.00220 -0.00210
In16 0.00013 0.00087 -0.00222

Si23 moved by 0.01500 0.00000 0.00006
Si1 0.00100 -0.00097 0.00154
Si2 -0.00096 0.00182 -0.00463
Si3 0.00023 -0.00019 -0.00246
Si4 -0.00110 0.00079 -0.00010
Si5 0.00082 -0.00100 0.00128
Si6 -0.00121 0.00075 0.00042
Si7 0.00471 0.00014 0.00125
Si8 -0.00106 0.00140 0.00324
Si9 0.00099 0.00073 0.00271
Si10 0.03129 0.00659 0.01536
Si11 0.01130 0.00208 0.00046
Si12 0.00178 -0.00167 -0.00171
Si13 0.00100 -0.00077 0.00174
Si14 -0.00162 0.00117 -0.00438
Si15 0.00169 -0.00230 -0.00200
Si16 -0.00062 0.00076 0.00015
Si17 -0.00012 -0.00007 0.00168
Si18 -0.00060 0.00186 0.00041
Si19 0.00188 -0.00290 -0.00667
Si20 -0.00198 0.00093 0.00282
Si21 -0.00020 -0.00100 0.00293
Si22 -0.00320 0.00020 -0.00045
Si23 -0.13582 -0.00051 -0.00418
Si24 0.00005 -0.00077 -0.00472
Ni1 -0.00021 0.00064 0.00026
Ni2 0.00135 -0.00055 0.00265
Ni3 0.00016 0.00090 -0.00205
Ni4 0.00048 0.00041 -0.00044
Ni5 0.00075 0.00010 -0.00104
Ni6 -0.00039 0.00008 0.00086
Ni7 0.03297 0.01054 -0.01180
Ni8 -0.00055 -0.00223 -0.00436
Ni9 0.00234 -0.00277 -0.00166
Ni10 0.00123 -0.00153 0.00021
Ni11 0.00229 0.00946 0.00829
Ni12 0.03123 -0.02547 0.00367
Ni13 -0.00083 0.00014 0.00107
Ni14 0.00031 0.00065 0.00049
Ni15 -0.00016 0.00012 -0.00288
Ni16 0.00054 -0.00008 0.00000
Ni17 0.00063 -0.00034 -0.00077
Ni18 -0.00087 -0.00013 0.00053
Ni19 0.00100 0.00814 0.00044
Ni20 -0.00029 0.00081 -0.00347
Ni21 -0.00145 0.00034 0.00041
Ni22 -0.00146 0.00070 0.00062
Ni23 0.00075 0.00065 -0.00179
Ni24 0.01078 -0.00970 0.00086
In1 0.00054 -0.00047 0.00179
In2 -0.00001 0.00006 0.00090
In3 0.00031 -0.00383 -0.00008
In4 0.00037 -0.00143 -0.00457
In5 0.00000 0.00119 -0.00185
In6 -0.00030 0.00330 -0.00165
In7 0.01200 0.00243 0.01123
In8 0.00055 0.00014 -0.00279
In9 0.00039 0.00011 0.00199
In10 0.00017 -0.00064 0.00070
In11 -0.00171 -0.00054 -0.00034
In12 0.00002 -0.00041 -0.00171
In13 -0.00082 -0.00098 -0.00269
In14 0.00118 0.00331 0.00503
In15 -0.00163 -0.00099 0.00163
In16 0.00012 0.00079 -0.00239

Si23 moved by -0.01500 0.00000 -0.00006
Si1 0.00103 -0.00090 0.00164
Si2 -0.00085 0.00081 -0.00318
Si3 0.00076 -0.00092 -0.00154
Si4 -0.00104 0.00075 -0.00005
Si5 0.00082 -0.00095 0.00124
Si6 -0.00081 0.00149 0.00014
Si7 -0.00124 -0.00443 0.00099
Si8 -0.00118 0.00160 0.00341
Si9 0.00128 0.00066 0.00266
Si10 -0.02832 -0.00508 -0.01061
Si11 -0.01035 -0.00424 0.00239
Si12 0.00187 -0.00141 -0.00220
Si13 0.00098 -0.00082 0.00186
Si14 -0.00148 0.00063 -0.00547
Si15 0.00111 -0.00151 -0.00174
Si16 -0.00052 0.00080 0.00028
Si17 -0.00030 -0.00017 0.00160
Si18 -0.00066 0.00124 0.00102
Si19 0.00085 0.00151 0.00929
Si20 -0.00193 0.00093 0.00255
Si21 -0.00012 -0.00124 0.00278
Si22 0.00232 -0.00257 0.00273
Si23 0.13529 0.00305 0.00154
Si24 -0.00085 -0.00034 -0.00418
Ni1 -0.00020 0.00053 0.00024
Ni2 0.00068 -0.00037 0.00024
Ni3 0.00000 0.00098 -0.00187
Ni4 0.00037 0.00035 -0.00057
Ni5 0.00055 -0.00055 -0.00094
Ni6 -0.00045 0.00001 0.00083
Ni7 -0.03683 -0.01173 0.01738
Ni8 -0.00085 -0.00245 -0.00422
Ni9 -0.00130 0.00193 0.00232
Ni10 -0.00101 -0.00117 -0.00099
Ni11 -0.00080 -0.00973 -0.00143
Ni12 -0.03080 0.02620 -0.00445
Ni13 -0.00059 0.00017 0.00094
Ni14 0.00106 0.00051 0.00075
Ni15 0.00005 0.00007 -0.00262
Ni16 0.00049 0.00004 -0.00027
Ni17 0.00064 -0.00040 -0.00165
Ni18 -0.00075 -0.00020 0.00025
Ni19 -0.00132 -0.00909 -0.00095
Ni20 -0.00013 0.00092 -0.00305
Ni21 0.00008 0.00151 0.00057
Ni22 -0.00224 -0.00012 -0.00049
Ni23 0.00075 0.00081 -0.00195
Ni24 -0.01459 0.01164 -0.00303
In1 0.00062 -0.00070 0.00193
In2 -0.00005 0.00024 0.00094
In3 -0.00009 -0.00307 0.00032
In4 -0.00057 -0.00219 -0.00527
In5 0.00023 0.00160 -0.00128
In6 0.00043 0.00266 0.00634
In7 -0.01137 0.00142 -0.00286
In8 0.00091 -0.00041 -0.00297
In9 0.00031 0.00011 0.00187
In10 0.00004 -0.00067 0.00041
In11 -0.00099 -0.00061 -0.00044
In12 0.00050 0.00049 -0.00131
In13 -0.00106 -0.00144 -0.00265
In14 -0.00031 0.00228 0.00216
In15 0.00153 0.00079 0.00290
In16 0.00040 0.00071 -0.00228

Si23 moved by -0.00337 0.01462 -0.00001
Si1 0.00100 -0.00090 0.00159
Si2 -0.00062 0.00147 -0.00383
Si3 0.00003 -0.00048 -0.00183
Si4 -0.00107 0.00081 -0.00012
Si5 0.00078 -0.00094 0.00131
Si6 -0.00123 0.00098 -0.00002
Si7 0.00383 0.00199 0.00134
Si8 -0.00118 0.00161 0.00346
Si9 0.00110 0.00051 0.00265
Si10 0.00079 -0.00108 0.00270
Si11 0.00201 0.01024 0.00065
Si12 0.00201 -0.00141 -0.00211
Si13 0.00101 -0.00085 0.00180
Si14 -0.00147 0.00123 -0.00562
Si15 0.00159 -0.00205 -0.00154
Si16 -0.00053 0.00070 0.00022
Si17 -0.00023 -0.00011 0.00169
Si18 -0.00036 0.00166 0.00070
Si19 -0.00009 -0.00081 0.00850
Si20 -0.00196 0.00097 0.00272
Si21 -0.00011 -0.00106 0.00274
Si22 -0.00205 0.01599 -0.00956
Si23 0.02805 -0.18624 -0.03133
Si24 -0.00052 -0.00055 -0.00447
Ni1 -0.00017 0.00064 0.00030
Ni2 0.00133 -0.00079 0.00178
Ni3 0.00010 0.00095 -0.00192
Ni4 0.00040 0.00030 -0.00049
Ni5 0.00074 -0.00005 -0.00056
Ni6 -0.00037 0.00010 0.00087
Ni7 0.00485 0.00415 -0.00032
Ni8 -0.00079 -0.00225 -0.00405
Ni9 0.00028 -0.00058 -0.00028
Ni10 0.00113 -0.00092 -0.00105
Ni11 0.01100 0.04416 0.02916
Ni12 -0.03371 0.02909 -0.00765
Ni13 -0.00072 0.00008 0.00094
Ni14 0.00064 0.00073 -0.00017
Ni15 -0.00002 0.00013 -0.00272
Ni16 0.00049 0.00000 -0.00022
Ni17 0.00063 -0.00045 -0.00143
Ni18 -0.00080 -0.00021 0.00046
Ni19 0.00567 0.04333 0.02209
Ni20 -0.00018 0.00114 -0.00331
Ni21 -0.00224 0.00205 0.00087
Ni22 -0.00188 0.00177 0.00132
Ni23 0.00070 0.00073 -0.00182
Ni24 -0.01811 0.01458 -0.00012
In1 0.00065 -0.00063 0.00172
In2 -0.00012 0.00015 0.00092
In3 0.00038 -0.00364 0.00007
In4 -0.00030 -0.00189 -0.00496
In5 0.00029 0.00164 -0.00148
In6 -0.00193 0.00310 0.00998
In7 0.00153 0.00053 0.00519
In8 0.00058 0.00016 -0.00284
In9 0.00049 0.00008 0.00183
In10 0.00010 -0.00061 0.00056
In11 -0.00125 -0.00053 -0.00058
In12 -0.00018 -0.00020 -0.00246
In13 -0.00103 -0.00150 -0.00232
In14 0.00196 0.00497 0.00455
In15 -0.00113 0.01708 -0.01114
In16 0.00022 0.00091 -0.00234

Si23 moved by 0.00337 -0.01462 0.00001
Si1 0.00102 -0.00097 0.00158
Si2 -0.00117 0.00116 -0.00398
Si3 0.00096 -0.00063 -0.00218
Si4 -0.00107 0.00073 -0.00003
Si5 0.00087 -0.00100 0.00120
Si6 -0.00078 0.00127 0.00057
Si7 -0.00019 -0.00607 0.00094
Si8 -0.00106 0.00139 0.00319
Si9 0.00117 0.00088 0.00272
Si10 0.00052 0.00201 0.00091
Si11 -0.00108 -0.01240 0.00228
Si12 0.00165 -0.00166 -0.00180
Si13 0.00097 -0.00074 0.00180
Si14 -0.00162 0.00057 -0.00424
Si15 0.00121 -0.00176 -0.00220
Si16 -0.00061 0.00085 0.00021
Si17 -0.00019 -0.00013 0.00159
Si18 -0.00091 0.00144 0.00073
Si19 0.00274 -0.00060 -0.00592
Si20 -0.00194 0.00089 0.00265
Si21 -0.00021 -0.00118 0.00296
Si22 0.00100 -0.01922 0.01252
Si23 -0.02958 0.18788 0.03100
Si24 -0.00029 -0.00055 -0.00442
Ni1 -0.00024 0.00053 0.00021
Ni2 0.00070 -0.00013 0.00111
Ni3 0.00007 0.00094 -0.00199
Ni4 0.00045 0.00046 -0.00051
Ni5 0.00056 -0.00040 -0.00142
Ni6 -0.00046 -0.00002 0.00082
Ni7 -0.00631 -0.00413 0.00441
Ni8 -0.00060 -0.00243 -0.00450
Ni9 0.00078 -0.00028 0.00092
Ni10 -0.00090 -0.00177 0.00032
Ni11 -0.01066 -0.04730 -0.02415
Ni12 0.03466 -0.02801 0.00692
Ni13 -0.00070 0.00023 0.00108
Ni14 0.00072 0.00044 0.00140
Ni15 -0.00010 0.00006 -0.00278
Ni16 0.00055 -0.00004 -0.00005
Ni17 0.00063 -0.00029 -0.00098
Ni18 -0.00083 -0.00012 0.00033
Ni19 -0.00528 -0.04139 -0.02082
Ni20 -0.00025 0.00058 -0.00321
Ni21 0.00088 -0.00021 0.00014
Ni22 -0.00185 -0.00119 -0.00126
Ni23 0.00080 0.00073 -0.00193
Ni24 0.01409 -0.01276 -0.00197
In1 0.00051 -0.00054 0.00200
In2 0.00005 0.00014 0.00093
In3 -0.00015 -0.00326 0.00018
In4 0.00011 -0.00172 -0.00490
In5 -0.00006 0.00115 -0.00164
In6 0.00207 0.00283 -0.00538
In7 -0.00049 0.00342 0.00362
In8 0.00088 -0.00041 -0.00291
In9 0.00020 0.00014 0.00203
In10 0.00012 -0.00069 0.00054
In11 -0.00147 -0.00063 -0.00021
In12 0.00071 0.00028 -0.00055
In13 -0.00084 -0.00093 -0.00302
In14 -0.00112 0.00056 0.00258
In15 0.00110 -0.01660 0.01490
In16 0.00029 0.00060 -0.00233

Si23 moved by -0.00113 -0.00077 0.01494
Si1 0.00108 -0.00097 0.00158
Si2 -0.00043 0.00106 -0.00317
Si3 0.00034 -0.00055 -0.00133
Si4 -0.00108 0.00078 -0.00007
Si5 0.00081 -0.00092 0.00121
Si6 -0.00097 0.00116 -0.00007
Si7 0.00162 -0.00265 0.00457
Si8 -0.00115 0.00156 0.00337
Si9 0.00128 0.00086 0.00253
Si10 0.01218 0.00371 0.00795
Si11 0.00047 -0.00068 -0.00195
Si12 0.00200 -0.00165 -0.00205
Si13 0.00114 -0.00080 0.00182
Si14 -0.00251 0.00139 -0.00413
Si15 0.00153 -0.00161 -0.00128
Si16 -0.00068 0.00079 0.00019
Si17 -0.00023 -0.00011 0.00178
Si18 -0.00065 0.00141 0.00049
Si19 -0.00331 0.00273 0.01945
Si20 -0.00200 0.00097 0.00264
Si21 -0.00018 -0.00129 0.00290
Si22 0.00054 -0.00926 0.00546
Si23 0.00784 -0.02210 -0.07514
Si24 -0.00095 -0.00017 -0.00337
Ni1 -0.00014 0.00052 0.00035
Ni2 0.00126 -0.00120 0.00208
Ni3 -0.00003 0.00091 -0.00197
Ni4 0.00043 0.00047 -0.00066
Ni5 0.00026 -0.00012 -0.00151
Ni6 -0.00044 0.00002 0.00063
Ni7 -0.01539 -0.00533 0.01077
Ni8 -0.00075 -0.00254 -0.00472
Ni9 0.00067 0.00112 -0.00073
Ni10 -0.00257 -0.00338 0.00194
Ni11 0.00299 0.01565 0.00639
Ni12 0.00097 0.00135 0.00367
Ni13 -0.00068 0.00020 0.00124
Ni14 0.00135 0.00041 0.00133
Ni15 -0.00001 0.00014 -0.00272
Ni16 0.00054 -0.00002 -0.00036
Ni17 0.00101 -0.00046 -0.00199
Ni18 -0.00076 -0.00023 0.00020
Ni19 0.00233 0.01346 0.00483
Ni20 -0.00010 0.00078 -0.00345
Ni21 -0.00213 0.00048 -0.00073
Ni22 -0.00078 0.00270 0.00273
Ni23 0.00065 0.00084 -0.00188
Ni24 -0.00614 0.00535 -0.00223
In1 0.00060 -0.00061 0.00167
In2 -0.00006 0.00018 0.00093
In3 -0.00015 -0.00319 0.00095
In4 -0.00081 -0.00220 -0.00445
In5 0.00029 0.00137 -0.00157
In6 -0.00672 0.00525 0.01307
In7 0.00868 0.00283 0.00590
In8 0.00126 -0.00053 -0.00343
In9 0.00039 0.00013 0.00172
In10 0.00012 -0.00068 0.00068
In11 -0.00055 -0.00120 -0.00050
In12 0.00023 0.00094 -0.00134
In13 -0.00075 -0.00139 -0.00245
In14 -0.00039 0.00259 0.00417
In15 -0.00167 -0.00905 0.01019
In16 0.00031 0.00076 -0.00214

Si23 moved by 0.00113 0.00077 -0.01494
Si1 0.00095 -0.00090 0.00160
Si2 -0.00134 0.00155 -0.00458
Si3 0.00064 -0.00055 -0.00266
Si4 -0.00106 0.00076 -0.00009
Si5 0.00084 -0.00103 0.00129
Si6 -0.00106 0.00110 0.00062
Si7 0.00191 -0.00153 -0.00240
Si8 -0.00109 0.00144 0.00328
Si9 0.00098 0.00053 0.00284
Si10 -0.01040 -0.00262 -0.00434
Si11 0.00046 -0.00149 0.00487
Si12 0.00165 -0.00142 -0.00186
Si13 0.00084 -0.00079 0.00177
Si14 -0.00060 0.00041 -0.00571
Si15 0.00127 -0.00219 -0.00245
Si16 -0.00046 0.00077 0.00024
Si17 -0.00019 -0.00013 0.00150
Si18 -0.00062 0.00169 0.00094
Si19 0.00557 -0.00380 -0.01601
Si20 -0.00190 0.00089 0.00272
Si21 -0.00014 -0.00095 0.00279
Si22 -0.00143 0.00631 -0.00311
Si23 -0.00766 0.02281 0.07509
Si24 0.00013 -0.00094 -0.00552
Ni1 -0.00027 0.00065 0.00017
Ni2 0.00077 0.00028 0.00083
Ni3 0.00020 0.00098 -0.00194
Ni4 0.00043 0.00028 -0.00033
Ni5 0.00104 -0.00032 -0.00049
Ni6 -0.00039 0.00006 0.00106
Ni7 0.01293 0.00483 -0.00640
Ni8 -0.00064 -0.00214 -0.00384
Ni9 0.00044 -0.00196 0.00137
Ni10 0.00274 0.00062 -0.00266
Ni11 -0.00183 -0.01646 0.00042
Ni12 -0.00276 0.00163 -0.00480
Ni13 -0.00074 0.00012 0.00078
Ni14 0.00001 0.00075 -0.00008
Ni15 -0.00012 0.00005 -0.00278
Ni16 0.00051 -0.00002 0.00009
Ni17 0.00025 -0.00028 -0.00044
Ni18 -0.00086 -0.00011 0.00058
Ni19 -0.00242 -0.01362 -0.00515
Ni20 -0.00033 0.00094 -0.00308
Ni21 0.00075 0.00133 0.00170
Ni22 -0.00292 -0.00205 -0.00261
Ni23 0.00086 0.00061 -0.00188
Ni24 0.00361 -0.00461 -0.00029
In1 0.00057 -0.00056 0.00205
In2 -0.00001 0.00012 0.00092
In3 0.00038 -0.00371 -0.00070
In4 0.00063 -0.00142 -0.00538
In5 -0.00006 0.00141 -0.00157
In6 0.00715 0.00045 -0.00915
In7 -0.00786 0.00107 0.00288
In8 0.00020 0.00028 -0.00232
In9 0.00031 0.00008 0.00215
In10 0.00009 -0.00062 0.00042
In11 -0.00215 0.00004 -0.00031
In12 0.00030 -0.00084 -0.00163
In13 -0.00112 -0.00104 -0.00289
In14 0.00128 0.00298 0.00303
In15 0.00155 0.00949 -0.00597
In16 0.00020 0.00075 -0.00254

Si24 moved by 0.01500 0.00000 0.00006
Si1 0.00141 -0.00034 0.00030
Si2 -0.00089 0.00127 -0.00412
Si3 0.00047 -0.00058 -0.00206
Si4 -0.00121 0.00094 -0.00044
Si5 0.00082 -0.00103 0.00161
Si6 -0.00105 0.00111 0.00026
Si7 0.00182 -0.00211 0.00112
Si8 0.00033 0.00483 0.00127
Si9 0.03628 0.00332 0.01301
Si10 0.00054 0.00058 0.00179
Si11 0.00020 -0.00125 0.00169
Si12 0.00878 0.00343 -0.00128
Si13 0.00132 -0.00056 0.00313
Si14 -0.00155 0.00092 -0.00508
Si15 0.00140 -0.00188 -0.00195
Si16 -0.00045 0.00045 -0.00007
Si17 -0.00015 0.00001 0.00159
Si18 -0.00062 0.00161 0.00066
Si19 0.00131 -0.00077 0.00132
Si20 -0.00054 -0.00144 -0.00607
Si21 -0.00042 0.00667 -0.00194
Si22 -0.00046 -0.00118 0.00117
Si23 0.00007 0.00041 -0.00047
Si24 -0.10438 -0.02844 0.00331
Ni1 0.00016 0.00091 0.00087
Ni2 0.00107 -0.00047 0.00158
Ni3 0.00115 0.00053 -0.00201
Ni4 0.00110 -0.00026 -0.00075
Ni5 0.00070 -0.00017 -0.00107
Ni6 -0.00035 0.00014 0.00059
Ni7 -0.00088 -0.00009 0.00205
Ni8 0.03550 0.00486 -0.01475
Ni9 0.00058 -0.00044 0.00027
Ni10 0.00011 -0.00141 -0.00029
Ni11 0.00036 -0.00038 0.00352
Ni12 -0.00086 0.00139 -0.00020
Ni13 -0.00113 -0.00005 0.00023
Ni14 0.00068 0.00057 0.00078
Ni15 -0.00039 -0.00091 -0.00163
Ni16 0.00115 -0.00005 0.00023
Ni17 0.00065 -0.00039 -0.00110
Ni18 -0.00076 -0.00030 0.00065
Ni19 -0.00019 -0.00023 -0.00015
Ni20 -0.00253 0.01217 0.00011
Ni21 -0.00065 0.00101 0.00045
Ni22 -0.00194 0.00026 0.00008
Ni23 0.01137 -0.00521 -0.00152
Ni24 -0.00129 0.00047 -0.00090
In1 0.00061 -0.00064 0.00185
In2 -0.00013 0.00023 0.00110
In3 0.00046 -0.00307 -0.00010
In4 0.00116 -0.00206 -0.00372
In5 0.00992 0.00339 0.00811
In6 -0.00017 0.00352 0.00263
In7 0.00052 0.00173 0.00423
In8 0.00220 -0.00089 -0.01380
In9 0.00039 0.00010 0.00207
In10 0.00013 -0.00050 0.00085
In11 -0.00146 -0.00158 0.00018
In12 -0.00008 0.00024 -0.00109
In13 -0.00251 -0.00182 -0.00162
In14 0.00055 0.00252 0.00346
In15 0.00006 -0.00010 0.00233
In16 0.00172 0.00097 -0.00229

Si24 moved by -0.01500 0.00000 -0.00006
Si1 0.00061 -0.00152 0.00289
Si2 -0.00090 0.00135 -0.00370
Si3 0.00051 -0.00052 -0.00194
Si4 -0.00093 0.00060 0.00029
Si5 0.00083 -0.00092 0.00089
Si6 -0.00098 0.00114 0.00029
Si7 0.00170 -0.00204 0.00104
Si8 -0.00248 -0.00174 0.00526
Si9 -0.03631 -0.00292 -0.00910
Si10 0.00092 0.00042 0.00189
Si11 0.00076 -0.00090 0.00122
Si12 -0.00509 -0.00645 -0.00263
Si13 0.00064 -0.00103 0.00048
Si14 -0.00156 0.00088 -0.00475
Si15 0.00140 -0.00193 -0.00179
Si16 -0.00069 0.00111 0.00051
Si17 -0.00026 -0.00025 0.00169
Si18 -0.00064 0.00150 0.00077
Si19 0.00136 -0.00066 0.00118
Si20 -0.00345 0.00324 0.01137
Si21 -0.00007 -0.00923 0.00777
Si22 -0.00047 -0.00131 0.00117
Si23 -0.00084 0.00044 0.00054
Si24 0.10238 0.02804 -0.01006
Ni1 -0.00057 0.00026 -0.00036
Ni2 0.00096 -0.00045 0.00132
Ni3 -0.00097 0.00135 -0.00194
Ni4 -0.00024 0.00100 -0.00023
Ni5 0.00060 -0.00027 -0.00091
Ni6 -0.00049 -0.00005 0.00110
Ni7 -0.00074 -0.00003 0.00213
Ni8 -0.03485 -0.00870 0.00508
Ni9 0.00049 -0.00041 0.00037
Ni10 0.00010 -0.00130 -0.00043
Ni11 0.00090 -0.00015 0.00309
Ni12 -0.00060 0.00129 -0.00089
Ni13 -0.00029 0.00037 0.00178
Ni14 0.00068 0.00059 0.00044
Ni15 0.00028 0.00108 -0.00389
Ni16 -0.00009 0.00006 -0.00047
Ni17 0.00062 -0.00036 -0.00131
Ni18 -0.00086 -0.00003 0.00013
Ni19 0.00000 -0.00030 -0.00017
Ni20 0.00225 -0.01016 -0.00648
Ni21 -0.00071 0.00083 0.00051
Ni22 -0.00178 0.00035 0.00002
Ni23 -0.00895 0.00580 -0.00235
Ni24 -0.00138 0.00038 -0.00144
In1 0.00055 -0.00053 0.00187
In2 0.00006 0.00006 0.00074
In3 -0.00023 -0.00384 0.00034
In4 -0.00134 -0.00153 -0.00609
In5 -0.00931 -0.00052 -0.01078
In6 0.00031 0.00243 0.00208
In7 0.00046 0.00218 0.00455
In8 -0.00067 0.00063 0.00804
In9 0.00032 0.00012 0.00179
In10 0.00008 -0.00081 0.00025
In11 -0.00125 0.00043 -0.00093
In12 0.00060 -0.00018 -0.00193
In13 0.00066 -0.00049 -0.00381
In14 0.00033 0.00303 0.00375
In15 -0.00016 -0.00002 0.00213
In16 -0.00119 0.00054 -0.00236

Si24 moved by -0.00337 0.01462 -0.00001
Si1 0.00147 -0.00036 0.00293
Si2 -0.00101 0.00131 -0.00375
Si3 0.00055 -0.00054 -0.00192
Si4 -0.00147 0.00078 0.00025
Si5 0.00076 -0.00103 0.00094
Si6 -0.00096 0.00118 0.00031
Si7 0.00176 -0.00208 0.00098
Si8 0.00190 0.00356 0.00502
Si9 0.00890 0.00162 0.00751
Si10 0.00082 0.00035 0.00180
Si11 0.00051 -0.00083 0.00099
Si12 0.00489 0.00659 -0.00253
Si13 0.00101 -0.00031 0.00056
Si14 -0.00154 0.00093 -0.00473
Si15 0.00136 -0.00195 -0.00183
Si16 -0.00034 0.00065 0.00065
Si17 -0.00006 -0.00003 0.00167
Si18 -0.00064 0.00152 0.00068
Si19 0.00138 -0.00075 0.00107
Si20 -0.00444 0.00160 0.01122
Si21 -0.00545 0.03259 -0.00660
Si22 -0.00046 -0.00117 0.00098
Si23 -0.00070 0.00038 0.00051
Si24 -0.00520 -0.10163 -0.01194
Ni1 -0.00023 0.00000 0.00100
Ni2 0.00102 -0.00037 0.00132
Ni3 -0.00065 0.00042 -0.00345
Ni4 0.00030 0.00089 -0.00084
Ni5 0.00069 -0.00018 -0.00111
Ni6 -0.00042 0.00023 0.00108
Ni7 -0.00094 0.00016 0.00255
Ni8 0.01174 -0.00220 -0.00758
Ni9 0.00047 -0.00042 0.00031
Ni10 0.00007 -0.00140 -0.00029
Ni11 0.00067 -0.00026 0.00314
Ni12 -0.00055 0.00134 -0.00079
Ni13 -0.00055 0.00069 0.00037
Ni14 0.00065 0.00054 0.00053
Ni15 -0.00068 0.00084 -0.00254
Ni16 -0.00052 0.00056 -0.00005
Ni17 0.00067 -0.00038 -0.00114
Ni18 -0.00090 -0.00017 0.00007
Ni19 0.00008 -0.00025 -0.00015
Ni20 -0.00198 0.03464 0.00588
Ni21 -0.00067 0.00083 0.00061
Ni22 -0.00181 0.00038 0.00003
Ni23 -0.00626 0.00905 -0.00261
Ni24 -0.00132 0.00030 -0.00108
In1 0.00051 -0.00055 0.00184
In2 0.00011 0.00019 0.00069
In3 0.00032 -0.00376 0.00025
In4 -0.00013 -0.00167 -0.00528
In5 0.00045 -0.00006 -0.00183
In6 0.00024 0.00284 0.00238
In7 0.00052 0.00219 0.00438
In8 -0.00159 0.00153 0.00769
In9 0.00032 0.00012 0.00188
In10 0.00024 -0.00069 0.00033
In11 -0.00151 -0.00008 -0.00130
In12 0.00003 0.00023 -0.00293
In13 -0.00111 0.00746 -0.01151
In14 -0.00004 0.00303 0.00402
In15 0.00005 -0.00002 0.00212
In16 -0.00025 0.00162 -0.00277

Si24 moved by 0.00337 -0.01462 0.00001
Si1 0.00055 -0.00151 0.00026
Si2 -0.00079 0.00131 -0.00407
Si3 0.00044 -0.00056 -0.00208
Si4 -0.00067 0.00076 -0.00039
Si5 0.00090 -0.00092 0.00157
Si6 -0.00106 0.00107 0.00024
Si7 0.00176 -0.00207 0.00118
Si8 -0.00421 -0.00068 0.00152
Si9 -0.00633 0.00003 -0.00198
Si10 0.00065 0.00065 0.00188
Si11 0.00046 -0.00132 0.00192
Si12 -0.00128 -0.00971 -0.00138
Si13 0.00096 -0.00126 0.00306
Si14 -0.00157 0.00087 -0.00510
Si15 0.00143 -0.00185 -0.00192
Si16 -0.00080 0.00091 -0.00022
Si17 -0.00036 -0.00021 0.00162
Si18 -0.00063 0.00159 0.00075
Si19 0.00130 -0.00068 0.00143
Si20 0.00057 0.00036 -0.00591
Si21 0.00556 -0.03255 0.01099
Si22 -0.00047 -0.00132 0.00135
Si23 -0.00007 0.00046 -0.00044
Si24 0.00334 0.10163 0.00510
Ni1 -0.00019 0.00117 -0.00050
Ni2 0.00101 -0.00054 0.00157
Ni3 0.00084 0.00146 -0.00050
Ni4 0.00052 -0.00018 -0.00014
Ni5 0.00061 -0.00026 -0.00088
Ni6 -0.00042 -0.00013 0.00060
Ni7 -0.00068 -0.00028 0.00162
Ni8 -0.01336 -0.00270 -0.00085
Ni9 0.00060 -0.00043 0.00033
Ni10 0.00014 -0.00131 -0.00044
Ni11 0.00058 -0.00026 0.00349
Ni12 -0.00091 0.00135 -0.00029
Ni13 -0.00087 -0.00038 0.00165
Ni14 0.00071 0.00062 0.00070
Ni15 0.00056 -0.00066 -0.00299
Ni16 0.00158 -0.00060 -0.00020
Ni17 0.00060 -0.00037 -0.00128
Ni18 -0.00073 -0.00016 0.00071
Ni19 -0.00027 -0.00029 -0.00019
Ni20 0.00121 -0.03505 -0.01351
Ni21 -0.00069 0.00101 0.00034
Ni22 -0.00190 0.00023 0.00007
Ni23 0.00882 -0.00827 -0.00125
Ni24 -0.00135 0.00056 -0.00125
In1 0.00066 -0.00061 0.00188
In2 -0.00017 0.00011 0.00115
In3 -0.00009 -0.00314 -0.00001
In4 -0.00005 -0.00195 -0.00457
In5 -0.00036 0.00279 -0.00139
In6 -0.00009 0.00311 0.00234
In7 0.00046 0.00172 0.00441
In8 0.00310 -0.00184 -0.01346
In9 0.00038 0.00009 0.00198
In10 -0.00002 -0.00061 0.00076
In11 -0.00122 -0.00107 0.00055
In12 0.00050 -0.00017 -0.00007
In13 -0.00074 -0.01026 0.00658
In14 0.00092 0.00253 0.00320
In15 -0.00015 -0.00010 0.00234
In16 0.00076 -0.00012 -0.00188

Si24 moved by -0.00113 -0.00077 0.01494
Si1 0.00155 -0.00156 0.00201
Si2 -0.00081 0.00121 -0.00400
Si3 0.00044 -0.00055 -0.00197
Si4 -0.00133 0.00067 0.00047
Si5 0.00086 -0.00090 0.00092
Si6 -0.00105 0.00112 0.00018
Si7 0.00173 -0.00201 0.00126
Si8 -0.00116 0.00085 0.00709
Si9 0.01596 0.00281 0.01339
Si10 0.00084 0.00053 0.00180
Si11 0.00065 -0.00126 0.00149
Si12 0.00068 -0.00192 -0.00343
Si13 -0.00004 -0.00002 0.00232
Si14 -0.00144 0.00085 -0.00507
Si15 0.00138 -0.00183 -0.00189
Si16 -0.00064 0.00124 0.00065
Si17 -0.00032 -0.00019 0.00194
Si18 -0.00059 0.00158 0.00073
Si19 0.00125 -0.00057 0.00138
Si20 -0.00644 0.00455 0.01854
Si21 0.00207 -0.02017 0.01545
Si22 -0.00041 -0.00152 0.00128
Si23 -0.00068 0.00034 0.00109
Si24 0.01613 -0.00040 -0.11654
Ni1 0.00031 0.00009 0.00054
Ni2 0.00108 -0.00057 0.00172
Ni3 0.00158 0.00279 -0.00203
Ni4 -0.00241 -0.00158 0.00323
Ni5 0.00070 -0.00021 -0.00122
Ni6 -0.00090 0.00041 0.00061
Ni7 -0.00067 -0.00020 0.00135
Ni8 -0.01909 -0.00798 0.00545
Ni9 0.00047 -0.00034 0.00040
Ni10 0.00021 -0.00142 -0.00044
Ni11 0.00059 0.00030 0.00343
Ni12 -0.00057 0.00122 -0.00042
Ni13 -0.00004 -0.00029 0.00147
Ni14 0.00064 0.00060 0.00087
Ni15 -0.00127 -0.00175 -0.00299
Ni16 0.00199 0.00297 0.00337
Ni17 0.00063 -0.00046 -0.00152
Ni18 -0.00047 -0.00042 -0.00044
Ni19 -0.00004 -0.00041 -0.00107
Ni20 0.00113 0.01357 0.00530
Ni21 -0.00084 0.00106 0.00064
Ni22 -0.00189 0.00029 -0.00013
Ni23 -0.00501 0.00505 -0.00103
Ni24 -0.00141 0.00039 -0.00111
In1 0.00048 -0.00051 0.00194
In2 0.00000 -0.00002 0.00111
In3 -0.00062 -0.00399 0.00074
In4 -0.00007 -0.00127 -0.00414
In5 0.00940 0.00352 0.00172
In6 0.00072 0.00250 0.00171
In7 0.00049 0.00205 0.00389
In8 -0.01363 0.00925 0.03301
In9 0.00041 0.00006 0.00199
In10 0.00023 -0.00064 0.00069
In11 -0.00121 0.00044 -0.00098
In12 0.00050 -0.00033 -0.00150
In13 -0.00034 -0.00998 0.00085
In14 0.00050 0.00261 0.00364
In15 -0.00025 -0.00002 0.00237
In16 0.00004 0.00039 -0.00214

Si24 moved by 0.00113 0.00077 -0.01494
Si1 0.00042 -0.00027 0.00107
Si2 -0.00098 0.00141 -0.00382
Si3 0.00054 -0.00055 -0.00204
Si4 -0.00081 0.00087 -0.00063
Si5 0.00079 -0.00105 0.00158
Si6 -0.00097 0.00113 0.00038
Si7 0.00180 -0.00214 0.00089
Si8 -0.00107 0.00217 -0.00049
Si9 -0.01412 -0.00156 -0.00785
Si10 0.00063 0.00048 0.00187
Si11 0.00031 -0.00089 0.00143
Si12 0.00296 -0.00115 -0.00048
Si13 0.00201 -0.00155 0.00128
Si14 -0.00167 0.00095 -0.00477
Si15 0.00142 -0.00197 -0.00186
Si16 -0.00050 0.00032 -0.00023
Si17 -0.00010 -0.00004 0.00132
Si18 -0.00067 0.00153 0.00070
Si19 0.00142 -0.00086 0.00112
Si20 0.00295 -0.00305 -0.01394
Si21 -0.00237 0.01877 -0.00971
Si22 -0.00053 -0.00098 0.00105
Si23 -0.00009 0.00051 -0.00104
Si24 -0.01657 -0.00169 0.10526
Ni1 -0.00072 0.00108 -0.00002
Ni2 0.00095 -0.00035 0.00117
Ni3 -0.00146 -0.00092 -0.00192
Ni4 0.00327 0.00234 -0.00418
Ni5 0.00060 -0.00024 -0.00076
Ni6 0.00005 -0.00031 0.00110
Ni7 -0.00096 0.00009 0.00284
Ni8 0.01832 0.00363 -0.01402
Ni9 0.00060 -0.00052 0.00024
Ni10 0.00000 -0.00130 -0.00029
Ni11 0.00067 -0.00084 0.00318
Ni12 -0.00091 0.00147 -0.00066
Ni13 -0.00138 0.00061 0.00054
Ni14 0.00072 0.00056 0.00035
Ni15 0.00118 0.00198 -0.00255
Ni16 -0.00097 -0.00301 -0.00359
Ni17 0.00064 -0.00028 -0.00089
Ni18 -0.00115 0.00009 0.00124
Ni19 -0.00015 -0.00012 0.00077
Ni20 -0.00173 -0.01214 -0.01171
Ni21 -0.00052 0.00078 0.00030
Ni22 -0.00182 0.00033 0.00023
Ni23 0.00646 -0.00355 -0.00246
Ni24 -0.00126 0.00047 -0.00121
In1 0.00068 -0.00065 0.00178
In2 -0.00006 0.00032 0.00073
In3 0.00085 -0.00291 -0.00051
In4 -0.00010 -0.00235 -0.00568
In5 -0.00908 -0.00072 -0.00485
In6 -0.00060 0.00346 0.00301
In7 0.00050 0.00187 0.00491
In8 0.01426 -0.00886 -0.03621
In9 0.00030 0.00015 0.00188
In10 -0.00002 -0.00067 0.00041
In11 -0.00149 -0.00165 0.00017
In12 0.00000 0.00041 -0.00149
In13 -0.00151 0.00740 -0.00614
In14 0.00038 0.00295 0.00358
In15 0.00016 -0.00010 0.00211
In16 0.00050 0.00111 -0.00251

Ni1 moved by 0.01500 0.00000 0.00006
Si1 0.00984 0.00805 0.00740
Si2 -0.00092 0.00153 -0.00409
Si3 0.00050 -0.00044 -0.00171
Si4 0.01539 -0.01468 -0.00237
Si5 0.00362 0.00466 0.00426
Si6 -0.00095 0.00077 0.00091
Si7 0.00169 -0.00204 0.00108
Si8 -0.00139 0.00038 0.00344
Si9 0.00166 0.00110 0.00242
Si10 0.00073 0.00046 0.00186
Si11 0.00044 -0.00108 0.00144
Si12 0.00144 -0.00183 -0.00120
Si13 0.00645 0.00499 -0.00581
Si14 -0.00153 0.00079 -0.00487
Si15 0.00147 -0.00211 -0.00177
Si16 0.02826 -0.02387 0.00182
Si17 0.04422 0.01799 -0.01467
Si18 0.00011 0.00198 0.00015
Si19 0.00137 -0.00069 0.00125
Si20 -0.00150 0.00267 0.00305
Si21 0.00108 -0.00090 0.00224
Si22 -0.00039 -0.00126 0.00121
Si23 -0.00039 0.00046 0.00010
Si24 -0.00004 -0.00049 -0.00391
Ni1 -0.14345 0.00292 -0.02099
Ni2 0.00121 -0.00062 0.00136
Ni3 -0.00061 -0.00416 -0.01114
Ni4 0.00171 -0.00199 0.00048
Ni5 -0.00006 0.00002 -0.00194
Ni6 -0.00931 -0.00178 0.00137
Ni7 -0.00082 -0.00001 0.00209
Ni8 -0.00118 -0.00210 -0.00212
Ni9 0.00056 -0.00045 0.00024
Ni10 0.00006 -0.00138 -0.00034
Ni11 0.00064 -0.00028 0.00336
Ni12 -0.00068 0.00128 -0.00055
Ni13 -0.00194 0.01218 0.00075
Ni14 0.00060 0.00034 0.00072
Ni15 0.00001 -0.00258 -0.00202
Ni16 -0.00178 -0.00710 0.02297
Ni17 0.00151 -0.00050 -0.00095
Ni18 0.04716 0.00733 0.01474
Ni19 -0.00006 -0.00024 -0.00039
Ni20 -0.00120 0.00132 -0.00557
Ni21 -0.00065 0.00096 0.00067
Ni22 -0.00172 0.00035 -0.00002
Ni23 0.00066 0.00094 -0.00249
Ni24 -0.00136 0.00049 -0.00113
In1 0.00113 -0.00089 0.00163
In2 -0.00080 -0.00185 0.00623
In3 0.00004 -0.00351 0.00009
In4 -0.00008 -0.00178 -0.00503
In5 0.00010 0.00147 -0.00163
In6 0.00007 0.00293 0.00232
In7 0.00050 0.00195 0.00443
In8 0.00072 -0.00013 -0.00287
In9 -0.00028 0.00067 0.00291
In10 -0.00049 -0.00208 0.00180
In11 -0.00141 -0.00057 -0.00046
In12 0.00035 0.00010 -0.00143
In13 -0.00100 -0.00126 -0.00270
In14 0.00045 0.00280 0.00362
In15 -0.00005 -0.00006 0.00222
In16 0.00026 0.00082 -0.00247

Ni1 moved by -0.01500 0.00000 -0.00006
Si1 -0.00768 -0.00970 -0.00404
Si2 -0.00088 0.00110 -0.00372
Si3 0.00048 -0.00068 -0.00229
Si4 -0.01907 0.01759 0.00230
Si5 -0.00190 -0.00659 -0.00178
Si6 -0.00108 0.00149 -0.00037
Si7 0.00184 -0.00211 0.00108
Si8 -0.00086 0.00262 0.00319
Si9 0.00061 0.00029 0.00294
Si10 0.00073 0.00054 0.00182
Si11 0.00053 -0.00107 0.00147
Si12 0.00221 -0.00123 -0.00269
Si13 -0.00493 -0.00704 0.00990
Si14 -0.00159 0.00102 -0.00496
Si15 0.00134 -0.00169 -0.00197
Si16 -0.02760 0.02375 -0.00112
Si17 -0.04209 -0.01690 0.01667
Si18 -0.00136 0.00113 0.00127
Si19 0.00131 -0.00074 0.00125
Si20 -0.00243 -0.00082 0.00242
Si21 -0.00140 -0.00134 0.00345
Si22 -0.00055 -0.00123 0.00112
Si23 -0.00038 0.00038 -0.00003
Si24 -0.00077 -0.00063 -0.00500
Ni1 0.14275 -0.00170 0.02252
Ni2 0.00083 -0.00029 0.00153
Ni3 0.00081 0.00611 0.00738
Ni4 -0.00084 0.00277 -0.00138
Ni5 0.00135 -0.00046 -0.00007
Ni6 0.00855 0.00151 0.00034
Ni7 -0.00079 -0.00011 0.00207
Ni8 -0.00021 -0.00258 -0.00645
Ni9 0.00051 -0.00040 0.00039
Ni10 0.00015 -0.00134 -0.00038
Ni11 0.00061 -0.00025 0.00329
Ni12 -0.00079 0.00140 -0.00053
Ni13 0.00053 -0.01171 0.00121
Ni14 0.00075 0.00083 0.00049
Ni15 -0.00019 0.00281 -0.00342
Ni16 0.00254 0.00702 -0.02322
Ni17 -0.00025 -0.00026 -0.00147
Ni18 -0.05095 -0.00837 -0.01516
Ni19 -0.00014 -0.00029 0.00005
Ni20 0.00078 0.00039 -0.00091
Ni21 -0.00072 0.00088 0.00028
Ni22 -0.00199 0.00025 0.00012
Ni23 0.00086 0.00050 -0.00125
Ni24 -0.00132 0.00038 -0.00119
In1 0.00002 -0.00029 0.00205
In2 0.00082 0.00215 -0.00424
In3 0.00018 -0.00340 0.00015
In4 -0.00011 -0.00183 -0.00483
In5 0.00014 0.00132 -0.00150
In6 0.00007 0.00301 0.00238
In7 0.00049 0.00197 0.00435
In8 0.00075 -0.00013 -0.00287
In9 0.00099 -0.00041 0.00094
In10 0.00069 0.00072 -0.00069
In11 -0.00130 -0.00059 -0.00031
In12 0.00018 -0.00002 -0.00158
In13 -0.00087 -0.00116 -0.00264
In14 0.00042 0.00277 0.00359
In15 -0.00004 -0.00006 0.00224
In16 0.00024 0.00069 -0.00219

Ni1 moved by -0.00337 0.01462 -0.00001
Si1 0.00818 0.00806 0.01141
Si2 -0.00070 0.00137 -0.00376
Si3 0.00023 -0.00050 -0.00207
Si4 -0.02201 0.01403 0.00230
Si5 0.00825 0.04827 0.01858
Si6 -0.00140 0.00104 -0.00042
Si7 0.00177 -0.00216 0.00103
Si8 0.00059 0.00240 0.00248
Si9 0.00093 0.00091 0.00274
Si10 0.00068 0.00057 0.00179
Si11 0.00043 -0.00114 0.00143
Si12 0.00206 -0.00107 -0.00226
Si13 0.00540 0.00863 -0.00307
Si14 -0.00167 0.00089 -0.00498
Si15 0.00154 -0.00190 -0.00209
Si16 -0.02897 0.02124 -0.00118
Si17 0.00411 0.00420 -0.00110
Si18 -0.00035 0.00246 0.00119
Si19 0.00136 -0.00065 0.00122
Si20 -0.00276 0.00054 0.00253
Si21 -0.00040 0.00005 0.00297
Si22 -0.00048 -0.00126 0.00107
Si23 -0.00033 0.00048 -0.00003
Si24 -0.00017 -0.00109 -0.00506
Ni1 0.03404 -0.14153 0.01335
Ni2 0.00081 -0.00058 0.00136
Ni3 -0.00455 -0.00009 0.00841
Ni4 -0.00285 0.00095 -0.00105
Ni5 0.00104 -0.00087 -0.00015
Ni6 -0.00317 0.04980 -0.01358
Ni7 -0.00080 -0.00008 0.00225
Ni8 -0.00052 -0.00275 -0.00635
Ni9 0.00061 -0.00042 0.00015
Ni10 0.00013 -0.00124 -0.00016
Ni11 0.00062 -0.00026 0.00342
Ni12 -0.00076 0.00139 -0.00049
Ni13 0.01167 0.00181 0.00213
Ni14 0.00049 0.00076 0.00077
Ni15 -0.00233 -0.00020 -0.00344
Ni16 -0.00574 -0.00449 -0.02117
Ni17 0.00030 0.00034 -0.00155
Ni18 -0.00083 -0.00967 -0.00014
Ni19 -0.00007 -0.00025 -0.00007
Ni20 0.00027 0.00036 -0.00106
Ni21 -0.00074 0.00095 0.00057
Ni22 -0.00185 0.00026 0.00005
Ni23 0.00090 0.00060 -0.00171
Ni24 -0.00129 0.00044 -0.00121
In1 0.00135 -0.00102 0.00073
In2 -0.00163 -0.00121 -0.00426
In3 0.00017 -0.00340 0.00024
In4 -0.00013 -0.00184 -0.00490
In5 0.00015 0.00147 -0.00150
In6 0.00007 0.00298 0.00237
In7 0.00050 0.00193 0.00432
In8 0.00077 -0.00008 -0.00280
In9 -0.00012 0.00059 0.00221
In10 -0.00133 -0.00170 -0.00051
In11 -0.00134 -0.00057 -0.00033
In12 0.00022 0.00004 -0.00161
In13 -0.00097 -0.00125 -0.00256
In14 0.00044 0.00279 0.00361
In15 -0.00008 -0.00005 0.00225
In16 0.00025 0.00074 -0.00233

Ni1 moved by 0.00337 -0.01462 0.00001
Si1 -0.00575 -0.00932 -0.00767
Si2 -0.00109 0.00126 -0.00405
Si3 0.00075 -0.00061 -0.00193
Si4 0.01822 -0.01129 -0.00238
Si5 -0.00733 -0.05320 -0.01751
Si6 -0.00063 0.00122 0.00095
Si7 0.00176 -0.00199 0.00113
Si8 -0.00283 0.00060 0.00427
Si9 0.00135 0.00048 0.00262
Si10 0.00079 0.00043 0.00189
Si11 0.00054 -0.00100 0.00147
Si12 0.00160 -0.00198 -0.00167
Si13 -0.00358 -0.01043 0.00688
Si14 -0.00145 0.00092 -0.00486
Si15 0.00126 -0.00190 -0.00165
Si16 0.02985 -0.02102 0.00189
Si17 -0.00451 -0.00447 0.00436
Si18 -0.00092 0.00063 0.00023
Si19 0.00132 -0.00078 0.00129
Si20 -0.00115 0.00134 0.00282
Si21 0.00008 -0.00228 0.00273
Si22 -0.00046 -0.00123 0.00127
Si23 -0.00044 0.00036 0.00011
Si24 -0.00064 -0.00003 -0.00384
Ni1 -0.03466 0.14312 -0.01177
Ni2 0.00122 -0.00033 0.00152
Ni3 0.00461 0.00194 -0.01212
Ni4 0.00368 -0.00020 0.00015
Ni5 0.00025 0.00043 -0.00186
Ni6 0.00255 -0.04747 0.01411
Ni7 -0.00081 -0.00004 0.00191
Ni8 -0.00088 -0.00194 -0.00222
Ni9 0.00046 -0.00043 0.00047
Ni10 0.00008 -0.00147 -0.00057
Ni11 0.00063 -0.00026 0.00321
Ni12 -0.00070 0.00130 -0.00059
Ni13 -0.01321 -0.00152 -0.00016
Ni14 0.00087 0.00039 0.00044
Ni15 0.00216 0.00043 -0.00200
Ni16 0.00671 0.00465 0.02082
Ni17 0.00098 -0.00108 -0.00087
Ni18 -0.00042 0.00931 0.00096
Ni19 -0.00012 -0.00028 -0.00027
Ni20 -0.00068 0.00137 -0.00542
Ni21 -0.00063 0.00089 0.00038
Ni22 -0.00186 0.00035 0.00005
Ni23 0.00061 0.00085 -0.00202
Ni24 -0.00138 0.00043 -0.00111
In1 -0.00022 -0.00017 0.00297
In2 0.00159 0.00142 0.00625
In3 0.00006 -0.00351 0.00000
In4 -0.00005 -0.00177 -0.00495
In5 0.00007 0.00131 -0.00163
In6 0.00007 0.00296 0.00233
In7 0.00048 0.00199 0.00446
In8 0.00069 -0.00017 -0.00295
In9 0.00083 -0.00036 0.00162
In10 0.00159 0.00041 0.00162
In11 -0.00137 -0.00058 -0.00045
In12 0.00031 0.00004 -0.00140
In13 -0.00090 -0.00117 -0.00278
In14 0.00043 0.00277 0.00360
In15 -0.00002 -0.00007 0.00221
In16 0.00025 0.00077 -0.00232

Ni1 moved by -0.00113 -0.00077 0.01494
Si1 0.01192 0.01176 0.01246
Si2 -0.00069 0.00113 -0.00491
Si3 0.00005 -0.00084 -0.00254
Si4 -0.00714 0.00587 0.00169
Si5 0.00008 0.01515 0.00968
Si6 -0.00182 0.00173 -0.00372
Si7 0.00197 -0.00216 0.00084
Si8 -0.00193 0.00201 0.00531
Si9 0.00063 0.00027 0.00382
Si10 0.00072 0.00059 0.00157
Si11 0.00050 -0.00116 0.00182
Si12 0.00154 -0.00245 -0.00141
Si13 -0.00799 -0.01411 0.01394
Si14 -0.00150 0.00094 -0.00546
Si15 0.00149 -0.00139 -0.00232
Si16 0.00352 -0.00235 0.00682
Si17 -0.02078 -0.00500 0.01164
Si18 0.00020 0.00080 0.00249
Si19 0.00120 -0.00063 0.00127
Si20 -0.00235 0.00091 0.00432
Si21 -0.00007 -0.00162 0.00403
Si22 -0.00057 -0.00127 0.00101
Si23 -0.00038 0.00046 0.00013
Si24 0.00017 0.00038 -0.00411
Ni1 -0.01095 0.01568 -0.14653
Ni2 0.00081 -0.00044 0.00350
Ni3 -0.00670 0.00842 0.01821
Ni4 -0.00102 0.00163 -0.00087
Ni5 0.00008 0.00036 -0.00561
Ni6 0.00252 -0.01645 -0.00124
Ni7 -0.00080 -0.00017 0.00178
Ni8 0.00172 -0.00418 -0.00797
Ni9 0.00053 -0.00062 0.00035
Ni10 0.00019 -0.00105 -0.00008
Ni11 0.00070 -0.00021 0.00310
Ni12 -0.00078 0.00143 -0.00021
Ni13 -0.00237 -0.00100 -0.00184
Ni14 0.00074 0.00074 0.00286
Ni15 0.00186 -0.00176 -0.00310
Ni16 0.02284 -0.01451 0.04982
Ni17 0.00046 -0.00033 0.00222
Ni18 0.01013 0.00104 -0.00325
Ni19 -0.00003 -0.00028 -0.00035
Ni20 -0.00240 0.00289 -0.00871
Ni21 -0.00056 0.00094 0.00064
Ni22 -0.00209 0.00009 0.00036
Ni23 0.00096 0.00096 -0.00113
Ni24 -0.00144 0.00049 -0.00102
In1 0.00228 -0.00030 0.00310
In2 0.00433 -0.00331 0.03776
In3 0.00011 -0.00352 0.00014
In4 -0.00007 -0.00179 -0.00485
In5 0.00035 0.00131 -0.00169
In6 -0.00002 0.00298 0.00235
In7 0.00057 0.00194 0.00442
In8 0.00068 -0.00039 -0.00265
In9 0.00072 -0.00180 0.00309
In10 -0.00074 0.00036 -0.00009
In11 -0.00135 -0.00049 -0.00036
In12 0.00020 -0.00011 -0.00125
In13 -0.00128 -0.00095 -0.00271
In14 0.00039 0.00274 0.00370
In15 0.00005 -0.00010 0.00227
In16 0.00064 0.00074 -0.00252

Ni1 moved by 0.00113 0.00077 -0.01494
Si1 -0.00952 -0.01297 -0.00895
Si2 -0.00108 0.00148 -0.00290
Si3 0.00091 -0.00030 -0.00148
Si4 0.00525 -0.00450 -0.00195
Si5 0.00157 -0.01734 -0.00714
Si6 -0.00026 0.00057 0.00429
Si7 0.00157 -0.00199 0.00133
Si8 -0.00030 0.00098 0.00144
Si9 0.00165 0.00112 0.00164
Si10 0.00074 0.00041 0.00210
Si11 0.00047 -0.00099 0.00110
Si12 0.00211 -0.00061 -0.00249
Si13 0.00915 0.01169 -0.00965
Si14 -0.00163 0.00088 -0.00435
Si15 0.00133 -0.00239 -0.00143
Si16 -0.00493 0.00413 -0.00656
Si17 0.02111 0.00505 -0.00856
Si18 -0.00144 0.00228 -0.00106
Si19 0.00148 -0.00080 0.00124
Si20 -0.00160 0.00092 0.00115
Si21 -0.00027 -0.00062 0.00166
Si22 -0.00038 -0.00121 0.00132
Si23 -0.00039 0.00039 -0.00006
Si24 -0.00097 -0.00149 -0.00483
Ni1 0.00993 -0.01469 0.14547
Ni2 0.00122 -0.00048 -0.00067
Ni3 0.00622 -0.00592 -0.02086
Ni4 0.00187 -0.00086 -0.00003
Ni5 0.00121 -0.00079 0.00367
Ni6 -0.00340 0.01672 0.00302
Ni7 -0.00082 0.00006 0.00239
Ni8 -0.00303 -0.00055 -0.00074
Ni9 0.00053 -0.00023 0.00026
Ni10 0.00003 -0.00166 -0.00066
Ni11 0.00056 -0.00031 0.00352
Ni12 -0.00067 0.00125 -0.00087
Ni13 0.00095 0.00131 0.00382
Ni14 0.00064 0.00042 -0.00170
Ni15 -0.00203 0.00199 -0.00233
Ni16 -0.02054 0.01362 -0.04768
Ni17 0.00084 -0.00044 -0.00460
Ni18 -0.01166 -0.00133 0.00416
Ni19 -0.00016 -0.00026 0.00001
Ni20 0.00193 -0.00111 0.00217
Ni21 -0.00081 0.00090 0.00030
Ni22 -0.00163 0.00051 -0.00028
Ni23 0.00058 0.00047 -0.00261
Ni24 -0.00124 0.00037 -0.00130
In1 -0.00110 -0.00094 0.00053
In2 -0.00483 0.00395 -0.03883
In3 0.00012 -0.00339 0.00010
In4 -0.00011 -0.00182 -0.00499
In5 -0.00011 0.00147 -0.00143
In6 0.00016 0.00296 0.00235
In7 0.00042 0.00197 0.00437
In8 0.00077 0.00014 -0.00310
In9 0.00005 0.00202 0.00068
In10 0.00096 -0.00168 0.00119
In11 -0.00137 -0.00067 -0.00041
In12 0.00032 0.00019 -0.00174
In13 -0.00060 -0.00147 -0.00263
In14 0.00050 0.00282 0.00351
In15 -0.00015 -0.00002 0.00219
In16 -0.00013 0.00078 -0.00214

Ni2 moved by 0.01500 0.00000 0.00006
Si1 0.00096 -0.00073 0.00141
Si2 0.00762 0.00915 0.00147
Si3 0.01638 -0.01622 -0.00423
Si4 -0.00107 0.00094 0.00021
Si5 0.00087 -0.00135 0.00189
Si6 0.00193 0.00660 0.00325
Si7 0.00171 -0.00308 0.00106
Si8 -0.00118 0.00152 0.00336
Si9 0.00115 0.00063 0.00269
Si10 0.00107 0.00071 0.00180
Si11 0.00014 -0.00131 0.00224
Si12 0.00177 -0.00157 -0.00201
Si13 0.00097 -0.00090 0.00187
Si14 0.00515 0.00866 -0.01447
Si15 0.03139 -0.02766 -0.00014
Si16 -0.00050 0.00054 0.00031
Si17 0.00052 0.00038 0.00123
Si18 0.04422 0.01976 -0.01543
Si19 0.00147 0.00101 0.00174
Si20 -0.00191 0.00094 0.00273
Si21 -0.00009 -0.00115 0.00286
Si22 0.00038 -0.00128 0.00070
Si23 -0.00004 0.00082 0.00034
Si24 -0.00035 -0.00054 -0.00438
Ni1 -0.00002 0.00042 0.00006
Ni2 -0.14635 0.00178 -0.01308
Ni3 0.00010 0.00091 -0.00206
Ni4 0.00037 0.00033 -0.00054
Ni5 -0.00844 -0.00213 -0.00062
Ni6 -0.00109 0.00027 -0.00005
Ni7 -0.00121 0.00018 0.00422
Ni8 -0.00068 -0.00230 -0.00418
Ni9 0.00045 -0.00568 -0.01015
Ni10 0.00162 -0.00440 0.00052
Ni11 0.00086 -0.00045 0.00324
Ni12 -0.00065 0.00137 -0.00066
Ni13 -0.00078 -0.00006 0.00098
Ni14 -0.00062 0.01279 -0.00018
Ni15 -0.00003 0.00017 -0.00257
Ni16 0.00062 -0.00001 -0.00026
Ni17 0.05142 0.00797 0.01354
Ni18 -0.00005 -0.00031 0.00068
Ni19 -0.00101 0.00008 -0.00212
Ni20 -0.00024 0.00090 -0.00340
Ni21 -0.00072 -0.00143 0.00110
Ni22 -0.00527 -0.00599 0.01992
Ni23 0.00075 0.00080 -0.00187
Ni24 -0.00118 0.00053 -0.00179
In1 -0.00030 -0.00257 0.00724
In2 0.00057 -0.00017 0.00070
In3 0.00009 -0.00344 0.00000
In4 -0.00015 -0.00187 -0.00493
In5 0.00013 0.00137 -0.00154
In6 0.00009 0.00299 0.00239
In7 0.00059 0.00202 0.00431
In8 0.00074 -0.00018 -0.00294
In9 -0.00032 -0.00146 0.00307
In10 -0.00052 -0.00011 0.00163
In11 -0.00131 -0.00059 -0.00049
In12 0.00030 0.00003 -0.00161
In13 -0.00096 -0.00117 -0.00259
In14 0.00038 0.00287 0.00357
In15 0.00000 -0.00013 0.00222
In16 0.00027 0.00081 -0.00229

Ni2 moved by -0.01500 0.00000 -0.00006
Si1 0.00106 -0.00114 0.00175
Si2 -0.00956 -0.00673 -0.00948
Si3 -0.01395 0.01385 0.00016
Si4 -0.00107 0.00061 -0.00038
Si5 0.00079 -0.00061 0.00064
Si6 -0.00402 -0.00435 -0.00269
Si7 0.00183 -0.00107 0.00112
Si8 -0.00106 0.00148 0.00329
Si9 0.00111 0.00076 0.00268
Si10 0.00039 0.00029 0.00190
Si11 0.00081 -0.00084 0.00066
Si12 0.00188 -0.00151 -0.00190
Si13 0.00101 -0.00069 0.00172
Si14 -0.00775 -0.00635 0.00408
Si15 -0.03051 0.02569 -0.00392
Si16 -0.00065 0.00102 0.00011
Si17 -0.00096 -0.00062 0.00206
Si18 -0.04815 -0.01804 0.01823
Si19 0.00122 -0.00243 0.00067
Si20 -0.00200 0.00092 0.00264
Si21 -0.00022 -0.00108 0.00283
Si22 -0.00131 -0.00120 0.00165
Si23 -0.00072 0.00003 -0.00025
Si24 -0.00046 -0.00058 -0.00452
Ni1 -0.00040 0.00075 0.00045
Ni2 0.14901 -0.00299 0.01491
Ni3 0.00007 0.00098 -0.00185
Ni4 0.00048 0.00042 -0.00046
Ni5 0.00964 0.00204 -0.00138
Ni6 0.00027 -0.00019 0.00177
Ni7 -0.00041 -0.00029 -0.00004
Ni8 -0.00072 -0.00239 -0.00438
Ni9 0.00060 0.00473 0.01057
Ni10 -0.00141 0.00165 -0.00133
Ni11 0.00039 -0.00007 0.00339
Ni12 -0.00082 0.00132 -0.00043
Ni13 -0.00064 0.00037 0.00105
Ni14 0.00198 -0.01176 0.00146
Ni15 -0.00010 0.00002 -0.00292
Ni16 0.00042 -0.00003 0.00001
Ni17 -0.04796 -0.00800 -0.01477
Ni18 -0.00158 0.00000 0.00011
Ni19 0.00081 -0.00060 0.00175
Ni20 -0.00019 0.00082 -0.00312
Ni21 -0.00058 0.00323 -0.00022
Ni22 0.00176 0.00662 -0.01974
Ni23 0.00077 0.00066 -0.00188
Ni24 -0.00150 0.00034 -0.00055
In1 0.00137 0.00140 -0.00367
In2 -0.00063 0.00048 0.00117
In3 0.00015 -0.00347 0.00024
In4 -0.00003 -0.00174 -0.00492
In5 0.00010 0.00141 -0.00159
In6 0.00005 0.00295 0.00231
In7 0.00039 0.00189 0.00446
In8 0.00073 -0.00008 -0.00281
In9 0.00102 0.00172 0.00079
In10 0.00072 -0.00123 -0.00051
In11 -0.00141 -0.00056 -0.00029
In12 0.00023 0.00004 -0.00141
In13 -0.00091 -0.00125 -0.00275
In14 0.00050 0.00269 0.00364
In15 -0.00010 0.00001 0.00224
In16 0.00024 0.00070 -0.00237

Ni2 moved by -0.00337 0.01462 -0.00001
Si1 0.00123 -0.00094 0.00175
Si2 0.00483 0.00902 0.00521
Si3 -0.01683 0.01017 0.00010
Si4 -0.00133 0.00079 -0.00021
Si5 0.00044 -0.00102 0.00058
Si6 0.00700 0.05085 0.01763
Si7 0.00336 -0.00154 0.00057
Si8 -0.00108 0.00146 0.00328
Si9 0.00109 0.00076 0.00270
Si10 0.00086 0.00089 0.00193
Si11 0.00073 -0.00069 0.00112
Si12 0.00179 -0.00155 -0.00192
Si13 0.00088 -0.00081 0.00172
Si14 0.00440 0.01094 -0.01029
Si15 -0.03264 0.02314 -0.00389
Si16 -0.00040 0.00084 -0.00007
Si17 0.00009 0.00071 0.00203
Si18 0.00435 0.00577 -0.00228
Si19 0.00033 -0.00102 0.00126
Si20 -0.00195 0.00096 0.00263
Si21 -0.00021 -0.00113 0.00281
Si22 -0.00072 -0.00037 0.00163
Si23 -0.00055 -0.00002 -0.00078
Si24 -0.00043 -0.00048 -0.00457
Ni1 -0.00041 0.00046 0.00031
Ni2 0.03669 -0.14271 0.01497
Ni3 0.00013 0.00098 -0.00215
Ni4 0.00041 0.00053 -0.00034
Ni5 -0.00279 0.04823 -0.01436
Ni6 -0.00002 -0.00060 0.00176
Ni7 -0.00049 -0.00040 0.00002
Ni8 -0.00063 -0.00238 -0.00412
Ni9 -0.00455 -0.00169 0.01053
Ni10 -0.00315 -0.00055 -0.00132
Ni11 0.00043 0.00003 0.00339
Ni12 -0.00061 0.00154 0.00005
Ni13 -0.00090 0.00030 0.00121
Ni14 0.01302 0.00223 0.00145
Ni15 -0.00009 0.00008 -0.00262
Ni16 0.00052 -0.00011 -0.00010
Ni17 0.00050 -0.00964 -0.00158
Ni18 -0.00113 0.00056 0.00014
Ni19 0.00039 -0.00111 0.00173
Ni20 -0.00018 0.00089 -0.00329
Ni21 -0.00290 0.00025 -0.00018
Ni22 -0.00721 -0.00435 -0.02016
Ni23 0.00081 0.00071 -0.00185
Ni24 -0.00136 0.00051 -0.00099
In1 -0.00118 -0.00188 -0.00362
In2 0.00066 -0.00032 -0.00020
In3 0.00012 -0.00346 0.00017
In4 -0.00005 -0.00176 -0.00490
In5 0.00014 0.00137 -0.00160
In6 0.00012 0.00297 0.00246
In7 0.00054 0.00208 0.00444
In8 0.00069 -0.00010 -0.00276
In9 -0.00105 -0.00091 0.00082
In10 -0.00034 -0.00014 0.00081
In11 -0.00139 -0.00055 -0.00039
In12 0.00028 0.00004 -0.00144
In13 -0.00091 -0.00123 -0.00272
In14 0.00048 0.00277 0.00359
In15 -0.00008 -0.00010 0.00224
In16 0.00025 0.00075 -0.00235

Ni2 moved by 0.00337 -0.01462 0.00001
Si1 0.00079 -0.00093 0.00141
Si2 -0.00700 -0.00700 -0.01358
Si3 0.01936 -0.01240 -0.00417
Si4 -0.00081 0.00076 0.00006
Si5 0.00123 -0.00093 0.00195
Si6 -0.00829 -0.04574 -0.01572
Si7 0.00016 -0.00262 0.00149
Si8 -0.00116 0.00154 0.00337
Si9 0.00117 0.00063 0.00267
Si10 0.00061 0.00012 0.00176
Si11 0.00023 -0.00148 0.00180
Si12 0.00185 -0.00152 -0.00199
Si13 0.00111 -0.00078 0.00187
Si14 -0.00735 -0.00895 0.00026
Si15 0.03323 -0.02547 -0.00017
Si16 -0.00074 0.00072 0.00048
Si17 -0.00051 -0.00094 0.00126
Si18 -0.00562 -0.00260 0.00373
Si19 0.00235 -0.00042 0.00126
Si20 -0.00196 0.00090 0.00274
Si21 -0.00010 -0.00110 0.00289
Si22 -0.00022 -0.00212 0.00071
Si23 -0.00023 0.00086 0.00085
Si24 -0.00039 -0.00063 -0.00433
Ni1 0.00000 0.00071 0.00022
Ni2 -0.03419 0.14128 -0.01309
Ni3 0.00003 0.00091 -0.00176
Ni4 0.00044 0.00022 -0.00065
Ni5 0.00389 -0.05095 0.01354
Ni6 -0.00081 0.00068 -0.00005
Ni7 -0.00113 0.00029 0.00415
Ni8 -0.00076 -0.00231 -0.00445
Ni9 0.00571 0.00089 -0.01011
Ni10 0.00339 -0.00216 0.00051
Ni11 0.00082 -0.00054 0.00325
Ni12 -0.00087 0.00115 -0.00114
Ni13 -0.00052 0.00002 0.00082
Ni14 -0.01152 -0.00103 -0.00017
Ni15 -0.00003 0.00011 -0.00288
Ni16 0.00052 0.00007 -0.00017
Ni17 0.00040 0.00890 -0.00085
Ni18 -0.00051 -0.00090 0.00065
Ni19 -0.00059 0.00059 -0.00211
Ni20 -0.00025 0.00083 -0.00323
Ni21 0.00159 0.00154 0.00105
Ni22 0.00352 0.00475 0.02034
Ni23 0.00070 0.00075 -0.00190
Ni24 -0.00131 0.00037 -0.00136
In1 0.00232 0.00080 0.00720
In2 -0.00069 0.00064 0.00206
In3 0.00011 -0.00346 0.00007
In4 -0.00013 -0.00185 -0.00495
In5 0.00009 0.00142 -0.00153
In6 0.00003 0.00298 0.00224
In7 0.00044 0.00184 0.00433
In8 0.00077 -0.00016 -0.00298
In9 0.00170 0.00111 0.00305
In10 0.00055 -0.00118 0.00032
In11 -0.00132 -0.00060 -0.00038
In12 0.00024 0.00003 -0.00157
In13 -0.00096 -0.00119 -0.00262
In14 0.00039 0.00280 0.00362
In15 -0.00002 -0.00002 0.00222
In16 0.00026 0.00076 -0.00230

Ni2 moved by -0.00113 -0.00077 0.01494
Si1 0.00112 -0.00104 0.00052
Si2 0.00867 0.01199 0.00688
Si3 -0.00561 0.00479 -0.00011
Si4 -0.00139 0.00065 -0.00072
Si5 0.00026 -0.00049 -0.00267
Si6 -0.00186 0.01642 0.00804
Si7 0.00092 -0.00213 0.00244
Si8 -0.00102 0.00146 0.00316
Si9 0.00104 0.00071 0.00252
Si10 -0.00035 0.00126 0.00286
Si11 0.00013 -0.00233 0.00211
Si12 0.00182 -0.00152 -0.00172
Si13 0.00102 -0.00081 0.00127
Si14 -0.01128 -0.01295 0.00739
Si15 0.00562 -0.00500 0.00431
Si16 -0.00055 0.00114 -0.00039
Si17 0.00040 -0.00077 0.00347
Si18 -0.02348 -0.00457 0.01140
Si19 0.00140 -0.00013 0.00262
Si20 -0.00204 0.00097 0.00290
Si21 -0.00022 -0.00101 0.00267
Si22 0.00012 -0.00171 0.00272
Si23 0.00079 0.00103 0.00080
Si24 -0.00028 -0.00066 -0.00418
Ni1 -0.00030 0.00051 0.00238
Ni2 -0.00116 0.01809 -0.14329
Ni3 -0.00003 0.00088 -0.00176
Ni4 0.00059 0.00060 -0.00025
Ni5 0.00383 -0.01715 -0.00319
Ni6 -0.00100 0.00061 -0.00373
Ni7 0.00121 -0.00159 -0.00145
Ni8 -0.00072 -0.00244 -0.00456
Ni9 -0.00626 0.00566 0.01923
Ni10 -0.00144 0.00000 -0.00094
Ni11 -0.00026 0.00040 0.00405
Ni12 -0.00063 0.00116 0.00025
Ni13 -0.00064 0.00027 0.00315
Ni14 -0.00048 0.00001 -0.00180
Ni15 0.00003 0.00022 -0.00267
Ni16 0.00036 -0.00027 0.00022
Ni17 0.01100 0.00058 -0.00538
Ni18 -0.00105 -0.00004 0.00375
Ni19 -0.00199 0.00133 -0.00627
Ni20 -0.00021 0.00094 -0.00345
Ni21 0.00104 -0.00003 -0.00029
Ni22 0.01630 -0.01344 0.04591
Ni23 0.00069 0.00084 -0.00180
Ni24 -0.00116 0.00035 -0.00022
In1 0.00580 -0.00446 0.04187
In2 0.00161 0.00057 0.00239
In3 0.00017 -0.00355 -0.00003
In4 0.00003 -0.00174 -0.00479
In5 0.00010 0.00134 -0.00158
In6 0.00002 0.00282 0.00229
In7 0.00060 0.00182 0.00425
In8 0.00078 -0.00016 -0.00299
In9 -0.00055 0.00112 0.00126
In10 0.00018 -0.00254 0.00188
In11 -0.00146 -0.00065 -0.00022
In12 0.00024 0.00009 -0.00139
In13 -0.00086 -0.00121 -0.00263
In14 0.00054 0.00287 0.00349
In15 -0.00030 0.00012 0.00224
In16 0.00021 0.00074 -0.00224

Ni2 moved by 0.00113 0.00077 -0.01494
Si1 0.00089 -0.00082 0.00265
Si2 -0.01087 -0.01005 -0.01508
Si3 0.00635 -0.00572 -0.00378
Si4 -0.00074 0.00093 0.00059
Si5 0.00145 -0.00151 0.00515
Si6 -0.00018 -0.01393 -0.00750
Si7 0.00261 -0.00207 -0.00038
Si8 -0.00123 0.00154 0.00349
Si9 0.00122 0.00068 0.00286
Si10 0.00181 -0.00024 0.00070
Si11 0.00082 0.00017 0.00080
Si12 0.00183 -0.00155 -0.00220
Si13 0.00098 -0.00080 0.00230
Si14 0.00900 0.01559 -0.01790
Si15 -0.00250 0.00096 -0.00789
Si16 -0.00061 0.00040 0.00083
Si17 -0.00085 0.00055 -0.00020
Si18 0.02144 0.00738 -0.00978
Si19 0.00132 -0.00127 -0.00022
Si20 -0.00187 0.00089 0.00246
Si21 -0.00009 -0.00123 0.00303
Si22 -0.00104 -0.00080 -0.00037
Si23 -0.00156 -0.00018 -0.00073
Si24 -0.00053 -0.00046 -0.00474
Ni1 -0.00011 0.00067 -0.00180
Ni2 0.00359 -0.01878 0.14776
Ni3 0.00020 0.00100 -0.00214
Ni4 0.00026 0.00014 -0.00073
Ni5 -0.00248 0.01654 0.00112
Ni6 0.00017 -0.00053 0.00538
Ni7 -0.00290 0.00154 0.00578
Ni8 -0.00067 -0.00225 -0.00400
Ni9 0.00805 -0.00713 -0.01992
Ni10 0.00167 -0.00272 0.00012
Ni11 0.00151 -0.00090 0.00258
Ni12 -0.00086 0.00156 -0.00133
Ni13 -0.00080 0.00004 -0.00106
Ni14 0.00184 0.00117 0.00305
Ni15 -0.00015 -0.00003 -0.00282
Ni16 0.00069 0.00024 -0.00046
Ni17 -0.00985 -0.00138 0.00286
Ni18 -0.00060 -0.00027 -0.00301
Ni19 0.00183 -0.00190 0.00596
Ni20 -0.00021 0.00079 -0.00307
Ni21 -0.00233 0.00180 0.00117
Ni22 -0.02116 0.01488 -0.04820
Ni23 0.00082 0.00061 -0.00194
Ni24 -0.00155 0.00053 -0.00212
In1 -0.00417 0.00296 -0.03522
In2 -0.00169 -0.00021 -0.00046
In3 0.00007 -0.00337 0.00027
In4 -0.00021 -0.00186 -0.00507
In5 0.00012 0.00145 -0.00156
In6 0.00013 0.00313 0.00242
In7 0.00038 0.00209 0.00451
In8 0.00069 -0.00009 -0.00275
In9 0.00124 -0.00090 0.00262
In10 -0.00004 0.00122 -0.00068
In11 -0.00125 -0.00049 -0.00057
In12 0.00029 -0.00002 -0.00164
In13 -0.00101 -0.00121 -0.00272
In14 0.00035 0.00268 0.00372
In15 0.00021 -0.00025 0.00222
In16 0.00030 0.00077 -0.00241

Ni3 moved by 0.01500 0.00000 0.00006
Si1 0.05515 0.02024 -0.01510
Si2 -0.00088 0.00132 -0.00384
Si3 0.00041 -0.00061 -0.00202
Si4 0.00491 -0.00208 0.01263
Si5 0.00098 -0.00256 0.00021
Si6 -0.00093 0.00106 0.00029
Si7 0.00173 -0.00204 0.00102
Si8 -0.00032 0.00513 0.00693
Si9 0.00850 -0.00278 0.01597
Si10 0.00072 0.00054 0.00173
Si11 0.00034 -0.00117 0.00138
Si12 0.00187 -0.00302 -0.00304
Si13 0.00160 0.00392 0.00451
Si14 -0.00152 0.00087 -0.00489
Si15 0.00134 -0.00191 -0.00193
Si16 0.00099 -0.00049 0.00094
Si17 -0.00003 -0.00067 0.00166
Si18 -0.00046 0.00166 0.00056
Si19 0.00129 -0.00066 0.00121
Si20 0.04163 0.01919 -0.00953
Si21 0.00107 -0.00264 0.00407
Si22 -0.00044 -0.00127 0.00101
Si23 -0.00031 0.00045 -0.00007
Si24 0.00065 -0.00107 -0.00283
Ni1 -0.00095 -0.00429 -0.00650
Ni2 0.00103 -0.00040 0.00133
Ni3 -0.22749 0.07170 0.01610
Ni4 0.05517 -0.05113 -0.00239
Ni5 0.00060 -0.00019 -0.00071
Ni6 0.00010 0.00031 -0.00060
Ni7 -0.00084 -0.00004 0.00211
Ni8 -0.00071 -0.00983 -0.01753
Ni9 0.00056 -0.00054 0.00026
Ni10 0.00004 -0.00129 -0.00028
Ni11 0.00062 -0.00027 0.00324
Ni12 -0.00069 0.00140 -0.00027
Ni13 -0.00038 -0.00252 0.00362
Ni14 0.00076 0.00058 0.00069
Ni15 0.00203 0.01519 -0.00350
Ni16 0.05265 -0.05477 -0.00439
Ni17 0.00065 -0.00028 -0.00123
Ni18 -0.00040 0.00065 0.00335
Ni19 -0.00014 -0.00022 0.00022
Ni20 0.00001 -0.00072 -0.00160
Ni21 -0.00060 0.00082 0.00039
Ni22 -0.00185 0.00029 0.00021
Ni23 0.00151 0.00168 -0.00338
Ni24 -0.00135 0.00045 -0.00117
In1 0.00053 -0.00036 0.00190
In2 0.00025 0.00001 0.00035
In3 0.00023 -0.00341 0.00028
In4 -0.00002 -0.00183 -0.00494
In5 0.00017 0.00123 -0.00219
In6 0.00008 0.00307 0.00237
In7 0.00045 0.00194 0.00423
In8 0.00077 -0.00021 -0.00245
In9 0.00020 0.00014 0.00217
In10 0.00023 -0.00060 0.00059
In11 -0.00140 -0.00058 -0.00043
In12 0.00024 -0.00011 -0.00166
In13 -0.00118 -0.00080 -0.00256
In14 0.00033 0.00273 0.00365
In15 0.00005 -0.00008 0.00228
In16 0.00048 0.00082 -0.00244

Ni3 moved by -0.01500 0.00000 -0.00006
Si1 -0.04944 -0.02047 0.01669
Si2 -0.00091 0.00130 -0.00398
Si3 0.00057 -0.00049 -0.00199
Si4 -0.00707 0.00360 -0.01312
Si5 0.00067 0.00064 0.00226
Si6 -0.00109 0.00118 0.00025
Si7 0.00179 -0.00211 0.00114
Si8 -0.00192 -0.00217 -0.00017
Si9 -0.00623 0.00418 -0.01025
Si10 0.00075 0.00046 0.00194
Si11 0.00062 -0.00098 0.00153
Si12 0.00178 -0.00009 -0.00083
Si13 0.00036 -0.00544 -0.00100
Si14 -0.00159 0.00093 -0.00495
Si15 0.00146 -0.00190 -0.00181
Si16 -0.00214 0.00206 -0.00053
Si17 -0.00038 0.00042 0.00148
Si18 -0.00080 0.00145 0.00087
Si19 0.00138 -0.00077 0.00130
Si20 -0.04881 -0.01892 0.01614
Si21 -0.00138 0.00039 0.00161
Si22 -0.00049 -0.00123 0.00132
Si23 -0.00047 0.00039 0.00014
Si24 -0.00145 -0.00002 -0.00599
Ni1 0.00048 0.00537 0.00692
Ni2 0.00100 -0.00051 0.00156
Ni3 0.22759 -0.07005 -0.01967
Ni4 -0.05653 0.05439 0.00128
Ni5 0.00070 -0.00025 -0.00126
Ni6 -0.00094 -0.00023 0.00237
Ni7 -0.00077 -0.00008 0.00207
Ni8 -0.00063 0.00527 0.00913
Ni9 0.00051 -0.00031 0.00037
Ni10 0.00017 -0.00142 -0.00044
Ni11 0.00064 -0.00026 0.00338
Ni12 -0.00077 0.00129 -0.00081
Ni13 -0.00094 0.00276 -0.00154
Ni14 0.00060 0.00058 0.00054
Ni15 -0.00223 -0.01506 -0.00198
Ni16 -0.04965 0.05235 0.00413
Ni17 0.00061 -0.00047 -0.00118
Ni18 -0.00123 -0.00098 -0.00255
Ni19 -0.00005 -0.00031 -0.00055
Ni20 -0.00051 0.00254 -0.00500
Ni21 -0.00076 0.00102 0.00056
Ni22 -0.00186 0.00032 -0.00011
Ni23 0.00000 -0.00020 -0.00043
Ni24 -0.00131 0.00040 -0.00115
In1 0.00062 -0.00082 0.00180
In2 -0.00029 0.00028 0.00149
In3 0.00000 -0.00350 -0.00003
In4 -0.00016 -0.00177 -0.00491
In5 0.00005 0.00155 -0.00092
In6 0.00007 0.00288 0.00234
In7 0.00053 0.00197 0.00456
In8 0.00068 -0.00005 -0.00329
In9 0.00049 0.00009 0.00170
In10 -0.00002 -0.00071 0.00051
In11 -0.00131 -0.00058 -0.00036
In12 0.00029 0.00018 -0.00136
In13 -0.00069 -0.00162 -0.00276
In14 0.00054 0.00283 0.00356
In15 -0.00015 -0.00004 0.00219
In16 0.00004 0.00071 -0.00222

Ni3 moved by -0.00337 0.01462 -0.00001
Si1 0.00767 0.00040 -0.00225
Si2 -0.00084 0.00133 -0.00400
Si3 0.00050 -0.00058 -0.00195
Si4 -0.00528 0.00601 -0.01292
Si5 0.00042 -0.00083 0.00073
Si6 -0.00103 0.00120 0.00022
Si7 0.00180 -0.00204 0.00115
Si8 0.00324 0.05132 0.01639
Si9 -0.00477 0.00749 -0.01334
Si10 0.00078 0.00047 0.00198
Si11 0.00058 -0.00099 0.00158
Si12 0.00105 -0.00068 -0.00247
Si13 0.00645 0.04106 0.01235
Si14 -0.00156 0.00091 -0.00500
Si15 0.00135 -0.00197 -0.00188
Si16 -0.00223 0.00217 -0.00069
Si17 -0.00165 -0.00023 0.00273
Si18 -0.00061 0.00169 0.00083
Si19 0.00136 -0.00071 0.00132
Si20 0.00540 0.00290 -0.00082
Si21 -0.00143 0.00026 0.00159
Si22 -0.00052 -0.00124 0.00130
Si23 -0.00044 0.00041 0.00002
Si24 -0.00104 -0.00105 -0.00305
Ni1 -0.00502 -0.00049 0.00818
Ni2 0.00098 -0.00044 0.00141
Ni3 0.12030 -0.18711 -0.00834
Ni4 -0.06471 0.03439 0.00058
Ni5 0.00068 -0.00029 -0.00127
Ni6 0.00028 0.00065 -0.00234
Ni7 -0.00079 -0.00009 0.00194
Ni8 -0.00882 -0.00283 0.00972
Ni9 0.00043 -0.00036 0.00038
Ni10 0.00016 -0.00140 -0.00045
Ni11 0.00062 -0.00021 0.00321
Ni12 -0.00078 0.00128 -0.00072
Ni13 -0.00290 -0.00027 -0.00081
Ni14 0.00069 0.00057 0.00070
Ni15 0.01498 0.00599 -0.00219
Ni16 -0.06193 0.03680 0.00419
Ni17 0.00073 -0.00029 -0.00115
Ni18 -0.00068 0.00039 0.00193
Ni19 -0.00007 -0.00029 -0.00047
Ni20 -0.00228 0.00124 -0.00498
Ni21 -0.00079 0.00100 0.00059
Ni22 -0.00181 0.00026 -0.00004
Ni23 0.00197 0.00166 -0.00491
Ni24 -0.00134 0.00046 -0.00116
In1 0.00060 -0.00077 0.00157
In2 -0.00031 0.00036 0.00133
In3 0.00010 -0.00352 -0.00015
In4 -0.00018 -0.00173 -0.00494
In5 -0.00017 0.00144 -0.00085
In6 0.00006 0.00300 0.00235
In7 0.00051 0.00200 0.00461
In8 0.00071 0.00001 -0.00308
In9 0.00055 0.00019 0.00178
In10 0.00009 -0.00061 0.00040
In11 -0.00136 -0.00068 -0.00034
In12 0.00024 0.00014 -0.00130
In13 -0.00074 -0.00117 -0.00265
In14 0.00055 0.00272 0.00365
In15 -0.00009 -0.00008 0.00229
In16 0.00030 0.00081 -0.00249

Ni3 moved by 0.00337 -0.01462 0.00001
Si1 -0.00577 -0.00236 0.00538
Si2 -0.00095 0.00129 -0.00382
Si3 0.00048 -0.00053 -0.00206
Si4 0.00316 -0.00449 0.01247
Si5 0.00125 -0.00112 0.00169
Si6 -0.00098 0.00106 0.00032
Si7 0.00172 -0.00211 0.00101
Si8 -0.00497 -0.04454 -0.00845
Si9 0.00704 -0.00602 0.01906
Si10 0.00069 0.00053 0.00169
Si11 0.00038 -0.00116 0.00132
Si12 0.00262 -0.00242 -0.00134
Si13 -0.00518 -0.04597 -0.00988
Si14 -0.00156 0.00089 -0.00484
Si15 0.00144 -0.00183 -0.00187
Si16 0.00109 -0.00059 0.00112
Si17 0.00119 0.00000 0.00051
Si18 -0.00066 0.00141 0.00059
Si19 0.00131 -0.00071 0.00118
Si20 -0.00921 -0.00097 0.00621
Si21 0.00110 -0.00253 0.00409
Si22 -0.00041 -0.00125 0.00103
Si23 -0.00033 0.00043 0.00005
Si24 0.00025 -0.00006 -0.00585
Ni1 0.00472 0.00168 -0.00788
Ni2 0.00105 -0.00047 0.00148
Ni3 -0.12005 0.18873 0.00433
Ni4 0.06290 -0.03236 -0.00169
Ni5 0.00062 -0.00016 -0.00070
Ni6 -0.00112 -0.00056 0.00404
Ni7 -0.00082 -0.00002 0.00222
Ni8 0.00730 -0.00194 -0.01807
Ni9 0.00064 -0.00050 0.00026
Ni10 0.00005 -0.00132 -0.00027
Ni11 0.00063 -0.00031 0.00343
Ni12 -0.00069 0.00141 -0.00036
Ni13 0.00158 0.00052 0.00289
Ni14 0.00067 0.00059 0.00052
Ni15 -0.01517 -0.00588 -0.00333
Ni16 0.06576 -0.03826 -0.00445
Ni17 0.00054 -0.00045 -0.00126
Ni18 -0.00094 -0.00072 -0.00108
Ni19 -0.00012 -0.00024 0.00015
Ni20 0.00181 0.00061 -0.00160
Ni21 -0.00057 0.00084 0.00036
Ni22 -0.00190 0.00035 0.00014
Ni23 -0.00045 -0.00021 0.00116
Ni24 -0.00133 0.00040 -0.00116
In1 0.00055 -0.00040 0.00216
In2 0.00026 -0.00007 0.00051
In3 0.00013 -0.00339 0.00040
In4 0.00000 -0.00188 -0.00491
In5 0.00041 0.00136 -0.00227
In6 0.00008 0.00294 0.00236
In7 0.00047 0.00191 0.00418
In8 0.00075 -0.00027 -0.00267
In9 0.00015 0.00004 0.00208
In10 0.00012 -0.00070 0.00070
In11 -0.00136 -0.00047 -0.00044
In12 0.00029 -0.00007 -0.00171
In13 -0.00114 -0.00126 -0.00269
In14 0.00032 0.00284 0.00356
In15 0.00000 -0.00004 0.00218
In16 0.00021 0.00072 -0.00216

Ni3 moved by -0.00113 -0.00077 0.01494
Si1 -0.02367 -0.01220 0.01074
Si2 -0.00075 0.00122 -0.00431
Si3 0.00045 -0.00053 -0.00211
Si4 0.01383 -0.01089 0.03891
Si5 0.00066 0.00052 0.00024
Si6 -0.00093 0.00104 0.00017
Si7 0.00177 -0.00209 0.00113
Si8 0.00141 0.01133 0.00944
Si9 0.01786 -0.01240 0.04329
Si10 0.00082 0.00054 0.00190
Si11 0.00060 -0.00096 0.00162
Si12 0.00152 -0.00040 -0.00180
Si13 0.00411 0.01055 0.00648
Si14 -0.00150 0.00085 -0.00517
Si15 0.00136 -0.00187 -0.00199
Si16 -0.00147 0.00105 0.00080
Si17 -0.00162 0.00006 0.00062
Si18 -0.00068 0.00150 0.00076
Si19 0.00128 -0.00064 0.00130
Si20 -0.02245 -0.00899 0.01023
Si21 0.00012 0.00005 0.00294
Si22 -0.00055 -0.00135 0.00125
Si23 -0.00049 0.00044 0.00002
Si24 -0.00048 -0.00201 -0.00474
Ni1 -0.00881 0.00909 0.01906
Ni2 0.00091 -0.00068 0.00161
Ni3 0.03191 0.00223 -0.13310
Ni4 0.00470 -0.00056 -0.01567
Ni5 0.00073 -0.00027 -0.00104
Ni6 -0.00164 -0.00145 0.00502
Ni7 -0.00079 -0.00008 0.00198
Ni8 -0.01772 0.01162 0.02666
Ni9 0.00048 -0.00036 0.00039
Ni10 0.00014 -0.00140 -0.00031
Ni11 0.00069 -0.00023 0.00363
Ni12 -0.00070 0.00129 -0.00064
Ni13 0.00028 -0.00015 0.00058
Ni14 0.00083 0.00069 0.00073
Ni15 -0.00164 -0.00073 -0.00745
Ni16 0.00005 0.00232 -0.01437
Ni17 0.00043 -0.00024 -0.00077
Ni18 0.00018 0.00081 0.00327
Ni19 0.00002 -0.00035 -0.00047
Ni20 0.00088 0.00156 -0.00379
Ni21 -0.00073 0.00099 0.00056
Ni22 -0.00187 0.00024 0.00009
Ni23 -0.00018 -0.00010 0.00247
Ni24 -0.00137 0.00036 -0.00121
In1 0.00070 -0.00100 0.00198
In2 0.00025 -0.00011 0.00007
In3 0.00005 -0.00366 0.00018
In4 -0.00016 -0.00181 -0.00505
In5 -0.00003 0.00122 -0.00249
In6 -0.00001 0.00287 0.00212
In7 0.00052 0.00198 0.00445
In8 0.00121 0.00003 -0.00279
In9 0.00080 0.00001 0.00190
In10 0.00001 -0.00052 0.00157
In11 -0.00117 -0.00040 -0.00035
In12 0.00018 0.00003 -0.00142
In13 -0.00100 -0.00149 -0.00261
In14 0.00043 0.00277 0.00347
In15 -0.00007 -0.00005 0.00220
In16 0.00032 0.00069 -0.00215

Ni3 moved by 0.00113 0.00077 -0.01494
Si1 0.02635 0.01051 -0.00760
Si2 -0.00105 0.00140 -0.00351
Si3 0.00054 -0.00058 -0.00190
Si4 -0.01739 0.01345 -0.04177
Si5 0.00099 -0.00245 0.00216
Si6 -0.00109 0.00121 0.00038
Si7 0.00175 -0.00206 0.00103
Si8 -0.00369 -0.00835 -0.00283
Si9 -0.01414 0.01274 -0.03522
Si10 0.00065 0.00046 0.00177
Si11 0.00036 -0.00119 0.00128
Si12 0.00212 -0.00270 -0.00200
Si13 -0.00210 -0.01215 -0.00284
Si14 -0.00161 0.00095 -0.00466
Si15 0.00144 -0.00193 -0.00175
Si16 0.00031 0.00055 -0.00047
Si17 0.00122 -0.00030 0.00256
Si18 -0.00058 0.00160 0.00065
Si19 0.00139 -0.00079 0.00120
Si20 0.01803 0.01067 -0.00494
Si21 -0.00040 -0.00234 0.00278
Si22 -0.00038 -0.00115 0.00108
Si23 -0.00029 0.00041 0.00005
Si24 -0.00029 0.00088 -0.00405
Ni1 0.00917 -0.00862 -0.01981
Ni2 0.00112 -0.00022 0.00125
Ni3 -0.03163 -0.00059 0.12865
Ni4 -0.00326 0.00090 0.01477
Ni5 0.00057 -0.00018 -0.00090
Ni6 0.00081 0.00153 -0.00329
Ni7 -0.00083 -0.00004 0.00219
Ni8 0.01523 -0.01536 -0.03354
Ni9 0.00059 -0.00049 0.00025
Ni10 0.00007 -0.00132 -0.00041
Ni11 0.00056 -0.00029 0.00301
Ni12 -0.00076 0.00140 -0.00045
Ni13 -0.00164 0.00042 0.00149
Ni14 0.00053 0.00047 0.00048
Ni15 0.00148 0.00089 0.00194
Ni16 0.00039 -0.00189 0.01419
Ni17 0.00085 -0.00051 -0.00163
Ni18 -0.00178 -0.00114 -0.00245
Ni19 -0.00021 -0.00018 0.00014
Ni20 -0.00134 0.00024 -0.00277
Ni21 -0.00064 0.00085 0.00039
Ni22 -0.00184 0.00036 0.00001
Ni23 0.00167 0.00160 -0.00624
Ni24 -0.00131 0.00050 -0.00112
In1 0.00044 -0.00016 0.00174
In2 -0.00028 0.00039 0.00178
In3 0.00018 -0.00325 0.00006
In4 -0.00002 -0.00181 -0.00481
In5 0.00024 0.00158 -0.00062
In6 0.00016 0.00308 0.00259
In7 0.00046 0.00194 0.00434
In8 0.00024 -0.00028 -0.00294
In9 -0.00010 0.00022 0.00197
In10 0.00020 -0.00078 -0.00046
In11 -0.00155 -0.00075 -0.00044
In12 0.00035 0.00003 -0.00159
In13 -0.00087 -0.00094 -0.00274
In14 0.00044 0.00279 0.00374
In15 -0.00003 -0.00008 0.00227
In16 0.00018 0.00083 -0.00250

Ni4 moved by 0.01500 0.00000 0.00006
Si1 0.03710 0.00931 0.01086
Si2 -0.00097 0.00137 -0.00386
Si3 0.00066 -0.00053 -0.00205
Si4 0.00880 -0.00158 -0.00958
Si5 0.00207 -0.00070 -0.00118
Si6 -0.00079 0.00127 0.00026
Si7 0.00180 -0.00213 0.00107
Si8 0.03713 0.01577 0.01366
Si9 0.00242 0.00002 0.00152
Si10 0.00066 0.00052 0.00188
Si11 0.00047 -0.00111 0.00137
Si12 0.00187 -0.00177 -0.00054
Si13 0.00289 0.00303 -0.00005
Si14 -0.00156 0.00096 -0.00481
Si15 0.00140 -0.00199 -0.00191
Si16 0.00015 -0.00019 -0.00085
Si17 0.00009 -0.00041 0.00308
Si18 -0.00088 0.00159 0.00071
Si19 0.00141 -0.00079 0.00126
Si20 -0.00067 0.00367 0.00076
Si21 0.00611 -0.00171 -0.00203
Si22 -0.00046 -0.00117 0.00119
Si23 -0.00033 0.00041 0.00004
Si24 0.00029 -0.00053 -0.00726
Ni1 0.00105 -0.00246 -0.00128
Ni2 0.00096 -0.00049 0.00160
Ni3 0.05703 -0.05291 0.00351
Ni4 -0.20560 0.08784 -0.03902
Ni5 0.00077 -0.00042 -0.00080
Ni6 0.00062 -0.00021 -0.00075
Ni7 -0.00079 -0.00001 0.00207
Ni8 -0.00122 -0.00835 0.01417
Ni9 0.00050 -0.00042 0.00033
Ni10 0.00011 -0.00137 -0.00053
Ni11 0.00060 -0.00036 0.00333
Ni12 -0.00074 0.00137 -0.00072
Ni13 -0.00394 -0.00708 0.01995
Ni14 0.00079 0.00064 0.00040
Ni15 0.04958 -0.05239 -0.00167
Ni16 0.00266 0.01464 -0.00049
Ni17 0.00065 -0.00021 -0.00114
Ni18 -0.00111 -0.00139 0.00167
Ni19 -0.00014 -0.00023 -0.00020
Ni20 0.00060 -0.00236 -0.00476
Ni21 -0.00071 0.00096 0.00048
Ni22 -0.00177 0.00029 0.00000
Ni23 0.00080 -0.00062 -0.00068
Ni24 -0.00131 0.00046 -0.00114
In1 0.00071 -0.00044 0.00198
In2 0.00005 -0.00013 0.00105
In3 0.00027 -0.00347 0.00000
In4 0.00005 -0.00180 -0.00509
In5 0.00004 0.00137 -0.00155
In6 -0.00002 0.00292 0.00244
In7 0.00049 0.00190 0.00449
In8 0.00060 0.00020 -0.00288
In9 0.00051 0.00023 0.00181
In10 -0.00033 -0.00075 0.00021
In11 -0.00153 -0.00067 -0.00031
In12 0.00011 0.00015 -0.00139
In13 -0.00085 -0.00141 -0.00237
In14 0.00040 0.00287 0.00365
In15 -0.00003 -0.00010 0.00225
In16 0.00051 0.00088 -0.00217

Ni4 moved by -0.01500 0.00000 -0.00006
Si1 -0.03828 -0.01235 -0.00889
Si2 -0.00082 0.00125 -0.00396
Si3 0.00033 -0.00058 -0.00195
Si4 -0.01077 0.00306 0.00895
Si5 -0.00044 -0.00127 0.00374
Si6 -0.00122 0.00099 0.00029
Si7 0.00172 -0.00202 0.00109
Si8 -0.03637 -0.01138 -0.00589
Si9 -0.00014 0.00136 0.00381
Si10 0.00080 0.00048 0.00179
Si11 0.00049 -0.00104 0.00154
Si12 0.00176 -0.00133 -0.00345
Si13 -0.00086 -0.00459 0.00356
Si14 -0.00156 0.00085 -0.00503
Si15 0.00139 -0.00181 -0.00183
Si16 -0.00128 0.00176 0.00131
Si17 -0.00050 0.00020 0.00026
Si18 -0.00039 0.00151 0.00073
Si19 0.00127 -0.00063 0.00125
Si20 -0.00332 -0.00189 0.00467
Si21 -0.00655 -0.00044 0.00800
Si22 -0.00048 -0.00133 0.00114
Si23 -0.00044 0.00044 0.00003
Si24 -0.00107 -0.00061 -0.00169
Ni1 -0.00152 0.00366 0.00176
Ni2 0.00107 -0.00042 0.00129
Ni3 -0.05461 0.05230 -0.00737
Ni4 0.20627 -0.08717 0.03818
Ni5 0.00052 -0.00003 -0.00120
Ni6 -0.00141 0.00030 0.00237
Ni7 -0.00082 -0.00011 0.00210
Ni8 -0.00032 0.00355 -0.02261
Ni9 0.00058 -0.00044 0.00030
Ni10 0.00010 -0.00135 -0.00020
Ni11 0.00066 -0.00015 0.00330
Ni12 -0.00072 0.00131 -0.00036
Ni13 0.00268 0.00747 -0.01801
Ni14 0.00057 0.00052 0.00081
Ni15 -0.05170 0.05499 -0.00373
Ni16 -0.00162 -0.01461 0.00023
Ni17 0.00062 -0.00053 -0.00127
Ni18 -0.00053 0.00103 -0.00089
Ni19 -0.00005 -0.00030 -0.00013
Ni20 -0.00096 0.00404 -0.00175
Ni21 -0.00065 0.00088 0.00047
Ni22 -0.00194 0.00032 0.00010
Ni23 0.00073 0.00210 -0.00306
Ni24 -0.00137 0.00040 -0.00119
In1 0.00045 -0.00074 0.00172
In2 -0.00014 0.00043 0.00080
In3 -0.00003 -0.00344 0.00024
In4 -0.00023 -0.00182 -0.00477
In5 0.00019 0.00141 -0.00155
In6 0.00016 0.00303 0.00227
In7 0.00049 0.00201 0.00429
In8 0.00087 -0.00046 -0.00285
In9 0.00021 -0.00001 0.00204
In10 0.00055 -0.00056 0.00087
In11 -0.00118 -0.00048 -0.00047
In12 0.00042 -0.00008 -0.00162
In13 -0.00101 -0.00100 -0.00296
In14 0.00048 0.00269 0.00356
In15 -0.00007 -0.00002 0.00222
In16 0.00000 0.00063 -0.00246

Ni4 moved by -0.00337 0.01462 -0.00001
Si1 0.00358 0.00085 0.00341
Si2 -0.00081 0.00126 -0.00392
Si3 0.00040 -0.00062 -0.00195
Si4 -0.00494 0.01015 0.00803
Si5 0.00044 -0.00054 -0.00028
Si6 -0.00091 0.00143 0.00032
Si7 0.00168 -0.00202 0.00109
Si8 0.00320 0.00357 0.00648
Si9 -0.00015 0.00173 0.00434
Si10 0.00077 0.00046 0.00180
Si11 0.00046 -0.00099 0.00146
Si12 0.00241 -0.00039 0.00009
Si13 0.00318 0.03392 -0.00492
Si14 -0.00151 0.00092 -0.00496
Si15 0.00137 -0.00174 -0.00185
Si16 -0.00171 0.00129 0.00148
Si17 -0.00024 0.00117 0.00376
Si18 -0.00059 0.00134 0.00066
Si19 0.00127 -0.00070 0.00125
Si20 -0.00045 0.03220 -0.00471
Si21 -0.00197 0.00585 0.00618
Si22 -0.00042 -0.00123 0.00117
Si23 -0.00037 0.00035 0.00012
Si24 -0.00115 -0.00019 -0.00580
Ni1 -0.00284 0.00135 0.00163
Ni2 0.00098 -0.00030 0.00164
Ni3 -0.06250 0.03363 -0.00665
Ni4 0.13182 -0.16447 0.03180
Ni5 0.00044 -0.00017 -0.00112
Ni6 -0.00135 -0.00046 -0.00025
Ni7 -0.00079 -0.00004 0.00211
Ni8 -0.00656 -0.00571 -0.02073
Ni9 0.00058 -0.00041 0.00029
Ni10 0.00008 -0.00129 -0.00031
Ni11 0.00061 -0.00026 0.00332
Ni12 -0.00069 0.00136 -0.00038
Ni13 -0.00683 -0.00338 -0.02035
Ni14 0.00072 0.00052 0.00044
Ni15 -0.06514 0.03882 -0.00391
Ni16 0.01428 0.00547 -0.00001
Ni17 0.00081 -0.00033 -0.00122
Ni18 -0.00144 0.00143 0.00206
Ni19 -0.00004 -0.00028 -0.00022
Ni20 -0.00309 0.00124 -0.00219
Ni21 -0.00068 0.00087 0.00044
Ni22 -0.00184 0.00030 0.00016
Ni23 0.00033 0.00213 -0.00009
Ni24 -0.00134 0.00038 -0.00114
In1 0.00067 -0.00035 0.00196
In2 -0.00025 0.00006 0.00077
In3 -0.00003 -0.00342 0.00013
In4 -0.00013 -0.00184 -0.00473
In5 0.00003 0.00116 -0.00169
In6 0.00009 0.00297 0.00229
In7 0.00047 0.00197 0.00426
In8 0.00084 0.00011 -0.00292
In9 0.00046 0.00022 0.00188
In10 0.00012 -0.00108 0.00097
In11 -0.00127 -0.00044 -0.00041
In12 0.00041 -0.00008 -0.00165
In13 -0.00101 -0.00114 -0.00265
In14 0.00039 0.00269 0.00354
In15 -0.00005 -0.00004 0.00214
In16 0.00019 0.00073 -0.00251

Ni4 moved by 0.00337 -0.01462 0.00001
Si1 -0.00153 -0.00278 -0.00028
Si2 -0.00098 0.00137 -0.00391
Si3 0.00058 -0.00049 -0.00206
Si4 0.00292 -0.00872 -0.00860
Si5 0.00118 -0.00142 0.00286
Si6 -0.00112 0.00081 0.00024
Si7 0.00185 -0.00214 0.00107
Si8 -0.00549 -0.00059 0.00022
Si9 0.00243 -0.00033 0.00099
Si10 0.00070 0.00055 0.00187
Si11 0.00050 -0.00116 0.00144
Si12 0.00124 -0.00270 -0.00404
Si13 -0.00071 -0.03251 0.00764
Si14 -0.00160 0.00088 -0.00488
Si15 0.00143 -0.00206 -0.00190
Si16 0.00057 0.00027 -0.00101
Si17 -0.00018 -0.00138 -0.00043
Si18 -0.00068 0.00177 0.00078
Si19 0.00141 -0.00072 0.00126
Si20 -0.00381 -0.03345 0.01118
Si21 0.00159 -0.00788 -0.00025
Si22 -0.00051 -0.00126 0.00117
Si23 -0.00040 0.00050 -0.00005
Si24 0.00036 -0.00096 -0.00317
Ni1 0.00239 -0.00010 -0.00114
Ni2 0.00105 -0.00061 0.00125
Ni3 0.06536 -0.03306 0.00277
Ni4 -0.13103 0.16522 -0.03287
Ni5 0.00085 -0.00027 -0.00088
Ni6 0.00053 0.00056 0.00192
Ni7 -0.00082 -0.00007 0.00207
Ni8 0.00514 0.00118 0.01220
Ni9 0.00049 -0.00044 0.00034
Ni10 0.00013 -0.00143 -0.00041
Ni11 0.00065 -0.00026 0.00331
Ni12 -0.00077 0.00133 -0.00070
Ni13 0.00534 0.00343 0.02222
Ni14 0.00064 0.00065 0.00079
Ni15 0.06219 -0.03716 -0.00148
Ni16 -0.01319 -0.00547 -0.00028
Ni17 0.00046 -0.00042 -0.00119
Ni18 -0.00018 -0.00181 -0.00133
Ni19 -0.00015 -0.00026 -0.00010
Ni20 0.00272 0.00044 -0.00432
Ni21 -0.00068 0.00097 0.00051
Ni22 -0.00187 0.00031 -0.00006
Ni23 0.00118 -0.00061 -0.00361
Ni24 -0.00134 0.00048 -0.00119
In1 0.00049 -0.00083 0.00173
In2 0.00018 0.00025 0.00108
In3 0.00026 -0.00349 0.00012
In4 -0.00005 -0.00177 -0.00513
In5 0.00020 0.00162 -0.00141
In6 0.00005 0.00298 0.00241
In7 0.00051 0.00194 0.00452
In8 0.00063 -0.00035 -0.00281
In9 0.00024 0.00000 0.00197
In10 0.00009 -0.00023 0.00011
In11 -0.00145 -0.00071 -0.00037
In12 0.00012 0.00015 -0.00136
In13 -0.00086 -0.00130 -0.00269
In14 0.00049 0.00287 0.00368
In15 -0.00005 -0.00009 0.00233
In16 0.00031 0.00078 -0.00213

Ni4 moved by -0.00113 -0.00077 0.01494
Si1 0.00866 0.00296 0.00741
Si2 -0.00103 0.00140 -0.00382
Si3 0.00065 -0.00061 -0.00225
Si4 -0.01124 0.00863 0.02231
Si5 -0.00001 -0.00198 0.00486
Si6 -0.00105 0.00112 0.00046
Si7 0.00182 -0.00209 0.00110
Si8 0.00828 0.00751 0.00793
Si9 0.00102 -0.00011 0.00295
Si10 0.00066 0.00063 0.00172
Si11 0.00044 -0.00117 0.00123
Si12 0.00288 -0.00079 0.00183
Si13 -0.00111 -0.01108 0.00795
Si14 -0.00157 0.00092 -0.00504
Si15 0.00150 -0.00205 -0.00208
Si16 -0.00038 0.00076 0.00056
Si17 0.00043 0.00091 0.00465
Si18 -0.00082 0.00171 0.00098
Si19 0.00134 -0.00075 0.00130
Si20 -0.00394 -0.01153 0.01073
Si21 -0.00681 0.00260 0.02112
Si22 -0.00054 -0.00125 0.00100
Si23 -0.00032 0.00045 -0.00013
Si24 -0.00068 -0.00103 -0.00050
Ni1 0.00072 0.00044 -0.00006
Ni2 0.00099 -0.00031 0.00166
Ni3 -0.00349 0.00472 -0.01750
Ni4 -0.02657 0.02568 -0.14529
Ni5 0.00094 -0.00043 -0.00070
Ni6 0.00159 0.00138 0.00238
Ni7 -0.00073 0.00004 0.00229
Ni8 0.01972 -0.01535 0.03986
Ni9 0.00064 -0.00055 0.00030
Ni10 -0.00008 -0.00123 -0.00041
Ni11 0.00073 -0.00030 0.00325
Ni12 -0.00072 0.00147 -0.00051
Ni13 0.01944 -0.01744 0.04814
Ni14 0.00056 0.00049 0.00081
Ni15 -0.00478 0.00564 -0.01715
Ni16 -0.00049 -0.00123 -0.00326
Ni17 0.00018 0.00006 -0.00041
Ni18 -0.00164 -0.00193 0.00202
Ni19 -0.00022 -0.00025 0.00034
Ni20 -0.00059 0.00033 -0.00225
Ni21 -0.00058 0.00086 0.00047
Ni22 -0.00191 0.00039 -0.00002
Ni23 -0.00029 -0.00116 -0.00079
Ni24 -0.00135 0.00043 -0.00115
In1 0.00049 -0.00130 0.00207
In2 -0.00100 0.00101 0.00209
In3 0.00022 -0.00374 0.00007
In4 0.00009 -0.00163 -0.00522
In5 -0.00015 0.00168 -0.00291
In6 -0.00015 0.00302 0.00223
In7 0.00054 0.00197 0.00445
In8 0.00087 -0.00043 -0.00212
In9 0.00103 0.00034 0.00214
In10 -0.00013 -0.00041 -0.00107
In11 -0.00156 -0.00071 -0.00060
In12 0.00010 -0.00001 -0.00134
In13 -0.00132 -0.00045 -0.00218
In14 0.00021 0.00302 0.00360
In15 0.00006 -0.00009 0.00231
In16 0.00049 0.00078 -0.00184

Ni4 moved by 0.00113 0.00077 -0.01494
Si1 -0.00674 -0.00490 -0.00422
Si2 -0.00076 0.00122 -0.00401
Si3 0.00033 -0.00049 -0.00175
Si4 0.01040 -0.00806 -0.02449
Si5 0.00163 0.00004 -0.00223
Si6 -0.00097 0.00114 0.00009
Si7 0.00171 -0.00207 0.00105
Si8 -0.01043 -0.00444 -0.00138
Si9 0.00124 0.00150 0.00246
Si10 0.00081 0.00037 0.00196
Si11 0.00051 -0.00098 0.00167
Si12 0.00077 -0.00232 -0.00579
Si13 0.00316 0.00986 -0.00439
Si14 -0.00154 0.00089 -0.00481
Si15 0.00129 -0.00176 -0.00166
Si16 -0.00076 0.00080 -0.00016
Si17 -0.00086 -0.00112 -0.00125
Si18 -0.00045 0.00140 0.00048
Si19 0.00134 -0.00068 0.00120
Si20 -0.00002 0.01284 -0.00528
Si21 0.00559 -0.00401 -0.01386
Si22 -0.00039 -0.00124 0.00134
Si23 -0.00044 0.00040 0.00020
Si24 -0.00008 -0.00014 -0.00845
Ni1 -0.00119 0.00079 0.00056
Ni2 0.00105 -0.00059 0.00121
Ni3 0.00302 -0.00240 0.01360
Ni4 0.02712 -0.02484 0.14518
Ni5 0.00035 0.00000 -0.00130
Ni6 -0.00242 -0.00130 -0.00080
Ni7 -0.00089 -0.00015 0.00189
Ni8 -0.01980 0.00979 -0.04612
Ni9 0.00043 -0.00031 0.00034
Ni10 0.00029 -0.00149 -0.00030
Ni11 0.00053 -0.00022 0.00338
Ni12 -0.00073 0.00122 -0.00058
Ni13 -0.02221 0.01885 -0.04863
Ni14 0.00080 0.00066 0.00040
Ni15 0.00520 -0.00586 0.01145
Ni16 0.00153 0.00122 0.00299
Ni17 0.00111 -0.00082 -0.00201
Ni18 0.00001 0.00160 -0.00132
Ni19 0.00003 -0.00028 -0.00065
Ni20 0.00023 0.00133 -0.00427
Ni21 -0.00078 0.00098 0.00049
Ni22 -0.00180 0.00022 0.00013
Ni23 0.00180 0.00259 -0.00291
Ni24 -0.00132 0.00043 -0.00119
In1 0.00068 0.00011 0.00160
In2 0.00091 -0.00070 -0.00026
In3 0.00001 -0.00317 0.00020
In4 -0.00027 -0.00199 -0.00466
In5 0.00039 0.00111 -0.00018
In6 0.00029 0.00292 0.00248
In7 0.00044 0.00194 0.00433
In8 0.00059 0.00019 -0.00360
In9 -0.00031 -0.00013 0.00168
In10 0.00034 -0.00090 0.00214
In11 -0.00115 -0.00045 -0.00016
In12 0.00043 0.00009 -0.00166
In13 -0.00053 -0.00198 -0.00315
In14 0.00068 0.00255 0.00362
In15 -0.00017 -0.00003 0.00215
In16 0.00001 0.00075 -0.00277

Ni5 moved by 0.01500 0.00000 0.00006
Si1 0.00113 -0.00078 0.00150
Si2 -0.00082 0.00354 -0.00456
Si3 0.03269 0.01074 -0.01777
Si4 -0.00066 0.00103 -0.00007
Si5 0.00172 -0.00118 0.00115
Si6 0.04212 -0.03352 -0.00253
Si7 0.00247 -0.00210 0.00095
Si8 -0.00113 0.00145 0.00341
Si9 0.00114 0.00065 0.00266
Si10 0.00050 0.00073 0.00179
Si11 0.00047 -0.00104 0.00165
Si12 0.00182 -0.00149 -0.00189
Si13 0.00092 -0.00095 0.00203
Si14 -0.00241 0.00058 -0.00426
Si15 0.00632 0.00502 -0.00156
Si16 -0.00051 0.00064 0.00017
Si17 -0.00202 -0.00016 0.00215
Si18 0.01117 -0.00906 -0.00287
Si19 0.00140 -0.00060 0.00181
Si20 -0.00188 0.00091 0.00273
Si21 -0.00022 -0.00107 0.00288
Si22 -0.00064 -0.00125 0.00105
Si23 -0.00029 0.00054 -0.00034
Si24 -0.00036 -0.00051 -0.00440
Ni1 -0.00091 0.00083 -0.00036
Ni2 -0.00799 -0.00623 0.00370
Ni3 0.00003 0.00096 -0.00188
Ni4 0.00055 0.00019 -0.00020
Ni5 -0.14140 0.00327 0.00830
Ni6 0.00037 0.00051 0.00167
Ni7 -0.00085 0.00010 0.00190
Ni8 -0.00065 -0.00232 -0.00464
Ni9 0.00109 0.00059 -0.00076
Ni10 0.00153 -0.00201 0.00142
Ni11 0.00070 -0.00026 0.00338
Ni12 -0.00071 0.00163 -0.00046
Ni13 0.00005 0.00001 0.00093
Ni14 0.04860 0.01164 0.01473
Ni15 0.00000 0.00019 -0.00295
Ni16 0.00051 0.00015 -0.00069
Ni17 -0.00051 0.00706 -0.00230
Ni18 -0.00027 0.00016 -0.00051
Ni19 -0.00017 -0.00019 -0.00023
Ni20 -0.00022 0.00087 -0.00311
Ni21 -0.00028 0.00109 0.00154
Ni22 -0.00207 -0.00031 -0.00084
Ni23 0.00077 0.00070 -0.00184
Ni24 -0.00133 -0.00022 -0.00115
In1 0.00088 0.00312 0.00392
In2 0.00007 -0.00033 0.00744
In3 0.00011 -0.00347 0.00014
In4 -0.00011 -0.00177 -0.00485
In5 0.00012 0.00139 -0.00159
In6 0.00009 0.00303 0.00231
In7 0.00046 0.00180 0.00434
In8 0.00067 -0.00008 -0.00288
In9 0.00802 0.00514 -0.00917
In10 0.00121 -0.00100 0.00017
In11 -0.00129 -0.00063 -0.00033
In12 0.00022 0.00009 -0.00149
In13 -0.00093 -0.00125 -0.00264
In14 0.00043 0.00289 0.00353
In15 -0.00002 -0.00015 0.00214
In16 0.00028 0.00070 -0.00238

Ni5 moved by -0.01500 0.00000 -0.00006
Si1 0.00089 -0.00109 0.00166
Si2 -0.00117 -0.00079 -0.00343
Si3 -0.02951 -0.01068 0.01232
Si4 -0.00148 0.00052 -0.00009
Si5 -0.00006 -0.00076 0.00139
Si6 -0.04188 0.03346 0.00309
Si7 0.00107 -0.00208 0.00121
Si8 -0.00111 0.00155 0.00324
Si9 0.00113 0.00074 0.00271
Si10 0.00096 0.00028 0.00189
Si11 0.00050 -0.00112 0.00125
Si12 0.00183 -0.00158 -0.00202
Si13 0.00107 -0.00064 0.00156
Si14 -0.00070 0.00120 -0.00560
Si15 -0.00344 -0.00899 -0.00226
Si16 -0.00063 0.00092 0.00025
Si17 0.00158 -0.00010 0.00109
Si18 -0.01359 0.01322 0.00429
Si19 0.00130 -0.00084 0.00075
Si20 -0.00203 0.00095 0.00264
Si21 -0.00010 -0.00117 0.00282
Si22 -0.00030 -0.00124 0.00130
Si23 -0.00049 0.00030 0.00041
Si24 -0.00045 -0.00060 -0.00451
Ni1 0.00051 0.00034 0.00090
Ni2 0.01010 0.00491 -0.00068
Ni3 0.00013 0.00093 -0.00204
Ni4 0.00030 0.00055 -0.00079
Ni5 0.14200 -0.00206 -0.00829
Ni6 -0.00122 -0.00042 0.00006
Ni7 -0.00077 -0.00022 0.00228
Ni8 -0.00074 -0.00236 -0.00392
Ni9 0.00000 -0.00149 0.00140
Ni10 -0.00133 -0.00066 -0.00220
Ni11 0.00056 -0.00025 0.00325
Ni12 -0.00075 0.00105 -0.00062
Ni13 -0.00148 0.00031 0.00108
Ni14 -0.04939 -0.01130 -0.01474
Ni15 -0.00012 0.00000 -0.00256
Ni16 0.00053 -0.00019 0.00043
Ni17 0.00180 -0.00774 -0.00007
Ni18 -0.00134 -0.00050 0.00131
Ni19 -0.00003 -0.00034 -0.00011
Ni20 -0.00021 0.00085 -0.00341
Ni21 -0.00107 0.00082 -0.00056
Ni22 -0.00163 0.00092 0.00093
Ni23 0.00074 0.00076 -0.00191
Ni24 -0.00134 0.00109 -0.00117
In1 0.00023 -0.00435 -0.00026
In2 -0.00012 0.00061 -0.00549
In3 0.00012 -0.00345 0.00010
In4 -0.00007 -0.00184 -0.00500
In5 0.00011 0.00140 -0.00154
In6 0.00005 0.00291 0.00239
In7 0.00052 0.00211 0.00443
In8 0.00079 -0.00017 -0.00286
In9 -0.00777 -0.00519 0.01368
In10 -0.00101 -0.00030 0.00096
In11 -0.00143 -0.00052 -0.00045
In12 0.00030 -0.00002 -0.00152
In13 -0.00094 -0.00117 -0.00270
In14 0.00045 0.00268 0.00368
In15 -0.00007 0.00003 0.00231
In16 0.00022 0.00081 -0.00228

Ni5 moved by -0.00337 0.01462 -0.00001
Si1 0.00083 -0.00101 0.00135
Si2 0.00122 0.00206 -0.00330
Si3 0.00652 0.00575 -0.00223
Si4 -0.00088 0.00131 -0.00007
Si5 0.00125 -0.00280 0.00074
Si6 -0.04174 0.03366 0.00310
Si7 0.00141 -0.00143 0.00111
Si8 -0.00119 0.00153 0.00329
Si9 0.00105 0.00072 0.00268
Si10 0.00055 0.00048 0.00173
Si11 0.00049 -0.00112 0.00118
Si12 0.00184 -0.00161 -0.00200
Si13 0.00112 -0.00074 0.00198
Si14 -0.00156 0.00004 -0.00549
Si15 0.00429 0.02972 0.01241
Si16 -0.00072 0.00076 0.00025
Si17 -0.00070 0.00077 0.00176
Si18 -0.01496 0.01127 0.00438
Si19 0.00151 -0.00051 0.00069
Si20 -0.00193 0.00090 0.00262
Si21 -0.00007 -0.00119 0.00284
Si22 -0.00010 -0.00136 0.00117
Si23 -0.00010 0.00065 0.00025
Si24 -0.00037 -0.00052 -0.00444
Ni1 0.00019 -0.00007 0.00096
Ni2 0.00124 0.05106 -0.01376
Ni3 0.00012 0.00088 -0.00202
Ni4 0.00021 0.00042 -0.00079
Ni5 0.03421 -0.13727 -0.00854
Ni6 -0.00014 0.00064 0.00186
Ni7 -0.00065 -0.00012 0.00222
Ni8 -0.00065 -0.00234 -0.00397
Ni9 0.00068 -0.00011 -0.00074
Ni10 -0.00041 -0.00176 0.00049
Ni11 0.00045 -0.00026 0.00357
Ni12 -0.00052 0.00133 -0.00050
Ni13 -0.00107 0.00099 0.00107
Ni14 -0.00249 -0.00934 -0.00140
Ni15 0.00001 0.00017 -0.00254
Ni16 0.00071 0.00004 0.00030
Ni17 0.00813 0.00026 -0.00017
Ni18 -0.00064 0.00069 -0.00064
Ni19 0.00002 -0.00025 0.00003
Ni20 -0.00022 0.00086 -0.00339
Ni21 0.00012 0.00161 0.00158
Ni22 -0.00282 0.00147 -0.00177
Ni23 0.00074 0.00073 -0.00184
Ni24 -0.00189 0.00036 -0.00109
In1 0.00375 0.00819 0.01347
In2 -0.00043 0.00020 -0.00544
In3 0.00018 -0.00344 0.00010
In4 -0.00005 -0.00183 -0.00498
In5 0.00009 0.00138 -0.00159
In6 0.00009 0.00298 0.00241
In7 0.00037 0.00197 0.00434
In8 0.00078 -0.00019 -0.00293
In9 0.00408 0.00133 -0.00037
In10 -0.00046 0.00031 0.00094
In11 -0.00147 -0.00056 -0.00042
In12 0.00023 -0.00004 -0.00155
In13 -0.00093 -0.00114 -0.00267
In14 0.00054 0.00279 0.00368
In15 -0.00007 -0.00009 0.00235
In16 0.00023 0.00082 -0.00231

Ni5 moved by 0.00337 -0.01462 0.00001
Si1 0.00119 -0.00086 0.00182
Si2 -0.00318 0.00073 -0.00469
Si3 -0.00535 -0.00689 -0.00185
Si4 -0.00126 0.00023 -0.00009
Si5 0.00042 0.00087 0.00173
Si6 0.04247 -0.03311 -0.00253
Si7 0.00215 -0.00271 0.00104
Si8 -0.00105 0.00147 0.00336
Si9 0.00121 0.00068 0.00269
Si10 0.00092 0.00051 0.00196
Si11 0.00048 -0.00103 0.00172
Si12 0.00181 -0.00146 -0.00191
Si13 0.00087 -0.00086 0.00161
Si14 -0.00153 0.00176 -0.00437
Si15 -0.00211 -0.03596 -0.01759
Si16 -0.00043 0.00080 0.00017
Si17 0.00028 -0.00102 0.00155
Si18 0.01240 -0.00727 -0.00295
Si19 0.00119 -0.00094 0.00187
Si20 -0.00198 0.00096 0.00275
Si21 -0.00024 -0.00105 0.00285
Si22 -0.00084 -0.00112 0.00117
Si23 -0.00068 0.00020 -0.00019
Si24 -0.00044 -0.00059 -0.00446
Ni1 -0.00059 0.00123 -0.00042
Ni2 0.00111 -0.04968 0.01543
Ni3 0.00004 0.00101 -0.00190
Ni4 0.00065 0.00033 -0.00021
Ni5 -0.03469 0.13716 0.00854
Ni6 -0.00068 -0.00057 -0.00015
Ni7 -0.00097 0.00001 0.00194
Ni8 -0.00075 -0.00235 -0.00459
Ni9 0.00033 -0.00076 0.00139
Ni10 0.00061 -0.00096 -0.00122
Ni11 0.00081 -0.00026 0.00305
Ni12 -0.00094 0.00136 -0.00058
Ni13 -0.00036 -0.00067 0.00094
Ni14 0.00426 0.01054 0.00275
Ni15 -0.00013 0.00002 -0.00297
Ni16 0.00033 -0.00008 -0.00056
Ni17 -0.00692 -0.00104 -0.00221
Ni18 -0.00100 -0.00101 0.00146
Ni19 -0.00021 -0.00028 -0.00035
Ni20 -0.00021 0.00086 -0.00313
Ni21 -0.00142 0.00022 -0.00062
Ni22 -0.00093 -0.00086 0.00181
Ni23 0.00078 0.00072 -0.00192
Ni24 -0.00078 0.00049 -0.00124
In1 -0.00244 -0.00886 -0.00911
In2 0.00038 0.00008 0.00739
In3 0.00006 -0.00347 0.00014
In4 -0.00014 -0.00178 -0.00487
In5 0.00014 0.00140 -0.00154
In6 0.00005 0.00297 0.00229
In7 0.00061 0.00195 0.00443
In8 0.00069 -0.00006 -0.00282
In9 -0.00333 -0.00104 0.00417
In10 0.00066 -0.00161 0.00019
In11 -0.00124 -0.00058 -0.00035
In12 0.00029 0.00011 -0.00146
In13 -0.00094 -0.00129 -0.00268
In14 0.00033 0.00277 0.00353
In15 -0.00003 -0.00003 0.00211
In16 0.00028 0.00069 -0.00235

Ni5 moved by -0.00113 -0.00077 0.01494
Si1 0.00074 -0.00040 0.00099
Si2 -0.00667 0.00533 -0.00484
Si3 -0.01819 -0.00533 0.01271
Si4 -0.00118 0.00076 -0.00165
Si5 0.00029 -0.00168 -0.00266
Si6 0.00031 0.00017 -0.00026
Si7 0.00184 -0.00248 0.00161
Si8 -0.00106 0.00165 0.00338
Si9 0.00132 0.00062 0.00274
Si10 0.00081 0.00053 0.00147
Si11 0.00067 -0.00145 0.00074
Si12 0.00189 -0.00146 -0.00222
Si13 0.00030 -0.00055 0.00126
Si14 -0.00198 0.00138 -0.00557
Si15 0.00070 0.01217 0.01055
Si16 -0.00026 0.00056 0.00038
Si17 0.00059 0.00063 -0.00241
Si18 0.00070 0.00071 -0.00050
Si19 0.00174 -0.00103 0.00117
Si20 -0.00214 0.00082 0.00279
Si21 -0.00017 -0.00108 0.00276
Si22 -0.00039 -0.00132 0.00106
Si23 -0.00046 0.00083 -0.00043
Si24 -0.00049 -0.00070 -0.00470
Ni1 -0.00108 0.00126 -0.00441
Ni2 0.00216 -0.01674 -0.00077
Ni3 0.00036 0.00071 -0.00203
Ni4 0.00063 0.00031 -0.00019
Ni5 0.01942 -0.00014 -0.06506
Ni6 0.00029 0.00130 0.00529
Ni7 -0.00136 0.00002 0.00260
Ni8 -0.00102 -0.00210 -0.00445
Ni9 -0.00090 -0.00424 0.00398
Ni10 -0.00167 -0.00271 0.00070
Ni11 0.00058 0.00008 0.00398
Ni12 -0.00070 0.00138 0.00066
Ni13 -0.00038 -0.00010 0.00438
Ni14 0.01062 0.00304 -0.00298
Ni15 -0.00012 0.00010 -0.00230
Ni16 0.00052 -0.00007 0.00072
Ni17 -0.00062 -0.00012 -0.00319
Ni18 -0.00164 -0.00141 0.00520
Ni19 -0.00027 0.00014 0.00047
Ni20 -0.00026 0.00097 -0.00293
Ni21 0.00237 0.00306 0.00383
Ni22 -0.00081 0.00221 0.00156
Ni23 0.00068 0.00071 -0.00178
Ni24 -0.00150 0.00056 -0.00081
In1 0.00315 0.00666 0.01165
In2 0.00242 -0.00164 0.01326
In3 0.00023 -0.00346 0.00020
In4 -0.00007 -0.00182 -0.00494
In5 0.00006 0.00148 -0.00155
In6 0.00006 0.00298 0.00241
In7 0.00039 0.00205 0.00444
In8 0.00070 -0.00009 -0.00280
In9 -0.00822 -0.00493 0.01388
In10 -0.00139 0.00026 0.00362
In11 -0.00137 -0.00059 -0.00039
In12 0.00017 -0.00003 -0.00163
In13 -0.00102 -0.00122 -0.00263
In14 0.00052 0.00280 0.00360
In15 -0.00019 -0.00008 0.00226
In16 0.00029 0.00073 -0.00225

Ni5 moved by 0.00113 0.00077 -0.01494
Si1 0.00130 -0.00148 0.00215
Si2 0.00447 -0.00237 -0.00375
Si3 0.02032 0.00469 -0.01699
Si4 -0.00097 0.00079 0.00143
Si5 0.00139 -0.00022 0.00513
Si6 -0.00276 0.00240 0.00068
Si7 0.00174 -0.00170 0.00045
Si8 -0.00119 0.00136 0.00327
Si9 0.00094 0.00078 0.00263
Si10 0.00065 0.00045 0.00223
Si11 0.00029 -0.00069 0.00219
Si12 0.00175 -0.00161 -0.00169
Si13 0.00169 -0.00106 0.00231
Si14 -0.00111 0.00041 -0.00430
Si15 0.00202 -0.01663 -0.01432
Si16 -0.00089 0.00101 0.00002
Si17 -0.00106 -0.00091 0.00565
Si18 -0.00181 0.00226 0.00185
Si19 0.00097 -0.00043 0.00140
Si20 -0.00177 0.00105 0.00258
Si21 -0.00015 -0.00116 0.00293
Si22 -0.00055 -0.00116 0.00129
Si23 -0.00032 0.00001 0.00051
Si24 -0.00033 -0.00041 -0.00421
Ni1 0.00067 -0.00009 0.00490
Ni2 -0.00019 0.01593 0.00379
Ni3 -0.00019 0.00117 -0.00190
Ni4 0.00023 0.00043 -0.00079
Ni5 -0.01865 -0.00055 0.06229
Ni6 -0.00111 -0.00118 -0.00341
Ni7 -0.00026 -0.00012 0.00155
Ni8 -0.00038 -0.00258 -0.00411
Ni9 0.00194 0.00340 -0.00335
Ni10 0.00197 0.00002 -0.00147
Ni11 0.00069 -0.00061 0.00265
Ni12 -0.00077 0.00131 -0.00180
Ni13 -0.00105 0.00041 -0.00237
Ni14 -0.00911 -0.00181 0.00435
Ni15 -0.00001 0.00010 -0.00321
Ni16 0.00051 0.00004 -0.00097
Ni17 0.00189 -0.00062 0.00081
Ni18 -0.00001 0.00104 -0.00422
Ni19 0.00007 -0.00066 -0.00082
Ni20 -0.00017 0.00075 -0.00360
Ni21 -0.00373 -0.00119 -0.00287
Ni22 -0.00291 -0.00170 -0.00150
Ni23 0.00083 0.00074 -0.00197
Ni24 -0.00117 0.00032 -0.00151
In1 -0.00193 -0.00751 -0.00768
In2 -0.00211 0.00165 -0.01037
In3 0.00000 -0.00345 0.00005
In4 -0.00012 -0.00179 -0.00491
In5 0.00017 0.00130 -0.00158
In6 0.00008 0.00296 0.00229
In7 0.00060 0.00187 0.00434
In8 0.00076 -0.00017 -0.00294
In9 0.00840 0.00493 -0.00958
In10 0.00155 -0.00153 -0.00249
In11 -0.00134 -0.00056 -0.00039
In12 0.00036 0.00011 -0.00138
In13 -0.00085 -0.00121 -0.00271
In14 0.00036 0.00277 0.00361
In15 0.00009 -0.00004 0.00221
In16 0.00022 0.00077 -0.00241

Ni6 moved by 0.01500 0.00000 0.00006
Si1 0.00143 0.00120 0.00154
Si2 -0.00080 0.00145 -0.00401
Si3 0.00090 -0.00029 -0.00190
Si4 0.02799 0.01061 -0.01391
Si5 0.04089 -0.03261 -0.00170
Si6 -0.00012 0.00087 0.00024
Si7 0.00173 -0.00210 0.00113
Si8 -0.00044 0.00138 0.00312
Si9 0.00098 0.00098 0.00261
Si10 0.00077 0.00045 0.00190
Si11 0.00052 -0.00106 0.00147
Si12 0.00192 -0.00142 -0.00155
Si13 0.00002 -0.00115 0.00227
Si14 -0.00167 0.00076 -0.00472
Si15 0.00151 -0.00204 -0.00188
Si16 0.00423 0.00770 0.00032
Si17 0.01390 -0.01282 -0.00200
Si18 -0.00242 0.00149 0.00125
Si19 0.00141 -0.00076 0.00129
Si20 -0.00191 0.00130 0.00318
Si21 -0.00028 -0.00116 0.00270
Si22 -0.00054 -0.00122 0.00116
Si23 -0.00036 0.00048 0.00002
Si24 -0.00033 -0.00054 -0.00493
Ni1 -0.00917 -0.00427 0.00222
Ni2 0.00033 -0.00020 0.00079
Ni3 0.00059 0.00179 -0.00310
Ni4 0.00143 -0.00038 0.00159
Ni5 0.00145 0.00024 -0.00021
Ni6 -0.14048 0.00197 0.00767
Ni7 -0.00074 -0.00007 0.00188
Ni8 -0.00055 -0.00235 -0.00423
Ni9 0.00049 -0.00037 0.00041
Ni10 0.00020 -0.00155 -0.00013
Ni11 0.00057 -0.00025 0.00333
Ni12 -0.00073 0.00131 -0.00066
Ni13 0.04890 0.01233 0.01621
Ni14 0.00151 0.00038 0.00048
Ni15 0.00035 0.00031 -0.00161
Ni16 0.00028 -0.00060 -0.00100
Ni17 0.00112 0.00003 -0.00231
Ni18 -0.00202 0.00732 -0.00086
Ni19 -0.00013 -0.00025 -0.00003
Ni20 -0.00039 0.00099 -0.00325
Ni21 -0.00061 0.00098 0.00033
Ni22 -0.00192 0.00051 -0.00051
Ni23 0.00076 0.00023 -0.00197
Ni24 -0.00134 0.00043 -0.00116
In1 0.00065 -0.00111 0.00837
In2 0.00027 0.00411 0.00312
In3 0.00008 -0.00342 0.00010
In4 -0.00008 -0.00181 -0.00491
In5 0.00025 0.00134 -0.00158
In6 0.00008 0.00300 0.00239
In7 0.00045 0.00199 0.00438
In8 0.00070 -0.00008 -0.00297
In9 0.00150 -0.00019 0.00158
In10 0.00821 0.00456 -0.01106
In11 -0.00138 -0.00056 -0.00032
In12 0.00034 0.00000 -0.00148
In13 -0.00100 -0.00126 -0.00264
In14 0.00045 0.00272 0.00362
In15 -0.00006 -0.00010 0.00228
In16 0.00029 0.00081 -0.00236

Ni6 moved by -0.01500 0.00000 -0.00006
Si1 0.00078 -0.00320 0.00182
Si2 -0.00101 0.00117 -0.00379
Si3 0.00009 -0.00081 -0.00210
Si4 -0.03228 -0.01020 0.01517
Si5 -0.04147 0.03293 0.00420
Si6 -0.00192 0.00138 0.00028
Si7 0.00180 -0.00205 0.00103
Si8 -0.00180 0.00164 0.00353
Si9 0.00129 0.00041 0.00276
Si10 0.00070 0.00056 0.00178
Si11 0.00044 -0.00109 0.00144
Si12 0.00172 -0.00164 -0.00236
Si13 0.00195 -0.00042 0.00135
Si14 -0.00145 0.00104 -0.00512
Si15 0.00129 -0.00177 -0.00185
Si16 -0.00543 -0.00598 0.00019
Si17 -0.01311 0.01148 0.00529
Si18 0.00117 0.00164 0.00022
Si19 0.00127 -0.00067 0.00122
Si20 -0.00202 0.00057 0.00214
Si21 -0.00005 -0.00108 0.00299
Si22 -0.00040 -0.00127 0.00118
Si23 -0.00041 0.00037 0.00006
Si24 -0.00047 -0.00057 -0.00398
Ni1 0.00871 0.00585 -0.00183
Ni2 0.00169 -0.00070 0.00208
Ni3 -0.00044 0.00014 -0.00084
Ni4 -0.00057 0.00110 -0.00252
Ni5 -0.00014 -0.00069 -0.00181
Ni6 0.14018 -0.00349 -0.00796
Ni7 -0.00087 -0.00004 0.00229
Ni8 -0.00084 -0.00233 -0.00434
Ni9 0.00058 -0.00048 0.00023
Ni10 0.00000 -0.00116 -0.00060
Ni11 0.00069 -0.00028 0.00329
Ni12 -0.00073 0.00138 -0.00042
Ni13 -0.04820 -0.01116 -0.01297
Ni14 -0.00015 0.00078 0.00075
Ni15 -0.00049 -0.00019 -0.00391
Ni16 0.00075 0.00055 0.00074
Ni17 0.00013 -0.00076 -0.00012
Ni18 0.00037 -0.00772 0.00162
Ni19 -0.00006 -0.00029 -0.00030
Ni20 -0.00003 0.00073 -0.00326
Ni21 -0.00075 0.00086 0.00063
Ni22 -0.00179 0.00010 0.00060
Ni23 0.00075 0.00122 -0.00178
Ni24 -0.00133 0.00042 -0.00117
In1 0.00050 -0.00004 -0.00476
In2 -0.00027 -0.00375 -0.00121
In3 0.00016 -0.00349 0.00014
In4 -0.00010 -0.00179 -0.00494
In5 -0.00002 0.00144 -0.00155
In6 0.00006 0.00295 0.00231
In7 0.00053 0.00193 0.00440
In8 0.00076 -0.00018 -0.00277
In9 -0.00079 0.00040 0.00224
In10 -0.00754 -0.00561 0.01152
In11 -0.00133 -0.00059 -0.00046
In12 0.00019 0.00008 -0.00153
In13 -0.00087 -0.00116 -0.00270
In14 0.00043 0.00284 0.00359
In15 -0.00004 -0.00002 0.00219
In16 0.00022 0.00071 -0.00229

Ni6 moved by -0.00337 0.01462 -0.00001
Si1 0.00314 -0.00023 0.00188
Si2 -0.00106 0.00120 -0.00415
Si3 0.00072 -0.00007 -0.00210
Si4 0.00458 0.00708 -0.00015
Si5 -0.04173 0.03271 0.00418
Si6 -0.00068 -0.00064 -0.00028
Si7 0.00173 -0.00205 0.00107
Si8 -0.00140 0.00212 0.00355
Si9 0.00111 0.00061 0.00279
Si10 0.00064 0.00056 0.00182
Si11 0.00048 -0.00112 0.00144
Si12 0.00183 -0.00146 -0.00238
Si13 0.00083 -0.00178 0.00137
Si14 -0.00147 0.00101 -0.00483
Si15 0.00125 -0.00186 -0.00186
Si16 0.00293 0.03323 0.01543
Si17 -0.01445 0.00967 0.00528
Si18 -0.00111 0.00239 0.00072
Si19 0.00132 -0.00075 0.00123
Si20 -0.00162 0.00107 0.00213
Si21 0.00015 -0.00127 0.00296
Si22 -0.00044 -0.00134 0.00117
Si23 -0.00036 0.00048 0.00003
Si24 -0.00033 -0.00036 -0.00398
Ni1 0.00009 0.04886 -0.01347
Ni2 0.00139 -0.00110 0.00212
Ni3 0.00026 0.00144 -0.00312
Ni4 -0.00004 -0.00002 0.00031
Ni5 0.00091 0.00039 0.00010
Ni6 0.03463 -0.13514 -0.00812
Ni7 -0.00082 -0.00003 0.00227
Ni8 -0.00052 -0.00249 -0.00434
Ni9 0.00059 -0.00044 0.00024
Ni10 -0.00012 -0.00130 -0.00063
Ni11 0.00069 -0.00030 0.00328
Ni12 -0.00076 0.00137 -0.00046
Ni13 -0.00380 -0.00972 -0.00102
Ni14 0.00030 0.00133 0.00076
Ni15 0.00060 0.00081 -0.00163
Ni16 -0.00037 0.00075 -0.00208
Ni17 0.00091 0.00046 -0.00203
Ni18 0.00684 0.00043 0.00166
Ni19 -0.00010 -0.00023 -0.00031
Ni20 -0.00023 0.00102 -0.00327
Ni21 -0.00061 0.00100 0.00063
Ni22 -0.00164 0.00028 0.00060
Ni23 0.00025 0.00061 -0.00179
Ni24 -0.00133 0.00042 -0.00116
In1 0.00005 -0.00058 -0.00471
In2 0.00303 0.00860 0.01190
In3 0.00019 -0.00349 0.00013
In4 -0.00004 -0.00177 -0.00493
In5 0.00000 0.00136 -0.00166
In6 0.00005 0.00295 0.00235
In7 0.00052 0.00196 0.00439
In8 0.00078 -0.00012 -0.00280
In9 -0.00020 0.00112 0.00219
In10 0.00393 0.00051 -0.00171
In11 -0.00138 -0.00059 -0.00044
In12 0.00017 0.00004 -0.00157
In13 -0.00098 -0.00116 -0.00259
In14 0.00042 0.00281 0.00363
In15 -0.00003 -0.00002 0.00222
In16 0.00032 0.00077 -0.00227

Ni6 moved by 0.00337 -0.01462 0.00001
Si1 -0.00095 -0.00179 0.00147
Si2 -0.00073 0.00143 -0.00366
Si3 0.00027 -0.00104 -0.00190
Si4 -0.00689 -0.00551 0.00008
Si5 0.04066 -0.03298 -0.00168
Si6 -0.00136 0.00287 0.00087
Si7 0.00180 -0.00210 0.00109
Si8 -0.00087 0.00088 0.00310
Si9 0.00116 0.00080 0.00258
Si10 0.00083 0.00045 0.00186
Si11 0.00048 -0.00103 0.00146
Si12 0.00181 -0.00161 -0.00153
Si13 0.00113 0.00020 0.00225
Si14 -0.00165 0.00080 -0.00500
Si15 0.00155 -0.00195 -0.00187
Si16 -0.00347 -0.02933 -0.01361
Si17 0.01537 -0.01085 -0.00199
Si18 -0.00015 0.00073 0.00069
Si19 0.00136 -0.00068 0.00128
Si20 -0.00231 0.00080 0.00319
Si21 -0.00047 -0.00097 0.00273
Si22 -0.00050 -0.00115 0.00116
Si23 -0.00041 0.00037 0.00004
Si24 -0.00048 -0.00076 -0.00493
Ni1 -0.00085 -0.04994 0.01518
Ni2 0.00064 0.00019 0.00074
Ni3 -0.00005 0.00048 -0.00082
Ni4 0.00091 0.00078 -0.00130
Ni5 0.00038 -0.00082 -0.00210
Ni6 -0.03377 0.13506 0.00786
Ni7 -0.00080 -0.00008 0.00189
Ni8 -0.00088 -0.00220 -0.00421
Ni9 0.00048 -0.00041 0.00039
Ni10 0.00032 -0.00141 -0.00010
Ni11 0.00057 -0.00023 0.00335
Ni12 -0.00070 0.00132 -0.00062
Ni13 0.00197 0.00999 0.00291
Ni14 0.00107 -0.00017 0.00047
Ni15 -0.00077 -0.00061 -0.00389
Ni16 0.00144 -0.00078 0.00188
Ni17 0.00037 -0.00122 -0.00042
Ni18 -0.00840 -0.00073 -0.00090
Ni19 -0.00009 -0.00030 -0.00002
Ni20 -0.00020 0.00070 -0.00327
Ni21 -0.00074 0.00084 0.00033
Ni22 -0.00207 0.00033 -0.00051
Ni23 0.00127 0.00085 -0.00196
Ni24 -0.00134 0.00044 -0.00117
In1 0.00110 -0.00059 0.00833
In2 -0.00324 -0.00880 -0.01070
In3 0.00005 -0.00342 0.00011
In4 -0.00015 -0.00184 -0.00492
In5 0.00022 0.00142 -0.00147
In6 0.00009 0.00299 0.00235
In7 0.00046 0.00195 0.00439
In8 0.00068 -0.00013 -0.00295
In9 0.00091 -0.00091 0.00164
In10 -0.00376 -0.00189 0.00287
In11 -0.00133 -0.00056 -0.00034
In12 0.00036 0.00003 -0.00144
In13 -0.00089 -0.00127 -0.00275
In14 0.00046 0.00275 0.00358
In15 -0.00006 -0.00010 0.00225
In16 0.00019 0.00074 -0.00239

Ni6 moved by -0.00113 -0.00077 0.01494
Si1 -0.00322 0.00205 0.00273
Si2 -0.00135 0.00197 -0.00442
Si3 0.00054 -0.00068 -0.00353
Si4 -0.02068 -0.00429 0.01448
Si5 0.00197 -0.00184 0.00060
Si6 -0.00165 0.00042 -0.00375
Si7 0.00197 -0.00201 0.00111
Si8 -0.00145 0.00164 0.00430
Si9 0.00139 0.00034 0.00244
Si10 0.00072 0.00048 0.00181
Si11 0.00040 -0.00103 0.00120
Si12 0.00204 -0.00182 -0.00271
Si13 0.00067 -0.00035 0.00112
Si14 -0.00229 0.00121 -0.00545
Si15 0.00179 -0.00221 -0.00166
Si16 -0.00131 0.01532 0.01245
Si17 0.00137 -0.00112 0.00037
Si18 0.00023 0.00223 -0.00337
Si19 0.00136 -0.00094 0.00131
Si20 -0.00165 0.00070 0.00267
Si21 0.00024 -0.00124 0.00266
Si22 -0.00053 -0.00114 0.00103
Si23 -0.00038 0.00045 -0.00017
Si24 -0.00067 -0.00038 -0.00469
Ni1 0.00110 -0.01565 -0.00204
Ni2 0.00017 0.00027 -0.00312
Ni3 -0.00146 -0.00276 0.00207
Ni4 -0.00124 -0.00102 0.00070
Ni5 0.00134 0.00090 0.00326
Ni6 0.01826 0.00071 -0.06249
Ni7 -0.00103 0.00012 0.00204
Ni8 -0.00142 -0.00212 -0.00375
Ni9 0.00082 -0.00068 0.00018
Ni10 0.00016 -0.00137 -0.00013
Ni11 0.00065 -0.00036 0.00346
Ni12 -0.00072 0.00141 -0.00045
Ni13 0.00909 0.00236 -0.00288
Ni14 0.00091 0.00036 0.00415
Ni15 0.00299 0.00231 0.00098
Ni16 0.00164 0.00188 0.00142
Ni17 -0.00040 -0.00151 0.00328
Ni18 -0.00214 -0.00001 -0.00142
Ni19 -0.00021 -0.00018 0.00027
Ni20 -0.00059 0.00141 -0.00275
Ni21 -0.00067 0.00085 0.00090
Ni22 -0.00182 0.00028 0.00081
Ni23 0.00054 0.00097 -0.00155
Ni24 -0.00138 0.00047 -0.00109
In1 0.00255 -0.00208 0.01324
In2 0.00238 0.00713 0.01061
In3 0.00013 -0.00350 0.00020
In4 -0.00016 -0.00181 -0.00498
In5 0.00002 0.00145 -0.00151
In6 0.00011 0.00302 0.00245
In7 0.00044 0.00199 0.00444
In8 0.00069 -0.00010 -0.00280
In9 -0.00109 0.00116 0.00496
In10 -0.00775 -0.00550 0.01205
In11 -0.00128 -0.00066 -0.00054
In12 0.00027 0.00006 -0.00158
In13 -0.00095 -0.00109 -0.00260
In14 0.00030 0.00287 0.00379
In15 0.00003 -0.00012 0.00225
In16 0.00023 0.00074 -0.00234

Ni6 moved by 0.00113 0.00077 -0.01494
Si1 0.00570 -0.00428 0.00131
Si2 -0.00047 0.00066 -0.00337
Si3 0.00044 -0.00043 -0.00041
Si4 0.01742 0.00538 -0.01437
Si5 0.00010 -0.00041 0.00201
Si6 -0.00040 0.00177 0.00434
Si7 0.00157 -0.00214 0.00105
Si8 -0.00083 0.00139 0.00243
Si9 0.00088 0.00107 0.00291
Si10 0.00075 0.00052 0.00187
Si11 0.00056 -0.00112 0.00171
Si12 0.00160 -0.00125 -0.00121
Si13 0.00129 -0.00122 0.00251
Si14 -0.00084 0.00061 -0.00436
Si15 0.00101 -0.00160 -0.00206
Si16 0.00025 -0.01311 -0.01198
Si17 -0.00197 0.00102 0.00298
Si18 -0.00145 0.00091 0.00485
Si19 0.00133 -0.00049 0.00120
Si20 -0.00228 0.00118 0.00264
Si21 -0.00056 -0.00100 0.00303
Si22 -0.00041 -0.00135 0.00131
Si23 -0.00039 0.00040 0.00025
Si24 -0.00014 -0.00073 -0.00421
Ni1 -0.00145 0.01673 0.00243
Ni2 0.00187 -0.00119 0.00602
Ni3 0.00164 0.00464 -0.00597
Ni4 0.00200 0.00175 -0.00165
Ni5 -0.00006 -0.00138 -0.00543
Ni6 -0.01864 -0.00036 0.06490
Ni7 -0.00058 -0.00024 0.00212
Ni8 0.00003 -0.00257 -0.00480
Ni9 0.00024 -0.00017 0.00048
Ni10 0.00004 -0.00134 -0.00062
Ni11 0.00061 -0.00017 0.00316
Ni12 -0.00075 0.00128 -0.00063
Ni13 -0.01067 -0.00213 0.00476
Ni14 0.00046 0.00080 -0.00292
Ni15 -0.00311 -0.00213 -0.00647
Ni16 -0.00060 -0.00183 -0.00164
Ni17 0.00169 0.00080 -0.00588
Ni18 0.00051 -0.00032 0.00218
Ni19 0.00001 -0.00035 -0.00059
Ni20 0.00017 0.00030 -0.00376
Ni21 -0.00069 0.00099 0.00006
Ni22 -0.00188 0.00032 -0.00072
Ni23 0.00097 0.00049 -0.00222
Ni24 -0.00130 0.00040 -0.00124
In1 -0.00177 0.00119 -0.01056
In2 -0.00251 -0.00716 -0.00902
In3 0.00010 -0.00341 0.00005
In4 -0.00003 -0.00180 -0.00487
In5 0.00021 0.00133 -0.00163
In6 0.00004 0.00292 0.00225
In7 0.00054 0.00192 0.00434
In8 0.00077 -0.00016 -0.00294
In9 0.00185 -0.00098 -0.00113
In10 0.00849 0.00441 -0.01139
In11 -0.00144 -0.00049 -0.00023
In12 0.00025 0.00001 -0.00143
In13 -0.00092 -0.00133 -0.00275
In14 0.00057 0.00270 0.00342
In15 -0.00012 0.00000 0.00222
In16 0.00028 0.00077 -0.00231

Ni7 moved by 0.01500 0.00000 0.00006
Si1 0.00099 -0.00089 0.00157
Si2 -0.00061 0.00261 -0.00362
Si3 0.00089 -0.00013 -0.00218
Si4 -0.00106 0.00077 -0.00009
Si5 0.00085 -0.00096 0.00134
Si6 -0.00146 0.00084 0.00104
Si7 0.00811 0.00695 -0.00858
Si8 -0.00108 0.00148 0.00330
Si9 0.00116 0.00064 0.00264
Si10 0.01969 -0.01728 -0.00107
Si11 0.00371 0.00220 0.00288
Si12 0.00204 -0.00154 -0.00189
Si13 0.00098 -0.00075 0.00181
Si14 -0.00152 0.00002 -0.00529
Si15 0.00252 -0.00186 -0.00191
Si16 -0.00057 0.00068 0.00016
Si17 -0.00017 0.00000 0.00198
Si18 -0.00032 0.00185 0.00093
Si19 0.01031 0.00972 0.00966
Si20 -0.00193 0.00091 0.00270
Si21 -0.00019 -0.00101 0.00288
Si22 0.02216 -0.02024 0.00514
Si23 0.03554 0.01475 -0.01139
Si24 -0.00048 -0.00070 -0.00432
Ni1 -0.00021 0.00059 0.00026
Ni2 0.00062 -0.00022 0.00347
Ni3 0.00005 0.00095 -0.00193
Ni4 0.00044 0.00039 -0.00042
Ni5 0.00062 -0.00007 -0.00154
Ni6 -0.00035 0.00005 0.00063
Ni7 -0.13664 0.00339 -0.00208
Ni8 -0.00081 -0.00235 -0.00426
Ni9 0.00044 -0.00654 -0.01111
Ni10 -0.00368 -0.00679 0.01930
Ni11 0.00275 -0.00669 -0.00932
Ni12 0.04831 0.01050 0.01465
Ni13 -0.00073 0.00021 0.00102
Ni14 -0.00024 0.00085 -0.00096
Ni15 -0.00014 0.00011 -0.00266
Ni16 0.00051 0.00000 -0.00024
Ni17 0.00054 -0.00021 -0.00141
Ni18 -0.00086 -0.00015 0.00026
Ni19 -0.00168 0.01114 -0.00122
Ni20 -0.00016 0.00086 -0.00340
Ni21 -0.00039 -0.00166 0.00075
Ni22 0.00010 -0.00264 0.00075
Ni23 0.00083 0.00066 -0.00186
Ni24 -0.00884 -0.00059 -0.00107
In1 0.00054 -0.00050 0.00182
In2 0.00001 0.00013 0.00081
In3 0.00032 -0.00345 0.00009
In4 -0.00001 -0.00161 -0.00460
In5 0.00017 0.00130 -0.00167
In6 -0.00049 0.00231 0.00246
In7 0.00025 0.00055 0.00649
In8 0.00071 -0.00022 -0.00293
In9 0.00032 0.00006 0.00192
In10 0.00010 -0.00069 0.00056
In11 -0.00144 -0.00036 -0.00038
In12 0.00026 -0.00005 -0.00122
In13 -0.00097 -0.00107 -0.00263
In14 0.00006 0.00285 0.00354
In15 -0.00020 0.00010 0.00278
In16 0.00034 0.00081 -0.00235

Ni7 moved by -0.01500 0.00000 -0.00006
Si1 0.00103 -0.00098 0.00160
Si2 -0.00121 0.00001 -0.00411
Si3 0.00009 -0.00097 -0.00185
Si4 -0.00107 0.00077 -0.00007
Si5 0.00080 -0.00099 0.00117
Si6 -0.00058 0.00141 -0.00048
Si7 -0.00500 -0.01164 0.01128
Si8 -0.00116 0.00153 0.00336
Si9 0.00111 0.00075 0.00274
Si10 -0.01982 0.01979 0.00480
Si11 -0.00270 -0.00445 -0.00003
Si12 0.00162 -0.00153 -0.00202
Si13 0.00100 -0.00084 0.00178
Si14 -0.00161 0.00179 -0.00458
Si15 0.00029 -0.00195 -0.00183
Si16 -0.00057 0.00088 0.00027
Si17 -0.00026 -0.00024 0.00130
Si18 -0.00095 0.00125 0.00049
Si19 -0.00749 -0.01087 -0.00690
Si20 -0.00198 0.00095 0.00266
Si21 -0.00013 -0.00123 0.00282
Si22 -0.02159 0.01630 -0.00249
Si23 -0.03423 -0.01276 0.01031
Si24 -0.00033 -0.00041 -0.00458
Ni1 -0.00019 0.00058 0.00025
Ni2 0.00141 -0.00069 -0.00059
Ni3 0.00012 0.00093 -0.00198
Ni4 0.00042 0.00036 -0.00058
Ni5 0.00069 -0.00038 -0.00045
Ni6 -0.00048 0.00004 0.00106
Ni7 0.13585 -0.00329 0.00730
Ni8 -0.00059 -0.00233 -0.00431
Ni9 0.00066 0.00577 0.01197
Ni10 0.00366 0.00409 -0.01999
Ni11 -0.00145 0.00597 0.01561
Ni12 -0.05221 -0.00863 -0.01689
Ni13 -0.00069 0.00010 0.00100
Ni14 0.00161 0.00030 0.00220
Ni15 0.00001 0.00008 -0.00284
Ni16 0.00053 -0.00004 -0.00003
Ni17 0.00074 -0.00054 -0.00100
Ni18 -0.00077 -0.00018 0.00052
Ni19 0.00149 -0.01155 0.00083
Ni20 -0.00027 0.00086 -0.00313
Ni21 -0.00106 0.00355 0.00026
Ni22 -0.00381 0.00326 -0.00056
Ni23 0.00068 0.00079 -0.00189
Ni24 0.00622 0.00113 -0.00119
In1 0.00062 -0.00067 0.00191
In2 -0.00007 0.00017 0.00104
In3 -0.00009 -0.00345 0.00017
In4 -0.00018 -0.00201 -0.00524
In5 0.00006 0.00149 -0.00146
In6 0.00063 0.00364 0.00223
In7 0.00077 0.00337 0.00230
In8 0.00075 -0.00003 -0.00281
In9 0.00038 0.00015 0.00195
In10 0.00012 -0.00062 0.00054
In11 -0.00127 -0.00079 -0.00040
In12 0.00026 0.00012 -0.00180
In13 -0.00090 -0.00135 -0.00271
In14 0.00082 0.00273 0.00366
In15 0.00008 -0.00025 0.00170
In16 0.00017 0.00071 -0.00230

Ni7 moved by -0.00337 0.01462 -0.00001
Si1 0.00104 -0.00093 0.00158
Si2 -0.00177 0.00112 -0.00356
Si3 0.00081 -0.00013 -0.00183
Si4 -0.00110 0.00079 -0.00004
Si5 0.00087 -0.00091 0.00117
Si6 -0.00078 0.00148 0.00003
Si7 0.00957 0.00869 -0.00657
Si8 -0.00114 0.00151 0.00318
Si9 0.00117 0.00074 0.00266
Si10 -0.02265 0.01577 0.00492
Si11 0.00533 0.03329 0.01031
Si12 0.00168 -0.00148 -0.00214
Si13 0.00100 -0.00080 0.00178
Si14 -0.00037 0.00156 -0.00503
Si15 0.00115 -0.00077 -0.00181
Si16 -0.00059 0.00080 0.00023
Si17 -0.00014 -0.00008 0.00136
Si18 -0.00082 0.00106 -0.00007
Si19 0.00920 0.00827 0.01192
Si20 -0.00196 0.00093 0.00256
Si21 -0.00016 -0.00117 0.00283
Si22 -0.02225 0.01596 -0.00238
Si23 0.00268 0.00396 -0.00137
Si24 -0.00041 -0.00032 -0.00462
Ni1 -0.00015 0.00058 0.00015
Ni2 0.00134 -0.00081 -0.00054
Ni3 0.00011 0.00091 -0.00198
Ni4 0.00047 0.00040 -0.00043
Ni5 0.00082 -0.00029 -0.00079
Ni6 -0.00045 0.00007 0.00107
Ni7 0.03299 -0.13014 0.00801
Ni8 -0.00061 -0.00237 -0.00402
Ni9 -0.00556 -0.00206 0.01200
Ni10 -0.00440 -0.00551 -0.02040
Ni11 -0.00610 0.00041 0.01572
Ni12 0.00025 -0.00585 -0.00056
Ni13 -0.00069 0.00016 0.00099
Ni14 0.00114 -0.00030 0.00243
Ni15 -0.00003 0.00005 -0.00279
Ni16 0.00059 -0.00002 0.00001
Ni17 0.00082 -0.00032 -0.00070
Ni18 -0.00081 -0.00020 0.00052
Ni19 0.01129 0.00081 0.00059
Ni20 -0.00025 0.00082 -0.00293
Ni21 -0.00320 0.00053 0.00016
Ni22 -0.00517 0.00157 -0.00074
Ni23 0.00080 0.00068 -0.00175
Ni24 -0.00326 0.05173 -0.01739
In1 0.00069 -0.00058 0.00187
In2 -0.00009 0.00014 0.00093
In3 0.00005 -0.00353 0.00036
In4 -0.00023 -0.00198 -0.00555
In5 0.00000 0.00135 -0.00146
In6 0.00043 0.00288 0.00244
In7 -0.00122 0.00122 0.00215
In8 0.00085 -0.00012 -0.00265
In9 0.00033 0.00009 0.00189
In10 0.00006 -0.00064 0.00066
In11 -0.00108 -0.00112 -0.00086
In12 0.00021 0.00025 -0.00176
In13 -0.00092 -0.00108 -0.00267
In14 -0.00020 0.00218 0.00352
In15 0.00063 0.00011 0.00162
In16 0.00018 0.00061 -0.00222

Ni7 moved by 0.00337 -0.01462 0.00001
Si1 0.00099 -0.00094 0.00159
Si2 -0.00004 0.00151 -0.00430
Si3 0.00017 -0.00098 -0.00219
Si4 -0.00104 0.00075 -0.00012
Si5 0.00078 -0.00104 0.00134
Si6 -0.00125 0.00077 0.00052
Si7 -0.00628 -0.01303 0.00898
Si8 -0.00110 0.00149 0.00347
Si9 0.00109 0.00065 0.00272
Si10 0.02230 -0.01354 -0.00118
Si11 -0.00498 -0.03765 -0.00849
Si12 0.00197 -0.00159 -0.00177
Si13 0.00098 -0.00079 0.00182
Si14 -0.00275 0.00026 -0.00472
Si15 0.00165 -0.00305 -0.00193
Si16 -0.00055 0.00075 0.00019
Si17 -0.00028 -0.00015 0.00193
Si18 -0.00045 0.00205 0.00151
Si19 -0.00607 -0.00916 -0.00885
Si20 -0.00195 0.00094 0.00281
Si21 -0.00015 -0.00107 0.00287
Si22 0.02307 -0.01963 0.00504
Si23 -0.00337 -0.00314 0.00138
Si24 -0.00039 -0.00080 -0.00429
Ni1 -0.00026 0.00059 0.00036
Ni2 0.00069 -0.00011 0.00342
Ni3 0.00005 0.00097 -0.00193
Ni4 0.00038 0.00036 -0.00058
Ni5 0.00049 -0.00016 -0.00119
Ni6 -0.00039 0.00002 0.00062
Ni7 -0.03468 0.12910 -0.00288
Ni8 -0.00079 -0.00231 -0.00454
Ni9 0.00657 0.00116 -0.01113
Ni10 0.00454 0.00302 0.01971
Ni11 0.00757 -0.00092 -0.00946
Ni12 -0.00139 0.00856 -0.00046
Ni13 -0.00073 0.00015 0.00104
Ni14 0.00023 0.00145 -0.00118
Ni15 -0.00010 0.00014 -0.00271
Ni16 0.00045 -0.00002 -0.00027
Ni17 0.00047 -0.00043 -0.00172
Ni18 -0.00081 -0.00013 0.00026
Ni19 -0.01161 -0.00138 -0.00098
Ni20 -0.00018 0.00091 -0.00360
Ni21 0.00177 0.00138 0.00085
Ni22 0.00145 -0.00097 0.00093
Ni23 0.00072 0.00078 -0.00199
Ni24 0.00084 -0.04835 0.01393
In1 0.00047 -0.00059 0.00185
In2 0.00002 0.00016 0.00091
In3 0.00019 -0.00339 -0.00012
In4 0.00005 -0.00162 -0.00428
In5 0.00022 0.00143 -0.00168
In6 -0.00030 0.00306 0.00226
In7 0.00220 0.00266 0.00664
In8 0.00061 -0.00013 -0.00310
In9 0.00037 0.00013 0.00197
In10 0.00015 -0.00067 0.00044
In11 -0.00162 -0.00004 0.00008
In12 0.00031 -0.00018 -0.00126
In13 -0.00095 -0.00134 -0.00267
In14 0.00107 0.00339 0.00367
In15 -0.00072 -0.00021 0.00288
In16 0.00032 0.00091 -0.00244

Ni7 moved by -0.00113 -0.00077 0.01494
Si1 0.00089 -0.00086 0.00168
Si2 -0.00113 0.00182 -0.00212
Si3 0.00012 -0.00035 -0.00109
Si4 -0.00100 0.00085 0.00007
Si5 0.00101 -0.00110 0.00164
Si6 -0.00127 0.00022 0.00116
Si7 -0.01007 -0.01836 0.01320
Si8 -0.00116 0.00145 0.00305
Si9 0.00125 0.00088 0.00277
Si10 -0.00526 0.00561 0.00090
Si11 0.00175 0.01097 0.00741
Si12 0.00174 -0.00179 -0.00264
Si13 0.00095 -0.00081 0.00189
Si14 -0.00220 0.00103 -0.00311
Si15 0.00161 -0.00220 -0.00126
Si16 -0.00067 0.00081 0.00039
Si17 0.00004 -0.00035 0.00138
Si18 0.00014 0.00201 0.00167
Si19 0.01256 0.01207 0.01161
Si20 -0.00201 0.00108 0.00236
Si21 -0.00019 -0.00137 0.00294
Si22 0.00275 -0.00377 0.00365
Si23 -0.01777 -0.00658 0.00813
Si24 -0.00043 -0.00009 -0.00518
Ni1 -0.00019 0.00076 -0.00004
Ni2 0.00320 -0.00212 -0.00224
Ni3 0.00010 0.00081 -0.00207
Ni4 0.00041 0.00040 -0.00032
Ni5 0.00047 -0.00015 -0.00044
Ni6 -0.00063 0.00019 0.00080
Ni7 0.00460 0.01120 -0.12895
Ni8 -0.00072 -0.00231 -0.00399
Ni9 -0.00984 0.00865 0.02469
Ni10 0.01773 -0.01467 0.04190
Ni11 -0.00826 0.00822 0.01490
Ni12 0.00905 0.00271 -0.00068
Ni13 -0.00092 0.00013 0.00083
Ni14 -0.00138 0.00229 -0.00483
Ni15 0.00021 0.00005 -0.00285
Ni16 0.00053 -0.00010 0.00036
Ni17 0.00042 -0.00013 -0.00078
Ni18 -0.00063 -0.00031 0.00063
Ni19 -0.00159 -0.00062 -0.00151
Ni20 -0.00017 0.00101 -0.00219
Ni21 0.00196 -0.00085 -0.00038
Ni22 -0.00362 0.00178 0.00090
Ni23 0.00089 0.00085 -0.00183
Ni24 0.00115 -0.01636 0.00070
In1 0.00043 -0.00053 0.00200
In2 0.00006 0.00000 0.00098
In3 -0.00011 -0.00306 -0.00058
In4 0.00005 -0.00258 -0.00554
In5 -0.00003 0.00161 -0.00167
In6 0.00028 0.00160 0.00304
In7 0.00555 -0.00202 0.02137
In8 0.00060 -0.00021 -0.00308
In9 0.00017 0.00030 0.00275
In10 0.00026 -0.00074 0.00059
In11 -0.00208 -0.00024 -0.00093
In12 0.00038 -0.00054 -0.00196
In13 -0.00109 -0.00110 -0.00262
In14 0.00138 0.00325 0.00401
In15 -0.00017 0.00041 0.00043
In16 -0.00003 0.00128 -0.00193

Ni7 moved by 0.00113 0.00077 -0.01494
Si1 0.00113 -0.00101 0.00150
Si2 -0.00071 0.00078 -0.00561
Si3 0.00087 -0.00075 -0.00282
Si4 -0.00113 0.00069 -0.00023
Si5 0.00065 -0.00085 0.00090
Si6 -0.00076 0.00200 -0.00062
Si7 0.01275 0.01330 -0.01037
Si8 -0.00108 0.00155 0.00360
Si9 0.00101 0.00050 0.00261
Si10 0.00703 -0.00482 0.00258
Si11 -0.00081 -0.01340 -0.00456
Si12 0.00192 -0.00127 -0.00127
Si13 0.00103 -0.00078 0.00172
Si14 -0.00092 0.00081 -0.00664
Si15 0.00119 -0.00160 -0.00249
Si16 -0.00047 0.00074 0.00004
Si17 -0.00046 0.00012 0.00192
Si18 -0.00138 0.00110 -0.00024
Si19 -0.00944 -0.01280 -0.00874
Si20 -0.00189 0.00078 0.00301
Si21 -0.00013 -0.00086 0.00275
Si22 -0.00390 0.00145 -0.00149
Si23 0.01773 0.00773 -0.00829
Si24 -0.00038 -0.00102 -0.00373
Ni1 -0.00022 0.00041 0.00054
Ni2 -0.00110 0.00114 0.00499
Ni3 0.00006 0.00108 -0.00184
Ni4 0.00044 0.00036 -0.00070
Ni5 0.00086 -0.00033 -0.00154
Ni6 -0.00021 -0.00010 0.00088
Ni7 -0.00726 -0.01091 0.13060
Ni8 -0.00068 -0.00237 -0.00455
Ni9 0.01014 -0.00883 -0.02258
Ni10 -0.01645 0.01118 -0.04047
Ni11 0.01017 -0.00925 -0.00901
Ni12 -0.01043 -0.00001 -0.00025
Ni13 -0.00051 0.00019 0.00118
Ni14 0.00270 -0.00109 0.00600
Ni15 -0.00032 0.00013 -0.00266
Ni16 0.00051 0.00006 -0.00063
Ni17 0.00088 -0.00064 -0.00165
Ni18 -0.00099 -0.00002 0.00015
Ni19 0.00139 0.00008 0.00118
Ni20 -0.00025 0.00072 -0.00434
Ni21 -0.00338 0.00274 0.00144
Ni22 -0.00009 -0.00118 -0.00068
Ni23 0.00062 0.00061 -0.00192
Ni24 -0.00382 0.01742 -0.00288
In1 0.00073 -0.00064 0.00174
In2 -0.00012 0.00029 0.00088
In3 0.00033 -0.00383 0.00088
In4 -0.00025 -0.00103 -0.00433
In5 0.00027 0.00118 -0.00146
In6 -0.00007 0.00436 0.00163
In7 -0.00496 0.00621 -0.01388
In8 0.00087 -0.00003 -0.00268
In9 0.00051 -0.00007 0.00113
In10 -0.00004 -0.00057 0.00052
In11 -0.00063 -0.00092 0.00015
In12 0.00014 0.00062 -0.00110
In13 -0.00078 -0.00132 -0.00271
In14 -0.00051 0.00227 0.00318
In15 0.00007 -0.00051 0.00401
In16 0.00054 0.00023 -0.00275

Ni8 moved by 0.01500 0.00000 0.00006
Si1 0.00193 0.00095 0.00219
Si2 -0.00094 0.00132 -0.00394
Si3 0.00046 -0.00056 -0.00196
Si4 -0.00102 0.00108 0.00001
Si5 0.00053 -0.00123 0.00217
Si6 -0.00112 0.00111 0.00034
Si7 0.00179 -0.00204 0.00112
Si8 0.00982 0.00780 -0.00501
Si9 0.02049 -0.01298 0.00217
Si10 0.00068 0.00043 0.00188
Si11 0.00049 -0.00095 0.00149
Si12 0.00402 0.00510 0.00340
Si13 0.00027 -0.00180 0.00177
Si14 -0.00160 0.00093 -0.00494
Si15 0.00147 -0.00195 -0.00183
Si16 0.00071 0.00067 0.00032
Si17 0.00014 0.00028 0.00204
Si18 -0.00057 0.00163 0.00092
Si19 0.00132 -0.00078 0.00131
Si20 0.00699 0.01037 0.00977
Si21 0.02530 -0.03591 0.00862
Si22 -0.00049 -0.00116 0.00122
Si23 -0.00024 0.00036 -0.00001
Si24 0.03384 0.01985 -0.01899
Ni1 -0.00069 0.00065 0.00260
Ni2 0.00104 -0.00038 0.00142
Ni3 0.00001 -0.00735 -0.01890
Ni4 0.00007 -0.00576 0.01909
Ni5 0.00069 -0.00016 -0.00131
Ni6 -0.00028 0.00027 0.00014
Ni7 -0.00092 0.00001 0.00206
Ni8 -0.09269 0.00716 -0.00763
Ni9 0.00055 -0.00043 0.00029
Ni10 0.00013 -0.00137 -0.00028
Ni11 0.00062 -0.00024 0.00363
Ni12 -0.00072 0.00124 -0.00039
Ni13 -0.00133 0.00070 -0.00143
Ni14 0.00067 0.00058 0.00070
Ni15 0.00061 -0.00135 -0.00297
Ni16 0.00150 -0.00312 0.00051
Ni17 0.00062 -0.00041 -0.00132
Ni18 -0.00105 -0.00008 -0.00026
Ni19 -0.00013 -0.00025 -0.00015
Ni20 -0.00216 0.01635 -0.00340
Ni21 -0.00070 0.00094 0.00049
Ni22 -0.00183 0.00030 0.00001
Ni23 -0.00929 -0.00015 -0.00214
Ni24 -0.00132 0.00041 -0.00123
In1 0.00058 -0.00058 0.00164
In2 -0.00010 0.00027 0.00088
In3 0.00030 -0.00343 -0.00004
In4 0.00031 -0.00181 -0.00545
In5 0.00050 -0.00024 0.00178
In6 0.00005 0.00286 0.00225
In7 0.00055 0.00189 0.00424
In8 0.00046 -0.00031 -0.00186
In9 0.00038 0.00006 0.00191
In10 0.00010 -0.00068 0.00057
In11 -0.00145 -0.00064 0.00002
In12 0.00043 0.00034 -0.00153
In13 -0.00071 -0.00132 -0.00140
In14 0.00050 0.00283 0.00357
In15 -0.00007 -0.00002 0.00220
In16 0.00053 0.00069 -0.00240

Ni8 moved by -0.01500 0.00000 -0.00006
Si1 0.00012 -0.00280 0.00090
Si2 -0.00086 0.00131 -0.00387
Si3 0.00052 -0.00054 -0.00204
Si4 -0.00113 0.00044 -0.00014
Si5 0.00112 -0.00070 0.00034
Si6 -0.00090 0.00114 0.00021
Si7 0.00174 -0.00211 0.00104
Si8 -0.01160 -0.00431 0.01114
Si9 -0.01669 0.01301 0.00324
Si10 0.00079 0.00057 0.00179
Si11 0.00047 -0.00120 0.00142
Si12 -0.00053 -0.00822 -0.00732
Si13 0.00172 0.00023 0.00185
Si14 -0.00152 0.00087 -0.00490
Si15 0.00133 -0.00185 -0.00191
Si16 -0.00184 0.00088 0.00012
Si17 -0.00056 -0.00051 0.00125
Si18 -0.00070 0.00147 0.00051
Si19 0.00135 -0.00065 0.00119
Si20 -0.01106 -0.00871 -0.00457
Si21 -0.02738 0.03549 -0.00316
Si22 -0.00044 -0.00134 0.00112
Si23 -0.00054 0.00049 0.00008
Si24 -0.03656 -0.02211 0.01104
Ni1 0.00028 0.00052 -0.00208
Ni2 0.00099 -0.00053 0.00146
Ni3 0.00006 0.00912 0.01479
Ni4 0.00098 0.00655 -0.02021
Ni5 0.00060 -0.00029 -0.00068
Ni6 -0.00057 -0.00017 0.00155
Ni7 -0.00069 -0.00013 0.00211
Ni8 0.09320 -0.01156 -0.00029
Ni9 0.00052 -0.00043 0.00034
Ni10 0.00008 -0.00135 -0.00045
Ni11 0.00064 -0.00028 0.00299
Ni12 -0.00074 0.00144 -0.00069
Ni13 -0.00010 -0.00038 0.00341
Ni14 0.00070 0.00058 0.00052
Ni15 -0.00063 0.00154 -0.00263
Ni16 -0.00053 0.00306 -0.00089
Ni17 0.00065 -0.00034 -0.00109
Ni18 -0.00058 -0.00026 0.00102
Ni19 -0.00006 -0.00029 -0.00018
Ni20 0.00180 -0.01479 -0.00303
Ni21 -0.00066 0.00090 0.00046
Ni22 -0.00189 0.00031 0.00009
Ni23 0.01072 0.00196 -0.00166
Ni24 -0.00135 0.00045 -0.00109
In1 0.00058 -0.00059 0.00208
In2 0.00004 0.00003 0.00096
In3 -0.00006 -0.00347 0.00028
In4 -0.00050 -0.00180 -0.00439
In5 -0.00035 0.00302 -0.00508
In6 0.00010 0.00309 0.00244
In7 0.00043 0.00202 0.00454
In8 0.00100 0.00002 -0.00384
In9 0.00032 0.00015 0.00196
In10 0.00012 -0.00062 0.00053
In11 -0.00125 -0.00052 -0.00080
In12 0.00009 -0.00027 -0.00148
In13 -0.00115 -0.00102 -0.00395
In14 0.00037 0.00273 0.00364
In15 -0.00003 -0.00010 0.00226
In16 0.00000 0.00082 -0.00225

Ni8 moved by -0.00337 0.01462 -0.00001
Si1 0.00014 -0.00142 0.00149
Si2 -0.00085 0.00127 -0.00388
Si3 0.00050 -0.00051 -0.00200
Si4 -0.00048 0.00118 -0.00007
Si5 0.00113 -0.00046 0.00080
Si6 -0.00099 0.00113 0.00015
Si7 0.00169 -0.00205 0.00107
Si8 0.00866 0.01327 -0.00573
Si9 -0.01587 0.00992 0.00319
Si10 0.00070 0.00050 0.00174
Si11 0.00039 -0.00097 0.00149
Si12 0.01216 0.05198 0.01845
Si13 0.00256 0.00083 0.00065
Si14 -0.00152 0.00086 -0.00490
Si15 0.00138 -0.00192 -0.00191
Si16 -0.00099 0.00194 -0.00002
Si17 -0.00049 -0.00064 0.00071
Si18 -0.00064 0.00164 0.00049
Si19 0.00133 -0.00068 0.00122
Si20 0.00351 0.01066 0.01298
Si21 -0.03067 0.02504 -0.00050
Si22 -0.00039 -0.00124 0.00115
Si23 -0.00032 0.00055 -0.00013
Si24 -0.00175 -0.00348 -0.00621
Ni1 0.00015 0.00022 -0.00204
Ni2 0.00106 -0.00049 0.00136
Ni3 -0.00727 0.00069 0.01424
Ni4 -0.00519 -0.00313 -0.01788
Ni5 0.00066 -0.00022 -0.00069
Ni6 -0.00046 -0.00014 0.00121
Ni7 -0.00079 -0.00010 0.00212
Ni8 0.02916 -0.15499 -0.00104
Ni9 0.00053 -0.00037 0.00036
Ni10 0.00012 -0.00136 -0.00039
Ni11 0.00071 -0.00025 0.00315
Ni12 -0.00069 0.00138 -0.00043
Ni13 -0.00025 -0.00082 0.00330
Ni14 0.00072 0.00059 0.00059
Ni15 -0.00189 -0.00032 -0.00383
Ni16 -0.00239 0.00005 0.00044
Ni17 0.00064 -0.00035 -0.00109
Ni18 -0.00064 -0.00013 0.00128
Ni19 -0.00013 -0.00020 -0.00007
Ni20 0.01105 0.00146 -0.00222
Ni21 -0.00069 0.00091 0.00043
Ni22 -0.00179 0.00027 0.00010
Ni23 0.00066 0.05017 -0.01462
Ni24 -0.00138 0.00039 -0.00112
In1 0.00053 -0.00059 0.00195
In2 0.00009 0.00011 0.00095
In3 0.00016 -0.00364 -0.00072
In4 -0.00029 -0.00183 -0.00474
In5 -0.00114 -0.00042 -0.00435
In6 0.00002 0.00321 0.00236
In7 0.00044 0.00196 0.00453
In8 0.00073 0.00012 -0.00233
In9 0.00028 0.00021 0.00202
In10 0.00006 -0.00080 0.00053
In11 -0.00155 -0.00062 -0.00055
In12 0.00052 -0.00014 -0.00166
In13 -0.00182 -0.00108 -0.00374
In14 0.00028 0.00272 0.00347
In15 0.00007 -0.00012 0.00226
In16 0.00056 0.00026 -0.00337

Ni8 moved by 0.00337 -0.01462 0.00001
Si1 0.00188 -0.00045 0.00173
Si2 -0.00094 0.00136 -0.00394
Si3 0.00049 -0.00059 -0.00200
Si4 -0.00167 0.00036 -0.00008
Si5 0.00052 -0.00149 0.00173
Si6 -0.00103 0.00112 0.00040
Si7 0.00184 -0.00211 0.00109
Si8 -0.01062 -0.00996 0.01205
Si9 0.01992 -0.00988 0.00215
Si10 0.00076 0.00050 0.00194
Si11 0.00057 -0.00118 0.00141
Si12 -0.00778 -0.05210 -0.02097
Si13 -0.00058 -0.00242 0.00283
Si14 -0.00159 0.00094 -0.00494
Si15 0.00142 -0.00189 -0.00183
Si16 -0.00014 -0.00037 0.00046
Si17 0.00007 0.00040 0.00256
Si18 -0.00063 0.00146 0.00094
Si19 0.00135 -0.00075 0.00129
Si20 -0.00788 -0.00940 -0.00820
Si21 0.02839 -0.02612 0.00608
Si22 -0.00055 -0.00125 0.00119
Si23 -0.00046 0.00030 0.00021
Si24 0.00081 0.00240 -0.00276
Ni1 -0.00056 0.00096 0.00256
Ni2 0.00097 -0.00041 0.00153
Ni3 0.00753 0.00128 -0.01838
Ni4 0.00610 0.00367 0.01690
Ni5 0.00064 -0.00022 -0.00130
Ni6 -0.00038 0.00024 0.00047
Ni7 -0.00082 -0.00001 0.00206
Ni8 -0.03077 0.15021 -0.00851
Ni9 0.00054 -0.00049 0.00027
Ni10 0.00009 -0.00135 -0.00034
Ni11 0.00055 -0.00027 0.00348
Ni12 -0.00077 0.00130 -0.00065
Ni13 -0.00119 0.00114 -0.00131
Ni14 0.00065 0.00057 0.00064
Ni15 0.00182 0.00045 -0.00174
Ni16 0.00341 -0.00010 -0.00079
Ni17 0.00063 -0.00040 -0.00132
Ni18 -0.00100 -0.00020 -0.00049
Ni19 -0.00006 -0.00034 -0.00025
Ni20 -0.01134 0.00028 -0.00426
Ni21 -0.00067 0.00093 0.00052
Ni22 -0.00192 0.00034 0.00000
Ni23 0.00057 -0.05100 0.01203
Ni24 -0.00130 0.00047 -0.00121
In1 0.00063 -0.00058 0.00177
In2 -0.00015 0.00019 0.00089
In3 0.00008 -0.00326 0.00096
In4 0.00011 -0.00178 -0.00509
In5 0.00132 0.00325 0.00114
In6 0.00013 0.00274 0.00235
In7 0.00054 0.00195 0.00425
In8 0.00075 -0.00039 -0.00338
In9 0.00042 0.00001 0.00184
In10 0.00015 -0.00052 0.00057
In11 -0.00117 -0.00052 -0.00023
In12 0.00001 0.00021 -0.00135
In13 -0.00007 -0.00135 -0.00163
In14 0.00059 0.00284 0.00373
In15 -0.00017 0.00000 0.00220
In16 -0.00004 0.00127 -0.00126

Ni8 moved by -0.00113 -0.00077 0.01494
Si1 0.00047 -0.00081 0.00331
Si2 -0.00092 0.00138 -0.00385
Si3 0.00048 -0.00050 -0.00200
Si4 -0.00166 0.00111 0.00090
Si5 0.00044 -0.00203 0.00197
Si6 -0.00086 0.00096 0.00085
Si7 0.00171 -0.00204 0.00083
Si8 -0.01388 -0.01376 0.01504
Si9 -0.00365 0.00470 0.00510
Si10 0.00075 0.00052 0.00189
Si11 0.00052 -0.00104 0.00103
Si12 0.00440 0.01588 0.00632
Si13 0.00031 -0.00079 0.00409
Si14 -0.00156 0.00088 -0.00479
Si15 0.00133 -0.00185 -0.00187
Si16 -0.00039 0.00045 0.00070
Si17 0.00066 0.00034 0.00223
Si18 -0.00035 0.00127 0.00057
Si19 0.00136 -0.00054 0.00108
Si20 0.00750 0.01236 0.01206
Si21 0.00366 0.00051 0.00376
Si22 -0.00049 -0.00140 0.00116
Si23 -0.00047 0.00064 -0.00039
Si24 -0.01361 -0.00801 0.00568
Ni1 0.00196 -0.00099 -0.00329
Ni2 0.00111 -0.00027 0.00119
Ni3 -0.01247 0.01242 0.02748
Ni4 0.01838 -0.01116 0.04132
Ni5 0.00029 0.00001 -0.00116
Ni6 -0.00039 0.00000 0.00142
Ni7 -0.00077 0.00021 0.00237
Ni8 0.00269 0.00794 -0.15236
Ni9 0.00057 -0.00056 0.00035
Ni10 0.00009 -0.00124 -0.00023
Ni11 0.00084 -0.00038 0.00389
Ni12 -0.00051 0.00137 -0.00069
Ni13 -0.00276 0.00204 -0.00438
Ni14 0.00054 0.00047 0.00044
Ni15 0.00171 -0.00138 -0.00308
Ni16 -0.00055 0.00158 0.00058
Ni17 0.00081 -0.00046 -0.00085
Ni18 -0.00085 -0.00007 0.00094
Ni19 -0.00013 -0.00017 0.00091
Ni20 -0.00177 -0.00072 -0.00581
Ni21 -0.00055 0.00077 0.00035
Ni22 -0.00184 0.00023 0.00036
Ni23 0.00203 -0.01639 -0.00241
Ni24 -0.00140 0.00049 -0.00140
In1 0.00067 -0.00065 0.00199
In2 -0.00002 0.00018 0.00114
In3 0.00015 -0.00416 -0.00012
In4 -0.00042 -0.00200 -0.00810
In5 0.00681 -0.00200 0.03447
In6 -0.00041 0.00248 0.00166
In7 0.00050 0.00199 0.00443
In8 0.00034 -0.00158 -0.00081
In9 0.00035 0.00006 0.00211
In10 -0.00006 -0.00043 0.00134
In11 -0.00066 -0.00074 -0.00075
In12 0.00020 -0.00005 -0.00160
In13 -0.00119 -0.00022 -0.00286
In14 0.00010 0.00323 0.00355
In15 0.00009 0.00005 0.00218
In16 0.00078 0.00190 -0.00024

Ni8 moved by 0.00113 0.00077 -0.01494
Si1 0.00160 -0.00104 -0.00021
Si2 -0.00087 0.00124 -0.00396
Si3 0.00050 -0.00060 -0.00200
Si4 -0.00050 0.00043 -0.00115
Si5 0.00121 0.00011 0.00057
Si6 -0.00117 0.00130 -0.00032
Si7 0.00181 -0.00211 0.00132
Si8 0.01254 0.01786 -0.00925
Si9 0.00568 -0.00318 0.00043
Si10 0.00072 0.00049 0.00179
Si11 0.00044 -0.00113 0.00189
Si12 -0.00077 -0.01858 -0.01032
Si13 0.00167 -0.00081 -0.00059
Si14 -0.00156 0.00092 -0.00506
Si15 0.00147 -0.00196 -0.00187
Si16 -0.00075 0.00110 -0.00026
Si17 -0.00109 -0.00058 0.00106
Si18 -0.00091 0.00183 0.00085
Si19 0.00131 -0.00088 0.00143
Si20 -0.01182 -0.01118 -0.00706
Si21 -0.00369 -0.00310 0.00215
Si22 -0.00044 -0.00110 0.00119
Si23 -0.00030 0.00022 0.00045
Si24 0.01220 0.00676 -0.01451
Ni1 -0.00242 0.00221 0.00394
Ni2 0.00092 -0.00064 0.00170
Ni3 0.01355 -0.01135 -0.03308
Ni4 -0.01861 0.01264 -0.04454
Ni5 0.00101 -0.00045 -0.00081
Ni6 -0.00048 0.00013 0.00028
Ni7 -0.00084 -0.00033 0.00178
Ni8 -0.00419 -0.01254 0.14629
Ni9 0.00050 -0.00029 0.00028
Ni10 0.00013 -0.00148 -0.00049
Ni11 0.00042 -0.00014 0.00274
Ni12 -0.00096 0.00131 -0.00039
Ni13 0.00136 -0.00175 0.00642
Ni14 0.00082 0.00069 0.00079
Ni15 -0.00176 0.00151 -0.00249
Ni16 0.00157 -0.00160 -0.00097
Ni17 0.00046 -0.00028 -0.00157
Ni18 -0.00081 -0.00024 -0.00015
Ni19 -0.00007 -0.00036 -0.00124
Ni20 0.00133 0.00241 -0.00071
Ni21 -0.00082 0.00107 0.00061
Ni22 -0.00187 0.00038 -0.00025
Ni23 -0.00054 0.01765 -0.00144
Ni24 -0.00127 0.00037 -0.00093
In1 0.00049 -0.00052 0.00172
In2 -0.00005 0.00012 0.00068
In3 0.00008 -0.00271 0.00038
In4 0.00023 -0.00163 -0.00175
In5 -0.00612 0.00450 -0.03510
In6 0.00057 0.00347 0.00306
In7 0.00047 0.00193 0.00435
In8 0.00103 0.00128 -0.00483
In9 0.00036 0.00016 0.00175
In10 0.00029 -0.00089 -0.00026
In11 -0.00203 -0.00041 -0.00001
In12 0.00034 0.00014 -0.00141
In13 -0.00070 -0.00217 -0.00247
In14 0.00078 0.00231 0.00368
In15 -0.00018 -0.00017 0.00226
In16 -0.00027 -0.00033 -0.00438

Ni9 moved by 0.01500 0.00000 0.00006
Si1 0.00096 -0.00089 0.00163
Si2 0.04660 0.02002 -0.01680
Si3 0.00689 -0.00396 0.01329
Si4 -0.00111 0.00075 -0.00009
Si5 0.00083 -0.00103 0.00128
Si6 -0.00103 -0.00079 -0.00099
Si7 0.00138 0.00318 0.00453
Si8 -0.00111 0.00149 0.00324
Si9 0.00114 0.00074 0.00270
Si10 0.00488 -0.00130 0.01209
Si11 0.00039 -0.00395 0.00041
Si12 0.00177 -0.00154 -0.00203
Si13 0.00100 -0.00080 0.00181
Si14 -0.00181 0.00689 -0.00097
Si15 0.00346 -0.00372 -0.00112
Si16 -0.00061 0.00077 0.00015
Si17 -0.00008 -0.00004 0.00143
Si18 -0.00012 0.00133 0.00090
Si19 0.04948 0.01793 -0.01255
Si20 -0.00196 0.00096 0.00267
Si21 -0.00020 -0.00108 0.00285
Si22 0.00224 -0.00306 0.00241
Si23 0.00142 0.00057 0.00025
Si24 -0.00036 -0.00061 -0.00451
Ni1 -0.00018 0.00066 0.00027
Ni2 0.00094 -0.00566 -0.00584
Ni3 0.00011 0.00085 -0.00201
Ni4 0.00039 0.00041 -0.00040
Ni5 0.00119 0.00008 -0.00239
Ni6 -0.00047 0.00009 0.00112
Ni7 -0.00094 -0.00631 -0.00824
Ni8 -0.00068 -0.00235 -0.00425
Ni9 -0.21576 0.06751 0.00944
Ni10 0.05197 -0.05649 -0.00370
Ni11 -0.00086 0.00135 0.00463
Ni12 -0.00040 0.00259 0.00264
Ni13 -0.00073 0.00013 0.00117
Ni14 0.00096 -0.00190 0.00270
Ni15 -0.00001 0.00002 -0.00282
Ni16 0.00055 0.00000 0.00003
Ni17 0.00087 0.00064 0.00212
Ni18 -0.00074 -0.00006 0.00041
Ni19 0.00017 -0.00250 0.00143
Ni20 -0.00021 0.00088 -0.00308
Ni21 -0.00012 0.01803 0.00006
Ni22 0.04926 -0.05323 -0.00269
Ni23 0.00071 0.00073 -0.00188
Ni24 -0.00147 0.00050 -0.00224
In1 0.00077 -0.00064 0.00107
In2 -0.00009 0.00029 0.00099
In3 0.00023 -0.00350 -0.00006
In4 0.00003 -0.00174 -0.00494
In5 0.00007 0.00136 -0.00168
In6 0.00011 0.00309 0.00262
In7 0.00049 0.00210 0.00376
In8 0.00070 -0.00006 -0.00282
In9 0.00051 0.00013 0.00199
In10 0.00000 -0.00061 0.00082
In11 -0.00141 -0.00069 -0.00049
In12 0.00022 0.00006 -0.00144
In13 -0.00093 -0.00120 -0.00275
In14 0.00039 0.00285 0.00359
In15 0.00013 -0.00004 0.00250
In16 0.00020 0.00079 -0.00223

Ni9 moved by -0.01500 0.00000 -0.00006
Si1 0.00106 -0.00097 0.00154
Si2 -0.05191 -0.01900 0.01035
Si3 -0.00596 0.00289 -0.01695
Si4 -0.00103 0.00079 -0.00007
Si5 0.00081 -0.00092 0.00123
Si6 -0.00099 0.00300 0.00157
Si7 0.00219 -0.00726 -0.00244
Si8 -0.00112 0.00151 0.00340
Si9 0.00113 0.00066 0.00267
Si10 -0.00340 0.00229 -0.00869
Si11 0.00057 0.00183 0.00249
Si12 0.00187 -0.00153 -0.00187
Si13 0.00098 -0.00079 0.00178
Si14 -0.00135 -0.00518 -0.00880
Si15 -0.00062 -0.00009 -0.00262
Si16 -0.00053 0.00079 0.00028
Si17 -0.00034 -0.00020 0.00186
Si18 -0.00114 0.00180 0.00065
Si19 -0.04344 -0.01785 0.01369
Si20 -0.00195 0.00090 0.00269
Si21 -0.00011 -0.00116 0.00285
Si22 -0.00320 0.00054 -0.00008
Si23 -0.00220 0.00026 -0.00026
Si24 -0.00045 -0.00050 -0.00438
Ni1 -0.00023 0.00051 0.00025
Ni2 0.00111 0.00485 0.00892
Ni3 0.00006 0.00104 -0.00190
Ni4 0.00047 0.00034 -0.00060
Ni5 0.00011 -0.00051 0.00033
Ni6 -0.00037 0.00000 0.00055
Ni7 -0.00071 0.00612 0.01229
Ni8 -0.00071 -0.00233 -0.00432
Ni9 0.21714 -0.06833 -0.00904
Ni10 -0.04974 0.05134 0.00308
Ni11 0.00213 -0.00187 0.00198
Ni12 -0.00108 0.00013 -0.00368
Ni13 -0.00069 0.00018 0.00085
Ni14 0.00030 0.00315 -0.00155
Ni15 -0.00011 0.00017 -0.00268
Ni16 0.00049 -0.00004 -0.00030
Ni17 0.00040 -0.00140 -0.00455
Ni18 -0.00088 -0.00026 0.00037
Ni19 -0.00024 0.00185 -0.00167
Ni20 -0.00022 0.00084 -0.00344
Ni21 -0.00129 -0.01613 0.00092
Ni22 -0.05505 0.05631 0.00270
Ni23 0.00080 0.00073 -0.00187
Ni24 -0.00121 0.00034 0.00000
In1 0.00036 -0.00051 0.00265
In2 0.00004 0.00001 0.00087
In3 0.00001 -0.00341 0.00030
In4 -0.00022 -0.00187 -0.00490
In5 0.00017 0.00142 -0.00145
In6 0.00004 0.00286 0.00208
In7 0.00049 0.00181 0.00501
In8 0.00076 -0.00019 -0.00293
In9 0.00019 0.00008 0.00187
In10 0.00022 -0.00071 0.00028
In11 -0.00130 -0.00046 -0.00028
In12 0.00031 0.00001 -0.00157
In13 -0.00094 -0.00122 -0.00260
In14 0.00049 0.00271 0.00361
In15 -0.00024 -0.00008 0.00196
In16 0.00031 0.00073 -0.00244

Ni9 moved by -0.00337 0.01462 -0.00001
Si1 0.00106 -0.00094 0.00158
Si2 0.00501 0.00243 -0.00774
Si3 -0.00423 0.00511 -0.01702
Si4 -0.00107 0.00071 -0.00001
Si5 0.00078 -0.00098 0.00124
Si6 -0.00140 0.00157 0.00023
Si7 0.00826 0.04458 0.01351
Si8 -0.00110 0.00150 0.00334
Si9 0.00117 0.00067 0.00270
Si10 -0.00190 0.00405 -0.00872
Si11 0.00027 0.00074 0.00098
Si12 0.00184 -0.00147 -0.00190
Si13 0.00097 -0.00078 0.00181
Si14 0.00684 0.05489 0.00978
Si15 -0.00077 -0.00027 -0.00268
Si16 -0.00061 0.00073 0.00020
Si17 -0.00020 -0.00001 0.00189
Si18 -0.00248 0.00103 0.00207
Si19 0.00639 -0.00009 -0.00239
Si20 -0.00192 0.00087 0.00267
Si21 -0.00014 -0.00110 0.00286
Si22 -0.00270 0.00115 -0.00015
Si23 -0.00310 -0.00029 0.00127
Si24 -0.00043 -0.00054 -0.00435
Ni1 -0.00023 0.00057 0.00006
Ni2 -0.00411 -0.00176 0.00894
Ni3 -0.00003 0.00101 -0.00188
Ni4 0.00045 0.00039 -0.00064
Ni5 0.00157 0.00028 -0.00433
Ni6 -0.00036 0.00003 0.00053
Ni7 -0.00678 -0.00163 0.01227
Ni8 -0.00070 -0.00228 -0.00442
Ni9 0.11537 -0.19623 -0.00916
Ni10 -0.06246 0.03592 0.00304
Ni11 0.00251 -0.00142 0.00206
Ni12 -0.00072 0.00127 0.00057
Ni13 -0.00061 0.00017 0.00099
Ni14 -0.00196 0.00036 -0.00159
Ni15 -0.00015 0.00014 -0.00270
Ni16 0.00056 -0.00006 -0.00025
Ni17 0.00083 0.00019 0.00012
Ni18 -0.00074 -0.00008 0.00036
Ni19 -0.00220 -0.00064 -0.00177
Ni20 -0.00018 0.00081 -0.00330
Ni21 0.01575 0.00554 0.00104
Ni22 -0.06840 0.03998 0.00262
Ni23 0.00079 0.00074 -0.00195
Ni24 -0.00002 0.00099 -0.00424
In1 0.00042 -0.00042 0.00267
In2 0.00006 0.00008 0.00068
In3 0.00000 -0.00348 0.00030
In4 -0.00020 -0.00185 -0.00491
In5 0.00026 0.00137 -0.00143
In6 0.00012 0.00297 0.00228
In7 0.00055 0.00193 0.00492
In8 0.00065 -0.00013 -0.00298
In9 0.00032 0.00023 0.00186
In10 0.00028 -0.00064 0.00052
In11 -0.00128 -0.00049 -0.00036
In12 0.00029 -0.00003 -0.00160
In13 -0.00089 -0.00124 -0.00255
In14 0.00055 0.00292 0.00337
In15 -0.00010 0.00010 0.00198
In16 0.00023 0.00082 -0.00231

Ni9 moved by 0.00337 -0.01462 0.00001
Si1 0.00096 -0.00092 0.00160
Si2 -0.00672 0.00026 0.00000
Si3 0.00517 -0.00617 0.01338
Si4 -0.00107 0.00084 -0.00014
Si5 0.00086 -0.00097 0.00128
Si6 -0.00066 0.00067 0.00043
Si7 -0.00543 -0.05231 -0.01272
Si8 -0.00114 0.00150 0.00331
Si9 0.00110 0.00072 0.00268
Si10 0.00340 -0.00306 0.01211
Si11 0.00071 -0.00289 0.00184
Si12 0.00180 -0.00160 -0.00200
Si13 0.00101 -0.00081 0.00178
Si14 -0.00919 -0.04932 -0.01823
Si15 0.00359 -0.00357 -0.00105
Si16 -0.00053 0.00082 0.00022
Si17 -0.00022 -0.00022 0.00140
Si18 0.00126 0.00208 -0.00061
Si19 -0.00379 -0.00138 0.00483
Si20 -0.00199 0.00099 0.00270
Si21 -0.00017 -0.00114 0.00284
Si22 0.00178 -0.00362 0.00247
Si23 0.00230 0.00113 -0.00122
Si24 -0.00038 -0.00057 -0.00455
Ni1 -0.00017 0.00060 0.00045
Ni2 0.00604 0.00080 -0.00586
Ni3 0.00020 0.00088 -0.00203
Ni4 0.00040 0.00037 -0.00036
Ni5 -0.00025 -0.00071 0.00232
Ni6 -0.00048 0.00006 0.00115
Ni7 0.00523 0.00156 -0.00821
Ni8 -0.00069 -0.00240 -0.00415
Ni9 -0.11427 0.19505 0.00953
Ni10 0.06552 -0.04009 -0.00367
Ni11 -0.00125 0.00089 0.00456
Ni12 -0.00073 0.00144 -0.00156
Ni13 -0.00081 0.00014 0.00103
Ni14 0.00322 0.00088 0.00273
Ni15 0.00002 0.00005 -0.00280
Ni16 0.00047 0.00002 -0.00002
Ni17 0.00043 -0.00095 -0.00262
Ni18 -0.00089 -0.00026 0.00042
Ni19 0.00214 0.00001 0.00153
Ni20 -0.00025 0.00091 -0.00322
Ni21 -0.01719 -0.00365 -0.00006
Ni22 0.06181 -0.03789 -0.00261
Ni23 0.00072 0.00072 -0.00181
Ni24 -0.00269 -0.00011 0.00196
In1 0.00072 -0.00072 0.00105
In2 -0.00012 0.00022 0.00116
In3 0.00024 -0.00343 -0.00006
In4 0.00001 -0.00176 -0.00494
In5 -0.00002 0.00141 -0.00170
In6 0.00002 0.00297 0.00242
In7 0.00044 0.00198 0.00385
In8 0.00081 -0.00013 -0.00277
In9 0.00038 -0.00001 0.00200
In10 -0.00007 -0.00068 0.00059
In11 -0.00144 -0.00066 -0.00041
In12 0.00023 0.00011 -0.00141
In13 -0.00098 -0.00119 -0.00279
In14 0.00032 0.00264 0.00382
In15 0.00000 -0.00021 0.00248
In16 0.00027 0.00069 -0.00235

Ni9 moved by -0.00113 -0.00077 0.01494
Si1 0.00109 -0.00096 0.00130
Si2 -0.02231 -0.00862 0.00393
Si3 0.01902 -0.01569 0.04400
Si4 -0.00109 0.00080 -0.00012
Si5 0.00099 -0.00110 0.00114
Si6 -0.00117 0.00258 -0.00047
Si7 0.00551 0.01313 0.00667
Si8 -0.00107 0.00148 0.00336
Si9 0.00113 0.00066 0.00270
Si10 0.01424 -0.01074 0.03584
Si11 0.00083 0.00129 0.00023
Si12 0.00193 -0.00150 -0.00190
Si13 0.00094 -0.00078 0.00169
Si14 0.00224 0.01585 0.00060
Si15 0.00081 -0.00140 -0.00113
Si16 -0.00058 0.00075 0.00019
Si17 -0.00022 -0.00013 0.00180
Si18 -0.00196 0.00144 -0.00015
Si19 -0.01965 -0.01034 0.00922
Si20 -0.00192 0.00091 0.00273
Si21 -0.00016 -0.00111 0.00284
Si22 -0.00154 -0.00033 0.00132
Si23 -0.00236 -0.00062 -0.00134
Si24 -0.00046 -0.00057 -0.00437
Ni1 -0.00028 0.00040 0.00031
Ni2 -0.00953 0.00859 0.02156
Ni3 0.00003 0.00100 -0.00189
Ni4 0.00044 0.00035 -0.00052
Ni5 -0.00054 -0.00160 0.00280
Ni6 -0.00033 -0.00002 0.00067
Ni7 -0.01164 0.00937 0.02495
Ni8 -0.00073 -0.00231 -0.00425
Ni9 0.02283 -0.00328 -0.12200
Ni10 0.00158 -0.00071 -0.01576
Ni11 0.00306 -0.00219 0.00086
Ni12 -0.00015 0.00238 0.00351
Ni13 -0.00055 0.00029 0.00105
Ni14 0.00159 0.00020 -0.00050
Ni15 -0.00014 0.00016 -0.00274
Ni16 0.00049 -0.00003 -0.00018
Ni17 0.00168 0.00084 0.00201
Ni18 -0.00103 -0.00001 0.00064
Ni19 0.00102 -0.00090 -0.00067
Ni20 -0.00014 0.00087 -0.00338
Ni21 -0.00247 -0.00008 -0.00447
Ni22 -0.00014 0.00084 -0.01460
Ni23 0.00080 0.00071 -0.00187
Ni24 -0.00235 -0.00056 0.00341
In1 0.00090 -0.00086 0.00109
In2 0.00011 -0.00018 0.00095
In3 -0.00006 -0.00337 -0.00003
In4 -0.00026 -0.00189 -0.00487
In5 0.00018 0.00138 -0.00144
In6 0.00029 0.00287 0.00240
In7 0.00083 0.00158 0.00351
In8 0.00070 -0.00014 -0.00311
In9 0.00026 0.00017 0.00297
In10 0.00044 -0.00072 0.00053
In11 -0.00129 -0.00062 -0.00055
In12 0.00039 0.00008 -0.00158
In13 -0.00085 -0.00120 -0.00258
In14 0.00052 0.00274 0.00373
In15 0.00004 0.00002 0.00245
In16 0.00007 0.00077 -0.00248

Ni9 moved by 0.00113 0.00077 -0.01494
Si1 0.00093 -0.00091 0.00187
Si2 0.01999 0.01109 -0.01174
Si3 -0.01650 0.01339 -0.04501
Si4 -0.00105 0.00075 -0.00003
Si5 0.00066 -0.00085 0.00136
Si6 -0.00086 -0.00035 0.00112
Si7 -0.00196 -0.01737 -0.00439
Si8 -0.00117 0.00151 0.00329
Si9 0.00113 0.00073 0.00267
Si10 -0.01406 0.01275 -0.03457
Si11 0.00013 -0.00347 0.00261
Si12 0.00172 -0.00157 -0.00199
Si13 0.00104 -0.00082 0.00190
Si14 -0.00539 -0.01402 -0.01054
Si15 0.00201 -0.00244 -0.00253
Si16 -0.00056 0.00080 0.00024
Si17 -0.00020 -0.00010 0.00151
Si18 0.00070 0.00167 0.00168
Si19 0.02289 0.00908 -0.00669
Si20 -0.00198 0.00095 0.00263
Si21 -0.00015 -0.00113 0.00286
Si22 0.00059 -0.00215 0.00099
Si23 0.00163 0.00148 0.00134
Si24 -0.00036 -0.00054 -0.00452
Ni1 -0.00013 0.00077 0.00023
Ni2 0.01074 -0.00881 -0.01738
Ni3 0.00013 0.00089 -0.00202
Ni4 0.00040 0.00040 -0.00048
Ni5 0.00183 0.00118 -0.00482
Ni6 -0.00051 0.00010 0.00098
Ni7 0.01090 -0.01025 -0.02224
Ni8 -0.00067 -0.00238 -0.00432
Ni9 -0.02204 0.00268 0.12196
Ni10 -0.00194 -0.00155 0.01510
Ni11 -0.00185 0.00172 0.00582
Ni12 -0.00129 0.00033 -0.00457
Ni13 -0.00087 0.00002 0.00100
Ni14 -0.00028 0.00100 0.00169
Ni15 0.00002 0.00002 -0.00275
Ni16 0.00054 -0.00001 -0.00009
Ni17 -0.00044 -0.00159 -0.00446
Ni18 -0.00060 -0.00032 0.00012
Ni19 -0.00116 0.00033 0.00040
Ni20 -0.00028 0.00085 -0.00315
Ni21 0.00110 0.00193 0.00544
Ni22 -0.00299 -0.00070 0.01471
Ni23 0.00071 0.00075 -0.00187
Ni24 -0.00032 0.00139 -0.00572
In1 0.00022 -0.00028 0.00262
In2 -0.00016 0.00047 0.00090
In3 0.00030 -0.00353 0.00028
In4 0.00008 -0.00172 -0.00497
In5 0.00005 0.00140 -0.00170
In6 -0.00014 0.00308 0.00228
In7 0.00014 0.00235 0.00526
In8 0.00076 -0.00012 -0.00264
In9 0.00044 0.00005 0.00087
In10 -0.00022 -0.00060 0.00057
In11 -0.00143 -0.00052 -0.00021
In12 0.00014 -0.00001 -0.00143
In13 -0.00102 -0.00122 -0.00277
In14 0.00036 0.00281 0.00344
In15 -0.00015 -0.00015 0.00201
In16 0.00045 0.00074 -0.00219

Ni10 moved by 0.01500 0.00000 0.00006
Si1 0.00104 -0.00092 0.00169
Si2 0.03112 0.01080 0.00309
Si3 0.00872 -0.00117 -0.00773
Si4 -0.00096 0.00080 -0.00007
Si5 0.00109 -0.00082 0.00138
Si6 0.00013 0.00124 -0.00180
Si7 0.03387 0.00730 0.00895
Si8 -0.00114 0.00151 0.00329
Si9 0.00112 0.00062 0.00273
Si10 0.00116 -0.00029 0.00035
Si11 0.00082 -0.00153 0.00309
Si12 0.00173 -0.00150 -0.00194
Si13 0.00104 -0.00079 0.00198
Si14 0.00057 0.00396 -0.00688
Si15 0.00243 -0.00300 -0.00342
Si16 -0.00060 0.00068 0.00021
Si17 -0.00041 -0.00008 0.00173
Si18 -0.00021 0.00125 0.00219
Si19 0.00353 0.00299 -0.00082
Si20 -0.00192 0.00088 0.00266
Si21 -0.00014 -0.00106 0.00283
Si22 0.01136 -0.00627 -0.01216
Si23 0.00073 0.00171 -0.00244
Si24 -0.00041 -0.00059 -0.00435
Ni1 -0.00025 0.00060 0.00033
Ni2 0.00258 -0.00348 -0.00014
Ni3 0.00001 0.00099 -0.00193
Ni4 0.00043 0.00035 -0.00068
Ni5 0.00207 -0.00041 -0.00268
Ni6 -0.00032 -0.00016 0.00091
Ni7 -0.00437 -0.00554 0.01880
Ni8 -0.00067 -0.00232 -0.00430
Ni9 0.05034 -0.05315 0.00310
Ni10 -0.19368 0.09027 -0.02558
Ni11 0.00004 0.00035 0.00508
Ni12 0.00180 0.00143 -0.00341
Ni13 -0.00062 0.00020 0.00068
Ni14 -0.00287 -0.00563 0.01762
Ni15 -0.00006 0.00011 -0.00279
Ni16 0.00059 -0.00001 -0.00023
Ni17 0.00047 -0.00143 -0.00013
Ni18 -0.00081 -0.00005 0.00046
Ni19 0.00169 -0.00342 -0.00145
Ni20 -0.00027 0.00084 -0.00334
Ni21 0.04913 -0.05201 0.00514
Ni22 -0.00013 0.01570 -0.00007
Ni23 0.00080 0.00075 -0.00188
Ni24 -0.00147 -0.00098 0.00020
In1 0.00060 -0.00085 0.00200
In2 0.00008 0.00028 0.00105
In3 0.00013 -0.00337 0.00034
In4 -0.00003 -0.00180 -0.00498
In5 0.00015 0.00137 -0.00157
In6 0.00010 0.00317 0.00239
In7 0.00022 0.00192 0.00427
In8 0.00073 -0.00020 -0.00295
In9 -0.00004 0.00001 0.00179
In10 0.00027 -0.00054 0.00047
In11 -0.00143 -0.00037 -0.00025
In12 0.00019 -0.00018 -0.00156
In13 -0.00095 -0.00117 -0.00260
In14 0.00054 0.00271 0.00354
In15 -0.00003 -0.00049 0.00223
In16 0.00034 0.00077 -0.00246

Ni10 moved by -0.01500 0.00000 -0.00006
Si1 0.00098 -0.00095 0.00149
Si2 -0.03007 -0.00707 -0.00989
Si3 -0.00789 0.00011 0.00408
Si4 -0.00119 0.00075 -0.00009
Si5 0.00055 -0.00113 0.00113
Si6 -0.00214 0.00102 0.00229
Si7 -0.03327 -0.01262 -0.00792
Si8 -0.00110 0.00149 0.00336
Si9 0.00115 0.00077 0.00264
Si10 0.00032 0.00129 0.00337
Si11 0.00017 -0.00059 -0.00012
Si12 0.00191 -0.00157 -0.00197
Si13 0.00094 -0.00080 0.00162
Si14 -0.00375 -0.00219 -0.00290
Si15 0.00038 -0.00081 -0.00037
Si16 -0.00054 0.00087 0.00022
Si17 0.00000 -0.00015 0.00154
Si18 -0.00106 0.00181 -0.00084
Si19 -0.00080 -0.00439 0.00328
Si20 -0.00199 0.00098 0.00270
Si21 -0.00017 -0.00118 0.00287
Si22 -0.01220 0.00365 0.01399
Si23 -0.00153 -0.00088 0.00257
Si24 -0.00041 -0.00052 -0.00455
Ni1 -0.00016 0.00057 0.00017
Ni2 -0.00047 0.00253 0.00308
Ni3 0.00015 0.00090 -0.00199
Ni4 0.00043 0.00040 -0.00032
Ni5 -0.00082 -0.00003 0.00076
Ni6 -0.00052 0.00025 0.00079
Ni7 0.00295 0.00547 -0.01470
Ni8 -0.00072 -0.00237 -0.00426
Ni9 -0.05133 0.05472 -0.00242
Ni10 0.19405 -0.09291 0.02510
Ni11 0.00120 -0.00086 0.00154
Ni12 -0.00319 0.00129 0.00229
Ni13 -0.00079 0.00012 0.00134
Ni14 0.00405 0.00671 -0.01636
Ni15 -0.00006 0.00008 -0.00271
Ni16 0.00045 -0.00003 -0.00004
Ni17 0.00082 0.00070 -0.00228
Ni18 -0.00082 -0.00029 0.00032
Ni19 -0.00192 0.00289 0.00110
Ni20 -0.00016 0.00088 -0.00318
Ni21 -0.04847 0.05150 -0.00418
Ni22 -0.00363 -0.01504 0.00016
Ni23 0.00072 0.00071 -0.00187
Ni24 -0.00124 0.00181 -0.00253
In1 0.00058 -0.00032 0.00172
In2 -0.00014 0.00003 0.00081
In3 0.00010 -0.00354 -0.00009
In4 -0.00016 -0.00181 -0.00487
In5 0.00008 0.00142 -0.00156
In6 0.00004 0.00278 0.00229
In7 0.00075 0.00200 0.00450
In8 0.00073 -0.00005 -0.00280
In9 0.00075 0.00021 0.00210
In10 -0.00007 -0.00077 0.00065
In11 -0.00128 -0.00078 -0.00053
In12 0.00034 0.00025 -0.00146
In13 -0.00092 -0.00125 -0.00274
In14 0.00033 0.00285 0.00366
In15 -0.00009 0.00037 0.00222
In16 0.00017 0.00075 -0.00220

Ni10 moved by -0.00337 0.01462 -0.00001
Si1 0.00101 -0.00095 0.00148
Si2 0.00156 0.00416 -0.00186
Si3 -0.00208 0.00737 0.00424
Si4 -0.00114 0.00073 -0.00007
Si5 0.00091 -0.00068 0.00114
Si6 -0.00136 0.00154 -0.00137
Si7 0.00496 0.00080 0.00303
Si8 -0.00112 0.00150 0.00334
Si9 0.00115 0.00074 0.00267
Si10 -0.00020 0.00062 0.00333
Si11 0.00136 0.00044 0.00378
Si12 0.00194 -0.00154 -0.00203
Si13 0.00103 -0.00073 0.00161
Si14 -0.00001 0.03038 -0.01043
Si15 0.00007 -0.00120 -0.00032
Si16 -0.00060 0.00091 0.00020
Si17 -0.00012 -0.00031 0.00151
Si18 -0.00076 0.00268 0.00275
Si19 0.00384 0.03384 -0.00695
Si20 -0.00205 0.00098 0.00267
Si21 -0.00018 -0.00115 0.00287
Si22 -0.00798 0.00917 0.01393
Si23 -0.00082 0.00050 -0.00131
Si24 -0.00046 -0.00061 -0.00454
Ni1 -0.00022 0.00069 0.00054
Ni2 -0.00225 0.00031 0.00294
Ni3 0.00016 0.00091 -0.00200
Ni4 0.00042 0.00045 -0.00033
Ni5 -0.00033 -0.00074 -0.00202
Ni6 -0.00063 0.00010 0.00081
Ni7 -0.00524 -0.00441 -0.01504
Ni8 -0.00071 -0.00236 -0.00416
Ni9 -0.06483 0.03833 -0.00250
Ni10 0.13281 -0.16777 0.02443
Ni11 0.00130 -0.00063 0.00149
Ni12 -0.00212 0.00098 -0.00173
Ni13 -0.00070 0.00010 0.00096
Ni14 -0.00437 -0.00396 -0.01630
Ni15 -0.00004 0.00008 -0.00273
Ni16 0.00050 -0.00003 0.00004
Ni17 0.00007 0.00101 0.00050
Ni18 -0.00067 -0.00014 0.00034
Ni19 -0.00372 0.00069 0.00125
Ni20 -0.00017 0.00091 -0.00329
Ni21 -0.06069 0.03577 -0.00414
Ni22 0.01274 0.00572 0.00015
Ni23 0.00074 0.00070 -0.00181
Ni24 -0.00179 0.00268 0.00134
In1 0.00034 -0.00065 0.00170
In2 0.00004 0.00035 0.00100
In3 0.00016 -0.00352 -0.00015
In4 -0.00006 -0.00180 -0.00491
In5 0.00013 0.00145 -0.00156
In6 0.00001 0.00307 0.00248
In7 0.00042 0.00173 0.00451
In8 0.00073 -0.00003 -0.00276
In9 0.00035 -0.00026 0.00208
In10 0.00020 -0.00054 0.00043
In11 -0.00139 -0.00074 -0.00055
In12 0.00030 0.00018 -0.00145
In13 -0.00096 -0.00128 -0.00280
In14 0.00056 0.00270 0.00354
In15 -0.00018 0.00006 0.00226
In16 0.00016 0.00071 -0.00224

Ni10 moved by 0.00337 -0.01462 0.00001
Si1 0.00101 -0.00092 0.00170
Si2 -0.00336 -0.00148 -0.00590
Si3 0.00299 -0.00834 -0.00790
Si4 -0.00100 0.00081 -0.00009
Si5 0.00074 -0.00126 0.00136
Si6 -0.00063 0.00073 0.00184
Si7 -0.00143 -0.00501 -0.00093
Si8 -0.00112 0.00150 0.00331
Si9 0.00112 0.00066 0.00271
Si10 0.00167 0.00038 0.00039
Si11 -0.00038 -0.00256 -0.00082
Si12 0.00171 -0.00153 -0.00187
Si13 0.00095 -0.00085 0.00199
Si14 -0.00350 -0.03157 0.00158
Si15 0.00273 -0.00262 -0.00346
Si16 -0.00055 0.00066 0.00023
Si17 -0.00031 0.00006 0.00176
Si18 -0.00052 0.00041 -0.00137
Si19 -0.00070 -0.03225 0.00841
Si20 -0.00186 0.00087 0.00269
Si21 -0.00014 -0.00109 0.00283
Si22 0.00719 -0.01173 -0.01211
Si23 0.00003 0.00031 0.00146
Si24 -0.00036 -0.00050 -0.00436
Ni1 -0.00020 0.00047 -0.00003
Ni2 0.00434 -0.00129 -0.00001
Ni3 0.00000 0.00098 -0.00192
Ni4 0.00044 0.00030 -0.00067
Ni5 0.00162 0.00027 0.00004
Ni6 -0.00020 -0.00002 0.00090
Ni7 0.00362 0.00409 0.01913
Ni8 -0.00068 -0.00233 -0.00440
Ni9 0.06306 -0.03768 0.00318
Ni10 -0.13262 0.16492 -0.02494
Ni11 -0.00006 0.00012 0.00512
Ni12 0.00069 0.00175 0.00065
Ni13 -0.00071 0.00021 0.00105
Ni14 0.00577 0.00532 0.01756
Ni15 -0.00009 0.00011 -0.00278
Ni16 0.00054 -0.00002 -0.00030
Ni17 0.00118 -0.00171 -0.00285
Ni18 -0.00095 -0.00018 0.00044
Ni19 0.00351 -0.00119 -0.00160
Ni20 -0.00026 0.00081 -0.00323
Ni21 0.06206 -0.03536 0.00509
Ni22 -0.01651 -0.00506 -0.00006
Ni23 0.00077 0.00076 -0.00194
Ni24 -0.00089 -0.00190 -0.00371
In1 0.00083 -0.00054 0.00202
In2 -0.00010 -0.00003 0.00087
In3 0.00007 -0.00339 0.00040
In4 -0.00013 -0.00181 -0.00494
In5 0.00010 0.00133 -0.00157
In6 0.00013 0.00288 0.00221
In7 0.00055 0.00219 0.00425
In8 0.00074 -0.00023 -0.00299
In9 0.00035 0.00048 0.00181
In10 0.00001 -0.00077 0.00068
In11 -0.00132 -0.00041 -0.00023
In12 0.00023 -0.00011 -0.00157
In13 -0.00091 -0.00115 -0.00255
In14 0.00031 0.00287 0.00366
In15 0.00008 -0.00016 0.00219
In16 0.00035 0.00080 -0.00242

Ni10 moved by -0.00113 -0.00077 0.01494
Si1 0.00092 -0.00087 0.00167
Si2 0.00517 0.00475 0.00250
Si3 -0.00858 0.00577 0.01825
Si4 -0.00092 0.00076 -0.00033
Si5 0.00075 -0.00095 0.00150
Si6 -0.00197 -0.00002 0.00385
Si7 0.00887 0.00143 0.00701
Si8 -0.00113 0.00149 0.00330
Si9 0.00111 0.00074 0.00271
Si10 0.00033 0.00102 0.00139
Si11 0.00120 -0.00166 0.00381
Si12 0.00176 -0.00153 -0.00215
Si13 0.00101 -0.00085 0.00172
Si14 -0.00408 -0.01036 0.00246
Si15 0.00155 -0.00200 -0.00146
Si16 -0.00049 0.00064 -0.00002
Si17 -0.00047 0.00008 0.00192
Si18 0.00016 0.00265 0.00393
Si19 -0.00124 -0.01279 0.00814
Si20 -0.00190 0.00088 0.00260
Si21 -0.00019 -0.00113 0.00276
Si22 -0.01542 0.00994 0.03173
Si23 0.00011 -0.00026 0.00269
Si24 -0.00033 -0.00046 -0.00451
Ni1 -0.00019 0.00078 0.00054
Ni2 0.00202 -0.00099 0.00103
Ni3 0.00017 0.00087 -0.00191
Ni4 0.00026 0.00039 -0.00056
Ni5 0.00238 0.00111 0.00055
Ni6 -0.00018 -0.00016 0.00111
Ni7 0.01855 -0.01491 0.04226
Ni8 -0.00062 -0.00235 -0.00416
Ni9 -0.00355 0.00470 -0.01540
Ni10 -0.01487 0.01902 -0.15186
Ni11 -0.00094 0.00112 0.00417
Ni12 0.00084 0.00275 0.00219
Ni13 -0.00093 0.00011 0.00125
Ni14 0.02055 -0.01420 0.04717
Ni15 0.00008 0.00001 -0.00271
Ni16 0.00050 0.00010 -0.00012
Ni17 -0.00020 -0.00244 -0.00016
Ni18 -0.00126 0.00016 0.00119
Ni19 0.00116 -0.00081 0.00031
Ni20 -0.00026 0.00087 -0.00287
Ni21 -0.00416 0.00558 -0.01451
Ni22 -0.00337 -0.00087 -0.00320
Ni23 0.00076 0.00076 -0.00189
Ni24 -0.00234 -0.00154 0.00112
In1 -0.00044 0.00028 0.00292
In2 -0.00010 -0.00063 0.00107
In3 0.00014 -0.00340 0.00021
In4 -0.00018 -0.00194 -0.00514
In5 0.00020 0.00140 -0.00155
In6 0.00036 0.00312 0.00254
In7 -0.00025 0.00253 0.00389
In8 0.00062 -0.00017 -0.00292
In9 0.00006 0.00038 0.00021
In10 0.00081 -0.00046 0.00065
In11 -0.00149 -0.00057 -0.00024
In12 0.00019 -0.00009 -0.00194
In13 -0.00101 -0.00117 -0.00257
In14 0.00044 0.00264 0.00382
In15 -0.00016 -0.00012 0.00241
In16 0.00020 0.00088 -0.00240

Ni10 moved by 0.00113 0.00077 -0.01494
Si1 0.00110 -0.00100 0.00152
Si2 -0.00684 -0.00206 -0.01031
Si3 0.00850 -0.00604 -0.02055
Si4 -0.00122 0.00079 0.00017
Si5 0.00090 -0.00100 0.00101
Si6 -0.00002 0.00226 -0.00342
Si7 -0.00546 -0.00566 -0.00484
Si8 -0.00111 0.00152 0.00336
Si9 0.00116 0.00065 0.00266
Si10 0.00113 -0.00001 0.00225
Si11 -0.00024 -0.00046 -0.00081
Si12 0.00189 -0.00153 -0.00175
Si13 0.00098 -0.00074 0.00188
Si14 0.00090 0.01170 -0.01221
Si15 0.00124 -0.00181 -0.00225
Si16 -0.00065 0.00092 0.00044
Si17 0.00005 -0.00032 0.00133
Si18 -0.00142 0.00042 -0.00259
Si19 0.00399 0.01183 -0.00570
Si20 -0.00201 0.00098 0.00277
Si21 -0.00013 -0.00112 0.00294
Si22 0.01591 -0.01357 -0.03177
Si23 -0.00091 0.00111 -0.00251
Si24 -0.00048 -0.00065 -0.00438
Ni1 -0.00023 0.00038 -0.00001
Ni2 0.00008 0.00001 0.00190
Ni3 0.00000 0.00101 -0.00201
Ni4 0.00059 0.00037 -0.00044
Ni5 -0.00108 -0.00155 -0.00243
Ni6 -0.00065 0.00024 0.00061
Ni7 -0.02138 0.01570 -0.04031
Ni8 -0.00078 -0.00233 -0.00441
Ni9 0.00518 -0.00598 0.01588
Ni10 0.01459 -0.02139 0.15170
Ni11 0.00222 -0.00166 0.00238
Ni12 -0.00227 -0.00005 -0.00338
Ni13 -0.00048 0.00022 0.00079
Ni14 -0.01788 0.01443 -0.04353
Ni15 -0.00020 0.00018 -0.00280
Ni16 0.00054 -0.00015 -0.00016
Ni17 0.00147 0.00167 -0.00218
Ni18 -0.00039 -0.00048 -0.00041
Ni19 -0.00140 0.00032 -0.00065
Ni20 -0.00017 0.00086 -0.00365
Ni21 0.00223 -0.00329 0.01551
Ni22 -0.00035 0.00148 0.00330
Ni23 0.00075 0.00070 -0.00185
Ni24 -0.00034 0.00240 -0.00353
In1 0.00163 -0.00147 0.00081
In2 0.00003 0.00095 0.00082
In3 0.00010 -0.00351 0.00005
In4 -0.00002 -0.00167 -0.00471
In5 0.00003 0.00139 -0.00157
In6 -0.00021 0.00281 0.00212
In7 0.00122 0.00139 0.00486
In8 0.00085 -0.00008 -0.00283
In9 0.00065 -0.00016 0.00367
In10 -0.00062 -0.00084 0.00049
In11 -0.00122 -0.00059 -0.00055
In12 0.00034 0.00017 -0.00108
In13 -0.00086 -0.00126 -0.00277
In14 0.00044 0.00292 0.00337
In15 0.00004 0.00003 0.00204
In16 0.00030 0.00063 -0.00227

Ni11 moved by 0.01500 0.00000 0.00006
Si1 0.00104 -0.00098 0.00159
Si2 -0.00115 0.00137 -0.00383
Si3 0.00089 -0.00084 -0.00171
Si4 -0.00107 0.00077 -0.00011
Si5 0.00076 -0.00094 0.00127
Si6 -0.00098 0.00129 0.00012
Si7 0.00238 -0.00176 0.00082
Si8 -0.00107 0.00157 0.00330
Si9 0.00130 0.00069 0.00268
Si10 0.00230 0.00099 0.00312
Si11 0.04419 0.01884 -0.01801
Si12 0.00211 -0.00145 -0.00243
Si13 0.00101 -0.00081 0.00175
Si14 -0.00149 0.00101 -0.00469
Si15 0.00125 -0.00177 -0.00173
Si16 -0.00057 0.00079 0.00023
Si17 -0.00028 -0.00010 0.00149
Si18 -0.00063 0.00149 0.00100
Si19 0.00062 -0.00074 0.00171
Si20 -0.00199 0.00087 0.00253
Si21 -0.00018 -0.00116 0.00287
Si22 -0.00493 -0.00627 0.01518
Si23 0.00110 0.01194 0.00320
Si24 -0.00067 -0.00057 -0.00452
Ni1 -0.00019 0.00059 0.00032
Ni2 0.00125 -0.00061 0.00057
Ni3 0.00007 0.00093 -0.00190
Ni4 0.00040 0.00035 -0.00041
Ni5 0.00072 -0.00039 -0.00105
Ni6 -0.00048 0.00009 0.00086
Ni7 0.00126 -0.00643 -0.00704
Ni8 -0.00071 -0.00226 -0.00406
Ni9 -0.00096 0.00114 0.00271
Ni10 -0.00044 -0.00081 -0.00194
Ni11 -0.11486 -0.01207 0.00553
Ni12 0.02489 0.00448 0.00857
Ni13 -0.00069 0.00012 0.00100
Ni14 0.00075 0.00060 0.00082
Ni15 -0.00001 0.00010 -0.00284
Ni16 0.00051 -0.00001 -0.00014
Ni17 0.00067 -0.00046 -0.00155
Ni18 -0.00075 -0.00017 0.00038
Ni19 -0.00149 -0.00364 0.00176
Ni20 -0.00006 0.00084 -0.00313
Ni21 -0.00006 0.00096 -0.00062
Ni22 -0.00150 0.00029 -0.00009
Ni23 0.00065 0.00077 -0.00174
Ni24 -0.00513 0.00153 -0.00351
In1 0.00055 -0.00058 0.00192
In2 -0.00001 0.00017 0.00101
In3 -0.00022 -0.00248 0.00179
In4 -0.00054 -0.00258 -0.00627
In5 0.00008 0.00159 -0.00096
In6 0.00605 0.01411 -0.01462
In7 0.02113 -0.01633 0.01598
In8 0.00092 -0.00019 -0.00284
In9 0.00027 0.00009 0.00194
In10 0.00010 -0.00062 0.00051
In11 -0.00046 -0.00099 -0.00034
In12 0.00044 0.00041 -0.00175
In13 -0.00095 -0.00134 -0.00258
In14 0.00365 0.01366 0.01579
In15 0.02106 -0.01578 -0.00560
In16 0.00019 0.00067 -0.00232

Ni11 moved by -0.01500 0.00000 -0.00006
Si1 0.00099 -0.00089 0.00158
Si2 -0.00065 0.00124 -0.00398
Si3 0.00008 -0.00026 -0.00230
Si4 -0.00107 0.00078 -0.00004
Si5 0.00089 -0.00101 0.00124
Si6 -0.00105 0.00096 0.00043
Si7 0.00113 -0.00240 0.00134
Si8 -0.00117 0.00143 0.00334
Si9 0.00097 0.00071 0.00269
Si10 -0.00083 0.00006 0.00059
Si11 -0.04562 -0.02255 0.02254
Si12 0.00153 -0.00162 -0.00148
Si13 0.00097 -0.00079 0.00185
Si14 -0.00163 0.00081 -0.00514
Si15 0.00156 -0.00203 -0.00202
Si16 -0.00057 0.00077 0.00020
Si17 -0.00013 -0.00014 0.00178
Si18 -0.00063 0.00161 0.00043
Si19 0.00206 -0.00068 0.00079
Si20 -0.00192 0.00099 0.00283
Si21 -0.00013 -0.00108 0.00282
Si22 0.00370 0.00387 -0.01310
Si23 -0.00201 -0.01120 -0.00309
Si24 -0.00014 -0.00054 -0.00439
Ni1 -0.00021 0.00059 0.00018
Ni2 0.00079 -0.00031 0.00232
Ni3 0.00009 0.00095 -0.00202
Ni4 0.00046 0.00041 -0.00059
Ni5 0.00058 -0.00005 -0.00093
Ni6 -0.00036 0.00000 0.00083
Ni7 -0.00292 0.00655 0.01173
Ni8 -0.00069 -0.00242 -0.00450
Ni9 0.00204 -0.00202 -0.00213
Ni10 0.00068 -0.00192 0.00126
Ni11 0.11754 0.01199 0.00027
Ni12 -0.02508 -0.00139 -0.00872
Ni13 -0.00073 0.00019 0.00102
Ni14 0.00061 0.00056 0.00040
Ni15 -0.00012 0.00009 -0.00266
Ni16 0.00053 -0.00003 -0.00012
Ni17 0.00060 -0.00029 -0.00086
Ni18 -0.00088 -0.00016 0.00041
Ni19 0.00128 0.00316 -0.00221
Ni20 -0.00036 0.00089 -0.00338
Ni21 -0.00131 0.00090 0.00161
Ni22 -0.00223 0.00034 0.00020
Ni23 0.00086 0.00069 -0.00201
Ni24 0.00246 -0.00052 0.00113
In1 0.00061 -0.00059 0.00180
In2 -0.00006 0.00013 0.00084
In3 0.00046 -0.00444 -0.00155
In4 0.00037 -0.00102 -0.00356
In5 0.00014 0.00119 -0.00217
In6 -0.00574 -0.00774 0.01876
In7 -0.02103 0.02130 -0.00772
In8 0.00055 -0.00005 -0.00290
In9 0.00042 0.00013 0.00193
In10 0.00011 -0.00069 0.00059
In11 -0.00226 -0.00015 -0.00043
In12 0.00009 -0.00036 -0.00129
In13 -0.00091 -0.00109 -0.00276
In14 -0.00269 -0.00829 -0.00879
In15 -0.02031 0.01463 0.00946
In16 0.00032 0.00084 -0.00234

Ni11 moved by -0.00337 0.01462 -0.00001
Si1 0.00096 -0.00099 0.00163
Si2 -0.00079 0.00139 -0.00415
Si3 0.00003 -0.00016 -0.00243
Si4 -0.00103 0.00074 -0.00004
Si5 0.00087 -0.00103 0.00123
Si6 -0.00113 0.00106 0.00018
Si7 0.00186 -0.00272 0.00040
Si8 -0.00114 0.00155 0.00344
Si9 0.00105 0.00078 0.00260
Si10 0.00084 0.00222 0.00038
Si11 0.01219 0.00298 -0.00180
Si12 0.00192 -0.00168 -0.00184
Si13 0.00102 -0.00077 0.00185
Si14 -0.00149 0.00063 -0.00499
Si15 0.00158 -0.00203 -0.00207
Si16 -0.00051 0.00080 0.00025
Si17 -0.00017 -0.00022 0.00179
Si18 -0.00043 0.00163 0.00094
Si19 0.00150 -0.00015 0.00149
Si20 -0.00196 0.00088 0.00269
Si21 -0.00014 -0.00113 0.00293
Si22 -0.00453 -0.00655 -0.01260
Si23 0.00902 0.04699 0.01901
Si24 -0.00046 -0.00057 -0.00389
Ni1 -0.00022 0.00058 0.00029
Ni2 0.00078 -0.00018 0.00227
Ni3 0.00008 0.00099 -0.00195
Ni4 0.00033 0.00036 -0.00057
Ni5 0.00063 -0.00018 -0.00064
Ni6 -0.00039 0.00000 0.00075
Ni7 -0.00761 0.00064 0.01250
Ni8 -0.00067 -0.00235 -0.00445
Ni9 0.00246 -0.00158 -0.00210
Ni10 0.00082 -0.00174 0.00141
Ni11 0.01493 -0.11289 0.00647
Ni12 0.00140 -0.00203 0.00252
Ni13 -0.00069 0.00014 0.00095
Ni14 0.00066 0.00063 0.00025
Ni15 -0.00004 0.00008 -0.00264
Ni16 0.00043 -0.00002 -0.00027
Ni17 0.00047 -0.00035 -0.00115
Ni18 -0.00083 -0.00013 0.00035
Ni19 -0.00293 -0.00239 -0.00238
Ni20 -0.00022 0.00095 -0.00350
Ni21 -0.00097 0.00157 0.00168
Ni22 -0.00184 0.00053 0.00030
Ni23 0.00076 0.00085 -0.00199
Ni24 -0.00401 0.02594 -0.00994
In1 0.00060 -0.00063 0.00191
In2 -0.00003 0.00014 0.00092
In3 -0.00015 -0.00417 0.00007
In4 -0.00013 -0.00196 -0.00545
In5 0.00014 0.00159 -0.00187
In6 0.01110 0.00793 -0.01098
In7 -0.02252 0.01939 -0.00808
In8 0.00078 -0.00027 -0.00290
In9 0.00039 0.00005 0.00203
In10 0.00010 -0.00061 0.00050
In11 -0.00084 0.00018 0.00039
In12 0.00018 -0.00028 -0.00133
In13 -0.00097 -0.00129 -0.00288
In14 0.00815 0.00794 0.01480
In15 -0.01953 0.01816 0.01004
In16 0.00036 0.00074 -0.00235

Ni11 moved by 0.00337 -0.01462 0.00001
Si1 0.00106 -0.00088 0.00155
Si2 -0.00102 0.00123 -0.00367
Si3 0.00094 -0.00094 -0.00158
Si4 -0.00111 0.00080 -0.00011
Si5 0.00078 -0.00092 0.00128
Si6 -0.00089 0.00118 0.00036
Si7 0.00166 -0.00143 0.00174
Si8 -0.00110 0.00145 0.00321
Si9 0.00122 0.00062 0.00277
Si10 0.00059 -0.00122 0.00332
Si11 -0.01111 -0.00496 0.00475
Si12 0.00172 -0.00140 -0.00207
Si13 0.00096 -0.00082 0.00175
Si14 -0.00161 0.00119 -0.00485
Si15 0.00122 -0.00178 -0.00168
Si16 -0.00063 0.00076 0.00018
Si17 -0.00025 -0.00002 0.00149
Si18 -0.00083 0.00147 0.00049
Si19 0.00118 -0.00125 0.00101
Si20 -0.00195 0.00099 0.00268
Si21 -0.00018 -0.00112 0.00277
Si22 0.00343 0.00431 0.01466
Si23 -0.00886 -0.04359 -0.01739
Si24 -0.00035 -0.00053 -0.00501
Ni1 -0.00019 0.00059 0.00022
Ni2 0.00126 -0.00074 0.00062
Ni3 0.00008 0.00090 -0.00197
Ni4 0.00053 0.00039 -0.00043
Ni5 0.00067 -0.00026 -0.00134
Ni6 -0.00045 0.00009 0.00094
Ni7 0.00574 -0.00076 -0.00778
Ni8 -0.00072 -0.00234 -0.00412
Ni9 -0.00136 0.00073 0.00267
Ni10 -0.00059 -0.00100 -0.00208
Ni11 -0.01378 0.11111 -0.00080
Ni12 -0.00301 0.00466 -0.00365
Ni13 -0.00073 0.00018 0.00106
Ni14 0.00070 0.00054 0.00098
Ni15 -0.00008 0.00011 -0.00286
Ni16 0.00061 -0.00002 0.00000
Ni17 0.00079 -0.00039 -0.00126
Ni18 -0.00080 -0.00020 0.00044
Ni19 0.00268 0.00185 0.00194
Ni20 -0.00020 0.00077 -0.00301
Ni21 -0.00041 0.00027 -0.00068
Ni22 -0.00189 0.00010 -0.00019
Ni23 0.00075 0.00060 -0.00176
Ni24 0.00122 -0.02648 0.00856
In1 0.00056 -0.00054 0.00181
In2 -0.00003 0.00016 0.00092
In3 0.00040 -0.00277 0.00018
In4 -0.00004 -0.00165 -0.00441
In5 0.00009 0.00120 -0.00126
In6 -0.01083 -0.00206 0.01558
In7 0.02227 -0.01478 0.01629
In8 0.00069 0.00001 -0.00284
In9 0.00031 0.00017 0.00183
In10 0.00011 -0.00070 0.00060
In11 -0.00186 -0.00132 -0.00121
In12 0.00034 0.00036 -0.00169
In13 -0.00090 -0.00113 -0.00246
In14 -0.00758 -0.00257 -0.00799
In15 0.02067 -0.01899 -0.00622
In16 0.00015 0.00078 -0.00231

Ni11 moved by -0.00113 -0.00077 0.01494
Si1 0.00101 -0.00091 0.00171
Si2 -0.00136 0.00126 -0.00428
Si3 0.00043 -0.00049 -0.00195
Si4 -0.00108 0.00074 -0.00012
Si5 0.00079 -0.00094 0.00140
Si6 -0.00112 0.00115 0.00035
Si7 0.00223 -0.00292 0.00172
Si8 -0.00108 0.00154 0.00309
Si9 0.00129 0.00068 0.00281
Si10 0.00118 -0.00002 0.00206
Si11 -0.03162 -0.01487 0.00849
Si12 0.00219 -0.00173 -0.00241
Si13 0.00102 -0.00083 0.00181
Si14 -0.00162 0.00137 -0.00531
Si15 0.00127 -0.00182 -0.00203
Si16 -0.00055 0.00075 0.00024
Si17 -0.00019 -0.00008 0.00166
Si18 -0.00073 0.00168 0.00067
Si19 0.00229 -0.00107 0.00168
Si20 -0.00218 0.00107 0.00244
Si21 -0.00025 -0.00123 0.00289
Si22 0.01592 -0.01318 0.08106
Si23 0.00384 0.02558 0.00355
Si24 -0.00017 -0.00065 -0.00435
Ni1 -0.00017 0.00069 0.00004
Ni2 0.00094 -0.00040 0.00220
Ni3 0.00002 0.00080 -0.00166
Ni4 0.00044 0.00039 -0.00057
Ni5 0.00071 0.00007 -0.00031
Ni6 -0.00040 0.00001 0.00101
Ni7 -0.01342 0.01075 0.01430
Ni8 -0.00038 -0.00244 -0.00370
Ni9 0.00190 -0.00148 -0.00222
Ni10 0.00188 -0.00284 0.00069
Ni11 0.01306 0.01115 -0.14572
Ni12 0.00972 0.00351 0.00101
Ni13 -0.00083 0.00015 0.00077
Ni14 0.00081 0.00047 0.00037
Ni15 0.00003 0.00011 -0.00266
Ni16 0.00055 -0.00005 -0.00009
Ni17 0.00040 -0.00051 -0.00054
Ni18 -0.00085 -0.00013 0.00064
Ni19 0.00253 -0.00153 -0.00054
Ni20 -0.00016 0.00083 -0.00271
Ni21 -0.00130 0.00137 -0.00202
Ni22 -0.00193 0.00032 0.00050
Ni23 0.00097 0.00084 -0.00252
Ni24 -0.00013 -0.01445 0.00234
In1 0.00057 -0.00054 0.00183
In2 -0.00006 0.00008 0.00093
In3 0.00080 -0.00206 0.00282
In4 -0.00057 -0.00304 -0.00648
In5 -0.00029 0.00145 -0.00125
In6 -0.01161 -0.01340 0.02500
In7 0.00626 -0.00292 0.00688
In8 0.00123 -0.00076 -0.00423
In9 0.00044 0.00007 0.00186
In10 0.00018 -0.00065 0.00058
In11 -0.00318 0.00110 0.00058
In12 0.00077 -0.00072 -0.00104
In13 -0.00112 -0.00104 -0.00240
In14 0.00860 0.01220 0.01610
In15 -0.00827 0.00643 0.00481
In16 0.00036 0.00106 -0.00172

Ni11 moved by 0.00113 0.00077 -0.01494
Si1 0.00102 -0.00096 0.00146
Si2 -0.00046 0.00134 -0.00354
Si3 0.00055 -0.00061 -0.00204
Si4 -0.00106 0.00080 -0.00003
Si5 0.00086 -0.00100 0.00111
Si6 -0.00089 0.00110 0.00019
Si7 0.00125 -0.00123 0.00047
Si8 -0.00117 0.00146 0.00356
Si9 0.00097 0.00072 0.00256
Si10 0.00032 0.00099 0.00157
Si11 0.03157 0.01234 -0.00554
Si12 0.00144 -0.00136 -0.00151
Si13 0.00097 -0.00076 0.00179
Si14 -0.00147 0.00047 -0.00452
Si15 0.00152 -0.00198 -0.00170
Si16 -0.00060 0.00081 0.00019
Si17 -0.00023 -0.00016 0.00161
Si18 -0.00053 0.00141 0.00075
Si19 0.00038 -0.00034 0.00085
Si20 -0.00173 0.00079 0.00291
Si21 -0.00006 -0.00103 0.00280
Si22 -0.01575 0.00994 -0.07370
Si23 -0.00459 -0.02431 -0.00361
Si24 -0.00064 -0.00041 -0.00456
Ni1 -0.00024 0.00048 0.00047
Ni2 0.00110 -0.00051 0.00067
Ni3 0.00015 0.00107 -0.00226
Ni4 0.00041 0.00036 -0.00044
Ni5 0.00058 -0.00052 -0.00167
Ni6 -0.00045 0.00008 0.00069
Ni7 0.01117 -0.01032 -0.00933
Ni8 -0.00102 -0.00224 -0.00486
Ni9 -0.00082 0.00061 0.00281
Ni10 -0.00165 0.00011 -0.00132
Ni11 -0.01205 -0.01147 0.14817
Ni12 -0.01098 -0.00076 -0.00215
Ni13 -0.00059 0.00016 0.00125
Ni14 0.00056 0.00068 0.00089
Ni15 -0.00015 0.00008 -0.00284
Ni16 0.00048 0.00002 -0.00017
Ni17 0.00086 -0.00023 -0.00188
Ni18 -0.00078 -0.00020 0.00015
Ni19 -0.00268 0.00098 0.00023
Ni20 -0.00027 0.00089 -0.00377
Ni21 -0.00009 0.00048 0.00299
Ni22 -0.00180 0.00031 -0.00040
Ni23 0.00054 0.00061 -0.00121
Ni24 -0.00255 0.01486 -0.00462
In1 0.00059 -0.00062 0.00189
In2 0.00000 0.00022 0.00092
In3 -0.00052 -0.00484 -0.00258
In4 0.00037 -0.00056 -0.00336
In5 0.00051 0.00134 -0.00189
In6 0.01265 0.02025 -0.02136
In7 -0.00533 0.00689 0.00200
In8 0.00026 0.00049 -0.00150
In9 0.00026 0.00015 0.00200
In10 0.00003 -0.00066 0.00052
In11 0.00048 -0.00220 -0.00143
In12 -0.00027 0.00077 -0.00206
In13 -0.00075 -0.00136 -0.00293
In14 -0.00813 -0.00721 -0.00940
In15 0.00826 -0.00663 -0.00034
In16 0.00016 0.00045 -0.00296

Ni12 moved by 0.01500 0.00000 0.00006
Si1 0.00104 -0.00096 0.00161
Si2 0.00011 0.00153 -0.00366
Si3 0.00027 -0.00058 -0.00240
Si4 -0.00110 0.00076 -0.00006
Si5 0.00078 -0.00101 0.00128
Si6 -0.00098 0.00120 -0.00010
Si7 0.00206 -0.00030 0.00279
Si8 -0.00107 0.00149 0.00322
Si9 0.00118 0.00075 0.00264
Si10 0.00443 0.00942 0.00301
Si11 0.01795 -0.01212 -0.00492
Si12 0.00186 -0.00153 -0.00194
Si13 0.00099 -0.00082 0.00179
Si14 -0.00179 0.00090 -0.00444
Si15 0.00137 -0.00172 -0.00198
Si16 -0.00052 0.00078 0.00025
Si17 -0.00019 -0.00004 0.00162
Si18 -0.00045 0.00153 0.00091
Si19 0.00132 -0.00164 0.00003
Si20 -0.00199 0.00092 0.00261
Si21 -0.00022 -0.00118 0.00279
Si22 0.03307 0.01141 -0.02030
Si23 0.02973 -0.02651 0.00271
Si24 -0.00053 -0.00041 -0.00428
Ni1 -0.00014 0.00057 0.00020
Ni2 0.00111 -0.00030 0.00159
Ni3 0.00013 0.00091 -0.00193
Ni4 0.00042 0.00041 -0.00049
Ni5 0.00067 0.00000 -0.00094
Ni6 -0.00042 0.00001 0.00086
Ni7 0.05068 0.01282 0.01685
Ni8 -0.00069 -0.00229 -0.00405
Ni9 0.00091 -0.00038 0.00092
Ni10 0.00259 -0.00225 0.00138
Ni11 0.02497 0.00760 0.01567
Ni12 -0.15819 -0.00641 -0.00105
Ni13 -0.00071 0.00021 0.00087
Ni14 0.00061 0.00065 0.00029
Ni15 -0.00007 0.00010 -0.00273
Ni16 0.00050 -0.00001 -0.00013
Ni17 0.00063 -0.00100 -0.00126
Ni18 -0.00079 -0.00022 0.00037
Ni19 -0.00732 -0.00626 0.00206
Ni20 -0.00025 0.00078 -0.00318
Ni21 -0.00045 0.00220 -0.00058
Ni22 -0.00208 -0.00012 -0.00020
Ni23 0.00098 0.00059 -0.00185
Ni24 -0.00385 0.00651 -0.00175
In1 0.00053 -0.00067 0.00186
In2 -0.00006 0.00022 0.00090
In3 0.00030 -0.00321 0.00073
In4 0.00013 -0.00177 -0.00488
In5 -0.00006 0.00131 -0.00171
In6 -0.00127 0.00328 0.00211
In7 0.00328 0.00502 -0.00024
In8 0.00112 -0.00019 -0.00291
In9 0.00036 0.00019 0.00194
In10 0.00015 -0.00072 0.00047
In11 -0.00171 -0.00033 -0.00034
In12 0.00015 0.00002 -0.00157
In13 -0.00087 -0.00115 -0.00291
In14 0.00110 0.00095 0.00368
In15 0.00008 0.00028 0.00113
In16 0.00024 0.00074 -0.00235

Ni12 moved by -0.01500 0.00000 -0.00006
Si1 0.00098 -0.00091 0.00157
Si2 -0.00189 0.00112 -0.00415
Si3 0.00069 -0.00052 -0.00161
Si4 -0.00104 0.00078 -0.00009
Si5 0.00086 -0.00094 0.00123
Si6 -0.00104 0.00105 0.00065
Si7 0.00161 -0.00401 -0.00038
Si8 -0.00117 0.00151 0.00342
Si9 0.00109 0.00064 0.00273
Si10 -0.00306 -0.00813 0.00082
Si11 -0.01560 0.00862 0.00772
Si12 0.00179 -0.00154 -0.00196
Si13 0.00099 -0.00077 0.00180
Si14 -0.00135 0.00090 -0.00543
Si15 0.00144 -0.00210 -0.00176
Si16 -0.00062 0.00078 0.00018
Si17 -0.00023 -0.00020 0.00166
Si18 -0.00082 0.00158 0.00051
Si19 0.00138 0.00027 0.00252
Si20 -0.00192 0.00094 0.00276
Si21 -0.00010 -0.00106 0.00291
Si22 -0.03630 -0.01527 0.02424
Si23 -0.03233 0.02941 -0.00288
Si24 -0.00027 -0.00070 -0.00462
Ni1 -0.00026 0.00060 0.00030
Ni2 0.00093 -0.00061 0.00133
Ni3 0.00004 0.00098 -0.00199
Ni4 0.00044 0.00034 -0.00051
Ni5 0.00063 -0.00044 -0.00104
Ni6 -0.00042 0.00008 0.00083
Ni7 -0.04985 -0.01208 -0.01161
Ni8 -0.00071 -0.00239 -0.00451
Ni9 0.00021 -0.00056 -0.00032
Ni10 -0.00237 -0.00050 -0.00206
Ni11 -0.02497 -0.00849 -0.00976
Ni12 0.15807 0.00859 -0.00146
Ni13 -0.00071 0.00010 0.00115
Ni14 0.00076 0.00051 0.00092
Ni15 -0.00005 0.00008 -0.00278
Ni16 0.00054 -0.00003 -0.00013
Ni17 0.00063 0.00025 -0.00115
Ni18 -0.00083 -0.00011 0.00041
Ni19 0.00702 0.00608 -0.00251
Ni20 -0.00018 0.00094 -0.00334
Ni21 -0.00096 -0.00027 0.00151
Ni22 -0.00163 0.00072 0.00032
Ni23 0.00053 0.00087 -0.00190
Ni24 0.00113 -0.00574 -0.00060
In1 0.00064 -0.00050 0.00186
In2 -0.00001 0.00007 0.00094
In3 -0.00006 -0.00369 -0.00049
In4 -0.00032 -0.00184 -0.00497
In5 0.00029 0.00147 -0.00142
In6 0.00140 0.00267 0.00253
In7 -0.00201 -0.00089 0.00861
In8 0.00035 -0.00006 -0.00284
In9 0.00034 0.00003 0.00193
In10 0.00006 -0.00059 0.00063
In11 -0.00100 -0.00084 -0.00044
In12 0.00037 0.00005 -0.00144
In13 -0.00100 -0.00128 -0.00243
In14 -0.00022 0.00464 0.00353
In15 -0.00018 -0.00041 0.00334
In16 0.00027 0.00077 -0.00231

Ni12 moved by -0.00337 0.01462 -0.00001
Si1 0.00099 -0.00092 0.00158
Si2 -0.00119 0.00205 -0.00378
Si3 0.00069 -0.00072 -0.00196
Si4 -0.00104 0.00074 -0.00011
Si5 0.00086 -0.00093 0.00121
Si6 -0.00095 0.00129 0.00062
Si7 0.00362 -0.00176 -0.00035
Si8 -0.00110 0.00152 0.00333
Si9 0.00108 0.00069 0.00273
Si10 0.00741 0.04300 0.02052
Si11 -0.01497 0.00874 0.00744
Si12 0.00183 -0.00155 -0.00201
Si13 0.00094 -0.00072 0.00181
Si14 -0.00148 0.00090 -0.00539
Si15 0.00120 -0.00184 -0.00165
Si16 -0.00058 0.00081 0.00016
Si17 -0.00030 -0.00015 0.00162
Si18 -0.00070 0.00152 0.00048
Si19 0.00099 -0.00088 0.00145
Si20 -0.00187 0.00087 0.00262
Si21 -0.00017 -0.00101 0.00288
Si22 0.00714 0.00657 -0.00221
Si23 -0.03375 0.03026 -0.00161
Si24 -0.00033 -0.00058 -0.00461
Ni1 -0.00028 0.00062 0.00035
Ni2 0.00102 -0.00029 0.00123
Ni3 0.00012 0.00090 -0.00202
Ni4 0.00046 0.00039 -0.00038
Ni5 0.00093 -0.00022 -0.00094
Ni6 -0.00046 0.00007 0.00090
Ni7 -0.00298 -0.00792 0.00061
Ni8 -0.00080 -0.00234 -0.00431
Ni9 0.00162 -0.00026 0.00127
Ni10 -0.00038 -0.00153 0.00061
Ni11 -0.00208 -0.00472 0.00271
Ni12 0.02786 -0.13480 -0.00542
Ni13 -0.00066 0.00015 0.00121
Ni14 0.00087 0.00072 0.00073
Ni15 -0.00002 0.00007 -0.00281
Ni16 0.00048 0.00001 -0.00013
Ni17 0.00011 -0.00045 -0.00103
Ni18 -0.00081 -0.00014 0.00038
Ni19 -0.00021 0.05157 -0.01381
Ni20 -0.00024 0.00084 -0.00324
Ni21 -0.00062 0.00118 -0.00110
Ni22 -0.00288 0.00192 -0.00141
Ni23 0.00065 0.00078 -0.00171
Ni24 0.00647 -0.00030 0.00020
In1 0.00061 -0.00058 0.00195
In2 0.00003 0.00015 0.00095
In3 0.00004 -0.00353 0.00037
In4 -0.00021 -0.00183 -0.00501
In5 -0.00009 0.00136 -0.00158
In6 0.00032 0.00177 0.00230
In7 0.00264 0.00399 0.00237
In8 0.00081 -0.00001 -0.00275
In9 0.00030 0.00003 0.00194
In10 0.00008 -0.00058 0.00056
In11 -0.00086 -0.00134 -0.00095
In12 0.00037 0.00025 -0.00141
In13 -0.00090 -0.00119 -0.00254
In14 0.00013 0.00381 0.00357
In15 0.00000 0.00277 0.00580
In16 0.00023 0.00083 -0.00225

Ni12 moved by 0.00337 -0.01462 0.00001
Si1 0.00104 -0.00094 0.00159
Si2 -0.00062 0.00057 -0.00402
Si3 0.00030 -0.00039 -0.00205
Si4 -0.00110 0.00080 -0.00005
Si5 0.00078 -0.00101 0.00131
Si6 -0.00107 0.00096 -0.00007
Si7 0.00006 -0.00251 0.00274
Si8 -0.00114 0.00148 0.00332
Si9 0.00119 0.00070 0.00265
Si10 -0.00511 -0.03915 -0.01537
Si11 0.01745 -0.01193 -0.00461
Si12 0.00182 -0.00152 -0.00189
Si13 0.00105 -0.00087 0.00178
Si14 -0.00165 0.00092 -0.00449
Si15 0.00158 -0.00195 -0.00210
Si16 -0.00056 0.00075 0.00026
Si17 -0.00012 -0.00008 0.00166
Si18 -0.00058 0.00158 0.00094
Si19 0.00166 -0.00056 0.00110
Si20 -0.00204 0.00099 0.00275
Si21 -0.00015 -0.00123 0.00283
Si22 -0.00837 -0.00901 0.00463
Si23 0.03054 -0.02779 0.00137
Si24 -0.00048 -0.00053 -0.00429
Ni1 -0.00013 0.00055 0.00016
Ni2 0.00101 -0.00063 0.00166
Ni3 0.00004 0.00099 -0.00190
Ni4 0.00040 0.00036 -0.00063
Ni5 0.00037 -0.00023 -0.00104
Ni6 -0.00038 0.00002 0.00078
Ni7 0.00099 0.00779 0.00345
Ni8 -0.00060 -0.00235 -0.00426
Ni9 -0.00061 -0.00060 -0.00066
Ni10 0.00060 -0.00118 -0.00133
Ni11 0.00344 0.00426 0.00407
Ni12 -0.02859 0.13671 0.00198
Ni13 -0.00076 0.00017 0.00081
Ni14 0.00050 0.00044 0.00051
Ni15 -0.00010 0.00012 -0.00269
Ni16 0.00056 -0.00005 -0.00014
Ni17 0.00116 -0.00030 -0.00138
Ni18 -0.00082 -0.00019 0.00041
Ni19 -0.00028 -0.05460 0.01468
Ni20 -0.00019 0.00089 -0.00329
Ni21 -0.00068 0.00066 0.00201
Ni22 -0.00081 -0.00129 0.00157
Ni23 0.00086 0.00068 -0.00204
Ni24 -0.00904 0.00118 -0.00255
In1 0.00055 -0.00059 0.00177
In2 -0.00010 0.00015 0.00090
In3 0.00019 -0.00338 -0.00013
In4 0.00002 -0.00178 -0.00484
In5 0.00032 0.00142 -0.00155
In6 -0.00017 0.00421 0.00238
In7 -0.00162 -0.00008 0.00642
In8 0.00065 -0.00024 -0.00300
In9 0.00040 0.00019 0.00193
In10 0.00014 -0.00072 0.00055
In11 -0.00185 0.00019 0.00020
In12 0.00016 -0.00018 -0.00160
In13 -0.00097 -0.00123 -0.00281
In14 0.00075 0.00176 0.00360
In15 -0.00017 -0.00308 -0.00157
In16 0.00029 0.00068 -0.00242

Ni12 moved by -0.00113 -0.00077 0.01494
Si1 0.00103 -0.00095 0.00165
Si2 -0.00096 0.00159 -0.00279
Si3 0.00024 -0.00044 -0.00240
Si4 -0.00108 0.00069 -0.00011
Si5 0.00077 -0.00087 0.00106
Si6 -0.00115 0.00113 -0.00019
Si7 0.00044 -0.00036 0.00681
Si8 -0.00111 0.00156 0.00340
Si9 0.00103 0.00072 0.00274
Si10 0.00067 0.01748 0.01336
Si11 -0.00094 -0.00237 0.00223
Si12 0.00185 -0.00159 -0.00178
Si13 0.00095 -0.00078 0.00187
Si14 -0.00120 0.00049 -0.00547
Si15 0.00154 -0.00200 -0.00220
Si16 -0.00051 0.00080 0.00027
Si17 -0.00032 -0.00012 0.00143
Si18 -0.00026 0.00147 0.00003
Si19 0.00060 -0.00010 0.00047
Si20 -0.00196 0.00085 0.00267
Si21 -0.00005 -0.00105 0.00302
Si22 -0.02485 -0.00753 0.01721
Si23 0.00272 -0.00526 0.00414
Si24 -0.00005 -0.00075 -0.00433
Ni1 -0.00021 0.00063 0.00059
Ni2 0.00090 0.00010 0.00227
Ni3 0.00034 0.00082 -0.00203
Ni4 0.00024 0.00049 -0.00048
Ni5 0.00071 -0.00018 0.00027
Ni6 -0.00053 0.00011 0.00093
Ni7 0.01059 0.00282 0.00201
Ni8 -0.00054 -0.00220 -0.00443
Ni9 0.00356 0.00135 0.00459
Ni10 -0.00298 -0.00315 0.00193
Ni11 0.00705 0.00440 0.00477
Ni12 0.01227 0.00570 -0.06158
Ni13 -0.00071 0.00015 0.00126
Ni14 0.00007 0.00058 0.00082
Ni15 0.00003 -0.00008 -0.00285
Ni16 0.00039 0.00013 -0.00009
Ni17 0.00055 -0.00033 -0.00096
Ni18 -0.00079 -0.00015 0.00052
Ni19 0.00158 -0.01785 0.00033
Ni20 -0.00031 0.00071 -0.00321
Ni21 -0.00185 -0.00255 0.00496
Ni22 -0.00059 0.00279 0.00188
Ni23 0.00058 0.00090 -0.00201
Ni24 -0.00311 0.00016 -0.00210
In1 0.00048 -0.00043 0.00181
In2 0.00000 0.00015 0.00092
In3 0.00017 -0.00375 -0.00073
In4 -0.00010 -0.00188 -0.00511
In5 0.00012 0.00138 -0.00163
In6 0.00058 0.00261 0.00085
In7 -0.00455 -0.00152 0.01126
In8 0.00042 0.00036 -0.00236
In9 0.00024 0.00019 0.00197
In10 0.00008 -0.00065 0.00057
In11 -0.00098 -0.00129 -0.00120
In12 0.00034 0.00005 -0.00184
In13 -0.00085 -0.00145 -0.00283
In14 -0.00101 0.00484 0.00518
In15 0.00034 0.00259 0.00476
In16 0.00008 0.00081 -0.00208

Ni12 moved by 0.00113 0.00077 -0.01494
Si1 0.00099 -0.00092 0.00152
Si2 -0.00087 0.00108 -0.00490
Si3 0.00072 -0.00068 -0.00162
Si4 -0.00106 0.00086 -0.00005
Si5 0.00087 -0.00108 0.00144
Si6 -0.00088 0.00112 0.00073
Si7 0.00374 -0.00426 -0.00362
Si8 -0.00113 0.00145 0.00325
Si9 0.00123 0.00067 0.00263
Si10 0.00091 -0.01588 -0.00973
Si11 0.00177 0.00031 0.00084
Si12 0.00181 -0.00148 -0.00213
Si13 0.00103 -0.00081 0.00172
Si14 -0.00195 0.00133 -0.00441
Si15 0.00127 -0.00179 -0.00156
Si16 -0.00063 0.00076 0.00016
Si17 -0.00010 -0.00012 0.00185
Si18 -0.00100 0.00164 0.00139
Si19 0.00206 -0.00131 0.00204
Si20 -0.00195 0.00101 0.00269
Si21 -0.00026 -0.00119 0.00268
Si22 0.02258 0.00444 -0.01459
Si23 -0.00332 0.00596 -0.00393
Si24 -0.00075 -0.00037 -0.00459
Ni1 -0.00020 0.00054 -0.00008
Ni2 0.00115 -0.00102 0.00065
Ni3 -0.00018 0.00106 -0.00187
Ni4 0.00061 0.00026 -0.00051
Ni5 0.00059 -0.00026 -0.00220
Ni6 -0.00030 -0.00002 0.00077
Ni7 -0.01225 -0.00297 0.00203
Ni8 -0.00086 -0.00249 -0.00413
Ni9 -0.00251 -0.00224 -0.00395
Ni10 0.00310 0.00042 -0.00261
Ni11 -0.00607 -0.00495 0.00191
Ni12 -0.01321 -0.00250 0.05942
Ni13 -0.00071 0.00016 0.00076
Ni14 0.00130 0.00057 0.00040
Ni15 -0.00015 0.00027 -0.00265
Ni16 0.00065 -0.00018 -0.00017
Ni17 0.00072 -0.00041 -0.00147
Ni18 -0.00084 -0.00019 0.00027
Ni19 -0.00172 0.01716 -0.00081
Ni20 -0.00012 0.00101 -0.00332
Ni21 0.00051 0.00443 -0.00402
Ni22 -0.00311 -0.00208 -0.00172
Ni23 0.00092 0.00056 -0.00173
Ni24 0.00044 0.00068 -0.00026
In1 0.00068 -0.00074 0.00190
In2 -0.00007 0.00015 0.00092
In3 0.00006 -0.00315 0.00097
In4 -0.00010 -0.00176 -0.00474
In5 0.00011 0.00142 -0.00149
In6 -0.00048 0.00341 0.00383
In7 0.00598 0.00568 -0.00281
In8 0.00104 -0.00061 -0.00337
In9 0.00047 0.00003 0.00189
In10 0.00013 -0.00066 0.00053
In11 -0.00170 0.00010 0.00047
In12 0.00019 0.00004 -0.00114
In13 -0.00103 -0.00098 -0.00252
In14 0.00190 0.00073 0.00198
In15 -0.00045 -0.00292 -0.00038
In16 0.00043 0.00070 -0.00257

Ni13 moved by 0.01500 0.00000 0.00006
Si1 0.00719 0.00720 -0.00724
Si2 -0.00092 0.00120 -0.00387
Si3 0.00064 -0.00077 -0.00196
Si4 0.02688 -0.02385 0.00156
Si5 0.05077 0.01934 -0.01768
Si6 -0.00016 0.00162 -0.00022
Si7 0.00185 -0.00204 0.00112
Si8 -0.00054 0.00333 0.00427
Si9 0.00224 0.00061 0.00246
Si10 0.00083 0.00048 0.00190
Si11 0.00056 -0.00101 0.00160
Si12 0.00222 -0.00117 -0.00167
Si13 0.00959 0.00597 0.00700
Si14 -0.00153 0.00110 -0.00509
Si15 0.00134 -0.00180 -0.00161
Si16 0.01556 -0.01519 -0.00226
Si17 0.00302 0.00473 0.00434
Si18 -0.00069 0.00119 0.00138
Si19 0.00127 -0.00075 0.00130
Si20 -0.00215 0.00002 0.00272
Si21 0.00006 -0.00124 0.00276
Si22 -0.00051 -0.00127 0.00128
Si23 -0.00051 0.00039 0.00005
Si24 -0.00083 -0.00049 -0.00381
Ni1 -0.00144 0.01313 -0.00089
Ni2 0.00095 -0.00066 0.00151
Ni3 0.00034 -0.00128 -0.00106
Ni4 -0.00299 -0.00669 0.01993
Ni5 0.00141 -0.00042 -0.00059
Ni6 0.04706 0.00793 0.01427
Ni7 -0.00083 -0.00004 0.00188
Ni8 -0.00132 -0.00200 -0.00638
Ni9 0.00052 -0.00033 0.00048
Ni10 0.00019 -0.00133 -0.00058
Ni11 0.00065 -0.00023 0.00319
Ni12 -0.00073 0.00139 -0.00054
Ni13 -0.14840 0.00131 -0.01064
Ni14 0.00090 0.00044 0.00042
Ni15 0.00017 -0.00460 -0.01333
Ni16 0.00181 -0.00302 0.00057
Ni17 -0.00007 -0.00013 -0.00207
Ni18 -0.00989 -0.00270 0.00096
Ni19 -0.00006 -0.00023 -0.00028
Ni20 -0.00070 0.00098 -0.00111
Ni21 -0.00064 0.00091 0.00041
Ni22 -0.00186 0.00026 0.00007
Ni23 0.00060 0.00086 -0.00203
Ni24 -0.00129 0.00038 -0.00120
In1 -0.00001 0.00012 0.00292
In2 -0.00073 -0.00157 0.00205
In3 0.00009 -0.00351 0.00006
In4 -0.00004 -0.00168 -0.00482
In5 0.00006 0.00139 -0.00167
In6 0.00008 0.00301 0.00233
In7 0.00048 0.00200 0.00447
In8 0.00071 -0.00007 -0.00294
In9 0.00091 -0.00024 0.00160
In10 -0.00071 -0.00251 0.00587
In11 -0.00141 -0.00061 -0.00038
In12 0.00026 -0.00001 -0.00156
In13 -0.00085 -0.00117 -0.00266
In14 0.00039 0.00273 0.00357
In15 -0.00005 -0.00009 0.00222
In16 0.00026 0.00070 -0.00236

Ni13 moved by -0.01500 0.00000 -0.00006
Si1 -0.00567 -0.00959 0.01096
Si2 -0.00088 0.00144 -0.00394
Si3 0.00035 -0.00033 -0.00204
Si4 -0.02727 0.02373 -0.00143
Si5 -0.04634 -0.01987 0.01874
Si6 -0.00186 0.00063 0.00076
Si7 0.00168 -0.00211 0.00104
Si8 -0.00170 -0.00033 0.00248
Si9 0.00002 0.00078 0.00291
Si10 0.00064 0.00052 0.00178
Si11 0.00040 -0.00114 0.00131
Si12 0.00142 -0.00191 -0.00225
Si13 -0.00744 -0.00736 -0.00319
Si14 -0.00158 0.00070 -0.00475
Si15 0.00146 -0.00201 -0.00212
Si16 -0.01824 0.01809 0.00276
Si17 -0.00339 -0.00499 -0.00109
Si18 -0.00059 0.00193 0.00004
Si19 0.00141 -0.00068 0.00121
Si20 -0.00178 0.00184 0.00263
Si21 -0.00038 -0.00101 0.00293
Si22 -0.00043 -0.00122 0.00106
Si23 -0.00027 0.00046 0.00002
Si24 0.00003 -0.00062 -0.00509
Ni1 0.00103 -0.01184 0.00136
Ni2 0.00108 -0.00025 0.00137
Ni3 -0.00023 0.00320 -0.00280
Ni4 0.00364 0.00746 -0.02102
Ni5 -0.00012 -0.00004 -0.00139
Ni6 -0.05004 -0.00856 -0.01376
Ni7 -0.00079 -0.00007 0.00229
Ni8 -0.00008 -0.00269 -0.00214
Ni9 0.00055 -0.00053 0.00015
Ni10 0.00002 -0.00139 -0.00015
Ni11 0.00061 -0.00029 0.00344
Ni12 -0.00073 0.00130 -0.00054
Ni13 0.14648 -0.00096 0.01378
Ni14 0.00047 0.00073 0.00079
Ni15 -0.00028 0.00489 0.00804
Ni16 -0.00077 0.00300 -0.00074
Ni17 0.00134 -0.00061 -0.00037
Ni18 0.00839 0.00201 -0.00015
Ni19 -0.00014 -0.00031 -0.00005
Ni20 0.00028 0.00074 -0.00541
Ni21 -0.00072 0.00093 0.00054
Ni22 -0.00185 0.00035 0.00002
Ni23 0.00092 0.00060 -0.00170
Ni24 -0.00138 0.00048 -0.00112
In1 0.00119 -0.00126 0.00078
In2 0.00067 0.00182 -0.00020
In3 0.00015 -0.00340 0.00018
In4 -0.00015 -0.00192 -0.00503
In5 0.00017 0.00139 -0.00147
In6 0.00006 0.00293 0.00237
In7 0.00050 0.00192 0.00431
In8 0.00076 -0.00018 -0.00280
In9 -0.00022 0.00046 0.00223
In10 0.00102 0.00120 -0.00463
In11 -0.00130 -0.00054 -0.00040
In12 0.00026 0.00008 -0.00145
In13 -0.00102 -0.00125 -0.00268
In14 0.00048 0.00283 0.00363
In15 -0.00005 -0.00003 0.00224
In16 0.00025 0.00082 -0.00229

Ni13 moved by -0.00337 0.01462 -0.00001
Si1 0.00756 0.00938 -0.00373
Si2 -0.00102 0.00134 -0.00393
Si3 0.00061 -0.00052 -0.00222
Si4 -0.02953 0.02203 -0.00139
Si5 0.00597 0.00293 -0.00182
Si6 -0.00076 0.00193 0.00083
Si7 0.00176 -0.00205 0.00105
Si8 -0.00219 0.00098 0.00317
Si9 0.00112 0.00208 0.00331
Si10 0.00071 0.00049 0.00179
Si11 0.00048 -0.00105 0.00132
Si12 0.00169 -0.00207 -0.00268
Si13 0.00600 0.00659 0.01029
Si14 -0.00133 0.00093 -0.00472
Si15 0.00117 -0.00187 -0.00200
Si16 -0.02103 0.01446 0.00254
Si17 0.00648 0.04375 0.01668
Si18 -0.00099 0.00150 0.00002
Si19 0.00137 -0.00075 0.00126
Si20 -0.00036 0.00182 0.00245
Si21 0.00013 -0.00061 0.00304
Si22 -0.00047 -0.00117 0.00111
Si23 -0.00038 0.00035 0.00007
Si24 -0.00051 -0.00008 -0.00503
Ni1 0.01164 0.00210 0.00046
Ni2 0.00082 -0.00032 0.00153
Ni3 -0.00258 0.00048 -0.00265
Ni4 -0.00586 -0.00294 -0.02362
Ni5 0.00034 0.00062 -0.00131
Ni6 0.00029 -0.00902 0.00040
Ni7 -0.00075 -0.00005 0.00210
Ni8 -0.00004 -0.00328 -0.00194
Ni9 0.00051 -0.00044 0.00041
Ni10 0.00013 -0.00141 -0.00037
Ni11 0.00059 -0.00030 0.00334
Ni12 -0.00068 0.00133 -0.00054
Ni13 0.03336 -0.13746 0.02208
Ni14 0.00046 0.00042 0.00046
Ni15 -0.00524 -0.00178 0.00687
Ni16 -0.00210 0.00058 -0.00097
Ni17 0.00104 -0.00102 -0.00029
Ni18 -0.00407 0.04986 -0.01490
Ni19 -0.00012 -0.00025 0.00006
Ni20 0.00017 0.00045 -0.00544
Ni21 -0.00067 0.00093 0.00024
Ni22 -0.00185 0.00049 0.00014
Ni23 0.00099 0.00066 -0.00121
Ni24 -0.00139 0.00050 -0.00115
In1 0.00017 -0.00009 0.00206
In2 -0.00125 -0.00075 -0.00030
In3 0.00016 -0.00340 0.00016
In4 -0.00008 -0.00183 -0.00502
In5 0.00013 0.00128 -0.00157
In6 0.00008 0.00297 0.00234
In7 0.00047 0.00194 0.00433
In8 0.00075 -0.00017 -0.00284
In9 0.00101 -0.00039 0.00094
In10 -0.00162 -0.00198 -0.00455
In11 -0.00133 -0.00057 -0.00034
In12 0.00023 0.00006 -0.00146
In13 -0.00087 -0.00124 -0.00263
In14 0.00046 0.00282 0.00371
In15 -0.00005 -0.00005 0.00223
In16 0.00028 0.00081 -0.00218

Ni13 moved by 0.00337 -0.01462 0.00001
Si1 -0.00571 -0.01143 0.00709
Si2 -0.00078 0.00129 -0.00389
Si3 0.00038 -0.00059 -0.00177
Si4 0.02942 -0.02187 0.00150
Si5 -0.00432 -0.00496 0.00430
Si6 -0.00126 0.00031 -0.00030
Si7 0.00177 -0.00210 0.00110
Si8 -0.00005 0.00203 0.00346
Si9 0.00115 -0.00069 0.00206
Si10 0.00076 0.00052 0.00188
Si11 0.00048 -0.00110 0.00159
Si12 0.00195 -0.00100 -0.00122
Si13 -0.00367 -0.00762 -0.00618
Si14 -0.00178 0.00087 -0.00511
Si15 0.00163 -0.00194 -0.00174
Si16 0.01823 -0.01169 -0.00203
Si17 -0.00759 -0.04673 -0.01467
Si18 -0.00029 0.00161 0.00140
Si19 0.00130 -0.00068 0.00125
Si20 -0.00355 0.00005 0.00302
Si21 -0.00044 -0.00163 0.00265
Si22 -0.00047 -0.00132 0.00123
Si23 -0.00040 0.00050 0.00001
Si24 -0.00029 -0.00103 -0.00389
Ni1 -0.01220 -0.00098 0.00000
Ni2 0.00121 -0.00060 0.00136
Ni3 0.00269 0.00145 -0.00121
Ni4 0.00669 0.00396 0.02265
Ni5 0.00097 -0.00106 -0.00069
Ni6 -0.00076 0.00912 0.00132
Ni7 -0.00086 -0.00007 0.00206
Ni8 -0.00136 -0.00141 -0.00659
Ni9 0.00055 -0.00041 0.00022
Ni10 0.00008 -0.00130 -0.00036
Ni11 0.00067 -0.00023 0.00330
Ni12 -0.00078 0.00135 -0.00054
Ni13 -0.03493 0.13802 -0.01910
Ni14 0.00090 0.00075 0.00075
Ni15 0.00506 0.00191 -0.01222
Ni16 0.00310 -0.00064 0.00080
Ni17 0.00023 0.00028 -0.00214
Ni18 0.00264 -0.04795 0.01450
Ni19 -0.00007 -0.00028 -0.00039
Ni20 -0.00060 0.00126 -0.00108
Ni21 -0.00069 0.00090 0.00071
Ni22 -0.00186 0.00012 -0.00004
Ni23 0.00053 0.00078 -0.00254
Ni24 -0.00128 0.00036 -0.00118
In1 0.00099 -0.00106 0.00163
In2 0.00124 0.00106 0.00215
In3 0.00008 -0.00352 0.00009
In4 -0.00011 -0.00178 -0.00483
In5 0.00010 0.00150 -0.00156
In6 0.00006 0.00298 0.00235
In7 0.00051 0.00197 0.00445
In8 0.00071 -0.00008 -0.00291
In9 -0.00034 0.00060 0.00291
In10 0.00187 0.00058 0.00580
In11 -0.00138 -0.00059 -0.00043
In12 0.00029 0.00002 -0.00155
In13 -0.00100 -0.00118 -0.00271
In14 0.00041 0.00274 0.00350
In15 -0.00005 -0.00007 0.00224
In16 0.00023 0.00070 -0.00247

Ni13 moved by -0.00113 -0.00077 0.01494
Si1 -0.01052 -0.01677 0.01398
Si2 -0.00096 0.00131 -0.00447
Si3 0.00068 -0.00007 -0.00244
Si4 0.00322 -0.00231 0.00645
Si5 -0.02268 -0.00725 0.01247
Si6 -0.00016 0.00037 0.00193
Si7 0.00164 -0.00203 0.00113
Si8 -0.00164 0.00203 0.00536
Si9 0.00166 0.00057 0.00382
Si10 0.00070 0.00047 0.00154
Si11 0.00055 -0.00101 0.00167
Si12 0.00264 -0.00088 -0.00129
Si13 0.01031 0.00931 0.01237
Si14 -0.00131 0.00069 -0.00591
Si15 0.00088 -0.00217 -0.00234
Si16 -0.00646 0.00610 0.00205
Si17 -0.00154 0.01391 0.00911
Si18 -0.00138 0.00221 -0.00323
Si19 0.00144 -0.00082 0.00106
Si20 -0.00234 0.00120 0.00440
Si21 -0.00007 -0.00061 0.00394
Si22 -0.00047 -0.00115 0.00096
Si23 -0.00031 0.00038 0.00027
Si24 -0.00114 -0.00143 -0.00413
Ni1 -0.00095 0.00052 -0.00247
Ni2 0.00099 -0.00025 0.00351
Ni3 0.00274 -0.00010 -0.00228
Ni4 0.02037 -0.01670 0.04905
Ni5 0.00052 -0.00021 0.00238
Ni6 0.00990 0.00117 -0.00296
Ni7 -0.00079 -0.00008 0.00192
Ni8 -0.00310 -0.00050 -0.00972
Ni9 0.00069 -0.00042 0.00032
Ni10 -0.00024 -0.00149 -0.00016
Ni11 0.00062 -0.00032 0.00307
Ni12 -0.00088 0.00151 -0.00029
Ni13 -0.00150 0.02556 -0.14672
Ni14 0.00054 0.00048 0.00283
Ni15 -0.00879 0.00612 0.01831
Ni16 -0.00081 0.00136 -0.00048
Ni17 0.00000 0.00020 -0.00577
Ni18 0.00221 -0.01721 -0.00125
Ni19 -0.00005 -0.00032 -0.00042
Ni20 0.00222 -0.00109 -0.00724
Ni21 -0.00060 0.00077 0.00072
Ni22 -0.00172 0.00061 0.00029
Ni23 0.00049 0.00051 -0.00124
Ni24 -0.00139 0.00041 -0.00092
In1 0.00078 -0.00251 0.00301
In2 -0.00090 0.00118 0.00042
In3 0.00007 -0.00362 0.00008
In4 0.00001 -0.00188 -0.00484
In5 -0.00033 0.00163 -0.00149
In6 -0.00009 0.00303 0.00255
In7 0.00056 0.00200 0.00460
In8 0.00107 0.00006 -0.00271
In9 0.00205 0.00029 0.00319
In10 0.00470 -0.00387 0.03721
In11 -0.00132 -0.00050 -0.00039
In12 0.00034 -0.00007 -0.00143
In13 -0.00087 -0.00142 -0.00271
In14 0.00047 0.00279 0.00366
In15 -0.00002 -0.00008 0.00224
In16 0.00029 0.00042 -0.00256

Ni13 moved by 0.00113 0.00077 -0.01494
Si1 0.01172 0.01409 -0.01019
Si2 -0.00087 0.00133 -0.00332
Si3 0.00033 -0.00101 -0.00158
Si4 -0.00564 0.00406 -0.00678
Si5 0.02514 0.00561 -0.01014
Si6 -0.00184 0.00186 -0.00138
Si7 0.00190 -0.00213 0.00103
Si8 -0.00059 0.00094 0.00138
Si9 0.00062 0.00084 0.00154
Si10 0.00076 0.00053 0.00213
Si11 0.00042 -0.00113 0.00124
Si12 0.00101 -0.00219 -0.00260
Si13 -0.00793 -0.01021 -0.00837
Si14 -0.00178 0.00110 -0.00392
Si15 0.00190 -0.00167 -0.00141
Si16 0.00556 -0.00472 -0.00173
Si17 0.00113 -0.01439 -0.00583
Si18 0.00005 0.00095 0.00469
Si19 0.00124 -0.00061 0.00146
Si20 -0.00156 0.00069 0.00107
Si21 -0.00025 -0.00164 0.00184
Si22 -0.00047 -0.00133 0.00138
Si23 -0.00046 0.00047 -0.00019
Si24 0.00032 0.00030 -0.00481
Ni1 0.00053 0.00062 0.00294
Ni2 0.00105 -0.00066 -0.00068
Ni3 -0.00263 0.00204 -0.00155
Ni4 -0.01832 0.01652 -0.04766
Ni5 0.00081 -0.00026 -0.00432
Ni6 -0.01065 -0.00103 0.00475
Ni7 -0.00082 -0.00003 0.00224
Ni8 0.00163 -0.00414 0.00113
Ni9 0.00037 -0.00043 0.00030
Ni10 0.00044 -0.00123 -0.00059
Ni11 0.00064 -0.00020 0.00355
Ni12 -0.00059 0.00118 -0.00079
Ni13 -0.00040 -0.02532 0.14715
Ni14 0.00083 0.00068 -0.00167
Ni15 0.00795 -0.00537 -0.02249
Ni16 0.00183 -0.00140 0.00031
Ni17 0.00126 -0.00093 0.00341
Ni18 -0.00388 0.01708 0.00215
Ni19 -0.00014 -0.00022 0.00008
Ni20 -0.00258 0.00274 0.00059
Ni21 -0.00076 0.00107 0.00022
Ni22 -0.00199 0.00001 -0.00022
Ni23 0.00105 0.00092 -0.00251
Ni24 -0.00128 0.00044 -0.00140
In1 0.00046 0.00134 0.00061
In2 0.00085 -0.00089 0.00143
In3 0.00017 -0.00330 0.00017
In4 -0.00020 -0.00172 -0.00500
In5 0.00055 0.00116 -0.00164
In6 0.00023 0.00293 0.00215
In7 0.00042 0.00191 0.00420
In8 0.00040 -0.00030 -0.00305
In9 -0.00133 -0.00013 0.00058
In10 -0.00494 0.00288 -0.03902
In11 -0.00139 -0.00065 -0.00039
In12 0.00018 0.00015 -0.00157
In13 -0.00100 -0.00100 -0.00262
In14 0.00041 0.00277 0.00355
In15 -0.00007 -0.00005 0.00222
In16 0.00023 0.00109 -0.00210

Ni14 moved by 0.01500 0.00000 0.00006
Si1 0.00102 -0.00103 0.00166
Si2 0.00534 0.00909 -0.01297
Si3 0.02969 -0.02551 -0.00008
Si4 -0.00099 0.00050 -0.00001
Si5 0.00164 -0.00047 0.00085
Si6 0.04403 0.01940 -0.01605
Si7 0.00217 -0.00033 0.00173
Si8 -0.00105 0.00156 0.00331
Si9 0.00117 0.00070 0.00272
Si10 0.00184 0.00046 0.00168
Si11 0.00065 -0.00087 0.00171
Si12 0.00188 -0.00154 -0.00192
Si13 0.00097 -0.00061 0.00163
Si14 0.00684 0.00860 0.00027
Si15 0.01666 -0.01690 -0.00387
Si16 -0.00055 0.00092 0.00051
Si17 -0.00015 -0.00052 0.00220
Si18 0.00224 0.00698 0.00362
Si19 0.00119 -0.00192 0.00136
Si20 -0.00202 0.00094 0.00267
Si21 -0.00014 -0.00113 0.00291
Si22 -0.00019 -0.00083 0.00125
Si23 -0.00076 0.00029 0.00068
Si24 -0.00040 -0.00059 -0.00449
Ni1 -0.00028 0.00037 0.00031
Ni2 -0.00029 0.01177 0.00083
Ni3 0.00016 0.00097 -0.00180
Ni4 0.00054 0.00044 -0.00061
Ni5 0.05072 0.00797 0.01360
Ni6 0.00041 -0.00015 0.00114
Ni7 -0.00174 0.00021 -0.00005
Ni8 -0.00071 -0.00231 -0.00442
Ni9 0.00090 -0.00303 0.00110
Ni10 -0.00325 -0.00741 0.01856
Ni11 0.00071 -0.00026 0.00344
Ni12 -0.00081 0.00152 -0.00115
Ni13 -0.00050 -0.00002 0.00088
Ni14 -0.14478 0.00174 -0.01249
Ni15 -0.00004 0.00006 -0.00283
Ni16 0.00044 -0.00003 -0.00010
Ni17 -0.00828 -0.00215 -0.00091
Ni18 -0.00154 0.00015 -0.00056
Ni19 -0.00042 -0.00017 0.00202
Ni20 -0.00024 0.00086 -0.00312
Ni21 -0.00060 -0.00509 -0.01157
Ni22 -0.00034 -0.00248 0.00084
Ni23 0.00081 0.00070 -0.00194
Ni24 -0.00125 0.00061 -0.00134
In1 0.00000 -0.00217 0.00302
In2 -0.00076 0.00075 0.00193
In3 0.00012 -0.00343 0.00013
In4 -0.00016 -0.00184 -0.00500
In5 0.00008 0.00141 -0.00155
In6 0.00007 0.00301 0.00226
In7 0.00048 0.00196 0.00432
In8 0.00077 -0.00010 -0.00289
In9 -0.00055 -0.00190 0.00730
In10 0.00060 -0.00091 0.00030
In11 -0.00135 -0.00066 -0.00045
In12 0.00025 0.00002 -0.00148
In13 -0.00093 -0.00121 -0.00268
In14 0.00048 0.00280 0.00362
In15 0.00002 -0.00001 0.00230
In16 0.00021 0.00077 -0.00235

Ni14 moved by -0.01500 0.00000 -0.00006
Si1 0.00101 -0.00085 0.00151
Si2 -0.00663 -0.00597 0.00462
Si3 -0.03058 0.02619 -0.00422
Si4 -0.00115 0.00104 -0.00015
Si5 0.00000 -0.00147 0.00167
Si6 -0.04872 -0.01854 0.01799
Si7 0.00137 -0.00381 0.00033
Si8 -0.00119 0.00144 0.00334
Si9 0.00110 0.00069 0.00265
Si10 -0.00037 0.00055 0.00200
Si11 0.00031 -0.00128 0.00122
Si12 0.00176 -0.00153 -0.00199
Si13 0.00100 -0.00098 0.00196
Si14 -0.01009 -0.00700 -0.01029
Si15 -0.01245 0.01186 0.00008
Si16 -0.00059 0.00064 -0.00009
Si17 -0.00026 0.00027 0.00109
Si18 -0.00358 -0.00389 -0.00217
Si19 0.00150 0.00050 0.00116
Si20 -0.00189 0.00092 0.00269
Si21 -0.00018 -0.00111 0.00278
Si22 -0.00076 -0.00166 0.00109
Si23 -0.00001 0.00056 -0.00061
Si24 -0.00041 -0.00052 -0.00442
Ni1 -0.00013 0.00080 0.00022
Ni2 0.00231 -0.01283 0.00211
Ni3 0.00000 0.00091 -0.00211
Ni4 0.00032 0.00031 -0.00039
Ni5 -0.04727 -0.00771 -0.01441
Ni6 -0.00124 0.00025 0.00056
Ni7 0.00011 -0.00031 0.00420
Ni8 -0.00068 -0.00238 -0.00414
Ni9 0.00023 0.00215 -0.00055
Ni10 0.00368 0.00470 -0.01921
Ni11 0.00056 -0.00026 0.00318
Ni12 -0.00066 0.00118 0.00007
Ni13 -0.00093 0.00033 0.00114
Ni14 0.14681 -0.00082 0.01262
Ni15 -0.00009 0.00012 -0.00267
Ni16 0.00060 -0.00002 -0.00016
Ni17 0.00944 0.00176 -0.00153
Ni18 -0.00008 -0.00048 0.00137
Ni19 0.00022 -0.00037 -0.00234
Ni20 -0.00019 0.00086 -0.00341
Ni21 -0.00080 0.00682 0.01230
Ni22 -0.00338 0.00306 -0.00084
Ni23 0.00070 0.00076 -0.00181
Ni24 -0.00143 0.00024 -0.00100
In1 0.00117 0.00104 0.00070
In2 0.00069 -0.00049 -0.00007
In3 0.00012 -0.00349 0.00011
In4 -0.00002 -0.00177 -0.00485
In5 0.00015 0.00137 -0.00158
In6 0.00007 0.00294 0.00243
In7 0.00050 0.00195 0.00446
In8 0.00070 -0.00016 -0.00286
In9 0.00116 0.00212 -0.00358
In10 -0.00037 -0.00039 0.00083
In11 -0.00136 -0.00049 -0.00033
In12 0.00027 0.00005 -0.00153
In13 -0.00094 -0.00121 -0.00266
In14 0.00040 0.00276 0.00359
In15 -0.00012 -0.00011 0.00217
In16 0.00031 0.00074 -0.00230

Ni14 moved by -0.00337 0.01462 -0.00001
Si1 0.00094 -0.00096 0.00153
Si2 0.00482 0.01130 -0.00907
Si3 -0.03266 0.02379 -0.00425
Si4 -0.00092 0.00081 -0.00034
Si5 0.00113 -0.00004 0.00166
Si6 0.00383 0.00528 -0.00270
Si7 0.00068 -0.00256 0.00101
Si8 -0.00110 0.00156 0.00332
Si9 0.00112 0.00068 0.00261
Si10 0.00050 0.00162 0.00206
Si11 0.00052 -0.00150 0.00083
Si12 0.00178 -0.00147 -0.00201
Si13 0.00117 -0.00076 0.00195
Si14 0.00452 0.00858 0.00398
Si15 -0.01518 0.00842 -0.00001
Si16 -0.00084 0.00081 0.00012
Si17 -0.00062 -0.00013 0.00099
Si18 0.00753 0.05183 0.01846
Si19 0.00289 0.00002 0.00054
Si20 -0.00193 0.00090 0.00268
Si21 -0.00019 -0.00110 0.00280
Si22 -0.00019 -0.00087 0.00111
Si23 -0.00023 0.00061 -0.00025
Si24 -0.00041 -0.00059 -0.00442
Ni1 -0.00043 0.00077 0.00040
Ni2 0.01334 0.00119 0.00218
Ni3 0.00006 0.00093 -0.00188
Ni4 0.00046 0.00031 -0.00055
Ni5 0.00062 -0.00934 -0.00131
Ni6 -0.00081 0.00079 0.00059
Ni7 -0.00034 -0.00092 0.00419
Ni8 -0.00069 -0.00234 -0.00436
Ni9 -0.00198 -0.00070 -0.00053
Ni10 -0.00505 -0.00613 -0.01932
Ni11 0.00063 -0.00021 0.00318
Ni12 -0.00064 0.00147 -0.00039
Ni13 -0.00090 0.00000 0.00093
Ni14 0.03485 -0.14043 0.01192
Ni15 -0.00005 0.00015 -0.00292
Ni16 0.00055 0.00011 0.00000
Ni17 -0.00273 0.04733 -0.01431
Ni18 -0.00033 -0.00081 0.00139
Ni19 0.00006 -0.00051 -0.00237
Ni20 -0.00019 0.00082 -0.00316
Ni21 -0.00656 -0.00030 0.01228
Ni22 -0.00492 0.00103 -0.00075
Ni23 0.00073 0.00077 -0.00176
Ni24 -0.00113 0.00036 -0.00054
In1 -0.00088 -0.00154 0.00074
In2 -0.00043 0.00055 0.00123
In3 0.00008 -0.00345 0.00007
In4 -0.00006 -0.00177 -0.00488
In5 0.00007 0.00139 -0.00159
In6 0.00009 0.00301 0.00239
In7 0.00049 0.00193 0.00441
In8 0.00075 -0.00012 -0.00285
In9 -0.00139 -0.00121 -0.00353
In10 0.00087 -0.00119 -0.00049
In11 -0.00138 -0.00049 -0.00027
In12 0.00032 0.00005 -0.00148
In13 -0.00093 -0.00122 -0.00273
In14 0.00045 0.00278 0.00365
In15 -0.00004 -0.00003 0.00212
In16 0.00034 0.00073 -0.00230

Ni14 moved by 0.00337 -0.01462 0.00001
Si1 0.00109 -0.00091 0.00164
Si2 -0.00645 -0.00849 0.00107
Si3 0.03149 -0.02346 -0.00005
Si4 -0.00123 0.00074 0.00017
Si5 0.00052 -0.00190 0.00085
Si6 -0.00586 -0.00295 0.00327
Si7 0.00285 -0.00160 0.00117
Si8 -0.00114 0.00144 0.00333
Si9 0.00114 0.00071 0.00275
Si10 0.00097 -0.00062 0.00162
Si11 0.00044 -0.00066 0.00208
Si12 0.00187 -0.00160 -0.00190
Si13 0.00081 -0.00082 0.00163
Si14 -0.00801 -0.00739 -0.01437
Si15 0.01949 -0.01333 -0.00378
Si16 -0.00030 0.00075 0.00030
Si17 0.00022 -0.00011 0.00230
Si18 -0.00807 -0.04585 -0.01564
Si19 -0.00022 -0.00146 0.00187
Si20 -0.00197 0.00096 0.00268
Si21 -0.00013 -0.00114 0.00290
Si22 -0.00075 -0.00161 0.00124
Si23 -0.00054 0.00023 0.00034
Si24 -0.00040 -0.00052 -0.00448
Ni1 0.00002 0.00041 0.00012
Ni2 -0.01117 -0.00206 0.00077
Ni3 0.00010 0.00096 -0.00203
Ni4 0.00040 0.00044 -0.00044
Ni5 0.00031 0.00891 -0.00070
Ni6 -0.00004 -0.00071 0.00111
Ni7 -0.00128 0.00082 -0.00004
Ni8 -0.00070 -0.00234 -0.00420
Ni9 0.00309 -0.00021 0.00108
Ni10 0.00530 0.00320 0.01868
Ni11 0.00063 -0.00031 0.00344
Ni12 -0.00081 0.00123 -0.00071
Ni13 -0.00052 0.00031 0.00110
Ni14 -0.03306 0.14103 -0.01174
Ni15 -0.00007 0.00004 -0.00257
Ni16 0.00049 -0.00016 -0.00026
Ni17 0.00379 -0.05032 0.01305
Ni18 -0.00129 0.00047 -0.00058
Ni19 -0.00025 -0.00002 0.00204
Ni20 -0.00024 0.00090 -0.00337
Ni21 0.00530 0.00220 -0.01154
Ni22 0.00122 -0.00040 0.00076
Ni23 0.00078 0.00068 -0.00198
Ni24 -0.00155 0.00050 -0.00179
In1 0.00200 0.00036 0.00298
In2 0.00036 -0.00027 0.00064
In3 0.00016 -0.00346 0.00017
In4 -0.00012 -0.00184 -0.00497
In5 0.00016 0.00139 -0.00154
In6 0.00006 0.00294 0.00231
In7 0.00049 0.00198 0.00437
In8 0.00071 -0.00013 -0.00290
In9 0.00207 0.00153 0.00724
In10 -0.00063 -0.00010 0.00161
In11 -0.00134 -0.00066 -0.00051
In12 0.00020 0.00002 -0.00153
In13 -0.00094 -0.00120 -0.00261
In14 0.00043 0.00278 0.00355
In15 -0.00006 -0.00009 0.00235
In16 0.00017 0.00078 -0.00236

Ni14 moved by -0.00113 -0.00077 0.01494
Si1 0.00102 -0.00091 0.00084
Si2 -0.01031 -0.01261 0.00767
Si3 0.00506 -0.00390 0.00425
Si4 -0.00099 0.00121 -0.00064
Si5 0.00149 -0.00166 0.00287
Si6 -0.02435 -0.00509 0.01123
Si7 0.00154 -0.00166 0.00278
Si8 -0.00127 0.00161 0.00361
Si9 0.00100 0.00071 0.00252
Si10 0.00101 0.00001 0.00293
Si11 0.00107 -0.00047 0.00187
Si12 0.00177 -0.00147 -0.00171
Si13 0.00120 -0.00101 0.00083
Si14 0.00822 0.01163 0.00535
Si15 -0.00464 0.00331 -0.00001
Si16 -0.00093 0.00057 -0.00039
Si17 -0.00088 0.00040 -0.00230
Si18 -0.00150 0.01753 0.00868
Si19 0.00075 -0.00073 0.00293
Si20 -0.00180 0.00080 0.00269
Si21 -0.00020 -0.00103 0.00264
Si22 -0.00079 -0.00090 0.00260
Si23 -0.00049 -0.00041 0.00065
Si24 -0.00023 -0.00060 -0.00419
Ni1 -0.00009 0.00079 0.00258
Ni2 -0.00032 -0.00097 -0.00097
Ni3 0.00015 0.00105 -0.00183
Ni4 0.00022 0.00016 -0.00030
Ni5 0.01100 0.00081 -0.00474
Ni6 -0.00063 0.00015 0.00434
Ni7 -0.00229 0.00143 -0.00326
Ni8 -0.00061 -0.00235 -0.00443
Ni9 0.00279 -0.00194 -0.00077
Ni10 0.01688 -0.01360 0.04379
Ni11 0.00083 -0.00059 0.00302
Ni12 -0.00105 0.00138 -0.00030
Ni13 -0.00091 0.00000 0.00329
Ni14 -0.00019 0.01729 -0.14431
Ni15 -0.00015 0.00002 -0.00262
Ni16 0.00074 0.00017 0.00017
Ni17 0.00372 -0.01706 -0.00323
Ni18 -0.00148 0.00046 -0.00422
Ni19 0.00172 -0.00178 -0.00366
Ni20 -0.00026 0.00082 -0.00352
Ni21 -0.00931 0.00827 0.02225
Ni22 -0.00315 0.00170 -0.00037
Ni23 0.00067 0.00080 -0.00174
Ni24 -0.00137 0.00072 -0.00093
In1 -0.00019 0.00042 0.00137
In2 -0.00002 -0.00172 0.00207
In3 0.00005 -0.00368 -0.00006
In4 -0.00017 -0.00175 -0.00483
In5 0.00019 0.00129 -0.00145
In6 0.00044 0.00313 0.00267
In7 -0.00008 0.00223 0.00439
In8 0.00067 -0.00012 -0.00275
In9 0.00569 -0.00390 0.04137
In10 0.00169 -0.00017 0.00186
In11 -0.00126 -0.00075 -0.00052
In12 0.00036 0.00017 -0.00140
In13 -0.00076 -0.00122 -0.00262
In14 0.00027 0.00245 0.00392
In15 0.00026 -0.00023 0.00239
In16 0.00021 0.00075 -0.00234

Ni14 moved by 0.00113 0.00077 -0.01494
Si1 0.00103 -0.00098 0.00230
Si2 0.00934 0.01605 -0.01614
Si3 -0.00377 0.00255 -0.00807
Si4 -0.00117 0.00031 0.00050
Si5 0.00013 -0.00027 -0.00037
Si6 0.02153 0.00704 -0.01048
Si7 0.00201 -0.00247 -0.00074
Si8 -0.00098 0.00139 0.00303
Si9 0.00127 0.00068 0.00286
Si10 0.00046 0.00099 0.00076
Si11 -0.00010 -0.00170 0.00105
Si12 0.00188 -0.00161 -0.00221
Si13 0.00076 -0.00057 0.00276
Si14 -0.01171 -0.01049 -0.01556
Si15 0.00721 -0.00694 -0.00364
Si16 -0.00020 0.00101 0.00082
Si17 0.00052 -0.00069 0.00554
Si18 0.00022 -0.01418 -0.00725
Si19 0.00191 -0.00071 -0.00053
Si20 -0.00212 0.00107 0.00267
Si21 -0.00011 -0.00121 0.00306
Si22 -0.00017 -0.00157 -0.00039
Si23 -0.00027 0.00125 -0.00057
Si24 -0.00057 -0.00052 -0.00473
Ni1 -0.00034 0.00038 -0.00200
Ni2 0.00236 0.00007 0.00389
Ni3 0.00002 0.00083 -0.00207
Ni4 0.00065 0.00061 -0.00068
Ni5 -0.00980 -0.00130 0.00265
Ni6 -0.00023 -0.00004 -0.00269
Ni7 0.00071 -0.00157 0.00751
Ni8 -0.00079 -0.00233 -0.00413
Ni9 -0.00165 0.00102 0.00133
Ni10 -0.01777 0.01168 -0.04680
Ni11 0.00043 0.00007 0.00355
Ni12 -0.00043 0.00134 -0.00077
Ni13 -0.00051 0.00033 -0.00120
Ni14 0.00186 -0.01581 0.14714
Ni15 0.00003 0.00016 -0.00287
Ni16 0.00029 -0.00023 -0.00041
Ni17 -0.00242 0.01615 0.00072
Ni18 -0.00013 -0.00080 0.00495
Ni19 -0.00198 0.00129 0.00348
Ni20 -0.00017 0.00091 -0.00300
Ni21 0.00872 -0.00710 -0.02270
Ni22 -0.00056 -0.00110 0.00037
Ni23 0.00083 0.00066 -0.00201
Ni24 -0.00133 0.00016 -0.00139
In1 0.00134 -0.00158 0.00236
In2 -0.00012 0.00201 -0.00012
In3 0.00020 -0.00323 0.00028
In4 -0.00001 -0.00186 -0.00502
In5 0.00003 0.00149 -0.00169
In6 -0.00031 0.00281 0.00203
In7 0.00108 0.00167 0.00440
In8 0.00080 -0.00013 -0.00299
In9 -0.00453 0.00378 -0.03461
In10 -0.00149 -0.00108 -0.00066
In11 -0.00146 -0.00040 -0.00026
In12 0.00016 -0.00010 -0.00161
In13 -0.00112 -0.00120 -0.00273
In14 0.00061 0.00312 0.00329
In15 -0.00037 0.00012 0.00206
In16 0.00030 0.00076 -0.00231

Ni15 moved by 0.01500 0.00000 0.00006
Si1 0.00095 0.00590 0.00536
Si2 -0.00093 0.00134 -0.00387
Si3 0.00049 -0.00055 -0.00205
Si4 0.00068 -0.00059 0.00079
Si5 0.00110 -0.00136 0.00174
Si6 -0.00086 0.00123 0.00010
Si7 0.00178 -0.00209 0.00102
Si8 0.04321 0.01588 -0.00811
Si9 0.00297 -0.00012 0.00379
Si10 0.00074 0.00051 0.00172
Si11 0.00049 -0.00108 0.00138
Si12 0.00295 -0.00229 -0.00159
Si13 0.04479 0.01586 -0.00992
Si14 -0.00158 0.00096 -0.00488
Si15 0.00134 -0.00199 -0.00187
Si16 0.00560 -0.00242 0.01304
Si17 0.00006 -0.00152 0.00054
Si18 -0.00055 0.00154 0.00076
Si19 0.00136 -0.00069 0.00116
Si20 -0.00177 0.00827 0.00615
Si21 0.00764 -0.00566 0.01864
Si22 -0.00048 -0.00127 0.00107
Si23 -0.00049 0.00044 0.00008
Si24 -0.00073 -0.00129 -0.00574
Ni1 -0.00007 -0.00174 0.00212
Ni2 0.00105 -0.00048 0.00154
Ni3 0.00224 0.01695 -0.00257
Ni4 0.05209 -0.05449 -0.00450
Ni5 0.00071 -0.00014 -0.00103
Ni6 0.00000 0.00085 0.00400
Ni7 -0.00088 -0.00004 0.00235
Ni8 -0.00016 -0.00409 -0.00262
Ni9 0.00059 -0.00050 0.00023
Ni10 0.00011 -0.00133 -0.00022
Ni11 0.00068 -0.00022 0.00341
Ni12 -0.00074 0.00138 -0.00045
Ni13 -0.00050 -0.00511 -0.00767
Ni14 0.00071 0.00060 0.00052
Ni15 -0.21132 0.07498 0.00539
Ni16 0.04578 -0.05286 -0.00169
Ni17 0.00056 -0.00037 -0.00089
Ni18 -0.00027 0.00009 -0.00110
Ni19 -0.00009 -0.00024 0.00001
Ni20 0.00151 -0.00736 -0.01796
Ni21 -0.00060 0.00083 0.00044
Ni22 -0.00192 0.00038 0.00013
Ni23 0.00154 0.00185 0.00119
Ni24 -0.00133 0.00041 -0.00107
In1 0.00042 -0.00060 0.00216
In2 0.00002 0.00019 0.00113
In3 0.00008 -0.00356 0.00029
In4 -0.00011 -0.00189 -0.00511
In5 0.00000 0.00170 -0.00156
In6 0.00001 0.00303 0.00235
In7 0.00056 0.00199 0.00430
In8 0.00107 -0.00012 -0.00279
In9 0.00033 0.00031 0.00209
In10 0.00036 -0.00088 0.00016
In11 -0.00122 -0.00045 -0.00040
In12 0.00033 -0.00011 -0.00170
In13 -0.00073 -0.00155 -0.00350
In14 0.00042 0.00288 0.00361
In15 -0.00005 -0.00004 0.00218
In16 0.00009 0.00074 -0.00211

Ni15 moved by -0.01500 0.00000 -0.00006
Si1 0.00113 -0.00765 -0.00223
Si2 -0.00087 0.00128 -0.00395
Si3 0.00050 -0.00055 -0.00196
Si4 -0.00284 0.00212 -0.00095
Si5 0.00055 -0.00062 0.00068
Si6 -0.00116 0.00103 0.00044
Si7 0.00174 -0.00206 0.00114
Si8 -0.04901 -0.01423 0.01604
Si9 -0.00066 0.00153 0.00156
Si10 0.00073 0.00049 0.00196
Si11 0.00047 -0.00107 0.00152
Si12 0.00073 -0.00077 -0.00222
Si13 -0.03967 -0.01598 0.01240
Si14 -0.00153 0.00084 -0.00496
Si15 0.00146 -0.00182 -0.00188
Si16 -0.00671 0.00398 -0.01291
Si17 -0.00050 0.00131 0.00271
Si18 -0.00072 0.00156 0.00066
Si19 0.00131 -0.00073 0.00134
Si20 -0.00219 -0.00652 -0.00076
Si21 -0.00805 0.00340 -0.01260
Si22 -0.00045 -0.00122 0.00127
Si23 -0.00028 0.00041 -0.00001
Si24 -0.00008 0.00014 -0.00316
Ni1 -0.00026 0.00283 -0.00156
Ni2 0.00098 -0.00043 0.00135
Ni3 -0.00202 -0.01498 -0.00137
Ni4 -0.04924 0.05284 0.00353
Ni5 0.00058 -0.00031 -0.00095
Ni6 -0.00083 -0.00076 -0.00230
Ni7 -0.00073 -0.00007 0.00183
Ni8 -0.00138 -0.00057 -0.00601
Ni9 0.00048 -0.00035 0.00040
Ni10 0.00010 -0.00138 -0.00050
Ni11 0.00058 -0.00030 0.00321
Ni12 -0.00072 0.00131 -0.00063
Ni13 -0.00092 0.00531 0.00948
Ni14 0.00066 0.00057 0.00069
Ni15 0.21140 -0.07481 -0.01098
Ni16 -0.04657 0.05510 0.00131
Ni17 0.00072 -0.00038 -0.00151
Ni18 -0.00136 -0.00043 0.00194
Ni19 -0.00010 -0.00030 -0.00033
Ni20 -0.00186 0.00923 0.01166
Ni21 -0.00076 0.00101 0.00052
Ni22 -0.00180 0.00023 -0.00002
Ni23 -0.00002 -0.00041 -0.00495
Ni24 -0.00135 0.00045 -0.00125
In1 0.00074 -0.00055 0.00156
In2 -0.00008 0.00011 0.00071
In3 0.00016 -0.00336 -0.00005
In4 -0.00007 -0.00171 -0.00475
In5 0.00023 0.00109 -0.00157
In6 0.00013 0.00292 0.00236
In7 0.00042 0.00193 0.00449
In8 0.00040 -0.00012 -0.00295
In9 0.00036 -0.00009 0.00176
In10 -0.00013 -0.00044 0.00093
In11 -0.00149 -0.00069 -0.00039
In12 0.00020 0.00018 -0.00132
In13 -0.00115 -0.00088 -0.00183
In14 0.00045 0.00268 0.00360
In15 -0.00005 -0.00008 0.00229
In16 0.00041 0.00077 -0.00255

Ni15 moved by -0.00337 0.01462 -0.00001
Si1 0.00861 0.05251 0.01689
Si2 -0.00089 0.00132 -0.00391
Si3 0.00043 -0.00066 -0.00203
Si4 -0.00267 0.00206 -0.00093
Si5 -0.00078 -0.00122 0.00228
Si6 -0.00099 0.00128 0.00045
Si7 0.00182 -0.00209 0.00111
Si8 0.00266 0.00295 -0.00019
Si9 -0.00054 0.00150 0.00153
Si10 0.00070 0.00055 0.00195
Si11 0.00050 -0.00113 0.00151
Si12 0.00041 -0.00155 -0.00065
Si13 0.00559 0.00100 -0.00106
Si14 -0.00156 0.00091 -0.00495
Si15 0.00142 -0.00193 -0.00182
Si16 -0.00483 0.00625 -0.01337
Si17 -0.00084 -0.00008 0.00147
Si18 -0.00071 0.00162 0.00066
Si19 0.00140 -0.00072 0.00125
Si20 0.00642 0.04938 0.01591
Si21 -0.00532 0.00543 -0.00961
Si22 -0.00044 -0.00123 0.00125
Si23 -0.00034 0.00046 0.00007
Si24 -0.00130 0.00012 -0.00599
Ni1 -0.00280 0.00014 -0.00221
Ni2 0.00108 -0.00045 0.00155
Ni3 0.01437 0.00673 -0.00101
Ni4 -0.06189 0.03766 0.00343
Ni5 0.00073 -0.00015 -0.00097
Ni6 -0.00027 0.00063 0.00241
Ni7 -0.00078 -0.00010 0.00199
Ni8 -0.00230 -0.00263 -0.00626
Ni9 0.00045 -0.00038 0.00040
Ni10 0.00012 -0.00137 -0.00047
Ni11 0.00062 -0.00029 0.00331
Ni12 -0.00072 0.00131 -0.00073
Ni13 -0.00537 -0.00154 0.00801
Ni14 0.00065 0.00063 0.00057
Ni15 0.12055 -0.20419 -0.02129
Ni16 -0.06424 0.04295 0.00195
Ni17 0.00067 -0.00041 -0.00149
Ni18 -0.00009 0.00040 -0.00256
Ni19 -0.00010 -0.00028 -0.00036
Ni20 -0.00796 -0.00112 0.01072
Ni21 -0.00078 0.00094 0.00051
Ni22 -0.00182 0.00026 -0.00003
Ni23 0.00132 0.00190 -0.00049
Ni24 -0.00134 0.00045 -0.00124
In1 0.00080 -0.00054 0.00180
In2 0.00000 0.00026 0.00083
In3 0.00011 -0.00345 0.00006
In4 -0.00013 -0.00177 -0.00487
In5 0.00050 0.00132 -0.00148
In6 0.00014 0.00291 0.00246
In7 0.00047 0.00198 0.00442
In8 0.00052 0.00004 -0.00319
In9 0.00044 -0.00002 0.00169
In10 -0.00008 -0.00042 0.00110
In11 -0.00147 -0.00051 -0.00035
In12 0.00016 0.00002 -0.00152
In13 -0.00109 -0.00123 -0.00208
In14 0.00047 0.00276 0.00363
In15 -0.00006 -0.00010 0.00222
In16 0.00037 0.00090 -0.00224

Ni15 moved by 0.00337 -0.01462 0.00001
Si1 -0.00734 -0.05834 -0.01530
Si2 -0.00091 0.00130 -0.00391
Si3 0.00056 -0.00044 -0.00198
Si4 0.00052 -0.00051 0.00076
Si5 0.00240 -0.00074 0.00020
Si6 -0.00104 0.00097 0.00009
Si7 0.00170 -0.00206 0.00105
Si8 -0.00486 0.00007 0.00694
Si9 0.00282 -0.00012 0.00382
Si10 0.00077 0.00046 0.00172
Si11 0.00046 -0.00102 0.00140
Si12 0.00328 -0.00150 -0.00323
Si13 -0.00368 -0.00260 0.00458
Si14 -0.00156 0.00089 -0.00489
Si15 0.00138 -0.00187 -0.00192
Si16 0.00371 -0.00465 0.01346
Si17 0.00043 -0.00016 0.00168
Si18 -0.00055 0.00148 0.00076
Si19 0.00128 -0.00070 0.00126
Si20 -0.00956 -0.04406 -0.00932
Si21 0.00498 -0.00768 0.01565
Si22 -0.00049 -0.00126 0.00110
Si23 -0.00044 0.00039 0.00000
Si24 0.00048 -0.00125 -0.00283
Ni1 0.00248 0.00095 0.00278
Ni2 0.00095 -0.00047 0.00134
Ni3 -0.01415 -0.00476 -0.00289
Ni4 0.06552 -0.03831 -0.00440
Ni5 0.00057 -0.00029 -0.00101
Ni6 -0.00056 -0.00054 -0.00064
Ni7 -0.00084 -0.00001 0.00218
Ni8 0.00079 -0.00201 -0.00239
Ni9 0.00062 -0.00047 0.00023
Ni10 0.00009 -0.00134 -0.00025
Ni11 0.00064 -0.00023 0.00332
Ni12 -0.00074 0.00138 -0.00035
Ni13 0.00401 0.00194 -0.00607
Ni14 0.00071 0.00053 0.00066
Ni15 -0.12048 0.20463 0.01617
Ni16 0.06235 -0.04140 -0.00231
Ni17 0.00060 -0.00035 -0.00091
Ni18 -0.00155 -0.00074 0.00336
Ni19 -0.00008 -0.00026 0.00003
Ni20 0.00743 0.00276 -0.01707
Ni21 -0.00058 0.00090 0.00045
Ni22 -0.00189 0.00035 0.00013
Ni23 0.00017 -0.00045 -0.00332
Ni24 -0.00133 0.00040 -0.00109
In1 0.00036 -0.00062 0.00191
In2 -0.00006 0.00004 0.00101
In3 0.00012 -0.00346 0.00018
In4 -0.00006 -0.00184 -0.00498
In5 -0.00027 0.00146 -0.00163
In6 0.00001 0.00304 0.00225
In7 0.00051 0.00193 0.00437
In8 0.00095 -0.00029 -0.00255
In9 0.00025 0.00024 0.00218
In10 0.00030 -0.00091 0.00000
In11 -0.00124 -0.00064 -0.00043
In12 0.00037 0.00005 -0.00150
In13 -0.00078 -0.00119 -0.00324
In14 0.00040 0.00280 0.00359
In15 -0.00004 -0.00002 0.00225
In16 0.00013 0.00061 -0.00241

Ni15 moved by -0.00113 -0.00077 0.01494
Si1 0.00533 0.01707 0.00812
Si2 -0.00085 0.00126 -0.00413
Si3 0.00047 -0.00055 -0.00211
Si4 -0.00156 0.00157 0.00049
Si5 -0.00047 -0.00107 0.00012
Si6 -0.00096 0.00115 0.00030
Si7 0.00175 -0.00204 0.00113
Si8 -0.01750 -0.00546 0.01167
Si9 0.00012 0.00026 0.00282
Si10 0.00080 0.00047 0.00189
Si11 0.00062 -0.00101 0.00155
Si12 0.00101 -0.00143 -0.00203
Si13 -0.01581 -0.00890 0.00818
Si14 -0.00140 0.00079 -0.00526
Si15 0.00131 -0.00184 -0.00197
Si16 0.01399 -0.01187 0.03990
Si17 -0.00061 0.00140 0.00071
Si18 -0.00053 0.00144 0.00072
Si19 0.00132 -0.00067 0.00130
Si20 0.00155 0.01484 0.00780
Si21 0.01539 -0.01453 0.04224
Si22 -0.00053 -0.00127 0.00119
Si23 -0.00051 0.00043 0.00005
Si24 0.00082 -0.00007 -0.00431
Ni1 0.00066 0.00021 -0.00011
Ni2 0.00118 -0.00029 0.00152
Ni3 -0.00158 -0.00032 -0.00669
Ni4 0.00017 0.00227 -0.01460
Ni5 0.00045 -0.00006 -0.00053
Ni6 0.00068 0.00136 0.00439
Ni7 -0.00071 -0.00007 0.00198
Ni8 -0.00089 -0.00327 -0.00470
Ni9 0.00047 -0.00038 0.00032
Ni10 0.00006 -0.00134 -0.00033
Ni11 0.00054 -0.00017 0.00339
Ni12 -0.00070 0.00128 -0.00064
Ni13 -0.01079 0.00768 0.02070
Ni14 0.00060 0.00038 0.00072
Ni15 0.02081 -0.01299 -0.13525
Ni16 0.00484 -0.00221 -0.01496
Ni17 0.00070 -0.00042 -0.00129
Ni18 -0.00175 -0.00141 0.00388
Ni19 -0.00008 -0.00032 -0.00024
Ni20 -0.01793 0.01634 0.02970
Ni21 -0.00067 0.00093 0.00060
Ni22 -0.00183 0.00030 0.00007
Ni23 0.00120 0.00141 0.00174
Ni24 -0.00131 0.00039 -0.00127
In1 0.00102 -0.00062 0.00194
In2 -0.00018 0.00019 0.00194
In3 0.00016 -0.00349 0.00000
In4 -0.00008 -0.00164 -0.00475
In5 0.00043 0.00158 -0.00142
In6 0.00003 0.00296 0.00228
In7 0.00056 0.00196 0.00444
In8 0.00066 -0.00056 -0.00265
In9 0.00052 -0.00032 0.00193
In10 0.00040 -0.00086 -0.00043
In11 -0.00140 -0.00054 -0.00023
In12 0.00008 0.00003 -0.00174
In13 -0.00096 -0.00107 -0.00361
In14 0.00047 0.00263 0.00337
In15 -0.00015 -0.00003 0.00213
In16 0.00065 0.00050 -0.00196

Ni15 moved by 0.00113 0.00077 -0.01494
Si1 -0.00327 -0.01905 -0.00485
Si2 -0.00094 0.00136 -0.00368
Si3 0.00051 -0.00056 -0.00190
Si4 -0.00060 0.00000 -0.00073
Si5 0.00211 -0.00089 0.00229
Si6 -0.00105 0.00109 0.00022
Si7 0.00177 -0.00210 0.00102
Si8 0.01486 0.00836 -0.00497
Si9 0.00219 0.00109 0.00257
Si10 0.00067 0.00053 0.00178
Si11 0.00034 -0.00114 0.00135
Si12 0.00266 -0.00161 -0.00179
Si13 0.01822 0.00744 -0.00461
Si14 -0.00171 0.00101 -0.00457
Si15 0.00148 -0.00196 -0.00177
Si16 -0.01649 0.01458 -0.04223
Si17 0.00019 -0.00164 0.00247
Si18 -0.00073 0.00167 0.00071
Si19 0.00135 -0.00075 0.00121
Si20 -0.00548 -0.01291 -0.00260
Si21 -0.01439 0.01116 -0.03392
Si22 -0.00040 -0.00122 0.00115
Si23 -0.00026 0.00042 0.00002
Si24 -0.00159 -0.00110 -0.00448
Ni1 -0.00101 0.00091 0.00067
Ni2 0.00084 -0.00063 0.00135
Ni3 0.00177 0.00225 0.00276
Ni4 0.00011 -0.00105 0.01367
Ni5 0.00086 -0.00039 -0.00143
Ni6 -0.00150 -0.00127 -0.00266
Ni7 -0.00090 -0.00004 0.00219
Ni8 -0.00061 -0.00139 -0.00389
Ni9 0.00060 -0.00047 0.00031
Ni10 0.00015 -0.00137 -0.00039
Ni11 0.00073 -0.00035 0.00325
Ni12 -0.00076 0.00140 -0.00044
Ni13 0.01021 -0.00803 -0.02000
Ni14 0.00076 0.00078 0.00049
Ni15 -0.02058 0.01293 0.12924
Ni16 -0.00327 0.00168 0.01480
Ni17 0.00057 -0.00033 -0.00109
Ni18 0.00015 0.00106 -0.00307
Ni19 -0.00011 -0.00022 -0.00009
Ni20 0.01635 -0.01363 -0.03444
Ni21 -0.00069 0.00091 0.00035
Ni22 -0.00187 0.00031 0.00003
Ni23 0.00026 0.00003 -0.00551
Ni24 -0.00136 0.00047 -0.00106
In1 0.00013 -0.00053 0.00178
In2 0.00011 0.00011 -0.00008
In3 0.00007 -0.00343 0.00024
In4 -0.00011 -0.00197 -0.00510
In5 -0.00019 0.00121 -0.00172
In6 0.00011 0.00299 0.00243
In7 0.00043 0.00195 0.00435
In8 0.00080 0.00031 -0.00308
In9 0.00017 0.00055 0.00194
In10 -0.00015 -0.00047 0.00155
In11 -0.00132 -0.00061 -0.00055
In12 0.00044 0.00004 -0.00127
In13 -0.00093 -0.00133 -0.00171
In14 0.00041 0.00293 0.00385
In15 0.00005 -0.00010 0.00233
In16 -0.00014 0.00101 -0.00270

Ni16 moved by 0.01500 0.00000 0.00006
Si1 0.00220 0.00214 -0.00042
Si2 -0.00083 0.00131 -0.00386
Si3 0.00045 -0.00069 -0.00205
Si4 -0.00029 -0.00026 -0.00132
Si5 0.00130 -0.00124 0.00276
Si6 -0.00124 0.00114 0.00036
Si7 0.00178 -0.00208 0.00110
Si8 -0.00001 0.00595 0.00038
Si9 0.00801 0.00053 -0.00008
Si10 0.00074 0.00048 0.00189
Si11 0.00047 -0.00100 0.00146
Si12 0.00271 -0.00056 -0.00414
Si13 0.03309 0.00859 0.00827
Si14 -0.00160 0.00096 -0.00492
Si15 0.00157 -0.00186 -0.00190
Si16 0.00971 -0.00098 -0.00832
Si17 0.00104 0.00011 -0.00030
Si18 -0.00037 0.00169 0.00067
Si19 0.00137 -0.00078 0.00124
Si20 0.03214 0.01053 0.01174
Si21 0.00129 -0.00191 0.00119
Si22 -0.00048 -0.00116 0.00128
Si23 -0.00036 0.00040 0.00005
Si24 0.00023 -0.00150 -0.00298
Ni1 -0.00223 -0.00630 0.02163
Ni2 0.00112 -0.00043 0.00129
Ni3 0.05018 -0.05156 -0.00103
Ni4 0.00255 0.01494 -0.00062
Ni5 0.00064 -0.00003 -0.00097
Ni6 -0.00067 -0.00096 0.00189
Ni7 -0.00081 0.00002 0.00210
Ni8 0.00035 -0.00510 -0.00540
Ni9 0.00057 -0.00037 0.00030
Ni10 0.00018 -0.00136 -0.00038
Ni11 0.00062 -0.00036 0.00334
Ni12 -0.00075 0.00129 -0.00067
Ni13 0.00054 -0.00220 -0.00036
Ni14 0.00060 0.00059 0.00084
Ni15 0.04702 -0.05536 0.00196
Ni16 -0.19134 0.09077 -0.03421
Ni17 0.00075 -0.00056 -0.00108
Ni18 0.00089 -0.00041 -0.00134
Ni19 -0.00008 -0.00028 -0.00027
Ni20 -0.00217 -0.00609 0.01363
Ni21 -0.00073 0.00091 0.00055
Ni22 -0.00190 0.00033 -0.00015
Ni23 0.00218 0.00070 -0.00383
Ni24 -0.00134 0.00047 -0.00123
In1 0.00078 -0.00045 0.00169
In2 -0.00046 0.00006 0.00043
In3 0.00013 -0.00344 0.00010
In4 -0.00018 -0.00181 -0.00476
In5 0.00027 0.00108 -0.00145
In6 0.00011 0.00297 0.00238
In7 0.00044 0.00199 0.00447
In8 0.00077 0.00006 -0.00284
In9 0.00043 0.00027 0.00192
In10 0.00008 -0.00088 0.00070
In11 -0.00127 -0.00067 -0.00042
In12 0.00024 0.00009 -0.00158
In13 -0.00109 -0.00128 -0.00239
In14 0.00049 0.00276 0.00365
In15 -0.00006 -0.00006 0.00223
In16 0.00023 0.00089 -0.00226

Ni16 moved by -0.01500 0.00000 -0.00006
Si1 -0.00011 -0.00401 0.00356
Si2 -0.00096 0.00132 -0.00396
Si3 0.00053 -0.00042 -0.00195
Si4 -0.00186 0.00181 0.00122
Si5 0.00036 -0.00067 -0.00018
Si6 -0.00079 0.00111 0.00019
Si7 0.00175 -0.00207 0.00106
Si8 -0.00224 -0.00291 0.00631
Si9 -0.00595 0.00089 0.00568
Si10 0.00073 0.00052 0.00179
Si11 0.00049 -0.00115 0.00144
Si12 0.00095 -0.00250 0.00019
Si13 -0.03401 -0.01139 -0.00560
Si14 -0.00151 0.00084 -0.00492
Si15 0.00123 -0.00195 -0.00184
Si16 -0.01071 0.00243 0.00833
Si17 -0.00149 -0.00036 0.00363
Si18 -0.00089 0.00142 0.00077
Si19 0.00131 -0.00064 0.00127
Si20 -0.03308 -0.00762 -0.00523
Si21 -0.00161 -0.00035 0.00446
Si22 -0.00045 -0.00133 0.00106
Si23 -0.00041 0.00045 0.00002
Si24 -0.00100 0.00037 -0.00598
Ni1 0.00207 0.00759 -0.02126
Ni2 0.00091 -0.00048 0.00159
Ni3 -0.05208 0.05587 -0.00276
Ni4 -0.00173 -0.01424 -0.00040
Ni5 0.00066 -0.00041 -0.00101
Ni6 -0.00018 0.00103 -0.00022
Ni7 -0.00080 -0.00013 0.00207
Ni8 -0.00169 0.00037 -0.00315
Ni9 0.00050 -0.00048 0.00034
Ni10 0.00003 -0.00136 -0.00034
Ni11 0.00064 -0.00016 0.00328
Ni12 -0.00071 0.00139 -0.00041
Ni13 -0.00205 0.00255 0.00235
Ni14 0.00076 0.00057 0.00039
Ni15 -0.04527 0.05325 -0.00743
Ni16 0.19247 -0.09074 0.03387
Ni17 0.00051 -0.00019 -0.00135
Ni18 -0.00247 0.00007 0.00207
Ni19 -0.00012 -0.00025 -0.00006
Ni20 0.00158 0.00780 -0.02011
Ni21 -0.00063 0.00093 0.00041
Ni22 -0.00181 0.00028 0.00025
Ni23 -0.00073 0.00074 0.00013
Ni24 -0.00133 0.00039 -0.00109
In1 0.00039 -0.00071 0.00200
In2 0.00039 0.00023 0.00139
In3 0.00011 -0.00347 0.00014
In4 -0.00001 -0.00180 -0.00509
In5 -0.00003 0.00170 -0.00167
In6 0.00003 0.00298 0.00232
In7 0.00054 0.00192 0.00431
In8 0.00069 -0.00032 -0.00291
In9 0.00026 -0.00005 0.00192
In10 0.00012 -0.00043 0.00041
In11 -0.00145 -0.00048 -0.00036
In12 0.00029 -0.00003 -0.00145
In13 -0.00077 -0.00115 -0.00293
In14 0.00038 0.00281 0.00356
In15 -0.00003 -0.00006 0.00224
In16 0.00028 0.00064 -0.00239

Ni16 moved by -0.00337 0.01462 -0.00001
Si1 0.00332 0.03890 -0.00824
Si2 -0.00087 0.00134 -0.00399
Si3 0.00047 -0.00037 -0.00197
Si4 -0.00218 0.00127 0.00108
Si5 0.00084 0.00033 0.00378
Si6 -0.00092 0.00089 0.00023
Si7 0.00169 -0.00207 0.00107
Si8 0.00316 0.03704 -0.00531
Si9 -0.00093 0.00667 0.00755
Si10 0.00074 0.00052 0.00177
Si11 0.00043 -0.00118 0.00142
Si12 0.00159 -0.00160 -0.00344
Si13 0.00448 0.00182 0.00371
Si14 -0.00147 0.00085 -0.00495
Si15 0.00130 -0.00194 -0.00185
Si16 -0.00515 0.00966 0.00943
Si17 -0.00063 0.00011 0.00008
Si18 -0.00052 0.00181 0.00077
Si19 0.00128 -0.00065 0.00127
Si20 0.00049 0.00287 0.00459
Si21 -0.00106 -0.00009 0.00396
Si22 -0.00041 -0.00131 0.00107
Si23 -0.00045 0.00044 0.00003
Si24 -0.00060 0.00021 -0.00186
Ni1 -0.00657 -0.00410 -0.01921
Ni2 0.00100 -0.00055 0.00123
Ni3 -0.06500 0.03922 -0.00266
Ni4 0.01416 0.00584 -0.00014
Ni5 0.00082 -0.00017 -0.00102
Ni6 -0.00093 0.00088 0.00238
Ni7 -0.00079 -0.00007 0.00201
Ni8 -0.00392 -0.00237 -0.00273
Ni9 0.00055 -0.00047 0.00031
Ni10 0.00010 -0.00136 -0.00024
Ni11 0.00064 -0.00023 0.00327
Ni12 -0.00071 0.00138 -0.00036
Ni13 -0.00396 0.00065 0.00243
Ni14 0.00070 0.00072 0.00076
Ni15 -0.06155 0.04152 -0.00811
Ni16 0.13195 -0.17865 0.03843
Ni17 0.00041 -0.00028 -0.00143
Ni18 -0.00192 -0.00073 -0.00086
Ni19 -0.00004 -0.00022 0.00000
Ni20 -0.00619 -0.00039 -0.02221
Ni21 -0.00060 0.00092 0.00043
Ni22 -0.00189 0.00034 0.00018
Ni23 -0.00069 0.00041 -0.00292
Ni24 -0.00129 0.00042 -0.00109
In1 0.00072 -0.00042 0.00176
In2 -0.00001 -0.00029 0.00129
In3 0.00012 -0.00341 0.00014
In4 -0.00003 -0.00186 -0.00502
In5 -0.00008 0.00146 -0.00191
In6 0.00005 0.00303 0.00229
In7 0.00050 0.00190 0.00425
In8 0.00095 -0.00024 -0.00274
In9 0.00043 0.00022 0.00207
In10 -0.00020 -0.00061 0.00044
In11 -0.00133 -0.00052 -0.00046
In12 0.00029 0.00000 -0.00148
In13 -0.00103 -0.00132 -0.00273
In14 0.00038 0.00276 0.00357
In15 -0.00001 -0.00001 0.00226
In16 0.00037 0.00105 -0.00240

Ni16 moved by 0.00337 -0.01462 0.00001
Si1 -0.00088 -0.03742 0.01026
Si2 -0.00093 0.00128 -0.00382
Si3 0.00052 -0.00074 -0.00204
Si4 0.00004 0.00027 -0.00120
Si5 0.00083 -0.00226 -0.00122
Si6 -0.00110 0.00137 0.00034
Si7 0.00183 -0.00208 0.00109
Si8 -0.00605 -0.03719 0.01302
Si9 0.00309 -0.00517 -0.00192
Si10 0.00073 0.00049 0.00190
Si11 0.00053 -0.00097 0.00148
Si12 0.00209 -0.00145 -0.00055
Si13 -0.00249 -0.00346 -0.00019
Si14 -0.00164 0.00095 -0.00489
Si15 0.00150 -0.00187 -0.00189
Si16 0.00410 -0.00825 -0.00947
Si17 0.00018 -0.00037 0.00327
Si18 -0.00075 0.00128 0.00066
Si19 0.00140 -0.00078 0.00124
Si20 -0.00436 -0.00092 0.00083
Si21 0.00074 -0.00216 0.00170
Si22 -0.00053 -0.00119 0.00127
Si23 -0.00032 0.00041 0.00004
Si24 -0.00018 -0.00134 -0.00709
Ni1 0.00611 0.00509 0.01961
Ni2 0.00102 -0.00037 0.00167
Ni3 0.06234 -0.03591 -0.00114
Ni4 -0.01338 -0.00511 -0.00085
Ni5 0.00048 -0.00028 -0.00095
Ni6 0.00010 -0.00084 -0.00076
Ni7 -0.00083 -0.00004 0.00217
Ni8 0.00257 -0.00237 -0.00582
Ni9 0.00053 -0.00038 0.00032
Ni10 0.00011 -0.00135 -0.00049
Ni11 0.00062 -0.00029 0.00335
Ni12 -0.00075 0.00130 -0.00072
Ni13 0.00250 -0.00028 -0.00044
Ni14 0.00067 0.00045 0.00045
Ni15 0.06435 -0.04298 0.00265
Ni16 -0.13086 0.17871 -0.03854
Ni17 0.00086 -0.00046 -0.00100
Ni18 0.00032 0.00042 0.00164
Ni19 -0.00015 -0.00031 -0.00032
Ni20 0.00584 0.00230 0.01583
Ni21 -0.00076 0.00092 0.00052
Ni22 -0.00183 0.00027 -0.00008
Ni23 0.00219 0.00103 -0.00082
Ni24 -0.00137 0.00043 -0.00124
In1 0.00044 -0.00075 0.00195
In2 -0.00005 0.00059 0.00054
In3 0.00011 -0.00350 0.00010
In4 -0.00016 -0.00175 -0.00483
In5 0.00031 0.00130 -0.00121
In6 0.00009 0.00292 0.00242
In7 0.00048 0.00202 0.00453
In8 0.00051 -0.00001 -0.00300
In9 0.00027 -0.00001 0.00177
In10 0.00041 -0.00068 0.00067
In11 -0.00138 -0.00063 -0.00032
In12 0.00023 0.00007 -0.00155
In13 -0.00084 -0.00111 -0.00258
In14 0.00050 0.00280 0.00364
In15 -0.00009 -0.00011 0.00220
In16 0.00014 0.00048 -0.00224

Ni16 moved by -0.00113 -0.00077 0.01494
Si1 -0.00147 -0.01434 0.00867
Si2 -0.00088 0.00128 -0.00406
Si3 0.00056 -0.00073 -0.00223
Si4 -0.00096 0.00066 0.00038
Si5 0.00154 -0.00007 0.00434
Si6 -0.00124 0.00132 0.00054
Si7 0.00183 -0.00203 0.00104
Si8 -0.00568 -0.01453 0.00943
Si9 -0.00450 0.00519 0.02028
Si10 0.00070 0.00038 0.00165
Si11 0.00056 -0.00084 0.00135
Si12 0.00108 -0.00283 0.00202
Si13 0.00614 0.00209 0.00698
Si14 -0.00164 0.00101 -0.00488
Si15 0.00155 -0.00195 -0.00210
Si16 -0.01139 0.00779 0.02250
Si17 -0.00115 -0.00103 0.00504
Si18 -0.00064 0.00158 0.00082
Si19 0.00137 -0.00079 0.00122
Si20 0.00539 0.00417 0.00965
Si21 0.00059 -0.00079 0.00321
Si22 -0.00054 -0.00108 0.00103
Si23 -0.00025 0.00037 -0.00018
Si24 -0.00008 -0.00037 -0.00123
Ni1 0.02242 -0.01426 0.04781
Ni2 0.00087 -0.00045 0.00179
Ni3 -0.00492 0.00687 -0.01652
Ni4 -0.00084 -0.00114 -0.00366
Ni5 0.00009 0.00006 -0.00017
Ni6 -0.00124 -0.00213 0.00197
Ni7 -0.00091 0.00006 0.00258
Ni8 0.00012 -0.00134 -0.00340
Ni9 0.00070 -0.00051 0.00029
Ni10 0.00000 -0.00120 -0.00034
Ni11 0.00062 -0.00040 0.00334
Ni12 -0.00073 0.00135 -0.00050
Ni13 -0.00003 -0.00038 0.00066
Ni14 0.00072 0.00072 0.00088
Ni15 -0.00247 0.00468 -0.01777
Ni16 -0.02307 0.03318 -0.14691
Ni17 0.00093 -0.00061 -0.00083
Ni18 0.00067 0.00109 0.00249
Ni19 -0.00010 -0.00034 0.00012
Ni20 0.01862 -0.01584 0.04165
Ni21 -0.00061 0.00077 0.00051
Ni22 -0.00204 0.00043 -0.00009
Ni23 0.00232 0.00203 -0.00042
Ni24 -0.00145 0.00054 -0.00102
In1 0.00122 -0.00043 0.00203
In2 -0.00025 0.00043 -0.00072
In3 0.00022 -0.00345 -0.00001
In4 0.00001 -0.00169 -0.00471
In5 -0.00057 0.00157 -0.00115
In6 -0.00005 0.00309 0.00229
In7 0.00050 0.00195 0.00464
In8 0.00090 0.00003 -0.00197
In9 0.00024 -0.00060 0.00213
In10 -0.00089 0.00010 0.00173
In11 -0.00130 -0.00098 -0.00067
In12 0.00022 0.00000 -0.00172
In13 -0.00125 -0.00102 -0.00379
In14 0.00036 0.00288 0.00351
In15 -0.00005 -0.00007 0.00232
In16 0.00018 0.00055 -0.00188

Ni16 moved by 0.00113 0.00077 -0.01494
Si1 0.00356 0.01296 -0.00556
Si2 -0.00091 0.00134 -0.00376
Si3 0.00043 -0.00038 -0.00177
Si4 -0.00117 0.00088 -0.00056
Si5 0.00009 -0.00185 -0.00172
Si6 -0.00079 0.00094 0.00004
Si7 0.00170 -0.00212 0.00111
Si8 0.00333 0.01703 -0.00281
Si9 0.00575 -0.00312 -0.01338
Si10 0.00076 0.00063 0.00203
Si11 0.00039 -0.00132 0.00155
Si12 0.00258 -0.00024 -0.00599
Si13 -0.00421 -0.00373 -0.00335
Si14 -0.00147 0.00079 -0.00497
Si15 0.00125 -0.00185 -0.00164
Si16 0.01148 -0.00727 -0.02409
Si17 0.00069 0.00080 -0.00163
Si18 -0.00063 0.00153 0.00061
Si19 0.00131 -0.00064 0.00128
Si20 -0.00909 -0.00222 -0.00429
Si21 -0.00091 -0.00145 0.00253
Si22 -0.00040 -0.00141 0.00132
Si23 -0.00052 0.00049 0.00026
Si24 -0.00067 -0.00077 -0.00772
Ni1 -0.02427 0.01638 -0.04981
Ni2 0.00116 -0.00047 0.00108
Ni3 0.00562 -0.00539 0.01240
Ni4 0.00168 0.00187 0.00266
Ni5 0.00123 -0.00052 -0.00181
Ni6 0.00041 0.00223 -0.00037
Ni7 -0.00070 -0.00017 0.00160
Ni8 -0.00144 -0.00339 -0.00517
Ni9 0.00037 -0.00034 0.00036
Ni10 0.00021 -0.00151 -0.00038
Ni11 0.00064 -0.00013 0.00328
Ni12 -0.00073 0.00134 -0.00059
Ni13 -0.00146 0.00076 0.00134
Ni14 0.00065 0.00046 0.00033
Ni15 0.00178 -0.00399 0.01228
Ni16 0.02397 -0.03290 0.14754
Ni17 0.00033 -0.00013 -0.00161
Ni18 -0.00228 -0.00141 -0.00181
Ni19 -0.00009 -0.00020 -0.00043
Ni20 -0.01779 0.01653 -0.04582
Ni21 -0.00075 0.00107 0.00045
Ni22 -0.00167 0.00018 0.00020
Ni23 -0.00081 -0.00057 -0.00325
Ni24 -0.00122 0.00032 -0.00133
In1 -0.00004 -0.00075 0.00164
In2 0.00018 -0.00013 0.00253
In3 0.00002 -0.00345 0.00027
In4 -0.00019 -0.00192 -0.00512
In5 0.00081 0.00118 -0.00196
In6 0.00020 0.00287 0.00242
In7 0.00048 0.00196 0.00413
In8 0.00056 -0.00028 -0.00375
In9 0.00047 0.00080 0.00169
In10 0.00108 -0.00139 -0.00064
In11 -0.00142 -0.00017 -0.00009
In12 0.00030 0.00005 -0.00133
In13 -0.00062 -0.00142 -0.00151
In14 0.00052 0.00268 0.00370
In15 -0.00004 -0.00005 0.00215
In16 0.00032 0.00099 -0.00274

Ni17 moved by 0.01500 0.00000 0.00006
Si1 0.00095 -0.00111 0.00181
Si2 -0.00177 0.00104 -0.00339
Si3 0.00535 0.00633 -0.00192
Si4 -0.00101 0.00062 -0.00012
Si5 -0.00104 -0.00100 0.00172
Si6 0.01074 -0.00963 -0.00346
Si7 0.00193 -0.00192 0.00172
Si8 -0.00107 0.00145 0.00335
Si9 0.00107 0.00075 0.00268
Si10 0.00074 0.00035 0.00192
Si11 0.00057 -0.00077 0.00123
Si12 0.00179 -0.00151 -0.00193
Si13 0.00105 -0.00065 0.00161
Si14 -0.00137 0.00327 -0.00556
Si15 0.03442 0.00960 -0.01772
Si16 -0.00013 0.00109 0.00022
Si17 0.00077 -0.00040 0.00156
Si18 0.04241 -0.03312 -0.00202
Si19 0.00209 -0.00098 0.00123
Si20 -0.00200 0.00095 0.00277
Si21 -0.00015 -0.00121 0.00286
Si22 -0.00067 -0.00085 0.00120
Si23 -0.00039 0.00042 0.00042
Si24 -0.00039 -0.00052 -0.00446
Ni1 0.00068 0.00044 0.00013
Ni2 0.04961 0.01065 0.01564
Ni3 0.00010 0.00105 -0.00216
Ni4 0.00045 0.00056 -0.00095
Ni5 -0.00049 0.00727 -0.00194
Ni6 0.00009 0.00043 -0.00012
Ni7 -0.00091 0.00011 0.00185
Ni8 -0.00071 -0.00234 -0.00411
Ni9 0.00079 -0.00012 0.00144
Ni10 -0.00006 -0.00196 -0.00124
Ni11 0.00066 -0.00042 0.00308
Ni12 -0.00073 0.00080 -0.00065
Ni13 -0.00142 0.00041 0.00033
Ni14 -0.00815 -0.00507 0.00280
Ni15 -0.00014 0.00011 -0.00269
Ni16 0.00064 -0.00023 0.00017
Ni17 -0.14271 0.00301 0.00814
Ni18 0.00001 0.00021 0.00149
Ni19 -0.00011 -0.00020 -0.00027
Ni20 -0.00019 0.00090 -0.00353
Ni21 -0.00017 0.00184 -0.00076
Ni22 -0.00055 -0.00038 0.00188
Ni23 0.00080 0.00067 -0.00192
Ni24 -0.00138 0.00065 -0.00119
In1 0.00804 0.00426 -0.00908
In2 0.00104 -0.00014 0.00054
In3 0.00019 -0.00349 0.00017
In4 -0.00008 -0.00180 -0.00488
In5 0.00015 0.00140 -0.00155
In6 0.00005 0.00301 0.00231
In7 0.00049 0.00184 0.00435
In8 0.00071 -0.00013 -0.00288
In9 0.00062 0.00384 0.00404
In10 0.00021 -0.00106 0.00698
In11 -0.00141 -0.00056 -0.00038
In12 0.00021 0.00004 -0.00148
In13 -0.00092 -0.00122 -0.00267
In14 0.00047 0.00278 0.00352
In15 -0.00003 -0.00008 0.00221
In16 0.00027 0.00074 -0.00232

Ni17 moved by -0.01500 0.00000 -0.00006
Si1 0.00108 -0.00075 0.00136
Si2 -0.00002 0.00157 -0.00445
Si3 -0.00429 -0.00761 -0.00216
Si4 -0.00113 0.00092 -0.00005
Si5 0.00267 -0.00098 0.00076
Si6 -0.01391 0.01295 0.00401
Si7 0.00162 -0.00224 0.00048
Si8 -0.00117 0.00155 0.00330
Si9 0.00120 0.00064 0.00269
Si10 0.00074 0.00065 0.00177
Si11 0.00039 -0.00138 0.00167
Si12 0.00186 -0.00156 -0.00198
Si13 0.00094 -0.00095 0.00197
Si14 -0.00193 -0.00134 -0.00446
Si15 -0.02936 -0.01222 0.01252
Si16 -0.00101 0.00047 0.00021
Si17 -0.00118 0.00017 0.00175
Si18 -0.04143 0.03392 0.00347
Si19 0.00059 -0.00048 0.00128
Si20 -0.00191 0.00091 0.00260
Si21 -0.00017 -0.00102 0.00284
Si22 -0.00028 -0.00163 0.00113
Si23 -0.00038 0.00042 -0.00035
Si24 -0.00042 -0.00059 -0.00445
Ni1 -0.00109 0.00074 0.00037
Ni2 -0.04976 -0.01239 -0.01399
Ni3 0.00006 0.00084 -0.00176
Ni4 0.00041 0.00019 -0.00004
Ni5 0.00181 -0.00765 0.00000
Ni6 -0.00091 -0.00035 0.00182
Ni7 -0.00071 -0.00022 0.00231
Ni8 -0.00068 -0.00234 -0.00446
Ni9 0.00029 -0.00066 -0.00078
Ni10 0.00028 -0.00075 0.00051
Ni11 0.00059 -0.00011 0.00356
Ni12 -0.00074 0.00189 -0.00043
Ni13 0.00000 -0.00010 0.00172
Ni14 0.00958 0.00583 -0.00145
Ni15 0.00002 0.00008 -0.00281
Ni16 0.00040 0.00018 -0.00043
Ni17 0.14326 -0.00212 -0.00853
Ni18 -0.00165 -0.00053 -0.00067
Ni19 -0.00009 -0.00033 -0.00005
Ni20 -0.00024 0.00082 -0.00298
Ni21 -0.00116 -0.00005 0.00173
Ni22 -0.00316 0.00103 -0.00183
Ni23 0.00071 0.00078 -0.00183
Ni24 -0.00130 0.00022 -0.00113
In1 -0.00734 -0.00569 0.01344
In2 -0.00111 0.00046 0.00134
In3 0.00004 -0.00342 0.00008
In4 -0.00010 -0.00181 -0.00497
In5 0.00008 0.00138 -0.00158
In6 0.00009 0.00293 0.00239
In7 0.00049 0.00207 0.00442
In8 0.00076 -0.00012 -0.00286
In9 0.00002 -0.00369 -0.00024
In10 0.00002 -0.00026 -0.00576
In11 -0.00130 -0.00059 -0.00039
In12 0.00032 0.00003 -0.00153
In13 -0.00095 -0.00121 -0.00268
In14 0.00040 0.00278 0.00369
In15 -0.00007 -0.00004 0.00225
In16 0.00024 0.00077 -0.00234

Ni17 moved by -0.00337 0.01462 -0.00001
Si1 0.00112 -0.00077 0.00166
Si2 -0.00095 0.00047 -0.00453
Si3 0.00346 0.03029 0.01221
Si4 -0.00124 0.00075 -0.00005
Si5 0.00037 -0.00016 0.00137
Si6 -0.01542 0.01110 0.00395
Si7 0.00187 -0.00198 0.00050
Si8 -0.00114 0.00146 0.00330
Si9 0.00122 0.00064 0.00265
Si10 0.00100 0.00031 0.00192
Si11 0.00058 -0.00092 0.00178
Si12 0.00192 -0.00149 -0.00196
Si13 0.00082 -0.00086 0.00156
Si14 0.00034 0.00165 -0.00455
Si15 0.00746 0.00451 -0.00231
Si16 -0.00038 0.00125 0.00021
Si17 0.00020 -0.00188 0.00113
Si18 -0.04140 0.03419 0.00354
Si19 0.00116 -0.00001 0.00135
Si20 -0.00198 0.00095 0.00262
Si21 -0.00023 -0.00108 0.00289
Si22 -0.00039 -0.00143 0.00128
Si23 -0.00036 0.00035 -0.00014
Si24 -0.00042 -0.00058 -0.00454
Ni1 -0.00053 0.00130 0.00036
Ni2 -0.00217 -0.01051 -0.00066
Ni3 0.00017 0.00102 -0.00177
Ni4 0.00058 0.00042 0.00005
Ni5 0.00809 0.00040 0.00016
Ni6 -0.00015 0.00089 0.00002
Ni7 -0.00063 0.00000 0.00241
Ni8 -0.00073 -0.00233 -0.00441
Ni9 0.00150 0.00031 0.00138
Ni10 -0.00090 -0.00010 -0.00223
Ni11 0.00054 -0.00022 0.00322
Ni12 -0.00134 0.00125 -0.00053
Ni13 -0.00032 -0.00050 0.00173
Ni14 0.00099 0.05133 -0.01437
Ni15 -0.00004 0.00006 -0.00281
Ni16 0.00031 0.00008 -0.00044
Ni17 0.03438 -0.13655 -0.00864
Ni18 -0.00061 0.00045 0.00130
Ni19 -0.00001 -0.00036 -0.00019
Ni20 -0.00017 0.00090 -0.00302
Ni21 -0.00067 0.00134 -0.00054
Ni22 -0.00238 -0.00006 0.00096
Ni23 0.00067 0.00078 -0.00189
Ni24 -0.00102 0.00040 -0.00126
In1 0.00420 0.00066 -0.00034
In2 -0.00060 0.00113 0.00128
In3 0.00009 -0.00346 0.00004
In4 -0.00006 -0.00182 -0.00498
In5 0.00008 0.00142 -0.00157
In6 0.00018 0.00301 0.00244
In7 0.00037 0.00192 0.00452
In8 0.00075 -0.00008 -0.00278
In9 0.00359 0.00909 0.01361
In10 -0.00032 -0.00063 -0.00577
In11 -0.00137 -0.00057 -0.00046
In12 0.00031 0.00002 -0.00154
In13 -0.00095 -0.00125 -0.00269
In14 0.00043 0.00276 0.00367
In15 -0.00012 0.00000 0.00222
In16 0.00025 0.00074 -0.00233

Ni17 moved by 0.00337 -0.01462 0.00001
Si1 0.00091 -0.00111 0.00150
Si2 -0.00083 0.00215 -0.00331
Si3 -0.00308 -0.03376 -0.01764
Si4 -0.00090 0.00079 -0.00011
Si5 0.00128 -0.00180 0.00117
Si6 0.01211 -0.00795 -0.00341
Si7 0.00168 -0.00219 0.00171
Si8 -0.00110 0.00154 0.00335
Si9 0.00105 0.00076 0.00272
Si10 0.00046 0.00070 0.00176
Si11 0.00037 -0.00122 0.00112
Si12 0.00173 -0.00158 -0.00195
Si13 0.00116 -0.00073 0.00203
Si14 -0.00362 0.00030 -0.00547
Si15 -0.00448 -0.00835 -0.00152
Si16 -0.00076 0.00032 0.00021
Si17 -0.00060 0.00166 0.00211
Si18 0.04290 -0.03280 -0.00208
Si19 0.00154 -0.00142 0.00116
Si20 -0.00193 0.00091 0.00274
Si21 -0.00009 -0.00115 0.00281
Si22 -0.00054 -0.00107 0.00107
Si23 -0.00041 0.00049 0.00021
Si24 -0.00039 -0.00054 -0.00436
Ni1 0.00011 -0.00013 0.00015
Ni2 0.00461 0.00962 0.00367
Ni3 -0.00001 0.00087 -0.00215
Ni4 0.00028 0.00034 -0.00104
Ni5 -0.00685 -0.00088 -0.00210
Ni6 -0.00070 -0.00079 0.00170
Ni7 -0.00099 -0.00011 0.00177
Ni8 -0.00067 -0.00236 -0.00415
Ni9 -0.00038 -0.00117 -0.00073
Ni10 0.00108 -0.00262 0.00144
Ni11 0.00072 -0.00030 0.00340
Ni12 -0.00012 0.00144 -0.00055
Ni13 -0.00110 0.00081 0.00033
Ni14 0.00069 -0.04790 0.01438
Ni15 -0.00008 0.00012 -0.00269
Ni16 0.00073 -0.00012 0.00018
Ni17 -0.03489 0.13610 0.00818
Ni18 -0.00100 -0.00079 -0.00049
Ni19 -0.00019 -0.00017 -0.00015
Ni20 -0.00025 0.00082 -0.00350
Ni21 -0.00076 0.00047 0.00152
Ni22 -0.00133 0.00066 -0.00087
Ni23 0.00084 0.00068 -0.00186
Ni24 -0.00164 0.00045 -0.00107
In1 -0.00299 -0.00176 0.00400
In2 0.00053 -0.00082 0.00060
In3 0.00015 -0.00345 0.00020
In4 -0.00012 -0.00179 -0.00487
In5 0.00015 0.00136 -0.00156
In6 -0.00003 0.00294 0.00226
In7 0.00061 0.00199 0.00426
In8 0.00072 -0.00018 -0.00296
In9 -0.00274 -0.00836 -0.00910
In10 0.00055 -0.00069 0.00698
In11 -0.00135 -0.00058 -0.00032
In12 0.00021 0.00005 -0.00147
In13 -0.00092 -0.00118 -0.00265
In14 0.00044 0.00280 0.00354
In15 0.00002 -0.00012 0.00223
In16 0.00026 0.00078 -0.00233

Ni17 moved by -0.00113 -0.00077 0.01494
Si1 0.00045 -0.00079 0.00095
Si2 -0.00133 0.00177 -0.00451
Si3 -0.00027 0.01325 0.01060
Si4 -0.00079 0.00055 0.00006
Si5 0.00173 -0.00035 -0.00270
Si6 0.00033 0.00035 -0.00089
Si7 0.00209 -0.00233 0.00098
Si8 -0.00122 0.00140 0.00335
Si9 0.00111 0.00066 0.00260
Si10 0.00067 0.00044 0.00143
Si11 0.00005 -0.00117 0.00100
Si12 0.00175 -0.00164 -0.00217
Si13 0.00060 -0.00018 0.00128
Si14 -0.00695 0.00517 -0.00547
Si15 -0.01768 -0.00682 0.01275
Si16 -0.00066 0.00080 -0.00141
Si17 -0.00090 -0.00081 -0.00241
Si18 0.00058 0.00054 0.00027
Si19 0.00166 -0.00085 0.00181
Si20 -0.00187 0.00112 0.00275
Si21 -0.00013 -0.00123 0.00289
Si22 -0.00030 -0.00129 0.00106
Si23 0.00006 0.00030 -0.00073
Si24 -0.00030 -0.00046 -0.00475
Ni1 -0.00002 0.00027 0.00366
Ni2 0.01105 0.00199 -0.00257
Ni3 0.00004 0.00098 -0.00152
Ni4 0.00047 0.00036 0.00032
Ni5 -0.00075 -0.00012 -0.00299
Ni6 -0.00160 -0.00113 0.00551
Ni7 -0.00102 0.00040 0.00252
Ni8 -0.00081 -0.00225 -0.00394
Ni9 0.00377 0.00169 0.00376
Ni10 0.00124 0.00054 0.00098
Ni11 0.00029 -0.00028 0.00399
Ni12 -0.00076 0.00157 -0.00027
Ni13 -0.00150 0.00092 -0.00359
Ni14 0.00174 -0.01542 -0.00142
Ni15 0.00025 -0.00013 -0.00285
Ni16 0.00066 -0.00020 0.00026
Ni17 0.01956 -0.00018 -0.06555
Ni18 0.00009 0.00077 0.00505
Ni19 -0.00054 -0.00023 0.00051
Ni20 -0.00056 0.00108 -0.00334
Ni21 -0.00227 -0.00276 0.00419
Ni22 -0.00356 -0.00099 0.00120
Ni23 0.00078 0.00079 -0.00172
Ni24 -0.00141 0.00036 0.00004
In1 -0.00755 -0.00566 0.01359
In2 -0.00135 0.00129 0.00394
In3 0.00021 -0.00343 0.00011
In4 -0.00013 -0.00186 -0.00499
In5 0.00017 0.00142 -0.00157
In6 0.00006 0.00297 0.00234
In7 0.00039 0.00207 0.00443
In8 0.00061 -0.00005 -0.00270
In9 0.00275 0.00761 0.01190
In10 0.00242 -0.00259 0.01279
In11 -0.00128 -0.00065 -0.00036
In12 0.00014 0.00003 -0.00141
In13 -0.00098 -0.00114 -0.00267
In14 0.00046 0.00282 0.00359
In15 -0.00007 0.00001 0.00228
In16 0.00030 0.00073 -0.00229

Ni17 moved by 0.00113 0.00077 -0.01494
Si1 0.00159 -0.00110 0.00220
Si2 -0.00045 0.00085 -0.00334
Si3 0.00117 -0.01502 -0.01464
Si4 -0.00136 0.00100 -0.00023
Si5 -0.00013 -0.00164 0.00516
Si6 -0.00219 0.00178 0.00136
Si7 0.00147 -0.00184 0.00123
Si8 -0.00103 0.00161 0.00330
Si9 0.00116 0.00073 0.00276
Si10 0.00081 0.00057 0.00226
Si11 0.00091 -0.00097 0.00191
Si12 0.00190 -0.00143 -0.00175
Si13 0.00140 -0.00142 0.00229
Si14 0.00340 -0.00304 -0.00516
Si15 0.02162 0.00347 -0.01674
Si16 -0.00049 0.00076 0.00177
Si17 0.00052 0.00063 0.00565
Si18 -0.00228 0.00288 0.00104
Si19 0.00106 -0.00062 0.00060
Si20 -0.00205 0.00075 0.00261
Si21 -0.00019 -0.00100 0.00281
Si22 -0.00065 -0.00120 0.00129
Si23 -0.00083 0.00055 0.00082
Si24 -0.00051 -0.00065 -0.00416
Ni1 -0.00039 0.00090 -0.00317
Ni2 -0.00886 -0.00282 0.00560
Ni3 0.00011 0.00091 -0.00240
Ni4 0.00037 0.00039 -0.00131
Ni5 0.00205 -0.00033 0.00105
Ni6 0.00074 0.00118 -0.00363
Ni7 -0.00060 -0.00051 0.00163
Ni8 -0.00058 -0.00243 -0.00463
Ni9 -0.00270 -0.00252 -0.00313
Ni10 -0.00104 -0.00334 -0.00176
Ni11 0.00098 -0.00026 0.00264
Ni12 -0.00071 0.00112 -0.00081
Ni13 0.00007 -0.00061 0.00559
Ni14 -0.00042 0.01668 0.00277
Ni15 -0.00037 0.00032 -0.00267
Ni16 0.00039 0.00015 -0.00050
Ni17 -0.01879 -0.00080 0.06238
Ni18 -0.00169 -0.00107 -0.00408
Ni19 0.00034 -0.00029 -0.00085
Ni20 0.00013 0.00064 -0.00317
Ni21 0.00088 0.00459 -0.00323
Ni22 -0.00005 0.00162 -0.00114
Ni23 0.00073 0.00066 -0.00203
Ni24 -0.00126 0.00052 -0.00241
In1 0.00820 0.00427 -0.00943
In2 0.00124 -0.00095 -0.00207
In3 0.00003 -0.00348 0.00014
In4 -0.00006 -0.00175 -0.00486
In5 0.00006 0.00136 -0.00156
In6 0.00008 0.00298 0.00236
In7 0.00060 0.00184 0.00435
In8 0.00085 -0.00020 -0.00305
In9 -0.00198 -0.00706 -0.00778
In10 -0.00183 0.00100 -0.01065
In11 -0.00143 -0.00050 -0.00041
In12 0.00039 0.00004 -0.00160
In13 -0.00089 -0.00128 -0.00267
In14 0.00041 0.00275 0.00362
In15 -0.00002 -0.00013 0.00218
In16 0.00020 0.00078 -0.00237

Ni18 moved by 0.01500 0.00000 0.00006
Si1 0.00024 -0.00121 0.00227
Si2 -0.00098 0.00109 -0.00365
Si3 0.00056 -0.00072 -0.00210
Si4 0.00391 0.00773 0.00042
Si5 0.01230 -0.01128 -0.00193
Si6 -0.00278 0.00115 0.00074
Si7 0.00183 -0.00209 0.00109
Si8 -0.00090 0.00161 0.00353
Si9 0.00099 0.00063 0.00258
Si10 0.00067 0.00055 0.00174
Si11 0.00049 -0.00106 0.00152
Si12 0.00180 -0.00143 -0.00221
Si13 0.00070 0.00184 0.00038
Si14 -0.00146 0.00108 -0.00496
Si15 0.00182 -0.00158 -0.00186
Si16 0.02906 0.01083 -0.01417
Si17 0.04195 -0.03362 -0.00156
Si18 0.00030 0.00135 0.00055
Si19 0.00129 -0.00076 0.00126
Si20 -0.00115 0.00088 0.00258
Si21 -0.00031 -0.00083 0.00271
Si22 -0.00048 -0.00128 0.00117
Si23 -0.00045 0.00043 0.00008
Si24 -0.00035 -0.00063 -0.00411
Ni1 0.04993 0.01211 0.01610
Ni2 0.00178 -0.00061 0.00129
Ni3 0.00050 0.00115 -0.00093
Ni4 0.00014 -0.00033 -0.00138
Ni5 0.00117 0.00008 -0.00174
Ni6 -0.00162 0.00756 -0.00022
Ni7 -0.00085 -0.00007 0.00226
Ni8 -0.00093 -0.00221 -0.00430
Ni9 0.00061 -0.00034 0.00011
Ni10 0.00011 -0.00121 -0.00079
Ni11 0.00070 -0.00026 0.00328
Ni12 -0.00071 0.00136 -0.00052
Ni13 -0.00991 -0.00526 0.00302
Ni14 -0.00005 0.00091 -0.00014
Ni15 0.00047 0.00098 -0.00361
Ni16 0.00219 -0.00080 0.00148
Ni17 0.00147 0.00002 -0.00023
Ni18 -0.14211 0.00129 0.00818
Ni19 -0.00002 -0.00026 -0.00039
Ni20 -0.00023 0.00098 -0.00323
Ni21 -0.00076 0.00098 0.00052
Ni22 -0.00174 0.00009 0.00040
Ni23 0.00069 0.00087 -0.00181
Ni24 -0.00130 0.00036 -0.00120
In1 0.00173 -0.00089 0.00130
In2 0.00884 0.00556 -0.01126
In3 0.00012 -0.00340 0.00012
In4 -0.00006 -0.00185 -0.00492
In5 0.00004 0.00128 -0.00155
In6 0.00006 0.00293 0.00234
In7 0.00051 0.00200 0.00442
In8 0.00074 0.00000 -0.00292
In9 0.00037 -0.00048 0.00888
In10 0.00041 0.00308 0.00255
In11 -0.00136 -0.00053 -0.00045
In12 0.00024 0.00005 -0.00152
In13 -0.00086 -0.00131 -0.00264
In14 0.00047 0.00276 0.00359
In15 -0.00006 -0.00002 0.00219
In16 0.00025 0.00074 -0.00235

Ni18 moved by -0.01500 0.00000 -0.00006
Si1 0.00178 -0.00064 0.00093
Si2 -0.00083 0.00153 -0.00417
Si3 0.00043 -0.00039 -0.00190
Si4 -0.00613 -0.00601 -0.00049
Si5 -0.00956 0.00834 0.00447
Si6 0.00078 0.00113 -0.00016
Si7 0.00170 -0.00206 0.00107
Si8 -0.00136 0.00141 0.00308
Si9 0.00126 0.00077 0.00279
Si10 0.00080 0.00045 0.00194
Si11 0.00047 -0.00109 0.00139
Si12 0.00185 -0.00164 -0.00169
Si13 0.00146 -0.00354 0.00336
Si14 -0.00166 0.00073 -0.00487
Si15 0.00098 -0.00223 -0.00188
Si16 -0.03237 -0.01043 0.01604
Si17 -0.04471 0.03576 0.00484
Si18 -0.00158 0.00175 0.00085
Si19 0.00138 -0.00067 0.00125
Si20 -0.00275 0.00099 0.00280
Si21 0.00000 -0.00141 0.00299
Si22 -0.00045 -0.00121 0.00117
Si23 -0.00033 0.00042 -0.00001
Si24 -0.00046 -0.00048 -0.00479
Ni1 -0.04818 -0.01011 -0.01433
Ni2 0.00025 -0.00032 0.00161
Ni3 -0.00035 0.00067 -0.00301
Ni4 0.00071 0.00107 0.00038
Ni5 0.00011 -0.00052 -0.00025
Ni6 0.00077 -0.00754 0.00187
Ni7 -0.00076 -0.00005 0.00191
Ni8 -0.00046 -0.00248 -0.00425
Ni9 0.00046 -0.00052 0.00053
Ni10 0.00010 -0.00150 0.00006
Ni11 0.00056 -0.00026 0.00334
Ni12 -0.00075 0.00133 -0.00056
Ni13 0.00839 0.00597 -0.00112
Ni14 0.00141 0.00026 0.00133
Ni15 -0.00061 -0.00075 -0.00190
Ni16 -0.00115 0.00074 -0.00168
Ni17 -0.00019 -0.00077 -0.00222
Ni18 0.14128 -0.00344 -0.00941
Ni19 -0.00017 -0.00027 0.00006
Ni20 -0.00019 0.00073 -0.00331
Ni21 -0.00060 0.00086 0.00044
Ni22 -0.00198 0.00052 -0.00030
Ni23 0.00081 0.00059 -0.00194
Ni24 -0.00137 0.00049 -0.00112
In1 -0.00055 -0.00029 0.00239
In2 -0.00843 -0.00499 0.01243
In3 0.00011 -0.00351 0.00013
In4 -0.00012 -0.00176 -0.00493
In5 0.00019 0.00150 -0.00158
In6 0.00008 0.00301 0.00236
In7 0.00048 0.00192 0.00436
In8 0.00072 -0.00025 -0.00283
In9 0.00032 0.00071 -0.00513
In10 -0.00014 -0.00432 -0.00138
In11 -0.00136 -0.00062 -0.00033
In12 0.00029 0.00002 -0.00149
In13 -0.00101 -0.00112 -0.00270
In14 0.00041 0.00281 0.00362
In15 -0.00004 -0.00010 0.00228
In16 0.00025 0.00077 -0.00231

Ni18 moved by -0.00337 0.01462 -0.00001
Si1 0.00085 -0.00183 0.00098
Si2 -0.00074 0.00144 -0.00385
Si3 0.00031 -0.00055 -0.00190
Si4 0.00254 0.03353 0.01563
Si5 -0.01059 0.00698 0.00445
Si6 -0.00141 0.00202 0.00037
Si7 0.00172 -0.00210 0.00108
Si8 -0.00110 0.00177 0.00303
Si9 0.00145 0.00062 0.00286
Si10 0.00083 0.00040 0.00191
Si11 0.00052 -0.00106 0.00147
Si12 0.00190 -0.00149 -0.00164
Si13 0.00379 -0.00072 0.00341
Si14 -0.00174 0.00080 -0.00518
Si15 0.00159 -0.00142 -0.00187
Si16 0.00517 0.00728 -0.00027
Si17 -0.04521 0.03533 0.00485
Si18 -0.00026 -0.00019 0.00027
Si19 0.00132 -0.00066 0.00124
Si20 -0.00223 0.00171 0.00282
Si21 -0.00016 -0.00122 0.00295
Si22 -0.00050 -0.00124 0.00117
Si23 -0.00034 0.00038 -0.00003
Si24 -0.00055 -0.00057 -0.00479
Ni1 -0.00378 -0.00964 -0.00188
Ni2 0.00070 0.00027 0.00162
Ni3 0.00076 0.00163 -0.00114
Ni4 -0.00067 0.00188 -0.00202
Ni5 0.00086 0.00063 -0.00197
Ni6 0.00721 0.00064 0.00188
Ni7 -0.00078 -0.00009 0.00190
Ni8 -0.00056 -0.00231 -0.00419
Ni9 0.00061 -0.00033 0.00053
Ni10 0.00022 -0.00135 0.00006
Ni11 0.00060 -0.00023 0.00336
Ni12 -0.00079 0.00135 -0.00053
Ni13 -0.00104 0.04867 -0.01329
Ni14 0.00114 -0.00006 0.00137
Ni15 0.00011 0.00054 -0.00372
Ni16 -0.00009 -0.00047 0.00068
Ni17 0.00080 0.00025 -0.00048
Ni18 0.03433 -0.13641 -0.00962
Ni19 -0.00010 -0.00020 0.00002
Ni20 -0.00006 0.00061 -0.00331
Ni21 -0.00059 0.00087 0.00045
Ni22 -0.00212 0.00039 -0.00034
Ni23 0.00092 0.00070 -0.00197
Ni24 -0.00138 0.00047 -0.00119
In1 0.00006 0.00043 0.00238
In2 0.00353 0.00128 -0.00108
In3 0.00010 -0.00350 0.00015
In4 -0.00014 -0.00179 -0.00491
In5 0.00006 0.00142 -0.00152
In6 0.00008 0.00301 0.00237
In7 0.00048 0.00195 0.00439
In8 0.00085 -0.00007 -0.00275
In9 -0.00022 0.00003 -0.00514
In10 0.00315 0.00861 0.01203
In11 -0.00129 -0.00058 -0.00036
In12 0.00030 0.00005 -0.00153
In13 -0.00100 -0.00132 -0.00268
In14 0.00038 0.00280 0.00354
In15 -0.00002 -0.00009 0.00226
In16 0.00022 0.00075 -0.00233

Ni18 moved by 0.00337 -0.01462 0.00001
Si1 0.00115 -0.00003 0.00221
Si2 -0.00106 0.00119 -0.00396
Si3 0.00068 -0.00055 -0.00209
Si4 -0.00407 -0.02965 -0.01435
Si5 0.01345 -0.00978 -0.00191
Si6 -0.00061 0.00025 0.00015
Si7 0.00181 -0.00205 0.00108
Si8 -0.00117 0.00125 0.00358
Si9 0.00082 0.00077 0.00251
Si10 0.00063 0.00060 0.00177
Si11 0.00044 -0.00109 0.00143
Si12 0.00175 -0.00158 -0.00227
Si13 -0.00166 -0.00102 0.00033
Si14 -0.00138 0.00101 -0.00466
Si15 0.00121 -0.00239 -0.00187
Si16 -0.00650 -0.00568 0.00078
Si17 0.04195 -0.03380 -0.00157
Si18 -0.00103 0.00327 0.00119
Si19 0.00136 -0.00076 0.00127
Si20 -0.00169 0.00014 0.00256
Si21 -0.00016 -0.00101 0.00275
Si22 -0.00044 -0.00125 0.00116
Si23 -0.00043 0.00046 0.00010
Si24 -0.00026 -0.00054 -0.00411
Ni1 0.00297 0.01081 0.00227
Ni2 0.00134 -0.00118 0.00128
Ni3 -0.00064 0.00026 -0.00278
Ni4 0.00155 -0.00113 0.00108
Ni5 0.00044 -0.00108 -0.00005
Ni6 -0.00798 -0.00052 -0.00023
Ni7 -0.00083 -0.00002 0.00227
Ni8 -0.00084 -0.00237 -0.00439
Ni9 0.00046 -0.00052 0.00011
Ni10 -0.00001 -0.00137 -0.00079
Ni11 0.00065 -0.00029 0.00327
Ni12 -0.00067 0.00133 -0.00055
Ni13 -0.00069 -0.05062 0.01655
Ni14 0.00021 0.00123 -0.00018
Ni15 -0.00017 -0.00033 -0.00179
Ni16 0.00114 0.00044 -0.00095
Ni17 0.00046 -0.00098 -0.00195
Ni18 -0.03398 0.13571 0.00844
Ni19 -0.00009 -0.00033 -0.00035
Ni20 -0.00036 0.00111 -0.00320
Ni21 -0.00077 0.00098 0.00051
Ni22 -0.00159 0.00022 0.00043
Ni23 0.00059 0.00075 -0.00178
Ni24 -0.00130 0.00039 -0.00114
In1 0.00112 -0.00160 0.00131
In2 -0.00365 -0.00105 0.00299
In3 0.00014 -0.00341 0.00010
In4 -0.00004 -0.00181 -0.00494
In5 0.00017 0.00136 -0.00161
In6 0.00007 0.00294 0.00233
In7 0.00050 0.00196 0.00439
In8 0.00061 -0.00019 -0.00299
In9 0.00091 0.00019 0.00888
In10 -0.00310 -0.01044 -0.01159
In11 -0.00143 -0.00057 -0.00042
In12 0.00023 0.00002 -0.00148
In13 -0.00087 -0.00111 -0.00267
In14 0.00049 0.00276 0.00367
In15 -0.00008 -0.00003 0.00221
In16 0.00028 0.00076 -0.00233

Ni18 moved by -0.00113 -0.00077 0.01494
Si1 0.00069 -0.00053 0.00115
Si2 -0.00157 0.00152 -0.00442
Si3 0.00080 -0.00080 -0.00175
Si4 -0.00179 0.01491 0.01281
Si5 0.00241 -0.00207 0.00036
Si6 -0.00030 0.00173 -0.00379
Si7 0.00167 -0.00222 0.00108
Si8 -0.00057 0.00103 0.00297
Si9 0.00134 0.00078 0.00247
Si10 0.00057 0.00059 0.00164
Si11 0.00035 -0.00121 0.00132
Si12 0.00157 -0.00133 -0.00259
Si13 -0.00592 0.00448 -0.00157
Si14 -0.00191 0.00153 -0.00538
Si15 0.00137 -0.00192 -0.00342
Si16 -0.02009 -0.00434 0.01550
Si17 0.00103 -0.00108 0.00070
Si18 -0.00119 0.00095 -0.00336
Si19 0.00150 -0.00059 0.00125
Si20 -0.00187 0.00078 0.00315
Si21 -0.00021 -0.00132 0.00266
Si22 -0.00040 -0.00123 0.00120
Si23 -0.00024 0.00052 -0.00013
Si24 -0.00014 -0.00082 -0.00531
Ni1 0.01053 0.00300 -0.00348
Ni2 0.00123 -0.00068 0.00485
Ni3 0.00295 0.00309 0.00110
Ni4 0.00178 0.00243 0.00156
Ni5 -0.00032 -0.00156 0.00361
Ni6 -0.00194 0.00038 -0.00098
Ni7 -0.00094 0.00005 0.00232
Ni8 -0.00132 -0.00160 -0.00374
Ni9 0.00055 -0.00047 0.00059
Ni10 0.00017 -0.00141 0.00045
Ni11 0.00061 -0.00032 0.00355
Ni12 -0.00075 0.00132 -0.00042
Ni13 0.00067 -0.01694 -0.00088
Ni14 -0.00022 0.00137 -0.00398
Ni15 -0.00163 -0.00339 0.00056
Ni16 -0.00134 -0.00161 0.00165
Ni17 0.00160 0.00071 0.00328
Ni18 0.01904 -0.00031 -0.06174
Ni19 -0.00036 -0.00007 -0.00030
Ni20 -0.00104 0.00125 -0.00270
Ni21 -0.00043 0.00073 0.00025
Ni22 -0.00165 0.00013 0.00056
Ni23 0.00074 0.00066 -0.00065
Ni24 -0.00130 0.00049 -0.00102
In1 -0.00079 0.00041 0.00466
In2 -0.00796 -0.00466 0.01246
In3 0.00020 -0.00346 0.00012
In4 -0.00010 -0.00184 -0.00494
In5 -0.00003 0.00145 -0.00162
In6 -0.00006 0.00306 0.00244
In7 0.00050 0.00195 0.00449
In8 0.00072 -0.00009 -0.00273
In9 0.00271 -0.00172 0.01454
In10 0.00249 0.00644 0.01032
In11 -0.00139 -0.00069 -0.00023
In12 0.00023 0.00003 -0.00138
In13 -0.00102 -0.00106 -0.00270
In14 0.00042 0.00288 0.00367
In15 -0.00003 -0.00006 0.00220
In16 0.00040 0.00074 -0.00228

Ni18 moved by 0.00113 0.00077 -0.01494
Si1 0.00131 -0.00132 0.00205
Si2 -0.00023 0.00113 -0.00337
Si3 0.00020 -0.00031 -0.00223
Si4 -0.00026 -0.01269 -0.01290
Si5 -0.00091 0.00025 0.00223
Si6 -0.00168 0.00057 0.00437
Si7 0.00186 -0.00194 0.00108
Si8 -0.00170 0.00199 0.00362
Si9 0.00092 0.00062 0.00289
Si10 0.00090 0.00042 0.00204
Si11 0.00061 -0.00093 0.00159
Si12 0.00207 -0.00174 -0.00133
Si13 0.00816 -0.00628 0.00568
Si14 -0.00123 0.00028 -0.00443
Si15 0.00143 -0.00188 -0.00027
Si16 0.01779 0.00543 -0.01478
Si17 -0.00098 0.00048 0.00267
Si18 -0.00012 0.00210 0.00483
Si19 0.00118 -0.00084 0.00125
Si20 -0.00207 0.00110 0.00229
Si21 -0.00010 -0.00091 0.00302
Si22 -0.00054 -0.00126 0.00114
Si23 -0.00053 0.00032 0.00021
Si24 -0.00067 -0.00030 -0.00361
Ni1 -0.01106 -0.00187 0.00382
Ni2 0.00080 -0.00024 -0.00194
Ni3 -0.00277 -0.00122 -0.00502
Ni4 -0.00092 -0.00159 -0.00250
Ni5 0.00164 0.00115 -0.00577
Ni6 0.00110 -0.00030 0.00263
Ni7 -0.00068 -0.00016 0.00186
Ni8 -0.00006 -0.00309 -0.00480
Ni9 0.00053 -0.00039 0.00005
Ni10 0.00005 -0.00131 -0.00119
Ni11 0.00065 -0.00021 0.00307
Ni12 -0.00071 0.00136 -0.00066
Ni13 -0.00207 0.01710 0.00276
Ni14 0.00159 -0.00021 0.00521
Ni15 0.00153 0.00356 -0.00606
Ni16 0.00229 0.00155 -0.00186
Ni17 -0.00036 -0.00148 -0.00587
Ni18 -0.02004 0.00013 0.06363
Ni19 0.00017 -0.00046 -0.00003
Ni20 0.00062 0.00046 -0.00381
Ni21 -0.00094 0.00112 0.00072
Ni22 -0.00207 0.00048 -0.00048
Ni23 0.00077 0.00080 -0.00305
Ni24 -0.00137 0.00037 -0.00131
In1 0.00200 -0.00162 -0.00096
In2 0.00843 0.00517 -0.01104
In3 0.00003 -0.00345 0.00013
In4 -0.00009 -0.00177 -0.00491
In5 0.00025 0.00133 -0.00152
In6 0.00020 0.00289 0.00227
In7 0.00048 0.00196 0.00429
In8 0.00075 -0.00017 -0.00302
In9 -0.00243 0.00226 -0.01182
In10 -0.00234 -0.00808 -0.00946
In11 -0.00133 -0.00046 -0.00054
In12 0.00030 0.00004 -0.00163
In13 -0.00084 -0.00136 -0.00265
In14 0.00046 0.00269 0.00354
In15 -0.00007 -0.00006 0.00226
In16 0.00011 0.00078 -0.00237

Ni19 moved by 0.01500 0.00000 0.00006
Si1 0.00096 -0.00087 0.00158
Si2 -0.00086 0.00026 -0.00400
Si3 0.00165 -0.00058 -0.00196
Si4 -0.00101 0.00072 -0.00006
Si5 0.00082 -0.00091 0.00153
Si6 -0.00062 0.00152 0.00041
Si7 0.01129 0.00884 0.00899
Si8 -0.00111 0.00147 0.00340
Si9 0.00109 0.00071 0.00273
Si10 0.03487 -0.02947 0.00315
Si11 0.04334 0.01816 -0.01671
Si12 0.00187 -0.00156 -0.00191
Si13 0.00092 -0.00078 0.00180
Si14 -0.00107 0.00232 -0.00421
Si15 0.00172 -0.00135 -0.00200
Si16 -0.00052 0.00076 0.00025
Si17 -0.00022 -0.00015 0.00177
Si18 -0.00109 0.00112 0.00140
Si19 0.00939 0.00917 -0.00984
Si20 -0.00183 0.00085 0.00266
Si21 -0.00016 -0.00120 0.00282
Si22 0.01557 -0.01500 -0.00190
Si23 0.00080 0.00636 0.00281
Si24 -0.00049 -0.00040 -0.00440
Ni1 -0.00016 0.00062 0.00033
Ni2 0.00012 -0.00017 -0.00053
Ni3 0.00004 0.00096 -0.00185
Ni4 0.00038 0.00042 -0.00062
Ni5 0.00059 -0.00012 -0.00115
Ni6 -0.00045 0.00003 0.00073
Ni7 -0.00239 0.01141 0.00103
Ni8 -0.00073 -0.00238 -0.00432
Ni9 0.00070 -0.00258 0.00135
Ni10 0.00191 -0.00465 0.00095
Ni11 -0.00076 -0.00351 0.00568
Ni12 -0.00780 -0.00048 0.00051
Ni13 -0.00067 0.00014 0.00106
Ni14 0.00037 0.00066 0.00243
Ni15 -0.00005 0.00009 -0.00274
Ni16 0.00054 0.00004 -0.00013
Ni17 0.00063 -0.00029 -0.00164
Ni18 -0.00073 -0.00015 0.00013
Ni19 -0.15037 0.00186 -0.01087
Ni20 -0.00023 0.00091 -0.00336
Ni21 -0.00038 -0.00482 -0.01127
Ni22 -0.00557 -0.00608 0.02084
Ni23 0.00077 0.00077 -0.00185
Ni24 0.04973 0.00773 0.01390
In1 0.00057 -0.00066 0.00180
In2 -0.00006 0.00015 0.00083
In3 0.00041 -0.00339 0.00017
In4 -0.00008 -0.00169 -0.00494
In5 0.00008 0.00142 -0.00154
In6 -0.00045 0.00277 0.00222
In7 0.00067 0.00187 0.00541
In8 0.00094 -0.00010 -0.00275
In9 0.00035 0.00020 0.00186
In10 0.00013 -0.00064 0.00039
In11 -0.00146 -0.00053 -0.00048
In12 0.00016 0.00013 -0.00144
In13 -0.00082 -0.00128 -0.00270
In14 -0.00063 0.00256 0.00296
In15 -0.00085 -0.00180 0.00382
In16 0.00025 0.00060 -0.00248

Ni19 moved by -0.01500 0.00000 -0.00006
Si1 0.00106 -0.00100 0.00159
Si2 -0.00095 0.00235 -0.00385
Si3 -0.00066 -0.00053 -0.00205
Si4 -0.00112 0.00082 -0.00009
Si5 0.00082 -0.00103 0.00099
Si6 -0.00141 0.00073 0.00013
Si7 -0.00763 -0.01270 -0.00656
Si8 -0.00113 0.00153 0.00325
Si9 0.00117 0.00068 0.00264
Si10 -0.03136 0.02845 0.00078
Si11 -0.04008 -0.01890 0.01808
Si12 0.00178 -0.00151 -0.00199
Si13 0.00106 -0.00081 0.00180
Si14 -0.00205 -0.00052 -0.00553
Si15 0.00108 -0.00245 -0.00177
Si16 -0.00062 0.00080 0.00018
Si17 -0.00020 -0.00009 0.00150
Si18 -0.00019 0.00198 0.00004
Si19 -0.00721 -0.01120 0.01298
Si20 -0.00208 0.00101 0.00272
Si21 -0.00016 -0.00104 0.00288
Si22 -0.01783 0.01386 0.00443
Si23 -0.00150 -0.00557 -0.00279
Si24 -0.00031 -0.00071 -0.00451
Ni1 -0.00024 0.00055 0.00018
Ni2 0.00194 -0.00076 0.00346
Ni3 0.00013 0.00093 -0.00206
Ni4 0.00047 0.00033 -0.00038
Ni5 0.00073 -0.00033 -0.00082
Ni6 -0.00039 0.00006 0.00096
Ni7 0.00079 -0.01136 0.00309
Ni8 -0.00066 -0.00230 -0.00425
Ni9 0.00029 0.00178 -0.00064
Ni10 -0.00169 0.00193 -0.00156
Ni11 0.00201 0.00290 0.00099
Ni12 0.00652 0.00288 -0.00154
Ni13 -0.00075 0.00017 0.00096
Ni14 0.00101 0.00051 -0.00121
Ni15 -0.00007 0.00010 -0.00276
Ni16 0.00050 -0.00008 -0.00013
Ni17 0.00065 -0.00047 -0.00077
Ni18 -0.00089 -0.00018 0.00066
Ni19 0.14978 -0.00190 0.01149
Ni20 -0.00020 0.00081 -0.00317
Ni21 -0.00093 0.00675 0.01244
Ni22 0.00162 0.00671 -0.02077
Ni23 0.00074 0.00068 -0.00189
Ni24 -0.05474 -0.00760 -0.01744
In1 0.00059 -0.00051 0.00192
In2 -0.00001 0.00015 0.00102
In3 -0.00018 -0.00354 0.00008
In4 -0.00010 -0.00191 -0.00492
In5 0.00015 0.00136 -0.00159
In6 0.00056 0.00317 0.00247
In7 0.00034 0.00198 0.00338
In8 0.00052 -0.00015 -0.00299
In9 0.00035 0.00002 0.00201
In10 0.00008 -0.00066 0.00072
In11 -0.00127 -0.00061 -0.00029
In12 0.00036 -0.00007 -0.00158
In13 -0.00104 -0.00115 -0.00264
In14 0.00152 0.00304 0.00421
In15 0.00079 0.00167 0.00069
In16 0.00025 0.00092 -0.00217

Ni19 moved by -0.00337 0.01462 -0.00001
Si1 0.00109 -0.00096 0.00162
Si2 0.00041 0.00210 -0.00463
Si3 0.00027 0.00060 -0.00199
Si4 -0.00113 0.00078 -0.00012
Si5 0.00085 -0.00095 0.00102
Si6 -0.00128 0.00063 -0.00045
Si7 0.01031 0.00908 0.01325
Si8 -0.00117 0.00154 0.00337
Si9 0.00121 0.00068 0.00261
Si10 -0.03399 0.02559 0.00060
Si11 0.00662 0.00139 -0.00168
Si12 0.00197 -0.00147 -0.00201
Si13 0.00106 -0.00086 0.00181
Si14 -0.00259 0.00071 -0.00489
Si15 0.00185 -0.00148 -0.00169
Si16 -0.00061 0.00083 0.00021
Si17 -0.00018 -0.00012 0.00152
Si18 -0.00036 0.00203 0.00061
Si19 0.00976 0.01084 -0.00642
Si20 -0.00203 0.00102 0.00281
Si21 -0.00024 -0.00115 0.00283
Si22 -0.01897 0.01189 0.00436
Si23 0.00730 0.04215 0.01485
Si24 -0.00035 -0.00056 -0.00460
Ni1 -0.00019 0.00060 0.00024
Ni2 0.00155 -0.00131 0.00348
Ni3 0.00013 0.00092 -0.00206
Ni4 0.00047 0.00036 -0.00046
Ni5 0.00075 -0.00022 -0.00055
Ni6 -0.00040 0.00009 0.00096
Ni7 0.01052 0.00100 0.00297
Ni8 -0.00067 -0.00226 -0.00418
Ni9 -0.00166 -0.00072 -0.00067
Ni10 -0.00337 -0.00040 -0.00136
Ni11 -0.00232 -0.00241 0.00118
Ni12 -0.00498 0.05464 -0.01629
Ni13 -0.00068 0.00018 0.00095
Ni14 0.00086 0.00034 -0.00131
Ni15 -0.00003 0.00009 -0.00280
Ni16 0.00050 0.00001 -0.00021
Ni17 0.00070 -0.00048 -0.00107
Ni18 -0.00083 -0.00011 0.00065
Ni19 0.03508 -0.14312 0.01283
Ni20 -0.00025 0.00086 -0.00319
Ni21 -0.00656 -0.00025 0.01237
Ni22 -0.00740 -0.00434 -0.02091
Ni23 0.00071 0.00077 -0.00170
Ni24 -0.00116 -0.00697 -0.00197
In1 0.00049 -0.00068 0.00191
In2 -0.00004 0.00019 0.00112
In3 0.00031 -0.00383 -0.00013
In4 0.00002 -0.00173 -0.00491
In5 0.00007 0.00143 -0.00157
In6 -0.00020 0.00225 0.00244
In7 0.00045 0.00205 0.00340
In8 0.00075 -0.00017 -0.00293
In9 0.00042 0.00012 0.00201
In10 0.00013 -0.00066 0.00061
In11 -0.00147 -0.00067 0.00004
In12 0.00029 -0.00017 -0.00207
In13 -0.00095 -0.00121 -0.00248
In14 0.00051 0.00245 0.00371
In15 -0.00156 -0.00188 0.00113
In16 0.00019 0.00094 -0.00218

Ni19 moved by 0.00337 -0.01462 0.00001
Si1 0.00094 -0.00091 0.00156
Si2 -0.00221 0.00054 -0.00309
Si3 0.00072 -0.00170 -0.00202
Si4 -0.00102 0.00076 -0.00003
Si5 0.00079 -0.00099 0.00149
Si6 -0.00074 0.00163 0.00101
Si7 -0.00629 -0.01260 -0.01042
Si8 -0.00108 0.00147 0.00328
Si9 0.00106 0.00071 0.00276
Si10 0.03790 -0.02612 0.00332
Si11 -0.00557 -0.00361 0.00455
Si12 0.00168 -0.00159 -0.00190
Si13 0.00092 -0.00073 0.00179
Si14 -0.00052 0.00111 -0.00499
Si15 0.00094 -0.00233 -0.00207
Si16 -0.00053 0.00073 0.00022
Si17 -0.00024 -0.00011 0.00176
Si18 -0.00091 0.00108 0.00081
Si19 -0.00734 -0.01246 0.00921
Si20 -0.00188 0.00084 0.00256
Si21 -0.00008 -0.00108 0.00287
Si22 0.01643 -0.01339 -0.00183
Si23 -0.00887 -0.04376 -0.01625
Si24 -0.00046 -0.00055 -0.00430
Ni1 -0.00022 0.00057 0.00028
Ni2 0.00050 0.00038 -0.00055
Ni3 0.00003 0.00097 -0.00185
Ni4 0.00038 0.00039 -0.00055
Ni5 0.00057 -0.00023 -0.00143
Ni6 -0.00045 0.00000 0.00073
Ni7 -0.01229 -0.00117 0.00114
Ni8 -0.00072 -0.00242 -0.00439
Ni9 0.00267 -0.00007 0.00138
Ni10 0.00359 -0.00235 0.00076
Ni11 0.00367 0.00192 0.00550
Ni12 0.00369 -0.04950 0.01402
Ni13 -0.00074 0.00013 0.00106
Ni14 0.00050 0.00081 0.00252
Ni15 -0.00009 0.00010 -0.00270
Ni16 0.00054 -0.00005 -0.00007
Ni17 0.00057 -0.00028 -0.00133
Ni18 -0.00080 -0.00023 0.00014
Ni19 -0.03591 0.14271 -0.01237
Ni20 -0.00017 0.00086 -0.00334
Ni21 0.00512 0.00202 -0.01120
Ni22 0.00360 0.00519 0.02098
Ni23 0.00079 0.00069 -0.00205
Ni24 -0.00118 0.00774 -0.00030
In1 0.00067 -0.00048 0.00181
In2 -0.00002 0.00011 0.00072
In3 -0.00009 -0.00307 0.00037
In4 -0.00021 -0.00188 -0.00494
In5 0.00016 0.00135 -0.00155
In6 0.00032 0.00368 0.00222
In7 0.00059 0.00186 0.00540
In8 0.00071 -0.00008 -0.00280
In9 0.00028 0.00010 0.00186
In10 0.00009 -0.00065 0.00049
In11 -0.00124 -0.00049 -0.00081
In12 0.00024 0.00024 -0.00093
In13 -0.00092 -0.00122 -0.00286
In14 0.00037 0.00314 0.00349
In15 0.00145 0.00172 0.00338
In16 0.00032 0.00058 -0.00249

Ni19 moved by -0.00113 -0.00077 0.01494
Si1 0.00101 -0.00099 0.00190
Si2 -0.00172 0.00130 -0.00160
Si3 0.00076 -0.00093 -0.00132
Si4 -0.00121 0.00078 0.00000
Si5 0.00105 -0.00119 0.00121
Si6 0.00000 0.00167 0.00101
Si7 0.01394 0.01215 0.01199
Si8 -0.00114 0.00148 0.00327
Si9 0.00117 0.00074 0.00271
Si10 0.00306 -0.00110 0.00387
Si11 -0.02470 -0.00860 0.01127
Si12 0.00224 -0.00153 -0.00275
Si13 0.00095 -0.00069 0.00186
Si14 -0.00170 0.00159 -0.00263
Si15 0.00066 -0.00145 -0.00058
Si16 -0.00052 0.00085 0.00030
Si17 0.00005 -0.00025 0.00198
Si18 -0.00088 0.00044 0.00148
Si19 -0.01189 -0.01835 0.01421
Si20 -0.00207 0.00107 0.00236
Si21 -0.00021 -0.00112 0.00308
Si22 -0.00487 0.00231 -0.00062
Si23 -0.00029 0.01949 0.00513
Si24 -0.00039 -0.00054 -0.00536
Ni1 -0.00043 0.00064 0.00006
Ni2 -0.00084 0.00108 -0.00466
Ni3 0.00047 0.00072 -0.00225
Ni4 0.00039 0.00031 -0.00001
Ni5 0.00061 -0.00006 -0.00035
Ni6 -0.00028 -0.00008 0.00128
Ni7 -0.00227 -0.00056 0.00075
Ni8 -0.00068 -0.00224 -0.00321
Ni9 0.00213 -0.00151 -0.00017
Ni10 -0.00112 0.00003 0.00011
Ni11 0.00289 -0.00161 0.00289
Ni12 0.00241 -0.01516 0.00027
Ni13 -0.00083 0.00036 0.00076
Ni14 0.00292 -0.00119 -0.00303
Ni15 0.00010 -0.00006 -0.00282
Ni16 0.00041 0.00011 0.00013
Ni17 0.00053 -0.00044 -0.00050
Ni18 -0.00104 -0.00003 0.00026
Ni19 0.00009 0.01748 -0.13041
Ni20 -0.00016 0.00102 -0.00250
Ni21 -0.00938 0.00840 0.02298
Ni22 0.01952 -0.01552 0.05158
Ni23 0.00072 0.00065 -0.00192
Ni24 0.00882 0.00154 -0.00247
In1 0.00033 -0.00044 0.00259
In2 0.00002 0.00011 0.00095
In3 0.00008 -0.00310 -0.00041
In4 -0.00007 -0.00198 -0.00568
In5 0.00022 0.00141 -0.00127
In6 -0.00024 0.00350 0.00355
In7 0.00152 0.00130 0.00442
In8 0.00009 0.00060 -0.00283
In9 0.00036 0.00015 0.00218
In10 0.00020 -0.00072 0.00061
In11 -0.00171 -0.00079 -0.00159
In12 -0.00031 -0.00089 -0.00193
In13 -0.00102 -0.00122 -0.00246
In14 0.00161 0.00224 0.00521
In15 0.00091 -0.00196 0.02004
In16 -0.00022 0.00079 -0.00293

Ni19 moved by 0.00113 0.00077 -0.01494
Si1 0.00102 -0.00088 0.00130
Si2 -0.00008 0.00137 -0.00613
Si3 0.00020 -0.00015 -0.00270
Si4 -0.00093 0.00076 -0.00016
Si5 0.00059 -0.00074 0.00132
Si6 -0.00200 0.00058 -0.00049
Si7 -0.00998 -0.01555 -0.00946
Si8 -0.00110 0.00152 0.00339
Si9 0.00110 0.00066 0.00265
Si10 -0.00191 0.00237 -0.00033
Si11 0.02672 0.00692 -0.00865
Si12 0.00141 -0.00154 -0.00115
Si13 0.00103 -0.00090 0.00174
Si14 -0.00146 0.00019 -0.00713
Si15 0.00216 -0.00238 -0.00306
Si16 -0.00061 0.00070 0.00012
Si17 -0.00046 0.00001 0.00133
Si18 -0.00038 0.00265 -0.00007
Si19 0.01361 0.01598 -0.01100
Si20 -0.00184 0.00079 0.00301
Si21 -0.00011 -0.00112 0.00262
Si22 0.00415 -0.00497 0.00282
Si23 -0.00058 -0.01910 -0.00511
Si24 -0.00043 -0.00056 -0.00353
Ni1 0.00002 0.00054 0.00045
Ni2 0.00286 -0.00198 0.00757
Ni3 -0.00030 0.00117 -0.00167
Ni4 0.00046 0.00045 -0.00100
Ni5 0.00073 -0.00041 -0.00163
Ni6 -0.00056 0.00016 0.00040
Ni7 0.00068 0.00040 0.00345
Ni8 -0.00071 -0.00244 -0.00537
Ni9 -0.00115 0.00074 0.00088
Ni10 0.00136 -0.00277 -0.00067
Ni11 -0.00164 0.00111 0.00373
Ni12 -0.00385 0.01809 -0.00119
Ni13 -0.00059 -0.00005 0.00126
Ni14 -0.00149 0.00230 0.00408
Ni15 -0.00022 0.00025 -0.00268
Ni16 0.00062 -0.00015 -0.00042
Ni17 0.00076 -0.00035 -0.00191
Ni18 -0.00058 -0.00030 0.00053
Ni19 -0.00105 -0.01795 0.12633
Ni20 -0.00027 0.00069 -0.00402
Ni21 0.00728 -0.00591 -0.02063
Ni22 -0.02206 0.01528 -0.04894
Ni23 0.00080 0.00081 -0.00182
Ni24 -0.01143 -0.00072 0.00034
In1 0.00081 -0.00072 0.00114
In2 -0.00009 0.00019 0.00090
In3 0.00015 -0.00380 0.00067
In4 -0.00011 -0.00162 -0.00420
In5 0.00002 0.00138 -0.00184
In6 0.00037 0.00235 0.00109
In7 -0.00049 0.00258 0.00436
In8 0.00138 -0.00086 -0.00294
In9 0.00035 0.00006 0.00171
In10 0.00002 -0.00059 0.00049
In11 -0.00100 -0.00031 0.00091
In12 0.00083 0.00096 -0.00109
In13 -0.00085 -0.00121 -0.00289
In14 -0.00062 0.00336 0.00192
In15 -0.00126 0.00195 -0.01686
In16 0.00073 0.00072 -0.00175

Ni20 moved by 0.01500 0.00000 0.00006
Si1 0.00073 -0.00181 0.00176
Si2 -0.00092 0.00133 -0.00389
Si3 0.00051 -0.00058 -0.00197
Si4 0.00014 0.00057 0.00018
Si5 0.00128 -0.00052 0.00163
Si6 -0.00092 0.00116 0.00052
Si7 0.00181 -0.00212 0.00107
Si8 0.00881 0.01425 0.01317
Si9 0.02971 -0.01934 0.00531
Si10 0.00077 0.00055 0.00192
Si11 0.00061 -0.00109 0.00147
Si12 0.04998 0.01900 -0.02224
Si13 0.00233 0.00112 0.00283
Si14 -0.00162 0.00091 -0.00493
Si15 0.00142 -0.00186 -0.00184
Si16 -0.00035 0.00143 0.00027
Si17 -0.00066 -0.00053 0.00245
Si18 -0.00062 0.00148 0.00089
Si19 0.00138 -0.00072 0.00122
Si20 0.00705 0.00952 -0.00826
Si21 0.01579 -0.01837 0.00187
Si22 -0.00055 -0.00133 0.00115
Si23 -0.00047 0.00044 0.00015
Si24 -0.00281 -0.00265 -0.00331
Ni1 -0.00120 0.00086 -0.00202
Ni2 0.00099 -0.00043 0.00144
Ni3 0.00037 -0.00112 -0.00097
Ni4 0.00120 -0.00242 -0.00104
Ni5 0.00065 -0.00023 -0.00104
Ni6 -0.00061 -0.00001 0.00044
Ni7 -0.00075 -0.00008 0.00213
Ni8 -0.00266 0.00863 -0.00540
Ni9 0.00054 -0.00039 0.00039
Ni10 0.00005 -0.00132 -0.00040
Ni11 0.00078 -0.00024 0.00339
Ni12 -0.00077 0.00131 -0.00064
Ni13 -0.00120 0.00043 0.00338
Ni14 0.00066 0.00060 0.00056
Ni15 0.00160 -0.00743 -0.02019
Ni16 -0.00125 -0.00669 0.01782
Ni17 0.00065 -0.00032 -0.00155
Ni18 -0.00084 -0.00001 -0.00043
Ni19 -0.00011 -0.00031 -0.00011
Ni20 -0.15919 -0.00604 -0.00596
Ni21 -0.00064 0.00092 0.00047
Ni22 -0.00188 0.00035 0.00004
Ni23 0.05141 0.01315 0.01261
Ni24 -0.00134 0.00039 -0.00124
In1 0.00057 -0.00066 0.00181
In2 -0.00010 0.00010 0.00092
In3 0.00015 -0.00340 0.00059
In4 0.00013 -0.00163 -0.00480
In5 0.00031 0.00074 -0.00055
In6 0.00019 0.00298 0.00236
In7 0.00050 0.00197 0.00440
In8 0.00080 -0.00036 -0.00320
In9 0.00043 0.00012 0.00183
In10 0.00004 -0.00060 0.00050
In11 -0.00127 -0.00036 -0.00023
In12 0.00052 -0.00041 -0.00206
In13 -0.00225 -0.00243 0.00126
In14 0.00052 0.00270 0.00355
In15 -0.00005 -0.00002 0.00216
In16 -0.00038 0.00079 -0.00166

Ni20 moved by -0.01500 0.00000 -0.00006
Si1 0.00130 -0.00006 0.00146
Si2 -0.00088 0.00129 -0.00393
Si3 0.00047 -0.00052 -0.00203
Si4 -0.00229 0.00096 -0.00032
Si5 0.00038 -0.00142 0.00090
Si6 -0.00110 0.00109 0.00003
Si7 0.00171 -0.00204 0.00108
Si8 -0.01131 -0.01162 -0.00687
Si9 -0.02894 0.02229 -0.00004
Si10 0.00070 0.00045 0.00175
Si11 0.00036 -0.00106 0.00143
Si12 -0.04912 -0.02348 0.01976
Si13 -0.00035 -0.00271 0.00065
Si14 -0.00149 0.00089 -0.00490
Si15 0.00138 -0.00194 -0.00191
Si16 -0.00079 0.00014 0.00017
Si17 0.00024 0.00029 0.00082
Si18 -0.00065 0.00162 0.00054
Si19 0.00129 -0.00070 0.00129
Si20 -0.01049 -0.00706 0.01305
Si21 -0.01435 0.01463 0.00381
Si22 -0.00039 -0.00116 0.00118
Si23 -0.00030 0.00041 -0.00007
Si24 0.00196 0.00166 -0.00566
Ni1 0.00078 0.00032 0.00249
Ni2 0.00104 -0.00049 0.00145
Ni3 -0.00014 0.00297 -0.00302
Ni4 -0.00035 0.00319 -0.00005
Ni5 0.00065 -0.00022 -0.00094
Ni6 -0.00024 0.00010 0.00124
Ni7 -0.00087 -0.00004 0.00204
Ni8 0.00129 -0.01344 -0.00312
Ni9 0.00053 -0.00047 0.00024
Ni10 0.00016 -0.00139 -0.00032
Ni11 0.00048 -0.00028 0.00325
Ni12 -0.00070 0.00137 -0.00044
Ni13 -0.00022 -0.00012 -0.00136
Ni14 0.00071 0.00056 0.00066
Ni15 -0.00179 0.00750 0.01446
Ni16 0.00251 0.00664 -0.01809
Ni17 0.00061 -0.00042 -0.00087
Ni18 -0.00080 -0.00032 0.00122
Ni19 -0.00008 -0.00022 -0.00021
Ni20 0.15875 0.00818 -0.00164
Ni21 -0.00072 0.00092 0.00048
Ni22 -0.00183 0.00026 0.00006
Ni23 -0.04773 -0.01090 -0.01516
Ni24 -0.00134 0.00047 -0.00109
In1 0.00059 -0.00051 0.00191
In2 0.00004 0.00020 0.00093
In3 0.00009 -0.00352 -0.00033
In4 -0.00032 -0.00198 -0.00505
In5 -0.00008 0.00207 -0.00260
In6 -0.00005 0.00296 0.00234
In7 0.00049 0.00194 0.00438
In8 0.00069 0.00009 -0.00251
In9 0.00027 0.00010 0.00203
In10 0.00017 -0.00071 0.00060
In11 -0.00145 -0.00078 -0.00055
In12 0.00001 0.00047 -0.00095
In13 0.00031 0.00003 -0.00665
In14 0.00035 0.00287 0.00366
In15 -0.00005 -0.00010 0.00230
In16 0.00089 0.00072 -0.00297

Ni20 moved by -0.00337 0.01462 -0.00001
Si1 0.00264 0.00032 0.00091
Si2 -0.00089 0.00130 -0.00393
Si3 0.00049 -0.00054 -0.00209
Si4 -0.00144 0.00198 -0.00017
Si5 0.00069 -0.00131 0.00040
Si6 -0.00095 0.00115 0.00006
Si7 0.00178 -0.00207 0.00108
Si8 0.00303 0.01417 0.01226
Si9 -0.03827 0.01787 -0.00274
Si10 0.00076 0.00052 0.00175
Si11 0.00049 -0.00107 0.00153
Si12 0.00774 0.00217 -0.00735
Si13 0.00012 -0.00163 0.00177
Si14 -0.00150 0.00088 -0.00495
Si15 0.00136 -0.00188 -0.00192
Si16 -0.00028 0.00091 0.00008
Si17 0.00010 0.00030 0.00132
Si18 -0.00061 0.00150 0.00063
Si19 0.00129 -0.00066 0.00127
Si20 0.00603 0.01236 -0.00505
Si21 -0.01720 0.01436 0.00359
Si22 -0.00047 -0.00135 0.00116
Si23 -0.00042 0.00069 -0.00006
Si24 0.01130 0.03832 0.01111
Ni1 0.00046 0.00013 0.00271
Ni2 0.00106 -0.00042 0.00152
Ni3 -0.00155 0.00131 -0.00172
Ni4 -0.00286 0.00073 -0.00118
Ni5 0.00066 -0.00022 -0.00088
Ni6 -0.00026 0.00025 0.00150
Ni7 -0.00082 -0.00010 0.00221
Ni8 0.01501 -0.00075 -0.00415
Ni9 0.00055 -0.00048 0.00031
Ni10 0.00010 -0.00132 -0.00035
Ni11 0.00057 -0.00018 0.00327
Ni12 -0.00080 0.00131 -0.00067
Ni13 -0.00048 -0.00028 -0.00140
Ni14 0.00069 0.00054 0.00058
Ni15 -0.00854 -0.00198 0.01488
Ni16 -0.00576 -0.00154 -0.02073
Ni17 0.00066 -0.00033 -0.00091
Ni18 -0.00069 -0.00041 0.00095
Ni19 -0.00004 -0.00025 -0.00001
Ni20 0.02858 -0.08911 -0.00061
Ni21 -0.00062 0.00095 0.00052
Ni22 -0.00188 0.00037 0.00002
Ni23 0.00228 -0.00940 -0.00132
Ni24 -0.00128 0.00044 -0.00102
In1 0.00057 -0.00057 0.00206
In2 -0.00010 0.00012 0.00095
In3 0.00000 -0.00339 0.00018
In4 -0.00002 -0.00177 -0.00496
In5 0.00016 0.00140 -0.00293
In6 0.00015 0.00282 0.00228
In7 0.00047 0.00202 0.00433
In8 0.00042 -0.00018 -0.00379
In9 0.00033 0.00011 0.00198
In10 0.00024 -0.00066 0.00061
In11 -0.00136 -0.00082 -0.00104
In12 0.00013 0.00035 -0.00098
In13 -0.00223 -0.00098 -0.00689
In14 0.00039 0.00290 0.00378
In15 -0.00005 -0.00010 0.00238
In16 0.00010 0.00120 -0.00216

Ni20 moved by 0.00337 -0.01462 0.00001
Si1 -0.00063 -0.00222 0.00217
Si2 -0.00091 0.00132 -0.00389
Si3 0.00050 -0.00056 -0.00191
Si4 -0.00069 -0.00045 0.00003
Si5 0.00095 -0.00064 0.00210
Si6 -0.00106 0.00110 0.00048
Si7 0.00175 -0.00209 0.00107
Si8 -0.00568 -0.01175 -0.00616
Si9 0.03843 -0.01523 0.00790
Si10 0.00071 0.00048 0.00193
Si11 0.00047 -0.00108 0.00138
Si12 -0.00407 -0.00508 0.00340
Si13 0.00184 0.00003 0.00185
Si14 -0.00161 0.00092 -0.00488
Si15 0.00143 -0.00192 -0.00182
Si16 -0.00085 0.00067 0.00037
Si17 -0.00053 -0.00055 0.00197
Si18 -0.00065 0.00161 0.00081
Si19 0.00138 -0.00076 0.00123
Si20 -0.00975 -0.01028 0.01023
Si21 0.01863 -0.01785 0.00215
Si22 -0.00047 -0.00114 0.00118
Si23 -0.00035 0.00016 0.00013
Si24 -0.01143 -0.03736 -0.01904
Ni1 -0.00088 0.00105 -0.00224
Ni2 0.00097 -0.00049 0.00137
Ni3 0.00174 0.00048 -0.00230
Ni4 0.00371 0.00010 0.00007
Ni5 0.00065 -0.00022 -0.00111
Ni6 -0.00059 -0.00015 0.00019
Ni7 -0.00080 -0.00002 0.00196
Ni8 -0.01621 -0.00397 -0.00432
Ni9 0.00051 -0.00037 0.00033
Ni10 0.00011 -0.00139 -0.00038
Ni11 0.00069 -0.00034 0.00335
Ni12 -0.00066 0.00138 -0.00041
Ni13 -0.00094 0.00060 0.00343
Ni14 0.00068 0.00063 0.00065
Ni15 0.00849 0.00228 -0.02058
Ni16 0.00680 0.00128 0.02031
Ni17 0.00060 -0.00041 -0.00151
Ni18 -0.00094 0.00009 -0.00019
Ni19 -0.00015 -0.00028 -0.00032
Ni20 -0.02899 0.08914 -0.00521
Ni21 -0.00074 0.00089 0.00043
Ni22 -0.00183 0.00024 0.00008
Ni23 -0.00113 0.01083 -0.00249
Ni24 -0.00138 0.00042 -0.00130
In1 0.00059 -0.00060 0.00166
In2 0.00004 0.00017 0.00090
In3 0.00024 -0.00351 0.00006
In4 -0.00016 -0.00184 -0.00489
In5 0.00000 0.00134 -0.00022
In6 -0.00001 0.00313 0.00243
In7 0.00051 0.00189 0.00445
In8 0.00107 -0.00007 -0.00192
In9 0.00037 0.00010 0.00189
In10 -0.00002 -0.00065 0.00049
In11 -0.00136 -0.00033 0.00026
In12 0.00039 -0.00028 -0.00203
In13 0.00036 -0.00138 0.00142
In14 0.00049 0.00266 0.00343
In15 -0.00005 -0.00002 0.00208
In16 0.00042 0.00030 -0.00248

Ni20 moved by -0.00113 -0.00077 0.01494
Si1 0.00064 -0.00047 0.00341
Si2 -0.00097 0.00129 -0.00372
Si3 0.00043 -0.00054 -0.00200
Si4 -0.00083 0.00060 0.00051
Si5 0.00170 -0.00033 0.00208
Si6 -0.00071 0.00094 0.00014
Si7 0.00176 -0.00213 0.00083
Si8 0.01012 0.01570 0.01402
Si9 0.00087 -0.00257 0.00368
Si10 0.00078 0.00046 0.00187
Si11 0.00051 -0.00070 0.00080
Si12 -0.02390 -0.01195 0.01154
Si13 0.00084 -0.00032 0.00406
Si14 -0.00168 0.00099 -0.00487
Si15 0.00139 -0.00186 -0.00189
Si16 -0.00112 0.00112 0.00124
Si17 -0.00044 -0.00107 0.00215
Si18 -0.00043 0.00143 0.00117
Si19 0.00143 -0.00077 0.00082
Si20 -0.01314 -0.01338 0.01415
Si21 -0.00407 0.00223 0.00462
Si22 -0.00059 -0.00114 0.00104
Si23 -0.00059 0.00031 -0.00017
Si24 0.00243 0.00842 0.00392
Ni1 -0.00244 0.00227 -0.00520
Ni2 0.00087 -0.00053 0.00123
Ni3 0.00188 -0.00027 -0.00255
Ni4 -0.00098 0.00135 0.00045
Ni5 0.00080 -0.00032 -0.00065
Ni6 -0.00043 0.00005 0.00136
Ni7 -0.00095 0.00026 0.00315
Ni8 -0.00150 -0.00237 -0.00671
Ni9 0.00071 -0.00043 0.00021
Ni10 0.00003 -0.00141 0.00002
Ni11 0.00076 -0.00049 0.00382
Ni12 -0.00064 0.00139 -0.00046
Ni13 0.00145 -0.00156 -0.00285
Ni14 0.00083 0.00072 0.00038
Ni15 -0.01417 0.01126 0.02846
Ni16 0.01713 -0.01452 0.04244
Ni17 0.00036 -0.00019 -0.00129
Ni18 -0.00080 -0.00020 0.00099
Ni19 -0.00020 -0.00021 0.00058
Ni20 0.01075 0.00820 -0.15459
Ni21 -0.00062 0.00086 0.00048
Ni22 -0.00191 0.00034 0.00020
Ni23 0.01087 0.00350 -0.00469
Ni24 -0.00138 0.00043 -0.00113
In1 0.00069 -0.00062 0.00194
In2 -0.00026 0.00025 0.00172
In3 0.00065 -0.00388 0.00003
In4 -0.00016 -0.00179 -0.00445
In5 -0.00075 0.00194 -0.00184
In6 -0.00032 0.00365 0.00210
In7 0.00061 0.00190 0.00424
In8 0.00183 0.00152 -0.00120
In9 0.00036 0.00008 0.00217
In10 0.00002 -0.00066 0.00089
In11 -0.00081 -0.00147 -0.00047
In12 0.00008 -0.00074 -0.00486
In13 0.00443 -0.00687 0.03153
In14 -0.00017 0.00289 0.00315
In15 -0.00003 0.00016 0.00220
In16 -0.00099 -0.00078 -0.00022

Ni20 moved by 0.00113 0.00077 -0.01494
Si1 0.00138 -0.00144 -0.00030
Si2 -0.00083 0.00133 -0.00410
Si3 0.00056 -0.00056 -0.00200
Si4 -0.00130 0.00094 -0.00066
Si5 -0.00008 -0.00162 0.00045
Si6 -0.00130 0.00131 0.00039
Si7 0.00176 -0.00202 0.00132
Si8 -0.01299 -0.01349 -0.00790
Si9 0.00177 0.00378 0.00187
Si10 0.00069 0.00053 0.00181
Si11 0.00044 -0.00145 0.00211
Si12 0.02656 0.00855 -0.01537
Si13 0.00117 -0.00124 -0.00055
Si14 -0.00143 0.00082 -0.00496
Si15 0.00140 -0.00195 -0.00185
Si16 -0.00002 0.00046 -0.00091
Si17 0.00002 0.00085 0.00115
Si18 -0.00084 0.00167 0.00025
Si19 0.00124 -0.00065 0.00168
Si20 0.01010 0.01612 -0.00945
Si21 0.00356 -0.00427 0.00122
Si22 -0.00033 -0.00136 0.00130
Si23 -0.00019 0.00053 0.00025
Si24 -0.00329 -0.00927 -0.01289
Ni1 0.00206 -0.00111 0.00573
Ni2 0.00115 -0.00039 0.00165
Ni3 -0.00164 0.00209 -0.00144
Ni4 0.00182 -0.00059 -0.00157
Ni5 0.00050 -0.00012 -0.00133
Ni6 -0.00044 0.00006 0.00034
Ni7 -0.00067 -0.00038 0.00102
Ni8 0.00015 -0.00228 -0.00187
Ni9 0.00035 -0.00042 0.00043
Ni10 0.00018 -0.00131 -0.00075
Ni11 0.00053 -0.00003 0.00277
Ni12 -0.00081 0.00130 -0.00062
Ni13 -0.00293 0.00191 0.00500
Ni14 0.00054 0.00044 0.00085
Ni15 0.01500 -0.01189 -0.03573
Ni16 -0.01714 0.01532 -0.04499
Ni17 0.00091 -0.00055 -0.00112
Ni18 -0.00086 -0.00010 -0.00021
Ni19 0.00001 -0.00032 -0.00090
Ni20 -0.01082 -0.00621 0.15081
Ni21 -0.00074 0.00098 0.00047
Ni22 -0.00180 0.00027 -0.00008
Ni23 -0.00948 -0.00205 0.00086
Ni24 -0.00129 0.00041 -0.00122
In1 0.00048 -0.00055 0.00178
In2 0.00021 0.00003 0.00011
In3 -0.00041 -0.00303 0.00026
In4 -0.00002 -0.00182 -0.00540
In5 0.00093 0.00083 -0.00128
In6 0.00047 0.00229 0.00261
In7 0.00036 0.00201 0.00452
In8 -0.00033 -0.00171 -0.00446
In9 0.00034 0.00013 0.00169
In10 0.00019 -0.00065 0.00019
In11 -0.00191 0.00034 -0.00029
In12 0.00047 0.00078 0.00181
In13 -0.00581 0.00406 -0.03449
In14 0.00105 0.00267 0.00409
In15 -0.00007 -0.00027 0.00226
In16 0.00140 0.00229 -0.00437

Ni21 moved by 0.01500 0.00000 0.00006
Si1 0.00097 -0.00092 0.00155
Si2 -0.00002 0.00732 -0.00007
Si3 0.00278 -0.00230 -0.00103
Si4 -0.00107 0.00076 -0.00017
Si5 0.00093 -0.00094 0.00100
Si6 -0.00021 0.00104 0.00072
Si7 0.04667 0.01573 -0.01146
Si8 -0.00112 0.00151 0.00341
Si9 0.00111 0.00077 0.00260
Si10 0.00314 -0.00110 0.00274
Si11 0.00162 -0.00089 0.00123
Si12 0.00185 -0.00160 -0.00203
Si13 0.00097 -0.00076 0.00177
Si14 0.04517 0.01912 -0.01735
Si15 0.00730 -0.00551 0.01484
Si16 -0.00061 0.00071 0.00018
Si17 -0.00019 -0.00016 0.00159
Si18 -0.00085 -0.00037 -0.00031
Si19 0.00114 0.00537 0.00432
Si20 -0.00199 0.00096 0.00274
Si21 -0.00016 -0.00117 0.00284
Si22 0.00502 -0.00859 0.02093
Si23 -0.00114 -0.00134 -0.00158
Si24 -0.00037 -0.00054 -0.00460
Ni1 -0.00017 0.00054 0.00039
Ni2 0.00088 -0.00273 0.00298
Ni3 0.00016 0.00085 -0.00200
Ni4 0.00040 0.00037 -0.00041
Ni5 0.00104 0.00066 0.00215
Ni6 -0.00035 0.00013 0.00086
Ni7 -0.00045 -0.00256 0.00470
Ni8 -0.00072 -0.00236 -0.00415
Ni9 0.00114 0.01660 -0.00057
Ni10 0.04795 -0.05194 -0.00268
Ni11 0.00125 -0.00040 0.00272
Ni12 -0.00046 0.00142 -0.00164
Ni13 -0.00067 0.00018 0.00110
Ni14 0.00078 -0.00538 -0.00857
Ni15 0.00002 0.00001 -0.00274
Ni16 0.00047 0.00005 -0.00007
Ni17 0.00113 -0.00021 -0.00277
Ni18 -0.00089 -0.00009 0.00064
Ni19 0.00014 -0.00622 -0.00880
Ni20 -0.00018 0.00093 -0.00320
Ni21 -0.21485 0.07426 0.00049
Ni22 0.05129 -0.05576 -0.00380
Ni23 0.00075 0.00075 -0.00178
Ni24 -0.00093 0.00158 0.00179
In1 0.00073 -0.00058 0.00210
In2 -0.00016 0.00021 0.00114
In3 0.00011 -0.00344 -0.00016
In4 -0.00003 -0.00186 -0.00493
In5 0.00013 0.00151 -0.00158
In6 0.00024 0.00318 0.00254
In7 0.00043 0.00229 0.00474
In8 0.00066 -0.00004 -0.00285
In9 0.00056 -0.00002 0.00120
In10 0.00008 -0.00046 0.00061
In11 -0.00138 -0.00066 -0.00049
In12 0.00039 0.00003 -0.00143
In13 -0.00097 -0.00127 -0.00279
In14 0.00051 0.00279 0.00394
In15 -0.00021 -0.00018 0.00175
In16 0.00026 0.00074 -0.00230

Ni21 moved by -0.01500 0.00000 -0.00006
Si1 0.00105 -0.00095 0.00163
Si2 -0.00181 -0.00474 -0.00769
Si3 -0.00179 0.00121 -0.00297
Si4 -0.00107 0.00078 0.00002
Si5 0.00071 -0.00101 0.00151
Si6 -0.00182 0.00124 -0.00005
Si7 -0.04004 -0.01842 0.01227
Si8 -0.00112 0.00148 0.00324
Si9 0.00116 0.00063 0.00278
Si10 -0.00169 0.00207 0.00094
Si11 -0.00067 -0.00126 0.00159
Si12 0.00180 -0.00147 -0.00188
Si13 0.00101 -0.00083 0.00182
Si14 -0.05183 -0.01892 0.00882
Si15 -0.00456 0.00172 -0.01822
Si16 -0.00052 0.00085 0.00024
Si17 -0.00023 -0.00008 0.00169
Si18 -0.00042 0.00344 0.00177
Si19 0.00156 -0.00673 -0.00189
Si20 -0.00191 0.00090 0.00263
Si21 -0.00016 -0.00107 0.00286
Si22 -0.00581 0.00614 -0.01893
Si23 0.00038 0.00221 0.00163
Si24 -0.00044 -0.00057 -0.00430
Ni1 -0.00024 0.00063 0.00013
Ni2 0.00103 0.00191 -0.00014
Ni3 0.00000 0.00103 -0.00191
Ni4 0.00046 0.00038 -0.00060
Ni5 0.00027 -0.00111 -0.00416
Ni6 -0.00048 -0.00004 0.00082
Ni7 -0.00110 0.00238 -0.00045
Ni8 -0.00068 -0.00233 -0.00441
Ni9 -0.00004 -0.01748 0.00120
Ni10 -0.04971 0.05157 0.00183
Ni11 0.00001 -0.00012 0.00386
Ni12 -0.00097 0.00125 0.00065
Ni13 -0.00075 0.00013 0.00093
Ni14 0.00060 0.00667 0.00996
Ni15 -0.00014 0.00018 -0.00276
Ni16 0.00057 -0.00009 -0.00020
Ni17 0.00014 -0.00052 0.00027
Ni18 -0.00074 -0.00024 0.00013
Ni19 -0.00038 0.00558 0.00832
Ni20 -0.00025 0.00079 -0.00333
Ni21 0.21384 -0.07225 0.00055
Ni22 -0.05295 0.05391 0.00393
Ni23 0.00076 0.00071 -0.00197
Ni24 -0.00176 -0.00072 -0.00407
In1 0.00043 -0.00059 0.00162
In2 0.00009 0.00008 0.00069
In3 0.00013 -0.00348 0.00041
In4 -0.00015 -0.00174 -0.00492
In5 0.00010 0.00127 -0.00155
In6 -0.00011 0.00277 0.00216
In7 0.00054 0.00163 0.00405
In8 0.00081 -0.00022 -0.00290
In9 0.00012 0.00025 0.00267
In10 0.00014 -0.00084 0.00051
In11 -0.00133 -0.00048 -0.00029
In12 0.00013 0.00003 -0.00159
In13 -0.00090 -0.00115 -0.00256
In14 0.00037 0.00277 0.00326
In15 0.00011 0.00006 0.00269
In16 0.00026 0.00078 -0.00236

Ni21 moved by -0.00337 0.01462 -0.00001
Si1 0.00105 -0.00094 0.00162
Si2 0.00662 0.05402 0.00969
Si3 -0.00173 0.00137 -0.00306
Si4 -0.00114 0.00072 -0.00007
Si5 0.00085 -0.00087 0.00153
Si6 -0.00279 0.00046 0.00139
Si7 0.00822 -0.00116 -0.00222
Si8 -0.00109 0.00156 0.00329
Si9 0.00108 0.00058 0.00273
Si10 -0.00123 0.00277 0.00090
Si11 -0.00102 -0.00252 0.00333
Si12 0.00175 -0.00149 -0.00186
Si13 0.00100 -0.00085 0.00182
Si14 0.00457 0.00303 -0.00888
Si15 -0.00346 0.00309 -0.01839
Si16 -0.00055 0.00075 0.00032
Si17 -0.00025 -0.00010 0.00166
Si18 -0.00093 0.00241 0.00044
Si19 0.00755 0.04246 0.01224
Si20 -0.00190 0.00089 0.00267
Si21 -0.00007 -0.00103 0.00287
Si22 -0.00893 0.00202 -0.01877
Si23 -0.00078 0.00182 -0.00005
Si24 -0.00033 -0.00063 -0.00427
Ni1 -0.00018 0.00064 0.00026
Ni2 -0.00129 -0.00106 -0.00006
Ni3 -0.00004 0.00102 -0.00188
Ni4 0.00048 0.00034 -0.00059
Ni5 0.00068 0.00030 0.00038
Ni6 -0.00038 0.00011 0.00078
Ni7 -0.00338 -0.00054 -0.00045
Ni8 -0.00068 -0.00234 -0.00445
Ni9 0.01706 0.00416 0.00123
Ni10 -0.06266 0.03490 0.00184
Ni11 0.00052 0.00043 0.00389
Ni12 0.00043 0.00187 -0.00355
Ni13 -0.00073 0.00017 0.00084
Ni14 -0.00522 -0.00067 0.00971
Ni15 -0.00017 0.00011 -0.00275
Ni16 0.00052 -0.00004 -0.00030
Ni17 0.00146 0.00024 -0.00437
Ni18 -0.00074 -0.00022 0.00014
Ni19 -0.00578 -0.00135 0.00812
Ni20 -0.00022 0.00087 -0.00333
Ni21 0.11878 -0.18886 0.00152
Ni22 -0.06573 0.03783 0.00392
Ni23 0.00071 0.00073 -0.00200
Ni24 -0.00152 0.00085 0.00015
In1 0.00058 -0.00041 0.00164
In2 0.00014 0.00015 0.00092
In3 0.00019 -0.00340 0.00032
In4 -0.00018 -0.00178 -0.00491
In5 0.00011 0.00134 -0.00157
In6 0.00009 0.00301 0.00193
In7 0.00093 0.00219 0.00417
In8 0.00078 -0.00016 -0.00283
In9 0.00014 0.00031 0.00272
In10 0.00018 -0.00080 0.00028
In11 -0.00136 -0.00052 -0.00026
In12 0.00020 0.00002 -0.00147
In13 -0.00093 -0.00123 -0.00259
In14 0.00046 0.00294 0.00341
In15 -0.00003 -0.00029 0.00269
In16 0.00029 0.00079 -0.00247

Ni21 moved by 0.00337 -0.01462 0.00001
Si1 0.00097 -0.00093 0.00155
Si2 -0.00770 -0.04760 -0.01622
Si3 0.00270 -0.00249 -0.00095
Si4 -0.00100 0.00082 -0.00009
Si5 0.00080 -0.00107 0.00099
Si6 0.00080 0.00180 -0.00081
Si7 -0.00479 -0.00305 0.00430
Si8 -0.00115 0.00144 0.00335
Si9 0.00119 0.00081 0.00264
Si10 0.00272 -0.00174 0.00279
Si11 0.00195 0.00035 -0.00046
Si12 0.00190 -0.00158 -0.00204
Si13 0.00098 -0.00074 0.00178
Si14 -0.00763 -0.00117 -0.00090
Si15 0.00624 -0.00685 0.01501
Si16 -0.00059 0.00081 0.00011
Si17 -0.00018 -0.00014 0.00163
Si18 -0.00036 0.00070 0.00111
Si19 -0.00555 -0.04719 -0.01104
Si20 -0.00200 0.00096 0.00269
Si21 -0.00025 -0.00120 0.00282
Si22 0.00801 -0.00465 0.02078
Si23 0.00001 -0.00098 0.00004
Si24 -0.00048 -0.00048 -0.00463
Ni1 -0.00023 0.00054 0.00026
Ni2 0.00321 0.00024 0.00290
Ni3 0.00020 0.00087 -0.00203
Ni4 0.00038 0.00041 -0.00042
Ni5 0.00061 -0.00075 -0.00245
Ni6 -0.00046 -0.00003 0.00090
Ni7 0.00183 0.00037 0.00470
Ni8 -0.00072 -0.00234 -0.00411
Ni9 -0.01595 -0.00505 -0.00060
Ni10 0.06015 -0.03624 -0.00270
Ni11 0.00074 -0.00094 0.00269
Ni12 -0.00189 0.00082 0.00253
Ni13 -0.00069 0.00015 0.00118
Ni14 0.00648 0.00179 -0.00833
Ni15 0.00004 0.00008 -0.00275
Ni16 0.00051 0.00000 0.00003
Ni17 -0.00019 -0.00099 0.00193
Ni18 -0.00089 -0.00010 0.00063
Ni19 0.00567 0.00087 -0.00861
Ni20 -0.00021 0.00085 -0.00319
Ni21 -0.12024 0.19032 -0.00050
Ni22 0.06487 -0.03867 -0.00380
Ni23 0.00080 0.00072 -0.00176
Ni24 -0.00113 0.00000 -0.00239
In1 0.00058 -0.00076 0.00208
In2 -0.00021 0.00013 0.00094
In3 0.00005 -0.00352 -0.00008
In4 0.00000 -0.00182 -0.00494
In5 0.00012 0.00144 -0.00156
In6 0.00006 0.00293 0.00277
In7 0.00004 0.00173 0.00462
In8 0.00069 -0.00009 -0.00292
In9 0.00054 -0.00007 0.00115
In10 0.00004 -0.00051 0.00081
In11 -0.00136 -0.00062 -0.00051
In12 0.00033 0.00006 -0.00153
In13 -0.00094 -0.00119 -0.00276
In14 0.00042 0.00263 0.00379
In15 -0.00006 0.00017 0.00175
In16 0.00022 0.00073 -0.00220

Ni21 moved by -0.00113 -0.00077 0.01494
Si1 0.00103 -0.00098 0.00139
Si2 0.00244 0.01504 0.00114
Si3 -0.00003 -0.00006 -0.00152
Si4 -0.00112 0.00075 -0.00018
Si5 0.00081 -0.00098 0.00139
Si6 -0.00217 0.00104 -0.00064
Si7 -0.01885 -0.01132 0.00813
Si8 -0.00114 0.00154 0.00336
Si9 0.00113 0.00068 0.00266
Si10 0.00007 0.00117 0.00177
Si11 0.00022 -0.00122 0.00036
Si12 0.00186 -0.00155 -0.00191
Si13 0.00106 -0.00085 0.00147
Si14 -0.02225 -0.00870 0.00247
Si15 0.02175 -0.01850 0.04758
Si16 -0.00059 0.00087 0.00014
Si17 -0.00008 -0.00025 0.00157
Si18 -0.00075 0.00291 -0.00002
Si19 0.00462 0.01376 0.00639
Si20 -0.00194 0.00091 0.00261
Si21 -0.00017 -0.00112 0.00282
Si22 0.02268 -0.01917 0.05037
Si23 -0.00038 0.00085 -0.00106
Si24 -0.00044 -0.00042 -0.00427
Ni1 -0.00001 0.00073 0.00045
Ni2 0.00177 -0.00067 0.00067
Ni3 -0.00001 0.00105 -0.00188
Ni4 0.00043 0.00035 -0.00051
Ni5 0.00163 0.00103 0.00213
Ni6 -0.00058 0.00016 0.00125
Ni7 -0.00042 -0.00013 0.00113
Ni8 -0.00068 -0.00238 -0.00441
Ni9 -0.00078 -0.00170 -0.00461
Ni10 0.00406 -0.00259 -0.01510
Ni11 -0.00052 0.00066 0.00076
Ni12 -0.00186 -0.00054 0.00405
Ni13 -0.00078 -0.00010 0.00125
Ni14 -0.01145 0.01100 0.02367
Ni15 -0.00010 0.00012 -0.00263
Ni16 0.00059 -0.00005 -0.00010
Ni17 -0.00071 -0.00175 0.00260
Ni18 -0.00077 -0.00019 0.00013
Ni19 -0.01128 0.00926 0.02082
Ni20 -0.00022 0.00090 -0.00326
Ni21 0.01223 0.00558 -0.13982
Ni22 -0.00104 0.00168 -0.01549
Ni23 0.00074 0.00072 -0.00197
Ni24 0.00014 0.00171 0.00292
In1 0.00046 -0.00054 0.00273
In2 0.00032 0.00005 0.00089
In3 0.00017 -0.00338 0.00035
In4 -0.00001 -0.00180 -0.00485
In5 0.00015 0.00138 -0.00160
In6 0.00025 0.00278 0.00254
In7 0.00029 0.00213 0.00518
In8 0.00075 -0.00022 -0.00311
In9 0.00059 -0.00007 0.00100
In10 0.00030 -0.00103 0.00051
In11 -0.00150 -0.00042 -0.00027
In12 0.00013 0.00003 -0.00125
In13 -0.00088 -0.00120 -0.00270
In14 0.00080 0.00256 0.00377
In15 -0.00015 -0.00022 0.00150
In16 0.00022 0.00070 -0.00275

Ni21 moved by 0.00113 0.00077 -0.01494
Si1 0.00099 -0.00088 0.00178
Si2 -0.00427 -0.01238 -0.00907
Si3 0.00103 -0.00108 -0.00242
Si4 -0.00102 0.00079 0.00004
Si5 0.00082 -0.00096 0.00115
Si6 0.00015 0.00122 0.00129
Si7 0.02291 0.00734 -0.00600
Si8 -0.00110 0.00146 0.00329
Si9 0.00113 0.00070 0.00271
Si10 0.00139 -0.00013 0.00186
Si11 0.00076 -0.00092 0.00248
Si12 0.00179 -0.00152 -0.00199
Si13 0.00092 -0.00074 0.00213
Si14 0.01862 0.01036 -0.01233
Si15 -0.01730 0.01342 -0.04819
Si16 -0.00055 0.00069 0.00030
Si17 -0.00034 0.00000 0.00171
Si18 -0.00051 0.00018 0.00157
Si19 -0.00193 -0.01525 -0.00381
Si20 -0.00196 0.00094 0.00275
Si21 -0.00015 -0.00112 0.00288
Si22 -0.02533 0.01797 -0.05119
Si23 -0.00041 -0.00001 0.00106
Si24 -0.00037 -0.00069 -0.00463
Ni1 -0.00039 0.00044 0.00009
Ni2 0.00020 -0.00019 0.00219
Ni3 0.00017 0.00084 -0.00203
Ni4 0.00042 0.00041 -0.00049
Ni5 -0.00036 -0.00149 -0.00417
Ni6 -0.00027 -0.00006 0.00041
Ni7 -0.00114 -0.00003 0.00312
Ni8 -0.00072 -0.00230 -0.00415
Ni9 0.00187 0.00083 0.00526
Ni10 -0.00331 -0.00056 0.01445
Ni11 0.00178 -0.00118 0.00581
Ni12 0.00042 0.00318 -0.00510
Ni13 -0.00064 0.00041 0.00079
Ni14 0.01193 -0.00907 -0.02112
Ni15 -0.00002 0.00006 -0.00287
Ni16 0.00045 0.00002 -0.00017
Ni17 0.00197 0.00103 -0.00508
Ni18 -0.00086 -0.00014 0.00061
Ni19 0.01196 -0.01055 -0.02258
Ni20 -0.00020 0.00082 -0.00327
Ni21 -0.01346 -0.00380 0.14087
Ni22 -0.00326 -0.00060 0.01562
Ni23 0.00077 0.00074 -0.00177
Ni24 -0.00276 -0.00085 -0.00521
In1 0.00070 -0.00064 0.00097
In2 -0.00038 0.00023 0.00095
In3 0.00006 -0.00353 -0.00011
In4 -0.00017 -0.00180 -0.00500
In5 0.00008 0.00141 -0.00153
In6 -0.00010 0.00316 0.00215
In7 0.00068 0.00180 0.00362
In8 0.00073 -0.00003 -0.00263
In9 0.00006 0.00033 0.00287
In10 -0.00007 -0.00028 0.00058
In11 -0.00121 -0.00071 -0.00050
In12 0.00040 0.00004 -0.00176
In13 -0.00099 -0.00122 -0.00265
In14 0.00008 0.00298 0.00342
In15 0.00005 0.00010 0.00295
In16 0.00029 0.00081 -0.00192

Ni22 moved by 0.01500 0.00000 0.00006
Si1 0.00108 -0.00093 0.00169
Si2 0.00069 0.00404 -0.00547
Si3 0.00132 -0.00158 -0.00353
Si4 -0.00113 0.00067 -0.00016
Si5 0.00061 -0.00092 0.00131
Si6 -0.00079 0.00075 0.00177
Si7 0.00359 0.00066 -0.00028
Si8 -0.00107 0.00147 0.00331
Si9 0.00118 0.00072 0.00264
Si10 0.00882 -0.00007 -0.00226
Si11 0.00211 -0.00045 -0.00090
Si12 0.00190 -0.00146 -0.00186
Si13 0.00096 -0.00074 0.00181
Si14 0.03401 0.01165 0.00378
Si15 0.01032 -0.00279 -0.00755
Si16 -0.00044 0.00080 0.00014
Si17 0.00006 0.00004 0.00172
Si18 0.00066 0.00195 -0.00160
Si19 0.02956 0.00768 0.00862
Si20 -0.00195 0.00089 0.00266
Si21 -0.00020 -0.00115 0.00285
Si22 0.00033 -0.00227 0.00032
Si23 0.00000 0.00052 0.00118
Si24 -0.00048 -0.00053 -0.00449
Ni1 -0.00007 0.00062 0.00004
Ni2 -0.00258 -0.00688 0.01989
Ni3 0.00009 0.00099 -0.00197
Ni4 0.00051 0.00041 -0.00055
Ni5 0.00043 -0.00124 0.00001
Ni6 -0.00048 0.00025 0.00089
Ni7 0.00110 -0.00298 0.00030
Ni8 -0.00067 -0.00227 -0.00426
Ni9 0.05373 -0.05644 0.00276
Ni10 0.00189 0.01402 -0.00094
Ni11 0.00100 -0.00016 0.00328
Ni12 -0.00096 0.00022 0.00066
Ni13 -0.00071 0.00016 0.00114
Ni14 0.00224 -0.00223 -0.00070
Ni15 -0.00012 0.00012 -0.00273
Ni16 0.00048 -0.00006 -0.00032
Ni17 0.00193 -0.00061 -0.00285
Ni18 -0.00069 -0.00041 0.00061
Ni19 -0.00357 -0.00678 0.02025
Ni20 -0.00024 0.00083 -0.00332
Ni21 0.05035 -0.05282 0.00267
Ni22 -0.19657 0.09382 -0.03655
Ni23 0.00077 0.00073 -0.00186
Ni24 0.00042 0.00039 -0.00326
In1 0.00016 -0.00062 0.00148
In2 0.00019 0.00025 0.00082
In3 -0.00003 -0.00340 0.00028
In4 -0.00014 -0.00190 -0.00504
In5 0.00015 0.00139 -0.00151
In6 0.00014 0.00284 0.00226
In7 0.00042 0.00172 0.00420
In8 0.00072 -0.00010 -0.00282
In9 0.00033 -0.00012 0.00198
In10 0.00023 -0.00056 0.00071
In11 -0.00142 -0.00052 -0.00030
In12 0.00036 0.00005 -0.00157
In13 -0.00098 -0.00126 -0.00268
In14 0.00050 0.00296 0.00361
In15 -0.00031 -0.00006 0.00199
In16 0.00027 0.00071 -0.00231

Ni22 moved by -0.01500 0.00000 -0.00006
Si1 0.00094 -0.00094 0.00148
Si2 -0.00256 -0.00144 -0.00228
Si3 -0.00036 0.00048 -0.00051
Si4 -0.00101 0.00087 0.00000
Si5 0.00104 -0.00103 0.00119
Si6 -0.00124 0.00147 -0.00129
Si7 -0.00001 -0.00476 0.00235
Si8 -0.00117 0.00153 0.00333
Si9 0.00108 0.00067 0.00273
Si10 -0.00720 0.00100 0.00560
Si11 -0.00118 -0.00170 0.00385
Si12 0.00175 -0.00161 -0.00204
Si13 0.00103 -0.00085 0.00179
Si14 -0.03409 -0.00867 -0.01251
Si15 -0.00768 -0.00096 0.00417
Si16 -0.00071 0.00076 0.00028
Si17 -0.00049 -0.00028 0.00156
Si18 -0.00190 0.00118 0.00297
Si19 -0.02961 -0.01019 -0.00716
Si20 -0.00196 0.00097 0.00271
Si21 -0.00012 -0.00109 0.00285
Si22 -0.00126 -0.00019 0.00205
Si23 -0.00076 0.00036 -0.00105
Si24 -0.00033 -0.00058 -0.00441
Ni1 -0.00033 0.00055 0.00047
Ni2 0.00443 0.00588 -0.01689
Ni3 0.00007 0.00089 -0.00195
Ni4 0.00034 0.00034 -0.00046
Ni5 0.00089 0.00082 -0.00198
Ni6 -0.00036 -0.00016 0.00080
Ni7 -0.00282 0.00292 0.00385
Ni8 -0.00073 -0.00242 -0.00430
Ni9 -0.05054 0.05312 -0.00220
Ni10 -0.00161 -0.01681 0.00026
Ni11 0.00027 -0.00039 0.00335
Ni12 -0.00050 0.00246 -0.00174
Ni13 -0.00070 0.00015 0.00087
Ni14 -0.00082 0.00337 0.00196
Ni15 0.00000 0.00007 -0.00277
Ni16 0.00057 0.00002 0.00006
Ni17 -0.00072 -0.00015 0.00049
Ni18 -0.00093 0.00008 0.00019
Ni19 0.00361 0.00630 -0.02067
Ni20 -0.00019 0.00089 -0.00321
Ni21 -0.05384 0.05716 -0.00162
Ni22 0.19250 -0.09331 0.03647
Ni23 0.00075 0.00073 -0.00188
Ni24 -0.00305 0.00048 0.00091
In1 0.00100 -0.00054 0.00226
In2 -0.00026 0.00004 0.00105
In3 0.00026 -0.00351 -0.00003
In4 -0.00004 -0.00170 -0.00481
In5 0.00008 0.00140 -0.00163
In6 0.00000 0.00310 0.00244
In7 0.00056 0.00218 0.00459
In8 0.00075 -0.00015 -0.00293
In9 0.00039 0.00034 0.00188
In10 -0.00002 -0.00074 0.00041
In11 -0.00130 -0.00063 -0.00047
In12 0.00016 0.00003 -0.00144
In13 -0.00089 -0.00117 -0.00267
In14 0.00038 0.00260 0.00359
In15 0.00020 -0.00006 0.00246
In16 0.00023 0.00080 -0.00236

Ni22 moved by -0.00337 0.01462 -0.00001
Si1 0.00098 -0.00088 0.00148
Si2 0.00113 0.03391 -0.01091
Si3 -0.00066 -0.00003 -0.00050
Si4 -0.00106 0.00091 0.00001
Si5 0.00092 -0.00117 0.00116
Si6 -0.00092 0.00245 0.00250
Si7 0.00393 0.02882 -0.00667
Si8 -0.00120 0.00146 0.00332
Si9 0.00112 0.00078 0.00274
Si10 -0.00153 0.00801 0.00570
Si11 0.00046 -0.00062 0.00044
Si12 0.00184 -0.00172 -0.00203
Si13 0.00105 -0.00079 0.00179
Si14 0.00066 0.00320 -0.00329
Si15 -0.00162 0.00678 0.00421
Si16 -0.00068 0.00073 0.00029
Si17 -0.00011 0.00020 0.00158
Si18 -0.00105 0.00167 -0.00100
Si19 0.00356 0.00163 0.00253
Si20 -0.00196 0.00099 0.00269
Si21 -0.00015 -0.00117 0.00286
Si22 -0.00169 -0.00068 0.00206
Si23 -0.00009 0.00199 0.00224
Si24 -0.00043 -0.00049 -0.00446
Ni1 -0.00018 0.00054 0.00010
Ni2 -0.00426 -0.00489 -0.01724
Ni3 0.00007 0.00088 -0.00202
Ni4 0.00040 0.00036 -0.00041
Ni5 0.00009 0.00106 0.00074
Ni6 -0.00020 0.00002 0.00083
Ni7 -0.00417 0.00126 0.00374
Ni8 -0.00071 -0.00239 -0.00436
Ni9 -0.06308 0.03776 -0.00217
Ni10 0.01473 0.00399 0.00023
Ni11 0.00054 -0.00008 0.00333
Ni12 -0.00109 0.00309 0.00160
Ni13 -0.00076 0.00033 0.00128
Ni14 -0.00235 0.00128 0.00210
Ni15 0.00002 0.00006 -0.00276
Ni16 0.00055 0.00003 0.00003
Ni17 -0.00035 -0.00085 -0.00219
Ni18 -0.00105 -0.00007 0.00017
Ni19 -0.00546 -0.00512 -0.02065
Ni20 -0.00016 0.00094 -0.00321
Ni21 -0.06727 0.03996 -0.00154
Ni22 0.13290 -0.16622 0.03563
Ni23 0.00076 0.00075 -0.00179
Ni24 -0.00242 0.00000 -0.00241
In1 0.00063 -0.00102 0.00226
In2 0.00004 0.00029 0.00076
In3 0.00018 -0.00356 0.00009
In4 -0.00010 -0.00181 -0.00481
In5 0.00000 0.00138 -0.00167
In6 0.00016 0.00305 0.00242
In7 0.00031 0.00183 0.00459
In8 0.00083 -0.00019 -0.00302
In9 0.00013 0.00004 0.00184
In10 0.00016 -0.00041 0.00067
In11 -0.00125 -0.00054 -0.00049
In12 0.00021 0.00007 -0.00155
In13 -0.00091 -0.00117 -0.00272
In14 0.00042 0.00293 0.00368
In15 -0.00009 -0.00035 0.00247
In16 0.00025 0.00077 -0.00229

Ni22 moved by 0.00337 -0.01462 0.00001
Si1 0.00104 -0.00099 0.00169
Si2 -0.00338 -0.03443 0.00415
Si3 0.00163 -0.00106 -0.00354
Si4 -0.00109 0.00064 -0.00017
Si5 0.00072 -0.00079 0.00134
Si6 -0.00112 -0.00023 -0.00202
Si7 0.00001 -0.03012 0.00782
Si8 -0.00104 0.00154 0.00333
Si9 0.00114 0.00060 0.00263
Si10 0.00311 -0.00714 -0.00235
Si11 0.00048 -0.00155 0.00252
Si12 0.00180 -0.00135 -0.00188
Si13 0.00093 -0.00080 0.00181
Si14 -0.00378 -0.00134 -0.00648
Si15 0.00434 -0.01045 -0.00758
Si16 -0.00046 0.00083 0.00013
Si17 -0.00030 -0.00043 0.00170
Si18 -0.00018 0.00146 0.00236
Si19 -0.00090 -0.00311 -0.00009
Si20 -0.00194 0.00087 0.00268
Si21 -0.00016 -0.00107 0.00284
Si22 0.00073 -0.00182 0.00031
Si23 -0.00069 -0.00112 -0.00213
Si24 -0.00038 -0.00062 -0.00444
Ni1 -0.00022 0.00063 0.00041
Ni2 0.00634 0.00418 0.02026
Ni3 0.00009 0.00101 -0.00190
Ni4 0.00046 0.00039 -0.00059
Ni5 0.00120 -0.00145 -0.00266
Ni6 -0.00063 0.00007 0.00085
Ni7 0.00248 -0.00129 0.00041
Ni8 -0.00069 -0.00229 -0.00421
Ni9 0.06705 -0.04013 0.00274
Ni10 -0.01444 -0.00677 -0.00092
Ni11 0.00075 -0.00045 0.00329
Ni12 -0.00037 -0.00044 -0.00271
Ni13 -0.00066 -0.00002 0.00074
Ni14 0.00374 -0.00017 -0.00084
Ni15 -0.00015 0.00013 -0.00275
Ni16 0.00049 -0.00007 -0.00031
Ni17 0.00160 0.00008 -0.00022
Ni18 -0.00058 -0.00026 0.00063
Ni19 0.00526 0.00435 0.02023
Ni20 -0.00027 0.00078 -0.00332
Ni21 0.06299 -0.03660 0.00259
Ni22 -0.13659 0.16721 -0.03571
Ni23 0.00075 0.00070 -0.00196
Ni24 -0.00025 0.00086 0.00008
In1 0.00053 -0.00015 0.00147
In2 -0.00011 0.00001 0.00110
In3 0.00005 -0.00335 0.00015
In4 -0.00009 -0.00180 -0.00504
In5 0.00023 0.00140 -0.00146
In6 -0.00002 0.00289 0.00227
In7 0.00069 0.00209 0.00419
In8 0.00064 -0.00007 -0.00273
In9 0.00057 0.00016 0.00202
In10 0.00005 -0.00089 0.00045
In11 -0.00146 -0.00061 -0.00028
In12 0.00031 0.00001 -0.00146
In13 -0.00096 -0.00126 -0.00262
In14 0.00046 0.00263 0.00353
In15 -0.00001 0.00024 0.00198
In16 0.00026 0.00074 -0.00238

Ni22 moved by -0.00113 -0.00077 0.01494
Si1 0.00105 -0.00094 0.00147
Si2 -0.00328 -0.01076 0.00322
Si3 0.00063 -0.00061 -0.00117
Si4 -0.00103 0.00068 -0.00038
Si5 0.00053 -0.00074 0.00155
Si6 -0.00031 0.00211 0.00313
Si7 -0.00071 -0.01249 0.00774
Si8 -0.00109 0.00154 0.00341
Si9 0.00121 0.00062 0.00250
Si10 -0.00539 0.00445 0.01807
Si11 -0.00091 -0.00202 0.00438
Si12 0.00187 -0.00143 -0.00198
Si13 0.00093 -0.00077 0.00185
Si14 0.00501 0.00432 0.00115
Si15 -0.00704 0.00388 0.01806
Si16 -0.00042 0.00068 -0.00010
Si17 -0.00025 -0.00009 0.00189
Si18 -0.00154 0.00059 0.00410
Si19 0.00737 0.00272 0.00691
Si20 -0.00201 0.00093 0.00279
Si21 -0.00018 -0.00107 0.00279
Si22 0.00011 -0.00162 0.00158
Si23 0.00011 0.00181 0.00263
Si24 -0.00037 -0.00057 -0.00462
Ni1 -0.00029 0.00057 0.00061
Ni2 0.02184 -0.01630 0.04980
Ni3 0.00024 0.00089 -0.00191
Ni4 0.00037 0.00048 -0.00058
Ni5 -0.00019 -0.00224 0.00023
Ni6 -0.00099 0.00047 0.00158
Ni7 -0.00019 -0.00054 0.00295
Ni8 -0.00074 -0.00230 -0.00398
Ni9 -0.00346 0.00455 -0.01447
Ni10 -0.00092 -0.00291 -0.00358
Ni11 0.00048 -0.00008 0.00377
Ni12 -0.00096 -0.00023 0.00091
Ni13 -0.00069 0.00024 0.00126
Ni14 0.00158 0.00018 0.00033
Ni15 0.00001 0.00003 -0.00273
Ni16 0.00033 0.00007 -0.00029
Ni17 0.00241 0.00103 0.00042
Ni18 -0.00046 -0.00046 0.00093
Ni19 0.02034 -0.01558 0.04879
Ni20 -0.00023 0.00083 -0.00313
Ni21 -0.00528 0.00653 -0.01535
Ni22 -0.02771 0.02898 -0.14684
Ni23 0.00073 0.00086 -0.00187
Ni24 0.00007 0.00114 0.00085
In1 0.00039 -0.00035 0.00004
In2 0.00065 0.00034 0.00109
In3 0.00004 -0.00344 0.00011
In4 -0.00009 -0.00185 -0.00547
In5 0.00018 0.00146 -0.00132
In6 -0.00029 0.00256 0.00285
In7 0.00041 0.00209 0.00488
In8 0.00063 -0.00005 -0.00298
In9 -0.00060 0.00094 0.00300
In10 0.00001 -0.00143 0.00074
In11 -0.00139 -0.00044 -0.00022
In12 0.00014 -0.00012 -0.00168
In13 -0.00108 -0.00126 -0.00263
In14 0.00088 0.00305 0.00406
In15 -0.00073 0.00037 0.00128
In16 0.00027 0.00072 -0.00244

Ni22 moved by 0.00113 0.00077 -0.01494
Si1 0.00097 -0.00093 0.00171
Si2 0.00143 0.01294 -0.01097
Si3 0.00033 -0.00048 -0.00281
Si4 -0.00111 0.00087 0.00022
Si5 0.00112 -0.00120 0.00094
Si6 -0.00170 0.00012 -0.00269
Si7 0.00432 0.00883 -0.00567
Si8 -0.00116 0.00147 0.00324
Si9 0.00106 0.00077 0.00287
Si10 0.00783 -0.00421 -0.01605
Si11 0.00182 -0.00013 -0.00145
Si12 0.00178 -0.00164 -0.00192
Si13 0.00105 -0.00082 0.00175
Si14 -0.00800 -0.00246 -0.01101
Si15 0.00876 -0.00685 -0.02004
Si16 -0.00072 0.00088 0.00052
Si17 -0.00017 -0.00015 0.00139
Si18 0.00031 0.00251 -0.00278
Si19 -0.00485 -0.00424 -0.00440
Si20 -0.00190 0.00094 0.00259
Si21 -0.00013 -0.00117 0.00290
Si22 -0.00104 -0.00086 0.00073
Si23 -0.00088 -0.00091 -0.00252
Si24 -0.00044 -0.00054 -0.00427
Ni1 -0.00011 0.00061 -0.00008
Ni2 -0.01849 0.01442 -0.04440
Ni3 -0.00008 0.00100 -0.00202
Ni4 0.00048 0.00027 -0.00043
Ni5 0.00149 0.00178 -0.00214
Ni6 0.00014 -0.00037 0.00010
Ni7 -0.00149 0.00049 0.00121
Ni8 -0.00065 -0.00238 -0.00459
Ni9 0.00399 -0.00499 0.01522
Ni10 0.00113 0.00019 0.00289
Ni11 0.00083 -0.00048 0.00287
Ni12 -0.00051 0.00292 -0.00205
Ni13 -0.00074 0.00007 0.00078
Ni14 -0.00015 0.00092 0.00092
Ni15 -0.00013 0.00016 -0.00278
Ni16 0.00071 -0.00011 0.00001
Ni17 -0.00115 -0.00178 -0.00274
Ni18 -0.00116 0.00013 -0.00012
Ni19 -0.02193 0.01606 -0.05174
Ni20 -0.00020 0.00089 -0.00341
Ni21 0.00449 -0.00513 0.01618
Ni22 0.02415 -0.02846 0.14698
Ni23 0.00078 0.00059 -0.00187
Ni24 -0.00274 -0.00027 -0.00326
In1 0.00077 -0.00082 0.00370
In2 -0.00074 -0.00004 0.00080
In3 0.00020 -0.00348 0.00013
In4 -0.00010 -0.00176 -0.00438
In5 0.00006 0.00132 -0.00181
In6 0.00044 0.00338 0.00184
In7 0.00056 0.00183 0.00390
In8 0.00083 -0.00021 -0.00279
In9 0.00132 -0.00074 0.00086
In10 0.00019 0.00014 0.00041
In11 -0.00131 -0.00070 -0.00054
In12 0.00038 0.00020 -0.00134
In13 -0.00079 -0.00117 -0.00271
In14 0.00000 0.00250 0.00313
In15 0.00063 -0.00050 0.00316
In16 0.00024 0.00080 -0.00222

Ni23 moved by 0.01500 0.00000 0.00006
Si1 0.00094 -0.00066 0.00211
Si2 -0.00086 0.00132 -0.00385
Si3 0.00045 -0.00055 -0.00198
Si4 -0.00117 0.00114 -0.00002
Si5 0.00088 -0.00105 0.00173
Si6 -0.00106 0.00122 0.00037
Si7 0.00171 -0.00204 0.00103
Si8 -0.00133 0.00117 0.00516
Si9 0.03747 0.01264 -0.01431
Si10 0.00075 0.00041 0.00180
Si11 0.00054 -0.00087 0.00142
Si12 0.04024 -0.02993 -0.00245
Si13 0.00157 -0.00104 0.00148
Si14 -0.00157 0.00088 -0.00486
Si15 0.00142 -0.00188 -0.00190
Si16 -0.00052 0.00047 0.00009
Si17 -0.00013 0.00002 0.00133
Si18 -0.00068 0.00153 0.00071
Si19 0.00140 -0.00076 0.00114
Si20 -0.00101 0.00279 0.00451
Si21 0.00429 0.00758 0.00382
Si22 -0.00044 -0.00113 0.00102
Si23 -0.00039 0.00037 -0.00007
Si24 0.00930 -0.00554 -0.00975
Ni1 -0.00031 0.00071 0.00045
Ni2 0.00101 -0.00040 0.00138
Ni3 0.00084 0.00233 -0.00273
Ni4 0.00047 -0.00004 -0.00156
Ni5 0.00066 -0.00024 -0.00107
Ni6 -0.00042 -0.00048 0.00060
Ni7 -0.00074 0.00000 0.00223
Ni8 -0.01069 -0.00490 -0.00382
Ni9 0.00049 -0.00040 0.00036
Ni10 0.00014 -0.00136 -0.00036
Ni11 0.00052 -0.00028 0.00352
Ni12 -0.00050 0.00129 -0.00069
Ni13 -0.00087 0.00036 0.00072
Ni14 0.00074 0.00056 0.00054
Ni15 0.00073 0.00091 -0.00215
Ni16 0.00197 -0.00115 0.00147
Ni17 0.00068 -0.00045 -0.00118
Ni18 -0.00087 -0.00001 0.00039
Ni19 -0.00008 -0.00030 -0.00020
Ni20 0.04826 0.01357 0.01079
Ni21 -0.00068 0.00087 0.00046
Ni22 -0.00185 0.00031 0.00002
Ni23 -0.13839 -0.00505 0.00709
Ni24 -0.00143 0.00051 -0.00084
In1 0.00065 -0.00064 0.00174
In2 0.00003 0.00021 0.00078
In3 -0.00003 -0.00328 -0.00002
In4 -0.00041 -0.00221 -0.00517
In5 0.00077 0.00468 -0.00124
In6 0.00005 0.00292 0.00233
In7 0.00058 0.00189 0.00435
In8 0.00285 -0.00071 -0.00239
In9 0.00034 0.00019 0.00189
In10 0.00003 -0.00080 0.00058
In11 -0.00107 -0.00057 -0.00017
In12 0.00046 0.00041 -0.00128
In13 0.00448 0.00228 -0.01154
In14 0.00059 0.00296 0.00359
In15 -0.00012 -0.00007 0.00212
In16 -0.00065 0.00029 0.00049

Ni23 moved by -0.01500 0.00000 -0.00006
Si1 0.00110 -0.00121 0.00110
Si2 -0.00094 0.00130 -0.00397
Si3 0.00053 -0.00055 -0.00203
Si4 -0.00098 0.00040 -0.00013
Si5 0.00077 -0.00090 0.00079
Si6 -0.00096 0.00103 0.00017
Si7 0.00182 -0.00211 0.00113
Si8 -0.00092 0.00180 0.00148
Si9 -0.03268 -0.00989 0.01833
Si10 0.00072 0.00059 0.00187
Si11 0.00043 -0.00129 0.00148
Si12 -0.03457 0.02494 -0.00146
Si13 0.00041 -0.00058 0.00212
Si14 -0.00154 0.00093 -0.00498
Si15 0.00138 -0.00192 -0.00185
Si16 -0.00060 0.00108 0.00035
Si17 -0.00029 -0.00026 0.00195
Si18 -0.00059 0.00157 0.00072
Si19 0.00128 -0.00067 0.00137
Si20 -0.00308 -0.00077 0.00062
Si21 -0.00456 -0.00999 0.00187
Si22 -0.00050 -0.00136 0.00131
Si23 -0.00038 0.00047 0.00015
Si24 -0.01107 0.00527 0.00079
Ni1 -0.00010 0.00046 0.00007
Ni2 0.00103 -0.00051 0.00151
Ni3 -0.00068 -0.00048 -0.00116
Ni4 0.00038 0.00080 0.00057
Ni5 0.00064 -0.00020 -0.00092
Ni6 -0.00042 0.00057 0.00109
Ni7 -0.00088 -0.00012 0.00194
Ni8 0.00934 -0.00025 -0.00464
Ni9 0.00058 -0.00046 0.00028
Ni10 0.00007 -0.00136 -0.00037
Ni11 0.00073 -0.00024 0.00312
Ni12 -0.00096 0.00140 -0.00038
Ni13 -0.00055 -0.00004 0.00128
Ni14 0.00063 0.00060 0.00069
Ni15 -0.00084 -0.00065 -0.00333
Ni16 -0.00091 0.00114 -0.00177
Ni17 0.00059 -0.00029 -0.00124
Ni18 -0.00075 -0.00032 0.00040
Ni19 -0.00011 -0.00023 -0.00012
Ni20 -0.05088 -0.01283 -0.01851
Ni21 -0.00068 0.00097 0.00049
Ni22 -0.00187 0.00030 0.00008
Ni23 0.13892 0.00803 -0.00873
Ni24 -0.00124 0.00035 -0.00149
In1 0.00051 -0.00053 0.00198
In2 -0.00009 0.00009 0.00106
In3 0.00026 -0.00364 0.00027
In4 0.00024 -0.00139 -0.00467
In5 -0.00055 -0.00192 -0.00193
In6 0.00009 0.00302 0.00237
In7 0.00041 0.00202 0.00443
In8 -0.00138 0.00047 -0.00333
In9 0.00037 0.00003 0.00198
In10 0.00019 -0.00050 0.00052
In11 -0.00166 -0.00057 -0.00060
In12 0.00005 -0.00035 -0.00174
In13 -0.00672 -0.00500 0.00670
In14 0.00029 0.00260 0.00362
In15 0.00002 -0.00005 0.00234
In16 0.00117 0.00121 -0.00504

Ni23 moved by -0.00337 0.01462 -0.00001
Si1 0.00130 -0.00095 0.00104
Si2 -0.00092 0.00135 -0.00397
Si3 0.00052 -0.00052 -0.00204
Si4 -0.00131 0.00074 0.00001
Si5 0.00077 -0.00097 0.00082
Si6 -0.00102 0.00107 0.00024
Si7 0.00181 -0.00213 0.00100
Si8 -0.00134 0.00125 0.00169
Si9 0.00894 0.00694 0.00204
Si10 0.00072 0.00054 0.00189
Si11 0.00052 -0.00118 0.00139
Si12 -0.03192 0.02772 -0.00155
Si13 0.00058 -0.00025 0.00219
Si14 -0.00152 0.00088 -0.00498
Si15 0.00134 -0.00193 -0.00188
Si16 -0.00023 0.00075 0.00023
Si17 -0.00012 0.00002 0.00199
Si18 -0.00058 0.00156 0.00069
Si19 0.00133 -0.00070 0.00123
Si20 -0.00035 0.00251 0.00095
Si21 0.00217 0.03358 0.01867
Si22 -0.00051 -0.00125 0.00125
Si23 -0.00047 0.00042 0.00017
Si24 -0.00860 0.00845 0.00088
Ni1 0.00003 0.00048 0.00046
Ni2 0.00109 -0.00048 0.00158
Ni3 0.00080 0.00176 -0.00247
Ni4 -0.00091 0.00152 -0.00216
Ni5 0.00061 -0.00022 -0.00099
Ni6 -0.00091 -0.00007 0.00108
Ni7 -0.00088 -0.00013 0.00216
Ni8 0.00082 0.04971 -0.01909
Ni9 0.00055 -0.00042 0.00029
Ni10 0.00011 -0.00139 -0.00034
Ni11 0.00069 -0.00012 0.00339
Ni12 -0.00092 0.00137 -0.00034
Ni13 -0.00055 0.00008 0.00089
Ni14 0.00064 0.00062 0.00070
Ni15 0.00088 0.00135 -0.00205
Ni16 0.00017 -0.00008 0.00076
Ni17 0.00057 -0.00032 -0.00115
Ni18 -0.00066 -0.00019 0.00034
Ni19 -0.00005 -0.00021 -0.00022
Ni20 0.00059 -0.00947 -0.00328
Ni21 -0.00066 0.00094 0.00048
Ni22 -0.00186 0.00033 0.00019
Ni23 0.02472 -0.13195 -0.00723
Ni24 -0.00122 0.00049 -0.00127
In1 0.00055 -0.00053 0.00196
In2 -0.00018 0.00002 0.00096
In3 0.00012 -0.00353 0.00023
In4 0.00023 -0.00253 -0.00513
In5 0.00131 0.00592 0.00519
In6 0.00013 0.00325 0.00242
In7 0.00049 0.00201 0.00450
In8 -0.00030 0.00168 -0.00342
In9 0.00046 0.00011 0.00202
In10 0.00014 -0.00059 0.00066
In11 -0.00127 -0.00060 -0.00029
In12 0.00001 -0.00008 -0.00142
In13 0.00350 0.00051 -0.00431
In14 0.00040 0.00283 0.00359
In15 -0.00006 -0.00004 0.00213
In16 -0.00026 0.00006 -0.00476

Ni23 moved by 0.00337 -0.01462 0.00001
Si1 0.00073 -0.00094 0.00217
Si2 -0.00087 0.00128 -0.00385
Si3 0.00047 -0.00058 -0.00197
Si4 -0.00082 0.00079 -0.00017
Si5 0.00088 -0.00098 0.00170
Si6 -0.00100 0.00118 0.00031
Si7 0.00172 -0.00203 0.00116
Si8 -0.00087 0.00176 0.00495
Si9 -0.00650 -0.00557 0.00332
Si10 0.00075 0.00046 0.00178
Si11 0.00044 -0.00097 0.00152
Si12 0.03791 -0.03229 -0.00236
Si13 0.00142 -0.00132 0.00140
Si14 -0.00160 0.00092 -0.00486
Si15 0.00145 -0.00187 -0.00187
Si16 -0.00091 0.00082 0.00020
Si17 -0.00030 -0.00026 0.00128
Si18 -0.00069 0.00154 0.00074
Si19 0.00135 -0.00072 0.00128
Si20 -0.00375 -0.00053 0.00419
Si21 -0.00322 -0.03857 -0.01432
Si22 -0.00043 -0.00124 0.00108
Si23 -0.00031 0.00043 -0.00010
Si24 0.00674 -0.00883 -0.00986
Ni1 -0.00044 0.00069 0.00004
Ni2 0.00094 -0.00044 0.00132
Ni3 -0.00070 0.00010 -0.00142
Ni4 0.00174 -0.00079 0.00112
Ni5 0.00068 -0.00022 -0.00099
Ni6 0.00007 0.00016 0.00060
Ni7 -0.00073 0.00002 0.00201
Ni8 -0.00176 -0.05203 0.00937
Ni9 0.00052 -0.00043 0.00035
Ni10 0.00010 -0.00133 -0.00039
Ni11 0.00056 -0.00040 0.00324
Ni12 -0.00054 0.00132 -0.00073
Ni13 -0.00088 0.00023 0.00114
Ni14 0.00073 0.00054 0.00053
Ni15 -0.00096 -0.00115 -0.00344
Ni16 0.00086 0.00003 -0.00102
Ni17 0.00070 -0.00043 -0.00126
Ni18 -0.00096 -0.00014 0.00045
Ni19 -0.00014 -0.00032 -0.00010
Ni20 -0.00055 0.01128 -0.00314
Ni21 -0.00070 0.00090 0.00048
Ni22 -0.00186 0.00028 -0.00009
Ni23 -0.02485 0.13409 0.00567
Ni24 -0.00145 0.00037 -0.00106
In1 0.00061 -0.00064 0.00176
In2 0.00011 0.00028 0.00088
In3 0.00011 -0.00339 0.00001
In4 -0.00039 -0.00106 -0.00473
In5 -0.00093 -0.00277 -0.00791
In6 0.00002 0.00270 0.00229
In7 0.00050 0.00190 0.00428
In8 0.00176 -0.00194 -0.00230
In9 0.00024 0.00011 0.00185
In10 0.00007 -0.00072 0.00044
In11 -0.00144 -0.00054 -0.00048
In12 0.00052 0.00014 -0.00160
In13 -0.00535 -0.00291 -0.00107
In14 0.00048 0.00273 0.00362
In15 -0.00004 -0.00008 0.00234
In16 0.00076 0.00141 0.00019

Ni23 moved by -0.00113 -0.00077 0.01494
Si1 0.00148 -0.00133 0.00124
Si2 -0.00094 0.00133 -0.00379
Si3 0.00049 -0.00050 -0.00194
Si4 -0.00107 0.00072 -0.00034
Si5 0.00108 -0.00117 0.00050
Si6 -0.00113 0.00111 0.00014
Si7 0.00171 -0.00211 0.00104
Si8 -0.00200 0.00233 0.00252
Si9 -0.01905 -0.00501 0.01820
Si10 0.00081 0.00039 0.00179
Si11 0.00070 -0.00097 0.00151
Si12 0.00277 -0.00309 0.00218
Si13 0.00099 -0.00084 0.00297
Si14 -0.00163 0.00085 -0.00478
Si15 0.00146 -0.00193 -0.00189
Si16 -0.00055 0.00081 -0.00006
Si17 -0.00035 0.00004 0.00121
Si18 -0.00063 0.00168 0.00049
Si19 0.00143 -0.00070 0.00121
Si20 -0.00503 0.00299 0.00863
Si21 -0.00017 0.01383 0.01602
Si22 -0.00056 -0.00116 0.00096
Si23 -0.00031 0.00051 0.00005
Si24 -0.00046 -0.00117 -0.00362
Ni1 -0.00083 0.00061 0.00091
Ni2 0.00102 -0.00044 0.00152
Ni3 -0.00152 -0.00267 0.00220
Ni4 0.00167 0.00238 0.00091
Ni5 0.00069 -0.00017 -0.00088
Ni6 -0.00049 0.00016 0.00119
Ni7 -0.00080 0.00007 0.00212
Ni8 -0.00014 -0.01844 -0.00473
Ni9 0.00053 -0.00050 0.00031
Ni10 0.00010 -0.00129 -0.00038
Ni11 0.00077 -0.00036 0.00264
Ni12 -0.00071 0.00152 -0.00067
Ni13 -0.00088 0.00079 0.00169
Ni14 0.00062 0.00068 0.00075
Ni15 0.00287 0.00212 0.00112
Ni16 -0.00152 -0.00143 0.00085
Ni17 0.00059 -0.00039 -0.00106
Ni18 -0.00076 -0.00027 0.00158
Ni19 -0.00008 -0.00008 -0.00020
Ni20 0.00935 0.00407 -0.00601
Ni21 -0.00058 0.00082 0.00038
Ni22 -0.00185 0.00039 0.00005
Ni23 0.01956 0.00338 -0.06423
Ni24 -0.00117 0.00030 -0.00047
In1 0.00055 -0.00060 0.00190
In2 -0.00019 0.00025 0.00079
In3 0.00040 -0.00324 -0.00082
In4 -0.00039 -0.00228 -0.00683
In5 0.00179 0.00688 0.00281
In6 -0.00027 0.00302 0.00227
In7 0.00067 0.00222 0.00434
In8 -0.00117 0.00159 -0.00015
In9 0.00036 0.00005 0.00195
In10 -0.00001 -0.00052 0.00044
In11 -0.00137 -0.00033 -0.00067
In12 -0.00006 -0.00017 -0.00219
In13 -0.01031 -0.00624 0.00584
In14 0.00019 0.00306 0.00357
In15 0.00001 -0.00034 0.00210
In16 0.00432 -0.00118 0.00081

Ni23 moved by 0.00113 0.00077 -0.01494
Si1 0.00057 -0.00056 0.00199
Si2 -0.00086 0.00130 -0.00402
Si3 0.00049 -0.00060 -0.00207
Si4 -0.00109 0.00080 0.00020
Si5 0.00056 -0.00078 0.00202
Si6 -0.00089 0.00114 0.00041
Si7 0.00182 -0.00204 0.00112
Si8 -0.00023 0.00066 0.00410
Si9 0.02241 0.00686 -0.01301
Si10 0.00067 0.00061 0.00188
Si11 0.00026 -0.00117 0.00140
Si12 0.00062 0.00021 -0.00622
Si13 0.00104 -0.00079 0.00054
Si14 -0.00148 0.00095 -0.00505
Si15 0.00134 -0.00187 -0.00185
Si16 -0.00057 0.00077 0.00050
Si17 -0.00007 -0.00028 0.00208
Si18 -0.00063 0.00142 0.00095
Si19 0.00125 -0.00073 0.00129
Si20 0.00047 -0.00062 -0.00447
Si21 -0.00025 -0.01666 -0.01029
Si22 -0.00037 -0.00134 0.00138
Si23 -0.00048 0.00035 0.00003
Si24 -0.00031 0.00000 -0.00540
Ni1 0.00041 0.00058 -0.00041
Ni2 0.00101 -0.00048 0.00137
Ni3 0.00166 0.00455 -0.00613
Ni4 -0.00082 -0.00171 -0.00196
Ni5 0.00061 -0.00027 -0.00110
Ni6 -0.00035 -0.00007 0.00051
Ni7 -0.00081 -0.00018 0.00205
Ni8 -0.00128 0.01386 -0.00374
Ni9 0.00054 -0.00036 0.00032
Ni10 0.00011 -0.00143 -0.00035
Ni11 0.00049 -0.00017 0.00399
Ni12 -0.00074 0.00117 -0.00041
Ni13 -0.00056 -0.00047 0.00031
Ni14 0.00075 0.00049 0.00047
Ni15 -0.00298 -0.00191 -0.00664
Ni16 0.00265 0.00141 -0.00115
Ni17 0.00068 -0.00036 -0.00135
Ni18 -0.00086 -0.00007 -0.00084
Ni19 -0.00011 -0.00045 -0.00013
Ni20 -0.00961 -0.00230 -0.00040
Ni21 -0.00078 0.00102 0.00057
Ni22 -0.00187 0.00022 0.00005
Ni23 -0.01822 -0.00228 0.06103
Ni24 -0.00150 0.00056 -0.00185
In1 0.00060 -0.00057 0.00181
In2 0.00013 0.00005 0.00105
In3 -0.00016 -0.00369 0.00105
In4 0.00021 -0.00129 -0.00305
In5 -0.00150 -0.00386 -0.00576
In6 0.00040 0.00291 0.00241
In7 0.00033 0.00169 0.00444
In8 0.00263 -0.00184 -0.00555
In9 0.00034 0.00016 0.00191
In10 0.00023 -0.00078 0.00066
In11 -0.00133 -0.00079 -0.00009
In12 0.00053 0.00023 -0.00082
In13 0.00798 0.00357 -0.01081
In14 0.00068 0.00250 0.00362
In15 -0.00011 0.00021 0.00235
In16 -0.00361 0.00252 -0.00493

Ni24 moved by 0.01500 0.00000 0.00006
Si1 0.00104 -0.00092 0.00157
Si2 -0.00092 0.00140 -0.00351
Si3 0.00037 -0.00046 -0.00203
Si4 -0.00108 0.00075 -0.00005
Si5 0.00083 -0.00089 0.00127
Si6 -0.00099 0.00106 0.00050
Si7 0.00172 -0.00240 0.00108
Si8 -0.00118 0.00153 0.00345
Si9 0.00115 0.00062 0.00269
Si10 0.03784 0.01478 -0.01511
Si11 0.03353 -0.02280 0.00272
Si12 0.00182 -0.00145 -0.00181
Si13 0.00099 -0.00078 0.00183
Si14 -0.00079 0.00097 -0.00502
Si15 0.00148 -0.00209 -0.00210
Si16 -0.00060 0.00080 0.00021
Si17 -0.00025 -0.00020 0.00168
Si18 -0.00053 0.00165 0.00034
Si19 0.00146 0.00116 0.00291
Si20 -0.00190 0.00095 0.00273
Si21 -0.00013 -0.00110 0.00287
Si22 0.00514 0.00804 0.00467
Si23 0.01298 -0.01378 -0.00464
Si24 -0.00036 -0.00053 -0.00451
Ni1 -0.00022 0.00063 0.00016
Ni2 0.00118 -0.00045 0.00165
Ni3 0.00006 0.00094 -0.00199
Ni4 0.00046 0.00038 -0.00052
Ni5 0.00066 -0.00079 -0.00119
Ni6 -0.00042 0.00005 0.00080
Ni7 -0.00838 -0.00378 0.00376
Ni8 -0.00068 -0.00238 -0.00435
Ni9 0.00040 0.00092 -0.00063
Ni10 0.00000 -0.00185 -0.00139
Ni11 -0.00319 -0.00392 0.00415
Ni12 -0.00321 0.00868 -0.00214
Ni13 -0.00066 0.00012 0.00095
Ni14 0.00077 0.00082 0.00062
Ni15 -0.00005 0.00010 -0.00273
Ni16 0.00051 0.00002 -0.00025
Ni17 0.00059 -0.00006 -0.00126
Ni18 -0.00078 -0.00020 0.00043
Ni19 0.05332 0.01223 0.01520
Ni20 -0.00021 0.00091 -0.00330
Ni21 -0.00025 0.00078 0.00195
Ni22 -0.00014 -0.00043 0.00160
Ni23 0.00066 0.00082 -0.00171
Ni24 -0.13805 -0.00599 0.00072
In1 0.00057 -0.00053 0.00176
In2 0.00006 0.00011 0.00090
In3 -0.00012 -0.00374 0.00003
In4 -0.00038 -0.00181 -0.00510
In5 0.00024 0.00143 -0.00153
In6 0.00080 0.00212 0.00198
In7 0.00179 0.00490 0.00676
In8 0.00069 0.00009 -0.00295
In9 0.00027 0.00005 0.00191
In10 0.00011 -0.00060 0.00054
In11 -0.00093 -0.00043 -0.00010
In12 0.00053 0.00014 -0.00128
In13 -0.00088 -0.00143 -0.00268
In14 -0.00069 0.00286 0.00354
In15 0.00362 0.00217 -0.00374
In16 0.00033 0.00081 -0.00232

Ni24 moved by -0.01500 0.00000 -0.00006
Si1 0.00099 -0.00095 0.00160
Si2 -0.00089 0.00123 -0.00435
Si3 0.00062 -0.00065 -0.00198
Si4 -0.00106 0.00079 -0.00010
Si5 0.00081 -0.00105 0.00124
Si6 -0.00103 0.00120 0.00003
Si7 0.00181 -0.00171 0.00111
Si8 -0.00106 0.00147 0.00320
Si9 0.00112 0.00077 0.00269
Si10 -0.03893 -0.01523 0.02025
Si11 -0.03464 0.02260 -0.00011
Si12 0.00183 -0.00162 -0.00209
Si13 0.00099 -0.00081 0.00177
Si14 -0.00231 0.00085 -0.00480
Si15 0.00130 -0.00171 -0.00165
Si16 -0.00054 0.00076 0.00021
Si17 -0.00018 -0.00004 0.00160
Si18 -0.00073 0.00145 0.00109
Si19 0.00136 -0.00272 -0.00017
Si20 -0.00201 0.00091 0.00264
Si21 -0.00019 -0.00114 0.00283
Si22 -0.00620 -0.01027 -0.00228
Si23 -0.01245 0.01342 0.00464
Si24 -0.00045 -0.00058 -0.00439
Ni1 -0.00019 0.00054 0.00035
Ni2 0.00086 -0.00047 0.00124
Ni3 0.00010 0.00095 -0.00192
Ni4 0.00039 0.00037 -0.00049
Ni5 0.00065 0.00034 -0.00079
Ni6 -0.00042 0.00004 0.00089
Ni7 0.00669 0.00403 0.00030
Ni8 -0.00071 -0.00230 -0.00422
Ni9 0.00066 -0.00172 0.00126
Ni10 0.00021 -0.00089 0.00067
Ni11 0.00443 0.00329 0.00264
Ni12 0.00176 -0.00610 0.00104
Ni13 -0.00075 0.00020 0.00106
Ni14 0.00059 0.00034 0.00062
Ni15 -0.00007 0.00009 -0.00277
Ni16 0.00053 -0.00006 -0.00002
Ni17 0.00068 -0.00068 -0.00115
Ni18 -0.00084 -0.00013 0.00036
Ni19 -0.05116 -0.01190 -0.01429
Ni20 -0.00022 0.00081 -0.00322
Ni21 -0.00109 0.00098 -0.00104
Ni22 -0.00358 0.00102 -0.00143
Ni23 0.00085 0.00063 -0.00204
Ni24 0.13618 0.00634 -0.00538
In1 0.00059 -0.00064 0.00196
In2 -0.00013 0.00019 0.00095
In3 0.00034 -0.00319 0.00021
In4 0.00020 -0.00179 -0.00475
In5 0.00000 0.00135 -0.00160
In6 -0.00067 0.00381 0.00269
In7 -0.00077 -0.00102 0.00203
In8 0.00077 -0.00035 -0.00278
In9 0.00044 0.00017 0.00195
In10 0.00010 -0.00071 0.00055
In11 -0.00178 -0.00071 -0.00067
In12 -0.00001 -0.00007 -0.00174
In13 -0.00099 -0.00099 -0.00266
In14 0.00154 0.00271 0.00364
In15 -0.00348 -0.00215 0.00788
In16 0.00018 0.00071 -0.00233

Ni24 moved by -0.00337 0.01462 -0.00001
Si1 0.00101 -0.00090 0.00157
Si2 -0.00083 0.00117 -0.00442
Si3 0.00047 -0.00073 -0.00161
Si4 -0.00112 0.00085 -0.00012
Si5 0.00078 -0.00103 0.00122
Si6 -0.00104 0.00129 0.00007
Si7 0.00088 -0.00229 0.00238
Si8 -0.00110 0.00148 0.00334
Si9 0.00110 0.00068 0.00269
Si10 0.00790 0.00597 0.00085
Si11 -0.03296 0.02163 -0.00094
Si12 0.00190 -0.00152 -0.00220
Si13 0.00100 -0.00085 0.00174
Si14 -0.00159 0.00192 -0.00509
Si15 0.00160 -0.00195 -0.00172
Si16 -0.00057 0.00074 0.00020
Si17 -0.00012 -0.00009 0.00164
Si18 -0.00057 0.00161 0.00103
Si19 0.00332 -0.00026 -0.00002
Si20 -0.00197 0.00095 0.00274
Si21 -0.00014 -0.00104 0.00293
Si22 0.00489 0.03619 0.02447
Si23 -0.01288 0.01425 0.00570
Si24 -0.00037 -0.00068 -0.00448
Ni1 -0.00014 0.00059 0.00034
Ni2 0.00108 -0.00037 0.00134
Ni3 0.00011 0.00097 -0.00201
Ni4 0.00044 0.00033 -0.00050
Ni5 0.00002 -0.00030 -0.00088
Ni6 -0.00041 0.00003 0.00089
Ni7 -0.00003 0.04939 -0.01179
Ni8 -0.00072 -0.00238 -0.00422
Ni9 0.00069 -0.00017 -0.00041
Ni10 -0.00121 0.00073 -0.00203
Ni11 0.00258 0.02768 -0.01013
Ni12 0.00583 0.00035 0.00003
Ni13 -0.00077 0.00022 0.00100
Ni14 0.00084 0.00050 0.00090
Ni15 -0.00008 0.00011 -0.00279
Ni16 0.00056 -0.00003 0.00000
Ni17 0.00085 -0.00042 -0.00126
Ni18 -0.00088 -0.00014 0.00044
Ni19 -0.00455 -0.00860 -0.00215
Ni20 -0.00026 0.00085 -0.00325
Ni21 0.00030 0.00164 0.00150
Ni22 -0.00228 0.00004 0.00038
Ni23 0.00086 0.00079 -0.00203
Ni24 0.02383 -0.15398 -0.00317
In1 0.00055 -0.00062 0.00185
In2 -0.00008 0.00016 0.00093
In3 0.00069 -0.00377 -0.00027
In4 0.00004 -0.00180 -0.00503
In5 0.00008 0.00137 -0.00122
In6 -0.00168 0.00341 0.00211
In7 0.00340 0.00606 0.00928
In8 0.00079 0.00002 -0.00277
In9 0.00041 0.00012 0.00190
In10 0.00016 -0.00067 0.00060
In11 -0.00157 -0.00044 -0.00042
In12 0.00000 -0.00040 -0.00149
In13 -0.00103 -0.00108 -0.00269
In14 0.00083 0.00128 0.00395
In15 0.00102 0.00023 0.00345
In16 0.00018 0.00090 -0.00238

Ni24 moved by 0.00337 -0.01462 0.00001
Si1 0.00102 -0.00097 0.00160
Si2 -0.00098 0.00148 -0.00343
Si3 0.00050 -0.00035 -0.00240
Si4 -0.00102 0.00069 -0.00003
Si5 0.00087 -0.00092 0.00129
Si6 -0.00099 0.00096 0.00047
Si7 0.00260 -0.00189 -0.00018
Si8 -0.00114 0.00152 0.00331
Si9 0.00116 0.00071 0.00269
Si10 -0.00671 -0.00494 0.00297
Si11 0.03159 -0.02250 0.00362
Si12 0.00174 -0.00155 -0.00171
Si13 0.00098 -0.00074 0.00186
Si14 -0.00154 -0.00014 -0.00474
Si15 0.00121 -0.00187 -0.00203
Si16 -0.00057 0.00082 0.00023
Si17 -0.00030 -0.00015 0.00164
Si18 -0.00069 0.00149 0.00040
Si19 -0.00046 -0.00128 0.00277
Si20 -0.00193 0.00090 0.00263
Si21 -0.00018 -0.00120 0.00277
Si22 -0.00505 -0.03618 -0.02052
Si23 0.01368 -0.01442 -0.00573
Si24 -0.00043 -0.00043 -0.00442
Ni1 -0.00026 0.00058 0.00017
Ni2 0.00096 -0.00055 0.00159
Ni3 0.00005 0.00091 -0.00190
Ni4 0.00041 0.00043 -0.00051
Ni5 0.00128 -0.00014 -0.00109
Ni6 -0.00043 0.00005 0.00080
Ni7 -0.00186 -0.05205 0.01703
Ni8 -0.00067 -0.00230 -0.00435
Ni9 0.00047 -0.00072 0.00101
Ni10 0.00146 -0.00345 0.00136
Ni11 -0.00123 -0.02682 0.01601
Ni12 -0.00722 0.00240 -0.00113
Ni13 -0.00065 0.00009 0.00101
Ni14 0.00052 0.00066 0.00032
Ni15 -0.00004 0.00007 -0.00271
Ni16 0.00048 -0.00001 -0.00027
Ni17 0.00041 -0.00033 -0.00115
Ni18 -0.00074 -0.00019 0.00035
Ni19 0.00399 0.00808 0.00171
Ni20 -0.00017 0.00087 -0.00328
Ni21 -0.00174 0.00023 -0.00057
Ni22 -0.00142 0.00058 -0.00026
Ni23 0.00065 0.00067 -0.00172
Ni24 -0.02573 0.15364 -0.00057
In1 0.00062 -0.00055 0.00186
In2 0.00002 0.00013 0.00092
In3 -0.00045 -0.00315 0.00054
In4 -0.00022 -0.00180 -0.00480
In5 0.00015 0.00141 -0.00191
In6 0.00181 0.00252 0.00258
In7 -0.00258 -0.00252 -0.00096
In8 0.00067 -0.00028 -0.00299
In9 0.00029 0.00010 0.00197
In10 0.00005 -0.00064 0.00050
In11 -0.00115 -0.00070 -0.00037
In12 0.00051 0.00047 -0.00154
In13 -0.00084 -0.00133 -0.00265
In14 0.00004 0.00431 0.00320
In15 -0.00112 -0.00036 0.00105
In16 0.00033 0.00063 -0.00227

Ni24 moved by -0.00113 -0.00077 0.01494
Si1 0.00093 -0.00087 0.00158
Si2 -0.00035 0.00108 -0.00444
Si3 0.00024 -0.00037 -0.00253
Si4 -0.00104 0.00076 -0.00003
Si5 0.00070 -0.00095 0.00111
Si6 -0.00087 0.00087 -0.00034
Si7 0.00138 -0.00143 0.00010
Si8 -0.00110 0.00140 0.00325
Si9 0.00102 0.00067 0.00271
Si10 -0.02196 -0.00594 0.01628
Si11 0.00608 -0.00248 0.00530
Si12 0.00188 -0.00165 -0.00174
Si13 0.00094 -0.00078 0.00182
Si14 -0.00200 0.00080 -0.00386
Si15 0.00151 -0.00193 -0.00230
Si16 -0.00054 0.00074 0.00019
Si17 -0.00022 0.00004 0.00138
Si18 -0.00074 0.00171 0.00026
Si19 -0.00125 0.00039 0.00587
Si20 -0.00182 0.00085 0.00277
Si21 -0.00016 -0.00100 0.00285
Si22 -0.00161 0.01739 0.01388
Si23 0.00108 0.00229 -0.00055
Si24 -0.00013 -0.00041 -0.00437
Ni1 -0.00018 0.00054 0.00040
Ni2 0.00038 -0.00042 0.00235
Ni3 0.00008 0.00094 -0.00200
Ni4 0.00045 0.00041 -0.00047
Ni5 0.00069 -0.00009 -0.00063
Ni6 -0.00042 0.00005 0.00093
Ni7 -0.00013 -0.01848 0.00361
Ni8 -0.00077 -0.00230 -0.00451
Ni9 -0.00058 -0.00398 0.00474
Ni10 0.00153 0.00151 0.00242
Ni11 -0.00148 -0.01111 0.00670
Ni12 -0.00141 0.00202 -0.00135
Ni13 -0.00076 0.00016 0.00125
Ni14 0.00050 0.00116 0.00085
Ni15 0.00003 0.00004 -0.00285
Ni16 0.00045 0.00003 0.00003
Ni17 0.00059 -0.00050 0.00005
Ni18 -0.00085 -0.00020 0.00053
Ni19 0.01113 0.00183 -0.00151
Ni20 -0.00029 0.00098 -0.00320
Ni21 0.00212 0.00285 0.00467
Ni22 -0.00412 -0.00138 0.00173
Ni23 0.00108 0.00068 -0.00117
Ni24 0.01276 0.00851 -0.06351
In1 0.00045 -0.00056 0.00183
In2 -0.00007 0.00018 0.00090
In3 -0.00010 -0.00536 -0.00120
In4 -0.00021 -0.00156 -0.00481
In5 0.00052 0.00139 -0.00187
In6 -0.00177 0.00382 0.00446
In7 0.00261 0.00763 0.01071
In8 0.00045 -0.00024 -0.00267
In9 0.00028 0.00020 0.00198
In10 0.00008 -0.00067 0.00058
In11 -0.00134 -0.00064 -0.00093
In12 0.00025 0.00020 -0.00221
In13 -0.00121 -0.00107 -0.00301
In14 0.00236 0.00341 0.00190
In15 -0.00520 -0.00255 0.00778
In16 0.00014 0.00139 -0.00172

Ni24 moved by 0.00113 0.00077 -0.01494
Si1 0.00109 -0.00100 0.00160
Si2 -0.00147 0.00157 -0.00342
Si3 0.00075 -0.00071 -0.00149
Si4 -0.00110 0.00078 -0.00013
Si5 0.00095 -0.00100 0.00139
Si6 -0.00115 0.00138 0.00088
Si7 0.00213 -0.00271 0.00206
Si8 -0.00115 0.00160 0.00339
Si9 0.00124 0.00073 0.00266
Si10 0.02230 0.00643 -0.01244
Si11 -0.00493 0.00023 -0.00225
Si12 0.00177 -0.00144 -0.00218
Si13 0.00104 -0.00081 0.00177
Si14 -0.00116 0.00104 -0.00586
Si15 0.00127 -0.00189 -0.00146
Si16 -0.00060 0.00082 0.00023
Si17 -0.00020 -0.00028 0.00189
Si18 -0.00053 0.00140 0.00115
Si19 0.00452 -0.00231 -0.00235
Si20 -0.00210 0.00102 0.00259
Si21 -0.00016 -0.00124 0.00285
Si22 0.00084 -0.01905 -0.01149
Si23 -0.00199 -0.00134 0.00075
Si24 -0.00066 -0.00071 -0.00455
Ni1 -0.00023 0.00063 0.00011
Ni2 0.00165 -0.00051 0.00056
Ni3 0.00009 0.00095 -0.00192
Ni4 0.00041 0.00034 -0.00052
Ni5 0.00061 -0.00035 -0.00136
Ni6 -0.00042 0.00004 0.00077
Ni7 -0.00146 0.01817 0.00045
Ni8 -0.00063 -0.00238 -0.00404
Ni9 0.00168 0.00314 -0.00410
Ni10 -0.00132 -0.00414 -0.00310
Ni11 0.00269 0.01112 -0.00013
Ni12 -0.00002 0.00065 0.00024
Ni13 -0.00067 0.00015 0.00076
Ni14 0.00087 0.00000 0.00039
Ni15 -0.00015 0.00015 -0.00264
Ni16 0.00059 -0.00008 -0.00028
Ni17 0.00067 -0.00025 -0.00241
Ni18 -0.00077 -0.00013 0.00026
Ni19 -0.01141 -0.00243 0.00102
Ni20 -0.00014 0.00074 -0.00329
Ni21 -0.00351 -0.00103 -0.00373
Ni22 0.00030 0.00196 -0.00158
Ni23 0.00043 0.00077 -0.00258
Ni24 -0.01507 -0.00757 0.06030
In1 0.00071 -0.00061 0.00188
In2 0.00001 0.00012 0.00094
In3 0.00036 -0.00159 0.00149
In4 0.00005 -0.00203 -0.00501
In5 -0.00030 0.00139 -0.00126
In6 0.00192 0.00212 0.00021
In7 -0.00174 -0.00410 -0.00216
In8 0.00101 -0.00002 -0.00307
In9 0.00042 0.00001 0.00188
In10 0.00012 -0.00064 0.00052
In11 -0.00136 -0.00050 0.00011
In12 0.00026 -0.00017 -0.00083
In13 -0.00066 -0.00133 -0.00231
In14 -0.00157 0.00218 0.00531
In15 0.00551 0.00254 -0.00357
In16 0.00038 0.00014 -0.00291

In1 moved by 0.01500 0.00000 0.00006
Si1 0.00098 -0.00113 0.00180
Si2 -0.00086 0.00172 -0.00342
Si3 0.00260 -0.00185 -0.00418
Si4 -0.00103 0.00044 -0.00066
Si5 0.00224 -0.00350 -0.01272
Si6 -0.00309 0.00099 -0.00203
Si7 0.00192 -0.00202 0.00108
Si8 -0.00104 0.00158 0.00325
Si9 0.00106 0.00071 0.00267
Si10 0.00074 0.00047 0.00191
Si11 0.00046 -0.00102 0.00151
Si12 0.00187 -0.00157 -0.00192
Si13 0.00151 -0.00102 0.00054
Si14 -0.00212 0.00136 -0.00547
Si15 0.00396 -0.00260 -0.00083
Si16 -0.00032 0.00145 0.00164
Si17 0.00083 -0.00156 0.00303
Si18 0.01601 0.00363 0.01218
Si19 0.00149 -0.00056 0.00142
Si20 -0.00204 0.00084 0.00262
Si21 -0.00019 -0.00112 0.00287
Si22 -0.00039 -0.00133 0.00132
Si23 -0.00043 0.00049 0.00005
Si24 -0.00037 -0.00063 -0.00455
Ni1 0.00035 0.00153 0.00205
Ni2 0.00023 -0.00246 0.00651
Ni3 0.00004 0.00096 -0.00182
Ni4 0.00056 0.00049 -0.00057
Ni5 0.00100 0.00310 0.00180
Ni6 -0.00035 -0.00049 0.00305
Ni7 -0.00085 0.00005 0.00194
Ni8 -0.00070 -0.00239 -0.00420
Ni9 0.00073 -0.00053 0.00066
Ni10 0.00012 -0.00161 -0.00141
Ni11 0.00060 -0.00025 0.00330
Ni12 -0.00079 0.00136 -0.00064
Ni13 -0.00131 -0.00040 0.00114
Ni14 0.00011 -0.00103 -0.00028
Ni15 -0.00022 0.00028 -0.00230
Ni16 0.00071 0.00017 0.00052
Ni17 0.00854 0.00523 -0.00858
Ni18 0.00033 -0.00044 -0.00090
Ni19 -0.00011 -0.00036 -0.00041
Ni20 -0.00023 0.00085 -0.00316
Ni21 -0.00053 0.00095 0.00037
Ni22 -0.00228 0.00026 -0.00018
Ni23 0.00082 0.00071 -0.00189
Ni24 -0.00135 0.00039 -0.00130
In1 -0.07621 0.00229 -0.00535
In2 -0.00269 -0.01208 0.00292
In3 0.00009 -0.00348 0.00018
In4 -0.00007 -0.00178 -0.00492
In5 0.00009 0.00142 -0.00158
In6 0.00002 0.00302 0.00239
In7 0.00051 0.00193 0.00441
In8 0.00080 -0.00019 -0.00282
In9 0.00358 0.00875 0.00216
In10 0.04600 -0.00177 0.00784
In11 -0.00138 -0.00054 -0.00035
In12 0.00027 0.00003 -0.00154
In13 -0.00095 -0.00118 -0.00267
In14 0.00040 0.00281 0.00362
In15 -0.00001 -0.00005 0.00223
In16 0.00032 0.00071 -0.00232

In1 moved by -0.01500 0.00000 -0.00006
Si1 0.00104 -0.00074 0.00137
Si2 -0.00093 0.00091 -0.00439
Si3 -0.00166 0.00072 0.00020
Si4 -0.00111 0.00110 0.00051
Si5 -0.00046 0.00157 0.01532
Si6 0.00103 0.00115 0.00266
Si7 0.00161 -0.00213 0.00108
Si8 -0.00120 0.00142 0.00340
Si9 0.00120 0.00068 0.00270
Si10 0.00073 0.00053 0.00177
Si11 0.00051 -0.00113 0.00139
Si12 0.00177 -0.00150 -0.00199
Si13 0.00048 -0.00058 0.00303
Si14 -0.00101 0.00044 -0.00437
Si15 -0.00113 -0.00117 -0.00291
Si16 -0.00080 0.00012 -0.00120
Si17 -0.00124 0.00130 0.00029
Si18 -0.01779 -0.00070 -0.01139
Si19 0.00119 -0.00086 0.00109
Si20 -0.00187 0.00102 0.00274
Si21 -0.00013 -0.00112 0.00283
Si22 -0.00055 -0.00116 0.00102
Si23 -0.00035 0.00036 0.00002
Si24 -0.00044 -0.00049 -0.00435
Ni1 -0.00075 -0.00033 -0.00152
Ni2 0.00190 0.00155 -0.00346
Ni3 0.00013 0.00093 -0.00208
Ni4 0.00030 0.00026 -0.00041
Ni5 0.00035 -0.00349 -0.00376
Ni6 -0.00054 0.00059 -0.00132
Ni7 -0.00077 -0.00016 0.00223
Ni8 -0.00069 -0.00229 -0.00437
Ni9 0.00033 -0.00032 -0.00003
Ni10 0.00009 -0.00111 0.00069
Ni11 0.00066 -0.00027 0.00332
Ni12 -0.00067 0.00132 -0.00044
Ni13 -0.00012 0.00071 0.00096
Ni14 0.00126 0.00220 0.00151
Ni15 0.00010 -0.00009 -0.00319
Ni16 0.00032 -0.00021 -0.00079
Ni17 -0.00680 -0.00566 0.00542
Ni18 -0.00195 0.00011 0.00174
Ni19 -0.00008 -0.00018 0.00008
Ni20 -0.00020 0.00087 -0.00336
Ni21 -0.00083 0.00089 0.00058
Ni22 -0.00144 0.00035 0.00029
Ni23 0.00069 0.00074 -0.00185
Ni24 -0.00132 0.00046 -0.00103
In1 0.07616 -0.00382 0.00909
In2 0.00255 0.01248 -0.00113
In3 0.00015 -0.00343 0.00007
In4 -0.00011 -0.00183 -0.00493
In5 0.00014 0.00137 -0.00155
In6 0.00012 0.00292 0.00231
In7 0.00047 0.00198 0.00437
In8 0.00067 -0.00006 -0.00292
In9 -0.00287 -0.00856 0.00172
In10 -0.04470 0.00063 -0.00594
In11 -0.00134 -0.00061 -0.00042
In12 0.00026 0.00004 -0.00148
In13 -0.00092 -0.00124 -0.00267
In14 0.00048 0.00276 0.00359
In15 -0.00009 -0.00007 0.00223
In16 0.00019 0.00080 -0.00233

In1 moved by -0.00337 0.01462 -0.00001
Si1 0.00087 -0.00098 0.00141
Si2 -0.00035 0.00087 -0.00338
Si3 -0.00125 0.00124 0.00018
Si4 -0.00051 0.00116 -0.00148
Si5 -0.00193 -0.00020 0.01543
Si6 -0.00269 0.01815 -0.01153
Si7 0.00187 -0.00192 0.00092
Si8 -0.00107 0.00162 0.00338
Si9 0.00115 0.00068 0.00269
Si10 0.00065 0.00049 0.00173
Si11 0.00051 -0.00111 0.00147
Si12 0.00178 -0.00149 -0.00194
Si13 0.00066 -0.00038 0.00309
Si14 -0.00115 0.00105 -0.00546
Si15 0.00013 0.00039 -0.00297
Si16 -0.00088 0.00073 0.00083
Si17 -0.00180 0.00059 0.00025
Si18 -0.00019 -0.00053 0.00302
Si19 0.00137 -0.00050 0.00129
Si20 -0.00201 0.00083 0.00272
Si21 -0.00012 -0.00118 0.00285
Si22 -0.00055 -0.00121 0.00105
Si23 -0.00026 0.00039 0.00001
Si24 -0.00047 -0.00052 -0.00437
Ni1 -0.00062 -0.00011 0.00016
Ni2 -0.00071 -0.00184 -0.00346
Ni3 0.00032 0.00080 -0.00238
Ni4 0.00054 0.00063 -0.00115
Ni5 0.00409 0.00814 0.00570
Ni6 -0.00096 0.00007 -0.00127
Ni7 -0.00071 -0.00005 0.00218
Ni8 -0.00069 -0.00234 -0.00437
Ni9 0.00043 -0.00027 -0.00005
Ni10 -0.00016 -0.00142 0.00070
Ni11 0.00064 -0.00030 0.00335
Ni12 -0.00080 0.00133 -0.00038
Ni13 0.00010 0.00091 -0.00080
Ni14 -0.00076 -0.00037 0.00160
Ni15 -0.00005 0.00009 -0.00289
Ni16 0.00060 0.00013 -0.00009
Ni17 0.00375 0.00070 -0.00399
Ni18 -0.00137 0.00084 0.00174
Ni19 -0.00017 -0.00037 0.00002
Ni20 -0.00028 0.00086 -0.00333
Ni21 -0.00071 0.00109 0.00056
Ni22 -0.00180 -0.00013 0.00031
Ni23 0.00069 0.00077 -0.00189
Ni24 -0.00128 0.00041 -0.00111
In1 0.02068 -0.07265 0.00855
In2 -0.01125 0.04292 -0.00547
In3 0.00014 -0.00344 0.00009
In4 -0.00010 -0.00181 -0.00490
In5 0.00020 0.00136 -0.00154
In6 0.00016 0.00293 0.00226
In7 0.00042 0.00196 0.00437
In8 0.00062 -0.00010 -0.00291
In9 0.00810 0.00536 0.00177
In10 -0.01144 -0.00609 -0.00146
In11 -0.00134 -0.00060 -0.00044
In12 0.00024 0.00005 -0.00151
In13 -0.00091 -0.00125 -0.00268
In14 0.00051 0.00274 0.00357
In15 -0.00004 0.00001 0.00226
In16 0.00018 0.00084 -0.00234

In1 moved by 0.00337 -0.01462 0.00001
Si1 0.00116 -0.00089 0.00175
Si2 -0.00145 0.00177 -0.00444
Si3 0.00225 -0.00230 -0.00416
Si4 -0.00163 0.00036 0.00134
Si5 0.00359 -0.00188 -0.01282
Si6 0.00073 -0.01536 0.01145
Si7 0.00166 -0.00223 0.00123
Si8 -0.00118 0.00138 0.00327
Si9 0.00112 0.00071 0.00268
Si10 0.00081 0.00051 0.00195
Si11 0.00045 -0.00104 0.00144
Si12 0.00187 -0.00158 -0.00197
Si13 0.00133 -0.00122 0.00047
Si14 -0.00196 0.00074 -0.00437
Si15 0.00264 -0.00423 -0.00077
Si16 -0.00025 0.00082 -0.00040
Si17 0.00140 -0.00084 0.00306
Si18 -0.00098 0.00369 -0.00150
Si19 0.00131 -0.00093 0.00122
Si20 -0.00190 0.00104 0.00264
Si21 -0.00020 -0.00106 0.00285
Si22 -0.00039 -0.00128 0.00129
Si23 -0.00051 0.00046 0.00006
Si24 -0.00034 -0.00059 -0.00454
Ni1 0.00021 0.00130 0.00043
Ni2 0.00276 0.00083 0.00651
Ni3 -0.00015 0.00108 -0.00153
Ni4 0.00031 0.00013 0.00015
Ni5 -0.00299 -0.00911 -0.00843
Ni6 0.00011 0.00006 0.00299
Ni7 -0.00090 -0.00006 0.00199
Ni8 -0.00071 -0.00235 -0.00419
Ni9 0.00063 -0.00059 0.00067
Ni10 0.00037 -0.00130 -0.00142
Ni11 0.00061 -0.00022 0.00327
Ni12 -0.00066 0.00136 -0.00071
Ni13 -0.00154 -0.00061 0.00284
Ni14 0.00212 0.00152 -0.00038
Ni15 -0.00007 0.00010 -0.00261
Ni16 0.00044 -0.00017 -0.00015
Ni17 -0.00253 -0.00151 0.00160
Ni18 -0.00026 -0.00118 -0.00089
Ni19 -0.00002 -0.00017 -0.00034
Ni20 -0.00014 0.00086 -0.00320
Ni21 -0.00065 0.00075 0.00039
Ni22 -0.00191 0.00074 -0.00020
Ni23 0.00082 0.00068 -0.00186
Ni24 -0.00139 0.00044 -0.00122
In1 -0.01944 0.07277 -0.00481
In2 0.01128 -0.04374 0.00810
In3 0.00010 -0.00347 0.00016
In4 -0.00008 -0.00180 -0.00495
In5 0.00003 0.00142 -0.00159
In6 -0.00002 0.00302 0.00244
In7 0.00056 0.00195 0.00440
In8 0.00085 -0.00016 -0.00284
In9 -0.00738 -0.00514 0.00212
In10 0.01153 0.00482 0.00250
In11 -0.00138 -0.00054 -0.00034
In12 0.00029 0.00002 -0.00150
In13 -0.00096 -0.00118 -0.00267
In14 0.00037 0.00283 0.00364
In15 -0.00006 -0.00013 0.00221
In16 0.00033 0.00067 -0.00232

In1 moved by -0.00113 -0.00077 0.01494
Si1 0.00162 -0.00142 0.00249
Si2 0.00042 0.00292 -0.00216
Si3 -0.00233 0.00158 0.00301
Si4 -0.00267 -0.00081 0.00296
Si5 -0.01683 0.01324 0.03697
Si6 -0.00229 -0.01226 0.00645
Si7 0.00201 -0.00192 0.00119
Si8 -0.00121 0.00156 0.00283
Si9 0.00115 0.00059 0.00254
Si10 0.00095 0.00042 0.00200
Si11 0.00073 -0.00109 0.00124
Si12 0.00194 -0.00155 -0.00190
Si13 0.00024 -0.00017 0.00319
Si14 -0.00284 -0.00083 -0.00306
Si15 0.00322 -0.00351 0.00166
Si16 0.00061 0.00261 0.00300
Si17 0.00163 -0.00153 0.00246
Si18 0.01007 0.00584 0.00511
Si19 0.00116 -0.00094 0.00131
Si20 -0.00197 0.00094 0.00235
Si21 -0.00005 -0.00110 0.00280
Si22 -0.00066 -0.00120 0.00064
Si23 -0.00046 0.00026 -0.00017
Si24 -0.00042 -0.00058 -0.00438
Ni1 -0.00044 -0.00065 0.00135
Ni2 0.00619 -0.00430 0.03848
Ni3 0.00012 0.00066 -0.00183
Ni4 0.00054 0.00050 -0.00020
Ni5 0.00242 0.01083 0.00869
Ni6 0.00634 -0.00526 0.01346
Ni7 -0.00086 -0.00006 0.00221
Ni8 -0.00092 -0.00229 -0.00416
Ni9 -0.00026 0.00021 -0.00049
Ni10 0.00025 -0.00147 0.00072
Ni11 0.00069 -0.00019 0.00329
Ni12 -0.00072 0.00144 -0.00058
Ni13 0.00035 0.00063 0.00243
Ni14 0.00197 -0.00011 0.00018
Ni15 0.00025 0.00009 -0.00267
Ni16 0.00034 -0.00017 -0.00001
Ni17 -0.01113 -0.00556 0.00973
Ni18 -0.00146 0.00024 0.00324
Ni19 -0.00015 -0.00022 0.00058
Ni20 -0.00026 0.00105 -0.00318
Ni21 -0.00046 0.00075 0.00137
Ni22 -0.00221 0.00065 -0.00179
Ni23 0.00063 0.00080 -0.00183
Ni24 -0.00143 0.00041 -0.00119
In1 -0.00008 0.00769 -0.14129
In2 0.00275 -0.00767 0.00157
In3 0.00005 -0.00354 0.00005
In4 -0.00007 -0.00180 -0.00493
In5 0.00009 0.00142 -0.00156
In6 0.00006 0.00306 0.00232
In7 0.00054 0.00203 0.00431
In8 0.00079 -0.00011 -0.00287
In9 -0.00010 -0.00109 0.00266
In10 0.00368 -0.00059 0.00059
In11 -0.00141 -0.00053 -0.00045
In12 0.00032 -0.00001 -0.00152
In13 -0.00100 -0.00124 -0.00270
In14 0.00034 0.00274 0.00365
In15 -0.00002 -0.00012 0.00218
In16 0.00025 0.00075 -0.00235

In1 moved by 0.00113 0.00077 -0.01494
Si1 0.00041 -0.00046 0.00070
Si2 -0.00224 -0.00032 -0.00570
Si3 0.00339 -0.00274 -0.00709
Si4 0.00050 0.00231 -0.00306
Si5 0.01757 -0.01441 -0.03245
Si6 0.00027 0.01497 -0.00605
Si7 0.00153 -0.00223 0.00096
Si8 -0.00103 0.00144 0.00382
Si9 0.00112 0.00080 0.00283
Si10 0.00052 0.00059 0.00169
Si11 0.00023 -0.00106 0.00167
Si12 0.00171 -0.00152 -0.00201
Si13 0.00176 -0.00143 0.00036
Si14 -0.00027 0.00267 -0.00682
Si15 -0.00043 -0.00027 -0.00545
Si16 -0.00172 -0.00102 -0.00253
Si17 -0.00206 0.00128 0.00081
Si18 -0.01162 -0.00282 -0.00374
Si19 0.00152 -0.00049 0.00120
Si20 -0.00194 0.00093 0.00301
Si21 -0.00027 -0.00114 0.00290
Si22 -0.00028 -0.00128 0.00170
Si23 -0.00031 0.00058 0.00023
Si24 -0.00039 -0.00053 -0.00454
Ni1 0.00004 0.00182 -0.00077
Ni2 -0.00470 0.00378 -0.03863
Ni3 0.00004 0.00123 -0.00206
Ni4 0.00031 0.00025 -0.00078
Ni5 -0.00123 -0.01173 -0.01096
Ni6 -0.00669 0.00497 -0.01064
Ni7 -0.00076 -0.00005 0.00194
Ni8 -0.00047 -0.00239 -0.00440
Ni9 0.00134 -0.00108 0.00111
Ni10 -0.00004 -0.00125 -0.00147
Ni11 0.00056 -0.00032 0.00335
Ni12 -0.00075 0.00125 -0.00050
Ni13 -0.00178 -0.00032 -0.00035
Ni14 -0.00060 0.00127 0.00104
Ni15 -0.00037 0.00010 -0.00281
Ni16 0.00070 0.00014 -0.00024
Ni17 0.01305 0.00511 -0.01262
Ni18 -0.00022 -0.00054 -0.00243
Ni19 -0.00003 -0.00031 -0.00090
Ni20 -0.00017 0.00067 -0.00334
Ni21 -0.00091 0.00110 -0.00042
Ni22 -0.00152 -0.00003 0.00188
Ni23 0.00088 0.00065 -0.00192
Ni24 -0.00124 0.00046 -0.00114
In1 0.00199 -0.00981 0.14612
In2 -0.00278 0.00797 0.00013
In3 0.00018 -0.00337 0.00020
In4 -0.00011 -0.00181 -0.00492
In5 0.00014 0.00136 -0.00157
In6 0.00008 0.00289 0.00237
In7 0.00045 0.00189 0.00447
In8 0.00068 -0.00015 -0.00287
In9 0.00082 0.00129 0.00122
In10 -0.00360 -0.00073 0.00037
In11 -0.00131 -0.00062 -0.00032
In12 0.00020 0.00008 -0.00149
In13 -0.00087 -0.00119 -0.00264
In14 0.00054 0.00283 0.00356
In15 -0.00008 0.00000 0.00228
In16 0.00026 0.00076 -0.00231

In2 moved by 0.01500 0.00000 0.00006
Si1 0.00110 -0.00056 0.00222
Si2 -0.00094 0.00107 -0.00367
Si3 0.00054 -0.00091 -0.00256
Si4 0.00104 -0.00056 -0.00224
Si5 -0.00125 -0.00099 -0.00106
Si6 0.00021 -0.00150 -0.01426
Si7 0.00183 -0.00203 0.00098
Si8 -0.00092 0.00154 0.00325
Si9 0.00112 0.00075 0.00276
Si10 0.00069 0.00055 0.00181
Si11 0.00051 -0.00105 0.00154
Si12 0.00181 -0.00151 -0.00187
Si13 0.00038 -0.00041 0.00147
Si14 -0.00100 0.00072 -0.00616
Si15 0.00166 -0.00117 -0.00044
Si16 0.00196 0.00022 0.00120
Si17 0.01719 0.00205 0.01363
Si18 0.00042 0.00018 0.00195
Si19 0.00122 -0.00077 0.00126
Si20 -0.00182 0.00117 0.00277
Si21 -0.00016 -0.00128 0.00299
Si22 -0.00047 -0.00129 0.00122
Si23 -0.00037 0.00034 0.00001
Si24 -0.00050 -0.00043 -0.00442
Ni1 -0.00106 -0.00127 0.00476
Ni2 0.00160 0.00036 0.00318
Ni3 0.00035 0.00071 -0.00168
Ni4 0.00052 0.00018 -0.00146
Ni5 0.00078 -0.00064 0.00130
Ni6 -0.00018 0.00334 0.00352
Ni7 -0.00076 -0.00010 0.00217
Ni8 -0.00077 -0.00224 -0.00427
Ni9 0.00047 -0.00035 0.00045
Ni10 0.00022 -0.00126 -0.00042
Ni11 0.00065 -0.00026 0.00329
Ni12 -0.00076 0.00141 -0.00050
Ni13 -0.00140 -0.00129 0.00000
Ni14 -0.00003 0.00001 0.00054
Ni15 -0.00001 0.00013 -0.00289
Ni16 0.00009 -0.00009 -0.00039
Ni17 0.00171 -0.00071 -0.00246
Ni18 0.00755 0.00532 -0.00645
Ni19 -0.00013 -0.00028 -0.00011
Ni20 -0.00029 0.00077 -0.00350
Ni21 -0.00081 0.00107 0.00083
Ni22 -0.00163 0.00043 0.00077
Ni23 0.00081 0.00059 -0.00204
Ni24 -0.00124 0.00041 -0.00120
In1 -0.00200 -0.01283 0.00384
In2 -0.07652 0.00292 -0.00541
In3 0.00012 -0.00341 0.00013
In4 -0.00016 -0.00183 -0.00490
In5 0.00012 0.00141 -0.00153
In6 0.00013 0.00296 0.00231
In7 0.00045 0.00196 0.00437
In8 0.00070 -0.00008 -0.00291
In9 0.04515 -0.00115 0.00871
In10 0.00336 0.00798 0.00076
In11 -0.00132 -0.00056 -0.00044
In12 0.00028 0.00001 -0.00148
In13 -0.00088 -0.00124 -0.00266
In14 0.00046 0.00279 0.00356
In15 -0.00007 -0.00005 0.00218
In16 0.00023 0.00076 -0.00233

In2 moved by -0.01500 0.00000 -0.00006
Si1 0.00091 -0.00131 0.00095
Si2 -0.00086 0.00156 -0.00414
Si3 0.00045 -0.00019 -0.00144
Si4 -0.00314 0.00212 0.00206
Si5 0.00294 -0.00085 0.00348
Si6 -0.00236 0.00374 0.01471
Si7 0.00170 -0.00212 0.00118
Si8 -0.00132 0.00147 0.00340
Si9 0.00115 0.00064 0.00261
Si10 0.00078 0.00045 0.00187
Si11 0.00045 -0.00110 0.00137
Si12 0.00184 -0.00156 -0.00204
Si13 0.00162 -0.00118 0.00213
Si14 -0.00212 0.00109 -0.00364
Si15 0.00112 -0.00264 -0.00332
Si16 -0.00313 0.00131 -0.00078
Si17 -0.01709 -0.00211 -0.00970
Si18 -0.00170 0.00295 -0.00055
Si19 0.00146 -0.00066 0.00125
Si20 -0.00209 0.00069 0.00259
Si21 -0.00016 -0.00096 0.00271
Si22 -0.00047 -0.00119 0.00110
Si23 -0.00040 0.00050 0.00007
Si24 -0.00031 -0.00068 -0.00448
Ni1 0.00056 0.00244 -0.00442
Ni2 0.00042 -0.00130 -0.00031
Ni3 -0.00018 0.00117 -0.00222
Ni4 0.00033 0.00057 0.00046
Ni5 0.00057 0.00019 -0.00331
Ni6 -0.00071 -0.00331 -0.00185
Ni7 -0.00085 -0.00001 0.00199
Ni8 -0.00063 -0.00245 -0.00430
Ni9 0.00060 -0.00050 0.00018
Ni10 -0.00001 -0.00146 -0.00032
Ni11 0.00060 -0.00027 0.00335
Ni12 -0.00071 0.00128 -0.00057
Ni13 -0.00002 0.00160 0.00201
Ni14 0.00141 0.00116 0.00061
Ni15 -0.00011 0.00005 -0.00261
Ni16 0.00094 0.00006 0.00012
Ni17 -0.00044 -0.00004 -0.00002
Ni18 -0.00968 -0.00598 0.00802
Ni19 -0.00007 -0.00025 -0.00022
Ni20 -0.00014 0.00095 -0.00302
Ni21 -0.00056 0.00077 0.00012
Ni22 -0.00207 0.00017 -0.00067
Ni23 0.00070 0.00086 -0.00171
Ni24 -0.00144 0.00047 -0.00113
In1 0.00324 0.01155 -0.00006
In2 0.07769 -0.00224 0.00721
In3 0.00011 -0.00350 0.00011
In4 -0.00003 -0.00179 -0.00495
In5 0.00011 0.00138 -0.00160
In6 0.00002 0.00299 0.00238
In7 0.00054 0.00196 0.00441
In8 0.00076 -0.00017 -0.00283
In9 -0.04554 0.00120 -0.00564
In10 -0.00316 -0.00927 0.00032
In11 -0.00140 -0.00059 -0.00034
In12 0.00024 0.00006 -0.00153
In13 -0.00098 -0.00118 -0.00268
In14 0.00041 0.00278 0.00365
In15 -0.00003 -0.00007 0.00228
In16 0.00027 0.00075 -0.00233

In2 moved by -0.00337 0.01462 -0.00001
Si1 0.00158 -0.00139 0.00207
Si2 -0.00110 0.00128 -0.00413
Si3 0.00117 -0.00016 -0.00347
Si4 -0.00275 0.00256 0.00209
Si5 -0.00095 0.01546 -0.00991
Si6 -0.00382 0.00209 0.01466
Si7 0.00183 -0.00200 0.00123
Si8 -0.00103 0.00162 0.00326
Si9 0.00108 0.00066 0.00260
Si10 0.00074 0.00047 0.00178
Si11 0.00050 -0.00101 0.00143
Si12 0.00190 -0.00154 -0.00193
Si13 0.00135 -0.00066 0.00124
Si14 -0.00191 0.00142 -0.00362
Si15 0.00106 -0.00197 -0.00130
Si16 -0.00174 0.00311 -0.00095
Si17 0.00014 -0.00227 0.00384
Si18 -0.00229 0.00227 -0.00070
Si19 0.00131 -0.00087 0.00132
Si20 -0.00189 0.00116 0.00275
Si21 -0.00033 -0.00113 0.00281
Si22 -0.00046 -0.00126 0.00116
Si23 -0.00048 0.00043 0.00007
Si24 -0.00030 -0.00052 -0.00462
Ni1 -0.00197 -0.00072 -0.00464
Ni2 0.00056 -0.00120 0.00135
Ni3 -0.00011 0.00118 -0.00226
Ni4 0.00013 0.00026 0.00052
Ni5 0.00018 -0.00020 -0.00317
Ni6 0.00343 0.00914 0.00841
Ni7 -0.00083 -0.00006 0.00192
Ni8 -0.00057 -0.00238 -0.00425
Ni9 0.00069 -0.00048 -0.00002
Ni10 0.00020 -0.00117 -0.00110
Ni11 0.00065 -0.00027 0.00325
Ni12 -0.00065 0.00134 -0.00054
Ni13 -0.00221 -0.00080 0.00205
Ni14 0.00146 0.00127 -0.00114
Ni15 -0.00004 0.00020 -0.00267
Ni16 0.00053 -0.00046 0.00017
Ni17 0.00010 0.00061 0.00015
Ni18 0.00243 0.00095 -0.00229
Ni19 -0.00009 -0.00022 -0.00021
Ni20 -0.00025 0.00085 -0.00310
Ni21 -0.00059 0.00091 0.00031
Ni22 -0.00180 0.00044 0.00008
Ni23 0.00080 0.00064 -0.00174
Ni24 -0.00140 0.00044 -0.00113
In1 -0.01082 0.04328 -0.00543
In2 0.01974 -0.07336 0.00690
In3 0.00013 -0.00347 0.00012
In4 -0.00005 -0.00181 -0.00492
In5 0.00006 0.00142 -0.00159
In6 -0.00003 0.00300 0.00237
In7 0.00057 0.00195 0.00445
In8 0.00082 -0.00013 -0.00284
In9 -0.01109 -0.00528 -0.00003
In10 0.00787 0.00463 0.00037
In11 -0.00137 -0.00055 -0.00038
In12 0.00025 0.00000 -0.00151
In13 -0.00097 -0.00119 -0.00268
In14 0.00036 0.00285 0.00360
In15 -0.00006 -0.00006 0.00222
In16 0.00033 0.00071 -0.00230

In2 moved by 0.00337 -0.01462 0.00001
Si1 0.00045 -0.00050 0.00111
Si2 -0.00070 0.00135 -0.00368
Si3 -0.00018 -0.00093 -0.00055
Si4 0.00060 -0.00106 -0.00227
Si5 0.00255 -0.01793 0.01305
Si6 0.00178 0.00030 -0.01421
Si7 0.00170 -0.00215 0.00093
Si8 -0.00122 0.00138 0.00339
Si9 0.00119 0.00073 0.00277
Si10 0.00073 0.00053 0.00189
Si11 0.00046 -0.00114 0.00147
Si12 0.00175 -0.00153 -0.00198
Si13 0.00063 -0.00091 0.00234
Si14 -0.00122 0.00038 -0.00618
Si15 0.00173 -0.00183 -0.00244
Si16 0.00062 -0.00152 0.00137
Si17 -0.00067 0.00197 -0.00065
Si18 0.00099 0.00084 0.00209
Si19 0.00137 -0.00056 0.00120
Si20 -0.00202 0.00070 0.00261
Si21 0.00002 -0.00111 0.00289
Si22 -0.00048 -0.00123 0.00118
Si23 -0.00029 0.00042 0.00001
Si24 -0.00051 -0.00059 -0.00429
Ni1 0.00154 0.00198 0.00499
Ni2 0.00147 0.00027 0.00148
Ni3 0.00028 0.00072 -0.00165
Ni4 0.00073 0.00049 -0.00152
Ni5 0.00113 -0.00029 0.00115
Ni6 -0.00406 -0.00853 -0.00595
Ni7 -0.00078 -0.00005 0.00225
Ni8 -0.00083 -0.00230 -0.00431
Ni9 0.00038 -0.00037 0.00065
Ni10 0.00001 -0.00156 0.00038
Ni11 0.00061 -0.00025 0.00337
Ni12 -0.00081 0.00134 -0.00054
Ni13 0.00079 0.00113 -0.00003
Ni14 -0.00008 -0.00009 0.00235
Ni15 -0.00009 -0.00002 -0.00283
Ni16 0.00051 0.00042 -0.00044
Ni17 0.00117 -0.00136 -0.00263
Ni18 -0.00400 -0.00121 0.00305
Ni19 -0.00010 -0.00031 -0.00011
Ni20 -0.00018 0.00088 -0.00342
Ni21 -0.00077 0.00093 0.00063
Ni22 -0.00191 0.00017 0.00000
Ni23 0.00071 0.00082 -0.00201
Ni24 -0.00127 0.00042 -0.00120
In1 0.01189 -0.04334 0.00837
In2 -0.01989 0.07236 -0.00508
In3 0.00010 -0.00345 0.00012
In4 -0.00013 -0.00180 -0.00493
In5 0.00016 0.00136 -0.00154
In6 0.00017 0.00295 0.00233
In7 0.00042 0.00197 0.00433
In8 0.00065 -0.00013 -0.00291
In9 0.01191 0.00545 0.00395
In10 -0.00769 -0.00593 0.00071
In11 -0.00134 -0.00060 -0.00040
In12 0.00028 0.00007 -0.00151
In13 -0.00090 -0.00124 -0.00267
In14 0.00051 0.00271 0.00361
In15 -0.00004 -0.00006 0.00224
In16 0.00018 0.00081 -0.00236

In2 moved by -0.00113 -0.00077 0.01494
Si1 0.00225 0.00069 0.00337
Si2 -0.00021 0.00088 -0.00304
Si3 -0.00114 -0.00205 0.00101
Si4 -0.00393 0.00303 0.00500
Si5 -0.00038 -0.01474 0.00750
Si6 -0.01825 0.01492 0.03457
Si7 0.00176 -0.00208 0.00085
Si8 -0.00095 0.00164 0.00304
Si9 0.00111 0.00059 0.00241
Si10 0.00081 0.00051 0.00187
Si11 0.00053 -0.00116 0.00156
Si12 0.00186 -0.00145 -0.00189
Si13 -0.00025 -0.00246 0.00335
Si14 -0.00236 0.00150 -0.00341
Si15 0.00262 -0.00010 0.00095
Si16 0.00120 -0.00088 0.00379
Si17 0.01075 0.00436 0.00612
Si18 0.00121 0.00018 0.00174
Si19 0.00127 -0.00061 0.00103
Si20 -0.00192 0.00070 0.00247
Si21 -0.00015 -0.00098 0.00228
Si22 -0.00050 -0.00127 0.00113
Si23 -0.00040 0.00042 0.00004
Si24 -0.00022 -0.00076 -0.00425
Ni1 0.00529 -0.00356 0.04010
Ni2 0.00075 -0.00170 0.00261
Ni3 -0.00050 0.00124 -0.00284
Ni4 0.00055 0.00027 0.00071
Ni5 0.00682 -0.00508 0.01040
Ni6 0.00154 0.01156 0.01098
Ni7 -0.00093 -0.00007 0.00213
Ni8 -0.00074 -0.00233 -0.00405
Ni9 0.00059 -0.00066 0.00033
Ni10 0.00021 -0.00128 -0.00019
Ni11 0.00071 -0.00024 0.00333
Ni12 -0.00075 0.00136 -0.00055
Ni13 0.00054 -0.00066 0.00057
Ni14 0.00171 0.00113 0.00187
Ni15 0.00015 0.00004 -0.00171
Ni16 0.00009 0.00028 -0.00176
Ni17 0.00018 -0.00015 0.00179
Ni18 -0.01391 -0.00567 0.01200
Ni19 -0.00019 -0.00009 -0.00014
Ni20 -0.00022 0.00090 -0.00245
Ni21 -0.00045 0.00095 0.00044
Ni22 -0.00199 0.00009 0.00010
Ni23 0.00060 0.00075 -0.00200
Ni24 -0.00137 0.00043 -0.00118
In1 0.00340 -0.00828 0.00267
In2 -0.00043 0.00894 -0.14427
In3 0.00016 -0.00343 0.00006
In4 -0.00010 -0.00180 -0.00496
In5 0.00010 0.00143 -0.00144
In6 0.00015 0.00295 0.00230
In7 0.00043 0.00199 0.00440
In8 0.00072 -0.00008 -0.00288
In9 0.00413 0.00006 0.00210
In10 -0.00042 -0.00182 0.00106
In11 -0.00136 -0.00058 -0.00044
In12 0.00020 0.00008 -0.00156
In13 -0.00092 -0.00122 -0.00254
In14 0.00050 0.00271 0.00355
In15 -0.00011 -0.00007 0.00222
In16 0.00016 0.00076 -0.00229

In2 moved by 0.00113 0.00077 -0.01494
Si1 -0.00021 -0.00254 -0.00016
Si2 -0.00159 0.00176 -0.00480
Si3 0.00215 0.00099 -0.00506
Si4 0.00172 -0.00143 -0.00507
Si5 0.00202 0.01234 -0.00484
Si6 0.01716 -0.01346 -0.03607
Si7 0.00177 -0.00208 0.00131
Si8 -0.00129 0.00137 0.00361
Si9 0.00115 0.00081 0.00296
Si10 0.00066 0.00049 0.00181
Si11 0.00042 -0.00099 0.00135
Si12 0.00178 -0.00163 -0.00201
Si13 0.00222 0.00085 0.00028
Si14 -0.00077 0.00032 -0.00639
Si15 0.00014 -0.00374 -0.00474
Si16 -0.00233 0.00242 -0.00333
Si17 -0.01089 -0.00450 -0.00278
Si18 -0.00248 0.00293 -0.00030
Si19 0.00141 -0.00082 0.00148
Si20 -0.00199 0.00116 0.00290
Si21 -0.00017 -0.00126 0.00341
Si22 -0.00043 -0.00122 0.00120
Si23 -0.00037 0.00043 0.00004
Si24 -0.00059 -0.00035 -0.00465
Ni1 -0.00518 0.00433 -0.03656
Ni2 0.00128 0.00079 0.00022
Ni3 0.00065 0.00065 -0.00106
Ni4 0.00030 0.00049 -0.00170
Ni5 -0.00601 0.00500 -0.01351
Ni6 -0.00226 -0.01101 -0.00900
Ni7 -0.00069 -0.00004 0.00205
Ni8 -0.00065 -0.00236 -0.00450
Ni9 0.00048 -0.00019 0.00029
Ni10 0.00000 -0.00143 -0.00055
Ni11 0.00055 -0.00028 0.00329
Ni12 -0.00071 0.00133 -0.00053
Ni13 -0.00198 0.00097 0.00145
Ni14 -0.00033 0.00004 -0.00071
Ni15 -0.00026 0.00014 -0.00378
Ni16 0.00096 -0.00033 0.00151
Ni17 0.00113 -0.00062 -0.00425
Ni18 0.01161 0.00504 -0.01076
Ni19 0.00000 -0.00045 -0.00019
Ni20 -0.00021 0.00083 -0.00408
Ni21 -0.00091 0.00089 0.00050
Ni22 -0.00172 0.00052 -0.00002
Ni23 0.00090 0.00071 -0.00174
Ni24 -0.00131 0.00043 -0.00114
In1 -0.00228 0.00711 0.00120
In2 -0.00037 -0.00766 0.14505
In3 0.00007 -0.00348 0.00018
In4 -0.00008 -0.00180 -0.00489
In5 0.00012 0.00135 -0.00169
In6 -0.00001 0.00300 0.00240
In7 0.00055 0.00192 0.00439
In8 0.00075 -0.00017 -0.00287
In9 -0.00329 0.00017 0.00190
In10 0.00061 0.00052 0.00003
In11 -0.00136 -0.00057 -0.00034
In12 0.00033 -0.00001 -0.00146
In13 -0.00095 -0.00121 -0.00281
In14 0.00038 0.00285 0.00366
In15 0.00001 -0.00005 0.00225
In16 0.00035 0.00076 -0.00237

In3 moved by 0.01500 0.00000 0.00006
Si1 0.00106 -0.00093 0.00168
Si2 -0.00090 0.00124 -0.00386
Si3 0.00052 -0.00052 -0.00197
Si4 -0.00108 0.00075 -0.00010
Si5 0.00083 -0.00095 0.00125
Si6 -0.00102 0.00113 0.00015
Si7 0.00171 -0.00202 0.00125
Si8 -0.00119 0.00144 0.00315
Si9 0.00097 0.00073 0.00278
Si10 0.00057 0.00040 0.00165
Si11 0.00020 -0.00113 0.00138
Si12 0.00132 -0.00170 -0.00235
Si13 0.00092 -0.00074 0.00185
Si14 -0.00157 0.00094 -0.00489
Si15 0.00144 -0.00192 -0.00186
Si16 -0.00057 0.00078 0.00018
Si17 -0.00026 -0.00014 0.00168
Si18 -0.00064 0.00151 0.00068
Si19 0.00143 -0.00078 0.00114
Si20 -0.00189 0.00097 0.00258
Si21 0.00008 -0.00123 0.00288
Si22 -0.00036 -0.00111 0.00118
Si23 -0.00018 0.00074 -0.00019
Si24 -0.00006 -0.00027 -0.00515
Ni1 -0.00027 0.00063 0.00025
Ni2 0.00098 -0.00046 0.00149
Ni3 0.00020 0.00096 -0.00202
Ni4 0.00058 0.00026 -0.00039
Ni5 0.00064 -0.00016 -0.00088
Ni6 -0.00046 0.00011 0.00086
Ni7 -0.00060 -0.00008 0.00187
Ni8 -0.00053 -0.00227 -0.00423
Ni9 0.00064 -0.00053 0.00014
Ni10 0.00012 -0.00131 -0.00034
Ni11 0.00029 -0.00061 0.00394
Ni12 -0.00055 0.00131 -0.00047
Ni13 -0.00074 0.00020 0.00096
Ni14 0.00068 0.00054 0.00053
Ni15 -0.00010 0.00008 -0.00271
Ni16 0.00053 -0.00001 -0.00003
Ni17 0.00071 -0.00039 -0.00111
Ni18 -0.00081 -0.00018 0.00047
Ni19 0.00020 0.00000 -0.00017
Ni20 -0.00018 0.00075 -0.00274
Ni21 -0.00070 0.00099 0.00054
Ni22 -0.00200 0.00034 -0.00004
Ni23 0.00060 0.00069 -0.00160
Ni24 -0.00156 0.00096 -0.00139
In1 0.00055 -0.00057 0.00179
In2 -0.00003 0.00016 0.00097
In3 -0.04246 0.00612 -0.00706
In4 0.00036 -0.01571 -0.00213
In5 -0.00034 0.00137 -0.00173
In6 0.00462 0.00323 0.00310
In7 -0.00017 0.00261 0.00422
In8 0.00182 0.00011 -0.00339
In9 0.00035 0.00011 0.00185
In10 0.00012 -0.00065 0.00057
In11 0.00186 0.00696 -0.00023
In12 0.03662 -0.00024 0.00078
In13 -0.00074 -0.00055 -0.00115
In14 -0.00092 -0.00233 0.00863
In15 0.00057 0.00014 0.00188
In16 -0.00122 0.00021 -0.00614

In3 moved by -0.01500 0.00000 -0.00006
Si1 0.00096 -0.00094 0.00149
Si2 -0.00090 0.00138 -0.00395
Si3 0.00047 -0.00058 -0.00204
Si4 -0.00106 0.00079 -0.00005
Si5 0.00082 -0.00100 0.00126
Si6 -0.00100 0.00112 0.00040
Si7 0.00182 -0.00213 0.00090
Si8 -0.00106 0.00156 0.00351
Si9 0.00130 0.00066 0.00259
Si10 0.00090 0.00060 0.00203
Si11 0.00076 -0.00103 0.00151
Si12 0.00234 -0.00138 -0.00156
Si13 0.00106 -0.00085 0.00175
Si14 -0.00154 0.00086 -0.00495
Si15 0.00136 -0.00188 -0.00188
Si16 -0.00057 0.00078 0.00025
Si17 -0.00016 -0.00010 0.00159
Si18 -0.00062 0.00160 0.00075
Si19 0.00124 -0.00065 0.00137
Si20 -0.00201 0.00089 0.00277
Si21 -0.00040 -0.00100 0.00281
Si22 -0.00058 -0.00138 0.00117
Si23 -0.00058 0.00010 0.00027
Si24 -0.00076 -0.00086 -0.00377
Ni1 -0.00013 0.00054 0.00027
Ni2 0.00105 -0.00045 0.00140
Ni3 -0.00003 0.00093 -0.00190
Ni4 0.00028 0.00049 -0.00061
Ni5 0.00066 -0.00028 -0.00111
Ni6 -0.00038 -0.00002 0.00083
Ni7 -0.00101 -0.00004 0.00229
Ni8 -0.00088 -0.00242 -0.00433
Ni9 0.00043 -0.00032 0.00049
Ni10 0.00009 -0.00141 -0.00039
Ni11 0.00097 0.00010 0.00267
Ni12 -0.00091 0.00138 -0.00061
Ni13 -0.00068 0.00012 0.00106
Ni14 0.00068 0.00063 0.00070
Ni15 -0.00002 0.00010 -0.00279
Ni16 0.00051 -0.00003 -0.00024
Ni17 0.00056 -0.00036 -0.00131
Ni18 -0.00082 -0.00015 0.00031
Ni19 -0.00039 -0.00054 -0.00017
Ni20 -0.00024 0.00098 -0.00380
Ni21 -0.00067 0.00085 0.00042
Ni22 -0.00171 0.00028 0.00014
Ni23 0.00090 0.00076 -0.00213
Ni24 -0.00110 -0.00010 -0.00094
In1 0.00061 -0.00060 0.00193
In2 -0.00003 0.00013 0.00088
In3 0.04305 -0.01323 0.00795
In4 -0.00049 0.01233 -0.00772
In5 0.00058 0.00140 -0.00141
In6 -0.00445 0.00275 0.00173
In7 0.00115 0.00130 0.00452
In8 -0.00036 -0.00037 -0.00236
In9 0.00035 0.00010 0.00201
In10 0.00009 -0.00066 0.00053
In11 -0.00455 -0.00792 -0.00055
In12 -0.03645 0.00000 -0.00449
In13 -0.00113 -0.00187 -0.00420
In14 0.00171 0.00796 -0.00151
In15 -0.00066 -0.00027 0.00259
In16 0.00169 0.00133 0.00159

In3 moved by -0.00337 0.01462 -0.00001
Si1 0.00111 -0.00097 0.00169
Si2 -0.00095 0.00132 -0.00383
Si3 0.00051 -0.00052 -0.00192
Si4 -0.00117 0.00076 -0.00006
Si5 0.00079 -0.00100 0.00135
Si6 -0.00099 0.00113 0.00031
Si7 0.00183 -0.00216 0.00085
Si8 -0.00121 0.00141 0.00351
Si9 0.00088 0.00057 0.00268
Si10 0.00085 0.00056 0.00240
Si11 0.00060 -0.00085 0.00129
Si12 0.00130 -0.00115 -0.00161
Si13 0.00097 -0.00080 0.00195
Si14 -0.00151 0.00087 -0.00487
Si15 0.00140 -0.00198 -0.00185
Si16 -0.00055 0.00084 0.00023
Si17 -0.00019 -0.00015 0.00167
Si18 -0.00068 0.00162 0.00068
Si19 0.00114 -0.00058 0.00119
Si20 -0.00187 0.00089 0.00279
Si21 0.00002 -0.00095 0.00292
Si22 -0.00058 -0.00152 0.00143
Si23 -0.00080 0.00007 0.00030
Si24 -0.00012 -0.00084 -0.00481
Ni1 -0.00024 0.00062 0.00019
Ni2 0.00104 -0.00045 0.00135
Ni3 0.00010 0.00088 -0.00215
Ni4 0.00038 0.00044 -0.00081
Ni5 0.00064 -0.00022 -0.00103
Ni6 -0.00037 0.00001 0.00080
Ni7 -0.00086 -0.00012 0.00251
Ni8 -0.00072 -0.00255 -0.00500
Ni9 0.00046 -0.00044 0.00044
Ni10 0.00019 -0.00141 -0.00031
Ni11 0.00165 -0.00066 0.00457
Ni12 -0.00053 0.00133 -0.00084
Ni13 -0.00076 0.00020 0.00086
Ni14 0.00071 0.00060 0.00041
Ni15 -0.00015 0.00008 -0.00279
Ni16 0.00053 0.00002 -0.00015
Ni17 0.00058 -0.00038 -0.00121
Ni18 -0.00076 -0.00020 0.00037
Ni19 -0.00009 -0.00069 0.00016
Ni20 -0.00016 0.00096 -0.00378
Ni21 -0.00066 0.00097 0.00055
Ni22 -0.00177 0.00021 0.00009
Ni23 0.00096 0.00070 -0.00170
Ni24 -0.00154 -0.00007 -0.00301
In1 0.00056 -0.00058 0.00179
In2 0.00001 0.00015 0.00094
In3 0.01914 -0.05163 0.01386
In4 -0.01361 0.03557 -0.00766
In5 0.00029 0.00122 -0.00305
In6 -0.00091 0.00258 0.00254
In7 0.00126 0.00060 0.00590
In8 0.00016 0.00028 -0.00310
In9 0.00031 0.00010 0.00195
In10 0.00014 -0.00067 0.00059
In11 0.00671 0.00668 0.00031
In12 -0.00868 -0.00396 -0.00201
In13 -0.00089 -0.00119 -0.00342
In14 -0.00343 0.01485 -0.01661
In15 -0.00046 0.00000 0.00191
In16 -0.00003 -0.00038 0.00823

In3 moved by 0.00337 -0.01462 0.00001
Si1 0.00091 -0.00090 0.00149
Si2 -0.00085 0.00130 -0.00399
Si3 0.00047 -0.00059 -0.00209
Si4 -0.00097 0.00078 -0.00010
Si5 0.00086 -0.00095 0.00116
Si6 -0.00103 0.00112 0.00024
Si7 0.00169 -0.00199 0.00130
Si8 -0.00103 0.00159 0.00314
Si9 0.00139 0.00083 0.00269
Si10 0.00063 0.00044 0.00129
Si11 0.00038 -0.00129 0.00163
Si12 0.00236 -0.00194 -0.00232
Si13 0.00102 -0.00079 0.00164
Si14 -0.00161 0.00093 -0.00497
Si15 0.00140 -0.00182 -0.00190
Si16 -0.00059 0.00073 0.00019
Si17 -0.00023 -0.00009 0.00161
Si18 -0.00058 0.00149 0.00075
Si19 0.00153 -0.00084 0.00131
Si20 -0.00203 0.00097 0.00256
Si21 -0.00034 -0.00129 0.00278
Si22 -0.00035 -0.00097 0.00091
Si23 0.00003 0.00076 -0.00022
Si24 -0.00071 -0.00027 -0.00409
Ni1 -0.00017 0.00055 0.00032
Ni2 0.00099 -0.00046 0.00154
Ni3 0.00006 0.00100 -0.00177
Ni4 0.00047 0.00032 -0.00019
Ni5 0.00066 -0.00022 -0.00096
Ni6 -0.00046 0.00008 0.00089
Ni7 -0.00076 0.00001 0.00167
Ni8 -0.00068 -0.00214 -0.00355
Ni9 0.00060 -0.00041 0.00021
Ni10 0.00002 -0.00130 -0.00042
Ni11 -0.00040 0.00014 0.00205
Ni12 -0.00092 0.00136 -0.00026
Ni13 -0.00066 0.00012 0.00115
Ni14 0.00065 0.00056 0.00082
Ni15 0.00003 0.00011 -0.00270
Ni16 0.00051 -0.00006 -0.00011
Ni17 0.00068 -0.00037 -0.00121
Ni18 -0.00086 -0.00013 0.00041
Ni19 -0.00010 0.00016 -0.00050
Ni20 -0.00027 0.00076 -0.00273
Ni21 -0.00071 0.00087 0.00041
Ni22 -0.00194 0.00040 0.00001
Ni23 0.00055 0.00075 -0.00204
Ni24 -0.00113 0.00093 0.00066
In1 0.00060 -0.00059 0.00193
In2 -0.00008 0.00016 0.00091
In3 -0.01882 0.04426 -0.01368
In4 0.01285 -0.03856 -0.00286
In5 -0.00007 0.00156 -0.00006
In6 0.00102 0.00334 0.00216
In7 -0.00025 0.00330 0.00289
In8 0.00132 -0.00053 -0.00265
In9 0.00039 0.00012 0.00191
In10 0.00007 -0.00064 0.00051
In11 -0.00920 -0.00765 -0.00108
In12 0.00934 0.00404 -0.00095
In13 -0.00098 -0.00123 -0.00191
In14 0.00443 -0.00960 0.02455
In15 0.00036 -0.00012 0.00255
In16 0.00053 0.00194 -0.01296

In3 moved by -0.00113 -0.00077 0.01494
Si1 0.00111 -0.00097 0.00151
Si2 -0.00090 0.00126 -0.00400
Si3 0.00045 -0.00056 -0.00203
Si4 -0.00111 0.00078 -0.00021
Si5 0.00076 -0.00092 0.00147
Si6 -0.00104 0.00119 0.00034
Si7 0.00178 -0.00225 0.00113
Si8 -0.00125 0.00174 0.00389
Si9 0.00095 0.00080 0.00288
Si10 0.00045 0.00052 0.00227
Si11 0.00033 -0.00087 0.00048
Si12 0.00246 -0.00284 -0.00291
Si13 0.00101 -0.00084 0.00166
Si14 -0.00151 0.00088 -0.00507
Si15 0.00140 -0.00184 -0.00191
Si16 -0.00057 0.00075 0.00017
Si17 -0.00022 -0.00005 0.00177
Si18 -0.00063 0.00150 0.00075
Si19 0.00147 -0.00075 0.00134
Si20 -0.00189 0.00076 0.00228
Si21 -0.00015 -0.00095 0.00272
Si22 -0.00043 -0.00138 0.00126
Si23 -0.00058 0.00031 0.00086
Si24 -0.00066 -0.00049 -0.00375
Ni1 -0.00023 0.00070 0.00029
Ni2 0.00089 -0.00043 0.00130
Ni3 0.00023 0.00070 -0.00188
Ni4 0.00030 0.00036 -0.00058
Ni5 0.00067 -0.00025 -0.00093
Ni6 -0.00044 0.00004 0.00092
Ni7 -0.00086 0.00019 0.00133
Ni8 -0.00087 -0.00324 -0.00456
Ni9 0.00035 -0.00028 0.00016
Ni10 0.00031 -0.00159 -0.00029
Ni11 0.00226 0.00012 0.00602
Ni12 -0.00015 0.00174 -0.00131
Ni13 -0.00077 0.00017 0.00097
Ni14 0.00069 0.00053 0.00046
Ni15 0.00012 0.00007 -0.00286
Ni16 0.00050 -0.00001 -0.00029
Ni17 0.00068 -0.00044 -0.00123
Ni18 -0.00082 -0.00014 0.00038
Ni19 -0.00007 -0.00052 -0.00074
Ni20 0.00024 0.00103 -0.00336
Ni21 -0.00097 0.00105 0.00069
Ni22 -0.00169 0.00031 0.00006
Ni23 0.00062 0.00081 -0.00285
Ni24 -0.00140 -0.00003 -0.00244
In1 0.00064 -0.00061 0.00180
In2 -0.00002 0.00015 0.00086
In3 -0.00469 0.01121 -0.03906
In4 0.00316 -0.00429 -0.00734
In5 -0.00044 -0.00001 -0.00042
In6 -0.00007 0.00318 0.00243
In7 -0.00019 0.00454 0.00754
In8 0.00068 -0.00148 -0.00216
In9 0.00039 0.00006 0.00190
In10 0.00007 -0.00065 0.00051
In11 -0.00210 -0.00081 -0.00092
In12 -0.00095 0.00036 -0.00301
In13 -0.00037 -0.00139 -0.00291
In14 0.00556 -0.01437 0.02265
In15 -0.00085 -0.00025 0.00227
In16 -0.00165 0.00768 0.01968

In3 moved by 0.00113 0.00077 -0.01494
Si1 0.00091 -0.00090 0.00166
Si2 -0.00089 0.00137 -0.00382
Si3 0.00053 -0.00055 -0.00197
Si4 -0.00103 0.00076 0.00006
Si5 0.00089 -0.00102 0.00104
Si6 -0.00098 0.00106 0.00020
Si7 0.00175 -0.00190 0.00102
Si8 -0.00099 0.00126 0.00277
Si9 0.00131 0.00058 0.00249
Si10 0.00101 0.00049 0.00142
Si11 0.00063 -0.00129 0.00247
Si12 0.00116 -0.00020 -0.00096
Si13 0.00097 -0.00075 0.00193
Si14 -0.00160 0.00092 -0.00477
Si15 0.00139 -0.00197 -0.00184
Si16 -0.00057 0.00081 0.00026
Si17 -0.00020 -0.00019 0.00150
Si18 -0.00063 0.00160 0.00068
Si19 0.00120 -0.00067 0.00118
Si20 -0.00201 0.00110 0.00309
Si21 -0.00016 -0.00128 0.00299
Si22 -0.00051 -0.00112 0.00107
Si23 -0.00018 0.00053 -0.00077
Si24 -0.00013 -0.00064 -0.00514
Ni1 -0.00018 0.00047 0.00023
Ni2 0.00113 -0.00048 0.00161
Ni3 -0.00006 0.00119 -0.00203
Ni4 0.00055 0.00039 -0.00044
Ni5 0.00062 -0.00020 -0.00106
Ni6 -0.00040 0.00004 0.00077
Ni7 -0.00075 -0.00031 0.00279
Ni8 -0.00052 -0.00145 -0.00400
Ni9 0.00072 -0.00058 0.00047
Ni10 -0.00010 -0.00113 -0.00044
Ni11 -0.00099 -0.00064 0.00059
Ni12 -0.00132 0.00095 0.00024
Ni13 -0.00065 0.00014 0.00104
Ni14 0.00067 0.00063 0.00078
Ni15 -0.00024 0.00012 -0.00264
Ni16 0.00054 -0.00003 0.00001
Ni17 0.00059 -0.00030 -0.00119
Ni18 -0.00080 -0.00019 0.00040
Ni19 -0.00012 -0.00002 0.00039
Ni20 -0.00067 0.00068 -0.00318
Ni21 -0.00040 0.00079 0.00027
Ni22 -0.00202 0.00030 0.00005
Ni23 0.00089 0.00064 -0.00091
Ni24 -0.00129 0.00088 0.00007
In1 0.00052 -0.00056 0.00192
In2 -0.00004 0.00015 0.00098
In3 0.00450 -0.01686 0.03949
In4 -0.00331 0.00069 -0.00239
In5 0.00067 0.00282 -0.00276
In6 0.00020 0.00276 0.00225
In7 0.00115 -0.00050 0.00147
In8 0.00079 0.00126 -0.00360
In9 0.00031 0.00016 0.00196
In10 0.00014 -0.00066 0.00060
In11 -0.00068 -0.00038 0.00016
In12 0.00156 -0.00030 0.00011
In13 -0.00150 -0.00104 -0.00246
In14 -0.00444 0.01910 -0.01481
In15 0.00075 0.00013 0.00220
In16 0.00231 -0.00667 -0.02551

In4 moved by 0.01500 0.00000 0.00006
Si1 0.00102 -0.00092 0.00161
Si2 -0.00079 0.00130 -0.00390
Si3 0.00043 -0.00053 -0.00200
Si4 -0.00106 0.00072 -0.00002
Si5 0.00080 -0.00097 0.00117
Si6 -0.00102 0.00107 0.00027
Si7 0.00156 -0.00195 0.00115
Si8 -0.00098 0.00147 0.00315
Si9 0.00077 0.00076 0.00283
Si10 0.00054 0.00044 0.00208
Si11 0.00058 -0.00138 0.00140
Si12 0.00212 -0.00210 -0.00230
Si13 0.00097 -0.00067 0.00184
Si14 -0.00157 0.00089 -0.00486
Si15 0.00143 -0.00192 -0.00189
Si16 -0.00055 0.00081 0.00026
Si17 -0.00022 -0.00018 0.00165
Si18 -0.00061 0.00153 0.00084
Si19 0.00135 -0.00069 0.00121
Si20 -0.00200 0.00102 0.00242
Si21 -0.00018 -0.00101 0.00321
Si22 -0.00033 -0.00111 0.00115
Si23 0.00009 0.00033 -0.00066
Si24 0.00084 -0.00030 -0.00433
Ni1 -0.00018 0.00055 0.00027
Ni2 0.00096 -0.00043 0.00156
Ni3 0.00015 0.00087 -0.00203
Ni4 0.00056 0.00037 -0.00031
Ni5 0.00063 -0.00018 -0.00097
Ni6 -0.00041 0.00010 0.00078
Ni7 -0.00072 -0.00019 0.00223
Ni8 -0.00029 -0.00244 -0.00460
Ni9 0.00066 -0.00051 0.00015
Ni10 0.00017 -0.00131 -0.00044
Ni11 0.00017 -0.00040 0.00280
Ni12 -0.00051 0.00128 -0.00051
Ni13 -0.00065 0.00018 0.00111
Ni14 0.00061 0.00059 0.00053
Ni15 -0.00008 0.00005 -0.00274
Ni16 0.00043 0.00003 -0.00003
Ni17 0.00064 -0.00034 -0.00124
Ni18 -0.00079 -0.00021 0.00039
Ni19 -0.00009 -0.00015 -0.00014
Ni20 0.00001 0.00098 -0.00329
Ni21 -0.00062 0.00084 0.00056
Ni22 -0.00191 0.00029 0.00005
Ni23 0.00043 0.00097 -0.00219
Ni24 -0.00163 0.00050 -0.00131
In1 0.00060 -0.00059 0.00188
In2 -0.00010 0.00018 0.00091
In3 0.00052 -0.01705 0.00272
In4 -0.04287 0.00432 -0.00946
In5 -0.00077 0.00013 -0.00672
In6 -0.00022 0.00405 0.00113
In7 0.00029 0.00155 0.00437
In8 0.00797 0.00342 0.00775
In9 0.00042 0.00011 0.00200
In10 0.00011 -0.00064 0.00048
In11 0.03331 -0.00223 -0.00141
In12 0.00224 0.00591 -0.00198
In13 0.00002 -0.00190 -0.00239
In14 -0.00087 0.00318 0.00519
In15 0.00015 0.00009 0.00172
In16 -0.00153 0.00148 -0.00309

In4 moved by -0.01500 0.00000 -0.00006
Si1 0.00101 -0.00095 0.00156
Si2 -0.00100 0.00133 -0.00392
Si3 0.00055 -0.00057 -0.00200
Si4 -0.00108 0.00082 -0.00013
Si5 0.00084 -0.00097 0.00135
Si6 -0.00100 0.00118 0.00028
Si7 0.00197 -0.00220 0.00101
Si8 -0.00126 0.00153 0.00350
Si9 0.00149 0.00063 0.00253
Si10 0.00093 0.00057 0.00159
Si11 0.00038 -0.00076 0.00151
Si12 0.00149 -0.00097 -0.00159
Si13 0.00101 -0.00092 0.00175
Si14 -0.00154 0.00091 -0.00497
Si15 0.00137 -0.00188 -0.00185
Si16 -0.00059 0.00075 0.00016
Si17 -0.00020 -0.00006 0.00162
Si18 -0.00065 0.00157 0.00059
Si19 0.00133 -0.00073 0.00129
Si20 -0.00189 0.00083 0.00294
Si21 -0.00013 -0.00122 0.00248
Si22 -0.00060 -0.00139 0.00118
Si23 -0.00086 0.00053 0.00073
Si24 -0.00167 -0.00080 -0.00458
Ni1 -0.00022 0.00062 0.00023
Ni2 0.00107 -0.00048 0.00133
Ni3 0.00001 0.00101 -0.00189
Ni4 0.00029 0.00038 -0.00069
Ni5 0.00067 -0.00026 -0.00102
Ni6 -0.00043 -0.00002 0.00091
Ni7 -0.00090 0.00007 0.00193
Ni8 -0.00110 -0.00223 -0.00398
Ni9 0.00041 -0.00035 0.00049
Ni10 0.00004 -0.00141 -0.00029
Ni11 0.00109 -0.00010 0.00383
Ni12 -0.00095 0.00140 -0.00055
Ni13 -0.00076 0.00013 0.00090
Ni14 0.00075 0.00057 0.00070
Ni15 -0.00004 0.00013 -0.00276
Ni16 0.00060 -0.00007 -0.00023
Ni17 0.00063 -0.00040 -0.00118
Ni18 -0.00084 -0.00012 0.00040
Ni19 -0.00010 -0.00038 -0.00019
Ni20 -0.00044 0.00074 -0.00321
Ni21 -0.00075 0.00100 0.00040
Ni22 -0.00180 0.00032 0.00006
Ni23 0.00107 0.00049 -0.00155
Ni24 -0.00105 0.00037 -0.00102
In1 0.00056 -0.00058 0.00184
In2 0.00003 0.00012 0.00093
In3 -0.00033 0.00993 -0.00243
In4 0.04288 -0.00745 -0.00081
In5 0.00102 0.00265 0.00358
In6 0.00037 0.00189 0.00359
In7 0.00069 0.00236 0.00440
In8 -0.00672 -0.00382 -0.01384
In9 0.00028 0.00011 0.00186
In10 0.00011 -0.00066 0.00063
In11 -0.03592 0.00107 0.00133
In12 -0.00171 -0.00586 -0.00106
In13 -0.00189 -0.00049 -0.00294
In14 0.00175 0.00237 0.00194
In15 -0.00026 -0.00021 0.00275
In16 0.00203 -0.00007 -0.00145

In4 moved by -0.00337 0.01462 -0.00001
Si1 0.00096 -0.00086 0.00150
Si2 -0.00087 0.00128 -0.00392
Si3 0.00049 -0.00056 -0.00202
Si4 -0.00108 0.00082 -0.00009
Si5 0.00088 -0.00097 0.00120
Si6 -0.00099 0.00112 0.00023
Si7 0.00168 -0.00210 0.00111
Si8 -0.00102 0.00140 0.00322
Si9 0.00107 0.00078 0.00282
Si10 0.00059 0.00047 0.00170
Si11 0.00015 -0.00112 0.00235
Si12 0.00186 -0.00114 -0.00222
Si13 0.00096 -0.00080 0.00170
Si14 -0.00157 0.00094 -0.00486
Si15 0.00142 -0.00185 -0.00182
Si16 -0.00058 0.00073 0.00018
Si17 -0.00020 -0.00007 0.00170
Si18 -0.00060 0.00151 0.00068
Si19 0.00141 -0.00076 0.00130
Si20 -0.00182 0.00086 0.00260
Si21 -0.00010 -0.00123 0.00271
Si22 -0.00032 -0.00130 0.00110
Si23 -0.00011 0.00045 -0.00017
Si24 -0.00094 -0.00052 -0.00397
Ni1 -0.00019 0.00056 0.00027
Ni2 0.00096 -0.00043 0.00148
Ni3 0.00004 0.00103 -0.00194
Ni4 0.00041 0.00035 -0.00037
Ni5 0.00069 -0.00024 -0.00101
Ni6 -0.00043 0.00006 0.00086
Ni7 -0.00063 -0.00016 0.00130
Ni8 -0.00080 -0.00234 -0.00440
Ni9 0.00057 -0.00044 0.00028
Ni10 0.00010 -0.00136 -0.00048
Ni11 -0.00003 -0.00055 0.00213
Ni12 -0.00074 0.00134 -0.00060
Ni13 -0.00060 0.00015 0.00092
Ni14 0.00066 0.00061 0.00068
Ni15 -0.00015 0.00012 -0.00259
Ni16 0.00053 -0.00009 -0.00004
Ni17 0.00063 -0.00040 -0.00125
Ni18 -0.00086 -0.00016 0.00036
Ni19 0.00000 -0.00019 -0.00034
Ni20 -0.00010 0.00091 -0.00321
Ni21 -0.00075 0.00094 0.00046
Ni22 -0.00194 0.00028 0.00000
Ni23 0.00043 -0.00016 -0.00237
Ni24 -0.00128 0.00041 -0.00089
In1 0.00060 -0.00058 0.00186
In2 -0.00004 0.00013 0.00092
In3 -0.01334 0.03321 -0.00188
In4 0.01494 -0.04600 0.00538
In5 0.00000 0.00017 0.00296
In6 0.00068 0.00281 0.00163
In7 0.00014 0.00203 0.00378
In8 0.00130 -0.00119 -0.00112
In9 0.00035 0.00010 0.00187
In10 0.00007 -0.00064 0.00060
In11 -0.01024 -0.00491 -0.00153
In12 0.00534 0.00459 -0.00108
In13 -0.00157 -0.00077 -0.00295
In14 0.00219 0.00143 0.01039
In15 0.00022 0.00017 0.00228
In16 0.00159 0.01213 -0.01941

In4 moved by 0.00337 -0.01462 0.00001
Si1 0.00107 -0.00100 0.00167
Si2 -0.00093 0.00135 -0.00390
Si3 0.00049 -0.00054 -0.00199
Si4 -0.00106 0.00072 -0.00006
Si5 0.00077 -0.00097 0.00131
Si6 -0.00103 0.00113 0.00031
Si7 0.00185 -0.00205 0.00104
Si8 -0.00122 0.00160 0.00342
Si9 0.00119 0.00063 0.00255
Si10 0.00087 0.00053 0.00198
Si11 0.00081 -0.00104 0.00056
Si12 0.00178 -0.00195 -0.00169
Si13 0.00102 -0.00079 0.00189
Si14 -0.00154 0.00086 -0.00498
Si15 0.00138 -0.00196 -0.00192
Si16 -0.00056 0.00083 0.00024
Si17 -0.00022 -0.00017 0.00158
Si18 -0.00067 0.00159 0.00075
Si19 0.00127 -0.00066 0.00121
Si20 -0.00208 0.00100 0.00277
Si21 -0.00021 -0.00102 0.00299
Si22 -0.00061 -0.00119 0.00123
Si23 -0.00064 0.00041 0.00024
Si24 0.00015 -0.00057 -0.00494
Ni1 -0.00022 0.00061 0.00024
Ni2 0.00107 -0.00048 0.00142
Ni3 0.00013 0.00086 -0.00198
Ni4 0.00045 0.00041 -0.00063
Ni5 0.00061 -0.00020 -0.00097
Ni6 -0.00041 0.00002 0.00084
Ni7 -0.00099 0.00005 0.00287
Ni8 -0.00060 -0.00234 -0.00417
Ni9 0.00050 -0.00042 0.00036
Ni10 0.00011 -0.00135 -0.00025
Ni11 0.00128 0.00004 0.00447
Ni12 -0.00072 0.00135 -0.00049
Ni13 -0.00081 0.00016 0.00110
Ni14 0.00070 0.00056 0.00055
Ni15 0.00002 0.00007 -0.00291
Ni16 0.00051 0.00005 -0.00022
Ni17 0.00063 -0.00035 -0.00116
Ni18 -0.00076 -0.00018 0.00043
Ni19 -0.00020 -0.00034 0.00000
Ni20 -0.00034 0.00081 -0.00330
Ni21 -0.00061 0.00090 0.00049
Ni22 -0.00177 0.00033 0.00010
Ni23 0.00109 0.00161 -0.00140
Ni24 -0.00138 0.00044 -0.00142
In1 0.00056 -0.00059 0.00185
In2 -0.00003 0.00016 0.00092
In3 0.01416 -0.04068 0.00272
In4 -0.01571 0.04266 -0.01529
In5 0.00022 0.00263 -0.00611
In6 -0.00053 0.00315 0.00308
In7 0.00084 0.00190 0.00498
In8 0.00022 0.00098 -0.00455
In9 0.00035 0.00012 0.00199
In10 0.00014 -0.00067 0.00050
In11 0.00750 0.00376 0.00072
In12 -0.00496 -0.00462 -0.00194
In13 -0.00029 -0.00166 -0.00238
In14 -0.00129 0.00410 -0.00312
In15 -0.00031 -0.00030 0.00218
In16 -0.00099 -0.01026 0.01417

In4 moved by -0.00113 -0.00077 0.01494
Si1 0.00109 -0.00097 0.00136
Si2 -0.00082 0.00126 -0.00392
Si3 0.00046 -0.00059 -0.00211
Si4 -0.00111 0.00079 -0.00015
Si5 0.00082 -0.00097 0.00123
Si6 -0.00109 0.00112 0.00030
Si7 0.00165 -0.00200 0.00141
Si8 -0.00130 0.00112 0.00345
Si9 -0.00002 0.00115 0.00352
Si10 0.00063 0.00052 0.00188
Si11 0.00022 -0.00156 0.00196
Si12 0.00090 -0.00237 -0.00165
Si13 0.00102 -0.00089 0.00157
Si14 -0.00153 0.00088 -0.00495
Si15 0.00143 -0.00189 -0.00187
Si16 -0.00059 0.00079 0.00011
Si17 -0.00024 -0.00012 0.00160
Si18 -0.00061 0.00158 0.00065
Si19 0.00139 -0.00084 0.00134
Si20 -0.00157 0.00110 0.00274
Si21 0.00059 -0.00114 0.00303
Si22 -0.00022 -0.00122 0.00117
Si23 -0.00009 0.00049 0.00060
Si24 0.00068 -0.00067 -0.00365
Ni1 -0.00031 0.00059 0.00031
Ni2 0.00102 -0.00043 0.00158
Ni3 0.00007 0.00093 -0.00208
Ni4 0.00026 0.00055 -0.00080
Ni5 0.00072 -0.00026 -0.00100
Ni6 -0.00040 0.00003 0.00080
Ni7 -0.00051 -0.00062 0.00151
Ni8 -0.00124 -0.00227 -0.00744
Ni9 0.00050 -0.00041 0.00038
Ni10 0.00004 -0.00136 -0.00057
Ni11 -0.00064 -0.00107 0.00169
Ni12 -0.00070 0.00128 -0.00073
Ni13 -0.00062 0.00008 0.00109
Ni14 0.00062 0.00061 0.00071
Ni15 -0.00023 0.00011 -0.00260
Ni16 0.00069 -0.00008 0.00007
Ni17 0.00068 -0.00041 -0.00127
Ni18 -0.00080 -0.00015 0.00038
Ni19 -0.00011 -0.00026 -0.00089
Ni20 -0.00012 0.00084 -0.00277
Ni21 -0.00068 0.00094 0.00055
Ni22 -0.00196 0.00039 -0.00050
Ni23 0.00056 0.00050 -0.00373
Ni24 -0.00149 0.00026 -0.00110
In1 0.00058 -0.00056 0.00185
In2 0.00000 0.00016 0.00089
In3 0.00360 -0.00602 -0.00239
In4 -0.00133 0.00929 -0.03701
In5 -0.00460 0.00654 0.00889
In6 -0.00040 0.00223 0.00335
In7 -0.00014 0.00103 0.00536
In8 0.00632 0.00224 0.00269
In9 0.00034 0.00011 0.00183
In10 0.00011 -0.00069 0.00055
In11 -0.00011 -0.00081 -0.00108
In12 -0.00146 -0.00026 -0.00260
In13 -0.00052 -0.00121 -0.00187
In14 0.00134 0.00673 0.01495
In15 0.00015 -0.00031 0.00167
In16 -0.00089 -0.01380 0.00968

In4 moved by 0.00113 0.00077 -0.01494
Si1 0.00092 -0.00089 0.00182
Si2 -0.00098 0.00137 -0.00389
Si3 0.00053 -0.00052 -0.00190
Si4 -0.00103 0.00076 0.00000
Si5 0.00082 -0.00097 0.00129
Si6 -0.00094 0.00113 0.00025
Si7 0.00188 -0.00215 0.00075
Si8 -0.00093 0.00189 0.00319
Si9 0.00229 0.00024 0.00183
Si10 0.00083 0.00049 0.00181
Si11 0.00074 -0.00061 0.00092
Si12 0.00275 -0.00068 -0.00232
Si13 0.00095 -0.00069 0.00202
Si14 -0.00158 0.00092 -0.00488
Si15 0.00137 -0.00191 -0.00187
Si16 -0.00055 0.00078 0.00032
Si17 -0.00017 -0.00012 0.00168
Si18 -0.00065 0.00152 0.00078
Si19 0.00128 -0.00059 0.00117
Si20 -0.00233 0.00076 0.00261
Si21 -0.00091 -0.00109 0.00267
Si22 -0.00071 -0.00128 0.00117
Si23 -0.00067 0.00037 -0.00053
Si24 -0.00151 -0.00045 -0.00529
Ni1 -0.00010 0.00058 0.00019
Ni2 0.00101 -0.00048 0.00132
Ni3 0.00010 0.00096 -0.00184
Ni4 0.00060 0.00020 -0.00018
Ni5 0.00057 -0.00018 -0.00098
Ni6 -0.00043 0.00006 0.00090
Ni7 -0.00111 0.00050 0.00267
Ni8 -0.00015 -0.00240 -0.00108
Ni9 0.00057 -0.00044 0.00025
Ni10 0.00017 -0.00136 -0.00016
Ni11 0.00189 0.00055 0.00489
Ni12 -0.00076 0.00142 -0.00036
Ni13 -0.00080 0.00023 0.00092
Ni14 0.00075 0.00055 0.00052
Ni15 0.00011 0.00008 -0.00291
Ni16 0.00035 0.00004 -0.00034
Ni17 0.00059 -0.00033 -0.00115
Ni18 -0.00082 -0.00019 0.00041
Ni19 -0.00008 -0.00027 0.00058
Ni20 -0.00031 0.00088 -0.00375
Ni21 -0.00067 0.00090 0.00040
Ni22 -0.00176 0.00021 0.00060
Ni23 0.00095 0.00097 0.00000
Ni24 -0.00119 0.00059 -0.00126
In1 0.00058 -0.00061 0.00187
In2 -0.00006 0.00014 0.00096
In3 -0.00336 -0.00085 0.00253
In4 0.00118 -0.01349 0.02793
In5 0.00504 -0.00402 -0.01266
In6 0.00052 0.00367 0.00141
In7 0.00113 0.00286 0.00347
In8 -0.00502 -0.00257 -0.00851
In9 0.00036 0.00011 0.00204
In10 0.00010 -0.00062 0.00055
In11 -0.00275 -0.00033 0.00018
In12 0.00199 0.00034 -0.00042
In13 -0.00136 -0.00119 -0.00349
In14 -0.00037 -0.00088 -0.00721
In15 -0.00025 0.00020 0.00282
In16 0.00141 0.01591 -0.01473

In5 moved by 0.01500 0.00000 0.00006
Si1 0.00114 -0.00091 0.00168
Si2 -0.00087 0.00125 -0.00392
Si3 0.00048 -0.00058 -0.00212
Si4 -0.00122 0.00090 0.00003
Si5 0.00084 -0.00102 0.00130
Si6 -0.00105 0.00114 0.00021
Si7 0.00180 -0.00201 0.00094
Si8 -0.00118 0.00138 0.00351
Si9 0.00348 0.00133 0.00101
Si10 0.00075 0.00059 0.00171
Si11 0.00062 -0.00121 0.00182
Si12 -0.00041 -0.00336 -0.00236
Si13 0.00109 -0.00095 0.00179
Si14 -0.00151 0.00094 -0.00491
Si15 0.00136 -0.00184 -0.00196
Si16 -0.00051 0.00061 0.00027
Si17 -0.00017 0.00001 0.00177
Si18 -0.00064 0.00155 0.00071
Si19 0.00133 -0.00073 0.00109
Si20 -0.00174 0.00148 0.00326
Si21 0.00058 -0.00252 0.00495
Si22 -0.00046 -0.00126 0.00103
Si23 -0.00051 0.00058 0.00021
Si24 0.00901 0.00202 0.00545
Ni1 -0.00023 0.00062 0.00048
Ni2 0.00103 -0.00043 0.00144
Ni3 0.00015 0.00067 -0.00210
Ni4 0.00035 0.00027 -0.00079
Ni5 0.00065 -0.00025 -0.00104
Ni6 -0.00029 -0.00004 0.00076
Ni7 -0.00075 -0.00016 0.00194
Ni8 -0.00025 -0.00351 0.00239
Ni9 0.00049 -0.00029 0.00039
Ni10 0.00013 -0.00134 -0.00027
Ni11 0.00060 -0.00024 0.00291
Ni12 -0.00090 0.00109 -0.00056
Ni13 -0.00076 0.00016 0.00056
Ni14 0.00065 0.00053 0.00069
Ni15 -0.00018 0.00046 -0.00242
Ni16 0.00067 -0.00018 -0.00082
Ni17 0.00067 -0.00040 -0.00115
Ni18 -0.00089 -0.00024 0.00024
Ni19 -0.00013 -0.00032 -0.00007
Ni20 -0.00001 0.00098 -0.00408
Ni21 -0.00067 0.00091 0.00052
Ni22 -0.00182 0.00020 0.00011
Ni23 0.00142 0.00207 -0.00007
Ni24 -0.00121 0.00042 -0.00074
In1 0.00056 -0.00050 0.00184
In2 -0.00003 0.00010 0.00091
In3 -0.00034 -0.00338 -0.00047
In4 -0.00097 -0.00209 -0.00978
In5 -0.04806 0.00883 -0.01949
In6 0.00035 0.00318 0.00205
In7 0.00028 0.00198 0.00435
In8 0.03663 -0.00249 0.00139
In9 0.00035 0.00012 0.00188
In10 0.00013 -0.00067 0.00058
In11 -0.00099 -0.00067 0.00081
In12 0.00057 0.00023 -0.00237
In13 0.00277 0.00572 -0.00281
In14 0.00028 0.00213 0.00330
In15 0.00001 -0.00004 0.00201
In16 -0.00247 -0.01080 0.00003

In5 moved by -0.01500 0.00000 -0.00006
Si1 0.00089 -0.00097 0.00149
Si2 -0.00093 0.00137 -0.00390
Si3 0.00050 -0.00053 -0.00189
Si4 -0.00092 0.00064 -0.00017
Si5 0.00081 -0.00092 0.00121
Si6 -0.00097 0.00111 0.00034
Si7 0.00173 -0.00214 0.00122
Si8 -0.00107 0.00161 0.00314
Si9 -0.00121 0.00006 0.00438
Si10 0.00072 0.00041 0.00196
Si11 0.00035 -0.00093 0.00108
Si12 0.00404 0.00019 -0.00145
Si13 0.00089 -0.00064 0.00181
Si14 -0.00160 0.00086 -0.00493
Si15 0.00144 -0.00196 -0.00178
Si16 -0.00063 0.00096 0.00016
Si17 -0.00025 -0.00025 0.00151
Si18 -0.00063 0.00156 0.00071
Si19 0.00135 -0.00069 0.00141
Si20 -0.00216 0.00038 0.00211
Si21 -0.00089 0.00030 0.00073
Si22 -0.00047 -0.00123 0.00131
Si23 -0.00026 0.00027 -0.00013
Si24 -0.01022 -0.00326 -0.01486
Ni1 -0.00018 0.00055 0.00002
Ni2 0.00100 -0.00048 0.00146
Ni3 0.00003 0.00123 -0.00181
Ni4 0.00050 0.00048 -0.00021
Ni5 0.00064 -0.00020 -0.00094
Ni6 -0.00055 0.00013 0.00094
Ni7 -0.00086 0.00004 0.00224
Ni8 -0.00107 -0.00116 -0.01079
Ni9 0.00058 -0.00056 0.00025
Ni10 0.00007 -0.00138 -0.00045
Ni11 0.00065 -0.00028 0.00372
Ni12 -0.00055 0.00159 -0.00051
Ni13 -0.00066 0.00016 0.00146
Ni14 0.00071 0.00063 0.00054
Ni15 0.00006 -0.00027 -0.00308
Ni16 0.00036 0.00015 0.00056
Ni17 0.00060 -0.00034 -0.00126
Ni18 -0.00074 -0.00009 0.00054
Ni19 -0.00006 -0.00022 -0.00026
Ni20 -0.00041 0.00074 -0.00243
Ni21 -0.00069 0.00092 0.00044
Ni22 -0.00189 0.00041 -0.00001
Ni23 0.00011 -0.00058 -0.00365
Ni24 -0.00146 0.00043 -0.00159
In1 0.00060 -0.00067 0.00187
In2 -0.00004 0.00020 0.00093
In3 0.00057 -0.00353 0.00069
In4 0.00082 -0.00149 -0.00002
In5 0.04769 -0.00596 0.01571
In6 -0.00021 0.00277 0.00267
In7 0.00069 0.00193 0.00443
In8 -0.03428 0.00223 -0.00635
In9 0.00035 0.00010 0.00198
In10 0.00008 -0.00064 0.00052
In11 -0.00171 -0.00046 -0.00158
In12 -0.00004 -0.00017 -0.00062
In13 -0.00462 -0.00811 -0.00253
In14 0.00060 0.00343 0.00392
In15 -0.00011 -0.00008 0.00244
In16 0.00292 0.01237 -0.00471

In5 moved by -0.00337 0.01462 -0.00001
Si1 0.00095 -0.00088 0.00178
Si2 -0.00090 0.00137 -0.00394
Si3 0.00047 -0.00056 -0.00195
Si4 -0.00102 0.00067 -0.00013
Si5 0.00087 -0.00090 0.00116
Si6 -0.00098 0.00108 0.00022
Si7 0.00187 -0.00215 0.00118
Si8 -0.00066 0.00194 0.00265
Si9 0.00027 0.00287 0.00546
Si10 0.00085 0.00062 0.00187
Si11 0.00063 -0.00115 0.00132
Si12 0.00211 0.01560 -0.01593
Si13 0.00120 -0.00061 0.00187
Si14 -0.00160 0.00089 -0.00496
Si15 0.00141 -0.00191 -0.00183
Si16 -0.00072 0.00078 0.00019
Si17 -0.00017 -0.00010 0.00153
Si18 -0.00061 0.00156 0.00074
Si19 0.00133 -0.00061 0.00127
Si20 -0.00188 0.00057 0.00301
Si21 -0.00207 0.00081 0.00131
Si22 -0.00062 -0.00140 0.00117
Si23 -0.00056 0.00059 -0.00003
Si24 -0.00065 -0.00212 -0.00454
Ni1 -0.00012 0.00067 0.00013
Ni2 0.00100 -0.00049 0.00140
Ni3 -0.00009 0.00101 -0.00211
Ni4 0.00043 0.00017 -0.00017
Ni5 0.00065 -0.00023 -0.00089
Ni6 -0.00050 0.00002 0.00092
Ni7 -0.00091 -0.00010 0.00232
Ni8 -0.00236 -0.00431 -0.00908
Ni9 0.00051 -0.00048 0.00029
Ni10 0.00007 -0.00131 -0.00037
Ni11 0.00083 -0.00002 0.00349
Ni12 -0.00077 0.00135 -0.00056
Ni13 -0.00070 0.00005 0.00133
Ni14 0.00070 0.00060 0.00050
Ni15 0.00026 0.00001 -0.00261
Ni16 0.00018 0.00003 0.00019
Ni17 0.00064 -0.00033 -0.00119
Ni18 -0.00091 -0.00015 0.00048
Ni19 -0.00006 -0.00021 -0.00017
Ni20 -0.00090 0.00070 -0.00258
Ni21 -0.00057 0.00090 0.00046
Ni22 -0.00187 0.00032 0.00011
Ni23 0.00372 0.00535 0.00325
Ni24 -0.00132 0.00043 -0.00125
In1 0.00061 -0.00063 0.00189
In2 -0.00002 0.00020 0.00097
In3 0.00021 -0.00364 -0.00114
In4 -0.00114 -0.00327 0.00119
In5 0.01800 -0.05999 0.01194
In6 -0.00015 0.00288 0.00246
In7 0.00061 0.00217 0.00443
In8 -0.00905 -0.00411 -0.00505
In9 0.00034 0.00011 0.00196
In10 0.00009 -0.00063 0.00051
In11 -0.00135 -0.00022 -0.00034
In12 0.00020 0.00049 -0.00183
In13 0.00495 0.00330 -0.00310
In14 0.00051 0.00312 0.00378
In15 -0.00011 -0.00010 0.00221
In16 -0.01111 0.03938 -0.00721

In5 moved by 0.00337 -0.01462 0.00001
Si1 0.00108 -0.00099 0.00139
Si2 -0.00090 0.00125 -0.00387
Si3 0.00052 -0.00054 -0.00206
Si4 -0.00112 0.00087 -0.00002
Si5 0.00078 -0.00105 0.00135
Si6 -0.00104 0.00117 0.00032
Si7 0.00165 -0.00200 0.00097
Si8 -0.00159 0.00105 0.00399
Si9 0.00202 -0.00146 -0.00009
Si10 0.00062 0.00038 0.00180
Si11 0.00034 -0.00100 0.00159
Si12 0.00156 -0.01798 0.01126
Si13 0.00079 -0.00098 0.00173
Si14 -0.00151 0.00092 -0.00488
Si15 0.00139 -0.00190 -0.00192
Si16 -0.00042 0.00078 0.00023
Si17 -0.00025 -0.00015 0.00175
Si18 -0.00066 0.00154 0.00069
Si19 0.00135 -0.00082 0.00124
Si20 -0.00204 0.00131 0.00234
Si21 0.00176 -0.00307 0.00436
Si22 -0.00032 -0.00109 0.00116
Si23 -0.00021 0.00026 0.00010
Si24 -0.00011 0.00103 -0.00431
Ni1 -0.00028 0.00050 0.00037
Ni2 0.00103 -0.00042 0.00150
Ni3 0.00025 0.00088 -0.00180
Ni4 0.00043 0.00058 -0.00083
Ni5 0.00065 -0.00022 -0.00109
Ni6 -0.00034 0.00007 0.00077
Ni7 -0.00070 -0.00002 0.00185
Ni8 0.00098 -0.00044 0.00070
Ni9 0.00056 -0.00037 0.00034
Ni10 0.00014 -0.00140 -0.00035
Ni11 0.00042 -0.00050 0.00314
Ni12 -0.00069 0.00133 -0.00052
Ni13 -0.00072 0.00027 0.00068
Ni14 0.00066 0.00056 0.00073
Ni15 -0.00039 0.00017 -0.00287
Ni16 0.00086 -0.00007 -0.00046
Ni17 0.00063 -0.00041 -0.00123
Ni18 -0.00072 -0.00019 0.00031
Ni19 -0.00013 -0.00033 -0.00016
Ni20 0.00049 0.00100 -0.00393
Ni21 -0.00079 0.00094 0.00049
Ni22 -0.00184 0.00029 -0.00001
Ni23 -0.00238 -0.00422 -0.00747
Ni24 -0.00135 0.00043 -0.00107
In1 0.00055 -0.00054 0.00182
In2 -0.00004 0.00010 0.00088
In3 0.00002 -0.00326 0.00138
In4 0.00096 -0.00037 -0.01098
In5 -0.01783 0.06330 -0.01488
In6 0.00029 0.00307 0.00224
In7 0.00037 0.00175 0.00436
In8 0.01041 0.00391 -0.00073
In9 0.00036 0.00010 0.00190
In10 0.00013 -0.00068 0.00059
In11 -0.00136 -0.00094 -0.00044
In12 0.00034 -0.00041 -0.00117
In13 -0.00677 -0.00571 -0.00222
In14 0.00037 0.00244 0.00344
In15 0.00001 -0.00001 0.00224
In16 0.01175 -0.03870 0.00331

In5 moved by -0.00113 -0.00077 0.01494
Si1 0.00101 -0.00103 0.00187
Si2 -0.00088 0.00128 -0.00403
Si3 0.00057 -0.00059 -0.00195
Si4 -0.00106 0.00085 0.00014
Si5 0.00084 -0.00099 0.00136
Si6 -0.00099 0.00117 0.00022
Si7 0.00175 -0.00208 0.00111
Si8 -0.00239 0.00033 0.00609
Si9 -0.00105 0.00192 0.00865
Si10 0.00080 0.00057 0.00190
Si11 0.00031 -0.00103 0.00147
Si12 0.00044 -0.01454 0.00519
Si13 0.00109 -0.00085 0.00220
Si14 -0.00153 0.00090 -0.00505
Si15 0.00137 -0.00188 -0.00188
Si16 -0.00057 0.00084 0.00024
Si17 -0.00029 -0.00007 0.00173
Si18 -0.00070 0.00153 0.00072
Si19 0.00129 -0.00066 0.00131
Si20 -0.00131 0.00201 0.00535
Si21 0.00340 -0.00115 0.00578
Si22 -0.00045 -0.00133 0.00139
Si23 -0.00065 0.00041 0.00002
Si24 0.00806 0.00122 -0.00125
Ni1 -0.00027 0.00063 0.00011
Ni2 0.00104 -0.00049 0.00144
Ni3 -0.00053 0.00154 -0.00290
Ni4 0.00043 0.00026 -0.00188
Ni5 0.00062 -0.00025 -0.00098
Ni6 -0.00044 -0.00005 0.00090
Ni7 -0.00090 0.00004 0.00198
Ni8 0.00241 -0.00403 0.02901
Ni9 0.00043 -0.00033 0.00044
Ni10 0.00010 -0.00136 -0.00036
Ni11 0.00122 -0.00045 0.00369
Ni12 -0.00086 0.00132 -0.00062
Ni13 -0.00081 0.00013 0.00110
Ni14 0.00070 0.00057 0.00073
Ni15 -0.00006 0.00015 -0.00263
Ni16 0.00063 -0.00034 0.00030
Ni17 0.00065 -0.00037 -0.00122
Ni18 -0.00079 -0.00011 0.00036
Ni19 -0.00007 -0.00027 0.00011
Ni20 0.00083 -0.00029 -0.00349
Ni21 -0.00070 0.00091 0.00044
Ni22 -0.00180 0.00022 0.00028
Ni23 0.00082 0.00697 0.00224
Ni24 -0.00131 0.00079 -0.00148
In1 0.00057 -0.00057 0.00186
In2 0.00000 0.00013 0.00105
In3 -0.00001 -0.00502 0.00133
In4 -0.00525 0.00189 0.00609
In5 -0.01334 0.01336 -0.07583
In6 -0.00023 0.00263 0.00269
In7 0.00064 0.00200 0.00498
In8 0.00525 -0.00103 -0.00422
In9 0.00034 0.00011 0.00189
In10 0.00012 -0.00068 0.00068
In11 0.00014 -0.00088 -0.00009
In12 0.00027 0.00022 -0.00073
In13 -0.00152 -0.00172 -0.00388
In14 0.00046 0.00277 0.00383
In15 0.00000 0.00003 0.00283
In16 0.00221 -0.00528 -0.00263

In5 moved by 0.00113 0.00077 -0.01494
Si1 0.00101 -0.00084 0.00131
Si2 -0.00092 0.00135 -0.00378
Si3 0.00042 -0.00051 -0.00205
Si4 -0.00108 0.00069 -0.00029
Si5 0.00080 -0.00096 0.00114
Si6 -0.00103 0.00108 0.00032
Si7 0.00177 -0.00208 0.00105
Si8 0.00016 0.00270 0.00050
Si9 0.00339 -0.00058 -0.00340
Si10 0.00067 0.00043 0.00178
Si11 0.00065 -0.00111 0.00145
Si12 0.00317 0.01204 -0.00932
Si13 0.00089 -0.00074 0.00139
Si14 -0.00159 0.00090 -0.00479
Si15 0.00143 -0.00192 -0.00186
Si16 -0.00057 0.00073 0.00019
Si17 -0.00013 -0.00017 0.00154
Si18 -0.00056 0.00157 0.00071
Si19 0.00139 -0.00077 0.00120
Si20 -0.00262 -0.00017 -0.00003
Si21 -0.00375 -0.00108 -0.00012
Si22 -0.00049 -0.00116 0.00095
Si23 -0.00013 0.00043 0.00007
Si24 -0.00907 -0.00238 -0.00768
Ni1 -0.00014 0.00054 0.00040
Ni2 0.00099 -0.00042 0.00145
Ni3 0.00072 0.00033 -0.00103
Ni4 0.00041 0.00051 0.00085
Ni5 0.00068 -0.00020 -0.00100
Ni6 -0.00040 0.00014 0.00079
Ni7 -0.00071 -0.00016 0.00220
Ni8 -0.00427 -0.00040 -0.04023
Ni9 0.00064 -0.00053 0.00019
Ni10 0.00011 -0.00136 -0.00037
Ni11 0.00003 -0.00008 0.00292
Ni12 -0.00060 0.00136 -0.00046
Ni13 -0.00062 0.00018 0.00092
Ni14 0.00067 0.00060 0.00050
Ni15 -0.00006 0.00004 -0.00287
Ni16 0.00041 0.00030 -0.00058
Ni17 0.00062 -0.00037 -0.00120
Ni18 -0.00084 -0.00023 0.00043
Ni19 -0.00012 -0.00027 -0.00045
Ni20 -0.00126 0.00201 -0.00303
Ni21 -0.00066 0.00093 0.00052
Ni22 -0.00191 0.00039 -0.00018
Ni23 0.00060 -0.00583 -0.00620
Ni24 -0.00136 0.00006 -0.00085
In1 0.00059 -0.00060 0.00185
In2 -0.00006 0.00016 0.00079
In3 0.00025 -0.00190 -0.00105
In4 0.00483 -0.00523 -0.01525
In5 0.01466 -0.01119 0.07566
In6 0.00039 0.00332 0.00203
In7 0.00034 0.00191 0.00381
In8 -0.00394 0.00075 -0.00167
In9 0.00036 0.00011 0.00197
In10 0.00009 -0.00063 0.00042
In11 -0.00284 -0.00026 -0.00066
In12 0.00025 -0.00016 -0.00227
In13 -0.00036 -0.00070 -0.00146
In14 0.00042 0.00276 0.00337
In15 -0.00010 -0.00014 0.00162
In16 -0.00164 0.00678 -0.00220

In6 moved by 0.01500 0.00000 0.00006
Si1 0.00102 -0.00095 0.00162
Si2 -0.00107 0.00131 -0.00418
Si3 0.00060 -0.00067 -0.00207
Si4 -0.00110 0.00081 0.00002
Si5 0.00085 -0.00099 0.00135
Si6 -0.00106 0.00111 0.00035
Si7 0.00189 -0.00215 0.00112
Si8 -0.00119 0.00154 0.00351
Si9 0.00113 0.00068 0.00286
Si10 0.00149 0.00063 0.00256
Si11 0.00292 -0.00046 0.00127
Si12 0.00193 -0.00174 -0.00191
Si13 0.00099 -0.00080 0.00186
Si14 -0.00149 0.00096 -0.00527
Si15 0.00136 -0.00192 -0.00187
Si16 -0.00056 0.00077 0.00029
Si17 -0.00023 -0.00011 0.00184
Si18 -0.00063 0.00162 0.00074
Si19 0.00109 -0.00059 0.00125
Si20 -0.00184 0.00090 0.00273
Si21 -0.00011 -0.00115 0.00300
Si22 -0.00155 -0.00165 -0.00025
Si23 -0.00072 -0.00170 -0.00700
Si24 -0.00065 -0.00044 -0.00380
Ni1 -0.00020 0.00058 0.00017
Ni2 0.00103 -0.00041 0.00140
Ni3 0.00009 0.00093 -0.00204
Ni4 0.00034 0.00037 -0.00073
Ni5 0.00067 -0.00020 -0.00100
Ni6 -0.00041 0.00003 0.00088
Ni7 -0.00136 0.00019 0.00224
Ni8 -0.00072 -0.00241 -0.00478
Ni9 0.00057 -0.00036 0.00054
Ni10 0.00014 -0.00141 -0.00007
Ni11 0.00648 0.01210 -0.00742
Ni12 -0.00206 0.00130 -0.00014
Ni13 -0.00070 0.00017 0.00085
Ni14 0.00068 0.00059 0.00099
Ni15 -0.00012 0.00015 -0.00279
Ni16 0.00056 -0.00003 -0.00026
Ni17 0.00062 -0.00027 -0.00121
Ni18 -0.00082 -0.00016 0.00026
Ni19 -0.00060 -0.00065 -0.00053
Ni20 -0.00009 0.00097 -0.00364
Ni21 -0.00051 0.00097 0.00067
Ni22 -0.00178 0.00041 -0.00030
Ni23 0.00073 0.00078 -0.00221
Ni24 -0.00059 -0.00120 -0.00303
In1 0.00054 -0.00051 0.00185
In2 0.00002 0.00006 0.00100
In3 0.00466 -0.00342 0.00030
In4 -0.00040 -0.00125 -0.00538
In5 0.00040 0.00123 -0.00186
In6 -0.04631 0.00187 0.00535
In7 0.03449 0.00222 0.01481
In8 0.00124 -0.00006 -0.00327
In9 0.00038 0.00012 0.00181
In10 0.00015 -0.00069 0.00065
In11 0.00110 -0.00897 0.00895
In12 -0.00196 0.00119 -0.00132
In13 -0.00087 -0.00117 -0.00264
In14 0.00407 0.00878 0.00318
In15 -0.00237 -0.00776 0.00128
In16 -0.00012 0.00089 -0.00258

In6 moved by -0.01500 0.00000 -0.00006
Si1 0.00100 -0.00092 0.00156
Si2 -0.00072 0.00132 -0.00364
Si3 0.00038 -0.00043 -0.00193
Si4 -0.00104 0.00073 -0.00017
Si5 0.00079 -0.00096 0.00116
Si6 -0.00096 0.00114 0.00020
Si7 0.00163 -0.00200 0.00103
Si8 -0.00105 0.00146 0.00314
Si9 0.00114 0.00071 0.00251
Si10 -0.00002 0.00037 0.00113
Si11 -0.00195 -0.00168 0.00165
Si12 0.00172 -0.00134 -0.00200
Si13 0.00099 -0.00079 0.00173
Si14 -0.00162 0.00084 -0.00457
Si15 0.00144 -0.00188 -0.00188
Si16 -0.00058 0.00079 0.00014
Si17 -0.00019 -0.00013 0.00144
Si18 -0.00063 0.00148 0.00069
Si19 0.00159 -0.00084 0.00125
Si20 -0.00207 0.00095 0.00264
Si21 -0.00021 -0.00109 0.00270
Si22 0.00062 -0.00084 0.00260
Si23 -0.00001 0.00252 0.00711
Si24 -0.00017 -0.00067 -0.00510
Ni1 -0.00020 0.00058 0.00034
Ni2 0.00100 -0.00051 0.00150
Ni3 0.00008 0.00095 -0.00187
Ni4 0.00052 0.00038 -0.00027
Ni5 0.00063 -0.00025 -0.00099
Ni6 -0.00043 0.00006 0.00081
Ni7 -0.00024 -0.00030 0.00194
Ni8 -0.00067 -0.00228 -0.00378
Ni9 0.00049 -0.00048 0.00010
Ni10 0.00008 -0.00131 -0.00065
Ni11 -0.00528 -0.01298 0.01456
Ni12 0.00061 0.00142 -0.00099
Ni13 -0.00072 0.00014 0.00117
Ni14 0.00068 0.00057 0.00024
Ni15 0.00000 0.00004 -0.00270
Ni16 0.00048 -0.00001 -0.00001
Ni17 0.00065 -0.00048 -0.00121
Ni18 -0.00081 -0.00017 0.00052
Ni19 0.00042 0.00012 0.00019
Ni20 -0.00034 0.00075 -0.00288
Ni21 -0.00086 0.00087 0.00029
Ni22 -0.00193 0.00020 0.00040
Ni23 0.00078 0.00068 -0.00153
Ni24 -0.00207 0.00206 0.00071
In1 0.00063 -0.00066 0.00186
In2 -0.00009 0.00024 0.00084
In3 -0.00442 -0.00353 -0.00013
In4 0.00020 -0.00235 -0.00447
In5 -0.00016 0.00155 -0.00127
In6 0.04525 0.00411 -0.00198
In7 -0.03239 0.00188 -0.00515
In8 0.00023 -0.00019 -0.00248
In9 0.00033 0.00010 0.00205
In10 0.00006 -0.00062 0.00046
In11 -0.00371 0.00790 -0.00983
In12 0.00248 -0.00109 -0.00159
In13 -0.00100 -0.00126 -0.00271
In14 -0.00323 -0.00322 0.00401
In15 0.00226 0.00770 0.00316
In16 0.00062 0.00063 -0.00208

In6 moved by -0.00337 0.01462 -0.00001
Si1 0.00099 -0.00096 0.00160
Si2 -0.00081 0.00118 -0.00391
Si3 0.00051 -0.00056 -0.00194
Si4 -0.00104 0.00076 -0.00008
Si5 0.00086 -0.00101 0.00119
Si6 -0.00102 0.00109 0.00021
Si7 0.00177 -0.00199 0.00101
Si8 -0.00117 0.00136 0.00336
Si9 0.00086 0.00076 0.00270
Si10 0.00070 0.00064 0.00172
Si11 0.00144 -0.00018 0.00215
Si12 0.00151 -0.00152 -0.00193
Si13 0.00103 -0.00080 0.00179
Si14 -0.00149 0.00082 -0.00475
Si15 0.00127 -0.00184 -0.00187
Si16 -0.00060 0.00079 0.00014
Si17 -0.00024 -0.00014 0.00154
Si18 -0.00069 0.00154 0.00080
Si19 0.00100 -0.00050 0.00164
Si20 -0.00193 0.00100 0.00277
Si21 0.00001 -0.00100 0.00277
Si22 -0.00093 -0.00126 0.00026
Si23 0.00001 0.00109 0.00399
Si24 0.00018 -0.00060 -0.00503
Ni1 -0.00024 0.00059 0.00028
Ni2 0.00103 -0.00047 0.00131
Ni3 0.00017 0.00100 -0.00203
Ni4 0.00040 0.00036 -0.00041
Ni5 0.00070 -0.00021 -0.00098
Ni6 -0.00040 0.00003 0.00089
Ni7 -0.00132 -0.00036 0.00064
Ni8 -0.00080 -0.00211 -0.00465
Ni9 0.00064 -0.00041 0.00017
Ni10 0.00029 -0.00121 -0.00025
Ni11 0.00991 0.00440 -0.00933
Ni12 -0.00013 0.00019 -0.00108
Ni13 -0.00067 0.00016 0.00109
Ni14 0.00072 0.00062 0.00069
Ni15 0.00001 0.00003 -0.00275
Ni16 0.00050 0.00003 0.00001
Ni17 0.00068 -0.00035 -0.00121
Ni18 -0.00085 -0.00014 0.00050
Ni19 -0.00018 -0.00094 0.00042
Ni20 -0.00023 0.00069 -0.00252
Ni21 -0.00053 0.00100 0.00026
Ni22 -0.00199 0.00033 -0.00028
Ni23 0.00071 0.00098 -0.00173
Ni24 -0.00233 0.00106 0.00005
In1 0.00064 -0.00063 0.00195
In2 -0.00006 0.00019 0.00088
In3 -0.00065 -0.00378 0.00029
In4 0.00104 -0.00186 -0.00544
In5 0.00025 0.00138 -0.00183
In6 0.00946 -0.04062 0.02522
In7 -0.00499 -0.00232 0.00383
In8 0.00006 0.00065 -0.00236
In9 0.00038 0.00007 0.00194
In10 0.00006 -0.00061 0.00047
In11 -0.01034 0.00991 -0.01827
In12 0.00047 -0.00073 0.00287
In13 -0.00129 -0.00108 -0.00274
In14 0.00501 0.00694 0.00308
In15 -0.00872 0.02762 0.00332
In16 0.00039 0.00095 -0.00245

In6 moved by 0.00337 -0.01462 0.00001
Si1 0.00103 -0.00091 0.00157
Si2 -0.00099 0.00145 -0.00390
Si3 0.00047 -0.00054 -0.00207
Si4 -0.00109 0.00078 -0.00007
Si5 0.00079 -0.00094 0.00133
Si6 -0.00101 0.00116 0.00034
Si7 0.00176 -0.00217 0.00115
Si8 -0.00107 0.00164 0.00329
Si9 0.00141 0.00063 0.00267
Si10 0.00077 0.00036 0.00195
Si11 -0.00046 -0.00197 0.00077
Si12 0.00214 -0.00155 -0.00199
Si13 0.00095 -0.00079 0.00180
Si14 -0.00163 0.00098 -0.00509
Si15 0.00153 -0.00197 -0.00187
Si16 -0.00054 0.00077 0.00028
Si17 -0.00018 -0.00010 0.00174
Si18 -0.00058 0.00156 0.00063
Si19 0.00168 -0.00093 0.00086
Si20 -0.00198 0.00086 0.00259
Si21 -0.00033 -0.00124 0.00293
Si22 -0.00002 -0.00125 0.00207
Si23 -0.00076 -0.00027 -0.00394
Si24 -0.00099 -0.00051 -0.00388
Ni1 -0.00016 0.00058 0.00023
Ni2 0.00100 -0.00044 0.00158
Ni3 -0.00001 0.00089 -0.00188
Ni4 0.00046 0.00039 -0.00059
Ni5 0.00060 -0.00023 -0.00101
Ni6 -0.00044 0.00005 0.00080
Ni7 -0.00028 0.00023 0.00352
Ni8 -0.00059 -0.00257 -0.00391
Ni9 0.00043 -0.00044 0.00045
Ni10 -0.00008 -0.00151 -0.00047
Ni11 -0.00886 -0.00486 0.01624
Ni12 -0.00133 0.00247 -0.00003
Ni13 -0.00075 0.00016 0.00092
Ni14 0.00064 0.00054 0.00053
Ni15 -0.00013 0.00016 -0.00274
Ni16 0.00054 -0.00007 -0.00027
Ni17 0.00059 -0.00039 -0.00121
Ni18 -0.00078 -0.00020 0.00029
Ni19 -0.00001 0.00040 -0.00076
Ni20 -0.00020 0.00104 -0.00400
Ni21 -0.00085 0.00085 0.00069
Ni22 -0.00171 0.00028 0.00038
Ni23 0.00080 0.00047 -0.00202
Ni24 -0.00034 -0.00019 -0.00235
In1 0.00052 -0.00054 0.00177
In2 -0.00001 0.00011 0.00096
In3 0.00092 -0.00311 -0.00003
In4 -0.00121 -0.00176 -0.00440
In5 -0.00002 0.00140 -0.00131
In6 -0.00874 0.04654 -0.02064
In7 0.00584 0.00626 0.00488
In8 0.00141 -0.00090 -0.00338
In9 0.00032 0.00015 0.00192
In10 0.00015 -0.00070 0.00063
In11 0.00731 -0.01082 0.01683
In12 0.00002 0.00084 -0.00595
In13 -0.00058 -0.00134 -0.00260
In14 -0.00412 -0.00139 0.00412
In15 0.00863 -0.02799 0.00181
In16 0.00012 0.00056 -0.00221

In6 moved by -0.00113 -0.00077 0.01494
Si1 0.00093 -0.00098 0.00163
Si2 -0.00104 0.00139 -0.00388
Si3 0.00059 -0.00064 -0.00198
Si4 -0.00100 0.00080 -0.00007
Si5 0.00084 -0.00102 0.00131
Si6 -0.00103 0.00116 0.00026
Si7 0.00164 -0.00208 0.00082
Si8 -0.00119 0.00147 0.00343
Si9 0.00122 0.00082 0.00293
Si10 0.00076 0.00102 0.00326
Si11 -0.00110 -0.00313 0.00205
Si12 0.00176 -0.00163 -0.00179
Si13 0.00102 -0.00078 0.00181
Si14 -0.00172 0.00107 -0.00480
Si15 0.00132 -0.00187 -0.00189
Si16 -0.00056 0.00077 0.00028
Si17 -0.00020 -0.00010 0.00159
Si18 -0.00061 0.00149 0.00070
Si19 0.00138 -0.00071 0.00143
Si20 -0.00209 0.00099 0.00305
Si21 -0.00022 -0.00115 0.00303
Si22 0.00005 -0.00097 0.00290
Si23 -0.00452 0.00765 0.01200
Si24 -0.00015 -0.00047 -0.00510
Ni1 -0.00023 0.00060 0.00026
Ni2 0.00106 -0.00034 0.00141
Ni3 0.00009 0.00094 -0.00218
Ni4 0.00052 0.00034 -0.00061
Ni5 0.00060 -0.00017 -0.00093
Ni6 -0.00038 0.00005 0.00094
Ni7 -0.00061 0.00006 0.00289
Ni8 -0.00078 -0.00236 -0.00492
Ni9 0.00079 -0.00044 0.00039
Ni10 0.00014 -0.00121 -0.00017
Ni11 -0.01761 -0.01954 0.02652
Ni12 -0.00083 0.00130 -0.00199
Ni13 -0.00074 0.00015 0.00121
Ni14 0.00060 0.00060 0.00089
Ni15 -0.00006 0.00020 -0.00282
Ni16 0.00055 -0.00009 -0.00020
Ni17 0.00059 -0.00030 -0.00121
Ni18 -0.00082 -0.00015 0.00048
Ni19 -0.00018 -0.00011 0.00109
Ni20 -0.00021 0.00079 -0.00352
Ni21 -0.00052 0.00053 0.00067
Ni22 -0.00195 0.00035 0.00061
Ni23 0.00074 0.00077 -0.00192
Ni24 -0.00172 0.00021 0.00102
In1 0.00063 -0.00067 0.00183
In2 -0.00007 0.00017 0.00086
In3 0.00047 -0.00309 0.00028
In4 -0.00133 -0.00286 -0.00404
In5 -0.00023 0.00145 -0.00122
In6 0.00838 0.02997 -0.07225
In7 0.00522 0.00265 0.00576
In8 0.00102 0.00000 -0.00411
In9 0.00038 0.00011 0.00196
In10 0.00007 -0.00063 0.00046
In11 0.00900 -0.01725 0.01546
In12 -0.00060 0.00870 0.01304
In13 -0.00118 -0.00102 -0.00282
In14 0.00089 0.00278 0.00285
In15 0.00190 -0.00610 0.00279
In16 0.00033 0.00054 -0.00174

In6 moved by 0.00113 0.00077 -0.01494
Si1 0.00110 -0.00089 0.00155
Si2 -0.00076 0.00124 -0.00393
Si3 0.00039 -0.00047 -0.00202
Si4 -0.00114 0.00075 -0.00009
Si5 0.00081 -0.00093 0.00120
Si6 -0.00099 0.00110 0.00028
Si7 0.00188 -0.00207 0.00136
Si8 -0.00105 0.00153 0.00322
Si9 0.00105 0.00058 0.00243
Si10 0.00069 -0.00001 0.00045
Si11 0.00200 0.00096 0.00085
Si12 0.00189 -0.00144 -0.00212
Si13 0.00096 -0.00082 0.00178
Si14 -0.00139 0.00073 -0.00504
Si15 0.00148 -0.00194 -0.00185
Si16 -0.00058 0.00079 0.00014
Si17 -0.00021 -0.00014 0.00169
Si18 -0.00066 0.00161 0.00072
Si19 0.00131 -0.00073 0.00107
Si20 -0.00182 0.00088 0.00232
Si21 -0.00010 -0.00110 0.00265
Si22 -0.00098 -0.00151 -0.00054
Si23 0.00350 -0.00653 -0.01115
Si24 -0.00069 -0.00062 -0.00379
Ni1 -0.00017 0.00057 0.00025
Ni2 0.00097 -0.00058 0.00149
Ni3 0.00007 0.00094 -0.00173
Ni4 0.00033 0.00042 -0.00039
Ni5 0.00069 -0.00027 -0.00106
Ni6 -0.00045 0.00003 0.00075
Ni7 -0.00100 -0.00018 0.00131
Ni8 -0.00061 -0.00231 -0.00364
Ni9 0.00027 -0.00040 0.00025
Ni10 0.00006 -0.00151 -0.00055
Ni11 0.01784 0.01796 -0.01879
Ni12 -0.00059 0.00134 0.00104
Ni13 -0.00068 0.00017 0.00080
Ni14 0.00077 0.00056 0.00034
Ni15 -0.00006 -0.00001 -0.00268
Ni16 0.00049 0.00004 -0.00007
Ni17 0.00068 -0.00045 -0.00121
Ni18 -0.00081 -0.00018 0.00030
Ni19 -0.00001 -0.00041 -0.00136
Ni20 -0.00022 0.00093 -0.00299
Ni21 -0.00085 0.00131 0.00030
Ni22 -0.00176 0.00026 -0.00049
Ni23 0.00077 0.00069 -0.00182
Ni24 -0.00097 0.00065 -0.00335
In1 0.00054 -0.00050 0.00189
In2 0.00001 0.00013 0.00098
In3 -0.00019 -0.00381 0.00001
In4 0.00118 -0.00073 -0.00582
In5 0.00046 0.00133 -0.00191
In6 -0.00655 -0.02340 0.07618
In7 -0.00429 0.00128 0.00289
In8 0.00047 -0.00026 -0.00168
In9 0.00032 0.00011 0.00190
In10 0.00014 -0.00068 0.00064
In11 -0.01217 0.01673 -0.01666
In12 0.00111 -0.00908 -0.01681
In13 -0.00068 -0.00139 -0.00249
In14 -0.00003 0.00276 0.00435
In15 -0.00197 0.00595 0.00156
In16 0.00016 0.00099 -0.00291

In7 moved by 0.01500 0.00000 0.00006
Si1 0.00106 -0.00095 0.00158
Si2 -0.00050 0.00152 -0.00372
Si3 0.00021 -0.00045 -0.00185
Si4 -0.00104 0.00074 -0.00008
Si5 0.00076 -0.00096 0.00120
Si6 -0.00093 0.00117 0.00032
Si7 0.00151 -0.00192 0.00076
Si8 -0.00115 0.00152 0.00328
Si9 0.00115 0.00073 0.00259
Si10 0.00177 0.00006 -0.00047
Si11 -0.00102 -0.00367 0.00284
Si12 0.00190 -0.00150 -0.00205
Si13 0.00105 -0.00083 0.00173
Si14 -0.00150 0.00079 -0.00476
Si15 0.00145 -0.00215 -0.00180
Si16 -0.00056 0.00081 0.00018
Si17 -0.00020 -0.00013 0.00158
Si18 -0.00059 0.00167 0.00087
Si19 0.00192 -0.00040 0.00133
Si20 -0.00198 0.00104 0.00257
Si21 -0.00023 -0.00115 0.00280
Si22 0.00124 -0.00164 0.00308
Si23 0.01149 0.00420 0.00966
Si24 -0.00037 -0.00052 -0.00446
Ni1 -0.00020 0.00060 0.00033
Ni2 0.00111 -0.00038 0.00158
Ni3 0.00004 0.00095 -0.00193
Ni4 0.00043 0.00035 -0.00045
Ni5 0.00062 -0.00035 -0.00111
Ni6 -0.00046 0.00006 0.00079
Ni7 -0.00110 -0.00189 0.00728
Ni8 -0.00064 -0.00238 -0.00426
Ni9 0.00054 -0.00038 0.00066
Ni10 -0.00016 -0.00148 -0.00113
Ni11 0.02221 -0.01900 0.01008
Ni12 0.00181 0.00405 -0.00526
Ni13 -0.00072 0.00013 0.00108
Ni14 0.00067 0.00058 0.00003
Ni15 0.00001 0.00009 -0.00268
Ni16 0.00047 -0.00003 -0.00013
Ni17 0.00063 -0.00050 -0.00132
Ni18 -0.00080 -0.00017 0.00040
Ni19 0.00007 -0.00029 0.00084
Ni20 -0.00021 0.00084 -0.00313
Ni21 -0.00074 0.00137 0.00030
Ni22 -0.00193 0.00010 -0.00004
Ni23 0.00084 0.00074 -0.00169
Ni24 -0.00008 0.00380 0.00131
In1 0.00060 -0.00065 0.00190
In2 -0.00008 0.00021 0.00086
In3 -0.00054 -0.00282 -0.00055
In4 -0.00029 -0.00222 -0.00560
In5 -0.00009 0.00147 -0.00143
In6 0.03299 0.00502 0.00934
In7 -0.07302 0.01984 -0.02280
In8 0.00113 -0.00014 -0.00276
In9 0.00037 0.00010 0.00206
In10 0.00008 -0.00065 0.00044
In11 -0.00135 -0.00022 -0.00134
In12 0.00052 0.00027 -0.00104
In13 -0.00098 -0.00126 -0.00275
In14 -0.00217 -0.00797 0.00533
In15 0.00462 0.00367 0.00196
In16 0.00039 0.00056 -0.00235

In7 moved by -0.01500 0.00000 -0.00006
Si1 0.00097 -0.00092 0.00160
Si2 -0.00129 0.00111 -0.00410
Si3 0.00077 -0.00065 -0.00216
Si4 -0.00110 0.00081 -0.00007
Si5 0.00088 -0.00099 0.00131
Si6 -0.00109 0.00108 0.00022
Si7 0.00203 -0.00223 0.00140
Si8 -0.00109 0.00148 0.00337
Si9 0.00111 0.00067 0.00279
Si10 -0.00030 0.00097 0.00419
Si11 0.00200 0.00155 0.00006
Si12 0.00175 -0.00158 -0.00186
Si13 0.00093 -0.00077 0.00187
Si14 -0.00161 0.00101 -0.00508
Si15 0.00135 -0.00166 -0.00194
Si16 -0.00058 0.00075 0.00025
Si17 -0.00022 -0.00011 0.00170
Si18 -0.00067 0.00144 0.00057
Si19 0.00076 -0.00103 0.00118
Si20 -0.00193 0.00082 0.00280
Si21 -0.00009 -0.00109 0.00290
Si22 -0.00219 -0.00088 -0.00071
Si23 -0.01186 -0.00328 -0.00912
Si24 -0.00043 -0.00059 -0.00445
Ni1 -0.00021 0.00057 0.00017
Ni2 0.00092 -0.00053 0.00133
Ni3 0.00012 0.00093 -0.00199
Ni4 0.00043 0.00040 -0.00055
Ni5 0.00068 -0.00009 -0.00088
Ni6 -0.00038 0.00002 0.00090
Ni7 -0.00054 0.00174 -0.00317
Ni8 -0.00075 -0.00230 -0.00430
Ni9 0.00054 -0.00049 -0.00003
Ni10 0.00038 -0.00124 0.00040
Ni11 -0.01999 0.01732 -0.00289
Ni12 -0.00348 -0.00152 0.00457
Ni13 -0.00070 0.00018 0.00093
Ni14 0.00069 0.00059 0.00119
Ni15 -0.00013 0.00010 -0.00282
Ni16 0.00057 -0.00002 -0.00014
Ni17 0.00063 -0.00025 -0.00110
Ni18 -0.00083 -0.00016 0.00038
Ni19 -0.00027 -0.00022 -0.00120
Ni20 -0.00022 0.00088 -0.00339
Ni21 -0.00063 0.00048 0.00065
Ni22 -0.00179 0.00051 0.00014
Ni23 0.00067 0.00071 -0.00205
Ni24 -0.00265 -0.00297 -0.00365
In1 0.00056 -0.00052 0.00182
In2 0.00002 0.00009 0.00099
In3 0.00077 -0.00408 0.00081
In4 0.00011 -0.00139 -0.00425
In5 0.00032 0.00132 -0.00171
In6 -0.03392 0.00070 -0.00551
In7 0.07395 -0.01436 0.03107
In8 0.00034 -0.00012 -0.00299
In9 0.00033 0.00012 0.00180
In10 0.00014 -0.00066 0.00066
In11 -0.00138 -0.00093 0.00055
In12 -0.00001 -0.00020 -0.00200
In13 -0.00089 -0.00115 -0.00258
In14 0.00312 0.01342 0.00192
In15 -0.00472 -0.00375 0.00248
In16 0.00012 0.00096 -0.00230

In7 moved by -0.00337 0.01462 -0.00001
Si1 0.00101 -0.00094 0.00153
Si2 -0.00099 0.00133 -0.00399
Si3 0.00058 -0.00073 -0.00220
Si4 -0.00110 0.00074 -0.00008
Si5 0.00079 -0.00104 0.00123
Si6 -0.00094 0.00115 0.00019
Si7 0.00186 -0.00155 0.00096
Si8 -0.00112 0.00150 0.00351
Si9 0.00116 0.00072 0.00263
Si10 0.00007 0.00151 0.00393
Si11 0.00149 0.01002 -0.00642
Si12 0.00184 -0.00156 -0.00197
Si13 0.00096 -0.00077 0.00174
Si14 -0.00144 0.00121 -0.00508
Si15 0.00122 -0.00194 -0.00195
Si16 -0.00056 0.00081 0.00022
Si17 -0.00019 -0.00009 0.00171
Si18 -0.00059 0.00163 0.00072
Si19 0.00147 -0.00098 0.00176
Si20 -0.00191 0.00092 0.00269
Si21 -0.00019 -0.00119 0.00279
Si22 -0.00120 0.00025 -0.00054
Si23 -0.00254 -0.00175 -0.00126
Si24 -0.00063 -0.00038 -0.00437
Ni1 -0.00021 0.00055 0.00022
Ni2 0.00106 -0.00034 0.00131
Ni3 0.00008 0.00098 -0.00194
Ni4 0.00037 0.00038 -0.00050
Ni5 0.00051 -0.00022 -0.00089
Ni6 -0.00038 0.00005 0.00089
Ni7 -0.00209 -0.00067 -0.00329
Ni8 -0.00077 -0.00234 -0.00426
Ni9 0.00069 -0.00043 -0.00013
Ni10 0.00013 -0.00157 0.00035
Ni11 -0.02174 0.01631 -0.00338
Ni12 0.00158 0.00344 -0.00262
Ni13 -0.00067 0.00016 0.00104
Ni14 0.00069 0.00056 0.00101
Ni15 -0.00005 0.00013 -0.00276
Ni16 0.00057 -0.00007 -0.00014
Ni17 0.00052 -0.00041 -0.00109
Ni18 -0.00078 -0.00016 0.00039
Ni19 -0.00019 -0.00017 -0.00103
Ni20 -0.00020 0.00094 -0.00334
Ni21 -0.00035 0.00113 0.00071
Ni22 -0.00207 0.00017 0.00017
Ni23 0.00067 0.00076 -0.00166
Ni24 0.00129 0.00475 0.00470
In1 0.00055 -0.00057 0.00192
In2 -0.00002 0.00012 0.00097
In3 0.00089 -0.00479 0.00272
In4 -0.00044 -0.00175 -0.00570
In5 0.00018 0.00159 -0.00154
In6 -0.00717 -0.00176 0.00117
In7 0.03283 -0.06681 0.02782
In8 0.00067 -0.00003 -0.00299
In9 0.00034 0.00016 0.00185
In10 0.00015 -0.00068 0.00058
In11 -0.00071 -0.00094 -0.00044
In12 0.00041 0.00023 -0.00154
In13 -0.00089 -0.00131 -0.00271
In14 -0.00721 0.03795 -0.00365
In15 0.00239 0.00491 0.00241
In16 0.00034 0.00088 -0.00245

In7 moved by 0.00337 -0.01462 0.00001
Si1 0.00101 -0.00093 0.00165
Si2 -0.00080 0.00130 -0.00383
Si3 0.00039 -0.00037 -0.00181
Si4 -0.00104 0.00080 -0.00007
Si5 0.00085 -0.00090 0.00128
Si6 -0.00109 0.00110 0.00036
Si7 0.00167 -0.00260 0.00121
Si8 -0.00112 0.00150 0.00314
Si9 0.00110 0.00067 0.00274
Si10 0.00137 -0.00052 -0.00021
Si11 -0.00051 -0.01256 0.00978
Si12 0.00181 -0.00150 -0.00194
Si13 0.00103 -0.00082 0.00185
Si14 -0.00168 0.00059 -0.00476
Si15 0.00159 -0.00187 -0.00179
Si16 -0.00058 0.00075 0.00021
Si17 -0.00023 -0.00015 0.00157
Si18 -0.00068 0.00147 0.00071
Si19 0.00121 -0.00046 0.00075
Si20 -0.00199 0.00093 0.00267
Si21 -0.00013 -0.00105 0.00291
Si22 0.00029 -0.00272 0.00292
Si23 0.00173 0.00259 0.00131
Si24 -0.00018 -0.00074 -0.00453
Ni1 -0.00019 0.00062 0.00029
Ni2 0.00097 -0.00057 0.00160
Ni3 0.00009 0.00090 -0.00197
Ni4 0.00048 0.00037 -0.00050
Ni5 0.00079 -0.00023 -0.00110
Ni6 -0.00046 0.00004 0.00079
Ni7 0.00050 0.00059 0.00742
Ni8 -0.00062 -0.00234 -0.00430
Ni9 0.00040 -0.00042 0.00076
Ni10 0.00009 -0.00114 -0.00107
Ni11 0.02436 -0.01756 0.01058
Ni12 -0.00302 -0.00070 0.00150
Ni13 -0.00075 0.00015 0.00097
Ni14 0.00068 0.00061 0.00021
Ni15 -0.00007 0.00006 -0.00275
Ni16 0.00047 0.00003 -0.00013
Ni17 0.00075 -0.00034 -0.00133
Ni18 -0.00085 -0.00017 0.00040
Ni19 -0.00001 -0.00035 0.00068
Ni20 -0.00023 0.00078 -0.00319
Ni21 -0.00102 0.00072 0.00023
Ni22 -0.00165 0.00044 -0.00007
Ni23 0.00084 0.00070 -0.00210
Ni24 -0.00385 -0.00363 -0.00660
In1 0.00061 -0.00060 0.00180
In2 -0.00004 0.00017 0.00088
In3 -0.00066 -0.00210 -0.00249
In4 0.00026 -0.00187 -0.00415
In5 0.00004 0.00119 -0.00160
In6 0.00753 0.00771 0.00359
In7 -0.03336 0.07046 -0.01957
In8 0.00080 -0.00021 -0.00276
In9 0.00036 0.00006 0.00201
In10 0.00007 -0.00063 0.00052
In11 -0.00202 -0.00021 -0.00034
In12 0.00012 -0.00016 -0.00148
In13 -0.00098 -0.00112 -0.00264
In14 0.00792 -0.03136 0.00998
In15 -0.00251 -0.00504 0.00202
In16 0.00016 0.00064 -0.00222

In7 moved by -0.00113 -0.00077 0.01494
Si1 0.00103 -0.00099 0.00145
Si2 -0.00089 0.00126 -0.00345
Si3 0.00052 -0.00055 -0.00178
Si4 -0.00098 0.00073 -0.00008
Si5 0.00088 -0.00096 0.00110
Si6 -0.00093 0.00109 0.00001
Si7 0.00135 -0.00284 0.00199
Si8 -0.00116 0.00150 0.00327
Si9 0.00126 0.00078 0.00264
Si10 -0.00198 0.00276 0.00736
Si11 -0.00044 -0.00835 0.00397
Si12 0.00156 -0.00150 -0.00167
Si13 0.00100 -0.00075 0.00174
Si14 -0.00146 0.00087 -0.00443
Si15 0.00137 -0.00188 -0.00183
Si16 -0.00063 0.00081 0.00013
Si17 -0.00030 -0.00017 0.00154
Si18 -0.00062 0.00147 0.00054
Si19 0.00185 0.00001 0.00219
Si20 -0.00197 0.00102 0.00269
Si21 -0.00027 -0.00122 0.00277
Si22 -0.00037 -0.00160 0.00304
Si23 0.00579 0.00265 0.00146
Si24 -0.00055 -0.00062 -0.00498
Ni1 -0.00017 0.00053 0.00028
Ni2 0.00093 -0.00043 0.00132
Ni3 -0.00008 0.00113 -0.00191
Ni4 0.00053 0.00027 -0.00044
Ni5 0.00061 -0.00027 -0.00094
Ni6 -0.00042 0.00004 0.00090
Ni7 0.00148 -0.00182 0.02037
Ni8 -0.00085 -0.00223 -0.00425
Ni9 -0.00010 -0.00003 -0.00059
Ni10 0.00002 -0.00123 -0.00082
Ni11 0.01186 -0.00934 0.00594
Ni12 -0.00573 -0.00222 0.00674
Ni13 -0.00063 0.00012 0.00121
Ni14 0.00061 0.00059 0.00063
Ni15 -0.00016 0.00010 -0.00272
Ni16 0.00060 -0.00014 0.00012
Ni17 0.00061 -0.00024 -0.00116
Ni18 -0.00079 -0.00016 0.00050
Ni19 0.00090 -0.00106 -0.00015
Ni20 -0.00020 0.00080 -0.00340
Ni21 -0.00035 0.00072 0.00128
Ni22 -0.00204 0.00049 0.00054
Ni23 0.00071 0.00083 -0.00195
Ni24 0.00081 0.00587 0.00540
In1 0.00060 -0.00059 0.00177
In2 -0.00005 0.00020 0.00093
In3 -0.00002 -0.00198 0.00303
In4 -0.00008 -0.00239 -0.00393
In5 0.00008 0.00140 -0.00100
In6 0.00747 0.00480 0.00411
In7 -0.02154 0.02227 -0.05236
In8 0.00048 -0.00033 -0.00216
In9 0.00033 0.00013 0.00174
In10 0.00007 -0.00064 0.00045
In11 -0.00197 -0.00027 0.00011
In12 0.00082 -0.00056 -0.00199
In13 -0.00082 -0.00106 -0.00225
In14 0.00201 -0.00590 0.00584
In15 0.00002 -0.00136 0.00135
In16 0.00039 0.00047 -0.00220

In7 moved by 0.00113 0.00077 -0.01494
Si1 0.00100 -0.00088 0.00173
Si2 -0.00090 0.00136 -0.00437
Si3 0.00046 -0.00055 -0.00222
Si4 -0.00116 0.00081 -0.00008
Si5 0.00077 -0.00099 0.00141
Si6 -0.00109 0.00116 0.00055
Si7 0.00217 -0.00134 0.00020
Si8 -0.00108 0.00150 0.00338
Si9 0.00100 0.00062 0.00273
Si10 0.00335 -0.00167 -0.00349
Si11 0.00142 0.00596 -0.00100
Si12 0.00209 -0.00158 -0.00225
Si13 0.00098 -0.00084 0.00185
Si14 -0.00165 0.00093 -0.00541
Si15 0.00143 -0.00193 -0.00191
Si16 -0.00051 0.00075 0.00030
Si17 -0.00012 -0.00007 0.00174
Si18 -0.00065 0.00163 0.00090
Si19 0.00086 -0.00142 0.00035
Si20 -0.00194 0.00084 0.00268
Si21 -0.00005 -0.00102 0.00293
Si22 -0.00056 -0.00091 -0.00067
Si23 -0.00642 -0.00177 -0.00137
Si24 -0.00025 -0.00049 -0.00393
Ni1 -0.00024 0.00065 0.00023
Ni2 0.00110 -0.00049 0.00159
Ni3 0.00024 0.00076 -0.00200
Ni4 0.00033 0.00049 -0.00056
Ni5 0.00069 -0.00018 -0.00104
Ni6 -0.00041 0.00005 0.00079
Ni7 -0.00274 0.00143 -0.01466
Ni8 -0.00055 -0.00245 -0.00432
Ni9 0.00115 -0.00082 0.00123
Ni10 0.00020 -0.00149 0.00010
Ni11 -0.01048 0.00874 0.00067
Ni12 0.00385 0.00466 -0.00741
Ni13 -0.00079 0.00020 0.00081
Ni14 0.00075 0.00058 0.00059
Ni15 0.00004 0.00009 -0.00278
Ni16 0.00044 0.00010 -0.00038
Ni17 0.00066 -0.00051 -0.00126
Ni18 -0.00084 -0.00017 0.00029
Ni19 -0.00109 0.00053 -0.00020
Ni20 -0.00022 0.00092 -0.00311
Ni21 -0.00101 0.00113 -0.00032
Ni22 -0.00168 0.00012 -0.00044
Ni23 0.00080 0.00063 -0.00180
Ni24 -0.00336 -0.00465 -0.00740
In1 0.00056 -0.00058 0.00195
In2 -0.00002 0.00010 0.00091
In3 0.00027 -0.00503 -0.00301
In4 -0.00011 -0.00121 -0.00595
In5 0.00014 0.00138 -0.00214
In6 -0.00733 0.00117 0.00072
In7 0.02234 -0.01807 0.05853
In8 0.00098 0.00008 -0.00360
In9 0.00037 0.00009 0.00212
In10 0.00014 -0.00067 0.00065
In11 -0.00074 -0.00086 -0.00089
In12 -0.00030 0.00063 -0.00105
In13 -0.00105 -0.00136 -0.00309
In14 -0.00120 0.01158 0.00149
In15 -0.00013 0.00125 0.00311
In16 0.00011 0.00107 -0.00245

In8 moved by 0.01500 0.00000 0.00006
Si1 0.00090 -0.00089 0.00145
Si2 -0.00091 0.00130 -0.00391
Si3 0.00052 -0.00052 -0.00184
Si4 -0.00096 0.00071 -0.00012
Si5 0.00077 -0.00099 0.00128
Si6 -0.00095 0.00113 0.00035
Si7 0.00169 -0.00211 0.00127
Si8 -0.00099 0.00153 0.00316
Si9 0.00186 0.00092 0.00365
Si10 0.00080 0.00035 0.00203
Si11 0.00069 -0.00092 0.00100
Si12 0.00350 -0.00202 -0.00210
Si13 0.00107 -0.00080 0.00153
Si14 -0.00155 0.00087 -0.00498
Si15 0.00139 -0.00192 -0.00181
Si16 -0.00060 0.00079 0.00022
Si17 -0.00021 -0.00014 0.00168
Si18 -0.00062 0.00152 0.00082
Si19 0.00143 -0.00070 0.00134
Si20 -0.00192 0.00085 0.00216
Si21 -0.00004 -0.00119 0.00268
Si22 -0.00050 -0.00120 0.00133
Si23 -0.00057 0.00023 0.00054
Si24 0.00098 -0.00258 -0.01833
Ni1 -0.00022 0.00063 0.00021
Ni2 0.00102 -0.00050 0.00149
Ni3 0.00013 0.00093 -0.00147
Ni4 0.00029 0.00045 -0.00036
Ni5 0.00059 -0.00019 -0.00103
Ni6 -0.00045 0.00009 0.00080
Ni7 -0.00083 0.00006 0.00195
Ni8 -0.00096 -0.00241 -0.00465
Ni9 0.00050 -0.00052 0.00028
Ni10 0.00010 -0.00136 -0.00048
Ni11 0.00082 -0.00017 0.00380
Ni12 -0.00034 0.00151 -0.00081
Ni13 -0.00074 0.00017 0.00135
Ni14 0.00072 0.00061 0.00055
Ni15 0.00028 -0.00005 -0.00280
Ni16 0.00056 0.00022 0.00006
Ni17 0.00061 -0.00036 -0.00133
Ni18 -0.00080 -0.00004 0.00039
Ni19 0.00012 -0.00020 -0.00079
Ni20 -0.00017 0.00054 -0.00217
Ni21 -0.00076 0.00095 0.00048
Ni22 -0.00187 0.00040 -0.00005
Ni23 0.00288 0.00015 -0.00365
Ni24 -0.00138 0.00048 -0.00145
In1 0.00065 -0.00069 0.00191
In2 -0.00006 0.00023 0.00091
In3 0.00121 -0.00381 0.00014
In4 0.00735 0.00054 0.00165
In5 0.03508 -0.00042 0.00519
In6 0.00057 0.00240 0.00264
In7 0.00088 0.00198 0.00418
In8 -0.04743 0.01062 -0.00388
In9 0.00038 0.00008 0.00194
In10 0.00007 -0.00063 0.00045
In11 -0.00323 0.00021 -0.00328
In12 -0.00102 -0.00370 0.00177
In13 -0.00291 -0.01192 -0.00135
In14 0.00027 0.00328 0.00375
In15 -0.00022 -0.00007 0.00240
In16 0.00257 0.00627 -0.00213

In8 moved by -0.01500 0.00000 -0.00006
Si1 0.00112 -0.00098 0.00173
Si2 -0.00088 0.00133 -0.00390
Si3 0.00047 -0.00058 -0.00216
Si4 -0.00118 0.00083 -0.00003
Si5 0.00088 -0.00096 0.00123
Si6 -0.00107 0.00112 0.00019
Si7 0.00184 -0.00204 0.00089
Si8 -0.00124 0.00146 0.00349
Si9 0.00041 0.00048 0.00171
Si10 0.00067 0.00066 0.00164
Si11 0.00027 -0.00123 0.00191
Si12 0.00015 -0.00105 -0.00182
Si13 0.00091 -0.00079 0.00207
Si14 -0.00156 0.00093 -0.00486
Si15 0.00140 -0.00188 -0.00193
Si16 -0.00054 0.00077 0.00021
Si17 -0.00021 -0.00010 0.00160
Si18 -0.00064 0.00159 0.00062
Si19 0.00125 -0.00073 0.00117
Si20 -0.00200 0.00101 0.00321
Si21 -0.00029 -0.00106 0.00302
Si22 -0.00043 -0.00130 0.00101
Si23 -0.00020 0.00062 -0.00047
Si24 -0.00192 0.00150 0.00938
Ni1 -0.00019 0.00054 0.00030
Ni2 0.00101 -0.00041 0.00141
Ni3 0.00004 0.00095 -0.00245
Ni4 0.00056 0.00030 -0.00064
Ni5 0.00071 -0.00025 -0.00096
Ni6 -0.00039 0.00000 0.00089
Ni7 -0.00079 -0.00019 0.00221
Ni8 -0.00041 -0.00227 -0.00392
Ni9 0.00057 -0.00033 0.00036
Ni10 0.00010 -0.00135 -0.00025
Ni11 0.00044 -0.00035 0.00281
Ni12 -0.00112 0.00117 -0.00026
Ni13 -0.00068 0.00014 0.00067
Ni14 0.00064 0.00055 0.00068
Ni15 -0.00039 0.00024 -0.00270
Ni16 0.00048 -0.00026 -0.00032
Ni17 0.00066 -0.00038 -0.00109
Ni18 -0.00082 -0.00029 0.00040
Ni19 -0.00031 -0.00034 0.00046
Ni20 -0.00027 0.00118 -0.00433
Ni21 -0.00061 0.00089 0.00047
Ni22 -0.00184 0.00021 0.00014
Ni23 -0.00137 0.00130 -0.00012
Ni24 -0.00130 0.00038 -0.00089
In1 0.00051 -0.00048 0.00180
In2 0.00000 0.00007 0.00094
In3 -0.00097 -0.00311 0.00012
In4 -0.00737 -0.00399 -0.01113
In5 -0.03580 0.00322 -0.00920
In6 -0.00043 0.00355 0.00208
In7 0.00010 0.00194 0.00461
In8 0.04980 -0.01097 -0.00122
In9 0.00033 0.00014 0.00193
In10 0.00014 -0.00068 0.00065
In11 0.00054 -0.00137 0.00248
In12 0.00149 0.00383 -0.00485
In13 0.00111 0.00943 -0.00396
In14 0.00060 0.00228 0.00346
In15 0.00013 -0.00005 0.00207
In16 -0.00209 -0.00483 -0.00253

In8 moved by -0.00337 0.01462 -0.00001
Si1 0.00115 -0.00094 0.00172
Si2 -0.00086 0.00132 -0.00389
Si3 0.00052 -0.00057 -0.00211
Si4 -0.00107 0.00065 -0.00010
Si5 0.00077 -0.00100 0.00115
Si6 -0.00105 0.00110 0.00017
Si7 0.00181 -0.00203 0.00108
Si8 -0.00105 0.00156 0.00339
Si9 0.00088 0.00088 0.00315
Si10 0.00054 0.00069 0.00158
Si11 0.00026 -0.00108 0.00196
Si12 0.00138 -0.00023 -0.00134
Si13 0.00094 -0.00074 0.00202
Si14 -0.00150 0.00087 -0.00484
Si15 0.00136 -0.00193 -0.00188
Si16 -0.00068 0.00085 0.00023
Si17 -0.00024 -0.00013 0.00165
Si18 -0.00071 0.00160 0.00065
Si19 0.00126 -0.00064 0.00131
Si20 -0.00204 0.00119 0.00311
Si21 -0.00019 -0.00073 0.00170
Si22 -0.00040 -0.00142 0.00111
Si23 -0.00007 0.00082 -0.00043
Si24 -0.00153 0.00146 0.00754
Ni1 -0.00020 0.00063 0.00001
Ni2 0.00096 -0.00043 0.00140
Ni3 0.00000 0.00106 -0.00192
Ni4 0.00078 0.00066 -0.00080
Ni5 0.00071 -0.00028 -0.00094
Ni6 -0.00036 0.00005 0.00088
Ni7 -0.00090 -0.00010 0.00202
Ni8 -0.00079 -0.00210 -0.00559
Ni9 0.00061 -0.00040 0.00032
Ni10 0.00003 -0.00127 -0.00038
Ni11 0.00052 -0.00043 0.00256
Ni12 -0.00088 0.00141 0.00000
Ni13 -0.00065 0.00012 0.00111
Ni14 0.00070 0.00059 0.00063
Ni15 -0.00013 0.00029 -0.00315
Ni16 0.00069 -0.00014 -0.00001
Ni17 0.00063 -0.00033 -0.00111
Ni18 -0.00070 -0.00011 0.00045
Ni19 -0.00012 -0.00032 0.00069
Ni20 -0.00044 0.00082 -0.00194
Ni21 -0.00058 0.00090 0.00039
Ni22 -0.00183 0.00023 0.00015
Ni23 -0.00031 0.00254 0.00023
Ni24 -0.00111 0.00062 -0.00119
In1 0.00051 -0.00055 0.00186
In2 0.00002 0.00014 0.00097
In3 0.00011 -0.00291 -0.00118
In4 0.00175 -0.00260 -0.00378
In5 -0.01013 -0.00277 -0.00445
In6 0.00002 0.00390 0.00246
In7 0.00039 0.00204 0.00425
In8 0.02224 -0.05189 0.00167
In9 0.00035 0.00016 0.00189
In10 0.00018 -0.00065 0.00054
In11 -0.00308 -0.00280 0.00481
In12 -0.00358 0.01202 -0.01553
In13 -0.00877 0.03450 -0.00944
In14 0.00012 0.00251 0.00319
In15 -0.00007 -0.00022 0.00186
In16 0.00385 0.00357 -0.00184

In8 moved by 0.00337 -0.01462 0.00001
Si1 0.00087 -0.00093 0.00146
Si2 -0.00093 0.00130 -0.00392
Si3 0.00047 -0.00053 -0.00189
Si4 -0.00107 0.00089 -0.00005
Si5 0.00087 -0.00094 0.00137
Si6 -0.00098 0.00114 0.00038
Si7 0.00172 -0.00212 0.00108
Si8 -0.00119 0.00144 0.00325
Si9 0.00138 0.00052 0.00222
Si10 0.00093 0.00031 0.00209
Si11 0.00069 -0.00107 0.00096
Si12 0.00227 -0.00285 -0.00258
Si13 0.00104 -0.00086 0.00157
Si14 -0.00161 0.00093 -0.00500
Si15 0.00144 -0.00188 -0.00186
Si16 -0.00045 0.00071 0.00020
Si17 -0.00018 -0.00011 0.00163
Si18 -0.00056 0.00151 0.00078
Si19 0.00141 -0.00079 0.00120
Si20 -0.00188 0.00067 0.00225
Si21 -0.00013 -0.00149 0.00400
Si22 -0.00054 -0.00107 0.00123
Si23 -0.00069 0.00004 0.00050
Si24 0.00067 -0.00248 -0.01644
Ni1 -0.00021 0.00055 0.00051
Ni2 0.00106 -0.00048 0.00150
Ni3 0.00017 0.00082 -0.00200
Ni4 0.00008 0.00009 -0.00020
Ni5 0.00059 -0.00016 -0.00104
Ni6 -0.00047 0.00004 0.00081
Ni7 -0.00072 -0.00002 0.00214
Ni8 -0.00061 -0.00257 -0.00295
Ni9 0.00047 -0.00046 0.00031
Ni10 0.00018 -0.00144 -0.00034
Ni11 0.00074 -0.00008 0.00404
Ni12 -0.00058 0.00128 -0.00108
Ni13 -0.00077 0.00019 0.00091
Ni14 0.00066 0.00058 0.00059
Ni15 0.00002 -0.00011 -0.00234
Ni16 0.00035 0.00011 -0.00025
Ni17 0.00063 -0.00042 -0.00131
Ni18 -0.00093 -0.00023 0.00034
Ni19 -0.00007 -0.00022 -0.00102
Ni20 0.00003 0.00089 -0.00458
Ni21 -0.00078 0.00094 0.00056
Ni22 -0.00188 0.00038 -0.00005
Ni23 0.00182 -0.00107 -0.00400
Ni24 -0.00156 0.00024 -0.00116
In1 0.00066 -0.00062 0.00185
In2 -0.00008 0.00016 0.00087
In3 0.00013 -0.00398 0.00143
In4 -0.00198 -0.00104 -0.00612
In5 0.01038 0.00549 0.00134
In6 0.00012 0.00206 0.00225
In7 0.00059 0.00188 0.00455
In8 -0.02060 0.05095 -0.00717
In9 0.00035 0.00006 0.00198
In10 0.00003 -0.00066 0.00056
In11 0.00036 0.00160 -0.00554
In12 0.00419 -0.01228 0.01317
In13 0.00676 -0.03587 0.00323
In14 0.00077 0.00305 0.00402
In15 -0.00003 0.00010 0.00260
In16 -0.00337 -0.00208 -0.00284

In8 moved by -0.00113 -0.00077 0.01494
Si1 0.00081 -0.00077 0.00119
Si2 -0.00095 0.00129 -0.00370
Si3 0.00049 -0.00050 -0.00200
Si4 -0.00103 0.00074 -0.00020
Si5 0.00085 -0.00097 0.00129
Si6 -0.00099 0.00110 0.00030
Si7 0.00179 -0.00208 0.00106
Si8 -0.00095 0.00122 0.00285
Si9 0.00169 0.00143 0.00447
Si10 0.00079 0.00057 0.00176
Si11 0.00046 -0.00080 0.00200
Si12 0.00226 -0.00200 -0.00142
Si13 0.00071 -0.00063 0.00155
Si14 -0.00145 0.00090 -0.00477
Si15 0.00134 -0.00196 -0.00185
Si16 -0.00052 0.00074 0.00003
Si17 -0.00011 -0.00019 0.00145
Si18 -0.00057 0.00158 0.00067
Si19 0.00119 -0.00077 0.00153
Si20 -0.00263 0.00159 0.00370
Si21 -0.00077 -0.00185 0.00432
Si22 -0.00074 -0.00107 0.00118
Si23 -0.00028 0.00047 -0.00054
Si24 -0.01108 0.00750 0.02915
Ni1 -0.00021 0.00065 0.00050
Ni2 0.00095 -0.00035 0.00133
Ni3 0.00050 0.00082 -0.00191
Ni4 0.00041 0.00030 0.00023
Ni5 0.00064 -0.00028 -0.00092
Ni6 -0.00052 0.00009 0.00092
Ni7 -0.00086 0.00014 0.00191
Ni8 0.00031 -0.00158 -0.00208
Ni9 0.00059 -0.00051 0.00008
Ni10 0.00003 -0.00126 -0.00040
Ni11 0.00065 -0.00029 0.00194
Ni12 -0.00079 0.00144 -0.00004
Ni13 -0.00078 0.00017 0.00114
Ni14 0.00067 0.00060 0.00074
Ni15 0.00000 -0.00021 -0.00252
Ni16 0.00054 0.00010 0.00074
Ni17 0.00063 -0.00029 -0.00103
Ni18 -0.00087 -0.00007 0.00054
Ni19 0.00000 -0.00030 -0.00008
Ni20 -0.00057 -0.00015 -0.00189
Ni21 -0.00066 0.00097 0.00025
Ni22 -0.00180 0.00017 -0.00004
Ni23 0.00108 0.00022 0.00089
Ni24 -0.00143 0.00051 -0.00095
In1 0.00063 -0.00060 0.00186
In2 -0.00007 0.00017 0.00091
In3 -0.00050 -0.00379 0.00087
In4 0.01001 0.00231 0.00113
In5 0.00147 0.00044 -0.00302
In6 -0.00037 0.00341 0.00113
In7 0.00058 0.00186 0.00514
In8 0.00234 0.00627 -0.08208
In9 0.00034 0.00011 0.00205
In10 0.00002 -0.00058 0.00054
In11 -0.00796 0.00535 0.01464
In12 0.00390 -0.01752 0.01245
In13 0.00101 -0.00666 -0.00255
In14 -0.00022 0.00238 0.00406
In15 0.00030 0.00012 0.00278
In16 -0.00030 0.00030 -0.00331

In8 moved by 0.00113 0.00077 -0.01494
Si1 0.00121 -0.00110 0.00198
Si2 -0.00085 0.00134 -0.00413
Si3 0.00049 -0.00060 -0.00200
Si4 -0.00111 0.00080 0.00005
Si5 0.00080 -0.00098 0.00122
Si6 -0.00103 0.00115 0.00025
Si7 0.00173 -0.00207 0.00108
Si8 -0.00128 0.00177 0.00379
Si9 0.00057 -0.00006 0.00087
Si10 0.00067 0.00043 0.00192
Si11 0.00049 -0.00135 0.00091
Si12 0.00139 -0.00106 -0.00247
Si13 0.00127 -0.00095 0.00204
Si14 -0.00166 0.00090 -0.00507
Si15 0.00146 -0.00185 -0.00189
Si16 -0.00062 0.00082 0.00040
Si17 -0.00032 -0.00004 0.00184
Si18 -0.00070 0.00153 0.00075
Si19 0.00149 -0.00066 0.00097
Si20 -0.00129 0.00028 0.00168
Si21 0.00046 -0.00037 0.00135
Si22 -0.00019 -0.00141 0.00115
Si23 -0.00046 0.00037 0.00059
Si24 0.01110 -0.00927 -0.04043
Ni1 -0.00020 0.00052 0.00001
Ni2 0.00108 -0.00056 0.00157
Ni3 -0.00033 0.00106 -0.00202
Ni4 0.00046 0.00046 -0.00124
Ni5 0.00066 -0.00016 -0.00106
Ni6 -0.00032 0.00000 0.00078
Ni7 -0.00075 -0.00027 0.00226
Ni8 -0.00170 -0.00309 -0.00653
Ni9 0.00048 -0.00034 0.00055
Ni10 0.00018 -0.00146 -0.00033
Ni11 0.00059 -0.00025 0.00470
Ni12 -0.00068 0.00124 -0.00105
Ni13 -0.00064 0.00014 0.00087
Ni14 0.00070 0.00056 0.00049
Ni15 -0.00011 0.00040 -0.00298
Ni16 0.00049 -0.00015 -0.00102
Ni17 0.00064 -0.00046 -0.00139
Ni18 -0.00076 -0.00026 0.00025
Ni19 -0.00020 -0.00022 -0.00023
Ni20 0.00012 0.00187 -0.00467
Ni21 -0.00071 0.00087 0.00071
Ni22 -0.00191 0.00044 0.00015
Ni23 0.00042 0.00124 -0.00462
Ni24 -0.00124 0.00036 -0.00139
In1 0.00053 -0.00056 0.00185
In2 0.00001 0.00013 0.00093
In3 0.00072 -0.00311 -0.00060
In4 -0.00995 -0.00583 -0.01088
In5 -0.00114 0.00233 0.00003
In6 0.00049 0.00255 0.00362
In7 0.00040 0.00205 0.00364
In8 -0.00189 -0.00569 0.07718
In9 0.00037 0.00011 0.00181
In10 0.00020 -0.00073 0.00056
In11 0.00498 -0.00617 -0.01462
In12 -0.00320 0.01691 -0.01505
In13 -0.00290 0.00430 -0.00264
In14 0.00111 0.00317 0.00315
In15 -0.00041 -0.00026 0.00166
In16 0.00081 0.00123 -0.00135

In9 moved by 0.01500 0.00000 0.00006
Si1 0.00156 -0.00114 0.00026
Si2 -0.00145 0.00175 -0.00438
Si3 0.00307 -0.00123 -0.00090
Si4 -0.00077 0.00150 0.00131
Si5 0.00182 -0.00240 0.00261
Si6 0.01598 0.00332 0.01203
Si7 0.00187 -0.00193 0.00111
Si8 -0.00120 0.00140 0.00331
Si9 0.00114 0.00065 0.00275
Si10 0.00073 0.00039 0.00196
Si11 0.00041 -0.00110 0.00143
Si12 0.00183 -0.00157 -0.00200
Si13 0.00100 -0.00102 0.00193
Si14 -0.00146 0.00134 -0.00435
Si15 0.00349 -0.00321 -0.00406
Si16 -0.00055 0.00037 -0.00039
Si17 0.00108 -0.00263 -0.01217
Si18 -0.00285 0.00131 -0.00138
Si19 0.00151 -0.00065 0.00114
Si20 -0.00187 0.00091 0.00257
Si21 -0.00017 -0.00106 0.00286
Si22 -0.00049 -0.00123 0.00126
Si23 -0.00035 0.00058 0.00008
Si24 -0.00037 -0.00058 -0.00440
Ni1 -0.00084 -0.00005 0.00055
Ni2 0.00036 -0.00202 0.00041
Ni3 -0.00007 0.00111 -0.00150
Ni4 0.00057 0.00052 0.00019
Ni5 0.00877 0.00554 -0.00878
Ni6 0.00074 -0.00025 -0.00051
Ni7 -0.00083 -0.00008 0.00192
Ni8 -0.00067 -0.00240 -0.00429
Ni9 0.00069 -0.00042 0.00024
Ni10 -0.00029 -0.00145 -0.00070
Ni11 0.00055 -0.00024 0.00339
Ni12 -0.00072 0.00129 -0.00066
Ni13 -0.00015 0.00099 0.00281
Ni14 -0.00012 -0.00141 0.00580
Ni15 -0.00008 0.00018 -0.00256
Ni16 0.00061 0.00008 -0.00022
Ni17 0.00096 0.00302 0.00141
Ni18 -0.00079 -0.00076 0.00301
Ni19 -0.00010 -0.00019 -0.00015
Ni20 -0.00013 0.00086 -0.00324
Ni21 -0.00046 0.00078 0.00074
Ni22 -0.00188 0.00008 -0.00093
Ni23 0.00074 0.00084 -0.00186
Ni24 -0.00142 0.00047 -0.00124
In1 0.00381 0.00809 0.00211
In2 0.04586 -0.00112 0.00841
In3 0.00011 -0.00349 0.00016
In4 -0.00003 -0.00179 -0.00493
In5 0.00011 0.00138 -0.00158
In6 0.00010 0.00301 0.00239
In7 0.00051 0.00195 0.00437
In8 0.00076 -0.00012 -0.00288
In9 -0.07674 0.00281 -0.00610
In10 -0.00244 -0.01267 0.00255
In11 -0.00141 -0.00059 -0.00034
In12 0.00024 0.00005 -0.00148
In13 -0.00095 -0.00122 -0.00267
In14 0.00037 0.00277 0.00362
In15 0.00003 -0.00008 0.00228
In16 0.00027 0.00075 -0.00233

In9 moved by -0.01500 0.00000 -0.00006
Si1 0.00047 -0.00074 0.00288
Si2 -0.00036 0.00087 -0.00345
Si3 -0.00206 0.00016 -0.00310
Si4 -0.00135 0.00005 -0.00145
Si5 -0.00016 0.00042 -0.00006
Si6 -0.01853 -0.00124 -0.01214
Si7 0.00165 -0.00222 0.00105
Si8 -0.00104 0.00160 0.00333
Si9 0.00112 0.00074 0.00263
Si10 0.00073 0.00062 0.00172
Si11 0.00055 -0.00105 0.00147
Si12 0.00182 -0.00150 -0.00191
Si13 0.00099 -0.00057 0.00166
Si14 -0.00164 0.00046 -0.00548
Si15 -0.00073 -0.00062 0.00034
Si16 -0.00059 0.00118 0.00082
Si17 -0.00138 0.00241 0.01553
Si18 0.00155 0.00167 0.00290
Si19 0.00116 -0.00077 0.00138
Si20 -0.00204 0.00095 0.00279
Si21 -0.00014 -0.00118 0.00284
Si22 -0.00044 -0.00126 0.00108
Si23 -0.00042 0.00027 -0.00001
Si24 -0.00044 -0.00054 -0.00451
Ni1 0.00042 0.00121 0.00003
Ni2 0.00168 0.00111 0.00248
Ni3 0.00023 0.00078 -0.00240
Ni4 0.00028 0.00023 -0.00119
Ni5 -0.00699 -0.00567 0.00604
Ni6 -0.00157 0.00035 0.00227
Ni7 -0.00078 -0.00003 0.00226
Ni8 -0.00073 -0.00228 -0.00427
Ni9 0.00037 -0.00044 0.00039
Ni10 0.00050 -0.00127 -0.00002
Ni11 0.00070 -0.00029 0.00323
Ni12 -0.00074 0.00140 -0.00042
Ni13 -0.00127 -0.00065 -0.00077
Ni14 0.00159 0.00257 -0.00442
Ni15 -0.00004 0.00000 -0.00293
Ni16 0.00044 -0.00013 -0.00003
Ni17 0.00036 -0.00370 -0.00381
Ni18 -0.00089 0.00043 -0.00219
Ni19 -0.00010 -0.00034 -0.00017
Ni20 -0.00029 0.00086 -0.00328
Ni21 -0.00090 0.00107 0.00020
Ni22 -0.00183 0.00054 0.00103
Ni23 0.00077 0.00062 -0.00189
Ni24 -0.00125 0.00038 -0.00109
In1 -0.00264 -0.00928 0.00164
In2 -0.04483 0.00158 -0.00576
In3 0.00012 -0.00342 0.00008
In4 -0.00016 -0.00182 -0.00492
In5 0.00011 0.00140 -0.00155
In6 0.00004 0.00294 0.00231
In7 0.00047 0.00196 0.00441
In8 0.00071 -0.00013 -0.00286
In9 0.07625 -0.00297 0.01001
In10 0.00258 0.01147 -0.00151
In11 -0.00130 -0.00056 -0.00044
In12 0.00029 0.00002 -0.00153
In13 -0.00092 -0.00120 -0.00268
In14 0.00051 0.00280 0.00359
In15 -0.00013 -0.00004 0.00218
In16 0.00024 0.00077 -0.00232

In9 moved by -0.00337 0.01462 -0.00001
Si1 0.00069 -0.00046 0.00290
Si2 -0.00050 0.00150 -0.00447
Si3 -0.00077 0.00173 -0.00310
Si4 -0.00145 0.00067 0.00055
Si5 -0.00072 -0.00030 -0.00009
Si6 -0.00065 -0.00108 0.00249
Si7 0.00176 -0.00189 0.00115
Si8 -0.00120 0.00136 0.00334
Si9 0.00120 0.00069 0.00271
Si10 0.00060 0.00050 0.00172
Si11 0.00058 -0.00102 0.00137
Si12 0.00182 -0.00148 -0.00193
Si13 0.00079 -0.00082 0.00164
Si14 -0.00100 0.00047 -0.00447
Si15 -0.00031 -0.00014 0.00032
Si16 0.00001 0.00128 -0.00117
Si17 -0.00292 0.00049 0.01565
Si18 -0.00223 0.01895 -0.01141
Si19 0.00146 -0.00058 0.00118
Si20 -0.00199 0.00103 0.00279
Si21 -0.00022 -0.00112 0.00281
Si22 -0.00041 -0.00128 0.00103
Si23 -0.00039 0.00036 0.00005
Si24 -0.00042 -0.00054 -0.00451
Ni1 0.00046 0.00132 -0.00159
Ni2 -0.00039 -0.00147 0.00248
Ni3 0.00014 0.00098 -0.00215
Ni4 0.00052 0.00048 -0.00040
Ni5 0.00390 0.00083 -0.00364
Ni6 -0.00097 0.00106 0.00227
Ni7 -0.00084 -0.00008 0.00230
Ni8 -0.00075 -0.00224 -0.00433
Ni9 0.00052 -0.00030 0.00040
Ni10 0.00010 -0.00173 -0.00005
Ni11 0.00063 -0.00033 0.00325
Ni12 -0.00065 0.00130 -0.00043
Ni13 -0.00118 -0.00059 0.00080
Ni14 -0.00106 -0.00084 -0.00445
Ni15 0.00014 -0.00001 -0.00320
Ni16 0.00066 0.00011 -0.00077
Ni17 0.00411 0.00818 0.00578
Ni18 -0.00141 -0.00022 -0.00217
Ni19 -0.00001 -0.00025 -0.00012
Ni20 -0.00022 0.00087 -0.00329
Ni21 -0.00087 0.00111 0.00021
Ni22 -0.00208 0.00024 0.00107
Ni23 0.00084 0.00073 -0.00192
Ni24 -0.00137 0.00042 -0.00106
In1 0.00831 0.00465 0.00166
In2 -0.01143 -0.00516 -0.00113
In3 0.00012 -0.00345 0.00006
In4 -0.00010 -0.00182 -0.00492
In5 0.00013 0.00140 -0.00156
In6 0.00008 0.00293 0.00234
In7 0.00047 0.00200 0.00442
In8 0.00070 -0.00009 -0.00287
In9 0.02037 -0.07218 0.00964
In10 -0.01117 0.04205 -0.00601
In11 -0.00134 -0.00057 -0.00041
In12 0.00027 0.00004 -0.00154
In13 -0.00092 -0.00122 -0.00265
In14 0.00049 0.00278 0.00358
In15 -0.00010 -0.00002 0.00214
In16 0.00021 0.00076 -0.00232

In9 moved by 0.00337 -0.01462 0.00001
Si1 0.00134 -0.00141 0.00024
Si2 -0.00130 0.00112 -0.00334
Si3 0.00173 -0.00287 -0.00090
Si4 -0.00068 0.00087 -0.00071
Si5 0.00239 -0.00166 0.00263
Si6 -0.00126 0.00340 -0.00184
Si7 0.00177 -0.00226 0.00102
Si8 -0.00104 0.00164 0.00330
Si9 0.00107 0.00070 0.00266
Si10 0.00086 0.00050 0.00196
Si11 0.00038 -0.00113 0.00153
Si12 0.00182 -0.00159 -0.00198
Si13 0.00119 -0.00078 0.00194
Si14 -0.00212 0.00135 -0.00538
Si15 0.00312 -0.00362 -0.00404
Si16 -0.00115 0.00026 0.00162
Si17 0.00252 -0.00086 -0.01228
Si18 0.00101 -0.01530 0.01220
Si19 0.00121 -0.00084 0.00133
Si20 -0.00192 0.00083 0.00257
Si21 -0.00010 -0.00112 0.00289
Si22 -0.00052 -0.00121 0.00131
Si23 -0.00038 0.00049 0.00002
Si24 -0.00039 -0.00057 -0.00440
Ni1 -0.00089 -0.00016 0.00212
Ni2 0.00242 0.00055 0.00041
Ni3 0.00002 0.00090 -0.00176
Ni4 0.00034 0.00027 -0.00058
Ni5 -0.00266 -0.00134 0.00167
Ni6 0.00013 -0.00098 -0.00051
Ni7 -0.00077 -0.00004 0.00187
Ni8 -0.00065 -0.00245 -0.00424
Ni9 0.00055 -0.00055 0.00023
Ni10 0.00011 -0.00099 -0.00067
Ni11 0.00063 -0.00019 0.00337
Ni12 -0.00081 0.00139 -0.00065
Ni13 -0.00024 0.00092 0.00130
Ni14 0.00244 0.00191 0.00583
Ni15 -0.00026 0.00020 -0.00229
Ni16 0.00038 -0.00015 0.00051
Ni17 -0.00304 -0.00945 -0.00895
Ni18 -0.00024 -0.00006 0.00299
Ni19 -0.00018 -0.00028 -0.00021
Ni20 -0.00020 0.00085 -0.00324
Ni21 -0.00050 0.00073 0.00073
Ni22 -0.00164 0.00037 -0.00097
Ni23 0.00067 0.00073 -0.00182
Ni24 -0.00130 0.00044 -0.00127
In1 -0.00711 -0.00583 0.00208
In2 0.01123 0.00550 0.00291
In3 0.00011 -0.00346 0.00018
In4 -0.00008 -0.00179 -0.00493
In5 0.00010 0.00138 -0.00157
In6 0.00007 0.00302 0.00236
In7 0.00051 0.00191 0.00436
In8 0.00077 -0.00017 -0.00288
In9 -0.01957 0.07367 -0.00573
In10 0.01147 -0.04447 0.00790
In11 -0.00138 -0.00057 -0.00037
In12 0.00026 0.00003 -0.00147
In13 -0.00095 -0.00120 -0.00270
In14 0.00039 0.00279 0.00363
In15 0.00000 -0.00010 0.00232
In16 0.00030 0.00075 -0.00234

In9 moved by -0.00113 -0.00077 0.01494
Si1 0.00024 -0.00041 0.00316
Si2 -0.00216 -0.00023 -0.00206
Si3 0.00228 -0.00212 0.00142
Si4 0.00009 0.00263 0.00285
Si5 0.00268 -0.00233 0.00199
Si6 0.01001 0.00554 0.00472
Si7 0.00185 -0.00228 0.00110
Si8 -0.00121 0.00160 0.00297
Si9 0.00115 0.00062 0.00260
Si10 0.00076 0.00052 0.00161
Si11 0.00062 -0.00120 0.00129
Si12 0.00173 -0.00156 -0.00194
Si13 0.00168 -0.00132 0.00270
Si14 -0.00043 0.00247 -0.00315
Si15 -0.00148 0.00025 0.00305
Si16 -0.00224 -0.00077 0.00340
Si17 -0.01791 0.01422 0.03665
Si18 -0.00194 -0.01216 0.00695
Si19 0.00150 -0.00070 0.00129
Si20 -0.00195 0.00093 0.00232
Si21 -0.00005 -0.00113 0.00281
Si22 -0.00058 -0.00122 0.00098
Si23 -0.00033 0.00033 -0.00018
Si24 -0.00027 -0.00058 -0.00439
Ni1 0.00079 0.00113 0.00167
Ni2 0.00229 -0.00115 0.00084
Ni3 0.00032 0.00083 -0.00200
Ni4 0.00029 0.00028 -0.00033
Ni5 -0.01130 -0.00556 0.01017
Ni6 -0.00085 0.00024 0.00394
Ni7 -0.00082 -0.00010 0.00289
Ni8 -0.00072 -0.00226 -0.00410
Ni9 0.00057 -0.00049 0.00137
Ni10 -0.00001 -0.00122 -0.00209
Ni11 0.00064 -0.00016 0.00326
Ni12 -0.00074 0.00136 -0.00050
Ni13 -0.00105 -0.00095 0.00212
Ni14 0.00585 -0.00324 0.03711
Ni15 0.00009 -0.00012 -0.00274
Ni16 0.00050 0.00012 0.00015
Ni17 0.00246 0.01073 0.00866
Ni18 0.00641 -0.00587 0.01433
Ni19 -0.00018 -0.00021 0.00006
Ni20 -0.00032 0.00088 -0.00302
Ni21 -0.00141 0.00155 -0.00050
Ni22 -0.00180 0.00025 0.00114
Ni23 0.00071 0.00080 -0.00185
Ni24 -0.00135 0.00039 -0.00111
In1 0.00011 -0.00175 0.00259
In2 0.00369 0.00016 0.00096
In3 0.00004 -0.00345 0.00009
In4 -0.00003 -0.00185 -0.00503
In5 0.00006 0.00141 -0.00161
In6 -0.00005 0.00295 0.00236
In7 0.00062 0.00190 0.00420
In8 0.00074 -0.00017 -0.00275
In9 -0.00114 0.00926 -0.14227
In10 0.00291 -0.00868 0.00116
In11 -0.00139 -0.00056 -0.00053
In12 0.00032 0.00000 -0.00158
In13 -0.00091 -0.00116 -0.00266
In14 0.00045 0.00283 0.00358
In15 -0.00010 -0.00001 0.00217
In16 0.00025 0.00080 -0.00230

In9 moved by 0.00113 0.00077 -0.01494
Si1 0.00180 -0.00148 -0.00003
Si2 0.00038 0.00289 -0.00580
Si3 -0.00130 0.00104 -0.00547
Si4 -0.00219 -0.00105 -0.00296
Si5 -0.00104 0.00038 0.00051
Si6 -0.01232 -0.00337 -0.00423
Si7 0.00169 -0.00188 0.00105
Si8 -0.00103 0.00140 0.00367
Si9 0.00112 0.00077 0.00278
Si10 0.00070 0.00048 0.00207
Si11 0.00035 -0.00095 0.00161
Si12 0.00192 -0.00151 -0.00198
Si13 0.00031 -0.00027 0.00091
Si14 -0.00271 -0.00068 -0.00673
Si15 0.00435 -0.00411 -0.00688
Si16 0.00107 0.00229 -0.00292
Si17 0.01658 -0.01368 -0.03139
Si18 0.00068 0.01572 -0.00566
Si19 0.00118 -0.00074 0.00122
Si20 -0.00196 0.00093 0.00305
Si21 -0.00027 -0.00110 0.00288
Si22 -0.00036 -0.00127 0.00136
Si23 -0.00044 0.00052 0.00025
Si24 -0.00054 -0.00054 -0.00452
Ni1 -0.00121 0.00004 -0.00109
Ni2 -0.00025 0.00023 0.00205
Ni3 -0.00016 0.00106 -0.00190
Ni4 0.00056 0.00047 -0.00064
Ni5 0.01327 0.00542 -0.01262
Ni6 -0.00003 -0.00012 -0.00222
Ni7 -0.00079 -0.00001 0.00128
Ni8 -0.00067 -0.00243 -0.00447
Ni9 0.00049 -0.00036 -0.00075
Ni10 0.00021 -0.00149 0.00136
Ni11 0.00062 -0.00036 0.00338
Ni12 -0.00073 0.00133 -0.00058
Ni13 -0.00036 0.00127 -0.00005
Ni14 -0.00503 0.00479 -0.03890
Ni15 -0.00022 0.00031 -0.00275
Ni16 0.00053 -0.00016 -0.00039
Ni17 -0.00130 -0.01194 -0.01135
Ni18 -0.00751 0.00514 -0.01232
Ni19 -0.00002 -0.00032 -0.00040
Ni20 -0.00010 0.00084 -0.00350
Ni21 0.00007 0.00028 0.00144
Ni22 -0.00191 0.00036 -0.00106
Ni23 0.00080 0.00066 -0.00189
Ni24 -0.00132 0.00047 -0.00121
In1 0.00106 0.00057 0.00115
In2 -0.00389 0.00013 0.00074
In3 0.00020 -0.00346 0.00016
In4 -0.00015 -0.00176 -0.00482
In5 0.00017 0.00137 -0.00152
In6 0.00019 0.00299 0.00233
In7 0.00036 0.00201 0.00458
In8 0.00073 -0.00008 -0.00299
In9 0.00254 -0.00996 0.14717
In10 -0.00266 0.00737 -0.00020
In11 -0.00133 -0.00059 -0.00025
In12 0.00021 0.00007 -0.00143
In13 -0.00096 -0.00126 -0.00268
In14 0.00042 0.00274 0.00363
In15 0.00000 -0.00011 0.00230
In16 0.00026 0.00072 -0.00236

In10 moved by 0.01500 0.00000 0.00006
Si1 0.00048 -0.00047 0.00107
Si2 -0.00030 0.00113 -0.00509
Si3 0.00070 0.00019 -0.00057
Si4 0.00145 0.00012 0.00104
Si5 0.01795 0.00124 0.01339
Si6 0.00003 -0.00032 0.00167
Si7 0.00165 -0.00212 0.00098
Si8 -0.00102 0.00163 0.00342
Si9 0.00118 0.00053 0.00277
Si10 0.00071 0.00048 0.00190
Si11 0.00046 -0.00117 0.00138
Si12 0.00181 -0.00144 -0.00196
Si13 0.00103 -0.00042 0.00230
Si14 -0.00156 0.00067 -0.00467
Si15 0.00142 -0.00224 -0.00239
Si16 0.00162 -0.00046 -0.00201
Si17 -0.00226 -0.00012 -0.00064
Si18 0.00074 -0.00100 -0.01365
Si19 0.00136 -0.00064 0.00110
Si20 -0.00177 0.00107 0.00264
Si21 -0.00020 -0.00119 0.00292
Si22 -0.00049 -0.00123 0.00118
Si23 -0.00032 0.00043 0.00006
Si24 -0.00038 -0.00042 -0.00432
Ni1 -0.00079 -0.00105 -0.00073
Ni2 0.00041 -0.00104 0.00145
Ni3 0.00021 0.00096 -0.00204
Ni4 -0.00001 0.00029 -0.00079
Ni5 0.00176 -0.00055 -0.00242
Ni6 0.00720 0.00562 -0.00599
Ni7 -0.00082 -0.00010 0.00223
Ni8 -0.00071 -0.00239 -0.00445
Ni9 0.00043 -0.00027 0.00064
Ni10 0.00027 -0.00122 0.00038
Ni11 0.00063 -0.00027 0.00338
Ni12 -0.00068 0.00132 -0.00056
Ni13 -0.00162 -0.00185 0.00575
Ni14 0.00115 0.00144 0.00229
Ni15 0.00018 -0.00005 -0.00247
Ni16 0.00050 -0.00034 -0.00114
Ni17 0.00077 -0.00082 0.00094
Ni18 -0.00057 0.00312 0.00303
Ni19 -0.00007 -0.00024 -0.00007
Ni20 -0.00028 0.00098 -0.00335
Ni21 -0.00071 0.00098 0.00066
Ni22 -0.00173 0.00039 -0.00003
Ni23 0.00068 0.00075 -0.00200
Ni24 -0.00133 0.00048 -0.00118
In1 0.04538 -0.00201 0.00848
In2 0.00322 0.00889 0.00109
In3 0.00013 -0.00341 0.00009
In4 -0.00009 -0.00184 -0.00492
In5 0.00014 0.00138 -0.00155
In6 0.00012 0.00294 0.00231
In7 0.00046 0.00199 0.00435
In8 0.00070 -0.00006 -0.00296
In9 -0.00212 -0.01216 0.00394
In10 -0.07566 0.00222 -0.00592
In11 -0.00137 -0.00059 -0.00035
In12 0.00026 0.00005 -0.00145
In13 -0.00092 -0.00126 -0.00265
In14 0.00047 0.00272 0.00364
In15 -0.00003 -0.00006 0.00219
In16 0.00020 0.00080 -0.00236

In10 moved by -0.01500 0.00000 -0.00006
Si1 0.00156 -0.00140 0.00210
Si2 -0.00150 0.00151 -0.00269
Si3 0.00027 -0.00130 -0.00345
Si4 -0.00362 0.00139 -0.00120
Si5 -0.01579 -0.00302 -0.01023
Si6 -0.00206 0.00260 -0.00116
Si7 0.00188 -0.00203 0.00118
Si8 -0.00123 0.00137 0.00323
Si9 0.00109 0.00086 0.00260
Si10 0.00076 0.00052 0.00178
Si11 0.00050 -0.00098 0.00152
Si12 0.00184 -0.00163 -0.00195
Si13 0.00094 -0.00117 0.00129
Si14 -0.00156 0.00114 -0.00515
Si15 0.00138 -0.00156 -0.00135
Si16 -0.00272 0.00204 0.00241
Si17 0.00188 0.00000 0.00383
Si18 -0.00214 0.00409 0.01499
Si19 0.00132 -0.00079 0.00141
Si20 -0.00214 0.00079 0.00272
Si21 -0.00012 -0.00106 0.00278
Si22 -0.00045 -0.00126 0.00115
Si23 -0.00045 0.00041 0.00001
Si24 -0.00043 -0.00069 -0.00459
Ni1 0.00037 0.00221 0.00124
Ni2 0.00164 0.00014 0.00137
Ni3 -0.00004 0.00093 -0.00187
Ni4 0.00087 0.00046 -0.00022
Ni5 -0.00047 0.00009 0.00037
Ni6 -0.00851 -0.00586 0.00844
Ni7 -0.00080 -0.00001 0.00193
Ni8 -0.00069 -0.00229 -0.00411
Ni9 0.00064 -0.00058 -0.00001
Ni10 -0.00005 -0.00150 -0.00110
Ni11 0.00063 -0.00025 0.00325
Ni12 -0.00078 0.00136 -0.00052
Ni13 0.00010 0.00216 -0.00389
Ni14 0.00020 -0.00031 -0.00107
Ni15 -0.00031 0.00023 -0.00303
Ni16 0.00053 0.00030 0.00087
Ni17 0.00055 0.00007 -0.00339
Ni18 -0.00111 -0.00352 -0.00228
Ni19 -0.00012 -0.00029 -0.00026
Ni20 -0.00015 0.00074 -0.00318
Ni21 -0.00065 0.00086 0.00028
Ni22 -0.00198 0.00022 0.00011
Ni23 0.00084 0.00071 -0.00175
Ni24 -0.00135 0.00038 -0.00115
In1 -0.04531 0.00067 -0.00556
In2 -0.00330 -0.00857 0.00073
In3 0.00010 -0.00350 0.00016
In4 -0.00009 -0.00177 -0.00493
In5 0.00009 0.00141 -0.00159
In6 0.00003 0.00301 0.00238
In7 0.00052 0.00192 0.00443
In8 0.00077 -0.00019 -0.00278
In9 0.00290 0.01228 -0.00002
In10 0.07709 -0.00315 0.00699
In11 -0.00135 -0.00056 -0.00043
In12 0.00027 0.00002 -0.00156
In13 -0.00095 -0.00116 -0.00269
In14 0.00040 0.00285 0.00357
In15 -0.00006 -0.00006 0.00227
In16 0.00031 0.00071 -0.00229

In10 moved by -0.00337 0.01462 -0.00001
Si1 0.00133 -0.00076 0.00094
Si2 -0.00119 0.00178 -0.00263
Si3 0.00013 -0.00059 -0.00142
Si4 -0.00216 0.00313 -0.00111
Si5 0.00116 -0.00315 0.00343
Si6 -0.00258 0.00188 -0.00105
Si7 0.00172 -0.00218 0.00110
Si8 -0.00112 0.00170 0.00338
Si9 0.00096 0.00067 0.00254
Si10 0.00082 0.00043 0.00185
Si11 0.00043 -0.00105 0.00149
Si12 0.00182 -0.00161 -0.00203
Si13 0.00149 -0.00132 0.00213
Si14 -0.00174 0.00081 -0.00512
Si15 0.00199 -0.00142 -0.00332
Si16 -0.00234 0.00245 0.00233
Si17 -0.00206 0.01663 -0.00942
Si18 -0.00354 0.00235 0.01524
Si19 0.00136 -0.00064 0.00139
Si20 -0.00174 0.00110 0.00258
Si21 -0.00010 -0.00113 0.00278
Si22 -0.00051 -0.00124 0.00112
Si23 -0.00039 0.00046 0.00001
Si24 -0.00026 -0.00059 -0.00446
Ni1 -0.00144 -0.00041 0.00130
Ni2 0.00171 0.00033 -0.00034
Ni3 0.00011 0.00100 -0.00180
Ni4 0.00043 -0.00005 -0.00023
Ni5 0.00006 0.00074 0.00018
Ni6 0.00281 0.00113 -0.00189
Ni7 -0.00084 -0.00004 0.00196
Ni8 -0.00073 -0.00247 -0.00402
Ni9 0.00060 -0.00043 0.00019
Ni10 0.00018 -0.00125 -0.00034
Ni11 0.00067 -0.00021 0.00332
Ni12 -0.00081 0.00141 -0.00053
Ni13 -0.00232 -0.00104 -0.00368
Ni14 0.00031 -0.00023 0.00059
Ni15 -0.00033 0.00032 -0.00300
Ni16 0.00030 0.00004 0.00080
Ni17 0.00024 -0.00036 -0.00349
Ni18 0.00280 0.00972 0.00810
Ni19 -0.00009 -0.00027 -0.00025
Ni20 -0.00015 0.00084 -0.00324
Ni21 -0.00049 0.00080 0.00007
Ni22 -0.00179 0.00055 -0.00068
Ni23 0.00063 0.00075 -0.00172
Ni24 -0.00128 0.00042 -0.00117
In1 -0.01071 -0.00603 0.00000
In2 0.00763 0.00541 0.00073
In3 0.00012 -0.00348 0.00013
In4 -0.00008 -0.00178 -0.00496
In5 0.00009 0.00142 -0.00159
In6 0.00002 0.00302 0.00238
In7 0.00051 0.00193 0.00441
In8 0.00077 -0.00013 -0.00278
In9 -0.01086 0.04396 -0.00555
In10 0.01981 -0.07500 0.00635
In11 -0.00137 -0.00058 -0.00041
In12 0.00026 0.00001 -0.00152
In13 -0.00088 -0.00119 -0.00269
In14 0.00038 0.00279 0.00360
In15 -0.00001 -0.00007 0.00232
In16 0.00026 0.00074 -0.00232

In10 moved by 0.00337 -0.01462 0.00001
Si1 0.00069 -0.00110 0.00222
Si2 -0.00061 0.00085 -0.00516
Si3 0.00085 -0.00052 -0.00258
Si4 0.00004 -0.00155 0.00095
Si5 0.00038 0.00114 -0.00101
Si6 0.00053 0.00038 0.00156
Si7 0.00181 -0.00197 0.00106
Si8 -0.00112 0.00130 0.00326
Si9 0.00131 0.00072 0.00283
Si10 0.00065 0.00057 0.00183
Si11 0.00053 -0.00110 0.00141
Si12 0.00182 -0.00145 -0.00188
Si13 0.00050 -0.00029 0.00147
Si14 -0.00137 0.00100 -0.00471
Si15 0.00081 -0.00236 -0.00044
Si16 0.00119 -0.00093 -0.00192
Si17 0.00159 -0.01741 0.01334
Si18 0.00226 0.00089 -0.01391
Si19 0.00132 -0.00079 0.00112
Si20 -0.00218 0.00076 0.00279
Si21 -0.00022 -0.00111 0.00292
Si22 -0.00043 -0.00125 0.00121
Si23 -0.00039 0.00038 0.00007
Si24 -0.00055 -0.00052 -0.00445
Ni1 0.00103 0.00159 -0.00079
Ni2 0.00034 -0.00123 0.00321
Ni3 0.00006 0.00089 -0.00211
Ni4 0.00042 0.00080 -0.00078
Ni5 0.00125 -0.00118 -0.00223
Ni6 -0.00360 -0.00098 0.00356
Ni7 -0.00078 -0.00008 0.00221
Ni8 -0.00067 -0.00221 -0.00454
Ni9 0.00046 -0.00042 0.00044
Ni10 0.00003 -0.00147 -0.00041
Ni11 0.00059 -0.00032 0.00331
Ni12 -0.00066 0.00128 -0.00055
Ni13 0.00088 0.00145 0.00553
Ni14 0.00105 0.00138 0.00056
Ni15 0.00021 -0.00013 -0.00249
Ni16 0.00074 -0.00008 -0.00107
Ni17 0.00105 -0.00044 0.00104
Ni18 -0.00423 -0.00950 -0.00652
Ni19 -0.00010 -0.00026 -0.00008
Ni20 -0.00028 0.00088 -0.00328
Ni21 -0.00087 0.00104 0.00087
Ni22 -0.00192 0.00006 0.00078
Ni23 0.00088 0.00070 -0.00202
Ni24 -0.00139 0.00044 -0.00116
In1 0.01199 0.00481 0.00378
In2 -0.00772 -0.00510 0.00109
In3 0.00011 -0.00343 0.00011
In4 -0.00010 -0.00183 -0.00490
In5 0.00014 0.00137 -0.00154
In6 0.00012 0.00293 0.00232
In7 0.00048 0.00199 0.00437
In8 0.00070 -0.00012 -0.00296
In9 0.01148 -0.04263 0.00863
In10 -0.01969 0.07238 -0.00530
In11 -0.00135 -0.00057 -0.00037
In12 0.00027 0.00006 -0.00149
In13 -0.00098 -0.00123 -0.00265
In14 0.00049 0.00277 0.00361
In15 -0.00009 -0.00005 0.00214
In16 0.00025 0.00077 -0.00234

In10 moved by -0.00113 -0.00077 0.01494
Si1 -0.00025 -0.00259 0.00351
Si2 -0.00168 0.00189 -0.00245
Si3 0.00164 0.00126 0.00075
Si4 0.00072 -0.00080 0.00350
Si5 0.01186 0.00336 0.00570
Si6 0.00085 -0.00027 0.00138
Si7 0.00164 -0.00200 0.00090
Si8 -0.00122 0.00125 0.00301
Si9 0.00097 0.00065 0.00209
Si10 0.00073 0.00046 0.00189
Si11 0.00046 -0.00109 0.00144
Si12 0.00167 -0.00158 -0.00190
Si13 0.00225 0.00081 0.00331
Si14 -0.00095 0.00036 -0.00414
Si15 -0.00021 -0.00350 0.00117
Si16 -0.00358 0.00293 0.00530
Si17 -0.00160 -0.01404 0.00801
Si18 -0.01780 0.01542 0.03488
Si19 0.00135 -0.00072 0.00104
Si20 -0.00176 0.00088 0.00253
Si21 -0.00003 -0.00103 0.00256
Si22 -0.00043 -0.00121 0.00112
Si23 -0.00025 0.00046 0.00018
Si24 -0.00012 -0.00072 -0.00431
Ni1 0.00115 -0.00002 -0.00030
Ni2 0.00210 0.00006 0.00289
Ni3 0.00011 0.00079 -0.00094
Ni4 0.00015 0.00077 -0.00210
Ni5 0.00020 0.00004 0.00209
Ni6 -0.01290 -0.00560 0.01247
Ni7 -0.00080 0.00006 0.00211
Ni8 -0.00068 -0.00234 -0.00348
Ni9 0.00081 -0.00041 0.00029
Ni10 -0.00001 -0.00153 -0.00038
Ni11 0.00058 -0.00032 0.00334
Ni12 -0.00081 0.00133 -0.00052
Ni13 0.00480 -0.00388 0.04064
Ni14 0.00039 -0.00058 0.00162
Ni15 -0.00046 0.00057 -0.00375
Ni16 0.00067 -0.00008 0.00111
Ni17 0.00671 -0.00521 0.01010
Ni18 0.00095 0.01179 0.01059
Ni19 -0.00026 -0.00024 -0.00012
Ni20 -0.00026 0.00090 -0.00290
Ni21 -0.00064 0.00066 0.00043
Ni22 -0.00172 0.00043 0.00027
Ni23 0.00080 0.00084 -0.00197
Ni24 -0.00135 0.00049 -0.00113
In1 0.00415 -0.00061 0.00202
In2 -0.00051 -0.00101 0.00144
In3 0.00014 -0.00341 0.00008
In4 -0.00017 -0.00177 -0.00493
In5 0.00014 0.00136 -0.00144
In6 0.00017 0.00291 0.00226
In7 0.00039 0.00196 0.00429
In8 0.00063 -0.00017 -0.00288
In9 0.00316 -0.00775 0.00270
In10 -0.00051 0.00795 -0.14440
In11 -0.00130 -0.00059 -0.00043
In12 0.00021 0.00003 -0.00161
In13 -0.00091 -0.00113 -0.00252
In14 0.00046 0.00278 0.00355
In15 -0.00005 -0.00004 0.00230
In16 0.00017 0.00080 -0.00229

In10 moved by 0.00113 0.00077 -0.01494
Si1 0.00226 0.00070 -0.00030
Si2 -0.00014 0.00075 -0.00532
Si3 -0.00069 -0.00240 -0.00480
Si4 -0.00285 0.00231 -0.00361
Si5 -0.00994 -0.00521 -0.00312
Si6 -0.00287 0.00253 -0.00083
Si7 0.00190 -0.00215 0.00126
Si8 -0.00103 0.00175 0.00364
Si9 0.00130 0.00074 0.00327
Si10 0.00074 0.00054 0.00179
Si11 0.00051 -0.00106 0.00147
Si12 0.00198 -0.00149 -0.00201
Si13 -0.00025 -0.00238 0.00032
Si14 -0.00217 0.00145 -0.00572
Si15 0.00303 -0.00027 -0.00497
Si16 0.00237 -0.00131 -0.00479
Si17 0.00117 0.01334 -0.00458
Si18 0.01745 -0.01312 -0.03549
Si19 0.00133 -0.00071 0.00148
Si20 -0.00215 0.00098 0.00284
Si21 -0.00029 -0.00121 0.00313
Si22 -0.00051 -0.00128 0.00122
Si23 -0.00053 0.00038 -0.00011
Si24 -0.00069 -0.00040 -0.00460
Ni1 -0.00156 0.00120 0.00082
Ni2 -0.00006 -0.00096 -0.00006
Ni3 0.00006 0.00109 -0.00296
Ni4 0.00072 -0.00002 0.00111
Ni5 0.00114 -0.00051 -0.00411
Ni6 0.01140 0.00538 -0.01031
Ni7 -0.00082 -0.00017 0.00205
Ni8 -0.00072 -0.00234 -0.00509
Ni9 0.00026 -0.00044 0.00033
Ni10 0.00021 -0.00119 -0.00037
Ni11 0.00067 -0.00020 0.00329
Ni12 -0.00065 0.00136 -0.00055
Ni13 -0.00568 0.00382 -0.03560
Ni14 0.00097 0.00174 -0.00045
Ni15 0.00032 -0.00037 -0.00174
Ni16 0.00036 0.00004 -0.00136
Ni17 -0.00592 0.00483 -0.01363
Ni18 -0.00246 -0.01165 -0.00954
Ni19 0.00007 -0.00029 -0.00021
Ni20 -0.00016 0.00082 -0.00361
Ni21 -0.00072 0.00118 0.00051
Ni22 -0.00199 0.00018 -0.00019
Ni23 0.00071 0.00061 -0.00178
Ni24 -0.00133 0.00038 -0.00120
In1 -0.00285 -0.00054 0.00183
In2 0.00044 0.00132 0.00039
In3 0.00010 -0.00350 0.00016
In4 -0.00001 -0.00184 -0.00492
In5 0.00009 0.00143 -0.00169
In6 -0.00002 0.00303 0.00243
In7 0.00060 0.00195 0.00449
In8 0.00083 -0.00008 -0.00286
In9 -0.00250 0.00797 0.00131
In10 -0.00003 -0.00831 0.14443
In11 -0.00142 -0.00056 -0.00035
In12 0.00032 0.00004 -0.00140
In13 -0.00096 -0.00129 -0.00282
In14 0.00041 0.00278 0.00365
In15 -0.00005 -0.00008 0.00217
In16 0.00034 0.00071 -0.00237

In11 moved by 0.01500 0.00000 0.00006
Si1 0.00101 -0.00094 0.00151
Si2 -0.00100 0.00142 -0.00388
Si3 0.00054 -0.00059 -0.00201
Si4 -0.00100 0.00077 -0.00011
Si5 0.00090 -0.00095 0.00124
Si6 -0.00100 0.00114 0.00027
Si7 0.00203 -0.00221 0.00102
Si8 -0.00124 0.00157 0.00352
Si9 0.00120 0.00042 0.00258
Si10 0.00096 0.00048 0.00147
Si11 -0.00014 -0.00086 0.00109
Si12 0.00152 -0.00113 -0.00143
Si13 0.00099 -0.00084 0.00180
Si14 -0.00151 0.00092 -0.00497
Si15 0.00139 -0.00191 -0.00182
Si16 -0.00064 0.00076 0.00008
Si17 -0.00026 -0.00008 0.00156
Si18 -0.00063 0.00160 0.00056
Si19 0.00126 -0.00068 0.00160
Si20 -0.00184 0.00095 0.00284
Si21 0.00000 -0.00101 0.00251
Si22 -0.00047 -0.00132 0.00121
Si23 -0.00075 0.00046 0.00080
Si24 -0.00051 -0.00073 -0.00433
Ni1 -0.00026 0.00059 0.00026
Ni2 0.00107 -0.00048 0.00135
Ni3 0.00004 0.00093 -0.00177
Ni4 0.00025 0.00043 -0.00072
Ni5 0.00072 -0.00033 -0.00101
Ni6 -0.00045 0.00001 0.00092
Ni7 -0.00089 0.00020 0.00137
Ni8 -0.00080 -0.00256 -0.00362
Ni9 0.00048 -0.00036 0.00039
Ni10 0.00003 -0.00141 -0.00051
Ni11 0.00154 0.00047 0.00158
Ni12 -0.00108 0.00177 -0.00019
Ni13 -0.00077 0.00017 0.00104
Ni14 0.00068 0.00056 0.00072
Ni15 0.00008 0.00001 -0.00278
Ni16 0.00061 0.00003 -0.00006
Ni17 0.00058 -0.00040 -0.00114
Ni18 -0.00081 -0.00009 0.00037
Ni19 -0.00018 -0.00041 -0.00054
Ni20 -0.00012 0.00088 -0.00270
Ni21 -0.00071 0.00092 0.00033
Ni22 -0.00191 0.00040 0.00001
Ni23 0.00105 0.00088 -0.00187
Ni24 -0.00091 0.00031 -0.00113
In1 0.00056 -0.00057 0.00181
In2 0.00001 0.00014 0.00093
In3 0.00330 0.00537 0.00011
In4 0.03441 -0.00295 -0.00142
In5 0.00048 0.00149 -0.00003
In6 0.00244 -0.00565 0.01285
In7 0.00051 0.00263 0.00381
In8 -0.00115 -0.00231 -0.00956
In9 0.00029 0.00012 0.00190
In10 0.00010 -0.00066 0.00061
In11 -0.04062 0.00746 -0.00751
In12 -0.00215 -0.00784 -0.00292
In13 -0.00121 -0.00095 -0.00206
In14 0.00314 0.00256 0.00235
In15 -0.00042 0.00141 0.00420
In16 0.00129 0.00003 -0.00246

In11 moved by -0.01500 0.00000 -0.00006
Si1 0.00101 -0.00093 0.00166
Si2 -0.00079 0.00121 -0.00393
Si3 0.00044 -0.00052 -0.00199
Si4 -0.00114 0.00078 -0.00004
Si5 0.00074 -0.00099 0.00127
Si6 -0.00102 0.00111 0.00028
Si7 0.00150 -0.00194 0.00114
Si8 -0.00100 0.00143 0.00312
Si9 0.00108 0.00098 0.00279
Si10 0.00051 0.00054 0.00221
Si11 0.00111 -0.00130 0.00183
Si12 0.00214 -0.00194 -0.00249
Si13 0.00099 -0.00075 0.00179
Si14 -0.00160 0.00088 -0.00487
Si15 0.00141 -0.00189 -0.00192
Si16 -0.00050 0.00080 0.00035
Si17 -0.00016 -0.00016 0.00172
Si18 -0.00063 0.00150 0.00087
Si19 0.00142 -0.00075 0.00091
Si20 -0.00207 0.00091 0.00253
Si21 -0.00032 -0.00124 0.00320
Si22 -0.00046 -0.00117 0.00113
Si23 -0.00003 0.00040 -0.00075
Si24 -0.00031 -0.00038 -0.00457
Ni1 -0.00015 0.00058 0.00025
Ni2 0.00096 -0.00043 0.00155
Ni3 0.00013 0.00095 -0.00214
Ni4 0.00060 0.00032 -0.00029
Ni5 0.00058 -0.00012 -0.00097
Ni6 -0.00039 0.00008 0.00077
Ni7 -0.00072 -0.00031 0.00281
Ni8 -0.00059 -0.00212 -0.00496
Ni9 0.00059 -0.00049 0.00025
Ni10 0.00018 -0.00131 -0.00022
Ni11 -0.00027 -0.00099 0.00504
Ni12 -0.00037 0.00092 -0.00089
Ni13 -0.00066 0.00014 0.00098
Ni14 0.00068 0.00060 0.00051
Ni15 -0.00019 0.00018 -0.00272
Ni16 0.00043 -0.00007 -0.00020
Ni17 0.00069 -0.00035 -0.00128
Ni18 -0.00082 -0.00024 0.00042
Ni19 0.00000 -0.00013 0.00021
Ni20 -0.00030 0.00084 -0.00382
Ni21 -0.00066 0.00093 0.00062
Ni22 -0.00180 0.00021 0.00009
Ni23 0.00046 0.00057 -0.00188
Ni24 -0.00177 0.00054 -0.00120
In1 0.00060 -0.00060 0.00191
In2 -0.00007 0.00015 0.00092
In3 -0.00311 -0.01244 0.00014
In4 -0.03478 -0.00068 -0.00919
In5 -0.00024 0.00131 -0.00308
In6 -0.00236 0.01148 -0.00801
In7 0.00049 0.00127 0.00497
In8 0.00260 0.00206 0.00382
In9 0.00041 0.00010 0.00197
In10 0.00012 -0.00065 0.00049
In11 0.03815 -0.00810 0.00723
In12 0.00269 0.00766 -0.00004
In13 -0.00067 -0.00148 -0.00328
In14 -0.00226 0.00305 0.00496
In15 0.00032 -0.00154 0.00023
In16 -0.00079 0.00148 -0.00219

In11 moved by -0.00337 0.01462 -0.00001
Si1 0.00100 -0.00097 0.00164
Si2 -0.00087 0.00129 -0.00398
Si3 0.00042 -0.00055 -0.00199
Si4 -0.00108 0.00079 -0.00004
Si5 0.00082 -0.00098 0.00128
Si6 -0.00099 0.00112 0.00033
Si7 0.00165 -0.00210 0.00109
Si8 -0.00106 0.00155 0.00329
Si9 0.00171 0.00095 0.00270
Si10 0.00083 0.00040 0.00189
Si11 0.00107 -0.00080 0.00157
Si12 0.00286 -0.00188 -0.00228
Si13 0.00111 -0.00085 0.00181
Si14 -0.00164 0.00093 -0.00496
Si15 0.00144 -0.00189 -0.00191
Si16 -0.00057 0.00076 0.00031
Si17 -0.00018 -0.00008 0.00172
Si18 -0.00056 0.00149 0.00085
Si19 0.00151 -0.00078 0.00099
Si20 -0.00228 0.00101 0.00255
Si21 -0.00059 -0.00150 0.00291
Si22 -0.00059 -0.00117 0.00108
Si23 -0.00027 0.00048 -0.00075
Si24 -0.00136 -0.00025 -0.00353
Ni1 -0.00018 0.00059 0.00034
Ni2 0.00099 -0.00043 0.00139
Ni3 0.00009 0.00084 -0.00184
Ni4 0.00038 0.00048 -0.00058
Ni5 0.00058 -0.00020 -0.00101
Ni6 -0.00040 0.00004 0.00075
Ni7 -0.00057 -0.00061 0.00257
Ni8 -0.00073 -0.00235 -0.00460
Ni9 0.00044 -0.00039 0.00024
Ni10 0.00032 -0.00146 -0.00031
Ni11 0.00000 0.00023 0.00536
Ni12 -0.00040 0.00054 -0.00133
Ni13 -0.00073 0.00016 0.00107
Ni14 0.00060 0.00065 0.00042
Ni15 0.00003 0.00021 -0.00269
Ni16 0.00041 0.00000 -0.00055
Ni17 0.00066 -0.00035 -0.00130
Ni18 -0.00077 -0.00018 0.00029
Ni19 -0.00003 -0.00031 -0.00031
Ni20 -0.00003 0.00065 -0.00427
Ni21 -0.00077 0.00095 0.00065
Ni22 -0.00179 0.00033 0.00019
Ni23 0.00068 0.00066 -0.00164
Ni24 -0.00130 0.00062 -0.00122
In1 0.00062 -0.00061 0.00191
In2 -0.00002 0.00018 0.00092
In3 0.00653 0.00330 0.00091
In4 -0.00945 -0.00626 -0.00639
In5 -0.00006 0.00171 -0.00221
In6 -0.00847 0.01324 -0.01647
In7 0.00083 0.00152 0.00482
In8 0.00190 -0.00165 0.00421
In9 0.00035 0.00010 0.00195
In10 0.00009 -0.00066 0.00053
In11 0.01486 -0.05206 0.01698
In12 -0.00615 0.04143 -0.00736
In13 -0.00111 -0.00111 -0.00437
In14 0.00074 0.00293 0.00490
In15 -0.00061 -0.00076 0.00356
In16 0.00008 0.00109 -0.00208

In11 moved by 0.00337 -0.01462 0.00001
Si1 0.00102 -0.00090 0.00153
Si2 -0.00092 0.00133 -0.00383
Si3 0.00056 -0.00056 -0.00202
Si4 -0.00106 0.00076 -0.00011
Si5 0.00083 -0.00096 0.00123
Si6 -0.00102 0.00113 0.00022
Si7 0.00188 -0.00205 0.00106
Si8 -0.00118 0.00145 0.00336
Si9 0.00055 0.00044 0.00268
Si10 0.00063 0.00061 0.00179
Si11 -0.00010 -0.00135 0.00133
Si12 0.00078 -0.00120 -0.00164
Si13 0.00087 -0.00074 0.00179
Si14 -0.00147 0.00088 -0.00488
Si15 0.00136 -0.00192 -0.00184
Si16 -0.00057 0.00080 0.00012
Si17 -0.00025 -0.00016 0.00156
Si18 -0.00070 0.00161 0.00058
Si19 0.00117 -0.00064 0.00151
Si20 -0.00164 0.00086 0.00283
Si21 0.00027 -0.00074 0.00279
Si22 -0.00034 -0.00132 0.00125
Si23 -0.00051 0.00038 0.00080
Si24 0.00056 -0.00087 -0.00540
Ni1 -0.00023 0.00058 0.00017
Ni2 0.00104 -0.00048 0.00150
Ni3 0.00007 0.00105 -0.00208
Ni4 0.00048 0.00027 -0.00042
Ni5 0.00072 -0.00024 -0.00098
Ni6 -0.00044 0.00005 0.00094
Ni7 -0.00103 0.00048 0.00160
Ni8 -0.00066 -0.00233 -0.00396
Ni9 0.00063 -0.00047 0.00039
Ni10 -0.00011 -0.00125 -0.00042
Ni11 0.00124 -0.00075 0.00135
Ni12 -0.00107 0.00214 0.00022
Ni13 -0.00069 0.00016 0.00094
Ni14 0.00076 0.00051 0.00081
Ni15 -0.00015 -0.00002 -0.00280
Ni16 0.00063 -0.00004 0.00028
Ni17 0.00060 -0.00039 -0.00112
Ni18 -0.00086 -0.00016 0.00050
Ni19 -0.00016 -0.00021 -0.00001
Ni20 -0.00040 0.00106 -0.00226
Ni21 -0.00060 0.00089 0.00031
Ni22 -0.00192 0.00028 -0.00009
Ni23 0.00082 0.00079 -0.00209
Ni24 -0.00137 0.00024 -0.00111
In1 0.00054 -0.00056 0.00181
In2 -0.00004 0.00013 0.00092
In3 -0.00652 -0.01038 -0.00068
In4 0.00929 0.00264 -0.00345
In5 0.00030 0.00107 -0.00093
In6 0.00891 -0.00755 0.02183
In7 0.00015 0.00239 0.00396
In8 -0.00044 0.00141 -0.00997
In9 0.00035 0.00011 0.00191
In10 0.00012 -0.00065 0.00058
In11 -0.01787 0.05021 -0.01768
In12 0.00687 -0.04018 0.00364
In13 -0.00077 -0.00131 -0.00094
In14 0.00013 0.00261 0.00234
In15 0.00052 0.00062 0.00089
In16 0.00042 0.00044 -0.00258

In11 moved by -0.00113 -0.00077 0.01494
Si1 0.00103 -0.00096 0.00153
Si2 -0.00084 0.00128 -0.00419
Si3 0.00046 -0.00049 -0.00204
Si4 -0.00110 0.00081 -0.00020
Si5 0.00080 -0.00100 0.00145
Si6 -0.00100 0.00110 0.00027
Si7 0.00181 -0.00220 0.00115
Si8 -0.00099 0.00139 0.00328
Si9 0.00110 0.00079 0.00269
Si10 0.00075 0.00058 0.00245
Si11 0.00116 -0.00171 0.00134
Si12 0.00171 -0.00149 -0.00209
Si13 0.00115 -0.00087 0.00176
Si14 -0.00158 0.00086 -0.00510
Si15 0.00146 -0.00189 -0.00191
Si16 -0.00058 0.00075 0.00016
Si17 -0.00021 -0.00008 0.00183
Si18 -0.00073 0.00155 0.00080
Si19 0.00142 -0.00073 0.00110
Si20 -0.00224 0.00111 0.00325
Si21 -0.00020 -0.00094 0.00307
Si22 -0.00074 -0.00109 0.00180
Si23 -0.00032 0.00023 -0.00007
Si24 0.00019 -0.00135 -0.00505
Ni1 -0.00027 0.00062 0.00027
Ni2 0.00091 -0.00048 0.00164
Ni3 0.00005 0.00099 -0.00193
Ni4 0.00053 0.00036 -0.00069
Ni5 0.00070 -0.00024 -0.00099
Ni6 -0.00034 0.00001 0.00069
Ni7 -0.00080 -0.00053 0.00155
Ni8 -0.00028 -0.00240 -0.00467
Ni9 0.00044 -0.00044 0.00014
Ni10 0.00024 -0.00148 -0.00019
Ni11 0.00061 0.00047 0.00445
Ni12 -0.00067 0.00077 -0.00141
Ni13 -0.00069 0.00020 0.00100
Ni14 0.00063 0.00069 0.00049
Ni15 -0.00008 0.00014 -0.00259
Ni16 0.00049 -0.00010 -0.00042
Ni17 0.00064 -0.00044 -0.00119
Ni18 -0.00088 -0.00016 0.00055
Ni19 -0.00018 0.00016 -0.00139
Ni20 -0.00007 0.00024 -0.00337
Ni21 -0.00078 0.00103 0.00059
Ni22 -0.00177 0.00021 0.00020
Ni23 0.00095 0.00086 -0.00215
Ni24 -0.00110 0.00047 -0.00165
In1 0.00061 -0.00063 0.00179
In2 -0.00008 0.00015 0.00087
In3 -0.00033 -0.00382 -0.00040
In4 -0.00393 -0.00294 -0.00593
In5 0.00126 0.00169 -0.00129
In6 0.00982 -0.01292 0.01863
In7 -0.00047 0.00165 0.00484
In8 -0.00196 0.00461 0.01160
In9 0.00041 0.00010 0.00180
In10 0.00015 -0.00067 0.00051
In11 -0.00635 0.01780 -0.03421
In12 0.00045 -0.00755 -0.00294
In13 -0.00115 -0.00252 -0.00175
In14 0.00117 0.00364 0.00441
In15 -0.00093 0.00409 0.00773
In16 0.00055 0.00071 -0.00184

In11 moved by 0.00113 0.00077 -0.01494
Si1 0.00099 -0.00091 0.00164
Si2 -0.00096 0.00135 -0.00363
Si3 0.00052 -0.00062 -0.00196
Si4 -0.00104 0.00074 0.00005
Si5 0.00084 -0.00095 0.00106
Si6 -0.00103 0.00115 0.00028
Si7 0.00172 -0.00195 0.00101
Si8 -0.00125 0.00161 0.00337
Si9 0.00117 0.00060 0.00268
Si10 0.00073 0.00042 0.00124
Si11 -0.00017 -0.00045 0.00155
Si12 0.00194 -0.00158 -0.00181
Si13 0.00083 -0.00072 0.00183
Si14 -0.00153 0.00094 -0.00474
Si15 0.00134 -0.00192 -0.00183
Si16 -0.00056 0.00081 0.00027
Si17 -0.00021 -0.00016 0.00145
Si18 -0.00054 0.00155 0.00063
Si19 0.00126 -0.00070 0.00141
Si20 -0.00167 0.00075 0.00211
Si21 -0.00011 -0.00131 0.00262
Si22 -0.00020 -0.00139 0.00054
Si23 -0.00047 0.00060 0.00018
Si24 -0.00104 0.00028 -0.00379
Ni1 -0.00013 0.00054 0.00024
Ni2 0.00112 -0.00043 0.00127
Ni3 0.00011 0.00089 -0.00198
Ni4 0.00033 0.00039 -0.00031
Ni5 0.00059 -0.00021 -0.00100
Ni6 -0.00049 0.00007 0.00100
Ni7 -0.00081 0.00041 0.00261
Ni8 -0.00112 -0.00229 -0.00391
Ni9 0.00063 -0.00042 0.00049
Ni10 -0.00003 -0.00123 -0.00053
Ni11 0.00063 -0.00100 0.00224
Ni12 -0.00080 0.00191 0.00029
Ni13 -0.00073 0.00011 0.00101
Ni14 0.00074 0.00048 0.00075
Ni15 -0.00004 0.00005 -0.00291
Ni16 0.00055 0.00006 0.00014
Ni17 0.00063 -0.00031 -0.00123
Ni18 -0.00075 -0.00018 0.00023
Ni19 -0.00001 -0.00070 0.00100
Ni20 -0.00035 0.00148 -0.00316
Ni21 -0.00059 0.00081 0.00036
Ni22 -0.00195 0.00040 -0.00011
Ni23 0.00056 0.00059 -0.00159
Ni24 -0.00158 0.00038 -0.00065
In1 0.00055 -0.00054 0.00192
In2 0.00002 0.00015 0.00097
In3 0.00060 -0.00303 0.00066
In4 0.00384 -0.00068 -0.00380
In5 -0.00107 0.00109 -0.00187
In6 -0.00926 0.01826 -0.01348
In7 0.00145 0.00225 0.00395
In8 0.00369 -0.00519 -0.01813
In9 0.00029 0.00012 0.00206
In10 0.00006 -0.00064 0.00059
In11 0.00292 -0.01828 0.03322
In12 0.00005 0.00768 0.00006
In13 -0.00072 0.00015 -0.00363
In14 -0.00031 0.00194 0.00281
In15 0.00086 -0.00403 -0.00295
In16 -0.00004 0.00080 -0.00284

In12 moved by 0.01500 0.00000 0.00006
Si1 0.00095 -0.00092 0.00157
Si2 -0.00086 0.00134 -0.00391
Si3 0.00053 -0.00054 -0.00201
Si4 -0.00109 0.00078 -0.00009
Si5 0.00082 -0.00101 0.00124
Si6 -0.00101 0.00113 0.00037
Si7 0.00171 -0.00198 0.00117
Si8 -0.00095 0.00149 0.00359
Si9 0.00132 0.00083 0.00266
Si10 0.00096 0.00046 0.00203
Si11 0.00110 -0.00085 0.00137
Si12 0.00223 -0.00118 -0.00173
Si13 0.00105 -0.00082 0.00176
Si14 -0.00153 0.00082 -0.00491
Si15 0.00138 -0.00191 -0.00186
Si16 -0.00059 0.00080 0.00026
Si17 -0.00015 -0.00009 0.00155
Si18 -0.00065 0.00159 0.00074
Si19 0.00115 -0.00062 0.00142
Si20 -0.00195 0.00092 0.00302
Si21 -0.00059 -0.00114 0.00282
Si22 -0.00061 -0.00128 0.00137
Si23 -0.00062 -0.00009 -0.00005
Si24 -0.00075 -0.00088 -0.00424
Ni1 -0.00012 0.00056 0.00020
Ni2 0.00105 -0.00043 0.00143
Ni3 0.00006 0.00091 -0.00205
Ni4 0.00028 0.00049 -0.00067
Ni5 0.00061 -0.00027 -0.00109
Ni6 -0.00034 -0.00004 0.00086
Ni7 -0.00081 -0.00011 0.00220
Ni8 -0.00053 -0.00204 -0.00432
Ni9 0.00049 -0.00041 0.00044
Ni10 0.00003 -0.00134 -0.00044
Ni11 0.00080 -0.00031 0.00385
Ni12 -0.00084 0.00143 -0.00048
Ni13 -0.00071 0.00013 0.00109
Ni14 0.00067 0.00064 0.00071
Ni15 0.00000 0.00000 -0.00293
Ni16 0.00049 0.00001 -0.00018
Ni17 0.00058 -0.00033 -0.00133
Ni18 -0.00084 -0.00014 0.00036
Ni19 -0.00019 -0.00027 -0.00075
Ni20 0.00004 0.00079 -0.00345
Ni21 -0.00055 0.00088 0.00035
Ni22 -0.00176 0.00028 -0.00006
Ni23 0.00097 0.00052 -0.00217
Ni24 -0.00106 0.00023 -0.00115
In1 0.00059 -0.00061 0.00192
In2 -0.00001 0.00014 0.00086
In3 0.03683 -0.00412 0.00191
In4 0.00189 0.00393 -0.00622
In5 0.00041 0.00139 -0.00153
In6 -0.00214 0.00270 0.00133
In7 0.00076 0.00217 0.00498
In8 -0.00049 -0.00449 0.00047
In9 0.00032 0.00011 0.00199
In10 0.00010 -0.00066 0.00049
In11 -0.00378 -0.00773 -0.00077
In12 -0.03836 0.00473 -0.00401
In13 -0.00192 -0.00064 -0.00499
In14 0.00144 0.00361 0.00284
In15 -0.00034 -0.00018 0.00170
In16 0.00453 0.00159 0.00051

In12 moved by -0.01500 0.00000 -0.00006
Si1 0.00108 -0.00095 0.00161
Si2 -0.00093 0.00128 -0.00390
Si3 0.00045 -0.00056 -0.00199
Si4 -0.00105 0.00076 -0.00007
Si5 0.00083 -0.00094 0.00127
Si6 -0.00101 0.00112 0.00018
Si7 0.00181 -0.00217 0.00099
Si8 -0.00129 0.00151 0.00306
Si9 0.00096 0.00056 0.00270
Si10 0.00051 0.00054 0.00165
Si11 -0.00015 -0.00129 0.00155
Si12 0.00140 -0.00188 -0.00218
Si13 0.00093 -0.00077 0.00184
Si14 -0.00159 0.00097 -0.00493
Si15 0.00142 -0.00190 -0.00188
Si16 -0.00056 0.00076 0.00017
Si17 -0.00027 -0.00015 0.00172
Si18 -0.00061 0.00151 0.00070
Si19 0.00152 -0.00081 0.00108
Si20 -0.00196 0.00094 0.00235
Si21 0.00027 -0.00111 0.00287
Si22 -0.00032 -0.00121 0.00097
Si23 -0.00015 0.00095 0.00011
Si24 -0.00007 -0.00023 -0.00465
Ni1 -0.00029 0.00061 0.00031
Ni2 0.00098 -0.00048 0.00147
Ni3 0.00011 0.00097 -0.00186
Ni4 0.00058 0.00026 -0.00033
Ni5 0.00069 -0.00018 -0.00089
Ni6 -0.00049 0.00012 0.00083
Ni7 -0.00081 -0.00001 0.00198
Ni8 -0.00087 -0.00263 -0.00423
Ni9 0.00058 -0.00045 0.00020
Ni10 0.00018 -0.00137 -0.00028
Ni11 0.00046 -0.00022 0.00277
Ni12 -0.00062 0.00126 -0.00062
Ni13 -0.00071 0.00019 0.00093
Ni14 0.00069 0.00053 0.00051
Ni15 -0.00013 0.00019 -0.00257
Ni16 0.00054 -0.00004 -0.00009
Ni17 0.00069 -0.00041 -0.00108
Ni18 -0.00079 -0.00020 0.00043
Ni19 0.00000 -0.00027 0.00042
Ni20 -0.00047 0.00094 -0.00306
Ni21 -0.00081 0.00096 0.00060
Ni22 -0.00195 0.00033 0.00016
Ni23 0.00055 0.00094 -0.00158
Ni24 -0.00161 0.00063 -0.00115
In1 0.00058 -0.00056 0.00180
In2 -0.00005 0.00016 0.00099
In3 -0.03625 -0.00247 -0.00100
In4 -0.00207 -0.00755 -0.00364
In5 -0.00020 0.00140 -0.00160
In6 0.00230 0.00322 0.00330
In7 0.00023 0.00175 0.00380
In8 0.00202 0.00417 -0.00614
In9 0.00038 0.00011 0.00188
In10 0.00011 -0.00065 0.00061
In11 0.00107 0.00679 -0.00006
In12 0.03855 -0.00509 0.00045
In13 0.00005 -0.00177 -0.00026
In14 -0.00056 0.00194 0.00439
In15 0.00023 0.00005 0.00276
In16 -0.00408 -0.00012 -0.00537

In12 moved by -0.00337 0.01462 -0.00001
Si1 0.00104 -0.00093 0.00160
Si2 -0.00096 0.00130 -0.00380
Si3 0.00054 -0.00051 -0.00196
Si4 -0.00107 0.00073 -0.00006
Si5 0.00081 -0.00093 0.00130
Si6 -0.00098 0.00113 0.00020
Si7 0.00177 -0.00212 0.00107
Si8 -0.00113 0.00157 0.00326
Si9 0.00121 0.00043 0.00289
Si10 0.00086 0.00050 0.00191
Si11 0.00055 -0.00143 0.00087
Si12 0.00113 -0.00140 -0.00179
Si13 0.00095 -0.00073 0.00177
Si14 -0.00142 0.00089 -0.00486
Si15 0.00134 -0.00193 -0.00185
Si16 -0.00058 0.00083 0.00020
Si17 -0.00021 -0.00015 0.00166
Si18 -0.00067 0.00159 0.00063
Si19 0.00117 -0.00061 0.00139
Si20 -0.00187 0.00092 0.00268
Si21 -0.00009 -0.00123 0.00299
Si22 -0.00044 -0.00132 0.00124
Si23 -0.00077 0.00020 0.00088
Si24 -0.00013 -0.00024 -0.00484
Ni1 -0.00016 0.00060 0.00013
Ni2 0.00100 -0.00046 0.00151
Ni3 -0.00006 0.00102 -0.00194
Ni4 0.00057 0.00026 -0.00051
Ni5 0.00071 -0.00027 -0.00104
Ni6 -0.00048 0.00006 0.00087
Ni7 -0.00088 0.00015 0.00149
Ni8 -0.00044 -0.00252 -0.00435
Ni9 0.00057 -0.00050 0.00034
Ni10 -0.00009 -0.00126 -0.00048
Ni11 0.00097 -0.00047 0.00248
Ni12 -0.00072 0.00153 -0.00053
Ni13 -0.00075 0.00017 0.00088
Ni14 0.00067 0.00058 0.00072
Ni15 -0.00022 0.00007 -0.00273
Ni16 0.00058 -0.00005 -0.00015
Ni17 0.00065 -0.00039 -0.00118
Ni18 -0.00079 -0.00015 0.00040
Ni19 0.00002 -0.00044 -0.00094
Ni20 -0.00070 0.00108 -0.00398
Ni21 -0.00071 0.00091 0.00050
Ni22 -0.00186 0.00034 -0.00008
Ni23 0.00107 0.00076 -0.00197
Ni24 -0.00130 0.00007 -0.00100
In1 0.00058 -0.00056 0.00180
In2 -0.00006 0.00012 0.00098
In3 -0.00830 -0.00730 -0.00011
In4 0.00526 0.00288 -0.00419
In5 0.00024 0.00188 -0.00134
In6 0.00165 0.00249 0.01136
In7 0.00066 0.00215 0.00369
In8 -0.00264 0.01233 -0.02048
In9 0.00037 0.00012 0.00188
In10 0.00012 -0.00067 0.00055
In11 -0.00845 0.03953 -0.00596
In12 0.01380 -0.04974 0.01104
In13 -0.00100 -0.00306 0.00264
In14 -0.00004 0.00282 0.00361
In15 -0.00013 -0.00036 0.00106
In16 -0.00075 -0.00029 -0.00234

In12 moved by 0.00337 -0.01462 0.00001
Si1 0.00098 -0.00094 0.00157
Si2 -0.00084 0.00132 -0.00401
Si3 0.00044 -0.00059 -0.00205
Si4 -0.00107 0.00081 -0.00009
Si5 0.00084 -0.00102 0.00121
Si6 -0.00104 0.00112 0.00035
Si7 0.00176 -0.00203 0.00108
Si8 -0.00110 0.00143 0.00339
Si9 0.00105 0.00095 0.00248
Si10 0.00060 0.00050 0.00176
Si11 0.00041 -0.00072 0.00204
Si12 0.00251 -0.00165 -0.00211
Si13 0.00103 -0.00086 0.00183
Si14 -0.00169 0.00091 -0.00497
Si15 0.00146 -0.00188 -0.00190
Si16 -0.00056 0.00073 0.00023
Si17 -0.00021 -0.00008 0.00162
Si18 -0.00059 0.00151 0.00080
Si19 0.00151 -0.00081 0.00111
Si20 -0.00203 0.00093 0.00269
Si21 -0.00022 -0.00099 0.00271
Si22 -0.00049 -0.00118 0.00109
Si23 0.00000 0.00066 -0.00080
Si24 -0.00068 -0.00088 -0.00407
Ni1 -0.00024 0.00057 0.00038
Ni2 0.00103 -0.00045 0.00139
Ni3 0.00022 0.00087 -0.00197
Ni4 0.00028 0.00049 -0.00049
Ni5 0.00059 -0.00017 -0.00095
Ni6 -0.00036 0.00003 0.00082
Ni7 -0.00073 -0.00027 0.00267
Ni8 -0.00096 -0.00217 -0.00421
Ni9 0.00050 -0.00036 0.00030
Ni10 0.00030 -0.00145 -0.00024
Ni11 0.00029 -0.00003 0.00414
Ni12 -0.00074 0.00115 -0.00053
Ni13 -0.00066 0.00014 0.00114
Ni14 0.00069 0.00058 0.00051
Ni15 0.00009 0.00012 -0.00278
Ni16 0.00046 0.00001 -0.00012
Ni17 0.00062 -0.00035 -0.00123
Ni18 -0.00083 -0.00018 0.00039
Ni19 -0.00022 -0.00009 0.00061
Ni20 0.00027 0.00063 -0.00254
Ni21 -0.00065 0.00093 0.00046
Ni22 -0.00185 0.00026 0.00018
Ni23 0.00042 0.00071 -0.00176
Ni24 -0.00138 0.00079 -0.00134
In1 0.00059 -0.00061 0.00191
In2 0.00000 0.00019 0.00086
In3 0.00835 0.00037 0.00033
In4 -0.00531 -0.00639 -0.00567
In5 -0.00001 0.00089 -0.00178
In6 -0.00149 0.00342 -0.00657
In7 0.00031 0.00176 0.00507
In8 0.00400 -0.01222 0.01407
In9 0.00033 0.00010 0.00198
In10 0.00009 -0.00064 0.00055
In11 0.00551 -0.04185 0.00589
In12 -0.01293 0.05050 -0.01412
In13 -0.00088 0.00066 -0.00801
In14 0.00093 0.00275 0.00361
In15 0.00003 0.00023 0.00338
In16 0.00128 0.00182 -0.00229

In12 moved by -0.00113 -0.00077 0.01494
Si1 0.00102 -0.00090 0.00135
Si2 -0.00090 0.00129 -0.00399
Si3 0.00053 -0.00053 -0.00207
Si4 -0.00108 0.00081 -0.00019
Si5 0.00077 -0.00098 0.00113
Si6 -0.00100 0.00116 0.00026
Si7 0.00173 -0.00211 0.00109
Si8 -0.00078 0.00161 0.00341
Si9 0.00131 0.00015 0.00303
Si10 0.00080 0.00074 0.00183
Si11 0.00051 -0.00128 0.00188
Si12 0.00194 -0.00112 -0.00179
Si13 0.00094 -0.00078 0.00163
Si14 -0.00143 0.00084 -0.00499
Si15 0.00138 -0.00193 -0.00195
Si16 -0.00059 0.00078 0.00010
Si17 -0.00026 -0.00008 0.00165
Si18 -0.00071 0.00155 0.00076
Si19 0.00111 -0.00050 0.00165
Si20 -0.00203 0.00052 0.00301
Si21 -0.00075 -0.00041 0.00350
Si22 -0.00049 -0.00141 0.00136
Si23 -0.00054 -0.00055 0.00006
Si24 0.00003 -0.00189 -0.00452
Ni1 -0.00014 0.00050 0.00051
Ni2 0.00091 -0.00041 0.00157
Ni3 -0.00006 0.00112 -0.00187
Ni4 0.00055 0.00025 -0.00033
Ni5 0.00066 -0.00026 -0.00111
Ni6 -0.00039 -0.00001 0.00077
Ni7 -0.00051 -0.00025 0.00170
Ni8 -0.00076 -0.00252 -0.00438
Ni9 0.00061 -0.00051 0.00023
Ni10 0.00007 -0.00131 -0.00078
Ni11 0.00036 -0.00011 0.00383
Ni12 -0.00079 0.00141 -0.00091
Ni13 -0.00076 0.00019 0.00107
Ni14 0.00070 0.00061 0.00071
Ni15 -0.00025 0.00005 -0.00299
Ni16 0.00046 0.00000 -0.00032
Ni17 0.00067 -0.00040 -0.00110
Ni18 -0.00082 -0.00020 0.00052
Ni19 -0.00002 -0.00083 -0.00052
Ni20 -0.00075 0.00126 -0.00653
Ni21 -0.00061 0.00097 0.00075
Ni22 -0.00193 0.00025 -0.00011
Ni23 0.00096 0.00089 -0.00251
Ni24 -0.00113 0.00055 -0.00184
In1 0.00055 -0.00059 0.00184
In2 -0.00001 0.00016 0.00088
In3 -0.00005 -0.00312 -0.00141
In4 -0.00100 -0.00223 -0.00596
In5 -0.00080 0.00083 -0.00091
In6 0.00025 0.00774 0.01750
In7 0.00094 0.00201 0.00396
In8 0.00419 -0.01401 0.01083
In9 0.00037 0.00008 0.00185
In10 0.00016 -0.00066 0.00045
In11 -0.00220 -0.00805 -0.00203
In12 0.00092 0.01427 -0.03652
In13 -0.00343 0.00444 0.00937
In14 -0.00029 0.00212 0.00386
In15 -0.00019 -0.00074 0.00255
In16 0.00205 0.00150 -0.00082

In12 moved by 0.00113 0.00077 -0.01494
Si1 0.00100 -0.00096 0.00182
Si2 -0.00089 0.00133 -0.00383
Si3 0.00046 -0.00058 -0.00194
Si4 -0.00105 0.00073 0.00003
Si5 0.00088 -0.00097 0.00138
Si6 -0.00102 0.00109 0.00029
Si7 0.00179 -0.00204 0.00106
Si8 -0.00146 0.00138 0.00323
Si9 0.00095 0.00124 0.00233
Si10 0.00067 0.00026 0.00185
Si11 0.00045 -0.00087 0.00102
Si12 0.00169 -0.00195 -0.00215
Si13 0.00104 -0.00081 0.00197
Si14 -0.00168 0.00096 -0.00485
Si15 0.00142 -0.00187 -0.00179
Si16 -0.00056 0.00077 0.00032
Si17 -0.00016 -0.00016 0.00163
Si18 -0.00056 0.00156 0.00068
Si19 0.00157 -0.00093 0.00086
Si20 -0.00188 0.00134 0.00235
Si21 0.00044 -0.00183 0.00220
Si22 -0.00045 -0.00107 0.00098
Si23 -0.00022 0.00138 -0.00002
Si24 -0.00084 0.00081 -0.00443
Ni1 -0.00027 0.00067 -0.00001
Ni2 0.00111 -0.00050 0.00133
Ni3 0.00022 0.00077 -0.00205
Ni4 0.00031 0.00050 -0.00068
Ni5 0.00063 -0.00019 -0.00088
Ni6 -0.00044 0.00010 0.00092
Ni7 -0.00110 0.00014 0.00249
Ni8 -0.00065 -0.00217 -0.00418
Ni9 0.00047 -0.00035 0.00040
Ni10 0.00014 -0.00140 0.00006
Ni11 0.00089 -0.00041 0.00284
Ni12 -0.00067 0.00128 -0.00020
Ni13 -0.00066 0.00013 0.00094
Ni14 0.00066 0.00056 0.00052
Ni15 0.00013 0.00014 -0.00251
Ni16 0.00059 -0.00005 0.00007
Ni17 0.00060 -0.00034 -0.00131
Ni18 -0.00080 -0.00013 0.00027
Ni19 -0.00017 0.00029 0.00019
Ni20 0.00032 0.00046 0.00007
Ni21 -0.00075 0.00087 0.00021
Ni22 -0.00179 0.00036 0.00021
Ni23 0.00057 0.00057 -0.00125
Ni24 -0.00155 0.00031 -0.00048
In1 0.00061 -0.00058 0.00188
In2 -0.00006 0.00014 0.00097
In3 0.00018 -0.00379 0.00154
In4 0.00081 -0.00141 -0.00389
In5 0.00101 0.00196 -0.00223
In6 -0.00011 -0.00144 -0.01207
In7 0.00004 0.00191 0.00485
In8 -0.00287 0.01435 -0.01698
In9 0.00032 0.00014 0.00201
In10 0.00006 -0.00065 0.00065
In11 -0.00050 0.00689 0.00112
In12 -0.00019 -0.01484 0.03413
In13 0.00166 -0.00714 -0.01542
In14 0.00117 0.00342 0.00337
In15 0.00009 0.00060 0.00194
In16 -0.00157 0.00001 -0.00385

In13 moved by 0.01500 0.00000 0.00006
Si1 0.00113 -0.00098 0.00139
Si2 -0.00090 0.00130 -0.00391
Si3 0.00056 -0.00057 -0.00201
Si4 -0.00109 0.00061 -0.00004
Si5 0.00081 -0.00089 0.00132
Si6 -0.00102 0.00111 0.00027
Si7 0.00167 -0.00194 0.00108
Si8 -0.00062 0.00210 0.00422
Si9 0.00372 -0.00051 0.00396
Si10 0.00064 0.00042 0.00180
Si11 0.00042 -0.00106 0.00157
Si12 0.01735 0.00148 0.00977
Si13 0.00114 -0.00055 0.00168
Si14 -0.00146 0.00090 -0.00486
Si15 0.00137 -0.00195 -0.00191
Si16 -0.00063 0.00085 0.00032
Si17 -0.00020 -0.00012 0.00173
Si18 -0.00069 0.00155 0.00064
Si19 0.00129 -0.00067 0.00136
Si20 -0.00249 0.00103 0.00224
Si21 0.00202 -0.00214 -0.00013
Si22 -0.00033 -0.00121 0.00119
Si23 -0.00027 0.00036 0.00022
Si24 -0.00198 -0.00117 -0.00398
Ni1 -0.00027 0.00053 -0.00009
Ni2 0.00098 -0.00044 0.00153
Ni3 -0.00017 0.00110 -0.00203
Ni4 0.00051 0.00032 -0.00090
Ni5 0.00065 -0.00021 -0.00108
Ni6 -0.00048 -0.00002 0.00082
Ni7 -0.00085 -0.00005 0.00193
Ni8 -0.00046 -0.00321 -0.00456
Ni9 0.00054 -0.00038 0.00041
Ni10 0.00008 -0.00139 -0.00044
Ni11 0.00061 -0.00030 0.00312
Ni12 -0.00066 0.00139 -0.00045
Ni13 -0.00063 0.00024 0.00108
Ni14 0.00069 0.00059 0.00080
Ni15 0.00015 -0.00001 -0.00276
Ni16 0.00037 -0.00016 -0.00047
Ni17 0.00065 -0.00038 -0.00125
Ni18 -0.00074 -0.00021 0.00030
Ni19 0.00002 -0.00025 -0.00024
Ni20 -0.00146 -0.00077 0.00190
Ni21 -0.00071 0.00092 0.00053
Ni22 -0.00190 0.00032 -0.00010
Ni23 0.00652 0.00671 -0.01060
Ni24 -0.00128 0.00034 -0.00144
In1 0.00057 -0.00056 0.00180
In2 0.00002 0.00012 0.00094
In3 0.00032 -0.00336 0.00072
In4 0.00086 -0.00225 -0.00443
In5 0.00381 0.00822 -0.00152
In6 0.00014 0.00262 0.00209
In7 0.00045 0.00199 0.00450
In8 -0.00131 -0.00852 -0.00152
In9 0.00033 0.00012 0.00195
In10 0.00012 -0.00060 0.00058
In11 -0.00163 -0.00082 -0.00063
In12 -0.00071 -0.00024 -0.00413
In13 -0.05845 -0.00113 -0.00995
In14 0.00050 0.00282 0.00376
In15 0.00001 0.00004 0.00213
In16 0.03240 -0.00105 -0.00024

In13 moved by -0.01500 0.00000 -0.00006
Si1 0.00090 -0.00089 0.00179
Si2 -0.00090 0.00133 -0.00391
Si3 0.00042 -0.00053 -0.00200
Si4 -0.00105 0.00094 -0.00012
Si5 0.00084 -0.00106 0.00119
Si6 -0.00100 0.00114 0.00027
Si7 0.00186 -0.00221 0.00107
Si8 -0.00162 0.00091 0.00242
Si9 -0.00144 0.00192 0.00139
Si10 0.00083 0.00059 0.00188
Si11 0.00054 -0.00110 0.00135
Si12 -0.01434 -0.00470 -0.01437
Si13 0.00085 -0.00105 0.00192
Si14 -0.00165 0.00091 -0.00498
Si15 0.00143 -0.00186 -0.00184
Si16 -0.00051 0.00070 0.00012
Si17 -0.00022 -0.00011 0.00155
Si18 -0.00058 0.00155 0.00079
Si19 0.00139 -0.00075 0.00115
Si20 -0.00144 0.00083 0.00310
Si21 -0.00235 -0.00015 0.00582
Si22 -0.00060 -0.00128 0.00114
Si23 -0.00051 0.00049 -0.00015
Si24 0.00118 0.00001 -0.00489
Ni1 -0.00014 0.00064 0.00060
Ni2 0.00104 -0.00047 0.00137
Ni3 0.00033 0.00079 -0.00187
Ni4 0.00034 0.00043 -0.00011
Ni5 0.00065 -0.00023 -0.00090
Ni6 -0.00036 0.00010 0.00087
Ni7 -0.00077 -0.00006 0.00225
Ni8 -0.00092 -0.00151 -0.00402
Ni9 0.00053 -0.00048 0.00023
Ni10 0.00012 -0.00132 -0.00028
Ni11 0.00065 -0.00021 0.00350
Ni12 -0.00080 0.00129 -0.00063
Ni13 -0.00079 0.00008 0.00093
Ni14 0.00068 0.00057 0.00044
Ni15 -0.00027 0.00021 -0.00274
Ni16 0.00068 0.00012 0.00021
Ni17 0.00062 -0.00036 -0.00117
Ni18 -0.00089 -0.00012 0.00048
Ni19 -0.00021 -0.00028 -0.00009
Ni20 0.00111 0.00251 -0.00827
Ni21 -0.00065 0.00092 0.00043
Ni22 -0.00181 0.00029 0.00020
Ni23 -0.00467 -0.00493 0.00625
Ni24 -0.00139 0.00051 -0.00088
In1 0.00060 -0.00061 0.00192
In2 -0.00008 0.00018 0.00091
In3 -0.00008 -0.00355 -0.00045
In4 -0.00105 -0.00137 -0.00538
In5 -0.00359 -0.00551 -0.00161
In6 0.00000 0.00332 0.00262
In7 0.00054 0.00192 0.00427
In8 0.00271 0.00839 -0.00427
In9 0.00037 0.00010 0.00191
In10 0.00009 -0.00071 0.00052
In11 -0.00108 -0.00033 -0.00015
In12 0.00126 0.00029 0.00106
In13 0.05648 -0.00166 0.00511
In14 0.00038 0.00274 0.00345
In15 -0.00012 -0.00016 0.00233
In16 -0.03153 0.00283 -0.00376

In13 moved by -0.00337 0.01462 -0.00001
Si1 0.00104 -0.00092 0.00154
Si2 -0.00094 0.00132 -0.00393
Si3 0.00047 -0.00055 -0.00195
Si4 -0.00119 0.00086 -0.00016
Si5 0.00086 -0.00096 0.00126
Si6 -0.00101 0.00115 0.00032
Si7 0.00178 -0.00209 0.00103
Si8 -0.00148 0.00146 0.00307
Si9 -0.00039 0.00093 0.00043
Si10 0.00072 0.00031 0.00190
Si11 0.00031 -0.00077 0.00140
Si12 -0.00049 -0.00387 -0.00230
Si13 0.00085 -0.00077 0.00192
Si14 -0.00166 0.00093 -0.00502
Si15 0.00148 -0.00187 -0.00185
Si16 -0.00044 0.00071 0.00002
Si17 -0.00014 -0.00008 0.00150
Si18 -0.00056 0.00149 0.00074
Si19 0.00145 -0.00085 0.00126
Si20 -0.00139 0.00125 0.00186
Si21 0.00000 0.00166 0.00414
Si22 -0.00045 -0.00092 0.00119
Si23 -0.00018 0.00020 -0.00017
Si24 -0.00066 0.00846 -0.01288
Ni1 -0.00024 0.00054 0.00058
Ni2 0.00106 -0.00047 0.00144
Ni3 0.00054 0.00105 -0.00217
Ni4 0.00020 0.00042 0.00033
Ni5 0.00061 -0.00016 -0.00098
Ni6 -0.00045 0.00010 0.00097
Ni7 -0.00066 0.00010 0.00225
Ni8 -0.00090 -0.00205 -0.00327
Ni9 0.00054 -0.00046 0.00031
Ni10 0.00015 -0.00141 -0.00030
Ni11 0.00051 -0.00036 0.00351
Ni12 -0.00069 0.00136 -0.00078
Ni13 -0.00069 0.00012 0.00078
Ni14 0.00068 0.00057 0.00057
Ni15 -0.00043 0.00002 -0.00265
Ni16 0.00049 -0.00011 0.00013
Ni17 0.00063 -0.00041 -0.00113
Ni18 -0.00092 -0.00028 0.00055
Ni19 -0.00019 -0.00028 -0.00016
Ni20 -0.00110 0.00111 -0.00978
Ni21 -0.00073 0.00089 0.00047
Ni22 -0.00189 0.00034 0.00004
Ni23 0.00305 0.00193 -0.00436
Ni24 -0.00157 0.00053 -0.00099
In1 0.00061 -0.00062 0.00185
In2 -0.00007 0.00018 0.00091
In3 0.00071 -0.00331 -0.00012
In4 -0.00100 -0.00142 -0.00507
In5 0.00602 0.00591 -0.00125
In6 0.00010 0.00318 0.00261
In7 0.00045 0.00185 0.00450
In8 -0.00915 0.03403 -0.00724
In9 0.00035 0.00010 0.00198
In10 0.00006 -0.00066 0.00062
In11 -0.00104 -0.00036 -0.00161
In12 0.00102 -0.00165 0.00472
In13 0.01213 -0.04758 0.01446
In14 0.00034 0.00282 0.00349
In15 0.00014 0.00012 0.00270
In16 -0.00667 -0.00275 -0.00321

In13 moved by 0.00337 -0.01462 0.00001
Si1 0.00098 -0.00096 0.00163
Si2 -0.00086 0.00131 -0.00389
Si3 0.00051 -0.00055 -0.00206
Si4 -0.00096 0.00069 0.00000
Si5 0.00079 -0.00099 0.00125
Si6 -0.00101 0.00110 0.00022
Si7 0.00175 -0.00206 0.00112
Si8 -0.00076 0.00155 0.00357
Si9 0.00265 0.00044 0.00492
Si10 0.00075 0.00070 0.00177
Si11 0.00066 -0.00137 0.00150
Si12 0.00422 0.00082 -0.00152
Si13 0.00113 -0.00082 0.00167
Si14 -0.00145 0.00088 -0.00482
Si15 0.00131 -0.00193 -0.00189
Si16 -0.00070 0.00085 0.00042
Si17 -0.00028 -0.00016 0.00178
Si18 -0.00070 0.00161 0.00069
Si19 0.00123 -0.00057 0.00125
Si20 -0.00252 0.00060 0.00350
Si21 -0.00031 -0.00387 0.00159
Si22 -0.00049 -0.00157 0.00114
Si23 -0.00059 0.00064 0.00025
Si24 -0.00014 -0.00922 0.00352
Ni1 -0.00017 0.00062 -0.00007
Ni2 0.00097 -0.00044 0.00146
Ni3 -0.00038 0.00084 -0.00175
Ni4 0.00065 0.00033 -0.00133
Ni5 0.00069 -0.00029 -0.00101
Ni6 -0.00039 -0.00001 0.00073
Ni7 -0.00095 -0.00023 0.00192
Ni8 -0.00050 -0.00264 -0.00529
Ni9 0.00053 -0.00040 0.00033
Ni10 0.00006 -0.00131 -0.00043
Ni11 0.00075 -0.00016 0.00314
Ni12 -0.00078 0.00132 -0.00029
Ni13 -0.00073 0.00020 0.00122
Ni14 0.00068 0.00059 0.00066
Ni15 0.00031 0.00015 -0.00285
Ni16 0.00055 0.00007 -0.00040
Ni17 0.00064 -0.00034 -0.00128
Ni18 -0.00071 -0.00005 0.00024
Ni19 -0.00001 -0.00025 -0.00017
Ni20 0.00069 0.00052 0.00338
Ni21 -0.00063 0.00095 0.00048
Ni22 -0.00182 0.00027 0.00007
Ni23 -0.00156 -0.00051 0.00065
Ni24 -0.00111 0.00034 -0.00134
In1 0.00055 -0.00055 0.00187
In2 0.00001 0.00013 0.00093
In3 -0.00049 -0.00361 0.00038
In4 0.00081 -0.00219 -0.00476
In5 -0.00579 -0.00312 -0.00187
In6 0.00005 0.00276 0.00210
In7 0.00054 0.00207 0.00428
In8 0.01072 -0.03533 0.00229
In9 0.00036 0.00012 0.00189
In10 0.00016 -0.00065 0.00049
In11 -0.00169 -0.00078 0.00084
In12 -0.00048 0.00169 -0.00768
In13 -0.01407 0.04602 -0.02046
In14 0.00054 0.00275 0.00372
In15 -0.00024 -0.00024 0.00175
In16 0.00702 0.00424 -0.00148

In13 moved by -0.00113 -0.00077 0.01494
Si1 0.00110 -0.00099 0.00183
Si2 -0.00085 0.00128 -0.00405
Si3 0.00047 -0.00060 -0.00200
Si4 -0.00111 0.00075 -0.00013
Si5 0.00078 -0.00103 0.00140
Si6 -0.00108 0.00117 0.00023
Si7 0.00176 -0.00204 0.00120
Si8 -0.00037 0.00288 0.00614
Si9 0.00101 -0.00291 0.00545
Si10 0.00059 0.00047 0.00186
Si11 0.00006 -0.00115 0.00124
Si12 0.01026 0.00223 0.00197
Si13 0.00096 -0.00086 0.00220
Si14 -0.00152 0.00092 -0.00507
Si15 0.00144 -0.00192 -0.00184
Si16 -0.00065 0.00083 0.00037
Si17 -0.00025 -0.00008 0.00170
Si18 -0.00061 0.00159 0.00066
Si19 0.00142 -0.00080 0.00129
Si20 -0.00259 -0.00010 0.00539
Si21 -0.00285 0.00136 0.00991
Si22 -0.00027 -0.00118 0.00131
Si23 -0.00043 0.00079 0.00027
Si24 0.00081 -0.00983 -0.00098
Ni1 -0.00022 0.00070 0.00023
Ni2 0.00109 -0.00049 0.00149
Ni3 0.00018 0.00097 -0.00187
Ni4 0.00072 0.00047 0.00000
Ni5 0.00068 -0.00022 -0.00095
Ni6 -0.00038 0.00014 0.00092
Ni7 -0.00077 -0.00006 0.00213
Ni8 0.00057 -0.00306 -0.00445
Ni9 0.00046 -0.00032 0.00040
Ni10 0.00018 -0.00146 -0.00026
Ni11 0.00072 -0.00045 0.00358
Ni12 -0.00098 0.00142 -0.00070
Ni13 -0.00071 0.00020 0.00097
Ni14 0.00067 0.00052 0.00065
Ni15 -0.00088 0.00050 -0.00376
Ni16 0.00080 -0.00001 -0.00125
Ni17 0.00064 -0.00039 -0.00121
Ni18 -0.00079 -0.00015 0.00037
Ni19 -0.00014 -0.00007 0.00007
Ni20 0.00352 -0.00216 0.02851
Ni21 -0.00079 0.00098 0.00045
Ni22 -0.00185 0.00025 0.00010
Ni23 -0.00868 -0.00344 0.00623
Ni24 -0.00134 0.00041 -0.00150
In1 0.00058 -0.00059 0.00183
In2 -0.00003 0.00015 0.00106
In3 0.00158 -0.00389 -0.00003
In4 0.00014 -0.00202 -0.00414
In5 -0.00066 0.00008 -0.00283
In6 0.00010 0.00291 0.00219
In7 0.00042 0.00191 0.00478
In8 0.00276 -0.00741 -0.00299
In9 0.00036 0.00014 0.00194
In10 0.00013 -0.00068 0.00070
In11 -0.00076 -0.00218 0.00062
In12 -0.00215 0.00521 0.01124
In13 -0.00367 0.01680 -0.07865
In14 -0.00010 0.00273 0.00413
In15 0.00017 0.00002 0.00300
In16 0.00035 0.00178 -0.00336

In13 moved by 0.00113 0.00077 -0.01494
Si1 0.00092 -0.00088 0.00134
Si2 -0.00095 0.00134 -0.00377
Si3 0.00051 -0.00050 -0.00200
Si4 -0.00104 0.00079 -0.00002
Si5 0.00087 -0.00092 0.00111
Si6 -0.00094 0.00109 0.00032
Si7 0.00177 -0.00211 0.00095
Si8 -0.00189 0.00011 0.00046
Si9 0.00126 0.00433 -0.00012
Si10 0.00088 0.00054 0.00181
Si11 0.00091 -0.00100 0.00167
Si12 -0.00691 -0.00535 -0.00596
Si13 0.00102 -0.00073 0.00140
Si14 -0.00160 0.00089 -0.00477
Si15 0.00136 -0.00188 -0.00190
Si16 -0.00050 0.00073 0.00006
Si17 -0.00017 -0.00016 0.00158
Si18 -0.00066 0.00151 0.00076
Si19 0.00126 -0.00063 0.00122
Si20 -0.00131 0.00199 -0.00007
Si21 0.00263 -0.00369 -0.00439
Si22 -0.00066 -0.00132 0.00102
Si23 -0.00035 0.00005 -0.00019
Si24 -0.00165 0.00898 -0.00799
Ni1 -0.00018 0.00047 0.00028
Ni2 0.00094 -0.00042 0.00141
Ni3 -0.00002 0.00092 -0.00205
Ni4 0.00013 0.00029 -0.00101
Ni5 0.00062 -0.00023 -0.00104
Ni6 -0.00046 -0.00005 0.00077
Ni7 -0.00084 -0.00006 0.00203
Ni8 -0.00195 -0.00161 -0.00411
Ni9 0.00061 -0.00054 0.00023
Ni10 0.00004 -0.00125 -0.00047
Ni11 0.00053 -0.00008 0.00306
Ni12 -0.00048 0.00127 -0.00038
Ni13 -0.00071 0.00012 0.00104
Ni14 0.00069 0.00065 0.00058
Ni15 0.00077 -0.00032 -0.00176
Ni16 0.00022 -0.00002 0.00096
Ni17 0.00063 -0.00035 -0.00121
Ni18 -0.00084 -0.00018 0.00042
Ni19 -0.00006 -0.00045 -0.00040
Ni20 -0.00442 0.00427 -0.03756
Ni21 -0.00057 0.00086 0.00051
Ni22 -0.00186 0.00036 0.00000
Ni23 0.01077 0.00521 -0.01040
Ni24 -0.00133 0.00045 -0.00083
In1 0.00058 -0.00058 0.00188
In2 -0.00004 0.00015 0.00079
In3 -0.00135 -0.00301 0.00031
In4 -0.00033 -0.00160 -0.00570
In5 0.00088 0.00272 -0.00030
In6 0.00005 0.00300 0.00250
In7 0.00057 0.00201 0.00399
In8 -0.00124 0.00713 -0.00291
In9 0.00034 0.00008 0.00192
In10 0.00009 -0.00063 0.00041
In11 -0.00197 0.00102 -0.00136
In12 0.00258 -0.00482 -0.01349
In13 0.00209 -0.02033 0.07623
In14 0.00098 0.00283 0.00309
In15 -0.00026 -0.00015 0.00147
In16 0.00005 -0.00030 -0.00144

In14 moved by 0.01500 0.00000 0.00006
Si1 0.00102 -0.00097 0.00163
Si2 -0.00092 0.00133 -0.00407
Si3 0.00048 -0.00056 -0.00210
Si4 -0.00109 0.00078 -0.00008
Si5 0.00080 -0.00099 0.00140
Si6 -0.00098 0.00113 0.00028
Si7 0.00187 -0.00235 0.00060
Si8 -0.00115 0.00150 0.00350
Si9 0.00119 0.00058 0.00281
Si10 0.00065 0.00073 0.00177
Si11 -0.00066 -0.00217 -0.00435
Si12 0.00174 -0.00142 -0.00209
Si13 0.00104 -0.00084 0.00178
Si14 -0.00168 0.00091 -0.00489
Si15 0.00149 -0.00193 -0.00202
Si16 -0.00053 0.00082 0.00030
Si17 -0.00019 -0.00010 0.00169
Si18 -0.00069 0.00149 0.00082
Si19 0.00146 -0.00051 0.00111
Si20 -0.00209 0.00097 0.00294
Si21 -0.00017 -0.00100 0.00309
Si22 -0.00027 -0.00200 0.00174
Si23 0.00037 0.00217 -0.00066
Si24 -0.00030 -0.00102 -0.00441
Ni1 -0.00019 0.00059 0.00020
Ni2 0.00096 -0.00042 0.00154
Ni3 -0.00002 0.00104 -0.00197
Ni4 0.00039 0.00032 -0.00074
Ni5 0.00064 -0.00012 -0.00091
Ni6 -0.00041 0.00003 0.00071
Ni7 -0.00118 -0.00080 0.00297
Ni8 -0.00063 -0.00248 -0.00462
Ni9 0.00048 -0.00033 0.00039
Ni10 0.00022 -0.00121 -0.00034
Ni11 0.00379 0.00872 0.01265
Ni12 -0.00006 0.00117 -0.00194
Ni13 -0.00075 0.00017 0.00103
Ni14 0.00072 0.00060 0.00045
Ni15 -0.00008 0.00013 -0.00272
Ni16 0.00057 -0.00007 -0.00021
Ni17 0.00067 -0.00037 -0.00118
Ni18 -0.00078 -0.00021 0.00037
Ni19 -0.00118 -0.00044 0.00087
Ni20 -0.00013 0.00083 -0.00387
Ni21 -0.00062 0.00096 0.00085
Ni22 -0.00180 0.00030 0.00050
Ni23 0.00091 0.00072 -0.00211
Ni24 -0.00246 0.00059 0.00070
In1 0.00054 -0.00052 0.00175
In2 0.00000 0.00008 0.00098
In3 -0.00116 -0.00792 0.00494
In4 -0.00140 -0.00027 -0.00401
In5 -0.00004 0.00143 -0.00156
In6 0.00373 0.00851 0.00337
In7 -0.00219 -0.00642 0.00536
In8 0.00057 -0.00050 -0.00357
In9 0.00028 0.00014 0.00195
In10 0.00014 -0.00070 0.00058
In11 0.00133 0.00034 0.00057
In12 0.00126 -0.00023 -0.00219
In13 -0.00087 -0.00130 -0.00320
In14 -0.03322 0.00325 -0.00562
In15 0.02976 -0.00299 -0.00039
In16 0.00082 0.00082 -0.00238

In14 moved by -0.01500 0.00000 -0.00006
Si1 0.00100 -0.00090 0.00155
Si2 -0.00088 0.00129 -0.00375
Si3 0.00050 -0.00054 -0.00190
Si4 -0.00105 0.00076 -0.00007
Si5 0.00085 -0.00096 0.00111
Si6 -0.00104 0.00112 0.00027
Si7 0.00166 -0.00181 0.00155
Si8 -0.00109 0.00149 0.00315
Si9 0.00107 0.00081 0.00256
Si10 0.00083 0.00027 0.00191
Si11 0.00170 0.00002 0.00726
Si12 0.00191 -0.00165 -0.00182
Si13 0.00094 -0.00075 0.00182
Si14 -0.00143 0.00089 -0.00495
Si15 0.00131 -0.00188 -0.00172
Si16 -0.00061 0.00074 0.00012
Si17 -0.00023 -0.00014 0.00159
Si18 -0.00057 0.00162 0.00061
Si19 0.00122 -0.00091 0.00139
Si20 -0.00182 0.00090 0.00243
Si21 -0.00015 -0.00124 0.00260
Si22 -0.00066 -0.00049 0.00060
Si23 -0.00114 -0.00134 0.00072
Si24 -0.00051 -0.00008 -0.00450
Ni1 -0.00022 0.00058 0.00031
Ni2 0.00107 -0.00049 0.00136
Ni3 0.00019 0.00085 -0.00195
Ni4 0.00047 0.00043 -0.00026
Ni5 0.00066 -0.00033 -0.00107
Ni6 -0.00043 0.00006 0.00098
Ni7 -0.00042 0.00068 0.00121
Ni8 -0.00076 -0.00220 -0.00394
Ni9 0.00059 -0.00053 0.00024
Ni10 0.00000 -0.00151 -0.00038
Ni11 -0.00257 -0.00900 -0.00566
Ni12 -0.00139 0.00150 0.00088
Ni13 -0.00067 0.00014 0.00098
Ni14 0.00064 0.00056 0.00077
Ni15 -0.00004 0.00006 -0.00278
Ni16 0.00047 0.00003 -0.00005
Ni17 0.00060 -0.00038 -0.00124
Ni18 -0.00084 -0.00012 0.00041
Ni19 0.00099 -0.00009 -0.00120
Ni20 -0.00031 0.00089 -0.00265
Ni21 -0.00075 0.00089 0.00011
Ni22 -0.00191 0.00031 -0.00040
Ni23 0.00061 0.00074 -0.00164
Ni24 -0.00022 0.00028 -0.00308
In1 0.00062 -0.00065 0.00196
In2 -0.00006 0.00022 0.00086
In3 0.00147 0.00091 -0.00459
In4 0.00121 -0.00329 -0.00577
In5 0.00028 0.00135 -0.00158
In6 -0.00355 -0.00254 0.00134
In7 0.00310 0.01038 0.00339
In8 0.00090 0.00025 -0.00217
In9 0.00042 0.00007 0.00192
In10 0.00008 -0.00061 0.00052
In11 -0.00405 -0.00153 -0.00143
In12 -0.00074 0.00030 -0.00085
In13 -0.00100 -0.00112 -0.00213
In14 0.03444 0.00213 0.01176
In15 -0.03032 0.00287 0.00556
In16 -0.00031 0.00069 -0.00228

In14 moved by -0.00337 0.01462 -0.00001
Si1 0.00093 -0.00087 0.00157
Si2 -0.00083 0.00141 -0.00379
Si3 0.00035 -0.00053 -0.00193
Si4 -0.00102 0.00078 -0.00011
Si5 0.00086 -0.00097 0.00122
Si6 -0.00100 0.00115 0.00031
Si7 0.00193 -0.00204 0.00124
Si8 -0.00097 0.00157 0.00315
Si9 0.00122 0.00084 0.00250
Si10 0.00069 0.00082 0.00099
Si11 -0.00053 -0.00117 0.00869
Si12 0.00227 -0.00174 -0.00243
Si13 0.00096 -0.00074 0.00179
Si14 -0.00152 0.00081 -0.00480
Si15 0.00141 -0.00198 -0.00178
Si16 -0.00060 0.00071 0.00017
Si17 -0.00024 -0.00013 0.00157
Si18 -0.00062 0.00159 0.00055
Si19 0.00135 -0.00063 0.00119
Si20 -0.00196 0.00089 0.00258
Si21 -0.00043 -0.00119 0.00277
Si22 -0.00047 -0.00203 0.00230
Si23 -0.00005 0.00234 0.00016
Si24 -0.00068 -0.00026 -0.00464
Ni1 -0.00019 0.00060 0.00023
Ni2 0.00111 -0.00046 0.00153
Ni3 0.00006 0.00085 -0.00197
Ni4 0.00052 0.00032 -0.00021
Ni5 0.00075 -0.00021 -0.00099
Ni6 -0.00048 0.00007 0.00096
Ni7 -0.00067 -0.00049 0.00234
Ni8 -0.00067 -0.00236 -0.00375
Ni9 0.00062 -0.00029 0.00028
Ni10 0.00001 -0.00150 -0.00052
Ni11 0.01069 0.00551 0.01211
Ni12 -0.00268 0.00198 0.00169
Ni13 -0.00075 0.00018 0.00101
Ni14 0.00070 0.00059 0.00032
Ni15 0.00004 0.00009 -0.00289
Ni16 0.00048 -0.00004 -0.00002
Ni17 0.00063 -0.00039 -0.00119
Ni18 -0.00084 -0.00014 0.00049
Ni19 -0.00008 -0.00064 -0.00099
Ni20 -0.00032 0.00096 -0.00301
Ni21 -0.00069 0.00107 0.00020
Ni22 -0.00170 0.00050 0.00024
Ni23 0.00090 0.00082 -0.00152
Ni24 -0.00103 -0.00113 -0.00108
In1 0.00061 -0.00064 0.00184
In2 -0.00004 0.00023 0.00084
In3 -0.00458 0.00874 -0.01746
In4 0.00056 -0.00337 -0.00147
In5 -0.00048 0.00158 -0.00159
In6 0.00507 0.00725 0.00286
In7 -0.00918 0.03557 -0.00306
In8 0.00126 -0.00020 -0.00307
In9 0.00035 0.00009 0.00197
In10 0.00004 -0.00065 0.00054
In11 -0.00218 -0.00067 0.00019
In12 0.00085 0.00031 -0.00192
In13 -0.00091 -0.00115 -0.00260
In14 0.00835 -0.04995 0.00532
In15 -0.00713 -0.00327 0.00235
In16 -0.00004 0.00157 -0.00127

In14 moved by 0.00337 -0.01462 0.00001
Si1 0.00109 -0.00100 0.00160
Si2 -0.00096 0.00122 -0.00403
Si3 0.00063 -0.00058 -0.00207
Si4 -0.00112 0.00076 -0.00004
Si5 0.00079 -0.00098 0.00129
Si6 -0.00102 0.00110 0.00024
Si7 0.00161 -0.00211 0.00093
Si8 -0.00127 0.00143 0.00349
Si9 0.00105 0.00055 0.00286
Si10 0.00078 0.00017 0.00269
Si11 0.00155 -0.00103 -0.00578
Si12 0.00139 -0.00133 -0.00147
Si13 0.00102 -0.00085 0.00181
Si14 -0.00159 0.00099 -0.00504
Si15 0.00139 -0.00183 -0.00196
Si16 -0.00054 0.00085 0.00026
Si17 -0.00018 -0.00011 0.00171
Si18 -0.00064 0.00151 0.00088
Si19 0.00133 -0.00079 0.00132
Si20 -0.00195 0.00097 0.00279
Si21 0.00011 -0.00105 0.00292
Si22 -0.00047 -0.00047 0.00005
Si23 -0.00072 -0.00151 -0.00009
Si24 -0.00014 -0.00085 -0.00427
Ni1 -0.00022 0.00057 0.00028
Ni2 0.00092 -0.00045 0.00137
Ni3 0.00010 0.00104 -0.00194
Ni4 0.00033 0.00044 -0.00079
Ni5 0.00054 -0.00023 -0.00100
Ni6 -0.00036 0.00002 0.00073
Ni7 -0.00095 0.00036 0.00184
Ni8 -0.00073 -0.00232 -0.00480
Ni9 0.00045 -0.00056 0.00036
Ni10 0.00020 -0.00123 -0.00021
Ni11 -0.00918 -0.00595 -0.00518
Ni12 0.00123 0.00068 -0.00276
Ni13 -0.00067 0.00013 0.00101
Ni14 0.00067 0.00058 0.00091
Ni15 -0.00016 0.00010 -0.00261
Ni16 0.00056 -0.00001 -0.00024
Ni17 0.00064 -0.00035 -0.00123
Ni18 -0.00078 -0.00019 0.00030
Ni19 -0.00010 0.00009 0.00064
Ni20 -0.00011 0.00076 -0.00350
Ni21 -0.00067 0.00077 0.00076
Ni22 -0.00202 0.00011 -0.00014
Ni23 0.00061 0.00063 -0.00221
Ni24 -0.00167 0.00194 -0.00129
In1 0.00055 -0.00053 0.00188
In2 -0.00003 0.00007 0.00100
In3 0.00472 -0.01538 0.01703
In4 -0.00078 -0.00021 -0.00844
In5 0.00071 0.00121 -0.00152
In6 -0.00498 -0.00129 0.00185
In7 0.01041 -0.03270 0.01273
In8 0.00021 -0.00005 -0.00267
In9 0.00035 0.00013 0.00190
In10 0.00017 -0.00066 0.00056
In11 -0.00049 -0.00045 -0.00099
In12 -0.00032 -0.00025 -0.00110
In13 -0.00096 -0.00128 -0.00275
In14 -0.00793 0.05632 0.00144
In15 0.00705 0.00312 0.00208
In16 0.00056 -0.00006 -0.00339

In14 moved by -0.00113 -0.00077 0.01494
Si1 0.00107 -0.00098 0.00152
Si2 -0.00109 0.00139 -0.00383
Si3 0.00062 -0.00069 -0.00202
Si4 -0.00107 0.00074 -0.00008
Si5 0.00083 -0.00096 0.00124
Si6 -0.00093 0.00114 0.00030
Si7 0.00156 -0.00193 0.00145
Si8 -0.00126 0.00162 0.00372
Si9 0.00108 0.00073 0.00275
Si10 0.00015 0.00035 0.00347
Si11 -0.00775 0.00327 0.01975
Si12 0.00189 -0.00172 -0.00249
Si13 0.00098 -0.00078 0.00180
Si14 -0.00164 0.00103 -0.00490
Si15 0.00138 -0.00185 -0.00187
Si16 -0.00058 0.00080 0.00013
Si17 -0.00019 -0.00014 0.00171
Si18 -0.00071 0.00161 0.00072
Si19 0.00123 -0.00063 0.00102
Si20 -0.00191 0.00090 0.00271
Si21 -0.00017 -0.00109 0.00309
Si22 -0.00067 -0.00161 0.00275
Si23 0.00095 0.00152 0.00083
Si24 -0.00055 -0.00015 -0.00441
Ni1 -0.00019 0.00059 0.00036
Ni2 0.00098 -0.00048 0.00131
Ni3 0.00014 0.00100 -0.00208
Ni4 0.00047 0.00033 -0.00051
Ni5 0.00057 -0.00017 -0.00101
Ni6 -0.00040 0.00008 0.00104
Ni7 -0.00084 -0.00007 0.00242
Ni8 -0.00074 -0.00247 -0.00435
Ni9 0.00052 -0.00068 0.00045
Ni10 0.00004 -0.00144 -0.00014
Ni11 0.01228 0.01346 0.01672
Ni12 -0.00062 0.00133 0.00106
Ni13 -0.00074 0.00025 0.00106
Ni14 0.00069 0.00064 0.00096
Ni15 -0.00006 0.00011 -0.00298
Ni16 0.00056 -0.00004 -0.00023
Ni17 0.00055 -0.00032 -0.00123
Ni18 -0.00083 -0.00023 0.00045
Ni19 -0.00064 -0.00027 0.00142
Ni20 -0.00026 0.00103 -0.00369
Ni21 -0.00035 0.00080 0.00066
Ni22 -0.00186 0.00037 0.00047
Ni23 0.00072 0.00071 -0.00189
Ni24 -0.00128 0.00085 -0.00298
In1 0.00060 -0.00062 0.00191
In2 -0.00008 0.00013 0.00086
In3 0.00533 -0.02317 0.01839
In4 0.00151 0.00528 0.00612
In5 -0.00014 0.00149 -0.00134
In6 -0.00091 0.00164 0.00142
In7 0.00294 -0.00574 0.00663
In8 0.00086 -0.00047 -0.00236
In9 0.00037 0.00009 0.00190
In10 0.00014 -0.00065 0.00050
In11 -0.00281 0.00035 0.00026
In12 -0.00062 -0.00013 -0.00125
In13 -0.00079 -0.00129 -0.00210
In14 -0.00532 0.00483 -0.06741
In15 -0.00350 -0.00052 0.00319
In16 0.00051 0.00084 -0.00338

In14 moved by 0.00113 0.00077 -0.01494
Si1 0.00095 -0.00090 0.00165
Si2 -0.00071 0.00124 -0.00398
Si3 0.00036 -0.00042 -0.00198
Si4 -0.00107 0.00080 -0.00007
Si5 0.00082 -0.00098 0.00128
Si6 -0.00109 0.00111 0.00024
Si7 0.00197 -0.00223 0.00071
Si8 -0.00099 0.00138 0.00294
Si9 0.00120 0.00065 0.00262
Si10 0.00132 0.00066 0.00025
Si11 0.00837 -0.00514 -0.01571
Si12 0.00175 -0.00133 -0.00141
Si13 0.00100 -0.00081 0.00179
Si14 -0.00148 0.00077 -0.00494
Si15 0.00142 -0.00196 -0.00187
Si16 -0.00056 0.00076 0.00029
Si17 -0.00023 -0.00010 0.00157
Si18 -0.00055 0.00149 0.00071
Si19 0.00145 -0.00079 0.00150
Si20 -0.00200 0.00096 0.00266
Si21 -0.00015 -0.00114 0.00260
Si22 -0.00028 -0.00088 -0.00040
Si23 -0.00173 -0.00064 -0.00077
Si24 -0.00026 -0.00097 -0.00450
Ni1 -0.00022 0.00058 0.00015
Ni2 0.00105 -0.00043 0.00158
Ni3 0.00003 0.00089 -0.00183
Ni4 0.00038 0.00043 -0.00051
Ni5 0.00073 -0.00027 -0.00098
Ni6 -0.00044 0.00001 0.00065
Ni7 -0.00077 -0.00006 0.00178
Ni8 -0.00066 -0.00221 -0.00420
Ni9 0.00054 -0.00018 0.00020
Ni10 0.00018 -0.00127 -0.00058
Ni11 -0.01050 -0.01334 -0.00960
Ni12 -0.00085 0.00136 -0.00215
Ni13 -0.00068 0.00006 0.00095
Ni14 0.00067 0.00053 0.00027
Ni15 -0.00006 0.00008 -0.00251
Ni16 0.00048 0.00001 -0.00005
Ni17 0.00072 -0.00042 -0.00119
Ni18 -0.00080 -0.00010 0.00033
Ni19 0.00043 -0.00027 -0.00168
Ni20 -0.00016 0.00070 -0.00284
Ni21 -0.00102 0.00105 0.00031
Ni22 -0.00186 0.00023 -0.00036
Ni23 0.00079 0.00075 -0.00184
Ni24 -0.00136 -0.00002 0.00074
In1 0.00056 -0.00055 0.00180
In2 0.00002 0.00017 0.00098
In3 -0.00535 0.01708 -0.01876
In4 -0.00181 -0.00919 -0.01652
In5 0.00039 0.00131 -0.00176
In6 0.00107 0.00431 0.00327
In7 -0.00193 0.00955 0.00204
In8 0.00059 0.00023 -0.00338
In9 0.00033 0.00013 0.00196
In10 0.00007 -0.00066 0.00060
In11 0.00017 -0.00152 -0.00101
In12 0.00116 0.00021 -0.00176
In13 -0.00108 -0.00113 -0.00324
In14 0.00641 -0.00063 0.07412
In15 0.00326 0.00040 0.00118
In16 0.00000 0.00066 -0.00133

In15 moved by 0.01500 0.00000 0.00006
Si1 0.00103 -0.00095 0.00159
Si2 -0.00093 0.00130 -0.00399
Si3 0.00056 -0.00068 -0.00195
Si4 -0.00109 0.00080 -0.00013
Si5 0.00084 -0.00096 0.00122
Si6 -0.00106 0.00119 0.00037
Si7 0.00196 -0.00146 0.00114
Si8 -0.00114 0.00154 0.00333
Si9 0.00111 0.00072 0.00267
Si10 0.00253 -0.00048 0.00258
Si11 0.01623 0.00364 0.00982
Si12 0.00194 -0.00153 -0.00178
Si13 0.00097 -0.00077 0.00181
Si14 -0.00135 0.00106 -0.00498
Si15 0.00125 -0.00184 -0.00172
Si16 -0.00058 0.00078 0.00014
Si17 -0.00025 -0.00012 0.00161
Si18 -0.00060 0.00160 0.00062
Si19 0.00097 -0.00098 0.00104
Si20 -0.00196 0.00089 0.00263
Si21 -0.00018 -0.00114 0.00286
Si22 0.00110 -0.00121 -0.00120
Si23 -0.00195 -0.00107 -0.00179
Si24 -0.00030 -0.00043 -0.00463
Ni1 -0.00021 0.00055 0.00035
Ni2 0.00106 -0.00048 0.00120
Ni3 0.00018 0.00092 -0.00197
Ni4 0.00045 0.00038 -0.00038
Ni5 0.00068 -0.00024 -0.00113
Ni6 -0.00042 0.00006 0.00092
Ni7 -0.00095 0.00061 0.00199
Ni8 -0.00072 -0.00223 -0.00415
Ni9 0.00072 -0.00044 0.00042
Ni10 0.00014 -0.00148 -0.00047
Ni11 0.02088 -0.01555 -0.00397
Ni12 -0.00059 0.00147 -0.00012
Ni13 -0.00071 0.00016 0.00103
Ni14 0.00075 0.00061 0.00094
Ni15 -0.00006 0.00008 -0.00285
Ni16 0.00050 0.00002 -0.00014
Ni17 0.00066 -0.00044 -0.00124
Ni18 -0.00083 -0.00014 0.00041
Ni19 -0.00093 -0.00202 0.00079
Ni20 -0.00022 0.00086 -0.00324
Ni21 -0.00085 0.00089 0.00037
Ni22 -0.00211 0.00021 -0.00066
Ni23 0.00068 0.00070 -0.00182
Ni24 0.00210 0.00227 -0.00594
In1 0.00062 -0.00057 0.00189
In2 -0.00005 0.00013 0.00086
In3 0.00073 -0.00373 -0.00065
In4 0.00011 -0.00148 -0.00470
In5 0.00017 0.00134 -0.00150
In6 -0.00225 -0.00648 0.00365
In7 0.00514 0.00553 0.00500
In8 0.00057 -0.00019 -0.00254
In9 0.00043 0.00007 0.00189
In10 0.00012 -0.00061 0.00056
In11 -0.00171 -0.00122 -0.00130
In12 -0.00002 -0.00012 -0.00167
In13 -0.00087 -0.00100 -0.00244
In14 0.03071 0.00244 0.00213
In15 -0.07338 0.01845 0.00980
In16 0.00035 0.00074 -0.00259

In15 moved by -0.01500 0.00000 -0.00006
Si1 0.00099 -0.00092 0.00158
Si2 -0.00087 0.00132 -0.00383
Si3 0.00042 -0.00043 -0.00206
Si4 -0.00105 0.00074 -0.00002
Si5 0.00081 -0.00098 0.00129
Si6 -0.00096 0.00106 0.00018
Si7 0.00156 -0.00270 0.00100
Si8 -0.00110 0.00146 0.00333
Si9 0.00116 0.00067 0.00270
Si10 -0.00108 0.00147 0.00111
Si11 -0.01475 -0.00560 -0.00634
Si12 0.00171 -0.00154 -0.00213
Si13 0.00101 -0.00082 0.00178
Si14 -0.00177 0.00074 -0.00486
Si15 0.00154 -0.00196 -0.00203
Si16 -0.00056 0.00078 0.00029
Si17 -0.00017 -0.00012 0.00167
Si18 -0.00067 0.00150 0.00081
Si19 0.00171 -0.00044 0.00147
Si20 -0.00195 0.00097 0.00274
Si21 -0.00013 -0.00110 0.00285
Si22 -0.00203 -0.00127 0.00352
Si23 0.00121 0.00206 0.00177
Si24 -0.00052 -0.00068 -0.00426
Ni1 -0.00020 0.00062 0.00016
Ni2 0.00097 -0.00044 0.00170
Ni3 -0.00002 0.00097 -0.00194
Ni4 0.00041 0.00037 -0.00062
Ni5 0.00062 -0.00021 -0.00086
Ni6 -0.00041 0.00003 0.00077
Ni7 -0.00067 -0.00071 0.00220
Ni8 -0.00067 -0.00246 -0.00442
Ni9 0.00035 -0.00042 0.00021
Ni10 0.00008 -0.00123 -0.00025
Ni11 -0.02049 0.01611 0.01113
Ni12 -0.00085 0.00121 -0.00097
Ni13 -0.00071 0.00016 0.00098
Ni14 0.00061 0.00056 0.00029
Ni15 -0.00007 0.00011 -0.00265
Ni16 0.00053 -0.00006 -0.00013
Ni17 0.00061 -0.00031 -0.00118
Ni18 -0.00080 -0.00019 0.00038
Ni19 0.00070 0.00146 -0.00123
Ni20 -0.00021 0.00086 -0.00329
Ni21 -0.00052 0.00094 0.00059
Ni22 -0.00161 0.00041 0.00076
Ni23 0.00083 0.00075 -0.00193
Ni24 -0.00499 -0.00156 0.00403
In1 0.00054 -0.00060 0.00183
In2 -0.00001 0.00017 0.00099
In3 -0.00050 -0.00317 0.00089
In4 -0.00029 -0.00213 -0.00517
In5 0.00005 0.00144 -0.00162
In6 0.00240 0.01240 0.00109
In7 -0.00419 -0.00164 0.00378
In8 0.00091 -0.00007 -0.00322
In9 0.00027 0.00015 0.00198
In10 0.00009 -0.00070 0.00055
In11 -0.00100 0.00010 0.00058
In12 0.00055 0.00019 -0.00134
In13 -0.00100 -0.00142 -0.00291
In14 -0.02935 0.00315 0.00441
In15 0.07337 -0.01982 -0.00608
In16 0.00016 0.00077 -0.00207

In15 moved by -0.00337 0.01462 -0.00001
Si1 0.00097 -0.00093 0.00159
Si2 -0.00074 0.00153 -0.00382
Si3 0.00035 -0.00049 -0.00204
Si4 -0.00102 0.00075 -0.00004
Si5 0.00084 -0.00091 0.00126
Si6 -0.00099 0.00111 0.00035
Si7 0.00162 -0.00234 0.00135
Si8 -0.00111 0.00155 0.00325
Si9 0.00113 0.00071 0.00265
Si10 -0.00032 0.00184 0.00129
Si11 -0.00081 -0.00274 0.00264
Si12 0.00161 -0.00138 -0.00190
Si13 0.00100 -0.00077 0.00180
Si14 -0.00150 0.00084 -0.00483
Si15 0.00152 -0.00199 -0.00193
Si16 -0.00059 0.00075 0.00027
Si17 -0.00021 -0.00018 0.00167
Si18 -0.00058 0.00154 0.00062
Si19 0.00168 -0.00053 0.00149
Si20 -0.00190 0.00088 0.00268
Si21 -0.00004 -0.00107 0.00296
Si22 -0.00100 0.00056 0.00383
Si23 -0.00089 0.01710 -0.00749
Si24 -0.00047 -0.00055 -0.00437
Ni1 -0.00021 0.00060 0.00020
Ni2 0.00093 -0.00051 0.00168
Ni3 0.00004 0.00092 -0.00194
Ni4 0.00039 0.00039 -0.00056
Ni5 0.00055 -0.00027 -0.00099
Ni6 -0.00046 0.00007 0.00077
Ni7 -0.00061 0.00000 0.00260
Ni8 -0.00065 -0.00242 -0.00421
Ni9 0.00052 -0.00027 0.00038
Ni10 -0.00032 -0.00132 -0.00044
Ni11 -0.01950 0.01882 0.01135
Ni12 -0.00039 0.00440 0.00239
Ni13 -0.00074 0.00016 0.00098
Ni14 0.00072 0.00062 0.00038
Ni15 -0.00004 0.00006 -0.00269
Ni16 0.00052 0.00002 -0.00014
Ni17 0.00061 -0.00031 -0.00113
Ni18 -0.00077 -0.00019 0.00039
Ni19 -0.00160 -0.00205 -0.00259
Ni20 -0.00017 0.00083 -0.00306
Ni21 -0.00075 0.00067 0.00033
Ni22 -0.00181 0.00003 0.00062
Ni23 0.00076 0.00075 -0.00215
Ni24 -0.00002 0.00077 -0.00234
In1 0.00058 -0.00051 0.00180
In2 -0.00001 0.00015 0.00093
In3 0.00018 -0.00330 0.00012
In4 0.00002 -0.00161 -0.00520
In5 0.00012 0.00136 -0.00149
In6 -0.00693 0.03127 -0.00336
In7 0.00305 0.00696 0.00355
In8 0.00076 -0.00027 -0.00277
In9 0.00031 0.00016 0.00199
In10 0.00010 -0.00068 0.00057
In11 0.00013 -0.00077 0.00387
In12 0.00022 -0.00026 -0.00215
In13 -0.00085 -0.00106 -0.00262
In14 -0.00917 -0.00098 0.00301
In15 0.03580 -0.06823 0.00099
In16 0.00017 0.00071 -0.00237

In15 moved by 0.00337 -0.01462 0.00001
Si1 0.00105 -0.00094 0.00159
Si2 -0.00106 0.00110 -0.00400
Si3 0.00063 -0.00062 -0.00196
Si4 -0.00112 0.00079 -0.00012
Si5 0.00080 -0.00103 0.00125
Si6 -0.00103 0.00115 0.00020
Si7 0.00190 -0.00182 0.00081
Si8 -0.00113 0.00144 0.00340
Si9 0.00113 0.00068 0.00272
Si10 0.00179 -0.00081 0.00239
Si11 0.00165 0.00052 0.00018
Si12 0.00204 -0.00168 -0.00200
Si13 0.00098 -0.00082 0.00179
Si14 -0.00161 0.00096 -0.00500
Si15 0.00128 -0.00182 -0.00182
Si16 -0.00055 0.00081 0.00016
Si17 -0.00021 -0.00006 0.00161
Si18 -0.00069 0.00157 0.00081
Si19 0.00100 -0.00088 0.00100
Si20 -0.00201 0.00098 0.00270
Si21 -0.00028 -0.00117 0.00274
Si22 0.00007 -0.00306 -0.00151
Si23 0.00007 -0.01688 0.00826
Si24 -0.00034 -0.00056 -0.00454
Ni1 -0.00020 0.00057 0.00031
Ni2 0.00110 -0.00040 0.00122
Ni3 0.00012 0.00097 -0.00197
Ni4 0.00047 0.00036 -0.00045
Ni5 0.00075 -0.00017 -0.00100
Ni6 -0.00038 0.00002 0.00092
Ni7 -0.00101 -0.00011 0.00159
Ni8 -0.00074 -0.00226 -0.00436
Ni9 0.00056 -0.00059 0.00024
Ni10 0.00053 -0.00140 -0.00028
Ni11 0.01946 -0.01861 -0.00415
Ni12 -0.00098 -0.00154 -0.00317
Ni13 -0.00068 0.00015 0.00103
Ni14 0.00064 0.00055 0.00086
Ni15 -0.00008 0.00013 -0.00281
Ni16 0.00052 -0.00006 -0.00012
Ni17 0.00066 -0.00044 -0.00128
Ni18 -0.00085 -0.00014 0.00040
Ni19 0.00140 0.00155 0.00217
Ni20 -0.00026 0.00089 -0.00347
Ni21 -0.00060 0.00117 0.00063
Ni22 -0.00191 0.00058 -0.00051
Ni23 0.00075 0.00071 -0.00159
Ni24 -0.00265 0.00007 0.00001
In1 0.00058 -0.00066 0.00192
In2 -0.00005 0.00014 0.00091
In3 0.00006 -0.00362 0.00011
In4 -0.00019 -0.00200 -0.00465
In5 0.00010 0.00142 -0.00163
In6 0.00706 -0.02511 0.00745
In7 -0.00208 -0.00304 0.00523
In8 0.00071 0.00003 -0.00298
In9 0.00039 0.00006 0.00187
In10 0.00011 -0.00063 0.00053
In11 -0.00286 -0.00035 -0.00467
In12 0.00031 0.00031 -0.00085
In13 -0.00101 -0.00136 -0.00272
In14 0.01002 0.00657 0.00423
In15 -0.03445 0.06761 0.00265
In16 0.00034 0.00081 -0.00229

In15 moved by -0.00113 -0.00077 0.01494
Si1 0.00108 -0.00096 0.00160
Si2 -0.00086 0.00126 -0.00364
Si3 0.00053 -0.00054 -0.00181
Si4 -0.00111 0.00081 0.00000
Si5 0.00081 -0.00097 0.00116
Si6 -0.00096 0.00110 0.00010
Si7 0.00236 -0.00131 0.00238
Si8 -0.00127 0.00156 0.00341
Si9 0.00100 0.00062 0.00277
Si10 0.00141 -0.00063 0.00446
Si11 0.00893 0.00209 0.00568
Si12 0.00187 -0.00169 -0.00238
Si13 0.00099 -0.00085 0.00175
Si14 -0.00161 0.00081 -0.00462
Si15 0.00139 -0.00185 -0.00181
Si16 -0.00052 0.00075 0.00025
Si17 -0.00021 -0.00010 0.00165
Si18 -0.00062 0.00147 0.00052
Si19 0.00088 -0.00158 0.00263
Si20 -0.00195 0.00096 0.00269
Si21 0.00004 -0.00103 0.00286
Si22 -0.00188 -0.00002 0.00554
Si23 -0.00088 -0.01407 0.00806
Si24 -0.00031 -0.00066 -0.00432
Ni1 -0.00021 0.00061 0.00029
Ni2 0.00100 -0.00044 0.00147
Ni3 0.00012 0.00102 -0.00198
Ni4 0.00044 0.00028 -0.00043
Ni5 0.00057 -0.00011 -0.00096
Ni6 -0.00037 0.00004 0.00086
Ni7 -0.00026 -0.00064 0.00030
Ni8 -0.00073 -0.00232 -0.00433
Ni9 0.00079 -0.00063 0.00054
Ni10 0.00013 -0.00132 -0.00016
Ni11 -0.00773 0.00677 0.00587
Ni12 -0.00185 0.00478 0.00202
Ni13 -0.00072 0.00015 0.00101
Ni14 0.00074 0.00047 0.00076
Ni15 -0.00012 0.00007 -0.00285
Ni16 0.00051 0.00000 -0.00005
Ni17 0.00061 -0.00038 -0.00116
Ni18 -0.00086 -0.00015 0.00035
Ni19 0.00164 -0.00087 0.01913
Ni20 -0.00028 0.00100 -0.00330
Ni21 -0.00113 0.00131 -0.00025
Ni22 -0.00207 0.00053 -0.00086
Ni23 0.00065 0.00060 -0.00200
Ni24 -0.00772 0.00006 0.00473
In1 0.00057 -0.00057 0.00181
In2 -0.00008 0.00013 0.00091
In3 -0.00028 -0.00384 0.00017
In4 -0.00061 -0.00191 -0.00556
In5 -0.00011 0.00133 -0.00099
In6 -0.00031 0.00286 0.00316
In7 -0.00030 0.00152 0.00349
In8 0.00090 -0.00044 -0.00234
In9 0.00040 0.00003 0.00187
In10 0.00006 -0.00058 0.00062
In11 0.00051 0.00123 0.00488
In12 -0.00024 -0.00124 -0.00127
In13 -0.00105 -0.00078 -0.00191
In14 -0.00455 0.00247 0.00455
In15 0.01261 0.00310 -0.05522
In16 0.00021 0.00070 -0.00211

In15 moved by 0.00113 0.00077 -0.01494
Si1 0.00094 -0.00090 0.00158
Si2 -0.00094 0.00137 -0.00418
Si3 0.00046 -0.00057 -0.00220
Si4 -0.00103 0.00074 -0.00015
Si5 0.00084 -0.00098 0.00136
Si6 -0.00106 0.00115 0.00046
Si7 0.00117 -0.00283 -0.00020
Si8 -0.00097 0.00144 0.00324
Si9 0.00127 0.00077 0.00260
Si10 0.00005 0.00162 -0.00073
Si11 -0.00771 -0.00417 -0.00270
Si12 0.00178 -0.00137 -0.00153
Si13 0.00099 -0.00074 0.00184
Si14 -0.00150 0.00099 -0.00522
Si15 0.00141 -0.00196 -0.00193
Si16 -0.00062 0.00081 0.00018
Si17 -0.00021 -0.00014 0.00163
Si18 -0.00065 0.00163 0.00091
Si19 0.00178 0.00014 -0.00009
Si20 -0.00196 0.00090 0.00267
Si21 -0.00036 -0.00120 0.00283
Si22 0.00093 -0.00245 -0.00316
Si23 0.00012 0.01436 -0.00775
Si24 -0.00050 -0.00046 -0.00461
Ni1 -0.00020 0.00056 0.00022
Ni2 0.00103 -0.00047 0.00142
Ni3 0.00004 0.00087 -0.00193
Ni4 0.00042 0.00047 -0.00057
Ni5 0.00073 -0.00033 -0.00103
Ni6 -0.00047 0.00005 0.00083
Ni7 -0.00135 0.00052 0.00389
Ni8 -0.00067 -0.00236 -0.00422
Ni9 0.00029 -0.00023 0.00010
Ni10 0.00008 -0.00140 -0.00056
Ni11 0.00882 -0.00716 0.00068
Ni12 0.00043 -0.00190 -0.00294
Ni13 -0.00070 0.00016 0.00100
Ni14 0.00063 0.00069 0.00046
Ni15 -0.00001 0.00012 -0.00265
Ni16 0.00053 -0.00004 -0.00022
Ni17 0.00066 -0.00037 -0.00125
Ni18 -0.00077 -0.00018 0.00043
Ni19 -0.00163 0.00022 -0.01800
Ni20 -0.00014 0.00073 -0.00322
Ni21 -0.00024 0.00053 0.00121
Ni22 -0.00165 0.00009 0.00097
Ni23 0.00086 0.00086 -0.00175
Ni24 0.00465 0.00065 -0.00673
In1 0.00059 -0.00060 0.00191
In2 0.00002 0.00017 0.00094
In3 0.00053 -0.00305 0.00007
In4 0.00045 -0.00170 -0.00432
In5 0.00033 0.00145 -0.00214
In6 0.00043 0.00309 0.00167
In7 0.00129 0.00239 0.00529
In8 0.00055 0.00022 -0.00338
In9 0.00030 0.00019 0.00200
In10 0.00015 -0.00073 0.00048
In11 -0.00331 -0.00255 -0.00600
In12 0.00076 0.00131 -0.00176
In13 -0.00082 -0.00165 -0.00343
In14 0.00559 0.00310 0.00278
In15 -0.01272 -0.00269 0.05746
In16 0.00029 0.00082 -0.00255

In16 moved by 0.01500 0.00000 0.00006
Si1 0.00104 -0.00086 0.00144
Si2 -0.00090 0.00127 -0.00386
Si3 0.00043 -0.00050 -0.00202
Si4 -0.00111 0.00080 -0.00016
Si5 0.00082 -0.00100 0.00129
Si6 -0.00105 0.00114 0.00027
Si7 0.00185 -0.00218 0.00120
Si8 -0.00097 0.00162 0.00253
Si9 0.00050 -0.00010 0.00211
Si10 0.00085 0.00057 0.00202
Si11 0.00061 -0.00102 0.00163
Si12 0.00041 -0.00314 -0.01410
Si13 0.00094 -0.00076 0.00185
Si14 -0.00156 0.00087 -0.00493
Si15 0.00142 -0.00188 -0.00183
Si16 -0.00048 0.00068 0.00016
Si17 -0.00023 -0.00006 0.00152
Si18 -0.00063 0.00161 0.00072
Si19 0.00130 -0.00063 0.00128
Si20 -0.00172 0.00088 0.00283
Si21 0.00038 -0.00071 0.00372
Si22 -0.00063 -0.00130 0.00128
Si23 -0.00053 0.00036 0.00008
Si24 0.00105 -0.00074 -0.00459
Ni1 -0.00020 0.00059 0.00064
Ni2 0.00103 -0.00046 0.00140
Ni3 0.00030 0.00104 -0.00187
Ni4 0.00068 0.00037 -0.00024
Ni5 0.00068 -0.00024 -0.00095
Ni6 -0.00038 0.00012 0.00083
Ni7 -0.00072 -0.00011 0.00180
Ni8 -0.00044 -0.00198 -0.00370
Ni9 0.00048 -0.00046 0.00012
Ni10 0.00019 -0.00143 -0.00041
Ni11 0.00056 -0.00017 0.00341
Ni12 -0.00074 0.00131 -0.00072
Ni13 -0.00071 0.00018 0.00104
Ni14 0.00063 0.00066 0.00057
Ni15 -0.00021 0.00018 -0.00236
Ni16 0.00050 0.00009 -0.00020
Ni17 0.00065 -0.00037 -0.00115
Ni18 -0.00081 -0.00020 0.00054
Ni19 -0.00009 -0.00034 -0.00065
Ni20 -0.00083 0.00056 -0.00452
Ni21 -0.00068 0.00096 0.00044
Ni22 -0.00184 0.00030 0.00007
Ni23 -0.00016 -0.00001 0.00198
Ni24 -0.00126 0.00036 -0.00128
In1 0.00065 -0.00065 0.00186
In2 -0.00005 0.00022 0.00083
In3 -0.00132 -0.00407 -0.00197
In4 -0.00186 -0.00089 -0.00617
In5 -0.00255 -0.01100 -0.00047
In6 -0.00030 0.00303 0.00241
In7 0.00062 0.00208 0.00456
In8 0.00309 0.00414 -0.00305
In9 0.00036 0.00006 0.00193
In10 0.00005 -0.00066 0.00047
In11 -0.00032 -0.00051 0.00000
In12 0.00460 0.00001 0.00074
In13 0.03085 -0.00098 -0.00046
In14 0.00100 0.00261 0.00389
In15 0.00005 -0.00012 0.00219
In16 -0.03328 0.01084 0.00401

In16 moved by -0.01500 0.00000 -0.00006
Si1 0.00099 -0.00101 0.00174
Si2 -0.00090 0.00136 -0.00396
Si3 0.00056 -0.00060 -0.00198
Si4 -0.00102 0.00074 0.00000
Si5 0.00082 -0.00095 0.00122
Si6 -0.00098 0.00112 0.00028
Si7 0.00168 -0.00197 0.00096
Si8 -0.00128 0.00139 0.00414
Si9 0.00176 0.00150 0.00326
Si10 0.00062 0.00043 0.00166
Si11 0.00035 -0.00113 0.00127
Si12 0.00314 0.00007 0.01016
Si13 0.00104 -0.00083 0.00175
Si14 -0.00155 0.00094 -0.00491
Si15 0.00138 -0.00193 -0.00191
Si16 -0.00066 0.00088 0.00026
Si17 -0.00019 -0.00018 0.00176
Si18 -0.00063 0.00149 0.00071
Si19 0.00137 -0.00080 0.00123
Si20 -0.00219 0.00098 0.00252
Si21 -0.00071 -0.00153 0.00196
Si22 -0.00030 -0.00119 0.00106
Si23 -0.00025 0.00049 -0.00001
Si24 -0.00186 -0.00037 -0.00433
Ni1 -0.00021 0.00058 -0.00014
Ni2 0.00100 -0.00046 0.00149
Ni3 -0.00013 0.00084 -0.00205
Ni4 0.00017 0.00038 -0.00077
Ni5 0.00062 -0.00021 -0.00103
Ni6 -0.00046 -0.00003 0.00086
Ni7 -0.00089 0.00000 0.00236
Ni8 -0.00097 -0.00270 -0.00485
Ni9 0.00059 -0.00039 0.00051
Ni10 0.00002 -0.00128 -0.00031
Ni11 0.00069 -0.00035 0.00320
Ni12 -0.00071 0.00138 -0.00037
Ni13 -0.00071 0.00013 0.00098
Ni14 0.00073 0.00051 0.00066
Ni15 0.00010 0.00001 -0.00314
Ni16 0.00054 -0.00013 -0.00007
Ni17 0.00062 -0.00037 -0.00126
Ni18 -0.00081 -0.00013 0.00025
Ni19 -0.00010 -0.00020 0.00031
Ni20 0.00043 0.00118 -0.00201
Ni21 -0.00068 0.00088 0.00051
Ni22 -0.00187 0.00031 0.00003
Ni23 0.00168 0.00147 -0.00579
Ni24 -0.00141 0.00049 -0.00105
In1 0.00051 -0.00052 0.00186
In2 -0.00001 0.00008 0.00101
In3 0.00160 -0.00290 0.00210
In4 0.00170 -0.00258 -0.00378
In5 0.00283 0.01374 -0.00264
In6 0.00045 0.00291 0.00229
In7 0.00035 0.00184 0.00423
In8 -0.00157 -0.00435 -0.00271
In9 0.00034 0.00015 0.00193
In10 0.00016 -0.00064 0.00064
In11 -0.00240 -0.00064 -0.00076
In12 -0.00401 0.00011 -0.00355
In13 -0.03307 -0.00166 -0.00562
In14 -0.00013 0.00295 0.00333
In15 -0.00015 0.00000 0.00227
In16 0.03400 -0.00926 -0.00782

In16 moved by -0.00337 0.01462 -0.00001
Si1 0.00108 -0.00095 0.00174
Si2 -0.00089 0.00133 -0.00393
Si3 0.00049 -0.00057 -0.00206
Si4 -0.00116 0.00084 -0.00001
Si5 0.00079 -0.00103 0.00134
Si6 -0.00101 0.00108 0.00032
Si7 0.00176 -0.00200 0.00107
Si8 -0.00126 0.00197 0.00405
Si9 0.00127 0.00092 0.00137
Si10 0.00068 0.00053 0.00171
Si11 0.00054 -0.00117 0.00114
Si12 0.00021 -0.00120 0.01193
Si13 0.00104 -0.00089 0.00179
Si14 -0.00162 0.00095 -0.00493
Si15 0.00142 -0.00191 -0.00191
Si16 -0.00054 0.00074 0.00037
Si17 -0.00017 -0.00013 0.00161
Si18 -0.00060 0.00154 0.00076
Si19 0.00144 -0.00090 0.00114
Si20 -0.00211 0.00096 0.00261
Si21 -0.00069 -0.00139 0.00352
Si22 -0.00045 -0.00109 0.00104
Si23 -0.00032 0.00060 0.00005
Si24 -0.00052 0.00041 -0.00472
Ni1 -0.00015 0.00058 0.00015
Ni2 0.00106 -0.00045 0.00145
Ni3 0.00009 0.00098 -0.00204
Ni4 0.00049 0.00038 -0.00054
Ni5 0.00059 -0.00017 -0.00102
Ni6 -0.00038 0.00005 0.00083
Ni7 -0.00078 -0.00019 0.00266
Ni8 -0.00082 -0.00296 -0.00337
Ni9 0.00057 -0.00035 0.00038
Ni10 0.00010 -0.00139 -0.00023
Ni11 0.00056 -0.00032 0.00358
Ni12 -0.00074 0.00143 -0.00044
Ni13 -0.00077 0.00019 0.00067
Ni14 0.00071 0.00054 0.00062
Ni15 -0.00004 0.00022 -0.00308
Ni16 0.00065 0.00027 -0.00031
Ni17 0.00062 -0.00040 -0.00125
Ni18 -0.00082 -0.00017 0.00034
Ni19 -0.00025 -0.00011 -0.00003
Ni20 -0.00003 0.00139 -0.00444
Ni21 -0.00070 0.00094 0.00043
Ni22 -0.00190 0.00031 0.00000
Ni23 0.00053 0.00013 -0.00462
Ni24 -0.00131 0.00059 -0.00052
In1 0.00052 -0.00050 0.00185
In2 -0.00002 0.00009 0.00094
In3 -0.00012 -0.00465 0.00752
In4 0.00107 0.00923 -0.01826
In5 -0.01065 0.04105 -0.00710
In6 0.00028 0.00318 0.00214
In7 0.00027 0.00200 0.00405
In8 0.00566 0.00300 -0.00269
In9 0.00034 0.00012 0.00197
In10 0.00016 -0.00065 0.00061
In11 -0.00230 -0.00043 -0.00056
In12 0.00011 -0.00082 -0.00125
In13 -0.00994 -0.00521 -0.00256
In14 0.00038 0.00366 0.00368
In15 -0.00009 -0.00010 0.00218
In16 0.01767 -0.05010 -0.00174

In16 moved by 0.00337 -0.01462 0.00001
Si1 0.00094 -0.00092 0.00143
Si2 -0.00090 0.00130 -0.00388
Si3 0.00049 -0.00054 -0.00194
Si4 -0.00098 0.00070 -0.00014
Si5 0.00085 -0.00092 0.00118
Si6 -0.00101 0.00118 0.00023
Si7 0.00177 -0.00215 0.00109
Si8 -0.00099 0.00103 0.00261
Si9 0.00099 0.00049 0.00400
Si10 0.00078 0.00047 0.00197
Si11 0.00041 -0.00098 0.00176
Si12 0.00340 -0.00181 -0.01593
Si13 0.00094 -0.00070 0.00181
Si14 -0.00149 0.00086 -0.00491
Si15 0.00138 -0.00189 -0.00183
Si16 -0.00060 0.00082 0.00006
Si17 -0.00025 -0.00011 0.00167
Si18 -0.00067 0.00156 0.00067
Si19 0.00124 -0.00053 0.00137
Si20 -0.00180 0.00090 0.00275
Si21 0.00037 -0.00084 0.00217
Si22 -0.00048 -0.00140 0.00130
Si23 -0.00046 0.00025 0.00003
Si24 -0.00030 -0.00151 -0.00419
Ni1 -0.00026 0.00059 0.00036
Ni2 0.00096 -0.00046 0.00145
Ni3 0.00008 0.00090 -0.00187
Ni4 0.00036 0.00038 -0.00047
Ni5 0.00071 -0.00028 -0.00096
Ni6 -0.00046 0.00003 0.00085
Ni7 -0.00084 0.00007 0.00152
Ni8 -0.00058 -0.00175 -0.00524
Ni9 0.00050 -0.00050 0.00025
Ni10 0.00011 -0.00133 -0.00049
Ni11 0.00070 -0.00020 0.00305
Ni12 -0.00071 0.00126 -0.00064
Ni13 -0.00065 0.00012 0.00134
Ni14 0.00066 0.00062 0.00061
Ni15 -0.00008 -0.00003 -0.00242
Ni16 0.00039 -0.00031 0.00004
Ni17 0.00065 -0.00035 -0.00117
Ni18 -0.00080 -0.00017 0.00045
Ni19 0.00006 -0.00043 -0.00031
Ni20 -0.00040 0.00034 -0.00206
Ni21 -0.00066 0.00090 0.00052
Ni22 -0.00181 0.00030 0.00010
Ni23 0.00100 0.00136 0.00089
Ni24 -0.00136 0.00026 -0.00181
In1 0.00064 -0.00067 0.00186
In2 -0.00005 0.00021 0.00090
In3 0.00038 -0.00234 -0.00720
In4 -0.00135 -0.01313 0.00898
In5 0.01068 -0.03739 0.00313
In6 -0.00014 0.00276 0.00256
In7 0.00072 0.00191 0.00473
In8 -0.00411 -0.00324 -0.00308
In9 0.00036 0.00010 0.00189
In10 0.00005 -0.00066 0.00049
In11 -0.00042 -0.00072 -0.00021
In12 0.00039 0.00088 -0.00179
In13 0.00820 0.00280 -0.00275
In14 0.00050 0.00192 0.00354
In15 -0.00001 -0.00002 0.00229
In16 -0.01701 0.05098 -0.00260

In16 moved by -0.00113 -0.00077 0.01494
Si1 0.00079 -0.00076 0.00141
Si2 -0.00084 0.00134 -0.00387
Si3 0.00045 -0.00064 -0.00190
Si4 -0.00101 0.00077 0.00009
Si5 0.00092 -0.00109 0.00126
Si6 -0.00100 0.00112 0.00030
Si7 0.00168 -0.00194 0.00145
Si8 -0.00149 0.00171 0.00438
Si9 0.00031 -0.00025 0.00626
Si10 0.00067 0.00030 0.00173
Si11 0.00065 -0.00088 0.00077
Si12 -0.00843 0.00948 0.02759
Si13 0.00090 -0.00073 0.00168
Si14 -0.00161 0.00086 -0.00487
Si15 0.00140 -0.00187 -0.00184
Si16 -0.00051 0.00071 0.00036
Si17 -0.00023 -0.00012 0.00168
Si18 -0.00050 0.00150 0.00075
Si19 0.00143 -0.00087 0.00144
Si20 -0.00190 0.00082 0.00320
Si21 0.00053 -0.00001 0.00577
Si22 -0.00045 -0.00088 0.00107
Si23 -0.00043 0.00040 0.00023
Si24 -0.00049 -0.00104 -0.00425
Ni1 -0.00035 0.00055 0.00003
Ni2 0.00105 -0.00047 0.00154
Ni3 -0.00004 0.00073 -0.00180
Ni4 0.00054 0.00022 -0.00006
Ni5 0.00060 -0.00021 -0.00092
Ni6 -0.00046 0.00009 0.00083
Ni7 -0.00084 0.00006 0.00250
Ni8 -0.00081 -0.00345 -0.00238
Ni9 0.00064 -0.00038 0.00020
Ni10 -0.00003 -0.00129 -0.00043
Ni11 0.00066 -0.00028 0.00392
Ni12 -0.00075 0.00143 -0.00028
Ni13 -0.00074 0.00030 0.00080
Ni14 0.00066 0.00060 0.00060
Ni15 0.00017 0.00021 -0.00238
Ni16 0.00058 -0.00011 0.00031
Ni17 0.00064 -0.00037 -0.00117
Ni18 -0.00083 -0.00017 0.00042
Ni19 -0.00025 -0.00015 -0.00072
Ni20 0.00049 0.00118 -0.00097
Ni21 -0.00065 0.00079 0.00007
Ni22 -0.00183 0.00036 -0.00005
Ni23 0.00346 -0.00098 0.00059
Ni24 -0.00134 0.00037 -0.00060
In1 0.00058 -0.00060 0.00184
In2 -0.00003 0.00018 0.00097
In3 -0.00377 0.00686 0.02331
In4 -0.00087 -0.02013 0.00734
In5 0.00327 -0.00441 -0.00159
In6 -0.00015 0.00277 0.00291
In7 0.00046 0.00182 0.00450
In8 0.00046 -0.00011 -0.00381
In9 0.00035 0.00012 0.00196
In10 0.00008 -0.00065 0.00059
In11 -0.00155 -0.00036 0.00010
In12 0.00284 0.00073 0.00006
In13 -0.00143 -0.00151 -0.00369
In14 0.00035 0.00382 0.00262
In15 -0.00032 -0.00015 0.00243
In16 0.00834 0.00464 -0.08431

In16 moved by 0.00113 0.00077 -0.01494
Si1 0.00123 -0.00111 0.00177
Si2 -0.00096 0.00128 -0.00395
Si3 0.00053 -0.00046 -0.00210
Si4 -0.00114 0.00077 -0.00025
Si5 0.00072 -0.00086 0.00126
Si6 -0.00102 0.00114 0.00025
Si7 0.00185 -0.00222 0.00070
Si8 -0.00076 0.00129 0.00228
Si9 0.00198 0.00167 -0.00095
Si10 0.00080 0.00071 0.00195
Si11 0.00030 -0.00129 0.00212
Si12 0.01273 -0.01326 -0.03335
Si13 0.00107 -0.00086 0.00191
Si14 -0.00151 0.00094 -0.00497
Si15 0.00140 -0.00194 -0.00190
Si16 -0.00063 0.00085 0.00006
Si17 -0.00020 -0.00012 0.00160
Si18 -0.00077 0.00160 0.00068
Si19 0.00125 -0.00056 0.00106
Si20 -0.00201 0.00105 0.00211
Si21 -0.00087 -0.00225 -0.00011
Si22 -0.00049 -0.00162 0.00126
Si23 -0.00035 0.00045 -0.00015
Si24 -0.00032 -0.00007 -0.00463
Ni1 -0.00006 0.00062 0.00049
Ni2 0.00098 -0.00044 0.00136
Ni3 0.00022 0.00114 -0.00211
Ni4 0.00031 0.00053 -0.00095
Ni5 0.00070 -0.00023 -0.00106
Ni6 -0.00038 0.00000 0.00086
Ni7 -0.00077 -0.00018 0.00169
Ni8 -0.00061 -0.00125 -0.00620
Ni9 0.00043 -0.00047 0.00044
Ni10 0.00024 -0.00143 -0.00029
Ni11 0.00062 -0.00023 0.00273
Ni12 -0.00071 0.00126 -0.00080
Ni13 -0.00068 0.00002 0.00123
Ni14 0.00070 0.00056 0.00063
Ni15 -0.00029 -0.00003 -0.00313
Ni16 0.00046 0.00008 -0.00058
Ni17 0.00063 -0.00038 -0.00124
Ni18 -0.00079 -0.00017 0.00036
Ni19 0.00005 -0.00039 0.00040
Ni20 -0.00089 0.00056 -0.00558
Ni21 -0.00071 0.00105 0.00089
Ni22 -0.00188 0.00025 0.00016
Ni23 -0.00222 0.00261 -0.00498
Ni24 -0.00133 0.00049 -0.00174
In1 0.00058 -0.00057 0.00188
In2 -0.00003 0.00012 0.00087
In3 0.00384 -0.01326 -0.02191
In4 0.00067 0.01589 -0.01681
In5 -0.00306 0.00723 -0.00137
In6 0.00031 0.00317 0.00180
In7 0.00052 0.00209 0.00425
In8 0.00098 -0.00015 -0.00194
In9 0.00035 0.00010 0.00190
In10 0.00014 -0.00066 0.00051
In11 -0.00119 -0.00078 -0.00086
In12 -0.00226 -0.00066 -0.00308
In13 -0.00033 -0.00092 -0.00152
In14 0.00053 0.00174 0.00463
In15 0.00021 0.00003 0.00203
In16 -0.00813 -0.00251 0.08041
```

### The modes' shifts

Each relaxed mode's eigenvector was applied to the two cells' dynamical matrices, which gives its frequency in each to first order and keeps the modes paired. The bulk modulus from the two cells is 2.4980/0.02400 = 104.1 GPa. For the highest mode the slope is (441.87 − 428.46)/2.4980 = 5.37 cm⁻¹ per GPa, and its Grüneisen parameter, the modulus times the slope over the frequency, is 104.1 × 5.37/435.1 = 1.28. An error bar is half the difference between the slopes from squeezing and from stretching, so it holds both the noise and the curvature.

| cm⁻¹ | Symmetry | Squeezed | Stretched | Slope (cm⁻¹ per GPa) | Grüneisen parameter | Kinetic energy and motion |
| --- | --- | --- | --- | --- | --- | --- |
| 12.17 | A | 11.69 | 12.65 | -0.39 ± 0.02 | -3.31 | In 93% |
| 20.58 | A | 22.30 | 19.36 | 1.18 ± 0.16 | 5.95 | In 83% |
| 22.56 | A | 24.36 | 20.95 | 1.36 ± 0.04 | 6.30 | In 78%, Ni 15% |
| 26.61 | A | 27.34 | 25.91 | 0.57 ± 0.01 | 2.24 | In 61%, Ni 27% |
| 27.65 | A | 28.80 | 26.60 | 0.88 ± 0.02 | 3.31 | In 64%, Ni 24% |
| 28.77 | A | 30.48 | 27.21 | 1.31 ± 0.02 | 4.73 | In 95% |
| 34.95 | A | 37.38 | 32.93 | 1.78 ± 0.11 | 5.30 | In 98% |
| 38.27 | A | 39.62 | 37.01 | 1.04 ± 0.01 | 2.83 | In 82% |
| 41.24 | A | 43.41 | 39.29 | 1.65 ± 0.04 | 4.16 | In 84% |
| 44.08 | A | 46.21 | 42.16 | 1.62 ± 0.04 | 3.83 | In 96% |
| 45.98 | A | 48.63 | 43.65 | 1.99 ± 0.07 | 4.51 | In 75%, Ni 18% |
| 49.79 | A | 52.33 | 47.59 | 1.90 ± 0.07 | 3.97 | In 61%, Ni 26% |
| 50.25 | A | 52.52 | 48.13 | 1.76 ± 0.01 | 3.64 | In 72%, Ni 19% |
| 51.18 | A | 53.73 | 48.95 | 1.92 ± 0.07 | 3.90 | In 76%, Ni 16% |
| 55.54 | A | 57.62 | 53.59 | 1.61 ± 0.01 | 3.02 | In 68%, Ni 22% |
| 56.93 | A | 59.29 | 54.65 | 1.86 ± 0.04 | 3.39 | In 58%, Ni 29% |
| 59.02 | A | 61.01 | 57.09 | 1.57 ± 0.03 | 2.77 | In 71%, Ni 20% |
| 61.71 | A | 63.89 | 59.73 | 1.67 ± 0.03 | 2.81 | In 82% |
| 62.33 | A | 63.60 | 61.16 | 0.98 ± 0.01 | 1.63 | Ni 55%, Si 24%, In 20% |
| 66.28 | A | 67.64 | 64.94 | 1.08 ± 0.03 | 1.70 | In 95% |
| 66.75 | A | 68.16 | 65.35 | 1.13 ± 0.04 | 1.75 | In 95% |
| 67.36 | A | 69.33 | 65.43 | 1.56 ± 0.04 | 2.41 | In 62%, Ni 27% |
| 69.46 | A | 71.68 | 67.37 | 1.73 ± 0.01 | 2.59 | In 80% |
| 69.73 | A | 71.90 | 67.64 | 1.70 ± 0.03 | 2.54 | In 65%, Ni 25% |
| 71.61 | A | 73.30 | 69.97 | 1.33 ± 0.03 | 1.94 | Ni 65%, Si 27% |
| 75.18 | A | 78.16 | 72.44 | 2.29 ± 0.02 | 3.17 | In 59%, Ni 29% |
| 79.99 | A | 83.05 | 77.32 | 2.29 ± 0.08 | 2.98 | In 68%, Ni 25% |
| 82.86 | A | 85.52 | 80.35 | 2.07 ± 0.01 | 2.60 | In 55%, Ni 34% |
| 84.26 | A | 87.45 | 81.29 | 2.46 ± 0.01 | 3.04 | In 57%, Ni 34% |
| 85.21 | A | 88.16 | 82.43 | 2.30 ± 0.01 | 2.81 | Ni 46%, In 44% |
| 86.82 | A | 89.38 | 84.41 | 1.99 ± 0.02 | 2.39 | In 71%, Ni 23% |
| 91.64 | A | 93.92 | 89.44 | 1.79 ± 0.03 | 2.04 | In 54%, Ni 38% |
| 92.05 | A | 95.45 | 88.86 | 2.64 ± 0.01 | 2.98 | In 65%, Ni 29% |
| 95.05 | A | 98.32 | 91.96 | 2.55 ± 0.02 | 2.79 | In 65%, Ni 28% |
| 97.77 | A | 100.75 | 94.90 | 2.34 ± 0.04 | 2.50 | In 52%, Ni 39% |
| 99.64 | A | 102.50 | 96.91 | 2.24 ± 0.04 | 2.34 | In 57%, Ni 35% |
| 100.92 | A | 104.44 | 97.54 | 2.76 ± 0.04 | 2.85 | In 55%, Ni 37% |
| 101.97 | A | 105.42 | 98.68 | 2.70 ± 0.03 | 2.76 | Ni 54%, In 37% |
| 103.31 | A | 106.21 | 100.51 | 2.28 ± 0.04 | 2.30 | Ni 59%, In 25%, Si 15% |
| 103.73 | A | 106.85 | 100.63 | 2.49 ± 0.08 | 2.50 | Ni 56%, In 36% |
| 104.74 | A | 107.80 | 101.79 | 2.40 ± 0.05 | 2.39 | In 51%, Ni 36% |
| 105.97 | A | 108.75 | 103.28 | 2.19 ± 0.04 | 2.15 | In 56%, Ni 35% |
| 107.48 | A | 111.10 | 104.09 | 2.81 ± 0.01 | 2.72 | In 56%, Ni 36% |
| 109.66 | A | 112.10 | 107.28 | 1.93 ± 0.05 | 1.83 | In 70%, Ni 24% |
| 110.40 | A | 113.53 | 107.37 | 2.47 ± 0.05 | 2.33 | In 63%, Ni 28% |
| 111.54 | A | 115.06 | 108.14 | 2.77 ± 0.05 | 2.59 | In 69%, Ni 24% |
| 115.38 | A | 117.92 | 112.90 | 2.01 ± 0.05 | 1.81 | In 41%, Ni 41%, Si 17% |
| 116.15 | A | 119.22 | 113.14 | 2.43 ± 0.06 | 2.18 | Ni 56%, In 33% |
| 117.26 | A | 121.12 | 113.39 | 3.09 ± 0.11 | 2.75 | Ni 74%, In 18% |
| 117.99 | A | 120.55 | 115.45 | 2.04 ± 0.06 | 1.80 | In 65%, Ni 25% |
| 119.03 | A | 122.07 | 116.11 | 2.39 ± 0.04 | 2.09 | In 71%, Ni 22% |
| 119.41 | A | 121.97 | 116.93 | 2.02 ± 0.04 | 1.76 | In 76%, Ni 15% |
| 120.44 | A | 122.76 | 118.21 | 1.82 ± 0.03 | 1.57 | In 54%, Ni 38% |
| 123.39 | A | 126.49 | 120.40 | 2.44 ± 0.05 | 2.06 | In 66%, Ni 30% |
| 123.95 | A | 126.95 | 120.99 | 2.39 ± 0.07 | 2.00 | In 63%, Ni 33% |
| 124.86 | A | 127.14 | 122.62 | 1.81 ± 0.05 | 1.51 | In 70%, Ni 24% |
| 126.01 | A | 128.48 | 123.58 | 1.96 ± 0.05 | 1.62 | Ni 73%, In 18% |
| 126.21 | A | 128.73 | 123.73 | 2.00 ± 0.06 | 1.65 | Ni 53%, In 39% |
| 126.97 | A | 129.76 | 124.27 | 2.20 ± 0.05 | 1.80 | Ni 59%, In 27% |
| 127.67 | A | 131.07 | 124.28 | 2.72 ± 0.09 | 2.22 | Ni 61%, In 32% |
| 130.38 | A | 133.30 | 127.52 | 2.31 ± 0.06 | 1.85 | Ni 65%, In 23% |
| 130.42 | A | 132.87 | 128.03 | 1.94 ± 0.05 | 1.55 | Ni 61%, In 26% |
| 130.93 | A | 134.16 | 127.75 | 2.57 ± 0.07 | 2.04 | Ni 54%, In 38% |
| 131.59 | A | 134.33 | 128.89 | 2.18 ± 0.06 | 1.72 | Ni 47%, In 46% |
| 133.28 | A | 136.42 | 130.21 | 2.48 ± 0.06 | 1.94 | In 54%, Ni 40% |
| 135.87 | A | 138.99 | 132.82 | 2.47 ± 0.06 | 1.89 | In 49%, Ni 44% |
| 136.80 | A | 139.66 | 134.01 | 2.26 ± 0.06 | 1.72 | Ni 58%, In 31% |
| 137.84 | A | 140.72 | 135.02 | 2.28 ± 0.06 | 1.72 | Ni 71%, In 17% |
| 140.06 | A | 142.93 | 137.22 | 2.29 ± 0.07 | 1.70 | Ni 76% |
| 141.27 | A | 144.32 | 138.31 | 2.41 ± 0.05 | 1.77 | Ni 52%, In 39% |
| 143.17 | A | 146.11 | 140.25 | 2.35 ± 0.07 | 1.71 | Ni 65%, In 29% |
| 144.48 | A | 147.92 | 141.15 | 2.71 ± 0.06 | 1.95 | In 49%, Ni 43% |
| 146.02 | A | 149.26 | 142.80 | 2.59 ± 0.08 | 1.84 | Ni 52%, In 36% |
| 146.42 | A | 150.33 | 142.55 | 3.11 ± 0.10 | 2.21 | In 55%, Ni 37% |
| 146.93 | A | 150.90 | 143.01 | 3.16 ± 0.09 | 2.24 | In 73%, Ni 23% |
| 148.87 | A | 151.86 | 145.91 | 2.38 ± 0.07 | 1.67 | Ni 78% |
| 150.83 | A | 154.10 | 147.64 | 2.59 ± 0.06 | 1.78 | In 42%, Ni 42%, Si 16% |
| 152.64 | A | 155.29 | 150.03 | 2.10 ± 0.06 | 1.44 | Ni 65%, Si 19%, In 16% |
| 154.19 | A | 156.52 | 151.87 | 1.86 ± 0.06 | 1.26 | Ni 59%, In 26% |
| 154.83 | A | 158.18 | 151.58 | 2.64 ± 0.06 | 1.78 | Ni 69%, In 22% |
| 155.71 | A | 158.27 | 153.18 | 2.04 ± 0.06 | 1.36 | Ni 77%, Si 19% |
| 157.50 | A | 159.98 | 155.07 | 1.97 ± 0.06 | 1.30 | Ni 52%, In 26%, Si 22% |
| 161.55 | A | 164.43 | 158.73 | 2.28 ± 0.06 | 1.47 | Ni 58%, In 26%, Si 16% |
| 164.40 | A | 167.33 | 161.53 | 2.32 ± 0.07 | 1.47 | Ni 60%, In 23%, Si 18% |
| 168.38 | A | 171.31 | 165.50 | 2.32 ± 0.06 | 1.44 | Ni 67%, Si 22% |
| 170.47 | A | 173.63 | 167.34 | 2.52 ± 0.07 | 1.54 | Ni 62%, In 24% |
| 177.61 | A | 182.39 | 172.95 | 3.78 ± 0.09 | 2.22 | Ni 64%, Si 27% |
| 181.04 | A | 184.62 | 177.51 | 2.85 ± 0.08 | 1.64 | Ni 50%, Si 31%, In 19% |
| 187.69 | A | 190.55 | 184.86 | 2.28 ± 0.07 | 1.26 | Ni 74%, Si 18% |
| 191.91 | A | 195.25 | 188.60 | 2.66 ± 0.09 | 1.44 | Ni 45%, Si 45% |
| 192.12 | A | 195.02 | 189.25 | 2.31 ± 0.07 | 1.25 | Si 56%, Ni 40% |
| 193.63 | A | 196.48 | 190.79 | 2.28 ± 0.08 | 1.23 | Ni 68%, Si 29% |
| 194.80 | A | 198.71 | 190.93 | 3.12 ± 0.09 | 1.67 | Ni 56%, Si 30% |
| 196.23 | A | 199.21 | 193.27 | 2.38 ± 0.08 | 1.26 | Ni 56%, Si 42% |
| 196.90 | A | 200.05 | 193.77 | 2.51 ± 0.08 | 1.33 | Ni 64%, Si 28% |
| 197.78 | A | 200.92 | 194.65 | 2.51 ± 0.08 | 1.32 | Ni 67%, Si 29% |
| 198.62 | A | 201.73 | 195.53 | 2.48 ± 0.08 | 1.30 | Si 56%, Ni 38% |
| 200.91 | A | 204.21 | 197.63 | 2.63 ± 0.09 | 1.36 | Ni 76%, Si 23% |
| 202.89 | A | 205.30 | 200.48 | 1.93 ± 0.07 | 0.99 | Ni 48%, Si 46% |
| 203.28 | A | 205.81 | 200.75 | 2.03 ± 0.07 | 1.04 | Ni 77%, Si 22% |
| 204.57 | A | 207.75 | 201.40 | 2.54 ± 0.08 | 1.29 | Ni 76%, Si 18% |
| 207.64 | A | 210.59 | 204.70 | 2.36 ± 0.08 | 1.18 | Si 56%, Ni 42% |
| 213.57 | A | 217.35 | 209.87 | 3.00 ± 0.07 | 1.46 | Si 50%, Ni 45% |
| 214.22 | A | 217.67 | 210.83 | 2.74 ± 0.07 | 1.33 | Ni 57%, Si 40% |
| 217.05 | A | 221.07 | 213.07 | 3.20 ± 0.10 | 1.54 | Ni 51%, Si 48%; stretches Ni–Si |
| 220.43 | A | 223.43 | 217.46 | 2.39 ± 0.08 | 1.13 | Ni 62%, Si 36% |
| 220.86 | A | 224.53 | 217.25 | 2.91 ± 0.08 | 1.37 | Ni 58%, Si 41% |
| 226.17 | A | 229.76 | 222.61 | 2.86 ± 0.09 | 1.32 | Si 59%, Ni 39% |
| 228.40 | A | 232.47 | 224.38 | 3.24 ± 0.09 | 1.48 | Si 59%, Ni 37%; stretches Ni–Si |
| 228.88 | A | 232.57 | 225.22 | 2.94 ± 0.09 | 1.34 | Si 76%, Ni 16% |
| 231.19 | A | 235.54 | 226.89 | 3.46 ± 0.11 | 1.56 | Si 58%, Ni 35% |
| 232.13 | A | 235.97 | 228.32 | 3.06 ± 0.09 | 1.37 | Ni 60%, Si 39% |
| 235.91 | A | 239.82 | 232.03 | 3.12 ± 0.10 | 1.38 | Ni 54%, Si 44%; stretches Ni–Si |
| 237.27 | A | 241.11 | 233.47 | 3.06 ± 0.09 | 1.34 | Si 50%, Ni 48% |
| 238.63 | A | 242.78 | 234.54 | 3.30 ± 0.10 | 1.44 | Si 57%, Ni 41%; stretches Ni–Si |
| 241.54 | A | 245.15 | 237.94 | 2.88 ± 0.10 | 1.24 | Si 53%, Ni 46%; stretches Ni–Si |
| 246.96 | A | 250.63 | 243.31 | 2.93 ± 0.09 | 1.24 | Ni 79%, Si 20% |
| 248.91 | A | 253.18 | 244.66 | 3.41 ± 0.11 | 1.43 | Ni 50%, Si 50%; stretches Ni–Si |
| 249.99 | A | 253.41 | 246.62 | 2.72 ± 0.08 | 1.13 | Si 59%, Ni 39% |
| 252.09 | A | 255.79 | 248.43 | 2.95 ± 0.08 | 1.22 | Ni 50%, Si 48% |
| 253.00 | A | 256.82 | 249.22 | 3.05 ± 0.09 | 1.25 | Ni 70%, Si 28% |
| 255.28 | A | 259.66 | 250.95 | 3.49 ± 0.11 | 1.42 | Si 65%, Ni 33% |
| 256.44 | A | 260.12 | 252.79 | 2.94 ± 0.09 | 1.19 | Si 54%, Ni 41% |
| 257.58 | A | 260.87 | 254.30 | 2.63 ± 0.09 | 1.06 | Ni 55%, Si 44%; stretches Ni–Si |
| 259.13 | A | 262.82 | 255.48 | 2.94 ± 0.09 | 1.18 | Ni 74%, Si 25% |
| 260.63 | A | 265.00 | 256.28 | 3.49 ± 0.11 | 1.39 | Ni 53%, Si 47%; stretches Ni–Si |
| 261.67 | A | 265.53 | 257.84 | 3.08 ± 0.10 | 1.22 | Ni 83% |
| 262.40 | A | 266.76 | 258.07 | 3.48 ± 0.11 | 1.38 | Si 62%, Ni 37%; stretches Ni–Si |
| 263.70 | A | 267.26 | 260.14 | 2.85 ± 0.10 | 1.13 | Si 55%, Ni 44%; stretches Ni–Si |
| 264.35 | A | 268.34 | 260.40 | 3.18 ± 0.10 | 1.25 | Si 57%, Ni 41% |
| 265.23 | A | 269.20 | 261.31 | 3.16 ± 0.10 | 1.24 | Ni 82%, Si 17% |
| 266.06 | A | 269.65 | 262.49 | 2.87 ± 0.10 | 1.12 | Ni 76%, Si 24% |
| 267.19 | A | 270.55 | 263.83 | 2.69 ± 0.09 | 1.05 | Si 66%, Ni 34%; stretches Ni–Si |
| 269.75 | A | 274.12 | 265.42 | 3.48 ± 0.11 | 1.34 | Si 76%, Ni 23%; stretches Ni–Si |
| 269.83 | A | 273.48 | 266.19 | 2.92 ± 0.10 | 1.13 | Si 73%, Ni 26%; stretches Ni–Si |
| 280.22 | A | 282.52 | 277.94 | 1.83 ± 0.06 | 0.68 | Si 67%, Ni 33%; stretches Ni–Si |
| 284.51 | A | 288.85 | 280.20 | 3.46 ± 0.11 | 1.27 | Si 60%, Ni 39%; stretches Ni–Si |
| 286.33 | A | 290.64 | 282.05 | 3.44 ± 0.11 | 1.25 | Si 61%, Ni 38%; stretches Ni–Si |
| 287.96 | A | 291.55 | 284.42 | 2.85 ± 0.09 | 1.03 | Si 54%, Ni 46%; stretches Ni–Si |
| 288.68 | A | 292.44 | 284.96 | 3.00 ± 0.09 | 1.08 | Ni 58%, Si 42% |
| 289.60 | A | 293.61 | 285.61 | 3.20 ± 0.11 | 1.15 | Ni 68%, Si 31% |
| 291.70 | A | 297.03 | 286.43 | 4.24 ± 0.12 | 1.51 | Si 73%, Ni 25%; stretches Ni–Si |
| 292.28 | A | 296.86 | 287.72 | 3.66 ± 0.12 | 1.30 | Si 78%, Ni 22%; stretches Ni–Si |
| 294.11 | A | 298.23 | 290.01 | 3.29 ± 0.11 | 1.16 | Si 91%; stretches Ni–Si |
| 297.04 | A | 301.24 | 292.85 | 3.36 ± 0.11 | 1.18 | Si 79%, Ni 21%; stretches Ni–Si |
| 299.84 | A | 304.67 | 295.04 | 3.85 ± 0.12 | 1.34 | Si 61%, Ni 38%; stretches Ni–Si |
| 304.13 | A | 308.46 | 299.81 | 3.46 ± 0.12 | 1.19 | Si 80%, Ni 19%; stretches Ni–Si |
| 309.00 | A | 313.31 | 304.71 | 3.44 ± 0.12 | 1.16 | Si 68%, Ni 31%; stretches Ni–Si |
| 311.75 | A | 316.31 | 307.23 | 3.63 ± 0.12 | 1.21 | Si 74%, Ni 26%; stretches Ni–Si |
| 312.20 | A | 316.33 | 308.09 | 3.30 ± 0.11 | 1.10 | Si 74%, Ni 26%; stretches Ni–Si |
| 317.03 | A | 322.15 | 311.96 | 4.08 ± 0.12 | 1.34 | Si 79%, Ni 20%; stretches Ni–Si |
| 327.14 | A | 331.78 | 322.52 | 3.71 ± 0.12 | 1.18 | Si 88%; stretches Ni–Si |
| 327.69 | A | 333.05 | 322.40 | 4.27 ± 0.12 | 1.35 | Si 87%; stretches Ni–Si |
| 328.19 | A | 333.52 | 322.92 | 4.24 ± 0.13 | 1.35 | Si 81%, Ni 18%; stretches Ni–Si |
| 333.20 | A | 337.91 | 328.50 | 3.77 ± 0.13 | 1.18 | Si 87%; stretches Ni–Si |
| 335.40 | A | 339.99 | 330.84 | 3.66 ± 0.12 | 1.14 | Si 82%, Ni 18%; stretches Ni–Si |
| 335.55 | A | 340.39 | 330.73 | 3.86 ± 0.12 | 1.20 | Si 82%, Ni 17%; stretches Ni–Si |
| 335.93 | A | 340.78 | 331.13 | 3.86 ± 0.12 | 1.20 | Si 82%, Ni 18%; stretches Ni–Si |
| 340.21 | A | 345.38 | 335.08 | 4.13 ± 0.13 | 1.26 | Si 83%, Ni 16%; stretches Ni–Si |
| 346.52 | A | 352.12 | 340.99 | 4.46 ± 0.13 | 1.34 | Si 85%; stretches Ni–Si |
| 348.86 | A | 354.57 | 343.21 | 4.55 ± 0.13 | 1.36 | Si 83%, Ni 17%; stretches Ni–Si |
| 351.11 | A | 355.56 | 346.70 | 3.55 ± 0.11 | 1.05 | Si 88%; stretches Ni–Si |
| 351.30 | A | 356.45 | 346.18 | 4.11 ± 0.14 | 1.22 | Si 82%, Ni 18%; stretches Ni–Si |
| 355.03 | A | 360.11 | 349.98 | 4.05 ± 0.13 | 1.19 | Si 83%, Ni 16%; stretches Ni–Si |
| 364.11 | A | 369.66 | 358.59 | 4.43 ± 0.14 | 1.27 | Si 89%; stretches Ni–Si |
| 366.57 | A | 371.85 | 361.29 | 4.23 ± 0.14 | 1.20 | Si 86%; stretches Ni–Si |
| 367.43 | A | 373.33 | 361.57 | 4.71 ± 0.15 | 1.33 | Si 79%, Ni 21%; stretches Ni–Si |
| 370.83 | A | 376.64 | 365.07 | 4.63 ± 0.15 | 1.30 | Si 80%, Ni 20%; stretches Ni–Si |
| 374.59 | A | 381.14 | 368.10 | 5.22 ± 0.16 | 1.45 | Si 83%, Ni 17%; stretches Ni–Si |
| 376.05 | A | 382.03 | 370.11 | 4.77 ± 0.15 | 1.32 | Si 80%, Ni 20%; stretches Ni–Si |
| 378.07 | A | 384.48 | 371.70 | 5.12 ± 0.16 | 1.41 | Si 87%; stretches Ni–Si |
| 379.16 | A | 385.11 | 373.25 | 4.75 ± 0.15 | 1.30 | Si 69%, Ni 30%; stretches Ni–Si |
| 383.86 | A | 390.07 | 377.68 | 4.96 ± 0.16 | 1.34 | Si 95%; stretches Ni–Si |
| 386.20 | A | 392.21 | 380.24 | 4.79 ± 0.15 | 1.29 | Si 88%; stretches Ni–Si |
| 388.18 | A | 394.10 | 382.29 | 4.73 ± 0.15 | 1.27 | Si 82%, Ni 17%; stretches Ni–Si |
| 388.89 | A | 394.55 | 383.26 | 4.52 ± 0.14 | 1.21 | Si 79%, Ni 20%; stretches Ni–Si |
| 389.43 | A | 395.25 | 383.65 | 4.64 ± 0.15 | 1.24 | Si 84%, Ni 16%; stretches Ni–Si |
| 390.87 | A | 396.74 | 385.04 | 4.69 ± 0.15 | 1.25 | Si 86%; stretches Ni–Si |
| 391.38 | A | 398.03 | 384.77 | 5.31 ± 0.17 | 1.41 | Si 79%, Ni 21%; stretches Ni–Si |
| 394.69 | A | 400.51 | 388.90 | 4.65 ± 0.15 | 1.23 | Ni 58%, Si 42%; stretches Ni–Si |
| 394.78 | A | 400.72 | 388.86 | 4.75 ± 0.16 | 1.25 | Si 62%, Ni 38%; stretches Ni–Si |
| 395.67 | A | 402.61 | 388.77 | 5.54 ± 0.18 | 1.46 | Si 71%, Ni 29%; stretches Ni–Si |
| 397.15 | A | 404.24 | 390.11 | 5.65 ± 0.18 | 1.48 | Si 81%, Ni 19%; stretches Ni–Si |
| 398.30 | A | 404.73 | 391.91 | 5.13 ± 0.16 | 1.34 | Si 71%, Ni 29%; stretches Ni–Si |
| 413.46 | A | 420.09 | 406.87 | 5.29 ± 0.17 | 1.33 | Si 86%; stretches Ni–Si |
| 421.54 | A | 428.22 | 414.91 | 5.33 ± 0.17 | 1.32 | Si 86%; stretches Ni–Si |
| 422.76 | A | 429.50 | 416.06 | 5.38 ± 0.17 | 1.33 | Si 89%; stretches Ni–Si |
| 425.58 | A | 432.25 | 418.96 | 5.32 ± 0.17 | 1.30 | Si 86%; stretches Ni–Si |
| 435.15 | A | 441.87 | 428.46 | 5.37 ± 0.17 | 1.28 | Si 85%; stretches Ni–Si |

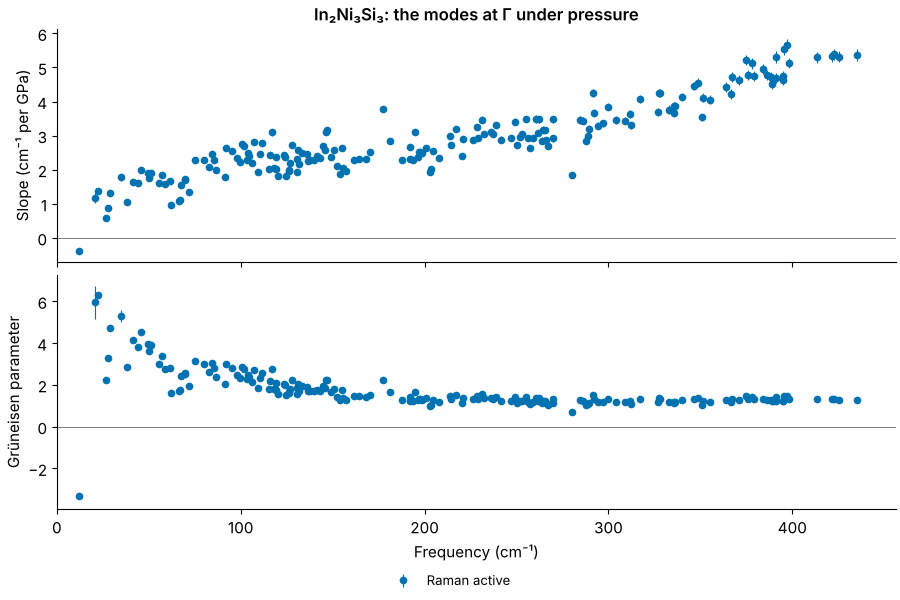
The slope with pressure (top) and the Grüneisen parameter (bottom) of each mode at Γ of polymorph S10 of In2Ni3Si3. An error bar is half the difference between the slopes from squeezing and from stretching.

The error bars are numerical, and rounded up. They leave out the functional's own error, which is usually the larger, and all effects of temperature.

```
Our DFT code, r²SCAN+rVV10, the stress and forces of a strained cell: 64 atoms (P1 at rest), 7×7×2 k-points, 500 eV, 39 s (median of 12 runs) on one NVIDIA H100 GPU
Our DFT code, r²SCAN+rVV10, the forces in the squeezed cell: 64 atoms (P1 at rest), 6×6×2 k-points, 500 eV, 10 s (median of 385 runs) on one NVIDIA H100 GPU
Our DFT code, r²SCAN+rVV10, the forces in the stretched cell: 64 atoms (P1 at rest), 6×6×2 k-points, 500 eV, 10 s (median of 385 runs) on one NVIDIA H100 GPU
```
